# Simulated properties of Na4Tl2Zn12Ag3Hg3Au36, polymorph F1 (part 2 of 3)

The nominal charges in Na4Tl2Zn12Ag3Hg3Au36 are Na +1, Tl +1, Zn +2, Ag +1, Hg +1 and Au -1. A structure search gave the polymorphs and their orderings their names. “The learned potential” is the interatomic potential of that search. Our DFT code, like VASP, is a plane-wave DFT code. These logs supplement a report on the compound, whose other calculations supply the inputs that aren't derived here.

F1-1, one ordering of polymorph F1, as partly relaxed in r²SCAN+rVV10 with no U, in fractional coordinates:
P1; a 9.659, b 10.586, c 10.607, α 84.0, β 74.6, γ 80.0
Na 0.363 0.175 0.017
Na 0.304 0.153 0.650
Na 0.967 0.491 0.324
Na 0.637 0.822 0.983
Tl 0.531 0.007 0.184
Tl 0.195 0.340 0.848
Zn 0.698 0.368 0.862
Zn 0.967 0.966 0.808
Zn 0.867 0.199 0.028
Zn 0.803 0.131 0.637
Zn 0.364 0.700 0.531
Zn 0.635 0.304 0.474
Zn 0.530 0.531 0.695
Zn 0.470 0.470 0.305
Zn 0.037 0.035 0.194
Zn 0.301 0.634 0.142
Zn 0.197 0.866 0.362
Zn 0.137 0.796 0.973
Ag 0.025 0.514 0.680
Ag 0.864 0.677 0.515
Ag 0.699 0.839 0.352
Hg 0.133 0.328 0.493
Hg 0.800 0.660 0.158
Hg 0.468 0.990 0.818
Au 0.582 0.278 0.103
Au 0.087 0.050 0.565
Au 0.920 0.224 0.401
Au 0.752 0.108 0.271
Au 0.699 0.099 0.899
Au 0.962 0.232 0.765
Au 0.440 0.223 0.378
Au 0.224 0.117 0.296
Au 0.538 0.266 0.733
Au 0.134 0.064 0.933
Au 0.273 0.387 0.211
Au 0.394 0.945 0.461
Au 0.242 0.609 0.769
Au 0.753 0.389 0.232
Au 0.587 0.561 0.062
Au 0.415 0.442 0.940
Au 0.367 0.434 0.564
Au 0.638 0.569 0.435
Au 0.107 0.552 0.048
Au 0.891 0.451 0.958
Au 0.196 0.599 0.404
Au 0.803 0.406 0.600
Au 0.939 0.719 0.878
Au 0.058 0.283 0.130
Au 0.911 0.939 0.435
Au 0.422 0.719 0.894
Au 0.253 0.887 0.730
Au 0.076 0.774 0.604
Au 0.028 0.761 0.239
Au 0.297 0.896 0.100
Au 0.773 0.885 0.709
Au 0.566 0.777 0.620
Au 0.873 0.930 0.068
Au 0.466 0.731 0.271
Au 0.606 0.054 0.540
Au 0.729 0.615 0.788
Na has 9 Au at 2.89–3.21 Å; Tl has 9 Au at 2.93–3.20 Å; Zn has 9 Au at 2.63–3.00 Å; Ag has 9 Au at 2.84–3.21 Å; Hg has 9 Au at 2.90–3.16 Å; Au–Au contacts of 2.83–3.15 Å.
By those neighbours, the Na polyhedra share edges with one another and form isolated groups; no two Tl share an anion; the Zn polyhedra share edges and faces with one another and form sheets; the Ag polyhedra share faces with one another and form isolated groups; no two Hg share an anion. All the bonds between cations and anions together form a three-dimensional network.

F1-554, an ordering of polymorph F1, as relaxed in r²SCAN+rVV10 with no U, in fractional coordinates:
P1; a 9.691, b 10.562, c 10.613, α 84.4, β 74.6, γ 80.0
Na 0.534 0.006 0.184
Na 0.300 0.160 0.648
Na 0.199 0.339 0.852
Na 0.637 0.824 0.987
Tl 0.034 0.502 0.675
Tl 0.471 0.995 0.815
Zn 0.699 0.370 0.861
Zn 0.968 0.966 0.810
Zn 0.866 0.200 0.026
Zn 0.801 0.132 0.637
Zn 0.361 0.700 0.532
Zn 0.633 0.299 0.471
Zn 0.530 0.533 0.698
Zn 0.472 0.464 0.304
Zn 0.031 0.033 0.199
Zn 0.304 0.636 0.135
Zn 0.198 0.862 0.364
Zn 0.137 0.796 0.974
Ag 0.144 0.316 0.480
Ag 0.858 0.681 0.516
Ag 0.695 0.845 0.350
Hg 0.356 0.176 0.027
Hg 0.797 0.665 0.158
Hg 0.970 0.492 0.330
Au 0.581 0.275 0.103
Au 0.085 0.055 0.565
Au 0.923 0.222 0.400
Au 0.747 0.112 0.268
Au 0.703 0.099 0.900
Au 0.966 0.231 0.765
Au 0.439 0.217 0.374
Au 0.227 0.108 0.297
Au 0.536 0.273 0.730
Au 0.131 0.066 0.936
Au 0.271 0.390 0.213
Au 0.396 0.946 0.458
Au 0.246 0.606 0.774
Au 0.755 0.389 0.234
Au 0.589 0.558 0.063
Au 0.413 0.442 0.941
Au 0.367 0.432 0.564
Au 0.631 0.571 0.436
Au 0.105 0.550 0.046
Au 0.892 0.447 0.960
Au 0.206 0.600 0.396
Au 0.797 0.404 0.598
Au 0.941 0.720 0.880
Au 0.056 0.280 0.127
Au 0.909 0.941 0.436
Au 0.423 0.723 0.895
Au 0.251 0.889 0.729
Au 0.077 0.776 0.602
Au 0.029 0.763 0.238
Au 0.296 0.895 0.107
Au 0.778 0.884 0.709
Au 0.562 0.778 0.620
Au 0.868 0.931 0.071
Au 0.470 0.734 0.269
Au 0.607 0.053 0.536
Au 0.727 0.618 0.790
Na has 9 Au at 2.88–3.22 Å; Tl has 9 Au at 2.95–3.29 Å; Zn has 9 Au at 2.64–2.99 Å; Ag has 9 Au at 2.83–3.26 Å; Hg has 9 Au at 2.88–3.33 Å; Au–Au contacts of 2.83–3.12 Å.
By those neighbours, the Na polyhedra share edges and faces with one another and form isolated groups; no two Tl share an anion; the Zn polyhedra share edges and faces with one another and form sheets; the Ag polyhedra share edges and faces with one another and form isolated groups; the Hg polyhedra share edges and faces with one another and form isolated groups. All the bonds between cations and anions together form a three-dimensional network.

A calculation below may use another cell or other axes, or relax the structure again.

## The vibrations under pressure: polymorph F1 of Na4Tl2Zn12Ag3Hg3Au36

### Ordering F1-1 (P1)

It stands for 83% of the polymorph at 300 K. Its modes are its own, so what follows isn't averaged with other orderings.

The modes are from r²SCAN+rVV10, in our DFT code. The log of the vibrations tells of the occupations.

Pressure shortens bonds and usually raises their frequencies, and a mode that falls instead may point to a coming distortion. The elastic constants and the atoms' shifts under strain, from strained cells, gave the cell and the atoms for a small pressure of each sign. Each of those cells then had its force constants calculated as the relaxed one had, by displacements of 0.015 Å in r²SCAN+rVV10, in our DFT code.

The relaxed cell was strained in each of the six ways, in both senses, with the atoms held at their fractional places. The stress in GPa, positive in tension, and the forces in eV/Å are from r²SCAN+rVV10 on a mesh of 5×4×4 k-points. Shears are engineering strains, and tensors are listed as xx, yy, zz, yz, xz and xy. Our DFT code returned:

```
strain xx +1%
stress 1.6241 0.9439 0.9896 -0.0144 0.1741 -0.1713
Na1 -0.00395 0.01490 0.00934
Na2 0.00082 -0.01578 -0.01079
Na3 0.00165 -0.01004 -0.00998
Na4 0.00295 -0.01811 -0.01310
Zn1 -0.00163 0.00814 0.00848
Zn2 0.00172 0.00242 -0.00073
Zn3 -0.00232 0.00436 0.01472
Zn4 0.00518 -0.00640 -0.00338
Zn5 -0.00423 0.01154 0.01349
Zn6 -0.00199 -0.00339 -0.01743
Zn7 -0.00951 -0.00133 0.02223
Zn8 0.00425 -0.01276 -0.01623
Zn9 -0.00136 0.01415 0.00403
Zn10 0.00043 -0.00758 -0.01447
Zn11 -0.00487 0.00180 0.01774
Zn12 -0.00003 -0.00531 -0.01261
Ag1 -0.02276 0.01865 0.01827
Ag2 -0.00591 0.03492 0.03412
Ag3 0.01500 0.01878 0.01928
Au1 0.02336 0.01363 0.00353
Au2 -0.01677 -0.00679 0.00043
Au3 -0.02584 -0.01381 0.00592
Au4 0.03044 -0.00344 -0.00066
Au5 0.04039 0.00990 -0.02030
Au6 -0.03654 0.01039 0.01029
Au7 0.01952 0.00850 -0.00087
Au8 -0.03844 -0.00492 0.00796
Au9 0.04114 0.00072 -0.00588
Au10 -0.03768 -0.01448 0.00990
Au11 0.01454 -0.00055 -0.00423
Au12 0.00144 -0.00590 -0.00255
Au13 0.00865 0.00440 0.00110
Au14 -0.01822 -0.01947 -0.00629
Au15 -0.02262 -0.00856 0.00235
Au16 0.04014 0.01506 -0.01880
Au17 0.04074 0.00113 -0.01361
Au18 -0.01197 0.00538 0.01052
Au19 0.03578 0.00799 0.00187
Au20 -0.03354 -0.00438 -0.01117
Au21 0.01706 0.00428 -0.00387
Au22 -0.02787 -0.00307 0.01840
Au23 0.01117 -0.01452 0.00197
Au24 -0.00575 -0.00078 -0.00374
Au25 0.01494 0.00223 -0.00294
Au26 -0.01284 -0.00687 0.00000
Au27 -0.02953 -0.00615 0.00669
Au28 0.00601 0.00077 -0.01340
Au29 0.02696 -0.00678 -0.01717
Au30 -0.04692 0.00327 0.00896
Au31 0.03469 0.01024 -0.00659
Au32 -0.01546 -0.01111 -0.00380
Au33 0.03174 0.00203 -0.00349
Au34 -0.03935 -0.01042 0.00642
Au35 0.00867 -0.00794 -0.01521
Au36 -0.00324 -0.00818 -0.00662
Hg1 0.00012 -0.01227 -0.01411
Hg2 0.00715 -0.00898 -0.02400
Hg3 0.00212 -0.02489 -0.03041
Tl1 0.01710 0.02376 0.04078
Tl2 -0.02474 0.03160 0.02963

strain xx -1%
stress -1.7618 -1.0232 -0.9984 -0.1738 0.0118 -0.0659
Na1 -0.00132 -0.01132 -0.01030
Na2 -0.00406 0.01711 0.01602
Na3 0.00099 0.01015 0.00771
Na4 -0.00153 0.01488 0.01450
Zn1 0.00276 -0.02037 -0.02351
Zn2 0.00638 0.01163 0.01803
Zn3 0.00117 -0.01403 -0.01103
Zn4 0.00040 0.01024 0.01789
Zn5 -0.01230 -0.01156 -0.02245
Zn6 0.00355 0.01738 0.01468
Zn7 0.00332 -0.01448 -0.00345
Zn8 -0.00229 0.02106 0.01774
Zn9 -0.00491 -0.00861 -0.03501
Zn10 0.00098 0.01969 0.01873
Zn11 0.00670 -0.02015 -0.00406
Zn12 -0.00347 0.01055 0.01259
Ag1 0.02581 -0.03134 -0.01731
Ag2 0.00319 -0.03949 -0.03813
Ag3 -0.02679 -0.02491 -0.02159
Au1 -0.01191 -0.01160 -0.00971
Au2 0.01385 0.00226 -0.00300
Au3 0.02155 0.01800 0.00555
Au4 -0.03045 0.00638 0.00161
Au5 -0.02748 -0.00481 0.02037
Au6 0.03728 -0.00215 -0.00600
Au7 -0.01437 -0.00855 0.00470
Au8 0.02321 0.00038 -0.00791
Au9 -0.04569 -0.00266 0.00758
Au10 0.04554 0.01321 -0.01379
Au11 0.00073 -0.01124 -0.00167
Au12 -0.00241 0.00528 -0.00516
Au13 -0.00522 -0.00841 0.00248
Au14 0.01387 0.00425 0.01618
Au15 0.02640 0.02164 0.00790
Au16 -0.03339 -0.00625 -0.01157
Au17 -0.03472 -0.01075 0.02190
Au18 0.00445 -0.00330 -0.00376
Au19 -0.02509 -0.00369 0.00474
Au20 0.03171 -0.00041 0.00536
Au21 -0.01236 0.00289 0.00263
Au22 0.02135 -0.00651 -0.00348
Au23 -0.02070 -0.00535 0.01041
Au24 0.01003 -0.00200 -0.02176
Au25 0.00308 0.00708 0.00460
Au26 0.01641 -0.00839 0.00840
Au27 0.02116 0.01357 0.00090
Au28 0.00623 -0.00083 -0.01083
Au29 -0.02605 -0.01245 0.00479
Au30 0.03156 0.00754 -0.01475
Au31 -0.01201 0.00609 0.01274
Au32 -0.01417 0.01072 0.00108
Au33 -0.04869 0.00507 0.00520
Au34 0.03731 0.00852 -0.01186
Au35 -0.00899 0.00590 0.00356
Au36 0.00823 0.02034 0.01304
Hg1 0.00097 0.02314 0.02511
Hg2 -0.00409 0.02701 0.01263
Hg3 -0.00965 0.03883 0.03314
Tl1 -0.00048 -0.03333 -0.03650
Tl2 0.01445 -0.04184 -0.02592

strain yy +1%
stress 0.9683 1.6206 1.0444 -0.0562 0.1167 -0.0536
Na1 0.00041 0.01054 -0.00810
Na2 -0.00611 -0.01208 0.01057
Na3 0.00124 -0.00780 0.00333
Na4 -0.00405 -0.01440 0.00990
Zn1 0.00813 -0.00116 -0.01162
Zn2 -0.00803 -0.00354 0.01140
Zn3 0.00519 0.00544 -0.00144
Zn4 -0.00660 -0.01846 0.01454
Zn5 -0.00102 0.01007 -0.00574
Zn6 -0.00698 0.00128 0.00199
Zn7 0.00794 0.00440 0.00512
Zn8 -0.00299 0.00151 0.00077
Zn9 0.00895 0.01864 -0.01896
Zn10 -0.00819 0.00557 0.00514
Zn11 0.00848 0.00081 0.00323
Zn12 -0.01073 -0.01103 0.00787
Ag1 0.00252 0.01680 -0.01895
Ag2 0.00174 0.02638 0.00032
Ag3 -0.00281 -0.00482 -0.00618
Au1 0.03038 0.01838 -0.01198
Au2 -0.02968 -0.02526 0.01117
Au3 -0.01098 -0.00088 0.01590
Au4 0.01723 -0.00003 -0.00479
Au5 0.02506 0.02107 -0.00984
Au6 -0.02643 -0.01547 -0.00100
Au7 0.01184 0.02132 -0.02199
Au8 -0.01658 -0.00351 0.02402
Au9 0.03479 0.02103 -0.01163
Au10 -0.02604 -0.02840 0.00470
Au11 0.01716 0.00268 -0.01216
Au12 -0.00344 -0.02348 0.00947
Au13 0.01147 0.01305 -0.01315
Au14 -0.02193 -0.01608 0.01286
Au15 -0.00757 -0.00117 0.01032
Au16 0.02214 0.01677 -0.02091
Au17 0.01569 0.01563 -0.00350
Au18 -0.01740 -0.00043 0.00931
Au19 0.01363 0.02145 -0.01584
Au20 -0.00524 -0.00322 0.00388
Au21 0.02102 0.02316 0.00719
Au22 -0.01382 -0.00147 0.01940
Au23 0.00549 -0.00930 -0.00628
Au24 -0.00879 -0.00961 0.00478
Au25 0.01511 -0.00437 -0.01604
Au26 -0.02090 -0.03174 0.00963
Au27 -0.01664 -0.00977 0.01520
Au28 0.01167 -0.01211 -0.02086
Au29 0.00884 -0.00259 0.00275
Au30 -0.03910 -0.01918 -0.00280
Au31 0.01653 0.01087 -0.01848
Au32 -0.01505 -0.01826 0.00617
Au33 0.02140 0.01447 0.00230
Au34 -0.01871 -0.02743 0.01135
Au35 0.00871 0.00650 -0.01868
Au36 -0.00027 -0.00292 0.00124
Hg1 -0.00037 0.00992 0.01520
Hg2 -0.00031 0.00184 0.00892
Hg3 -0.00607 -0.01737 0.00048
Tl1 0.01812 0.01185 0.00607
Tl2 -0.00804 0.02588 -0.00559

strain yy -1%
stress -0.9996 -1.7880 -1.0650 -0.0977 0.0802 -0.2191
Na1 -0.00599 -0.00729 0.00834
Na2 0.00310 0.01397 -0.00639
Na3 0.00140 0.00846 -0.00632
Na4 0.00587 0.01163 -0.00967
Zn1 -0.00929 -0.01047 -0.00057
Zn2 0.01864 0.01854 0.00488
Zn3 -0.00851 -0.01582 0.00693
Zn4 0.01435 0.02383 -0.00247
Zn5 -0.01658 -0.00963 -0.00054
Zn6 0.00961 0.01247 -0.00729
Zn7 -0.01601 -0.02025 0.01615
Zn8 0.00612 0.00466 -0.00221
Zn9 -0.01701 -0.01409 -0.00938
Zn10 0.01108 0.00504 -0.00360
Zn11 -0.00957 -0.01880 0.01204
Zn12 0.00980 0.01710 -0.01063
Ag1 -0.00158 -0.03106 0.02409
Ag2 -0.00558 -0.03109 -0.00219
Ag3 -0.00670 -0.00017 0.00607
Au1 -0.01807 -0.01907 0.00790
Au2 0.02573 0.02286 -0.01618
Au3 0.00638 0.00971 -0.00643
Au4 -0.01467 -0.00064 0.00585
Au5 -0.00999 -0.02007 0.00945
Au6 0.02347 0.02826 0.00599
Au7 -0.00538 -0.02323 0.02730
Au8 -0.00188 0.00049 -0.02496
Au9 -0.03639 -0.02653 0.01362
Au10 0.03106 0.03041 -0.00787
Au11 -0.00007 -0.01863 0.00451
Au12 0.00169 0.02752 -0.01654
Au13 -0.00802 -0.02218 0.01794
Au14 0.01528 0.00169 -0.00592
Au15 0.01085 0.01888 -0.00176
Au16 -0.01354 -0.01247 -0.00716
Au17 -0.00819 -0.02981 0.01152
Au18 0.00957 0.00536 -0.00154
Au19 -0.00080 -0.01874 0.02320
Au20 -0.00074 0.00007 -0.00987
Au21 -0.01432 -0.01825 -0.00930
Au22 0.00608 -0.00577 -0.00377
Au23 -0.01233 -0.01354 0.01755
Au24 0.01137 0.01118 -0.02780
Au25 0.00335 0.01231 0.01844
Au26 0.02336 0.01978 -0.00274
Au27 0.00812 0.02245 -0.00871
Au28 -0.00024 0.00996 -0.00240
Au29 -0.00774 -0.01998 -0.01583
Au30 0.02162 0.03493 -0.00335
Au31 0.00855 0.00391 0.02489
Au32 -0.01525 0.01962 -0.01004
Au33 -0.03407 -0.01008 -0.00119
Au34 0.01443 0.03033 -0.01710
Au35 -0.00707 -0.01303 0.00659
Au36 0.00371 0.01643 0.00655
Hg1 0.00164 0.00013 -0.00705
Hg2 0.00488 0.01639 -0.02301
Hg3 -0.00088 0.03167 0.00024
Tl1 -0.00165 -0.02235 -0.00002
Tl2 -0.00302 -0.03701 0.01179

strain zz +1%
stress 0.9840 1.0130 1.6671 -0.0638 0.0139 -0.1569
Na1 -0.00472 -0.00568 0.01049
Na2 0.00237 0.00813 -0.01190
Na3 0.00083 0.00331 -0.01146
Na4 0.00462 0.00747 -0.01617
Zn1 -0.00644 -0.00980 0.00401
Zn2 0.01508 0.00915 0.00672
Zn3 -0.00704 -0.00858 0.00854
Zn4 0.01149 0.01100 -0.00708
Zn5 -0.01460 -0.00007 -0.00172
Zn6 0.00679 0.01204 -0.00133
Zn7 -0.00991 -0.01110 0.01050
Zn8 0.00266 0.00412 0.00220
Zn9 -0.00782 0.00039 -0.01893
Zn10 0.00580 0.00585 0.00764
Zn11 -0.00817 -0.01383 0.01322
Zn12 0.00641 0.00693 -0.01029
Ag1 -0.00347 -0.00970 0.00863
Ag2 -0.00598 0.00342 0.02946
Ag3 -0.00795 -0.02055 0.02708
Au1 0.02339 0.00992 -0.02702
Au2 -0.01861 -0.00748 0.00541
Au3 -0.01596 -0.01213 0.02383
Au4 0.01533 -0.00345 -0.00529
Au5 0.03375 0.03314 -0.02754
Au6 -0.03135 -0.01184 0.01413
Au7 0.01337 0.00274 -0.00046
Au8 -0.02954 -0.00041 0.01742
Au9 0.03035 0.01727 -0.01910
Au10 -0.01893 -0.03132 0.01964
Au11 0.03264 -0.00290 -0.01777
Au12 -0.01305 -0.00998 0.00799
Au13 0.00959 -0.00041 -0.03290
Au14 -0.02430 -0.01275 0.02789
Au15 -0.01412 -0.00398 0.02581
Au16 0.02084 0.01927 -0.02713
Au17 0.02164 0.02584 -0.02553
Au18 -0.02429 -0.00831 0.02490
Au19 0.01746 0.00125 0.00217
Au20 -0.02224 0.00394 0.00118
Au21 0.02340 0.02943 -0.01069
Au22 -0.01391 -0.01410 0.01889
Au23 0.02286 -0.00994 -0.01716
Au24 -0.02366 -0.00365 0.00848
Au25 0.01500 -0.00657 -0.01374
Au26 -0.01295 -0.00941 0.01319
Au27 -0.01417 -0.00448 0.01268
Au28 0.01587 -0.00444 -0.02733
Au29 0.01521 0.02304 -0.01006
Au30 -0.04600 -0.02850 0.02022
Au31 0.02514 0.00785 -0.01517
Au32 -0.02395 -0.00276 -0.01532
Au33 0.02193 0.02013 -0.02360
Au34 -0.01546 -0.02451 0.02495
Au35 0.02817 -0.00670 -0.02982
Au36 -0.00538 -0.00367 -0.00153
Hg1 0.00186 0.01623 0.00112
Hg2 0.00435 0.01990 -0.00979
Hg3 0.00192 0.00773 -0.02381
Tl1 0.00712 -0.00720 0.03653
Tl2 -0.01327 0.00071 0.02477

strain zz -1%
stress -1.0045 -1.0963 -1.7819 -0.0935 0.2125 -0.0892
Na1 -0.00039 0.01086 -0.01227
Na2 -0.00606 -0.00846 0.01805
Na3 0.00157 -0.00382 0.01010
Na4 -0.00363 -0.01255 0.01867
Zn1 0.00814 0.00097 -0.01704
Zn2 -0.00772 0.00353 0.00909
Zn3 0.00613 0.00115 -0.00360
Zn4 -0.00697 -0.01090 0.02067
Zn5 -0.00016 0.00320 -0.00380
Zn6 -0.00619 -0.00055 -0.00388
Zn7 0.00434 -0.00239 0.01028
Zn8 -0.00113 0.00090 -0.00416
Zn9 0.00215 0.00801 -0.00806
Zn10 -0.00452 0.00385 -0.00714
Zn11 0.00936 -0.00181 0.00274
Zn12 -0.01000 -0.00330 0.00840
Ag1 0.00512 -0.00007 -0.00829
Ag2 0.00312 -0.00552 -0.03523
Ag3 -0.00098 0.01865 -0.03267
Au1 -0.01023 -0.00657 0.02296
Au2 0.01298 0.00229 -0.00834
Au3 0.01107 0.01647 -0.01264
Au4 -0.01206 0.00576 0.00534
Au5 -0.01901 -0.03146 0.03076
Au6 0.02916 0.02235 -0.01327
Au7 -0.00789 -0.00367 0.00850
Au8 0.01363 -0.00260 -0.02208
Au9 -0.03144 -0.02167 0.02591
Au10 0.02330 0.03231 -0.02893
Au11 -0.01667 -0.01159 0.01303
Au12 0.01339 0.01166 -0.01777
Au13 -0.00627 -0.00414 0.03884
Au14 0.01757 -0.00343 -0.02126
Au15 0.01676 0.01687 -0.01707
Au16 -0.01069 -0.01084 -0.00226
Au17 -0.01435 -0.03979 0.03913
Au18 0.01608 0.01299 -0.02081
Au19 -0.00642 0.00221 0.00814
Au20 0.01826 -0.00804 -0.00927
Au21 -0.01707 -0.02469 0.01277
Au22 0.00689 0.00779 -0.00804
Au23 -0.03189 -0.01222 0.03138
Au24 0.02812 0.00368 -0.03531
Au25 0.00385 0.01574 0.01457
Au26 0.01472 -0.00657 -0.00570
Au27 0.00356 0.01232 -0.00421
Au28 -0.00328 0.00439 0.00311
Au29 -0.01408 -0.04522 -0.00039
Au30 0.02858 0.04313 -0.03030
Au31 -0.00258 0.00722 0.02515
Au32 -0.00592 0.00317 0.01309
Au33 -0.03476 -0.01582 0.03115
Au34 0.01184 0.02561 -0.03558
Au35 -0.02905 0.00261 0.02028
Au36 0.00968 0.01734 0.00729
Hg1 -0.00090 -0.00787 0.01055
Hg2 -0.00045 -0.00488 -0.00064
Hg3 -0.01028 0.00268 0.02836
Tl1 0.01065 -0.00055 -0.03435
Tl2 0.00301 -0.00874 -0.02396

strain yz +2%
stress 0.1441 -0.0257 -0.0004 0.5947 0.0565 -0.1666
Na1 -0.00414 -0.01770 -0.01861
Na2 -0.00221 0.02232 0.02335
Na3 0.00203 0.01179 0.00965
Na4 0.00204 0.02291 0.02457
Zn1 0.00611 -0.02464 -0.02609
Zn2 -0.00022 0.02881 0.02943
Zn3 0.00282 -0.01677 -0.01629
Zn4 -0.00324 0.02205 0.03559
Zn5 -0.00237 -0.01658 -0.02897
Zn6 -0.00362 0.02082 0.01749
Zn7 0.00161 -0.02812 -0.00601
Zn8 -0.00434 0.01403 0.01324
Zn9 0.01046 -0.01711 -0.03489
Zn10 0.00000 0.01808 0.01221
Zn11 0.00465 -0.02108 -0.01221
Zn12 -0.00474 0.02875 0.01473
Ag1 -0.00627 -0.05661 -0.02265
Ag2 -0.00745 -0.03637 -0.02912
Ag3 0.00522 -0.03315 -0.04812
Au1 0.02140 -0.01952 0.00101
Au2 -0.01626 0.02477 0.00226
Au3 -0.01204 0.01292 0.02280
Au4 0.01348 -0.00677 -0.02293
Au5 0.02218 0.00942 0.02379
Au6 -0.00352 -0.00863 -0.02178
Au7 0.00503 -0.00467 -0.00467
Au8 -0.01359 0.00018 0.00620
Au9 0.00361 0.01425 0.02223
Au10 -0.01112 -0.01971 -0.03661
Au11 0.01771 -0.02752 0.00304
Au12 -0.00906 0.03702 -0.00149
Au13 0.01240 -0.02408 0.00576
Au14 -0.01446 0.01442 -0.00047
Au15 -0.00341 0.00469 0.03049
Au16 0.01421 0.00303 -0.03586
Au17 0.01899 -0.00330 0.02487
Au18 -0.00547 0.00428 -0.00838
Au19 0.01028 0.00016 -0.00794
Au20 -0.00570 -0.00852 0.00706
Au21 0.00475 0.02469 0.03868
Au22 -0.01293 -0.02029 0.00167
Au23 0.00507 -0.02213 0.01193
Au24 -0.00977 0.03149 -0.00929
Au25 0.02094 -0.01583 -0.02417
Au26 -0.01123 0.01664 0.00980
Au27 -0.01933 0.01522 0.03242
Au28 0.01156 -0.01488 -0.03643
Au29 0.00529 0.02213 0.01728
Au30 -0.01729 -0.00924 -0.02791
Au31 0.01987 -0.00118 -0.01329
Au32 -0.01703 0.00785 -0.00255
Au33 -0.00436 0.01647 0.02942
Au34 -0.01886 -0.01503 -0.03249
Au35 0.01058 -0.02030 0.00273
Au36 0.00166 0.01210 0.01073
Hg1 -0.00532 0.04064 0.03809
Hg2 0.00147 0.05070 0.02893
Hg3 0.00040 0.04291 0.03639
Tl1 0.00865 -0.04251 -0.02881
Tl2 -0.01514 -0.04329 -0.02983

strain yz -2%
stress -0.1725 -0.1060 -0.0577 -0.8196 0.1191 -0.0649
Na1 -0.00151 0.02270 0.01973
Na2 -0.00066 -0.02207 -0.02019
Na3 0.00060 -0.01220 -0.01288
Na4 -0.00017 -0.02728 -0.02528
Zn1 -0.00571 0.01117 0.00895
Zn2 0.00951 -0.01304 -0.00954
Zn3 -0.00509 0.00538 0.01561
Zn4 0.00895 -0.01582 -0.01816
Zn5 -0.01350 0.01370 0.01781
Zn6 0.00562 -0.00531 -0.01960
Zn7 -0.00837 0.00982 0.02311
Zn8 0.00628 -0.00503 -0.00975
Zn9 -0.01692 0.02047 0.00391
Zn10 0.00179 -0.00414 -0.00819
Zn11 -0.00391 0.00251 0.02215
Zn12 0.00204 -0.02089 -0.01258
Ag1 0.00820 0.04791 0.02913
Ag2 0.00356 0.03182 0.02640
Ag3 -0.01586 0.03204 0.05007
Au1 -0.00865 0.02786 0.00179
Au2 0.01264 -0.03584 -0.01168
Au3 0.00805 -0.01398 -0.01797
Au4 -0.01267 0.01440 0.03101
Au5 -0.00755 -0.01032 -0.03029
Au6 0.00219 0.02304 0.03306
Au7 0.00233 0.00098 0.00727
Au8 -0.00432 -0.00323 -0.00580
Au9 -0.00365 -0.01675 -0.02488
Au10 0.01308 0.02244 0.03796
Au11 -0.00202 0.00969 -0.00984
Au12 0.00892 -0.03204 -0.00577
Au13 -0.00901 0.02724 0.00649
Au14 0.00813 -0.03467 0.00013
Au15 0.00785 0.00330 -0.02761
Au16 -0.00653 0.00981 0.01086
Au17 -0.00964 -0.00974 -0.02193
Au18 -0.00358 0.00118 0.02050
Au19 0.00341 0.00056 0.01284
Au20 0.00126 0.00569 -0.01081
Au21 0.00398 -0.02028 -0.04522
Au22 0.00346 0.01283 0.01760
Au23 -0.01256 -0.00280 -0.00226
Au24 0.01249 -0.02885 -0.01488
Au25 -0.00264 0.03417 0.03510
Au26 0.01502 -0.03653 -0.00807
Au27 0.01090 -0.01194 -0.03091
Au28 -0.00108 0.02168 0.02102
Au29 -0.00234 -0.04588 -0.03464
Au30 -0.00055 0.02509 0.02897
Au31 0.00255 0.01355 0.01775
Au32 -0.01319 -0.00349 0.00247
Au33 -0.00595 -0.01290 -0.03134
Au34 0.01214 0.01483 0.03108
Au35 -0.01198 0.01255 -0.01725
Au36 0.00225 0.00544 -0.00164
Hg1 0.00596 -0.03467 -0.03356
Hg2 0.00126 -0.03752 -0.04629
Hg3 -0.00571 -0.03189 -0.03636
Tl1 0.00790 0.03252 0.03655
Tl2 0.00301 0.03273 0.03583

strain xz +2%
stress 0.1202 0.0071 -0.1876 -0.1073 0.5384 0.1097
Na1 0.01391 -0.00004 -0.00653
Na2 -0.02487 -0.00001 0.01218
Na3 -0.01080 0.00093 0.00078
Na4 -0.02534 0.00037 0.00858
Zn1 0.01610 0.00288 -0.01995
Zn2 -0.00709 -0.00113 0.02270
Zn3 0.01674 0.00163 -0.00665
Zn4 -0.01106 -0.00440 0.02338
Zn5 0.01291 0.01045 -0.01472
Zn6 -0.01684 -0.00271 0.00683
Zn7 0.01722 -0.00070 -0.00135
Zn8 -0.02887 -0.00094 0.00783
Zn9 0.02380 0.01626 -0.01665
Zn10 -0.02187 -0.00076 0.00699
Zn11 0.01472 -0.00475 -0.00418
Zn12 -0.01143 -0.00014 0.01044
Ag1 0.02931 -0.01172 -0.00440
Ag2 0.03010 -0.00765 -0.01331
Ag3 0.03103 0.01178 -0.00902
Au1 0.01210 0.01444 0.00278
Au2 0.00939 -0.01209 -0.00808
Au3 -0.01809 -0.01006 -0.00836
Au4 -0.00039 0.00966 0.01506
Au5 -0.00237 0.00940 -0.00238
Au6 0.00276 0.00885 -0.00962
Au7 0.02375 0.00025 0.01882
Au8 -0.02785 -0.00116 -0.02525
Au9 -0.00886 -0.00463 0.01952
Au10 0.02193 -0.00478 -0.01188
Au11 -0.00180 -0.00765 -0.00212
Au12 0.01878 0.00261 -0.00738
Au13 0.00259 0.00346 0.00676
Au14 -0.00863 -0.01553 -0.00868
Au15 -0.01690 -0.00560 -0.01274
Au16 0.00869 0.02196 0.00103
Au17 -0.01549 0.00368 0.01265
Au18 -0.00168 0.00105 0.00984
Au19 0.02713 -0.00087 0.01711
Au20 -0.02598 0.00049 -0.03067
Au21 -0.00904 -0.00078 0.00061
Au22 0.00388 -0.00870 0.00762
Au23 0.00048 -0.00640 0.01723
Au24 0.02181 0.00083 -0.01042
Au25 0.00331 0.00786 0.00361
Au26 0.00577 -0.01289 0.00434
Au27 -0.00700 -0.01547 -0.00401
Au28 0.00041 0.00639 -0.00466
Au29 -0.00464 -0.00043 -0.00171
Au30 -0.01203 -0.00318 -0.01820
Au31 0.01328 0.01054 0.02185
Au32 -0.02716 0.00450 -0.00298
Au33 -0.02192 -0.00492 0.02042
Au34 0.00946 -0.00577 -0.01564
Au35 -0.00862 -0.00166 0.00250
Au36 -0.00020 0.01223 0.00312
Hg1 -0.02058 -0.00140 0.00358
Hg2 -0.01875 0.00383 -0.00313
Hg3 -0.03004 0.00931 0.01638
Tl1 0.02722 0.00145 -0.01397
Tl2 0.02766 -0.01819 -0.00589

strain xz -2%
stress -0.2105 -0.0650 0.2050 -0.0495 -0.3734 -0.3378
Na1 -0.01896 0.00324 0.00590
Na2 0.02189 0.00096 -0.00778
Na3 0.01344 -0.00020 -0.00292
Na4 0.02692 -0.00354 -0.00790
Zn1 -0.01531 -0.01167 0.00544
Zn2 0.01510 0.01382 -0.00464
Zn3 -0.01839 -0.00895 0.00983
Zn4 0.01714 0.00505 -0.00856
Zn5 -0.02732 -0.00813 0.00667
Zn6 0.01875 0.01478 -0.00936
Zn7 -0.02246 -0.01230 0.01943
Zn8 0.03115 0.00666 -0.00737
Zn9 -0.03099 -0.00973 -0.01245
Zn10 0.02348 0.01152 -0.00425
Zn11 -0.01451 -0.01040 0.01642
Zn12 0.00831 0.00287 -0.01148
Ag1 -0.02699 -0.00031 0.00721
Ag2 -0.03455 0.00375 0.01082
Ag3 -0.04235 -0.01633 0.00715
Au1 0.00019 -0.01623 -0.00847
Au2 -0.01535 0.00922 0.00392
Au3 0.01482 0.01782 0.01996
Au4 -0.00034 -0.01086 -0.01713
Au5 0.01213 -0.00855 0.00176
Au6 0.00053 -0.00035 0.01562
Au7 -0.01825 0.00023 -0.01231
Au8 0.01407 -0.00374 0.02517
Au9 0.00114 0.00296 -0.01930
Au10 -0.01285 0.00521 0.00808
Au11 0.01570 -0.00645 -0.00497
Au12 -0.02031 -0.00187 0.00053
Au13 0.00077 -0.00904 -0.00409
Au14 0.00287 0.00341 0.01685
Au15 0.02175 0.02078 0.02381
Au16 -0.00295 -0.01605 -0.03227
Au17 0.01791 -0.01709 -0.00590
Au18 -0.00146 0.00313 0.00071
Au19 -0.01624 0.00656 -0.00993
Au20 0.02417 -0.00651 0.02574
Au21 0.01401 0.00792 -0.00389
Au22 -0.00781 -0.00111 0.00942
Au23 -0.00906 -0.01424 -0.00673
Au24 -0.01713 0.00013 -0.01472
Au25 0.01409 -0.00316 -0.00100
Au26 -0.00344 0.00122 0.00390
Au27 -0.00092 0.02449 0.01304
Au28 0.00950 -0.00955 -0.01998
Au29 0.00199 -0.01990 -0.01251
Au30 0.00058 0.01634 0.01340
Au31 0.00878 0.00682 -0.01572
Au32 -0.00039 -0.00586 -0.00141
Au33 0.00598 0.01118 -0.01896
Au34 -0.00943 0.00598 0.01073
Au35 0.00770 -0.00250 -0.01457
Au36 0.00439 -0.00031 0.00457
Hg1 0.02093 0.01366 0.00548
Hg2 0.02258 0.01363 -0.00903
Hg3 0.02420 0.00270 -0.01465
Tl1 -0.01098 -0.01115 0.02040
Tl2 -0.03824 0.01007 0.01230

strain xy +2%
stress -0.1438 0.1280 -0.0684 -0.1297 0.3124 0.3711
Na1 0.01741 0.00882 0.00017
Na2 -0.02933 -0.00996 0.00049
Na3 -0.01279 -0.00173 -0.00240
Na4 -0.02717 -0.01272 -0.00022
Zn1 0.01643 0.00921 -0.00489
Zn2 0.00153 -0.01664 0.00680
Zn3 0.01529 0.00986 0.00587
Zn4 -0.00406 -0.01679 0.00167
Zn5 0.00489 0.01756 0.00264
Zn6 -0.00998 -0.01268 -0.00551
Zn7 0.00231 0.01419 0.01366
Zn8 -0.02249 -0.01042 -0.00223
Zn9 0.00343 0.03164 -0.00566
Zn10 -0.01629 -0.00753 0.00081
Zn11 0.01849 0.00834 0.00634
Zn12 -0.01230 -0.01908 -0.00553
Ag1 0.04347 -0.00097 -0.00798
Ag2 0.03225 0.01387 -0.00249
Ag3 0.02799 -0.00203 0.00689
Au1 0.02138 0.00034 0.01212
Au2 0.00599 -0.00854 -0.01179
Au3 -0.00553 -0.00521 0.00181
Au4 -0.02187 0.01811 0.00086
Au5 0.00094 0.00136 0.01110
Au6 0.00845 -0.01204 0.00493
Au7 0.01049 0.00530 0.00896
Au8 -0.00822 0.00406 -0.01283
Au9 -0.03350 0.01658 0.00170
Au10 0.02198 0.00109 -0.01192
Au11 0.00363 -0.01313 0.00028
Au12 0.00782 0.00170 -0.00605
Au13 0.02196 0.00457 0.00549
Au14 -0.01640 -0.00752 -0.00273
Au15 0.00426 0.00056 0.00604
Au16 -0.01514 0.02141 -0.01373
Au17 -0.01493 0.00050 0.01927
Au18 0.00786 0.00712 0.00578
Au19 0.01533 0.00219 0.01220
Au20 -0.01222 -0.00122 -0.00393
Au21 -0.02521 -0.00074 0.00177
Au22 0.02781 -0.00146 -0.00313
Au23 -0.00566 -0.01626 0.00990
Au24 0.01480 0.00522 -0.02090
Au25 0.01018 0.00001 0.00607
Au26 0.00676 -0.01184 -0.00533
Au27 0.01003 -0.01204 -0.00222
Au28 -0.00374 -0.00679 -0.01698
Au29 -0.02501 -0.01396 -0.00340
Au30 0.00913 -0.01076 -0.00346
Au31 0.00184 0.00902 0.01612
Au32 -0.03328 0.00698 -0.00050
Au33 -0.03301 0.01517 -0.00379
Au34 0.00960 -0.01194 -0.01596
Au35 -0.00188 -0.01172 -0.00269
Au36 -0.00059 0.01210 0.00362
Hg1 -0.02353 0.00345 -0.00163
Hg2 -0.01702 0.00261 -0.00550
Hg3 -0.03259 -0.01084 0.00225
Tl1 0.04099 0.00156 0.01622
Tl2 0.01905 0.01210 -0.00648

strain xy -2%
stress 0.0679 -0.1941 0.0699 -0.0271 -0.1302 -0.6120
Na1 -0.02225 -0.00487 -0.00162
Na2 0.02581 0.01021 0.00495
Na3 0.01460 0.00147 0.00075
Na4 0.02782 0.00897 0.00198
Zn1 -0.01833 -0.01917 -0.00714
Zn2 0.00830 0.02834 0.00822
Zn3 -0.01805 -0.01624 -0.00096
Zn4 0.01077 0.01947 0.01135
Zn5 -0.02209 -0.01595 -0.00866
Zn6 0.01479 0.02505 0.00180
Zn7 -0.01017 -0.02845 0.00514
Zn8 0.02485 0.01653 0.00146
Zn9 -0.01233 -0.02314 -0.02226
Zn10 0.02126 0.01927 0.00100
Zn11 -0.01766 -0.02297 0.00867
Zn12 0.01123 0.02357 0.00216
Ag1 -0.03851 -0.01027 0.00986
Ag2 -0.03443 -0.01748 -0.00134
Ag3 -0.03776 -0.00255 -0.00964
Au1 -0.00771 0.00128 -0.01935
Au2 -0.01158 0.00407 0.00957
Au3 0.00029 0.01014 0.01017
Au4 0.02114 -0.01787 -0.00085
Au5 0.00919 0.00442 -0.01242
Au6 -0.00432 0.01987 0.00038
Au7 -0.00370 -0.00538 -0.00483
Au8 -0.00758 -0.00838 0.01250
Au9 0.02924 -0.01578 0.00058
Au10 -0.01462 -0.00444 0.00636
Au11 0.01286 -0.00077 -0.00689
Au12 -0.01221 -0.00035 -0.00085
Au13 -0.01582 -0.00948 -0.00311
Au14 0.00940 -0.00783 0.01171
Au15 -0.00085 0.01378 0.00658
Au16 0.02171 -0.01625 -0.01775
Au17 0.01886 -0.01012 -0.00947
Au18 -0.01338 -0.00489 0.00378
Au19 -0.00502 0.00252 -0.00606
Au20 0.00923 -0.00584 -0.00083
Au21 0.02832 0.00965 -0.00127
Au22 -0.03165 -0.00887 0.01764
Au23 -0.00086 -0.00272 0.00038
Au24 -0.01333 -0.00650 -0.00277
Au25 0.00989 0.00644 -0.00618
Au26 -0.00724 -0.00269 0.01388
Au27 -0.01956 0.02042 0.01089
Au28 0.01581 0.00332 -0.00865
Au29 0.02293 -0.00690 -0.01017
Au30 -0.02210 0.02065 -0.00117
Au31 0.02006 0.00731 -0.00865
Au32 0.00153 -0.00781 -0.00320
Au33 0.01747 -0.00688 0.00587
Au34 -0.00896 0.01045 0.00770
Au35 0.00316 0.00839 -0.00991
Au36 0.00436 0.00212 0.00340
Hg1 0.02149 0.00796 0.01059
Hg2 0.01832 0.01432 -0.00415
Hg3 0.02548 0.02293 0.00050
Tl1 -0.02121 -0.01209 -0.01037
Tl2 -0.02687 -0.02001 0.01072
```

### The squeezed cell

Its vectors, as rows in Å, are:

```
 9.6762  -0.0577   0.0957
 1.7874  10.2201  -0.0268
 2.9133   0.5643  10.2431
```

It returned this stress in GPa, positive in tension:

```
-1.3919  -0.0006   0.0104
-0.0006  -1.4042   0.0057
 0.0104   0.0057  -1.3915
```

So its pressure is +1.3952 GPa from the relaxed cell's 0.0007, at a volume -1.20% from it. The largest force left on an atom is 3.6 meV/Å. Its displaced cells returned these forces in eV/Å, with the shifts in Å:

```
at rest
Na1 -0.00024 0.00041 0.00017
Na2 -0.00026 -0.00032 0.00019
Na3 -0.00009 0.00041 -0.00011
Na4 0.00041 -0.00028 -0.00039
Zn1 -0.00008 0.00027 0.00004
Zn2 0.00008 -0.00056 0.00037
Zn3 -0.00029 0.00015 0.00117
Zn4 0.00050 -0.00123 0.00020
Zn5 -0.00007 0.00057 0.00077
Zn6 -0.00017 -0.00074 -0.00083
Zn7 -0.00128 0.00049 0.00161
Zn8 -0.00064 -0.00020 -0.00065
Zn9 0.00044 0.00056 0.00010
Zn10 0.00009 -0.00005 -0.00056
Zn11 0.00073 0.00101 0.00008
Zn12 -0.00057 -0.00082 -0.00126
Ag1 -0.00144 0.00123 0.00124
Ag2 -0.00024 0.00066 0.00084
Ag3 0.00069 -0.00003 0.00154
Au1 -0.00007 0.00030 -0.00012
Au2 -0.00044 -0.00076 0.00028
Au3 -0.00047 -0.00061 -0.00032
Au4 0.00238 -0.00072 -0.00099
Au5 0.00100 0.00173 -0.00281
Au6 -0.00077 -0.00056 0.00069
Au7 0.00108 0.00109 0.00076
Au8 -0.00203 0.00026 0.00015
Au9 0.00140 0.00192 -0.00089
Au10 -0.00096 -0.00129 0.00059
Au11 0.00036 -0.00022 -0.00055
Au12 0.00043 -0.00150 0.00022
Au13 0.00071 0.00050 -0.00147
Au14 -0.00076 -0.00068 0.00072
Au15 -0.00090 -0.00020 0.00021
Au16 0.00155 0.00073 -0.00165
Au17 0.00272 0.00096 -0.00221
Au18 -0.00015 0.00047 -0.00045
Au19 0.00125 0.00125 0.00090
Au20 -0.00083 0.00054 -0.00130
Au21 0.00091 0.00039 -0.00046
Au22 0.00003 0.00069 -0.00006
Au23 0.00029 0.00007 -0.00014
Au24 -0.00001 -0.00046 0.00066
Au25 -0.00081 -0.00023 -0.00108
Au26 0.00111 -0.00097 0.00137
Au27 -0.00037 -0.00093 0.00032
Au28 0.00019 -0.00077 0.00016
Au29 0.00000 -0.00071 -0.00027
Au30 -0.00121 -0.00140 0.00271
Au31 0.00122 0.00150 0.00148
Au32 -0.00127 -0.00192 -0.00158
Au33 -0.00024 0.00058 -0.00050
Au34 -0.00135 -0.00116 0.00032
Au35 -0.00046 0.00066 -0.00090
Au36 -0.00054 -0.00158 -0.00064
Hg1 0.00008 0.00050 0.00064
Hg2 0.00068 0.00025 -0.00028
Hg3 0.00049 -0.00046 -0.00205
Tl1 0.00063 -0.00073 0.00247
Tl2 -0.00239 0.00195 0.00151

Na1 moved by 0.01500 -0.00009 0.00015
Na1 -0.06078 0.00349 -0.00750
Na2 -0.00026 -0.00032 0.00040
Na3 -0.00016 0.00029 -0.00023
Na4 0.00046 -0.00048 -0.00039
Zn1 0.00038 0.00067 -0.00038
Zn2 0.00137 -0.00059 0.00052
Zn3 0.00097 -0.00005 0.00117
Zn4 0.00067 -0.00117 -0.00014
Zn5 -0.00007 0.00055 0.00078
Zn6 -0.00010 -0.00072 -0.00111
Zn7 -0.00129 0.00063 0.00149
Zn8 -0.00050 -0.00002 -0.00049
Zn9 0.00118 0.00107 -0.00046
Zn10 0.00011 0.00033 -0.00055
Zn11 0.00071 0.00108 -0.00003
Zn12 -0.00041 -0.00048 -0.00129
Ag1 -0.00156 0.00133 0.00111
Ag2 -0.00024 0.00069 0.00078
Ag3 0.00059 0.00007 0.00140
Au1 0.01607 0.00835 0.00666
Au2 -0.00032 -0.00077 0.00010
Au3 -0.00033 -0.00065 -0.00057
Au4 0.00261 -0.00089 -0.00087
Au5 0.00786 -0.00064 -0.00576
Au6 -0.00041 -0.00072 0.00079
Au7 0.00111 0.00117 0.00087
Au8 -0.00303 0.00096 -0.00435
Au9 0.00131 0.00275 -0.00353
Au10 0.00870 0.00331 0.00414
Au11 -0.00058 0.00002 -0.00051
Au12 0.00050 -0.00158 0.00017
Au13 0.00075 0.00049 -0.00145
Au14 0.00061 -0.00072 0.00083
Au15 -0.00081 0.00010 0.00022
Au16 0.00074 0.00621 -0.00318
Au17 0.00276 0.00084 -0.00222
Au18 -0.00010 0.00046 -0.00039
Au19 0.00126 0.00110 0.00092
Au20 -0.00069 0.00040 -0.00109
Au21 0.00095 0.00035 -0.00046
Au22 0.00008 0.00067 -0.00002
Au23 0.00032 0.00003 -0.00010
Au24 0.01239 -0.00755 -0.00577
Au25 -0.00080 -0.00027 -0.00092
Au26 0.00109 -0.00063 0.00126
Au27 -0.00010 -0.00087 0.00035
Au28 0.00029 -0.00079 0.00020
Au29 0.00008 -0.00064 -0.00021
Au30 -0.00148 0.00207 0.00153
Au31 0.00138 0.00140 0.00139
Au32 -0.00121 -0.00196 -0.00152
Au33 0.00011 0.00048 -0.00046
Au34 -0.00133 -0.00119 0.00041
Au35 -0.00051 0.00072 -0.00100
Au36 -0.00050 -0.00164 -0.00062
Hg1 0.00000 0.00047 0.00054
Hg2 0.00073 0.00030 -0.00031
Hg3 -0.00257 -0.00140 -0.00266
Tl1 0.00753 -0.00972 0.01171
Tl2 0.00451 -0.00641 0.01079

Na1 moved by -0.01500 0.00009 -0.00015
Na1 0.06031 -0.00304 0.00756
Na2 -0.00027 -0.00033 -0.00003
Na3 -0.00002 0.00054 0.00000
Na4 0.00037 -0.00009 -0.00039
Zn1 -0.00053 -0.00011 0.00046
Zn2 -0.00122 -0.00054 0.00021
Zn3 -0.00156 0.00034 0.00116
Zn4 0.00032 -0.00129 0.00052
Zn5 -0.00007 0.00058 0.00076
Zn6 -0.00024 -0.00076 -0.00055
Zn7 -0.00128 0.00036 0.00173
Zn8 -0.00079 -0.00037 -0.00080
Zn9 -0.00032 0.00004 0.00067
Zn10 0.00007 -0.00043 -0.00058
Zn11 0.00075 0.00093 0.00019
Zn12 -0.00074 -0.00117 -0.00123
Ag1 -0.00133 0.00114 0.00137
Ag2 -0.00024 0.00064 0.00090
Ag3 0.00079 -0.00013 0.00169
Au1 -0.01552 -0.00737 -0.00656
Au2 -0.00056 -0.00075 0.00046
Au3 -0.00061 -0.00057 -0.00006
Au4 0.00214 -0.00056 -0.00111
Au5 -0.00551 0.00396 -0.00002
Au6 -0.00112 -0.00039 0.00057
Au7 0.00104 0.00100 0.00065
Au8 -0.00097 -0.00044 0.00461
Au9 0.00147 0.00109 0.00175
Au10 -0.01110 -0.00615 -0.00317
Au11 0.00131 -0.00052 -0.00063
Au12 0.00036 -0.00143 0.00027
Au13 0.00068 0.00051 -0.00149
Au14 -0.00212 -0.00063 0.00062
Au15 -0.00099 -0.00049 0.00020
Au16 0.00229 -0.00478 -0.00011
Au17 0.00269 0.00108 -0.00220
Au18 -0.00020 0.00047 -0.00050
Au19 0.00124 0.00140 0.00089
Au20 -0.00097 0.00069 -0.00152
Au21 0.00086 0.00043 -0.00047
Au22 -0.00002 0.00071 -0.00009
Au23 0.00025 0.00011 -0.00019
Au24 -0.01293 0.00697 0.00740
Au25 -0.00083 -0.00018 -0.00124
Au26 0.00114 -0.00131 0.00148
Au27 -0.00064 -0.00098 0.00029
Au28 0.00009 -0.00075 0.00013
Au29 -0.00010 -0.00078 -0.00034
Au30 -0.00092 -0.00487 0.00388
Au31 0.00106 0.00160 0.00157
Au32 -0.00134 -0.00189 -0.00163
Au33 -0.00059 0.00066 -0.00055
Au34 -0.00136 -0.00114 0.00024
Au35 -0.00041 0.00060 -0.00079
Au36 -0.00059 -0.00151 -0.00065
Hg1 0.00016 0.00054 0.00074
Hg2 0.00062 0.00020 -0.00025
Hg3 0.00354 0.00060 -0.00132
Tl1 -0.00618 0.00803 -0.00654
Tl2 -0.00937 0.01053 -0.00800

Na1 moved by 0.00258 0.01478 -0.00004
Na1 -0.00792 -0.06550 -0.00331
Na2 -0.00021 -0.00041 0.00033
Na3 -0.00021 0.00050 -0.00003
Na4 0.00018 0.00001 -0.00039
Zn1 0.00057 0.00034 -0.00031
Zn2 0.00046 -0.00024 0.00066
Zn3 0.00006 -0.00020 0.00092
Zn4 0.00050 -0.00129 0.00031
Zn5 -0.00008 0.00060 0.00079
Zn6 -0.00016 -0.00072 -0.00107
Zn7 -0.00119 0.00071 0.00104
Zn8 -0.00044 0.00011 -0.00042
Zn9 0.00098 0.00048 -0.00028
Zn10 0.00028 0.00142 -0.00051
Zn11 0.00079 0.00116 -0.00035
Zn12 -0.00019 -0.00044 -0.00116
Ag1 -0.00136 0.00118 0.00131
Ag2 -0.00020 0.00066 0.00091
Ag3 0.00079 -0.00007 0.00165
Au1 0.01034 0.00321 0.00424
Au2 -0.00039 -0.00072 0.00015
Au3 -0.00046 -0.00064 -0.00024
Au4 0.00254 -0.00062 -0.00093
Au5 0.00000 0.00121 -0.00232
Au6 -0.00064 -0.00045 0.00063
Au7 0.00115 0.00104 0.00085
Au8 -0.00156 -0.00074 -0.00372
Au9 0.00207 0.00184 -0.00320
Au10 0.00553 0.00040 0.00295
Au11 0.00034 0.00695 0.00694
Au12 0.00029 -0.00139 0.00015
Au13 0.00062 0.00073 -0.00172
Au14 -0.00048 -0.00046 0.00093
Au15 -0.00066 0.00022 0.00025
Au16 0.00685 0.02018 -0.00751
Au17 0.00267 0.00105 -0.00232
Au18 -0.00017 0.00053 -0.00048
Au19 0.00113 0.00165 0.00090
Au20 -0.00099 0.00053 -0.00132
Au21 0.00091 0.00065 -0.00031
Au22 0.00002 0.00068 -0.00011
Au23 0.00032 -0.00001 -0.00016
Au24 -0.00452 -0.00022 0.00289
Au25 -0.00086 -0.00028 -0.00109
Au26 0.00123 0.00033 0.00119
Au27 -0.00013 -0.00074 0.00066
Au28 0.00016 -0.00066 0.00014
Au29 -0.00004 -0.00067 -0.00027
Au30 0.00183 0.00877 -0.00084
Au31 0.00110 0.00168 0.00172
Au32 -0.00132 -0.00174 -0.00150
Au33 -0.00027 0.00064 -0.00051
Au34 -0.00135 -0.00093 0.00016
Au35 -0.00049 0.00075 -0.00070
Au36 -0.00066 -0.00163 -0.00067
Hg1 -0.00001 0.00048 0.00084
Hg2 0.00077 0.00020 -0.00027
Hg3 -0.00114 0.01233 0.01338
Tl1 -0.00665 0.00265 -0.00387
Tl2 -0.00976 0.00495 -0.00497

Na1 moved by -0.00258 -0.01478 0.00004
Na1 0.00720 0.06603 0.00401
Na2 -0.00032 -0.00023 0.00005
Na3 0.00003 0.00033 -0.00020
Na4 0.00065 -0.00058 -0.00038
Zn1 -0.00072 0.00021 0.00039
Zn2 -0.00031 -0.00087 0.00008
Zn3 -0.00064 0.00049 0.00141
Zn4 0.00050 -0.00118 0.00008
Zn5 -0.00006 0.00054 0.00075
Zn6 -0.00019 -0.00076 -0.00060
Zn7 -0.00138 0.00028 0.00217
Zn8 -0.00084 -0.00050 -0.00088
Zn9 -0.00011 0.00065 0.00048
Zn10 -0.00010 -0.00154 -0.00062
Zn11 0.00067 0.00086 0.00052
Zn12 -0.00097 -0.00119 -0.00136
Ag1 -0.00152 0.00129 0.00117
Ag2 -0.00029 0.00067 0.00077
Ag3 0.00058 0.00001 0.00144
Au1 -0.01026 -0.00262 -0.00437
Au2 -0.00049 -0.00080 0.00041
Au3 -0.00048 -0.00058 -0.00039
Au4 0.00222 -0.00082 -0.00106
Au5 0.00197 0.00226 -0.00328
Au6 -0.00089 -0.00066 0.00074
Au7 0.00100 0.00113 0.00068
Au8 -0.00247 0.00130 0.00398
Au9 0.00074 0.00198 0.00142
Au10 -0.00762 -0.00298 -0.00183
Au11 0.00038 -0.00716 -0.00772
Au12 0.00056 -0.00162 0.00029
Au13 0.00080 0.00027 -0.00122
Au14 -0.00102 -0.00091 0.00051
Au15 -0.00114 -0.00062 0.00018
Au16 -0.00348 -0.01777 0.00388
Au17 0.00278 0.00087 -0.00209
Au18 -0.00014 0.00041 -0.00041
Au19 0.00137 0.00085 0.00091
Au20 -0.00066 0.00055 -0.00129
Au21 0.00091 0.00014 -0.00061
Au22 0.00004 0.00070 -0.00001
Au23 0.00025 0.00015 -0.00012
Au24 0.00451 -0.00077 -0.00158
Au25 -0.00077 -0.00018 -0.00106
Au26 0.00100 -0.00224 0.00155
Au27 -0.00062 -0.00111 -0.00001
Au28 0.00021 -0.00087 0.00019
Au29 0.00003 -0.00075 -0.00027
Au30 -0.00444 -0.01214 0.00647
Au31 0.00135 0.00132 0.00123
Au32 -0.00123 -0.00212 -0.00166
Au33 -0.00022 0.00051 -0.00050
Au34 -0.00134 -0.00141 0.00049
Au35 -0.00043 0.00057 -0.00111
Au36 -0.00043 -0.00152 -0.00060
Hg1 0.00017 0.00052 0.00045
Hg2 0.00058 0.00030 -0.00029
Hg3 0.00220 -0.01354 -0.01800
Tl1 0.00802 -0.00407 0.00889
Tl2 0.00488 -0.00109 0.00792

Na1 moved by 0.00410 0.00079 0.01441
Na1 -0.02327 -0.00477 -0.06255
Na2 -0.00002 -0.00033 0.00065
Na3 -0.00023 0.00050 -0.00005
Na4 0.00037 -0.00023 -0.00048
Zn1 -0.00021 0.00023 -0.00025
Zn2 0.00035 -0.00034 0.00089
Zn3 0.00019 -0.00019 0.00092
Zn4 0.00018 -0.00113 0.00044
Zn5 -0.00004 0.00059 0.00078
Zn6 -0.00026 -0.00081 -0.00019
Zn7 -0.00131 0.00030 0.00170
Zn8 -0.00044 0.00010 -0.00039
Zn9 -0.00004 0.00034 -0.00003
Zn10 0.00014 0.00011 -0.00061
Zn11 0.00071 0.00060 0.00027
Zn12 -0.00054 -0.00064 -0.00138
Ag1 -0.00161 0.00141 0.00117
Ag2 -0.00031 0.00073 0.00084
Ag3 0.00056 0.00010 0.00146
Au1 0.01074 0.00561 0.00215
Au2 -0.00058 -0.00101 0.00102
Au3 -0.00071 -0.00058 -0.00003
Au4 0.00265 -0.00089 -0.00083
Au5 -0.00037 0.00218 -0.00321
Au6 -0.00047 -0.00064 0.00078
Au7 0.00130 0.00114 0.00106
Au8 -0.00660 -0.00229 0.01604
Au9 -0.00081 0.00021 0.00457
Au10 0.00530 0.00164 0.00160
Au11 0.00003 0.00731 0.00536
Au12 0.00050 -0.00171 0.00046
Au13 0.00086 0.00039 -0.00144
Au14 -0.00047 -0.00049 0.00100
Au15 -0.00086 -0.00001 0.00017
Au16 0.00020 -0.00219 -0.00244
Au17 0.00275 0.00076 -0.00206
Au18 -0.00009 0.00040 -0.00039
Au19 0.00120 0.00131 0.00081
Au20 -0.00094 0.00055 -0.00104
Au21 0.00098 0.00053 -0.00027
Au22 0.00013 0.00072 0.00000
Au23 0.00033 0.00004 -0.00014
Au24 -0.00316 0.00094 0.00025
Au25 -0.00071 -0.00024 -0.00103
Au26 0.00102 -0.00081 0.00145
Au27 -0.00013 -0.00071 0.00059
Au28 0.00022 -0.00077 0.00024
Au29 0.00004 -0.00069 -0.00024
Au30 -0.00209 -0.00314 0.00216
Au31 0.00106 0.00179 0.00159
Au32 -0.00123 -0.00187 -0.00136
Au33 -0.00016 0.00049 -0.00038
Au34 -0.00126 -0.00128 0.00042
Au35 -0.00057 0.00078 -0.00048
Au36 -0.00046 -0.00162 -0.00061
Hg1 -0.00003 0.00074 0.00104
Hg2 0.00072 0.00028 -0.00026
Hg3 -0.00111 0.01510 0.01094
Tl1 0.01090 -0.01091 0.00999
Tl2 0.00772 -0.00762 0.00930

Na1 moved by -0.00410 -0.00079 -0.01441
Na1 0.02275 0.00592 0.06271
Na2 -0.00052 -0.00033 -0.00030
Na3 0.00004 0.00033 -0.00018
Na4 0.00045 -0.00034 -0.00029
Zn1 0.00005 0.00032 0.00033
Zn2 -0.00020 -0.00077 -0.00014
Zn3 -0.00078 0.00048 0.00142
Zn4 0.00082 -0.00134 -0.00005
Zn5 -0.00010 0.00055 0.00075
Zn6 -0.00009 -0.00067 -0.00149
Zn7 -0.00126 0.00069 0.00152
Zn8 -0.00084 -0.00049 -0.00090
Zn9 0.00092 0.00079 0.00022
Zn10 0.00004 -0.00021 -0.00053
Zn11 0.00075 0.00141 -0.00011
Zn12 -0.00060 -0.00100 -0.00114
Ag1 -0.00128 0.00106 0.00131
Ag2 -0.00017 0.00059 0.00085
Ag3 0.00082 -0.00016 0.00163
Au1 -0.01061 -0.00488 -0.00241
Au2 -0.00030 -0.00052 -0.00043
Au3 -0.00023 -0.00063 -0.00060
Au4 0.00210 -0.00055 -0.00116
Au5 0.00236 0.00128 -0.00238
Au6 -0.00107 -0.00047 0.00059
Au7 0.00085 0.00103 0.00045
Au8 0.00230 0.00267 -0.01504
Au9 0.00374 0.00371 -0.00659
Au10 -0.00737 -0.00430 -0.00042
Au11 0.00067 -0.00746 -0.00629
Au12 0.00036 -0.00130 -0.00001
Au13 0.00057 0.00061 -0.00150
Au14 -0.00104 -0.00087 0.00044
Au15 -0.00093 -0.00038 0.00025
Au16 0.00289 0.00356 -0.00080
Au17 0.00270 0.00117 -0.00236
Au18 -0.00022 0.00053 -0.00051
Au19 0.00130 0.00119 0.00100
Au20 -0.00071 0.00054 -0.00158
Au21 0.00084 0.00026 -0.00065
Au22 -0.00008 0.00066 -0.00011
Au23 0.00024 0.00010 -0.00014
Au24 0.00319 -0.00189 0.00102
Au25 -0.00092 -0.00021 -0.00113
Au26 0.00121 -0.00114 0.00129
Au27 -0.00061 -0.00114 0.00005
Au28 0.00017 -0.00076 0.00009
Au29 -0.00005 -0.00073 -0.00031
Au30 -0.00033 0.00037 0.00322
Au31 0.00138 0.00121 0.00137
Au32 -0.00131 -0.00199 -0.00180
Au33 -0.00032 0.00065 -0.00063
Au34 -0.00143 -0.00105 0.00023
Au35 -0.00035 0.00054 -0.00132
Au36 -0.00062 -0.00153 -0.00067
Hg1 0.00019 0.00027 0.00025
Hg2 0.00063 0.00022 -0.00031
Hg3 0.00218 -0.01654 -0.01536
Tl1 -0.00936 0.00915 -0.00491
Tl2 -0.01278 0.01181 -0.00643

Na2 moved by 0.01500 -0.00009 0.00015
Na1 -0.00024 0.00047 0.00044
Na2 -0.05912 0.00196 -0.00373
Na3 0.00006 0.00028 0.00002
Na4 0.00055 -0.00042 -0.00026
Zn1 0.00114 0.00031 0.00015
Zn2 0.00046 -0.00016 -0.00012
Zn3 -0.00015 0.00020 0.00090
Zn4 0.00201 -0.00135 0.00017
Zn5 -0.00007 0.00089 0.00079
Zn6 0.00039 -0.00021 -0.00133
Zn7 -0.00110 0.00078 0.00157
Zn8 -0.00072 -0.00012 -0.00072
Zn9 0.00047 0.00060 -0.00017
Zn10 0.00006 -0.00007 -0.00058
Zn11 0.00084 0.00119 0.00026
Zn12 -0.00062 -0.00075 -0.00137
Ag1 -0.00142 0.00111 0.00122
Ag2 -0.00023 0.00070 0.00083
Ag3 0.00079 -0.00014 0.00139
Au1 0.00004 0.00032 -0.00032
Au2 0.01626 0.00727 0.00724
Au3 -0.00005 -0.00070 -0.00009
Au4 0.00256 -0.00072 -0.00128
Au5 0.00149 0.00163 -0.00265
Au6 0.00463 -0.00246 -0.00151
Au7 -0.00011 0.00200 -0.00448
Au8 -0.00197 0.00039 0.00032
Au9 0.01061 0.00620 0.00263
Au10 -0.00100 -0.00051 -0.00203
Au11 0.00040 -0.00029 -0.00054
Au12 -0.00077 -0.00120 0.00025
Au13 0.00068 0.00077 -0.00159
Au14 -0.00075 -0.00070 0.00080
Au15 -0.00082 -0.00022 0.00022
Au16 0.00182 0.00083 -0.00154
Au17 0.00249 0.00394 -0.00311
Au18 -0.00008 0.00056 -0.00041
Au19 0.00127 0.00126 0.00097
Au20 -0.00062 0.00041 -0.00142
Au21 0.00091 0.00031 -0.00037
Au22 0.00045 0.00049 0.00008
Au23 0.00031 0.00005 -0.00010
Au24 -0.00006 -0.00045 0.00060
Au25 0.00050 -0.00033 -0.00100
Au26 0.00110 -0.00104 0.00144
Au27 -0.00112 0.00480 -0.00135
Au28 0.00034 -0.00049 0.00020
Au29 0.00005 -0.00070 -0.00022
Au30 -0.00120 -0.00155 0.00270
Au31 0.00153 0.00118 0.00163
Au32 -0.00124 -0.00206 -0.00162
Au33 -0.00018 0.00060 -0.00050
Au34 -0.00128 -0.00117 0.00037
Au35 0.01452 -0.00750 -0.00844
Au36 -0.00056 -0.00157 -0.00058
Hg1 0.00569 -0.00694 0.00793
Hg2 0.00072 0.00017 -0.00033
Hg3 0.00630 -0.00769 0.00617
Tl1 0.00052 -0.00075 0.00241
Tl2 -0.00648 0.00058 0.00003

Na2 moved by -0.01500 0.00009 -0.00015
Na1 -0.00025 0.00035 -0.00009
Na2 0.05852 -0.00214 0.00449
Na3 -0.00024 0.00055 -0.00025
Na4 0.00027 -0.00015 -0.00052
Zn1 -0.00130 0.00026 -0.00004
Zn2 -0.00031 -0.00096 0.00087
Zn3 -0.00044 0.00009 0.00145
Zn4 -0.00102 -0.00111 0.00022
Zn5 -0.00007 0.00024 0.00075
Zn6 -0.00072 -0.00126 -0.00035
Zn7 -0.00147 0.00022 0.00165
Zn8 -0.00056 -0.00027 -0.00058
Zn9 0.00041 0.00052 0.00036
Zn10 0.00011 -0.00004 -0.00055
Zn11 0.00063 0.00082 -0.00010
Zn12 -0.00053 -0.00088 -0.00116
Ag1 -0.00145 0.00135 0.00127
Ag2 -0.00026 0.00063 0.00085
Ag3 0.00058 0.00007 0.00168
Au1 -0.00018 0.00027 0.00009
Au2 -0.01788 -0.00920 -0.00703
Au3 -0.00089 -0.00052 -0.00055
Au4 0.00220 -0.00072 -0.00072
Au5 0.00051 0.00182 -0.00296
Au6 -0.00646 0.00146 0.00302
Au7 0.00220 0.00017 0.00606
Au8 -0.00208 0.00013 -0.00001
Au9 -0.00736 -0.00213 -0.00422
Au10 -0.00090 -0.00207 0.00322
Au11 0.00033 -0.00016 -0.00056
Au12 0.00163 -0.00174 0.00025
Au13 0.00075 0.00023 -0.00135
Au14 -0.00077 -0.00067 0.00064
Au15 -0.00098 -0.00017 0.00020
Au16 0.00128 0.00063 -0.00176
Au17 0.00293 -0.00202 -0.00130
Au18 -0.00022 0.00038 -0.00049
Au19 0.00123 0.00124 0.00084
Au20 -0.00104 0.00068 -0.00119
Au21 0.00091 0.00047 -0.00055
Au22 -0.00039 0.00090 -0.00019
Au23 0.00026 0.00009 -0.00019
Au24 0.00004 -0.00048 0.00072
Au25 -0.00213 -0.00015 -0.00117
Au26 0.00113 -0.00091 0.00131
Au27 0.00045 -0.00661 0.00199
Au28 0.00004 -0.00106 0.00013
Au29 -0.00006 -0.00071 -0.00032
Au30 -0.00122 -0.00126 0.00271
Au31 0.00091 0.00181 0.00133
Au32 -0.00131 -0.00179 -0.00153
Au33 -0.00030 0.00055 -0.00050
Au34 -0.00141 -0.00116 0.00028
Au35 -0.01483 0.00844 0.00628
Au36 -0.00053 -0.00159 -0.00069
Hg1 -0.00561 0.00816 -0.00686
Hg2 0.00063 0.00032 -0.00024
Hg3 -0.00523 0.00657 -0.01004
Tl1 0.00075 -0.00072 0.00254
Tl2 0.00172 0.00319 0.00286

Na2 moved by 0.00258 0.01478 -0.00004
Na1 -0.00024 0.00033 0.00022
Na2 -0.00854 -0.06767 -0.00712
Na3 -0.00020 0.00050 -0.00021
Na4 0.00030 -0.00020 -0.00047
Zn1 0.00029 0.00062 0.00031
Zn2 0.00067 -0.00052 0.00001
Zn3 -0.00025 0.00010 0.00122
Zn4 0.00080 -0.00159 -0.00007
Zn5 0.00013 0.00196 0.00087
Zn6 0.00033 -0.00082 -0.00113
Zn7 -0.00103 0.00081 0.00173
Zn8 -0.00055 -0.00001 -0.00112
Zn9 0.00047 0.00057 -0.00012
Zn10 0.00007 -0.00002 -0.00052
Zn11 0.00097 0.00134 0.00034
Zn12 -0.00043 -0.00060 -0.00184
Ag1 -0.00154 0.00140 0.00127
Ag2 -0.00017 0.00062 0.00087
Ag3 0.00066 0.00013 0.00174
Au1 -0.00004 0.00040 -0.00024
Au2 0.01045 0.00229 0.00473
Au3 -0.00037 -0.00054 -0.00031
Au4 0.00234 -0.00076 -0.00093
Au5 0.00108 0.00180 -0.00290
Au6 -0.00183 -0.00110 0.00110
Au7 0.00173 0.00020 -0.00432
Au8 -0.00199 0.00022 0.00020
Au9 0.00740 0.00344 0.00128
Au10 -0.00043 -0.00142 -0.00174
Au11 0.00031 -0.00015 -0.00077
Au12 0.00024 0.00706 0.00891
Au13 0.00087 0.00173 -0.00163
Au14 -0.00079 -0.00073 0.00070
Au15 -0.00087 -0.00014 0.00016
Au16 0.00179 0.00099 -0.00137
Au17 0.00557 0.01025 -0.00556
Au18 -0.00023 0.00058 -0.00050
Au19 0.00123 0.00114 0.00063
Au20 -0.00080 0.00067 -0.00109
Au21 0.00090 0.00074 -0.00066
Au22 -0.00007 0.00074 -0.00004
Au23 0.00021 0.00005 -0.00016
Au24 -0.00002 -0.00035 0.00075
Au25 -0.00055 -0.00002 -0.00087
Au26 0.00111 -0.00056 0.00103
Au27 0.00487 0.01841 -0.00568
Au28 0.00043 -0.00035 0.00022
Au29 -0.00002 -0.00077 -0.00039
Au30 -0.00125 -0.00134 0.00250
Au31 0.00096 0.00150 0.00149
Au32 -0.00139 -0.00156 -0.00153
Au33 -0.00025 0.00057 -0.00060
Au34 -0.00132 -0.00091 0.00050
Au35 -0.00529 0.00074 0.00135
Au36 -0.00049 -0.00168 -0.00066
Hg1 -0.00628 0.00365 -0.00481
Hg2 0.00070 0.00023 -0.00019
Hg3 -0.00567 0.00223 -0.00762
Tl1 0.00051 -0.00083 0.00279
Tl2 -0.00448 0.01662 0.02023

Na2 moved by -0.00258 -0.01478 0.00004
Na1 -0.00025 0.00050 0.00013
Na2 0.00833 0.06745 0.00715
Na3 0.00002 0.00033 -0.00002
Na4 0.00053 -0.00036 -0.00030
Zn1 -0.00044 -0.00007 -0.00022
Zn2 -0.00053 -0.00059 0.00074
Zn3 -0.00034 0.00019 0.00112
Zn4 0.00020 -0.00088 0.00046
Zn5 -0.00026 -0.00081 0.00066
Zn6 -0.00067 -0.00066 -0.00054
Zn7 -0.00153 0.00018 0.00150
Zn8 -0.00073 -0.00038 -0.00019
Zn9 0.00041 0.00055 0.00032
Zn10 0.00010 -0.00009 -0.00061
Zn11 0.00048 0.00067 -0.00018
Zn12 -0.00072 -0.00103 -0.00066
Ag1 -0.00134 0.00106 0.00121
Ag2 -0.00032 0.00071 0.00082
Ag3 0.00072 -0.00019 0.00134
Au1 -0.00011 0.00019 0.00001
Au2 -0.01156 -0.00380 -0.00427
Au3 -0.00057 -0.00068 -0.00033
Au4 0.00241 -0.00068 -0.00106
Au5 0.00093 0.00165 -0.00271
Au6 0.00032 -0.00003 0.00026
Au7 0.00040 0.00192 0.00590
Au8 -0.00206 0.00030 0.00012
Au9 -0.00444 0.00040 -0.00300
Au10 -0.00149 -0.00115 0.00292
Au11 0.00042 -0.00029 -0.00033
Au12 0.00062 -0.01036 -0.00884
Au13 0.00055 -0.00076 -0.00131
Au14 -0.00073 -0.00063 0.00074
Au15 -0.00093 -0.00026 0.00026
Au16 0.00131 0.00047 -0.00192
Au17 0.00004 -0.00783 0.00095
Au18 -0.00007 0.00035 -0.00040
Au19 0.00127 0.00136 0.00119
Au20 -0.00086 0.00042 -0.00152
Au21 0.00092 0.00004 -0.00028
Au22 0.00013 0.00064 -0.00007
Au23 0.00036 0.00009 -0.00012
Au24 -0.00001 -0.00058 0.00058
Au25 -0.00109 -0.00044 -0.00129
Au26 0.00112 -0.00139 0.00171
Au27 -0.00590 -0.02124 0.00668
Au28 -0.00006 -0.00118 0.00010
Au29 0.00001 -0.00064 -0.00016
Au30 -0.00117 -0.00147 0.00291
Au31 0.00148 0.00150 0.00147
Au32 -0.00116 -0.00228 -0.00162
Au33 -0.00023 0.00058 -0.00041
Au34 -0.00137 -0.00143 0.00014
Au35 0.00434 0.00066 -0.00314
Au36 -0.00059 -0.00148 -0.00062
Hg1 0.00634 -0.00265 0.00601
Hg2 0.00065 0.00026 -0.00037
Hg3 0.00674 -0.00312 0.00359
Tl1 0.00076 -0.00063 0.00215
Tl2 -0.00040 -0.01242 -0.01665

Na2 moved by 0.00410 0.00079 0.01441
Na1 -0.00004 0.00053 0.00067
Na2 -0.01956 -0.01020 -0.06501
Na3 0.00007 0.00028 0.00003
Na4 0.00057 -0.00044 -0.00023
Zn1 0.00015 0.00053 0.00046
Zn2 -0.00009 -0.00055 0.00006
Zn3 -0.00051 0.00029 0.00136
Zn4 0.00107 -0.00152 -0.00014
Zn5 -0.00002 0.00076 0.00066
Zn6 -0.00066 -0.00092 -0.00097
Zn7 -0.00127 0.00060 0.00155
Zn8 -0.00075 -0.00067 -0.00042
Zn9 0.00033 0.00053 0.00074
Zn10 0.00012 0.00000 -0.00058
Zn11 0.00096 0.00132 0.00035
Zn12 -0.00064 -0.00106 -0.00114
Ag1 -0.00142 0.00120 0.00115
Ag2 -0.00025 0.00066 0.00085
Ag3 0.00059 0.00014 0.00162
Au1 -0.00021 0.00009 0.00056
Au2 0.01105 0.00461 0.00265
Au3 -0.00009 -0.00071 -0.00015
Au4 0.00221 -0.00060 -0.00072
Au5 0.00133 0.00167 -0.00267
Au6 -0.00191 -0.00023 0.00032
Au7 -0.00404 -0.00233 0.01819
Au8 -0.00177 0.00040 0.00048
Au9 0.00719 0.00446 0.00005
Au10 -0.00329 -0.00333 0.00651
Au11 0.00043 -0.00048 -0.00018
Au12 -0.00009 0.00735 0.00706
Au13 0.00068 0.00059 -0.00138
Au14 -0.00070 -0.00066 0.00077
Au15 -0.00085 -0.00023 0.00031
Au16 0.00179 0.00094 -0.00136
Au17 0.00202 -0.00063 -0.00253
Au18 -0.00013 0.00049 -0.00042
Au19 0.00126 0.00097 0.00081
Au20 -0.00082 0.00069 -0.00124
Au21 0.00099 0.00013 -0.00036
Au22 0.00012 0.00053 0.00013
Au23 0.00027 0.00006 -0.00012
Au24 -0.00007 -0.00031 0.00095
Au25 -0.00056 -0.00005 -0.00085
Au26 0.00125 -0.00121 0.00143
Au27 -0.00181 -0.00412 -0.00047
Au28 0.00030 -0.00061 0.00016
Au29 0.00000 -0.00084 -0.00026
Au30 -0.00123 -0.00166 0.00296
Au31 0.00129 0.00137 0.00165
Au32 -0.00131 -0.00191 -0.00168
Au33 -0.00012 0.00063 -0.00039
Au34 -0.00129 -0.00098 0.00050
Au35 -0.00376 0.00205 -0.00140
Au36 -0.00052 -0.00156 -0.00062
Hg1 0.00818 -0.00780 0.00635
Hg2 0.00067 0.00026 -0.00023
Hg3 0.00927 -0.00874 0.00498
Tl1 0.00050 -0.00042 0.00301
Tl2 -0.00492 0.02063 0.01615

Na2 moved by -0.00410 -0.00079 -0.01441
Na1 -0.00044 0.00030 -0.00030
Na2 0.01907 0.00924 0.06562
Na3 -0.00026 0.00055 -0.00026
Na4 0.00026 -0.00012 -0.00054
Zn1 -0.00030 0.00001 -0.00038
Zn2 0.00025 -0.00056 0.00068
Zn3 -0.00009 0.00001 0.00098
Zn4 -0.00008 -0.00094 0.00053
Zn5 -0.00013 0.00037 0.00088
Zn6 0.00032 -0.00057 -0.00069
Zn7 -0.00130 0.00039 0.00168
Zn8 -0.00053 0.00029 -0.00087
Zn9 0.00055 0.00059 -0.00054
Zn10 0.00005 -0.00010 -0.00055
Zn11 0.00050 0.00070 -0.00019
Zn12 -0.00051 -0.00058 -0.00138
Ag1 -0.00146 0.00126 0.00134
Ag2 -0.00024 0.00066 0.00083
Ag3 0.00078 -0.00020 0.00146
Au1 0.00006 0.00051 -0.00081
Au2 -0.01221 -0.00626 -0.00206
Au3 -0.00086 -0.00051 -0.00048
Au4 0.00255 -0.00084 -0.00127
Au5 0.00068 0.00179 -0.00294
Au6 0.00040 -0.00089 0.00103
Au7 0.00648 0.00469 -0.01742
Au8 -0.00228 0.00012 -0.00017
Au9 -0.00424 -0.00055 -0.00183
Au10 0.00125 0.00066 -0.00508
Au11 0.00030 0.00003 -0.00092
Au12 0.00098 -0.01071 -0.00681
Au13 0.00075 0.00041 -0.00156
Au14 -0.00081 -0.00071 0.00067
Au15 -0.00095 -0.00017 0.00011
Au16 0.00132 0.00053 -0.00193
Au17 0.00343 0.00253 -0.00187
Au18 -0.00017 0.00044 -0.00048
Au19 0.00123 0.00153 0.00101
Au20 -0.00084 0.00039 -0.00136
Au21 0.00082 0.00065 -0.00057
Au22 -0.00007 0.00085 -0.00024
Au23 0.00030 0.00008 -0.00016
Au24 0.00004 -0.00062 0.00038
Au25 -0.00108 -0.00041 -0.00130
Au26 0.00097 -0.00074 0.00131
Au27 0.00108 0.00235 0.00106
Au28 0.00008 -0.00092 0.00016
Au29 -0.00001 -0.00058 -0.00028
Au30 -0.00120 -0.00115 0.00246
Au31 0.00116 0.00162 0.00130
Au32 -0.00124 -0.00193 -0.00147
Au33 -0.00037 0.00052 -0.00062
Au34 -0.00141 -0.00135 0.00014
Au35 0.00277 -0.00070 -0.00033
Au36 -0.00056 -0.00160 -0.00065
Hg1 -0.00826 0.00907 -0.00518
Hg2 0.00069 0.00023 -0.00033
Hg3 -0.00802 0.00755 -0.00892
Tl1 0.00077 -0.00105 0.00193
Tl2 0.00002 -0.01617 -0.01281

Na3 moved by 0.01500 -0.00009 0.00015
Na1 -0.00031 0.00030 0.00006
Na2 -0.00012 -0.00046 0.00033
Na3 -0.06258 -0.00004 -0.00335
Na4 0.00054 -0.00042 -0.00026
Zn1 -0.00001 0.00030 -0.00028
Zn2 0.00006 -0.00057 0.00040
Zn3 -0.00017 0.00032 0.00131
Zn4 0.00042 -0.00114 0.00012
Zn5 0.00125 0.00054 0.00084
Zn6 0.00027 -0.00028 -0.00128
Zn7 -0.00111 0.00056 0.00127
Zn8 0.00074 -0.00032 -0.00066
Zn9 0.00046 0.00091 0.00007
Zn10 0.00073 0.00044 -0.00112
Zn11 0.00098 0.00137 0.00002
Zn12 -0.00062 -0.00075 -0.00138
Ag1 -0.00153 0.00130 0.00138
Ag2 -0.00260 0.00028 0.00025
Ag3 0.00065 -0.00017 0.00150
Au1 0.00108 0.00029 -0.00006
Au2 -0.00043 -0.00079 0.00034
Au3 -0.00130 0.00484 -0.00180
Au4 0.00258 -0.00046 -0.00094
Au5 0.00105 0.00174 -0.00276
Au6 -0.00075 -0.00071 0.00071
Au7 0.00142 0.00081 0.00087
Au8 -0.00202 0.00007 0.00008
Au9 0.00147 0.00192 -0.00088
Au10 -0.00094 -0.00130 0.00059
Au11 0.01322 -0.00753 -0.00708
Au12 0.00044 -0.00147 0.00027
Au13 0.00080 0.00052 -0.00166
Au14 0.01410 0.00663 0.00756
Au15 -0.00052 -0.00028 0.00041
Au16 0.00178 0.00071 -0.00187
Au17 0.00321 0.00084 -0.00208
Au18 0.00883 -0.00292 -0.00421
Au19 0.00026 0.00197 -0.00386
Au20 -0.00076 0.00064 -0.00118
Au21 0.01293 0.00589 0.00400
Au22 -0.00008 0.00167 -0.00397
Au23 0.00032 -0.00001 -0.00010
Au24 -0.00094 -0.00017 0.00072
Au25 -0.00086 0.00007 -0.00117
Au26 0.00110 -0.00103 0.00148
Au27 -0.00034 -0.00093 0.00034
Au28 0.00031 -0.00073 0.00021
Au29 -0.00033 0.00386 -0.00170
Au30 -0.00110 -0.00131 0.00276
Au31 0.00122 0.00147 0.00153
Au32 -0.00119 -0.00199 -0.00164
Au33 -0.00026 0.00050 -0.00043
Au34 -0.00088 -0.00128 0.00038
Au35 -0.00044 0.00059 -0.00086
Au36 -0.00062 -0.00153 -0.00073
Hg1 0.00580 -0.00669 0.00839
Hg2 0.00611 -0.00671 0.00719
Hg3 0.00053 -0.00046 -0.00205
Tl1 0.00065 -0.00075 0.00250
Tl2 -0.00249 0.00188 0.00145

Na3 moved by -0.01500 0.00009 -0.00015
Na1 -0.00018 0.00052 0.00029
Na2 -0.00041 -0.00019 0.00005
Na3 0.06241 0.00111 0.00333
Na4 0.00028 -0.00015 -0.00051
Zn1 -0.00015 0.00025 0.00036
Zn2 0.00009 -0.00054 0.00035
Zn3 -0.00041 -0.00003 0.00103
Zn4 0.00057 -0.00133 0.00027
Zn5 -0.00139 0.00061 0.00071
Zn6 -0.00062 -0.00121 -0.00037
Zn7 -0.00145 0.00043 0.00197
Zn8 -0.00203 -0.00007 -0.00063
Zn9 0.00042 0.00021 0.00012
Zn10 -0.00053 -0.00053 -0.00002
Zn11 0.00048 0.00065 0.00014
Zn12 -0.00053 -0.00089 -0.00114
Ag1 -0.00135 0.00117 0.00110
Ag2 0.00212 0.00095 0.00134
Ag3 0.00072 0.00011 0.00158
Au1 -0.00123 0.00029 -0.00020
Au2 -0.00044 -0.00073 0.00023
Au3 0.00043 -0.00602 0.00116
Au4 0.00217 -0.00098 -0.00104
Au5 0.00095 0.00171 -0.00285
Au6 -0.00079 -0.00040 0.00066
Au7 0.00074 0.00136 0.00066
Au8 -0.00203 0.00045 0.00023
Au9 0.00133 0.00192 -0.00089
Au10 -0.00098 -0.00128 0.00058
Au11 -0.01198 0.00674 0.00567
Au12 0.00041 -0.00154 0.00017
Au13 0.00062 0.00047 -0.00128
Au14 -0.01627 -0.00836 -0.00646
Au15 -0.00128 -0.00012 0.00001
Au16 0.00132 0.00075 -0.00143
Au17 0.00223 0.00109 -0.00233
Au18 -0.00959 0.00404 0.00353
Au19 0.00218 0.00053 0.00571
Au20 -0.00089 0.00045 -0.00142
Au21 -0.01055 -0.00482 -0.00470
Au22 0.00017 -0.00030 0.00386
Au23 0.00025 0.00015 -0.00019
Au24 0.00092 -0.00070 0.00066
Au25 -0.00077 -0.00053 -0.00098
Au26 0.00113 -0.00091 0.00126
Au27 -0.00040 -0.00092 0.00030
Au28 0.00006 -0.00081 0.00011
Au29 0.00027 -0.00528 0.00115
Au30 -0.00133 -0.00149 0.00266
Au31 0.00122 0.00153 0.00143
Au32 -0.00135 -0.00185 -0.00151
Au33 -0.00022 0.00066 -0.00058
Au34 -0.00181 -0.00104 0.00027
Au35 -0.00048 0.00072 -0.00094
Au36 -0.00046 -0.00162 -0.00055
Hg1 -0.00555 0.00750 -0.00690
Hg2 -0.00484 0.00740 -0.00796
Hg3 0.00046 -0.00045 -0.00205
Tl1 0.00062 -0.00071 0.00245
Tl2 -0.00230 0.00202 0.00157

Na3 moved by 0.00258 0.01478 -0.00004
Na1 -0.00037 0.00050 0.00026
Na2 -0.00037 -0.00024 0.00010
Na3 -0.01176 -0.06615 -0.00077
Na4 0.00031 -0.00020 -0.00050
Zn1 -0.00002 0.00024 -0.00020
Zn2 0.00005 -0.00054 0.00040
Zn3 -0.00007 0.00045 0.00137
Zn4 0.00063 -0.00103 -0.00042
Zn5 0.00029 0.00085 0.00101
Zn6 0.00042 -0.00072 -0.00118
Zn7 -0.00130 0.00040 0.00170
Zn8 -0.00039 -0.00054 -0.00088
Zn9 0.00065 0.00202 0.00011
Zn10 0.00063 -0.00020 -0.00095
Zn11 0.00120 0.00142 0.00018
Zn12 -0.00046 -0.00068 -0.00171
Ag1 -0.00148 0.00114 0.00120
Ag2 -0.00117 0.01196 0.01395
Ag3 0.00060 0.00010 0.00165
Au1 0.00017 0.00052 0.00009
Au2 -0.00050 -0.00042 0.00002
Au3 0.00441 0.01834 -0.00583
Au4 0.00260 -0.00034 -0.00095
Au5 0.00101 0.00177 -0.00279
Au6 -0.00081 -0.00048 0.00050
Au7 0.00084 0.00110 0.00077
Au8 -0.00217 0.00068 0.00016
Au9 0.00145 0.00192 -0.00101
Au10 -0.00098 -0.00113 0.00068
Au11 -0.00403 0.00009 0.00162
Au12 0.00049 -0.00160 0.00019
Au13 0.00076 0.00056 -0.00157
Au14 0.00913 0.00219 0.00520
Au15 -0.00079 -0.00019 0.00023
Au16 0.00154 0.00068 -0.00161
Au17 0.00283 0.00109 -0.00228
Au18 -0.00159 -0.00018 0.00030
Au19 0.00170 0.00038 -0.00311
Au20 -0.00076 0.00045 -0.00129
Au21 0.00842 0.00238 0.00233
Au22 0.00096 0.00084 -0.00371
Au23 0.00018 0.00015 -0.00031
Au24 -0.00006 0.00669 0.00811
Au25 -0.00070 0.00080 -0.00119
Au26 0.00110 -0.00100 0.00133
Au27 -0.00037 -0.00088 0.00025
Au28 0.00036 -0.00057 0.00039
Au29 0.00424 0.01323 -0.00504
Au30 -0.00124 -0.00132 0.00268
Au31 0.00118 0.00184 0.00170
Au32 -0.00135 -0.00184 -0.00135
Au33 -0.00023 0.00089 -0.00073
Au34 -0.00147 -0.00111 0.00034
Au35 -0.00057 0.00069 -0.00087
Au36 -0.00058 -0.00149 -0.00040
Hg1 -0.00587 0.00302 -0.00465
Hg2 -0.00537 0.00284 -0.00578
Hg3 0.00052 -0.00046 -0.00200
Tl1 0.00068 -0.00072 0.00248
Tl2 -0.00253 0.00186 0.00178

Na3 moved by -0.00258 -0.01478 0.00004
Na1 -0.00011 0.00033 0.00008
Na2 -0.00015 -0.00041 0.00027
Na3 0.01168 0.06723 0.00036
Na4 0.00051 -0.00036 -0.00028
Zn1 -0.00014 0.00031 0.00029
Zn2 0.00010 -0.00058 0.00034
Zn3 -0.00053 -0.00016 0.00096
Zn4 0.00036 -0.00144 0.00083
Zn5 -0.00043 0.00029 0.00052
Zn6 -0.00077 -0.00076 -0.00048
Zn7 -0.00127 0.00059 0.00152
Zn8 -0.00090 0.00015 -0.00041
Zn9 0.00023 -0.00088 0.00007
Zn10 -0.00044 0.00009 -0.00019
Zn11 0.00027 0.00060 -0.00001
Zn12 -0.00069 -0.00096 -0.00082
Ag1 -0.00140 0.00133 0.00128
Ag2 0.00063 -0.01038 -0.01183
Ag3 0.00077 -0.00015 0.00143
Au1 -0.00032 0.00007 -0.00032
Au2 -0.00037 -0.00110 0.00054
Au3 -0.00562 -0.02054 0.00552
Au4 0.00215 -0.00110 -0.00104
Au5 0.00100 0.00168 -0.00283
Au6 -0.00072 -0.00063 0.00088
Au7 0.00131 0.00107 0.00076
Au8 -0.00188 -0.00016 0.00015
Au9 0.00136 0.00192 -0.00076
Au10 -0.00094 -0.00147 0.00049
Au11 0.00474 -0.00047 -0.00270
Au12 0.00037 -0.00141 0.00025
Au13 0.00066 0.00043 -0.00136
Au14 -0.01086 -0.00355 -0.00386
Au15 -0.00101 -0.00021 0.00019
Au16 0.00157 0.00078 -0.00168
Au17 0.00262 0.00083 -0.00213
Au18 0.00132 0.00108 -0.00121
Au19 0.00078 0.00207 0.00497
Au20 -0.00090 0.00063 -0.00131
Au21 -0.00642 -0.00160 -0.00320
Au22 -0.00090 0.00057 0.00361
Au23 0.00039 -0.00001 0.00003
Au24 0.00004 -0.00786 -0.00710
Au25 -0.00093 -0.00128 -0.00096
Au26 0.00113 -0.00094 0.00140
Au27 -0.00037 -0.00097 0.00039
Au28 0.00002 -0.00096 -0.00006
Au29 -0.00401 -0.01393 0.00421
Au30 -0.00118 -0.00148 0.00273
Au31 0.00126 0.00117 0.00126
Au32 -0.00120 -0.00201 -0.00180
Au33 -0.00025 0.00027 -0.00029
Au34 -0.00121 -0.00122 0.00031
Au35 -0.00035 0.00063 -0.00093
Au36 -0.00051 -0.00167 -0.00087
Hg1 0.00612 -0.00199 0.00601
Hg2 0.00663 -0.00237 0.00515
Hg3 0.00046 -0.00045 -0.00210
Tl1 0.00059 -0.00074 0.00247
Tl2 -0.00226 0.00205 0.00124

Na3 moved by 0.00410 0.00079 0.01441
Na1 -0.00038 0.00049 0.00024
Na2 -0.00011 -0.00047 0.00034
Na3 -0.01977 -0.00375 -0.06174
Na4 0.00057 -0.00042 -0.00024
Zn1 -0.00020 0.00020 0.00080
Zn2 0.00010 -0.00053 0.00036
Zn3 -0.00008 0.00044 0.00142
Zn4 0.00041 -0.00149 0.00031
Zn5 0.00017 0.00078 0.00115
Zn6 -0.00036 -0.00082 -0.00117
Zn7 -0.00162 0.00062 0.00188
Zn8 -0.00009 -0.00047 -0.00092
Zn9 0.00049 0.00075 0.00000
Zn10 -0.00038 -0.00024 -0.00076
Zn11 0.00079 0.00120 -0.00004
Zn12 -0.00066 -0.00127 -0.00103
Ag1 -0.00140 0.00138 0.00140
Ag2 -0.00159 0.01399 0.01134
Ag3 0.00069 -0.00009 0.00141
Au1 0.00018 0.00051 0.00015
Au2 -0.00035 -0.00098 0.00033
Au3 -0.00168 -0.00336 -0.00119
Au4 0.00248 -0.00061 -0.00102
Au5 0.00105 0.00173 -0.00271
Au6 -0.00075 -0.00086 0.00100
Au7 0.00115 0.00098 0.00091
Au8 -0.00208 0.00026 -0.00001
Au9 0.00150 0.00194 -0.00079
Au10 -0.00097 -0.00122 0.00068
Au11 -0.00275 0.00119 -0.00081
Au12 0.00043 -0.00149 0.00028
Au13 0.00062 0.00032 -0.00093
Au14 0.00994 0.00448 0.00345
Au15 -0.00052 -0.00031 0.00035
Au16 0.00134 0.00076 -0.00132
Au17 0.00307 0.00090 -0.00212
Au18 -0.00153 0.00105 -0.00089
Au19 -0.00328 -0.00138 0.01666
Au20 -0.00057 0.00060 -0.00099
Au21 0.00828 0.00376 0.00068
Au22 -0.00357 -0.00183 0.00888
Au23 0.00037 -0.00015 0.00028
Au24 -0.00034 0.00701 0.00658
Au25 -0.00086 -0.00009 -0.00106
Au26 0.00124 -0.00096 0.00139
Au27 -0.00042 -0.00096 0.00038
Au28 0.00030 -0.00058 0.00038
Au29 -0.00112 -0.00317 -0.00058
Au30 -0.00116 -0.00142 0.00273
Au31 0.00122 0.00170 0.00179
Au32 -0.00142 -0.00167 -0.00148
Au33 -0.00016 0.00031 -0.00041
Au34 -0.00121 -0.00128 0.00046
Au35 -0.00044 0.00066 -0.00086
Au36 -0.00067 -0.00146 -0.00038
Hg1 0.00871 -0.00792 0.00704
Hg2 0.00878 -0.00777 0.00591
Hg3 0.00049 -0.00044 -0.00201
Tl1 0.00064 -0.00076 0.00246
Tl2 -0.00250 0.00221 0.00201

Na3 moved by -0.00410 -0.00079 -0.01441
Na1 -0.00010 0.00034 0.00010
Na2 -0.00042 -0.00018 0.00004
Na3 0.01967 0.00444 0.06177
Na4 0.00025 -0.00015 -0.00054
Zn1 0.00004 0.00035 -0.00070
Zn2 0.00006 -0.00058 0.00038
Zn3 -0.00051 -0.00015 0.00091
Zn4 0.00058 -0.00098 0.00008
Zn5 -0.00030 0.00035 0.00039
Zn6 0.00002 -0.00067 -0.00049
Zn7 -0.00095 0.00037 0.00135
Zn8 -0.00120 0.00009 -0.00038
Zn9 0.00039 0.00037 0.00020
Zn10 0.00056 0.00013 -0.00036
Zn11 0.00068 0.00082 0.00020
Zn12 -0.00048 -0.00035 -0.00149
Ag1 -0.00148 0.00109 0.00109
Ag2 0.00103 -0.01224 -0.00942
Ag3 0.00068 0.00003 0.00167
Au1 -0.00034 0.00008 -0.00038
Au2 -0.00053 -0.00055 0.00023
Au3 0.00075 0.00223 0.00051
Au4 0.00227 -0.00084 -0.00097
Au5 0.00096 0.00172 -0.00291
Au6 -0.00079 -0.00026 0.00037
Au7 0.00100 0.00119 0.00061
Au8 -0.00198 0.00026 0.00032
Au9 0.00130 0.00190 -0.00098
Au10 -0.00095 -0.00137 0.00049
Au11 0.00342 -0.00161 -0.00023
Au12 0.00043 -0.00152 0.00016
Au13 0.00081 0.00068 -0.00203
Au14 -0.01175 -0.00599 -0.00201
Au15 -0.00128 -0.00009 0.00007
Au16 0.00177 0.00070 -0.00198
Au17 0.00238 0.00103 -0.00229
Au18 0.00125 -0.00013 -0.00003
Au19 0.00604 0.00402 -0.01554
Au20 -0.00109 0.00048 -0.00162
Au21 -0.00628 -0.00290 -0.00163
Au22 0.00344 0.00308 -0.00862
Au23 0.00021 0.00029 -0.00057
Au24 0.00034 -0.00823 -0.00544
Au25 -0.00077 -0.00036 -0.00110
Au26 0.00099 -0.00098 0.00135
Au27 -0.00033 -0.00090 0.00027
Au28 0.00008 -0.00096 -0.00005
Au29 0.00111 0.00171 0.00007
Au30 -0.00127 -0.00139 0.00268
Au31 0.00122 0.00131 0.00117
Au32 -0.00113 -0.00217 -0.00167
Au33 -0.00032 0.00084 -0.00060
Au34 -0.00148 -0.00104 0.00018
Au35 -0.00048 0.00066 -0.00094
Au36 -0.00041 -0.00169 -0.00089
Hg1 -0.00829 0.00866 -0.00562
Hg2 -0.00768 0.00854 -0.00660
Hg3 0.00049 -0.00048 -0.00209
Tl1 0.00063 -0.00071 0.00248
Tl2 -0.00228 0.00170 0.00100

Na4 moved by 0.01500 -0.00009 0.00015
Na1 -0.00020 0.00017 0.00013
Na2 -0.00012 -0.00047 0.00032
Na3 0.00004 0.00029 0.00002
Na4 -0.05811 0.00063 -0.00385
Zn1 -0.00007 0.00064 0.00004
Zn2 0.00070 0.00003 -0.00024
Zn3 -0.00012 0.00042 0.00114
Zn4 0.00044 -0.00116 0.00015
Zn5 -0.00002 0.00059 0.00051
Zn6 -0.00018 -0.00074 -0.00086
Zn7 -0.00114 0.00069 0.00175
Zn8 -0.00070 -0.00012 -0.00079
Zn9 0.00165 0.00057 0.00016
Zn10 0.00049 0.00029 -0.00100
Zn11 0.00089 0.00105 -0.00019
Zn12 0.00095 -0.00091 -0.00127
Ag1 -0.00134 0.00112 0.00110
Ag2 -0.00031 0.00063 0.00078
Ag3 0.00065 0.00000 0.00167
Au1 -0.00009 0.00061 -0.00022
Au2 -0.00041 -0.00080 0.00036
Au3 -0.00039 -0.00063 -0.00029
Au4 0.00264 -0.00061 -0.00088
Au5 0.00080 0.00520 -0.00388
Au6 -0.00062 -0.00044 0.00073
Au7 0.00111 0.00109 0.00083
Au8 -0.00184 0.00011 0.00002
Au9 0.00140 0.00182 -0.00079
Au10 -0.00047 -0.00141 0.00061
Au11 0.00039 -0.00024 -0.00051
Au12 0.00035 -0.00146 0.00018
Au13 0.00206 0.00040 -0.00143
Au14 -0.00075 -0.00074 0.00077
Au15 -0.00169 0.00646 -0.00170
Au16 0.00171 0.00101 -0.00161
Au17 0.00274 0.00097 -0.00216
Au18 -0.00013 0.00036 -0.00044
Au19 0.00159 0.00099 0.00102
Au20 -0.00083 0.00033 -0.00136
Au21 0.00092 0.00041 -0.00046
Au22 0.00005 0.00070 -0.00003
Au23 0.01571 -0.00842 -0.00755
Au24 0.00003 -0.00045 0.00072
Au25 -0.00072 -0.00021 -0.00132
Au26 0.01731 0.00681 0.00837
Au27 0.00002 -0.00102 0.00061
Au28 0.00039 -0.00081 -0.00012
Au29 0.00041 -0.00086 -0.00005
Au30 0.00468 -0.00349 0.00022
Au31 -0.00001 0.00234 -0.00381
Au32 -0.00127 -0.00184 -0.00144
Au33 0.00870 0.00463 0.00294
Au34 -0.00147 -0.00056 -0.00176
Au35 -0.00043 0.00060 -0.00088
Au36 -0.00155 -0.00120 -0.00052
Hg1 0.00017 0.00045 0.00061
Hg2 0.00577 -0.00635 0.00731
Hg3 0.00611 -0.00782 0.00527
Tl1 -0.00348 -0.00157 0.00151
Tl2 -0.00239 0.00192 0.00154

Na4 moved by -0.01500 0.00009 -0.00015
Na1 -0.00029 0.00066 0.00022
Na2 -0.00041 -0.00018 0.00006
Na3 -0.00022 0.00054 -0.00025
Na4 0.05887 -0.00074 0.00348
Zn1 -0.00008 -0.00009 0.00005
Zn2 -0.00052 -0.00112 0.00096
Zn3 -0.00047 -0.00012 0.00119
Zn4 0.00055 -0.00131 0.00024
Zn5 -0.00012 0.00054 0.00102
Zn6 -0.00016 -0.00074 -0.00081
Zn7 -0.00142 0.00029 0.00147
Zn8 -0.00059 -0.00027 -0.00051
Zn9 -0.00076 0.00058 0.00005
Zn10 -0.00032 -0.00040 -0.00012
Zn11 0.00058 0.00096 0.00036
Zn12 -0.00210 -0.00072 -0.00125
Ag1 -0.00155 0.00134 0.00138
Ag2 -0.00018 0.00069 0.00091
Ag3 0.00072 -0.00005 0.00141
Au1 -0.00006 -0.00001 -0.00002
Au2 -0.00046 -0.00072 0.00020
Au3 -0.00055 -0.00058 -0.00034
Au4 0.00211 -0.00083 -0.00111
Au5 0.00117 -0.00176 -0.00173
Au6 -0.00091 -0.00067 0.00064
Au7 0.00104 0.00108 0.00070
Au8 -0.00221 0.00041 0.00029
Au9 0.00141 0.00202 -0.00098
Au10 -0.00144 -0.00116 0.00057
Au11 0.00033 -0.00021 -0.00058
Au12 0.00051 -0.00155 0.00026
Au13 -0.00063 0.00057 -0.00153
Au14 -0.00077 -0.00063 0.00067
Au15 -0.00002 -0.00683 0.00212
Au16 0.00139 0.00044 -0.00168
Au17 0.00271 0.00095 -0.00225
Au18 -0.00018 0.00057 -0.00045
Au19 0.00091 0.00151 0.00078
Au20 -0.00083 0.00076 -0.00125
Au21 0.00089 0.00036 -0.00047
Au22 0.00000 0.00068 -0.00008
Au23 -0.01452 0.00816 0.00692
Au24 -0.00005 -0.00048 0.00060
Au25 -0.00090 -0.00024 -0.00083
Au26 -0.01581 -0.00915 -0.00599
Au27 -0.00077 -0.00083 0.00002
Au28 -0.00001 -0.00073 0.00044
Au29 -0.00042 -0.00055 -0.00049
Au30 -0.00743 0.00081 0.00535
Au31 0.00238 0.00065 0.00682
Au32 -0.00128 -0.00201 -0.00171
Au33 -0.00875 -0.00325 -0.00376
Au34 -0.00120 -0.00176 0.00242
Au35 -0.00049 0.00072 -0.00093
Au36 0.00047 -0.00189 -0.00070
Hg1 0.00000 0.00055 0.00067
Hg2 -0.00434 0.00667 -0.00767
Hg3 -0.00521 0.00711 -0.00958
Tl1 0.00477 -0.00003 0.00330
Tl2 -0.00239 0.00198 0.00148

Na4 moved by 0.00258 0.01478 -0.00004
Na1 -0.00043 0.00071 0.00026
Na2 -0.00037 -0.00025 0.00008
Na3 -0.00020 0.00049 -0.00020
Na4 -0.00917 -0.06980 -0.00646
Zn1 0.00011 0.00170 0.00010
Zn2 0.00059 -0.00065 0.00005
Zn3 -0.00002 0.00043 0.00129
Zn4 0.00060 -0.00107 -0.00024
Zn5 -0.00001 0.00057 0.00054
Zn6 -0.00017 -0.00072 -0.00078
Zn7 -0.00104 0.00081 0.00183
Zn8 -0.00049 0.00003 -0.00132
Zn9 0.00079 0.00084 0.00035
Zn10 0.00069 -0.00002 -0.00090
Zn11 0.00079 0.00096 0.00011
Zn12 -0.00032 -0.00119 -0.00150
Ag1 -0.00148 0.00137 0.00142
Ag2 -0.00031 0.00064 0.00096
Ag3 0.00066 -0.00011 0.00149
Au1 0.00009 0.00160 -0.00025
Au2 -0.00047 -0.00081 0.00027
Au3 -0.00049 -0.00052 -0.00036
Au4 0.00260 -0.00048 -0.00076
Au5 0.00419 0.01267 -0.00654
Au6 -0.00079 -0.00045 0.00066
Au7 0.00103 0.00098 0.00053
Au8 -0.00206 0.00039 0.00036
Au9 0.00143 0.00225 -0.00107
Au10 -0.00100 -0.00123 0.00057
Au11 0.00026 -0.00026 -0.00053
Au12 0.00042 -0.00136 0.00032
Au13 0.00095 0.00071 -0.00128
Au14 -0.00084 -0.00029 0.00045
Au15 0.00522 0.02169 -0.00669
Au16 0.00179 0.00116 -0.00156
Au17 0.00271 0.00092 -0.00227
Au18 -0.00022 0.00055 -0.00065
Au19 0.00104 0.00124 0.00091
Au20 -0.00094 0.00091 -0.00126
Au21 0.00087 0.00035 -0.00053
Au22 0.00005 0.00102 0.00015
Au23 -0.00482 0.00030 0.00215
Au24 0.00005 -0.00056 0.00063
Au25 -0.00076 -0.00018 -0.00123
Au26 0.01162 0.00191 0.00584
Au27 -0.00026 -0.00086 0.00034
Au28 0.00020 -0.00083 0.00019
Au29 0.00006 -0.00063 -0.00034
Au30 -0.00219 -0.00191 0.00307
Au31 0.00183 0.00034 -0.00346
Au32 -0.00123 -0.00195 -0.00150
Au33 0.00540 0.00197 0.00157
Au34 -0.00091 -0.00124 -0.00154
Au35 -0.00055 0.00074 -0.00109
Au36 -0.00061 0.00579 0.00720
Hg1 0.00013 0.00051 0.00069
Hg2 -0.00485 0.00261 -0.00548
Hg3 -0.00567 0.00249 -0.00721
Tl1 -0.00115 0.01377 0.02105
Tl2 -0.00236 0.00193 0.00153

Na4 moved by -0.00258 -0.01478 0.00004
Na1 -0.00006 0.00013 0.00009
Na2 -0.00015 -0.00040 0.00030
Na3 0.00002 0.00034 -0.00003
Na4 0.01034 0.06968 0.00528
Zn1 -0.00027 -0.00114 -0.00002
Zn2 -0.00042 -0.00047 0.00069
Zn3 -0.00056 -0.00013 0.00105
Zn4 0.00040 -0.00139 0.00062
Zn5 -0.00013 0.00057 0.00100
Zn6 -0.00017 -0.00076 -0.00088
Zn7 -0.00154 0.00017 0.00139
Zn8 -0.00080 -0.00042 0.00004
Zn9 0.00010 0.00028 -0.00016
Zn10 -0.00052 -0.00009 -0.00023
Zn11 0.00067 0.00105 0.00005
Zn12 -0.00083 -0.00044 -0.00102
Ag1 -0.00140 0.00110 0.00106
Ag2 -0.00018 0.00069 0.00072
Ag3 0.00071 0.00005 0.00158
Au1 -0.00024 -0.00102 0.00002
Au2 -0.00041 -0.00070 0.00029
Au3 -0.00045 -0.00069 -0.00028
Au4 0.00215 -0.00096 -0.00123
Au5 -0.00200 -0.00864 0.00071
Au6 -0.00074 -0.00066 0.00071
Au7 0.00112 0.00120 0.00100
Au8 -0.00200 0.00013 -0.00004
Au9 0.00138 0.00159 -0.00071
Au10 -0.00092 -0.00135 0.00060
Au11 0.00047 -0.00019 -0.00056
Au12 0.00044 -0.00165 0.00012
Au13 0.00047 0.00028 -0.00166
Au14 -0.00068 -0.00108 0.00099
Au15 -0.00734 -0.02319 0.00752
Au16 0.00131 0.00030 -0.00174
Au17 0.00273 0.00101 -0.00215
Au18 -0.00008 0.00038 -0.00025
Au19 0.00146 0.00126 0.00090
Au20 -0.00072 0.00018 -0.00135
Au21 0.00094 0.00042 -0.00039
Au22 0.00000 0.00034 -0.00027
Au23 0.00536 -0.00008 -0.00242
Au24 -0.00007 -0.00037 0.00069
Au25 -0.00087 -0.00027 -0.00092
Au26 -0.00962 -0.00384 -0.00320
Au27 -0.00049 -0.00099 0.00030
Au28 0.00018 -0.00070 0.00013
Au29 -0.00007 -0.00079 -0.00021
Au30 -0.00020 -0.00091 0.00233
Au31 0.00059 0.00260 0.00647
Au32 -0.00132 -0.00189 -0.00165
Au33 -0.00574 -0.00081 -0.00252
Au34 -0.00178 -0.00108 0.00220
Au35 -0.00037 0.00058 -0.00071
Au36 -0.00047 -0.00918 -0.00881
Hg1 0.00003 0.00049 0.00059
Hg2 0.00629 -0.00209 0.00499
Hg3 0.00656 -0.00342 0.00304
Tl1 0.00234 -0.01494 -0.01555
Tl2 -0.00243 0.00197 0.00149

Na4 moved by 0.00410 0.00079 0.01441
Na1 -0.00024 0.00036 0.00007
Na2 -0.00011 -0.00046 0.00034
Na3 0.00006 0.00026 0.00004
Na4 -0.01843 -0.00950 -0.06418
Zn1 -0.00003 0.00041 -0.00003
Zn2 -0.00039 -0.00076 0.00021
Zn3 -0.00031 0.00025 0.00110
Zn4 0.00042 -0.00168 0.00040
Zn5 -0.00018 0.00054 0.00136
Zn6 -0.00013 -0.00067 -0.00086
Zn7 -0.00108 0.00081 0.00189
Zn8 -0.00070 -0.00042 -0.00054
Zn9 0.00065 0.00080 0.00055
Zn10 -0.00006 -0.00008 -0.00083
Zn11 0.00057 0.00113 0.00026
Zn12 -0.00001 -0.00109 -0.00159
Ag1 -0.00153 0.00138 0.00135
Ag2 -0.00035 0.00083 0.00111
Ag3 0.00077 0.00000 0.00173
Au1 -0.00014 0.00044 -0.00001
Au2 -0.00042 -0.00077 0.00034
Au3 -0.00045 -0.00061 -0.00022
Au4 0.00259 -0.00046 -0.00071
Au5 0.00027 -0.00004 -0.00330
Au6 -0.00073 -0.00054 0.00074
Au7 0.00110 0.00080 0.00069
Au8 -0.00207 0.00047 0.00024
Au9 0.00147 0.00166 -0.00076
Au10 -0.00078 -0.00143 0.00072
Au11 0.00038 -0.00023 -0.00056
Au12 0.00032 -0.00131 0.00049
Au13 0.00094 0.00064 -0.00125
Au14 -0.00063 -0.00092 0.00078
Au15 -0.00247 -0.00381 -0.00064
Au16 0.00167 0.00088 -0.00165
Au17 0.00273 0.00084 -0.00219
Au18 -0.00013 0.00019 -0.00016
Au19 0.00132 0.00116 0.00102
Au20 -0.00087 0.00050 -0.00148
Au21 0.00102 0.00041 -0.00034
Au22 0.00010 0.00095 0.00014
Au23 -0.00285 0.00143 -0.00080
Au24 0.00001 -0.00044 0.00072
Au25 -0.00094 -0.00047 -0.00032
Au26 0.01243 0.00436 0.00392
Au27 0.00003 -0.00104 0.00054
Au28 -0.00003 -0.00062 0.00048
Au29 0.00031 -0.00078 -0.00020
Au30 -0.00256 -0.00105 0.00242
Au31 -0.00393 -0.00168 0.01935
Au32 -0.00110 -0.00182 -0.00128
Au33 0.00550 0.00307 0.00040
Au34 -0.00341 -0.00286 0.00508
Au35 -0.00040 0.00037 -0.00052
Au36 -0.00089 0.00633 0.00585
Hg1 0.00006 0.00056 0.00069
Hg2 0.00882 -0.00770 0.00644
Hg3 0.00879 -0.00873 0.00404
Tl1 -0.00157 0.01823 0.01742
Tl2 -0.00239 0.00192 0.00150

Na4 moved by -0.00410 -0.00079 -0.01441
Na1 -0.00025 0.00047 0.00028
Na2 -0.00042 -0.00019 0.00004
Na3 -0.00024 0.00057 -0.00027
Na4 0.01932 0.00857 0.06379
Zn1 -0.00013 0.00013 0.00012
Zn2 0.00055 -0.00035 0.00054
Zn3 -0.00028 0.00005 0.00124
Zn4 0.00058 -0.00078 -0.00001
Zn5 0.00005 0.00059 0.00019
Zn6 -0.00021 -0.00081 -0.00080
Zn7 -0.00149 0.00017 0.00133
Zn8 -0.00059 0.00003 -0.00076
Zn9 0.00024 0.00032 -0.00036
Zn10 0.00024 -0.00003 -0.00030
Zn11 0.00089 0.00089 -0.00010
Zn12 -0.00114 -0.00054 -0.00093
Ag1 -0.00135 0.00108 0.00113
Ag2 -0.00013 0.00049 0.00057
Ag3 0.00060 -0.00006 0.00135
Au1 -0.00001 0.00017 -0.00022
Au2 -0.00045 -0.00075 0.00022
Au3 -0.00049 -0.00061 -0.00041
Au4 0.00217 -0.00098 -0.00127
Au5 0.00173 0.00345 -0.00229
Au6 -0.00080 -0.00057 0.00063
Au7 0.00105 0.00138 0.00084
Au8 -0.00198 0.00006 0.00007
Au9 0.00134 0.00218 -0.00101
Au10 -0.00114 -0.00115 0.00046
Au11 0.00034 -0.00022 -0.00053
Au12 0.00053 -0.00169 -0.00004
Au13 0.00047 0.00035 -0.00169
Au14 -0.00089 -0.00046 0.00066
Au15 0.00069 0.00352 0.00100
Au16 0.00143 0.00058 -0.00165
Au17 0.00272 0.00108 -0.00222
Au18 -0.00017 0.00074 -0.00073
Au19 0.00118 0.00134 0.00079
Au20 -0.00079 0.00059 -0.00113
Au21 0.00079 0.00037 -0.00059
Au22 -0.00005 0.00042 -0.00026
Au23 0.00335 -0.00126 0.00057
Au24 -0.00004 -0.00048 0.00060
Au25 -0.00069 0.00001 -0.00185
Au26 -0.01049 -0.00644 -0.00116
Au27 -0.00078 -0.00082 0.00011
Au28 0.00042 -0.00092 -0.00015
Au29 -0.00032 -0.00064 -0.00035
Au30 0.00015 -0.00176 0.00297
Au31 0.00667 0.00486 -0.01717
Au32 -0.00144 -0.00203 -0.00187
Au33 -0.00583 -0.00185 -0.00142
Au34 0.00061 0.00046 -0.00421
Au35 -0.00052 0.00095 -0.00129
Au36 -0.00017 -0.00980 -0.00730
Hg1 0.00010 0.00045 0.00059
Hg2 -0.00721 0.00792 -0.00684
Hg3 -0.00805 0.00808 -0.00827
Tl1 0.00273 -0.01912 -0.01214
Tl2 -0.00240 0.00199 0.00152

Zn1 moved by 0.01500 -0.00009 0.00015
Na1 0.00021 0.00098 -0.00013
Na2 0.00096 -0.00017 0.00007
Na3 -0.00002 0.00046 -0.00025
Na4 0.00042 -0.00010 -0.00035
Zn1 -0.09427 -0.00108 0.00497
Zn2 -0.00022 -0.00133 0.00044
Zn3 0.00176 -0.00347 0.00503
Zn4 -0.00068 -0.00112 0.00008
Zn5 -0.00012 0.00067 0.00066
Zn6 -0.00043 -0.00093 -0.00004
Zn7 0.00098 -0.00386 0.00612
Zn8 -0.00076 -0.00036 -0.00075
Zn9 0.00034 0.00061 0.00003
Zn10 0.00054 -0.00056 -0.00090
Zn11 0.00085 0.00106 0.00010
Zn12 -0.00051 -0.00087 -0.00113
Ag1 0.00017 0.00237 -0.00014
Ag2 -0.00024 0.00074 0.00079
Ag3 0.00079 -0.00008 0.00153
Au1 -0.00279 0.00380 -0.00960
Au2 -0.00018 -0.00069 0.00070
Au3 -0.00049 -0.00064 -0.00053
Au4 0.00252 -0.00064 -0.00105
Au5 -0.00270 0.00482 -0.00343
Au6 0.01656 -0.01616 -0.00998
Au7 0.00128 0.00114 0.00077
Au8 -0.00188 0.00023 0.00015
Au9 0.01558 0.01225 0.01131
Au10 -0.00082 -0.00153 0.00063
Au11 0.00094 -0.00038 -0.00093
Au12 0.00064 -0.00154 0.00026
Au13 0.00119 0.00006 -0.00120
Au14 -0.00085 -0.00065 0.00191
Au15 -0.00361 -0.00116 -0.00022
Au16 0.03416 -0.01299 -0.01435
Au17 0.00285 0.00101 -0.00219
Au18 -0.00006 0.00055 -0.00061
Au19 0.00044 0.00110 0.00113
Au20 0.03024 0.01472 0.01415
Au21 0.00084 0.00037 -0.00037
Au22 -0.00373 0.00142 -0.00382
Au23 0.00084 0.00047 -0.00013
Au24 0.00024 -0.00063 0.00106
Au25 -0.00070 -0.00024 -0.00111
Au26 0.00107 -0.00218 0.00135
Au27 -0.00017 -0.00102 0.00037
Au28 0.00025 -0.00087 0.00027
Au29 0.00035 -0.00072 -0.00026
Au30 -0.00122 -0.00143 0.00274
Au31 0.00124 0.00173 0.00142
Au32 -0.00114 -0.00181 -0.00154
Au33 -0.00018 0.00061 -0.00053
Au34 -0.00141 -0.00116 0.00029
Au35 -0.00024 0.00034 -0.00118
Au36 -0.00314 0.00614 -0.00375
Hg1 0.00060 0.00032 0.00019
Hg2 0.00098 0.00077 0.00003
Hg3 0.00102 0.00001 -0.00211
Tl1 0.00063 -0.00026 0.00231
Tl2 0.00109 0.00185 0.00171

Zn1 moved by -0.01500 0.00009 -0.00015
Na1 -0.00070 -0.00016 0.00048
Na2 -0.00148 -0.00048 0.00031
Na3 -0.00016 0.00037 0.00002
Na4 0.00041 -0.00046 -0.00042
Zn1 0.09431 0.00117 -0.00548
Zn2 0.00036 0.00021 0.00030
Zn3 -0.00231 0.00366 -0.00259
Zn4 0.00167 -0.00133 0.00033
Zn5 -0.00002 0.00046 0.00087
Zn6 0.00009 -0.00055 -0.00164
Zn7 -0.00359 0.00496 -0.00303
Zn8 -0.00053 -0.00003 -0.00055
Zn9 0.00054 0.00052 0.00016
Zn10 -0.00035 0.00046 -0.00022
Zn11 0.00061 0.00095 0.00006
Zn12 -0.00063 -0.00077 -0.00139
Ag1 -0.00305 0.00011 0.00261
Ag2 -0.00025 0.00058 0.00090
Ag3 0.00058 0.00002 0.00155
Au1 0.00276 -0.00321 0.00932
Au2 -0.00070 -0.00084 -0.00016
Au3 -0.00045 -0.00058 -0.00010
Au4 0.00223 -0.00080 -0.00094
Au5 0.00474 -0.00128 -0.00217
Au6 -0.01713 0.01415 0.01073
Au7 0.00088 0.00103 0.00078
Au8 -0.00217 0.00028 0.00017
Au9 -0.01361 -0.00904 -0.01380
Au10 -0.00109 -0.00106 0.00055
Au11 -0.00022 -0.00006 -0.00016
Au12 0.00021 -0.00147 0.00018
Au13 0.00023 0.00095 -0.00175
Au14 -0.00067 -0.00072 -0.00047
Au15 0.00183 0.00071 0.00059
Au16 -0.03331 0.01544 0.01199
Au17 0.00259 0.00092 -0.00224
Au18 -0.00025 0.00038 -0.00029
Au19 0.00206 0.00142 0.00070
Au20 -0.02996 -0.01267 -0.01573
Au21 0.00097 0.00041 -0.00056
Au22 0.00373 -0.00003 0.00380
Au23 -0.00027 -0.00033 -0.00016
Au24 -0.00026 -0.00030 0.00027
Au25 -0.00093 -0.00022 -0.00105
Au26 0.00116 0.00024 0.00139
Au27 -0.00058 -0.00083 0.00027
Au28 0.00013 -0.00066 0.00005
Au29 -0.00036 -0.00070 -0.00030
Au30 -0.00121 -0.00138 0.00267
Au31 0.00120 0.00128 0.00154
Au32 -0.00141 -0.00204 -0.00160
Au33 -0.00030 0.00054 -0.00048
Au34 -0.00128 -0.00117 0.00037
Au35 -0.00068 0.00097 -0.00063
Au36 0.00195 -0.00935 0.00249
Hg1 -0.00043 0.00069 0.00108
Hg2 0.00036 -0.00027 -0.00058
Hg3 -0.00004 -0.00094 -0.00199
Tl1 0.00064 -0.00120 0.00263
Tl2 -0.00587 0.00204 0.00130

Zn1 moved by 0.00258 0.01478 -0.00004
Na1 0.00022 0.00051 -0.00003
Na2 -0.00003 0.00004 0.00041
Na3 -0.00005 0.00038 -0.00022
Na4 0.00078 0.00110 -0.00041
Zn1 -0.01825 -0.06965 0.00418
Zn2 -0.00061 0.00067 0.00073
Zn3 -0.00363 0.00067 -0.00164
Zn4 0.00045 0.00099 0.00294
Zn5 -0.00001 0.00056 0.00089
Zn6 -0.00025 -0.00083 -0.00023
Zn7 -0.00483 0.00101 -0.00129
Zn8 -0.00070 -0.00021 -0.00031
Zn9 0.00044 0.00060 0.00004
Zn10 -0.00017 0.00019 -0.00020
Zn11 0.00075 0.00114 0.00030
Zn12 -0.00062 -0.00082 -0.00122
Ag1 0.00007 0.00123 0.00026
Ag2 -0.00022 0.00098 0.00028
Ag3 0.00076 0.00011 0.00158
Au1 0.00238 -0.00085 -0.01392
Au2 -0.00073 -0.00086 0.00031
Au3 -0.00052 0.00006 0.00005
Au4 0.00224 -0.00061 -0.00102
Au5 0.00296 0.02316 -0.00577
Au6 -0.01110 0.00247 0.00546
Au7 0.00110 0.00122 0.00127
Au8 -0.00204 0.00047 0.00026
Au9 0.01280 0.00424 0.00746
Au10 -0.00111 -0.00122 0.00055
Au11 0.00033 -0.00021 -0.00066
Au12 0.00053 -0.00150 0.00000
Au13 0.00061 0.00050 -0.00151
Au14 -0.00078 -0.00107 0.00124
Au15 -0.00201 0.00545 0.00824
Au16 -0.00555 -0.00166 0.00041
Au17 0.00283 0.00098 -0.00225
Au18 -0.00019 0.00075 -0.00054
Au19 0.00111 0.00100 0.00058
Au20 0.01858 0.00250 0.00706
Au21 0.00072 0.00046 -0.00028
Au22 0.00014 -0.00351 -0.00383
Au23 0.00084 0.00107 -0.00014
Au24 0.00000 -0.00051 0.00083
Au25 -0.00075 0.00003 -0.00124
Au26 -0.00036 0.00096 0.00161
Au27 -0.00029 -0.00070 0.00022
Au28 0.00010 -0.00071 0.00027
Au29 0.00014 -0.00063 -0.00015
Au30 -0.00103 -0.00154 0.00269
Au31 0.00079 0.00071 0.00104
Au32 -0.00149 -0.00129 -0.00187
Au33 -0.00013 0.00079 -0.00044
Au34 -0.00114 -0.00153 -0.00037
Au35 -0.00026 0.00082 -0.00105
Au36 0.00598 0.02888 -0.01219
Hg1 0.00006 0.00054 0.00058
Hg2 0.00114 0.00077 0.00007
Hg3 0.00108 0.00011 -0.00204
Tl1 0.00080 0.00016 0.00174
Tl2 -0.00185 0.00161 0.00130

Zn1 moved by -0.00258 -0.01478 0.00004
Na1 -0.00071 0.00032 0.00038
Na2 -0.00050 -0.00069 -0.00003
Na3 -0.00013 0.00045 0.00000
Na4 0.00004 -0.00168 -0.00035
Zn1 0.01741 0.06968 -0.00396
Zn2 0.00079 -0.00180 0.00001
Zn3 0.00309 -0.00036 0.00402
Zn4 0.00055 -0.00346 -0.00260
Zn5 -0.00013 0.00057 0.00064
Zn6 -0.00009 -0.00064 -0.00144
Zn7 0.00219 -0.00005 0.00447
Zn8 -0.00058 -0.00019 -0.00098
Zn9 0.00044 0.00053 0.00015
Zn10 0.00034 -0.00029 -0.00092
Zn11 0.00071 0.00087 -0.00014
Zn12 -0.00052 -0.00082 -0.00130
Ag1 -0.00295 0.00122 0.00222
Ag2 -0.00027 0.00034 0.00139
Ag3 0.00061 -0.00017 0.00150
Au1 -0.00256 0.00158 0.01387
Au2 -0.00015 -0.00067 0.00024
Au3 -0.00042 -0.00128 -0.00069
Au4 0.00252 -0.00083 -0.00097
Au5 -0.00116 -0.02149 0.00048
Au6 0.00986 -0.00356 -0.00420
Au7 0.00105 0.00095 0.00028
Au8 -0.00201 0.00005 0.00006
Au9 -0.01047 -0.00043 -0.00954
Au10 -0.00081 -0.00137 0.00062
Au11 0.00040 -0.00024 -0.00044
Au12 0.00032 -0.00151 0.00044
Au13 0.00081 0.00049 -0.00143
Au14 -0.00074 -0.00031 0.00019
Au15 0.00018 -0.00560 -0.00747
Au16 0.00876 0.00297 -0.00375
Au17 0.00261 0.00094 -0.00216
Au18 -0.00012 0.00018 -0.00036
Au19 0.00140 0.00150 0.00124
Au20 -0.01968 -0.00145 -0.00942
Au21 0.00109 0.00031 -0.00064
Au22 -0.00010 0.00483 0.00381
Au23 -0.00026 -0.00092 -0.00014
Au24 -0.00002 -0.00042 0.00049
Au25 -0.00088 -0.00048 -0.00091
Au26 0.00256 -0.00289 0.00114
Au27 -0.00045 -0.00115 0.00043
Au28 0.00028 -0.00082 0.00006
Au29 -0.00015 -0.00079 -0.00040
Au30 -0.00139 -0.00127 0.00272
Au31 0.00166 0.00231 0.00190
Au32 -0.00107 -0.00253 -0.00130
Au33 -0.00034 0.00034 -0.00056
Au34 -0.00156 -0.00079 0.00104
Au35 -0.00065 0.00049 -0.00076
Au36 -0.00655 -0.02982 0.01008
Hg1 0.00010 0.00047 0.00071
Hg2 0.00022 -0.00027 -0.00062
Hg3 -0.00012 -0.00104 -0.00206
Tl1 0.00046 -0.00163 0.00322
Tl2 -0.00293 0.00230 0.00172

Zn1 moved by 0.00410 0.00079 0.01441
Na1 -0.00050 0.00030 -0.00008
Na2 0.00016 -0.00002 0.00055
Na3 -0.00038 0.00024 0.00068
Na4 0.00043 -0.00009 -0.00046
Zn1 -0.02007 -0.00104 -0.07678
Zn2 0.00005 -0.00034 0.00014
Zn3 0.00371 -0.00381 0.00360
Zn4 0.00012 0.00154 0.00185
Zn5 -0.00020 0.00048 0.00076
Zn6 0.00038 -0.00028 0.00047
Zn7 0.00293 -0.00432 0.00453
Zn8 -0.00072 0.00007 0.00047
Zn9 0.00039 0.00070 0.00011
Zn10 -0.00004 0.00019 -0.00021
Zn11 0.00077 0.00110 0.00026
Zn12 -0.00044 -0.00089 -0.00121
Ag1 -0.00224 0.00087 0.00102
Ag2 -0.00037 0.00030 0.00146
Ag3 0.00073 -0.00004 0.00161
Au1 -0.00955 -0.01055 0.03141
Au2 -0.00046 -0.00054 0.00049
Au3 -0.00047 -0.00113 -0.00025
Au4 0.00281 -0.00093 -0.00055
Au5 -0.00055 -0.00026 -0.00656
Au6 -0.00603 0.00211 -0.00217
Au7 0.00145 0.00108 0.00030
Au8 -0.00197 0.00041 0.00007
Au9 0.01601 0.01083 0.00614
Au10 -0.00088 -0.00129 0.00078
Au11 0.00007 -0.00007 -0.00007
Au12 0.00039 -0.00172 0.00026
Au13 0.00075 0.00050 -0.00140
Au14 0.00058 -0.00046 0.00313
Au15 -0.00199 0.00796 0.00594
Au16 -0.00252 0.00096 -0.00671
Au17 0.00285 0.00086 -0.00213
Au18 -0.00008 0.00018 -0.00001
Au19 0.00074 0.00101 0.00071
Au20 0.02182 0.00957 0.00448
Au21 0.00099 0.00047 -0.00041
Au22 -0.00380 -0.00108 0.02347
Au23 0.00072 0.00007 -0.00012
Au24 0.00011 -0.00071 0.00115
Au25 -0.00092 -0.00035 -0.00084
Au26 0.00086 -0.00082 0.00081
Au27 -0.00035 -0.00088 0.00065
Au28 0.00023 -0.00057 0.00028
Au29 0.00006 -0.00051 -0.00014
Au30 -0.00123 -0.00127 0.00272
Au31 0.00136 0.00191 0.00158
Au32 -0.00111 -0.00213 -0.00123
Au33 -0.00020 0.00068 -0.00028
Au34 -0.00121 -0.00156 -0.00019
Au35 -0.00036 0.00024 -0.00095
Au36 -0.00334 -0.00792 -0.00301
Hg1 -0.00008 0.00058 0.00133
Hg2 0.00111 0.00048 0.00027
Hg3 0.00073 -0.00024 -0.00184
Tl1 0.00042 -0.00150 0.00274
Tl2 -0.00167 0.00161 0.00137

Zn1 moved by -0.00410 -0.00079 -0.01441
Na1 0.00001 0.00053 0.00042
Na2 -0.00069 -0.00063 -0.00017
Na3 0.00021 0.00059 -0.00093
Na4 0.00039 -0.00046 -0.00032
Zn1 0.02000 0.00180 0.07674
Zn2 0.00010 -0.00076 0.00061
Zn3 -0.00418 0.00397 -0.00122
Zn4 0.00088 -0.00406 -0.00145
Zn5 0.00006 0.00066 0.00077
Zn6 -0.00074 -0.00121 -0.00217
Zn7 -0.00566 0.00547 -0.00138
Zn8 -0.00057 -0.00045 -0.00175
Zn9 0.00049 0.00042 0.00008
Zn10 0.00022 -0.00029 -0.00092
Zn11 0.00069 0.00091 -0.00009
Zn12 -0.00070 -0.00074 -0.00132
Ag1 -0.00065 0.00159 0.00147
Ag2 -0.00012 0.00104 0.00023
Ag3 0.00065 -0.00002 0.00147
Au1 0.00874 0.01044 -0.02982
Au2 -0.00042 -0.00098 0.00007
Au3 -0.00047 -0.00010 -0.00041
Au4 0.00195 -0.00052 -0.00142
Au5 0.00256 0.00381 0.00092
Au6 0.00448 -0.00318 0.00366
Au7 0.00070 0.00109 0.00126
Au8 -0.00208 0.00010 0.00024
Au9 -0.01409 -0.00748 -0.00823
Au10 -0.00104 -0.00129 0.00040
Au11 0.00066 -0.00037 -0.00103
Au12 0.00046 -0.00129 0.00018
Au13 0.00067 0.00050 -0.00154
Au14 -0.00208 -0.00090 -0.00164
Au15 0.00015 -0.00799 -0.00528
Au16 0.00581 0.00043 0.00333
Au17 0.00259 0.00106 -0.00229
Au18 -0.00024 0.00076 -0.00090
Au19 0.00176 0.00150 0.00111
Au20 -0.02250 -0.00809 -0.00697
Au21 0.00082 0.00031 -0.00052
Au22 0.00425 0.00269 -0.02541
Au23 -0.00015 0.00006 -0.00017
Au24 -0.00013 -0.00022 0.00017
Au25 -0.00071 -0.00010 -0.00132
Au26 0.00138 -0.00114 0.00193
Au27 -0.00040 -0.00097 -0.00001
Au28 0.00014 -0.00096 0.00004
Au29 -0.00007 -0.00091 -0.00041
Au30 -0.00120 -0.00154 0.00269
Au31 0.00109 0.00110 0.00137
Au32 -0.00143 -0.00172 -0.00192
Au33 -0.00028 0.00047 -0.00072
Au34 -0.00149 -0.00075 0.00084
Au35 -0.00056 0.00106 -0.00085
Au36 0.00227 0.00472 0.00184
Hg1 0.00025 0.00042 -0.00006
Hg2 0.00024 0.00002 -0.00083
Hg3 0.00026 -0.00068 -0.00226
Tl1 0.00084 0.00001 0.00221
Tl2 -0.00311 0.00230 0.00165

Zn2 moved by 0.01500 -0.00009 0.00015
Na1 0.00106 0.00058 0.00009
Na2 0.00013 0.00022 -0.00014
Na3 -0.00011 0.00039 -0.00009
Na4 0.00101 0.00011 -0.00106
Zn1 -0.00036 -0.00038 0.00013
Zn2 -0.08677 -0.00172 0.00391
Zn3 -0.00152 0.00028 0.00108
Zn4 0.00265 -0.00483 0.00424
Zn5 0.00041 0.00027 0.00054
Zn6 -0.00025 -0.00064 -0.00093
Zn7 -0.00133 0.00037 0.00181
Zn8 -0.00044 -0.00012 -0.00069
Zn9 0.00032 0.00051 0.00085
Zn10 0.00006 0.00003 -0.00066
Zn11 0.00069 0.00089 0.00008
Zn12 0.00157 -0.00475 0.00242
Ag1 -0.00136 0.00127 0.00131
Ag2 -0.00010 0.00106 0.00111
Ag3 0.00090 -0.00011 0.00134
Au1 0.00015 0.00031 0.00032
Au2 -0.00307 0.00272 -0.00963
Au3 -0.00025 -0.00044 -0.00031
Au4 0.00246 -0.00075 -0.00107
Au5 0.01822 -0.01261 -0.01252
Au6 -0.00434 0.00223 -0.00007
Au7 0.00115 0.00113 0.00090
Au8 -0.00177 0.00029 0.00024
Au9 0.00175 0.00169 -0.00085
Au10 0.01530 0.00905 0.01339
Au11 0.00046 -0.00018 -0.00057
Au12 0.00088 -0.00158 -0.00016
Au13 0.00060 -0.00065 -0.00137
Au14 -0.00069 -0.00067 0.00058
Au15 -0.00089 -0.00037 0.00040
Au16 0.00180 0.00068 -0.00166
Au17 0.00272 0.00086 -0.00222
Au18 0.00008 0.00039 -0.00056
Au19 0.00141 0.00136 0.00086
Au20 -0.00076 0.00083 -0.00138
Au21 0.00087 0.00040 -0.00047
Au22 0.00010 0.00060 -0.00012
Au23 -0.00244 0.00744 -0.00314
Au24 0.00023 -0.00081 0.00042
Au25 -0.00091 -0.00009 -0.00010
Au26 0.00166 -0.00147 0.00174
Au27 0.02838 -0.01353 -0.01054
Au28 -0.00250 -0.00143 0.00010
Au29 0.00012 -0.00056 -0.00047
Au30 -0.00101 -0.00133 0.00271
Au31 0.02823 0.01341 0.01424
Au32 -0.00225 -0.00187 -0.00123
Au33 -0.00413 0.00128 -0.00387
Au34 -0.00134 -0.00116 0.00044
Au35 -0.00010 0.00037 -0.00040
Au36 0.00000 -0.00134 -0.00067
Hg1 0.00015 0.00077 0.00054
Hg2 0.00065 0.00052 -0.00049
Hg3 0.00344 -0.00071 -0.00162
Tl1 0.00093 -0.00083 0.00184
Tl2 -0.00182 0.00262 0.00141

Zn2 moved by -0.01500 0.00009 -0.00015
Na1 -0.00154 0.00025 0.00027
Na2 -0.00065 -0.00086 0.00050
Na3 -0.00007 0.00044 -0.00014
Na4 -0.00021 -0.00069 0.00032
Zn1 0.00022 0.00094 -0.00005
Zn2 0.08693 0.00079 -0.00269
Zn3 0.00093 0.00000 0.00124
Zn4 -0.00168 0.00247 -0.00396
Zn5 -0.00057 0.00085 0.00098
Zn6 -0.00009 -0.00084 -0.00073
Zn7 -0.00124 0.00062 0.00142
Zn8 -0.00084 -0.00027 -0.00061
Zn9 0.00055 0.00061 -0.00065
Zn10 0.00012 -0.00014 -0.00047
Zn11 0.00077 0.00112 0.00008
Zn12 -0.00269 0.00301 -0.00483
Ag1 -0.00152 0.00120 0.00117
Ag2 -0.00038 0.00026 0.00057
Ag3 0.00047 0.00005 0.00175
Au1 -0.00030 0.00029 -0.00054
Au2 0.00207 -0.00423 0.01022
Au3 -0.00069 -0.00077 -0.00032
Au4 0.00230 -0.00069 -0.00092
Au5 -0.01724 0.01697 0.00753
Au6 0.00277 -0.00343 0.00143
Au7 0.00100 0.00105 0.00062
Au8 -0.00228 0.00023 0.00005
Au9 0.00105 0.00216 -0.00093
Au10 -0.01629 -0.01100 -0.01146
Au11 0.00026 -0.00026 -0.00052
Au12 -0.00002 -0.00143 0.00060
Au13 0.00082 0.00164 -0.00157
Au14 -0.00082 -0.00070 0.00085
Au15 -0.00090 -0.00003 0.00003
Au16 0.00130 0.00077 -0.00163
Au17 0.00272 0.00106 -0.00220
Au18 -0.00038 0.00055 -0.00033
Au19 0.00109 0.00114 0.00095
Au20 -0.00090 0.00024 -0.00122
Au21 0.00095 0.00037 -0.00046
Au22 -0.00005 0.00078 0.00001
Au23 0.00311 -0.00720 0.00285
Au24 -0.00026 -0.00011 0.00090
Au25 -0.00071 -0.00037 -0.00206
Au26 0.00058 -0.00049 0.00101
Au27 -0.02721 0.01081 0.01040
Au28 0.00288 -0.00006 0.00027
Au29 -0.00012 -0.00085 -0.00008
Au30 -0.00140 -0.00148 0.00272
Au31 -0.02757 -0.01131 -0.01224
Au32 -0.00031 -0.00200 -0.00194
Au33 0.00369 -0.00013 0.00270
Au34 -0.00135 -0.00117 0.00022
Au35 -0.00083 0.00096 -0.00141
Au36 -0.00109 -0.00182 -0.00060
Hg1 0.00001 0.00023 0.00075
Hg2 0.00071 -0.00002 -0.00008
Hg3 -0.00246 -0.00020 -0.00248
Tl1 0.00034 -0.00064 0.00312
Tl2 -0.00296 0.00131 0.00160

Zn2 moved by 0.00258 0.01478 -0.00004
Na1 -0.00005 0.00077 0.00036
Na2 0.00020 -0.00026 0.00003
Na3 -0.00011 0.00043 -0.00008
Na4 0.00108 -0.00040 -0.00086
Zn1 -0.00090 0.00154 0.00042
Zn2 -0.01631 -0.07089 0.00790
Zn3 -0.00033 0.00250 0.00426
Zn4 -0.00313 -0.00081 -0.00297
Zn5 -0.00039 0.00083 0.00119
Zn6 -0.00019 -0.00076 -0.00090
Zn7 -0.00138 0.00038 0.00165
Zn8 -0.00055 0.00002 -0.00042
Zn9 0.00032 0.00045 0.00072
Zn10 0.00014 -0.00004 -0.00047
Zn11 0.00063 0.00104 0.00044
Zn12 -0.00390 -0.00009 -0.00397
Ag1 -0.00145 0.00159 0.00171
Ag2 -0.00002 0.00123 0.00110
Ag3 0.00066 0.00015 0.00137
Au1 -0.00036 0.00022 -0.00011
Au2 0.00223 -0.00262 -0.01295
Au3 -0.00060 -0.00039 -0.00035
Au4 0.00236 -0.00029 -0.00079
Au5 -0.01011 0.00469 0.00181
Au6 0.00177 0.02321 -0.00380
Au7 0.00103 0.00125 0.00097
Au8 -0.00196 0.00042 0.00040
Au9 0.00127 0.00197 -0.00104
Au10 0.01096 0.00040 0.00849
Au11 0.00041 -0.00016 -0.00074
Au12 0.00044 -0.00152 0.00015
Au13 -0.00042 0.00216 -0.00114
Au14 -0.00064 -0.00029 0.00044
Au15 -0.00103 -0.00016 0.00025
Au16 0.00162 0.00094 -0.00170
Au17 0.00286 0.00093 -0.00219
Au18 0.00006 0.00056 -0.00055
Au19 0.00100 0.00177 0.00064
Au20 -0.00107 0.00023 -0.00160
Au21 0.00111 0.00019 -0.00103
Au22 -0.00021 0.00101 0.00004
Au23 0.00637 0.03074 -0.01109
Au24 0.00021 -0.00041 0.00048
Au25 -0.00067 -0.00047 -0.00050
Au26 0.00101 -0.00084 0.00126
Au27 -0.00662 -0.00279 0.00212
Au28 -0.00080 0.00372 0.00717
Au29 -0.00009 -0.00054 -0.00032
Au30 -0.00112 -0.00120 0.00274
Au31 0.01851 0.00311 0.00876
Au32 -0.00120 -0.00217 -0.00174
Au33 -0.00002 -0.00366 -0.00569
Au34 -0.00146 -0.00107 0.00048
Au35 -0.00037 0.00074 -0.00078
Au36 0.00003 -0.00065 -0.00066
Hg1 0.00032 0.00135 0.00006
Hg2 0.00075 0.00065 -0.00116
Hg3 0.00095 -0.00057 -0.00205
Tl1 0.00088 -0.00074 0.00253
Tl2 -0.00175 0.00262 0.00167

Zn2 moved by -0.00258 -0.01478 0.00004
Na1 -0.00044 0.00006 -0.00002
Na2 -0.00072 -0.00039 0.00034
Na3 -0.00007 0.00040 -0.00015
Na4 -0.00027 -0.00016 0.00010
Zn1 0.00072 -0.00097 -0.00033
Zn2 0.01711 0.07043 -0.00729
Zn3 -0.00027 -0.00220 -0.00187
Zn4 0.00407 -0.00167 0.00331
Zn5 0.00025 0.00031 0.00034
Zn6 -0.00015 -0.00072 -0.00076
Zn7 -0.00119 0.00061 0.00158
Zn8 -0.00073 -0.00041 -0.00087
Zn9 0.00055 0.00067 -0.00052
Zn10 0.00004 -0.00007 -0.00067
Zn11 0.00083 0.00098 -0.00029
Zn12 0.00281 -0.00152 0.00150
Ag1 -0.00142 0.00088 0.00076
Ag2 -0.00046 0.00009 0.00058
Ag3 0.00071 -0.00021 0.00171
Au1 0.00021 0.00038 -0.00011
Au2 -0.00307 0.00097 0.01336
Au3 -0.00034 -0.00082 -0.00029
Au4 0.00239 -0.00114 -0.00120
Au5 0.01184 -0.00128 -0.00732
Au6 -0.00311 -0.02248 0.00480
Au7 0.00112 0.00093 0.00055
Au8 -0.00209 0.00010 -0.00011
Au9 0.00153 0.00187 -0.00074
Au10 -0.01244 -0.00298 -0.00704
Au11 0.00032 -0.00029 -0.00035
Au12 0.00041 -0.00149 0.00030
Au13 0.00186 -0.00118 -0.00181
Au14 -0.00088 -0.00108 0.00099
Au15 -0.00076 -0.00024 0.00017
Au16 0.00148 0.00052 -0.00159
Au17 0.00258 0.00099 -0.00223
Au18 -0.00037 0.00038 -0.00035
Au19 0.00151 0.00072 0.00118
Au20 -0.00060 0.00084 -0.00098
Au21 0.00070 0.00059 0.00009
Au22 0.00026 0.00039 -0.00016
Au23 -0.00630 -0.03300 0.01165
Au24 -0.00023 -0.00051 0.00084
Au25 -0.00096 0.00002 -0.00165
Au26 0.00122 -0.00110 0.00148
Au27 0.00582 0.00107 -0.00146
Au28 0.00121 -0.00545 -0.00715
Au29 0.00008 -0.00088 -0.00023
Au30 -0.00131 -0.00161 0.00267
Au31 -0.01658 -0.00007 -0.00603
Au32 -0.00136 -0.00169 -0.00142
Au33 -0.00045 0.00488 0.00454
Au34 -0.00123 -0.00126 0.00017
Au35 -0.00055 0.00058 -0.00102
Au36 -0.00113 -0.00251 -0.00061
Hg1 -0.00016 -0.00034 0.00121
Hg2 0.00060 -0.00015 0.00062
Hg3 0.00003 -0.00035 -0.00205
Tl1 0.00039 -0.00072 0.00242
Tl2 -0.00302 0.00130 0.00136

Zn2 moved by 0.00410 0.00079 0.01441
Na1 0.00026 0.00074 0.00062
Na2 -0.00061 -0.00045 -0.00006
Na3 -0.00007 0.00044 -0.00012
Na4 0.00003 -0.00039 -0.00059
Zn1 -0.00012 0.00050 -0.00019
Zn2 -0.01979 0.00158 -0.08061
Zn3 -0.00067 0.00331 0.00277
Zn4 0.00477 -0.00551 0.00309
Zn5 -0.00026 0.00100 0.00113
Zn6 -0.00031 -0.00057 -0.00075
Zn7 -0.00122 0.00041 0.00182
Zn8 -0.00067 -0.00003 -0.00057
Zn9 0.00123 0.00100 0.00133
Zn10 0.00002 -0.00015 -0.00046
Zn11 0.00063 0.00130 0.00131
Zn12 0.00356 -0.00540 0.00106
Ag1 -0.00142 0.00130 0.00152
Ag2 0.00005 0.00099 0.00131
Ag3 0.00070 0.00009 0.00114
Au1 -0.00010 0.00062 0.00015
Au2 -0.00965 -0.01032 0.02915
Au3 0.00012 -0.00086 0.00030
Au4 0.00257 -0.00077 -0.00067
Au5 -0.00377 0.00386 -0.00618
Au6 -0.00238 -0.00349 -0.00261
Au7 0.00116 0.00108 0.00073
Au8 -0.00183 0.00029 -0.00023
Au9 0.00154 0.00191 -0.00073
Au10 0.01567 0.00754 0.00738
Au11 0.00030 -0.00028 -0.00030
Au12 0.00000 -0.00139 0.00077
Au13 0.00043 0.00068 -0.00196
Au14 -0.00098 -0.00090 0.00102
Au15 -0.00081 -0.00021 0.00041
Au16 0.00156 0.00076 -0.00136
Au17 0.00278 0.00102 -0.00216
Au18 -0.00013 0.00056 -0.00028
Au19 0.00143 0.00120 0.00116
Au20 -0.00077 0.00071 -0.00113
Au21 0.00084 -0.00006 -0.00077
Au22 0.00004 0.00067 0.00009
Au23 -0.00261 -0.00678 -0.00341
Au24 0.00023 -0.00089 0.00058
Au25 0.00035 0.00007 0.00118
Au26 0.00132 -0.00099 0.00151
Au27 -0.00434 -0.00050 -0.00396
Au28 -0.00054 0.00618 0.00475
Au29 0.00030 -0.00078 0.00005
Au30 -0.00103 -0.00148 0.00296
Au31 0.02147 0.00936 0.00675
Au32 -0.00170 -0.00202 -0.00181
Au33 -0.00547 -0.00297 0.03186
Au34 -0.00134 -0.00115 0.00035
Au35 -0.00019 0.00030 -0.00036
Au36 -0.00026 -0.00156 -0.00055
Hg1 0.00002 -0.00015 0.00090
Hg2 0.00055 -0.00041 0.00038
Hg3 0.00119 -0.00072 -0.00204
Tl1 0.00024 -0.00042 0.00289
Tl2 -0.00230 0.00215 0.00143

Zn2 moved by -0.00410 -0.00079 -0.01441
Na1 -0.00073 0.00009 -0.00027
Na2 0.00009 -0.00020 0.00044
Na3 -0.00011 0.00039 -0.00010
Na4 0.00079 -0.00017 -0.00019
Zn1 -0.00003 0.00004 0.00027
Zn2 0.01979 -0.00288 0.08103
Zn3 0.00006 -0.00296 -0.00043
Zn4 -0.00391 0.00319 -0.00276
Zn5 0.00012 0.00013 0.00041
Zn6 -0.00003 -0.00091 -0.00091
Zn7 -0.00135 0.00058 0.00141
Zn8 -0.00061 -0.00036 -0.00073
Zn9 -0.00033 0.00013 -0.00111
Zn10 0.00015 0.00004 -0.00067
Zn11 0.00084 0.00071 -0.00116
Zn12 -0.00458 0.00363 -0.00352
Ag1 -0.00146 0.00117 0.00096
Ag2 -0.00054 0.00033 0.00037
Ag3 0.00067 -0.00015 0.00196
Au1 -0.00004 -0.00003 -0.00037
Au2 0.00946 0.00946 -0.03040
Au3 -0.00107 -0.00035 -0.00094
Au4 0.00219 -0.00065 -0.00130
Au5 0.00583 -0.00047 0.00046
Au6 0.00083 0.00229 0.00402
Au7 0.00099 0.00110 0.00080
Au8 -0.00222 0.00023 0.00050
Au9 0.00127 0.00193 -0.00105
Au10 -0.01669 -0.00966 -0.00591
Au11 0.00042 -0.00016 -0.00079
Au12 0.00085 -0.00162 -0.00033
Au13 0.00099 0.00033 -0.00098
Au14 -0.00054 -0.00046 0.00041
Au15 -0.00098 -0.00019 0.00001
Au16 0.00154 0.00070 -0.00193
Au17 0.00267 0.00090 -0.00226
Au18 -0.00017 0.00038 -0.00061
Au19 0.00107 0.00130 0.00065
Au20 -0.00089 0.00036 -0.00148
Au21 0.00098 0.00083 -0.00016
Au22 0.00002 0.00070 -0.00021
Au23 0.00316 0.00699 0.00300
Au24 -0.00025 -0.00002 0.00075
Au25 -0.00199 -0.00054 -0.00338
Au26 0.00090 -0.00095 0.00123
Au27 0.00344 -0.00130 0.00468
Au28 0.00096 -0.00803 -0.00462
Au29 -0.00030 -0.00065 -0.00059
Au30 -0.00139 -0.00133 0.00246
Au31 -0.01995 -0.00674 -0.00392
Au32 -0.00086 -0.00184 -0.00134
Au33 0.00459 0.00383 -0.03059
Au34 -0.00134 -0.00118 0.00030
Au35 -0.00073 0.00102 -0.00143
Au36 -0.00083 -0.00159 -0.00072
Hg1 0.00014 0.00117 0.00038
Hg2 0.00079 0.00089 -0.00094
Hg3 -0.00021 -0.00020 -0.00206
Tl1 0.00102 -0.00104 0.00206
Tl2 -0.00249 0.00176 0.00158

Zn3 moved by 0.01500 -0.00009 0.00015
Na1 0.00103 0.00055 0.00030
Na2 -0.00011 -0.00030 -0.00007
Na3 0.00003 0.00063 0.00007
Na4 0.00059 -0.00004 -0.00046
Zn1 0.00194 -0.00346 0.00377
Zn2 -0.00115 -0.00035 0.00034
Zn3 -0.07895 0.00075 0.00663
Zn4 0.00029 -0.00135 0.00110
Zn5 0.00001 0.00057 0.00083
Zn6 -0.00027 -0.00083 -0.00086
Zn7 -0.00136 0.00061 0.00151
Zn8 -0.00005 -0.00049 -0.00098
Zn9 0.00273 -0.00306 0.00398
Zn10 0.00006 -0.00014 -0.00048
Zn11 0.00067 0.00113 -0.00006
Zn12 -0.00096 -0.00166 -0.00117
Ag1 -0.00135 0.00124 0.00121
Ag2 -0.00021 0.00057 0.00087
Ag3 0.00084 0.00001 0.00153
Au1 0.02607 -0.01188 -0.00993
Au2 -0.00043 -0.00086 0.00019
Au3 -0.00063 -0.00059 0.00104
Au4 -0.00020 0.00207 -0.00849
Au5 0.01362 0.00998 0.00685
Au6 -0.00451 0.00002 -0.00155
Au7 0.00145 0.00110 0.00075
Au8 -0.00152 -0.00007 0.00071
Au9 0.00191 0.00150 -0.00063
Au10 0.01553 -0.01477 -0.00880
Au11 -0.00094 -0.00024 -0.00010
Au12 0.00044 -0.00151 0.00008
Au13 0.00082 0.00082 -0.00143
Au14 -0.00311 -0.00146 0.00012
Au15 -0.00099 -0.00146 0.00030
Au16 0.00218 0.00010 -0.00118
Au17 0.00290 0.00100 -0.00239
Au18 -0.00012 0.00054 -0.00044
Au19 0.00180 0.00134 0.00086
Au20 -0.00378 0.00593 -0.00361
Au21 0.00123 0.00040 -0.00045
Au22 0.00008 0.00066 -0.00045
Au23 0.00027 0.00022 -0.00013
Au24 0.02418 0.01055 0.01297
Au25 -0.00069 -0.00004 -0.00142
Au26 0.00135 -0.00128 0.00156
Au27 -0.00058 -0.00084 0.00052
Au28 0.00005 -0.00080 -0.00001
Au29 0.00004 -0.00059 -0.00049
Au30 -0.00058 -0.00191 0.00324
Au31 0.00118 0.00162 0.00153
Au32 -0.00107 -0.00193 -0.00147
Au33 -0.00355 0.00276 -0.00088
Au34 -0.00118 -0.00084 0.00029
Au35 -0.00038 0.00070 -0.00073
Au36 -0.00043 -0.00146 -0.00062
Hg1 0.00028 0.00040 0.00048
Hg2 0.00071 0.00049 -0.00025
Hg3 0.00010 -0.00030 -0.00242
Tl1 0.00352 0.00201 0.00049
Tl2 0.00121 0.00425 -0.00219

Zn3 moved by -0.01500 0.00009 -0.00015
Na1 -0.00151 0.00028 0.00004
Na2 -0.00041 -0.00035 0.00045
Na3 -0.00021 0.00021 -0.00029
Na4 0.00024 -0.00053 -0.00031
Zn1 -0.00213 0.00411 -0.00380
Zn2 0.00130 -0.00075 0.00043
Zn3 0.07855 -0.00068 -0.00472
Zn4 0.00071 -0.00111 -0.00072
Zn5 -0.00015 0.00057 0.00070
Zn6 -0.00007 -0.00065 -0.00081
Zn7 -0.00121 0.00037 0.00171
Zn8 -0.00123 0.00011 -0.00031
Zn9 -0.00182 0.00408 -0.00367
Zn10 0.00011 0.00003 -0.00065
Zn11 0.00080 0.00088 0.00023
Zn12 -0.00019 0.00001 -0.00135
Ag1 -0.00154 0.00123 0.00127
Ag2 -0.00028 0.00075 0.00081
Ag3 0.00054 -0.00007 0.00155
Au1 -0.02813 0.01333 0.01043
Au2 -0.00045 -0.00065 0.00038
Au3 -0.00032 -0.00063 -0.00167
Au4 0.00507 -0.00351 0.00645
Au5 -0.01240 -0.00707 -0.01312
Au6 0.00293 -0.00112 0.00304
Au7 0.00070 0.00108 0.00077
Au8 -0.00251 0.00059 -0.00039
Au9 0.00088 0.00234 -0.00115
Au10 -0.01651 0.01134 0.00941
Au11 0.00167 -0.00018 -0.00097
Au12 0.00041 -0.00151 0.00037
Au13 0.00060 0.00018 -0.00151
Au14 0.00160 0.00004 0.00127
Au15 -0.00080 0.00107 0.00012
Au16 0.00090 0.00138 -0.00212
Au17 0.00255 0.00092 -0.00203
Au18 -0.00019 0.00039 -0.00045
Au19 0.00070 0.00117 0.00095
Au20 0.00204 -0.00493 0.00102
Au21 0.00058 0.00038 -0.00048
Au22 -0.00003 0.00071 0.00035
Au23 0.00031 -0.00007 -0.00016
Au24 -0.02267 -0.01069 -0.01078
Au25 -0.00094 -0.00042 -0.00074
Au26 0.00088 -0.00066 0.00118
Au27 -0.00017 -0.00103 0.00011
Au28 0.00033 -0.00073 0.00034
Au29 -0.00005 -0.00083 -0.00006
Au30 -0.00183 -0.00090 0.00217
Au31 0.00126 0.00137 0.00142
Au32 -0.00148 -0.00192 -0.00168
Au33 0.00310 -0.00154 -0.00012
Au34 -0.00151 -0.00149 0.00036
Au35 -0.00053 0.00062 -0.00106
Au36 -0.00065 -0.00169 -0.00064
Hg1 -0.00012 0.00061 0.00080
Hg2 0.00064 0.00000 -0.00031
Hg3 0.00088 -0.00063 -0.00169
Tl1 -0.00227 -0.00352 0.00449
Tl2 -0.00596 -0.00029 0.00514

Zn3 moved by 0.00258 0.01478 -0.00004
Na1 -0.00022 0.00013 -0.00008
Na2 -0.00019 -0.00037 0.00027
Na3 0.00010 0.00072 0.00016
Na4 0.00070 -0.00001 -0.00039
Zn1 -0.00325 0.00074 -0.00239
Zn2 -0.00001 0.00180 0.00338
Zn3 -0.01392 -0.06476 0.00769
Zn4 0.00036 -0.00127 0.00085
Zn5 0.00003 0.00076 0.00092
Zn6 -0.00028 -0.00078 -0.00054
Zn7 -0.00120 0.00052 0.00165
Zn8 -0.00086 -0.00002 -0.00033
Zn9 -0.00312 0.00114 -0.00286
Zn10 -0.00002 -0.00007 -0.00055
Zn11 0.00082 0.00100 0.00006
Zn12 -0.00147 0.00062 -0.00074
Ag1 -0.00132 0.00153 0.00081
Ag2 -0.00026 0.00072 0.00094
Ag3 0.00098 0.00049 0.00127
Au1 -0.00672 -0.00105 0.00190
Au2 -0.00041 -0.00042 0.00056
Au3 -0.00041 -0.00099 0.00035
Au4 0.00447 -0.00180 -0.01314
Au5 0.01075 0.00330 0.00332
Au6 -0.00069 -0.00460 -0.00260
Au7 0.00114 0.00114 0.00084
Au8 -0.00157 0.00018 0.00008
Au9 0.00172 0.00163 -0.00091
Au10 -0.01162 0.00202 0.00530
Au11 0.00022 -0.00059 -0.00078
Au12 0.00043 -0.00144 0.00016
Au13 0.00056 0.00050 -0.00137
Au14 -0.00187 0.00407 0.00848
Au15 -0.00220 0.00150 0.00052
Au16 0.00153 0.00072 -0.00167
Au17 0.00269 0.00104 -0.00223
Au18 -0.00004 0.00010 -0.00111
Au19 0.00179 0.00205 0.00081
Au20 0.00387 0.02984 -0.01177
Au21 0.00096 0.00056 -0.00046
Au22 -0.00013 0.00086 -0.00020
Au23 -0.00009 -0.00049 0.00000
Au24 0.01519 0.00088 0.00760
Au25 -0.00096 0.00005 -0.00127
Au26 0.00100 -0.00072 0.00135
Au27 -0.00080 -0.00104 0.00037
Au28 0.00027 -0.00057 -0.00008
Au29 -0.00035 -0.00032 -0.00047
Au30 -0.00113 -0.00123 0.00258
Au31 0.00136 0.00167 0.00157
Au32 -0.00115 -0.00189 -0.00156
Au33 0.00222 0.02038 -0.00397
Au34 -0.00138 -0.00098 0.00027
Au35 -0.00068 0.00083 -0.00057
Au36 -0.00085 -0.00101 -0.00098
Hg1 0.00012 0.00065 0.00056
Hg2 0.00097 0.00101 0.00024
Hg3 0.00068 -0.00049 -0.00235
Tl1 0.00359 0.00007 0.00108
Tl2 0.00065 0.00169 -0.00054

Zn3 moved by -0.00258 -0.01478 0.00004
Na1 -0.00027 0.00070 0.00042
Na2 -0.00034 -0.00028 0.00010
Na3 -0.00028 0.00011 -0.00039
Na4 0.00011 -0.00056 -0.00039
Zn1 0.00304 -0.00021 0.00244
Zn2 0.00017 -0.00292 -0.00270
Zn3 0.01275 0.06443 -0.00532
Zn4 0.00064 -0.00119 -0.00045
Zn5 -0.00017 0.00038 0.00062
Zn6 -0.00006 -0.00071 -0.00111
Zn7 -0.00137 0.00047 0.00158
Zn8 -0.00043 -0.00037 -0.00096
Zn9 0.00406 0.00000 0.00309
Zn10 0.00020 -0.00004 -0.00058
Zn11 0.00065 0.00101 0.00010
Zn12 0.00035 -0.00227 -0.00179
Ag1 -0.00156 0.00093 0.00166
Ag2 -0.00022 0.00061 0.00074
Ag3 0.00040 -0.00055 0.00181
Au1 0.00663 0.00152 -0.00215
Au2 -0.00046 -0.00110 0.00001
Au3 -0.00054 -0.00023 -0.00099
Au4 0.00026 0.00048 0.01133
Au5 -0.00912 0.00014 -0.00918
Au6 -0.00087 0.00344 0.00409
Au7 0.00101 0.00104 0.00068
Au8 -0.00248 0.00035 0.00023
Au9 0.00108 0.00220 -0.00086
Au10 0.00999 -0.00461 -0.00423
Au11 0.00052 0.00015 -0.00029
Au12 0.00042 -0.00157 0.00028
Au13 0.00086 0.00049 -0.00157
Au14 0.00031 -0.00520 -0.00669
Au15 0.00038 -0.00188 -0.00010
Au16 0.00157 0.00074 -0.00162
Au17 0.00275 0.00088 -0.00218
Au18 -0.00027 0.00084 0.00023
Au19 0.00072 0.00046 0.00099
Au20 -0.00512 -0.02659 0.00839
Au21 0.00086 0.00022 -0.00046
Au22 0.00018 0.00052 0.00009
Au23 0.00068 0.00064 -0.00031
Au24 -0.01476 -0.00183 -0.00605
Au25 -0.00067 -0.00051 -0.00089
Au26 0.00123 -0.00122 0.00139
Au27 0.00005 -0.00082 0.00027
Au28 0.00011 -0.00097 0.00042
Au29 0.00036 -0.00111 -0.00007
Au30 -0.00129 -0.00157 0.00284
Au31 0.00108 0.00132 0.00138
Au32 -0.00140 -0.00195 -0.00160
Au33 -0.00289 -0.02091 0.00327
Au34 -0.00131 -0.00134 0.00038
Au35 -0.00024 0.00049 -0.00121
Au36 -0.00025 -0.00213 -0.00031
Hg1 0.00005 0.00035 0.00071
Hg2 0.00037 -0.00051 -0.00079
Hg3 0.00029 -0.00042 -0.00175
Tl1 -0.00236 -0.00152 0.00388
Tl2 -0.00541 0.00218 0.00354

Zn3 moved by 0.00410 0.00079 0.01441
Na1 0.00010 0.00019 -0.00004
Na2 -0.00048 -0.00022 0.00038
Na3 0.00009 0.00066 0.00015
Na4 0.00045 -0.00008 -0.00048
Zn1 0.00384 -0.00401 0.00244
Zn2 -0.00032 0.00260 0.00198
Zn3 -0.01556 0.00189 -0.06975
Zn4 0.00139 -0.00062 0.00174
Zn5 0.00003 0.00078 0.00090
Zn6 -0.00019 -0.00031 0.00034
Zn7 -0.00146 0.00054 0.00164
Zn8 -0.00078 0.00021 -0.00033
Zn9 0.00477 -0.00362 0.00249
Zn10 0.00017 -0.00009 -0.00044
Zn11 0.00057 0.00110 0.00013
Zn12 -0.00053 -0.00054 -0.00154
Ag1 -0.00161 0.00082 0.00166
Ag2 -0.00030 0.00063 0.00090
Ag3 0.00054 -0.00040 0.00188
Au1 -0.00282 0.00047 -0.00453
Au2 -0.00027 -0.00071 0.00062
Au3 0.00087 -0.00034 0.00247
Au4 -0.00581 -0.01055 0.02713
Au5 0.01458 0.00898 0.00277
Au6 -0.00482 -0.00316 0.02604
Au7 0.00085 0.00101 0.00135
Au8 -0.00190 0.00022 0.00065
Au9 0.00135 0.00158 -0.00034
Au10 -0.00595 0.00104 -0.00186
Au11 -0.00007 -0.00042 -0.00100
Au12 0.00055 -0.00145 -0.00002
Au13 0.00069 0.00059 -0.00128
Au14 -0.00160 0.00714 0.00602
Au15 -0.00122 -0.00013 -0.00024
Au16 0.00140 0.00052 -0.00154
Au17 0.00267 0.00099 -0.00210
Au18 -0.00007 -0.00022 -0.00083
Au19 0.00162 0.00134 0.00110
Au20 -0.00323 -0.00574 -0.00386
Au21 0.00097 0.00047 -0.00036
Au22 0.00047 0.00028 0.00020
Au23 0.00025 0.00040 0.00008
Au24 0.01888 0.00715 0.00575
Au25 -0.00029 -0.00055 -0.00052
Au26 0.00119 -0.00105 0.00159
Au27 -0.00052 -0.00057 0.00057
Au28 0.00003 -0.00084 0.00023
Au29 0.00020 -0.00073 -0.00022
Au30 -0.00129 -0.00162 0.00262
Au31 0.00139 0.00135 0.00162
Au32 -0.00129 -0.00214 -0.00159
Au33 -0.00167 -0.00148 -0.00369
Au34 -0.00124 -0.00103 0.00038
Au35 0.00005 0.00044 -0.00109
Au36 -0.00037 -0.00176 -0.00042
Hg1 -0.00015 0.00076 0.00042
Hg2 0.00072 0.00058 -0.00027
Hg3 0.00006 -0.00037 -0.00224
Tl1 -0.00044 -0.00111 0.00142
Tl2 -0.00450 0.00117 0.00090

Zn3 moved by -0.00410 -0.00079 -0.01441
Na1 -0.00058 0.00063 0.00039
Na2 -0.00004 -0.00043 -0.00001
Na3 -0.00027 0.00017 -0.00038
Na4 0.00037 -0.00048 -0.00029
Zn1 -0.00412 0.00470 -0.00241
Zn2 0.00048 -0.00376 -0.00123
Zn3 0.01505 -0.00144 0.07217
Zn4 -0.00042 -0.00186 -0.00138
Zn5 -0.00017 0.00036 0.00063
Zn6 -0.00015 -0.00116 -0.00199
Zn7 -0.00111 0.00044 0.00159
Zn8 -0.00051 -0.00060 -0.00096
Zn9 -0.00375 0.00461 -0.00224
Zn10 0.00001 -0.00001 -0.00069
Zn11 0.00089 0.00091 0.00003
Zn12 -0.00062 -0.00108 -0.00098
Ag1 -0.00127 0.00166 0.00083
Ag2 -0.00019 0.00069 0.00078
Ag3 0.00083 0.00033 0.00120
Au1 0.00283 0.00007 0.00423
Au2 -0.00061 -0.00083 -0.00008
Au3 -0.00179 -0.00087 -0.00305
Au4 0.00998 0.00846 -0.02744
Au5 -0.01336 -0.00594 -0.00868
Au6 0.00362 0.00229 -0.02666
Au7 0.00129 0.00117 0.00017
Au8 -0.00214 0.00030 -0.00034
Au9 0.00145 0.00226 -0.00143
Au10 0.00399 -0.00359 0.00314
Au11 0.00080 -0.00002 -0.00008
Au12 0.00030 -0.00156 0.00047
Au13 0.00073 0.00040 -0.00166
Au14 0.00004 -0.00814 -0.00434
Au15 -0.00057 -0.00028 0.00066
Au16 0.00170 0.00094 -0.00175
Au17 0.00278 0.00093 -0.00231
Au18 -0.00024 0.00117 -0.00006
Au19 0.00088 0.00116 0.00071
Au20 0.00159 0.00677 0.00136
Au21 0.00084 0.00031 -0.00057
Au22 -0.00043 0.00111 -0.00033
Au23 0.00033 -0.00025 -0.00037
Au24 -0.01806 -0.00772 -0.00429
Au25 -0.00133 0.00008 -0.00163
Au26 0.00104 -0.00089 0.00115
Au27 -0.00023 -0.00128 0.00007
Au28 0.00035 -0.00069 0.00010
Au29 -0.00021 -0.00069 -0.00033
Au30 -0.00113 -0.00118 0.00279
Au31 0.00105 0.00165 0.00133
Au32 -0.00126 -0.00171 -0.00157
Au33 0.00120 0.00272 0.00265
Au34 -0.00145 -0.00130 0.00026
Au35 -0.00098 0.00087 -0.00067
Au36 -0.00072 -0.00139 -0.00086
Hg1 0.00032 0.00025 0.00085
Hg2 0.00063 -0.00008 -0.00030
Hg3 0.00091 -0.00055 -0.00186
Tl1 0.00171 -0.00034 0.00351
Tl2 -0.00029 0.00273 0.00215

Zn4 moved by 0.01500 -0.00009 0.00015
Na1 -0.00007 0.00038 -0.00020
Na2 0.00125 -0.00028 0.00036
Na3 -0.00017 0.00055 -0.00019
Na4 0.00036 -0.00017 -0.00046
Zn1 -0.00125 0.00043 -0.00004
Zn2 0.00225 -0.00466 0.00462
Zn3 -0.00051 0.00005 0.00219
Zn4 -0.08945 -0.00302 0.00616
Zn5 -0.00010 0.00054 0.00093
Zn6 0.00214 -0.00466 0.00303
Zn7 -0.00163 -0.00042 0.00180
Zn8 -0.00048 -0.00009 -0.00093
Zn9 0.00040 0.00047 -0.00003
Zn10 0.00024 0.00006 -0.00059
Zn11 0.00126 0.00064 -0.00020
Zn12 -0.00041 -0.00066 -0.00138
Ag1 -0.00117 0.00137 0.00112
Ag2 -0.00026 0.00084 0.00086
Ag3 0.00089 0.00044 0.00188
Au1 -0.00021 0.00019 -0.00014
Au2 0.03000 -0.01503 -0.01096
Au3 -0.00340 0.00297 -0.01027
Au4 0.00197 -0.00080 0.00034
Au5 -0.00276 0.00241 -0.00619
Au6 0.01612 0.01123 0.01397
Au7 0.00167 0.00079 0.00136
Au8 -0.00151 0.00015 -0.00012
Au9 0.01894 -0.01285 -0.01123
Au10 -0.00075 -0.00162 0.00078
Au11 0.00036 -0.00028 -0.00038
Au12 -0.00052 -0.00150 0.00040
Au13 0.00084 0.00020 -0.00123
Au14 -0.00063 -0.00057 0.00052
Au15 -0.00105 -0.00014 -0.00002
Au16 0.00129 0.00057 -0.00164
Au17 0.00310 0.00056 -0.00184
Au18 -0.00013 0.00042 -0.00061
Au19 0.00145 0.00123 0.00085
Au20 -0.00092 0.00059 -0.00125
Au21 0.00096 0.00056 -0.00027
Au22 -0.00296 0.00312 -0.00070
Au23 0.00052 0.00004 -0.00027
Au24 -0.00002 -0.00042 0.00090
Au25 -0.00295 -0.00066 -0.00127
Au26 0.00112 -0.00094 0.00147
Au27 0.00005 -0.00166 0.00089
Au28 -0.00002 -0.00202 0.00027
Au29 -0.00006 -0.00071 -0.00036
Au30 -0.00116 -0.00143 0.00280
Au31 -0.00168 0.00875 -0.00129
Au32 -0.00069 -0.00183 -0.00162
Au33 -0.00026 0.00066 -0.00083
Au34 -0.00107 -0.00131 0.00023
Au35 0.02564 0.01234 0.01206
Au36 -0.00054 -0.00142 -0.00075
Hg1 0.00274 0.00306 -0.00122
Hg2 0.00061 0.00027 -0.00034
Hg3 0.00353 0.00177 -0.00476
Tl1 0.00079 -0.00081 0.00228
Tl2 -0.00168 0.00233 0.00148

Zn4 moved by -0.01500 0.00009 -0.00015
Na1 -0.00042 0.00044 0.00055
Na2 -0.00178 -0.00036 0.00002
Na3 -0.00001 0.00027 -0.00004
Na4 0.00047 -0.00039 -0.00032
Zn1 0.00110 0.00010 0.00010
Zn2 -0.00207 0.00345 -0.00376
Zn3 -0.00009 0.00024 0.00016
Zn4 0.09030 0.00070 -0.00544
Zn5 -0.00004 0.00059 0.00060
Zn6 -0.00251 0.00329 -0.00480
Zn7 -0.00093 0.00141 0.00142
Zn8 -0.00081 -0.00030 -0.00037
Zn9 0.00048 0.00065 0.00022
Zn10 -0.00006 -0.00016 -0.00054
Zn11 0.00020 0.00136 0.00036
Zn12 -0.00074 -0.00097 -0.00114
Ag1 -0.00171 0.00111 0.00137
Ag2 -0.00023 0.00050 0.00083
Ag3 0.00049 -0.00050 0.00120
Au1 0.00007 0.00041 -0.00009
Au2 -0.02884 0.01259 0.01077
Au3 0.00232 -0.00418 0.00969
Au4 0.00278 -0.00064 -0.00233
Au5 0.00483 0.00103 0.00046
Au6 -0.01672 -0.01167 -0.01182
Au7 0.00046 0.00140 0.00015
Au8 -0.00253 0.00037 0.00042
Au9 -0.01717 0.01762 0.01010
Au10 -0.00116 -0.00097 0.00041
Au11 0.00036 -0.00017 -0.00072
Au12 0.00137 -0.00154 0.00002
Au13 0.00058 0.00079 -0.00172
Au14 -0.00089 -0.00080 0.00092
Au15 -0.00074 -0.00026 0.00044
Au16 0.00180 0.00090 -0.00164
Au17 0.00234 0.00138 -0.00259
Au18 -0.00017 0.00051 -0.00028
Au19 0.00105 0.00127 0.00096
Au20 -0.00073 0.00050 -0.00136
Au21 0.00085 0.00022 -0.00066
Au22 0.00299 -0.00179 0.00058
Au23 0.00005 0.00010 -0.00002
Au24 -0.00001 -0.00051 0.00040
Au25 0.00131 0.00026 -0.00085
Au26 0.00112 -0.00100 0.00127
Au27 -0.00077 -0.00021 -0.00024
Au28 0.00040 0.00048 0.00006
Au29 0.00005 -0.00071 -0.00020
Au30 -0.00126 -0.00138 0.00262
Au31 0.00423 -0.00567 0.00424
Au32 -0.00186 -0.00203 -0.00153
Au33 -0.00022 0.00050 -0.00018
Au34 -0.00163 -0.00102 0.00042
Au35 -0.02834 -0.01189 -0.01480
Au36 -0.00055 -0.00175 -0.00052
Hg1 -0.00256 -0.00202 0.00248
Hg2 0.00074 0.00023 -0.00022
Hg3 -0.00256 -0.00272 0.00070
Tl1 0.00048 -0.00065 0.00267
Tl2 -0.00309 0.00160 0.00155

Zn4 moved by 0.00258 0.01478 -0.00004
Na1 -0.00015 0.00034 0.00020
Na2 -0.00012 -0.00065 -0.00003
Na3 0.00000 0.00062 -0.00043
Na4 0.00048 -0.00012 -0.00088
Zn1 -0.00019 0.00251 0.00278
Zn2 -0.00309 -0.00018 -0.00241
Zn3 -0.00047 0.00011 0.00201
Zn4 -0.01701 -0.06713 0.00736
Zn5 -0.00029 0.00051 0.00077
Zn6 -0.00377 0.00004 -0.00391
Zn7 -0.00218 0.00184 0.00210
Zn8 -0.00049 -0.00017 -0.00077
Zn9 0.00024 0.00059 0.00034
Zn10 0.00026 0.00012 -0.00044
Zn11 0.00060 0.00111 0.00056
Zn12 -0.00042 -0.00079 -0.00128
Ag1 -0.00101 0.00149 0.00121
Ag2 -0.00018 0.00106 0.00134
Ag3 0.00093 0.00054 0.00178
Au1 -0.00013 0.00060 0.00020
Au2 -0.00760 -0.00197 0.00241
Au3 0.00234 -0.00141 -0.01537
Au4 0.00232 -0.00106 -0.00009
Au5 0.00117 -0.00235 -0.00616
Au6 0.01247 0.00226 0.00941
Au7 0.00131 0.00112 0.00075
Au8 -0.00190 0.00030 0.00028
Au9 -0.00996 0.00532 0.00415
Au10 -0.00070 -0.00147 0.00055
Au11 0.00032 -0.00005 -0.00046
Au12 0.00023 -0.00178 0.00000
Au13 0.00058 0.00067 -0.00146
Au14 -0.00094 -0.00039 0.00044
Au15 -0.00089 0.00001 -0.00002
Au16 0.00111 0.00046 -0.00162
Au17 0.00273 0.00099 -0.00224
Au18 -0.00032 0.00081 -0.00066
Au19 0.00130 0.00120 0.00075
Au20 -0.00064 0.00067 -0.00126
Au21 0.00078 0.00041 -0.00039
Au22 0.00204 0.01859 -0.00294
Au23 0.00010 0.00053 -0.00048
Au24 -0.00007 -0.00037 0.00091
Au25 -0.00160 0.00430 0.00535
Au26 0.00094 -0.00104 0.00142
Au27 -0.00049 -0.00100 0.00043
Au28 -0.00129 0.00112 0.00051
Au29 0.00012 -0.00118 -0.00094
Au30 -0.00122 -0.00143 0.00283
Au31 0.00703 0.03274 -0.00910
Au32 -0.00079 -0.00120 -0.00168
Au33 -0.00031 0.00085 -0.00065
Au34 -0.00129 -0.00112 0.00023
Au35 0.01592 0.00219 0.00646
Au36 -0.00087 -0.00207 -0.00097
Hg1 0.00284 0.00131 -0.00068
Hg2 0.00053 0.00038 -0.00015
Hg3 0.00310 -0.00052 -0.00369
Tl1 0.00067 -0.00043 0.00216
Tl2 -0.00206 0.00211 0.00144

Zn4 moved by -0.00258 -0.01478 0.00004
Na1 -0.00033 0.00049 0.00014
Na2 -0.00040 0.00000 0.00040
Na3 -0.00017 0.00020 0.00019
Na4 0.00034 -0.00045 0.00013
Zn1 0.00003 -0.00196 -0.00264
Zn2 0.00331 -0.00091 0.00319
Zn3 -0.00013 0.00018 0.00033
Zn4 0.01860 0.06579 -0.00723
Zn5 0.00014 0.00063 0.00077
Zn6 0.00337 -0.00154 0.00220
Zn7 -0.00042 -0.00084 0.00113
Zn8 -0.00080 -0.00022 -0.00053
Zn9 0.00064 0.00053 -0.00016
Zn10 -0.00008 -0.00022 -0.00069
Zn11 0.00087 0.00090 -0.00040
Zn12 -0.00073 -0.00084 -0.00124
Ag1 -0.00186 0.00099 0.00128
Ag2 -0.00030 0.00027 0.00033
Ag3 0.00044 -0.00060 0.00130
Au1 -0.00002 -0.00001 -0.00044
Au2 0.00667 0.00058 -0.00183
Au3 -0.00325 0.00006 0.01454
Au4 0.00244 -0.00038 -0.00188
Au5 0.00086 0.00585 0.00042
Au6 -0.01350 -0.00334 -0.00770
Au7 0.00084 0.00106 0.00077
Au8 -0.00215 0.00022 0.00004
Au9 0.01247 -0.00150 -0.00581
Au10 -0.00122 -0.00111 0.00062
Au11 0.00041 -0.00039 -0.00064
Au12 0.00061 -0.00124 0.00043
Au13 0.00084 0.00032 -0.00148
Au14 -0.00058 -0.00097 0.00099
Au15 -0.00091 -0.00041 0.00043
Au16 0.00199 0.00100 -0.00167
Au17 0.00272 0.00093 -0.00218
Au18 0.00001 0.00014 -0.00024
Au19 0.00120 0.00129 0.00106
Au20 -0.00102 0.00042 -0.00134
Au21 0.00103 0.00037 -0.00054
Au22 -0.00181 -0.01581 0.00259
Au23 0.00049 -0.00041 0.00021
Au24 0.00004 -0.00056 0.00039
Au25 0.00000 -0.00498 -0.00784
Au26 0.00129 -0.00091 0.00131
Au27 -0.00025 -0.00085 0.00021
Au28 0.00168 -0.00267 -0.00019
Au29 -0.00013 -0.00025 0.00038
Au30 -0.00120 -0.00137 0.00258
Au31 -0.00510 -0.03214 0.01295
Au32 -0.00177 -0.00266 -0.00147
Au33 -0.00017 0.00030 -0.00035
Au34 -0.00140 -0.00121 0.00041
Au35 -0.01732 -0.00083 -0.00848
Au36 -0.00023 -0.00110 -0.00028
Hg1 -0.00265 -0.00032 0.00195
Hg2 0.00082 0.00012 -0.00041
Hg3 -0.00212 -0.00038 -0.00040
Tl1 0.00060 -0.00103 0.00279
Tl2 -0.00272 0.00180 0.00158

Zn4 moved by 0.00410 0.00079 0.01441
Na1 -0.00051 0.00057 0.00040
Na2 0.00012 -0.00059 -0.00010
Na3 -0.00019 -0.00012 0.00002
Na4 0.00035 -0.00066 -0.00019
Zn1 -0.00052 0.00318 0.00170
Zn2 0.00443 -0.00541 0.00337
Zn3 0.00051 0.00061 0.00278
Zn4 -0.01789 0.00010 -0.08202
Zn5 0.00001 0.00055 0.00081
Zn6 0.00392 -0.00511 0.00159
Zn7 -0.00131 0.00083 0.00140
Zn8 -0.00076 -0.00009 -0.00067
Zn9 0.00035 0.00082 0.00119
Zn10 0.00012 0.00007 -0.00042
Zn11 0.00055 0.00131 0.00044
Zn12 -0.00073 -0.00077 -0.00121
Ag1 -0.00129 0.00143 0.00131
Ag2 -0.00021 0.00078 0.00098
Ag3 0.00090 0.00043 0.00186
Au1 0.00000 0.00027 0.00015
Au2 -0.00320 -0.00047 -0.00427
Au3 -0.01039 -0.01153 0.03295
Au4 0.00371 -0.00050 0.00170
Au5 -0.00431 -0.00070 0.02679
Au6 0.01713 0.00976 0.00857
Au7 0.00132 0.00095 0.00111
Au8 -0.00214 0.00021 0.00057
Au9 -0.00419 0.00451 -0.00377
Au10 -0.00088 -0.00152 0.00093
Au11 0.00065 -0.00027 -0.00065
Au12 0.00016 -0.00161 -0.00029
Au13 0.00085 0.00052 -0.00139
Au14 -0.00020 -0.00106 0.00132
Au15 -0.00110 -0.00031 0.00031
Au16 0.00127 0.00093 -0.00147
Au17 0.00264 0.00087 -0.00231
Au18 0.00004 0.00044 -0.00034
Au19 0.00123 0.00098 0.00081
Au20 -0.00069 0.00037 -0.00116
Au21 0.00099 0.00055 -0.00040
Au22 -0.00147 -0.00082 -0.00305
Au23 0.00050 -0.00024 0.00011
Au24 0.00040 -0.00067 0.00048
Au25 -0.00151 0.00629 0.00338
Au26 0.00118 -0.00077 0.00146
Au27 -0.00046 -0.00106 0.00043
Au28 -0.00017 -0.00062 -0.00032
Au29 0.00011 -0.00123 -0.00068
Au30 -0.00114 -0.00128 0.00286
Au31 -0.00157 -0.00551 -0.00105
Au32 -0.00092 -0.00184 -0.00140
Au33 0.00004 0.00030 -0.00034
Au34 -0.00124 -0.00110 0.00030
Au35 0.01939 0.00862 0.00455
Au36 -0.00059 -0.00114 -0.00059
Hg1 -0.00082 0.00010 -0.00007
Hg2 0.00075 0.00025 -0.00020
Hg3 -0.00138 -0.00114 -0.00259
Tl1 0.00047 -0.00065 0.00252
Tl2 -0.00229 0.00217 0.00176

Zn4 moved by -0.00410 -0.00079 -0.01441
Na1 0.00002 0.00026 -0.00005
Na2 -0.00065 -0.00006 0.00047
Na3 0.00001 0.00097 -0.00025
Na4 0.00047 0.00009 -0.00058
Zn1 0.00035 -0.00259 -0.00162
Zn2 -0.00414 0.00415 -0.00256
Zn3 -0.00108 -0.00031 -0.00041
Zn4 0.01859 -0.00306 0.08249
Zn5 -0.00016 0.00059 0.00073
Zn6 -0.00440 0.00377 -0.00331
Zn7 -0.00126 0.00014 0.00182
Zn8 -0.00053 -0.00030 -0.00062
Zn9 0.00053 0.00030 -0.00101
Zn10 0.00006 -0.00018 -0.00071
Zn11 0.00092 0.00070 -0.00027
Zn12 -0.00041 -0.00087 -0.00131
Ag1 -0.00159 0.00104 0.00117
Ag2 -0.00028 0.00055 0.00070
Ag3 0.00047 -0.00050 0.00122
Au1 -0.00014 0.00035 -0.00036
Au2 0.00215 -0.00098 0.00490
Au3 0.01020 0.01111 -0.03557
Au4 0.00102 -0.00095 -0.00373
Au5 0.00591 0.00394 -0.03036
Au6 -0.01770 -0.01034 -0.00683
Au7 0.00082 0.00123 0.00041
Au8 -0.00190 0.00031 -0.00026
Au9 0.00704 -0.00071 0.00188
Au10 -0.00103 -0.00106 0.00025
Au11 0.00008 -0.00017 -0.00045
Au12 0.00069 -0.00141 0.00071
Au13 0.00058 0.00047 -0.00155
Au14 -0.00133 -0.00029 0.00010
Au15 -0.00070 -0.00009 0.00011
Au16 0.00182 0.00053 -0.00182
Au17 0.00281 0.00105 -0.00210
Au18 -0.00034 0.00049 -0.00056
Au19 0.00127 0.00152 0.00100
Au20 -0.00097 0.00072 -0.00144
Au21 0.00082 0.00023 -0.00053
Au22 0.00151 0.00214 0.00297
Au23 0.00007 0.00038 -0.00039
Au24 -0.00042 -0.00025 0.00080
Au25 -0.00008 -0.00707 -0.00575
Au26 0.00105 -0.00117 0.00128
Au27 -0.00028 -0.00079 0.00020
Au28 0.00054 -0.00090 0.00064
Au29 -0.00012 -0.00021 0.00012
Au30 -0.00128 -0.00153 0.00256
Au31 0.00400 0.00858 0.00389
Au32 -0.00163 -0.00201 -0.00175
Au33 -0.00051 0.00084 -0.00065
Au34 -0.00144 -0.00123 0.00035
Au35 -0.02121 -0.00766 -0.00647
Au36 -0.00050 -0.00202 -0.00068
Hg1 0.00098 0.00090 0.00136
Hg2 0.00060 0.00025 -0.00036
Hg3 0.00237 0.00023 -0.00154
Tl1 0.00079 -0.00082 0.00244
Tl2 -0.00248 0.00175 0.00125

Zn5 moved by 0.01500 -0.00009 0.00015
Na1 -0.00024 0.00040 0.00021
Na2 -0.00027 -0.00013 0.00023
Na3 0.00123 0.00055 -0.00026
Na4 0.00046 -0.00024 -0.00051
Zn1 -0.00013 0.00034 -0.00008
Zn2 0.00057 -0.00096 0.00007
Zn3 -0.00021 0.00023 0.00124
Zn4 0.00047 -0.00144 0.00031
Zn5 -0.07805 -0.00474 0.00812
Zn6 -0.00050 -0.00137 -0.00075
Zn7 0.00093 -0.00354 0.00568
Zn8 -0.00174 -0.00013 -0.00068
Zn9 0.00035 0.00063 0.00002
Zn10 -0.00012 -0.00007 0.00017
Zn11 0.00305 -0.00305 0.00419
Zn12 -0.00063 -0.00092 -0.00130
Ag1 0.00002 0.00261 0.00024
Ag2 0.00191 0.00070 0.00091
Ag3 0.00235 0.00115 0.00002
Au1 0.00001 0.00030 -0.00025
Au2 -0.00058 -0.00222 0.00036
Au3 -0.00017 -0.00067 -0.00022
Au4 0.00248 -0.00085 -0.00099
Au5 0.00130 0.00178 -0.00295
Au6 -0.00063 -0.00051 0.00080
Au7 0.00118 0.00111 0.00070
Au8 -0.00185 0.00047 0.00001
Au9 0.00148 0.00194 -0.00100
Au10 -0.00104 -0.00131 0.00058
Au11 0.00071 -0.00068 -0.00081
Au12 -0.00259 0.00717 -0.00317
Au13 -0.00185 0.00442 -0.01205
Au14 -0.00045 -0.00055 0.00129
Au15 -0.00074 -0.00021 -0.00003
Au16 0.00172 0.00098 -0.00176
Au17 -0.00105 0.00435 -0.00283
Au18 0.01345 -0.01205 -0.00909
Au19 0.00144 0.00124 0.00105
Au20 -0.00065 0.00050 -0.00120
Au21 0.01160 0.00814 0.00896
Au22 0.00035 0.00041 0.00009
Au23 0.00080 -0.00003 -0.00041
Au24 0.00015 -0.00039 0.00061
Au25 -0.00023 -0.00076 -0.00065
Au26 0.00095 -0.00092 0.00269
Au27 -0.00315 -0.00187 -0.00023
Au28 0.02636 -0.01153 -0.00952
Au29 0.00027 -0.00075 -0.00015
Au30 -0.00114 -0.00134 0.00251
Au31 0.00047 0.00146 0.00182
Au32 0.02715 0.00994 0.01138
Au33 -0.00027 0.00046 -0.00037
Au34 -0.00570 -0.00040 -0.00371
Au35 0.00020 0.00110 -0.00102
Au36 0.00004 -0.00191 -0.00005
Hg1 0.00059 0.00099 0.00073
Hg2 0.00118 0.00000 -0.00083
Hg3 0.00081 0.00016 -0.00175
Tl1 0.00049 -0.00039 0.00230
Tl2 -0.00252 0.00245 0.00132

Zn5 moved by -0.01500 0.00009 -0.00015
Na1 -0.00025 0.00043 0.00014
Na2 -0.00026 -0.00051 0.00014
Na3 -0.00141 0.00028 0.00002
Na4 0.00036 -0.00033 -0.00025
Zn1 -0.00002 0.00021 0.00017
Zn2 -0.00041 -0.00014 0.00069
Zn3 -0.00037 0.00006 0.00109
Zn4 0.00052 -0.00102 0.00009
Zn5 0.07783 0.00547 -0.00724
Zn6 0.00015 -0.00012 -0.00091
Zn7 -0.00347 0.00440 -0.00233
Zn8 0.00046 -0.00024 -0.00061
Zn9 0.00053 0.00050 0.00017
Zn10 0.00031 -0.00003 -0.00131
Zn11 -0.00162 0.00518 -0.00416
Zn12 -0.00051 -0.00071 -0.00122
Ag1 -0.00291 -0.00016 0.00225
Ag2 -0.00240 0.00062 0.00077
Ag3 -0.00096 -0.00119 0.00304
Au1 -0.00016 0.00030 0.00002
Au2 -0.00028 0.00070 0.00021
Au3 -0.00077 -0.00054 -0.00041
Au4 0.00227 -0.00059 -0.00100
Au5 0.00070 0.00167 -0.00267
Au6 -0.00090 -0.00061 0.00057
Au7 0.00098 0.00108 0.00082
Au8 -0.00220 0.00005 0.00030
Au9 0.00133 0.00190 -0.00078
Au10 -0.00088 -0.00126 0.00060
Au11 0.00002 0.00023 -0.00029
Au12 0.00333 -0.01024 0.00361
Au13 0.00341 -0.00343 0.00910
Au14 -0.00107 -0.00082 0.00014
Au15 -0.00106 -0.00019 0.00045
Au16 0.00137 0.00048 -0.00154
Au17 0.00654 -0.00235 -0.00156
Au18 -0.01292 0.01226 0.00768
Au19 0.00106 0.00126 0.00078
Au20 -0.00100 0.00058 -0.00141
Au21 -0.01050 -0.00786 -0.01046
Au22 -0.00028 0.00095 -0.00019
Au23 -0.00023 0.00017 0.00013
Au24 -0.00017 -0.00054 0.00072
Au25 -0.00141 0.00033 -0.00152
Au26 0.00127 -0.00103 0.00005
Au27 0.00241 -0.00004 0.00081
Au28 -0.02791 0.01078 0.01059
Au29 -0.00029 -0.00066 -0.00041
Au30 -0.00128 -0.00146 0.00291
Au31 0.00198 0.00157 0.00117
Au32 -0.02784 -0.01293 -0.01365
Au33 -0.00022 0.00070 -0.00064
Au34 0.00295 -0.00191 0.00450
Au35 -0.00112 0.00022 -0.00078
Au36 -0.00111 -0.00125 -0.00121
Hg1 -0.00043 0.00000 0.00056
Hg2 0.00018 0.00050 0.00025
Hg3 0.00016 -0.00106 -0.00234
Tl1 0.00078 -0.00108 0.00266
Tl2 -0.00226 0.00147 0.00170

Zn5 moved by 0.00258 0.01478 -0.00004
Na1 -0.00026 0.00044 0.00020
Na2 0.00006 0.00103 0.00024
Na3 0.00010 0.00072 0.00008
Na4 0.00045 -0.00028 -0.00045
Zn1 0.00002 0.00026 -0.00010
Zn2 -0.00013 -0.00031 0.00083
Zn3 -0.00028 0.00035 0.00138
Zn4 0.00047 -0.00133 0.00020
Zn5 -0.01946 -0.07581 0.01264
Zn6 -0.00088 0.00059 -0.00046
Zn7 -0.00496 0.00135 -0.00154
Zn8 -0.00073 0.00175 0.00195
Zn9 0.00046 0.00053 0.00023
Zn10 -0.00008 -0.00009 0.00002
Zn11 -0.00269 0.00162 -0.00289
Zn12 -0.00066 -0.00082 -0.00100
Ag1 -0.00007 0.00147 0.00056
Ag2 -0.00003 0.00072 0.00085
Ag3 0.00204 0.00000 0.00048
Au1 0.00009 0.00056 -0.00033
Au2 -0.00196 0.00108 0.00057
Au3 -0.00045 -0.00035 -0.00039
Au4 0.00233 -0.00058 -0.00101
Au5 0.00119 0.00184 -0.00288
Au6 -0.00060 -0.00058 0.00064
Au7 0.00083 0.00039 0.00041
Au8 -0.00222 0.00088 -0.00007
Au9 0.00140 0.00227 -0.00083
Au10 -0.00083 -0.00174 -0.00006
Au11 0.00057 -0.00030 -0.00063
Au12 0.00817 0.03543 -0.01258
Au13 0.00374 -0.00029 -0.01667
Au14 -0.00099 -0.00080 0.00081
Au15 -0.00089 0.00035 0.00046
Au16 0.00146 0.00091 -0.00175
Au17 0.00474 0.02458 -0.00454
Au18 -0.00821 0.00220 0.00315
Au19 0.00119 0.00143 0.00144
Au20 -0.00089 0.00069 -0.00112
Au21 0.00972 0.00149 0.00581
Au22 -0.00016 0.00064 -0.00014
Au23 0.00022 0.00012 -0.00013
Au24 0.00009 -0.00047 0.00041
Au25 -0.00088 -0.00021 -0.00110
Au26 0.00108 -0.00142 0.00219
Au27 -0.00137 0.00526 0.00924
Au28 -0.00501 -0.00314 0.00156
Au29 0.00017 -0.00054 -0.00030
Au30 -0.00126 -0.00115 0.00256
Au31 0.00111 0.00127 0.00124
Au32 0.01561 -0.00091 0.00520
Au33 -0.00036 0.00060 -0.00029
Au34 -0.00132 -0.00561 -0.00351
Au35 0.00002 0.00168 -0.00093
Au36 -0.00036 -0.00162 -0.00061
Hg1 0.00053 0.00114 0.00073
Hg2 0.00078 0.00032 -0.00027
Hg3 0.00089 0.00007 -0.00163
Tl1 0.00056 -0.00049 0.00124
Tl2 -0.00209 0.00280 0.00085

Zn5 moved by -0.00258 -0.01478 0.00004
Na1 -0.00023 0.00038 0.00014
Na2 -0.00059 -0.00169 0.00015
Na3 -0.00028 0.00011 -0.00031
Na4 0.00038 -0.00029 -0.00032
Zn1 -0.00017 0.00029 0.00018
Zn2 0.00028 -0.00079 -0.00008
Zn3 -0.00031 -0.00006 0.00095
Zn4 0.00053 -0.00114 0.00019
Zn5 0.01866 0.07614 -0.01112
Zn6 0.00056 -0.00209 -0.00121
Zn7 0.00246 -0.00036 0.00482
Zn8 -0.00055 -0.00214 -0.00330
Zn9 0.00042 0.00060 -0.00004
Zn10 0.00026 0.00000 -0.00115
Zn11 0.00409 0.00037 0.00301
Zn12 -0.00048 -0.00081 -0.00152
Ag1 -0.00282 0.00100 0.00193
Ag2 -0.00045 0.00061 0.00084
Ag3 -0.00067 -0.00007 0.00260
Au1 -0.00023 0.00003 0.00009
Au2 0.00107 -0.00258 0.00000
Au3 -0.00049 -0.00087 -0.00025
Au4 0.00242 -0.00085 -0.00098
Au5 0.00082 0.00161 -0.00273
Au6 -0.00094 -0.00053 0.00073
Au7 0.00133 0.00179 0.00109
Au8 -0.00184 -0.00034 0.00036
Au9 0.00141 0.00155 -0.00093
Au10 -0.00109 -0.00084 0.00126
Au11 0.00016 -0.00016 -0.00046
Au12 -0.00672 -0.03584 0.01210
Au13 -0.00236 0.00141 0.01396
Au14 -0.00053 -0.00057 0.00062
Au15 -0.00090 -0.00076 -0.00004
Au16 0.00164 0.00055 -0.00155
Au17 0.00047 -0.02465 0.00044
Au18 0.00811 -0.00123 -0.00412
Au19 0.00131 0.00106 0.00038
Au20 -0.00077 0.00039 -0.00149
Au21 -0.00827 -0.00072 -0.00696
Au22 0.00021 0.00074 0.00003
Au23 0.00035 0.00002 -0.00016
Au24 -0.00012 -0.00046 0.00091
Au25 -0.00075 -0.00024 -0.00106
Au26 0.00114 -0.00054 0.00054
Au27 0.00058 -0.00683 -0.00819
Au28 0.00548 0.00149 -0.00127
Au29 -0.00018 -0.00088 -0.00025
Au30 -0.00116 -0.00165 0.00285
Au31 0.00135 0.00173 0.00173
Au32 -0.01769 -0.00298 -0.00816
Au33 -0.00013 0.00055 -0.00072
Au34 -0.00139 0.00323 0.00433
Au35 -0.00093 -0.00034 -0.00086
Au36 -0.00073 -0.00153 -0.00066
Hg1 -0.00039 -0.00015 0.00054
Hg2 0.00057 0.00018 -0.00030
Hg3 0.00009 -0.00098 -0.00246
Tl1 0.00070 -0.00097 0.00368
Tl2 -0.00269 0.00110 0.00218

Zn5 moved by 0.00410 0.00079 0.01441
Na1 -0.00023 0.00043 0.00020
Na2 -0.00022 -0.00010 0.00008
Na3 0.00032 0.00069 0.00021
Na4 0.00017 -0.00044 0.00024
Zn1 -0.00018 0.00043 0.00001
Zn2 -0.00002 -0.00020 0.00071
Zn3 -0.00021 0.00032 0.00131
Zn4 0.00065 -0.00132 0.00022
Zn5 -0.01338 0.00499 -0.08200
Zn6 -0.00015 -0.00052 -0.00098
Zn7 0.00314 -0.00417 0.00434
Zn8 -0.00106 0.00261 0.00082
Zn9 0.00029 0.00052 0.00012
Zn10 0.00079 0.00042 0.00073
Zn11 0.00497 -0.00370 0.00273
Zn12 -0.00068 -0.00061 -0.00009
Ag1 -0.00202 0.00103 0.00091
Ag2 0.00032 0.00067 0.00096
Ag3 -0.00008 -0.00026 0.00123
Au1 -0.00020 0.00015 0.00016
Au2 -0.00073 -0.00065 -0.00024
Au3 -0.00044 -0.00064 0.00002
Au4 0.00243 -0.00057 -0.00095
Au5 0.00108 0.00187 -0.00268
Au6 -0.00071 -0.00041 0.00070
Au7 0.00120 0.00144 0.00095
Au8 -0.00184 0.00018 0.00046
Au9 0.00159 0.00193 -0.00069
Au10 -0.00098 -0.00172 0.00007
Au11 0.00040 -0.00065 -0.00058
Au12 -0.00263 -0.00887 -0.00269
Au13 -0.00962 -0.01105 0.03098
Au14 -0.00080 -0.00030 0.00097
Au15 -0.00085 -0.00071 0.00024
Au16 0.00199 0.00054 -0.00114
Au17 0.00104 -0.00107 -0.00602
Au18 -0.00468 0.00268 -0.00328
Au19 0.00156 0.00130 0.00052
Au20 -0.00075 0.00061 -0.00133
Au21 0.01228 0.00688 0.00421
Au22 0.00000 0.00053 0.00019
Au23 -0.00013 0.00025 0.00044
Au24 -0.00012 -0.00071 0.00064
Au25 -0.00077 -0.00034 -0.00087
Au26 0.00253 -0.00065 0.00407
Au27 -0.00153 0.00816 0.00696
Au28 -0.00309 -0.00069 -0.00420
Au29 0.00021 -0.00086 -0.00010
Au30 -0.00098 -0.00156 0.00309
Au31 0.00078 0.00142 0.00123
Au32 0.01839 0.00526 0.00264
Au33 -0.00025 0.00061 -0.00044
Au34 -0.00583 -0.00277 0.03168
Au35 -0.00007 0.00077 -0.00095
Au36 -0.00024 -0.00193 -0.00024
Hg1 0.00026 0.00075 0.00074
Hg2 0.00050 0.00037 0.00022
Hg3 0.00080 -0.00012 -0.00168
Tl1 0.00035 -0.00131 0.00320
Tl2 -0.00256 0.00113 0.00195

Zn5 moved by -0.00410 -0.00079 -0.01441
Na1 -0.00025 0.00040 0.00015
Na2 -0.00030 -0.00055 0.00030
Na3 -0.00052 0.00013 -0.00044
Na4 0.00065 -0.00011 -0.00102
Zn1 0.00003 0.00012 0.00007
Zn2 0.00017 -0.00091 0.00004
Zn3 -0.00038 -0.00002 0.00103
Zn4 0.00035 -0.00114 0.00017
Zn5 0.01327 -0.00367 0.08385
Zn6 -0.00020 -0.00095 -0.00068
Zn7 -0.00557 0.00499 -0.00105
Zn8 -0.00021 -0.00306 -0.00211
Zn9 0.00059 0.00060 0.00007
Zn10 -0.00064 -0.00054 -0.00189
Zn11 -0.00366 0.00587 -0.00264
Zn12 -0.00046 -0.00102 -0.00242
Ag1 -0.00086 0.00144 0.00156
Ag2 -0.00081 0.00066 0.00072
Ag3 0.00145 0.00020 0.00186
Au1 0.00006 0.00045 -0.00039
Au2 -0.00014 -0.00089 0.00080
Au3 -0.00050 -0.00057 -0.00065
Au4 0.00232 -0.00087 -0.00104
Au5 0.00092 0.00159 -0.00294
Au6 -0.00082 -0.00070 0.00067
Au7 0.00096 0.00074 0.00056
Au8 -0.00221 0.00034 -0.00015
Au9 0.00122 0.00191 -0.00108
Au10 -0.00095 -0.00085 0.00111
Au11 0.00032 0.00020 -0.00052
Au12 0.00349 0.00577 0.00326
Au13 0.01032 0.01130 -0.03211
Au14 -0.00072 -0.00106 0.00047
Au15 -0.00094 0.00029 0.00015
Au16 0.00112 0.00091 -0.00215
Au17 0.00442 0.00310 0.00159
Au18 0.00436 -0.00171 0.00248
Au19 0.00093 0.00119 0.00132
Au20 -0.00091 0.00047 -0.00128
Au21 -0.01114 -0.00646 -0.00535
Au22 0.00006 0.00085 -0.00029
Au23 0.00069 -0.00011 -0.00073
Au24 0.00009 -0.00021 0.00068
Au25 -0.00086 -0.00011 -0.00128
Au26 -0.00028 -0.00128 -0.00127
Au27 0.00073 -0.00958 -0.00603
Au28 0.00363 -0.00091 0.00446
Au29 -0.00023 -0.00055 -0.00046
Au30 -0.00145 -0.00124 0.00231
Au31 0.00167 0.00160 0.00174
Au32 -0.02011 -0.00879 -0.00573
Au33 -0.00023 0.00055 -0.00057
Au34 0.00360 0.00066 -0.03341
Au35 -0.00085 0.00055 -0.00085
Au36 -0.00084 -0.00122 -0.00104
Hg1 -0.00010 0.00025 0.00054
Hg2 0.00086 0.00012 -0.00079
Hg3 0.00019 -0.00079 -0.00242
Tl1 0.00092 -0.00013 0.00175
Tl2 -0.00223 0.00276 0.00108

Zn6 moved by 0.01500 -0.00009 0.00015
Na1 -0.00017 0.00042 0.00007
Na2 0.00029 0.00007 -0.00049
Na3 0.00036 0.00095 -0.00048
Na4 0.00040 -0.00028 -0.00034
Zn1 -0.00034 0.00024 0.00072
Zn2 0.00000 -0.00056 0.00025
Zn3 -0.00040 0.00006 0.00120
Zn4 0.00283 -0.00534 0.00420
Zn5 -0.00039 -0.00010 0.00092
Zn6 -0.08984 0.00173 0.00665
Zn7 -0.00260 0.00058 0.00155
Zn8 0.00160 -0.00406 0.00356
Zn9 0.00089 0.00013 -0.00007
Zn10 0.00004 0.00004 -0.00065
Zn11 0.00078 0.00099 0.00022
Zn12 -0.00043 -0.00071 -0.00130
Ag1 -0.00160 0.00127 0.00130
Ag2 0.00026 0.00094 0.00085
Ag3 0.00065 0.00020 0.00146
Au1 -0.00013 0.00032 0.00093
Au2 0.00008 -0.00124 0.00056
Au3 0.03151 -0.01473 -0.01194
Au4 -0.00013 -0.00146 -0.00134
Au5 0.00115 0.00177 -0.00296
Au6 -0.00044 -0.00065 0.00082
Au7 0.02770 0.01305 0.01325
Au8 -0.00280 0.00020 0.00049
Au9 -0.00263 0.00280 -0.00489
Au10 -0.00097 -0.00137 0.00075
Au11 0.00063 -0.00047 0.00002
Au12 0.00105 -0.00115 0.00014
Au13 0.00085 0.00033 -0.00112
Au14 -0.00342 0.00271 -0.00926
Au15 -0.00081 0.00001 0.00024
Au16 0.00164 0.00068 -0.00185
Au17 0.02248 -0.01443 -0.01274
Au18 -0.00352 0.00421 -0.00130
Au19 0.00133 0.00129 0.00100
Au20 -0.00066 0.00059 -0.00130
Au21 0.00117 -0.00002 -0.00030
Au22 0.01476 0.01034 0.01081
Au23 0.00056 0.00004 -0.00014
Au24 0.00054 -0.00056 0.00020
Au25 -0.00096 -0.00128 -0.00114
Au26 0.00123 -0.00093 0.00128
Au27 -0.00032 -0.00109 0.00048
Au28 0.00046 -0.00078 0.00022
Au29 -0.00001 -0.00080 -0.00012
Au30 -0.00096 -0.00144 0.00274
Au31 0.00140 0.00161 0.00140
Au32 -0.00122 -0.00178 -0.00162
Au33 -0.00035 0.00067 -0.00061
Au34 -0.00122 -0.00119 0.00020
Au35 -0.00315 0.00772 -0.00373
Au36 -0.00037 -0.00185 -0.00079
Hg1 0.00302 0.00030 0.00099
Hg2 0.00076 0.00061 -0.00027
Hg3 0.00041 -0.00031 -0.00233
Tl1 0.00111 -0.00027 0.00274
Tl2 -0.00208 0.00203 0.00085

Zn6 moved by -0.01500 0.00009 -0.00015
Na1 -0.00031 0.00041 0.00027
Na2 -0.00083 -0.00074 0.00089
Na3 -0.00053 -0.00010 0.00024
Na4 0.00042 -0.00029 -0.00043
Zn1 0.00018 0.00030 -0.00062
Zn2 0.00016 -0.00055 0.00049
Zn3 -0.00019 0.00023 0.00114
Zn4 -0.00181 0.00277 -0.00369
Zn5 0.00026 0.00125 0.00061
Zn6 0.08954 -0.00294 -0.00781
Zn7 0.00004 0.00038 0.00166
Zn8 -0.00291 0.00378 -0.00498
Zn9 -0.00002 0.00099 0.00026
Zn10 0.00014 -0.00015 -0.00048
Zn11 0.00068 0.00102 -0.00005
Zn12 -0.00071 -0.00093 -0.00122
Ag1 -0.00127 0.00122 0.00120
Ag2 -0.00075 0.00040 0.00083
Ag3 0.00073 -0.00025 0.00162
Au1 -0.00001 0.00028 -0.00117
Au2 -0.00094 -0.00029 0.00001
Au3 -0.03035 0.01255 0.01049
Au4 0.00487 0.00007 -0.00060
Au5 0.00086 0.00168 -0.00266
Au6 -0.00108 -0.00047 0.00056
Au7 -0.02734 -0.01177 -0.01263
Au8 -0.00126 0.00029 -0.00020
Au9 0.00548 0.00103 0.00297
Au10 -0.00094 -0.00122 0.00043
Au11 0.00008 0.00003 -0.00112
Au12 -0.00019 -0.00187 0.00030
Au13 0.00058 0.00068 -0.00180
Au14 0.00179 -0.00406 0.01074
Au15 -0.00098 -0.00041 0.00018
Au16 0.00146 0.00079 -0.00145
Au17 -0.01818 0.01733 0.00899
Au18 0.00318 -0.00336 0.00040
Au19 0.00117 0.00121 0.00080
Au20 -0.00100 0.00050 -0.00133
Au21 0.00063 0.00081 -0.00064
Au22 -0.01388 -0.00837 -0.01028
Au23 0.00001 0.00010 -0.00015
Au24 -0.00057 -0.00036 0.00112
Au25 -0.00067 0.00082 -0.00102
Au26 0.00099 -0.00101 0.00146
Au27 -0.00042 -0.00077 0.00017
Au28 -0.00008 -0.00076 0.00011
Au29 0.00000 -0.00061 -0.00043
Au30 -0.00147 -0.00137 0.00268
Au31 0.00104 0.00138 0.00155
Au32 -0.00133 -0.00207 -0.00152
Au33 -0.00013 0.00049 -0.00041
Au34 -0.00147 -0.00114 0.00045
Au35 0.00232 -0.00632 0.00193
Au36 -0.00072 -0.00129 -0.00048
Hg1 -0.00286 0.00072 0.00031
Hg2 0.00059 -0.00012 -0.00029
Hg3 0.00058 -0.00060 -0.00178
Tl1 0.00017 -0.00120 0.00219
Tl2 -0.00271 0.00188 0.00218

Zn6 moved by 0.00258 0.01478 -0.00004
Na1 -0.00021 0.00044 0.00007
Na2 0.00034 -0.00043 -0.00025
Na3 0.00046 0.00044 -0.00038
Na4 0.00041 -0.00026 -0.00031
Zn1 -0.00032 0.00020 0.00069
Zn2 0.00016 -0.00059 0.00050
Zn3 -0.00041 0.00012 0.00163
Zn4 -0.00296 -0.00045 -0.00264
Zn5 -0.00075 0.00191 0.00111
Zn6 -0.01354 -0.06809 0.00683
Zn7 -0.00145 0.00289 0.00490
Zn8 -0.00410 0.00036 -0.00373
Zn9 0.00012 0.00076 0.00045
Zn10 0.00016 -0.00013 -0.00053
Zn11 0.00065 0.00098 0.00014
Zn12 -0.00052 -0.00053 -0.00105
Ag1 -0.00118 0.00121 0.00116
Ag2 0.00024 0.00123 0.00085
Ag3 0.00065 0.00049 0.00184
Au1 -0.00004 -0.00003 0.00048
Au2 -0.00062 -0.00061 0.00023
Au3 -0.00752 -0.00247 0.00173
Au4 0.00115 0.00358 0.00569
Au5 0.00099 0.00191 -0.00280
Au6 -0.00067 -0.00055 0.00076
Au7 0.01795 0.00249 0.00757
Au8 -0.00210 0.00013 -0.00016
Au9 0.00153 -0.00250 -0.00595
Au10 -0.00107 -0.00117 0.00070
Au11 0.00041 -0.00019 -0.00044
Au12 0.00094 -0.00059 0.00013
Au13 0.00045 0.00047 -0.00123
Au14 0.00174 -0.00240 -0.01276
Au15 -0.00096 -0.00008 0.00018
Au16 0.00154 0.00118 -0.00151
Au17 -0.00895 0.00408 0.00258
Au18 0.00327 0.02402 -0.00474
Au19 0.00120 0.00147 0.00095
Au20 -0.00082 0.00076 -0.00102
Au21 0.00067 0.00051 -0.00060
Au22 0.01127 0.00256 0.00701
Au23 0.00036 0.00012 -0.00026
Au24 -0.00002 -0.00047 0.00065
Au25 -0.00198 0.00143 -0.00091
Au26 0.00127 -0.00053 0.00105
Au27 -0.00060 -0.00082 0.00033
Au28 0.00017 -0.00062 0.00007
Au29 0.00000 -0.00079 -0.00021
Au30 -0.00122 -0.00122 0.00272
Au31 0.00100 0.00188 0.00132
Au32 -0.00163 -0.00242 -0.00166
Au33 0.00000 0.00040 -0.00119
Au34 -0.00149 -0.00074 0.00021
Au35 0.00535 0.02883 -0.01057
Au36 -0.00029 -0.00141 -0.00073
Hg1 0.00055 0.00025 0.00058
Hg2 0.00083 0.00124 -0.00088
Hg3 0.00048 0.00000 -0.00306
Tl1 0.00136 -0.00009 0.00287
Tl2 -0.00225 0.00185 0.00158

Zn6 moved by -0.00258 -0.01478 0.00004
Na1 -0.00028 0.00040 0.00027
Na2 -0.00089 -0.00022 0.00063
Na3 -0.00063 0.00038 0.00015
Na4 0.00042 -0.00031 -0.00046
Zn1 0.00016 0.00034 -0.00060
Zn2 -0.00001 -0.00052 0.00024
Zn3 -0.00018 0.00018 0.00070
Zn4 0.00402 -0.00200 0.00309
Zn5 0.00058 -0.00076 0.00043
Zn6 0.01378 0.06710 -0.00857
Zn7 -0.00113 -0.00190 -0.00161
Zn8 0.00275 -0.00077 0.00240
Zn9 0.00076 0.00036 -0.00026
Zn10 0.00001 0.00002 -0.00060
Zn11 0.00081 0.00104 0.00003
Zn12 -0.00063 -0.00111 -0.00147
Ag1 -0.00169 0.00126 0.00133
Ag2 -0.00072 0.00010 0.00084
Ag3 0.00073 -0.00053 0.00123
Au1 -0.00010 0.00063 -0.00071
Au2 -0.00026 -0.00091 0.00033
Au3 0.00651 0.00139 -0.00235
Au4 0.00365 -0.00521 -0.00796
Au5 0.00101 0.00154 -0.00282
Au6 -0.00086 -0.00056 0.00061
Au7 -0.01632 -0.00028 -0.00626
Au8 -0.00196 0.00037 0.00046
Au9 0.00129 0.00642 0.00405
Au10 -0.00085 -0.00141 0.00048
Au11 0.00031 -0.00026 -0.00065
Au12 -0.00009 -0.00242 0.00030
Au13 0.00097 0.00053 -0.00170
Au14 -0.00323 0.00090 0.01404
Au15 -0.00084 -0.00032 0.00024
Au16 0.00156 0.00029 -0.00179
Au17 0.01412 -0.00219 -0.00689
Au18 -0.00331 -0.02127 0.00349
Au19 0.00130 0.00102 0.00086
Au20 -0.00083 0.00032 -0.00161
Au21 0.00114 0.00027 -0.00033
Au22 -0.01079 -0.00115 -0.00685
Au23 0.00021 0.00001 -0.00002
Au24 -0.00001 -0.00046 0.00068
Au25 0.00037 -0.00190 -0.00125
Au26 0.00096 -0.00142 0.00168
Au27 -0.00014 -0.00103 0.00032
Au28 0.00021 -0.00092 0.00025
Au29 -0.00001 -0.00062 -0.00034
Au30 -0.00121 -0.00158 0.00269
Au31 0.00146 0.00110 0.00166
Au32 -0.00092 -0.00143 -0.00146
Au33 -0.00048 0.00074 0.00017
Au34 -0.00121 -0.00158 0.00043
Au35 -0.00675 -0.02974 0.00954
Au36 -0.00080 -0.00173 -0.00054
Hg1 -0.00039 0.00076 0.00070
Hg2 0.00052 -0.00074 0.00030
Hg3 0.00050 -0.00092 -0.00102
Tl1 -0.00009 -0.00137 0.00206
Tl2 -0.00253 0.00205 0.00144

Zn6 moved by 0.00410 0.00079 0.01441
Na1 -0.00050 0.00024 0.00089
Na2 -0.00055 -0.00043 -0.00002
Na3 -0.00038 0.00029 -0.00042
Na4 0.00038 -0.00023 -0.00040
Zn1 0.00061 0.00073 0.00135
Zn2 -0.00004 -0.00062 0.00046
Zn3 -0.00036 0.00040 0.00235
Zn4 0.00470 -0.00595 0.00269
Zn5 -0.00011 0.00081 0.00064
Zn6 -0.01682 0.00194 -0.07992
Zn7 -0.00177 0.00374 0.00340
Zn8 0.00356 -0.00449 0.00213
Zn9 0.00023 0.00092 0.00052
Zn10 0.00003 0.00012 -0.00054
Zn11 0.00087 0.00098 0.00013
Zn12 -0.00051 -0.00071 -0.00118
Ag1 -0.00158 0.00120 0.00109
Ag2 -0.00004 0.00081 0.00098
Ag3 0.00068 0.00013 0.00177
Au1 0.00116 0.00064 0.00213
Au2 -0.00036 -0.00076 0.00044
Au3 -0.00402 -0.00032 -0.00513
Au4 0.00146 0.00588 0.00306
Au5 0.00125 0.00159 -0.00240
Au6 -0.00051 -0.00091 0.00105
Au7 0.02029 0.00879 0.00550
Au8 -0.00265 0.00013 -0.00010
Au9 -0.00351 -0.00132 0.03069
Au10 -0.00095 -0.00132 0.00061
Au11 0.00061 -0.00053 0.00005
Au12 0.00083 -0.00144 0.00023
Au13 0.00064 0.00080 -0.00118
Au14 -0.00971 -0.01019 0.03076
Au15 -0.00047 -0.00044 0.00071
Au16 0.00174 0.00034 -0.00142
Au17 -0.00221 0.00296 -0.00553
Au18 -0.00181 -0.00178 -0.00405
Au19 0.00131 0.00130 0.00080
Au20 -0.00060 0.00054 -0.00165
Au21 0.00098 0.00028 -0.00034
Au22 0.01435 0.00862 0.00543
Au23 0.00023 -0.00001 0.00005
Au24 -0.00042 -0.00032 0.00114
Au25 -0.00113 -0.00005 -0.00160
Au26 0.00094 -0.00121 0.00167
Au27 -0.00027 -0.00086 0.00040
Au28 0.00026 -0.00080 0.00047
Au29 0.00001 -0.00055 -0.00021
Au30 -0.00125 -0.00129 0.00292
Au31 0.00136 0.00140 0.00170
Au32 -0.00116 -0.00165 -0.00139
Au33 -0.00032 0.00009 -0.00084
Au34 -0.00117 -0.00116 0.00048
Au35 -0.00324 -0.00500 -0.00401
Au36 -0.00041 -0.00185 -0.00058
Hg1 0.00081 0.00022 0.00063
Hg2 0.00058 -0.00048 0.00016
Hg3 0.00035 -0.00107 -0.00139
Tl1 0.00125 -0.00035 0.00294
Tl2 -0.00262 0.00219 0.00188

Zn6 moved by -0.00410 -0.00079 -0.01441
Na1 0.00001 0.00059 -0.00053
Na2 0.00002 -0.00022 0.00039
Na3 0.00020 0.00053 0.00020
Na4 0.00044 -0.00034 -0.00037
Zn1 -0.00074 -0.00017 -0.00123
Zn2 0.00019 -0.00050 0.00028
Zn3 -0.00023 -0.00012 -0.00002
Zn4 -0.00357 0.00334 -0.00224
Zn5 -0.00002 0.00031 0.00090
Zn6 0.01641 -0.00363 0.07806
Zn7 -0.00082 -0.00270 -0.00017
Zn8 -0.00498 0.00423 -0.00349
Zn9 0.00065 0.00020 -0.00033
Zn10 0.00014 -0.00023 -0.00059
Zn11 0.00059 0.00103 0.00003
Zn12 -0.00063 -0.00092 -0.00134
Ag1 -0.00129 0.00127 0.00139
Ag2 -0.00045 0.00052 0.00071
Ag3 0.00070 -0.00018 0.00131
Au1 -0.00132 -0.00005 -0.00242
Au2 -0.00052 -0.00076 0.00012
Au3 0.00291 -0.00082 0.00457
Au4 0.00334 -0.00760 -0.00522
Au5 0.00077 0.00185 -0.00319
Au6 -0.00102 -0.00021 0.00033
Au7 -0.01902 -0.00697 -0.00408
Au8 -0.00141 0.00038 0.00041
Au9 0.00589 0.00487 -0.03025
Au10 -0.00097 -0.00127 0.00057
Au11 0.00011 0.00008 -0.00114
Au12 0.00003 -0.00156 0.00021
Au13 0.00079 0.00019 -0.00176
Au14 0.00888 0.00950 -0.03121
Au15 -0.00133 0.00006 -0.00030
Au16 0.00136 0.00114 -0.00185
Au17 0.00772 -0.00110 0.00100
Au18 0.00149 0.00262 0.00319
Au19 0.00119 0.00121 0.00101
Au20 -0.00104 0.00055 -0.00099
Au21 0.00083 0.00050 -0.00059
Au22 -0.01352 -0.00682 -0.00528
Au23 0.00035 0.00015 -0.00034
Au24 0.00040 -0.00061 0.00018
Au25 -0.00050 -0.00040 -0.00055
Au26 0.00129 -0.00073 0.00106
Au27 -0.00047 -0.00099 0.00024
Au28 0.00012 -0.00073 -0.00015
Au29 -0.00002 -0.00086 -0.00034
Au30 -0.00118 -0.00151 0.00250
Au31 0.00108 0.00160 0.00126
Au32 -0.00139 -0.00221 -0.00176
Au33 -0.00015 0.00106 -0.00017
Au34 -0.00152 -0.00117 0.00017
Au35 0.00231 0.00639 0.00210
Au36 -0.00068 -0.00129 -0.00068
Hg1 -0.00065 0.00078 0.00065
Hg2 0.00077 0.00099 -0.00073
Hg3 0.00063 0.00014 -0.00270
Tl1 0.00002 -0.00112 0.00200
Tl2 -0.00218 0.00172 0.00114

Zn7 moved by 0.01500 -0.00009 0.00015
Na1 -0.00025 0.00051 0.00015
Na2 -0.00008 -0.00011 0.00014
Na3 0.00008 0.00037 -0.00051
Na4 0.00055 -0.00005 -0.00022
Zn1 0.00223 -0.00377 0.00420
Zn2 0.00003 -0.00064 0.00046
Zn3 -0.00037 0.00025 0.00101
Zn4 0.00014 -0.00207 0.00032
Zn5 0.00211 -0.00355 0.00490
Zn6 -0.00149 -0.00064 -0.00095
Zn7 -0.08492 -0.00046 0.00698
Zn8 -0.00080 -0.00042 0.00033
Zn9 0.00052 0.00059 0.00013
Zn10 0.00004 -0.00012 -0.00071
Zn11 0.00074 0.00102 -0.00002
Zn12 -0.00003 -0.00101 -0.00151
Ag1 0.00039 0.00130 0.00109
Ag2 0.00144 0.00184 -0.00064
Ag3 0.00069 0.00017 0.00133
Au1 0.00023 0.00042 -0.00039
Au2 -0.00017 -0.00113 0.00044
Au3 -0.00065 -0.00053 -0.00018
Au4 0.00228 -0.00068 -0.00119
Au5 0.00105 0.00175 -0.00296
Au6 0.00001 -0.00108 0.00128
Au7 0.00110 0.00116 0.00075
Au8 -0.00178 0.00029 0.00016
Au9 -0.00186 0.00468 -0.00158
Au10 -0.00085 -0.00099 0.00055
Au11 0.00035 -0.00012 -0.00034
Au12 0.00051 -0.00135 0.00012
Au13 0.02731 -0.01119 -0.01106
Au14 -0.00081 -0.00071 0.00063
Au15 -0.00106 -0.00018 0.00146
Au16 -0.00095 0.00342 -0.00920
Au17 0.01643 0.00992 0.00857
Au18 -0.00395 0.00121 -0.00458
Au19 0.00166 0.00127 0.00071
Au20 -0.00031 0.00021 -0.00075
Au21 0.00115 0.00019 -0.00014
Au22 0.01893 -0.01411 -0.01035
Au23 -0.00095 0.00010 0.00013
Au24 0.00004 -0.00049 0.00049
Au25 -0.00082 -0.00027 -0.00095
Au26 -0.00134 -0.00168 0.00099
Au27 -0.00046 -0.00241 0.00032
Au28 0.00080 -0.00136 0.00049
Au29 -0.00004 -0.00079 0.00004
Au30 -0.00114 -0.00143 0.00269
Au31 0.00176 0.00168 0.00160
Au32 -0.00411 0.00618 -0.00467
Au33 0.00009 0.00057 -0.00059
Au34 -0.00128 -0.00103 0.00010
Au35 -0.00042 0.00083 -0.00077
Au36 0.02585 0.01010 0.01171
Hg1 0.00000 0.00076 0.00019
Hg2 0.00090 0.00010 -0.00031
Hg3 0.00057 -0.00021 -0.00208
Tl1 0.00065 -0.00086 0.00242
Tl2 0.00025 0.00455 -0.00023

Zn7 moved by -0.01500 0.00009 -0.00015
Na1 -0.00023 0.00033 0.00020
Na2 -0.00044 -0.00055 0.00024
Na3 -0.00026 0.00046 0.00027
Na4 0.00027 -0.00051 -0.00055
Zn1 -0.00235 0.00420 -0.00399
Zn2 0.00012 -0.00047 0.00028
Zn3 -0.00022 0.00004 0.00133
Zn4 0.00084 -0.00040 0.00008
Zn5 -0.00228 0.00480 -0.00349
Zn6 0.00115 -0.00082 -0.00070
Zn7 0.08242 0.00124 -0.00404
Zn8 -0.00047 0.00003 -0.00164
Zn9 0.00036 0.00054 0.00006
Zn10 0.00014 0.00002 -0.00042
Zn11 0.00073 0.00099 0.00018
Zn12 -0.00110 -0.00061 -0.00100
Ag1 -0.00328 0.00116 0.00139
Ag2 -0.00192 -0.00051 0.00231
Ag3 0.00068 -0.00024 0.00176
Au1 -0.00038 0.00018 0.00015
Au2 -0.00070 -0.00039 0.00013
Au3 -0.00029 -0.00069 -0.00047
Au4 0.00247 -0.00076 -0.00080
Au5 0.00095 0.00170 -0.00266
Au6 -0.00153 -0.00004 0.00010
Au7 0.00105 0.00100 0.00077
Au8 -0.00228 0.00023 0.00015
Au9 0.00471 -0.00075 -0.00019
Au10 -0.00106 -0.00160 0.00062
Au11 0.00037 -0.00033 -0.00074
Au12 0.00034 -0.00165 0.00033
Au13 -0.02784 0.01303 0.00887
Au14 -0.00071 -0.00066 0.00080
Au15 -0.00074 -0.00022 -0.00103
Au16 0.00415 -0.00197 0.00586
Au17 -0.01182 -0.00857 -0.01368
Au18 0.00358 -0.00027 0.00379
Au19 0.00084 0.00123 0.00110
Au20 -0.00132 0.00087 -0.00185
Au21 0.00066 0.00059 -0.00080
Au22 -0.01779 0.01461 0.00960
Au23 0.00152 0.00006 -0.00039
Au24 -0.00006 -0.00043 0.00084
Au25 -0.00081 -0.00018 -0.00121
Au26 0.00358 -0.00032 0.00170
Au27 -0.00028 0.00056 0.00032
Au28 -0.00043 -0.00016 -0.00018
Au29 0.00003 -0.00062 -0.00060
Au30 -0.00129 -0.00137 0.00273
Au31 0.00068 0.00133 0.00136
Au32 0.00145 -0.01008 0.00152
Au33 -0.00057 0.00058 -0.00042
Au34 -0.00141 -0.00130 0.00055
Au35 -0.00050 0.00050 -0.00103
Au36 -0.02527 -0.01242 -0.01215
Hg1 0.00016 0.00023 0.00108
Hg2 0.00045 0.00040 -0.00025
Hg3 0.00041 -0.00071 -0.00203
Tl1 0.00062 -0.00061 0.00252
Tl2 -0.00505 -0.00069 0.00329

Zn7 moved by 0.00258 0.01478 -0.00004
Na1 -0.00011 0.00062 -0.00008
Na2 0.00004 -0.00002 0.00019
Na3 0.00000 0.00030 -0.00007
Na4 0.00063 0.00004 -0.00010
Zn1 -0.00397 0.00088 -0.00310
Zn2 -0.00005 -0.00067 0.00034
Zn3 -0.00019 0.00017 0.00116
Zn4 -0.00045 0.00012 0.00074
Zn5 -0.00361 0.00138 -0.00223
Zn6 -0.00031 0.00165 0.00226
Zn7 -0.01737 -0.07004 0.00882
Zn8 -0.00082 -0.00015 0.00003
Zn9 0.00051 0.00073 0.00023
Zn10 -0.00005 -0.00012 -0.00028
Zn11 0.00075 0.00094 0.00017
Zn12 -0.00085 -0.00068 -0.00079
Ag1 -0.00133 0.00122 0.00109
Ag2 0.00127 0.00069 -0.00013
Ag3 0.00079 0.00033 0.00097
Au1 -0.00019 0.00052 -0.00034
Au2 -0.00055 -0.00057 0.00023
Au3 -0.00083 -0.00067 -0.00018
Au4 0.00248 -0.00055 -0.00126
Au5 0.00058 0.00216 -0.00314
Au6 -0.00068 -0.00033 0.00058
Au7 0.00145 0.00129 0.00087
Au8 -0.00192 0.00027 0.00002
Au9 0.00397 0.02448 -0.00487
Au10 -0.00095 -0.00117 0.00056
Au11 0.00021 -0.00003 -0.00024
Au12 0.00008 -0.00102 -0.00013
Au13 -0.00521 -0.00121 0.00006
Au14 -0.00075 -0.00035 0.00103
Au15 -0.00072 -0.00056 0.00096
Au16 0.00358 -0.00072 -0.01293
Au17 0.01334 0.00265 0.00454
Au18 -0.00018 -0.00374 -0.00472
Au19 0.00135 0.00134 0.00098
Au20 -0.00045 0.00046 -0.00126
Au21 0.00108 0.00027 -0.00041
Au22 -0.01032 0.00291 0.00426
Au23 0.00002 -0.00010 -0.00036
Au24 -0.00004 -0.00032 0.00052
Au25 -0.00094 -0.00025 -0.00094
Au26 -0.00006 0.00431 0.00982
Au27 -0.00175 0.00085 0.00066
Au28 0.00006 -0.00081 0.00010
Au29 -0.00011 -0.00077 -0.00016
Au30 -0.00116 -0.00188 0.00206
Au31 0.00175 0.00245 0.00139
Au32 0.00568 0.03046 -0.01363
Au33 -0.00008 0.00072 -0.00052
Au34 -0.00156 -0.00091 0.00020
Au35 -0.00068 0.00023 -0.00086
Au36 0.01598 -0.00009 0.00630
Hg1 0.00020 0.00056 0.00055
Hg2 0.00065 0.00037 -0.00050
Hg3 0.00090 0.00016 -0.00144
Tl1 0.00045 -0.00050 0.00261
Tl2 0.00043 0.00269 0.00035

Zn7 moved by -0.00258 -0.01478 0.00004
Na1 -0.00038 0.00020 0.00044
Na2 -0.00058 -0.00063 0.00018
Na3 -0.00018 0.00053 -0.00016
Na4 0.00019 -0.00061 -0.00067
Zn1 0.00388 -0.00032 0.00324
Zn2 0.00021 -0.00045 0.00040
Zn3 -0.00040 0.00012 0.00118
Zn4 0.00147 -0.00259 -0.00036
Zn5 0.00340 -0.00026 0.00371
Zn6 -0.00002 -0.00314 -0.00399
Zn7 0.01415 0.07039 -0.00550
Zn8 -0.00046 -0.00024 -0.00133
Zn9 0.00037 0.00039 -0.00003
Zn10 0.00023 0.00001 -0.00084
Zn11 0.00071 0.00107 -0.00001
Zn12 -0.00030 -0.00096 -0.00173
Ag1 -0.00155 0.00124 0.00139
Ag2 -0.00175 0.00062 0.00181
Ag3 0.00058 -0.00040 0.00209
Au1 0.00004 0.00008 0.00011
Au2 -0.00032 -0.00095 0.00034
Au3 -0.00011 -0.00055 -0.00046
Au4 0.00227 -0.00089 -0.00072
Au5 0.00143 0.00128 -0.00246
Au6 -0.00085 -0.00079 0.00079
Au7 0.00070 0.00087 0.00064
Au8 -0.00213 0.00026 0.00028
Au9 -0.00137 -0.02253 0.00344
Au10 -0.00096 -0.00141 0.00061
Au11 0.00051 -0.00042 -0.00084
Au12 0.00076 -0.00197 0.00055
Au13 0.00671 0.00208 -0.00302
Au14 -0.00077 -0.00102 0.00041
Au15 -0.00108 0.00015 -0.00054
Au16 -0.00051 0.00229 0.00978
Au17 -0.00829 -0.00074 -0.00922
Au18 -0.00015 0.00461 0.00394
Au19 0.00114 0.00116 0.00083
Au20 -0.00120 0.00063 -0.00135
Au21 0.00074 0.00050 -0.00052
Au22 0.01061 -0.00148 -0.00446
Au23 0.00056 0.00025 0.00009
Au24 0.00001 -0.00061 0.00080
Au25 -0.00069 -0.00020 -0.00122
Au26 0.00225 -0.00600 -0.00670
Au27 0.00098 -0.00269 -0.00001
Au28 0.00032 -0.00073 0.00023
Au29 0.00010 -0.00065 -0.00039
Au30 -0.00127 -0.00092 0.00336
Au31 0.00071 0.00056 0.00157
Au32 -0.00767 -0.03199 0.00961
Au33 -0.00040 0.00044 -0.00048
Au34 -0.00113 -0.00141 0.00045
Au35 -0.00023 0.00110 -0.00097
Au36 -0.01658 -0.00308 -0.00736
Hg1 -0.00005 0.00044 0.00074
Hg2 0.00070 0.00013 -0.00007
Hg3 0.00006 -0.00107 -0.00264
Tl1 0.00082 -0.00096 0.00234
Tl2 -0.00525 0.00123 0.00269

Zn7 moved by 0.00410 0.00079 0.01441
Na1 -0.00036 -0.00008 0.00031
Na2 -0.00023 -0.00013 0.00012
Na3 -0.00038 0.00054 0.00014
Na4 0.00060 -0.00001 -0.00010
Zn1 0.00473 -0.00438 0.00289
Zn2 0.00025 -0.00058 0.00055
Zn3 -0.00041 0.00022 0.00117
Zn4 0.00054 -0.00093 -0.00003
Zn5 0.00404 -0.00417 0.00349
Zn6 -0.00057 0.00257 0.00092
Zn7 -0.01812 0.00214 -0.06944
Zn8 0.00005 0.00032 0.00087
Zn9 0.00040 0.00070 0.00023
Zn10 0.00005 0.00027 0.00059
Zn11 0.00058 0.00098 0.00011
Zn12 -0.00082 -0.00042 -0.00091
Ag1 -0.00096 0.00110 0.00124
Ag2 -0.00110 0.00028 0.00049
Ag3 0.00060 -0.00051 0.00199
Au1 0.00037 0.00001 0.00044
Au2 -0.00045 -0.00079 0.00046
Au3 -0.00071 -0.00020 0.00001
Au4 0.00228 -0.00078 -0.00087
Au5 0.00120 0.00161 -0.00268
Au6 -0.00079 -0.00079 0.00056
Au7 0.00134 0.00102 0.00092
Au8 -0.00198 0.00001 0.00009
Au9 -0.00020 -0.00036 -0.00439
Au10 -0.00107 -0.00129 0.00067
Au11 0.00085 -0.00040 -0.00097
Au12 0.00070 -0.00169 0.00049
Au13 -0.00180 0.00039 -0.00607
Au14 -0.00064 -0.00067 0.00092
Au15 0.00044 0.00023 0.00295
Au16 -0.00631 -0.00770 0.02542
Au17 0.01723 0.00870 0.00423
Au18 -0.00523 -0.00228 0.02566
Au19 0.00105 0.00119 0.00139
Au20 -0.00073 0.00038 -0.00079
Au21 0.00122 0.00002 0.00003
Au22 -0.00540 0.00296 -0.00272
Au23 -0.00019 -0.00002 -0.00064
Au24 0.00016 -0.00040 0.00051
Au25 -0.00080 0.00005 -0.00085
Au26 0.00022 0.00721 0.00722
Au27 -0.00065 -0.00083 -0.00019
Au28 0.00036 -0.00077 0.00022
Au29 -0.00003 -0.00073 -0.00028
Au30 -0.00097 -0.00184 0.00225
Au31 0.00151 0.00154 0.00158
Au32 -0.00407 -0.00890 -0.00442
Au33 -0.00015 0.00064 -0.00042
Au34 -0.00091 -0.00160 0.00066
Au35 -0.00049 0.00090 -0.00067
Au36 0.01797 0.00562 0.00339
Hg1 -0.00033 0.00064 0.00046
Hg2 0.00042 0.00050 -0.00053
Hg3 0.00058 -0.00024 -0.00190
Tl1 0.00056 -0.00082 0.00259
Tl2 -0.00344 0.00160 0.00066

Zn7 moved by -0.00410 -0.00079 -0.01441
Na1 -0.00013 0.00090 0.00004
Na2 -0.00030 -0.00052 0.00026
Na3 0.00020 0.00028 -0.00037
Na4 0.00023 -0.00055 -0.00068
Zn1 -0.00474 0.00477 -0.00273
Zn2 -0.00009 -0.00053 0.00020
Zn3 -0.00018 0.00007 0.00116
Zn4 0.00045 -0.00152 0.00042
Zn5 -0.00432 0.00546 -0.00202
Zn6 0.00024 -0.00410 -0.00260
Zn7 0.01565 -0.00106 0.07287
Zn8 -0.00135 -0.00071 -0.00219
Zn9 0.00048 0.00042 -0.00004
Zn10 0.00013 -0.00037 -0.00171
Zn11 0.00088 0.00103 0.00005
Zn12 -0.00033 -0.00121 -0.00161
Ag1 -0.00192 0.00136 0.00123
Ag2 0.00061 0.00105 0.00121
Ag3 0.00078 0.00046 0.00110
Au1 -0.00050 0.00058 -0.00066
Au2 -0.00043 -0.00073 0.00010
Au3 -0.00023 -0.00102 -0.00065
Au4 0.00247 -0.00066 -0.00111
Au5 0.00081 0.00184 -0.00293
Au6 -0.00074 -0.00031 0.00080
Au7 0.00081 0.00114 0.00059
Au8 -0.00208 0.00051 0.00022
Au9 0.00302 0.00430 0.00257
Au10 -0.00085 -0.00129 0.00051
Au11 -0.00013 -0.00005 -0.00009
Au12 0.00016 -0.00132 -0.00005
Au13 0.00338 0.00055 0.00308
Au14 -0.00088 -0.00072 0.00050
Au15 -0.00221 -0.00062 -0.00248
Au16 0.00883 0.00856 -0.02712
Au17 -0.01265 -0.00722 -0.00899
Au18 0.00536 0.00348 -0.02849
Au19 0.00144 0.00131 0.00042
Au20 -0.00092 0.00070 -0.00182
Au21 0.00058 0.00076 -0.00096
Au22 0.00541 -0.00154 0.00273
Au23 0.00076 0.00017 0.00037
Au24 -0.00018 -0.00053 0.00082
Au25 -0.00082 -0.00050 -0.00130
Au26 0.00196 -0.00877 -0.00422
Au27 -0.00009 -0.00104 0.00083
Au28 0.00002 -0.00077 0.00011
Au29 0.00002 -0.00068 -0.00028
Au30 -0.00146 -0.00096 0.00317
Au31 0.00093 0.00145 0.00137
Au32 0.00154 0.00499 0.00139
Au33 -0.00034 0.00052 -0.00059
Au34 -0.00180 -0.00072 -0.00003
Au35 -0.00043 0.00043 -0.00113
Au36 -0.01827 -0.00844 -0.00458
Hg1 0.00048 0.00036 0.00083
Hg2 0.00094 0.00000 -0.00005
Hg3 0.00040 -0.00068 -0.00220
Tl1 0.00070 -0.00065 0.00235
Tl2 -0.00134 0.00231 0.00234

Zn8 moved by 0.01500 -0.00009 0.00015
Na1 -0.00009 0.00059 0.00032
Na2 -0.00034 -0.00023 0.00010
Na3 0.00129 0.00043 0.00007
Na4 0.00035 -0.00013 -0.00043
Zn1 -0.00019 0.00024 0.00001
Zn2 0.00028 -0.00050 0.00028
Zn3 0.00029 -0.00018 0.00088
Zn4 0.00066 -0.00111 0.00002
Zn5 -0.00117 0.00067 0.00062
Zn6 0.00210 -0.00469 0.00330
Zn7 -0.00145 0.00034 0.00241
Zn8 -0.07842 -0.00260 0.00761
Zn9 0.00041 0.00049 0.00020
Zn10 0.00267 -0.00419 0.00364
Zn11 0.00031 0.00026 0.00033
Zn12 -0.00054 -0.00068 -0.00141
Ag1 -0.00113 0.00122 0.00112
Ag2 -0.00045 0.00064 0.00071
Ag3 0.00104 0.00005 0.00148
Au1 -0.00215 -0.00038 -0.00055
Au2 -0.00057 -0.00074 0.00041
Au3 -0.00003 -0.00121 0.00017
Au4 0.00219 -0.00192 -0.00094
Au5 0.00092 0.00177 -0.00286
Au6 -0.00078 -0.00051 0.00075
Au7 -0.00196 0.00830 -0.00223
Au8 -0.00149 0.00045 0.00010
Au9 0.00145 0.00201 -0.00122
Au10 -0.00066 -0.00142 0.00055
Au11 0.02588 0.01115 0.01152
Au12 0.00047 -0.00148 0.00030
Au13 0.00066 0.00042 -0.00143
Au14 0.02965 -0.01480 -0.01046
Au15 -0.00357 0.00278 -0.00808
Au16 0.00123 0.00065 -0.00030
Au17 -0.00137 0.00172 -0.00618
Au18 0.01034 0.00800 0.00836
Au19 0.00170 0.00096 0.00156
Au20 -0.00037 0.00043 -0.00149
Au21 0.01371 -0.01010 -0.00833
Au22 0.00032 0.00043 0.00021
Au23 0.00032 0.00012 -0.00015
Au24 -0.00121 -0.00045 0.00087
Au25 -0.00059 -0.00038 -0.00083
Au26 0.00134 -0.00081 0.00103
Au27 -0.00030 -0.00089 0.00013
Au28 0.00038 -0.00067 0.00050
Au29 0.00049 -0.00126 0.00010
Au30 -0.00115 -0.00139 0.00253
Au31 0.00155 0.00148 0.00143
Au32 -0.00111 -0.00190 -0.00161
Au33 -0.00020 0.00077 -0.00037
Au34 -0.00527 0.00273 -0.00048
Au35 -0.00025 0.00078 -0.00102
Au36 -0.00045 -0.00160 -0.00058
Hg1 0.00301 0.00240 -0.00219
Hg2 0.00346 0.00285 -0.00219
Hg3 0.00048 -0.00054 -0.00206
Tl1 0.00069 -0.00036 0.00241
Tl2 -0.00236 0.00194 0.00132

Zn8 moved by -0.01500 0.00009 -0.00015
Na1 -0.00039 0.00023 0.00002
Na2 -0.00018 -0.00042 0.00027
Na3 -0.00147 0.00040 -0.00030
Na4 0.00047 -0.00044 -0.00034
Zn1 0.00003 0.00031 0.00008
Zn2 -0.00012 -0.00061 0.00047
Zn3 -0.00089 0.00046 0.00145
Zn4 0.00033 -0.00136 0.00037
Zn5 0.00103 0.00044 0.00090
Zn6 -0.00241 0.00310 -0.00485
Zn7 -0.00113 0.00064 0.00082
Zn8 0.07703 0.00286 -0.00818
Zn9 0.00047 0.00063 0.00000
Zn10 -0.00253 0.00421 -0.00490
Zn11 0.00116 0.00176 -0.00017
Zn12 -0.00060 -0.00095 -0.00111
Ag1 -0.00175 0.00125 0.00137
Ag2 -0.00004 0.00070 0.00098
Ag3 0.00033 -0.00010 0.00160
Au1 0.00200 0.00102 0.00037
Au2 -0.00031 -0.00078 0.00016
Au3 -0.00089 -0.00003 -0.00079
Au4 0.00255 0.00047 -0.00105
Au5 0.00108 0.00168 -0.00277
Au6 -0.00075 -0.00060 0.00063
Au7 0.00422 -0.00605 0.00374
Au8 -0.00256 0.00006 0.00021
Au9 0.00136 0.00182 -0.00056
Au10 -0.00126 -0.00117 0.00063
Au11 -0.02692 -0.01246 -0.01349
Au12 0.00038 -0.00154 0.00014
Au13 0.00077 0.00057 -0.00151
Au14 -0.02910 0.01251 0.01113
Au15 0.00166 -0.00317 0.00854
Au16 0.00188 0.00081 -0.00301
Au17 0.00688 0.00020 0.00162
Au18 -0.01000 -0.00662 -0.00873
Au19 0.00078 0.00154 0.00023
Au20 -0.00128 0.00065 -0.00113
Au21 -0.01272 0.01156 0.00791
Au22 -0.00025 0.00094 -0.00031
Au23 0.00025 0.00002 -0.00014
Au24 0.00118 -0.00051 0.00042
Au25 -0.00104 -0.00008 -0.00133
Au26 0.00089 -0.00114 0.00171
Au27 -0.00044 -0.00096 0.00051
Au28 0.00000 -0.00085 -0.00017
Au29 -0.00051 -0.00015 -0.00065
Au30 -0.00128 -0.00142 0.00288
Au31 0.00089 0.00152 0.00153
Au32 -0.00144 -0.00194 -0.00153
Au33 -0.00029 0.00038 -0.00064
Au34 0.00252 -0.00518 0.00112
Au35 -0.00067 0.00054 -0.00078
Au36 -0.00063 -0.00155 -0.00072
Hg1 -0.00287 -0.00142 0.00351
Hg2 -0.00210 -0.00231 0.00160
Hg3 0.00050 -0.00038 -0.00204
Tl1 0.00059 -0.00110 0.00254
Tl2 -0.00243 0.00197 0.00170

Zn8 moved by 0.00258 0.01478 -0.00004
Na1 -0.00005 0.00072 0.00043
Na2 -0.00020 -0.00014 -0.00035
Na3 0.00002 0.00010 -0.00032
Na4 0.00048 -0.00004 -0.00066
Zn1 -0.00027 0.00029 0.00035
Zn2 0.00018 -0.00034 0.00049
Zn3 -0.00049 0.00032 0.00160
Zn4 0.00063 -0.00120 0.00025
Zn5 -0.00023 0.00252 0.00356
Zn6 -0.00360 -0.00016 -0.00358
Zn7 -0.00155 0.00055 0.00233
Zn8 -0.01703 -0.07753 0.01067
Zn9 0.00029 0.00053 0.00015
Zn10 -0.00400 0.00087 -0.00400
Zn11 -0.00030 0.00250 0.00067
Zn12 -0.00043 -0.00080 -0.00133
Ag1 -0.00143 0.00124 0.00133
Ag2 -0.00014 0.00053 0.00066
Ag3 0.00110 0.00024 0.00147
Au1 -0.00105 0.00525 0.00753
Au2 -0.00064 -0.00069 0.00040
Au3 -0.00055 -0.00069 -0.00029
Au4 0.00102 0.00085 -0.00070
Au5 0.00107 0.00106 -0.00346
Au6 -0.00094 -0.00054 0.00085
Au7 0.00697 0.03275 -0.01056
Au8 -0.00160 0.00111 -0.00010
Au9 0.00119 0.00224 -0.00114
Au10 -0.00087 -0.00125 0.00058
Au11 0.01687 0.00168 0.00658
Au12 0.00018 -0.00244 0.00024
Au13 0.00061 0.00080 -0.00118
Au14 -0.00777 -0.00197 0.00283
Au15 0.00130 -0.00132 -0.01240
Au16 0.00170 0.00029 -0.00078
Au17 0.00301 -0.00355 -0.00664
Au18 0.00833 0.00134 0.00535
Au19 0.00145 0.00115 0.00084
Au20 -0.00081 0.00071 -0.00134
Au21 -0.00760 0.00230 0.00351
Au22 0.00035 0.00069 -0.00016
Au23 0.00025 0.00015 -0.00010
Au24 -0.00021 -0.00067 0.00051
Au25 -0.00093 -0.00001 -0.00103
Au26 0.00099 -0.00070 0.00098
Au27 -0.00033 -0.00080 0.00008
Au28 0.00000 -0.00074 0.00046
Au29 -0.00014 -0.00069 -0.00025
Au30 -0.00158 -0.00101 0.00238
Au31 0.00134 0.00148 0.00131
Au32 -0.00098 -0.00174 -0.00143
Au33 -0.00032 0.00055 -0.00047
Au34 0.00275 0.03062 -0.00418
Au35 -0.00080 0.00113 -0.00125
Au36 -0.00064 -0.00134 -0.00020
Hg1 0.00263 0.00041 -0.00101
Hg2 0.00350 0.00082 -0.00151
Hg3 0.00040 -0.00041 -0.00193
Tl1 0.00115 0.00087 0.00276
Tl2 -0.00231 0.00210 0.00118

Zn8 moved by -0.00258 -0.01478 0.00004
Na1 -0.00044 0.00011 -0.00009
Na2 -0.00033 -0.00051 0.00074
Na3 -0.00021 0.00073 0.00009
Na4 0.00035 -0.00052 -0.00012
Zn1 0.00011 0.00026 -0.00027
Zn2 -0.00003 -0.00077 0.00025
Zn3 -0.00010 -0.00002 0.00073
Zn4 0.00036 -0.00126 0.00015
Zn5 0.00008 -0.00139 -0.00197
Zn6 0.00331 -0.00130 0.00195
Zn7 -0.00103 0.00043 0.00089
Zn8 0.01634 0.07728 -0.01194
Zn9 0.00059 0.00060 0.00005
Zn10 0.00411 -0.00098 0.00282
Zn11 0.00173 -0.00047 -0.00049
Zn12 -0.00071 -0.00083 -0.00119
Ag1 -0.00145 0.00123 0.00116
Ag2 -0.00034 0.00080 0.00103
Ag3 0.00028 -0.00029 0.00162
Au1 0.00094 -0.00492 -0.00813
Au2 -0.00024 -0.00083 0.00016
Au3 -0.00039 -0.00053 -0.00034
Au4 0.00376 -0.00230 -0.00129
Au5 0.00093 0.00238 -0.00216
Au6 -0.00059 -0.00057 0.00052
Au7 -0.00532 -0.03298 0.01300
Au8 -0.00246 -0.00060 0.00041
Au9 0.00162 0.00160 -0.00063
Au10 -0.00105 -0.00133 0.00059
Au11 -0.01664 -0.00210 -0.00789
Au12 0.00066 -0.00058 0.00023
Au13 0.00081 0.00019 -0.00177
Au14 0.00619 0.00074 -0.00137
Au15 -0.00306 0.00081 0.01264
Au16 0.00140 0.00118 -0.00251
Au17 0.00246 0.00553 0.00208
Au18 -0.00831 -0.00040 -0.00603
Au19 0.00104 0.00134 0.00097
Au20 -0.00084 0.00037 -0.00127
Au21 0.00920 -0.00154 -0.00436
Au22 -0.00029 0.00069 0.00004
Au23 0.00032 -0.00001 -0.00019
Au24 0.00018 -0.00027 0.00079
Au25 -0.00070 -0.00045 -0.00113
Au26 0.00124 -0.00125 0.00175
Au27 -0.00041 -0.00105 0.00056
Au28 0.00038 -0.00079 -0.00013
Au29 0.00012 -0.00073 -0.00030
Au30 -0.00086 -0.00178 0.00303
Au31 0.00110 0.00152 0.00165
Au32 -0.00157 -0.00210 -0.00171
Au33 -0.00016 0.00060 -0.00054
Au34 -0.00515 -0.03055 0.00446
Au35 -0.00010 0.00017 -0.00053
Au36 -0.00045 -0.00181 -0.00109
Hg1 -0.00248 0.00062 0.00230
Hg2 -0.00213 -0.00034 0.00093
Hg3 0.00059 -0.00050 -0.00217
Tl1 0.00014 -0.00233 0.00217
Tl2 -0.00248 0.00181 0.00184

Zn8 moved by 0.00410 0.00079 0.01441
Na1 -0.00005 0.00068 0.00043
Na2 -0.00036 -0.00073 0.00040
Na3 0.00027 0.00018 -0.00033
Na4 0.00026 -0.00085 -0.00023
Zn1 -0.00022 0.00061 0.00116
Zn2 0.00010 -0.00030 0.00043
Zn3 -0.00047 0.00043 0.00150
Zn4 0.00028 -0.00127 0.00021
Zn5 -0.00041 0.00329 0.00221
Zn6 0.00436 -0.00550 0.00198
Zn7 -0.00040 0.00096 0.00311
Zn8 -0.01353 0.00410 -0.07699
Zn9 0.00059 0.00047 0.00020
Zn10 0.00474 -0.00475 0.00209
Zn11 0.00068 0.00138 -0.00012
Zn12 -0.00067 -0.00072 -0.00122
Ag1 -0.00167 0.00126 0.00158
Ag2 -0.00043 0.00056 0.00069
Ag3 0.00085 0.00011 0.00176
Au1 -0.00081 0.00793 0.00523
Au2 -0.00046 -0.00059 0.00046
Au3 -0.00037 -0.00070 -0.00023
Au4 0.00205 -0.00056 -0.00131
Au5 0.00118 0.00116 -0.00331
Au6 -0.00078 -0.00055 0.00083
Au7 -0.00184 -0.00623 -0.00186
Au8 -0.00176 0.00039 0.00032
Au9 0.00165 0.00156 -0.00065
Au10 -0.00083 -0.00118 0.00045
Au11 0.01907 0.00743 0.00412
Au12 0.00047 -0.00131 0.00033
Au13 0.00087 0.00049 -0.00099
Au14 -0.00395 -0.00026 -0.00374
Au15 -0.00866 -0.00930 0.02763
Au16 0.00298 0.00101 0.00115
Au17 -0.00285 -0.00152 0.03085
Au18 0.01085 0.00672 0.00405
Au19 0.00142 0.00112 0.00133
Au20 -0.00102 0.00048 -0.00090
Au21 -0.00370 0.00267 -0.00284
Au22 0.00014 0.00060 0.00035
Au23 0.00052 0.00010 -0.00027
Au24 -0.00035 -0.00049 0.00020
Au25 -0.00065 -0.00018 -0.00093
Au26 0.00157 -0.00129 0.00200
Au27 -0.00050 -0.00099 0.00042
Au28 0.00009 -0.00035 0.00044
Au29 -0.00013 -0.00093 -0.00032
Au30 -0.00104 -0.00163 0.00287
Au31 0.00133 0.00126 0.00148
Au32 -0.00118 -0.00194 -0.00142
Au33 -0.00016 0.00076 -0.00043
Au34 -0.00322 -0.00333 -0.00363
Au35 -0.00019 0.00043 -0.00064
Au36 -0.00016 -0.00160 -0.00117
Hg1 -0.00182 -0.00002 0.00019
Hg2 -0.00031 -0.00007 -0.00109
Hg3 0.00060 -0.00045 -0.00196
Tl1 0.00068 -0.00036 0.00244
Tl2 -0.00257 0.00183 0.00170

Zn8 moved by -0.00410 -0.00079 -0.01441
Na1 -0.00044 0.00015 -0.00008
Na2 -0.00017 0.00007 -0.00003
Na3 -0.00045 0.00065 0.00010
Na4 0.00057 0.00030 -0.00055
Zn1 0.00007 -0.00007 -0.00109
Zn2 0.00006 -0.00081 0.00032
Zn3 -0.00011 -0.00014 0.00084
Zn4 0.00072 -0.00120 0.00018
Zn5 0.00025 -0.00211 -0.00068
Zn6 -0.00456 0.00386 -0.00358
Zn7 -0.00215 0.00003 0.00014
Zn8 0.01246 -0.00452 0.07531
Zn9 0.00028 0.00065 -0.00001
Zn10 -0.00471 0.00481 -0.00329
Zn11 0.00079 0.00062 0.00028
Zn12 -0.00047 -0.00091 -0.00130
Ag1 -0.00121 0.00121 0.00091
Ag2 -0.00005 0.00077 0.00099
Ag3 0.00053 -0.00016 0.00132
Au1 0.00071 -0.00772 -0.00572
Au2 -0.00042 -0.00093 0.00010
Au3 -0.00057 -0.00052 -0.00041
Au4 0.00270 -0.00086 -0.00068
Au5 0.00083 0.00228 -0.00231
Au6 -0.00075 -0.00057 0.00054
Au7 0.00398 0.00845 0.00327
Au8 -0.00229 0.00013 -0.00001
Au9 0.00117 0.00227 -0.00110
Au10 -0.00109 -0.00140 0.00072
Au11 -0.01917 -0.00822 -0.00530
Au12 0.00038 -0.00171 0.00011
Au13 0.00056 0.00053 -0.00192
Au14 0.00225 -0.00104 0.00525
Au15 0.00748 0.00958 -0.02888
Au16 0.00009 0.00044 -0.00449
Au17 0.00785 0.00319 -0.03295
Au18 -0.01053 -0.00545 -0.00472
Au19 0.00107 0.00138 0.00048
Au20 -0.00063 0.00060 -0.00171
Au21 0.00553 -0.00190 0.00182
Au22 -0.00007 0.00078 -0.00046
Au23 0.00005 0.00004 -0.00002
Au24 0.00032 -0.00045 0.00110
Au25 -0.00097 -0.00028 -0.00122
Au26 0.00065 -0.00064 0.00072
Au27 -0.00024 -0.00087 0.00021
Au28 0.00029 -0.00119 -0.00011
Au29 0.00012 -0.00049 -0.00023
Au30 -0.00138 -0.00117 0.00254
Au31 0.00111 0.00174 0.00148
Au32 -0.00137 -0.00190 -0.00172
Au33 -0.00031 0.00039 -0.00058
Au34 0.00051 0.00085 0.00431
Au35 -0.00073 0.00089 -0.00116
Au36 -0.00092 -0.00155 -0.00014
Hg1 0.00199 0.00103 0.00107
Hg2 0.00166 0.00056 0.00054
Hg3 0.00039 -0.00046 -0.00214
Tl1 0.00059 -0.00111 0.00251
Tl2 -0.00223 0.00207 0.00134

Zn9 moved by 0.01500 -0.00009 0.00015
Na1 0.00052 0.00084 -0.00057
Na2 -0.00023 -0.00031 0.00007
Na3 -0.00007 0.00062 -0.00008
Na4 0.00162 -0.00014 -0.00052
Zn1 -0.00017 0.00029 0.00001
Zn2 -0.00004 -0.00064 0.00123
Zn3 0.00195 -0.00387 0.00517
Zn4 0.00046 -0.00143 0.00014
Zn5 -0.00016 0.00061 0.00063
Zn6 0.00029 -0.00114 -0.00115
Zn7 -0.00120 0.00054 0.00155
Zn8 -0.00067 -0.00034 -0.00047
Zn9 -0.09279 0.00063 0.00424
Zn10 -0.00036 -0.00077 -0.00040
Zn11 0.00280 -0.00309 0.00444
Zn12 -0.00176 -0.00073 -0.00138
Ag1 -0.00134 0.00122 0.00120
Ag2 -0.00014 0.00087 0.00074
Ag3 0.00214 0.00121 0.00066
Au1 0.00030 -0.00006 0.00010
Au2 -0.00057 -0.00069 0.00138
Au3 -0.00311 -0.00148 -0.00079
Au4 0.03305 -0.01369 -0.01247
Au5 0.00113 0.00187 -0.00283
Au6 -0.00069 -0.00054 0.00053
Au7 0.00032 0.00108 0.00122
Au8 0.02965 0.01495 0.01610
Au9 0.00131 0.00187 -0.00072
Au10 -0.00488 -0.00046 -0.00260
Au11 0.00102 0.00030 -0.00064
Au12 0.00070 -0.00173 0.00061
Au13 0.00086 0.00053 -0.00162
Au14 -0.00078 -0.00203 0.00076
Au15 -0.00054 -0.00012 0.00024
Au16 0.00153 0.00062 -0.00157
Au17 0.00309 0.00095 -0.00229
Au18 -0.00023 0.00045 -0.00037
Au19 0.00130 0.00142 0.00081
Au20 -0.00059 0.00075 -0.00137
Au21 0.00095 0.00037 -0.00046
Au22 0.00003 0.00076 -0.00003
Au23 0.00059 -0.00031 -0.00040
Au24 -0.00312 0.00660 -0.00227
Au25 -0.00294 0.00317 -0.01023
Au26 0.00132 -0.00098 0.00173
Au27 -0.00027 -0.00092 0.00016
Au28 0.00036 -0.00065 0.00010
Au29 -0.00319 0.00210 -0.00084
Au30 0.01759 -0.01801 -0.00884
Au31 0.00138 0.00154 0.00159
Au32 -0.00126 -0.00195 -0.00155
Au33 0.01227 0.00964 0.01026
Au34 -0.00115 -0.00143 0.00044
Au35 0.00002 0.00059 -0.00127
Au36 -0.00034 -0.00157 -0.00057
Hg1 0.00036 0.00111 0.00097
Hg2 0.00116 0.00069 -0.00024
Hg3 0.00094 -0.00064 -0.00257
Tl1 0.00405 -0.00079 0.00264
Tl2 -0.00245 0.00231 0.00141

Zn9 moved by -0.01500 0.00009 -0.00015
Na1 -0.00098 0.00000 0.00089
Na2 -0.00030 -0.00035 0.00031
Na3 -0.00011 0.00022 -0.00015
Na4 -0.00080 -0.00042 -0.00026
Zn1 0.00002 0.00026 0.00007
Zn2 0.00020 -0.00047 -0.00050
Zn3 -0.00258 0.00427 -0.00295
Zn4 0.00054 -0.00104 0.00026
Zn5 0.00002 0.00053 0.00090
Zn6 -0.00062 -0.00033 -0.00050
Zn7 -0.00136 0.00044 0.00167
Zn8 -0.00061 -0.00005 -0.00083
Zn9 0.09368 0.00019 -0.00482
Zn10 0.00052 0.00064 -0.00072
Zn11 -0.00130 0.00500 -0.00416
Zn12 0.00062 -0.00089 -0.00113
Ag1 -0.00154 0.00124 0.00128
Ag2 -0.00035 0.00046 0.00094
Ag3 -0.00078 -0.00129 0.00243
Au1 -0.00045 0.00067 -0.00034
Au2 -0.00031 -0.00083 -0.00082
Au3 0.00219 0.00022 0.00011
Au4 -0.03048 0.01318 0.01136
Au5 0.00087 0.00159 -0.00279
Au6 -0.00084 -0.00058 0.00084
Au7 0.00184 0.00112 0.00033
Au8 -0.03179 -0.01344 -0.01473
Au9 0.00149 0.00197 -0.00105
Au10 0.00292 -0.00210 0.00393
Au11 -0.00030 -0.00074 -0.00046
Au12 0.00017 -0.00128 -0.00016
Au13 0.00057 0.00046 -0.00131
Au14 -0.00073 0.00067 0.00068
Au15 -0.00125 -0.00027 0.00018
Au16 0.00156 0.00084 -0.00173
Au17 0.00236 0.00097 -0.00213
Au18 -0.00007 0.00048 -0.00052
Au19 0.00120 0.00109 0.00099
Au20 -0.00106 0.00034 -0.00124
Au21 0.00087 0.00040 -0.00046
Au22 0.00003 0.00062 -0.00007
Au23 -0.00002 0.00044 0.00011
Au24 0.00300 -0.00764 0.00361
Au25 0.00142 -0.00364 0.00808
Au26 0.00091 -0.00098 0.00100
Au27 -0.00048 -0.00094 0.00048
Au28 0.00002 -0.00088 0.00022
Au29 0.00321 -0.00347 0.00030
Au30 -0.01900 0.01425 0.01359
Au31 0.00106 0.00146 0.00139
Au32 -0.00128 -0.00190 -0.00159
Au33 -0.01352 -0.00906 -0.01192
Au34 -0.00153 -0.00091 0.00022
Au35 -0.00094 0.00073 -0.00053
Au36 -0.00075 -0.00158 -0.00070
Hg1 -0.00020 -0.00010 0.00033
Hg2 0.00019 -0.00020 -0.00032
Hg3 0.00005 -0.00027 -0.00154
Tl1 -0.00278 -0.00069 0.00229
Tl2 -0.00234 0.00159 0.00162

Zn9 moved by 0.00258 0.01478 -0.00004
Na1 0.00040 0.00031 -0.00032
Na2 -0.00022 -0.00032 0.00012
Na3 0.00026 0.00184 -0.00008
Na4 0.00061 0.00002 -0.00018
Zn1 -0.00005 0.00030 0.00017
Zn2 0.00000 -0.00067 0.00098
Zn3 -0.00343 0.00062 -0.00145
Zn4 0.00040 -0.00122 0.00048
Zn5 -0.00002 0.00053 0.00068
Zn6 -0.00052 -0.00053 -0.00041
Zn7 -0.00125 0.00067 0.00172
Zn8 -0.00072 -0.00024 -0.00069
Zn9 -0.01625 -0.06944 0.00279
Zn10 -0.00059 0.00122 -0.00022
Zn11 -0.00282 0.00174 -0.00298
Zn12 -0.00062 0.00142 0.00132
Ag1 -0.00142 0.00137 0.00131
Ag2 -0.00005 0.00141 0.00039
Ag3 0.00208 0.00030 0.00084
Au1 -0.00012 0.00037 -0.00011
Au2 -0.00042 -0.00106 0.00082
Au3 -0.00186 0.00436 0.00744
Au4 -0.00406 -0.00312 0.00097
Au5 0.00106 0.00181 -0.00278
Au6 -0.00077 -0.00037 0.00071
Au7 0.00102 0.00090 0.00057
Au8 0.01793 0.00205 0.00880
Au9 0.00135 0.00191 -0.00071
Au10 -0.00088 -0.00560 -0.00237
Au11 0.00096 0.00077 -0.00061
Au12 0.00047 -0.00147 0.00032
Au13 0.00088 0.00089 -0.00166
Au14 -0.00208 0.00113 0.00092
Au15 -0.00093 0.00013 0.00019
Au16 0.00154 0.00079 -0.00168
Au17 0.00274 0.00108 -0.00229
Au18 -0.00022 0.00033 -0.00037
Au19 0.00097 0.00066 0.00047
Au20 -0.00105 0.00102 -0.00146
Au21 0.00103 0.00079 -0.00046
Au22 0.00023 0.00035 -0.00067
Au23 0.00050 0.00013 -0.00017
Au24 0.00655 0.03440 -0.01149
Au25 0.00172 -0.00107 -0.01339
Au26 0.00089 -0.00105 0.00150
Au27 -0.00044 -0.00029 0.00058
Au28 0.00010 -0.00063 -0.00006
Au29 0.00160 0.01568 -0.00242
Au30 -0.01283 0.00278 0.00794
Au31 0.00126 0.00161 0.00200
Au32 -0.00141 -0.00174 -0.00143
Au33 0.00964 0.00238 0.00664
Au34 -0.00144 -0.00120 0.00022
Au35 -0.00054 0.00079 -0.00092
Au36 -0.00049 -0.00166 -0.00079
Hg1 0.00059 0.00113 0.00098
Hg2 0.00122 0.00094 -0.00024
Hg3 0.00063 -0.00046 -0.00213
Tl1 0.00125 -0.00107 0.00230
Tl2 -0.00239 0.00228 0.00034

Zn9 moved by -0.00258 -0.01478 0.00004
Na1 -0.00087 0.00051 0.00066
Na2 -0.00031 -0.00034 0.00026
Na3 -0.00045 -0.00102 -0.00013
Na4 0.00021 -0.00059 -0.00060
Zn1 -0.00011 0.00025 -0.00008
Zn2 0.00016 -0.00044 -0.00024
Zn3 0.00278 -0.00035 0.00375
Zn4 0.00059 -0.00125 -0.00008
Zn5 -0.00012 0.00061 0.00085
Zn6 0.00017 -0.00095 -0.00125
Zn7 -0.00132 0.00031 0.00150
Zn8 -0.00057 -0.00015 -0.00061
Zn9 0.01635 0.06940 -0.00249
Zn10 0.00079 -0.00134 -0.00091
Zn11 0.00436 0.00029 0.00319
Zn12 -0.00051 -0.00306 -0.00390
Ag1 -0.00147 0.00109 0.00117
Ag2 -0.00044 -0.00008 0.00130
Ag3 -0.00072 -0.00036 0.00224
Au1 -0.00003 0.00023 -0.00012
Au2 -0.00046 -0.00047 -0.00027
Au3 0.00087 -0.00537 -0.00776
Au4 0.00890 0.00154 -0.00299
Au5 0.00095 0.00164 -0.00283
Au6 -0.00076 -0.00074 0.00066
Au7 0.00114 0.00129 0.00097
Au8 -0.02140 -0.00157 -0.00823
Au9 0.00146 0.00193 -0.00106
Au10 -0.00105 0.00298 0.00369
Au11 -0.00023 -0.00120 -0.00048
Au12 0.00039 -0.00153 0.00012
Au13 0.00055 0.00011 -0.00128
Au14 0.00055 -0.00249 0.00052
Au15 -0.00086 -0.00053 0.00023
Au16 0.00156 0.00068 -0.00162
Au17 0.00271 0.00083 -0.00212
Au18 -0.00008 0.00060 -0.00052
Au19 0.00154 0.00186 0.00132
Au20 -0.00062 0.00008 -0.00116
Au21 0.00078 -0.00003 -0.00046
Au22 -0.00017 0.00103 0.00057
Au23 0.00007 0.00000 -0.00012
Au24 -0.00609 -0.03281 0.01197
Au25 -0.00339 0.00071 0.01144
Au26 0.00134 -0.00090 0.00123
Au27 -0.00031 -0.00157 0.00007
Au28 0.00028 -0.00091 0.00038
Au29 -0.00181 -0.01852 0.00215
Au30 0.01073 -0.00557 -0.00265
Au31 0.00118 0.00139 0.00098
Au32 -0.00114 -0.00210 -0.00172
Au33 -0.01056 -0.00126 -0.00793
Au34 -0.00125 -0.00113 0.00043
Au35 -0.00038 0.00053 -0.00089
Au36 -0.00060 -0.00149 -0.00049
Hg1 -0.00042 -0.00012 0.00032
Hg2 0.00011 -0.00046 -0.00033
Hg3 0.00035 -0.00045 -0.00197
Tl1 0.00002 -0.00039 0.00265
Tl2 -0.00240 0.00162 0.00265

Zn9 moved by 0.00410 0.00079 0.01441
Na1 -0.00055 0.00024 0.00000
Na2 -0.00051 -0.00048 0.00087
Na3 -0.00008 0.00057 -0.00020
Na4 0.00079 0.00001 0.00002
Zn1 -0.00016 0.00024 0.00008
Zn2 0.00074 -0.00010 0.00161
Zn3 0.00369 -0.00435 0.00359
Zn4 0.00035 -0.00101 0.00133
Zn5 -0.00016 0.00072 0.00076
Zn6 -0.00023 -0.00046 -0.00045
Zn7 -0.00123 0.00064 0.00172
Zn8 -0.00056 -0.00020 -0.00053
Zn9 -0.02000 -0.00167 -0.07543
Zn10 0.00005 0.00016 -0.00071
Zn11 0.00511 -0.00351 0.00302
Zn12 -0.00091 0.00211 0.00019
Ag1 -0.00141 0.00117 0.00134
Ag2 -0.00040 0.00019 0.00116
Ag3 0.00009 -0.00033 0.00122
Au1 0.00005 0.00035 0.00000
Au2 0.00081 -0.00037 0.00284
Au3 -0.00177 0.00682 0.00519
Au4 -0.00133 -0.00039 -0.00570
Au5 0.00115 0.00167 -0.00269
Au6 -0.00058 -0.00067 0.00096
Au7 0.00065 0.00098 0.00063
Au8 0.02200 0.00990 0.00687
Au9 0.00122 0.00186 -0.00084
Au10 -0.00542 -0.00323 0.02914
Au11 0.00069 -0.00015 -0.00055
Au12 0.00063 -0.00188 0.00060
Au13 0.00058 0.00040 -0.00106
Au14 -0.00104 -0.00057 0.00015
Au15 -0.00084 -0.00007 0.00050
Au16 0.00160 0.00090 -0.00152
Au17 0.00275 0.00108 -0.00216
Au18 -0.00002 0.00055 -0.00037
Au19 0.00138 0.00160 0.00106
Au20 -0.00072 0.00064 -0.00104
Au21 0.00097 0.00042 -0.00031
Au22 0.00011 0.00022 -0.00055
Au23 0.00046 -0.00029 0.00002
Au24 -0.00274 -0.00674 -0.00237
Au25 -0.00939 -0.00950 0.02484
Au26 0.00104 -0.00073 0.00160
Au27 -0.00012 -0.00150 0.00034
Au28 0.00071 -0.00113 0.00083
Au29 -0.00147 -0.00278 -0.00366
Au30 -0.00698 0.00138 -0.00034
Au31 0.00132 0.00150 0.00104
Au32 -0.00108 -0.00181 -0.00163
Au33 0.01291 0.00848 0.00524
Au34 -0.00134 -0.00120 0.00049
Au35 -0.00086 0.00076 -0.00036
Au36 -0.00050 -0.00170 -0.00060
Hg1 0.00049 0.00092 0.00114
Hg2 0.00084 0.00044 -0.00019
Hg3 0.00043 -0.00033 -0.00157
Tl1 0.00135 -0.00110 0.00217
Tl2 -0.00256 0.00133 0.00229

Zn9 moved by -0.00410 -0.00079 -0.01441
Na1 0.00007 0.00059 0.00035
Na2 -0.00001 -0.00016 -0.00051
Na3 -0.00009 0.00026 -0.00003
Na4 0.00002 -0.00058 -0.00079
Zn1 0.00001 0.00031 0.00001
Zn2 -0.00061 -0.00101 -0.00089
Zn3 -0.00442 0.00479 -0.00131
Zn4 0.00064 -0.00145 -0.00092
Zn5 0.00002 0.00041 0.00077
Zn6 -0.00011 -0.00102 -0.00122
Zn7 -0.00134 0.00034 0.00150
Zn8 -0.00073 -0.00019 -0.00077
Zn9 0.02071 0.00297 0.07607
Zn10 0.00013 -0.00026 -0.00042
Zn11 -0.00351 0.00537 -0.00279
Zn12 -0.00023 -0.00380 -0.00271
Ag1 -0.00147 0.00130 0.00113
Ag2 -0.00009 0.00113 0.00053
Ag3 0.00129 0.00028 0.00185
Au1 -0.00020 0.00024 -0.00023
Au2 -0.00166 -0.00114 -0.00222
Au3 0.00078 -0.00771 -0.00560
Au4 0.00626 -0.00112 0.00363
Au5 0.00084 0.00179 -0.00293
Au6 -0.00097 -0.00043 0.00039
Au7 0.00151 0.00121 0.00090
Au8 -0.02501 -0.00894 -0.00641
Au9 0.00159 0.00198 -0.00093
Au10 0.00389 0.00086 -0.03015
Au11 0.00004 -0.00030 -0.00054
Au12 0.00023 -0.00114 -0.00016
Au13 0.00085 0.00060 -0.00188
Au14 -0.00047 -0.00081 0.00129
Au15 -0.00096 -0.00033 -0.00008
Au16 0.00150 0.00056 -0.00177
Au17 0.00269 0.00084 -0.00226
Au18 -0.00028 0.00038 -0.00053
Au19 0.00112 0.00091 0.00074
Au20 -0.00093 0.00044 -0.00157
Au21 0.00084 0.00036 -0.00061
Au22 -0.00006 0.00117 0.00045
Au23 0.00011 0.00041 -0.00032
Au24 0.00273 0.00572 0.00381
Au25 0.00715 0.00842 -0.02549
Au26 0.00119 -0.00121 0.00114
Au27 -0.00063 -0.00037 0.00027
Au28 -0.00032 -0.00043 -0.00050
Au29 0.00146 0.00142 0.00309
Au30 0.00452 -0.00414 0.00588
Au31 0.00111 0.00149 0.00195
Au32 -0.00146 -0.00204 -0.00152
Au33 -0.01418 -0.00775 -0.00652
Au34 -0.00135 -0.00113 0.00017
Au35 -0.00006 0.00056 -0.00145
Au36 -0.00059 -0.00145 -0.00067
Hg1 -0.00032 0.00010 0.00015
Hg2 0.00051 0.00005 -0.00037
Hg3 0.00056 -0.00059 -0.00253
Tl1 -0.00007 -0.00036 0.00278
Tl2 -0.00222 0.00259 0.00072

Zn10 moved by 0.01500 -0.00009 0.00015
Na1 -0.00023 0.00060 0.00021
Na2 -0.00029 -0.00033 0.00023
Na3 0.00053 0.00084 -0.00080
Na4 0.00082 0.00027 -0.00069
Zn1 0.00036 -0.00006 -0.00020
Zn2 0.00005 -0.00050 0.00031
Zn3 -0.00032 0.00004 0.00127
Zn4 0.00064 -0.00108 0.00018
Zn5 -0.00029 0.00043 0.00160
Zn6 -0.00022 -0.00066 -0.00088
Zn7 -0.00134 0.00037 0.00160
Zn8 0.00198 -0.00486 0.00391
Zn9 0.00001 -0.00006 0.00021
Zn10 -0.09044 -0.00171 0.00198
Zn11 -0.00062 0.00105 0.00008
Zn12 0.00178 -0.00499 0.00329
Ag1 -0.00126 0.00123 0.00101
Ag2 0.00018 0.00053 0.00055
Ag3 0.00047 -0.00004 0.00142
Au1 0.00004 -0.00090 -0.00011
Au2 -0.00036 -0.00076 0.00019
Au3 -0.00048 -0.00067 -0.00022
Au4 0.00258 -0.00075 -0.00104
Au5 0.00104 0.00167 -0.00264
Au6 -0.00050 -0.00054 0.00061
Au7 0.00132 0.00118 0.00073
Au8 -0.00189 0.00048 0.00022
Au9 0.00128 0.00201 -0.00087
Au10 -0.00078 -0.00129 0.00057
Au11 -0.00233 0.00775 -0.00382
Au12 0.00060 -0.00169 0.00008
Au13 0.00051 0.00048 -0.00052
Au14 -0.00024 -0.00116 0.00102
Au15 0.03043 -0.01313 -0.01213
Au16 -0.00108 -0.00008 -0.00193
Au17 0.00289 0.00094 -0.00241
Au18 -0.00003 0.00040 -0.00020
Au19 0.02991 0.01383 0.01424
Au20 -0.00186 0.00052 -0.00109
Au21 -0.00269 0.00125 -0.00454
Au22 0.00007 0.00064 0.00006
Au23 0.00053 -0.00022 0.00036
Au24 0.00065 -0.00012 0.00058
Au25 -0.00065 -0.00030 -0.00092
Au26 -0.00123 0.00179 -0.00619
Au27 -0.00018 -0.00081 0.00024
Au28 0.00029 -0.00065 0.00006
Au29 0.01714 -0.01367 -0.01016
Au30 -0.00520 0.00234 0.00180
Au31 0.00132 0.00146 0.00151
Au32 -0.00103 -0.00199 -0.00167
Au33 0.00005 0.00028 -0.00022
Au34 0.01491 0.00884 0.01263
Au35 -0.00019 0.00060 -0.00086
Au36 -0.00004 -0.00165 -0.00090
Hg1 -0.00004 0.00067 0.00046
Hg2 0.00364 -0.00002 -0.00014
Hg3 0.00055 -0.00012 -0.00212
Tl1 0.00111 -0.00012 0.00229
Tl2 -0.00186 0.00244 0.00178

Zn10 moved by -0.01500 0.00009 -0.00015
Na1 -0.00026 0.00023 0.00014
Na2 -0.00024 -0.00032 0.00014
Na3 -0.00073 -0.00002 0.00059
Na4 0.00001 -0.00082 -0.00009
Zn1 -0.00053 0.00060 0.00028
Zn2 0.00011 -0.00061 0.00043
Zn3 -0.00027 0.00025 0.00107
Zn4 0.00035 -0.00138 0.00022
Zn5 0.00015 0.00069 -0.00005
Zn6 -0.00012 -0.00082 -0.00078
Zn7 -0.00123 0.00062 0.00162
Zn8 -0.00322 0.00434 -0.00507
Zn9 0.00088 0.00120 -0.00002
Zn10 0.09056 0.00197 -0.00256
Zn11 0.00209 0.00094 0.00007
Zn12 -0.00296 0.00348 -0.00593
Ag1 -0.00162 0.00124 0.00147
Ag2 -0.00067 0.00079 0.00114
Ag3 0.00090 0.00000 0.00168
Au1 -0.00020 0.00149 -0.00012
Au2 -0.00052 -0.00075 0.00037
Au3 -0.00046 -0.00055 -0.00041
Au4 0.00217 -0.00070 -0.00095
Au5 0.00096 0.00178 -0.00298
Au6 -0.00104 -0.00058 0.00076
Au7 0.00083 0.00100 0.00079
Au8 -0.00216 0.00002 0.00009
Au9 0.00153 0.00183 -0.00091
Au10 -0.00115 -0.00129 0.00060
Au11 0.00315 -0.00811 0.00272
Au12 0.00025 -0.00131 0.00037
Au13 0.00092 0.00051 -0.00243
Au14 -0.00126 -0.00022 0.00043
Au15 -0.03016 0.01186 0.01168
Au16 0.00417 0.00159 -0.00132
Au17 0.00255 0.00098 -0.00200
Au18 -0.00027 0.00053 -0.00068
Au19 -0.02931 -0.01227 -0.01340
Au20 0.00020 0.00053 -0.00154
Au21 0.00455 -0.00049 0.00350
Au22 -0.00001 0.00073 -0.00016
Au23 0.00003 0.00037 -0.00066
Au24 -0.00067 -0.00082 0.00074
Au25 -0.00097 -0.00014 -0.00122
Au26 0.00338 -0.00372 0.00895
Au27 -0.00056 -0.00104 0.00040
Au28 0.00009 -0.00088 0.00026
Au29 -0.01817 0.01309 0.01024
Au30 0.00273 -0.00525 0.00361
Au31 0.00112 0.00154 0.00144
Au32 -0.00152 -0.00186 -0.00151
Au33 -0.00054 0.00088 -0.00079
Au34 -0.01670 -0.01056 -0.01125
Au35 -0.00073 0.00072 -0.00094
Au36 -0.00105 -0.00151 -0.00038
Hg1 0.00020 0.00034 0.00082
Hg2 -0.00229 0.00052 -0.00041
Hg3 0.00042 -0.00080 -0.00198
Tl1 0.00016 -0.00133 0.00266
Tl2 -0.00291 0.00146 0.00122

Zn10 moved by 0.00258 0.01478 -0.00004
Na1 0.00015 0.00187 0.00015
Na2 -0.00028 -0.00029 0.00025
Na3 0.00049 0.00026 -0.00055
Na4 0.00083 -0.00021 -0.00056
Zn1 -0.00050 0.00054 0.00037
Zn2 0.00015 -0.00055 0.00024
Zn3 -0.00038 0.00013 0.00117
Zn4 0.00063 -0.00106 0.00028
Zn5 -0.00013 0.00050 0.00141
Zn6 -0.00009 -0.00082 -0.00068
Zn7 -0.00137 0.00042 0.00195
Zn8 -0.00427 0.00067 -0.00369
Zn9 -0.00034 0.00186 0.00046
Zn10 -0.01751 -0.07473 0.00421
Zn11 0.00059 0.00337 0.00311
Zn12 -0.00423 -0.00022 -0.00443
Ag1 -0.00148 0.00143 0.00111
Ag2 -0.00021 0.00061 0.00075
Ag3 0.00077 -0.00011 0.00144
Au1 -0.00136 0.00201 0.00020
Au2 -0.00047 -0.00045 0.00005
Au3 -0.00053 -0.00059 -0.00028
Au4 0.00233 -0.00046 -0.00115
Au5 0.00107 0.00166 -0.00283
Au6 -0.00067 -0.00044 0.00073
Au7 0.00086 0.00165 0.00052
Au8 -0.00233 -0.00031 -0.00013
Au9 0.00151 0.00172 -0.00151
Au10 -0.00091 -0.00088 0.00064
Au11 0.00666 0.03080 -0.01156
Au12 0.00067 -0.00138 0.00005
Au13 0.00073 0.00016 -0.00085
Au14 -0.00080 -0.00056 0.00065
Au15 -0.00684 -0.00263 0.00200
Au16 0.00034 0.00544 0.00564
Au17 0.00264 0.00116 -0.00219
Au18 -0.00001 0.00052 -0.00040
Au19 0.01956 0.00279 0.00830
Au20 -0.00099 0.00024 -0.00157
Au21 0.00113 -0.00345 -0.00432
Au22 -0.00007 0.00066 0.00015
Au23 0.00039 0.00004 0.00000
Au24 0.00054 0.00057 0.00065
Au25 -0.00111 -0.00021 -0.00083
Au26 0.00291 -0.00258 -0.00870
Au27 -0.00047 -0.00089 0.00029
Au28 0.00024 -0.00018 0.00040
Au29 -0.00970 0.00136 0.00390
Au30 0.00155 0.02663 -0.00196
Au31 0.00123 0.00162 0.00153
Au32 -0.00137 -0.00175 -0.00120
Au33 -0.00040 0.00067 -0.00070
Au34 0.01033 0.00066 0.00794
Au35 -0.00033 0.00074 -0.00102
Au36 -0.00052 -0.00154 -0.00072
Hg1 0.00001 0.00084 -0.00036
Hg2 0.00121 -0.00009 -0.00033
Hg3 0.00065 0.00041 -0.00253
Tl1 0.00123 -0.00017 0.00264
Tl2 -0.00169 0.00252 0.00187

Zn10 moved by -0.00258 -0.01478 0.00004
Na1 -0.00063 -0.00103 0.00018
Na2 -0.00024 -0.00036 0.00013
Na3 -0.00068 0.00057 0.00032
Na4 0.00000 -0.00035 -0.00021
Zn1 0.00035 0.00000 -0.00029
Zn2 0.00000 -0.00057 0.00051
Zn3 -0.00021 0.00017 0.00117
Zn4 0.00036 -0.00141 0.00011
Zn5 -0.00001 0.00063 0.00013
Zn6 -0.00026 -0.00066 -0.00099
Zn7 -0.00120 0.00056 0.00127
Zn8 0.00306 -0.00104 0.00244
Zn9 0.00119 -0.00072 -0.00026
Zn10 0.01831 0.07497 -0.00542
Zn11 0.00087 -0.00135 -0.00289
Zn12 0.00302 -0.00143 0.00186
Ag1 -0.00141 0.00104 0.00138
Ag2 -0.00028 0.00072 0.00093
Ag3 0.00061 0.00005 0.00164
Au1 0.00123 -0.00143 -0.00044
Au2 -0.00041 -0.00107 0.00051
Au3 -0.00041 -0.00063 -0.00035
Au4 0.00243 -0.00099 -0.00084
Au5 0.00094 0.00179 -0.00278
Au6 -0.00087 -0.00067 0.00064
Au7 0.00131 0.00051 0.00102
Au8 -0.00173 0.00082 0.00047
Au9 0.00130 0.00211 -0.00027
Au10 -0.00102 -0.00169 0.00052
Au11 -0.00645 -0.03366 0.01131
Au12 0.00018 -0.00162 0.00039
Au13 0.00070 0.00084 -0.00208
Au14 -0.00071 -0.00081 0.00078
Au15 0.00495 0.00237 -0.00155
Au16 0.00280 -0.00418 -0.00924
Au17 0.00281 0.00076 -0.00223
Au18 -0.00030 0.00041 -0.00049
Au19 -0.01760 -0.00025 -0.00671
Au20 -0.00067 0.00083 -0.00105
Au21 0.00070 0.00428 0.00328
Au22 0.00013 0.00072 -0.00026
Au23 0.00018 0.00010 -0.00029
Au24 -0.00058 -0.00150 0.00067
Au25 -0.00051 -0.00024 -0.00132
Au26 -0.00065 0.00054 0.01131
Au27 -0.00027 -0.00096 0.00036
Au28 0.00014 -0.00135 -0.00008
Au29 0.00947 -0.00283 -0.00436
Au30 -0.00371 -0.02730 0.00696
Au31 0.00121 0.00138 0.00143
Au32 -0.00117 -0.00210 -0.00197
Au33 -0.00008 0.00049 -0.00031
Au34 -0.01259 -0.00299 -0.00702
Au35 -0.00058 0.00058 -0.00078
Au36 -0.00056 -0.00162 -0.00055
Hg1 0.00015 0.00017 0.00166
Hg2 0.00014 0.00058 -0.00023
Hg3 0.00033 -0.00133 -0.00158
Tl1 0.00006 -0.00128 0.00231
Tl2 -0.00310 0.00138 0.00113

Zn10 moved by 0.00410 0.00079 0.01441
Na1 -0.00020 0.00059 0.00014
Na2 -0.00029 -0.00028 0.00019
Na3 -0.00042 0.00024 -0.00036
Na4 0.00012 -0.00039 -0.00061
Zn1 -0.00031 0.00061 0.00042
Zn2 -0.00002 -0.00043 0.00048
Zn3 -0.00023 0.00012 0.00130
Zn4 0.00052 -0.00106 0.00034
Zn5 0.00058 0.00098 0.00212
Zn6 -0.00026 -0.00068 -0.00079
Zn7 -0.00145 0.00076 0.00280
Zn8 0.00397 -0.00546 0.00215
Zn9 0.00044 0.00077 -0.00006
Zn10 -0.02184 -0.00071 -0.06869
Zn11 0.00037 0.00430 0.00185
Zn12 0.00412 -0.00552 0.00186
Ag1 -0.00140 0.00126 0.00100
Ag2 -0.00050 0.00072 0.00140
Ag3 0.00046 -0.00013 0.00139
Au1 -0.00033 0.00055 -0.00063
Au2 -0.00062 -0.00091 0.00058
Au3 -0.00040 -0.00052 -0.00028
Au4 0.00240 -0.00066 -0.00071
Au5 0.00111 0.00174 -0.00274
Au6 -0.00084 -0.00046 0.00098
Au7 0.00127 0.00098 0.00109
Au8 -0.00188 0.00055 0.00028
Au9 0.00144 0.00132 -0.00128
Au10 -0.00074 -0.00121 0.00081
Au11 -0.00239 -0.00638 -0.00353
Au12 0.00063 -0.00177 0.00027
Au13 0.00179 0.00075 0.00070
Au14 -0.00068 -0.00071 0.00094
Au15 -0.00520 0.00024 -0.00419
Au16 0.00049 0.00797 0.00347
Au17 0.00312 0.00070 -0.00176
Au18 0.00004 0.00016 -0.00007
Au19 0.02207 0.00936 0.00583
Au20 -0.00133 0.00038 -0.00172
Au21 -0.00485 -0.00257 0.02686
Au22 0.00009 0.00072 -0.00009
Au23 0.00048 -0.00030 0.00047
Au24 0.00042 -0.00041 0.00059
Au25 -0.00092 0.00017 -0.00082
Au26 -0.00536 -0.00777 0.02226
Au27 0.00015 -0.00113 0.00091
Au28 0.00032 -0.00086 0.00048
Au29 -0.00508 0.00156 -0.00318
Au30 -0.00305 -0.00435 -0.00128
Au31 0.00147 0.00160 0.00137
Au32 -0.00093 -0.00201 -0.00217
Au33 -0.00016 0.00047 -0.00045
Au34 0.01479 0.00741 0.00693
Au35 -0.00055 0.00046 -0.00069
Au36 -0.00080 -0.00150 0.00002
Hg1 -0.00007 -0.00012 0.00133
Hg2 0.00145 -0.00006 -0.00034
Hg3 0.00034 -0.00101 -0.00170
Tl1 0.00060 -0.00045 0.00243
Tl2 -0.00191 0.00235 0.00209

Zn10 moved by -0.00410 -0.00079 -0.01441
Na1 -0.00029 0.00023 0.00021
Na2 -0.00024 -0.00037 0.00018
Na3 0.00024 0.00059 0.00012
Na4 0.00070 -0.00018 -0.00016
Zn1 0.00016 -0.00006 -0.00034
Zn2 0.00017 -0.00068 0.00027
Zn3 -0.00037 0.00018 0.00104
Zn4 0.00048 -0.00140 0.00006
Zn5 -0.00070 0.00016 -0.00055
Zn6 -0.00008 -0.00081 -0.00087
Zn7 -0.00111 0.00022 0.00041
Zn8 -0.00510 0.00491 -0.00338
Zn9 0.00044 0.00034 0.00025
Zn10 0.02209 0.00056 0.06708
Zn11 0.00108 -0.00224 -0.00169
Zn12 -0.00541 0.00404 -0.00445
Ag1 -0.00149 0.00120 0.00150
Ag2 0.00001 0.00060 0.00028
Ag3 0.00093 0.00007 0.00169
Au1 0.00018 0.00006 0.00039
Au2 -0.00026 -0.00061 -0.00002
Au3 -0.00053 -0.00069 -0.00036
Au4 0.00235 -0.00078 -0.00128
Au5 0.00090 0.00171 -0.00287
Au6 -0.00069 -0.00065 0.00040
Au7 0.00088 0.00120 0.00044
Au8 -0.00217 -0.00004 0.00004
Au9 0.00137 0.00251 -0.00050
Au10 -0.00118 -0.00138 0.00036
Au11 0.00311 0.00601 0.00233
Au12 0.00022 -0.00123 0.00018
Au13 -0.00039 0.00024 -0.00368
Au14 -0.00084 -0.00066 0.00050
Au15 0.00324 -0.00057 0.00470
Au16 0.00265 -0.00684 -0.00698
Au17 0.00234 0.00121 -0.00264
Au18 -0.00033 0.00076 -0.00082
Au19 -0.02050 -0.00724 -0.00413
Au20 -0.00033 0.00069 -0.00089
Au21 0.00624 0.00311 -0.02585
Au22 -0.00003 0.00065 -0.00001
Au23 0.00008 0.00044 -0.00075
Au24 -0.00044 -0.00051 0.00073
Au25 -0.00071 -0.00062 -0.00133
Au26 0.00810 0.00633 -0.02090
Au27 -0.00090 -0.00071 -0.00028
Au28 0.00005 -0.00065 -0.00013
Au29 0.00511 -0.00302 0.00253
Au30 0.00062 0.00144 0.00674
Au31 0.00097 0.00141 0.00159
Au32 -0.00161 -0.00183 -0.00101
Au33 -0.00032 0.00068 -0.00056
Au34 -0.01659 -0.00929 -0.00596
Au35 -0.00036 0.00086 -0.00111
Au36 -0.00028 -0.00166 -0.00129
Hg1 0.00023 0.00111 -0.00005
Hg2 -0.00010 0.00056 -0.00022
Hg3 0.00065 0.00010 -0.00240
Tl1 0.00067 -0.00100 0.00251
Tl2 -0.00288 0.00155 0.00092

Zn11 moved by 0.01500 -0.00009 0.00015
Na1 -0.00027 0.00047 0.00016
Na2 -0.00016 -0.00009 0.00039
Na3 0.00016 0.00084 -0.00015
Na4 0.00057 -0.00025 -0.00060
Zn1 0.00004 0.00027 0.00005
Zn2 0.00004 -0.00064 0.00029
Zn3 -0.00036 0.00024 0.00101
Zn4 0.00104 -0.00145 -0.00012
Zn5 0.00229 -0.00337 0.00493
Zn6 -0.00012 -0.00082 -0.00069
Zn7 -0.00128 0.00051 0.00145
Zn8 -0.00107 -0.00116 -0.00054
Zn9 0.00248 -0.00341 0.00422
Zn10 -0.00127 0.00006 -0.00055
Zn11 -0.08148 0.00300 0.00879
Zn12 -0.00075 -0.00098 -0.00036
Ag1 -0.00134 0.00142 0.00111
Ag2 0.00136 0.00204 -0.00036
Ag3 0.00253 0.00011 0.00144
Au1 0.00001 0.00053 -0.00001
Au2 -0.00285 -0.00147 -0.00016
Au3 -0.00052 -0.00185 -0.00030
Au4 0.00303 -0.00133 -0.00041
Au5 0.00113 0.00174 -0.00299
Au6 -0.00072 -0.00041 0.00070
Au7 0.00157 0.00124 0.00057
Au8 -0.00494 0.00643 -0.00238
Au9 0.00169 0.00188 -0.00089
Au10 -0.00084 -0.00122 0.00023
Au11 0.00039 -0.00015 -0.00055
Au12 0.02380 0.00855 0.01156
Au13 0.00089 0.00064 -0.00169
Au14 -0.00050 -0.00096 0.00081
Au15 -0.00110 -0.00013 0.00051
Au16 0.00135 0.00072 -0.00187
Au17 0.00261 0.00099 -0.00238
Au18 0.00020 -0.00023 -0.00010
Au19 0.00124 0.00131 0.00083
Au20 -0.00056 0.00044 -0.00117
Au21 -0.00269 0.00394 -0.00109
Au22 0.00004 0.00076 0.00010
Au23 0.00036 0.00015 0.00006
Au24 0.00015 -0.00029 0.00062
Au25 0.02922 -0.01311 -0.01196
Au26 0.00111 -0.00108 0.00133
Au27 -0.00053 -0.00089 0.00172
Au28 -0.00213 0.00232 -0.00894
Au29 0.01304 0.00795 0.00991
Au30 -0.00474 -0.00051 -0.00031
Au31 0.00171 0.00130 0.00123
Au32 -0.00093 -0.00213 -0.00106
Au33 0.00020 0.00017 -0.00031
Au34 0.01606 -0.01514 -0.00936
Au35 -0.00162 0.00073 -0.00066
Au36 -0.00054 -0.00156 -0.00053
Hg1 0.00009 0.00071 0.00066
Hg2 0.00055 0.00059 -0.00064
Hg3 0.00071 -0.00057 -0.00217
Tl1 0.00399 0.00139 -0.00083
Tl2 -0.00232 0.00173 0.00142

Zn11 moved by -0.01500 0.00009 -0.00015
Na1 -0.00022 0.00035 0.00019
Na2 -0.00037 -0.00055 -0.00001
Na3 -0.00034 -0.00002 -0.00007
Na4 0.00026 -0.00031 -0.00018
Zn1 -0.00019 0.00027 0.00003
Zn2 0.00012 -0.00047 0.00045
Zn3 -0.00023 0.00005 0.00132
Zn4 -0.00003 -0.00100 0.00053
Zn5 -0.00239 0.00438 -0.00326
Zn6 -0.00022 -0.00066 -0.00097
Zn7 -0.00129 0.00047 0.00177
Zn8 -0.00023 0.00075 -0.00076
Zn9 -0.00162 0.00465 -0.00415
Zn10 0.00144 -0.00016 -0.00057
Zn11 0.08334 -0.00118 -0.00909
Zn12 -0.00038 -0.00065 -0.00217
Ag1 -0.00154 0.00104 0.00137
Ag2 -0.00186 -0.00073 0.00205
Ag3 -0.00116 -0.00018 0.00164
Au1 -0.00017 0.00007 -0.00023
Au2 0.00199 -0.00011 0.00067
Au3 -0.00041 0.00063 -0.00034
Au4 0.00170 -0.00010 -0.00159
Au5 0.00088 0.00171 -0.00263
Au6 -0.00081 -0.00070 0.00068
Au7 0.00058 0.00094 0.00095
Au8 0.00080 -0.00599 0.00270
Au9 0.00112 0.00196 -0.00088
Au10 -0.00108 -0.00136 0.00095
Au11 0.00034 -0.00029 -0.00055
Au12 -0.02143 -0.01082 -0.01033
Au13 0.00054 0.00035 -0.00125
Au14 -0.00102 -0.00040 0.00063
Au15 -0.00070 -0.00028 -0.00010
Au16 0.00175 0.00074 -0.00143
Au17 0.00283 0.00093 -0.00204
Au18 -0.00050 0.00115 -0.00079
Au19 0.00126 0.00118 0.00097
Au20 -0.00109 0.00064 -0.00144
Au21 0.00455 -0.00310 0.00017
Au22 0.00002 0.00062 -0.00020
Au23 0.00021 -0.00001 -0.00033
Au24 -0.00017 -0.00064 0.00071
Au25 -0.03301 0.01357 0.01062
Au26 0.00112 -0.00087 0.00140
Au27 -0.00022 -0.00096 -0.00107
Au28 0.00263 -0.00386 0.00925
Au29 -0.01384 -0.00992 -0.01108
Au30 0.00226 -0.00228 0.00584
Au31 0.00073 0.00170 0.00174
Au32 -0.00160 -0.00173 -0.00207
Au33 -0.00070 0.00099 -0.00071
Au34 -0.01777 0.01193 0.00942
Au35 0.00071 0.00062 -0.00112
Au36 -0.00054 -0.00160 -0.00073
Hg1 0.00007 0.00029 0.00062
Hg2 0.00079 -0.00011 0.00006
Hg3 0.00027 -0.00035 -0.00193
Tl1 -0.00269 -0.00281 0.00571
Tl2 -0.00246 0.00218 0.00160

Zn11 moved by 0.00258 0.01478 -0.00004
Na1 -0.00017 0.00056 -0.00028
Na2 -0.00006 0.00002 0.00047
Na3 0.00030 0.00084 -0.00005
Na4 0.00048 -0.00033 -0.00031
Zn1 0.00000 0.00040 0.00012
Zn2 -0.00005 -0.00052 0.00069
Zn3 -0.00018 0.00014 0.00121
Zn4 0.00023 -0.00110 0.00055
Zn5 -0.00366 0.00124 -0.00235
Zn6 -0.00017 -0.00078 -0.00083
Zn7 -0.00127 0.00043 0.00156
Zn8 -0.00144 0.00125 -0.00012
Zn9 -0.00320 0.00128 -0.00273
Zn10 -0.00010 0.00231 0.00261
Zn11 -0.01218 -0.06688 0.00758
Zn12 -0.00073 -0.00084 -0.00067
Ag1 -0.00119 0.00182 0.00084
Ag2 0.00127 0.00097 0.00000
Ag3 0.00090 -0.00009 0.00141
Au1 -0.00029 0.00030 0.00001
Au2 -0.00166 0.00448 0.00862
Au3 -0.00168 0.00109 0.00011
Au4 0.00235 -0.00064 -0.00105
Au5 0.00105 0.00170 -0.00290
Au6 -0.00057 -0.00084 0.00001
Au7 0.00147 0.00197 0.00059
Au8 0.00335 0.03118 -0.01027
Au9 0.00151 0.00202 -0.00093
Au10 -0.00113 -0.00106 0.00045
Au11 -0.00003 -0.00105 -0.00057
Au12 0.01467 -0.00090 0.00622
Au13 0.00068 0.00075 -0.00151
Au14 -0.00093 -0.00044 0.00068
Au15 -0.00127 -0.00024 0.00031
Au16 0.00148 0.00087 -0.00172
Au17 0.00223 0.00132 -0.00257
Au18 -0.00034 0.00059 -0.00070
Au19 0.00152 0.00141 0.00096
Au20 -0.00065 0.00051 -0.00138
Au21 0.00383 0.02239 -0.00455
Au22 -0.00016 0.00056 0.00003
Au23 0.00024 0.00025 0.00023
Au24 -0.00032 0.00021 0.00028
Au25 -0.00684 -0.00263 0.00054
Au26 0.00110 -0.00068 0.00168
Au27 -0.00028 -0.00130 0.00106
Au28 0.00258 -0.00200 -0.01259
Au29 0.01028 0.00112 0.00632
Au30 -0.00090 -0.00543 -0.00048
Au31 0.00124 0.00147 0.00148
Au32 -0.00098 -0.00183 -0.00146
Au33 0.00022 0.00040 -0.00051
Au34 -0.01200 0.00214 0.00482
Au35 -0.00071 0.00046 -0.00109
Au36 -0.00056 -0.00144 -0.00056
Hg1 0.00047 0.00136 0.00116
Hg2 0.00083 0.00026 -0.00045
Hg3 0.00044 -0.00021 -0.00221
Tl1 0.00355 -0.00092 0.00057
Tl2 -0.00252 0.00208 0.00167

Zn11 moved by -0.00258 -0.01478 0.00004
Na1 -0.00032 0.00026 0.00062
Na2 -0.00046 -0.00067 -0.00009
Na3 -0.00050 -0.00001 -0.00019
Na4 0.00034 -0.00023 -0.00046
Zn1 -0.00015 0.00015 -0.00003
Zn2 0.00020 -0.00059 0.00006
Zn3 -0.00041 0.00016 0.00113
Zn4 0.00076 -0.00136 -0.00015
Zn5 0.00359 -0.00009 0.00394
Zn6 -0.00016 -0.00070 -0.00083
Zn7 -0.00130 0.00055 0.00166
Zn8 0.00018 -0.00165 -0.00118
Zn9 0.00402 -0.00018 0.00288
Zn10 0.00029 -0.00242 -0.00381
Zn11 0.01311 0.06830 -0.00740
Zn12 -0.00041 -0.00078 -0.00185
Ag1 -0.00169 0.00065 0.00165
Ag2 -0.00177 0.00036 0.00169
Ag3 0.00048 0.00003 0.00167
Au1 0.00014 0.00029 -0.00024
Au2 0.00074 -0.00575 -0.00768
Au3 0.00072 -0.00229 -0.00074
Au4 0.00240 -0.00080 -0.00094
Au5 0.00095 0.00175 -0.00271
Au6 -0.00096 -0.00027 0.00137
Au7 0.00070 0.00021 0.00094
Au8 -0.00695 -0.02840 0.00980
Au9 0.00130 0.00182 -0.00083
Au10 -0.00080 -0.00152 0.00073
Au11 0.00076 0.00061 -0.00055
Au12 -0.01340 -0.00213 -0.00559
Au13 0.00074 0.00025 -0.00142
Au14 -0.00058 -0.00092 0.00076
Au15 -0.00052 -0.00016 0.00010
Au16 0.00162 0.00059 -0.00157
Au17 0.00323 0.00058 -0.00183
Au18 0.00003 0.00034 -0.00020
Au19 0.00098 0.00108 0.00084
Au20 -0.00101 0.00058 -0.00124
Au21 -0.00227 -0.02341 0.00397
Au22 0.00021 0.00081 -0.00014
Au23 0.00034 -0.00011 -0.00050
Au24 0.00028 -0.00112 0.00103
Au25 0.00531 0.00205 -0.00273
Au26 0.00113 -0.00126 0.00106
Au27 -0.00047 -0.00056 -0.00043
Au28 -0.00223 0.00058 0.01310
Au29 -0.01069 -0.00256 -0.00712
Au30 -0.00155 0.00257 0.00602
Au31 0.00120 0.00154 0.00147
Au32 -0.00156 -0.00201 -0.00170
Au33 -0.00070 0.00075 -0.00050
Au34 0.00960 -0.00447 -0.00428
Au35 -0.00020 0.00087 -0.00069
Au36 -0.00052 -0.00171 -0.00071
Hg1 -0.00033 -0.00036 0.00014
Hg2 0.00052 0.00023 -0.00012
Hg3 0.00055 -0.00070 -0.00189
Tl1 -0.00226 -0.00056 0.00436
Tl2 -0.00226 0.00182 0.00134

Zn11 moved by 0.00410 0.00079 0.01441
Na1 -0.00035 0.00004 0.00038
Na2 -0.00005 -0.00002 0.00047
Na3 -0.00006 0.00065 -0.00023
Na4 0.00019 -0.00020 -0.00019
Zn1 -0.00003 0.00049 0.00021
Zn2 0.00005 -0.00021 0.00159
Zn3 -0.00045 0.00017 0.00122
Zn4 0.00035 -0.00077 0.00053
Zn5 0.00438 -0.00405 0.00346
Zn6 -0.00003 -0.00074 -0.00078
Zn7 -0.00138 0.00060 0.00161
Zn8 -0.00056 0.00016 -0.00089
Zn9 0.00479 -0.00409 0.00295
Zn10 -0.00027 0.00300 0.00122
Zn11 -0.01229 0.00335 -0.07078
Zn12 0.00027 -0.00018 0.00017
Ag1 -0.00157 0.00075 0.00159
Ag2 -0.00083 0.00043 0.00040
Ag3 0.00127 -0.00016 0.00158
Au1 -0.00010 0.00038 0.00010
Au2 -0.00141 0.00773 0.00624
Au3 -0.00080 -0.00050 -0.00073
Au4 0.00223 -0.00091 -0.00097
Au5 0.00094 0.00178 -0.00270
Au6 -0.00059 -0.00103 0.00029
Au7 0.00129 0.00129 0.00089
Au8 -0.00450 -0.00593 -0.00276
Au9 0.00155 0.00204 -0.00091
Au10 -0.00070 -0.00173 0.00086
Au11 0.00027 -0.00009 -0.00041
Au12 0.01759 0.00497 0.00451
Au13 0.00124 0.00015 -0.00095
Au14 -0.00066 -0.00071 0.00082
Au15 -0.00128 0.00016 0.00051
Au16 0.00145 0.00058 -0.00158
Au17 0.00288 0.00082 -0.00217
Au18 -0.00011 0.00032 -0.00051
Au19 0.00138 0.00115 0.00097
Au20 -0.00084 0.00026 -0.00130
Au21 -0.00043 -0.00167 -0.00392
Au22 0.00008 0.00081 -0.00007
Au23 0.00068 -0.00017 -0.00028
Au24 0.00023 -0.00058 0.00088
Au25 -0.00368 -0.00025 -0.00587
Au26 0.00132 -0.00107 0.00170
Au27 0.00097 -0.00067 0.00322
Au28 -0.00899 -0.01062 0.02792
Au29 0.01314 0.00645 0.00495
Au30 -0.00549 -0.00331 0.02898
Au31 0.00099 0.00144 0.00209
Au32 -0.00104 -0.00203 -0.00116
Au33 -0.00023 0.00017 0.00000
Au34 -0.00639 0.00101 -0.00246
Au35 -0.00096 0.00057 -0.00126
Au36 -0.00040 -0.00158 -0.00084
Hg1 0.00015 0.00073 0.00070
Hg2 0.00033 0.00051 -0.00040
Hg3 0.00033 -0.00022 -0.00244
Tl1 -0.00144 -0.00139 0.00191
Tl2 -0.00247 0.00188 0.00161

Zn11 moved by -0.00410 -0.00079 -0.01441
Na1 -0.00013 0.00080 -0.00004
Na2 -0.00047 -0.00063 -0.00009
Na3 -0.00012 0.00018 0.00000
Na4 0.00063 -0.00036 -0.00058
Zn1 -0.00013 0.00006 -0.00012
Zn2 0.00010 -0.00089 -0.00083
Zn3 -0.00014 0.00012 0.00112
Zn4 0.00064 -0.00169 -0.00014
Zn5 -0.00438 0.00503 -0.00185
Zn6 -0.00031 -0.00075 -0.00088
Zn7 -0.00119 0.00038 0.00161
Zn8 -0.00073 -0.00054 -0.00040
Zn9 -0.00405 0.00537 -0.00283
Zn10 0.00045 -0.00316 -0.00235
Zn11 0.01388 -0.00117 0.07109
Zn12 -0.00143 -0.00147 -0.00272
Ag1 -0.00131 0.00171 0.00089
Ag2 0.00035 0.00090 0.00128
Ag3 0.00011 0.00010 0.00150
Au1 -0.00005 0.00021 -0.00033
Au2 0.00048 -0.00885 -0.00541
Au3 -0.00014 -0.00073 0.00010
Au4 0.00252 -0.00053 -0.00102
Au5 0.00106 0.00167 -0.00292
Au6 -0.00095 -0.00007 0.00109
Au7 0.00086 0.00088 0.00063
Au8 0.00047 0.00639 0.00318
Au9 0.00126 0.00181 -0.00087
Au10 -0.00124 -0.00085 0.00030
Au11 0.00046 -0.00035 -0.00069
Au12 -0.01598 -0.00768 -0.00396
Au13 0.00020 0.00083 -0.00198
Au14 -0.00086 -0.00066 0.00062
Au15 -0.00052 -0.00055 -0.00009
Au16 0.00165 0.00088 -0.00172
Au17 0.00257 0.00110 -0.00225
Au18 -0.00020 0.00062 -0.00039
Au19 0.00111 0.00134 0.00083
Au20 -0.00082 0.00082 -0.00132
Au21 0.00226 0.00255 0.00295
Au22 -0.00002 0.00057 -0.00004
Au23 -0.00012 0.00030 0.00003
Au24 -0.00026 -0.00034 0.00044
Au25 0.00224 -0.00028 0.00364
Au26 0.00090 -0.00089 0.00101
Au27 -0.00170 -0.00117 -0.00253
Au28 0.00873 0.00845 -0.02598
Au29 -0.01389 -0.00826 -0.00575
Au30 0.00344 0.00071 -0.02559
Au31 0.00145 0.00157 0.00086
Au32 -0.00150 -0.00182 -0.00200
Au33 -0.00026 0.00098 -0.00101
Au34 0.00366 -0.00330 0.00322
Au35 0.00004 0.00076 -0.00053
Au36 -0.00068 -0.00158 -0.00043
Hg1 0.00001 0.00028 0.00058
Hg2 0.00101 -0.00003 -0.00016
Hg3 0.00066 -0.00070 -0.00167
Tl1 0.00270 -0.00007 0.00306
Tl2 -0.00231 0.00202 0.00141

Zn12 moved by 0.01500 -0.00009 0.00015
Na1 -0.00008 0.00078 0.00013
Na2 -0.00031 -0.00018 0.00013
Na3 -0.00013 0.00053 -0.00020
Na4 0.00194 -0.00029 -0.00023
Zn1 -0.00002 0.00021 0.00017
Zn2 0.00219 -0.00430 0.00421
Zn3 -0.00068 -0.00071 0.00137
Zn4 0.00067 -0.00110 -0.00002
Zn5 -0.00013 0.00049 0.00068
Zn6 -0.00003 -0.00071 -0.00081
Zn7 -0.00075 0.00011 0.00122
Zn8 -0.00062 -0.00006 -0.00077
Zn9 -0.00075 0.00072 0.00006
Zn10 0.00248 -0.00423 0.00408
Zn11 0.00054 0.00088 0.00104
Zn12 -0.09084 -0.00229 0.00445
Ag1 -0.00113 0.00167 0.00160
Ag2 -0.00012 0.00052 0.00062
Ag3 0.00094 0.00005 0.00139
Au1 0.00008 -0.00006 0.00003
Au2 -0.00029 -0.00066 0.00013
Au3 -0.00065 -0.00056 -0.00061
Au4 0.00205 -0.00098 -0.00093
Au5 0.00133 0.00131 -0.00245
Au6 -0.00086 -0.00055 0.00043
Au7 0.00129 0.00105 0.00078
Au8 -0.00204 0.00043 0.00027
Au9 0.00135 0.00211 -0.00085
Au10 -0.00456 0.00149 -0.00002
Au11 0.00058 -0.00022 -0.00073
Au12 0.00056 -0.00149 0.00038
Au13 -0.00148 0.00007 -0.00165
Au14 -0.00081 -0.00069 0.00087
Au15 -0.00025 -0.00093 0.00077
Au16 0.00125 -0.00078 -0.00148
Au17 0.00271 0.00096 -0.00224
Au18 -0.00016 0.00039 -0.00037
Au19 -0.00163 0.00926 -0.00225
Au20 -0.00029 0.00082 -0.00135
Au21 0.00102 0.00048 -0.00075
Au22 0.00034 0.00066 -0.00007
Au23 0.02563 0.01134 0.01276
Au24 -0.00006 -0.00039 0.00076
Au25 -0.00087 -0.00026 -0.00115
Au26 0.03166 -0.01462 -0.01099
Au27 -0.00308 0.00195 -0.00741
Au28 0.00009 -0.00081 0.00144
Au29 -0.00332 -0.00006 -0.00355
Au30 0.01563 0.00983 0.01584
Au31 0.00154 0.00118 0.00201
Au32 -0.00078 -0.00200 -0.00175
Au33 0.01774 -0.01443 -0.01120
Au34 -0.00099 -0.00143 0.00050
Au35 -0.00042 0.00064 -0.00088
Au36 -0.00148 -0.00159 -0.00054
Hg1 0.00005 0.00051 0.00064
Hg2 0.00381 0.00225 -0.00310
Hg3 0.00311 0.00202 -0.00408
Tl1 0.00131 -0.00068 0.00218
Tl2 -0.00226 0.00232 0.00146

Zn12 moved by -0.01500 0.00009 -0.00015
Na1 -0.00041 0.00005 0.00021
Na2 -0.00022 -0.00047 0.00025
Na3 -0.00005 0.00030 -0.00004
Na4 -0.00111 -0.00027 -0.00054
Zn1 -0.00014 0.00034 -0.00008
Zn2 -0.00206 0.00329 -0.00357
Zn3 0.00009 0.00101 0.00097
Zn4 0.00033 -0.00136 0.00042
Zn5 -0.00001 0.00064 0.00085
Zn6 -0.00031 -0.00077 -0.00085
Zn7 -0.00183 0.00086 0.00200
Zn8 -0.00067 -0.00033 -0.00053
Zn9 0.00163 0.00039 0.00012
Zn10 -0.00227 0.00401 -0.00507
Zn11 0.00091 0.00113 -0.00087
Zn12 0.08951 0.00077 -0.00663
Ag1 -0.00175 0.00079 0.00088
Ag2 -0.00037 0.00081 0.00107
Ag3 0.00044 -0.00011 0.00170
Au1 -0.00022 0.00066 -0.00026
Au2 -0.00059 -0.00085 0.00044
Au3 -0.00029 -0.00066 -0.00003
Au4 0.00270 -0.00045 -0.00104
Au5 0.00066 0.00215 -0.00318
Au6 -0.00067 -0.00057 0.00094
Au7 0.00086 0.00112 0.00074
Au8 -0.00201 0.00009 0.00004
Au9 0.00145 0.00173 -0.00093
Au10 0.00260 -0.00416 0.00119
Au11 0.00015 -0.00023 -0.00036
Au12 0.00029 -0.00152 0.00004
Au13 0.00289 0.00097 -0.00124
Au14 -0.00070 -0.00068 0.00057
Au15 -0.00153 0.00052 -0.00034
Au16 0.00184 0.00224 -0.00181
Au17 0.00274 0.00096 -0.00219
Au18 -0.00014 0.00054 -0.00052
Au19 0.00425 -0.00669 0.00405
Au20 -0.00137 0.00026 -0.00125
Au21 0.00079 0.00030 -0.00018
Au22 -0.00028 0.00072 -0.00004
Au23 -0.02681 -0.01203 -0.01397
Au24 0.00003 -0.00055 0.00056
Au25 -0.00076 -0.00019 -0.00101
Au26 -0.02738 0.01179 0.01288
Au27 0.00223 -0.00379 0.00810
Au28 0.00030 -0.00072 -0.00112
Au29 0.00336 -0.00137 0.00291
Au30 -0.01713 -0.01198 -0.00966
Au31 0.00088 0.00183 0.00093
Au32 -0.00177 -0.00185 -0.00140
Au33 -0.01928 0.01653 0.01085
Au34 -0.00169 -0.00091 0.00016
Au35 -0.00050 0.00068 -0.00093
Au36 0.00039 -0.00159 -0.00077
Hg1 0.00011 0.00050 0.00065
Hg2 -0.00247 -0.00179 0.00257
Hg3 -0.00211 -0.00290 -0.00004
Tl1 -0.00003 -0.00076 0.00278
Tl2 -0.00252 0.00159 0.00156

Zn12 moved by 0.00258 0.01478 -0.00004
Na1 0.00013 0.00079 0.00024
Na2 -0.00020 -0.00009 -0.00010
Na3 -0.00002 0.00056 -0.00063
Na4 0.00058 -0.00064 -0.00059
Zn1 -0.00012 0.00027 0.00000
Zn2 -0.00339 0.00016 -0.00262
Zn3 -0.00119 0.00160 0.00163
Zn4 0.00068 -0.00121 0.00017
Zn5 -0.00019 0.00057 0.00099
Zn6 -0.00004 -0.00047 -0.00076
Zn7 -0.00139 0.00060 0.00199
Zn8 -0.00050 -0.00018 -0.00061
Zn9 0.00030 0.00282 0.00300
Zn10 -0.00361 0.00058 -0.00357
Zn11 0.00052 0.00098 0.00095
Zn12 -0.01783 -0.07617 0.00503
Ag1 -0.00115 0.00162 0.00165
Ag2 -0.00029 0.00082 0.00066
Ag3 0.00062 -0.00003 0.00155
Au1 -0.00019 0.00047 -0.00009
Au2 -0.00062 -0.00054 -0.00003
Au3 -0.00049 -0.00040 -0.00057
Au4 0.00190 -0.00076 -0.00084
Au5 0.00099 0.00167 -0.00284
Au6 -0.00110 -0.00024 0.00045
Au7 0.00113 0.00094 0.00071
Au8 -0.00175 0.00045 0.00025
Au9 0.00136 0.00198 -0.00083
Au10 0.00203 0.02400 -0.00394
Au11 0.00002 0.00030 -0.00100
Au12 0.00038 -0.00135 0.00061
Au13 -0.00021 0.00433 0.00524
Au14 -0.00107 -0.00067 0.00089
Au15 -0.00098 -0.00028 0.00025
Au16 -0.00002 0.00230 -0.00120
Au17 0.00280 0.00030 -0.00285
Au18 -0.00032 0.00048 -0.00032
Au19 0.00791 0.03523 -0.01103
Au20 -0.00042 0.00128 -0.00141
Au21 0.00084 0.00062 -0.00072
Au22 0.00009 0.00073 -0.00007
Au23 0.01612 0.00149 0.00693
Au24 -0.00021 -0.00126 0.00053
Au25 -0.00090 0.00009 -0.00084
Au26 -0.00546 -0.00256 0.00354
Au27 0.00166 -0.00212 -0.01153
Au28 0.00030 -0.00105 0.00090
Au29 0.00021 -0.00437 -0.00342
Au30 0.01193 0.00141 0.01127
Au31 0.00152 0.00147 0.00139
Au32 -0.00117 -0.00183 -0.00167
Au33 -0.01231 0.00410 0.00496
Au34 -0.00107 -0.00132 0.00033
Au35 -0.00047 0.00078 -0.00090
Au36 -0.00070 -0.00185 -0.00093
Hg1 -0.00003 0.00063 0.00082
Hg2 0.00334 0.00013 -0.00192
Hg3 0.00326 0.00015 -0.00352
Tl1 0.00079 -0.00064 0.00243
Tl2 -0.00200 0.00330 0.00196

Zn12 moved by -0.00258 -0.01478 0.00004
Na1 -0.00061 0.00004 0.00011
Na2 -0.00032 -0.00055 0.00047
Na3 -0.00016 0.00027 0.00041
Na4 0.00024 0.00008 -0.00018
Zn1 -0.00004 0.00028 0.00009
Zn2 0.00348 -0.00129 0.00332
Zn3 0.00057 -0.00129 0.00072
Zn4 0.00031 -0.00125 0.00023
Zn5 0.00005 0.00057 0.00054
Zn6 -0.00030 -0.00102 -0.00090
Zn7 -0.00117 0.00038 0.00123
Zn8 -0.00078 -0.00021 -0.00069
Zn9 0.00058 -0.00169 -0.00275
Zn10 0.00386 -0.00066 0.00249
Zn11 0.00093 0.00102 -0.00079
Zn12 0.01734 0.07529 -0.00792
Ag1 -0.00173 0.00084 0.00083
Ag2 -0.00020 0.00051 0.00103
Ag3 0.00076 -0.00003 0.00153
Au1 0.00004 0.00012 -0.00014
Au2 -0.00026 -0.00098 0.00059
Au3 -0.00045 -0.00081 -0.00007
Au4 0.00285 -0.00068 -0.00114
Au5 0.00102 0.00178 -0.00277
Au6 -0.00045 -0.00086 0.00091
Au7 0.00103 0.00123 0.00082
Au8 -0.00230 0.00008 0.00007
Au9 0.00145 0.00186 -0.00094
Au10 -0.00373 -0.02468 0.00477
Au11 0.00072 -0.00076 -0.00008
Au12 0.00047 -0.00166 -0.00019
Au13 0.00165 -0.00356 -0.00850
Au14 -0.00044 -0.00070 0.00054
Au15 -0.00082 -0.00011 0.00017
Au16 0.00314 -0.00085 -0.00211
Au17 0.00265 0.00161 -0.00157
Au18 0.00002 0.00046 -0.00058
Au19 -0.00599 -0.03531 0.01382
Au20 -0.00125 -0.00021 -0.00120
Au21 0.00097 0.00015 -0.00021
Au22 -0.00003 0.00065 -0.00004
Au23 -0.01601 -0.00130 -0.00742
Au24 0.00017 0.00031 0.00082
Au25 -0.00072 -0.00055 -0.00132
Au26 0.00760 0.00075 -0.00077
Au27 -0.00238 0.00015 0.01202
Au28 0.00009 -0.00048 -0.00057
Au29 -0.00020 0.00300 0.00278
Au30 -0.01388 -0.00419 -0.00555
Au31 0.00092 0.00153 0.00157
Au32 -0.00138 -0.00202 -0.00148
Au33 0.01152 -0.00296 -0.00585
Au34 -0.00163 -0.00101 0.00032
Au35 -0.00045 0.00054 -0.00090
Au36 -0.00039 -0.00131 -0.00036
Hg1 0.00019 0.00038 0.00047
Hg2 -0.00200 0.00039 0.00137
Hg3 -0.00226 -0.00107 -0.00059
Tl1 0.00049 -0.00082 0.00252
Tl2 -0.00277 0.00062 0.00103

Zn12 moved by 0.00410 0.00079 0.01441
Na1 -0.00020 0.00063 0.00005
Na2 -0.00038 -0.00082 0.00034
Na3 -0.00022 0.00004 0.00012
Na4 0.00081 -0.00054 -0.00067
Zn1 0.00006 0.00028 0.00009
Zn2 0.00383 -0.00471 0.00270
Zn3 -0.00035 0.00049 0.00091
Zn4 0.00044 -0.00120 0.00022
Zn5 -0.00014 0.00081 0.00191
Zn6 -0.00017 -0.00050 -0.00075
Zn7 -0.00139 0.00090 0.00192
Zn8 -0.00077 -0.00020 -0.00060
Zn9 -0.00001 0.00332 0.00159
Zn10 0.00496 -0.00501 0.00263
Zn11 0.00153 0.00140 0.00157
Zn12 -0.01937 -0.00049 -0.06984
Ag1 -0.00114 0.00154 0.00164
Ag2 -0.00017 0.00076 0.00052
Ag3 0.00043 0.00003 0.00190
Au1 -0.00008 0.00025 0.00005
Au2 0.00000 -0.00117 0.00087
Au3 -0.00069 -0.00075 -0.00020
Au4 0.00207 -0.00055 -0.00085
Au5 0.00102 0.00164 -0.00289
Au6 -0.00069 -0.00060 0.00080
Au7 0.00108 0.00081 0.00068
Au8 -0.00199 0.00007 0.00030
Au9 0.00138 0.00202 -0.00085
Au10 -0.00251 -0.00358 -0.00270
Au11 0.00065 -0.00040 -0.00034
Au12 0.00076 -0.00163 -0.00023
Au13 -0.00007 0.00720 0.00341
Au14 -0.00071 -0.00044 0.00091
Au15 -0.00080 -0.00038 0.00039
Au16 0.00118 0.00097 -0.00206
Au17 0.00299 0.00045 -0.00269
Au18 -0.00010 0.00049 -0.00036
Au19 -0.00182 -0.00643 -0.00171
Au20 -0.00053 0.00072 -0.00116
Au21 0.00103 0.00000 -0.00002
Au22 0.00009 0.00076 -0.00009
Au23 0.01953 0.00762 0.00502
Au24 0.00009 -0.00030 0.00067
Au25 -0.00072 -0.00035 -0.00058
Au26 -0.00309 -0.00023 -0.00292
Au27 -0.00766 -0.00941 0.02646
Au28 0.00154 -0.00050 0.00264
Au29 -0.00430 -0.00241 0.02285
Au30 0.01610 0.00831 0.01052
Au31 0.00133 0.00137 0.00187
Au32 -0.00147 -0.00201 -0.00104
Au33 -0.00580 0.00315 -0.00358
Au34 -0.00141 -0.00137 0.00076
Au35 -0.00021 0.00070 -0.00091
Au36 -0.00078 -0.00176 -0.00083
Hg1 0.00012 0.00053 0.00074
Hg2 -0.00104 -0.00037 -0.00062
Hg3 -0.00055 -0.00086 -0.00279
Tl1 0.00068 -0.00065 0.00267
Tl2 -0.00234 0.00237 0.00150

Zn12 moved by -0.00410 -0.00079 -0.01441
Na1 -0.00028 0.00020 0.00030
Na2 -0.00015 0.00018 0.00003
Na3 0.00004 0.00078 -0.00035
Na4 0.00001 -0.00002 -0.00010
Zn1 -0.00022 0.00027 0.00000
Zn2 -0.00380 0.00373 -0.00200
Zn3 -0.00023 -0.00021 0.00142
Zn4 0.00056 -0.00127 0.00018
Zn5 0.00001 0.00032 -0.00039
Zn6 -0.00017 -0.00098 -0.00092
Zn7 -0.00117 0.00008 0.00131
Zn8 -0.00052 -0.00019 -0.00070
Zn9 0.00088 -0.00215 -0.00140
Zn10 -0.00463 0.00474 -0.00368
Zn11 -0.00006 0.00062 -0.00138
Zn12 0.01802 -0.00140 0.06740
Ag1 -0.00174 0.00092 0.00084
Ag2 -0.00032 0.00056 0.00118
Ag3 0.00094 -0.00008 0.00118
Au1 -0.00006 0.00034 -0.00028
Au2 -0.00088 -0.00034 -0.00032
Au3 -0.00025 -0.00047 -0.00043
Au4 0.00268 -0.00089 -0.00113
Au5 0.00098 0.00180 -0.00272
Au6 -0.00084 -0.00052 0.00057
Au7 0.00107 0.00137 0.00084
Au8 -0.00205 0.00046 0.00002
Au9 0.00142 0.00181 -0.00092
Au10 0.00058 0.00090 0.00391
Au11 0.00007 -0.00004 -0.00076
Au12 0.00010 -0.00137 0.00064
Au13 0.00153 -0.00655 -0.00660
Au14 -0.00081 -0.00092 0.00052
Au15 -0.00099 -0.00002 0.00003
Au16 0.00192 0.00051 -0.00123
Au17 0.00246 0.00146 -0.00173
Au18 -0.00020 0.00044 -0.00054
Au19 0.00430 0.00900 0.00339
Au20 -0.00113 0.00037 -0.00144
Au21 0.00080 0.00077 -0.00089
Au22 -0.00003 0.00061 -0.00002
Au23 -0.01984 -0.00783 -0.00542
Au24 -0.00012 -0.00064 0.00065
Au25 -0.00090 -0.00009 -0.00156
Au26 0.00515 -0.00165 0.00575
Au27 0.00749 0.00819 -0.02745
Au28 -0.00118 -0.00104 -0.00236
Au29 0.00394 0.00081 -0.02175
Au30 -0.01758 -0.01061 -0.00475
Au31 0.00110 0.00163 0.00108
Au32 -0.00107 -0.00184 -0.00211
Au33 0.00536 -0.00204 0.00246
Au34 -0.00127 -0.00097 -0.00011
Au35 -0.00071 0.00062 -0.00089
Au36 -0.00031 -0.00140 -0.00045
Hg1 0.00004 0.00048 0.00054
Hg2 0.00241 0.00087 0.00004
Hg3 0.00152 -0.00006 -0.00129
Tl1 0.00061 -0.00080 0.00227
Tl2 -0.00244 0.00153 0.00152

Ag1 moved by 0.01500 -0.00009 0.00015
Na1 -0.00036 0.00051 0.00003
Na2 -0.00025 -0.00043 0.00021
Na3 -0.00018 0.00039 -0.00005
Na4 0.00052 -0.00034 -0.00050
Zn1 0.00152 0.00150 -0.00130
Zn2 0.00016 -0.00059 0.00037
Zn3 -0.00020 0.00024 0.00096
Zn4 0.00076 -0.00086 0.00025
Zn5 0.00140 0.00171 -0.00033
Zn6 -0.00034 -0.00046 -0.00095
Zn7 0.00055 0.00028 0.00160
Zn8 -0.00033 -0.00024 -0.00098
Zn9 0.00054 0.00057 0.00010
Zn10 0.00027 -0.00012 -0.00057
Zn11 0.00083 0.00123 -0.00009
Zn12 -0.00026 -0.00057 -0.00104
Ag1 -0.06937 -0.00086 -0.00103
Ag2 0.00515 -0.00719 0.00968
Ag3 0.00063 0.00000 0.00144
Au1 -0.00016 0.00021 -0.00017
Au2 -0.00043 -0.00124 0.00023
Au3 -0.00043 -0.00017 -0.00010
Au4 0.00267 -0.00066 -0.00086
Au5 0.00088 0.00181 -0.00271
Au6 -0.00186 0.00327 -0.00088
Au7 0.00099 0.00070 0.00048
Au8 -0.00213 0.00023 0.00026
Au9 0.00086 0.00173 -0.00041
Au10 -0.00072 -0.00110 0.00028
Au11 0.00047 -0.00019 -0.00046
Au12 0.00051 -0.00139 0.00043
Au13 0.02257 0.01162 0.00862
Au14 -0.00053 -0.00078 0.00082
Au15 -0.00055 -0.00026 -0.00003
Au16 0.00117 0.00028 -0.00140
Au17 0.00801 -0.00139 -0.00535
Au18 -0.00026 0.00023 -0.00029
Au19 0.00124 0.00130 0.00183
Au20 -0.00269 0.00233 -0.00746
Au21 0.00053 0.00169 -0.00446
Au22 0.01514 0.00877 0.00603
Au23 -0.00207 0.00038 0.00085
Au24 0.00018 -0.00034 0.00039
Au25 -0.00079 -0.00019 -0.00112
Au26 -0.00111 -0.00125 0.00125
Au27 -0.00010 -0.00077 0.00024
Au28 -0.00115 0.00931 -0.00318
Au29 -0.00002 -0.00077 -0.00031
Au30 -0.00104 -0.00135 0.00280
Au31 0.00112 0.00037 0.00155
Au32 -0.00104 -0.00229 -0.00133
Au33 -0.00026 0.00056 -0.00057
Au34 -0.00141 -0.00137 0.00047
Au35 -0.00035 0.00081 -0.00092
Au36 0.02232 -0.01480 -0.01236
Hg1 -0.00555 -0.00196 -0.00071
Hg2 0.00056 0.00023 -0.00030
Hg3 0.00050 -0.00069 -0.00198
Tl1 0.00073 -0.00067 0.00255
Tl2 0.00314 -0.00694 0.01046

Ag1 moved by -0.01500 0.00009 -0.00015
Na1 -0.00013 0.00031 0.00032
Na2 -0.00028 -0.00022 0.00016
Na3 0.00000 0.00044 -0.00018
Na4 0.00031 -0.00022 -0.00027
Zn1 -0.00170 -0.00098 0.00141
Zn2 -0.00001 -0.00053 0.00037
Zn3 -0.00039 0.00005 0.00138
Zn4 0.00023 -0.00162 0.00014
Zn5 -0.00153 -0.00055 0.00184
Zn6 -0.00001 -0.00103 -0.00072
Zn7 -0.00311 0.00070 0.00162
Zn8 -0.00095 -0.00016 -0.00033
Zn9 0.00034 0.00055 0.00009
Zn10 -0.00009 0.00002 -0.00057
Zn11 0.00063 0.00078 0.00025
Zn12 -0.00088 -0.00105 -0.00147
Ag1 0.06736 0.00236 0.00277
Ag2 -0.00581 0.00885 -0.00836
Ag3 0.00074 -0.00006 0.00164
Au1 0.00002 0.00038 -0.00006
Au2 -0.00044 -0.00026 0.00033
Au3 -0.00051 -0.00105 -0.00054
Au4 0.00209 -0.00078 -0.00112
Au5 0.00112 0.00163 -0.00289
Au6 0.00036 -0.00446 0.00228
Au7 0.00116 0.00147 0.00104
Au8 -0.00192 0.00028 0.00004
Au9 0.00194 0.00211 -0.00136
Au10 -0.00120 -0.00147 0.00090
Au11 0.00026 -0.00025 -0.00063
Au12 0.00034 -0.00161 0.00001
Au13 -0.01980 -0.00989 -0.01092
Au14 -0.00099 -0.00058 0.00063
Au15 -0.00124 -0.00013 0.00046
Au16 0.00193 0.00117 -0.00189
Au17 -0.00223 0.00317 0.00074
Au18 -0.00005 0.00070 -0.00060
Au19 0.00126 0.00120 -0.00001
Au20 0.00109 -0.00125 0.00486
Au21 0.00126 -0.00089 0.00346
Au22 -0.01613 -0.00796 -0.00657
Au23 0.00263 -0.00027 -0.00117
Au24 -0.00020 -0.00059 0.00092
Au25 -0.00084 -0.00027 -0.00103
Au26 0.00332 -0.00070 0.00148
Au27 -0.00065 -0.00109 0.00040
Au28 0.00143 -0.01081 0.00349
Au29 0.00001 -0.00064 -0.00024
Au30 -0.00138 -0.00146 0.00261
Au31 0.00133 0.00264 0.00140
Au32 -0.00151 -0.00156 -0.00182
Au33 -0.00022 0.00060 -0.00043
Au34 -0.00128 -0.00095 0.00018
Au35 -0.00057 0.00051 -0.00088
Au36 -0.02475 0.01247 0.01186
Hg1 0.00565 0.00311 0.00212
Hg2 0.00079 0.00026 -0.00026
Hg3 0.00049 -0.00022 -0.00212
Tl1 0.00053 -0.00079 0.00239
Tl2 -0.00781 0.01058 -0.00716

Ag1 moved by 0.00258 0.01478 -0.00004
Na1 -0.00017 0.00036 0.00031
Na2 -0.00038 -0.00016 0.00018
Na3 -0.00004 0.00031 0.00003
Na4 0.00032 -0.00014 -0.00023
Zn1 0.00132 0.00031 -0.00086
Zn2 0.00013 -0.00021 0.00041
Zn3 -0.00027 0.00047 0.00069
Zn4 0.00067 -0.00094 0.00036
Zn5 0.00156 0.00075 -0.00002
Zn6 -0.00018 -0.00072 -0.00090
Zn7 -0.00090 0.00043 0.00146
Zn8 -0.00060 -0.00019 -0.00067
Zn9 0.00045 0.00071 0.00002
Zn10 0.00012 0.00013 -0.00055
Zn11 0.00095 0.00160 -0.00054
Zn12 -0.00008 -0.00046 -0.00104
Ag1 -0.01546 -0.07786 -0.00638
Ag2 -0.00786 0.00398 -0.00564
Ag3 0.00079 -0.00008 0.00166
Au1 -0.00043 0.00032 -0.00001
Au2 -0.00073 -0.00170 0.00046
Au3 -0.00028 -0.00029 -0.00025
Au4 0.00253 -0.00082 -0.00126
Au5 0.00056 0.00141 -0.00266
Au6 0.00286 0.01030 -0.00341
Au7 0.00090 0.00094 0.00078
Au8 -0.00195 -0.00030 -0.00100
Au9 0.00131 0.00183 -0.00077
Au10 -0.00111 -0.00145 0.00060
Au11 0.00053 -0.00037 -0.00094
Au12 0.00032 -0.00147 0.00029
Au13 0.01497 0.00198 0.00440
Au14 -0.00076 -0.00052 0.00118
Au15 -0.00076 -0.00013 0.00018
Au16 0.00188 0.00057 -0.00150
Au17 0.00138 -0.00023 -0.00233
Au18 -0.00009 0.00031 -0.00054
Au19 0.00139 0.00113 0.00153
Au20 0.00032 -0.00255 -0.00668
Au21 0.00206 -0.00176 -0.00422
Au22 0.01100 0.00230 0.00349
Au23 0.00019 0.00834 0.01016
Au24 0.00008 -0.00033 0.00102
Au25 -0.00080 0.00019 -0.00128
Au26 0.00095 -0.00132 0.00095
Au27 -0.00043 -0.00079 0.00032
Au28 0.00878 0.03390 -0.01046
Au29 0.00005 -0.00068 -0.00028
Au30 -0.00122 -0.00155 0.00237
Au31 0.00025 0.00328 0.00160
Au32 -0.00156 -0.00177 -0.00140
Au33 -0.00041 -0.00005 -0.00125
Au34 -0.00165 -0.00125 0.00046
Au35 -0.00031 0.00094 -0.00109
Au36 -0.00864 -0.00107 0.00225
Hg1 -0.00337 0.02028 0.02489
Hg2 0.00054 0.00042 -0.00010
Hg3 0.00045 -0.00047 -0.00206
Tl1 0.00055 -0.00072 0.00271
Tl2 -0.00971 0.00488 -0.00452

Ag1 moved by -0.00258 -0.01478 0.00004
Na1 -0.00032 0.00047 0.00004
Na2 -0.00015 -0.00050 0.00019
Na3 -0.00014 0.00052 -0.00027
Na4 0.00050 -0.00043 -0.00054
Zn1 -0.00148 0.00025 0.00095
Zn2 0.00002 -0.00090 0.00034
Zn3 -0.00032 -0.00017 0.00166
Zn4 0.00032 -0.00153 0.00003
Zn5 -0.00169 0.00037 0.00155
Zn6 -0.00017 -0.00076 -0.00077
Zn7 -0.00167 0.00055 0.00177
Zn8 -0.00068 -0.00020 -0.00062
Zn9 0.00043 0.00042 0.00017
Zn10 0.00006 -0.00024 -0.00059
Zn11 0.00052 0.00042 0.00069
Zn12 -0.00106 -0.00117 -0.00147
Ag1 0.01205 0.07940 0.01006
Ag2 0.00717 -0.00263 0.00716
Ag3 0.00058 0.00002 0.00142
Au1 0.00029 0.00027 -0.00023
Au2 -0.00015 0.00016 0.00009
Au3 -0.00067 -0.00093 -0.00039
Au4 0.00222 -0.00062 -0.00073
Au5 0.00145 0.00204 -0.00296
Au6 -0.00466 -0.01224 0.00509
Au7 0.00126 0.00123 0.00074
Au8 -0.00210 0.00082 0.00131
Au9 0.00149 0.00201 -0.00101
Au10 -0.00080 -0.00113 0.00059
Au11 0.00020 -0.00008 -0.00016
Au12 0.00053 -0.00154 0.00015
Au13 -0.01308 -0.00098 -0.00716
Au14 -0.00076 -0.00084 0.00027
Au15 -0.00104 -0.00027 0.00024
Au16 0.00121 0.00089 -0.00180
Au17 0.00407 0.00216 -0.00208
Au18 -0.00021 0.00062 -0.00035
Au19 0.00111 0.00137 0.00027
Au20 -0.00197 0.00370 0.00407
Au21 -0.00023 0.00248 0.00322
Au22 -0.01135 -0.00095 -0.00375
Au23 0.00037 -0.00781 -0.00994
Au24 -0.00011 -0.00060 0.00029
Au25 -0.00083 -0.00065 -0.00088
Au26 0.00127 -0.00061 0.00180
Au27 -0.00031 -0.00106 0.00033
Au28 -0.00775 -0.03316 0.01002
Au29 -0.00005 -0.00073 -0.00026
Au30 -0.00120 -0.00126 0.00305
Au31 0.00217 -0.00026 0.00136
Au32 -0.00099 -0.00208 -0.00175
Au33 -0.00008 0.00120 0.00024
Au34 -0.00104 -0.00107 0.00019
Au35 -0.00061 0.00039 -0.00071
Au36 0.00751 -0.00218 -0.00352
Hg1 0.00373 -0.02011 -0.02481
Hg2 0.00080 0.00007 -0.00046
Hg3 0.00053 -0.00044 -0.00204
Tl1 0.00072 -0.00074 0.00223
Tl2 0.00507 -0.00097 0.00766

Ag1 moved by 0.00410 0.00079 0.01441
Na1 -0.00039 0.00052 0.00011
Na2 -0.00029 -0.00031 0.00010
Na3 0.00002 0.00034 0.00003
Na4 0.00030 -0.00009 -0.00027
Zn1 -0.00090 -0.00012 -0.00018
Zn2 0.00017 -0.00009 0.00062
Zn3 -0.00030 -0.00022 0.00154
Zn4 0.00046 -0.00113 0.00033
Zn5 -0.00056 0.00038 0.00042
Zn6 -0.00017 -0.00076 -0.00103
Zn7 -0.00092 0.00032 0.00165
Zn8 -0.00068 -0.00010 -0.00037
Zn9 0.00043 0.00065 0.00021
Zn10 -0.00008 -0.00015 -0.00075
Zn11 0.00064 0.00073 0.00041
Zn12 -0.00012 -0.00040 -0.00091
Ag1 -0.02151 -0.01112 -0.06420
Ag2 0.00852 -0.00757 0.00825
Ag3 0.00065 0.00017 0.00154
Au1 -0.00004 0.00029 -0.00018
Au2 -0.00034 -0.00074 0.00024
Au3 -0.00012 -0.00041 0.00005
Au4 0.00264 -0.00107 -0.00089
Au5 0.00113 0.00194 -0.00290
Au6 -0.00255 -0.00283 -0.00169
Au7 0.00117 0.00092 0.00038
Au8 -0.00200 -0.00067 -0.00042
Au9 0.00077 0.00185 -0.00090
Au10 -0.00069 -0.00092 0.00028
Au11 0.00048 -0.00003 -0.00019
Au12 0.00051 -0.00134 0.00026
Au13 0.01561 0.00709 0.00204
Au14 -0.00050 -0.00065 -0.00046
Au15 -0.00113 -0.00028 0.00050
Au16 0.00136 0.00046 -0.00137
Au17 0.00092 0.00090 -0.00396
Au18 0.00024 0.00036 -0.00030
Au19 0.00229 0.00145 0.00243
Au20 -0.00640 -0.00343 0.01968
Au21 -0.00242 -0.00236 0.00769
Au22 0.00998 0.00484 0.00168
Au23 0.00074 0.01027 0.00690
Au24 0.00043 -0.00054 0.00069
Au25 -0.00073 -0.00016 -0.00091
Au26 0.00059 -0.00143 0.00075
Au27 -0.00041 -0.00086 0.00042
Au28 -0.00250 -0.00627 -0.00351
Au29 0.00006 -0.00108 0.00008
Au30 -0.00131 -0.00193 0.00274
Au31 0.00101 0.00145 0.00110
Au32 -0.00125 -0.00189 -0.00167
Au33 -0.00041 -0.00035 -0.00093
Au34 -0.00086 -0.00102 0.00005
Au35 -0.00043 0.00077 -0.00071
Au36 -0.00732 0.00049 -0.00304
Hg1 -0.00301 0.02501 0.01891
Hg2 0.00065 0.00036 0.00021
Hg3 0.00057 -0.00072 -0.00181
Tl1 0.00068 -0.00047 0.00249
Tl2 0.00736 -0.00808 0.00874

Ag1 moved by -0.00410 -0.00079 -0.01441
Na1 -0.00010 0.00030 0.00024
Na2 -0.00024 -0.00034 0.00027
Na3 -0.00020 0.00048 -0.00027
Na4 0.00052 -0.00047 -0.00050
Zn1 0.00075 0.00067 0.00025
Zn2 -0.00001 -0.00102 0.00013
Zn3 -0.00029 0.00051 0.00080
Zn4 0.00054 -0.00134 0.00007
Zn5 0.00041 0.00075 0.00113
Zn6 -0.00018 -0.00073 -0.00064
Zn7 -0.00164 0.00067 0.00157
Zn8 -0.00060 -0.00029 -0.00092
Zn9 0.00046 0.00048 -0.00001
Zn10 0.00026 0.00005 -0.00040
Zn11 0.00083 0.00129 -0.00025
Zn12 -0.00103 -0.00123 -0.00161
Ag1 0.01849 0.01432 0.06644
Ag2 -0.00946 0.00934 -0.00689
Ag3 0.00072 -0.00022 0.00154
Au1 -0.00010 0.00030 -0.00005
Au2 -0.00053 -0.00077 0.00031
Au3 -0.00083 -0.00082 -0.00068
Au4 0.00211 -0.00038 -0.00110
Au5 0.00087 0.00152 -0.00271
Au6 0.00101 0.00170 0.00301
Au7 0.00098 0.00126 0.00114
Au8 -0.00205 0.00118 0.00073
Au9 0.00204 0.00200 -0.00088
Au10 -0.00122 -0.00165 0.00089
Au11 0.00025 -0.00043 -0.00092
Au12 0.00034 -0.00167 0.00018
Au13 -0.01359 -0.00583 -0.00493
Au14 -0.00101 -0.00072 0.00189
Au15 -0.00066 -0.00012 -0.00008
Au16 0.00173 0.00100 -0.00193
Au17 0.00453 0.00101 -0.00044
Au18 -0.00054 0.00057 -0.00059
Au19 0.00023 0.00106 -0.00059
Au20 0.00432 0.00426 -0.02100
Au21 0.00446 0.00330 -0.00910
Au22 -0.01032 -0.00364 -0.00179
Au23 -0.00017 -0.00964 -0.00688
Au24 -0.00045 -0.00039 0.00063
Au25 -0.00090 -0.00030 -0.00125
Au26 0.00162 -0.00051 0.00199
Au27 -0.00033 -0.00100 0.00022
Au28 0.00288 0.00465 0.00394
Au29 -0.00007 -0.00034 -0.00064
Au30 -0.00111 -0.00088 0.00267
Au31 0.00143 0.00155 0.00185
Au32 -0.00129 -0.00196 -0.00148
Au33 -0.00008 0.00150 -0.00008
Au34 -0.00184 -0.00131 0.00060
Au35 -0.00049 0.00055 -0.00109
Au36 0.00628 -0.00369 0.00167
Hg1 0.00335 -0.02516 -0.01837
Hg2 0.00070 0.00014 -0.00077
Hg3 0.00041 -0.00020 -0.00229
Tl1 0.00059 -0.00099 0.00246
Tl2 -0.01181 0.01163 -0.00553

Ag2 moved by 0.01500 -0.00009 0.00015
Na1 -0.00024 0.00046 0.00010
Na2 -0.00025 -0.00025 0.00018
Na3 -0.00245 0.00002 -0.00072
Na4 0.00035 -0.00034 -0.00048
Zn1 -0.00007 0.00029 -0.00008
Zn2 0.00022 -0.00035 0.00064
Zn3 -0.00026 0.00012 0.00110
Zn4 0.00048 -0.00117 0.00023
Zn5 0.00208 0.00040 0.00075
Zn6 0.00034 -0.00035 -0.00079
Zn7 0.00039 0.00171 0.00019
Zn8 -0.00085 -0.00006 -0.00080
Zn9 0.00055 0.00073 -0.00010
Zn10 0.00052 -0.00009 -0.00095
Zn11 0.00235 0.00227 -0.00107
Zn12 -0.00045 -0.00089 -0.00122
Ag1 0.00413 -0.00760 0.00983
Ag2 -0.07781 -0.00425 -0.00221
Ag3 0.00601 -0.00749 0.00989
Au1 0.00017 0.00034 0.00002
Au2 -0.00026 -0.00075 0.00026
Au3 -0.00049 -0.00082 -0.00041
Au4 0.00241 -0.00085 -0.00104
Au5 0.00094 0.00167 -0.00278
Au6 -0.00077 -0.00069 0.00069
Au7 0.00105 0.00145 0.00071
Au8 -0.00195 0.00016 0.00029
Au9 0.00119 0.00192 -0.00083
Au10 -0.00068 -0.00122 0.00056
Au11 0.00012 -0.00047 -0.00087
Au12 0.00068 -0.00183 0.00036
Au13 0.00090 0.00030 -0.00119
Au14 -0.00088 -0.00035 0.00115
Au15 -0.00091 -0.00026 0.00014
Au16 0.00154 0.00065 -0.00162
Au17 0.00263 0.00056 -0.00182
Au18 0.01195 0.00766 0.00540
Au19 0.00132 0.00126 0.00088
Au20 -0.00072 0.00069 -0.00121
Au21 0.00851 -0.00389 -0.00515
Au22 -0.00028 0.00617 -0.00209
Au23 0.00030 0.00018 0.00096
Au24 -0.00014 -0.00050 0.00070
Au25 -0.00225 0.00915 -0.00431
Au26 0.00137 -0.00106 0.00136
Au27 -0.00181 -0.00107 0.00029
Au28 0.02762 0.01270 0.01300
Au29 -0.00028 0.00046 -0.00448
Au30 -0.00131 -0.00160 0.00289
Au31 -0.00156 0.00182 0.00218
Au32 0.02124 -0.01452 -0.01249
Au33 -0.00020 0.00063 -0.00054
Au34 -0.00161 -0.00149 0.00071
Au35 -0.00043 -0.00034 -0.00073
Au36 -0.00192 0.00049 -0.00877
Hg1 0.00018 -0.00050 0.00061
Hg2 0.00074 0.00039 0.00084
Hg3 0.00050 -0.00067 -0.00217
Tl1 0.00053 -0.00084 0.00241
Tl2 -0.00245 0.00192 0.00156

Ag2 moved by -0.01500 0.00009 -0.00015
Na1 -0.00024 0.00037 0.00025
Na2 -0.00028 -0.00040 0.00020
Na3 0.00227 0.00090 0.00057
Na4 0.00048 -0.00023 -0.00030
Zn1 -0.00008 0.00026 0.00017
Zn2 -0.00006 -0.00075 0.00011
Zn3 -0.00033 0.00017 0.00123
Zn4 0.00051 -0.00130 0.00016
Zn5 -0.00222 0.00073 0.00078
Zn6 -0.00068 -0.00114 -0.00088
Zn7 -0.00297 -0.00074 0.00306
Zn8 -0.00044 -0.00033 -0.00050
Zn9 0.00033 0.00039 0.00030
Zn10 -0.00034 -0.00001 -0.00019
Zn11 -0.00087 -0.00023 0.00121
Zn12 -0.00070 -0.00074 -0.00130
Ag1 -0.00683 0.00971 -0.00698
Ag2 0.07740 0.00474 0.00313
Ag3 -0.00483 0.00777 -0.00717
Au1 -0.00032 0.00025 -0.00025
Au2 -0.00062 -0.00076 0.00031
Au3 -0.00045 -0.00038 -0.00022
Au4 0.00234 -0.00060 -0.00095
Au5 0.00106 0.00178 -0.00283
Au6 -0.00077 -0.00042 0.00068
Au7 0.00110 0.00072 0.00082
Au8 -0.00210 0.00036 0.00002
Au9 0.00161 0.00191 -0.00094
Au10 -0.00124 -0.00136 0.00061
Au11 0.00061 0.00002 -0.00023
Au12 0.00017 -0.00119 0.00008
Au13 0.00053 0.00069 -0.00175
Au14 -0.00065 -0.00103 0.00028
Au15 -0.00088 -0.00014 0.00029
Au16 0.00156 0.00081 -0.00168
Au17 0.00282 0.00136 -0.00260
Au18 -0.01321 -0.00724 -0.00668
Au19 0.00118 0.00124 0.00093
Au20 -0.00093 0.00040 -0.00140
Au21 -0.00606 0.00441 0.00390
Au22 0.00037 -0.00491 0.00203
Au23 0.00026 -0.00005 -0.00124
Au24 0.00011 -0.00043 0.00061
Au25 0.00053 -0.00958 0.00214
Au26 0.00086 -0.00089 0.00139
Au27 0.00107 -0.00078 0.00035
Au28 -0.02560 -0.01336 -0.01189
Au29 0.00026 -0.00183 0.00382
Au30 -0.00111 -0.00120 0.00251
Au31 0.00399 0.00111 0.00071
Au32 -0.02515 0.01147 0.01008
Au33 -0.00028 0.00052 -0.00047
Au34 -0.00108 -0.00085 -0.00006
Au35 -0.00049 0.00167 -0.00108
Au36 0.00092 -0.00364 0.00750
Hg1 -0.00003 0.00150 0.00067
Hg2 0.00062 0.00011 -0.00141
Hg3 0.00049 -0.00025 -0.00192
Tl1 0.00074 -0.00062 0.00253
Tl2 -0.00233 0.00198 0.00146

Ag2 moved by 0.00258 0.01478 -0.00004
Na1 -0.00022 0.00041 0.00023
Na2 -0.00023 -0.00037 0.00018
Na3 -0.00087 0.01143 0.01247
Na4 0.00037 -0.00031 -0.00022
Zn1 0.00001 0.00058 -0.00040
Zn2 0.00049 -0.00002 0.00061
Zn3 -0.00038 0.00021 0.00115
Zn4 0.00066 -0.00086 0.00026
Zn5 0.00034 0.00059 0.00075
Zn6 0.00018 -0.00016 -0.00078
Zn7 0.00017 0.00054 0.00065
Zn8 -0.00071 -0.00031 -0.00077
Zn9 0.00067 0.00131 -0.00053
Zn10 0.00003 -0.00009 -0.00053
Zn11 0.00239 0.00128 -0.00076
Zn12 -0.00069 -0.00065 -0.00112
Ag1 -0.00825 0.00442 -0.00397
Ag2 -0.01874 -0.07702 0.00315
Ag3 -0.00640 0.00284 -0.00425
Au1 0.00004 0.00021 -0.00028
Au2 -0.00024 -0.00080 0.00033
Au3 -0.00070 -0.00152 0.00016
Au4 0.00223 -0.00027 -0.00127
Au5 0.00086 0.00110 -0.00370
Au6 -0.00081 -0.00008 0.00037
Au7 0.00110 0.00119 0.00066
Au8 -0.00220 0.00015 0.00025
Au9 0.00071 0.00175 -0.00074
Au10 -0.00089 -0.00114 0.00062
Au11 0.00022 -0.00026 -0.00043
Au12 0.00017 -0.00130 0.00038
Au13 0.00083 0.00023 -0.00139
Au14 -0.00060 -0.00021 0.00081
Au15 -0.00105 -0.00014 0.00037
Au16 0.00142 0.00076 -0.00170
Au17 0.00230 0.00098 -0.00208
Au18 0.00664 0.00195 0.00311
Au19 0.00142 0.00130 0.00093
Au20 -0.00081 0.00077 -0.00144
Au21 0.00192 -0.00025 -0.00040
Au22 0.00323 0.01391 -0.00283
Au23 0.00054 -0.00021 0.00038
Au24 0.00001 -0.00021 0.00046
Au25 0.00666 0.03297 -0.01178
Au26 0.00103 -0.00104 0.00141
Au27 -0.00027 -0.00137 -0.00011
Au28 0.01833 0.00226 0.00766
Au29 0.00174 -0.00138 -0.00531
Au30 -0.00145 -0.00137 0.00275
Au31 0.00096 0.01002 0.01174
Au32 -0.00851 -0.00183 0.00062
Au33 -0.00028 0.00056 -0.00050
Au34 -0.00116 -0.00122 0.00030
Au35 -0.00139 0.00236 -0.00081
Au36 0.00089 -0.00419 -0.00762
Hg1 -0.00087 0.00189 0.00061
Hg2 0.00072 0.00004 -0.00008
Hg3 0.00027 -0.00060 -0.00184
Tl1 0.00068 -0.00077 0.00259
Tl2 -0.00255 0.00190 0.00167

Ag2 moved by -0.00258 -0.01478 0.00004
Na1 -0.00027 0.00042 0.00012
Na2 -0.00030 -0.00028 0.00020
Na3 0.00073 -0.01087 -0.01313
Na4 0.00045 -0.00025 -0.00055
Zn1 -0.00016 -0.00004 0.00049
Zn2 -0.00034 -0.00109 0.00013
Zn3 -0.00022 0.00008 0.00119
Zn4 0.00033 -0.00161 0.00015
Zn5 -0.00048 0.00055 0.00078
Zn6 -0.00053 -0.00133 -0.00089
Zn7 -0.00275 0.00046 0.00258
Zn8 -0.00059 -0.00009 -0.00053
Zn9 0.00021 -0.00017 0.00071
Zn10 0.00014 -0.00001 -0.00060
Zn11 -0.00091 0.00072 0.00091
Zn12 -0.00045 -0.00099 -0.00140
Ag1 0.00557 -0.00199 0.00661
Ag2 0.01781 0.07728 -0.00121
Ag3 0.00759 -0.00287 0.00719
Au1 -0.00019 0.00038 0.00004
Au2 -0.00063 -0.00071 0.00024
Au3 -0.00024 0.00028 -0.00081
Au4 0.00251 -0.00117 -0.00072
Au5 0.00114 0.00234 -0.00191
Au6 -0.00072 -0.00103 0.00101
Au7 0.00105 0.00098 0.00086
Au8 -0.00186 0.00036 0.00007
Au9 0.00210 0.00208 -0.00104
Au10 -0.00102 -0.00145 0.00056
Au11 0.00051 -0.00019 -0.00066
Au12 0.00069 -0.00171 0.00006
Au13 0.00060 0.00077 -0.00155
Au14 -0.00091 -0.00116 0.00062
Au15 -0.00075 -0.00026 0.00007
Au16 0.00167 0.00070 -0.00159
Au17 0.00314 0.00094 -0.00233
Au18 -0.00731 -0.00105 -0.00415
Au19 0.00109 0.00120 0.00087
Au20 -0.00085 0.00032 -0.00118
Au21 -0.00010 0.00103 -0.00053
Au22 -0.00355 -0.01370 0.00312
Au23 0.00003 0.00034 -0.00067
Au24 -0.00003 -0.00072 0.00086
Au25 -0.00771 -0.03123 0.00886
Au26 0.00120 -0.00091 0.00133
Au27 -0.00048 -0.00048 0.00076
Au28 -0.01737 -0.00378 -0.00711
Au29 -0.00172 -0.00008 0.00467
Au30 -0.00097 -0.00144 0.00266
Au31 0.00146 -0.00663 -0.00829
Au32 0.00592 -0.00209 -0.00376
Au33 -0.00020 0.00059 -0.00050
Au34 -0.00153 -0.00111 0.00035
Au35 0.00045 -0.00102 -0.00099
Au36 -0.00199 0.00110 0.00636
Hg1 0.00104 -0.00089 0.00067
Hg2 0.00063 0.00045 -0.00048
Hg3 0.00072 -0.00031 -0.00226
Tl1 0.00059 -0.00070 0.00236
Tl2 -0.00223 0.00201 0.00135

Ag2 moved by 0.00410 0.00079 0.01441
Na1 -0.00030 0.00050 0.00016
Na2 -0.00027 -0.00028 0.00020
Na3 -0.00126 0.01336 0.01011
Na4 0.00033 -0.00017 -0.00012
Zn1 -0.00014 -0.00024 0.00065
Zn2 0.00039 -0.00026 0.00084
Zn3 -0.00026 0.00023 0.00120
Zn4 0.00052 -0.00071 0.00032
Zn5 0.00059 0.00052 0.00086
Zn6 -0.00001 -0.00060 -0.00068
Zn7 -0.00217 0.00012 0.00126
Zn8 -0.00083 -0.00033 -0.00080
Zn9 0.00038 0.00022 0.00037
Zn10 -0.00009 -0.00010 -0.00002
Zn11 0.00009 0.00073 -0.00034
Zn12 -0.00076 -0.00097 -0.00151
Ag1 0.00840 -0.00881 0.00887
Ag2 -0.02372 -0.00246 -0.06719
Ag3 0.00906 -0.00765 0.00837
Au1 0.00005 0.00006 -0.00008
Au2 -0.00025 -0.00065 0.00042
Au3 -0.00051 -0.00032 -0.00038
Au4 0.00242 -0.00088 -0.00086
Au5 0.00081 0.00086 -0.00321
Au6 -0.00065 -0.00061 0.00080
Au7 0.00112 0.00115 0.00092
Au8 -0.00185 0.00018 0.00032
Au9 0.00147 0.00187 -0.00094
Au10 -0.00087 -0.00148 0.00073
Au11 0.00029 -0.00020 -0.00068
Au12 0.00048 -0.00143 -0.00012
Au13 0.00108 0.00038 -0.00119
Au14 -0.00065 -0.00055 0.00130
Au15 -0.00066 -0.00005 -0.00107
Au16 0.00164 0.00071 -0.00168
Au17 0.00244 0.00075 -0.00215
Au18 0.00518 0.00418 0.00154
Au19 0.00131 0.00149 0.00116
Au20 -0.00071 0.00056 -0.00076
Au21 0.00052 0.00076 -0.00213
Au22 -0.00225 -0.00311 -0.00091
Au23 0.00142 0.00029 0.00173
Au24 -0.00004 -0.00053 0.00082
Au25 -0.00350 -0.00587 -0.00393
Au26 0.00105 -0.00100 0.00182
Au27 -0.00070 -0.00131 -0.00018
Au28 0.01905 0.00725 0.00506
Au29 -0.00194 -0.00065 0.00643
Au30 -0.00063 -0.00114 0.00248
Au31 0.00111 0.01162 0.00822
Au32 -0.00712 -0.00018 -0.00405
Au33 -0.00018 0.00037 -0.00025
Au34 -0.00088 -0.00124 0.00053
Au35 -0.00064 0.00071 -0.00128
Au36 -0.00738 -0.00673 0.02533
Hg1 0.00021 0.00026 0.00026
Hg2 0.00158 0.00040 0.00144
Hg3 0.00017 -0.00026 -0.00200
Tl1 0.00061 -0.00071 0.00243
Tl2 -0.00251 0.00192 0.00153

Ag2 moved by -0.00410 -0.00079 -0.01441
Na1 -0.00019 0.00033 0.00018
Na2 -0.00026 -0.00037 0.00018
Na3 0.00115 -0.01296 -0.01058
Na4 0.00050 -0.00040 -0.00066
Zn1 -0.00002 0.00078 -0.00056
Zn2 -0.00024 -0.00084 -0.00010
Zn3 -0.00033 0.00006 0.00114
Zn4 0.00047 -0.00176 0.00008
Zn5 -0.00073 0.00062 0.00067
Zn6 -0.00033 -0.00088 -0.00098
Zn7 -0.00039 0.00086 0.00195
Zn8 -0.00046 -0.00007 -0.00050
Zn9 0.00050 0.00090 -0.00018
Zn10 0.00027 -0.00001 -0.00111
Zn11 0.00137 0.00128 0.00051
Zn12 -0.00038 -0.00066 -0.00103
Ag1 -0.01082 0.01081 -0.00607
Ag2 0.02296 0.00391 0.06783
Ag3 -0.00811 0.00802 -0.00557
Au1 -0.00020 0.00052 -0.00014
Au2 -0.00062 -0.00087 0.00014
Au3 -0.00043 -0.00088 -0.00026
Au4 0.00233 -0.00057 -0.00113
Au5 0.00119 0.00259 -0.00240
Au6 -0.00089 -0.00050 0.00057
Au7 0.00103 0.00102 0.00060
Au8 -0.00220 0.00034 -0.00001
Au9 0.00133 0.00197 -0.00083
Au10 -0.00104 -0.00110 0.00044
Au11 0.00043 -0.00024 -0.00041
Au12 0.00038 -0.00158 0.00056
Au13 0.00034 0.00061 -0.00175
Au14 -0.00086 -0.00083 0.00013
Au15 -0.00113 -0.00035 0.00149
Au16 0.00147 0.00076 -0.00162
Au17 0.00300 0.00117 -0.00227
Au18 -0.00582 -0.00342 -0.00246
Au19 0.00119 0.00099 0.00065
Au20 -0.00095 0.00053 -0.00185
Au21 0.00131 0.00001 0.00121
Au22 0.00229 0.00448 0.00075
Au23 -0.00083 -0.00014 -0.00197
Au24 0.00001 -0.00040 0.00050
Au25 0.00190 0.00537 0.00184
Au26 0.00118 -0.00095 0.00092
Au27 -0.00005 -0.00053 0.00083
Au28 -0.01793 -0.00846 -0.00465
Au29 0.00217 -0.00062 -0.00752
Au30 -0.00180 -0.00166 0.00293
Au31 0.00131 -0.00817 -0.00499
Au32 0.00460 -0.00370 0.00082
Au33 -0.00030 0.00079 -0.00077
Au34 -0.00181 -0.00109 0.00011
Au35 -0.00027 0.00060 -0.00052
Au36 0.00578 0.00327 -0.02506
Hg1 -0.00006 0.00076 0.00102
Hg2 -0.00025 0.00008 -0.00204
Hg3 0.00082 -0.00065 -0.00211
Tl1 0.00066 -0.00075 0.00252
Tl2 -0.00227 0.00198 0.00149

Ag3 moved by 0.01500 -0.00009 0.00015
Na1 -0.00035 0.00054 0.00005
Na2 -0.00015 -0.00038 0.00006
Na3 -0.00013 0.00034 -0.00009
Na4 0.00038 -0.00030 -0.00029
Zn1 0.00003 0.00033 0.00006
Zn2 0.00029 -0.00062 0.00032
Zn3 -0.00014 0.00040 0.00097
Zn4 0.00070 -0.00102 0.00036
Zn5 0.00157 0.00163 -0.00055
Zn6 -0.00021 -0.00078 -0.00083
Zn7 -0.00128 0.00059 0.00151
Zn8 -0.00029 0.00016 -0.00060
Zn9 0.00191 0.00173 -0.00102
Zn10 -0.00012 0.00006 -0.00076
Zn11 0.00258 0.00090 0.00017
Zn12 -0.00032 -0.00093 -0.00159
Ag1 -0.00150 0.00135 0.00121
Ag2 0.00527 -0.00761 0.00898
Ag3 -0.06400 -0.00492 -0.00225
Au1 0.00014 0.00050 -0.00038
Au2 -0.00264 -0.00097 0.00012
Au3 -0.00040 -0.00051 -0.00033
Au4 0.00062 0.00627 -0.00361
Au5 0.00117 0.00195 -0.00312
Au6 -0.00057 -0.00055 0.00072
Au7 0.00104 0.00028 0.00093
Au8 -0.00222 0.00012 0.00050
Au9 0.00140 0.00195 -0.00094
Au10 -0.00107 -0.00137 0.00066
Au11 0.00049 -0.00007 -0.00064
Au12 0.01635 -0.01060 -0.00815
Au13 0.00057 0.00038 -0.00152
Au14 -0.00068 -0.00103 0.00072
Au15 -0.00092 0.00019 0.00051
Au16 0.00185 0.00075 -0.00154
Au17 0.00271 0.00098 -0.00202
Au18 -0.00055 0.00659 -0.00273
Au19 0.00117 0.00078 0.00057
Au20 -0.00089 0.00057 -0.00131
Au21 0.00090 0.00005 -0.00019
Au22 0.00004 0.00053 0.00000
Au23 0.00038 0.00006 -0.00004
Au24 -0.00002 -0.00035 0.00082
Au25 0.02661 0.01415 0.01203
Au26 0.00126 -0.00098 0.00150
Au27 0.00000 -0.00082 0.00028
Au28 0.00031 -0.00103 0.00034
Au29 0.00910 -0.00501 -0.00531
Au30 -0.00198 -0.00193 0.00291
Au31 0.00116 0.00158 0.00266
Au32 -0.00298 0.00016 -0.01033
Au33 -0.00097 0.00151 -0.00323
Au34 0.00774 0.00401 0.00346
Au35 -0.00281 0.00070 -0.00010
Au36 -0.00050 -0.00160 -0.00066
Hg1 0.00014 0.00039 0.00077
Hg2 -0.00518 -0.00124 -0.00065
Hg3 0.00047 -0.00048 -0.00193
Tl1 0.00680 -0.00952 0.01197
Tl2 -0.00228 0.00211 0.00152

Ag3 moved by -0.01500 0.00009 -0.00015
Na1 -0.00014 0.00029 0.00029
Na2 -0.00037 -0.00027 0.00032
Na3 -0.00006 0.00049 -0.00014
Na4 0.00044 -0.00027 -0.00049
Zn1 -0.00018 0.00022 0.00003
Zn2 -0.00014 -0.00049 0.00042
Zn3 -0.00045 -0.00011 0.00137
Zn4 0.00029 -0.00144 0.00004
Zn5 -0.00173 -0.00051 0.00211
Zn6 -0.00013 -0.00071 -0.00083
Zn7 -0.00129 0.00039 0.00170
Zn8 -0.00100 -0.00055 -0.00070
Zn9 -0.00101 -0.00058 0.00119
Zn10 0.00030 -0.00017 -0.00038
Zn11 -0.00111 0.00112 -0.00001
Zn12 -0.00082 -0.00070 -0.00094
Ag1 -0.00139 0.00111 0.00127
Ag2 -0.00557 0.00860 -0.00694
Ag3 0.06469 0.00396 0.00448
Au1 -0.00029 0.00008 0.00015
Au2 0.00177 -0.00055 0.00044
Au3 -0.00054 -0.00071 -0.00030
Au4 0.00407 -0.00767 0.00160
Au5 0.00083 0.00150 -0.00248
Au6 -0.00096 -0.00056 0.00065
Au7 0.00111 0.00191 0.00060
Au8 -0.00184 0.00040 -0.00020
Au9 0.00141 0.00190 -0.00083
Au10 -0.00085 -0.00121 0.00051
Au11 0.00023 -0.00038 -0.00045
Au12 -0.01646 0.00818 0.00916
Au13 0.00086 0.00061 -0.00142
Au14 -0.00084 -0.00032 0.00071
Au15 -0.00087 -0.00060 -0.00010
Au16 0.00125 0.00070 -0.00176
Au17 0.00273 0.00094 -0.00239
Au18 0.00030 -0.00574 0.00186
Au19 0.00133 0.00171 0.00123
Au20 -0.00077 0.00051 -0.00130
Au21 0.00091 0.00073 -0.00074
Au22 0.00001 0.00085 -0.00011
Au23 0.00020 0.00008 -0.00024
Au24 -0.00002 -0.00057 0.00049
Au25 -0.02661 -0.01368 -0.01340
Au26 0.00096 -0.00097 0.00126
Au27 -0.00074 -0.00103 0.00036
Au28 0.00008 -0.00051 -0.00002
Au29 -0.00850 0.00333 0.00443
Au30 -0.00045 -0.00088 0.00250
Au31 0.00128 0.00141 0.00030
Au32 0.00052 -0.00401 0.00716
Au33 0.00047 -0.00034 0.00216
Au34 -0.01108 -0.00671 -0.00306
Au35 0.00188 0.00058 -0.00172
Au36 -0.00059 -0.00155 -0.00062
Hg1 0.00002 0.00062 0.00051
Hg2 0.00650 0.00189 0.00024
Hg3 0.00052 -0.00044 -0.00217
Tl1 -0.00566 0.00835 -0.00734
Tl2 -0.00250 0.00180 0.00150

Ag3 moved by 0.00258 0.01478 -0.00004
Na1 -0.00016 0.00038 0.00026
Na2 -0.00035 -0.00016 0.00036
Na3 -0.00023 0.00055 -0.00014
Na4 0.00043 -0.00037 -0.00034
Zn1 -0.00011 0.00043 0.00004
Zn2 0.00004 -0.00038 0.00049
Zn3 -0.00022 0.00071 0.00071
Zn4 0.00099 -0.00070 0.00054
Zn5 0.00137 0.00059 -0.00002
Zn6 0.00004 -0.00028 -0.00076
Zn7 -0.00107 0.00084 0.00102
Zn8 -0.00051 0.00011 -0.00054
Zn9 0.00194 0.00087 -0.00077
Zn10 0.00003 -0.00011 -0.00069
Zn11 0.00120 0.00090 -0.00007
Zn12 -0.00045 -0.00085 -0.00128
Ag1 -0.00142 0.00120 0.00143
Ag2 -0.00670 0.00343 -0.00390
Ag3 -0.01537 -0.07523 -0.00558
Au1 -0.00023 0.00040 -0.00016
Au2 -0.00064 -0.00121 -0.00024
Au3 -0.00042 -0.00051 -0.00032
Au4 0.00864 0.02478 -0.00909
Au5 0.00105 0.00161 -0.00252
Au6 -0.00074 -0.00076 0.00033
Au7 0.00024 0.00266 0.00073
Au8 -0.00202 0.00038 0.00028
Au9 0.00135 0.00128 -0.00174
Au10 -0.00131 -0.00147 0.00070
Au11 0.00040 0.00002 -0.00063
Au12 -0.00533 -0.00130 0.00232
Au13 0.00039 0.00062 -0.00140
Au14 -0.00093 -0.00152 0.00095
Au15 -0.00085 0.00002 0.00006
Au16 0.00166 0.00072 -0.00187
Au17 0.00224 0.00070 -0.00202
Au18 0.00486 0.01748 -0.00667
Au19 0.00100 0.00112 0.00094
Au20 -0.00085 -0.00002 -0.00236
Au21 0.00053 0.00030 -0.00034
Au22 0.00004 0.00102 -0.00035
Au23 0.00048 0.00004 -0.00042
Au24 -0.00023 -0.00048 0.00065
Au25 0.01794 0.00309 0.00650
Au26 0.00105 -0.00076 0.00165
Au27 -0.00030 -0.00080 0.00029
Au28 0.00024 -0.00097 0.00018
Au29 -0.00197 -0.00188 -0.00032
Au30 -0.00078 -0.00167 0.00272
Au31 0.00136 0.00136 0.00213
Au32 0.00013 -0.00557 -0.00929
Au33 0.00068 -0.00132 -0.00319
Au34 0.00534 -0.00081 0.00238
Au35 -0.00094 0.00930 0.00902
Au36 -0.00039 -0.00145 -0.00058
Hg1 -0.00003 0.00052 0.00060
Hg2 -0.00141 0.01911 0.02485
Hg3 0.00030 -0.00038 -0.00195
Tl1 -0.00757 0.00238 -0.00436
Tl2 -0.00241 0.00205 0.00172

Ag3 moved by -0.00258 -0.01478 0.00004
Na1 -0.00033 0.00045 0.00008
Na2 -0.00018 -0.00049 0.00002
Na3 0.00006 0.00027 -0.00009
Na4 0.00039 -0.00019 -0.00043
Zn1 -0.00005 0.00012 0.00004
Zn2 0.00011 -0.00073 0.00024
Zn3 -0.00037 -0.00041 0.00162
Zn4 0.00000 -0.00176 -0.00014
Zn5 -0.00152 0.00055 0.00156
Zn6 -0.00039 -0.00121 -0.00090
Zn7 -0.00150 0.00014 0.00221
Zn8 -0.00079 -0.00051 -0.00076
Zn9 -0.00105 0.00024 0.00095
Zn10 0.00014 0.00000 -0.00044
Zn11 0.00027 0.00111 0.00024
Zn12 -0.00069 -0.00079 -0.00124
Ag1 -0.00146 0.00127 0.00105
Ag2 0.00638 -0.00213 0.00572
Ag3 0.01628 0.07508 0.00937
Au1 0.00008 0.00020 -0.00008
Au2 -0.00023 -0.00030 0.00082
Au3 -0.00052 -0.00071 -0.00031
Au4 -0.00342 -0.02450 0.00652
Au5 0.00096 0.00184 -0.00309
Au6 -0.00079 -0.00035 0.00105
Au7 0.00189 -0.00046 0.00080
Au8 -0.00202 0.00013 0.00003
Au9 0.00145 0.00256 -0.00004
Au10 -0.00061 -0.00110 0.00047
Au11 0.00033 -0.00046 -0.00046
Au12 0.00613 -0.00176 -0.00186
Au13 0.00104 0.00038 -0.00154
Au14 -0.00059 0.00013 0.00048
Au15 -0.00094 -0.00041 0.00035
Au16 0.00144 0.00074 -0.00143
Au17 0.00321 0.00122 -0.00239
Au18 -0.00557 -0.01782 0.00625
Au19 0.00150 0.00138 0.00087
Au20 -0.00080 0.00111 -0.00025
Au21 0.00128 0.00048 -0.00059
Au22 0.00001 0.00036 0.00024
Au23 0.00010 0.00009 0.00014
Au24 0.00020 -0.00044 0.00067
Au25 -0.01896 -0.00351 -0.00842
Au26 0.00117 -0.00119 0.00110
Au27 -0.00045 -0.00105 0.00035
Au28 0.00013 -0.00057 0.00015
Au29 0.00196 0.00048 -0.00023
Au30 -0.00164 -0.00114 0.00270
Au31 0.00108 0.00163 0.00082
Au32 -0.00267 0.00183 0.00610
Au33 -0.00115 0.00243 0.00212
Au34 -0.00829 -0.00153 -0.00183
Au35 -0.00001 -0.00755 -0.01031
Au36 -0.00070 -0.00170 -0.00070
Hg1 0.00020 0.00048 0.00068
Hg2 0.00291 -0.01939 -0.02662
Hg3 0.00068 -0.00053 -0.00215
Tl1 0.00868 -0.00386 0.00919
Tl2 -0.00238 0.00186 0.00130

Ag3 moved by 0.00410 0.00079 0.01441
Na1 -0.00041 0.00057 0.00010
Na2 -0.00038 -0.00011 0.00027
Na3 -0.00015 0.00052 -0.00023
Na4 0.00053 -0.00036 -0.00020
Zn1 -0.00006 0.00034 0.00011
Zn2 -0.00006 -0.00069 0.00001
Zn3 -0.00027 -0.00002 0.00145
Zn4 0.00090 -0.00097 0.00048
Zn5 -0.00100 0.00008 0.00051
Zn6 -0.00024 -0.00042 -0.00060
Zn7 -0.00148 0.00003 0.00209
Zn8 -0.00060 -0.00015 -0.00039
Zn9 0.00006 0.00035 -0.00028
Zn10 -0.00010 -0.00011 -0.00073
Zn11 0.00115 0.00086 0.00017
Zn12 -0.00065 -0.00081 -0.00094
Ag1 -0.00155 0.00139 0.00126
Ag2 0.00912 -0.00850 0.00785
Ag3 -0.01985 -0.01190 -0.07096
Au1 0.00016 0.00071 -0.00021
Au2 -0.00099 -0.00115 -0.00031
Au3 -0.00053 -0.00042 -0.00030
Au4 -0.00026 -0.00528 -0.00414
Au5 0.00135 0.00180 -0.00295
Au6 -0.00076 -0.00103 0.00061
Au7 0.00087 0.00118 0.00047
Au8 -0.00236 0.00049 0.00005
Au9 0.00116 0.00109 -0.00131
Au10 -0.00046 -0.00111 0.00036
Au11 0.00044 -0.00016 -0.00044
Au12 -0.00433 0.00011 -0.00221
Au13 0.00079 0.00056 -0.00163
Au14 -0.00067 -0.00049 0.00065
Au15 -0.00061 0.00002 0.00067
Au16 0.00169 0.00031 -0.00159
Au17 0.00284 0.00113 -0.00223
Au18 -0.00196 -0.00291 -0.00315
Au19 0.00129 0.00111 0.00058
Au20 -0.00084 -0.00052 -0.00186
Au21 0.00071 0.00024 -0.00059
Au22 0.00012 0.00055 0.00007
Au23 0.00028 0.00020 0.00018
Au24 0.00009 -0.00023 0.00073
Au25 0.01763 0.00807 0.00366
Au26 0.00135 -0.00094 0.00036
Au27 -0.00053 -0.00083 0.00058
Au28 0.00046 -0.00082 0.00038
Au29 -0.00266 -0.00078 -0.00223
Au30 -0.00155 -0.00166 0.00292
Au31 0.00241 0.00185 0.00334
Au32 -0.00882 -0.00742 0.02779
Au33 -0.00288 -0.00144 0.00515
Au34 0.00471 0.00160 0.00059
Au35 -0.00043 0.01089 0.00543
Au36 -0.00040 -0.00184 -0.00014
Hg1 0.00021 0.00037 0.00097
Hg2 -0.00111 0.02502 0.01986
Hg3 0.00045 -0.00036 -0.00158
Tl1 0.01054 -0.01021 0.00992
Tl2 -0.00233 0.00219 0.00156

Ag3 moved by -0.00410 -0.00079 -0.01441
Na1 -0.00008 0.00026 0.00025
Na2 -0.00015 -0.00054 0.00010
Na3 -0.00004 0.00031 0.00000
Na4 0.00029 -0.00021 -0.00058
Zn1 -0.00009 0.00021 -0.00003
Zn2 0.00022 -0.00041 0.00072
Zn3 -0.00032 0.00031 0.00089
Zn4 0.00009 -0.00149 -0.00008
Zn5 0.00087 0.00106 0.00101
Zn6 -0.00010 -0.00107 -0.00107
Zn7 -0.00109 0.00095 0.00114
Zn8 -0.00068 -0.00024 -0.00091
Zn9 0.00082 0.00077 0.00048
Zn10 0.00027 -0.00001 -0.00040
Zn11 0.00032 0.00115 -0.00001
Zn12 -0.00049 -0.00083 -0.00158
Ag1 -0.00133 0.00107 0.00122
Ag2 -0.00918 0.00940 -0.00589
Ag3 0.02094 0.01277 0.07321
Au1 -0.00031 -0.00013 -0.00002
Au2 0.00012 -0.00036 0.00088
Au3 -0.00041 -0.00079 -0.00034
Au4 0.00503 0.00382 0.00223
Au5 0.00065 0.00166 -0.00267
Au6 -0.00077 -0.00008 0.00076
Au7 0.00128 0.00099 0.00106
Au8 -0.00168 0.00002 0.00026
Au9 0.00165 0.00275 -0.00047
Au10 -0.00148 -0.00147 0.00081
Au11 0.00029 -0.00028 -0.00065
Au12 0.00520 -0.00314 0.00259
Au13 0.00064 0.00043 -0.00131
Au14 -0.00084 -0.00087 0.00078
Au15 -0.00120 -0.00043 -0.00026
Au16 0.00141 0.00114 -0.00170
Au17 0.00260 0.00079 -0.00218
Au18 0.00166 0.00386 0.00219
Au19 0.00121 0.00139 0.00123
Au20 -0.00082 0.00160 -0.00075
Au21 0.00110 0.00055 -0.00035
Au22 -0.00006 0.00083 -0.00018
Au23 0.00030 -0.00006 -0.00048
Au24 -0.00012 -0.00070 0.00059
Au25 -0.01855 -0.00821 -0.00576
Au26 0.00087 -0.00101 0.00238
Au27 -0.00022 -0.00101 0.00006
Au28 -0.00008 -0.00071 -0.00006
Au29 0.00264 -0.00063 0.00170
Au30 -0.00087 -0.00115 0.00249
Au31 0.00006 0.00116 -0.00035
Au32 0.00571 0.00321 -0.02922
Au33 0.00257 0.00270 -0.00650
Au34 -0.00764 -0.00404 0.00006
Au35 -0.00051 -0.00912 -0.00697
Au36 -0.00069 -0.00132 -0.00113
Hg1 -0.00005 0.00063 0.00032
Hg2 0.00261 -0.02578 -0.02129
Hg3 0.00053 -0.00055 -0.00252
Tl1 -0.00963 0.00912 -0.00519
Tl2 -0.00245 0.00171 0.00146

Au1 moved by 0.01500 -0.00009 0.00015
Na1 0.01521 0.00796 0.00620
Na2 -0.00015 -0.00031 0.00002
Na3 0.00107 0.00047 -0.00016
Na4 0.00039 -0.00012 -0.00045
Zn1 -0.00292 0.00311 -0.00846
Zn2 0.00031 -0.00088 0.00029
Zn3 0.02776 -0.01182 -0.00926
Zn4 0.00035 -0.00126 0.00031
Zn5 0.00002 0.00071 0.00060
Zn6 -0.00024 -0.00069 0.00050
Zn7 -0.00098 0.00032 0.00199
Zn8 -0.00272 -0.00077 -0.00078
Zn9 0.00083 0.00044 0.00012
Zn10 0.00022 -0.00139 -0.00080
Zn11 0.00082 0.00077 0.00004
Zn12 -0.00042 -0.00096 -0.00130
Ag1 -0.00154 0.00088 0.00131
Ag2 0.00000 0.00074 0.00090
Ag3 0.00089 -0.00022 0.00173
Au1 -0.08399 0.00047 0.00231
Au2 -0.00049 -0.00102 0.00020
Au3 -0.00048 -0.00025 -0.00045
Au4 0.00580 -0.00872 0.00744
Au5 -0.00180 -0.00341 -0.00694
Au6 -0.00018 -0.00064 -0.00063
Au7 -0.00208 0.00270 -0.00496
Au8 0.00040 0.00145 -0.00093
Au9 0.00180 0.00235 0.00083
Au10 -0.00204 -0.00053 0.00097
Au11 0.01668 -0.00739 -0.00928
Au12 0.00059 -0.00171 0.00048
Au13 -0.00033 0.00166 -0.00257
Au14 0.01834 0.01360 0.01607
Au15 -0.00511 0.00553 -0.00148
Au16 0.00784 -0.00633 0.00877
Au17 0.00294 0.00123 -0.00228
Au18 0.00045 0.00046 -0.00014
Au19 0.00150 0.00098 0.00060
Au20 0.00332 0.00366 -0.00385
Au21 0.00126 0.00063 0.00010
Au22 0.00029 0.00063 0.00017
Au23 0.00022 -0.00003 -0.00019
Au24 0.00052 -0.00070 0.00003
Au25 -0.00169 0.00071 -0.00205
Au26 0.00146 -0.00076 0.00128
Au27 0.00005 -0.00096 0.00060
Au28 -0.00012 -0.00023 -0.00011
Au29 0.00009 -0.00083 -0.00021
Au30 -0.00141 -0.00135 0.00274
Au31 0.00129 0.00164 0.00176
Au32 -0.00110 -0.00202 -0.00147
Au33 0.00064 -0.00137 -0.00067
Au34 -0.00104 -0.00160 0.00045
Au35 -0.00057 0.00082 -0.00075
Au36 -0.00035 -0.00157 -0.00062
Hg1 0.00025 0.00044 0.00065
Hg2 0.00076 0.00028 -0.00006
Hg3 0.00057 -0.00024 -0.00192
Tl1 -0.00143 0.00320 0.00177
Tl2 -0.00176 0.00219 0.00153

Au1 moved by -0.01500 0.00009 -0.00015
Na1 -0.01638 -0.00751 -0.00617
Na2 -0.00037 -0.00034 0.00035
Na3 -0.00125 0.00038 -0.00005
Na4 0.00043 -0.00045 -0.00032
Zn1 0.00265 -0.00257 0.00854
Zn2 -0.00015 -0.00023 0.00045
Zn3 -0.02645 0.01123 0.01087
Zn4 0.00064 -0.00120 0.00008
Zn5 -0.00016 0.00042 0.00092
Zn6 -0.00011 -0.00080 -0.00215
Zn7 -0.00158 0.00066 0.00123
Zn8 0.00143 0.00043 -0.00047
Zn9 0.00007 0.00067 0.00007
Zn10 -0.00003 0.00129 -0.00033
Zn11 0.00065 0.00124 0.00011
Zn12 -0.00072 -0.00068 -0.00122
Ag1 -0.00135 0.00158 0.00117
Ag2 -0.00049 0.00059 0.00079
Ag3 0.00048 0.00016 0.00135
Au1 0.08298 -0.00033 -0.00297
Au2 -0.00038 -0.00049 0.00037
Au3 -0.00045 -0.00097 -0.00018
Au4 -0.00090 0.00696 -0.00908
Au5 0.00372 0.00698 0.00145
Au6 -0.00134 -0.00049 0.00197
Au7 0.00434 -0.00054 0.00648
Au8 -0.00447 -0.00095 0.00126
Au9 0.00101 0.00148 -0.00260
Au10 0.00010 -0.00203 0.00022
Au11 -0.01708 0.00761 0.00886
Au12 0.00027 -0.00131 -0.00004
Au13 0.00175 -0.00067 -0.00036
Au14 -0.01883 -0.01418 -0.01377
Au15 0.00320 -0.00597 0.00189
Au16 -0.00502 0.00823 -0.01258
Au17 0.00251 0.00070 -0.00214
Au18 -0.00073 0.00048 -0.00074
Au19 0.00099 0.00151 0.00121
Au20 -0.00495 -0.00253 0.00120
Au21 0.00054 0.00015 -0.00102
Au22 -0.00024 0.00075 -0.00030
Au23 0.00035 0.00016 -0.00010
Au24 -0.00053 -0.00024 0.00127
Au25 0.00007 -0.00116 -0.00012
Au26 0.00077 -0.00119 0.00146
Au27 -0.00079 -0.00089 0.00004
Au28 0.00050 -0.00130 0.00045
Au29 -0.00010 -0.00059 -0.00034
Au30 -0.00101 -0.00147 0.00267
Au31 0.00115 0.00135 0.00119
Au32 -0.00146 -0.00182 -0.00167
Au33 -0.00112 0.00250 -0.00034
Au34 -0.00165 -0.00073 0.00020
Au35 -0.00035 0.00050 -0.00105
Au36 -0.00074 -0.00158 -0.00066
Hg1 -0.00010 0.00058 0.00064
Hg2 0.00061 0.00023 -0.00050
Hg3 0.00041 -0.00067 -0.00218
Tl1 0.00276 -0.00467 0.00318
Tl2 -0.00303 0.00172 0.00148

Au1 moved by 0.00258 0.01478 -0.00004
Na1 0.01005 0.00331 0.00429
Na2 -0.00022 -0.00022 -0.00007
Na3 0.00011 0.00065 0.00009
Na4 0.00072 0.00101 -0.00043
Zn1 0.00306 -0.00111 -0.01340
Zn2 0.00013 -0.00070 0.00069
Zn3 -0.00802 -0.00092 0.00314
Zn4 0.00037 -0.00092 0.00018
Zn5 -0.00005 0.00085 0.00057
Zn6 -0.00017 -0.00107 -0.00024
Zn7 -0.00111 0.00066 0.00133
Zn8 -0.00176 0.00506 0.00748
Zn9 0.00014 0.00067 0.00026
Zn10 -0.00108 0.00165 -0.00012
Zn11 0.00096 0.00093 0.00010
Zn12 -0.00091 -0.00060 -0.00123
Ag1 -0.00154 0.00121 0.00127
Ag2 -0.00016 0.00058 0.00061
Ag3 0.00092 0.00000 0.00194
Au1 -0.01474 -0.08810 -0.00122
Au2 -0.00068 -0.00057 0.00031
Au3 -0.00049 -0.00056 -0.00035
Au4 -0.00420 0.00112 -0.00558
Au5 -0.00043 0.01445 0.01462
Au6 -0.00072 -0.00101 0.00103
Au7 0.00210 -0.00397 -0.00371
Au8 -0.00050 0.00082 -0.00024
Au9 0.00178 0.00171 -0.00023
Au10 -0.00044 -0.00122 0.00061
Au11 -0.00812 0.00045 0.00313
Au12 0.00030 -0.00226 0.00026
Au13 0.00150 -0.00003 -0.00071
Au14 0.01594 0.00181 0.01112
Au15 0.00408 0.03285 -0.00519
Au16 -0.00932 0.00501 -0.00983
Au17 0.00299 0.00119 -0.00241
Au18 -0.00015 0.00060 -0.00059
Au19 0.00133 0.00130 0.00105
Au20 0.00269 0.00193 -0.00308
Au21 0.00113 0.00036 -0.00042
Au22 0.00014 0.00094 0.00045
Au23 0.00001 0.00046 -0.00017
Au24 0.00049 -0.00068 0.00042
Au25 -0.00010 -0.00068 -0.00068
Au26 0.00135 -0.00073 0.00165
Au27 -0.00024 -0.00067 0.00023
Au28 0.00067 -0.00080 0.00071
Au29 -0.00015 -0.00041 -0.00011
Au30 -0.00181 -0.00157 0.00259
Au31 0.00113 0.00018 -0.00014
Au32 -0.00128 -0.00163 -0.00153
Au33 -0.00149 0.00318 -0.00062
Au34 -0.00180 -0.00205 0.00079
Au35 -0.00022 0.00049 -0.00092
Au36 -0.00058 -0.00176 -0.00097
Hg1 0.00004 0.00052 0.00065
Hg2 0.00028 0.00050 -0.00029
Hg3 0.00088 -0.00010 -0.00203
Tl1 0.00978 0.02606 -0.00625
Tl2 -0.00264 0.00179 0.00118

Au1 moved by -0.00258 -0.01478 0.00004
Na1 -0.01079 -0.00248 -0.00405
Na2 -0.00031 -0.00043 0.00045
Na3 -0.00028 0.00018 -0.00032
Na4 0.00011 -0.00156 -0.00036
Zn1 -0.00319 0.00155 0.01319
Zn2 0.00004 -0.00042 0.00004
Zn3 0.00746 0.00128 -0.00081
Zn4 0.00063 -0.00156 0.00020
Zn5 -0.00009 0.00028 0.00096
Zn6 -0.00017 -0.00042 -0.00142
Zn7 -0.00146 0.00032 0.00189
Zn8 0.00043 -0.00515 -0.00833
Zn9 0.00074 0.00045 -0.00006
Zn10 0.00122 -0.00174 -0.00101
Zn11 0.00049 0.00108 0.00006
Zn12 -0.00025 -0.00103 -0.00129
Ag1 -0.00134 0.00126 0.00121
Ag2 -0.00033 0.00074 0.00107
Ag3 0.00044 -0.00006 0.00113
Au1 0.01430 0.08845 0.00154
Au2 -0.00020 -0.00095 0.00025
Au3 -0.00045 -0.00066 -0.00028
Au4 0.00917 -0.00263 0.00376
Au5 0.00261 -0.01157 -0.02115
Au6 -0.00082 -0.00011 0.00035
Au7 0.00007 0.00624 0.00515
Au8 -0.00357 -0.00029 0.00055
Au9 0.00103 0.00214 -0.00153
Au10 -0.00147 -0.00137 0.00056
Au11 0.00876 -0.00096 -0.00419
Au12 0.00056 -0.00074 0.00017
Au13 -0.00008 0.00103 -0.00223
Au14 -0.01692 -0.00322 -0.00935
Au15 -0.00554 -0.03100 0.00518
Au16 0.01214 -0.00349 0.00631
Au17 0.00245 0.00073 -0.00201
Au18 -0.00015 0.00033 -0.00030
Au19 0.00117 0.00119 0.00076
Au20 -0.00432 -0.00087 0.00045
Au21 0.00069 0.00042 -0.00051
Au22 -0.00008 0.00044 -0.00057
Au23 0.00055 -0.00032 -0.00011
Au24 -0.00050 -0.00025 0.00090
Au25 -0.00152 0.00021 -0.00147
Au26 0.00088 -0.00120 0.00109
Au27 -0.00051 -0.00119 0.00040
Au28 -0.00028 -0.00073 -0.00037
Au29 0.00014 -0.00100 -0.00044
Au30 -0.00061 -0.00125 0.00283
Au31 0.00131 0.00283 0.00309
Au32 -0.00127 -0.00221 -0.00162
Au33 0.00105 -0.00205 -0.00039
Au34 -0.00087 -0.00019 -0.00017
Au35 -0.00070 0.00082 -0.00088
Au36 -0.00051 -0.00137 -0.00033
Hg1 0.00012 0.00048 0.00063
Hg2 0.00109 0.00002 -0.00028
Hg3 0.00010 -0.00081 -0.00207
Tl1 -0.00903 -0.02930 0.01185
Tl2 -0.00215 0.00211 0.00183

Au1 moved by 0.00410 0.00079 0.01441
Na1 0.01069 0.00562 0.00234
Na2 -0.00044 -0.00040 0.00089
Na3 0.00030 0.00063 0.00012
Na4 0.00033 -0.00028 -0.00027
Zn1 -0.00978 -0.01046 0.03001
Zn2 0.00055 -0.00073 0.00051
Zn3 -0.00332 0.00073 -0.00317
Zn4 0.00043 -0.00091 0.00046
Zn5 -0.00018 0.00044 0.00103
Zn6 0.00081 -0.00033 0.00155
Zn7 -0.00146 0.00029 0.00232
Zn8 -0.00173 0.00786 0.00506
Zn9 0.00073 0.00050 0.00017
Zn10 0.00007 -0.00001 -0.00113
Zn11 0.00087 0.00105 0.00025
Zn12 -0.00042 -0.00084 -0.00114
Ag1 -0.00152 0.00125 0.00120
Ag2 -0.00005 0.00050 0.00085
Ag3 0.00050 -0.00007 0.00160
Au1 -0.01979 -0.00675 -0.08723
Au2 -0.00053 -0.00078 0.00056
Au3 -0.00037 -0.00020 -0.00038
Au4 0.01053 -0.00914 0.00417
Au5 0.00035 0.02011 0.01237
Au6 -0.00217 -0.00054 0.00155
Au7 -0.00596 -0.00307 0.02412
Au8 -0.00297 -0.00024 0.00053
Au9 0.00332 0.00245 0.00328
Au10 -0.00090 -0.00116 0.00068
Au11 -0.00664 0.00214 -0.00358
Au12 0.00038 -0.00125 -0.00030
Au13 -0.00055 0.00146 -0.00251
Au14 0.01977 0.01091 0.00955
Au15 -0.00326 -0.00215 -0.00585
Au16 0.01458 -0.00806 0.00583
Au17 0.00287 0.00080 -0.00214
Au18 0.00003 0.00027 -0.00016
Au19 0.00147 0.00099 0.00069
Au20 -0.00202 -0.00007 -0.00156
Au21 0.00116 0.00035 -0.00032
Au22 0.00050 0.00108 -0.00155
Au23 0.00040 0.00031 -0.00021
Au24 0.00034 -0.00069 0.00038
Au25 -0.00187 0.00065 -0.00201
Au26 0.00124 -0.00064 0.00146
Au27 0.00011 -0.00111 0.00071
Au28 -0.00004 -0.00009 -0.00005
Au29 -0.00011 -0.00060 -0.00014
Au30 -0.00154 -0.00129 0.00299
Au31 0.00130 -0.00027 0.00012
Au32 -0.00140 -0.00206 -0.00127
Au33 -0.00048 0.00064 -0.00133
Au34 -0.00124 -0.00150 0.00048
Au35 -0.00068 0.00120 -0.00054
Au36 -0.00052 -0.00153 -0.00097
Hg1 0.00053 0.00027 0.00098
Hg2 0.00061 0.00020 -0.00014
Hg3 0.00104 -0.00030 -0.00148
Tl1 -0.00194 -0.00716 -0.00093
Tl2 -0.00196 0.00196 0.00154

Au1 moved by -0.00410 -0.00079 -0.01441
Na1 -0.01148 -0.00493 -0.00198
Na2 -0.00009 -0.00026 -0.00049
Na3 -0.00047 0.00021 -0.00035
Na4 0.00050 -0.00029 -0.00050
Zn1 0.01030 0.01175 -0.03179
Zn2 -0.00040 -0.00039 0.00022
Zn3 0.00266 -0.00041 0.00555
Zn4 0.00057 -0.00156 -0.00009
Zn5 0.00004 0.00069 0.00050
Zn6 -0.00113 -0.00115 -0.00315
Zn7 -0.00110 0.00070 0.00089
Zn8 0.00038 -0.00780 -0.00605
Zn9 0.00015 0.00062 0.00002
Zn10 0.00011 -0.00011 0.00000
Zn11 0.00059 0.00097 -0.00009
Zn12 -0.00073 -0.00079 -0.00138
Ag1 -0.00136 0.00121 0.00128
Ag2 -0.00044 0.00083 0.00084
Ag3 0.00087 0.00001 0.00149
Au1 0.01903 0.00713 0.08794
Au2 -0.00034 -0.00073 0.00001
Au3 -0.00057 -0.00102 -0.00025
Au4 -0.00540 0.00731 -0.00592
Au5 0.00183 -0.01772 -0.01880
Au6 0.00066 -0.00058 -0.00020
Au7 0.00762 0.00494 -0.02112
Au8 -0.00108 0.00076 -0.00023
Au9 -0.00056 0.00137 -0.00513
Au10 -0.00101 -0.00143 0.00049
Au11 0.00739 -0.00260 0.00236
Au12 0.00047 -0.00176 0.00073
Au13 0.00198 -0.00046 -0.00043
Au14 -0.02033 -0.01176 -0.00784
Au15 0.00143 0.00159 0.00630
Au16 -0.01214 0.01012 -0.00953
Au17 0.00259 0.00112 -0.00226
Au18 -0.00033 0.00066 -0.00073
Au19 0.00103 0.00151 0.00112
Au20 0.00034 0.00114 -0.00103
Au21 0.00066 0.00042 -0.00060
Au22 -0.00045 0.00030 0.00143
Au23 0.00017 -0.00018 -0.00007
Au24 -0.00035 -0.00024 0.00093
Au25 0.00024 -0.00110 -0.00015
Au26 0.00098 -0.00130 0.00127
Au27 -0.00086 -0.00075 -0.00007
Au28 0.00042 -0.00145 0.00037
Au29 0.00010 -0.00082 -0.00041
Au30 -0.00089 -0.00153 0.00243
Au31 0.00114 0.00327 0.00284
Au32 -0.00114 -0.00178 -0.00187
Au33 0.00000 0.00052 0.00032
Au34 -0.00144 -0.00082 0.00017
Au35 -0.00024 0.00012 -0.00126
Au36 -0.00056 -0.00161 -0.00031
Hg1 -0.00037 0.00074 0.00031
Hg2 0.00074 0.00031 -0.00043
Hg3 -0.00006 -0.00061 -0.00263
Tl1 0.00318 0.00567 0.00582
Tl2 -0.00283 0.00195 0.00148

Au2 moved by 0.01500 -0.00009 0.00015
Na1 -0.00013 0.00044 0.00001
Na2 0.01718 0.00811 0.00715
Na3 -0.00009 0.00034 -0.00001
Na4 0.00044 -0.00032 -0.00037
Zn1 0.00018 -0.00006 -0.00003
Zn2 -0.00244 0.00244 -0.00862
Zn3 -0.00029 0.00017 0.00135
Zn4 0.02890 -0.01315 -0.00995
Zn5 -0.00023 -0.00096 0.00058
Zn6 0.00033 -0.00101 -0.00088
Zn7 -0.00102 0.00032 0.00154
Zn8 -0.00078 -0.00037 -0.00062
Zn9 0.00032 0.00062 0.00144
Zn10 0.00017 -0.00010 -0.00077
Zn11 -0.00169 0.00025 -0.00018
Zn12 -0.00043 -0.00103 -0.00082
Ag1 -0.00144 0.00093 0.00136
Ag2 -0.00006 0.00083 0.00097
Ag3 -0.00152 0.00014 0.00157
Au1 -0.00013 0.00006 -0.00018
Au2 -0.08453 0.00272 0.00494
Au3 0.00408 -0.00963 0.00947
Au4 0.00241 -0.00051 -0.00094
Au5 0.00162 0.00168 -0.00387
Au6 -0.00362 -0.00636 -0.00384
Au7 0.00324 0.00228 -0.00027
Au8 -0.00590 0.00245 -0.00639
Au9 0.00015 0.00264 -0.00042
Au10 -0.00056 -0.00091 0.00237
Au11 0.00044 -0.00037 -0.00042
Au12 0.01936 -0.00956 -0.00845
Au13 0.00103 0.00077 -0.00159
Au14 -0.00162 0.00030 -0.00035
Au15 -0.00109 0.00027 0.00000
Au16 0.00183 0.00059 -0.00139
Au17 0.00275 0.00124 -0.00226
Au18 -0.00003 0.00041 -0.00044
Au19 0.00145 0.00118 0.00114
Au20 -0.00076 0.00072 -0.00101
Au21 0.00114 -0.00038 -0.00036
Au22 0.00090 -0.00113 -0.00043
Au23 0.00045 0.00002 -0.00029
Au24 0.00002 -0.00026 0.00085
Au25 0.01564 0.01191 0.01106
Au26 0.00012 0.00007 0.00048
Au27 0.00617 -0.00825 0.01118
Au28 -0.00326 0.00607 -0.00183
Au29 0.00024 -0.00050 0.00021
Au30 -0.00099 -0.00124 0.00276
Au31 0.00551 0.00452 -0.00138
Au32 -0.00090 -0.00226 -0.00178
Au33 -0.00006 0.00053 -0.00033
Au34 -0.00134 -0.00113 0.00057
Au35 0.00009 0.00051 -0.00138
Au36 -0.00058 -0.00163 -0.00063
Hg1 -0.00110 0.00347 0.00012
Hg2 0.00081 0.00052 -0.00031
Hg3 0.00085 -0.00002 -0.00190
Tl1 0.00115 -0.00052 0.00199
Tl2 -0.00239 0.00216 0.00157

Au2 moved by -0.01500 0.00009 -0.00015
Na1 -0.00036 0.00038 0.00034
Na2 -0.01697 -0.00836 -0.00644
Na3 -0.00009 0.00049 -0.00022
Na4 0.00039 -0.00025 -0.00040
Zn1 -0.00034 0.00061 0.00012
Zn2 0.00272 -0.00355 0.00939
Zn3 -0.00030 0.00012 0.00099
Zn4 -0.02994 0.01164 0.01109
Zn5 0.00007 0.00208 0.00096
Zn6 -0.00069 -0.00046 -0.00079
Zn7 -0.00155 0.00066 0.00169
Zn8 -0.00052 -0.00001 -0.00068
Zn9 0.00058 0.00052 -0.00125
Zn10 0.00001 0.00000 -0.00035
Zn11 0.00316 0.00173 0.00031
Zn12 -0.00072 -0.00061 -0.00169
Ag1 -0.00144 0.00151 0.00114
Ag2 -0.00042 0.00049 0.00071
Ag3 0.00289 -0.00020 0.00150
Au1 -0.00002 0.00053 -0.00005
Au2 0.08448 -0.00400 -0.00411
Au3 -0.00522 0.00879 -0.01051
Au4 0.00234 -0.00093 -0.00105
Au5 0.00037 0.00179 -0.00172
Au6 0.00218 0.00512 0.00508
Au7 -0.00109 -0.00009 0.00178
Au8 0.00173 -0.00191 0.00671
Au9 0.00268 0.00119 -0.00136
Au10 -0.00137 -0.00166 -0.00120
Au11 0.00028 -0.00008 -0.00067
Au12 -0.01730 0.00587 0.00821
Au13 0.00040 0.00023 -0.00136
Au14 0.00011 -0.00166 0.00179
Au15 -0.00071 -0.00067 0.00041
Au16 0.00126 0.00087 -0.00191
Au17 0.00269 0.00069 -0.00214
Au18 -0.00027 0.00053 -0.00045
Au19 0.00105 0.00131 0.00067
Au20 -0.00089 0.00036 -0.00160
Au21 0.00068 0.00118 -0.00057
Au22 -0.00084 0.00252 0.00032
Au23 0.00012 0.00012 0.00001
Au24 -0.00005 -0.00067 0.00047
Au25 -0.01818 -0.01306 -0.01396
Au26 0.00211 -0.00203 0.00226
Au27 -0.00665 0.00597 -0.01003
Au28 0.00375 -0.00759 0.00217
Au29 -0.00027 -0.00092 -0.00077
Au30 -0.00143 -0.00157 0.00266
Au31 -0.00310 -0.00157 0.00438
Au32 -0.00164 -0.00158 -0.00137
Au33 -0.00041 0.00062 -0.00067
Au34 -0.00133 -0.00121 0.00007
Au35 -0.00103 0.00082 -0.00041
Au36 -0.00051 -0.00151 -0.00063
Hg1 0.00120 -0.00244 0.00116
Hg2 0.00055 -0.00003 -0.00026
Hg3 0.00015 -0.00090 -0.00220
Tl1 0.00013 -0.00095 0.00295
Tl2 -0.00240 0.00175 0.00146

Au2 moved by 0.00258 0.01478 -0.00004
Na1 -0.00023 0.00046 -0.00011
Na2 0.01088 0.00272 0.00459
Na3 -0.00012 0.00075 -0.00033
Na4 0.00038 -0.00034 -0.00038
Zn1 0.00003 0.00011 0.00025
Zn2 0.00319 -0.00238 -0.01222
Zn3 -0.00039 0.00051 0.00127
Zn4 -0.00805 -0.00230 0.00248
Zn5 -0.00151 0.00238 0.00115
Zn6 -0.00056 -0.00055 -0.00072
Zn7 -0.00160 0.00071 0.00165
Zn8 -0.00064 -0.00016 -0.00047
Zn9 0.00048 0.00027 0.00072
Zn10 0.00010 0.00025 -0.00077
Zn11 -0.00038 0.00596 0.00821
Zn12 -0.00045 -0.00065 -0.00165
Ag1 -0.00193 0.00035 0.00147
Ag2 -0.00021 0.00064 0.00098
Ag3 0.00010 -0.00042 0.00122
Au1 -0.00034 0.00049 -0.00009
Au2 -0.01202 -0.08533 -0.00024
Au3 -0.00833 0.00175 -0.00632
Au4 0.00228 -0.00098 -0.00090
Au5 0.00083 0.00124 -0.00243
Au6 -0.00296 0.01264 0.01947
Au7 0.00296 0.00142 0.00028
Au8 -0.00075 -0.00477 -0.00616
Au9 0.00196 0.00212 -0.00106
Au10 -0.00055 -0.00173 0.00124
Au11 0.00017 -0.00050 -0.00040
Au12 -0.00819 -0.00040 0.00389
Au13 0.00066 0.00083 -0.00142
Au14 0.00025 -0.00115 0.00111
Au15 -0.00060 -0.00029 0.00093
Au16 0.00171 0.00100 -0.00182
Au17 0.00287 0.00139 -0.00220
Au18 -0.00032 0.00067 -0.00038
Au19 0.00140 0.00148 0.00084
Au20 -0.00091 -0.00057 -0.00294
Au21 -0.00013 -0.00155 0.00059
Au22 -0.00161 0.00390 0.00019
Au23 0.00045 -0.00001 -0.00070
Au24 0.00029 -0.00055 0.00083
Au25 0.01453 0.00204 0.00766
Au26 0.00199 -0.00140 0.00210
Au27 -0.01102 0.00353 -0.00772
Au28 0.00650 0.03267 -0.00549
Au29 0.00005 -0.00056 -0.00047
Au30 -0.00080 -0.00124 0.00253
Au31 0.00476 0.00304 -0.00047
Au32 -0.00127 -0.00187 -0.00148
Au33 -0.00020 0.00079 -0.00001
Au34 -0.00148 -0.00114 0.00027
Au35 -0.00001 0.00037 -0.00120
Au36 -0.00081 -0.00125 -0.00065
Hg1 0.00990 0.02447 -0.00608
Hg2 0.00074 0.00009 -0.00033
Hg3 0.00012 -0.00066 -0.00214
Tl1 0.00070 -0.00082 0.00239
Tl2 -0.00188 0.00252 0.00142

Au2 moved by -0.00258 -0.01478 0.00004
Na1 -0.00026 0.00037 0.00046
Na2 -0.01115 -0.00337 -0.00411
Na3 -0.00007 0.00008 0.00010
Na4 0.00044 -0.00023 -0.00039
Zn1 -0.00020 0.00044 -0.00015
Zn2 -0.00306 0.00138 0.01321
Zn3 -0.00020 -0.00021 0.00107
Zn4 0.00901 -0.00024 -0.00207
Zn5 0.00141 -0.00126 0.00038
Zn6 0.00021 -0.00093 -0.00094
Zn7 -0.00096 0.00027 0.00157
Zn8 -0.00064 -0.00023 -0.00082
Zn9 0.00041 0.00087 -0.00052
Zn10 0.00008 -0.00035 -0.00036
Zn11 0.00189 -0.00424 -0.00851
Zn12 -0.00070 -0.00099 -0.00086
Ag1 -0.00095 0.00213 0.00102
Ag2 -0.00028 0.00068 0.00070
Ag3 0.00128 0.00035 0.00185
Au1 0.00020 0.00010 -0.00014
Au2 0.01154 0.08430 0.00018
Au3 0.00714 -0.00287 0.00550
Au4 0.00247 -0.00046 -0.00109
Au5 0.00117 0.00221 -0.00319
Au6 0.00122 -0.01316 -0.01717
Au7 -0.00080 0.00075 0.00124
Au8 -0.00332 0.00516 0.00653
Au9 0.00082 0.00173 -0.00071
Au10 -0.00138 -0.00086 -0.00008
Au11 0.00055 0.00005 -0.00070
Au12 0.00911 -0.00255 -0.00348
Au13 0.00077 0.00015 -0.00152
Au14 -0.00178 -0.00020 0.00031
Au15 -0.00120 -0.00011 -0.00052
Au16 0.00140 0.00046 -0.00147
Au17 0.00259 0.00055 -0.00222
Au18 0.00003 0.00026 -0.00052
Au19 0.00110 0.00101 0.00097
Au20 -0.00074 0.00165 0.00034
Au21 0.00192 0.00226 -0.00151
Au22 0.00162 -0.00249 -0.00030
Au23 0.00012 0.00013 0.00045
Au24 -0.00031 -0.00037 0.00049
Au25 -0.01666 -0.00247 -0.01010
Au26 0.00024 -0.00055 0.00064
Au27 0.01056 -0.00544 0.00859
Au28 -0.00657 -0.03669 0.00628
Au29 -0.00007 -0.00086 -0.00008
Au30 -0.00162 -0.00156 0.00288
Au31 -0.00234 -0.00002 0.00344
Au32 -0.00128 -0.00197 -0.00166
Au33 -0.00028 0.00036 -0.00099
Au34 -0.00121 -0.00119 0.00039
Au35 -0.00093 0.00095 -0.00060
Au36 -0.00027 -0.00191 -0.00063
Hg1 -0.00924 -0.02179 0.00682
Hg2 0.00061 0.00040 -0.00023
Hg3 0.00086 -0.00025 -0.00196
Tl1 0.00057 -0.00063 0.00256
Tl2 -0.00291 0.00138 0.00161

Au2 moved by 0.00410 0.00079 0.01441
Na1 -0.00039 0.00033 0.00089
Na2 0.01185 0.00527 0.00244
Na3 -0.00004 0.00015 -0.00005
Na4 0.00050 -0.00032 -0.00035
Zn1 0.00041 0.00014 0.00014
Zn2 -0.01068 -0.01120 0.03134
Zn3 -0.00039 0.00046 0.00160
Zn4 -0.00254 -0.00070 -0.00431
Zn5 -0.00011 0.00053 0.00018
Zn6 0.00020 -0.00090 -0.00075
Zn7 -0.00108 0.00038 0.00173
Zn8 -0.00056 -0.00014 -0.00049
Zn9 0.00143 0.00092 0.00266
Zn10 0.00002 -0.00025 -0.00029
Zn11 -0.00034 0.00888 0.00582
Zn12 -0.00069 -0.00114 -0.00050
Ag1 -0.00152 0.00129 0.00126
Ag2 -0.00022 0.00076 0.00103
Ag3 -0.00007 -0.00050 0.00101
Au1 -0.00019 0.00029 0.00016
Au2 -0.01790 -0.00592 -0.08856
Au3 0.00902 -0.01000 0.00596
Au4 0.00240 -0.00045 -0.00088
Au5 -0.00030 0.00186 -0.00205
Au6 -0.00163 0.01853 0.01541
Au7 0.00002 0.00064 0.00106
Au8 -0.00955 -0.00515 0.02574
Au9 0.00144 0.00205 -0.00083
Au10 0.00129 -0.00068 0.00483
Au11 0.00031 -0.00008 -0.00074
Au12 -0.00624 0.00086 -0.00292
Au13 0.00077 0.00085 -0.00129
Au14 -0.00187 0.00032 -0.00018
Au15 -0.00118 0.00043 0.00000
Au16 0.00197 0.00044 -0.00120
Au17 0.00242 0.00135 -0.00205
Au18 -0.00018 0.00049 -0.00041
Au19 0.00124 0.00109 0.00128
Au20 -0.00074 -0.00109 -0.00232
Au21 0.00103 0.00044 -0.00050
Au22 -0.00010 0.00068 -0.00100
Au23 0.00019 0.00000 -0.00039
Au24 -0.00021 0.00012 0.00116
Au25 0.01679 0.00963 0.00590
Au26 -0.00017 -0.00008 0.00046
Au27 0.01310 -0.00988 0.00796
Au28 -0.00204 -0.00231 -0.00613
Au29 0.00015 -0.00080 0.00005
Au30 -0.00080 -0.00153 0.00271
Au31 -0.00001 0.00098 0.00099
Au32 -0.00109 -0.00204 -0.00196
Au33 0.00014 0.00083 -0.00204
Au34 -0.00128 -0.00126 0.00042
Au35 -0.00012 0.00037 -0.00122
Au36 -0.00053 -0.00134 -0.00075
Hg1 -0.00239 -0.00477 -0.00262
Hg2 0.00080 0.00011 -0.00022
Hg3 0.00096 -0.00028 -0.00192
Tl1 0.00074 -0.00089 0.00290
Tl2 -0.00201 0.00219 0.00186

Au2 moved by -0.00410 -0.00079 -0.01441
Na1 -0.00009 0.00050 -0.00056
Na2 -0.01206 -0.00578 -0.00208
Na3 -0.00014 0.00068 -0.00018
Na4 0.00033 -0.00025 -0.00042
Zn1 -0.00057 0.00041 -0.00004
Zn2 0.01015 0.00940 -0.02875
Zn3 -0.00020 -0.00017 0.00077
Zn4 0.00361 -0.00179 0.00466
Zn5 -0.00003 0.00061 0.00136
Zn6 -0.00055 -0.00058 -0.00091
Zn7 -0.00148 0.00060 0.00149
Zn8 -0.00073 -0.00025 -0.00080
Zn9 -0.00057 0.00021 -0.00254
Zn10 0.00016 0.00015 -0.00083
Zn11 0.00188 -0.00731 -0.00596
Zn12 -0.00046 -0.00050 -0.00200
Ag1 -0.00136 0.00116 0.00124
Ag2 -0.00027 0.00056 0.00066
Ag3 0.00145 0.00044 0.00207
Au1 0.00004 0.00030 -0.00040
Au2 0.01751 0.00438 0.08851
Au3 -0.01043 0.00924 -0.00687
Au4 0.00235 -0.00100 -0.00110
Au5 0.00229 0.00160 -0.00354
Au6 -0.00009 -0.01863 -0.01331
Au7 0.00212 0.00153 0.00048
Au8 0.00607 0.00607 -0.02713
Au9 0.00136 0.00179 -0.00094
Au10 -0.00317 -0.00189 -0.00359
Au11 0.00042 -0.00036 -0.00036
Au12 0.00706 -0.00386 0.00347
Au13 0.00066 0.00014 -0.00165
Au14 0.00036 -0.00170 0.00162
Au15 -0.00061 -0.00083 0.00043
Au16 0.00113 0.00103 -0.00210
Au17 0.00303 0.00058 -0.00236
Au18 -0.00013 0.00045 -0.00048
Au19 0.00125 0.00140 0.00052
Au20 -0.00092 0.00216 -0.00030
Au21 0.00079 0.00036 -0.00043
Au22 0.00016 0.00069 0.00089
Au23 0.00038 0.00013 0.00012
Au24 0.00018 -0.00105 0.00016
Au25 -0.01925 -0.01054 -0.00830
Au26 0.00240 -0.00188 0.00228
Au27 -0.01319 0.00744 -0.00691
Au28 0.00247 0.00094 0.00644
Au29 -0.00017 -0.00062 -0.00060
Au30 -0.00163 -0.00128 0.00269
Au31 0.00248 0.00204 0.00194
Au32 -0.00145 -0.00180 -0.00119
Au33 -0.00061 0.00032 0.00103
Au34 -0.00142 -0.00106 0.00022
Au35 -0.00081 0.00095 -0.00057
Au36 -0.00056 -0.00181 -0.00052
Hg1 0.00256 0.00578 0.00396
Hg2 0.00056 0.00039 -0.00034
Hg3 0.00002 -0.00064 -0.00218
Tl1 0.00053 -0.00057 0.00205
Tl2 -0.00277 0.00171 0.00117

Au3 moved by 0.01500 -0.00009 0.00015
Na1 -0.00010 0.00040 -0.00012
Na2 0.00015 -0.00029 0.00047
Na3 -0.00099 0.00546 -0.00140
Na4 0.00049 -0.00032 -0.00039
Zn1 -0.00010 0.00022 0.00006
Zn2 0.00029 -0.00073 0.00095
Zn3 -0.00044 0.00026 0.00262
Zn4 -0.00230 0.00193 -0.00945
Zn5 0.00023 0.00053 0.00071
Zn6 0.02972 -0.01279 -0.01219
Zn7 -0.00147 0.00016 0.00143
Zn8 -0.00022 -0.00035 -0.00066
Zn9 -0.00222 -0.00033 -0.00043
Zn10 0.00008 -0.00011 -0.00049
Zn11 0.00068 -0.00022 -0.00019
Zn12 -0.00076 -0.00081 -0.00143
Ag1 -0.00141 0.00143 0.00159
Ag2 -0.00026 0.00044 0.00082
Ag3 0.00076 0.00000 0.00145
Au1 -0.00010 0.00028 0.00000
Au2 0.00432 -0.00966 0.00990
Au3 -0.09271 -0.00122 0.00349
Au4 0.02381 0.01527 0.01434
Au5 0.00106 0.00164 -0.00236
Au6 -0.00062 -0.00035 0.00269
Au7 0.00062 0.00096 0.00041
Au8 0.02004 -0.01315 -0.01251
Au9 0.00217 0.00193 -0.00225
Au10 -0.00091 -0.00095 0.00077
Au11 0.00280 0.00156 -0.00245
Au12 0.00045 -0.00150 0.00026
Au13 0.00111 0.00069 -0.00118
Au14 0.00394 -0.01119 0.01212
Au15 -0.00155 0.00080 -0.00083
Au16 0.00177 0.00025 -0.00169
Au17 -0.00089 0.00085 -0.00230
Au18 0.00041 -0.00186 -0.00068
Au19 0.00119 0.00131 0.00074
Au20 -0.00092 0.00093 -0.00105
Au21 0.00104 0.00063 -0.00057
Au22 -0.00480 -0.00290 -0.00251
Au23 0.00033 0.00017 -0.00027
Au24 -0.00240 0.00279 -0.00614
Au25 -0.00455 0.00477 -0.00264
Au26 0.00087 -0.00058 0.00120
Au27 -0.00113 -0.00003 -0.00060
Au28 0.00026 -0.00104 0.00012
Au29 0.00009 -0.00058 -0.00028
Au30 -0.00174 -0.00178 0.00259
Au31 0.00139 0.00157 0.00135
Au32 -0.00110 -0.00190 -0.00151
Au33 -0.00039 0.00074 -0.00013
Au34 -0.00126 -0.00131 0.00036
Au35 0.00393 0.00360 -0.00330
Au36 -0.00044 -0.00142 -0.00034
Hg1 0.02295 0.01548 0.00941
Hg2 0.00074 -0.00023 -0.00014
Hg3 0.00065 -0.00060 -0.00179
Tl1 -0.00013 -0.00062 0.00272
Tl2 -0.00241 0.00176 0.00167

Au3 moved by -0.01500 0.00009 -0.00015
Na1 -0.00039 0.00043 0.00046
Na2 -0.00068 -0.00036 -0.00009
Na3 0.00075 -0.00466 0.00118
Na4 0.00034 -0.00025 -0.00039
Zn1 -0.00006 0.00032 0.00003
Zn2 -0.00013 -0.00039 -0.00020
Zn3 -0.00013 0.00004 -0.00029
Zn4 0.00343 -0.00440 0.00985
Zn5 -0.00037 0.00060 0.00082
Zn6 -0.03216 0.01229 0.01134
Zn7 -0.00111 0.00083 0.00179
Zn8 -0.00109 -0.00004 -0.00064
Zn9 0.00308 0.00142 0.00060
Zn10 0.00010 0.00000 -0.00064
Zn11 0.00078 0.00222 0.00035
Zn12 -0.00039 -0.00082 -0.00108
Ag1 -0.00148 0.00104 0.00090
Ag2 -0.00022 0.00088 0.00087
Ag3 0.00062 -0.00007 0.00162
Au1 -0.00006 0.00031 -0.00023
Au2 -0.00499 0.00778 -0.00892
Au3 0.09234 -0.00006 -0.00374
Au4 -0.02016 -0.01759 -0.01725
Au5 0.00094 0.00180 -0.00325
Au6 -0.00092 -0.00076 -0.00131
Au7 0.00150 0.00123 0.00112
Au8 -0.02281 0.01287 0.01205
Au9 0.00063 0.00192 0.00051
Au10 -0.00102 -0.00163 0.00040
Au11 -0.00206 -0.00198 0.00132
Au12 0.00041 -0.00151 0.00019
Au13 0.00031 0.00031 -0.00176
Au14 -0.00570 0.01026 -0.01118
Au15 -0.00024 -0.00120 0.00126
Au16 0.00133 0.00122 -0.00161
Au17 0.00632 0.00105 -0.00213
Au18 -0.00070 0.00282 -0.00021
Au19 0.00131 0.00118 0.00108
Au20 -0.00073 0.00016 -0.00155
Au21 0.00078 0.00016 -0.00035
Au22 0.00490 0.00415 0.00229
Au23 0.00024 -0.00003 -0.00001
Au24 0.00226 -0.00371 0.00742
Au25 0.00302 -0.00511 0.00047
Au26 0.00136 -0.00137 0.00154
Au27 0.00040 -0.00183 0.00125
Au28 0.00012 -0.00049 0.00021
Au29 -0.00010 -0.00083 -0.00027
Au30 -0.00066 -0.00104 0.00281
Au31 0.00106 0.00142 0.00162
Au32 -0.00144 -0.00194 -0.00164
Au33 -0.00012 0.00041 -0.00089
Au34 -0.00143 -0.00102 0.00029
Au35 -0.00488 -0.00234 0.00154
Au36 -0.00065 -0.00173 -0.00092
Hg1 -0.02137 -0.01366 -0.00746
Hg2 0.00062 0.00073 -0.00043
Hg3 0.00034 -0.00031 -0.00231
Tl1 0.00139 -0.00085 0.00222
Tl2 -0.00237 0.00215 0.00134

Au3 moved by 0.00258 0.01478 -0.00004
Na1 -0.00026 0.00039 0.00016
Na2 -0.00028 -0.00023 0.00015
Na3 0.00542 0.02028 -0.00597
Na4 0.00040 -0.00020 -0.00038
Zn1 -0.00010 0.00094 -0.00051
Zn2 0.00028 -0.00040 0.00015
Zn3 -0.00031 -0.00021 0.00170
Zn4 0.00367 -0.00198 -0.01404
Zn5 -0.00008 0.00083 0.00073
Zn6 -0.00829 -0.00252 0.00121
Zn7 -0.00125 0.00037 0.00199
Zn8 -0.00115 -0.00021 -0.00058
Zn9 -0.00086 0.00530 0.00722
Zn10 0.00003 -0.00003 -0.00045
Zn11 -0.00048 0.00269 0.00039
Zn12 -0.00056 -0.00062 -0.00146
Ag1 -0.00100 0.00151 0.00138
Ag2 -0.00047 -0.00023 0.00124
Ag3 0.00080 0.00006 0.00168
Au1 0.00028 0.00028 0.00023
Au2 -0.00854 0.00160 -0.00555
Au3 -0.01724 -0.08041 -0.00440
Au4 0.02173 0.00426 0.00984
Au5 0.00086 0.00177 -0.00202
Au6 -0.00032 -0.00104 0.00159
Au7 0.00117 0.00084 0.00033
Au8 -0.01162 0.00022 0.00360
Au9 0.00118 0.00157 -0.00060
Au10 -0.00062 -0.00119 0.00062
Au11 0.00154 0.00031 -0.00121
Au12 0.00040 -0.00131 0.00032
Au13 0.00089 0.00079 -0.00150
Au14 -0.00583 0.00181 -0.00382
Au15 -0.00012 -0.00062 0.00076
Au16 0.00123 0.00071 -0.00147
Au17 0.00183 0.00041 -0.00266
Au18 -0.00192 0.00370 -0.00021
Au19 0.00123 0.00145 0.00062
Au20 -0.00051 0.00061 -0.00136
Au21 0.00077 0.00073 -0.00027
Au22 -0.00253 0.01536 0.01583
Au23 0.00026 0.00034 -0.00032
Au24 0.00166 -0.00343 -0.00345
Au25 0.00369 0.02640 -0.00518
Au26 0.00148 -0.00100 0.00189
Au27 0.00068 -0.00155 0.00099
Au28 -0.00006 -0.00037 0.00022
Au29 -0.00004 -0.00036 -0.00022
Au30 -0.00103 -0.00113 0.00235
Au31 0.00129 0.00135 0.00104
Au32 -0.00129 -0.00182 -0.00150
Au33 -0.00045 0.00073 -0.00056
Au34 -0.00161 -0.00075 0.00044
Au35 0.00371 0.00195 -0.00276
Au36 -0.00096 -0.00296 -0.00221
Hg1 0.01428 0.00388 0.00435
Hg2 0.00064 0.00076 -0.00033
Hg3 0.00054 -0.00043 -0.00188
Tl1 0.00022 -0.00105 0.00243
Tl2 -0.00239 0.00187 0.00139

Au3 moved by -0.00258 -0.01478 0.00004
Na1 -0.00023 0.00044 0.00018
Na2 -0.00025 -0.00042 0.00023
Na3 -0.00533 -0.01847 0.00540
Na4 0.00042 -0.00037 -0.00039
Zn1 -0.00006 -0.00038 0.00060
Zn2 -0.00012 -0.00071 0.00060
Zn3 -0.00027 0.00051 0.00064
Zn4 -0.00272 -0.00037 0.01476
Zn5 -0.00005 0.00030 0.00081
Zn6 0.00792 0.00095 -0.00288
Zn7 -0.00133 0.00063 0.00125
Zn8 -0.00014 -0.00019 -0.00072
Zn9 0.00181 -0.00443 -0.00742
Zn10 0.00015 -0.00007 -0.00068
Zn11 0.00197 -0.00069 -0.00023
Zn12 -0.00059 -0.00101 -0.00106
Ag1 -0.00188 0.00096 0.00111
Ag2 -0.00001 0.00157 0.00044
Ag3 0.00058 -0.00012 0.00140
Au1 -0.00042 0.00032 -0.00046
Au2 0.00790 -0.00319 0.00631
Au3 0.01670 0.07979 0.00301
Au4 -0.01772 -0.00575 -0.01227
Au5 0.00114 0.00168 -0.00358
Au6 -0.00123 -0.00009 -0.00024
Au7 0.00097 0.00135 0.00120
Au8 0.00765 0.00039 -0.00331
Au9 0.00163 0.00227 -0.00118
Au10 -0.00129 -0.00139 0.00056
Au11 -0.00083 -0.00075 0.00012
Au12 0.00045 -0.00169 0.00013
Au13 0.00054 0.00020 -0.00143
Au14 0.00413 -0.00312 0.00510
Au15 -0.00168 0.00023 -0.00034
Au16 0.00187 0.00075 -0.00182
Au17 0.00360 0.00151 -0.00174
Au18 0.00159 -0.00274 -0.00069
Au19 0.00126 0.00104 0.00118
Au20 -0.00115 0.00048 -0.00125
Au21 0.00104 0.00007 -0.00066
Au22 0.00242 -0.01333 -0.01503
Au23 0.00031 -0.00021 0.00003
Au24 -0.00172 0.00239 0.00486
Au25 -0.00565 -0.02886 0.00338
Au26 0.00075 -0.00095 0.00084
Au27 -0.00142 -0.00031 -0.00035
Au28 0.00044 -0.00117 0.00011
Au29 0.00002 -0.00108 -0.00034
Au30 -0.00139 -0.00167 0.00306
Au31 0.00115 0.00164 0.00196
Au32 -0.00125 -0.00202 -0.00165
Au33 -0.00003 0.00042 -0.00045
Au34 -0.00107 -0.00158 0.00021
Au35 -0.00465 -0.00061 0.00097
Au36 -0.00013 -0.00019 0.00094
Hg1 -0.01361 -0.00283 -0.00290
Hg2 0.00071 -0.00026 -0.00024
Hg3 0.00044 -0.00049 -0.00222
Tl1 0.00104 -0.00041 0.00252
Tl2 -0.00239 0.00203 0.00161

Au3 moved by 0.00410 0.00079 0.01441
Na1 -0.00045 0.00053 0.00044
Na2 0.00007 -0.00034 0.00037
Na3 -0.00147 -0.00246 -0.00090
Na4 0.00045 -0.00033 -0.00030
Zn1 -0.00029 0.00070 0.00015
Zn2 0.00014 -0.00062 0.00114
Zn3 0.00093 0.00059 0.00392
Zn4 -0.01048 -0.01355 0.03559
Zn5 0.00010 0.00049 0.00106
Zn6 -0.00311 -0.00031 -0.00585
Zn7 -0.00120 0.00052 0.00187
Zn8 -0.00010 -0.00029 -0.00069
Zn9 -0.00073 0.00789 0.00533
Zn10 0.00017 -0.00005 -0.00052
Zn11 0.00068 0.00119 -0.00042
Zn12 -0.00090 -0.00100 -0.00111
Ag1 -0.00120 0.00134 0.00165
Ag2 -0.00035 0.00104 0.00080
Ag3 0.00070 -0.00002 0.00155
Au1 -0.00020 0.00028 -0.00009
Au2 0.01006 -0.01056 0.00669
Au3 -0.02105 -0.00999 -0.09996
Au4 0.02414 0.01209 0.00797
Au5 0.00135 0.00203 -0.00416
Au6 0.00115 -0.00011 0.00604
Au7 0.00114 0.00064 0.00075
Au8 -0.00907 0.00195 -0.00394
Au9 0.00014 0.00203 0.00001
Au10 -0.00070 -0.00109 0.00031
Au11 -0.00046 -0.00064 -0.00063
Au12 0.00055 -0.00150 -0.00025
Au13 0.00103 0.00046 -0.00101
Au14 0.00873 -0.01172 0.00769
Au15 -0.00185 0.00089 -0.00086
Au16 0.00161 0.00078 -0.00129
Au17 0.00163 0.00043 -0.00247
Au18 -0.00069 0.00031 -0.00127
Au19 0.00098 0.00095 0.00119
Au20 -0.00055 0.00094 -0.00079
Au21 0.00099 0.00043 -0.00025
Au22 -0.00255 0.02170 0.01640
Au23 0.00021 0.00000 0.00018
Au24 -0.00899 -0.00742 0.02863
Au25 -0.00280 -0.00041 -0.00711
Au26 0.00084 -0.00012 0.00108
Au27 -0.00150 -0.00002 -0.00079
Au28 0.00007 -0.00093 0.00018
Au29 -0.00004 -0.00098 -0.00011
Au30 -0.00135 -0.00148 0.00261
Au31 0.00112 0.00185 0.00128
Au32 -0.00114 -0.00200 -0.00171
Au33 -0.00027 0.00049 -0.00002
Au34 -0.00148 -0.00109 0.00032
Au35 -0.00165 0.00020 -0.00115
Au36 -0.00049 -0.00359 -0.00170
Hg1 0.01932 0.00973 0.00338
Hg2 0.00047 -0.00023 -0.00019
Hg3 0.00039 -0.00066 -0.00195
Tl1 0.00042 -0.00087 0.00223
Tl2 -0.00248 0.00191 0.00067

Au3 moved by -0.00410 -0.00079 -0.01441
Na1 -0.00003 0.00030 -0.00010
Na2 -0.00059 -0.00031 0.00001
Na3 0.00128 0.00326 0.00071
Na4 0.00037 -0.00024 -0.00048
Zn1 0.00013 -0.00014 -0.00003
Zn2 0.00001 -0.00050 -0.00038
Zn3 -0.00154 -0.00030 -0.00164
Zn4 0.01072 0.01027 -0.03317
Zn5 -0.00023 0.00064 0.00047
Zn6 0.00287 -0.00121 0.00414
Zn7 -0.00138 0.00049 0.00136
Zn8 -0.00120 -0.00010 -0.00060
Zn9 0.00168 -0.00715 -0.00539
Zn10 0.00001 -0.00005 -0.00061
Zn11 0.00078 0.00083 0.00058
Zn12 -0.00024 -0.00064 -0.00140
Ag1 -0.00168 0.00114 0.00084
Ag2 -0.00014 0.00029 0.00089
Ag3 0.00068 -0.00005 0.00153
Au1 0.00004 0.00031 -0.00014
Au2 -0.01045 0.00857 -0.00583
Au3 0.02072 0.00845 0.09881
Au4 -0.02046 -0.01412 -0.01032
Au5 0.00066 0.00142 -0.00146
Au6 -0.00265 -0.00099 -0.00456
Au7 0.00101 0.00154 0.00078
Au8 0.00498 -0.00139 0.00438
Au9 0.00265 0.00182 -0.00176
Au10 -0.00123 -0.00150 0.00085
Au11 0.00117 0.00018 -0.00045
Au12 0.00030 -0.00151 0.00069
Au13 0.00038 0.00054 -0.00194
Au14 -0.01082 0.01092 -0.00663
Au15 0.00006 -0.00129 0.00128
Au16 0.00149 0.00068 -0.00201
Au17 0.00381 0.00149 -0.00192
Au18 0.00039 0.00061 0.00037
Au19 0.00152 0.00156 0.00062
Au20 -0.00111 0.00015 -0.00182
Au21 0.00082 0.00035 -0.00067
Au22 0.00241 -0.01924 -0.01570
Au23 0.00036 0.00012 -0.00047
Au24 0.00960 0.00691 -0.02922
Au25 0.00121 0.00018 0.00493
Au26 0.00139 -0.00183 0.00167
Au27 0.00076 -0.00184 0.00142
Au28 0.00031 -0.00061 0.00015
Au29 0.00002 -0.00043 -0.00044
Au30 -0.00107 -0.00131 0.00281
Au31 0.00132 0.00114 0.00169
Au32 -0.00141 -0.00184 -0.00145
Au33 -0.00020 0.00066 -0.00099
Au34 -0.00122 -0.00123 0.00033
Au35 0.00076 0.00114 -0.00068
Au36 -0.00060 0.00043 0.00043
Hg1 -0.01844 -0.00841 -0.00203
Hg2 0.00088 0.00072 -0.00038
Hg3 0.00059 -0.00025 -0.00214
Tl1 0.00084 -0.00059 0.00273
Tl2 -0.00229 0.00200 0.00234

Au4 moved by 0.01500 -0.00009 0.00015
Na1 -0.00001 0.00054 0.00038
Na2 -0.00008 -0.00039 -0.00003
Na3 0.00012 0.00061 -0.00008
Na4 0.00067 -0.00010 -0.00026
Zn1 0.00006 0.00011 0.00047
Zn2 0.00015 -0.00059 0.00055
Zn3 -0.00299 0.00261 -0.00610
Zn4 0.00008 -0.00121 0.00174
Zn5 0.00004 0.00050 0.00080
Zn6 -0.00267 -0.00151 -0.00104
Zn7 -0.00138 0.00061 0.00153
Zn8 -0.00081 -0.00155 -0.00086
Zn9 0.03331 -0.01206 -0.01271
Zn10 0.00029 -0.00014 -0.00059
Zn11 0.00142 0.00086 -0.00026
Zn12 -0.00089 -0.00124 -0.00146
Ag1 -0.00115 0.00134 0.00143
Ag2 -0.00021 0.00051 0.00089
Ag3 -0.00100 0.00613 -0.00105
Au1 0.00321 -0.00696 0.00756
Au2 -0.00040 -0.00086 0.00030
Au3 0.02206 0.01613 0.01621
Au4 -0.08863 -0.00445 -0.00109
Au5 0.00146 0.00216 -0.00135
Au6 -0.00045 -0.00058 0.00102
Au7 0.01634 -0.00828 -0.00850
Au8 -0.00282 0.00014 -0.00041
Au9 0.00151 0.00216 -0.00064
Au10 -0.00032 -0.00125 -0.00074
Au11 0.00038 -0.00033 -0.00051
Au12 0.00322 0.00022 -0.00146
Au13 0.00037 0.00104 -0.00171
Au14 -0.00471 0.00474 -0.00090
Au15 -0.00069 -0.00048 0.00014
Au16 0.00074 0.00192 -0.00271
Au17 0.00215 0.00078 -0.00241
Au18 -0.00004 0.00008 -0.00024
Au19 0.00134 0.00111 0.00086
Au20 -0.00071 0.00060 -0.00138
Au21 0.00092 0.00017 -0.00047
Au22 -0.00027 0.00091 0.00028
Au23 0.00040 0.00017 0.00018
Au24 0.00426 0.00252 -0.00180
Au25 0.00553 -0.01239 0.01208
Au26 0.00145 -0.00088 0.00169
Au27 -0.00040 -0.00129 0.00023
Au28 -0.00064 0.00012 -0.00090
Au29 0.00049 -0.00306 -0.00048
Au30 -0.00373 -0.00092 0.00305
Au31 0.00119 0.00177 0.00168
Au32 -0.00131 -0.00183 -0.00169
Au33 -0.00496 -0.00342 -0.00324
Au34 -0.00147 -0.00135 0.00033
Au35 -0.00239 0.00312 -0.00911
Au36 -0.00044 -0.00156 -0.00073
Hg1 -0.00204 0.00092 0.00011
Hg2 0.00079 0.00009 -0.00010
Hg3 0.00053 -0.00068 -0.00154
Tl1 0.02551 0.01299 0.01347
Tl2 -0.00238 0.00167 0.00156

Au4 moved by -0.01500 0.00009 -0.00015
Na1 -0.00048 0.00029 -0.00004
Na2 -0.00044 -0.00026 0.00041
Na3 -0.00030 0.00023 -0.00016
Na4 0.00015 -0.00047 -0.00052
Zn1 -0.00021 0.00044 -0.00039
Zn2 0.00000 -0.00053 0.00019
Zn3 0.00229 -0.00232 0.00841
Zn4 0.00090 -0.00126 -0.00134
Zn5 -0.00018 0.00063 0.00074
Zn6 0.00234 0.00007 -0.00059
Zn7 -0.00118 0.00037 0.00169
Zn8 -0.00046 0.00118 -0.00043
Zn9 -0.03025 0.01223 0.01204
Zn10 -0.00011 0.00004 -0.00054
Zn11 0.00007 0.00115 0.00042
Zn12 -0.00024 -0.00039 -0.00106
Ag1 -0.00173 0.00113 0.00105
Ag2 -0.00028 0.00082 0.00080
Ag3 0.00245 -0.00624 0.00416
Au1 -0.00350 0.00786 -0.00813
Au2 -0.00047 -0.00065 0.00026
Au3 -0.02191 -0.01649 -0.01594
Au4 0.09228 0.00335 -0.00121
Au5 0.00055 0.00129 -0.00427
Au6 -0.00108 -0.00053 0.00035
Au7 -0.01512 0.01108 0.01061
Au8 -0.00118 0.00036 0.00070
Au9 0.00130 0.00168 -0.00114
Au10 -0.00159 -0.00134 0.00188
Au11 0.00034 -0.00011 -0.00059
Au12 -0.00239 -0.00326 0.00194
Au13 0.00106 -0.00005 -0.00122
Au14 0.00309 -0.00617 0.00233
Au15 -0.00110 0.00008 0.00028
Au16 0.00236 -0.00046 -0.00059
Au17 0.00328 0.00115 -0.00199
Au18 -0.00027 0.00084 -0.00065
Au19 0.00115 0.00138 0.00094
Au20 -0.00096 0.00049 -0.00123
Au21 0.00089 0.00061 -0.00046
Au22 0.00034 0.00048 -0.00038
Au23 0.00018 -0.00004 -0.00047
Au24 -0.00426 -0.00339 0.00309
Au25 -0.00691 0.01147 -0.01373
Au26 0.00078 -0.00106 0.00106
Au27 -0.00035 -0.00057 0.00042
Au28 0.00102 -0.00166 0.00123
Au29 -0.00050 0.00162 -0.00007
Au30 0.00135 -0.00185 0.00238
Au31 0.00125 0.00123 0.00127
Au32 -0.00123 -0.00201 -0.00146
Au33 0.00441 0.00471 0.00237
Au34 -0.00121 -0.00097 0.00031
Au35 0.00158 -0.00182 0.00735
Au36 -0.00065 -0.00159 -0.00054
Hg1 0.00221 0.00008 0.00116
Hg2 0.00056 0.00042 -0.00047
Hg3 0.00045 -0.00024 -0.00255
Tl1 -0.02567 -0.01525 -0.00918
Tl2 -0.00241 0.00224 0.00146

Au4 moved by 0.00258 0.01478 -0.00004
Na1 -0.00037 0.00056 0.00007
Na2 -0.00023 -0.00038 0.00028
Na3 0.00021 0.00078 -0.00008
Na4 0.00057 -0.00003 -0.00014
Zn1 0.00003 0.00034 -0.00013
Zn2 0.00007 -0.00014 0.00032
Zn3 0.00214 -0.00109 -0.01082
Zn4 0.00034 -0.00156 0.00072
Zn5 -0.00019 0.00072 0.00095
Zn6 -0.00143 0.00376 0.00619
Zn7 -0.00125 0.00067 0.00151
Zn8 -0.00187 0.00136 -0.00030
Zn9 -0.00732 -0.00150 0.00213
Zn10 0.00009 0.00021 -0.00052
Zn11 0.00025 0.00117 -0.00001
Zn12 -0.00088 -0.00089 -0.00105
Ag1 -0.00133 0.00114 0.00091
Ag2 -0.00036 0.00111 0.00070
Ag3 0.00726 0.02362 -0.00657
Au1 -0.00727 0.00227 -0.00530
Au2 -0.00023 -0.00108 0.00052
Au3 0.01973 0.00440 0.01139
Au4 -0.01769 -0.08378 -0.00352
Au5 0.00131 0.00132 -0.00247
Au6 -0.00079 -0.00029 0.00117
Au7 -0.00629 0.00111 0.00338
Au8 -0.00207 -0.00010 -0.00046
Au9 0.00190 0.00194 -0.00074
Au10 -0.00123 -0.00187 0.00080
Au11 0.00025 -0.00016 -0.00063
Au12 0.00227 -0.00089 -0.00041
Au13 0.00110 0.00054 -0.00095
Au14 0.00421 0.03297 -0.00516
Au15 -0.00119 0.00011 0.00019
Au16 0.00251 0.00031 -0.00097
Au17 0.00253 0.00109 -0.00242
Au18 -0.00064 -0.00039 0.00001
Au19 0.00105 0.00145 0.00104
Au20 -0.00077 0.00033 -0.00174
Au21 0.00072 0.00070 -0.00035
Au22 0.00007 0.00087 -0.00023
Au23 -0.00001 -0.00117 -0.00175
Au24 0.00402 0.00085 -0.00130
Au25 -0.00980 0.00354 -0.00866
Au26 0.00114 -0.00079 0.00114
Au27 -0.00073 -0.00086 0.00038
Au28 0.00105 -0.00121 0.00081
Au29 -0.00202 0.00234 -0.00010
Au30 -0.00172 -0.00168 0.00248
Au31 0.00159 0.00136 0.00144
Au32 -0.00139 -0.00180 -0.00186
Au33 -0.00296 0.01307 0.01744
Au34 -0.00135 -0.00117 0.00061
Au35 0.00141 -0.00377 -0.00651
Au36 -0.00056 -0.00133 -0.00075
Hg1 -0.00047 0.00005 0.00012
Hg2 0.00069 -0.00082 0.00053
Hg3 0.00050 -0.00031 -0.00175
Tl1 0.01772 0.00121 0.00896
Tl2 -0.00231 0.00181 0.00145

Au4 moved by -0.00258 -0.01478 0.00004
Na1 -0.00012 0.00027 0.00027
Na2 -0.00030 -0.00027 0.00010
Na3 -0.00038 0.00005 -0.00015
Na4 0.00026 -0.00054 -0.00063
Zn1 -0.00019 0.00021 0.00021
Zn2 0.00009 -0.00098 0.00042
Zn3 -0.00270 0.00129 0.01288
Zn4 0.00065 -0.00091 -0.00033
Zn5 0.00004 0.00042 0.00058
Zn6 0.00103 -0.00502 -0.00749
Zn7 -0.00131 0.00031 0.00171
Zn8 0.00054 -0.00174 -0.00100
Zn9 0.00820 0.00271 -0.00192
Zn10 0.00008 -0.00031 -0.00061
Zn11 0.00122 0.00084 0.00017
Zn12 -0.00025 -0.00075 -0.00148
Ag1 -0.00155 0.00133 0.00157
Ag2 -0.00013 0.00022 0.00099
Ag3 -0.00636 -0.02539 0.01028
Au1 0.00694 -0.00163 0.00491
Au2 -0.00065 -0.00045 0.00004
Au3 -0.01995 -0.00557 -0.01159
Au4 0.02211 0.08206 0.00199
Au5 0.00071 0.00214 -0.00313
Au6 -0.00074 -0.00082 0.00019
Au7 0.00836 0.00101 -0.00183
Au8 -0.00196 0.00062 0.00076
Au9 0.00090 0.00190 -0.00104
Au10 -0.00069 -0.00072 0.00038
Au11 0.00048 -0.00029 -0.00046
Au12 -0.00141 -0.00212 0.00086
Au13 0.00033 0.00045 -0.00199
Au14 -0.00539 -0.03202 0.00615
Au15 -0.00060 -0.00050 0.00024
Au16 0.00058 0.00116 -0.00233
Au17 0.00293 0.00083 -0.00200
Au18 0.00033 0.00137 -0.00089
Au19 0.00145 0.00105 0.00077
Au20 -0.00089 0.00076 -0.00090
Au21 0.00108 0.00007 -0.00058
Au22 -0.00002 0.00051 0.00012
Au23 0.00059 0.00131 0.00146
Au24 -0.00402 -0.00180 0.00261
Au25 0.00845 -0.00406 0.00671
Au26 0.00108 -0.00116 0.00159
Au27 -0.00002 -0.00099 0.00026
Au28 -0.00066 -0.00034 -0.00048
Au29 0.00205 -0.00378 -0.00046
Au30 -0.00067 -0.00112 0.00294
Au31 0.00085 0.00164 0.00151
Au32 -0.00116 -0.00203 -0.00127
Au33 0.00265 -0.01249 -0.01933
Au34 -0.00136 -0.00118 0.00004
Au35 -0.00228 0.00520 0.00461
Au36 -0.00052 -0.00182 -0.00052
Hg1 0.00063 0.00095 0.00116
Hg2 0.00068 0.00128 -0.00110
Hg3 0.00048 -0.00061 -0.00233
Tl1 -0.01699 -0.00267 -0.00420
Tl2 -0.00247 0.00211 0.00157

Au4 moved by 0.00410 0.00079 0.01441
Na1 -0.00007 0.00050 0.00035
Na2 -0.00049 -0.00024 0.00048
Na3 0.00003 0.00052 -0.00014
Na4 0.00060 -0.00001 -0.00010
Zn1 -0.00010 0.00023 0.00059
Zn2 0.00003 -0.00033 0.00072
Zn3 -0.00808 -0.00945 0.02768
Zn4 0.00165 -0.00059 0.00297
Zn5 -0.00004 0.00054 0.00083
Zn6 -0.00128 0.00616 0.00344
Zn7 -0.00150 0.00031 0.00177
Zn8 -0.00069 -0.00020 -0.00103
Zn9 -0.00303 0.00118 -0.00466
Zn10 0.00009 -0.00021 -0.00026
Zn11 0.00145 0.00082 -0.00014
Zn12 -0.00062 -0.00080 -0.00119
Ag1 -0.00124 0.00098 0.00136
Ag2 -0.00029 0.00039 0.00101
Ag3 -0.00192 -0.00418 -0.00171
Au1 0.00807 -0.00727 0.00467
Au2 -0.00036 -0.00072 0.00038
Au3 0.02208 0.01237 0.00910
Au4 -0.02192 -0.00914 -0.09077
Au5 0.00307 0.00212 0.00131
Au6 -0.00048 -0.00021 -0.00056
Au7 -0.00475 0.00266 -0.00291
Au8 -0.00189 -0.00029 -0.00008
Au9 0.00173 0.00225 -0.00082
Au10 -0.00223 -0.00118 0.00127
Au11 0.00047 -0.00034 -0.00113
Au12 -0.00063 -0.00193 0.00063
Au13 0.00034 0.00136 -0.00178
Au14 -0.00321 -0.00275 -0.00514
Au15 -0.00094 -0.00024 0.00027
Au16 0.00023 0.00189 -0.00272
Au17 0.00245 0.00070 -0.00220
Au18 -0.00015 0.00037 -0.00021
Au19 0.00132 0.00126 0.00090
Au20 -0.00090 0.00087 -0.00158
Au21 0.00077 0.00051 -0.00035
Au22 0.00006 0.00062 0.00026
Au23 0.00042 -0.00194 -0.00135
Au24 -0.00122 -0.00105 0.00017
Au25 0.01156 -0.01335 0.00813
Au26 0.00154 -0.00110 0.00186
Au27 -0.00044 -0.00083 0.00069
Au28 -0.00097 0.00034 -0.00087
Au29 -0.00016 -0.00084 -0.00121
Au30 -0.00179 -0.00170 0.00243
Au31 0.00143 0.00167 0.00200
Au32 -0.00148 -0.00208 -0.00139
Au33 -0.00232 0.02002 0.01608
Au34 -0.00169 -0.00143 0.00053
Au35 -0.01043 -0.00484 0.02931
Au36 -0.00063 -0.00166 -0.00026
Hg1 -0.00084 0.00029 -0.00022
Hg2 0.00065 0.00046 -0.00034
Hg3 0.00011 -0.00048 -0.00326
Tl1 0.02100 0.00831 0.00567
Tl2 -0.00233 0.00165 0.00151

Au4 moved by -0.00410 -0.00079 -0.01441
Na1 -0.00042 0.00033 0.00000
Na2 -0.00005 -0.00041 -0.00011
Na3 -0.00021 0.00031 -0.00009
Na4 0.00023 -0.00056 -0.00067
Zn1 -0.00006 0.00033 -0.00052
Zn2 0.00013 -0.00079 -0.00001
Zn3 0.00809 0.01042 -0.02705
Zn4 -0.00063 -0.00188 -0.00253
Zn5 -0.00009 0.00059 0.00070
Zn6 0.00088 -0.00732 -0.00491
Zn7 -0.00107 0.00068 0.00145
Zn8 -0.00059 -0.00020 -0.00026
Zn9 0.00381 -0.00002 0.00491
Zn10 0.00008 0.00010 -0.00087
Zn11 0.00002 0.00119 0.00030
Zn12 -0.00052 -0.00085 -0.00134
Ag1 -0.00165 0.00149 0.00113
Ag2 -0.00020 0.00094 0.00068
Ag3 0.00327 0.00415 0.00472
Au1 -0.00861 0.00824 -0.00515
Au2 -0.00051 -0.00080 0.00017
Au3 -0.02198 -0.01301 -0.00939
Au4 0.02609 0.00823 0.08897
Au5 -0.00111 0.00131 -0.00703
Au6 -0.00105 -0.00090 0.00194
Au7 0.00693 -0.00051 0.00433
Au8 -0.00216 0.00081 0.00037
Au9 0.00109 0.00160 -0.00093
Au10 0.00033 -0.00141 -0.00012
Au11 0.00026 -0.00011 0.00004
Au12 0.00150 -0.00107 -0.00020
Au13 0.00109 -0.00037 -0.00116
Au14 0.00165 0.00122 0.00661
Au15 -0.00085 -0.00016 0.00015
Au16 0.00287 -0.00043 -0.00056
Au17 0.00300 0.00121 -0.00221
Au18 -0.00016 0.00055 -0.00068
Au19 0.00119 0.00123 0.00091
Au20 -0.00076 0.00022 -0.00104
Au21 0.00104 0.00027 -0.00058
Au22 -0.00001 0.00077 -0.00037
Au23 0.00016 0.00208 0.00108
Au24 0.00117 0.00011 0.00118
Au25 -0.01259 0.01227 -0.00988
Au26 0.00069 -0.00086 0.00088
Au27 -0.00030 -0.00103 -0.00004
Au28 0.00134 -0.00187 0.00119
Au29 0.00015 -0.00056 0.00066
Au30 -0.00059 -0.00109 0.00297
Au31 0.00101 0.00134 0.00096
Au32 -0.00106 -0.00177 -0.00176
Au33 0.00204 -0.01993 -0.01792
Au34 -0.00100 -0.00090 0.00011
Au35 0.00888 0.00579 -0.02925
Au36 -0.00045 -0.00148 -0.00100
Hg1 0.00099 0.00071 0.00149
Hg2 0.00071 0.00004 -0.00023
Hg3 0.00087 -0.00044 -0.00085
Tl1 -0.02043 -0.01009 -0.00072
Tl2 -0.00245 0.00226 0.00151

Au5 moved by 0.01500 -0.00009 0.00015
Na1 0.00628 -0.00169 -0.00295
Na2 0.00023 -0.00033 0.00039
Na3 -0.00004 0.00041 -0.00008
Na4 0.00024 0.00279 -0.00125
Zn1 -0.00382 0.00281 -0.00068
Zn2 0.01833 -0.01526 -0.00924
Zn3 0.01310 0.00831 0.01193
Zn4 -0.00332 -0.00043 -0.00375
Zn5 0.00023 0.00070 0.00076
Zn6 -0.00003 -0.00077 -0.00062
Zn7 -0.00124 0.00005 0.00183
Zn8 -0.00073 -0.00011 -0.00044
Zn9 0.00058 0.00059 0.00022
Zn10 0.00013 0.00001 -0.00047
Zn11 0.00086 0.00103 -0.00002
Zn12 -0.00022 -0.00090 -0.00134
Ag1 -0.00157 0.00081 0.00143
Ag2 -0.00030 0.00052 0.00066
Ag3 0.00085 -0.00001 0.00186
Au1 -0.00283 -0.00069 -0.00004
Au2 0.00020 -0.00104 -0.00124
Au3 -0.00041 -0.00075 0.00002
Au4 0.00282 -0.00048 0.00109
Au5 -0.06018 0.00782 -0.00328
Au6 0.01189 0.00835 -0.00787
Au7 0.00112 0.00126 0.00092
Au8 -0.00227 0.00040 0.00008
Au9 0.00838 -0.00765 0.00721
Au10 0.00155 -0.00110 0.00106
Au11 0.00029 -0.00062 -0.00058
Au12 0.00085 -0.00161 0.00079
Au13 0.00083 0.00018 -0.00162
Au14 -0.00021 -0.00068 0.00077
Au15 -0.00081 -0.00020 0.00017
Au16 0.00221 -0.00125 -0.00193
Au17 0.00201 0.00225 -0.00358
Au18 -0.00020 0.00031 -0.00047
Au19 0.00117 0.00138 0.00075
Au20 -0.00054 0.00135 -0.00098
Au21 0.00049 0.00089 -0.00091
Au22 -0.00027 0.00109 -0.00035
Au23 0.00071 -0.00172 -0.00049
Au24 -0.00074 -0.00122 0.00010
Au25 -0.00050 0.00011 -0.00091
Au26 0.00115 -0.00081 0.00100
Au27 -0.00410 -0.00137 0.00011
Au28 -0.00042 -0.00092 0.00007
Au29 -0.00056 0.00059 -0.00169
Au30 0.00001 -0.00085 0.00206
Au31 -0.00280 0.00124 0.00181
Au32 -0.00151 -0.00222 -0.00140
Au33 0.00395 -0.00724 0.00801
Au34 -0.00142 -0.00148 0.00051
Au35 0.00019 0.00118 0.00138
Au36 -0.00037 -0.00192 -0.00063
Hg1 0.00003 0.00009 0.00124
Hg2 0.00052 0.00000 -0.00012
Hg3 0.01297 0.00640 -0.00133
Tl1 -0.00046 0.00056 0.00088
Tl2 -0.00231 0.00186 0.00120

Au5 moved by -0.01500 0.00009 -0.00015
Na1 -0.00710 0.00265 0.00347
Na2 -0.00075 -0.00032 -0.00002
Na3 -0.00014 0.00042 -0.00015
Na4 0.00061 -0.00336 0.00048
Zn1 0.00363 -0.00233 0.00078
Zn2 -0.01712 0.01323 0.00938
Zn3 -0.01290 -0.00749 -0.00892
Zn4 0.00425 -0.00203 0.00420
Zn5 -0.00037 0.00043 0.00078
Zn6 -0.00031 -0.00070 -0.00105
Zn7 -0.00133 0.00094 0.00139
Zn8 -0.00056 -0.00027 -0.00084
Zn9 0.00032 0.00053 -0.00002
Zn10 0.00005 -0.00011 -0.00066
Zn11 0.00061 0.00098 0.00018
Zn12 -0.00090 -0.00075 -0.00119
Ag1 -0.00131 0.00165 0.00105
Ag2 -0.00018 0.00079 0.00101
Ag3 0.00052 -0.00005 0.00122
Au1 0.00273 0.00122 -0.00029
Au2 -0.00106 -0.00049 0.00177
Au3 -0.00053 -0.00046 -0.00066
Au4 0.00192 -0.00096 -0.00307
Au5 0.06094 -0.00407 -0.00164
Au6 -0.01289 -0.00906 0.00881
Au7 0.00104 0.00092 0.00060
Au8 -0.00178 0.00013 0.00024
Au9 -0.00585 0.01194 -0.00944
Au10 -0.00337 -0.00149 0.00013
Au11 0.00043 0.00017 -0.00051
Au12 0.00000 -0.00139 -0.00036
Au13 0.00060 0.00081 -0.00131
Au14 -0.00131 -0.00069 0.00066
Au15 -0.00098 -0.00019 0.00025
Au16 0.00089 0.00270 -0.00136
Au17 0.00345 -0.00032 -0.00084
Au18 -0.00010 0.00063 -0.00042
Au19 0.00134 0.00112 0.00106
Au20 -0.00110 -0.00023 -0.00162
Au21 0.00131 -0.00011 -0.00003
Au22 0.00032 0.00029 0.00024
Au23 -0.00015 0.00186 0.00020
Au24 0.00070 0.00028 0.00121
Au25 -0.00112 -0.00056 -0.00126
Au26 0.00108 -0.00115 0.00175
Au27 0.00339 -0.00046 0.00054
Au28 0.00080 -0.00061 0.00027
Au29 0.00055 -0.00201 0.00114
Au30 -0.00246 -0.00197 0.00337
Au31 0.00527 0.00177 0.00112
Au32 -0.00105 -0.00162 -0.00175
Au33 -0.00423 0.00806 -0.00865
Au34 -0.00128 -0.00084 0.00014
Au35 -0.00110 0.00013 -0.00319
Au36 -0.00072 -0.00124 -0.00064
Hg1 0.00013 0.00091 0.00005
Hg2 0.00083 0.00050 -0.00044
Hg3 -0.01288 -0.00780 -0.00305
Tl1 0.00176 -0.00201 0.00405
Tl2 -0.00248 0.00206 0.00182

Au5 moved by 0.00258 0.01478 -0.00004
Na1 -0.00135 -0.00010 0.00073
Na2 -0.00027 -0.00023 0.00018
Na3 -0.00007 0.00045 -0.00011
Na4 0.00381 0.01001 -0.00377
Zn1 0.00257 0.02339 -0.00443
Zn2 -0.01128 0.00254 0.00479
Zn3 0.01045 0.00164 0.00836
Zn4 0.00054 -0.00533 -0.00292
Zn5 0.00003 0.00070 0.00089
Zn6 -0.00010 -0.00057 -0.00096
Zn7 -0.00125 0.00085 0.00150
Zn8 -0.00062 -0.00085 -0.00115
Zn9 0.00060 0.00063 0.00001
Zn10 0.00004 -0.00010 -0.00051
Zn11 0.00077 0.00098 0.00012
Zn12 -0.00092 -0.00081 -0.00124
Ag1 -0.00138 0.00084 0.00148
Ag2 -0.00031 0.00003 -0.00003
Ag3 0.00094 -0.00018 0.00161
Au1 -0.00588 0.01435 0.02049
Au2 -0.00038 -0.00129 0.00019
Au3 -0.00054 -0.00058 0.00008
Au4 0.00287 -0.00117 -0.00033
Au5 -0.00402 -0.07002 -0.01657
Au6 0.00943 0.00272 -0.00558
Au7 0.00118 0.00099 0.00059
Au8 -0.00191 0.00046 0.00027
Au9 -0.00842 0.00538 -0.00773
Au10 -0.00078 -0.00157 0.00059
Au11 0.00008 -0.00023 -0.00050
Au12 0.00025 -0.00139 0.00071
Au13 0.00076 0.00087 -0.00145
Au14 -0.00075 -0.00058 0.00059
Au15 -0.00083 -0.00017 -0.00015
Au16 -0.00045 0.00369 -0.00148
Au17 0.00397 0.00057 -0.00140
Au18 -0.00018 0.00084 -0.00044
Au19 0.00106 0.00159 0.00118
Au20 0.00005 0.00140 -0.00107
Au21 0.00133 0.00020 0.00038
Au22 0.00020 0.00214 -0.00157
Au23 -0.00082 0.00314 -0.00008
Au24 -0.00066 -0.00088 0.00060
Au25 -0.00047 0.00010 -0.00133
Au26 0.00125 -0.00060 0.00143
Au27 -0.00124 -0.00159 -0.00016
Au28 -0.00026 -0.00046 -0.00001
Au29 0.00106 -0.00103 0.00062
Au30 -0.00070 -0.00102 0.00239
Au31 0.00158 0.01095 0.00875
Au32 -0.00135 -0.00201 -0.00158
Au33 -0.00357 0.00248 -0.00397
Au34 -0.00156 -0.00146 0.00062
Au35 0.00000 0.00034 -0.00002
Au36 -0.00087 -0.00294 -0.00029
Hg1 0.00004 0.00045 0.00107
Hg2 0.00071 0.00078 -0.00042
Hg3 0.00916 0.00121 -0.00108
Tl1 0.00143 -0.00157 0.00058
Tl2 -0.00297 0.00200 0.00154

Au5 moved by -0.00258 -0.01478 0.00004
Na1 0.00088 0.00091 -0.00039
Na2 -0.00025 -0.00042 0.00019
Na3 -0.00012 0.00038 -0.00012
Na4 -0.00318 -0.01116 0.00321
Zn1 -0.00252 -0.02108 0.00419
Zn2 0.01174 -0.00362 -0.00416
Zn3 -0.01065 -0.00132 -0.00575
Zn4 0.00045 0.00283 0.00340
Zn5 -0.00018 0.00044 0.00065
Zn6 -0.00025 -0.00091 -0.00072
Zn7 -0.00132 0.00014 0.00173
Zn8 -0.00067 0.00046 -0.00013
Zn9 0.00028 0.00050 0.00018
Zn10 0.00014 -0.00001 -0.00062
Zn11 0.00069 0.00103 0.00004
Zn12 -0.00021 -0.00083 -0.00128
Ag1 -0.00150 0.00165 0.00099
Ag2 -0.00018 0.00130 0.00171
Ag3 0.00044 0.00012 0.00147
Au1 0.00552 -0.01314 -0.01969
Au2 -0.00049 -0.00024 0.00037
Au3 -0.00040 -0.00064 -0.00072
Au4 0.00188 -0.00028 -0.00166
Au5 0.00570 0.07227 0.01092
Au6 -0.01062 -0.00377 0.00673
Au7 0.00097 0.00119 0.00093
Au8 -0.00214 0.00006 0.00004
Au9 0.01092 -0.00149 0.00570
Au10 -0.00114 -0.00102 0.00059
Au11 0.00064 -0.00022 -0.00058
Au12 0.00061 -0.00162 -0.00027
Au13 0.00066 0.00013 -0.00148
Au14 -0.00074 -0.00078 0.00085
Au15 -0.00096 -0.00020 0.00056
Au16 0.00352 -0.00220 -0.00182
Au17 0.00148 0.00135 -0.00302
Au18 -0.00012 0.00009 -0.00045
Au19 0.00144 0.00091 0.00063
Au20 -0.00167 -0.00027 -0.00152
Au21 0.00048 0.00058 -0.00131
Au22 -0.00014 -0.00074 0.00142
Au23 0.00141 -0.00303 -0.00020
Au24 0.00062 -0.00005 0.00071
Au25 -0.00116 -0.00057 -0.00082
Au26 0.00097 -0.00136 0.00132
Au27 0.00050 -0.00027 0.00079
Au28 0.00066 -0.00108 0.00033
Au29 -0.00106 -0.00040 -0.00117
Au30 -0.00173 -0.00179 0.00303
Au31 0.00084 -0.00861 -0.00647
Au32 -0.00121 -0.00183 -0.00157
Au33 0.00323 -0.00139 0.00309
Au34 -0.00113 -0.00087 0.00004
Au35 -0.00092 0.00098 -0.00179
Au36 -0.00023 -0.00026 -0.00097
Hg1 0.00012 0.00056 0.00022
Hg2 0.00065 -0.00028 -0.00014
Hg3 -0.00854 -0.00216 -0.00311
Tl1 -0.00016 0.00013 0.00440
Tl2 -0.00181 0.00191 0.00147

Au5 moved by 0.00410 0.00079 0.01441
Na1 -0.00128 0.00076 -0.00034
Na2 0.00001 -0.00044 0.00034
Na3 -0.00003 0.00043 -0.00002
Na4 -0.00049 -0.00222 -0.00084
Zn1 -0.00151 -0.00081 -0.00378
Zn2 -0.00546 0.00200 -0.00271
Zn3 0.01368 0.00694 0.00722
Zn4 -0.00380 -0.00366 0.02759
Zn5 -0.00012 0.00056 0.00095
Zn6 -0.00028 -0.00070 -0.00036
Zn7 -0.00141 0.00009 0.00185
Zn8 -0.00070 -0.00083 -0.00108
Zn9 0.00047 0.00060 0.00025
Zn10 0.00026 -0.00009 -0.00052
Zn11 0.00059 0.00095 0.00022
Zn12 -0.00015 -0.00094 -0.00146
Ag1 -0.00138 0.00122 0.00117
Ag2 -0.00024 -0.00029 0.00038
Ag3 0.00044 0.00030 0.00155
Au1 -0.00531 0.01952 0.01717
Au2 -0.00130 -0.00031 0.00088
Au3 -0.00002 0.00002 -0.00171
Au4 0.00390 -0.00059 0.00340
Au5 -0.01536 -0.01463 -0.07924
Au6 -0.00448 -0.00273 -0.00006
Au7 0.00148 0.00114 0.00069
Au8 -0.00169 -0.00004 0.00000
Au9 0.01404 -0.01003 0.00762
Au10 -0.00051 -0.00142 0.00055
Au11 0.00012 -0.00027 -0.00085
Au12 0.00070 -0.00138 -0.00001
Au13 0.00075 0.00053 -0.00148
Au14 -0.00041 -0.00100 0.00092
Au15 -0.00080 -0.00025 0.00030
Au16 0.00136 0.00063 -0.00261
Au17 0.00126 0.00241 -0.00330
Au18 -0.00009 0.00061 -0.00001
Au19 0.00128 0.00143 0.00062
Au20 -0.00098 0.00079 -0.00152
Au21 0.00015 0.00162 -0.00086
Au22 -0.00034 -0.00022 0.00091
Au23 0.00011 -0.00027 -0.00064
Au24 -0.00056 -0.00078 0.00027
Au25 -0.00073 -0.00037 -0.00085
Au26 0.00125 -0.00092 0.00132
Au27 -0.00156 -0.00158 -0.00009
Au28 -0.00032 -0.00094 0.00008
Au29 -0.00107 0.00052 -0.00120
Au30 -0.00096 -0.00109 0.00296
Au31 0.00235 0.01423 0.00811
Au32 -0.00123 -0.00228 -0.00129
Au33 0.00588 -0.00729 0.00460
Au34 -0.00121 -0.00085 0.00004
Au35 0.00148 0.00165 0.00348
Au36 -0.00082 -0.00136 -0.00051
Hg1 0.00019 0.00052 0.00050
Hg2 0.00035 -0.00003 -0.00031
Hg3 0.01121 0.00453 -0.00205
Tl1 -0.00478 -0.00554 0.01225
Tl2 -0.00191 0.00211 0.00146

Au5 moved by -0.00410 -0.00079 -0.01441
Na1 0.00080 0.00007 0.00066
Na2 -0.00054 -0.00021 0.00003
Na3 -0.00015 0.00040 -0.00021
Na4 0.00132 0.00167 0.00005
Zn1 0.00135 0.00125 0.00388
Zn2 0.00557 -0.00305 0.00356
Zn3 -0.01347 -0.00623 -0.00455
Zn4 0.00519 0.00140 -0.02923
Zn5 -0.00002 0.00058 0.00059
Zn6 -0.00006 -0.00077 -0.00133
Zn7 -0.00115 0.00090 0.00137
Zn8 -0.00058 0.00045 -0.00022
Zn9 0.00043 0.00052 -0.00005
Zn10 -0.00008 -0.00001 -0.00061
Zn11 0.00087 0.00107 -0.00006
Zn12 -0.00099 -0.00070 -0.00106
Ag1 -0.00150 0.00124 0.00131
Ag2 -0.00025 0.00161 0.00130
Ag3 0.00093 -0.00035 0.00153
Au1 0.00493 -0.01780 -0.01652
Au2 0.00044 -0.00121 -0.00033
Au3 -0.00094 -0.00125 0.00109
Au4 0.00089 -0.00085 -0.00530
Au5 0.01734 0.01719 0.07442
Au6 0.00287 0.00158 0.00151
Au7 0.00067 0.00102 0.00085
Au8 -0.00235 0.00056 0.00031
Au9 -0.01190 0.01451 -0.00984
Au10 -0.00141 -0.00116 0.00062
Au11 0.00061 -0.00018 -0.00024
Au12 0.00017 -0.00162 0.00041
Au13 0.00067 0.00047 -0.00145
Au14 -0.00109 -0.00037 0.00051
Au15 -0.00100 -0.00014 0.00012
Au16 0.00174 0.00082 -0.00069
Au17 0.00419 -0.00050 -0.00111
Au18 -0.00021 0.00032 -0.00087
Au19 0.00123 0.00106 0.00119
Au20 -0.00067 0.00030 -0.00109
Au21 0.00167 -0.00084 -0.00006
Au22 0.00039 0.00162 -0.00104
Au23 0.00046 0.00041 0.00036
Au24 0.00053 -0.00014 0.00104
Au25 -0.00089 -0.00007 -0.00133
Au26 0.00098 -0.00103 0.00143
Au27 0.00082 -0.00027 0.00071
Au28 0.00070 -0.00060 0.00024
Au29 0.00106 -0.00194 0.00065
Au30 -0.00146 -0.00171 0.00245
Au31 0.00008 -0.01193 -0.00553
Au32 -0.00133 -0.00156 -0.00185
Au33 -0.00594 0.00801 -0.00531
Au34 -0.00148 -0.00148 0.00061
Au35 -0.00245 -0.00035 -0.00538
Au36 -0.00026 -0.00179 -0.00077
Hg1 -0.00004 0.00049 0.00078
Hg2 0.00100 0.00053 -0.00026
Hg3 -0.01059 -0.00560 -0.00205
Tl1 0.00579 0.00389 -0.00681
Tl2 -0.00288 0.00180 0.00156

Au6 moved by 0.01500 -0.00009 0.00015
Na1 0.00011 0.00048 0.00039
Na2 0.00543 -0.00245 -0.00256
Na3 -0.00007 0.00037 -0.00009
Na4 0.00055 -0.00033 -0.00039
Zn1 0.01627 -0.01287 -0.00922
Zn2 -0.00346 0.00238 -0.00048
Zn3 -0.00398 0.00087 -0.00194
Zn4 0.01645 0.00886 0.01271
Zn5 0.00006 0.00072 0.00077
Zn6 0.00014 -0.00070 -0.00066
Zn7 -0.00051 0.00045 0.00137
Zn8 -0.00066 -0.00037 -0.00065
Zn9 0.00051 0.00054 0.00028
Zn10 0.00036 0.00000 -0.00072
Zn11 0.00077 0.00119 0.00024
Zn12 -0.00067 -0.00114 -0.00113
Ag1 -0.00257 0.00513 -0.00053
Ag2 -0.00024 0.00061 0.00097
Ag3 0.00088 -0.00004 0.00149
Au1 0.00051 0.00026 -0.00173
Au2 -0.00338 -0.00223 0.00047
Au3 -0.00031 -0.00016 0.00164
Au4 0.00269 -0.00080 -0.00079
Au5 0.01311 0.00945 -0.01038
Au6 -0.06469 0.00016 -0.00340
Au7 0.00130 0.00102 0.00036
Au8 -0.00196 0.00047 0.00024
Au9 0.00395 0.00199 -0.00036
Au10 0.00338 -0.00758 0.00570
Au11 0.00084 -0.00044 0.00046
Au12 0.00032 -0.00184 -0.00003
Au13 0.00061 0.00011 -0.00166
Au14 -0.00057 -0.00045 0.00105
Au15 -0.00148 -0.00018 0.00025
Au16 -0.00108 0.00082 -0.00147
Au17 0.00375 0.00132 -0.00227
Au18 -0.00095 0.00169 -0.00175
Au19 0.00072 0.00117 0.00113
Au20 -0.00473 0.00025 -0.00058
Au21 0.00095 0.00025 -0.00042
Au22 0.00556 -0.00943 0.01071
Au23 0.00058 -0.00017 -0.00009
Au24 0.00057 -0.00007 0.00181
Au25 -0.00042 -0.00025 -0.00099
Au26 0.00108 -0.00136 0.00137
Au27 0.00017 -0.00302 -0.00029
Au28 0.00030 -0.00110 0.00009
Au29 0.00003 -0.00074 -0.00024
Au30 -0.00192 -0.00002 0.00130
Au31 0.00145 0.00256 0.00202
Au32 -0.00107 -0.00183 -0.00171
Au33 -0.00041 0.00097 -0.00080
Au34 -0.00195 -0.00060 -0.00006
Au35 -0.00141 -0.00008 -0.00164
Au36 -0.00016 -0.00306 -0.00101
Hg1 -0.00025 0.00163 -0.00249
Hg2 0.00061 0.00006 -0.00056
Hg3 0.00000 -0.00068 -0.00274
Tl1 0.00036 -0.00114 0.00326
Tl2 0.01454 0.00941 0.00570

Au6 moved by -0.01500 0.00009 -0.00015
Na1 -0.00059 0.00035 -0.00003
Na2 -0.00567 0.00168 0.00279
Na3 -0.00011 0.00046 -0.00014
Na4 0.00027 -0.00023 -0.00038
Zn1 -0.01742 0.01431 0.00992
Zn2 0.00365 -0.00345 0.00120
Zn3 0.00344 -0.00057 0.00424
Zn4 -0.01638 -0.01198 -0.01310
Zn5 -0.00021 0.00042 0.00076
Zn6 -0.00050 -0.00078 -0.00101
Zn7 -0.00207 0.00055 0.00185
Zn8 -0.00063 -0.00003 -0.00065
Zn9 0.00037 0.00057 -0.00009
Zn10 -0.00018 -0.00011 -0.00041
Zn11 0.00069 0.00082 -0.00009
Zn12 -0.00047 -0.00050 -0.00138
Ag1 -0.00036 -0.00264 0.00300
Ag2 -0.00024 0.00071 0.00071
Ag3 0.00049 -0.00001 0.00159
Au1 -0.00066 0.00036 0.00153
Au2 0.00246 0.00077 0.00018
Au3 -0.00062 -0.00106 -0.00228
Au4 0.00206 -0.00064 -0.00119
Au5 -0.01164 -0.00638 0.00517
Au6 0.06478 -0.00162 0.00450
Au7 0.00086 0.00115 0.00116
Au8 -0.00209 0.00004 0.00008
Au9 -0.00127 0.00186 -0.00142
Au10 -0.00514 0.00469 -0.00424
Au11 -0.00011 -0.00001 -0.00155
Au12 0.00053 -0.00117 0.00046
Au13 0.00081 0.00088 -0.00129
Au14 -0.00094 -0.00092 0.00040
Au15 -0.00033 -0.00023 0.00016
Au16 0.00412 0.00061 -0.00184
Au17 0.00172 0.00062 -0.00216
Au18 0.00065 -0.00075 0.00086
Au19 0.00178 0.00132 0.00067
Au20 0.00304 0.00081 -0.00201
Au21 0.00086 0.00052 -0.00051
Au22 -0.00574 0.01122 -0.01125
Au23 -0.00001 0.00031 -0.00020
Au24 -0.00059 -0.00085 -0.00048
Au25 -0.00120 -0.00020 -0.00116
Au26 0.00115 -0.00058 0.00137
Au27 -0.00092 0.00116 0.00092
Au28 0.00007 -0.00044 0.00023
Au29 -0.00004 -0.00069 -0.00031
Au30 -0.00051 -0.00279 0.00412
Au31 0.00098 0.00041 0.00092
Au32 -0.00148 -0.00201 -0.00144
Au33 -0.00006 0.00018 -0.00020
Au34 -0.00074 -0.00173 0.00070
Au35 0.00051 0.00141 -0.00015
Au36 -0.00092 -0.00009 -0.00026
Hg1 0.00039 -0.00062 0.00375
Hg2 0.00074 0.00044 0.00000
Hg3 0.00099 -0.00023 -0.00135
Tl1 0.00091 -0.00032 0.00167
Tl2 -0.01843 -0.00502 -0.00236

Au6 moved by 0.00258 0.01478 -0.00004
Na1 -0.00034 0.00056 0.00016
Na2 -0.00124 -0.00087 0.00063
Na3 -0.00024 0.00050 -0.00038
Na4 0.00055 -0.00020 -0.00040
Zn1 -0.01226 0.00356 0.00512
Zn2 0.00236 0.02139 -0.00462
Zn3 -0.00036 -0.00383 -0.00225
Zn4 0.01423 0.00137 0.00930
Zn5 0.00000 0.00056 0.00091
Zn6 -0.00020 -0.00071 -0.00114
Zn7 -0.00167 0.00080 0.00145
Zn8 -0.00060 -0.00022 -0.00065
Zn9 0.00048 0.00074 -0.00001
Zn10 0.00016 0.00007 -0.00051
Zn11 0.00089 0.00073 -0.00041
Zn12 -0.00057 -0.00057 -0.00130
Ag1 0.00243 0.01293 -0.00325
Ag2 -0.00038 0.00115 0.00082
Ag3 0.00073 -0.00024 0.00105
Au1 -0.00004 -0.00014 -0.00033
Au2 -0.00657 0.01256 0.01967
Au3 -0.00026 -0.00104 0.00043
Au4 0.00240 -0.00046 -0.00060
Au5 0.01165 0.00481 -0.00882
Au6 -0.01104 -0.07135 -0.01372
Au7 0.00106 0.00115 0.00084
Au8 -0.00191 0.00016 0.00022
Au9 0.00161 0.00143 -0.00089
Au10 -0.00772 0.00037 -0.00354
Au11 0.00029 0.00007 0.00030
Au12 0.00005 -0.00148 0.00013
Au13 0.00116 0.00051 -0.00134
Au14 -0.00067 -0.00058 0.00092
Au15 -0.00128 0.00018 0.00005
Au16 0.00147 0.00044 -0.00188
Au17 0.00344 0.00125 -0.00211
Au18 0.00087 0.00004 0.00037
Au19 0.00115 0.00114 0.00081
Au20 -0.00043 0.01050 0.00904
Au21 0.00088 0.00045 -0.00057
Au22 -0.00793 0.00460 -0.00738
Au23 -0.00004 -0.00125 0.00042
Au24 0.00021 -0.00071 0.00084
Au25 -0.00068 0.00000 -0.00136
Au26 0.00092 -0.00073 0.00137
Au27 -0.00212 0.00179 0.00051
Au28 -0.00023 -0.00159 0.00015
Au29 -0.00002 -0.00034 -0.00020
Au30 -0.00003 -0.00181 0.00332
Au31 0.00208 0.00241 0.00175
Au32 -0.00134 -0.00160 -0.00157
Au33 0.00004 0.00192 -0.00201
Au34 -0.00088 -0.00129 0.00102
Au35 -0.00123 0.00023 -0.00110
Au36 -0.00171 0.00163 -0.00029
Hg1 0.00215 -0.00161 -0.00373
Hg2 0.00056 -0.00036 -0.00127
Hg3 -0.00022 -0.00062 -0.00232
Tl1 0.00053 -0.00086 0.00299
Tl2 0.00992 0.00248 0.00534

Au6 moved by -0.00258 -0.01478 0.00004
Na1 -0.00014 0.00027 0.00019
Na2 0.00071 0.00023 -0.00025
Na3 0.00005 0.00032 0.00015
Na4 0.00027 -0.00036 -0.00037
Zn1 0.01179 -0.00301 -0.00491
Zn2 -0.00238 -0.02433 0.00573
Zn3 -0.00023 0.00416 0.00451
Zn4 -0.01375 -0.00388 -0.00925
Zn5 -0.00014 0.00057 0.00063
Zn6 -0.00014 -0.00077 -0.00052
Zn7 -0.00091 0.00018 0.00177
Zn8 -0.00069 -0.00017 -0.00064
Zn9 0.00041 0.00038 0.00021
Zn10 0.00002 -0.00018 -0.00062
Zn11 0.00058 0.00128 0.00056
Zn12 -0.00057 -0.00108 -0.00122
Ag1 -0.00504 -0.00962 0.00540
Ag2 -0.00012 0.00017 0.00087
Ag3 0.00065 0.00017 0.00203
Au1 -0.00010 0.00075 0.00011
Au2 0.00595 -0.01472 -0.02015
Au3 -0.00068 -0.00017 -0.00105
Au4 0.00235 -0.00098 -0.00138
Au5 -0.00997 -0.00140 0.00341
Au6 0.01005 0.07137 0.01550
Au7 0.00109 0.00102 0.00069
Au8 -0.00213 0.00035 0.00009
Au9 0.00120 0.00242 -0.00088
Au10 0.00600 -0.00299 0.00489
Au11 0.00043 -0.00052 -0.00140
Au12 0.00081 -0.00152 0.00030
Au13 0.00028 0.00049 -0.00160
Au14 -0.00084 -0.00078 0.00051
Au15 -0.00054 -0.00058 0.00037
Au16 0.00161 0.00102 -0.00141
Au17 0.00202 0.00067 -0.00231
Au18 -0.00118 0.00090 -0.00128
Au19 0.00136 0.00135 0.00100
Au20 -0.00121 -0.00883 -0.01099
Au21 0.00094 0.00033 -0.00037
Au22 0.00773 -0.00314 0.00705
Au23 0.00062 0.00143 -0.00072
Au24 -0.00023 -0.00022 0.00049
Au25 -0.00097 -0.00046 -0.00080
Au26 0.00131 -0.00121 0.00137
Au27 0.00141 -0.00367 0.00013
Au28 0.00060 0.00003 0.00020
Au29 0.00001 -0.00108 -0.00036
Au30 -0.00239 -0.00100 0.00210
Au31 0.00033 0.00053 0.00119
Au32 -0.00122 -0.00226 -0.00158
Au33 -0.00051 -0.00078 0.00105
Au34 -0.00180 -0.00104 -0.00037
Au35 0.00032 0.00110 -0.00070
Au36 0.00059 -0.00473 -0.00099
Hg1 -0.00197 0.00257 0.00494
Hg2 0.00079 0.00086 0.00070
Hg3 0.00120 -0.00030 -0.00177
Tl1 0.00074 -0.00061 0.00195
Tl2 -0.01433 0.00143 -0.00221

Au6 moved by 0.00410 0.00079 0.01441
Na1 -0.00005 0.00036 0.00030
Na2 -0.00103 -0.00011 -0.00027
Na3 -0.00007 0.00022 0.00019
Na4 0.00050 -0.00032 -0.00034
Zn1 -0.00616 0.00327 -0.00270
Zn2 -0.00144 -0.00254 -0.00303
Zn3 -0.00392 -0.00275 0.02830
Zn4 0.01747 0.00757 0.00775
Zn5 0.00008 0.00054 0.00076
Zn6 0.00003 -0.00067 -0.00049
Zn7 -0.00053 0.00030 0.00127
Zn8 -0.00059 -0.00009 -0.00053
Zn9 0.00031 0.00061 0.00048
Zn10 0.00009 0.00003 -0.00030
Zn11 0.00076 0.00037 -0.00027
Zn12 -0.00084 -0.00107 -0.00103
Ag1 -0.00304 -0.00098 -0.00114
Ag2 -0.00025 0.00037 0.00100
Ag3 0.00077 -0.00040 0.00143
Au1 -0.00118 0.00082 0.00065
Au2 -0.00574 0.01766 0.01555
Au3 0.00143 0.00006 0.00491
Au4 0.00280 -0.00031 -0.00230
Au5 -0.00315 -0.00058 -0.00348
Au6 -0.02134 -0.01778 -0.07394
Au7 0.00099 0.00088 0.00095
Au8 -0.00153 0.00004 0.00043
Au9 0.00215 0.00164 -0.00095
Au10 0.00795 -0.00961 0.00574
Au11 0.00113 0.00009 -0.00173
Au12 0.00019 -0.00152 -0.00001
Au13 0.00049 0.00032 -0.00131
Au14 -0.00064 -0.00074 0.00087
Au15 -0.00109 -0.00049 0.00009
Au16 0.00120 0.00039 -0.00197
Au17 0.00251 0.00093 -0.00181
Au18 -0.00169 0.00173 -0.00151
Au19 0.00117 0.00093 0.00115
Au20 0.00045 0.01267 0.00521
Au21 0.00099 0.00073 -0.00046
Au22 0.00937 -0.01003 0.00802
Au23 0.00013 0.00036 0.00007
Au24 0.00162 0.00043 0.00357
Au25 -0.00060 -0.00049 -0.00093
Au26 0.00109 -0.00093 0.00134
Au27 -0.00060 -0.00092 -0.00061
Au28 0.00032 -0.00055 0.00029
Au29 0.00002 -0.00066 0.00009
Au30 -0.00255 0.00003 0.00154
Au31 0.00128 0.00179 0.00132
Au32 -0.00124 -0.00184 -0.00156
Au33 -0.00058 -0.00087 0.00051
Au34 -0.00205 0.00008 -0.00014
Au35 -0.00122 0.00022 -0.00146
Au36 -0.00054 -0.00180 -0.00127
Hg1 -0.00625 -0.00312 0.01036
Hg2 0.00047 -0.00079 -0.00073
Hg3 0.00074 -0.00030 -0.00231
Tl1 0.00066 -0.00087 0.00233
Tl2 0.01074 0.00771 0.00208

Au6 moved by -0.00410 -0.00079 -0.01441
Na1 -0.00043 0.00046 0.00005
Na2 0.00049 -0.00054 0.00065
Na3 -0.00011 0.00061 -0.00043
Na4 0.00033 -0.00024 -0.00043
Zn1 0.00603 -0.00278 0.00268
Zn2 0.00160 0.00152 0.00374
Zn3 0.00301 0.00281 -0.02398
Zn4 -0.01743 -0.01057 -0.00774
Zn5 -0.00022 0.00059 0.00077
Zn6 -0.00039 -0.00081 -0.00118
Zn7 -0.00204 0.00069 0.00195
Zn8 -0.00070 -0.00031 -0.00077
Zn9 0.00057 0.00050 -0.00026
Zn10 0.00009 -0.00013 -0.00083
Zn11 0.00070 0.00163 0.00043
Zn12 -0.00030 -0.00057 -0.00148
Ag1 0.00017 0.00346 0.00367
Ag2 -0.00024 0.00096 0.00068
Ag3 0.00060 0.00034 0.00165
Au1 0.00102 -0.00022 -0.00087
Au2 0.00511 -0.02027 -0.01577
Au3 -0.00242 -0.00128 -0.00564
Au4 0.00196 -0.00112 0.00029
Au5 0.00520 0.00406 -0.00222
Au6 0.02026 0.01733 0.07497
Au7 0.00116 0.00129 0.00057
Au8 -0.00252 0.00049 -0.00014
Au9 0.00065 0.00220 -0.00082
Au10 -0.00943 0.00660 -0.00430
Au11 -0.00041 -0.00053 0.00066
Au12 0.00065 -0.00149 0.00044
Au13 0.00093 0.00068 -0.00163
Au14 -0.00088 -0.00064 0.00058
Au15 -0.00071 0.00009 0.00033
Au16 0.00188 0.00106 -0.00132
Au17 0.00294 0.00099 -0.00260
Au18 0.00138 -0.00079 0.00062
Au19 0.00135 0.00156 0.00065
Au20 -0.00209 -0.01097 -0.00748
Au21 0.00082 0.00004 -0.00047
Au22 -0.00984 0.01200 -0.00853
Au23 0.00044 -0.00022 -0.00035
Au24 -0.00160 -0.00133 -0.00216
Au25 -0.00105 0.00003 -0.00122
Au26 0.00114 -0.00102 0.00139
Au27 -0.00015 -0.00093 0.00125
Au28 0.00006 -0.00099 0.00003
Au29 -0.00003 -0.00075 -0.00065
Au30 0.00012 -0.00283 0.00386
Au31 0.00116 0.00120 0.00163
Au32 -0.00131 -0.00200 -0.00160
Au33 0.00010 0.00199 -0.00150
Au34 -0.00064 -0.00240 0.00079
Au35 0.00031 0.00110 -0.00033
Au36 -0.00054 -0.00135 0.00000
Hg1 0.00670 0.00432 -0.00960
Hg2 0.00088 0.00129 0.00017
Hg3 0.00024 -0.00062 -0.00179
Tl1 0.00061 -0.00059 0.00261
Tl2 -0.01515 -0.00360 0.00092

Au7 moved by 0.01500 -0.00009 0.00015
Na1 -0.00021 0.00049 0.00040
Na2 -0.00139 0.00050 -0.00482
Na3 0.00025 0.00012 -0.00012
Na4 0.00045 -0.00034 -0.00037
Zn1 0.00012 0.00027 0.00037
Zn2 0.00016 -0.00061 0.00045
Zn3 0.00009 0.00014 0.00084
Zn4 0.00112 -0.00110 0.00028
Zn5 0.00003 0.00029 0.00088
Zn6 0.02826 0.01239 0.01158
Zn7 -0.00126 0.00087 0.00186
Zn8 -0.00379 0.00624 -0.00313
Zn9 -0.00031 0.00062 -0.00015
Zn10 0.00033 -0.00033 -0.00041
Zn11 0.00122 0.00130 0.00015
Zn12 -0.00036 -0.00080 -0.00132
Ag1 -0.00153 0.00107 0.00137
Ag2 -0.00027 0.00069 0.00090
Ag3 0.00066 -0.00088 0.00138
Au1 -0.00333 0.00187 -0.00606
Au2 0.00173 0.00074 -0.00149
Au3 -0.00090 -0.00043 -0.00013
Au4 0.01857 -0.01124 -0.01132
Au5 0.00104 0.00182 -0.00240
Au6 -0.00055 -0.00060 0.00055
Au7 -0.07695 -0.00139 -0.00203
Au8 0.01492 0.01064 0.00882
Au9 0.00181 0.00229 0.00110
Au10 -0.00075 -0.00143 0.00065
Au11 0.00573 -0.00923 0.00894
Au12 -0.00135 0.00253 -0.00301
Au13 0.00072 0.00025 -0.00152
Au14 0.00353 0.00196 -0.00184
Au15 -0.00071 -0.00017 0.00003
Au16 0.00142 0.00109 -0.00127
Au17 -0.00127 0.00261 0.00039
Au18 0.00017 0.00119 -0.00050
Au19 0.00058 0.00224 -0.00020
Au20 -0.00069 0.00041 -0.00116
Au21 0.00134 -0.00136 -0.00049
Au22 -0.00267 0.00051 0.00009
Au23 -0.00023 0.00049 -0.00058
Au24 -0.00003 -0.00038 0.00089
Au25 -0.00070 -0.00013 -0.00086
Au26 0.00132 -0.00088 0.00127
Au27 -0.00047 -0.00097 0.00011
Au28 0.00021 -0.00093 0.00017
Au29 -0.00004 -0.00068 -0.00018
Au30 -0.00184 -0.00134 0.00286
Au31 0.00057 0.00247 0.00027
Au32 -0.00143 -0.00201 -0.00169
Au33 -0.00083 0.00051 -0.00052
Au34 -0.00097 -0.00198 0.00018
Au35 0.00522 -0.01096 0.01077
Au36 -0.00031 -0.00189 -0.00071
Hg1 0.01732 -0.00797 -0.01199
Hg2 0.00076 0.00010 -0.00020
Hg3 0.00057 -0.00065 -0.00162
Tl1 -0.00275 -0.00026 0.00301
Tl2 -0.00234 0.00224 0.00152

Au7 moved by -0.01500 0.00009 -0.00015
Na1 -0.00028 0.00034 -0.00005
Na2 0.00093 -0.00114 0.00515
Na3 -0.00043 0.00072 -0.00011
Na4 0.00037 -0.00023 -0.00041
Zn1 -0.00028 0.00028 -0.00029
Zn2 0.00000 -0.00050 0.00030
Zn3 -0.00067 0.00015 0.00149
Zn4 -0.00011 -0.00136 0.00012
Zn5 -0.00017 0.00084 0.00066
Zn6 -0.02680 -0.01298 -0.01231
Zn7 -0.00131 0.00011 0.00137
Zn8 0.00241 -0.00667 0.00184
Zn9 0.00119 0.00048 0.00033
Zn10 -0.00015 0.00023 -0.00073
Zn11 0.00024 0.00070 0.00001
Zn12 -0.00079 -0.00083 -0.00120
Ag1 -0.00135 0.00140 0.00112
Ag2 -0.00021 0.00063 0.00078
Ag3 0.00072 0.00081 0.00171
Au1 0.00308 -0.00126 0.00590
Au2 -0.00262 -0.00229 0.00208
Au3 -0.00001 -0.00078 -0.00050
Au4 -0.01289 0.00915 0.00877
Au5 0.00096 0.00162 -0.00321
Au6 -0.00099 -0.00050 0.00084
Au7 0.07866 0.00356 0.00311
Au8 -0.02019 -0.01083 -0.00909
Au9 0.00099 0.00155 -0.00286
Au10 -0.00117 -0.00115 0.00053
Au11 -0.00526 0.00921 -0.01047
Au12 0.00228 -0.00561 0.00349
Au13 0.00071 0.00076 -0.00140
Au14 -0.00502 -0.00327 0.00322
Au15 -0.00108 -0.00023 0.00038
Au16 0.00168 0.00037 -0.00202
Au17 0.00670 -0.00075 -0.00488
Au18 -0.00047 -0.00022 -0.00038
Au19 0.00191 0.00027 0.00200
Au20 -0.00097 0.00068 -0.00145
Au21 0.00048 0.00215 -0.00044
Au22 0.00273 0.00085 -0.00022
Au23 0.00079 -0.00035 0.00029
Au24 0.00000 -0.00055 0.00043
Au25 -0.00092 -0.00032 -0.00130
Au26 0.00090 -0.00106 0.00147
Au27 -0.00027 -0.00088 0.00053
Au28 0.00017 -0.00061 0.00016
Au29 0.00002 -0.00075 -0.00037
Au30 -0.00060 -0.00148 0.00255
Au31 0.00188 0.00052 0.00268
Au32 -0.00112 -0.00182 -0.00147
Au33 0.00036 0.00064 -0.00050
Au34 -0.00172 -0.00034 0.00046
Au35 -0.00586 0.01179 -0.01207
Au36 -0.00077 -0.00126 -0.00057
Hg1 -0.01825 0.00962 0.01394
Hg2 0.00059 0.00039 -0.00037
Hg3 0.00040 -0.00026 -0.00248
Tl1 0.00403 -0.00118 0.00195
Tl2 -0.00244 0.00167 0.00150

Au7 moved by 0.00258 0.01478 -0.00004
Na1 -0.00016 0.00037 0.00025
Na2 0.00050 -0.00117 -0.00457
Na3 -0.00030 0.00043 -0.00015
Na4 0.00042 -0.00041 -0.00068
Zn1 0.00001 0.00040 0.00007
Zn2 0.00014 -0.00042 0.00036
Zn3 -0.00022 0.00019 0.00102
Zn4 0.00030 -0.00113 0.00015
Zn5 -0.00005 -0.00018 0.00119
Zn6 0.01698 0.00068 0.00601
Zn7 -0.00120 0.00076 0.00157
Zn8 0.00646 0.03376 -0.01292
Zn9 0.00029 0.00038 -0.00005
Zn10 0.00022 0.00045 -0.00072
Zn11 0.00096 0.00191 0.00021
Zn12 -0.00057 -0.00095 -0.00154
Ag1 -0.00184 0.00113 0.00120
Ag2 0.00012 0.00071 0.00081
Ag3 -0.00010 0.00152 0.00174
Au1 0.00098 -0.00487 -0.00546
Au2 0.00111 -0.00036 -0.00082
Au3 -0.00068 -0.00081 -0.00070
Au4 -0.00440 -0.00073 0.00153
Au5 0.00118 0.00161 -0.00271
Au6 -0.00079 -0.00048 0.00046
Au7 -0.01536 -0.08025 0.00134
Au8 0.01124 0.00124 0.00533
Au9 0.00208 0.00168 0.00003
Au10 -0.00096 -0.00115 0.00072
Au11 -0.00888 0.00194 -0.00700
Au12 0.00577 0.01691 -0.00745
Au13 0.00087 -0.00065 -0.00320
Au14 0.00286 0.00074 -0.00116
Au15 -0.00088 -0.00031 0.00047
Au16 0.00178 0.00065 -0.00148
Au17 0.00222 0.01476 0.01402
Au18 0.00077 0.00135 -0.00050
Au19 0.00212 0.00071 0.00132
Au20 -0.00093 0.00065 -0.00137
Au21 -0.00062 0.00385 -0.00026
Au22 -0.00042 0.00040 -0.00050
Au23 0.00078 -0.00017 0.00037
Au24 0.00007 -0.00086 0.00056
Au25 -0.00092 -0.00016 -0.00132
Au26 0.00098 -0.00077 0.00131
Au27 -0.00022 -0.00070 -0.00003
Au28 -0.00004 -0.00070 0.00026
Au29 -0.00002 -0.00037 -0.00034
Au30 -0.00144 -0.00161 0.00242
Au31 0.00201 0.00082 0.00238
Au32 -0.00128 -0.00141 -0.00165
Au33 -0.00050 0.00041 -0.00072
Au34 -0.00174 -0.00359 0.00067
Au35 -0.00839 0.00282 -0.00745
Au36 -0.00077 -0.00131 -0.00083
Hg1 -0.00914 0.00015 0.00366
Hg2 0.00087 0.00021 -0.00020
Hg3 0.00059 -0.00045 -0.00212
Tl1 0.00047 0.01039 0.01478
Tl2 -0.00235 0.00203 0.00168

Au7 moved by -0.00258 -0.01478 0.00004
Na1 -0.00033 0.00047 0.00010
Na2 -0.00101 0.00058 0.00493
Na3 0.00012 0.00040 -0.00008
Na4 0.00040 -0.00016 -0.00010
Zn1 -0.00017 0.00015 0.00000
Zn2 0.00002 -0.00070 0.00039
Zn3 -0.00037 0.00010 0.00132
Zn4 0.00069 -0.00133 0.00025
Zn5 -0.00010 0.00131 0.00036
Zn6 -0.01675 -0.00218 -0.00742
Zn7 -0.00137 0.00024 0.00167
Zn8 -0.00727 -0.03173 0.01069
Zn9 0.00059 0.00074 0.00024
Zn10 -0.00005 -0.00055 -0.00042
Zn11 0.00049 0.00009 -0.00005
Zn12 -0.00058 -0.00068 -0.00098
Ag1 -0.00104 0.00134 0.00128
Ag2 -0.00060 0.00062 0.00087
Ag3 0.00150 -0.00160 0.00133
Au1 -0.00118 0.00537 0.00535
Au2 -0.00200 -0.00115 0.00139
Au3 -0.00026 -0.00041 0.00006
Au4 0.00925 -0.00066 -0.00352
Au5 0.00083 0.00184 -0.00289
Au6 -0.00074 -0.00062 0.00091
Au7 0.01731 0.08126 -0.00007
Au8 -0.01579 -0.00068 -0.00520
Au9 0.00072 0.00215 -0.00180
Au10 -0.00096 -0.00144 0.00046
Au11 0.00937 -0.00235 0.00572
Au12 -0.00534 -0.02158 0.00851
Au13 0.00056 0.00163 0.00025
Au14 -0.00436 -0.00211 0.00259
Au15 -0.00091 -0.00007 -0.00006
Au16 0.00132 0.00080 -0.00182
Au17 0.00324 -0.01204 -0.01757
Au18 -0.00103 -0.00037 -0.00038
Au19 0.00037 0.00180 0.00048
Au20 -0.00073 0.00043 -0.00124
Au21 0.00238 -0.00302 -0.00066
Au22 0.00047 0.00099 0.00039
Au23 -0.00020 0.00030 -0.00065
Au24 -0.00010 -0.00006 0.00076
Au25 -0.00070 -0.00029 -0.00084
Au26 0.00125 -0.00117 0.00142
Au27 -0.00053 -0.00115 0.00068
Au28 0.00042 -0.00084 0.00006
Au29 0.00002 -0.00106 -0.00021
Au30 -0.00097 -0.00119 0.00300
Au31 0.00044 0.00217 0.00059
Au32 -0.00127 -0.00243 -0.00150
Au33 0.00000 0.00075 -0.00028
Au34 -0.00096 0.00124 -0.00003
Au35 0.00778 -0.00158 0.00587
Au36 -0.00032 -0.00184 -0.00044
Hg1 0.00919 0.00082 -0.00236
Hg2 0.00048 0.00029 -0.00036
Hg3 0.00039 -0.00047 -0.00198
Tl1 0.00082 -0.01226 -0.01038
Tl2 -0.00243 0.00188 0.00135

Au7 moved by 0.00410 0.00079 0.01441
Na1 -0.00013 0.00050 0.00051
Na2 -0.00594 -0.00425 0.01847
Na3 0.00009 0.00032 0.00001
Na4 0.00048 -0.00055 -0.00048
Zn1 -0.00002 0.00076 -0.00039
Zn2 0.00024 -0.00038 0.00031
Zn3 -0.00020 0.00023 0.00167
Zn4 0.00124 -0.00130 0.00041
Zn5 -0.00010 0.00013 0.00105
Zn6 0.02090 0.00743 0.00375
Zn7 -0.00128 0.00073 0.00184
Zn8 -0.00398 -0.00759 -0.00303
Zn9 0.00066 0.00029 -0.00022
Zn10 0.00012 -0.00033 -0.00018
Zn11 0.00069 0.00100 0.00030
Zn12 -0.00050 -0.00088 -0.00137
Ag1 -0.00175 0.00125 0.00097
Ag2 -0.00028 0.00058 0.00104
Ag3 0.00080 -0.00023 0.00117
Au1 -0.00638 -0.00267 0.02166
Au2 -0.00075 -0.00063 0.00033
Au3 -0.00094 -0.00093 -0.00019
Au4 -0.00298 0.00073 -0.00469
Au5 0.00117 0.00155 -0.00281
Au6 -0.00109 -0.00042 0.00092
Au7 -0.02239 -0.00349 -0.07133
Au8 0.01136 0.00667 0.00298
Au9 0.00363 0.00255 0.00284
Au10 -0.00119 -0.00161 0.00099
Au11 0.01074 -0.00960 0.00682
Au12 -0.00211 -0.00290 -0.00269
Au13 0.00102 -0.00113 -0.00265
Au14 -0.00219 -0.00116 0.00039
Au15 -0.00092 -0.00053 -0.00004
Au16 0.00176 0.00063 -0.00096
Au17 0.00240 0.01229 0.00760
Au18 0.00024 0.00080 -0.00062
Au19 -0.00002 0.00247 -0.00018
Au20 -0.00057 0.00039 -0.00132
Au21 0.00064 0.00040 -0.00098
Au22 -0.00044 0.00027 -0.00087
Au23 -0.00023 0.00047 -0.00053
Au24 0.00020 -0.00045 0.00076
Au25 -0.00113 0.00005 -0.00107
Au26 0.00117 -0.00095 0.00161
Au27 -0.00062 -0.00110 0.00059
Au28 0.00022 -0.00078 0.00004
Au29 -0.00007 -0.00064 -0.00048
Au30 -0.00125 -0.00142 0.00299
Au31 0.00019 0.00231 0.00037
Au32 -0.00127 -0.00201 -0.00168
Au33 -0.00021 0.00012 -0.00048
Au34 -0.00106 -0.00088 0.00028
Au35 0.00751 -0.00880 0.00804
Au36 -0.00065 -0.00178 -0.00045
Hg1 -0.00359 0.00004 -0.00224
Hg2 0.00067 0.00029 -0.00007
Hg3 0.00036 -0.00057 -0.00138
Tl1 0.00037 0.01249 0.01097
Tl2 -0.00262 0.00223 0.00167

Au7 moved by -0.00410 -0.00079 -0.01441
Na1 -0.00036 0.00033 -0.00017
Na2 0.00512 0.00341 -0.01733
Na3 -0.00027 0.00051 -0.00024
Na4 0.00034 -0.00002 -0.00030
Zn1 -0.00014 -0.00021 0.00045
Zn2 -0.00008 -0.00073 0.00044
Zn3 -0.00038 0.00006 0.00068
Zn4 -0.00023 -0.00116 -0.00001
Zn5 -0.00004 0.00099 0.00049
Zn6 -0.02030 -0.00853 -0.00528
Zn7 -0.00129 0.00027 0.00139
Zn8 0.00273 0.00726 0.00183
Zn9 0.00022 0.00082 0.00040
Zn10 0.00005 0.00023 -0.00095
Zn11 0.00077 0.00101 -0.00013
Zn12 -0.00065 -0.00075 -0.00115
Ag1 -0.00113 0.00122 0.00152
Ag2 -0.00020 0.00074 0.00065
Ag3 0.00058 0.00017 0.00191
Au1 0.00669 0.00356 -0.02334
Au2 -0.00010 -0.00089 0.00022
Au3 0.00001 -0.00029 -0.00045
Au4 0.00771 -0.00214 0.00282
Au5 0.00083 0.00189 -0.00282
Au6 -0.00043 -0.00069 0.00045
Au7 0.02391 0.00515 0.07316
Au8 -0.01601 -0.00640 -0.00272
Au9 -0.00081 0.00130 -0.00456
Au10 -0.00073 -0.00097 0.00018
Au11 -0.01054 0.00967 -0.00829
Au12 0.00298 -0.00002 0.00306
Au13 0.00041 0.00214 -0.00029
Au14 0.00064 -0.00022 0.00108
Au15 -0.00087 0.00016 0.00046
Au16 0.00134 0.00083 -0.00234
Au17 0.00305 -0.00973 -0.01162
Au18 -0.00054 0.00015 -0.00027
Au19 0.00251 0.00002 0.00199
Au20 -0.00109 0.00070 -0.00128
Au21 0.00117 0.00037 0.00005
Au22 0.00049 0.00111 0.00077
Au23 0.00081 -0.00033 0.00024
Au24 -0.00023 -0.00048 0.00056
Au25 -0.00050 -0.00049 -0.00107
Au26 0.00106 -0.00100 0.00113
Au27 -0.00011 -0.00075 0.00004
Au28 0.00016 -0.00075 0.00028
Au29 0.00006 -0.00078 -0.00008
Au30 -0.00116 -0.00139 0.00243
Au31 0.00226 0.00068 0.00257
Au32 -0.00127 -0.00184 -0.00147
Au33 -0.00028 0.00104 -0.00052
Au34 -0.00163 -0.00142 0.00036
Au35 -0.00792 0.00958 -0.00944
Au36 -0.00043 -0.00136 -0.00083
Hg1 0.00376 0.00095 0.00346
Hg2 0.00068 0.00020 -0.00050
Hg3 0.00061 -0.00035 -0.00271
Tl1 0.00093 -0.01446 -0.00629
Tl2 -0.00216 0.00168 0.00135

Au8 moved by 0.01500 -0.00009 0.00015
Na1 -0.00131 0.00101 -0.00400
Na2 -0.00021 -0.00030 0.00044
Na3 -0.00008 0.00026 -0.00016
Na4 0.00060 -0.00035 -0.00049
Zn1 0.00007 0.00023 0.00006
Zn2 0.00034 -0.00053 0.00050
Zn3 0.00020 0.00052 0.00114
Zn4 0.00101 -0.00119 -0.00007
Zn5 0.00010 0.00034 0.00093
Zn6 -0.00093 -0.00067 -0.00125
Zn7 -0.00104 0.00055 0.00159
Zn8 -0.00010 0.00014 -0.00054
Zn9 0.03021 0.01478 0.01449
Zn10 0.00022 -0.00038 -0.00044
Zn11 -0.00211 0.00646 -0.00198
Zn12 -0.00059 -0.00053 -0.00124
Ag1 -0.00154 0.00133 0.00129
Ag2 -0.00017 0.00048 0.00101
Ag3 0.00051 0.00000 0.00123
Au1 0.00238 0.00143 -0.00186
Au2 -0.00419 0.00115 -0.00659
Au3 0.02032 -0.01372 -0.01267
Au4 0.00152 -0.00064 -0.00063
Au5 0.00075 0.00188 -0.00240
Au6 -0.00070 -0.00045 0.00118
Au7 0.01925 0.01217 0.00971
Au8 -0.08840 -0.00095 -0.00069
Au9 0.00162 0.00172 -0.00090
Au10 -0.00054 -0.00099 0.00216
Au11 -0.00160 0.00482 -0.00411
Au12 0.00503 -0.01002 0.00877
Au13 0.00081 0.00068 -0.00156
Au14 -0.00058 -0.00056 0.00081
Au15 -0.00073 -0.00053 0.00037
Au16 0.00156 0.00067 -0.00200
Au17 0.00243 0.00115 -0.00203
Au18 0.00000 0.00035 -0.00046
Au19 0.00114 0.00121 0.00086
Au20 -0.00161 0.00159 -0.00256
Au21 0.00108 -0.00022 -0.00072
Au22 -0.00032 0.00043 -0.00018
Au23 0.00043 -0.00005 -0.00011
Au24 0.00555 -0.01169 0.01205
Au25 0.00317 0.00259 -0.00357
Au26 0.00119 -0.00124 0.00147
Au27 -0.00054 -0.00059 0.00055
Au28 0.00038 -0.00059 -0.00006
Au29 0.00022 0.00004 -0.00045
Au30 -0.00475 -0.00028 0.00516
Au31 0.00139 0.00131 0.00164
Au32 -0.00195 -0.00085 -0.00252
Au33 -0.00210 -0.00016 -0.00078
Au34 -0.00070 -0.00201 0.00001
Au35 -0.00021 0.00072 -0.00071
Au36 -0.00098 -0.00119 -0.00122
Hg1 -0.00394 0.00108 0.00151
Hg2 0.00070 0.00003 -0.00019
Hg3 0.00048 -0.00032 -0.00185
Tl1 0.01956 -0.01180 -0.00990
Tl2 -0.00229 0.00169 0.00195

Au8 moved by -0.01500 0.00009 -0.00015
Na1 0.00077 -0.00019 0.00438
Na2 -0.00032 -0.00035 -0.00006
Na3 -0.00010 0.00057 -0.00007
Na4 0.00022 -0.00022 -0.00029
Zn1 -0.00022 0.00032 0.00002
Zn2 -0.00018 -0.00058 0.00025
Zn3 -0.00081 -0.00023 0.00120
Zn4 -0.00002 -0.00126 0.00047
Zn5 -0.00024 0.00079 0.00061
Zn6 0.00059 -0.00079 -0.00039
Zn7 -0.00153 0.00043 0.00163
Zn8 -0.00118 -0.00053 -0.00075
Zn9 -0.03126 -0.01465 -0.01539
Zn10 -0.00005 0.00028 -0.00070
Zn11 0.00364 -0.00442 0.00214
Zn12 -0.00056 -0.00110 -0.00128
Ag1 -0.00134 0.00115 0.00120
Ag2 -0.00032 0.00085 0.00067
Ag3 0.00087 -0.00006 0.00184
Au1 -0.00250 -0.00080 0.00160
Au2 0.00344 -0.00268 0.00708
Au3 -0.02254 0.01335 0.01278
Au4 0.00318 -0.00081 -0.00137
Au5 0.00125 0.00156 -0.00321
Au6 -0.00083 -0.00066 0.00019
Au7 -0.01587 -0.00928 -0.00760
Au8 0.08546 0.00137 0.00145
Au9 0.00118 0.00212 -0.00087
Au10 -0.00138 -0.00160 -0.00100
Au11 0.00224 -0.00518 0.00297
Au12 -0.00395 0.00662 -0.00793
Au13 0.00061 0.00031 -0.00138
Au14 -0.00094 -0.00081 0.00063
Au15 -0.00107 0.00014 0.00005
Au16 0.00153 0.00078 -0.00129
Au17 0.00303 0.00077 -0.00239
Au18 -0.00030 0.00059 -0.00043
Au19 0.00135 0.00128 0.00095
Au20 -0.00004 -0.00050 -0.00004
Au21 0.00073 0.00099 -0.00020
Au22 0.00036 0.00095 0.00008
Au23 0.00014 0.00019 -0.00016
Au24 -0.00586 0.01126 -0.01122
Au25 -0.00482 -0.00309 0.00145
Au26 0.00103 -0.00070 0.00125
Au27 -0.00021 -0.00126 0.00009
Au28 0.00001 -0.00095 0.00040
Au29 -0.00024 -0.00149 -0.00011
Au30 0.00235 -0.00249 0.00030
Au31 0.00105 0.00169 0.00131
Au32 -0.00059 -0.00300 -0.00062
Au33 0.00160 0.00133 -0.00021
Au34 -0.00200 -0.00034 0.00063
Au35 -0.00071 0.00060 -0.00109
Au36 -0.00010 -0.00197 -0.00005
Hg1 0.00408 -0.00010 -0.00025
Hg2 0.00065 0.00046 -0.00037
Hg3 0.00050 -0.00060 -0.00224
Tl1 -0.01729 0.00972 0.01424
Tl2 -0.00249 0.00222 0.00107

Au8 moved by 0.00258 0.01478 -0.00004
Na1 0.00030 -0.00064 -0.00329
Na2 -0.00013 -0.00038 0.00034
Na3 -0.00028 0.00084 -0.00009
Na4 0.00030 -0.00014 -0.00016
Zn1 -0.00008 0.00048 0.00020
Zn2 0.00015 -0.00040 0.00042
Zn3 -0.00054 0.00018 0.00122
Zn4 0.00048 -0.00117 0.00013
Zn5 0.00017 0.00110 0.00062
Zn6 -0.00035 -0.00084 -0.00101
Zn7 -0.00121 0.00050 0.00135
Zn8 -0.00034 0.00069 -0.00060
Zn9 0.01928 0.00248 0.00825
Zn10 0.00034 -0.00071 -0.00028
Zn11 0.00642 0.02953 -0.00960
Zn12 -0.00041 -0.00062 -0.00152
Ag1 -0.00148 0.00069 0.00033
Ag2 -0.00033 0.00054 0.00082
Ag3 0.00052 0.00013 0.00176
Au1 0.00155 0.00083 -0.00130
Au2 0.00114 -0.00572 -0.00716
Au3 -0.00962 -0.00083 0.00274
Au4 0.00213 -0.00105 -0.00144
Au5 0.00110 0.00193 -0.00310
Au6 -0.00055 -0.00068 0.00049
Au7 0.01484 0.00203 0.00611
Au8 -0.01857 -0.07336 0.00460
Au9 0.00136 0.00218 -0.00071
Au10 -0.00047 -0.00152 0.00153
Au11 0.00732 0.02342 -0.01037
Au12 -0.00755 0.00037 -0.00514
Au13 0.00069 0.00074 -0.00150
Au14 -0.00098 -0.00071 0.00050
Au15 -0.00092 -0.00006 0.00032
Au16 0.00171 0.00097 -0.00214
Au17 0.00260 0.00086 -0.00250
Au18 -0.00005 0.00083 -0.00044
Au19 0.00115 0.00186 0.00079
Au20 0.00017 -0.00006 -0.00034
Au21 0.00067 -0.00140 -0.00022
Au22 -0.00014 0.00057 -0.00015
Au23 0.00002 0.00016 -0.00050
Au24 -0.00855 0.00165 -0.00661
Au25 0.00285 0.00126 -0.00301
Au26 0.00127 -0.00220 -0.00029
Au27 -0.00007 -0.00106 0.00061
Au28 0.00015 -0.00093 0.00046
Au29 0.00064 0.00006 -0.00031
Au30 -0.00246 0.00601 0.01334
Au31 0.00112 0.00156 0.00141
Au32 -0.00041 -0.00253 -0.00105
Au33 -0.00115 0.00040 -0.00084
Au34 -0.00284 0.00176 0.00035
Au35 -0.00035 0.00015 -0.00091
Au36 -0.00008 -0.00177 -0.00020
Hg1 -0.00012 0.01080 0.01358
Hg2 0.00085 0.00058 -0.00028
Hg3 0.00028 -0.00038 -0.00194
Tl1 -0.00927 -0.00090 0.00554
Tl2 -0.00227 0.00194 0.00120

Au8 moved by -0.00258 -0.01478 0.00004
Na1 -0.00081 0.00143 0.00366
Na2 -0.00040 -0.00027 0.00004
Na3 0.00009 -0.00001 -0.00014
Na4 0.00052 -0.00043 -0.00061
Zn1 -0.00008 0.00007 -0.00011
Zn2 0.00000 -0.00071 0.00035
Zn3 -0.00005 0.00011 0.00113
Zn4 0.00051 -0.00129 0.00027
Zn5 -0.00030 0.00003 0.00092
Zn6 0.00001 -0.00064 -0.00065
Zn7 -0.00136 0.00048 0.00188
Zn8 -0.00092 -0.00107 -0.00069
Zn9 -0.01903 -0.00132 -0.00836
Zn10 -0.00015 0.00061 -0.00087
Zn11 -0.00541 -0.02979 0.01056
Zn12 -0.00074 -0.00103 -0.00101
Ag1 -0.00141 0.00177 0.00214
Ag2 -0.00016 0.00078 0.00086
Ag3 0.00086 -0.00019 0.00132
Au1 -0.00169 -0.00024 0.00105
Au2 -0.00197 0.00431 0.00761
Au3 0.00861 -0.00047 -0.00338
Au4 0.00262 -0.00040 -0.00054
Au5 0.00090 0.00151 -0.00252
Au6 -0.00099 -0.00044 0.00088
Au7 -0.01220 0.00010 -0.00440
Au8 0.01465 0.07435 -0.00409
Au9 0.00145 0.00165 -0.00108
Au10 -0.00145 -0.00106 -0.00035
Au11 -0.00609 -0.02198 0.00856
Au12 0.00862 -0.00341 0.00576
Au13 0.00073 0.00025 -0.00144
Au14 -0.00055 -0.00065 0.00094
Au15 -0.00087 -0.00034 0.00010
Au16 0.00139 0.00049 -0.00117
Au17 0.00284 0.00105 -0.00192
Au18 -0.00026 0.00010 -0.00046
Au19 0.00135 0.00064 0.00102
Au20 -0.00184 0.00116 -0.00228
Au21 0.00115 0.00222 -0.00071
Au22 0.00021 0.00080 0.00004
Au23 0.00055 -0.00002 0.00022
Au24 0.00822 -0.00250 0.00772
Au25 -0.00450 -0.00171 0.00086
Au26 0.00096 0.00028 0.00305
Au27 -0.00067 -0.00079 0.00003
Au28 0.00023 -0.00061 -0.00012
Au29 -0.00069 -0.00152 -0.00024
Au30 0.00004 -0.00931 -0.00849
Au31 0.00132 0.00144 0.00154
Au32 -0.00213 -0.00133 -0.00209
Au33 0.00066 0.00075 -0.00016
Au34 0.00019 -0.00416 0.00030
Au35 -0.00057 0.00116 -0.00089
Au36 -0.00101 -0.00138 -0.00107
Hg1 0.00025 -0.00936 -0.01173
Hg2 0.00049 -0.00008 -0.00029
Hg3 0.00069 -0.00053 -0.00216
Tl1 0.01067 -0.00050 -0.00061
Tl2 -0.00251 0.00197 0.00182

Au8 moved by 0.00410 0.00079 0.01441
Na1 -0.00484 -0.00233 0.01546
Na2 -0.00008 -0.00031 0.00054
Na3 -0.00017 0.00042 -0.00027
Na4 0.00033 -0.00008 -0.00029
Zn1 -0.00005 0.00037 -0.00003
Zn2 0.00025 -0.00031 0.00002
Zn3 0.00034 0.00009 0.00152
Zn4 0.00037 -0.00105 0.00060
Zn5 -0.00015 0.00035 0.00116
Zn6 -0.00005 -0.00109 -0.00128
Zn7 -0.00121 0.00038 0.00154
Zn8 -0.00054 -0.00030 -0.00043
Zn9 0.02383 0.01002 0.00651
Zn10 0.00020 -0.00047 -0.00040
Zn11 -0.00218 -0.00525 -0.00282
Zn12 -0.00046 -0.00066 -0.00117
Ag1 -0.00136 0.00008 0.00066
Ag2 -0.00010 0.00067 0.00101
Ag3 0.00097 0.00005 0.00127
Au1 -0.00041 0.00042 0.00006
Au2 -0.00821 -0.00567 0.02741
Au3 -0.00701 0.00120 -0.00469
Au4 0.00161 -0.00122 -0.00097
Au5 0.00087 0.00190 -0.00286
Au6 -0.00066 -0.00048 0.00108
Au7 0.01534 0.00771 0.00356
Au8 -0.02571 0.00016 -0.06817
Au9 0.00134 0.00171 -0.00043
Au10 0.00108 -0.00090 0.00400
Au11 -0.00264 -0.00221 -0.00380
Au12 0.00999 -0.01038 0.00618
Au13 0.00077 0.00058 -0.00131
Au14 -0.00108 -0.00048 0.00060
Au15 -0.00084 -0.00016 0.00011
Au16 0.00130 0.00051 -0.00144
Au17 0.00301 0.00100 -0.00215
Au18 -0.00021 0.00057 -0.00046
Au19 0.00120 0.00114 0.00101
Au20 -0.00206 0.00160 -0.00231
Au21 0.00096 0.00057 -0.00043
Au22 0.00006 0.00027 -0.00007
Au23 0.00033 -0.00042 -0.00004
Au24 0.00785 -0.00996 0.00911
Au25 -0.00182 -0.00080 -0.00134
Au26 0.00137 -0.00262 0.00036
Au27 -0.00015 -0.00092 0.00091
Au28 0.00030 -0.00111 0.00000
Au29 0.00040 -0.00042 -0.00039
Au30 -0.00218 0.00440 0.00852
Au31 0.00137 0.00153 0.00136
Au32 -0.00248 -0.00066 -0.00241
Au33 -0.00122 0.00011 -0.00124
Au34 -0.00169 -0.00133 0.00002
Au35 -0.00019 0.00056 -0.00070
Au36 -0.00113 -0.00110 -0.00096
Hg1 -0.00035 0.01381 0.00855
Hg2 0.00064 0.00020 0.00001
Hg3 0.00027 -0.00033 -0.00189
Tl1 -0.00273 -0.00087 -0.00056
Tl2 -0.00236 0.00149 0.00217

Au8 moved by -0.00410 -0.00079 -0.01441
Na1 0.00461 0.00330 -0.01581
Na2 -0.00044 -0.00034 -0.00016
Na3 -0.00001 0.00041 0.00004
Na4 0.00049 -0.00049 -0.00048
Zn1 -0.00011 0.00018 0.00012
Zn2 -0.00009 -0.00080 0.00076
Zn3 -0.00094 0.00021 0.00083
Zn4 0.00062 -0.00140 -0.00021
Zn5 0.00002 0.00078 0.00038
Zn6 -0.00029 -0.00038 -0.00038
Zn7 -0.00136 0.00060 0.00169
Zn8 -0.00075 -0.00009 -0.00088
Zn9 -0.02404 -0.00935 -0.00650
Zn10 -0.00001 0.00038 -0.00074
Zn11 0.00362 0.00725 0.00288
Zn12 -0.00069 -0.00098 -0.00136
Ag1 -0.00152 0.00238 0.00182
Ag2 -0.00038 0.00065 0.00067
Ag3 0.00041 -0.00011 0.00181
Au1 0.00024 0.00017 -0.00028
Au2 0.00682 0.00377 -0.02519
Au3 0.00613 -0.00246 0.00390
Au4 0.00314 -0.00022 -0.00102
Au5 0.00114 0.00155 -0.00276
Au6 -0.00087 -0.00062 0.00031
Au7 -0.01260 -0.00529 -0.00199
Au8 0.02260 0.00074 0.06793
Au9 0.00147 0.00212 -0.00135
Au10 -0.00302 -0.00170 -0.00288
Au11 0.00334 0.00167 0.00279
Au12 -0.00869 0.00693 -0.00546
Au13 0.00065 0.00042 -0.00163
Au14 -0.00043 -0.00089 0.00083
Au15 -0.00095 -0.00024 0.00031
Au16 0.00179 0.00094 -0.00185
Au17 0.00243 0.00092 -0.00227
Au18 -0.00009 0.00036 -0.00043
Au19 0.00130 0.00135 0.00081
Au20 0.00039 -0.00051 -0.00029
Au21 0.00085 0.00020 -0.00050
Au22 0.00000 0.00110 -0.00004
Au23 0.00024 0.00055 -0.00024
Au24 -0.00841 0.00959 -0.00820
Au25 0.00023 0.00036 -0.00085
Au26 0.00085 0.00068 0.00238
Au27 -0.00059 -0.00094 -0.00026
Au28 0.00008 -0.00044 0.00033
Au29 -0.00042 -0.00102 -0.00016
Au30 -0.00024 -0.00760 -0.00338
Au31 0.00107 0.00148 0.00160
Au32 -0.00007 -0.00320 -0.00074
Au33 0.00073 0.00105 0.00023
Au34 -0.00099 -0.00100 0.00064
Au35 -0.00073 0.00076 -0.00110
Au36 0.00004 -0.00205 -0.00031
Hg1 0.00048 -0.01229 -0.00697
Hg2 0.00070 0.00030 -0.00058
Hg3 0.00071 -0.00059 -0.00221
Tl1 0.00399 -0.00056 0.00556
Tl2 -0.00242 0.00242 0.00085

Au9 moved by 0.01500 -0.00009 0.00015
Na1 -0.00031 0.00107 -0.00213
Na2 0.00851 0.00401 0.00324
Na3 -0.00002 0.00045 -0.00003
Na4 0.00041 -0.00026 -0.00031
Zn1 0.01495 0.00994 0.01142
Zn2 0.00044 -0.00076 0.00042
Zn3 0.00024 0.00038 0.00097
Zn4 0.01908 -0.01624 -0.01035
Zn5 0.00000 0.00055 0.00094
Zn6 -0.00426 0.00005 -0.00422
Zn7 -0.00459 0.00358 0.00068
Zn8 -0.00061 -0.00042 -0.00039
Zn9 0.00035 0.00052 -0.00007
Zn10 -0.00003 0.00007 -0.00049
Zn11 0.00102 0.00106 0.00014
Zn12 -0.00062 -0.00086 -0.00127
Ag1 -0.00196 0.00123 0.00073
Ag2 -0.00046 0.00000 0.00101
Ag3 0.00068 -0.00009 0.00128
Au1 0.00032 0.00062 0.00181
Au2 -0.00171 0.00004 0.00064
Au3 0.00030 -0.00098 -0.00183
Au4 0.00249 -0.00023 -0.00072
Au5 0.00822 -0.00963 0.00972
Au6 0.00191 -0.00080 0.00074
Au7 0.00149 0.00172 0.00296
Au8 -0.00180 0.00018 0.00004
Au9 -0.05932 0.00900 -0.00462
Au10 0.00029 -0.00116 0.00013
Au11 0.00033 -0.00020 -0.00045
Au12 0.00040 -0.00121 0.00064
Au13 0.00182 -0.00123 -0.00194
Au14 -0.00071 -0.00059 0.00111
Au15 -0.00106 -0.00032 0.00005
Au16 -0.00286 -0.00049 -0.00238
Au17 0.00705 -0.00314 0.00334
Au18 -0.00020 0.00089 -0.00091
Au19 0.00069 0.00125 0.00106
Au20 -0.00268 -0.00001 -0.00164
Au21 0.00006 0.00148 -0.00160
Au22 0.00988 0.00728 -0.00630
Au23 0.00070 -0.00019 -0.00038
Au24 -0.00019 -0.00026 0.00089
Au25 -0.00048 -0.00034 -0.00098
Au26 0.00138 -0.00223 0.00155
Au27 -0.00020 -0.00087 0.00041
Au28 0.00049 -0.00093 0.00000
Au29 -0.00035 -0.00009 -0.00094
Au30 -0.00106 -0.00145 0.00271
Au31 0.00178 -0.00020 0.00094
Au32 -0.00107 -0.00215 -0.00156
Au33 -0.00121 0.00177 -0.00178
Au34 -0.00141 -0.00109 0.00046
Au35 -0.00277 -0.00121 -0.00069
Au36 -0.00044 -0.00044 -0.00025
Hg1 -0.00009 0.00077 0.00093
Hg2 0.00082 0.00048 -0.00036
Hg3 0.00021 0.00133 -0.00368
Tl1 0.00070 -0.00082 0.00273
Tl2 0.00552 0.00115 -0.00142

Au9 moved by -0.01500 0.00009 -0.00015
Na1 -0.00015 -0.00025 0.00250
Na2 -0.00947 -0.00490 -0.00304
Na3 -0.00016 0.00038 -0.00020
Na4 0.00042 -0.00031 -0.00046
Zn1 -0.01426 -0.00879 -0.01062
Zn2 -0.00026 -0.00036 0.00032
Zn3 -0.00081 -0.00009 0.00138
Zn4 -0.01703 0.01285 0.01011
Zn5 -0.00014 0.00059 0.00059
Zn6 0.00387 -0.00155 0.00266
Zn7 0.00197 -0.00261 0.00255
Zn8 -0.00068 0.00004 -0.00091
Zn9 0.00053 0.00060 0.00026
Zn10 0.00021 -0.00017 -0.00062
Zn11 0.00044 0.00095 0.00002
Zn12 -0.00052 -0.00078 -0.00126
Ag1 -0.00091 0.00123 0.00175
Ag2 -0.00003 0.00132 0.00067
Ag3 0.00069 0.00002 0.00179
Au1 -0.00047 -0.00003 -0.00205
Au2 0.00082 -0.00156 -0.00008
Au3 -0.00123 -0.00025 0.00116
Au4 0.00227 -0.00121 -0.00127
Au5 -0.00592 0.01260 -0.01482
Au6 -0.00332 -0.00032 0.00064
Au7 0.00067 0.00046 -0.00143
Au8 -0.00225 0.00035 0.00027
Au9 0.06035 -0.00486 0.00282
Au10 -0.00222 -0.00144 0.00106
Au11 0.00040 -0.00024 -0.00064
Au12 0.00046 -0.00181 -0.00020
Au13 -0.00040 0.00223 -0.00099
Au14 -0.00081 -0.00078 0.00032
Au15 -0.00072 -0.00008 0.00037
Au16 0.00603 0.00196 -0.00098
Au17 -0.00178 0.00536 -0.00809
Au18 -0.00010 0.00004 0.00001
Au19 0.00182 0.00124 0.00075
Au20 0.00105 0.00107 -0.00099
Au21 0.00176 -0.00069 0.00068
Au22 -0.00943 -0.00560 0.00591
Au23 -0.00012 0.00033 0.00009
Au24 0.00017 -0.00066 0.00042
Au25 -0.00116 -0.00011 -0.00117
Au26 0.00086 0.00030 0.00118
Au27 -0.00054 -0.00100 0.00022
Au28 -0.00010 -0.00060 0.00033
Au29 0.00033 -0.00131 0.00039
Au30 -0.00136 -0.00136 0.00270
Au31 0.00065 0.00320 0.00201
Au32 -0.00147 -0.00169 -0.00159
Au33 0.00072 -0.00061 0.00077
Au34 -0.00129 -0.00124 0.00019
Au35 0.00186 0.00257 -0.00109
Au36 -0.00064 -0.00268 -0.00101
Hg1 0.00024 0.00024 0.00036
Hg2 0.00053 0.00001 -0.00020
Hg3 0.00082 -0.00225 -0.00042
Tl1 0.00057 -0.00065 0.00222
Tl2 -0.01075 0.00289 0.00466

Au9 moved by 0.00258 0.01478 -0.00004
Na1 0.00059 0.00032 -0.00226
Na2 0.00528 0.00124 0.00206
Na3 -0.00008 0.00042 -0.00008
Na4 0.00032 0.00007 -0.00063
Zn1 0.01305 0.00241 0.00848
Zn2 -0.00009 -0.00050 0.00043
Zn3 -0.00062 -0.00002 0.00091
Zn4 -0.01123 0.00228 0.00500
Zn5 -0.00004 0.00092 0.00078
Zn6 0.00002 -0.00523 -0.00468
Zn7 0.00111 0.02500 -0.00318
Zn8 -0.00053 0.00007 -0.00102
Zn9 0.00037 0.00056 0.00002
Zn10 0.00016 -0.00024 -0.00117
Zn11 0.00074 0.00113 0.00022
Zn12 -0.00039 -0.00080 -0.00121
Ag1 -0.00172 0.00118 0.00113
Ag2 -0.00028 0.00039 0.00083
Ag3 0.00072 -0.00069 0.00067
Au1 0.00041 0.00006 0.00065
Au2 0.00006 -0.00055 0.00027
Au3 -0.00033 -0.00103 -0.00045
Au4 0.00263 -0.00066 -0.00068
Au5 -0.00720 0.00488 -0.01077
Au6 -0.00026 -0.00110 0.00041
Au7 0.00150 0.00090 0.00168
Au8 -0.00218 0.00054 -0.00004
Au9 -0.00264 -0.07050 -0.01342
Au10 -0.00002 -0.00110 0.00031
Au11 0.00060 -0.00035 -0.00047
Au12 0.00055 -0.00138 0.00046
Au13 -0.00117 0.00336 -0.00123
Au14 -0.00073 -0.00048 0.00119
Au15 -0.00087 -0.00011 -0.00007
Au16 -0.00364 0.01271 0.01836
Au17 -0.00494 0.00398 -0.00778
Au18 0.00019 0.00170 -0.00208
Au19 0.00100 0.00122 0.00066
Au20 -0.00182 0.00031 -0.00158
Au21 0.00206 -0.00003 0.00009
Au22 0.00877 0.00383 -0.00497
Au23 0.00025 0.00040 -0.00006
Au24 -0.00011 -0.00038 0.00063
Au25 -0.00068 -0.00011 -0.00128
Au26 0.00025 -0.00341 0.00180
Au27 -0.00009 -0.00068 0.00034
Au28 0.00006 -0.00040 0.00028
Au29 0.00045 -0.00081 0.00078
Au30 -0.00131 -0.00142 0.00319
Au31 -0.00016 0.00529 0.00155
Au32 -0.00197 -0.00382 -0.00144
Au33 0.00084 0.00015 0.00036
Au34 -0.00118 -0.00063 0.00061
Au35 0.00168 0.00897 0.00945
Au36 -0.00011 -0.00056 -0.00025
Hg1 -0.00024 0.00028 0.00081
Hg2 0.00083 0.00014 -0.00062
Hg3 0.00781 0.01174 -0.00792
Tl1 0.00050 -0.00074 0.00199
Tl2 -0.00614 0.00128 0.00289

Au9 moved by -0.00258 -0.01478 0.00004
Na1 -0.00108 0.00053 0.00263
Na2 -0.00597 -0.00190 -0.00175
Na3 -0.00010 0.00041 -0.00015
Na4 0.00051 -0.00064 -0.00014
Zn1 -0.01274 -0.00182 -0.00808
Zn2 0.00026 -0.00062 0.00031
Zn3 0.00003 0.00032 0.00142
Zn4 0.01255 -0.00478 -0.00473
Zn5 -0.00011 0.00022 0.00075
Zn6 -0.00037 0.00371 0.00313
Zn7 -0.00349 -0.02213 0.00607
Zn8 -0.00075 -0.00046 -0.00028
Zn9 0.00051 0.00057 0.00017
Zn10 0.00002 0.00014 0.00006
Zn11 0.00072 0.00089 -0.00005
Zn12 -0.00075 -0.00084 -0.00131
Ag1 -0.00116 0.00129 0.00135
Ag2 -0.00021 0.00094 0.00085
Ag3 0.00066 0.00063 0.00240
Au1 -0.00056 0.00053 -0.00089
Au2 -0.00093 -0.00097 0.00029
Au3 -0.00061 -0.00020 -0.00019
Au4 0.00213 -0.00079 -0.00131
Au5 0.00949 -0.00152 0.00539
Au6 -0.00128 -0.00001 0.00095
Au7 0.00066 0.00128 -0.00016
Au8 -0.00187 -0.00002 0.00035
Au9 0.00494 0.07364 0.01126
Au10 -0.00191 -0.00148 0.00087
Au11 0.00012 -0.00009 -0.00063
Au12 0.00030 -0.00163 -0.00002
Au13 0.00256 -0.00234 -0.00171
Au14 -0.00078 -0.00088 0.00024
Au15 -0.00091 -0.00028 0.00049
Au16 0.00653 -0.01070 -0.02071
Au17 0.01017 -0.00202 0.00318
Au18 -0.00050 -0.00075 0.00115
Au19 0.00149 0.00128 0.00115
Au20 0.00016 0.00077 -0.00104
Au21 -0.00025 0.00082 -0.00102
Au22 -0.00847 -0.00243 0.00472
Au23 0.00033 -0.00026 -0.00022
Au24 0.00008 -0.00055 0.00069
Au25 -0.00094 -0.00034 -0.00088
Au26 0.00200 0.00151 0.00091
Au27 -0.00066 -0.00119 0.00030
Au28 0.00032 -0.00113 0.00004
Au29 -0.00046 -0.00061 -0.00133
Au30 -0.00112 -0.00139 0.00223
Au31 0.00264 -0.00236 0.00139
Au32 -0.00059 -0.00006 -0.00169
Au33 -0.00131 0.00099 -0.00136
Au34 -0.00152 -0.00170 0.00004
Au35 -0.00264 -0.00830 -0.01201
Au36 -0.00095 -0.00253 -0.00102
Hg1 0.00040 0.00074 0.00047
Hg2 0.00052 0.00036 0.00006
Hg3 -0.00725 -0.01371 0.00427
Tl1 0.00077 -0.00072 0.00296
Tl2 0.00138 0.00259 0.00012

Au9 moved by 0.00410 0.00079 0.01441
Na1 -0.00289 -0.00124 0.00597
Na2 0.00562 0.00240 0.00104
Na3 -0.00007 0.00030 0.00001
Na4 0.00050 -0.00044 -0.00027
Zn1 0.01695 0.00927 0.00696
Zn2 0.00020 -0.00075 0.00055
Zn3 0.00008 0.00013 0.00158
Zn4 -0.00557 0.00177 -0.00247
Zn5 -0.00016 0.00065 0.00104
Zn6 -0.00512 -0.00470 0.02873
Zn7 -0.00269 -0.00136 -0.00194
Zn8 -0.00095 -0.00043 -0.00029
Zn9 0.00058 0.00070 0.00004
Zn10 0.00008 -0.00063 -0.00094
Zn11 0.00080 0.00098 0.00009
Zn12 -0.00054 -0.00078 -0.00124
Ag1 -0.00114 0.00126 0.00096
Ag2 -0.00024 0.00061 0.00080
Ag3 0.00063 -0.00090 0.00107
Au1 0.00168 0.00073 0.00419
Au2 -0.00030 -0.00079 0.00032
Au3 -0.00158 -0.00021 0.00051
Au4 0.00266 -0.00048 -0.00093
Au5 0.01054 -0.00922 0.00712
Au6 0.00046 -0.00074 0.00048
Au7 0.00306 0.00181 0.00449
Au8 -0.00199 0.00044 0.00057
Au9 -0.01787 -0.01229 -0.07742
Au10 -0.00103 -0.00119 0.00080
Au11 0.00047 -0.00016 -0.00001
Au12 0.00057 -0.00152 0.00055
Au13 0.00068 0.00037 -0.00221
Au14 -0.00051 -0.00020 -0.00092
Au15 -0.00057 -0.00038 0.00037
Au16 -0.00291 0.01524 0.01486
Au17 0.01210 -0.00528 0.00239
Au18 -0.00037 -0.00080 0.00063
Au19 0.00099 0.00117 0.00098
Au20 -0.00177 0.00000 -0.00194
Au21 -0.00050 0.00158 -0.00124
Au22 -0.00327 -0.00109 -0.00120
Au23 0.00051 -0.00007 -0.00013
Au24 -0.00008 -0.00051 0.00058
Au25 -0.00059 -0.00052 -0.00099
Au26 0.00135 -0.00061 0.00144
Au27 -0.00043 -0.00086 0.00054
Au28 0.00023 -0.00069 0.00007
Au29 -0.00057 0.00022 -0.00067
Au30 -0.00117 -0.00135 0.00260
Au31 0.00117 0.00121 0.00079
Au32 -0.00136 -0.00149 -0.00142
Au33 -0.00173 0.00177 -0.00134
Au34 -0.00131 -0.00095 0.00072
Au35 0.00265 0.01132 0.00499
Au36 -0.00048 -0.00153 -0.00078
Hg1 0.00039 0.00067 0.00075
Hg2 0.00073 0.00033 -0.00032
Hg3 -0.00182 -0.00204 -0.00367
Tl1 0.00026 -0.00090 0.00263
Tl2 -0.00433 0.00215 0.00014

Au9 moved by -0.00410 -0.00079 -0.01441
Na1 0.00227 0.00198 -0.00536
Na2 -0.00632 -0.00313 -0.00066
Na3 -0.00011 0.00053 -0.00024
Na4 0.00033 -0.00012 -0.00050
Zn1 -0.01624 -0.00824 -0.00657
Zn2 -0.00004 -0.00036 0.00020
Zn3 -0.00065 0.00016 0.00076
Zn4 0.00656 -0.00420 0.00296
Zn5 0.00002 0.00049 0.00050
Zn6 0.00522 0.00351 -0.03259
Zn7 0.00011 0.00226 0.00520
Zn8 -0.00034 0.00004 -0.00103
Zn9 0.00031 0.00043 0.00015
Zn10 0.00010 0.00053 -0.00019
Zn11 0.00066 0.00103 0.00007
Zn12 -0.00061 -0.00086 -0.00128
Ag1 -0.00174 0.00120 0.00152
Ag2 -0.00024 0.00072 0.00088
Ag3 0.00074 0.00084 0.00201
Au1 -0.00180 -0.00013 -0.00435
Au2 -0.00058 -0.00074 0.00024
Au3 0.00066 -0.00101 -0.00116
Au4 0.00209 -0.00095 -0.00108
Au5 -0.00798 0.01206 -0.01228
Au6 -0.00199 -0.00036 0.00089
Au7 -0.00095 0.00035 -0.00303
Au8 -0.00206 0.00008 -0.00025
Au9 0.01988 0.01542 0.07655
Au10 -0.00088 -0.00139 0.00038
Au11 0.00025 -0.00029 -0.00106
Au12 0.00028 -0.00149 -0.00010
Au13 0.00075 0.00061 -0.00073
Au14 -0.00102 -0.00117 0.00237
Au15 -0.00120 -0.00001 0.00005
Au16 0.00576 -0.01282 -0.01733
Au17 -0.00714 0.00763 -0.00709
Au18 0.00007 0.00175 -0.00154
Au19 0.00152 0.00133 0.00084
Au20 0.00011 0.00108 -0.00068
Au21 0.00232 -0.00080 0.00032
Au22 0.00334 0.00247 0.00111
Au23 0.00008 0.00020 -0.00015
Au24 0.00005 -0.00042 0.00075
Au25 -0.00103 0.00006 -0.00117
Au26 0.00088 -0.00135 0.00130
Au27 -0.00031 -0.00099 0.00010
Au28 0.00015 -0.00084 0.00025
Au29 0.00056 -0.00164 0.00012
Au30 -0.00126 -0.00147 0.00282
Au31 0.00126 0.00179 0.00216
Au32 -0.00119 -0.00236 -0.00173
Au33 0.00125 -0.00062 0.00033
Au34 -0.00138 -0.00138 -0.00007
Au35 -0.00362 -0.01067 -0.00716
Au36 -0.00061 -0.00161 -0.00049
Hg1 -0.00023 0.00034 0.00053
Hg2 0.00063 0.00016 -0.00025
Hg3 0.00280 0.00113 -0.00047
Tl1 0.00101 -0.00057 0.00233
Tl2 -0.00045 0.00175 0.00287

Au10 moved by 0.01500 -0.00009 0.00015
Na1 0.00989 0.00551 0.00376
Na2 -0.00033 0.00020 -0.00212
Na3 -0.00007 0.00040 -0.00013
Na4 0.00090 -0.00041 -0.00033
Zn1 0.00005 0.00010 0.00010
Zn2 0.01540 0.00836 0.01185
Zn3 0.01524 -0.01320 -0.00756
Zn4 0.00070 -0.00101 0.00020
Zn5 -0.00015 0.00070 0.00076
Zn6 -0.00019 -0.00085 -0.00081
Zn7 -0.00119 0.00048 0.00147
Zn8 -0.00034 -0.00015 -0.00060
Zn9 -0.00344 0.00131 -0.00341
Zn10 0.00027 -0.00003 -0.00039
Zn11 0.00085 0.00081 0.00035
Zn12 -0.00412 0.00255 -0.00206
Ag1 -0.00120 0.00103 0.00146
Ag2 0.00003 0.00068 0.00085
Ag3 0.00057 -0.00036 0.00212
Au1 -0.00114 0.00101 0.00020
Au2 -0.00003 -0.00039 0.00251
Au3 -0.00041 -0.00028 -0.00008
Au4 0.00301 -0.00110 -0.00247
Au5 0.00341 0.00148 -0.00303
Au6 0.00336 -0.00812 0.00889
Au7 0.00129 0.00105 0.00047
Au8 -0.00160 0.00070 0.00218
Au9 0.00267 0.00267 -0.00137
Au10 -0.05985 0.00077 -0.00193
Au11 0.00011 0.00009 -0.00014
Au12 0.00060 -0.00147 0.00028
Au13 0.00116 -0.00027 -0.00145
Au14 -0.00050 -0.00089 0.00094
Au15 -0.00081 -0.00037 -0.00006
Au16 0.00135 0.00057 -0.00183
Au17 0.00265 0.00081 -0.00201
Au18 -0.00055 0.00117 -0.00089
Au19 0.00149 0.00079 0.00094
Au20 -0.00029 -0.00095 -0.00162
Au21 0.00090 0.00023 -0.00041
Au22 -0.00065 0.00180 -0.00144
Au23 0.00061 0.00127 0.00025
Au24 -0.00205 -0.00249 0.00050
Au25 -0.00043 -0.00028 -0.00085
Au26 0.00207 -0.00348 0.00100
Au27 -0.00502 -0.00290 -0.00121
Au28 -0.00022 -0.00068 0.00040
Au29 -0.00037 -0.00039 -0.00065
Au30 0.00511 -0.00796 0.01118
Au31 -0.00177 0.00170 0.00176
Au32 -0.00168 -0.00189 -0.00115
Au33 0.01185 0.00886 -0.00926
Au34 -0.00226 0.00000 -0.00101
Au35 -0.00047 0.00079 -0.00121
Au36 -0.00033 -0.00176 -0.00073
Hg1 -0.00003 0.00040 0.00084
Hg2 0.00066 -0.00043 0.00005
Hg3 0.00830 -0.00021 -0.00597
Tl1 0.00067 -0.00039 0.00266
Tl2 -0.00367 0.00445 0.00016

Au10 moved by -0.01500 0.00009 -0.00015
Na1 -0.00991 -0.00443 -0.00323
Na2 -0.00022 -0.00084 0.00248
Na3 -0.00011 0.00044 -0.00010
Na4 -0.00007 -0.00016 -0.00045
Zn1 -0.00022 0.00046 -0.00001
Zn2 -0.01618 -0.01008 -0.01187
Zn3 -0.01679 0.01435 0.01047
Zn4 0.00027 -0.00146 0.00018
Zn5 0.00001 0.00042 0.00076
Zn6 -0.00016 -0.00063 -0.00085
Zn7 -0.00139 0.00051 0.00176
Zn8 -0.00095 -0.00023 -0.00070
Zn9 0.00436 -0.00019 0.00350
Zn10 -0.00009 -0.00008 -0.00074
Zn11 0.00062 0.00119 -0.00018
Zn12 0.00303 -0.00416 -0.00047
Ag1 -0.00167 0.00143 0.00103
Ag2 -0.00052 0.00064 0.00083
Ag3 0.00081 0.00030 0.00096
Au1 0.00101 -0.00041 -0.00044
Au2 -0.00084 -0.00113 -0.00195
Au3 -0.00053 -0.00094 -0.00055
Au4 0.00173 -0.00033 0.00052
Au5 -0.00151 0.00198 -0.00259
Au6 -0.00508 0.00734 -0.00786
Au7 0.00086 0.00113 0.00105
Au8 -0.00245 -0.00018 -0.00188
Au9 0.00015 0.00120 -0.00042
Au10 0.05947 -0.00325 0.00286
Au11 0.00063 -0.00053 -0.00096
Au12 0.00025 -0.00154 0.00016
Au13 0.00026 0.00124 -0.00148
Au14 -0.00101 -0.00048 0.00050
Au15 -0.00099 -0.00003 0.00048
Au16 0.00175 0.00091 -0.00146
Au17 0.00280 0.00110 -0.00240
Au18 0.00025 -0.00023 0.00000
Au19 0.00100 0.00171 0.00087
Au20 -0.00136 0.00204 -0.00098
Au21 0.00092 0.00054 -0.00051
Au22 0.00071 -0.00042 0.00133
Au23 -0.00005 -0.00117 -0.00054
Au24 0.00202 0.00154 0.00081
Au25 -0.00119 -0.00017 -0.00130
Au26 0.00015 0.00152 0.00173
Au27 0.00422 0.00107 0.00193
Au28 0.00059 -0.00085 -0.00007
Au29 0.00037 -0.00103 0.00011
Au30 -0.00729 0.00476 -0.00533
Au31 0.00420 0.00133 0.00122
Au32 -0.00087 -0.00195 -0.00200
Au33 -0.01287 -0.00812 0.00868
Au34 -0.00044 -0.00233 0.00166
Au35 -0.00045 0.00052 -0.00060
Au36 -0.00076 -0.00139 -0.00054
Hg1 0.00019 0.00061 0.00044
Hg2 0.00069 0.00093 -0.00062
Hg3 -0.00679 -0.00085 0.00159
Tl1 0.00061 -0.00107 0.00229
Tl2 -0.00116 -0.00057 0.00287

Au10 moved by 0.00258 0.01478 -0.00004
Na1 0.00619 0.00215 0.00249
Na2 0.00053 -0.00052 -0.00251
Na3 -0.00010 0.00059 -0.00004
Na4 0.00037 -0.00022 -0.00049
Zn1 -0.00029 0.00036 0.00011
Zn2 0.01235 0.00099 0.00829
Zn3 -0.01055 0.00336 0.00542
Zn4 0.00021 -0.00132 0.00006
Zn5 -0.00010 0.00015 0.00035
Zn6 -0.00024 -0.00063 -0.00084
Zn7 -0.00096 0.00056 0.00150
Zn8 -0.00071 -0.00013 -0.00050
Zn9 0.00059 -0.00373 -0.00278
Zn10 0.00012 0.00035 -0.00047
Zn11 0.00083 0.00119 -0.00035
Zn12 0.00170 0.02267 -0.00568
Ag1 -0.00122 0.00101 0.00162
Ag2 -0.00012 0.00081 0.00062
Ag3 0.00059 -0.00026 0.00185
Au1 0.00048 0.00037 -0.00013
Au2 -0.00001 -0.00119 0.00120
Au3 -0.00013 -0.00050 -0.00016
Au4 0.00253 -0.00137 -0.00112
Au5 0.00162 0.00137 -0.00301
Au6 -0.00613 0.00088 -0.00475
Au7 0.00098 0.00125 0.00041
Au8 -0.00166 0.00005 0.00083
Au9 0.00176 0.00222 -0.00092
Au10 -0.00937 -0.07510 -0.01106
Au11 0.00042 -0.00012 -0.00037
Au12 0.00068 -0.00164 0.00048
Au13 0.00041 -0.00070 -0.00154
Au14 -0.00046 -0.00072 0.00067
Au15 -0.00100 -0.00002 0.00024
Au16 0.00112 0.00046 -0.00186
Au17 0.00252 0.00075 -0.00175
Au18 0.00043 0.00026 0.00058
Au19 0.00045 -0.00078 0.00159
Au20 -0.00153 0.00315 -0.00149
Au21 0.00079 0.00093 -0.00027
Au22 0.00068 0.00018 0.00076
Au23 0.00094 0.00157 0.00012
Au24 0.00165 0.00490 0.00792
Au25 -0.00082 -0.00007 -0.00076
Au26 -0.00098 0.00213 0.00182
Au27 -0.00495 0.01277 0.02176
Au28 0.00027 -0.00063 0.00020
Au29 0.00038 0.00058 -0.00169
Au30 -0.01040 0.00282 -0.00453
Au31 0.00041 0.00134 0.00121
Au32 -0.00123 -0.00194 -0.00190
Au33 0.00979 0.00410 -0.00694
Au34 -0.00027 -0.00168 0.00087
Au35 -0.00059 0.00074 -0.00119
Au36 -0.00041 -0.00138 -0.00044
Hg1 0.00005 0.00038 0.00034
Hg2 0.00075 -0.00025 -0.00008
Hg3 -0.00324 -0.00098 -0.00087
Tl1 0.00030 -0.00065 0.00261
Tl2 0.00460 0.01912 -0.00551

Au10 moved by -0.00258 -0.01478 0.00004
Na1 -0.00650 -0.00131 -0.00207
Na2 -0.00106 -0.00016 0.00286
Na3 -0.00008 0.00025 -0.00018
Na4 0.00045 -0.00034 -0.00028
Zn1 0.00013 0.00019 -0.00003
Zn2 -0.01262 -0.00211 -0.00783
Zn3 0.00964 -0.00302 -0.00295
Zn4 0.00079 -0.00115 0.00034
Zn5 -0.00003 0.00099 0.00117
Zn6 -0.00009 -0.00086 -0.00082
Zn7 -0.00161 0.00042 0.00173
Zn8 -0.00057 -0.00026 -0.00080
Zn9 0.00030 0.00487 0.00286
Zn10 0.00006 -0.00047 -0.00066
Zn11 0.00064 0.00082 0.00052
Zn12 -0.00303 -0.02620 0.00350
Ag1 -0.00166 0.00146 0.00087
Ag2 -0.00036 0.00052 0.00107
Ag3 0.00079 0.00020 0.00122
Au1 -0.00063 0.00024 -0.00010
Au2 -0.00086 -0.00032 -0.00063
Au3 -0.00081 -0.00071 -0.00047
Au4 0.00222 -0.00007 -0.00087
Au5 0.00040 0.00208 -0.00260
Au6 0.00439 -0.00192 0.00595
Au7 0.00117 0.00092 0.00111
Au8 -0.00239 0.00046 -0.00052
Au9 0.00105 0.00163 -0.00086
Au10 0.00788 0.07351 0.01277
Au11 0.00031 -0.00032 -0.00072
Au12 0.00018 -0.00137 -0.00004
Au13 0.00099 0.00161 -0.00137
Au14 -0.00107 -0.00065 0.00076
Au15 -0.00080 -0.00039 0.00018
Au16 0.00198 0.00100 -0.00144
Au17 0.00293 0.00117 -0.00267
Au18 -0.00074 0.00068 -0.00147
Au19 0.00206 0.00330 0.00019
Au20 -0.00015 -0.00201 -0.00112
Au21 0.00103 -0.00014 -0.00066
Au22 -0.00064 0.00122 -0.00088
Au23 -0.00041 -0.00149 -0.00041
Au24 -0.00166 -0.00540 -0.00606
Au25 -0.00081 -0.00038 -0.00139
Au26 0.00325 -0.00410 0.00091
Au27 0.00443 -0.01527 -0.02217
Au28 0.00009 -0.00091 0.00012
Au29 -0.00039 -0.00203 0.00118
Au30 0.00825 -0.00568 0.01018
Au31 0.00204 0.00166 0.00175
Au32 -0.00132 -0.00191 -0.00126
Au33 -0.01056 -0.00297 0.00612
Au34 -0.00242 -0.00066 -0.00022
Au35 -0.00033 0.00058 -0.00061
Au36 -0.00069 -0.00177 -0.00083
Hg1 0.00011 0.00062 0.00094
Hg2 0.00060 0.00074 -0.00048
Hg3 0.00420 0.00009 -0.00321
Tl1 0.00097 -0.00082 0.00233
Tl2 -0.00899 -0.01406 0.00807

Au10 moved by 0.00410 0.00079 0.01441
Na1 0.00633 0.00357 0.00113
Na2 -0.00276 -0.00195 0.00591
Na3 -0.00008 0.00051 -0.00003
Na4 0.00055 -0.00033 -0.00025
Zn1 -0.00002 0.00019 0.00024
Zn2 0.01640 0.00722 0.00674
Zn3 -0.00531 0.00283 -0.00138
Zn4 0.00070 -0.00124 0.00048
Zn5 -0.00010 -0.00007 0.00026
Zn6 -0.00003 -0.00068 -0.00086
Zn7 -0.00128 0.00047 0.00166
Zn8 -0.00060 -0.00018 -0.00075
Zn9 -0.00424 -0.00185 0.03078
Zn10 0.00012 0.00004 -0.00029
Zn11 0.00042 0.00089 0.00052
Zn12 -0.00196 -0.00268 -0.00465
Ag1 -0.00166 0.00123 0.00109
Ag2 -0.00019 0.00071 0.00099
Ag3 0.00073 -0.00003 0.00147
Au1 0.00004 0.00046 -0.00004
Au2 0.00136 -0.00033 0.00458
Au3 -0.00025 -0.00053 -0.00056
Au4 0.00128 -0.00043 -0.00036
Au5 0.00213 0.00156 -0.00303
Au6 0.00458 -0.00723 0.00640
Au7 0.00118 0.00120 0.00105
Au8 -0.00039 0.00103 0.00373
Au9 0.00131 0.00194 -0.00066
Au10 -0.01857 -0.01574 -0.07554
Au11 0.00037 -0.00033 -0.00012
Au12 0.00058 -0.00143 0.00069
Au13 0.00092 0.00070 -0.00147
Au14 -0.00028 -0.00088 0.00088
Au15 -0.00093 -0.00024 0.00005
Au16 0.00148 0.00087 -0.00145
Au17 0.00276 0.00113 -0.00234
Au18 -0.00063 0.00137 -0.00092
Au19 0.00104 0.00141 0.00094
Au20 -0.00095 0.00045 -0.00181
Au21 0.00110 0.00056 -0.00002
Au22 -0.00115 0.00163 -0.00091
Au23 0.00043 0.00027 -0.00041
Au24 0.00238 0.00733 0.00458
Au25 -0.00039 0.00036 -0.00257
Au26 0.00093 -0.00093 0.00044
Au27 -0.00448 0.01520 0.01851
Au28 0.00057 -0.00093 0.00041
Au29 -0.00039 -0.00210 0.00062
Au30 0.01109 -0.01035 0.00977
Au31 0.00049 0.00111 0.00085
Au32 -0.00162 -0.00213 -0.00154
Au33 -0.00449 -0.00181 -0.00133
Au34 -0.00290 0.00021 -0.00065
Au35 -0.00067 0.00079 -0.00068
Au36 -0.00047 -0.00156 -0.00054
Hg1 -0.00015 0.00041 0.00087
Hg2 0.00084 0.00026 -0.00013
Hg3 -0.00178 -0.00015 -0.00347
Tl1 0.00106 -0.00072 0.00264
Tl2 -0.00446 -0.00107 0.00042

Au10 moved by -0.00410 -0.00079 -0.01441
Na1 -0.00662 -0.00266 -0.00079
Na2 0.00237 0.00139 -0.00581
Na3 -0.00010 0.00033 -0.00020
Na4 0.00027 -0.00023 -0.00052
Zn1 -0.00014 0.00036 -0.00016
Zn2 -0.01712 -0.00878 -0.00629
Zn3 0.00472 -0.00256 0.00364
Zn4 0.00027 -0.00122 -0.00009
Zn5 -0.00004 0.00119 0.00127
Zn6 -0.00032 -0.00080 -0.00081
Zn7 -0.00130 0.00051 0.00157
Zn8 -0.00068 -0.00021 -0.00054
Zn9 0.00471 0.00276 -0.02843
Zn10 0.00006 -0.00015 -0.00084
Zn11 0.00105 0.00112 -0.00033
Zn12 0.00082 0.00113 0.00210
Ag1 -0.00122 0.00124 0.00139
Ag2 -0.00030 0.00062 0.00070
Ag3 0.00065 -0.00003 0.00163
Au1 -0.00018 0.00015 -0.00019
Au2 -0.00225 -0.00119 -0.00409
Au3 -0.00068 -0.00070 -0.00006
Au4 0.00345 -0.00101 -0.00162
Au5 -0.00013 0.00189 -0.00258
Au6 -0.00646 0.00652 -0.00531
Au7 0.00097 0.00098 0.00047
Au8 -0.00362 -0.00050 -0.00336
Au9 0.00150 0.00190 -0.00111
Au10 0.01710 0.01442 0.07583
Au11 0.00037 -0.00012 -0.00098
Au12 0.00028 -0.00157 -0.00028
Au13 0.00051 0.00029 -0.00147
Au14 -0.00123 -0.00049 0.00055
Au15 -0.00086 -0.00017 0.00037
Au16 0.00162 0.00059 -0.00185
Au17 0.00269 0.00080 -0.00208
Au18 0.00032 -0.00043 0.00003
Au19 0.00146 0.00108 0.00087
Au20 -0.00071 0.00064 -0.00080
Au21 0.00071 0.00022 -0.00090
Au22 0.00121 -0.00025 0.00081
Au23 0.00014 -0.00014 0.00013
Au24 -0.00236 -0.00780 -0.00303
Au25 -0.00121 -0.00080 0.00040
Au26 0.00129 -0.00100 0.00230
Au27 0.00400 -0.01816 -0.01881
Au28 -0.00021 -0.00061 -0.00009
Au29 0.00037 0.00066 -0.00116
Au30 -0.01291 0.00698 -0.00398
Au31 0.00198 0.00189 0.00211
Au32 -0.00094 -0.00171 -0.00161
Au33 0.00399 0.00296 0.00028
Au34 0.00020 -0.00254 0.00129
Au35 -0.00025 0.00052 -0.00113
Au36 -0.00063 -0.00158 -0.00074
Hg1 0.00030 0.00060 0.00040
Hg2 0.00051 0.00023 -0.00043
Hg3 0.00276 -0.00076 -0.00061
Tl1 0.00021 -0.00074 0.00232
Tl2 -0.00032 0.00498 0.00264

Au11 moved by 0.01500 -0.00009 0.00015
Na1 -0.00118 0.00060 0.00013
Na2 -0.00023 -0.00039 0.00025
Na3 0.01226 -0.00608 -0.00641
Na4 0.00044 -0.00039 -0.00037
Zn1 0.00050 0.00013 -0.00042
Zn2 0.00018 -0.00053 0.00028
Zn3 -0.00159 0.00020 0.00107
Zn4 0.00050 -0.00127 0.00050
Zn5 0.00028 0.00072 0.00070
Zn6 0.00012 -0.00074 -0.00064
Zn7 -0.00130 0.00035 0.00213
Zn8 0.02666 0.01273 0.01152
Zn9 0.00110 0.00104 0.00022
Zn10 -0.00272 0.00676 -0.00301
Zn11 0.00075 0.00060 0.00000
Zn12 -0.00036 -0.00121 -0.00099
Ag1 -0.00133 0.00138 0.00132
Ag2 -0.00049 0.00056 0.00085
Ag3 0.00081 -0.00001 0.00159
Au1 0.01738 -0.01158 -0.01199
Au2 -0.00036 -0.00096 0.00021
Au3 0.00195 0.00015 -0.00188
Au4 0.00239 -0.00084 -0.00089
Au5 0.00094 0.00145 -0.00303
Au6 -0.00029 -0.00070 0.00135
Au7 0.00669 -0.00941 0.01120
Au8 -0.00390 0.00712 -0.00278
Au9 0.00136 0.00217 -0.00077
Au10 -0.00122 -0.00119 0.00066
Au11 -0.08668 -0.00668 -0.00395
Au12 0.00040 -0.00163 0.00016
Au13 0.00076 0.00075 -0.00164
Au14 -0.00035 -0.00017 0.00094
Au15 0.00325 0.00311 -0.00231
Au16 -0.00044 0.00287 -0.00945
Au17 0.00338 0.00139 -0.00023
Au18 -0.00105 -0.00006 -0.00084
Au19 0.00706 -0.00866 0.00852
Au20 -0.00074 0.00058 -0.00104
Au21 -0.00129 0.00230 0.00267
Au22 0.00014 0.00072 -0.00036
Au23 -0.00061 0.00112 -0.00116
Au24 0.02204 0.01032 0.00857
Au25 -0.00082 -0.00041 -0.00098
Au26 0.00134 -0.00102 0.00125
Au27 -0.00034 -0.00097 0.00015
Au28 0.00021 -0.00104 0.00020
Au29 0.00044 -0.00203 -0.00047
Au30 -0.00103 -0.00163 0.00254
Au31 0.00078 0.00207 0.00104
Au32 -0.00119 -0.00212 -0.00164
Au33 0.00007 0.00042 -0.00058
Au34 -0.00118 -0.00060 0.00022
Au35 -0.00136 0.00175 -0.00207
Au36 -0.00043 -0.00175 -0.00054
Hg1 -0.00133 0.00079 -0.00261
Hg2 0.00109 0.00024 -0.00052
Hg3 0.00027 -0.00048 -0.00218
Tl1 0.00055 -0.00208 0.00223
Tl2 -0.00227 0.00224 0.00324

Au11 moved by -0.01500 0.00009 -0.00015
Na1 0.00070 0.00026 0.00025
Na2 -0.00030 -0.00026 0.00012
Na3 -0.01295 0.00724 0.00648
Na4 0.00038 -0.00017 -0.00041
Zn1 -0.00066 0.00041 0.00050
Zn2 -0.00002 -0.00058 0.00046
Zn3 0.00100 0.00006 0.00125
Zn4 0.00050 -0.00119 -0.00010
Zn5 -0.00042 0.00042 0.00083
Zn6 -0.00044 -0.00074 -0.00102
Zn7 -0.00127 0.00064 0.00108
Zn8 -0.02616 -0.01226 -0.01191
Zn9 -0.00022 0.00007 -0.00003
Zn10 0.00279 -0.00687 0.00189
Zn11 0.00071 0.00140 0.00016
Zn12 -0.00078 -0.00041 -0.00153
Ag1 -0.00155 0.00109 0.00116
Ag2 0.00001 0.00077 0.00084
Ag3 0.00056 -0.00004 0.00150
Au1 -0.01637 0.01146 0.01105
Au2 -0.00052 -0.00055 0.00036
Au3 -0.00289 -0.00138 0.00127
Au4 0.00236 -0.00060 -0.00110
Au5 0.00108 0.00199 -0.00259
Au6 -0.00125 -0.00041 0.00003
Au7 -0.00428 0.01114 -0.00923
Au8 -0.00007 -0.00667 0.00316
Au9 0.00144 0.00167 -0.00101
Au10 -0.00071 -0.00139 0.00051
Au11 0.08674 0.00668 0.00319
Au12 0.00045 -0.00137 0.00029
Au13 0.00067 0.00025 -0.00130
Au14 -0.00115 -0.00118 0.00051
Au15 -0.00502 -0.00346 0.00269
Au16 0.00344 -0.00134 0.00606
Au17 0.00207 0.00054 -0.00416
Au18 0.00073 0.00098 -0.00007
Au19 -0.00482 0.01162 -0.00717
Au20 -0.00092 0.00051 -0.00157
Au21 0.00307 -0.00163 -0.00369
Au22 -0.00008 0.00066 0.00026
Au23 0.00118 -0.00098 0.00087
Au24 -0.02378 -0.01215 -0.00797
Au25 -0.00080 -0.00005 -0.00118
Au26 0.00089 -0.00092 0.00148
Au27 -0.00040 -0.00088 0.00049
Au28 0.00017 -0.00050 0.00013
Au29 -0.00045 0.00062 -0.00008
Au30 -0.00139 -0.00117 0.00287
Au31 0.00166 0.00093 0.00192
Au32 -0.00136 -0.00172 -0.00152
Au33 -0.00056 0.00073 -0.00043
Au34 -0.00151 -0.00171 0.00044
Au35 0.00044 -0.00043 0.00027
Au36 -0.00067 -0.00140 -0.00074
Hg1 0.00155 0.00022 0.00390
Hg2 0.00025 0.00025 -0.00005
Hg3 0.00071 -0.00044 -0.00191
Tl1 0.00071 0.00060 0.00272
Tl2 -0.00250 0.00166 -0.00024

Au11 moved by 0.00258 0.01478 -0.00004
Na1 -0.00016 0.00733 0.00711
Na2 -0.00032 -0.00025 -0.00005
Na3 -0.00496 0.00075 0.00213
Na4 0.00040 -0.00033 -0.00038
Zn1 -0.00014 0.00029 0.00015
Zn2 0.00013 -0.00049 0.00028
Zn3 -0.00055 -0.00021 0.00098
Zn4 0.00044 -0.00106 0.00020
Zn5 -0.00046 0.00060 0.00045
Zn6 -0.00037 -0.00067 -0.00105
Zn7 -0.00118 0.00064 0.00147
Zn8 0.01572 0.00180 0.00624
Zn9 0.00107 0.00153 0.00000
Zn10 0.00800 0.03320 -0.01178
Zn11 0.00080 0.00009 0.00024
Zn12 -0.00053 -0.00035 -0.00143
Ag1 -0.00140 0.00112 0.00146
Ag2 -0.00053 0.00066 0.00093
Ag3 0.00086 0.00018 0.00156
Au1 -0.00456 0.00034 0.00235
Au2 -0.00057 -0.00104 0.00047
Au3 0.00171 -0.00025 -0.00152
Au4 0.00227 -0.00066 -0.00107
Au5 0.00060 0.00174 -0.00278
Au6 -0.00091 -0.00025 0.00118
Au7 -0.00689 0.00304 -0.00496
Au8 0.00253 0.02238 -0.00468
Au9 0.00142 0.00183 -0.00080
Au10 -0.00070 -0.00122 0.00040
Au11 -0.02162 -0.07880 0.00599
Au12 0.00043 -0.00119 0.00036
Au13 0.00088 0.00039 -0.00120
Au14 -0.00097 -0.00065 0.00066
Au15 0.00267 0.00096 -0.00157
Au16 0.00423 -0.00259 -0.00978
Au17 0.00334 0.00072 -0.00089
Au18 -0.00093 0.00012 -0.00066
Au19 -0.00962 0.00387 -0.00526
Au20 -0.00085 0.00020 -0.00135
Au21 -0.00197 0.00902 0.01075
Au22 0.00006 0.00068 -0.00017
Au23 0.00120 -0.00041 0.00036
Au24 0.01486 0.00199 0.00724
Au25 -0.00085 -0.00006 -0.00098
Au26 0.00106 -0.00100 0.00158
Au27 -0.00022 -0.00068 0.00018
Au28 0.00042 -0.00207 -0.00162
Au29 -0.00161 0.00278 -0.00028
Au30 -0.00152 -0.00297 0.00330
Au31 0.00155 0.00125 0.00178
Au32 -0.00146 -0.00162 -0.00183
Au33 -0.00041 0.00085 -0.00055
Au34 -0.00026 0.00013 -0.00001
Au35 0.00041 0.00008 -0.00004
Au36 -0.00070 -0.00146 -0.00064
Hg1 0.00169 -0.00341 -0.00539
Hg2 0.00043 0.00041 -0.00011
Hg3 0.00046 -0.00017 -0.00206
Tl1 -0.00028 0.00122 0.00306
Tl2 -0.00216 0.00165 0.00202

Au11 moved by -0.00258 -0.01478 0.00004
Na1 -0.00032 -0.00674 -0.00707
Na2 -0.00021 -0.00040 0.00043
Na3 0.00477 0.00003 -0.00236
Na4 0.00042 -0.00023 -0.00039
Zn1 -0.00002 0.00025 -0.00007
Zn2 0.00002 -0.00062 0.00047
Zn3 -0.00005 0.00050 0.00136
Zn4 0.00055 -0.00141 0.00019
Zn5 0.00032 0.00053 0.00109
Zn6 0.00003 -0.00082 -0.00062
Zn7 -0.00139 0.00034 0.00173
Zn8 -0.01644 -0.00221 -0.00728
Zn9 -0.00020 -0.00042 0.00020
Zn10 -0.00731 -0.03088 0.00979
Zn11 0.00066 0.00191 -0.00006
Zn12 -0.00061 -0.00127 -0.00110
Ag1 -0.00149 0.00136 0.00102
Ag2 0.00004 0.00067 0.00075
Ag3 0.00051 -0.00024 0.00153
Au1 0.00438 0.00033 -0.00256
Au2 -0.00031 -0.00048 0.00010
Au3 -0.00265 -0.00096 0.00089
Au4 0.00248 -0.00079 -0.00092
Au5 0.00141 0.00170 -0.00283
Au6 -0.00063 -0.00086 0.00022
Au7 0.00928 -0.00089 0.00665
Au8 -0.00706 -0.02371 0.00563
Au9 0.00139 0.00201 -0.00098
Au10 -0.00122 -0.00135 0.00077
Au11 0.02248 0.07747 -0.00726
Au12 0.00042 -0.00181 0.00008
Au13 0.00055 0.00060 -0.00174
Au14 -0.00054 -0.00072 0.00078
Au15 -0.00443 -0.00137 0.00197
Au16 -0.00116 0.00394 0.00655
Au17 0.00211 0.00119 -0.00353
Au18 0.00063 0.00081 -0.00024
Au19 0.01180 -0.00130 0.00682
Au20 -0.00081 0.00088 -0.00126
Au21 0.00376 -0.00771 -0.01103
Au22 0.00000 0.00070 0.00006
Au23 -0.00064 0.00056 -0.00065
Au24 -0.01551 -0.00291 -0.00618
Au25 -0.00077 -0.00039 -0.00118
Au26 0.00117 -0.00093 0.00115
Au27 -0.00052 -0.00117 0.00046
Au28 -0.00004 0.00051 0.00193
Au29 0.00155 -0.00415 -0.00026
Au30 -0.00091 0.00012 0.00211
Au31 0.00089 0.00174 0.00117
Au32 -0.00108 -0.00222 -0.00132
Au33 -0.00007 0.00031 -0.00046
Au34 -0.00240 -0.00241 0.00067
Au35 -0.00132 0.00123 -0.00175
Au36 -0.00038 -0.00169 -0.00062
Hg1 -0.00151 0.00446 0.00675
Hg2 0.00092 0.00009 -0.00046
Hg3 0.00052 -0.00074 -0.00203
Tl1 0.00158 -0.00271 0.00187
Tl2 -0.00262 0.00227 0.00100

Au11 moved by 0.00410 0.00079 0.01441
Na1 -0.00043 0.00784 0.00587
Na2 -0.00025 -0.00055 0.00058
Na3 -0.00312 0.00184 -0.00044
Na4 0.00045 -0.00031 -0.00040
Zn1 -0.00030 0.00019 0.00051
Zn2 0.00008 -0.00073 0.00060
Zn3 -0.00023 -0.00017 0.00057
Zn4 0.00066 -0.00118 0.00013
Zn5 -0.00025 0.00057 0.00077
Zn6 0.00044 -0.00073 -0.00035
Zn7 -0.00108 0.00072 0.00123
Zn8 0.01964 0.00833 0.00389
Zn9 0.00056 0.00069 0.00015
Zn10 -0.00339 -0.00703 -0.00320
Zn11 0.00074 0.00084 0.00021
Zn12 -0.00070 -0.00131 -0.00091
Ag1 -0.00133 0.00088 0.00165
Ag2 -0.00063 0.00080 0.00079
Ag3 0.00064 -0.00008 0.00169
Au1 -0.00458 0.00237 -0.00372
Au2 -0.00030 -0.00071 0.00005
Au3 -0.00152 -0.00072 -0.00036
Au4 0.00242 -0.00084 -0.00156
Au5 0.00093 0.00170 -0.00316
Au6 0.00034 0.00008 -0.00063
Au7 0.01155 -0.00957 0.00868
Au8 -0.00569 -0.00520 -0.00280
Au9 0.00148 0.00204 -0.00037
Au10 -0.00062 -0.00116 0.00091
Au11 -0.02642 0.00010 -0.07657
Au12 0.00040 -0.00153 0.00039
Au13 0.00089 0.00058 -0.00114
Au14 -0.00117 -0.00063 0.00087
Au15 -0.00202 -0.00080 0.00008
Au16 -0.00445 -0.00040 0.02171
Au17 0.00509 0.00148 0.00203
Au18 -0.00091 0.00032 -0.00091
Au19 0.01342 -0.01016 0.00870
Au20 -0.00063 0.00052 -0.00099
Au21 -0.00007 0.01131 0.00610
Au22 -0.00017 0.00045 0.00006
Au23 -0.00091 0.00124 -0.00119
Au24 0.01437 0.00751 0.00511
Au25 -0.00071 -0.00033 -0.00125
Au26 0.00119 -0.00133 0.00115
Au27 -0.00051 -0.00108 0.00062
Au28 0.00057 -0.00244 -0.00099
Au29 -0.00030 -0.00048 -0.00081
Au30 -0.00113 -0.00110 0.00276
Au31 0.00066 0.00218 0.00114
Au32 -0.00128 -0.00224 -0.00137
Au33 -0.00037 0.00070 -0.00054
Au34 -0.00098 -0.00061 0.00003
Au35 -0.00162 0.00152 -0.00194
Au36 -0.00033 -0.00172 -0.00057
Hg1 -0.00942 -0.00343 0.02376
Hg2 0.00114 0.00034 -0.00062
Hg3 0.00044 -0.00052 -0.00189
Tl1 0.00094 -0.00092 0.00196
Tl2 -0.00119 0.00283 0.00392

Au11 moved by -0.00410 -0.00079 -0.01441
Na1 -0.00004 -0.00730 -0.00569
Na2 -0.00027 -0.00010 -0.00019
Na3 0.00297 -0.00102 0.00017
Na4 0.00037 -0.00025 -0.00037
Zn1 0.00015 0.00035 -0.00043
Zn2 0.00007 -0.00038 0.00014
Zn3 -0.00036 0.00045 0.00176
Zn4 0.00034 -0.00129 0.00026
Zn5 0.00011 0.00057 0.00076
Zn6 -0.00077 -0.00076 -0.00131
Zn7 -0.00148 0.00027 0.00198
Zn8 -0.02004 -0.00836 -0.00506
Zn9 0.00032 0.00043 0.00005
Zn10 0.00358 0.00695 0.00215
Zn11 0.00072 0.00117 -0.00004
Zn12 -0.00045 -0.00032 -0.00161
Ag1 -0.00155 0.00160 0.00085
Ag2 0.00015 0.00053 0.00090
Ag3 0.00074 0.00002 0.00139
Au1 0.00431 -0.00170 0.00364
Au2 -0.00058 -0.00082 0.00052
Au3 0.00059 -0.00050 -0.00029
Au4 0.00233 -0.00060 -0.00043
Au5 0.00108 0.00175 -0.00246
Au6 -0.00186 -0.00118 0.00198
Au7 -0.00885 0.01120 -0.00676
Au8 0.00164 0.00581 0.00302
Au9 0.00133 0.00179 -0.00143
Au10 -0.00130 -0.00142 0.00026
Au11 0.02697 -0.00114 0.07550
Au12 0.00045 -0.00148 0.00005
Au13 0.00054 0.00042 -0.00182
Au14 -0.00034 -0.00074 0.00057
Au15 0.00020 0.00038 0.00038
Au16 0.00806 0.00214 -0.02665
Au17 0.00042 0.00047 -0.00635
Au18 0.00061 0.00061 0.00001
Au19 -0.01154 0.01327 -0.00730
Au20 -0.00103 0.00056 -0.00162
Au21 0.00190 -0.00997 -0.00670
Au22 0.00023 0.00093 -0.00017
Au23 0.00148 -0.00110 0.00090
Au24 -0.01509 -0.00877 -0.00390
Au25 -0.00092 -0.00012 -0.00090
Au26 0.00104 -0.00060 0.00158
Au27 -0.00023 -0.00077 0.00002
Au28 -0.00019 0.00090 0.00131
Au29 0.00030 -0.00096 0.00025
Au30 -0.00129 -0.00169 0.00265
Au31 0.00179 0.00082 0.00182
Au32 -0.00127 -0.00161 -0.00178
Au33 -0.00011 0.00046 -0.00047
Au34 -0.00171 -0.00171 0.00062
Au35 0.00071 -0.00020 0.00015
Au36 -0.00075 -0.00143 -0.00070
Hg1 0.00908 0.00415 -0.02109
Hg2 0.00021 0.00016 0.00006
Hg3 0.00054 -0.00040 -0.00220
Tl1 0.00033 -0.00053 0.00298
Tl2 -0.00363 0.00105 -0.00097

Au12 moved by 0.01500 -0.00009 0.00015
Na1 -0.00017 0.00026 0.00024
Na2 -0.00146 -0.00029 -0.00004
Na3 -0.00008 0.00048 -0.00012
Na4 0.00033 -0.00028 -0.00047
Zn1 0.00014 0.00034 -0.00005
Zn2 0.00053 -0.00062 -0.00018
Zn3 -0.00029 0.00015 0.00129
Zn4 -0.00045 -0.00125 0.00020
Zn5 -0.00299 0.00829 -0.00199
Zn6 0.00045 -0.00033 -0.00062
Zn7 -0.00121 0.00013 0.00189
Zn8 -0.00060 -0.00044 -0.00060
Zn9 0.00070 0.00056 0.00023
Zn10 0.00026 0.00017 -0.00041
Zn11 0.02258 0.01102 0.01016
Zn12 -0.00044 -0.00088 -0.00095
Ag1 -0.00136 0.00111 0.00131
Ag2 0.00001 0.00035 0.00084
Ag3 0.01760 -0.00902 -0.00793
Au1 0.00009 0.00014 -0.00021
Au2 0.01728 -0.01237 -0.01089
Au3 -0.00045 -0.00064 -0.00019
Au4 0.00519 0.00065 -0.00298
Au5 0.00143 0.00147 -0.00264
Au6 -0.00088 -0.00092 0.00050
Au7 -0.00078 0.00687 -0.00174
Au8 0.00235 -0.00858 0.00902
Au9 0.00138 0.00206 -0.00073
Au10 -0.00078 -0.00106 0.00069
Au11 0.00034 -0.00022 -0.00057
Au12 -0.08448 -0.00677 0.00184
Au13 0.00088 0.00048 -0.00148
Au14 -0.00075 -0.00086 0.00081
Au15 -0.00097 -0.00051 0.00034
Au16 0.00167 0.00083 -0.00190
Au17 0.00298 0.00055 -0.00245
Au18 0.00017 -0.00090 -0.00054
Au19 0.00148 0.00091 0.00083
Au20 -0.00128 0.00109 -0.00186
Au21 0.00106 0.00069 -0.00051
Au22 0.00031 0.00069 -0.00006
Au23 0.00041 -0.00010 0.00008
Au24 -0.00089 0.00069 -0.00033
Au25 -0.00060 0.00012 -0.00081
Au26 0.00104 -0.00071 0.00134
Au27 -0.00249 0.00132 -0.00909
Au28 0.00453 0.00223 -0.00225
Au29 -0.00150 -0.00106 -0.00031
Au30 -0.00053 -0.00114 0.00437
Au31 0.00126 0.00144 0.00159
Au32 0.00573 -0.01294 0.00905
Au33 -0.00030 0.00063 -0.00067
Au34 -0.00442 0.00069 0.00302
Au35 0.02336 0.01480 0.00977
Au36 -0.00131 -0.00067 -0.00159
Hg1 0.00020 -0.00071 0.00059
Hg2 0.00071 -0.00010 -0.00044
Hg3 0.00060 -0.00019 -0.00037
Tl1 -0.00309 0.00037 -0.00356
Tl2 -0.00252 0.00195 0.00153

Au12 moved by -0.01500 0.00009 -0.00015
Na1 -0.00031 0.00057 0.00011
Na2 0.00093 -0.00040 0.00038
Na3 -0.00011 0.00035 -0.00011
Na4 0.00049 -0.00029 -0.00030
Zn1 -0.00030 0.00021 0.00014
Zn2 -0.00038 -0.00049 0.00094
Zn3 -0.00031 0.00014 0.00104
Zn4 0.00144 -0.00119 0.00022
Zn5 0.00296 -0.00715 0.00351
Zn6 -0.00079 -0.00115 -0.00105
Zn7 -0.00136 0.00085 0.00133
Zn8 -0.00069 0.00006 -0.00070
Zn9 0.00017 0.00057 -0.00005
Zn10 -0.00008 -0.00028 -0.00072
Zn11 -0.02266 -0.00975 -0.01080
Zn12 -0.00070 -0.00076 -0.00156
Ag1 -0.00152 0.00136 0.00116
Ag2 -0.00050 0.00097 0.00085
Ag3 -0.01523 0.00838 0.01045
Au1 -0.00024 0.00045 -0.00002
Au2 -0.01939 0.01162 0.01217
Au3 -0.00049 -0.00058 -0.00043
Au4 -0.00042 -0.00207 0.00096
Au5 0.00057 0.00197 -0.00298
Au6 -0.00067 -0.00018 0.00088
Au7 0.00285 -0.00463 0.00320
Au8 -0.00661 0.00949 -0.00910
Au9 0.00144 0.00179 -0.00104
Au10 -0.00113 -0.00152 0.00049
Au11 0.00039 -0.00023 -0.00053
Au12 0.08527 0.00341 -0.00164
Au13 0.00055 0.00051 -0.00145
Au14 -0.00077 -0.00050 0.00063
Au15 -0.00082 0.00011 0.00008
Au16 0.00143 0.00063 -0.00140
Au17 0.00246 0.00137 -0.00196
Au18 -0.00048 0.00182 -0.00035
Au19 0.00101 0.00159 0.00098
Au20 -0.00037 -0.00001 -0.00075
Au21 0.00074 0.00007 -0.00042
Au22 -0.00025 0.00069 -0.00005
Au23 0.00015 0.00023 -0.00036
Au24 0.00087 -0.00162 0.00165
Au25 -0.00104 -0.00058 -0.00136
Au26 0.00119 -0.00124 0.00140
Au27 0.00187 -0.00322 0.00978
Au28 -0.00417 -0.00381 0.00262
Au29 0.00151 -0.00035 -0.00023
Au30 -0.00191 -0.00168 0.00102
Au31 0.00117 0.00156 0.00137
Au32 -0.00800 0.00862 -0.01173
Au33 -0.00018 0.00052 -0.00036
Au34 0.00177 -0.00292 -0.00229
Au35 -0.02258 -0.01253 -0.01083
Au36 0.00023 -0.00249 0.00033
Hg1 -0.00003 0.00173 0.00069
Hg2 0.00064 0.00058 -0.00014
Hg3 0.00038 -0.00073 -0.00371
Tl1 0.00428 -0.00183 0.00851
Tl2 -0.00226 0.00196 0.00149

Au12 moved by 0.00258 0.01478 -0.00004
Na1 -0.00030 0.00052 -0.00001
Na2 -0.00024 0.00849 0.00903
Na3 -0.00006 0.00032 -0.00010
Na4 0.00044 -0.00014 -0.00023
Zn1 -0.00007 0.00030 -0.00019
Zn2 0.00008 -0.00057 0.00041
Zn3 -0.00029 0.00021 0.00124
Zn4 0.00035 -0.00150 0.00011
Zn5 0.00806 0.03473 -0.01117
Zn6 0.00030 0.00019 -0.00088
Zn7 -0.00112 0.00087 0.00140
Zn8 -0.00062 -0.00117 -0.00040
Zn9 0.00027 0.00063 -0.00020
Zn10 -0.00006 0.00013 -0.00077
Zn11 0.01385 0.00175 0.00562
Zn12 -0.00053 -0.00068 -0.00135
Ag1 -0.00132 0.00123 0.00139
Ag2 -0.00052 0.00087 0.00100
Ag3 -0.00568 0.00034 0.00415
Au1 -0.00025 -0.00045 0.00023
Au2 -0.00488 -0.00045 0.00276
Au3 -0.00046 -0.00043 -0.00030
Au4 0.00460 -0.00018 -0.00229
Au5 0.00096 0.00181 -0.00263
Au6 -0.00111 -0.00054 0.00073
Au7 0.00514 0.02145 -0.00360
Au8 -0.00952 0.00204 -0.00513
Au9 0.00169 0.00201 -0.00097
Au10 -0.00090 -0.00139 0.00067
Au11 0.00023 0.00011 -0.00056
Au12 -0.01985 -0.08064 0.00770
Au13 0.00072 0.00041 -0.00126
Au14 -0.00087 -0.00026 0.00094
Au15 -0.00084 -0.00133 -0.00152
Au16 0.00152 0.00082 -0.00177
Au17 0.00236 -0.00050 -0.00169
Au18 -0.00181 0.00363 -0.00045
Au19 0.00107 0.00149 0.00081
Au20 -0.00050 0.00029 -0.00101
Au21 0.00178 0.00121 -0.00061
Au22 -0.00017 0.00102 0.00001
Au23 0.00015 0.00016 -0.00031
Au24 0.00090 -0.00107 0.00158
Au25 -0.00103 -0.00032 -0.00126
Au26 0.00134 -0.00106 0.00167
Au27 0.00253 -0.00416 -0.00918
Au28 0.00364 0.00065 -0.00167
Au29 -0.00054 -0.00109 -0.00056
Au30 -0.00062 -0.00164 0.00385
Au31 0.00132 0.00096 0.00156
Au32 -0.01199 0.00131 -0.00887
Au33 -0.00004 0.00060 -0.00050
Au34 -0.00213 0.00790 0.01215
Au35 0.01513 0.00397 0.00618
Au36 0.00028 -0.00208 -0.00031
Hg1 -0.00112 0.00267 0.00081
Hg2 0.00018 0.00041 -0.00009
Hg3 0.00067 -0.00071 -0.00140
Tl1 0.00220 -0.00528 -0.00430
Tl2 -0.00235 0.00210 0.00152

Au12 moved by -0.00258 -0.01478 0.00004
Na1 -0.00018 0.00031 0.00036
Na2 -0.00029 -0.00885 -0.00829
Na3 -0.00012 0.00051 -0.00013
Na4 0.00038 -0.00042 -0.00054
Zn1 -0.00009 0.00025 0.00027
Zn2 0.00008 -0.00054 0.00033
Zn3 -0.00030 0.00008 0.00110
Zn4 0.00065 -0.00095 0.00029
Zn5 -0.00877 -0.03620 0.01364
Zn6 -0.00063 -0.00166 -0.00078
Zn7 -0.00145 0.00010 0.00183
Zn8 -0.00067 0.00078 -0.00092
Zn9 0.00061 0.00050 0.00040
Zn10 0.00024 -0.00024 -0.00036
Zn11 -0.01285 0.00028 -0.00567
Zn12 -0.00062 -0.00096 -0.00115
Ag1 -0.00157 0.00124 0.00109
Ag2 0.00003 0.00046 0.00069
Ag3 0.00715 -0.00036 -0.00109
Au1 0.00011 0.00105 -0.00047
Au2 0.00399 -0.00112 -0.00220
Au3 -0.00048 -0.00079 -0.00033
Au4 0.00016 -0.00127 0.00030
Au5 0.00104 0.00163 -0.00299
Au6 -0.00042 -0.00057 0.00064
Au7 -0.00260 -0.01766 0.00461
Au8 0.00525 -0.00149 0.00529
Au9 0.00111 0.00182 -0.00080
Au10 -0.00102 -0.00119 0.00050
Au11 0.00049 -0.00056 -0.00054
Au12 0.02055 0.07888 -0.00740
Au13 0.00070 0.00057 -0.00166
Au14 -0.00065 -0.00111 0.00050
Au15 -0.00096 0.00096 0.00195
Au16 0.00157 0.00064 -0.00153
Au17 0.00308 0.00246 -0.00272
Au18 0.00156 -0.00275 -0.00045
Au19 0.00142 0.00100 0.00099
Au20 -0.00115 0.00079 -0.00160
Au21 -0.00001 -0.00048 -0.00033
Au22 0.00022 0.00035 -0.00012
Au23 0.00042 -0.00003 0.00002
Au24 -0.00094 0.00014 -0.00027
Au25 -0.00060 -0.00014 -0.00089
Au26 0.00089 -0.00088 0.00107
Au27 -0.00324 0.00243 0.00975
Au28 -0.00328 -0.00218 0.00201
Au29 0.00053 -0.00033 0.00000
Au30 -0.00181 -0.00117 0.00156
Au31 0.00113 0.00204 0.00140
Au32 0.00974 -0.00523 0.00595
Au33 -0.00045 0.00055 -0.00051
Au34 -0.00055 -0.01076 -0.01214
Au35 -0.01541 -0.00265 -0.00772
Au36 -0.00136 -0.00108 -0.00095
Hg1 0.00126 -0.00163 0.00047
Hg2 0.00116 0.00008 -0.00047
Hg3 0.00031 -0.00021 -0.00269
Tl1 -0.00092 0.00376 0.00920
Tl2 -0.00244 0.00181 0.00150

Au12 moved by 0.00410 0.00079 0.01441
Na1 -0.00028 0.00033 0.00043
Na2 -0.00061 0.00899 0.00715
Na3 -0.00004 0.00038 -0.00007
Na4 0.00036 -0.00017 -0.00013
Zn1 0.00001 0.00007 0.00005
Zn2 -0.00018 -0.00058 0.00088
Zn3 -0.00043 0.00012 0.00100
Zn4 0.00042 -0.00149 -0.00034
Zn5 -0.00370 -0.00686 -0.00209
Zn6 -0.00006 -0.00065 -0.00075
Zn7 -0.00136 0.00010 0.00199
Zn8 -0.00055 -0.00032 -0.00054
Zn9 0.00086 0.00060 0.00039
Zn10 -0.00002 -0.00013 -0.00044
Zn11 0.01752 0.00753 0.00411
Zn12 -0.00037 -0.00047 -0.00168
Ag1 -0.00121 0.00123 0.00125
Ag2 -0.00005 0.00073 0.00046
Ag3 -0.00360 0.00118 -0.00094
Au1 0.00021 0.00021 -0.00070
Au2 -0.00375 0.00105 -0.00388
Au3 -0.00042 -0.00052 -0.00077
Au4 0.00159 -0.00066 -0.00068
Au5 0.00166 0.00203 -0.00312
Au6 -0.00105 -0.00069 0.00049
Au7 -0.00233 -0.00356 -0.00165
Au8 0.00644 -0.00847 0.00603
Au9 0.00181 0.00213 -0.00065
Au10 -0.00086 -0.00099 0.00108
Au11 0.00029 -0.00006 -0.00037
Au12 -0.02047 -0.00035 -0.08129
Au13 0.00090 0.00009 -0.00171
Au14 -0.00091 -0.00074 0.00071
Au15 -0.00068 -0.00190 -0.00094
Au16 0.00140 0.00066 -0.00139
Au17 0.00282 0.00114 -0.00219
Au18 -0.00036 0.00074 -0.00093
Au19 0.00120 0.00102 0.00113
Au20 -0.00148 0.00115 -0.00174
Au21 0.00103 0.00074 -0.00081
Au22 0.00001 0.00063 -0.00005
Au23 0.00038 -0.00006 -0.00017
Au24 -0.00116 0.00040 -0.00040
Au25 -0.00128 -0.00030 -0.00106
Au26 0.00115 -0.00098 0.00181
Au27 -0.00802 -0.00301 0.02828
Au28 -0.00082 -0.00125 -0.00009
Au29 -0.00053 -0.00096 -0.00088
Au30 0.00030 -0.00118 0.00597
Au31 0.00154 0.00129 0.00156
Au32 0.01110 -0.01334 0.00656
Au33 -0.00027 0.00051 -0.00058
Au34 -0.00113 0.00893 0.00684
Au35 0.01397 0.00933 0.00407
Au36 -0.00166 -0.00033 -0.00172
Hg1 0.00036 0.00029 0.00017
Hg2 0.00029 0.00040 -0.00035
Hg3 0.00204 0.00017 0.00104
Tl1 -0.00762 -0.00580 0.02989
Tl2 -0.00239 0.00168 0.00176

Au12 moved by -0.00410 -0.00079 -0.01441
Na1 -0.00020 0.00051 -0.00009
Na2 0.00005 -0.00930 -0.00658
Na3 -0.00014 0.00044 -0.00016
Na4 0.00047 -0.00040 -0.00065
Zn1 -0.00017 0.00048 0.00004
Zn2 0.00033 -0.00053 -0.00014
Zn3 -0.00016 0.00018 0.00134
Zn4 0.00057 -0.00096 0.00075
Zn5 0.00354 0.00798 0.00353
Zn6 -0.00028 -0.00083 -0.00092
Zn7 -0.00121 0.00087 0.00124
Zn8 -0.00073 -0.00006 -0.00077
Zn9 0.00000 0.00053 -0.00020
Zn10 0.00019 0.00002 -0.00069
Zn11 -0.01688 -0.00584 -0.00408
Zn12 -0.00078 -0.00117 -0.00082
Ag1 -0.00167 0.00123 0.00123
Ag2 -0.00043 0.00060 0.00122
Ag3 0.00499 -0.00123 0.00408
Au1 -0.00036 0.00038 0.00048
Au2 0.00295 -0.00261 0.00433
Au3 -0.00051 -0.00070 0.00014
Au4 0.00315 -0.00079 -0.00129
Au5 0.00032 0.00140 -0.00246
Au6 -0.00049 -0.00042 0.00089
Au7 0.00448 0.00566 0.00325
Au8 -0.01094 0.00945 -0.00601
Au9 0.00099 0.00171 -0.00112
Au10 -0.00107 -0.00158 0.00011
Au11 0.00044 -0.00039 -0.00072
Au12 0.02145 -0.00221 0.08150
Au13 0.00052 0.00089 -0.00121
Au14 -0.00061 -0.00063 0.00073
Au15 -0.00111 0.00151 0.00137
Au16 0.00169 0.00080 -0.00190
Au17 0.00263 0.00077 -0.00222
Au18 0.00005 0.00021 0.00005
Au19 0.00130 0.00147 0.00067
Au20 -0.00017 -0.00007 -0.00087
Au21 0.00078 0.00002 -0.00012
Au22 0.00005 0.00074 -0.00006
Au23 0.00019 0.00021 -0.00012
Au24 0.00113 -0.00133 0.00172
Au25 -0.00036 -0.00014 -0.00110
Au26 0.00108 -0.00097 0.00094
Au27 0.00669 0.00084 -0.02586
Au28 0.00123 -0.00027 0.00038
Au29 0.00053 -0.00045 0.00032
Au30 -0.00278 -0.00165 -0.00064
Au31 0.00091 0.00172 0.00140
Au32 -0.01309 0.00893 -0.00935
Au33 -0.00023 0.00064 -0.00043
Au34 -0.00158 -0.01177 -0.00648
Au35 -0.01419 -0.00768 -0.00577
Au36 0.00058 -0.00283 0.00045
Hg1 -0.00019 0.00071 0.00112
Hg2 0.00106 0.00009 -0.00021
Hg3 -0.00102 -0.00107 -0.00507
Tl1 0.00943 0.00467 -0.02642
Tl2 -0.00239 0.00223 0.00126

Au13 moved by 0.01500 -0.00009 0.00015
Na1 -0.00021 0.00031 0.00032
Na2 -0.00030 -0.00017 0.00015
Na3 0.00000 0.00045 -0.00023
Na4 0.00176 -0.00026 -0.00052
Zn1 0.00041 0.00008 -0.00005
Zn2 -0.00002 -0.00170 0.00017
Zn3 -0.00018 -0.00003 0.00113
Zn4 0.00063 -0.00138 0.00031
Zn5 -0.00278 0.00396 -0.00866
Zn6 -0.00004 -0.00103 -0.00093
Zn7 0.02727 -0.01082 -0.00875
Zn8 -0.00070 -0.00029 -0.00046
Zn9 0.00058 0.00070 -0.00009
Zn10 -0.00012 0.00001 0.00065
Zn11 0.00090 0.00095 0.00058
Zn12 -0.00276 -0.00132 -0.00141
Ag1 0.01908 0.01149 0.00953
Ag2 -0.00006 0.00075 0.00117
Ag3 0.00054 -0.00033 0.00167
Au1 -0.00112 0.00129 -0.00121
Au2 -0.00012 -0.00087 0.00026
Au3 -0.00007 -0.00050 -0.00009
Au4 0.00203 -0.00026 -0.00131
Au5 0.00112 0.00175 -0.00281
Au6 -0.00086 -0.00010 0.00046
Au7 0.00108 0.00123 0.00107
Au8 -0.00193 0.00022 0.00019
Au9 0.00251 -0.00019 -0.00113
Au10 -0.00051 -0.00166 0.00069
Au11 0.00041 -0.00006 -0.00038
Au12 0.00059 -0.00151 0.00037
Au13 -0.08656 0.00054 0.00253
Au14 -0.00081 -0.00097 0.00057
Au15 -0.00091 0.00010 0.00013
Au16 0.00601 -0.00814 0.00786
Au17 -0.00119 -0.00372 -0.00578
Au18 0.00063 0.00042 -0.00146
Au19 -0.00161 0.00272 -0.00394
Au20 0.00188 0.00189 -0.00303
Au21 0.00115 0.00071 0.00144
Au22 -0.00220 0.00089 0.00018
Au23 0.01833 -0.01058 -0.01177
Au24 0.00008 -0.00070 0.00082
Au25 -0.00161 0.00062 -0.00198
Au26 0.01865 0.01219 0.01467
Au27 -0.00460 0.00606 -0.00132
Au28 0.00681 -0.01059 0.01173
Au29 0.00030 -0.00054 -0.00024
Au30 -0.00081 -0.00136 0.00288
Au31 0.00137 0.00143 0.00137
Au32 0.00301 0.00097 -0.00400
Au33 0.00002 0.00050 -0.00031
Au34 -0.00112 -0.00127 0.00065
Au35 -0.00044 0.00066 -0.00085
Au36 -0.00036 -0.00176 -0.00105
Hg1 0.00003 0.00091 0.00107
Hg2 0.00110 0.00027 -0.00028
Hg3 0.00064 -0.00068 -0.00187
Tl1 0.00092 -0.00043 0.00229
Tl2 -0.00582 0.00913 -0.00102

Au13 moved by -0.01500 0.00009 -0.00015
Na1 -0.00028 0.00052 0.00003
Na2 -0.00023 -0.00048 0.00022
Na3 -0.00018 0.00038 0.00000
Na4 -0.00094 -0.00028 -0.00024
Zn1 -0.00056 0.00046 0.00013
Zn2 0.00019 0.00060 0.00058
Zn3 -0.00040 0.00032 0.00121
Zn4 0.00037 -0.00108 0.00009
Zn5 0.00251 -0.00282 0.01017
Zn6 -0.00031 -0.00046 -0.00073
Zn7 -0.02789 0.01095 0.01123
Zn8 -0.00059 -0.00011 -0.00084
Zn9 0.00030 0.00042 0.00028
Zn10 0.00029 -0.00012 -0.00177
Zn11 0.00057 0.00107 -0.00043
Zn12 0.00162 -0.00028 -0.00107
Ag1 -0.02332 -0.00973 -0.00765
Ag2 -0.00043 0.00057 0.00051
Ag3 0.00084 0.00027 0.00141
Au1 0.00097 -0.00070 0.00097
Au2 -0.00075 -0.00065 0.00030
Au3 -0.00087 -0.00072 -0.00054
Au4 0.00272 -0.00117 -0.00067
Au5 0.00089 0.00170 -0.00281
Au6 -0.00067 -0.00103 0.00091
Au7 0.00107 0.00094 0.00045
Au8 -0.00213 0.00031 0.00012
Au9 0.00030 0.00401 -0.00065
Au10 -0.00142 -0.00093 0.00048
Au11 0.00033 -0.00039 -0.00071
Au12 0.00026 -0.00149 0.00006
Au13 0.08780 0.00032 -0.00563
Au14 -0.00071 -0.00039 0.00086
Au15 -0.00087 -0.00050 0.00029
Au16 -0.00272 0.00925 -0.01075
Au17 0.00656 0.00575 0.00149
Au18 -0.00092 0.00050 0.00054
Au19 0.00419 -0.00024 0.00577
Au20 -0.00355 -0.00083 0.00045
Au21 0.00067 0.00006 -0.00236
Au22 0.00225 0.00051 -0.00028
Au23 -0.01893 0.01148 0.01223
Au24 -0.00010 -0.00023 0.00049
Au25 -0.00002 -0.00107 -0.00018
Au26 -0.01549 -0.01341 -0.01117
Au27 0.00374 -0.00796 0.00195
Au28 -0.00670 0.00951 -0.01190
Au29 -0.00030 -0.00087 -0.00031
Au30 -0.00160 -0.00143 0.00255
Au31 0.00106 0.00157 0.00159
Au32 -0.00552 -0.00477 0.00080
Au33 -0.00051 0.00065 -0.00069
Au34 -0.00158 -0.00106 -0.00001
Au35 -0.00048 0.00066 -0.00096
Au36 -0.00071 -0.00139 -0.00023
Hg1 0.00014 0.00009 0.00019
Hg2 0.00024 0.00023 -0.00028
Hg3 0.00034 -0.00023 -0.00222
Tl1 0.00035 -0.00103 0.00266
Tl2 0.00113 -0.00525 0.00405

Au13 moved by 0.00258 0.01478 -0.00004
Na1 -0.00024 0.00063 0.00007
Na2 0.00001 0.00091 0.00012
Na3 -0.00005 0.00048 -0.00033
Na4 0.00056 -0.00005 -0.00025
Zn1 -0.00043 0.00032 0.00015
Zn2 -0.00108 0.00112 0.00073
Zn3 0.00003 0.00007 0.00117
Zn4 0.00022 -0.00103 0.00031
Zn5 0.00353 -0.00043 -0.01369
Zn6 -0.00032 -0.00079 -0.00049
Zn7 -0.00845 -0.00090 0.00319
Zn8 -0.00073 0.00010 -0.00064
Zn9 0.00051 0.00096 -0.00007
Zn10 0.00003 -0.00038 -0.00008
Zn11 0.00091 0.00122 -0.00024
Zn12 -0.00145 0.00325 0.00586
Ag1 0.01249 0.00269 0.00628
Ag2 -0.00041 0.00044 0.00085
Ag3 0.00054 0.00006 0.00166
Au1 0.00089 -0.00027 0.00040
Au2 -0.00011 -0.00048 0.00055
Au3 -0.00022 -0.00033 -0.00039
Au4 0.00285 -0.00069 -0.00031
Au5 0.00072 0.00215 -0.00272
Au6 -0.00116 -0.00041 0.00056
Au7 0.00083 0.00002 -0.00073
Au8 -0.00182 0.00047 0.00018
Au9 -0.00008 0.00470 -0.00074
Au10 -0.00162 -0.00233 0.00107
Au11 0.00062 -0.00035 -0.00050
Au12 0.00045 -0.00158 -0.00017
Au13 -0.01485 -0.09253 -0.00025
Au14 -0.00103 -0.00055 0.00078
Au15 -0.00103 -0.00006 0.00018
Au16 -0.00550 0.00259 -0.00684
Au17 -0.00023 0.01462 0.01627
Au18 -0.00010 0.00017 -0.00017
Au19 0.00219 -0.00338 -0.00259
Au20 0.00084 0.00124 -0.00199
Au21 0.00120 0.00002 0.00025
Au22 -0.00003 0.00060 -0.00042
Au23 -0.00880 0.00043 0.00338
Au24 -0.00028 -0.00137 0.00073
Au25 -0.00010 -0.00077 -0.00054
Au26 0.01630 0.00120 0.01046
Au27 0.00565 0.03474 -0.00462
Au28 -0.01030 0.00268 -0.00750
Au29 0.00031 -0.00043 -0.00034
Au30 -0.00108 -0.00137 0.00247
Au31 0.00133 0.00151 0.00172
Au32 0.00204 -0.00064 -0.00312
Au33 -0.00030 0.00045 -0.00053
Au34 -0.00136 -0.00111 0.00090
Au35 -0.00064 0.00100 -0.00086
Au36 -0.00011 -0.00174 -0.00090
Hg1 0.00049 0.00098 0.00081
Hg2 0.00071 0.00032 -0.00038
Hg3 0.00019 -0.00039 -0.00194
Tl1 0.00075 -0.00076 0.00235
Tl2 0.00671 0.03294 -0.00914

Au13 moved by -0.00258 -0.01478 0.00004
Na1 -0.00024 0.00019 0.00028
Na2 -0.00053 -0.00155 0.00023
Na3 -0.00013 0.00035 0.00010
Na4 0.00027 -0.00052 -0.00052
Zn1 0.00028 0.00022 -0.00006
Zn2 0.00120 -0.00222 0.00001
Zn3 -0.00063 0.00023 0.00117
Zn4 0.00076 -0.00144 0.00008
Zn5 -0.00362 0.00145 0.01490
Zn6 -0.00002 -0.00070 -0.00119
Zn7 0.00589 0.00197 0.00003
Zn8 -0.00056 -0.00050 -0.00067
Zn9 0.00038 0.00015 0.00026
Zn10 0.00015 0.00027 -0.00105
Zn11 0.00056 0.00079 0.00039
Zn12 0.00027 -0.00462 -0.00798
Ag1 -0.01584 -0.00022 -0.00397
Ag2 -0.00008 0.00088 0.00083
Ag3 0.00083 -0.00012 0.00143
Au1 -0.00103 0.00085 -0.00063
Au2 -0.00076 -0.00103 0.00001
Au3 -0.00073 -0.00089 -0.00025
Au4 0.00190 -0.00075 -0.00168
Au5 0.00129 0.00130 -0.00290
Au6 -0.00036 -0.00071 0.00081
Au7 0.00132 0.00216 0.00225
Au8 -0.00223 0.00006 0.00013
Au9 0.00292 -0.00088 -0.00104
Au10 -0.00027 -0.00016 0.00008
Au11 0.00011 -0.00010 -0.00059
Au12 0.00041 -0.00142 0.00059
Au13 0.01614 0.09323 -0.00205
Au14 -0.00049 -0.00082 0.00065
Au15 -0.00076 -0.00033 0.00024
Au16 0.00881 -0.00116 0.00370
Au17 0.00586 -0.01326 -0.02160
Au18 -0.00021 0.00075 -0.00072
Au19 0.00033 0.00596 0.00433
Au20 -0.00250 -0.00016 -0.00061
Au21 0.00062 0.00076 -0.00117
Au22 0.00010 0.00077 0.00030
Au23 0.00926 -0.00037 -0.00364
Au24 0.00026 0.00045 0.00059
Au25 -0.00153 0.00032 -0.00162
Au26 -0.01351 -0.00315 -0.00739
Au27 -0.00597 -0.03414 0.00483
Au28 0.01041 -0.00417 0.00762
Au29 -0.00032 -0.00099 -0.00021
Au30 -0.00134 -0.00144 0.00293
Au31 0.00111 0.00149 0.00124
Au32 -0.00457 -0.00322 -0.00005
Au33 -0.00017 0.00071 -0.00049
Au34 -0.00133 -0.00122 -0.00026
Au35 -0.00029 0.00033 -0.00094
Au36 -0.00096 -0.00142 -0.00037
Hg1 -0.00033 0.00002 0.00045
Hg2 0.00063 0.00017 -0.00018
Hg3 0.00080 -0.00050 -0.00216
Tl1 0.00052 -0.00070 0.00259
Tl2 -0.01207 -0.03097 0.01289

Au13 moved by 0.00410 0.00079 0.01441
Na1 -0.00022 0.00015 0.00025
Na2 -0.00038 -0.00035 0.00031
Na3 -0.00026 0.00036 0.00046
Na4 0.00083 -0.00008 -0.00022
Zn1 0.00030 0.00014 0.00002
Zn2 0.00009 -0.00046 -0.00020
Zn3 -0.00021 0.00019 0.00133
Zn4 0.00075 -0.00129 0.00025
Zn5 -0.01077 -0.01118 0.03176
Zn6 0.00018 -0.00065 -0.00066
Zn7 -0.00396 0.00071 -0.00295
Zn8 -0.00062 0.00007 -0.00017
Zn9 0.00033 0.00046 0.00050
Zn10 0.00094 0.00039 0.00171
Zn11 0.00057 0.00100 0.00076
Zn12 -0.00143 0.00620 0.00390
Ag1 0.01399 0.00796 0.00435
Ag2 0.00006 0.00070 0.00114
Ag3 0.00060 -0.00003 0.00143
Au1 -0.00134 0.00145 -0.00117
Au2 -0.00045 -0.00071 0.00050
Au3 -0.00008 -0.00065 0.00013
Au4 0.00209 -0.00005 -0.00132
Au5 0.00087 0.00179 -0.00278
Au6 -0.00099 -0.00027 0.00082
Au7 0.00101 -0.00060 -0.00031
Au8 -0.00207 0.00025 0.00036
Au9 0.00116 0.00183 -0.00157
Au10 -0.00086 -0.00153 0.00064
Au11 0.00023 0.00011 -0.00013
Au12 0.00046 -0.00131 -0.00002
Au13 -0.01857 -0.00477 -0.08791
Au14 -0.00091 -0.00079 0.00106
Au15 -0.00079 0.00009 0.00015
Au16 0.01116 -0.00844 0.00458
Au17 0.00035 0.02188 0.01502
Au18 -0.00122 0.00063 0.00006
Au19 -0.00472 -0.00207 0.02114
Au20 -0.00180 0.00025 -0.00119
Au21 0.00311 0.00091 0.00405
Au22 -0.00052 0.00041 -0.00011
Au23 -0.00753 0.00243 -0.00359
Au24 -0.00004 -0.00028 0.00026
Au25 -0.00180 0.00043 -0.00205
Au26 0.01873 0.00921 0.00829
Au27 -0.00286 -0.00264 -0.00620
Au28 0.01327 -0.01174 0.00852
Au29 0.00026 -0.00100 -0.00021
Au30 -0.00107 -0.00161 0.00288
Au31 0.00144 0.00131 0.00128
Au32 -0.00229 -0.00245 -0.00161
Au33 -0.00010 0.00049 -0.00042
Au34 -0.00102 -0.00077 -0.00110
Au35 -0.00043 0.00073 -0.00105
Au36 -0.00022 -0.00187 -0.00063
Hg1 0.00055 0.00063 0.00141
Hg2 0.00110 0.00014 0.00015
Hg3 0.00044 -0.00069 -0.00175
Tl1 0.00071 -0.00088 0.00251
Tl2 -0.00605 -0.00414 -0.00267

Au13 moved by -0.00410 -0.00079 -0.01441
Na1 -0.00027 0.00067 0.00010
Na2 -0.00015 -0.00030 0.00007
Na3 0.00007 0.00047 -0.00067
Na4 0.00000 -0.00047 -0.00055
Zn1 -0.00045 0.00040 0.00006
Zn2 0.00007 -0.00065 0.00094
Zn3 -0.00038 0.00011 0.00101
Zn4 0.00024 -0.00117 0.00014
Zn5 0.01136 0.01308 -0.03206
Zn6 -0.00052 -0.00084 -0.00102
Zn7 0.00130 0.00030 0.00621
Zn8 -0.00066 -0.00047 -0.00115
Zn9 0.00055 0.00066 -0.00031
Zn10 -0.00074 -0.00050 -0.00278
Zn11 0.00090 0.00102 -0.00061
Zn12 0.00023 -0.00742 -0.00614
Ag1 -0.01749 -0.00577 -0.00193
Ag2 -0.00055 0.00062 0.00056
Ag3 0.00078 -0.00003 0.00165
Au1 0.00119 -0.00084 0.00094
Au2 -0.00043 -0.00081 0.00006
Au3 -0.00086 -0.00057 -0.00076
Au4 0.00267 -0.00138 -0.00067
Au5 0.00114 0.00165 -0.00284
Au6 -0.00054 -0.00085 0.00055
Au7 0.00115 0.00278 0.00184
Au8 -0.00198 0.00028 -0.00004
Au9 0.00164 0.00202 -0.00021
Au10 -0.00105 -0.00104 0.00053
Au11 0.00050 -0.00055 -0.00096
Au12 0.00040 -0.00169 0.00045
Au13 0.01953 0.00583 0.08625
Au14 -0.00060 -0.00057 0.00038
Au15 -0.00100 -0.00048 0.00027
Au16 -0.00760 0.00945 -0.00758
Au17 0.00533 -0.02109 -0.02033
Au18 0.00094 0.00030 -0.00097
Au19 0.00680 0.00431 -0.01802
Au20 0.00016 0.00084 -0.00143
Au21 -0.00134 -0.00015 -0.00507
Au22 0.00058 0.00097 0.00000
Au23 0.00813 -0.00232 0.00316
Au24 0.00002 -0.00066 0.00106
Au25 0.00017 -0.00087 -0.00011
Au26 -0.01566 -0.01069 -0.00531
Au27 0.00208 0.00061 0.00687
Au28 -0.01351 0.01080 -0.00858
Au29 -0.00027 -0.00041 -0.00032
Au30 -0.00136 -0.00120 0.00254
Au31 0.00100 0.00169 0.00167
Au32 -0.00029 -0.00141 -0.00152
Au33 -0.00036 0.00065 -0.00059
Au34 -0.00168 -0.00155 0.00175
Au35 -0.00049 0.00059 -0.00074
Au36 -0.00086 -0.00128 -0.00064
Hg1 -0.00039 0.00038 -0.00014
Hg2 0.00025 0.00035 -0.00072
Hg3 0.00055 -0.00021 -0.00235
Tl1 0.00056 -0.00058 0.00244
Tl2 0.00123 0.00805 0.00562

Au14 moved by 0.01500 -0.00009 0.00015
Na1 0.00113 0.00044 0.00007
Na2 -0.00026 -0.00036 0.00025
Na3 0.01542 0.00814 0.00661
Na4 0.00042 -0.00037 -0.00024
Zn1 -0.00016 0.00029 0.00147
Zn2 0.00014 -0.00045 0.00012
Zn3 -0.00265 -0.00052 0.00101
Zn4 0.00062 -0.00144 0.00077
Zn5 0.00024 0.00028 0.00065
Zn6 -0.00273 0.00209 -0.00952
Zn7 -0.00133 0.00051 0.00175
Zn8 0.02772 -0.01195 -0.01123
Zn9 0.00041 -0.00079 -0.00013
Zn10 0.00059 -0.00019 -0.00062
Zn11 0.00099 0.00078 0.00012
Zn12 -0.00064 -0.00113 -0.00117
Ag1 -0.00121 0.00120 0.00143
Ag2 -0.00036 0.00084 0.00098
Ag3 0.00077 -0.00022 0.00162
Au1 0.01800 0.01347 0.01432
Au2 -0.00130 0.00042 -0.00071
Au3 0.00451 -0.00673 0.00916
Au4 -0.00147 0.00458 -0.00275
Au5 0.00154 0.00162 -0.00260
Au6 -0.00058 -0.00050 0.00076
Au7 0.00534 0.00394 -0.00206
Au8 -0.00184 0.00001 -0.00022
Au9 0.00146 0.00194 -0.00065
Au10 -0.00070 -0.00103 0.00099
Au11 0.00075 -0.00051 -0.00106
Au12 0.00044 -0.00162 0.00007
Au13 0.00066 0.00023 -0.00159
Au14 -0.08918 0.00234 0.00518
Au15 0.00271 -0.00816 0.00902
Au16 0.00146 0.00127 -0.00180
Au17 0.00340 0.00092 -0.00343
Au18 -0.00272 -0.00425 -0.00355
Au19 0.00375 0.00246 -0.00014
Au20 -0.00412 0.00255 -0.00692
Au21 -0.00037 0.00110 -0.00004
Au22 0.00037 0.00128 0.00179
Au23 0.00040 -0.00003 0.00005
Au24 0.02209 -0.01043 -0.00942
Au25 -0.00055 -0.00003 -0.00116
Au26 0.00030 0.00016 0.00033
Au27 -0.00077 -0.00049 0.00010
Au28 0.00035 -0.00091 0.00037
Au29 0.00010 -0.00064 -0.00022
Au30 -0.00135 -0.00148 0.00258
Au31 0.00134 0.00147 0.00153
Au32 -0.00118 -0.00187 -0.00128
Au33 -0.00002 -0.00031 -0.00023
Au34 -0.00041 -0.00361 0.00007
Au35 -0.00015 0.00065 -0.00102
Au36 -0.00059 -0.00135 -0.00046
Hg1 0.00037 0.00083 0.00062
Hg2 -0.00074 0.00438 -0.00123
Hg3 0.00056 -0.00022 -0.00219
Tl1 0.00101 -0.00062 0.00249
Tl2 -0.00198 0.00201 0.00140

Au14 moved by -0.01500 0.00009 -0.00015
Na1 -0.00161 0.00037 0.00026
Na2 -0.00027 -0.00029 0.00013
Na3 -0.01495 -0.00694 -0.00650
Na4 0.00041 -0.00020 -0.00053
Zn1 0.00002 0.00027 -0.00139
Zn2 0.00001 -0.00066 0.00063
Zn3 0.00207 0.00078 0.00128
Zn4 0.00038 -0.00103 -0.00037
Zn5 -0.00039 0.00085 0.00089
Zn6 0.00251 -0.00357 0.00788
Zn7 -0.00124 0.00047 0.00148
Zn8 -0.03105 0.01251 0.01070
Zn9 0.00046 0.00190 0.00032
Zn10 -0.00043 0.00009 -0.00051
Zn11 0.00047 0.00124 0.00004
Zn12 -0.00052 -0.00051 -0.00135
Ag1 -0.00167 0.00127 0.00105
Ag2 -0.00013 0.00049 0.00071
Ag3 0.00060 0.00014 0.00147
Au1 -0.01917 -0.01366 -0.01541
Au2 0.00043 -0.00194 0.00127
Au3 -0.00524 0.00516 -0.00936
Au4 0.00633 -0.00600 0.00077
Au5 0.00044 0.00182 -0.00302
Au6 -0.00095 -0.00061 0.00062
Au7 -0.00322 -0.00182 0.00363
Au8 -0.00221 0.00051 0.00053
Au9 0.00135 0.00190 -0.00111
Au10 -0.00120 -0.00156 0.00017
Au11 -0.00005 0.00007 -0.00001
Au12 0.00042 -0.00139 0.00038
Au13 0.00076 0.00077 -0.00134
Au14 0.08855 -0.00323 -0.00320
Au15 -0.00467 0.00809 -0.00896
Au16 0.00163 0.00019 -0.00150
Au17 0.00204 0.00101 -0.00095
Au18 0.00248 0.00506 0.00253
Au19 -0.00124 0.00006 0.00193
Au20 0.00237 -0.00146 0.00433
Au21 0.00220 -0.00034 -0.00090
Au22 -0.00032 0.00011 -0.00191
Au23 0.00017 0.00017 -0.00034
Au24 -0.02071 0.00867 0.00997
Au25 -0.00108 -0.00041 -0.00099
Au26 0.00193 -0.00210 0.00241
Au27 0.00002 -0.00137 0.00053
Au28 0.00002 -0.00063 -0.00004
Au29 -0.00011 -0.00077 -0.00032
Au30 -0.00108 -0.00133 0.00283
Au31 0.00110 0.00152 0.00142
Au32 -0.00136 -0.00197 -0.00186
Au33 -0.00046 0.00148 -0.00078
Au34 -0.00227 0.00131 0.00059
Au35 -0.00076 0.00066 -0.00078
Au36 -0.00050 -0.00179 -0.00081
Hg1 -0.00020 0.00017 0.00066
Hg2 0.00202 -0.00387 0.00066
Hg3 0.00042 -0.00070 -0.00191
Tl1 0.00026 -0.00086 0.00246
Tl2 -0.00281 0.00190 0.00161

Au14 moved by 0.00258 0.01478 -0.00004
Na1 -0.00006 0.00065 0.00035
Na2 -0.00028 -0.00038 0.00023
Na3 0.00998 0.00329 0.00426
Na4 0.00036 0.00011 -0.00061
Zn1 -0.00006 -0.00011 0.00051
Zn2 0.00011 -0.00014 0.00008
Zn3 -0.00146 0.00467 0.00872
Zn4 0.00064 -0.00100 -0.00015
Zn5 0.00011 0.00038 0.00111
Zn6 0.00284 -0.00243 -0.01331
Zn7 -0.00131 0.00084 0.00165
Zn8 -0.00904 -0.00135 0.00166
Zn9 -0.00087 0.00237 0.00044
Zn10 -0.00029 0.00013 -0.00048
Zn11 0.00050 0.00126 0.00012
Zn12 -0.00059 -0.00085 -0.00100
Ag1 -0.00150 0.00140 0.00133
Ag2 0.00007 0.00110 0.00089
Ag3 0.00035 -0.00082 0.00189
Au1 0.01641 0.00278 0.01001
Au2 0.00038 -0.00120 0.00092
Au3 -0.01002 0.00264 -0.00752
Au4 0.00717 0.03058 -0.00643
Au5 0.00110 0.00181 -0.00310
Au6 -0.00050 -0.00049 0.00057
Au7 0.00441 0.00257 -0.00100
Au8 -0.00187 0.00017 0.00027
Au9 0.00150 0.00211 -0.00037
Au10 -0.00112 -0.00125 0.00052
Au11 0.00092 -0.00032 -0.00072
Au12 0.00026 -0.00107 0.00016
Au13 0.00042 0.00063 -0.00153
Au14 -0.01372 -0.08665 -0.00225
Au15 -0.00820 0.00209 -0.00528
Au16 0.00129 0.00077 -0.00168
Au17 0.00259 0.00057 -0.00181
Au18 -0.00126 0.01343 0.01803
Au19 0.00324 0.00162 0.00042
Au20 0.00045 -0.00414 -0.00677
Au21 0.00131 0.00050 -0.00052
Au22 0.00052 0.00036 0.00066
Au23 0.00004 -0.00029 -0.00014
Au24 -0.00999 0.00053 0.00457
Au25 -0.00089 0.00004 -0.00092
Au26 0.00194 -0.00133 0.00181
Au27 -0.00003 -0.00094 0.00093
Au28 0.00030 -0.00066 0.00000
Au29 0.00010 -0.00047 -0.00028
Au30 -0.00141 -0.00107 0.00284
Au31 0.00129 0.00176 0.00155
Au32 -0.00155 -0.00313 -0.00318
Au33 -0.00127 -0.00147 0.00060
Au34 -0.00339 0.00177 0.00075
Au35 -0.00031 0.00053 -0.00149
Au36 -0.00026 -0.00163 -0.00075
Hg1 -0.00014 0.00028 0.00057
Hg2 0.01163 0.02884 -0.00882
Hg3 0.00061 -0.00049 -0.00228
Tl1 0.00076 -0.00075 0.00249
Tl2 -0.00218 0.00185 0.00146

Au14 moved by -0.00258 -0.01478 0.00004
Na1 -0.00044 0.00017 -0.00001
Na2 -0.00025 -0.00027 0.00015
Na3 -0.00992 -0.00246 -0.00438
Na4 0.00046 -0.00067 -0.00017
Zn1 -0.00009 0.00066 -0.00043
Zn2 0.00004 -0.00096 0.00067
Zn3 0.00092 -0.00465 -0.00680
Zn4 0.00035 -0.00147 0.00055
Zn5 -0.00025 0.00076 0.00043
Zn6 -0.00321 0.00105 0.01190
Zn7 -0.00126 0.00015 0.00158
Zn8 0.00773 0.00087 -0.00295
Zn9 0.00179 -0.00126 -0.00025
Zn10 0.00047 -0.00023 -0.00065
Zn11 0.00097 0.00075 0.00004
Zn12 -0.00055 -0.00079 -0.00152
Ag1 -0.00138 0.00106 0.00114
Ag2 -0.00056 0.00022 0.00080
Ag3 0.00103 0.00078 0.00119
Au1 -0.01710 -0.00214 -0.01058
Au2 -0.00125 -0.00032 -0.00035
Au3 0.00932 -0.00391 0.00708
Au4 -0.00275 -0.03435 0.00489
Au5 0.00090 0.00164 -0.00251
Au6 -0.00103 -0.00062 0.00080
Au7 -0.00227 -0.00037 0.00253
Au8 -0.00218 0.00036 0.00004
Au9 0.00130 0.00173 -0.00139
Au10 -0.00080 -0.00134 0.00066
Au11 -0.00021 -0.00012 -0.00038
Au12 0.00060 -0.00194 0.00028
Au13 0.00101 0.00035 -0.00140
Au14 0.01243 0.08527 0.00323
Au15 0.00619 -0.00241 0.00553
Au16 0.00181 0.00069 -0.00161
Au17 0.00286 0.00135 -0.00262
Au18 0.00081 -0.01190 -0.01800
Au19 -0.00073 0.00087 0.00138
Au20 -0.00212 0.00512 0.00423
Au21 0.00048 0.00028 -0.00040
Au22 -0.00047 0.00102 -0.00078
Au23 0.00053 0.00042 -0.00016
Au24 0.01005 -0.00137 -0.00328
Au25 -0.00073 -0.00050 -0.00123
Au26 0.00027 -0.00061 0.00092
Au27 -0.00072 -0.00092 -0.00030
Au28 0.00008 -0.00088 0.00033
Au29 -0.00009 -0.00092 -0.00026
Au30 -0.00102 -0.00174 0.00257
Au31 0.00115 0.00124 0.00140
Au32 -0.00100 -0.00071 0.00004
Au33 0.00078 0.00256 -0.00160
Au34 0.00065 -0.00407 -0.00009
Au35 -0.00061 0.00077 -0.00028
Au36 -0.00083 -0.00152 -0.00052
Hg1 0.00031 0.00073 0.00071
Hg2 -0.00969 -0.02637 0.00759
Hg3 0.00037 -0.00043 -0.00181
Tl1 0.00049 -0.00074 0.00246
Tl2 -0.00260 0.00206 0.00155

Au14 moved by 0.00410 0.00079 0.01441
Na1 0.00022 0.00062 0.00040
Na2 -0.00018 -0.00037 0.00023
Na3 0.01135 0.00587 0.00249
Na4 0.00046 -0.00055 -0.00030
Zn1 0.00101 0.00057 0.00246
Zn2 -0.00003 -0.00075 0.00065
Zn3 -0.00150 0.00752 0.00634
Zn4 0.00033 -0.00151 0.00101
Zn5 0.00057 0.00048 0.00086
Zn6 -0.01104 -0.01165 0.03150
Zn7 -0.00138 0.00083 0.00188
Zn8 -0.00362 0.00034 -0.00520
Zn9 0.00040 0.00050 -0.00054
Zn10 0.00048 -0.00019 -0.00043
Zn11 0.00088 0.00091 0.00017
Zn12 -0.00045 -0.00076 -0.00108
Ag1 -0.00128 0.00166 0.00007
Ag2 0.00016 0.00075 0.00135
Ag3 0.00070 0.00010 0.00150
Au1 0.01957 0.01121 0.00842
Au2 -0.00164 0.00009 -0.00059
Au3 0.01165 -0.00852 0.00624
Au4 0.00011 -0.00269 -0.00692
Au5 0.00120 0.00157 -0.00258
Au6 -0.00039 -0.00040 0.00074
Au7 -0.00003 0.00054 0.00033
Au8 -0.00188 -0.00004 -0.00007
Au9 0.00182 0.00232 -0.00257
Au10 -0.00070 -0.00129 0.00080
Au11 0.00070 -0.00040 -0.00059
Au12 0.00051 -0.00131 0.00013
Au13 0.00054 0.00052 -0.00114
Au14 -0.01970 -0.00842 -0.08480
Au15 0.00791 -0.00877 0.00568
Au16 0.00161 0.00118 -0.00165
Au17 0.00137 0.00110 -0.00147
Au18 0.00016 0.01891 0.01445
Au19 0.00021 0.00088 0.00125
Au20 -0.00735 -0.00405 0.02177
Au21 0.00090 0.00047 -0.00066
Au22 0.00215 0.00132 0.00430
Au23 0.00017 0.00001 -0.00041
Au24 -0.00735 0.00206 -0.00305
Au25 -0.00076 -0.00004 -0.00085
Au26 -0.00013 0.00015 0.00044
Au27 -0.00077 -0.00027 -0.00004
Au28 0.00049 -0.00106 0.00059
Au29 -0.00036 -0.00064 0.00008
Au30 -0.00140 -0.00134 0.00280
Au31 0.00119 0.00152 0.00177
Au32 -0.00139 -0.00371 -0.00273
Au33 0.00002 0.00073 -0.00045
Au34 -0.00159 -0.00121 -0.00044
Au35 -0.00044 0.00066 -0.00109
Au36 -0.00044 -0.00115 -0.00019
Hg1 0.00036 0.00058 0.00067
Hg2 -0.00216 -0.00553 -0.00405
Hg3 0.00067 -0.00050 -0.00201
Tl1 0.00055 -0.00092 0.00258
Tl2 -0.00245 0.00205 0.00195

Au14 moved by -0.00410 -0.00079 -0.01441
Na1 -0.00072 0.00020 -0.00005
Na2 -0.00034 -0.00028 0.00014
Na3 -0.01121 -0.00489 -0.00271
Na4 0.00036 -0.00001 -0.00047
Zn1 -0.00119 -0.00002 -0.00243
Zn2 0.00019 -0.00036 0.00010
Zn3 0.00098 -0.00763 -0.00427
Zn4 0.00066 -0.00097 -0.00060
Zn5 -0.00071 0.00066 0.00069
Zn6 0.01000 0.00945 -0.03124
Zn7 -0.00119 0.00016 0.00137
Zn8 0.00242 -0.00077 0.00386
Zn9 0.00048 0.00063 0.00073
Zn10 -0.00031 0.00009 -0.00070
Zn11 0.00059 0.00111 -0.00001
Zn12 -0.00070 -0.00088 -0.00144
Ag1 -0.00160 0.00081 0.00241
Ag2 -0.00064 0.00057 0.00034
Ag3 0.00068 -0.00017 0.00159
Au1 -0.02067 -0.01114 -0.00894
Au2 0.00076 -0.00162 0.00114
Au3 -0.01201 0.00679 -0.00650
Au4 0.00468 0.00141 0.00491
Au5 0.00080 0.00188 -0.00304
Au6 -0.00114 -0.00072 0.00062
Au7 0.00221 0.00165 0.00117
Au8 -0.00217 0.00057 0.00038
Au9 0.00099 0.00152 0.00080
Au10 -0.00123 -0.00128 0.00037
Au11 0.00002 -0.00005 -0.00049
Au12 0.00035 -0.00170 0.00031
Au13 0.00088 0.00047 -0.00180
Au14 0.01890 0.00710 0.08534
Au15 -0.01012 0.00878 -0.00551
Au16 0.00149 0.00028 -0.00164
Au17 0.00406 0.00083 -0.00292
Au18 -0.00060 -0.01695 -0.01457
Au19 0.00227 0.00162 0.00057
Au20 0.00619 0.00547 -0.02594
Au21 0.00090 0.00031 -0.00026
Au22 -0.00206 0.00008 -0.00434
Au23 0.00040 0.00014 0.00012
Au24 0.00726 -0.00296 0.00450
Au25 -0.00086 -0.00040 -0.00130
Au26 0.00236 -0.00211 0.00230
Au27 0.00002 -0.00159 0.00068
Au28 -0.00012 -0.00047 -0.00027
Au29 0.00035 -0.00078 -0.00063
Au30 -0.00103 -0.00146 0.00262
Au31 0.00125 0.00147 0.00118
Au32 -0.00116 -0.00013 -0.00042
Au33 -0.00050 0.00044 -0.00056
Au34 -0.00110 -0.00114 0.00109
Au35 -0.00048 0.00064 -0.00070
Au36 -0.00065 -0.00200 -0.00108
Hg1 -0.00020 0.00042 0.00061
Hg2 0.00352 0.00602 0.00355
Hg3 0.00031 -0.00042 -0.00209
Tl1 0.00072 -0.00055 0.00238
Tl2 -0.00233 0.00186 0.00107

Au15 moved by 0.01500 -0.00009 0.00015
Na1 -0.00015 0.00064 0.00017
Na2 -0.00018 -0.00031 0.00021
Na3 0.00029 0.00046 0.00018
Na4 -0.00047 0.00601 -0.00213
Zn1 -0.00281 -0.00034 -0.00027
Zn2 0.00008 -0.00069 0.00047
Zn3 -0.00039 -0.00116 0.00092
Zn4 0.00034 -0.00119 0.00004
Zn5 0.00009 0.00055 0.00078
Zn6 -0.00009 -0.00082 -0.00039
Zn7 -0.00143 0.00072 0.00304
Zn8 -0.00322 0.00233 -0.00808
Zn9 0.00080 0.00046 0.00007
Zn10 0.02937 -0.01090 -0.01257
Zn11 0.00053 0.00066 -0.00024
Zn12 0.00007 -0.00101 -0.00133
Ag1 -0.00109 0.00131 0.00090
Ag2 -0.00027 0.00052 0.00108
Ag3 0.00066 0.00002 0.00186
Au1 -0.00417 0.00572 -0.00172
Au2 -0.00063 -0.00042 0.00001
Au3 -0.00113 0.00030 -0.00119
Au4 0.00258 -0.00106 -0.00108
Au5 0.00109 0.00178 -0.00273
Au6 -0.00133 -0.00085 0.00066
Au7 0.00126 0.00107 0.00069
Au8 -0.00185 0.00021 0.00017
Au9 0.00122 0.00196 -0.00051
Au10 -0.00087 -0.00141 0.00053
Au11 0.00448 0.00259 -0.00301
Au12 0.00035 -0.00144 0.00046
Au13 0.00068 0.00037 -0.00135
Au14 0.00302 -0.00884 0.00979
Au15 -0.09417 -0.00102 0.00198
Au16 0.02364 0.01662 0.01362
Au17 0.00299 0.00089 -0.00185
Au18 0.00006 0.00072 0.00136
Au19 0.00088 0.00121 0.00069
Au20 0.02153 -0.01295 -0.01459
Au21 0.00151 0.00041 -0.00156
Au22 0.00015 0.00102 0.00015
Au23 0.00258 0.00179 -0.00200
Au24 -0.00002 -0.00043 0.00065
Au25 -0.00044 -0.00006 -0.00084
Au26 0.00712 -0.01260 0.01429
Au27 -0.00118 0.00011 -0.00073
Au28 0.00034 -0.00112 0.00013
Au29 -0.00360 -0.00087 -0.00026
Au30 -0.00074 -0.00384 0.00246
Au31 0.00117 0.00149 0.00126
Au32 -0.00130 -0.00168 -0.00138
Au33 -0.00007 0.00102 -0.00058
Au34 -0.00594 -0.00515 -0.00294
Au35 -0.00038 0.00075 -0.00096
Au36 -0.00269 0.00135 -0.00604
Hg1 0.00031 0.00024 0.00070
Hg2 0.02357 0.01507 0.00895
Hg3 0.00054 -0.00100 -0.00178
Tl1 0.00047 -0.00106 0.00243
Tl2 -0.00315 0.00182 0.00139

Au15 moved by -0.01500 0.00009 -0.00015
Na1 -0.00033 0.00018 0.00018
Na2 -0.00034 -0.00034 0.00016
Na3 -0.00047 0.00037 -0.00040
Na4 0.00121 -0.00660 0.00136
Zn1 0.00264 0.00085 0.00033
Zn2 0.00007 -0.00042 0.00028
Zn3 -0.00021 0.00144 0.00142
Zn4 0.00065 -0.00127 0.00036
Zn5 -0.00023 0.00059 0.00076
Zn6 -0.00025 -0.00067 -0.00127
Zn7 -0.00112 0.00027 0.00017
Zn8 0.00204 -0.00273 0.00679
Zn9 0.00009 0.00066 0.00013
Zn10 -0.03125 0.01169 0.01231
Zn11 0.00093 0.00136 0.00040
Zn12 -0.00123 -0.00062 -0.00119
Ag1 -0.00179 0.00115 0.00158
Ag2 -0.00022 0.00081 0.00059
Ag3 0.00071 -0.00007 0.00123
Au1 0.00414 -0.00499 0.00148
Au2 -0.00024 -0.00110 0.00055
Au3 0.00019 -0.00152 0.00056
Au4 0.00217 -0.00038 -0.00091
Au5 0.00092 0.00168 -0.00289
Au6 -0.00018 -0.00028 0.00070
Au7 0.00089 0.00110 0.00084
Au8 -0.00220 0.00032 0.00015
Au9 0.00156 0.00187 -0.00127
Au10 -0.00105 -0.00117 0.00064
Au11 -0.00379 -0.00310 0.00196
Au12 0.00050 -0.00157 -0.00001
Au13 0.00073 0.00063 -0.00159
Au14 -0.00436 0.00715 -0.00799
Au15 0.09300 0.00055 -0.00111
Au16 -0.02170 -0.01605 -0.01782
Au17 0.00246 0.00103 -0.00255
Au18 -0.00038 0.00021 -0.00224
Au19 0.00159 0.00130 0.00113
Au20 -0.02189 0.01320 0.01120
Au21 0.00029 0.00038 0.00067
Au22 -0.00010 0.00036 -0.00026
Au23 -0.00200 -0.00163 0.00167
Au24 -0.00001 -0.00050 0.00067
Au25 -0.00119 -0.00040 -0.00132
Au26 -0.00520 0.01115 -0.01212
Au27 0.00044 -0.00196 0.00137
Au28 0.00004 -0.00040 0.00019
Au29 0.00357 -0.00057 -0.00030
Au30 -0.00168 0.00105 0.00296
Au31 0.00127 0.00151 0.00170
Au32 -0.00125 -0.00217 -0.00177
Au33 -0.00041 0.00015 -0.00043
Au34 0.00332 0.00270 0.00347
Au35 -0.00054 0.00056 -0.00084
Au36 0.00151 -0.00449 0.00472
Hg1 -0.00015 0.00077 0.00058
Hg2 -0.02078 -0.01377 -0.00881
Hg3 0.00045 0.00008 -0.00232
Tl1 0.00080 -0.00042 0.00253
Tl2 -0.00164 0.00208 0.00162

Au15 moved by 0.00258 0.01478 -0.00004
Na1 0.00006 0.00082 0.00026
Na2 -0.00027 -0.00026 0.00016
Na3 -0.00010 0.00045 -0.00016
Na4 0.00719 0.02265 -0.00775
Zn1 -0.00148 0.00572 0.00790
Zn2 -0.00008 -0.00051 0.00042
Zn3 -0.00153 0.00182 0.00145
Zn4 0.00053 -0.00102 0.00003
Zn5 -0.00004 0.00112 0.00022
Zn6 0.00006 -0.00067 -0.00108
Zn7 -0.00130 0.00018 0.00230
Zn8 0.00195 -0.00129 -0.01237
Zn9 0.00058 0.00086 0.00019
Zn10 -0.00699 -0.00239 0.00124
Zn11 0.00076 0.00091 0.00038
Zn12 -0.00118 -0.00081 -0.00126
Ag1 -0.00144 0.00133 0.00111
Ag2 -0.00031 0.00071 0.00105
Ag3 0.00107 0.00013 0.00170
Au1 0.00495 0.03103 -0.00545
Au2 -0.00002 -0.00088 0.00076
Au3 0.00040 -0.00105 0.00041
Au4 0.00214 -0.00043 -0.00099
Au5 0.00101 0.00174 -0.00286
Au6 -0.00084 -0.00023 0.00036
Au7 0.00114 0.00095 0.00042
Au8 -0.00233 0.00045 0.00029
Au9 0.00126 0.00203 -0.00099
Au10 -0.00111 -0.00110 0.00057
Au11 0.00434 0.00087 -0.00254
Au12 0.00012 -0.00259 -0.00134
Au13 0.00100 0.00056 -0.00124
Au14 -0.00797 0.00156 -0.00463
Au15 -0.01806 -0.08537 -0.00575
Au16 0.02108 0.00569 0.00896
Au17 0.00270 0.00096 -0.00147
Au18 0.00029 0.00001 0.00036
Au19 0.00137 0.00104 0.00062
Au20 -0.01081 0.00086 0.00250
Au21 0.00095 0.00006 -0.00029
Au22 0.00034 0.00076 -0.00009
Au23 0.00138 0.00057 -0.00070
Au24 0.00005 -0.00033 0.00070
Au25 -0.00072 0.00008 -0.00125
Au26 -0.00483 0.00245 -0.00375
Au27 0.00040 -0.00151 0.00088
Au28 -0.00015 -0.00078 0.00031
Au29 -0.00112 -0.00132 -0.00074
Au30 -0.00323 0.00144 0.00302
Au31 0.00113 0.00168 0.00119
Au32 -0.00094 -0.00202 -0.00176
Au33 -0.00014 0.00110 -0.00037
Au34 -0.00401 0.01152 0.01650
Au35 -0.00056 0.00093 -0.00096
Au36 0.00096 -0.00480 -0.00252
Hg1 0.00012 0.00050 0.00055
Hg2 0.01409 0.00352 0.00347
Hg3 0.00048 0.00001 -0.00220
Tl1 0.00060 -0.00149 0.00284
Tl2 -0.00291 0.00179 0.00138

Au15 moved by -0.00258 -0.01478 0.00004
Na1 -0.00056 0.00001 0.00009
Na2 -0.00025 -0.00039 0.00021
Na3 -0.00008 0.00038 -0.00007
Na4 -0.00604 -0.02211 0.00657
Zn1 0.00139 -0.00546 -0.00825
Zn2 0.00025 -0.00060 0.00032
Zn3 0.00098 -0.00154 0.00088
Zn4 0.00046 -0.00144 0.00037
Zn5 -0.00010 0.00002 0.00132
Zn6 -0.00040 -0.00081 -0.00058
Zn7 -0.00126 0.00082 0.00093
Zn8 -0.00327 0.00099 0.01138
Zn9 0.00031 0.00026 0.00001
Zn10 0.00718 0.00219 -0.00238
Zn11 0.00069 0.00112 -0.00020
Zn12 0.00003 -0.00083 -0.00126
Ag1 -0.00144 0.00114 0.00137
Ag2 -0.00018 0.00062 0.00062
Ag3 0.00030 -0.00018 0.00138
Au1 -0.00546 -0.03268 0.00566
Au2 -0.00086 -0.00065 -0.00020
Au3 -0.00133 -0.00017 -0.00104
Au4 0.00261 -0.00102 -0.00100
Au5 0.00099 0.00169 -0.00277
Au6 -0.00069 -0.00089 0.00101
Au7 0.00101 0.00122 0.00115
Au8 -0.00172 0.00007 0.00002
Au9 0.00155 0.00180 -0.00079
Au10 -0.00081 -0.00148 0.00060
Au11 -0.00363 -0.00130 0.00146
Au12 0.00074 -0.00043 0.00178
Au13 0.00043 0.00044 -0.00169
Au14 0.00667 -0.00298 0.00625
Au15 0.01667 0.08586 0.00558
Au16 -0.01873 -0.00429 -0.01268
Au17 0.00275 0.00096 -0.00292
Au18 -0.00060 0.00091 -0.00128
Au19 0.00112 0.00147 0.00120
Au20 0.00924 0.00032 -0.00513
Au21 0.00086 0.00072 -0.00064
Au22 -0.00028 0.00062 -0.00002
Au23 -0.00083 -0.00044 0.00042
Au24 -0.00008 -0.00059 0.00062
Au25 -0.00091 -0.00054 -0.00090
Au26 0.00684 -0.00434 0.00632
Au27 -0.00116 -0.00034 -0.00025
Au28 0.00053 -0.00075 0.00002
Au29 0.00109 -0.00009 0.00020
Au30 0.00079 -0.00423 0.00239
Au31 0.00131 0.00132 0.00176
Au32 -0.00161 -0.00182 -0.00139
Au33 -0.00032 0.00007 -0.00064
Au34 0.00118 -0.01334 -0.01503
Au35 -0.00036 0.00038 -0.00084
Au36 -0.00208 0.00156 0.00134
Hg1 0.00004 0.00050 0.00072
Hg2 -0.01225 -0.00299 -0.00386
Hg3 0.00050 -0.00093 -0.00191
Tl1 0.00066 0.00004 0.00212
Tl2 -0.00188 0.00212 0.00164

Au15 moved by 0.00410 0.00079 0.01441
Na1 -0.00019 0.00053 0.00014
Na2 -0.00024 -0.00037 0.00029
Na3 0.00020 0.00041 0.00004
Na4 -0.00132 -0.00398 -0.00114
Zn1 -0.00123 0.00794 0.00556
Zn2 0.00025 -0.00058 0.00055
Zn3 -0.00030 0.00018 0.00063
Zn4 0.00024 -0.00139 0.00032
Zn5 -0.00026 0.00088 0.00085
Zn6 -0.00012 -0.00079 -0.00022
Zn7 -0.00017 0.00106 0.00434
Zn8 -0.00984 -0.01058 0.02873
Zn9 0.00057 0.00053 0.00038
Zn10 -0.00363 0.00054 -0.00518
Zn11 0.00098 0.00097 0.00023
Zn12 0.00009 -0.00092 -0.00124
Ag1 -0.00158 0.00127 0.00150
Ag2 -0.00031 0.00078 -0.00036
Ag3 0.00099 -0.00019 0.00203
Au1 -0.00244 -0.00119 -0.00621
Au2 -0.00065 0.00006 0.00004
Au3 -0.00159 0.00031 -0.00134
Au4 0.00235 -0.00081 -0.00093
Au5 0.00098 0.00140 -0.00266
Au6 -0.00088 -0.00077 0.00054
Au7 0.00097 0.00136 0.00051
Au8 -0.00184 0.00034 0.00001
Au9 0.00120 0.00169 -0.00058
Au10 -0.00120 -0.00123 0.00048
Au11 -0.00072 -0.00071 -0.00072
Au12 0.00051 -0.00326 -0.00090
Au13 0.00064 0.00045 -0.00146
Au14 0.00857 -0.00962 0.00642
Au15 -0.02383 -0.01158 -0.08980
Au16 0.02325 0.01306 0.00687
Au17 0.00315 0.00138 -0.00346
Au18 0.00198 0.00085 0.00430
Au19 0.00133 0.00093 0.00068
Au20 -0.00831 0.00262 -0.00521
Au21 -0.00023 0.00041 0.00017
Au22 0.00034 0.00080 -0.00003
Au23 -0.00049 -0.00028 -0.00031
Au24 0.00023 -0.00052 0.00028
Au25 -0.00055 -0.00027 -0.00060
Au26 0.01245 -0.01334 0.00976
Au27 -0.00153 0.00020 -0.00079
Au28 0.00015 -0.00077 0.00051
Au29 -0.00110 -0.00136 -0.00060
Au30 -0.00164 -0.00138 0.00182
Au31 0.00090 0.00115 0.00175
Au32 -0.00109 -0.00164 -0.00090
Au33 -0.00025 0.00069 -0.00025
Au34 -0.00445 0.02050 0.01937
Au35 -0.00064 0.00063 -0.00062
Au36 -0.00810 -0.00632 0.02083
Hg1 -0.00005 0.00043 0.00074
Hg2 0.02019 0.00947 0.00306
Hg3 0.00030 -0.00088 -0.00194
Tl1 0.00059 -0.00057 0.00259
Tl2 -0.00260 0.00149 0.00111

Au15 moved by -0.00410 -0.00079 -0.01441
Na1 -0.00029 0.00030 0.00021
Na2 -0.00029 -0.00028 0.00008
Na3 -0.00038 0.00041 -0.00027
Na4 0.00213 0.00337 0.00042
Zn1 0.00115 -0.00781 -0.00574
Zn2 -0.00009 -0.00053 0.00019
Zn3 -0.00029 0.00012 0.00170
Zn4 0.00076 -0.00107 0.00008
Zn5 0.00011 0.00027 0.00072
Zn6 -0.00023 -0.00070 -0.00143
Zn7 -0.00243 -0.00008 -0.00117
Zn8 0.00794 0.00950 -0.02831
Zn9 0.00032 0.00060 -0.00019
Zn10 0.00390 -0.00068 0.00399
Zn11 0.00049 0.00106 -0.00005
Zn12 -0.00125 -0.00071 -0.00127
Ag1 -0.00129 0.00119 0.00099
Ag2 -0.00017 0.00055 0.00203
Ag3 0.00038 0.00014 0.00106
Au1 0.00235 0.00201 0.00593
Au2 -0.00022 -0.00158 0.00053
Au3 0.00065 -0.00154 0.00070
Au4 0.00241 -0.00064 -0.00105
Au5 0.00102 0.00205 -0.00295
Au6 -0.00065 -0.00033 0.00083
Au7 0.00118 0.00081 0.00103
Au8 -0.00221 0.00019 0.00029
Au9 0.00162 0.00215 -0.00120
Au10 -0.00072 -0.00134 0.00069
Au11 0.00148 0.00027 -0.00040
Au12 0.00033 0.00024 0.00133
Au13 0.00077 0.00055 -0.00148
Au14 -0.00965 0.00783 -0.00471
Au15 0.02275 0.01061 0.08954
Au16 -0.02118 -0.01216 -0.01049
Au17 0.00230 0.00053 -0.00096
Au18 -0.00224 0.00010 -0.00509
Au19 0.00116 0.00157 0.00114
Au20 0.00659 -0.00149 0.00274
Au21 0.00202 0.00037 -0.00108
Au22 -0.00029 0.00057 -0.00010
Au23 0.00105 0.00041 0.00004
Au24 -0.00026 -0.00040 0.00103
Au25 -0.00109 -0.00018 -0.00156
Au26 -0.01090 0.01205 -0.00747
Au27 0.00078 -0.00205 0.00143
Au28 0.00022 -0.00077 -0.00019
Au29 0.00108 -0.00005 0.00005
Au30 -0.00078 -0.00144 0.00359
Au31 0.00155 0.00187 0.00120
Au32 -0.00146 -0.00221 -0.00225
Au33 -0.00022 0.00046 -0.00075
Au34 0.00153 -0.02168 -0.01772
Au35 -0.00028 0.00069 -0.00119
Au36 0.00753 0.00347 -0.02365
Hg1 0.00021 0.00058 0.00054
Hg2 -0.01806 -0.00866 -0.00354
Hg3 0.00068 -0.00003 -0.00216
Tl1 0.00067 -0.00089 0.00237
Tl2 -0.00219 0.00241 0.00192

Au16 moved by 0.01500 -0.00009 0.00015
Na1 -0.00099 0.00562 -0.00129
Na2 0.00001 -0.00013 0.00034
Na3 0.00014 0.00036 -0.00039
Na4 0.00057 -0.00006 -0.00031
Zn1 0.03480 -0.01340 -0.01369
Zn2 0.00032 -0.00053 0.00031
Zn3 0.00037 0.00001 0.00083
Zn4 0.00025 -0.00164 0.00001
Zn5 0.00010 0.00045 0.00118
Zn6 -0.00009 -0.00077 -0.00065
Zn7 -0.00389 0.00290 -0.00536
Zn8 -0.00098 0.00003 0.00097
Zn9 0.00043 0.00055 0.00015
Zn10 -0.00253 -0.00078 -0.00088
Zn11 0.00053 0.00097 0.00004
Zn12 -0.00086 -0.00237 -0.00148
Ag1 -0.00181 0.00164 0.00114
Ag2 -0.00026 0.00053 0.00094
Ag3 0.00098 0.00003 0.00160
Au1 0.00646 -0.01204 0.01306
Au2 -0.00015 -0.00066 0.00064
Au3 -0.00025 -0.00097 -0.00029
Au4 0.00157 0.00040 -0.00222
Au5 0.00166 -0.00043 -0.00308
Au6 -0.00335 -0.00016 0.00106
Au7 0.00095 0.00135 0.00101
Au8 -0.00201 0.00042 -0.00011
Au9 -0.00307 -0.00229 -0.00377
Au10 -0.00116 -0.00169 0.00060
Au11 -0.00154 0.00277 -0.00638
Au12 0.00055 -0.00155 0.00004
Au13 0.00498 -0.00739 0.00741
Au14 -0.00085 -0.00093 0.00082
Au15 0.02235 0.01660 0.01646
Au16 -0.09186 0.00077 -0.00196
Au17 0.00312 0.00131 -0.00080
Au18 0.00005 0.00041 -0.00024
Au19 0.01870 -0.00960 -0.00965
Au20 -0.00159 0.00042 -0.00171
Au21 0.00106 0.00068 -0.00024
Au22 0.00068 0.00070 -0.00136
Au23 0.00052 -0.00002 -0.00005
Au24 0.00259 0.00113 -0.00094
Au25 -0.00101 0.00019 -0.00141
Au26 -0.00327 0.00472 -0.00046
Au27 -0.00044 -0.00114 0.00024
Au28 -0.00058 0.00020 -0.00072
Au29 -0.00063 -0.00092 -0.00035
Au30 -0.00111 -0.00134 0.00280
Au31 0.00139 0.00135 0.00138
Au32 -0.00110 -0.00186 -0.00163
Au33 -0.00016 0.00033 -0.00042
Au34 -0.00160 -0.00075 0.00071
Au35 -0.00032 0.00070 -0.00064
Au36 0.00353 0.00137 -0.00319
Hg1 0.00020 0.00027 0.00128
Hg2 -0.00159 0.00095 -0.00062
Hg3 0.00045 -0.00080 -0.00207
Tl1 0.00071 -0.00124 0.00287
Tl2 0.01903 0.01532 0.01044

Au16 moved by -0.01500 0.00009 -0.00015
Na1 0.00057 -0.00478 0.00163
Na2 -0.00053 -0.00053 0.00003
Na3 -0.00032 0.00047 0.00017
Na4 0.00026 -0.00049 -0.00046
Zn1 -0.03269 0.01295 0.01285
Zn2 -0.00017 -0.00058 0.00043
Zn3 -0.00093 0.00028 0.00150
Zn4 0.00075 -0.00083 0.00039
Zn5 -0.00024 0.00069 0.00035
Zn6 -0.00026 -0.00072 -0.00102
Zn7 0.00123 -0.00190 0.00856
Zn8 -0.00032 -0.00042 -0.00226
Zn9 0.00045 0.00057 0.00004
Zn10 0.00272 0.00071 -0.00022
Zn11 0.00094 0.00104 0.00012
Zn12 -0.00028 0.00074 -0.00104
Ag1 -0.00107 0.00082 0.00135
Ag2 -0.00023 0.00079 0.00074
Ag3 0.00039 -0.00008 0.00149
Au1 -0.00630 0.01212 -0.01272
Au2 -0.00072 -0.00086 -0.00008
Au3 -0.00069 -0.00025 -0.00034
Au4 0.00318 -0.00185 0.00023
Au5 0.00034 0.00386 -0.00254
Au6 0.00186 -0.00092 0.00033
Au7 0.00120 0.00083 0.00051
Au8 -0.00204 0.00011 0.00042
Au9 0.00581 0.00624 0.00210
Au10 -0.00076 -0.00089 0.00058
Au11 0.00236 -0.00323 0.00534
Au12 0.00030 -0.00145 0.00040
Au13 -0.00377 0.00875 -0.01076
Au14 -0.00065 -0.00043 0.00061
Au15 -0.02299 -0.01613 -0.01513
Au16 0.09379 0.00092 -0.00168
Au17 0.00233 0.00061 -0.00361
Au18 -0.00035 0.00052 -0.00066
Au19 -0.01730 0.01280 0.01214
Au20 -0.00002 0.00065 -0.00092
Au21 0.00076 0.00010 -0.00070
Au22 -0.00062 0.00067 0.00121
Au23 0.00004 0.00015 -0.00023
Au24 -0.00264 -0.00209 0.00230
Au25 -0.00063 -0.00064 -0.00075
Au26 0.00537 -0.00679 0.00321
Au27 -0.00030 -0.00071 0.00040
Au28 0.00096 -0.00173 0.00104
Au29 0.00061 -0.00049 -0.00019
Au30 -0.00132 -0.00147 0.00261
Au31 0.00105 0.00165 0.00157
Au32 -0.00145 -0.00198 -0.00153
Au33 -0.00032 0.00082 -0.00059
Au34 -0.00106 -0.00157 -0.00005
Au35 -0.00060 0.00062 -0.00116
Au36 -0.00458 -0.00448 0.00188
Hg1 -0.00003 0.00074 0.00001
Hg2 0.00295 -0.00045 0.00006
Hg3 0.00053 -0.00010 -0.00203
Tl1 0.00056 -0.00023 0.00208
Tl2 -0.02511 -0.01215 -0.00803

Au16 moved by 0.00258 0.01478 -0.00004
Na1 0.00508 0.01886 -0.00544
Na2 -0.00012 -0.00005 0.00038
Na3 -0.00007 0.00036 -0.00012
Na4 0.00073 0.00014 -0.00032
Zn1 -0.00827 -0.00181 0.00203
Zn2 0.00007 -0.00033 0.00039
Zn3 -0.00081 0.00023 0.00106
Zn4 0.00029 -0.00155 0.00043
Zn5 0.00021 0.00068 0.00056
Zn6 -0.00020 -0.00030 -0.00123
Zn7 0.00107 -0.00111 -0.00886
Zn8 -0.00079 -0.00060 -0.00004
Zn9 0.00032 0.00064 0.00031
Zn10 -0.00126 0.00490 0.00713
Zn11 0.00069 0.00114 -0.00009
Zn12 -0.00213 0.00076 -0.00074
Ag1 -0.00195 0.00121 0.00108
Ag2 -0.00032 0.00068 0.00085
Ag3 0.00077 -0.00003 0.00112
Au1 -0.00598 0.00370 -0.00545
Au2 -0.00052 -0.00045 0.00006
Au3 -0.00092 -0.00061 -0.00013
Au4 0.00341 -0.00116 -0.00031
Au5 -0.00080 0.00463 -0.00258
Au6 -0.00109 -0.00080 0.00039
Au7 0.00141 0.00099 0.00061
Au8 -0.00207 0.00054 -0.00011
Au9 -0.00057 0.01282 0.01227
Au10 -0.00117 -0.00161 0.00080
Au11 0.00215 -0.00326 -0.00341
Au12 0.00055 -0.00144 0.00008
Au13 -0.00716 0.00249 -0.00696
Au14 -0.00024 -0.00078 0.00105
Au15 0.01934 0.00482 0.01138
Au16 -0.01525 -0.08046 -0.00441
Au17 0.00320 0.00052 -0.00174
Au18 -0.00030 0.00060 0.00004
Au19 -0.00713 0.00152 0.00395
Au20 -0.00068 0.00022 -0.00195
Au21 0.00121 0.00045 -0.00028
Au22 -0.00016 0.00024 0.00005
Au23 0.00027 0.00020 -0.00017
Au24 0.00112 0.00012 0.00005
Au25 -0.00047 -0.00018 -0.00054
Au26 0.00712 0.03421 -0.00548
Au27 -0.00068 -0.00037 0.00022
Au28 0.00101 -0.00127 0.00084
Au29 -0.00019 -0.00048 -0.00064
Au30 -0.00126 -0.00118 0.00298
Au31 0.00106 0.00172 0.00161
Au32 -0.00131 -0.00195 -0.00193
Au33 -0.00057 0.00095 -0.00042
Au34 -0.00132 -0.00104 0.00025
Au35 -0.00068 -0.00066 -0.00253
Au36 0.00319 -0.00011 -0.00263
Hg1 0.00015 0.00051 0.00117
Hg2 0.00011 -0.00010 -0.00080
Hg3 0.00056 -0.00169 -0.00154
Tl1 0.00073 -0.00039 0.00225
Tl2 0.01061 0.00494 0.00544

Au16 moved by -0.00258 -0.01478 0.00004
Na1 -0.00584 -0.01898 0.00613
Na2 -0.00041 -0.00061 -0.00001
Na3 -0.00011 0.00047 -0.00011
Na4 0.00011 -0.00070 -0.00045
Zn1 0.00809 0.00247 -0.00193
Zn2 0.00007 -0.00078 0.00036
Zn3 0.00023 0.00007 0.00127
Zn4 0.00071 -0.00093 -0.00004
Zn5 -0.00035 0.00045 0.00096
Zn6 -0.00014 -0.00120 -0.00044
Zn7 -0.00359 0.00200 0.01182
Zn8 -0.00049 0.00020 -0.00126
Zn9 0.00055 0.00049 -0.00012
Zn10 0.00138 -0.00476 -0.00786
Zn11 0.00078 0.00087 0.00024
Zn12 0.00094 -0.00238 -0.00178
Ag1 -0.00094 0.00125 0.00141
Ag2 -0.00017 0.00064 0.00083
Ag3 0.00061 -0.00003 0.00196
Au1 0.00606 -0.00317 0.00539
Au2 -0.00035 -0.00107 0.00049
Au3 -0.00003 -0.00061 -0.00051
Au4 0.00135 -0.00029 -0.00168
Au5 0.00283 -0.00120 -0.00304
Au6 -0.00040 -0.00031 0.00098
Au7 0.00075 0.00118 0.00091
Au8 -0.00198 -0.00001 0.00043
Au9 0.00352 -0.00949 -0.01479
Au10 -0.00076 -0.00099 0.00038
Au11 -0.00139 0.00291 0.00223
Au12 0.00031 -0.00157 0.00036
Au13 0.00837 -0.00147 0.00385
Au14 -0.00128 -0.00059 0.00039
Au15 -0.02040 -0.00517 -0.01055
Au16 0.01780 0.08079 0.00175
Au17 0.00225 0.00141 -0.00266
Au18 0.00000 0.00033 -0.00095
Au19 0.00954 0.00090 -0.00212
Au20 -0.00095 0.00086 -0.00067
Au21 0.00059 0.00033 -0.00065
Au22 0.00021 0.00113 -0.00016
Au23 0.00030 -0.00006 -0.00012
Au24 -0.00114 -0.00105 0.00128
Au25 -0.00116 -0.00027 -0.00161
Au26 -0.00450 -0.03374 0.00771
Au27 -0.00007 -0.00147 0.00042
Au28 -0.00064 -0.00025 -0.00052
Au29 0.00019 -0.00093 0.00009
Au30 -0.00116 -0.00161 0.00245
Au31 0.00138 0.00128 0.00135
Au32 -0.00124 -0.00188 -0.00126
Au33 0.00009 0.00021 -0.00059
Au34 -0.00137 -0.00128 0.00040
Au35 -0.00024 0.00198 0.00073
Au36 -0.00427 -0.00307 0.00134
Hg1 0.00001 0.00050 0.00013
Hg2 0.00124 0.00061 0.00024
Hg3 0.00043 0.00074 -0.00256
Tl1 0.00055 -0.00107 0.00271
Tl2 -0.01586 -0.00105 -0.00258

Au16 moved by 0.00410 0.00079 0.01441
Na1 -0.00164 -0.00242 -0.00065
Na2 -0.00008 -0.00001 0.00048
Na3 -0.00025 0.00047 0.00020
Na4 0.00051 -0.00012 -0.00038
Zn1 -0.00426 0.00092 -0.00497
Zn2 0.00012 -0.00059 0.00065
Zn3 0.00030 0.00001 0.00106
Zn4 0.00042 -0.00134 0.00033
Zn5 -0.00012 0.00047 0.00139
Zn6 -0.00034 -0.00056 -0.00056
Zn7 -0.00910 -0.00830 0.02727
Zn8 0.00056 0.00046 0.00225
Zn9 0.00050 0.00052 0.00023
Zn10 -0.00101 0.00751 0.00479
Zn11 0.00046 0.00097 0.00019
Zn12 -0.00057 -0.00073 -0.00177
Ag1 -0.00134 0.00145 0.00142
Ag2 -0.00022 0.00057 0.00083
Ag3 0.00087 -0.00025 0.00157
Au1 0.01172 -0.01262 0.00850
Au2 -0.00012 -0.00093 0.00076
Au3 -0.00047 -0.00053 0.00006
Au4 0.00122 0.00039 -0.00212
Au5 0.00081 0.00154 -0.00376
Au6 -0.00127 -0.00072 0.00041
Au7 0.00141 0.00126 0.00141
Au8 -0.00237 -0.00010 0.00040
Au9 -0.00049 0.02008 0.01389
Au10 -0.00121 -0.00158 0.00086
Au11 -0.00807 -0.00630 0.02528
Au12 0.00022 -0.00158 0.00050
Au13 0.01003 -0.00795 0.00439
Au14 -0.00089 -0.00076 0.00080
Au15 0.02176 0.01256 0.00908
Au16 -0.02345 -0.00685 -0.08632
Au17 0.00468 0.00114 0.00212
Au18 0.00024 0.00074 -0.00177
Au19 -0.00558 0.00312 -0.00255
Au20 -0.00093 -0.00002 -0.00145
Au21 0.00134 0.00037 -0.00067
Au22 -0.00095 0.00074 0.00041
Au23 0.00046 0.00007 -0.00057
Au24 -0.00087 -0.00109 0.00079
Au25 -0.00111 0.00055 -0.00137
Au26 -0.00161 -0.00336 -0.00477
Au27 -0.00046 -0.00084 0.00030
Au28 -0.00099 0.00028 -0.00092
Au29 -0.00031 -0.00083 -0.00039
Au30 -0.00129 -0.00175 0.00292
Au31 0.00128 0.00150 0.00129
Au32 -0.00119 -0.00162 -0.00200
Au33 -0.00042 0.00056 -0.00038
Au34 -0.00116 -0.00111 0.00060
Au35 -0.00027 -0.00114 -0.00211
Au36 -0.00167 -0.00204 -0.00061
Hg1 -0.00008 0.00084 -0.00068
Hg2 -0.00024 -0.00005 -0.00106
Hg3 0.00043 -0.00005 -0.00217
Tl1 0.00054 -0.00135 0.00257
Tl2 0.01651 0.01040 0.00400

Au16 moved by -0.00410 -0.00079 -0.01441
Na1 0.00117 0.00328 0.00096
Na2 -0.00044 -0.00064 -0.00011
Na3 0.00006 0.00036 -0.00043
Na4 0.00032 -0.00044 -0.00039
Zn1 0.00399 -0.00034 0.00513
Zn2 0.00003 -0.00052 0.00010
Zn3 -0.00088 0.00028 0.00128
Zn4 0.00058 -0.00114 0.00005
Zn5 -0.00002 0.00067 0.00012
Zn6 0.00000 -0.00094 -0.00114
Zn7 0.00712 0.00991 -0.02568
Zn8 -0.00181 -0.00085 -0.00349
Zn9 0.00038 0.00061 -0.00004
Zn10 0.00112 -0.00723 -0.00567
Zn11 0.00100 0.00105 -0.00003
Zn12 -0.00057 -0.00091 -0.00075
Ag1 -0.00155 0.00102 0.00107
Ag2 -0.00027 0.00075 0.00085
Ag3 0.00050 0.00019 0.00151
Au1 -0.01122 0.01259 -0.00832
Au2 -0.00075 -0.00060 -0.00019
Au3 -0.00046 -0.00069 -0.00069
Au4 0.00353 -0.00182 0.00013
Au5 0.00119 0.00193 -0.00185
Au6 -0.00022 -0.00038 0.00096
Au7 0.00074 0.00092 0.00012
Au8 -0.00168 0.00061 -0.00008
Au9 0.00349 -0.01723 -0.01646
Au10 -0.00072 -0.00100 0.00031
Au11 0.00824 0.00551 -0.02467
Au12 0.00064 -0.00141 -0.00005
Au13 -0.00910 0.00941 -0.00764
Au14 -0.00061 -0.00060 0.00063
Au15 -0.02252 -0.01242 -0.00834
Au16 0.02593 0.00878 0.08326
Au17 0.00073 0.00077 -0.00664
Au18 -0.00055 0.00020 0.00089
Au19 0.00811 -0.00067 0.00423
Au20 -0.00072 0.00110 -0.00117
Au21 0.00049 0.00043 -0.00024
Au22 0.00102 0.00063 -0.00054
Au23 0.00011 0.00007 0.00028
Au24 0.00086 0.00017 0.00051
Au25 -0.00052 -0.00101 -0.00079
Au26 0.00378 0.00117 0.00757
Au27 -0.00029 -0.00101 0.00033
Au28 0.00138 -0.00181 0.00125
Au29 0.00030 -0.00060 -0.00017
Au30 -0.00113 -0.00106 0.00249
Au31 0.00116 0.00149 0.00167
Au32 -0.00136 -0.00222 -0.00117
Au33 -0.00006 0.00058 -0.00063
Au34 -0.00154 -0.00121 0.00005
Au35 -0.00064 0.00247 0.00032
Au36 0.00056 -0.00112 -0.00064
Hg1 0.00024 0.00016 0.00196
Hg2 0.00160 0.00054 0.00049
Hg3 0.00056 -0.00087 -0.00193
Tl1 0.00073 -0.00012 0.00238
Tl2 -0.02196 -0.00677 -0.00100

Au17 moved by 0.01500 -0.00009 0.00015
Na1 -0.00021 0.00035 0.00019
Na2 -0.00047 0.00243 -0.00063
Na3 0.00040 0.00044 0.00010
Na4 0.00043 -0.00030 -0.00038
Zn1 0.00006 0.00037 0.00014
Zn2 0.00008 -0.00041 0.00042
Zn3 -0.00012 0.00009 0.00107
Zn4 0.00090 -0.00130 -0.00001
Zn5 -0.00389 0.00319 -0.00008
Zn6 0.02074 -0.01652 -0.01132
Zn7 0.01326 0.00938 0.01305
Zn8 -0.00480 0.00077 -0.00470
Zn9 0.00081 0.00051 0.00003
Zn10 0.00025 -0.00016 -0.00020
Zn11 0.00061 0.00051 0.00030
Zn12 -0.00059 -0.00073 -0.00098
Ag1 0.00351 -0.00095 -0.00189
Ag2 -0.00033 0.00026 0.00060
Ag3 0.00067 -0.00052 0.00169
Au1 0.00014 0.00053 -0.00004
Au2 -0.00040 -0.00064 -0.00005
Au3 -0.00406 -0.00086 -0.00041
Au4 0.00181 -0.00082 -0.00111
Au5 0.00028 0.00312 -0.00423
Au6 0.00024 -0.00002 0.00015
Au7 -0.00287 0.00136 0.00156
Au8 -0.00233 0.00019 0.00054
Au9 0.00586 -0.00674 0.00864
Au10 -0.00103 -0.00147 0.00066
Au11 0.00102 0.00031 0.00170
Au12 0.00069 -0.00190 0.00026
Au13 -0.00314 -0.00183 -0.00282
Au14 -0.00007 -0.00095 -0.00087
Au15 -0.00063 -0.00026 0.00057
Au16 0.00194 0.00116 0.00032
Au17 -0.06064 0.00775 -0.00611
Au18 0.01024 0.00800 -0.00719
Au19 0.00140 0.00131 0.00111
Au20 -0.00089 0.00073 -0.00171
Au21 0.00931 -0.00998 0.00935
Au22 0.00283 0.00054 0.00035
Au23 0.00020 -0.00046 -0.00025
Au24 0.00040 -0.00059 0.00095
Au25 -0.00053 -0.00020 -0.00114
Au26 0.00123 -0.00107 0.00140
Au27 -0.00015 -0.00092 0.00024
Au28 0.00106 -0.00285 -0.00015
Au29 -0.00076 0.00055 -0.00166
Au30 -0.00114 -0.00130 0.00253
Au31 0.00132 0.00161 0.00134
Au32 -0.00080 -0.00113 -0.00134
Au33 -0.00074 0.00108 -0.00106
Au34 -0.00148 -0.00070 -0.00013
Au35 -0.00013 -0.00090 -0.00113
Au36 -0.00200 -0.00201 -0.00073
Hg1 0.01485 0.00982 0.00346
Hg2 0.00074 -0.00017 0.00031
Hg3 0.00040 -0.00066 -0.00181
Tl1 0.00059 -0.00095 0.00227
Tl2 -0.00406 0.00390 -0.00120

Au17 moved by -0.01500 0.00009 -0.00015
Na1 -0.00028 0.00048 0.00015
Na2 -0.00002 -0.00308 0.00101
Na3 -0.00058 0.00039 -0.00034
Na4 0.00040 -0.00027 -0.00039
Zn1 -0.00019 0.00018 -0.00005
Zn2 0.00008 -0.00070 0.00032
Zn3 -0.00047 0.00021 0.00127
Zn4 0.00012 -0.00117 0.00039
Zn5 0.00371 -0.00212 0.00162
Zn6 -0.01992 0.01403 0.00900
Zn7 -0.01499 -0.00783 -0.00911
Zn8 0.00345 -0.00117 0.00350
Zn9 0.00007 0.00062 0.00017
Zn10 -0.00008 0.00006 -0.00094
Zn11 0.00085 0.00150 -0.00015
Zn12 -0.00055 -0.00089 -0.00152
Ag1 -0.00673 0.00358 0.00458
Ag2 -0.00015 0.00107 0.00108
Ag3 0.00070 0.00045 0.00139
Au1 -0.00029 0.00007 -0.00020
Au2 -0.00047 -0.00090 0.00062
Au3 0.00315 -0.00033 -0.00022
Au4 0.00295 -0.00061 -0.00087
Au5 0.00172 0.00033 -0.00138
Au6 -0.00180 -0.00111 0.00124
Au7 0.00508 0.00084 -0.00005
Au8 -0.00172 0.00033 -0.00024
Au9 -0.00285 0.01023 -0.01002
Au10 -0.00089 -0.00110 0.00052
Au11 -0.00029 -0.00076 -0.00281
Au12 0.00017 -0.00111 0.00017
Au13 0.00463 0.00279 -0.00020
Au14 -0.00143 -0.00043 0.00228
Au15 -0.00116 -0.00014 -0.00015
Au16 0.00116 0.00030 -0.00361
Au17 0.06487 -0.00541 0.00223
Au18 -0.01010 -0.00674 0.00596
Au19 0.00110 0.00119 0.00070
Au20 -0.00077 0.00036 -0.00089
Au21 -0.00785 0.01126 -0.01079
Au22 -0.00268 0.00083 -0.00046
Au23 0.00036 0.00060 -0.00003
Au24 -0.00042 -0.00033 0.00038
Au25 -0.00110 -0.00025 -0.00101
Au26 0.00099 -0.00088 0.00133
Au27 -0.00058 -0.00093 0.00040
Au28 -0.00067 0.00132 0.00048
Au29 0.00075 -0.00196 0.00110
Au30 -0.00129 -0.00151 0.00288
Au31 0.00113 0.00139 0.00161
Au32 -0.00173 -0.00269 -0.00179
Au33 0.00025 0.00008 0.00005
Au34 -0.00121 -0.00163 0.00078
Au35 -0.00079 0.00222 -0.00068
Au36 0.00091 -0.00116 -0.00056
Hg1 -0.01568 -0.00938 -0.00251
Hg2 0.00061 0.00066 -0.00086
Hg3 0.00058 -0.00025 -0.00229
Tl1 0.00067 -0.00053 0.00267
Tl2 -0.00068 0.00000 0.00423

Au17 moved by 0.00258 0.01478 -0.00004
Na1 -0.00035 0.00051 -0.00001
Na2 0.00264 0.00843 -0.00281
Na3 -0.00013 0.00057 -0.00012
Na4 0.00042 -0.00033 -0.00051
Zn1 -0.00001 0.00030 -0.00006
Zn2 -0.00002 -0.00055 0.00046
Zn3 -0.00023 0.00021 0.00116
Zn4 0.00017 -0.00114 0.00018
Zn5 0.00289 0.02604 -0.00398
Zn6 -0.01215 0.00250 0.00358
Zn7 0.01037 0.00209 0.00924
Zn8 -0.00060 -0.00471 -0.00382
Zn9 0.00049 0.00068 0.00020
Zn10 0.00010 0.00013 -0.00077
Zn11 0.00074 0.00129 -0.00005
Zn12 -0.00057 -0.00145 -0.00168
Ag1 -0.00279 0.00003 0.00131
Ag2 -0.00065 0.00068 0.00069
Ag3 0.00070 -0.00037 0.00175
Au1 0.00023 0.00052 -0.00035
Au2 -0.00017 -0.00037 0.00052
Au3 -0.00119 -0.00119 -0.00082
Au4 0.00211 -0.00058 -0.00124
Au5 0.00214 0.00135 -0.00187
Au6 -0.00025 -0.00024 0.00045
Au7 0.00200 0.01381 0.01058
Au8 -0.00190 0.00012 0.00022
Au9 -0.00191 0.00416 -0.00489
Au10 -0.00112 -0.00151 0.00083
Au11 0.00088 -0.00043 0.00024
Au12 0.00005 -0.00301 0.00062
Au13 -0.00487 0.01516 0.02136
Au14 -0.00069 -0.00112 0.00061
Au15 -0.00093 -0.00020 0.00073
Au16 0.00195 0.00029 -0.00121
Au17 -0.00201 -0.07538 -0.02089
Au18 0.00803 0.00289 -0.00505
Au19 0.00141 0.00117 0.00082
Au20 -0.00083 0.00071 -0.00134
Au21 -0.00892 0.00386 -0.00739
Au22 0.00021 0.00036 -0.00018
Au23 -0.00001 -0.00006 -0.00024
Au24 -0.00002 -0.00039 0.00101
Au25 -0.00089 0.00013 -0.00098
Au26 0.00139 -0.00093 0.00105
Au27 -0.00031 -0.00080 0.00002
Au28 -0.00181 0.00222 0.00041
Au29 0.00115 -0.00118 0.00035
Au30 -0.00121 -0.00091 0.00281
Au31 0.00117 0.00186 0.00149
Au32 -0.00046 -0.00088 -0.00124
Au33 -0.00007 0.00043 0.00021
Au34 -0.00087 0.00067 -0.00181
Au35 -0.00179 0.00397 -0.00080
Au36 -0.00118 -0.00194 -0.00086
Hg1 0.00958 0.00224 0.00168
Hg2 0.00052 0.00025 0.00010
Hg3 0.00063 0.00001 -0.00195
Tl1 0.00059 -0.00130 0.00192
Tl2 -0.00164 0.00132 0.00031

Au17 moved by -0.00258 -0.01478 0.00004
Na1 -0.00013 0.00032 0.00035
Na2 -0.00333 -0.00958 0.00338
Na3 -0.00005 0.00026 -0.00011
Na4 0.00040 -0.00024 -0.00026
Zn1 -0.00014 0.00024 0.00014
Zn2 0.00018 -0.00057 0.00028
Zn3 -0.00036 0.00009 0.00117
Zn4 0.00084 -0.00132 0.00021
Zn5 -0.00280 -0.02293 0.00520
Zn6 0.01212 -0.00398 -0.00536
Zn7 -0.01252 -0.00108 -0.00572
Zn8 -0.00070 0.00428 0.00262
Zn9 0.00039 0.00045 -0.00001
Zn10 0.00007 -0.00023 -0.00036
Zn11 0.00072 0.00073 0.00022
Zn12 -0.00057 -0.00017 -0.00082
Ag1 -0.00007 0.00242 0.00116
Ag2 0.00017 0.00064 0.00099
Ag3 0.00068 0.00032 0.00133
Au1 -0.00038 0.00007 0.00012
Au2 -0.00071 -0.00116 0.00005
Au3 0.00025 -0.00003 0.00018
Au4 0.00266 -0.00087 -0.00075
Au5 -0.00013 0.00209 -0.00373
Au6 -0.00130 -0.00088 0.00092
Au7 0.00012 -0.01245 -0.00986
Au8 -0.00216 0.00040 0.00009
Au9 0.00487 -0.00039 0.00324
Au10 -0.00080 -0.00107 0.00036
Au11 -0.00016 0.00000 -0.00134
Au12 0.00079 -0.00005 -0.00017
Au13 0.00605 -0.01358 -0.02324
Au14 -0.00084 -0.00026 0.00082
Au15 -0.00086 -0.00020 -0.00032
Au16 0.00114 0.00116 -0.00209
Au17 0.00715 0.07605 0.01646
Au18 -0.00808 -0.00193 0.00400
Au19 0.00108 0.00133 0.00098
Au20 -0.00082 0.00037 -0.00127
Au21 0.01046 -0.00302 0.00623
Au22 -0.00016 0.00102 0.00007
Au23 0.00058 0.00020 -0.00005
Au24 0.00000 -0.00054 0.00031
Au25 -0.00075 -0.00059 -0.00118
Au26 0.00086 -0.00102 0.00169
Au27 -0.00042 -0.00104 0.00061
Au28 0.00216 -0.00372 -0.00008
Au29 -0.00116 -0.00023 -0.00091
Au30 -0.00121 -0.00189 0.00261
Au31 0.00128 0.00114 0.00147
Au32 -0.00204 -0.00292 -0.00190
Au33 -0.00042 0.00073 -0.00123
Au34 -0.00181 -0.00298 0.00240
Au35 0.00089 -0.00269 -0.00100
Au36 0.00008 -0.00121 -0.00042
Hg1 -0.00980 -0.00126 -0.00048
Hg2 0.00083 0.00025 -0.00065
Hg3 0.00035 -0.00093 -0.00215
Tl1 0.00068 -0.00017 0.00303
Tl2 -0.00315 0.00262 0.00272

Au17 moved by 0.00410 0.00079 0.01441
Na1 -0.00025 0.00029 0.00033
Na2 -0.00104 -0.00211 -0.00012
Na3 0.00016 0.00033 0.00000
Na4 0.00045 -0.00035 -0.00038
Zn1 -0.00001 0.00025 0.00015
Zn2 0.00007 -0.00050 0.00044
Zn3 -0.00042 0.00014 0.00130
Zn4 0.00094 -0.00134 -0.00006
Zn5 -0.00151 0.00024 -0.00321
Zn6 -0.00586 0.00185 -0.00388
Zn7 0.01416 0.00791 0.00842
Zn8 -0.00560 -0.00351 0.03012
Zn9 0.00046 0.00049 0.00016
Zn10 -0.00007 -0.00001 0.00000
Zn11 0.00054 0.00056 0.00024
Zn12 -0.00060 -0.00145 -0.00165
Ag1 -0.00308 0.00096 -0.00056
Ag2 0.00008 0.00061 0.00071
Ag3 0.00086 -0.00003 0.00151
Au1 -0.00007 0.00019 -0.00003
Au2 -0.00047 -0.00069 0.00037
Au3 -0.00154 -0.00114 -0.00060
Au4 0.00201 -0.00091 -0.00097
Au5 -0.00042 0.00308 -0.00392
Au6 -0.00052 -0.00029 0.00093
Au7 0.00260 0.01642 0.00937
Au8 -0.00193 -0.00008 0.00029
Au9 0.00799 -0.00669 0.00504
Au10 -0.00079 -0.00093 0.00041
Au11 0.00239 0.00087 0.00365
Au12 0.00025 -0.00115 0.00030
Au13 -0.00430 0.02035 0.01748
Au14 -0.00176 -0.00017 0.00132
Au15 -0.00048 0.00042 -0.00104
Au16 0.00300 0.00105 0.00293
Au17 -0.01746 -0.01970 -0.08430
Au18 -0.00253 -0.00095 -0.00146
Au19 0.00165 0.00126 0.00081
Au20 -0.00078 0.00030 -0.00130
Au21 0.01349 -0.01084 0.00730
Au22 0.00068 0.00047 -0.00021
Au23 0.00027 -0.00015 -0.00058
Au24 0.00023 -0.00032 0.00048
Au25 -0.00075 -0.00017 -0.00104
Au26 0.00146 -0.00126 0.00165
Au27 -0.00015 -0.00080 0.00046
Au28 0.00010 -0.00081 -0.00080
Au29 -0.00143 0.00063 -0.00124
Au30 -0.00123 -0.00133 0.00317
Au31 0.00122 0.00154 0.00129
Au32 -0.00134 -0.00177 -0.00180
Au33 -0.00080 0.00191 -0.00090
Au34 -0.00176 -0.00269 0.00162
Au35 -0.00060 0.00042 -0.00134
Au36 -0.00109 -0.00200 -0.00119
Hg1 0.01108 0.00570 0.00060
Hg2 0.00078 0.00037 -0.00048
Hg3 0.00022 -0.00055 -0.00188
Tl1 0.00064 -0.00156 0.00219
Tl2 -0.00709 -0.00238 0.00986

Au17 moved by -0.00410 -0.00079 -0.01441
Na1 -0.00023 0.00053 0.00003
Na2 0.00052 0.00146 0.00047
Na3 -0.00034 0.00050 -0.00023
Na4 0.00037 -0.00021 -0.00039
Zn1 -0.00013 0.00030 -0.00005
Zn2 0.00009 -0.00061 0.00030
Zn3 -0.00017 0.00016 0.00105
Zn4 0.00006 -0.00113 0.00045
Zn5 0.00136 0.00078 0.00475
Zn6 0.00548 -0.00328 0.00231
Zn7 -0.01586 -0.00648 -0.00484
Zn8 0.00476 0.00336 -0.03371
Zn9 0.00042 0.00064 0.00003
Zn10 0.00025 -0.00009 -0.00115
Zn11 0.00092 0.00146 -0.00008
Zn12 -0.00055 -0.00018 -0.00087
Ag1 0.00018 0.00151 0.00303
Ag2 -0.00057 0.00072 0.00097
Ag3 0.00051 -0.00003 0.00157
Au1 -0.00007 0.00041 -0.00023
Au2 -0.00041 -0.00084 0.00019
Au3 0.00060 -0.00007 -0.00005
Au4 0.00275 -0.00054 -0.00103
Au5 0.00243 0.00037 -0.00170
Au6 -0.00100 -0.00082 0.00044
Au7 -0.00047 -0.01505 -0.00828
Au8 -0.00213 0.00060 0.00002
Au9 -0.00474 0.01007 -0.00650
Au10 -0.00112 -0.00164 0.00076
Au11 -0.00171 -0.00133 -0.00483
Au12 0.00061 -0.00186 0.00013
Au13 0.00545 -0.01819 -0.01947
Au14 0.00027 -0.00120 0.00010
Au15 -0.00132 -0.00083 0.00148
Au16 0.00013 0.00041 -0.00613
Au17 0.02273 0.02079 0.08093
Au18 0.00217 0.00185 0.00062
Au19 0.00085 0.00123 0.00102
Au20 -0.00086 0.00078 -0.00131
Au21 -0.01231 0.01220 -0.00860
Au22 -0.00062 0.00090 0.00009
Au23 0.00031 0.00028 0.00029
Au24 -0.00024 -0.00061 0.00081
Au25 -0.00088 -0.00027 -0.00112
Au26 0.00079 -0.00068 0.00109
Au27 -0.00059 -0.00104 0.00018
Au28 0.00029 -0.00073 0.00112
Au29 0.00142 -0.00204 0.00069
Au30 -0.00119 -0.00148 0.00225
Au31 0.00122 0.00145 0.00166
Au32 -0.00120 -0.00207 -0.00135
Au33 0.00031 -0.00075 -0.00011
Au34 -0.00093 0.00040 -0.00100
Au35 -0.00031 0.00090 -0.00046
Au36 -0.00001 -0.00115 -0.00009
Hg1 -0.01126 -0.00483 0.00069
Hg2 0.00057 0.00012 -0.00008
Hg3 0.00076 -0.00037 -0.00222
Tl1 0.00062 0.00008 0.00276
Tl2 0.00208 0.00614 -0.00646

Au18 moved by 0.01500 -0.00009 0.00015
Na1 -0.00019 0.00039 0.00023
Na2 -0.00019 -0.00042 0.00020
Na3 0.00935 -0.00276 -0.00413
Na4 0.00044 -0.00036 -0.00036
Zn1 0.00002 0.00022 0.00011
Zn2 0.00031 -0.00038 0.00031
Zn3 -0.00026 0.00025 0.00124
Zn4 0.00051 -0.00141 0.00041
Zn5 0.01269 -0.00967 -0.00690
Zn6 -0.00349 0.00301 -0.00183
Zn7 -0.00502 0.00110 -0.00258
Zn8 0.00920 0.00633 0.00697
Zn9 0.00036 0.00051 0.00026
Zn10 0.00020 0.00007 -0.00042
Zn11 0.00108 0.00076 0.00005
Zn12 -0.00059 -0.00098 -0.00119
Ag1 -0.00154 0.00131 0.00168
Ag2 0.01283 0.00581 0.00288
Ag3 0.00022 0.00517 -0.00052
Au1 0.00052 0.00020 -0.00008
Au2 -0.00032 -0.00096 0.00023
Au3 0.00009 -0.00250 -0.00094
Au4 0.00249 -0.00122 -0.00099
Au5 0.00095 0.00170 -0.00273
Au6 -0.00156 0.00062 -0.00076
Au7 0.00139 0.00192 0.00102
Au8 -0.00187 0.00034 0.00005
Au9 0.00135 0.00225 -0.00110
Au10 -0.00136 -0.00062 0.00016
Au11 -0.00052 -0.00086 -0.00105
Au12 0.00075 -0.00329 0.00000
Au13 0.00148 0.00042 -0.00279
Au14 -0.00338 -0.00113 0.00197
Au15 -0.00067 0.00023 0.00237
Au16 0.00174 0.00055 -0.00129
Au17 0.01266 0.00714 -0.00774
Au18 -0.06026 0.00619 -0.00549
Au19 0.00140 0.00117 0.00054
Au20 -0.00077 0.00067 -0.00132
Au21 0.00351 0.00047 -0.00011
Au22 0.00752 -0.00833 0.00803
Au23 0.00053 -0.00016 0.00052
Au24 0.00005 -0.00088 0.00035
Au25 -0.00054 0.00016 -0.00119
Au26 0.00130 -0.00069 0.00168
Au27 -0.00040 -0.00098 0.00034
Au28 -0.00211 -0.00048 0.00053
Au29 0.00153 -0.00017 -0.00094
Au30 -0.00187 -0.00011 0.00122
Au31 0.00106 0.00179 0.00185
Au32 -0.00496 -0.00240 -0.00074
Au33 -0.00013 0.00034 -0.00055
Au34 0.00663 -0.01171 0.01194
Au35 -0.00025 0.00043 -0.00085
Au36 -0.00008 -0.00077 0.00178
Hg1 -0.00024 0.00031 0.00015
Hg2 0.00012 0.00115 -0.00294
Hg3 0.00037 -0.00058 -0.00238
Tl1 0.00048 -0.00105 0.00268
Tl2 -0.00254 0.00190 0.00215

Au18 moved by -0.01500 0.00009 -0.00015
Na1 -0.00029 0.00044 0.00011
Na2 -0.00034 -0.00023 0.00018
Na3 -0.00909 0.00341 0.00369
Na4 0.00039 -0.00021 -0.00041
Zn1 -0.00017 0.00032 -0.00002
Zn2 -0.00015 -0.00073 0.00043
Zn3 -0.00033 0.00003 0.00109
Zn4 0.00048 -0.00106 -0.00001
Zn5 -0.01369 0.01152 0.00894
Zn6 0.00320 -0.00447 0.00015
Zn7 0.00252 -0.00012 0.00577
Zn8 -0.01114 -0.00716 -0.00878
Zn9 0.00052 0.00061 -0.00007
Zn10 -0.00004 -0.00018 -0.00072
Zn11 0.00036 0.00127 0.00012
Zn12 -0.00056 -0.00065 -0.00133
Ag1 -0.00134 0.00115 0.00081
Ag2 -0.01239 -0.00401 -0.00087
Ag3 0.00109 -0.00521 0.00359
Au1 -0.00066 0.00040 -0.00014
Au2 -0.00056 -0.00056 0.00033
Au3 -0.00104 0.00130 0.00030
Au4 0.00226 -0.00022 -0.00100
Au5 0.00105 0.00175 -0.00288
Au6 0.00003 -0.00175 0.00215
Au7 0.00075 0.00022 0.00049
Au8 -0.00218 0.00018 0.00027
Au9 0.00146 0.00158 -0.00067
Au10 -0.00056 -0.00197 0.00102
Au11 0.00126 0.00042 -0.00004
Au12 0.00011 0.00028 0.00044
Au13 -0.00007 0.00058 -0.00011
Au14 0.00184 -0.00017 -0.00044
Au15 -0.00111 -0.00063 -0.00195
Au16 0.00135 0.00091 -0.00199
Au17 -0.00766 -0.00551 0.00363
Au18 0.06075 -0.00563 0.00423
Au19 0.00110 0.00132 0.00126
Au20 -0.00089 0.00041 -0.00129
Au21 -0.00179 0.00030 -0.00083
Au22 -0.00720 0.00926 -0.00768
Au23 0.00004 0.00030 -0.00080
Au24 -0.00008 -0.00004 0.00096
Au25 -0.00109 -0.00060 -0.00096
Au26 0.00092 -0.00126 0.00107
Au27 -0.00034 -0.00088 0.00029
Au28 0.00249 -0.00106 -0.00020
Au29 -0.00152 -0.00124 0.00038
Au30 -0.00055 -0.00270 0.00420
Au31 0.00139 0.00121 0.00111
Au32 0.00241 -0.00149 -0.00243
Au33 -0.00035 0.00081 -0.00046
Au34 -0.00968 0.00992 -0.01187
Au35 -0.00067 0.00089 -0.00095
Au36 -0.00102 -0.00238 -0.00305
Hg1 0.00041 0.00070 0.00114
Hg2 0.00120 -0.00066 0.00238
Hg3 0.00061 -0.00032 -0.00171
Tl1 0.00079 -0.00043 0.00227
Tl2 -0.00224 0.00201 0.00085

Au18 moved by 0.00258 0.01478 -0.00004
Na1 -0.00024 0.00047 0.00011
Na2 -0.00017 -0.00024 0.00019
Na3 -0.00194 -0.00014 0.00079
Na4 0.00031 -0.00019 -0.00065
Zn1 0.00003 0.00053 -0.00028
Zn2 0.00004 -0.00042 0.00047
Zn3 -0.00021 -0.00023 0.00046
Zn4 0.00046 -0.00092 0.00020
Zn5 -0.00989 0.00254 0.00491
Zn6 0.00304 0.02098 -0.00539
Zn7 -0.00118 -0.00369 -0.00219
Zn8 0.00806 0.00056 0.00482
Zn9 0.00041 0.00042 0.00023
Zn10 0.00005 0.00004 -0.00083
Zn11 0.00010 0.00121 0.00010
Zn12 -0.00065 -0.00083 -0.00120
Ag1 -0.00169 0.00113 0.00128
Ag2 0.00941 0.00174 0.00303
Ag3 0.00708 0.01810 -0.00522
Au1 0.00001 0.00042 -0.00032
Au2 -0.00047 -0.00058 0.00030
Au3 -0.00265 0.00267 -0.00012
Au4 0.00201 -0.00163 -0.00093
Au5 0.00084 0.00212 -0.00262
Au6 0.00030 -0.00100 0.00144
Au7 0.00181 0.00195 0.00090
Au8 -0.00212 0.00066 0.00026
Au9 0.00184 0.00312 -0.00240
Au10 -0.00035 -0.00151 0.00127
Au11 -0.00030 -0.00059 -0.00062
Au12 -0.00085 0.00164 0.00064
Au13 0.00081 0.00020 -0.00151
Au14 -0.00580 0.01238 0.01933
Au15 -0.00062 -0.00062 0.00091
Au16 0.00152 0.00084 -0.00129
Au17 0.01167 0.00318 -0.00669
Au18 -0.00511 -0.07937 -0.01104
Au19 0.00124 0.00128 0.00097
Au20 -0.00059 0.00042 -0.00132
Au21 0.00115 0.00005 -0.00035
Au22 -0.01003 0.00448 -0.00663
Au23 0.00005 0.00021 0.00054
Au24 -0.00041 -0.00054 0.00065
Au25 -0.00024 0.00036 -0.00092
Au26 0.00140 -0.00089 0.00157
Au27 -0.00064 -0.00073 0.00023
Au28 -0.00002 -0.00086 0.00006
Au29 0.00123 -0.00041 -0.00064
Au30 -0.00020 -0.00173 0.00330
Au31 0.00120 0.00164 0.00151
Au32 -0.00007 0.01250 0.01303
Au33 -0.00011 0.00067 -0.00070
Au34 -0.00932 0.00183 -0.00640
Au35 -0.00082 -0.00057 -0.00032
Au36 -0.00015 -0.00201 0.00026
Hg1 -0.00057 0.00063 0.00067
Hg2 0.00261 -0.00214 -0.00490
Hg3 0.00048 -0.00102 -0.00294
Tl1 0.00080 -0.00005 0.00222
Tl2 -0.00258 0.00193 0.00179

Au18 moved by -0.00258 -0.01478 0.00004
Na1 -0.00025 0.00036 0.00023
Na2 -0.00037 -0.00041 0.00019
Na3 0.00174 0.00099 -0.00102
Na4 0.00051 -0.00037 -0.00012
Zn1 -0.00018 0.00001 0.00037
Zn2 0.00012 -0.00069 0.00027
Zn3 -0.00038 0.00051 0.00186
Zn4 0.00054 -0.00155 0.00020
Zn5 0.00952 -0.00143 -0.00329
Zn6 -0.00363 -0.02428 0.00408
Zn7 -0.00138 0.00471 0.00535
Zn8 -0.00969 -0.00098 -0.00634
Zn9 0.00047 0.00071 -0.00003
Zn10 0.00013 -0.00014 -0.00029
Zn11 0.00135 0.00081 0.00006
Zn12 -0.00050 -0.00081 -0.00131
Ag1 -0.00119 0.00133 0.00120
Ag2 -0.00953 -0.00038 -0.00122
Ag3 -0.00528 -0.01686 0.00780
Au1 -0.00018 0.00018 0.00008
Au2 -0.00040 -0.00094 0.00027
Au3 0.00174 -0.00391 -0.00051
Au4 0.00273 0.00017 -0.00104
Au5 0.00117 0.00133 -0.00299
Au6 -0.00182 -0.00012 -0.00005
Au7 0.00031 0.00018 0.00061
Au8 -0.00194 -0.00014 0.00006
Au9 0.00097 0.00070 0.00068
Au10 -0.00157 -0.00107 -0.00009
Au11 0.00103 0.00015 -0.00047
Au12 0.00168 -0.00460 -0.00020
Au13 0.00062 0.00080 -0.00143
Au14 0.00447 -0.01440 -0.01895
Au15 -0.00117 0.00023 -0.00048
Au16 0.00157 0.00062 -0.00200
Au17 -0.00650 -0.00128 0.00244
Au18 0.00482 0.08076 0.01030
Au19 0.00125 0.00122 0.00085
Au20 -0.00106 0.00065 -0.00129
Au21 0.00066 0.00074 -0.00058
Au22 0.01040 -0.00316 0.00678
Au23 0.00052 -0.00008 -0.00083
Au24 0.00039 -0.00038 0.00067
Au25 -0.00138 -0.00081 -0.00123
Au26 0.00082 -0.00105 0.00118
Au27 -0.00012 -0.00113 0.00042
Au28 0.00041 -0.00067 0.00027
Au29 -0.00124 -0.00101 0.00009
Au30 -0.00224 -0.00106 0.00211
Au31 0.00124 0.00136 0.00144
Au32 -0.00244 -0.01552 -0.01526
Au33 -0.00036 0.00049 -0.00033
Au34 0.00639 -0.00411 0.00687
Au35 -0.00008 0.00193 -0.00149
Au36 -0.00094 -0.00116 -0.00154
Hg1 0.00072 0.00038 0.00062
Hg2 -0.00124 0.00258 0.00427
Hg3 0.00050 0.00010 -0.00116
Tl1 0.00047 -0.00143 0.00272
Tl2 -0.00220 0.00198 0.00123

Au18 moved by 0.00410 0.00079 0.01441
Na1 -0.00018 0.00037 0.00023
Na2 -0.00020 -0.00040 0.00021
Na3 -0.00148 0.00096 -0.00054
Na4 0.00041 -0.00049 -0.00011
Zn1 -0.00021 0.00021 0.00055
Zn2 0.00002 -0.00058 0.00056
Zn3 -0.00028 -0.00050 0.00080
Zn4 0.00034 -0.00144 0.00042
Zn5 -0.00511 0.00279 -0.00201
Zn6 -0.00167 -0.00233 -0.00453
Zn7 -0.00680 -0.00309 0.02969
Zn8 0.01041 0.00556 0.00344
Zn9 0.00049 0.00060 0.00020
Zn10 0.00034 -0.00001 -0.00023
Zn11 0.00112 0.00065 -0.00007
Zn12 -0.00051 -0.00075 -0.00117
Ag1 -0.00133 0.00113 0.00146
Ag2 0.00958 0.00462 0.00168
Ag3 -0.00130 -0.00358 -0.00103
Au1 0.00036 0.00009 0.00010
Au2 -0.00040 -0.00074 0.00030
Au3 -0.00066 -0.00065 -0.00124
Au4 0.00258 -0.00050 -0.00084
Au5 0.00095 0.00175 -0.00235
Au6 -0.00215 0.00075 -0.00042
Au7 0.00114 0.00131 0.00068
Au8 -0.00201 0.00032 0.00012
Au9 0.00095 0.00058 0.00027
Au10 -0.00145 -0.00005 0.00010
Au11 -0.00027 -0.00055 -0.00103
Au12 0.00036 -0.00179 -0.00028
Au13 -0.00005 0.00090 -0.00105
Au14 -0.00459 0.01744 0.01599
Au15 0.00084 0.00040 0.00495
Au16 0.00182 0.00114 -0.00296
Au17 -0.00039 -0.00053 -0.00305
Au18 -0.02026 -0.01207 -0.08215
Au19 0.00122 0.00099 0.00093
Au20 -0.00029 0.00038 -0.00104
Au21 0.00157 0.00043 -0.00068
Au22 0.01387 -0.01130 0.00892
Au23 0.00101 0.00034 -0.00171
Au24 -0.00032 -0.00060 0.00030
Au25 -0.00073 -0.00002 -0.00091
Au26 0.00124 -0.00106 0.00163
Au27 -0.00044 -0.00111 0.00023
Au28 -0.00034 -0.00092 -0.00015
Au29 -0.00030 -0.00051 -0.00033
Au30 -0.00238 -0.00024 0.00166
Au31 0.00125 0.00138 0.00175
Au32 0.00074 0.01503 0.00863
Au33 -0.00011 0.00075 -0.00041
Au34 0.00978 -0.01169 0.00867
Au35 -0.00074 0.00086 -0.00079
Au36 0.00153 -0.00049 0.00349
Hg1 0.00045 0.00059 0.00039
Hg2 -0.00587 -0.00368 0.01126
Hg3 0.00051 -0.00132 -0.00264
Tl1 0.00024 -0.00114 0.00255
Tl2 -0.00230 0.00184 0.00153

Au18 moved by -0.00410 -0.00079 -0.01441
Na1 -0.00031 0.00046 0.00011
Na2 -0.00032 -0.00025 0.00016
Na3 0.00127 -0.00012 0.00033
Na4 0.00041 -0.00007 -0.00067
Zn1 0.00005 0.00033 -0.00044
Zn2 0.00013 -0.00054 0.00018
Zn3 -0.00031 0.00078 0.00154
Zn4 0.00065 -0.00103 -0.00002
Zn5 0.00499 -0.00170 0.00346
Zn6 0.00134 0.00093 0.00285
Zn7 0.00381 0.00382 -0.02453
Zn8 -0.01232 -0.00630 -0.00497
Zn9 0.00039 0.00052 -0.00001
Zn10 -0.00018 -0.00010 -0.00091
Zn11 0.00034 0.00137 0.00022
Zn12 -0.00064 -0.00089 -0.00135
Ag1 -0.00154 0.00133 0.00101
Ag2 -0.00971 -0.00312 0.00004
Ag3 0.00268 0.00353 0.00419
Au1 -0.00053 0.00051 -0.00032
Au2 -0.00047 -0.00078 0.00027
Au3 -0.00029 -0.00055 0.00061
Au4 0.00217 -0.00094 -0.00115
Au5 0.00105 0.00170 -0.00328
Au6 0.00062 -0.00186 0.00180
Au7 0.00101 0.00086 0.00084
Au8 -0.00205 0.00021 0.00019
Au9 0.00186 0.00324 -0.00203
Au10 -0.00048 -0.00253 0.00107
Au11 0.00100 0.00011 -0.00006
Au12 0.00050 -0.00122 0.00072
Au13 0.00146 0.00010 -0.00187
Au14 0.00326 -0.01993 -0.01539
Au15 -0.00268 -0.00080 -0.00462
Au16 0.00129 0.00033 -0.00035
Au17 0.00590 0.00248 -0.00143
Au18 0.02004 0.01347 0.08055
Au19 0.00129 0.00150 0.00087
Au20 -0.00136 0.00071 -0.00158
Au21 0.00024 0.00035 -0.00025
Au22 -0.01313 0.01202 -0.00858
Au23 -0.00045 -0.00021 0.00145
Au24 0.00028 -0.00032 0.00101
Au25 -0.00090 -0.00043 -0.00124
Au26 0.00099 -0.00090 0.00113
Au27 -0.00031 -0.00074 0.00042
Au28 0.00072 -0.00061 0.00048
Au29 0.00029 -0.00091 -0.00021
Au30 -0.00005 -0.00256 0.00375
Au31 0.00120 0.00162 0.00119
Au32 -0.00326 -0.01801 -0.01129
Au33 -0.00037 0.00041 -0.00061
Au34 -0.01308 0.00996 -0.00845
Au35 -0.00018 0.00046 -0.00101
Au36 -0.00256 -0.00265 -0.00468
Hg1 -0.00029 0.00041 0.00090
Hg2 0.00755 0.00441 -0.01248
Hg3 0.00048 0.00040 -0.00146
Tl1 0.00102 -0.00033 0.00239
Tl2 -0.00248 0.00207 0.00148

Au19 moved by 0.01500 -0.00009 0.00015
Na1 -0.00024 0.00029 0.00012
Na2 -0.00024 -0.00036 0.00020
Na3 -0.00103 0.00101 -0.00456
Na4 0.00075 -0.00055 -0.00040
Zn1 -0.00088 0.00026 -0.00027
Zn2 0.00023 -0.00084 0.00053
Zn3 0.00026 0.00058 0.00137
Zn4 0.00070 -0.00122 0.00011
Zn5 0.00012 0.00048 0.00104
Zn6 -0.00009 -0.00080 -0.00079
Zn7 -0.00087 0.00052 0.00129
Zn8 -0.00017 -0.00007 -0.00060
Zn9 0.00049 0.00027 0.00024
Zn10 0.03066 0.01421 0.01292
Zn11 0.00072 0.00128 0.00021
Zn12 -0.00358 0.00638 -0.00398
Ag1 -0.00145 0.00139 0.00231
Ag2 -0.00017 0.00082 0.00087
Ag3 0.00060 -0.00026 0.00162
Au1 0.00019 0.00034 0.00004
Au2 -0.00023 -0.00065 0.00021
Au3 -0.00053 -0.00061 -0.00057
Au4 0.00247 -0.00095 -0.00094
Au5 0.00091 0.00154 -0.00276
Au6 -0.00130 -0.00058 0.00075
Au7 0.00041 0.00210 -0.00044
Au8 -0.00213 0.00018 0.00013
Au9 0.00085 0.00176 -0.00099
Au10 -0.00071 -0.00213 0.00035
Au11 0.00640 -0.01243 0.01183
Au12 0.00066 -0.00173 0.00012
Au13 -0.00223 0.00194 -0.00646
Au14 0.00174 0.00086 -0.00113
Au15 -0.00124 -0.00001 0.00039
Au16 0.02010 -0.01126 -0.01364
Au17 0.00288 0.00110 -0.00184
Au18 -0.00001 0.00044 -0.00051
Au19 -0.08075 -0.00009 -0.00163
Au20 0.01390 0.00954 0.00659
Au21 0.00138 0.00064 0.00158
Au22 0.00018 0.00055 -0.00003
Au23 0.00492 -0.00845 0.00889
Au24 -0.00195 0.00467 -0.00291
Au25 -0.00086 -0.00055 -0.00111
Au26 0.00514 0.00152 -0.00116
Au27 -0.00020 -0.00091 0.00020
Au28 0.00006 -0.00052 0.00035
Au29 -0.00382 0.00026 0.00189
Au30 -0.00072 -0.00028 0.00254
Au31 0.00056 0.00251 0.00045
Au32 -0.00110 -0.00209 -0.00138
Au33 0.00027 -0.00112 -0.00058
Au34 -0.00406 -0.00149 0.00036
Au35 -0.00095 0.00107 -0.00142
Au36 -0.00054 -0.00163 -0.00049
Hg1 0.00014 0.00042 0.00093
Hg2 0.01887 -0.00865 -0.01265
Hg3 0.00066 -0.00048 -0.00182
Tl1 0.00059 -0.00076 0.00246
Tl2 -0.00574 0.00253 0.00216

Au19 moved by -0.01500 0.00009 -0.00015
Na1 -0.00025 0.00054 0.00022
Na2 -0.00029 -0.00030 0.00017
Na3 0.00090 -0.00017 0.00430
Na4 0.00007 -0.00001 -0.00038
Zn1 0.00073 0.00027 0.00034
Zn2 -0.00007 -0.00026 0.00021
Zn3 -0.00085 -0.00030 0.00097
Zn4 0.00030 -0.00125 0.00028
Zn5 -0.00026 0.00066 0.00049
Zn6 -0.00025 -0.00067 -0.00088
Zn7 -0.00169 0.00045 0.00193
Zn8 -0.00109 -0.00032 -0.00069
Zn9 0.00039 0.00085 -0.00005
Zn10 -0.02858 -0.01338 -0.01306
Zn11 0.00074 0.00073 -0.00005
Zn12 0.00233 -0.00805 0.00147
Ag1 -0.00143 0.00108 0.00016
Ag2 -0.00031 0.00051 0.00081
Ag3 0.00077 0.00021 0.00147
Au1 -0.00032 0.00026 -0.00027
Au2 -0.00064 -0.00087 0.00034
Au3 -0.00041 -0.00060 -0.00006
Au4 0.00228 -0.00051 -0.00104
Au5 0.00109 0.00190 -0.00287
Au6 -0.00024 -0.00054 0.00062
Au7 0.00174 0.00007 0.00197
Au8 -0.00192 0.00035 0.00017
Au9 0.00197 0.00207 -0.00078
Au10 -0.00120 -0.00044 0.00083
Au11 -0.00538 0.01147 -0.01242
Au12 0.00019 -0.00128 0.00031
Au13 0.00357 -0.00093 0.00359
Au14 -0.00327 -0.00227 0.00260
Au15 -0.00053 -0.00038 0.00003
Au16 -0.01591 0.01198 0.00968
Au17 0.00257 0.00082 -0.00257
Au18 -0.00030 0.00050 -0.00037
Au19 0.08234 0.00252 0.00295
Au20 -0.01662 -0.00906 -0.00973
Au21 0.00043 0.00014 -0.00249
Au22 -0.00011 0.00083 -0.00008
Au23 -0.00458 0.00899 -0.00958
Au24 0.00201 -0.00567 0.00427
Au25 -0.00076 0.00010 -0.00104
Au26 -0.00288 -0.00342 0.00385
Au27 -0.00055 -0.00094 0.00044
Au28 0.00032 -0.00101 -0.00002
Au29 0.00381 -0.00173 -0.00252
Au30 -0.00170 -0.00250 0.00287
Au31 0.00188 0.00050 0.00249
Au32 -0.00145 -0.00176 -0.00176
Au33 -0.00074 0.00229 -0.00043
Au34 0.00138 -0.00085 0.00026
Au35 0.00003 0.00026 -0.00039
Au36 -0.00055 -0.00153 -0.00078
Hg1 0.00002 0.00059 0.00035
Hg2 -0.01868 0.00983 0.01277
Hg3 0.00032 -0.00044 -0.00227
Tl1 0.00068 -0.00070 0.00248
Tl2 0.00097 0.00139 0.00086

Au19 moved by 0.00258 0.01478 -0.00004
Na1 -0.00038 0.00081 0.00024
Na2 -0.00025 -0.00044 -0.00010
Na3 0.00051 -0.00043 -0.00389
Na4 0.00022 -0.00029 -0.00041
Zn1 -0.00037 0.00005 -0.00021
Zn2 0.00021 -0.00009 0.00028
Zn3 -0.00012 0.00100 0.00123
Zn4 0.00051 -0.00127 -0.00008
Zn5 -0.00005 0.00073 0.00085
Zn6 -0.00012 -0.00054 -0.00080
Zn7 -0.00119 0.00058 0.00148
Zn8 -0.00085 -0.00022 -0.00069
Zn9 0.00060 -0.00012 0.00047
Zn10 0.01823 0.00158 0.00672
Zn11 0.00079 0.00121 -0.00001
Zn12 0.00741 0.03563 -0.01435
Ag1 -0.00140 0.00113 0.00161
Ag2 -0.00023 0.00074 0.00110
Ag3 0.00022 -0.00012 0.00155
Au1 -0.00028 0.00041 -0.00029
Au2 -0.00046 -0.00049 0.00012
Au3 -0.00041 -0.00042 -0.00070
Au4 0.00226 -0.00054 -0.00094
Au5 0.00111 0.00201 -0.00266
Au6 -0.00092 -0.00065 0.00040
Au7 0.00193 0.00054 0.00159
Au8 -0.00207 0.00086 0.00002
Au9 0.00130 0.00187 -0.00098
Au10 -0.00139 -0.00341 0.00095
Au11 -0.00838 0.00201 -0.00782
Au12 0.00014 -0.00124 0.00005
Au13 0.00168 -0.00422 -0.00578
Au14 0.00086 -0.00024 -0.00033
Au15 -0.00100 -0.00037 -0.00006
Au16 -0.00633 0.00100 0.00132
Au17 0.00281 0.00090 -0.00214
Au18 -0.00020 0.00051 -0.00071
Au19 -0.01475 -0.08526 0.00236
Au20 0.01065 0.00083 0.00336
Au21 0.00159 0.00012 0.00059
Au22 0.00003 0.00096 0.00009
Au23 -0.00865 0.00241 -0.00656
Au24 0.00658 0.02207 -0.00843
Au25 -0.00058 -0.00157 -0.00278
Au26 0.00465 0.00044 -0.00051
Au27 -0.00033 -0.00109 0.00065
Au28 0.00034 -0.00089 0.00038
Au29 -0.00110 0.01097 0.01486
Au30 -0.00026 -0.00010 0.00265
Au31 0.00202 0.00102 0.00196
Au32 -0.00126 -0.00192 -0.00174
Au33 -0.00171 0.00445 -0.00048
Au34 -0.00192 -0.00136 -0.00014
Au35 -0.00007 0.00038 -0.00048
Au36 -0.00055 -0.00207 -0.00058
Hg1 0.00026 0.00065 0.00059
Hg2 -0.00899 0.00018 0.00288
Hg3 0.00062 -0.00059 -0.00211
Tl1 0.00120 -0.00060 0.00249
Tl2 -0.00215 0.01250 0.01393

Au19 moved by -0.00258 -0.01478 0.00004
Na1 -0.00010 0.00001 0.00010
Na2 -0.00028 -0.00021 0.00047
Na3 -0.00067 0.00130 0.00364
Na4 0.00061 -0.00027 -0.00036
Zn1 0.00021 0.00049 0.00029
Zn2 -0.00006 -0.00101 0.00045
Zn3 -0.00049 -0.00072 0.00111
Zn4 0.00048 -0.00120 0.00048
Zn5 -0.00009 0.00040 0.00066
Zn6 -0.00022 -0.00095 -0.00086
Zn7 -0.00138 0.00040 0.00174
Zn8 -0.00043 -0.00017 -0.00060
Zn9 0.00027 0.00124 -0.00027
Zn10 -0.01746 -0.00171 -0.00758
Zn11 0.00067 0.00081 0.00019
Zn12 -0.00799 -0.03465 0.01083
Ag1 -0.00148 0.00134 0.00087
Ag2 -0.00026 0.00059 0.00059
Ag3 0.00116 0.00006 0.00154
Au1 0.00014 0.00019 0.00005
Au2 -0.00041 -0.00102 0.00044
Au3 -0.00054 -0.00080 0.00008
Au4 0.00249 -0.00090 -0.00105
Au5 0.00089 0.00144 -0.00296
Au6 -0.00059 -0.00045 0.00098
Au7 0.00023 0.00163 -0.00005
Au8 -0.00197 -0.00034 0.00029
Au9 0.00149 0.00197 -0.00078
Au10 -0.00054 0.00080 0.00022
Au11 0.00942 -0.00253 0.00695
Au12 0.00072 -0.00177 0.00039
Au13 -0.00029 0.00514 0.00297
Au14 -0.00238 -0.00111 0.00177
Au15 -0.00080 -0.00002 0.00048
Au16 0.00953 0.00053 -0.00461
Au17 0.00264 0.00103 -0.00227
Au18 -0.00010 0.00043 -0.00019
Au19 0.01698 0.08670 -0.00081
Au20 -0.01271 0.00031 -0.00612
Au21 0.00022 0.00065 -0.00151
Au22 0.00002 0.00041 -0.00019
Au23 0.00898 -0.00222 0.00608
Au24 -0.00712 -0.02494 0.01048
Au25 -0.00105 0.00110 0.00062
Au26 -0.00240 -0.00239 0.00324
Au27 -0.00041 -0.00076 -0.00003
Au28 0.00004 -0.00064 -0.00005
Au29 0.00109 -0.01171 -0.01463
Au30 -0.00213 -0.00267 0.00278
Au31 0.00042 0.00199 0.00099
Au32 -0.00129 -0.00193 -0.00141
Au33 0.00119 -0.00324 -0.00053
Au34 -0.00078 -0.00096 0.00078
Au35 -0.00084 0.00093 -0.00133
Au36 -0.00053 -0.00108 -0.00070
Hg1 -0.00010 0.00036 0.00070
Hg2 0.01020 0.00028 -0.00343
Hg3 0.00036 -0.00032 -0.00198
Tl1 0.00007 -0.00087 0.00246
Tl2 -0.00263 -0.00897 -0.01145

Au19 moved by 0.00410 0.00079 0.01441
Na1 -0.00024 0.00040 0.00007
Na2 -0.00019 -0.00063 0.00007
Na3 -0.00522 -0.00260 0.01645
Na4 0.00060 -0.00037 -0.00031
Zn1 -0.00010 -0.00010 -0.00029
Zn2 0.00007 -0.00085 0.00069
Zn3 -0.00019 0.00023 0.00144
Zn4 0.00050 -0.00137 0.00009
Zn5 0.00012 0.00104 0.00037
Zn6 -0.00005 -0.00072 -0.00096
Zn7 -0.00136 0.00061 0.00205
Zn8 0.00011 -0.00033 -0.00039
Zn9 0.00037 0.00004 0.00036
Zn10 0.02263 0.00886 0.00424
Zn11 0.00066 0.00117 0.00020
Zn12 -0.00398 -0.00849 -0.00365
Ag1 -0.00058 0.00173 0.00276
Ag2 -0.00025 0.00074 0.00113
Ag3 0.00033 -0.00001 0.00132
Au1 -0.00031 0.00051 -0.00023
Au2 -0.00016 -0.00082 0.00058
Au3 -0.00065 -0.00084 -0.00006
Au4 0.00236 -0.00063 -0.00098
Au5 0.00084 0.00198 -0.00304
Au6 -0.00069 -0.00070 0.00088
Au7 -0.00009 0.00191 -0.00033
Au8 -0.00210 0.00017 0.00026
Au9 0.00138 0.00162 -0.00088
Au10 -0.00088 -0.00094 0.00053
Au11 0.00911 -0.01069 0.00872
Au12 0.00040 -0.00162 0.00044
Au13 -0.00469 -0.00173 0.01738
Au14 -0.00100 -0.00053 0.00081
Au15 -0.00120 -0.00041 0.00009
Au16 -0.00454 0.00247 -0.00518
Au17 0.00297 0.00088 -0.00227
Au18 -0.00046 0.00058 -0.00036
Au19 -0.02300 -0.00246 -0.06704
Au20 0.01097 0.00622 0.00137
Au21 0.00323 0.00106 0.00340
Au22 0.00006 0.00045 0.00041
Au23 0.00974 -0.00883 0.00679
Au24 -0.00290 -0.00251 -0.00253
Au25 -0.00062 -0.00195 -0.00235
Au26 -0.00051 -0.00149 0.00121
Au27 -0.00042 -0.00143 0.00002
Au28 0.00025 -0.00077 0.00065
Au29 -0.00069 0.00904 0.00943
Au30 -0.00067 -0.00091 0.00258
Au31 -0.00009 0.00289 0.00050
Au32 -0.00095 -0.00196 -0.00157
Au33 -0.00048 0.00046 -0.00105
Au34 -0.00194 -0.00162 -0.00042
Au35 -0.00104 0.00108 -0.00146
Au36 -0.00034 -0.00167 -0.00052
Hg1 0.00002 0.00041 0.00117
Hg2 -0.00297 -0.00007 -0.00340
Hg3 0.00057 -0.00045 -0.00195
Tl1 0.00056 -0.00077 0.00248
Tl2 -0.00228 0.01475 0.01023

Au19 moved by -0.00410 -0.00079 -0.01441
Na1 -0.00025 0.00043 0.00028
Na2 -0.00034 -0.00003 0.00030
Na3 0.00478 0.00328 -0.01597
Na4 0.00022 -0.00019 -0.00047
Zn1 -0.00005 0.00064 0.00037
Zn2 0.00008 -0.00025 0.00005
Zn3 -0.00041 0.00006 0.00090
Zn4 0.00050 -0.00109 0.00030
Zn5 -0.00026 0.00009 0.00114
Zn6 -0.00029 -0.00076 -0.00071
Zn7 -0.00121 0.00037 0.00118
Zn8 -0.00138 -0.00005 -0.00091
Zn9 0.00050 0.00107 -0.00016
Zn10 -0.02147 -0.00857 -0.00524
Zn11 0.00080 0.00085 -0.00003
Zn12 0.00288 0.00689 0.00124
Ag1 -0.00233 0.00073 -0.00031
Ag2 -0.00024 0.00058 0.00056
Ag3 0.00105 -0.00005 0.00176
Au1 0.00016 0.00009 0.00000
Au2 -0.00071 -0.00071 -0.00002
Au3 -0.00029 -0.00037 -0.00057
Au4 0.00240 -0.00081 -0.00101
Au5 0.00116 0.00147 -0.00258
Au6 -0.00083 -0.00042 0.00049
Au7 0.00225 0.00026 0.00185
Au8 -0.00195 0.00036 0.00005
Au9 0.00140 0.00223 -0.00089
Au10 -0.00103 -0.00162 0.00064
Au11 -0.00784 0.00967 -0.00939
Au12 0.00046 -0.00139 0.00000
Au13 0.00650 0.00296 -0.02159
Au14 -0.00049 -0.00083 0.00062
Au15 -0.00058 0.00001 0.00033
Au16 0.00764 -0.00098 0.00202
Au17 0.00248 0.00103 -0.00216
Au18 0.00016 0.00036 -0.00053
Au19 0.02477 0.00450 0.06902
Au20 -0.01319 -0.00536 -0.00404
Au21 -0.00140 -0.00027 -0.00427
Au22 0.00000 0.00094 -0.00052
Au23 -0.00966 0.00947 -0.00744
Au24 0.00290 0.00169 0.00377
Au25 -0.00100 0.00151 0.00019
Au26 0.00271 -0.00047 0.00155
Au27 -0.00032 -0.00041 0.00062
Au28 0.00013 -0.00076 -0.00033
Au29 0.00068 -0.00985 -0.00958
Au30 -0.00176 -0.00188 0.00283
Au31 0.00253 0.00011 0.00246
Au32 -0.00160 -0.00188 -0.00158
Au33 0.00000 0.00068 0.00004
Au34 -0.00075 -0.00071 0.00107
Au35 0.00013 0.00024 -0.00034
Au36 -0.00075 -0.00149 -0.00075
Hg1 0.00014 0.00060 0.00012
Hg2 0.00434 0.00054 0.00278
Hg3 0.00041 -0.00047 -0.00215
Tl1 0.00071 -0.00070 0.00247
Tl2 -0.00248 -0.01135 -0.00749

Au20 moved by 0.01500 -0.00009 0.00015
Na1 -0.00010 0.00022 0.00003
Na2 -0.00006 -0.00033 0.00014
Na3 -0.00003 0.00048 0.00014
Na4 0.00041 -0.00040 -0.00042
Zn1 0.02907 0.01406 0.01326
Zn2 0.00014 -0.00081 0.00043
Zn3 -0.00318 0.00495 -0.00077
Zn4 0.00040 -0.00102 0.00036
Zn5 0.00010 0.00048 0.00080
Zn6 0.00000 -0.00077 -0.00064
Zn7 -0.00078 0.00078 0.00155
Zn8 -0.00019 -0.00026 -0.00097
Zn9 0.00067 0.00030 0.00016
Zn10 -0.00094 -0.00002 -0.00079
Zn11 0.00100 0.00114 -0.00001
Zn12 -0.00003 -0.00050 -0.00112
Ag1 -0.00338 0.00269 -0.00365
Ag2 -0.00014 0.00066 0.00094
Ag3 0.00063 -0.00004 0.00155
Au1 0.00405 0.00307 -0.00265
Au2 -0.00037 -0.00087 0.00035
Au3 -0.00057 -0.00026 -0.00002
Au4 0.00251 -0.00069 -0.00110
Au5 0.00128 0.00253 -0.00310
Au6 -0.00465 0.00060 0.00308
Au7 0.00122 0.00096 0.00101
Au8 -0.00281 0.00143 -0.00098
Au9 -0.00047 0.00125 -0.00128
Au10 -0.00042 -0.00211 0.00035
Au11 0.00046 -0.00026 -0.00036
Au12 -0.00003 -0.00109 -0.00037
Au13 0.00344 0.00172 -0.00335
Au14 -0.00396 0.00114 -0.00523
Au15 0.02016 -0.01374 -0.01262
Au16 0.00074 0.00100 -0.00155
Au17 0.00265 0.00096 -0.00215
Au18 -0.00009 0.00070 0.00008
Au19 0.01705 0.01081 0.00890
Au20 -0.08689 0.00038 0.00101
Au21 0.00114 0.00021 -0.00019
Au22 0.00040 0.00109 0.00183
Au23 -0.00140 0.00732 -0.00342
Au24 0.00348 -0.00782 0.00838
Au25 -0.00076 -0.00017 -0.00114
Au26 0.00151 -0.00095 0.00145
Au27 -0.00025 -0.00109 0.00055
Au28 0.00022 -0.00090 -0.00006
Au29 -0.00030 -0.00063 -0.00022
Au30 -0.00111 -0.00167 0.00275
Au31 0.00115 0.00139 0.00148
Au32 -0.00201 -0.00098 -0.00279
Au33 0.00000 0.00009 -0.00072
Au34 -0.00167 -0.00121 0.00000
Au35 -0.00034 0.00052 -0.00101
Au36 0.00496 -0.01291 0.01082
Hg1 0.00018 0.00051 0.00079
Hg2 -0.00318 0.00100 0.00073
Hg3 0.00058 -0.00076 -0.00196
Tl1 0.00071 -0.00081 0.00277
Tl2 0.01977 -0.01137 -0.01106

Au20 moved by -0.01500 0.00009 -0.00015
Na1 -0.00038 0.00060 0.00032
Na2 -0.00047 -0.00032 0.00023
Na3 -0.00015 0.00035 -0.00037
Na4 0.00041 -0.00017 -0.00035
Zn1 -0.03116 -0.01448 -0.01421
Zn2 0.00001 -0.00030 0.00032
Zn3 0.00266 -0.00463 0.00309
Zn4 0.00059 -0.00144 0.00003
Zn5 -0.00025 0.00066 0.00073
Zn6 -0.00034 -0.00072 -0.00100
Zn7 -0.00181 0.00020 0.00167
Zn8 -0.00110 -0.00013 -0.00031
Zn9 0.00021 0.00082 0.00004
Zn10 0.00112 -0.00006 -0.00032
Zn11 0.00046 0.00087 0.00017
Zn12 -0.00111 -0.00113 -0.00140
Ag1 0.00043 -0.00021 0.00611
Ag2 -0.00035 0.00066 0.00074
Ag3 0.00075 0.00000 0.00154
Au1 -0.00422 -0.00253 0.00247
Au2 -0.00051 -0.00066 0.00020
Au3 -0.00037 -0.00095 -0.00063
Au4 0.00225 -0.00076 -0.00088
Au5 0.00071 0.00089 -0.00252
Au6 0.00315 -0.00165 -0.00165
Au7 0.00094 0.00121 0.00052
Au8 -0.00124 -0.00091 0.00129
Au9 0.00326 0.00261 -0.00046
Au10 -0.00150 -0.00049 0.00082
Au11 0.00028 -0.00019 -0.00073
Au12 0.00089 -0.00191 0.00080
Au13 -0.00199 -0.00069 0.00037
Au14 0.00253 -0.00253 0.00666
Au15 -0.02324 0.01421 0.01381
Au16 0.00231 0.00046 -0.00176
Au17 0.00279 0.00095 -0.00227
Au18 -0.00021 0.00024 -0.00098
Au19 -0.01348 -0.00770 -0.00654
Au20 0.08645 0.00065 -0.00313
Au21 0.00067 0.00057 -0.00074
Au22 -0.00035 0.00028 -0.00195
Au23 0.00188 -0.00709 0.00308
Au24 -0.00336 0.00658 -0.00672
Au25 -0.00087 -0.00029 -0.00102
Au26 0.00071 -0.00100 0.00129
Au27 -0.00049 -0.00076 0.00009
Au28 0.00016 -0.00064 0.00039
Au29 0.00031 -0.00079 -0.00033
Au30 -0.00131 -0.00113 0.00266
Au31 0.00129 0.00160 0.00148
Au32 -0.00055 -0.00287 -0.00037
Au33 -0.00049 0.00105 -0.00029
Au34 -0.00104 -0.00111 0.00065
Au35 -0.00058 0.00080 -0.00078
Au36 -0.00629 0.01020 -0.01256
Hg1 -0.00002 0.00050 0.00049
Hg2 0.00452 -0.00052 -0.00130
Hg3 0.00040 -0.00016 -0.00213
Tl1 0.00056 -0.00065 0.00217
Tl2 -0.02343 0.01457 0.01342

Au20 moved by 0.00258 0.01478 -0.00004
Na1 -0.00036 0.00040 0.00019
Na2 -0.00036 -0.00018 0.00036
Na3 0.00001 0.00032 -0.00003
Na4 0.00020 0.00010 -0.00040
Zn1 0.01818 0.00236 0.00752
Zn2 0.00038 -0.00095 0.00049
Zn3 0.00464 0.02716 -0.00829
Zn4 0.00053 -0.00108 0.00002
Zn5 -0.00008 0.00071 0.00085
Zn6 -0.00010 -0.00053 -0.00082
Zn7 -0.00152 0.00051 0.00153
Zn8 -0.00067 -0.00001 -0.00075
Zn9 0.00069 0.00095 0.00013
Zn10 -0.00009 -0.00034 -0.00074
Zn11 0.00069 0.00100 -0.00019
Zn12 -0.00019 -0.00006 -0.00117
Ag1 0.00005 -0.00198 -0.00397
Ag2 -0.00008 0.00086 0.00082
Ag3 0.00071 -0.00061 0.00047
Au1 0.00371 0.00166 -0.00210
Au2 -0.00024 -0.00191 -0.00135
Au3 -0.00011 -0.00055 0.00003
Au4 0.00245 -0.00094 -0.00067
Au5 0.00182 0.00254 -0.00288
Au6 -0.00177 0.00908 0.01244
Au7 0.00097 0.00120 0.00067
Au8 -0.00113 -0.00033 0.00081
Au9 0.00055 0.00166 -0.00135
Au10 -0.00230 0.00137 0.00071
Au11 0.00041 -0.00058 -0.00053
Au12 0.00088 -0.00177 0.00061
Au13 0.00254 0.00116 -0.00251
Au14 0.00072 -0.00530 -0.00561
Au15 -0.01007 -0.00013 0.00359
Au16 0.00131 0.00048 -0.00216
Au17 0.00290 0.00110 -0.00251
Au18 -0.00002 0.00037 -0.00056
Au19 0.01317 0.00148 0.00573
Au20 -0.01633 -0.07450 0.00131
Au21 0.00101 0.00065 -0.00019
Au22 0.00042 0.00029 0.00098
Au23 0.00799 0.02714 -0.00882
Au24 -0.00708 0.00065 -0.00408
Au25 -0.00085 -0.00002 -0.00119
Au26 0.00096 -0.00094 0.00130
Au27 -0.00046 -0.00065 0.00035
Au28 0.00022 -0.00065 -0.00022
Au29 -0.00006 -0.00082 -0.00055
Au30 -0.00112 -0.00105 0.00266
Au31 0.00119 0.00214 0.00133
Au32 -0.00043 -0.00254 -0.00064
Au33 -0.00037 -0.00100 -0.00013
Au34 -0.00153 -0.00112 0.00023
Au35 -0.00065 0.00076 -0.00130
Au36 -0.00967 0.00107 -0.00795
Hg1 -0.00017 0.00052 0.00066
Hg2 0.00044 0.00961 0.01230
Hg3 0.00069 -0.00028 -0.00208
Tl1 0.00048 -0.00076 0.00240
Tl2 -0.01306 0.00227 0.00519

Au20 moved by -0.00258 -0.01478 0.00004
Na1 -0.00012 0.00043 0.00016
Na2 -0.00017 -0.00047 0.00001
Na3 -0.00020 0.00051 -0.00020
Na4 0.00062 -0.00066 -0.00037
Zn1 -0.01895 -0.00178 -0.00772
Zn2 -0.00022 -0.00016 0.00024
Zn3 -0.00561 -0.02905 0.01142
Zn4 0.00046 -0.00139 0.00037
Zn5 -0.00006 0.00043 0.00068
Zn6 -0.00025 -0.00095 -0.00082
Zn7 -0.00105 0.00047 0.00170
Zn8 -0.00062 -0.00037 -0.00055
Zn9 0.00020 0.00016 0.00007
Zn10 0.00027 0.00024 -0.00039
Zn11 0.00078 0.00101 0.00036
Zn12 -0.00093 -0.00157 -0.00134
Ag1 -0.00292 0.00438 0.00643
Ag2 -0.00040 0.00046 0.00086
Ag3 0.00066 0.00054 0.00260
Au1 -0.00388 -0.00105 0.00188
Au2 -0.00063 0.00041 0.00193
Au3 -0.00083 -0.00067 -0.00067
Au4 0.00230 -0.00051 -0.00130
Au5 0.00015 0.00086 -0.00275
Au6 0.00024 -0.01074 -0.01171
Au7 0.00118 0.00098 0.00085
Au8 -0.00291 0.00085 -0.00049
Au9 0.00225 0.00218 -0.00042
Au10 0.00043 -0.00403 0.00046
Au11 0.00032 0.00013 -0.00056
Au12 -0.00003 -0.00123 -0.00017
Au13 -0.00111 -0.00018 -0.00044
Au14 -0.00221 0.00402 0.00701
Au15 0.00819 -0.00035 -0.00317
Au16 0.00179 0.00098 -0.00114
Au17 0.00255 0.00082 -0.00191
Au18 -0.00029 0.00056 -0.00034
Au19 -0.01027 0.00097 -0.00377
Au20 0.01477 0.07599 -0.00360
Au21 0.00081 0.00012 -0.00075
Au22 -0.00036 0.00109 -0.00109
Au23 -0.00685 -0.02499 0.00782
Au24 0.00723 -0.00160 0.00555
Au25 -0.00078 -0.00044 -0.00097
Au26 0.00126 -0.00100 0.00144
Au27 -0.00028 -0.00121 0.00029
Au28 0.00016 -0.00089 0.00054
Au29 0.00005 -0.00061 -0.00001
Au30 -0.00130 -0.00175 0.00276
Au31 0.00125 0.00085 0.00163
Au32 -0.00213 -0.00130 -0.00252
Au33 -0.00011 0.00218 -0.00088
Au34 -0.00116 -0.00121 0.00041
Au35 -0.00027 0.00056 -0.00050
Au36 0.00831 -0.00417 0.00647
Hg1 0.00033 0.00049 0.00062
Hg2 0.00089 -0.00874 -0.01233
Hg3 0.00028 -0.00063 -0.00202
Tl1 0.00078 -0.00071 0.00255
Tl2 0.00841 0.00172 -0.00221

Au20 moved by 0.00410 0.00079 0.01441
Na1 -0.00001 0.00031 0.00035
Na2 -0.00033 -0.00009 0.00027
Na3 0.00005 0.00042 0.00024
Na4 0.00034 -0.00024 -0.00056
Zn1 0.02270 0.00946 0.00535
Zn2 0.00003 -0.00092 0.00061
Zn3 -0.00306 -0.00645 -0.00138
Zn4 0.00053 -0.00114 0.00035
Zn5 0.00007 0.00072 0.00072
Zn6 -0.00011 -0.00045 -0.00112
Zn7 -0.00065 0.00052 0.00196
Zn8 -0.00070 -0.00020 -0.00029
Zn9 0.00045 0.00038 0.00041
Zn10 0.00003 -0.00035 -0.00110
Zn11 0.00093 0.00095 0.00002
Zn12 -0.00046 -0.00078 -0.00106
Ag1 -0.00780 -0.00252 0.02128
Ag2 -0.00012 0.00054 0.00139
Ag3 0.00067 -0.00109 0.00099
Au1 -0.00119 -0.00017 -0.00042
Au2 -0.00013 -0.00250 -0.00079
Au3 -0.00024 -0.00061 0.00024
Au4 0.00234 -0.00113 -0.00123
Au5 0.00143 0.00214 -0.00320
Au6 -0.00116 0.00967 0.00742
Au7 0.00125 0.00097 0.00077
Au8 -0.00338 0.00168 -0.00084
Au9 0.00055 0.00152 -0.00155
Au10 -0.00119 -0.00148 0.00012
Au11 0.00064 -0.00034 -0.00025
Au12 -0.00020 -0.00103 -0.00022
Au13 -0.00016 0.00047 -0.00139
Au14 -0.00744 -0.00492 0.02521
Au15 -0.00795 0.00195 -0.00395
Au16 0.00094 0.00023 -0.00165
Au17 0.00232 0.00100 -0.00209
Au18 -0.00015 0.00051 -0.00003
Au19 0.01403 0.00706 0.00353
Au20 -0.02146 -0.00179 -0.06967
Au21 0.00109 0.00046 -0.00080
Au22 0.00212 0.00127 0.00368
Au23 -0.00261 -0.00332 -0.00458
Au24 0.00831 -0.00846 0.00601
Au25 -0.00076 -0.00029 -0.00086
Au26 0.00120 -0.00094 0.00105
Au27 -0.00021 -0.00080 0.00029
Au28 0.00004 -0.00110 0.00041
Au29 0.00015 -0.00068 -0.00002
Au30 -0.00145 -0.00139 0.00273
Au31 0.00112 0.00149 0.00156
Au32 -0.00235 -0.00112 -0.00255
Au33 -0.00024 0.00064 -0.00051
Au34 -0.00129 -0.00133 0.00029
Au35 -0.00044 0.00034 -0.00094
Au36 0.01009 -0.01333 0.00843
Hg1 0.00007 0.00068 0.00114
Hg2 0.00057 0.01321 0.00787
Hg3 0.00050 -0.00048 -0.00180
Tl1 0.00066 -0.00066 0.00276
Tl2 -0.00801 0.00353 -0.00263

Au20 moved by -0.00410 -0.00079 -0.01441
Na1 -0.00047 0.00052 -0.00001
Na2 -0.00020 -0.00056 0.00011
Na3 -0.00022 0.00041 -0.00047
Na4 0.00048 -0.00033 -0.00022
Zn1 -0.02388 -0.00932 -0.00541
Zn2 0.00013 -0.00017 0.00013
Zn3 0.00244 0.00672 0.00362
Zn4 0.00047 -0.00133 0.00003
Zn5 -0.00022 0.00042 0.00081
Zn6 -0.00024 -0.00103 -0.00051
Zn7 -0.00193 0.00046 0.00127
Zn8 -0.00059 -0.00018 -0.00101
Zn9 0.00044 0.00074 -0.00021
Zn10 0.00016 0.00025 -0.00003
Zn11 0.00053 0.00106 0.00014
Zn12 -0.00068 -0.00085 -0.00146
Ag1 0.00535 0.00526 -0.02010
Ag2 -0.00036 0.00079 0.00029
Ag3 0.00071 0.00103 0.00210
Au1 0.00107 0.00078 0.00016
Au2 -0.00075 0.00098 0.00135
Au3 -0.00070 -0.00061 -0.00086
Au4 0.00241 -0.00033 -0.00075
Au5 0.00057 0.00129 -0.00242
Au6 -0.00037 -0.01129 -0.00636
Au7 0.00090 0.00120 0.00076
Au8 -0.00068 -0.00116 0.00115
Au9 0.00224 0.00232 -0.00022
Au10 -0.00072 -0.00110 0.00106
Au11 0.00009 -0.00011 -0.00084
Au12 0.00105 -0.00197 0.00065
Au13 0.00156 0.00051 -0.00154
Au14 0.00547 0.00322 -0.02224
Au15 0.00623 -0.00241 0.00422
Au16 0.00215 0.00123 -0.00165
Au17 0.00313 0.00092 -0.00233
Au18 -0.00016 0.00043 -0.00085
Au19 -0.01097 -0.00433 -0.00166
Au20 0.02059 0.00314 0.06725
Au21 0.00072 0.00031 -0.00012
Au22 -0.00210 0.00009 -0.00386
Au23 0.00315 0.00335 0.00436
Au24 -0.00795 0.00714 -0.00441
Au25 -0.00088 -0.00016 -0.00130
Au26 0.00102 -0.00100 0.00168
Au27 -0.00053 -0.00106 0.00035
Au28 0.00034 -0.00043 -0.00009
Au29 -0.00016 -0.00074 -0.00054
Au30 -0.00097 -0.00142 0.00269
Au31 0.00132 0.00151 0.00139
Au32 -0.00021 -0.00271 -0.00060
Au33 -0.00025 0.00050 -0.00049
Au34 -0.00139 -0.00101 0.00035
Au35 -0.00048 0.00098 -0.00086
Au36 -0.01177 0.01077 -0.01014
Hg1 0.00008 0.00032 0.00013
Hg2 0.00076 -0.01219 -0.00812
Hg3 0.00048 -0.00043 -0.00230
Tl1 0.00062 -0.00081 0.00219
Tl2 0.00322 0.00040 0.00570

Au21 moved by 0.01500 -0.00009 0.00015
Na1 -0.00020 0.00041 0.00023
Na2 -0.00026 -0.00034 0.00028
Na3 0.01138 0.00578 0.00371
Na4 0.00042 -0.00031 -0.00027
Zn1 -0.00014 0.00010 0.00016
Zn2 0.00004 -0.00034 0.00030
Zn3 0.00004 0.00014 0.00114
Zn4 0.00055 -0.00136 0.00028
Zn5 0.01134 0.00809 0.00971
Zn6 0.00011 -0.00103 -0.00082
Zn7 -0.00103 0.00062 0.00188
Zn8 0.01300 -0.01139 -0.00891
Zn9 0.00048 0.00068 0.00014
Zn10 -0.00356 0.00077 -0.00504
Zn11 -0.00292 0.00455 -0.00050
Zn12 -0.00046 -0.00090 -0.00116
Ag1 -0.00180 0.00242 -0.00218
Ag2 0.00674 0.00051 -0.00150
Ag3 0.00069 -0.00041 0.00136
Au1 0.00029 0.00046 0.00003
Au2 -0.00021 -0.00182 0.00040
Au3 -0.00034 -0.00077 -0.00026
Au4 0.00239 -0.00090 -0.00113
Au5 0.00060 0.00224 -0.00352
Au6 -0.00072 -0.00060 0.00076
Au7 0.00150 -0.00053 0.00044
Au8 -0.00185 0.00000 0.00018
Au9 0.00056 0.00324 -0.00221
Au10 -0.00097 -0.00141 0.00080
Au11 -0.00181 -0.00267 -0.00081
Au12 0.00060 -0.00062 0.00025
Au13 0.00095 0.00076 0.00081
Au14 -0.00205 -0.00003 0.00105
Au15 -0.00028 -0.00027 -0.00114
Au16 0.00170 0.00102 -0.00127
Au17 0.01147 -0.01071 0.00986
Au18 0.00255 0.00025 -0.00050
Au19 0.00173 0.00188 0.00318
Au20 -0.00059 0.00061 -0.00118
Au21 -0.05813 0.00705 -0.00608
Au22 0.00140 0.00140 -0.00049
Au23 0.00033 0.00004 -0.00021
Au24 -0.00016 -0.00024 0.00093
Au25 -0.00017 -0.00262 -0.00165
Au26 0.00164 -0.00094 0.00153
Au27 -0.00041 -0.00098 0.00046
Au28 -0.00453 -0.00325 -0.00086
Au29 0.00721 -0.00741 0.00828
Au30 -0.00130 -0.00117 0.00250
Au31 0.00092 0.00132 0.00153
Au32 -0.00314 -0.00227 -0.00160
Au33 -0.00106 0.00170 -0.00182
Au34 0.00943 0.00547 -0.00631
Au35 -0.00038 0.00073 -0.00112
Au36 -0.00024 -0.00163 -0.00130
Hg1 -0.00050 0.00388 -0.00047
Hg2 0.00046 0.00061 -0.00005
Hg3 0.00073 -0.00034 -0.00216
Tl1 0.00047 -0.00140 0.00265
Tl2 -0.00251 0.00192 0.00166

Au21 moved by -0.01500 0.00009 -0.00015
Na1 -0.00029 0.00042 0.00011
Na2 -0.00026 -0.00031 0.00010
Na3 -0.01211 -0.00524 -0.00415
Na4 0.00040 -0.00025 -0.00051
Zn1 -0.00001 0.00045 -0.00007
Zn2 0.00011 -0.00076 0.00045
Zn3 -0.00062 0.00016 0.00119
Zn4 0.00045 -0.00110 0.00012
Zn5 -0.01077 -0.00647 -0.00761
Zn6 -0.00044 -0.00046 -0.00085
Zn7 -0.00152 0.00036 0.00135
Zn8 -0.01344 0.01029 0.00710
Zn9 0.00040 0.00045 0.00004
Zn10 0.00368 -0.00088 0.00395
Zn11 0.00433 -0.00254 0.00067
Zn12 -0.00068 -0.00072 -0.00136
Ag1 -0.00105 0.00003 0.00469
Ag2 -0.00783 0.00102 0.00348
Ag3 0.00069 0.00035 0.00172
Au1 -0.00044 0.00014 -0.00026
Au2 -0.00066 0.00030 0.00016
Au3 -0.00059 -0.00045 -0.00038
Au4 0.00236 -0.00054 -0.00086
Au5 0.00141 0.00121 -0.00209
Au6 -0.00081 -0.00051 0.00060
Au7 0.00064 0.00270 0.00108
Au8 -0.00220 0.00053 0.00014
Au9 0.00225 0.00060 0.00043
Au10 -0.00095 -0.00117 0.00037
Au11 0.00254 0.00227 -0.00026
Au12 0.00026 -0.00236 0.00020
Au13 0.00047 0.00023 -0.00375
Au14 0.00052 -0.00133 0.00039
Au15 -0.00150 -0.00015 0.00153
Au16 0.00140 0.00044 -0.00203
Au17 -0.00565 0.01208 -0.01370
Au18 -0.00276 0.00068 -0.00040
Au19 0.00077 0.00062 -0.00137
Au20 -0.00107 0.00048 -0.00142
Au21 0.05886 -0.00616 0.00530
Au22 -0.00136 -0.00003 0.00039
Au23 0.00024 0.00010 -0.00007
Au24 0.00013 -0.00070 0.00039
Au25 -0.00145 0.00217 -0.00050
Au26 0.00058 -0.00100 0.00121
Au27 -0.00034 -0.00088 0.00018
Au28 0.00494 0.00165 0.00108
Au29 -0.00749 0.00642 -0.00931
Au30 -0.00112 -0.00163 0.00291
Au31 0.00152 0.00167 0.00143
Au32 0.00058 -0.00158 -0.00156
Au33 0.00058 -0.00054 0.00080
Au34 -0.01166 -0.00748 0.00664
Au35 -0.00053 0.00058 -0.00068
Au36 -0.00085 -0.00152 0.00003
Hg1 0.00072 -0.00286 0.00174
Hg2 0.00087 -0.00011 -0.00051
Hg3 0.00025 -0.00057 -0.00194
Tl1 0.00080 -0.00007 0.00230
Tl2 -0.00228 0.00199 0.00136

Au21 moved by 0.00258 0.01478 -0.00004
Na1 -0.00027 0.00067 0.00032
Na2 -0.00034 0.00003 -0.00006
Na3 0.00708 0.00242 0.00239
Na4 0.00044 -0.00033 -0.00035
Zn1 -0.00011 0.00033 0.00014
Zn2 0.00009 -0.00072 -0.00008
Zn3 -0.00023 0.00031 0.00124
Zn4 0.00067 -0.00126 0.00033
Zn5 0.00981 0.00156 0.00700
Zn6 -0.00053 -0.00060 -0.00084
Zn7 -0.00144 0.00043 0.00133
Zn8 -0.00892 0.00172 0.00310
Zn9 0.00043 0.00101 0.00012
Zn10 0.00034 -0.00394 -0.00437
Zn11 0.00387 0.02481 -0.00461
Zn12 -0.00046 -0.00061 -0.00168
Ag1 -0.00021 -0.00087 -0.00249
Ag2 -0.00307 0.00068 0.00196
Ag3 0.00036 -0.00013 0.00145
Au1 0.00023 0.00025 -0.00019
Au2 -0.00117 -0.00269 0.00065
Au3 -0.00022 -0.00036 -0.00035
Au4 0.00216 -0.00040 -0.00086
Au5 0.00141 0.00154 -0.00178
Au6 -0.00090 -0.00048 0.00109
Au7 -0.00054 0.00452 0.00100
Au8 -0.00261 -0.00151 0.00062
Au9 0.00233 0.00153 -0.00015
Au10 -0.00112 -0.00075 0.00081
Au11 0.00185 0.00709 0.00897
Au12 0.00078 -0.00054 0.00047
Au13 0.00106 0.00011 -0.00062
Au14 -0.00027 -0.00059 0.00065
Au15 -0.00077 -0.00055 0.00001
Au16 0.00187 0.00078 -0.00170
Au17 -0.00605 0.00421 -0.00926
Au18 0.00038 0.00007 -0.00042
Au19 0.00156 0.00105 0.00191
Au20 -0.00096 0.00085 -0.00117
Au21 -0.00309 -0.07851 -0.01330
Au22 0.00114 0.00099 -0.00019
Au23 0.00053 -0.00006 -0.00021
Au24 -0.00008 -0.00042 0.00073
Au25 -0.00293 0.00290 -0.00083
Au26 0.00116 -0.00082 0.00170
Au27 -0.00020 -0.00075 0.00024
Au28 -0.00530 0.01578 0.02542
Au29 -0.01031 0.00386 -0.00832
Au30 -0.00082 0.00005 0.00105
Au31 0.00108 0.00134 0.00133
Au32 -0.00199 -0.00205 -0.00179
Au33 0.00068 0.00011 0.00011
Au34 0.00723 0.00122 -0.00447
Au35 -0.00048 0.00095 -0.00086
Au36 -0.00065 -0.00161 -0.00083
Hg1 0.00814 0.01687 -0.00540
Hg2 0.00023 0.00023 -0.00022
Hg3 0.00068 -0.00045 -0.00241
Tl1 0.00089 -0.00116 0.00262
Tl2 -0.00244 0.00187 0.00105

Au21 moved by -0.00258 -0.01478 0.00004
Na1 -0.00021 0.00015 0.00002
Na2 -0.00019 -0.00069 0.00044
Na3 -0.00746 -0.00161 -0.00269
Na4 0.00039 -0.00024 -0.00042
Zn1 -0.00005 0.00023 -0.00006
Zn2 0.00006 -0.00039 0.00084
Zn3 -0.00037 -0.00002 0.00110
Zn4 0.00032 -0.00120 0.00006
Zn5 -0.00959 -0.00041 -0.00524
Zn6 0.00020 -0.00088 -0.00083
Zn7 -0.00113 0.00055 0.00188
Zn8 0.00787 -0.00212 -0.00450
Zn9 0.00045 0.00013 0.00008
Zn10 -0.00018 0.00380 0.00331
Zn11 -0.00218 -0.02100 0.00443
Zn12 -0.00068 -0.00102 -0.00084
Ag1 -0.00269 0.00340 0.00505
Ag2 0.00260 0.00062 -0.00028
Ag3 0.00102 0.00007 0.00163
Au1 -0.00037 0.00034 -0.00004
Au2 0.00032 0.00122 -0.00012
Au3 -0.00074 -0.00087 -0.00029
Au4 0.00259 -0.00104 -0.00114
Au5 0.00060 0.00191 -0.00383
Au6 -0.00064 -0.00064 0.00029
Au7 0.00273 -0.00240 0.00052
Au8 -0.00145 0.00199 -0.00029
Au9 0.00050 0.00229 -0.00161
Au10 -0.00081 -0.00184 0.00036
Au11 -0.00114 -0.00810 -0.01078
Au12 0.00010 -0.00242 -0.00002
Au13 0.00036 0.00087 -0.00233
Au14 -0.00124 -0.00078 0.00078
Au15 -0.00102 0.00014 0.00041
Au16 0.00123 0.00067 -0.00160
Au17 0.01178 -0.00239 0.00507
Au18 -0.00069 0.00086 -0.00048
Au19 0.00094 0.00145 -0.00010
Au20 -0.00069 0.00024 -0.00143
Au21 0.00472 0.07861 0.01173
Au22 -0.00109 0.00039 0.00009
Au23 0.00004 0.00020 -0.00008
Au24 0.00005 -0.00051 0.00059
Au25 0.00126 -0.00333 -0.00132
Au26 0.00107 -0.00113 0.00104
Au27 -0.00053 -0.00110 0.00041
Au28 0.00543 -0.01660 -0.02389
Au29 0.01001 -0.00521 0.00752
Au30 -0.00161 -0.00283 0.00432
Au31 0.00136 0.00166 0.00162
Au32 -0.00058 -0.00179 -0.00136
Au33 -0.00116 0.00105 -0.00112
Au34 -0.00968 -0.00354 0.00498
Au35 -0.00043 0.00037 -0.00093
Au36 -0.00044 -0.00154 -0.00044
Hg1 -0.00843 -0.01714 0.00720
Hg2 0.00112 0.00028 -0.00034
Hg3 0.00031 -0.00046 -0.00169
Tl1 0.00038 -0.00030 0.00232
Tl2 -0.00234 0.00203 0.00197

Au21 moved by 0.00410 0.00079 0.01441
Na1 -0.00023 0.00056 0.00037
Na2 -0.00018 -0.00051 0.00029
Na3 0.00748 0.00389 0.00092
Na4 0.00042 -0.00036 -0.00022
Zn1 0.00000 0.00039 0.00010
Zn2 0.00006 -0.00105 0.00005
Zn3 -0.00019 0.00015 0.00127
Zn4 0.00071 -0.00122 0.00024
Zn5 0.01302 0.00731 0.00536
Zn6 0.00004 -0.00097 -0.00074
Zn7 -0.00090 0.00052 0.00207
Zn8 -0.00535 0.00224 -0.00292
Zn9 0.00045 0.00062 0.00026
Zn10 -0.00479 -0.00283 0.02470
Zn11 -0.00065 -0.00087 -0.00334
Zn12 -0.00082 -0.00102 -0.00074
Ag1 -0.00550 -0.00157 0.01003
Ag2 -0.00281 0.00142 -0.00024
Ag3 0.00093 -0.00006 0.00129
Au1 0.00058 0.00029 -0.00009
Au2 -0.00032 -0.00015 0.00021
Au3 -0.00053 -0.00043 -0.00008
Au4 0.00236 -0.00063 -0.00092
Au5 0.00051 0.00274 -0.00327
Au6 -0.00072 -0.00067 0.00073
Au7 0.00108 0.00105 0.00017
Au8 -0.00226 0.00038 0.00027
Au9 0.00015 0.00297 -0.00170
Au10 -0.00093 -0.00111 0.00108
Au11 0.00291 0.00930 0.00472
Au12 0.00045 -0.00135 -0.00009
Au13 0.00259 0.00094 0.00324
Au14 -0.00065 -0.00064 0.00049
Au15 -0.00180 0.00012 0.00075
Au16 0.00183 0.00096 -0.00185
Au17 0.01433 -0.01044 0.00636
Au18 0.00093 0.00044 -0.00078
Au19 0.00330 0.00209 0.00476
Au20 -0.00050 0.00080 -0.00169
Au21 -0.01961 -0.01425 -0.08078
Au22 -0.00043 0.00054 0.00011
Au23 0.00049 0.00021 0.00036
Au24 -0.00008 -0.00070 0.00092
Au25 -0.00097 -0.00045 -0.00207
Au26 0.00136 -0.00051 -0.00029
Au27 0.00012 -0.00110 0.00058
Au28 -0.00482 0.02195 0.02163
Au29 0.01296 -0.00981 0.00745
Au30 -0.00158 -0.00279 0.00365
Au31 0.00100 0.00153 0.00162
Au32 -0.00192 -0.00235 -0.00206
Au33 -0.00171 0.00190 -0.00137
Au34 -0.00537 -0.00335 -0.00044
Au35 -0.00035 0.00056 -0.00089
Au36 -0.00092 -0.00154 -0.00022
Hg1 -0.00254 -0.00395 -0.00152
Hg2 0.00096 0.00034 0.00004
Hg3 0.00055 -0.00051 -0.00203
Tl1 0.00082 -0.00096 0.00247
Tl2 -0.00295 0.00194 0.00176

Au21 moved by -0.00410 -0.00079 -0.01441
Na1 -0.00026 0.00025 -0.00003
Na2 -0.00034 -0.00014 0.00009
Na3 -0.00788 -0.00316 -0.00114
Na4 0.00041 -0.00020 -0.00055
Zn1 -0.00015 0.00016 -0.00001
Zn2 0.00009 -0.00005 0.00069
Zn3 -0.00040 0.00014 0.00107
Zn4 0.00029 -0.00124 0.00015
Zn5 -0.01250 -0.00582 -0.00362
Zn6 -0.00038 -0.00051 -0.00092
Zn7 -0.00165 0.00046 0.00116
Zn8 0.00409 -0.00262 0.00169
Zn9 0.00043 0.00051 -0.00007
Zn10 0.00539 0.00297 -0.02777
Zn11 0.00211 0.00281 0.00353
Zn12 -0.00032 -0.00061 -0.00180
Ag1 0.00237 0.00386 -0.00703
Ag2 0.00231 -0.00008 0.00191
Ag3 0.00044 0.00001 0.00179
Au1 -0.00072 0.00030 -0.00014
Au2 -0.00057 -0.00138 0.00035
Au3 -0.00041 -0.00079 -0.00056
Au4 0.00238 -0.00080 -0.00107
Au5 0.00150 0.00071 -0.00234
Au6 -0.00081 -0.00045 0.00065
Au7 0.00107 0.00113 0.00135
Au8 -0.00179 0.00015 0.00003
Au9 0.00266 0.00087 -0.00008
Au10 -0.00100 -0.00148 0.00011
Au11 -0.00222 -0.01037 -0.00615
Au12 0.00041 -0.00165 0.00053
Au13 -0.00113 0.00006 -0.00609
Au14 -0.00086 -0.00073 0.00095
Au15 0.00002 -0.00053 -0.00035
Au16 0.00127 0.00052 -0.00147
Au17 -0.00829 0.01177 -0.01040
Au18 -0.00122 0.00050 -0.00012
Au19 -0.00084 0.00039 -0.00302
Au20 -0.00115 0.00028 -0.00092
Au21 0.02115 0.01405 0.08039
Au22 0.00049 0.00085 -0.00023
Au23 0.00007 -0.00007 -0.00064
Au24 0.00004 -0.00023 0.00040
Au25 -0.00064 -0.00002 -0.00009
Au26 0.00085 -0.00145 0.00304
Au27 -0.00085 -0.00074 0.00005
Au28 0.00492 -0.02221 -0.02029
Au29 -0.01365 0.00901 -0.00843
Au30 -0.00084 0.00001 0.00175
Au31 0.00145 0.00147 0.00135
Au32 -0.00065 -0.00149 -0.00109
Au33 0.00123 -0.00074 0.00036
Au34 0.00268 0.00101 0.00113
Au35 -0.00056 0.00074 -0.00090
Au36 -0.00018 -0.00161 -0.00105
Hg1 0.00270 0.00494 0.00275
Hg2 0.00040 0.00015 -0.00061
Hg3 0.00043 -0.00040 -0.00207
Tl1 0.00045 -0.00050 0.00248
Tl2 -0.00183 0.00196 0.00127

Au22 moved by 0.01500 -0.00009 0.00015
Na1 -0.00020 0.00039 0.00027
Na2 0.00016 -0.00051 0.00018
Na3 -0.00024 0.00134 -0.00368
Na4 0.00044 -0.00026 -0.00032
Zn1 -0.00380 0.00103 -0.00289
Zn2 0.00015 -0.00081 0.00038
Zn3 -0.00025 -0.00002 0.00164
Zn4 -0.00246 0.00111 -0.00066
Zn5 0.00024 0.00033 0.00066
Zn6 0.01374 0.00775 0.00879
Zn7 0.01654 -0.01290 -0.00820
Zn8 -0.00036 0.00007 -0.00064
Zn9 0.00044 0.00075 0.00016
Zn10 0.00012 -0.00016 -0.00051
Zn11 0.00074 0.00082 0.00014
Zn12 -0.00026 -0.00081 -0.00128
Ag1 0.01474 0.01020 0.00711
Ag2 -0.00060 0.00406 -0.00161
Ag3 0.00070 -0.00002 0.00163
Au1 0.00020 0.00037 0.00028
Au2 0.00043 -0.00258 -0.00002
Au3 -0.00535 -0.00220 -0.00136
Au4 0.00207 -0.00062 -0.00087
Au5 0.00071 0.00192 -0.00309
Au6 0.00503 -0.00978 0.00993
Au7 -0.00163 0.00111 0.00105
Au8 -0.00237 0.00015 0.00030
Au9 0.01086 0.00873 -0.00730
Au10 -0.00165 -0.00050 -0.00050
Au11 0.00047 -0.00021 -0.00079
Au12 0.00070 -0.00175 0.00013
Au13 -0.00150 0.00081 -0.00143
Au14 -0.00041 -0.00022 0.00282
Au15 -0.00077 0.00009 0.00049
Au16 0.00219 0.00044 -0.00281
Au17 0.00543 0.00067 -0.00231
Au18 0.00699 -0.01099 0.01207
Au19 0.00139 0.00123 0.00090
Au20 -0.00046 0.00089 0.00080
Au21 0.00230 0.00129 -0.00139
Au22 -0.06756 0.00717 -0.00587
Au23 0.00024 0.00048 0.00034
Au24 0.00009 -0.00038 0.00070
Au25 -0.00054 -0.00067 -0.00099
Au26 0.00100 -0.00117 0.00147
Au27 -0.00036 -0.00103 0.00023
Au28 0.00054 -0.00051 0.00017
Au29 -0.00004 -0.00082 -0.00038
Au30 -0.00163 -0.00092 0.00211
Au31 0.00141 0.00137 0.00155
Au32 -0.00094 -0.00370 -0.00189
Au33 -0.00040 0.00067 -0.00044
Au34 -0.00224 0.00004 -0.00090
Au35 -0.00029 0.00137 -0.00071
Au36 -0.00431 -0.00191 0.00022
Hg1 0.01093 -0.00215 -0.00594
Hg2 0.00058 0.00022 -0.00013
Hg3 0.00033 -0.00120 -0.00181
Tl1 0.00098 -0.00051 0.00240
Tl2 -0.00225 0.00245 0.00175

Au22 moved by -0.01500 0.00009 -0.00015
Na1 -0.00029 0.00043 0.00008
Na2 -0.00069 -0.00015 0.00019
Na3 0.00002 -0.00051 0.00344
Na4 0.00039 -0.00030 -0.00045
Zn1 0.00368 -0.00048 0.00291
Zn2 0.00000 -0.00030 0.00037
Zn3 -0.00034 0.00031 0.00070
Zn4 0.00349 -0.00356 0.00105
Zn5 -0.00039 0.00081 0.00087
Zn6 -0.01491 -0.00981 -0.01112
Zn7 -0.02020 0.01478 0.01206
Zn8 -0.00094 -0.00047 -0.00067
Zn9 0.00044 0.00036 0.00002
Zn10 0.00005 0.00006 -0.00062
Zn11 0.00072 0.00119 0.00002
Zn12 -0.00088 -0.00082 -0.00123
Ag1 -0.01655 -0.00711 -0.00417
Ag2 0.00007 -0.00270 0.00327
Ag3 0.00067 -0.00004 0.00145
Au1 -0.00034 0.00023 -0.00051
Au2 -0.00131 0.00105 0.00058
Au3 0.00434 0.00099 0.00079
Au4 0.00267 -0.00082 -0.00111
Au5 0.00130 0.00153 -0.00251
Au6 -0.00633 0.00825 -0.00813
Au7 0.00377 0.00108 0.00050
Au8 -0.00168 0.00038 0.00001
Au9 -0.00846 -0.00522 0.00584
Au10 -0.00027 -0.00209 0.00168
Au11 0.00025 -0.00023 -0.00031
Au12 0.00014 -0.00125 0.00031
Au13 0.00294 0.00018 -0.00151
Au14 -0.00110 -0.00114 -0.00139
Au15 -0.00103 -0.00050 -0.00006
Au16 0.00090 0.00103 -0.00044
Au17 -0.00008 0.00126 -0.00212
Au18 -0.00760 0.01242 -0.01350
Au19 0.00110 0.00127 0.00091
Au20 -0.00120 0.00019 -0.00341
Au21 -0.00046 -0.00049 0.00045
Au22 0.06856 -0.00626 0.00552
Au23 0.00034 -0.00034 -0.00063
Au24 -0.00012 -0.00055 0.00063
Au25 -0.00109 0.00021 -0.00117
Au26 0.00122 -0.00077 0.00126
Au27 -0.00038 -0.00082 0.00041
Au28 -0.00017 -0.00102 0.00016
Au29 0.00003 -0.00060 -0.00017
Au30 -0.00079 -0.00189 0.00330
Au31 0.00103 0.00164 0.00140
Au32 -0.00160 -0.00014 -0.00126
Au33 -0.00008 0.00048 -0.00057
Au34 -0.00045 -0.00236 0.00154
Au35 -0.00064 -0.00008 -0.00110
Au36 0.00320 -0.00128 -0.00151
Hg1 -0.01013 0.00291 0.00686
Hg2 0.00077 0.00028 -0.00043
Hg3 0.00064 0.00030 -0.00229
Tl1 0.00029 -0.00095 0.00254
Tl2 -0.00252 0.00146 0.00127

Au22 moved by 0.00258 0.01478 -0.00004
Na1 -0.00025 0.00040 0.00023
Na2 -0.00039 -0.00027 0.00007
Na3 0.00090 0.00053 -0.00359
Na4 0.00042 0.00007 -0.00012
Zn1 0.00001 -0.00388 -0.00251
Zn2 0.00001 -0.00028 0.00036
Zn3 -0.00031 0.00029 0.00082
Zn4 0.00246 0.01524 -0.00299
Zn5 -0.00029 0.00053 0.00066
Zn6 0.01120 0.00100 0.00603
Zn7 -0.01240 0.00277 0.00600
Zn8 -0.00084 -0.00010 -0.00067
Zn9 0.00052 0.00024 -0.00039
Zn10 0.00005 -0.00010 -0.00050
Zn11 0.00080 0.00084 0.00021
Zn12 -0.00055 -0.00077 -0.00118
Ag1 0.00966 0.00292 0.00429
Ag2 0.00551 0.01468 -0.00601
Ag3 0.00053 0.00033 0.00144
Au1 -0.00009 0.00057 0.00037
Au2 -0.00205 0.00242 0.00054
Au3 -0.00478 0.01374 0.02009
Au4 0.00253 -0.00056 -0.00112
Au5 0.00137 0.00312 -0.00397
Au6 -0.00974 0.00350 -0.00641
Au7 0.00045 0.00082 0.00045
Au8 -0.00234 0.00017 -0.00017
Au9 0.00937 0.00512 -0.00570
Au10 0.00001 -0.00187 0.00110
Au11 0.00041 -0.00023 -0.00084
Au12 0.00048 -0.00122 0.00013
Au13 0.00052 0.00044 -0.00179
Au14 -0.00014 -0.00103 0.00157
Au15 -0.00055 -0.00013 0.00028
Au16 0.00168 0.00024 -0.00178
Au17 0.00306 0.00061 -0.00238
Au18 -0.00761 0.00382 -0.00822
Au19 0.00114 0.00154 0.00067
Au20 -0.00038 0.00013 -0.00043
Au21 0.00185 0.00071 -0.00099
Au22 -0.00532 -0.07471 -0.01490
Au23 0.00018 0.00016 0.00007
Au24 0.00025 -0.00052 0.00081
Au25 -0.00112 -0.00105 -0.00083
Au26 0.00105 -0.00111 0.00114
Au27 -0.00048 -0.00066 0.00045
Au28 0.00081 -0.00025 0.00026
Au29 -0.00001 -0.00046 -0.00037
Au30 -0.00069 -0.00159 0.00374
Au31 0.00072 0.00020 0.00203
Au32 -0.00302 0.00189 -0.00130
Au33 -0.00025 0.00117 -0.00031
Au34 -0.00029 -0.00151 0.00114
Au35 0.00011 0.00147 -0.00071
Au36 0.00048 0.01103 0.01226
Hg1 -0.00403 -0.00082 0.00158
Hg2 0.00069 0.00025 -0.00064
Hg3 0.00070 -0.00116 -0.00180
Tl1 0.00077 -0.00058 0.00221
Tl2 -0.00279 0.00194 0.00164

Au22 moved by -0.00258 -0.01478 0.00004
Na1 -0.00023 0.00043 0.00012
Na2 -0.00014 -0.00038 0.00030
Na3 -0.00109 0.00027 0.00334
Na4 0.00040 -0.00062 -0.00064
Zn1 -0.00016 0.00445 0.00252
Zn2 0.00015 -0.00084 0.00038
Zn3 -0.00028 0.00000 0.00152
Zn4 -0.00163 -0.01911 0.00363
Zn5 0.00013 0.00061 0.00087
Zn6 -0.01198 -0.00252 -0.00798
Zn7 0.00955 -0.00180 -0.00268
Zn8 -0.00044 -0.00029 -0.00062
Zn9 0.00037 0.00088 0.00056
Zn10 0.00013 -0.00001 -0.00062
Zn11 0.00066 0.00118 -0.00005
Zn12 -0.00059 -0.00087 -0.00134
Ag1 -0.01213 -0.00043 -0.00167
Ag2 -0.00560 -0.01216 0.00723
Ag3 0.00084 -0.00039 0.00164
Au1 -0.00006 0.00003 -0.00059
Au2 0.00121 -0.00398 0.00002
Au3 0.00406 -0.01567 -0.02182
Au4 0.00221 -0.00088 -0.00087
Au5 0.00063 0.00031 -0.00159
Au6 0.00852 -0.00469 0.00804
Au7 0.00172 0.00135 0.00108
Au8 -0.00171 0.00036 0.00048
Au9 -0.00681 -0.00132 0.00409
Au10 -0.00193 -0.00072 0.00008
Au11 0.00031 -0.00021 -0.00026
Au12 0.00037 -0.00180 0.00031
Au13 0.00091 0.00056 -0.00114
Au14 -0.00137 -0.00033 -0.00012
Au15 -0.00125 -0.00026 0.00014
Au16 0.00142 0.00123 -0.00151
Au17 0.00240 0.00132 -0.00203
Au18 0.00703 -0.00281 0.00710
Au19 0.00135 0.00095 0.00114
Au20 -0.00128 0.00095 -0.00218
Au21 -0.00004 0.00006 0.00007
Au22 0.00548 0.07634 0.01517
Au23 0.00040 -0.00003 -0.00036
Au24 -0.00028 -0.00042 0.00051
Au25 -0.00052 0.00057 -0.00131
Au26 0.00116 -0.00083 0.00160
Au27 -0.00026 -0.00119 0.00020
Au28 -0.00043 -0.00128 0.00007
Au29 0.00000 -0.00096 -0.00020
Au30 -0.00173 -0.00122 0.00168
Au31 0.00175 0.00285 0.00091
Au32 0.00044 -0.00569 -0.00186
Au33 -0.00023 -0.00002 -0.00070
Au34 -0.00242 -0.00080 -0.00050
Au35 -0.00106 -0.00020 -0.00110
Au36 -0.00152 -0.01343 -0.01270
Hg1 0.00417 0.00186 -0.00028
Hg2 0.00066 0.00025 0.00007
Hg3 0.00028 0.00025 -0.00229
Tl1 0.00049 -0.00088 0.00274
Tl2 -0.00199 0.00196 0.00137

Au22 moved by 0.00410 0.00079 0.01441
Na1 -0.00020 0.00035 0.00025
Na2 -0.00003 -0.00038 0.00033
Na3 -0.00384 -0.00213 0.00854
Na4 0.00044 -0.00005 -0.00017
Zn1 -0.00519 -0.00285 0.02570
Zn2 0.00003 -0.00050 0.00054
Zn3 -0.00067 0.00003 0.00166
Zn4 -0.00078 -0.00223 -0.00291
Zn5 0.00013 0.00040 0.00094
Zn6 0.01397 0.00644 0.00424
Zn7 -0.00657 0.00287 -0.00120
Zn8 -0.00034 -0.00026 -0.00031
Zn9 0.00047 -0.00002 -0.00039
Zn10 0.00020 0.00009 -0.00063
Zn11 0.00088 0.00101 0.00005
Zn12 -0.00051 -0.00083 -0.00129
Ag1 0.00953 0.00616 0.00277
Ag2 -0.00202 -0.00025 -0.00027
Ag3 0.00073 -0.00031 0.00168
Au1 0.00025 0.00078 -0.00157
Au2 -0.00065 -0.00076 -0.00064
Au3 -0.00424 0.01473 0.01597
Au4 0.00261 -0.00091 -0.00073
Au5 0.00064 0.00044 -0.00181
Au6 0.01093 -0.01183 0.00864
Au7 0.00049 0.00061 -0.00002
Au8 -0.00226 0.00016 0.00020
Au9 -0.00147 0.00026 -0.00219
Au10 -0.00241 -0.00009 -0.00021
Au11 0.00010 -0.00028 -0.00043
Au12 0.00049 -0.00148 0.00019
Au13 0.00033 0.00019 -0.00157
Au14 0.00109 -0.00018 0.00507
Au15 -0.00065 -0.00019 0.00028
Au16 0.00048 0.00094 -0.00115
Au17 0.00386 0.00067 -0.00249
Au18 0.00849 -0.00992 0.00932
Au19 0.00130 0.00139 0.00134
Au20 0.00111 0.00132 0.00255
Au21 0.00089 0.00058 -0.00044
Au22 -0.02278 -0.01543 -0.08106
Au23 0.00016 0.00006 0.00040
Au24 0.00025 -0.00043 0.00121
Au25 -0.00081 -0.00043 -0.00091
Au26 0.00128 -0.00106 0.00143
Au27 -0.00028 -0.00086 0.00024
Au28 0.00039 -0.00053 0.00029
Au29 -0.00004 -0.00086 0.00002
Au30 -0.00178 -0.00062 0.00230
Au31 0.00090 0.00156 0.00172
Au32 -0.00134 -0.00224 -0.00241
Au33 -0.00013 0.00086 -0.00014
Au34 -0.00278 -0.00005 -0.00055
Au35 -0.00051 0.00087 -0.00105
Au36 0.00134 0.01381 0.00834
Hg1 -0.00155 -0.00010 -0.00180
Hg2 0.00050 0.00008 0.00008
Hg3 0.00062 -0.00027 -0.00219
Tl1 0.00078 -0.00060 0.00261
Tl2 -0.00183 0.00227 0.00157

Au22 moved by -0.00410 -0.00079 -0.01441
Na1 -0.00029 0.00047 0.00010
Na2 -0.00049 -0.00027 0.00005
Na3 0.00385 0.00309 -0.00916
Na4 0.00038 -0.00051 -0.00060
Zn1 0.00463 0.00315 -0.02380
Zn2 0.00013 -0.00062 0.00021
Zn3 0.00008 0.00025 0.00070
Zn4 0.00176 -0.00019 0.00329
Zn5 -0.00028 0.00074 0.00059
Zn6 -0.01509 -0.00834 -0.00617
Zn7 0.00399 -0.00190 0.00433
Zn8 -0.00097 -0.00013 -0.00099
Zn9 0.00042 0.00113 0.00057
Zn10 -0.00003 -0.00020 -0.00050
Zn11 0.00058 0.00101 0.00011
Zn12 -0.00064 -0.00081 -0.00123
Ag1 -0.01202 -0.00352 -0.00028
Ag2 0.00152 0.00157 0.00200
Ag3 0.00064 0.00025 0.00139
Au1 -0.00038 -0.00018 0.00133
Au2 -0.00023 -0.00075 0.00121
Au3 0.00353 -0.01699 -0.01743
Au4 0.00212 -0.00054 -0.00126
Au5 0.00136 0.00298 -0.00379
Au6 -0.01187 0.01012 -0.00688
Au7 0.00168 0.00156 0.00155
Au8 -0.00180 0.00037 0.00011
Au9 0.00429 0.00359 0.00037
Au10 0.00048 -0.00250 0.00138
Au11 0.00063 -0.00017 -0.00067
Au12 0.00035 -0.00152 0.00025
Au13 0.00109 0.00081 -0.00137
Au14 -0.00263 -0.00119 -0.00371
Au15 -0.00114 -0.00022 0.00016
Au16 0.00260 0.00052 -0.00213
Au17 0.00159 0.00125 -0.00192
Au18 -0.00937 0.01149 -0.01068
Au19 0.00119 0.00111 0.00047
Au20 -0.00271 -0.00022 -0.00508
Au21 0.00091 0.00020 -0.00049
Au22 0.02322 0.01737 0.08031
Au23 0.00043 0.00008 -0.00069
Au24 -0.00028 -0.00049 0.00009
Au25 -0.00081 -0.00001 -0.00125
Au26 0.00095 -0.00088 0.00132
Au27 -0.00046 -0.00101 0.00040
Au28 -0.00002 -0.00100 0.00004
Au29 0.00003 -0.00056 -0.00058
Au30 -0.00066 -0.00218 0.00311
Au31 0.00154 0.00144 0.00124
Au32 -0.00121 -0.00161 -0.00074
Au33 -0.00035 0.00030 -0.00088
Au34 0.00009 -0.00227 0.00121
Au35 -0.00041 0.00044 -0.00075
Au36 -0.00240 -0.01616 -0.00918
Hg1 0.00170 0.00111 0.00310
Hg2 0.00085 0.00043 -0.00066
Hg3 0.00036 -0.00065 -0.00191
Tl1 0.00049 -0.00086 0.00234
Tl2 -0.00295 0.00165 0.00145

Au23 moved by 0.01500 -0.00009 0.00015
Na1 -0.00020 0.00045 0.00021
Na2 -0.00024 -0.00040 0.00017
Na3 -0.00006 0.00030 -0.00003
Na4 0.01521 -0.00790 -0.00733
Zn1 0.00048 0.00073 0.00031
Zn2 -0.00275 0.00603 -0.00219
Zn3 -0.00032 -0.00024 0.00116
Zn4 0.00073 -0.00147 0.00038
Zn5 0.00045 0.00040 0.00020
Zn6 0.00010 -0.00072 -0.00097
Zn7 -0.00251 0.00042 0.00145
Zn8 -0.00061 -0.00024 -0.00041
Zn9 0.00075 0.00073 0.00019
Zn10 0.00035 0.00001 -0.00042
Zn11 0.00080 0.00095 0.00047
Zn12 0.02654 0.01142 0.01160
Ag1 -0.00379 0.00160 0.00237
Ag2 -0.00022 0.00093 0.00200
Ag3 0.00078 0.00015 0.00149
Au1 -0.00014 0.00003 0.00004
Au2 -0.00027 -0.00063 0.00012
Au3 -0.00043 -0.00064 -0.00040
Au4 0.00249 -0.00105 -0.00086
Au5 0.00144 0.00050 -0.00304
Au6 -0.00046 -0.00093 0.00046
Au7 0.00057 0.00168 0.00033
Au8 -0.00188 -0.00003 0.00017
Au9 0.00181 0.00180 -0.00077
Au10 -0.00063 -0.00066 0.00062
Au11 -0.00053 0.00087 -0.00162
Au12 0.00056 -0.00166 0.00029
Au13 0.01992 -0.01232 -0.01466
Au14 -0.00064 -0.00095 0.00057
Au15 0.00138 0.00051 -0.00127
Au16 0.00179 0.00067 -0.00153
Au17 0.00266 0.00067 -0.00219
Au18 0.00009 0.00020 0.00024
Au19 0.00610 -0.00878 0.01053
Au20 -0.00242 0.00807 -0.00425
Au21 0.00095 0.00063 -0.00027
Au22 -0.00003 0.00059 -0.00017
Au23 -0.08363 -0.00449 0.00010
Au24 -0.00012 -0.00055 0.00061
Au25 -0.00082 -0.00001 -0.00126
Au26 0.00182 -0.00056 0.00159
Au27 0.00387 0.00230 -0.00243
Au28 -0.00287 0.00116 -0.00742
Au29 0.00081 -0.00026 0.00147
Au30 -0.00232 -0.00215 0.00227
Au31 0.00587 -0.00658 0.00753
Au32 -0.00104 -0.00196 -0.00136
Au33 -0.00258 0.00321 0.00337
Au34 -0.00122 -0.00120 0.00012
Au35 -0.00124 0.00169 -0.00199
Au36 0.01756 0.00710 0.00617
Hg1 -0.00017 0.00054 0.00050
Hg2 -0.00068 0.00043 -0.00358
Hg3 0.00088 -0.00049 -0.00238
Tl1 0.00045 -0.00063 0.00239
Tl2 -0.00238 0.00075 0.00131

Au23 moved by -0.01500 0.00009 -0.00015
Na1 -0.00028 0.00038 0.00014
Na2 -0.00029 -0.00025 0.00021
Na3 -0.00013 0.00053 -0.00020
Na4 -0.01502 0.00772 0.00690
Zn1 -0.00063 -0.00019 -0.00023
Zn2 0.00281 -0.00716 0.00295
Zn3 -0.00027 0.00052 0.00118
Zn4 0.00027 -0.00099 0.00002
Zn5 -0.00059 0.00073 0.00132
Zn6 -0.00044 -0.00077 -0.00069
Zn7 -0.00005 0.00054 0.00175
Zn8 -0.00067 -0.00015 -0.00089
Zn9 0.00014 0.00040 0.00001
Zn10 -0.00016 -0.00012 -0.00070
Zn11 0.00066 0.00107 -0.00033
Zn12 -0.02592 -0.01223 -0.01319
Ag1 0.00091 0.00085 0.00011
Ag2 -0.00026 0.00040 -0.00033
Ag3 0.00060 -0.00020 0.00158
Au1 -0.00001 0.00056 -0.00027
Au2 -0.00060 -0.00089 0.00043
Au3 -0.00051 -0.00057 -0.00023
Au4 0.00227 -0.00039 -0.00111
Au5 0.00057 0.00295 -0.00257
Au6 -0.00106 -0.00017 0.00091
Au7 0.00158 0.00050 0.00120
Au8 -0.00217 0.00056 0.00013
Au9 0.00099 0.00204 -0.00100
Au10 -0.00128 -0.00190 0.00057
Au11 0.00126 -0.00132 0.00052
Au12 0.00029 -0.00134 0.00015
Au13 -0.01733 0.01254 0.01097
Au14 -0.00088 -0.00041 0.00086
Au15 -0.00318 -0.00091 0.00171
Au16 0.00131 0.00079 -0.00176
Au17 0.00281 0.00125 -0.00222
Au18 -0.00039 0.00074 -0.00113
Au19 -0.00338 0.01088 -0.00831
Au20 0.00086 -0.00705 0.00170
Au21 0.00086 0.00014 -0.00066
Au22 0.00007 0.00079 0.00006
Au23 0.08334 0.00502 -0.00022
Au24 0.00008 -0.00037 0.00072
Au25 -0.00080 -0.00044 -0.00089
Au26 0.00042 -0.00137 0.00116
Au27 -0.00459 -0.00410 0.00303
Au28 0.00314 -0.00266 0.00771
Au29 -0.00082 -0.00115 -0.00200
Au30 -0.00012 -0.00067 0.00313
Au31 -0.00365 0.00998 -0.00496
Au32 -0.00150 -0.00189 -0.00179
Au33 0.00205 -0.00214 -0.00445
Au34 -0.00147 -0.00112 0.00054
Au35 0.00031 -0.00037 0.00018
Au36 -0.02003 -0.01100 -0.00810
Hg1 0.00034 0.00045 0.00077
Hg2 0.00209 0.00007 0.00302
Hg3 0.00010 -0.00043 -0.00172
Tl1 0.00082 -0.00082 0.00256
Tl2 -0.00242 0.00314 0.00171

Au23 moved by 0.00258 0.01478 -0.00004
Na1 -0.00027 0.00035 0.00016
Na2 -0.00028 -0.00035 0.00018
Na3 -0.00016 0.00049 -0.00031
Na4 -0.00515 -0.00004 0.00201
Zn1 0.00041 0.00127 -0.00007
Zn2 0.00737 0.03240 -0.01139
Zn3 -0.00017 -0.00051 0.00150
Zn4 0.00052 -0.00079 -0.00012
Zn5 -0.00008 0.00060 0.00088
Zn6 -0.00015 -0.00068 -0.00094
Zn7 -0.00148 0.00030 0.00150
Zn8 -0.00059 -0.00013 -0.00060
Zn9 0.00013 0.00073 -0.00015
Zn10 -0.00016 -0.00003 -0.00084
Zn11 0.00082 0.00116 -0.00013
Zn12 0.01561 0.00058 0.00569
Ag1 -0.00157 0.00912 0.01084
Ag2 -0.00014 0.00041 0.00124
Ag3 0.00069 -0.00002 0.00167
Au1 -0.00018 0.00066 0.00016
Au2 -0.00045 -0.00079 0.00019
Au3 -0.00036 -0.00036 -0.00044
Au4 0.00251 -0.00204 -0.00300
Au5 -0.00068 0.00493 -0.00288
Au6 -0.00096 -0.00193 0.00109
Au7 0.00140 0.00088 0.00100
Au8 -0.00211 0.00032 -0.00031
Au9 0.00123 0.00228 -0.00096
Au10 0.00033 0.00016 0.00040
Au11 0.00124 -0.00070 0.00023
Au12 0.00029 -0.00141 0.00014
Au13 -0.00692 0.00070 0.00175
Au14 -0.00084 -0.00107 0.00068
Au15 0.00120 0.00014 -0.00089
Au16 0.00150 0.00086 -0.00161
Au17 0.00219 0.00087 -0.00227
Au18 -0.00035 0.00060 0.00003
Au19 -0.00636 0.00336 -0.00459
Au20 0.00594 0.02567 -0.00834
Au21 0.00089 0.00031 -0.00027
Au22 0.00042 0.00070 -0.00021
Au23 -0.01928 -0.08019 0.00355
Au24 -0.00009 -0.00009 0.00076
Au25 -0.00060 -0.00023 -0.00065
Au26 0.00111 -0.00113 0.00120
Au27 0.00328 0.00022 -0.00156
Au28 0.00182 -0.00556 -0.00709
Au29 0.00049 -0.00093 0.00081
Au30 -0.00216 -0.00180 0.00258
Au31 -0.00824 0.00333 -0.00365
Au32 -0.00128 -0.00241 -0.00160
Au33 -0.00240 0.01124 0.01318
Au34 -0.00116 -0.00112 0.00030
Au35 0.00041 0.00016 -0.00044
Au36 0.01329 -0.00016 0.00476
Hg1 0.00017 0.00038 0.00017
Hg2 0.00223 -0.00376 -0.00608
Hg3 0.00026 -0.00046 -0.00194
Tl1 0.00033 -0.00077 0.00290
Tl2 -0.00345 0.00428 0.00174

Au23 moved by -0.00258 -0.01478 0.00004
Na1 -0.00021 0.00048 0.00018
Na2 -0.00024 -0.00030 0.00020
Na3 -0.00002 0.00034 0.00008
Na4 0.00598 -0.00058 -0.00278
Zn1 -0.00058 -0.00074 0.00015
Zn2 -0.00673 -0.03109 0.01127
Zn3 -0.00043 0.00080 0.00085
Zn4 0.00048 -0.00166 0.00050
Zn5 -0.00006 0.00053 0.00066
Zn6 -0.00019 -0.00080 -0.00073
Zn7 -0.00110 0.00068 0.00173
Zn8 -0.00069 -0.00026 -0.00070
Zn9 0.00076 0.00041 0.00035
Zn10 0.00033 -0.00008 -0.00029
Zn11 0.00064 0.00085 0.00027
Zn12 -0.01625 -0.00226 -0.00797
Ag1 -0.00130 -0.00705 -0.00889
Ag2 -0.00035 0.00092 0.00044
Ag3 0.00069 -0.00004 0.00141
Au1 0.00003 -0.00006 -0.00040
Au2 -0.00042 -0.00072 0.00035
Au3 -0.00058 -0.00086 -0.00020
Au4 0.00224 0.00059 0.00100
Au5 0.00265 -0.00144 -0.00273
Au6 -0.00057 0.00079 0.00029
Au7 0.00075 0.00130 0.00052
Au8 -0.00194 0.00020 0.00062
Au9 0.00158 0.00157 -0.00082
Au10 -0.00221 -0.00269 0.00079
Au11 -0.00050 0.00025 -0.00131
Au12 0.00057 -0.00160 0.00031
Au13 0.00837 0.00039 -0.00467
Au14 -0.00068 -0.00030 0.00076
Au15 -0.00300 -0.00052 0.00133
Au16 0.00159 0.00060 -0.00168
Au17 0.00326 0.00105 -0.00214
Au18 0.00003 0.00033 -0.00090
Au19 0.00909 -0.00089 0.00657
Au20 -0.00818 -0.02659 0.00642
Au21 0.00093 0.00047 -0.00066
Au22 -0.00037 0.00069 0.00009
Au23 0.01991 0.07962 -0.00399
Au24 0.00007 -0.00083 0.00056
Au25 -0.00103 -0.00022 -0.00151
Au26 0.00112 -0.00081 0.00153
Au27 -0.00399 -0.00209 0.00219
Au28 -0.00148 0.00392 0.00749
Au29 -0.00049 -0.00049 -0.00136
Au30 -0.00026 -0.00101 0.00284
Au31 0.01041 -0.00026 0.00638
Au32 -0.00127 -0.00144 -0.00156
Au33 0.00193 -0.00943 -0.01342
Au34 -0.00152 -0.00121 0.00035
Au35 -0.00134 0.00117 -0.00137
Au36 -0.01490 -0.00298 -0.00627
Hg1 -0.00001 0.00063 0.00111
Hg2 -0.00086 0.00431 0.00557
Hg3 0.00071 -0.00045 -0.00217
Tl1 0.00094 -0.00069 0.00205
Tl2 -0.00129 -0.00041 0.00127

Au23 moved by 0.00410 0.00079 0.01441
Na1 -0.00019 0.00040 0.00017
Na2 -0.00021 -0.00037 0.00019
Na3 -0.00005 0.00021 0.00032
Na4 -0.00280 0.00110 -0.00106
Zn1 0.00011 0.00045 0.00013
Zn2 -0.00318 -0.00760 -0.00267
Zn3 -0.00028 0.00015 0.00140
Zn4 0.00043 -0.00158 0.00052
Zn5 -0.00019 0.00059 0.00128
Zn6 -0.00009 -0.00085 -0.00068
Zn7 -0.00136 0.00020 0.00100
Zn8 -0.00063 -0.00016 -0.00071
Zn9 0.00026 0.00064 0.00035
Zn10 0.00064 0.00002 -0.00008
Zn11 0.00095 0.00132 -0.00006
Zn12 0.02050 0.00731 0.00376
Ag1 -0.00110 0.01114 0.00798
Ag2 0.00080 0.00105 0.00268
Ag3 0.00081 -0.00027 0.00186
Au1 -0.00014 0.00022 -0.00012
Au2 -0.00054 -0.00125 0.00005
Au3 -0.00058 -0.00075 0.00003
Au4 0.00272 -0.00250 -0.00228
Au5 0.00070 0.00169 -0.00329
Au6 -0.00064 -0.00019 0.00081
Au7 0.00055 0.00180 0.00036
Au8 -0.00197 -0.00017 0.00025
Au9 0.00127 0.00203 -0.00080
Au10 -0.00042 -0.00085 0.00020
Au11 -0.00078 0.00069 -0.00159
Au12 0.00066 -0.00174 0.00016
Au13 -0.00631 0.00268 -0.00499
Au14 -0.00054 -0.00080 0.00037
Au15 -0.00194 -0.00023 0.00009
Au16 0.00170 0.00068 -0.00206
Au17 0.00257 0.00081 -0.00260
Au18 0.00056 0.00096 -0.00205
Au19 0.01109 -0.00916 0.00830
Au20 -0.00398 -0.00351 -0.00569
Au21 0.00085 0.00040 0.00012
Au22 0.00050 0.00079 0.00031
Au23 -0.02202 -0.00258 -0.07729
Au24 0.00002 -0.00040 0.00069
Au25 -0.00066 -0.00019 -0.00067
Au26 0.00080 -0.00112 0.00142
Au27 -0.00154 -0.00146 0.00019
Au28 -0.00717 -0.00429 0.02778
Au29 0.00229 -0.00009 0.00353
Au30 -0.00204 -0.00170 0.00218
Au31 0.01168 -0.00834 0.00806
Au32 -0.00115 -0.00192 -0.00115
Au33 -0.00072 0.01340 0.00761
Au34 -0.00152 -0.00141 0.00053
Au35 -0.00161 0.00182 -0.00202
Au36 0.01417 0.00540 0.00310
Hg1 0.00006 -0.00003 0.00032
Hg2 -0.00900 -0.00372 0.02279
Hg3 0.00093 -0.00039 -0.00241
Tl1 0.00012 -0.00048 0.00256
Tl2 -0.00237 0.00213 0.00080

Au23 moved by -0.00410 -0.00079 -0.01441
Na1 -0.00030 0.00044 0.00017
Na2 -0.00031 -0.00028 0.00019
Na3 -0.00013 0.00061 -0.00055
Na4 0.00368 -0.00168 0.00023
Zn1 -0.00026 0.00009 -0.00004
Zn2 0.00335 0.00650 0.00351
Zn3 -0.00031 0.00013 0.00095
Zn4 0.00056 -0.00088 -0.00013
Zn5 0.00006 0.00054 0.00025
Zn6 -0.00025 -0.00063 -0.00099
Zn7 -0.00121 0.00078 0.00222
Zn8 -0.00065 -0.00023 -0.00059
Zn9 0.00062 0.00049 -0.00015
Zn10 -0.00044 -0.00013 -0.00105
Zn11 0.00052 0.00069 0.00020
Zn12 -0.02072 -0.00858 -0.00613
Ag1 -0.00177 -0.00919 -0.00584
Ag2 -0.00131 0.00027 -0.00104
Ag3 0.00057 0.00022 0.00123
Au1 -0.00001 0.00037 -0.00011
Au2 -0.00033 -0.00025 0.00050
Au3 -0.00036 -0.00047 -0.00066
Au4 0.00203 0.00106 0.00029
Au5 0.00131 0.00175 -0.00233
Au6 -0.00089 -0.00092 0.00056
Au7 0.00161 0.00037 0.00116
Au8 -0.00208 0.00069 0.00006
Au9 0.00153 0.00181 -0.00098
Au10 -0.00150 -0.00172 0.00098
Au11 0.00152 -0.00115 0.00049
Au12 0.00019 -0.00127 0.00028
Au13 0.00762 -0.00161 0.00222
Au14 -0.00097 -0.00057 0.00108
Au15 0.00015 -0.00016 0.00031
Au16 0.00140 0.00078 -0.00123
Au17 0.00288 0.00112 -0.00181
Au18 -0.00085 -0.00001 0.00112
Au19 -0.00808 0.01113 -0.00611
Au20 0.00235 0.00470 0.00301
Au21 0.00097 0.00037 -0.00105
Au22 -0.00044 0.00059 -0.00042
Au23 0.02225 0.00219 0.07722
Au24 -0.00005 -0.00053 0.00063
Au25 -0.00097 -0.00026 -0.00149
Au26 0.00143 -0.00082 0.00132
Au27 0.00077 -0.00041 0.00048
Au28 0.00810 0.00309 -0.02930
Au29 -0.00224 -0.00130 -0.00400
Au30 -0.00039 -0.00111 0.00323
Au31 -0.00978 0.01188 -0.00548
Au32 -0.00140 -0.00193 -0.00200
Au33 0.00027 -0.01157 -0.00822
Au34 -0.00117 -0.00091 0.00013
Au35 0.00069 -0.00050 0.00022
Au36 -0.01596 -0.00888 -0.00449
Hg1 0.00009 0.00103 0.00096
Hg2 0.00986 0.00393 -0.02198
Hg3 0.00004 -0.00052 -0.00169
Tl1 0.00116 -0.00097 0.00239
Tl2 -0.00242 0.00179 0.00221

Au24 moved by 0.01500 -0.00009 0.00015
Na1 0.01268 -0.00655 -0.00653
Na2 -0.00031 -0.00032 0.00014
Na3 -0.00102 0.00054 -0.00021
Na4 0.00045 -0.00023 -0.00037
Zn1 0.00017 0.00024 0.00010
Zn2 0.00032 -0.00038 0.00055
Zn3 0.02235 0.01096 0.01269
Zn4 0.00049 -0.00128 0.00064
Zn5 0.00009 0.00064 0.00061
Zn6 0.00039 -0.00084 -0.00140
Zn7 -0.00124 0.00045 0.00177
Zn8 -0.00184 -0.00017 -0.00065
Zn9 -0.00258 0.00720 -0.00225
Zn10 0.00074 0.00040 -0.00033
Zn11 0.00089 0.00067 0.00032
Zn12 -0.00061 -0.00100 -0.00113
Ag1 -0.00126 0.00131 0.00164
Ag2 -0.00037 0.00070 0.00085
Ag3 0.00069 -0.00025 0.00166
Au1 0.00044 0.00070 0.00006
Au2 -0.00039 -0.00046 0.00005
Au3 -0.00273 0.00144 -0.00907
Au4 0.00663 0.00255 -0.00362
Au5 0.00029 0.00121 -0.00314
Au6 -0.00019 -0.00043 0.00220
Au7 0.00106 0.00118 0.00098
Au8 0.00386 -0.00955 0.00788
Au9 0.00122 0.00185 -0.00090
Au10 -0.00299 0.00083 0.00355
Au11 0.02413 0.01172 0.00800
Au12 -0.00045 -0.00041 -0.00080
Au13 0.00080 0.00021 -0.00152
Au14 0.01994 -0.01417 -0.01187
Au15 -0.00090 -0.00013 0.00046
Au16 0.00416 0.00141 -0.00334
Au17 0.00313 0.00088 -0.00208
Au18 -0.00010 0.00005 -0.00076
Au19 -0.00077 0.00832 -0.00200
Au20 0.00251 -0.00720 0.00656
Au21 0.00077 0.00035 -0.00048
Au22 0.00014 0.00094 0.00018
Au23 0.00019 0.00000 -0.00007
Au24 -0.08493 -0.00593 0.00209
Au25 -0.00068 -0.00021 -0.00119
Au26 0.00104 -0.00118 0.00135
Au27 -0.00037 -0.00126 0.00045
Au28 0.00026 -0.00092 -0.00001
Au29 0.00019 -0.00097 -0.00050
Au30 -0.00081 -0.00259 0.00250
Au31 0.00139 0.00118 0.00151
Au32 -0.00181 -0.00143 -0.00201
Au33 -0.00013 0.00092 -0.00063
Au34 -0.00120 -0.00112 0.00021
Au35 -0.00034 0.00060 -0.00072
Au36 -0.00129 -0.00064 -0.00191
Hg1 0.00019 0.00078 0.00237
Hg2 0.00077 -0.00113 -0.00032
Hg3 0.00037 -0.00039 -0.00218
Tl1 0.00131 -0.00102 0.00239
Tl2 -0.00473 0.00191 -0.00182

Au24 moved by -0.01500 0.00009 -0.00015
Na1 -0.01265 0.00704 0.00657
Na2 -0.00021 -0.00033 0.00024
Na3 0.00084 0.00026 -0.00004
Na4 0.00037 -0.00034 -0.00040
Zn1 -0.00034 0.00031 -0.00002
Zn2 -0.00016 -0.00073 0.00020
Zn3 -0.02451 -0.01144 -0.01124
Zn4 0.00050 -0.00118 -0.00023
Zn5 -0.00023 0.00049 0.00093
Zn6 -0.00073 -0.00063 -0.00025
Zn7 -0.00134 0.00052 0.00145
Zn8 0.00055 -0.00019 -0.00062
Zn9 0.00356 -0.00604 0.00242
Zn10 -0.00057 -0.00049 -0.00080
Zn11 0.00058 0.00134 -0.00015
Zn12 -0.00053 -0.00063 -0.00139
Ag1 -0.00162 0.00116 0.00084
Ag2 -0.00012 0.00062 0.00083
Ag3 0.00069 0.00019 0.00142
Au1 -0.00060 -0.00012 -0.00031
Au2 -0.00048 -0.00106 0.00051
Au3 0.00191 -0.00271 0.00850
Au4 -0.00190 -0.00405 0.00167
Au5 0.00173 0.00225 -0.00246
Au6 -0.00135 -0.00069 -0.00085
Au7 0.00109 0.00100 0.00054
Au8 -0.00766 0.00963 -0.00714
Au9 0.00158 0.00198 -0.00088
Au10 0.00110 -0.00333 -0.00230
Au11 -0.02169 -0.01126 -0.00838
Au12 0.00131 -0.00260 0.00124
Au13 0.00062 0.00078 -0.00142
Au14 -0.02288 0.01368 0.01411
Au15 -0.00089 -0.00027 -0.00004
Au16 -0.00105 0.00006 0.00001
Au17 0.00231 0.00104 -0.00234
Au18 -0.00022 0.00089 -0.00014
Au19 0.00319 -0.00577 0.00374
Au20 -0.00432 0.00860 -0.00950
Au21 0.00105 0.00043 -0.00045
Au22 -0.00008 0.00043 -0.00029
Au23 0.00039 0.00013 -0.00021
Au24 0.08550 0.00440 -0.00127
Au25 -0.00095 -0.00025 -0.00096
Au26 0.00118 -0.00076 0.00138
Au27 -0.00037 -0.00059 0.00019
Au28 0.00012 -0.00061 0.00033
Au29 -0.00021 -0.00046 -0.00005
Au30 -0.00162 -0.00022 0.00291
Au31 0.00105 0.00182 0.00145
Au32 -0.00073 -0.00241 -0.00114
Au33 -0.00036 0.00021 -0.00039
Au34 -0.00149 -0.00121 0.00044
Au35 -0.00057 0.00072 -0.00108
Au36 0.00020 -0.00251 0.00064
Hg1 -0.00003 0.00024 -0.00107
Hg2 0.00058 0.00165 -0.00025
Hg3 0.00061 -0.00053 -0.00192
Tl1 -0.00004 -0.00045 0.00256
Tl2 -0.00011 0.00199 0.00484

Au24 moved by 0.00258 0.01478 -0.00004
Na1 -0.00521 0.00079 0.00245
Na2 -0.00026 -0.00021 0.00033
Na3 -0.00002 0.00779 0.00736
Na4 0.00043 -0.00036 -0.00036
Zn1 -0.00020 0.00025 -0.00015
Zn2 -0.00022 -0.00041 0.00004
Zn3 0.01385 0.00161 0.00779
Zn4 0.00054 -0.00115 0.00005
Zn5 0.00003 0.00056 0.00046
Zn6 -0.00017 -0.00074 -0.00075
Zn7 -0.00131 0.00064 0.00171
Zn8 -0.00082 -0.00039 -0.00067
Zn9 0.00701 0.03281 -0.01014
Zn10 0.00056 0.00101 -0.00062
Zn11 0.00094 0.00158 -0.00009
Zn12 -0.00051 -0.00164 -0.00105
Ag1 -0.00128 0.00136 0.00119
Ag2 -0.00030 0.00093 0.00077
Ag3 0.00079 -0.00011 0.00177
Au1 -0.00021 0.00020 -0.00024
Au2 -0.00023 -0.00083 0.00080
Au3 0.00245 -0.00368 -0.01009
Au4 0.00604 0.00067 -0.00292
Au5 0.00014 0.00135 -0.00297
Au6 -0.00030 -0.00084 0.00175
Au7 0.00116 0.00069 0.00082
Au8 -0.01216 0.00264 -0.00552
Au9 0.00157 0.00196 -0.00099
Au10 -0.00333 0.00438 0.00888
Au11 0.01560 0.00227 0.00618
Au12 0.00142 -0.00212 0.00066
Au13 0.00049 -0.00042 -0.00117
Au14 -0.00646 -0.00054 0.00360
Au15 -0.00086 -0.00007 0.00018
Au16 0.00361 0.00115 -0.00306
Au17 0.00267 0.00104 -0.00200
Au18 -0.00056 0.00039 -0.00053
Au19 0.00646 0.02604 -0.00481
Au20 -0.00739 0.00156 -0.00614
Au21 0.00111 0.00038 -0.00077
Au22 0.00013 0.00067 -0.00001
Au23 0.00018 0.00044 -0.00006
Au24 -0.02047 -0.07576 0.01037
Au25 -0.00087 -0.00026 -0.00089
Au26 0.00106 -0.00073 0.00152
Au27 -0.00034 -0.00217 -0.00148
Au28 0.00013 -0.00055 0.00001
Au29 -0.00034 -0.00214 0.00016
Au30 -0.00234 0.00166 0.00272
Au31 0.00113 0.00171 0.00143
Au32 -0.00104 -0.00209 -0.00122
Au33 0.00072 0.00141 -0.00068
Au34 -0.00148 -0.00084 0.00033
Au35 -0.00049 0.00071 -0.00110
Au36 0.00030 -0.00203 0.00012
Hg1 0.00016 0.00017 0.00133
Hg2 -0.00054 0.00241 -0.00013
Hg3 0.00028 -0.00039 -0.00192
Tl1 0.00014 -0.00056 0.00260
Tl2 -0.00134 -0.00216 -0.00485

Au24 moved by -0.00258 -0.01478 0.00004
Na1 0.00473 0.00009 -0.00210
Na2 -0.00027 -0.00044 0.00005
Na3 -0.00016 -0.00671 -0.00728
Na4 0.00039 -0.00020 -0.00041
Zn1 0.00004 0.00030 0.00024
Zn2 0.00038 -0.00070 0.00069
Zn3 -0.01495 -0.00130 -0.00570
Zn4 0.00045 -0.00131 0.00036
Zn5 -0.00017 0.00057 0.00107
Zn6 -0.00017 -0.00074 -0.00091
Zn7 -0.00127 0.00035 0.00152
Zn8 -0.00046 0.00001 -0.00062
Zn9 -0.00660 -0.03423 0.01119
Zn10 -0.00037 -0.00110 -0.00051
Zn11 0.00052 0.00043 0.00026
Zn12 -0.00063 0.00002 -0.00149
Ag1 -0.00160 0.00111 0.00129
Ag2 -0.00019 0.00039 0.00091
Ag3 0.00059 0.00005 0.00131
Au1 0.00006 0.00040 0.00001
Au2 -0.00064 -0.00069 -0.00023
Au3 -0.00334 0.00259 0.00938
Au4 -0.00132 -0.00210 0.00095
Au5 0.00187 0.00210 -0.00265
Au6 -0.00124 -0.00027 -0.00038
Au7 0.00100 0.00149 0.00071
Au8 0.00840 -0.00218 0.00607
Au9 0.00124 0.00188 -0.00078
Au10 0.00144 -0.00735 -0.00818
Au11 -0.01427 -0.00272 -0.00701
Au12 -0.00056 -0.00089 -0.00021
Au13 0.00094 0.00141 -0.00178
Au14 0.00497 -0.00093 -0.00218
Au15 -0.00093 -0.00033 0.00025
Au16 -0.00050 0.00030 -0.00024
Au17 0.00278 0.00088 -0.00241
Au18 0.00024 0.00055 -0.00037
Au19 -0.00346 -0.02165 0.00599
Au20 0.00555 -0.00045 0.00340
Au21 0.00070 0.00039 -0.00015
Au22 -0.00008 0.00071 -0.00010
Au23 0.00039 -0.00031 -0.00023
Au24 0.02018 0.07563 -0.00908
Au25 -0.00076 -0.00021 -0.00125
Au26 0.00117 -0.00121 0.00121
Au27 -0.00040 0.00035 0.00214
Au28 0.00024 -0.00099 0.00032
Au29 0.00034 0.00076 -0.00071
Au30 -0.00004 -0.00451 0.00268
Au31 0.00131 0.00129 0.00152
Au32 -0.00152 -0.00175 -0.00193
Au33 -0.00125 -0.00031 -0.00034
Au34 -0.00121 -0.00149 0.00031
Au35 -0.00043 0.00061 -0.00070
Au36 -0.00139 -0.00112 -0.00139
Hg1 0.00000 0.00084 -0.00005
Hg2 0.00186 -0.00189 -0.00042
Hg3 0.00071 -0.00053 -0.00218
Tl1 0.00113 -0.00090 0.00235
Tl2 -0.00345 0.00602 0.00779

Au24 moved by 0.00410 0.00079 0.01441
Na1 -0.00349 0.00192 -0.00017
Na2 -0.00033 -0.00023 0.00047
Na3 -0.00033 0.00841 0.00594
Na4 0.00048 -0.00031 -0.00033
Zn1 0.00035 0.00036 0.00042
Zn2 -0.00011 -0.00064 0.00038
Zn3 0.01761 0.00764 0.00612
Zn4 0.00074 -0.00103 0.00008
Zn5 -0.00008 0.00035 0.00071
Zn6 -0.00047 -0.00070 -0.00038
Zn7 -0.00144 0.00039 0.00156
Zn8 -0.00075 -0.00037 -0.00115
Zn9 -0.00287 -0.00675 -0.00281
Zn10 0.00021 0.00013 -0.00056
Zn11 0.00074 0.00059 0.00039
Zn12 -0.00048 -0.00106 -0.00123
Ag1 -0.00163 0.00165 0.00142
Ag2 -0.00024 0.00048 0.00100
Ag3 0.00085 -0.00012 0.00161
Au1 -0.00054 0.00027 -0.00018
Au2 -0.00024 -0.00055 0.00069
Au3 -0.00804 -0.00318 0.02869
Au4 0.00137 -0.00126 -0.00157
Au5 0.00024 0.00161 -0.00314
Au6 0.00046 -0.00056 0.00365
Au7 0.00130 0.00095 0.00086
Au8 0.01025 -0.01131 0.00800
Au9 0.00158 0.00183 -0.00104
Au10 -0.00177 0.00621 0.00518
Au11 0.01551 0.00825 0.00398
Au12 -0.00068 -0.00019 -0.00087
Au13 0.00088 0.00041 -0.00191
Au14 -0.00458 0.00104 -0.00406
Au15 -0.00090 -0.00014 -0.00010
Au16 0.00078 0.00060 -0.00156
Au17 0.00310 0.00123 -0.00241
Au18 -0.00045 0.00039 -0.00081
Au19 -0.00248 -0.00420 -0.00179
Au20 0.00666 -0.00720 0.00389
Au21 0.00114 0.00040 -0.00030
Au22 0.00009 0.00090 0.00056
Au23 0.00020 0.00018 -0.00008
Au24 -0.02110 0.00312 -0.07655
Au25 -0.00073 -0.00063 -0.00130
Au26 0.00112 -0.00107 0.00121
Au27 -0.00016 -0.00264 -0.00069
Au28 0.00013 -0.00077 0.00051
Au29 0.00002 -0.00059 -0.00017
Au30 -0.00151 -0.00115 0.00226
Au31 0.00107 0.00121 0.00167
Au32 -0.00183 -0.00141 -0.00196
Au33 -0.00012 0.00094 -0.00096
Au34 -0.00145 -0.00104 0.00026
Au35 -0.00027 0.00058 -0.00085
Au36 -0.00171 -0.00067 -0.00160
Hg1 0.00189 0.00113 0.00376
Hg2 0.00093 0.00003 -0.00065
Hg3 0.00011 -0.00050 -0.00206
Tl1 0.00126 -0.00099 0.00227
Tl2 -0.01029 -0.00193 0.02565

Au24 moved by -0.00410 -0.00079 -0.01441
Na1 0.00298 -0.00109 0.00057
Na2 -0.00019 -0.00043 -0.00011
Na3 0.00012 -0.00728 -0.00599
Na4 0.00034 -0.00025 -0.00044
Zn1 -0.00052 0.00019 -0.00033
Zn2 0.00026 -0.00048 0.00036
Zn3 -0.01910 -0.00773 -0.00396
Zn4 0.00025 -0.00143 0.00034
Zn5 -0.00006 0.00078 0.00082
Zn6 0.00013 -0.00078 -0.00128
Zn7 -0.00113 0.00060 0.00167
Zn8 -0.00054 -0.00001 -0.00013
Zn9 0.00373 0.00786 0.00293
Zn10 -0.00003 -0.00023 -0.00058
Zn11 0.00073 0.00142 -0.00022
Zn12 -0.00066 -0.00056 -0.00130
Ag1 -0.00124 0.00081 0.00106
Ag2 -0.00025 0.00084 0.00068
Ag3 0.00052 0.00007 0.00147
Au1 0.00039 0.00033 -0.00006
Au2 -0.00064 -0.00097 -0.00012
Au3 0.00652 0.00161 -0.02748
Au4 0.00342 -0.00017 -0.00045
Au5 0.00177 0.00184 -0.00247
Au6 -0.00204 -0.00057 -0.00237
Au7 0.00086 0.00122 0.00066
Au8 -0.01372 0.01125 -0.00729
Au9 0.00121 0.00200 -0.00073
Au10 -0.00015 -0.00920 -0.00423
Au11 -0.01408 -0.00837 -0.00497
Au12 0.00154 -0.00282 0.00131
Au13 0.00053 0.00058 -0.00103
Au14 0.00323 -0.00250 0.00534
Au15 -0.00089 -0.00027 0.00052
Au16 0.00230 0.00085 -0.00172
Au17 0.00233 0.00068 -0.00198
Au18 0.00014 0.00054 -0.00009
Au19 0.00497 0.00660 0.00368
Au20 -0.00875 0.00871 -0.00680
Au21 0.00067 0.00038 -0.00063
Au22 -0.00004 0.00048 -0.00066
Au23 0.00037 -0.00004 -0.00020
Au24 0.02118 -0.00344 0.07749
Au25 -0.00090 0.00016 -0.00084
Au26 0.00111 -0.00088 0.00153
Au27 -0.00058 0.00080 0.00134
Au28 0.00024 -0.00075 -0.00019
Au29 -0.00003 -0.00084 -0.00038
Au30 -0.00092 -0.00164 0.00316
Au31 0.00138 0.00178 0.00129
Au32 -0.00072 -0.00244 -0.00119
Au33 -0.00036 0.00021 -0.00005
Au34 -0.00124 -0.00129 0.00039
Au35 -0.00065 0.00074 -0.00095
Au36 0.00062 -0.00248 0.00033
Hg1 -0.00170 -0.00011 -0.00241
Hg2 0.00042 0.00046 0.00009
Hg3 0.00088 -0.00042 -0.00204
Tl1 0.00001 -0.00048 0.00268
Tl2 0.00599 0.00615 -0.02402

Au25 moved by 0.01500 -0.00009 0.00015
Na1 -0.00023 0.00037 0.00028
Na2 0.00105 -0.00027 0.00009
Na3 -0.00014 0.00053 -0.00015
Na4 0.00050 -0.00025 -0.00054
Zn1 0.00004 0.00031 -0.00010
Zn2 -0.00003 -0.00038 0.00164
Zn3 -0.00018 -0.00002 0.00169
Zn4 -0.00163 -0.00161 0.00010
Zn5 0.00053 0.00039 0.00066
Zn6 -0.00031 -0.00191 -0.00106
Zn7 -0.00128 0.00037 0.00163
Zn8 -0.00041 -0.00035 -0.00054
Zn9 -0.00181 0.00341 -0.00775
Zn10 0.00025 -0.00038 -0.00070
Zn11 0.03294 -0.01109 -0.01167
Zn12 -0.00063 -0.00090 -0.00114
Ag1 -0.00142 0.00124 0.00132
Ag2 -0.00160 0.00788 -0.00196
Ag3 0.02649 0.01367 0.01166
Au1 -0.00095 0.00118 -0.00103
Au2 0.01693 0.01260 0.01392
Au3 -0.00430 0.00456 -0.00168
Au4 0.00849 -0.01091 0.01030
Au5 0.00131 0.00202 -0.00283
Au6 -0.00037 -0.00048 0.00081
Au7 0.00119 0.00095 0.00041
Au8 0.00198 0.00328 -0.00223
Au9 0.00173 0.00199 -0.00075
Au10 -0.00058 -0.00136 0.00089
Au11 0.00035 -0.00027 -0.00044
Au12 0.00066 -0.00176 -0.00031
Au13 -0.00008 0.00137 -0.00233
Au14 -0.00049 -0.00081 0.00070
Au15 -0.00052 -0.00017 0.00039
Au16 0.00136 0.00112 -0.00192
Au17 0.00301 0.00084 -0.00221
Au18 0.00013 0.00099 -0.00047
Au19 0.00120 0.00148 0.00110
Au20 -0.00078 0.00050 -0.00125
Au21 0.00153 -0.00187 -0.00070
Au22 0.00031 0.00034 -0.00011
Au23 0.00027 0.00029 0.00001
Au24 0.00012 -0.00054 0.00071
Au25 -0.09919 0.00013 -0.00124
Au26 0.00110 -0.00133 0.00133
Au27 -0.00040 -0.00056 0.00014
Au28 0.00591 -0.01180 0.01206
Au29 -0.00482 -0.00551 -0.00373
Au30 -0.00057 -0.00157 0.00148
Au31 -0.00196 0.00347 -0.00482
Au32 0.00116 -0.00033 -0.00311
Au33 0.00010 0.00097 0.00129
Au34 -0.00345 -0.00079 0.00058
Au35 0.01719 -0.01014 -0.01100
Au36 -0.00056 -0.00159 -0.00062
Hg1 0.00026 0.00035 0.00081
Hg2 0.00065 0.00079 0.00022
Hg3 0.00074 -0.00045 -0.00200
Tl1 0.00147 -0.00026 0.00286
Tl2 -0.00222 0.00226 0.00134

Au25 moved by -0.01500 0.00009 -0.00015
Na1 -0.00026 0.00046 0.00007
Na2 -0.00158 -0.00036 0.00030
Na3 -0.00004 0.00029 -0.00008
Na4 0.00032 -0.00032 -0.00024
Zn1 -0.00019 0.00023 0.00018
Zn2 0.00018 -0.00073 -0.00088
Zn3 -0.00041 0.00032 0.00064
Zn4 0.00263 -0.00081 0.00033
Zn5 -0.00066 0.00073 0.00087
Zn6 -0.00002 0.00044 -0.00060
Zn7 -0.00128 0.00061 0.00159
Zn8 -0.00087 -0.00004 -0.00076
Zn9 0.00258 -0.00227 0.00789
Zn10 -0.00007 0.00027 -0.00043
Zn11 -0.02932 0.01216 0.01103
Zn12 -0.00052 -0.00074 -0.00138
Ag1 -0.00146 0.00123 0.00116
Ag2 0.00121 -0.00658 0.00365
Ag3 -0.02677 -0.01465 -0.00932
Au1 0.00081 -0.00058 0.00080
Au2 -0.01688 -0.01339 -0.01258
Au3 0.00326 -0.00581 0.00104
Au4 -0.00399 0.00994 -0.01278
Au5 0.00069 0.00143 -0.00279
Au6 -0.00115 -0.00063 0.00057
Au7 0.00095 0.00122 0.00112
Au8 -0.00600 -0.00270 0.00250
Au9 0.00105 0.00185 -0.00101
Au10 -0.00134 -0.00122 0.00028
Au11 0.00037 -0.00019 -0.00066
Au12 0.00021 -0.00125 0.00075
Au13 0.00151 -0.00038 -0.00061
Au14 -0.00102 -0.00056 0.00073
Au15 -0.00127 -0.00023 0.00003
Au16 0.00174 0.00035 -0.00137
Au17 0.00244 0.00108 -0.00220
Au18 -0.00042 -0.00007 -0.00043
Au19 0.00129 0.00101 0.00071
Au20 -0.00088 0.00059 -0.00136
Au21 0.00026 0.00264 -0.00023
Au22 -0.00025 0.00103 0.00000
Au23 0.00030 -0.00016 -0.00030
Au24 -0.00015 -0.00038 0.00060
Au25 0.09729 -0.00043 -0.00090
Au26 0.00113 -0.00062 0.00140
Au27 -0.00033 -0.00129 0.00050
Au28 -0.00529 0.00983 -0.01125
Au29 0.00473 0.00425 0.00334
Au30 -0.00184 -0.00125 0.00391
Au31 0.00451 -0.00050 0.00780
Au32 -0.00371 -0.00354 -0.00001
Au33 -0.00057 0.00017 -0.00230
Au34 0.00075 -0.00151 0.00008
Au35 -0.01923 0.01222 0.00988
Au36 -0.00053 -0.00157 -0.00065
Hg1 -0.00009 0.00067 0.00048
Hg2 0.00072 -0.00031 -0.00079
Hg3 0.00023 -0.00046 -0.00209
Tl1 -0.00021 -0.00119 0.00209
Tl2 -0.00256 0.00165 0.00169

Au25 moved by 0.00258 0.01478 -0.00004
Na1 -0.00029 0.00036 0.00019
Na2 -0.00012 -0.00009 0.00037
Na3 0.00021 0.00143 -0.00013
Na4 0.00044 -0.00023 -0.00067
Zn1 -0.00006 0.00054 -0.00012
Zn2 0.00019 -0.00080 0.00087
Zn3 -0.00008 0.00036 0.00086
Zn4 -0.00038 0.00356 0.00710
Zn5 -0.00051 0.00064 0.00077
Zn6 -0.00124 0.00091 -0.00050
Zn7 -0.00134 0.00045 0.00191
Zn8 -0.00075 0.00002 -0.00055
Zn9 0.00358 -0.00046 -0.01162
Zn10 0.00004 -0.00009 -0.00017
Zn11 -0.00705 -0.00099 0.00191
Zn12 -0.00061 -0.00051 -0.00139
Ag1 -0.00139 0.00165 0.00129
Ag2 0.00875 0.03130 -0.00940
Ag3 0.01859 0.00330 0.00764
Au1 0.00069 -0.00015 0.00040
Au2 0.01495 0.00158 0.00959
Au3 0.00411 0.02808 -0.00392
Au4 -0.00838 0.00337 -0.00932
Au5 0.00139 0.00205 -0.00307
Au6 -0.00072 -0.00031 0.00043
Au7 0.00119 0.00112 0.00095
Au8 0.00151 0.00176 -0.00172
Au9 0.00135 0.00207 -0.00114
Au10 -0.00095 -0.00114 0.00125
Au11 0.00018 -0.00003 -0.00060
Au12 0.00081 -0.00170 -0.00004
Au13 0.00141 -0.00005 -0.00114
Au14 -0.00052 -0.00047 0.00083
Au15 -0.00067 0.00009 0.00012
Au16 0.00193 0.00077 -0.00100
Au17 0.00280 0.00130 -0.00218
Au18 0.00027 0.00107 -0.00038
Au19 0.00093 0.00001 -0.00068
Au20 -0.00076 0.00074 -0.00139
Au21 -0.00131 0.00351 -0.00025
Au22 -0.00036 -0.00009 -0.00011
Au23 0.00049 0.00006 -0.00014
Au24 0.00003 -0.00050 0.00025
Au25 -0.01793 -0.09627 -0.00542
Au26 0.00090 -0.00091 0.00148
Au27 -0.00045 -0.00087 0.00033
Au28 -0.00756 0.00224 -0.00610
Au29 -0.00295 0.01796 0.02256
Au30 -0.00130 -0.00166 0.00292
Au31 0.00241 -0.00344 -0.00280
Au32 0.00044 -0.00151 -0.00225
Au33 0.00012 0.00024 0.00014
Au34 -0.00144 -0.00143 0.00004
Au35 -0.00970 0.00085 0.00264
Au36 -0.00051 -0.00161 -0.00107
Hg1 -0.00010 0.00043 0.00054
Hg2 0.00115 0.00082 0.00021
Hg3 0.00048 -0.00027 -0.00199
Tl1 0.00037 -0.00112 0.00234
Tl2 -0.00225 0.00205 0.00132

Au25 moved by -0.00258 -0.01478 0.00004
Na1 -0.00020 0.00047 0.00015
Na2 -0.00040 -0.00056 0.00001
Na3 -0.00038 -0.00058 -0.00011
Na4 0.00038 -0.00033 -0.00010
Zn1 -0.00009 0.00001 0.00021
Zn2 -0.00003 -0.00032 -0.00013
Zn3 -0.00051 -0.00007 0.00147
Zn4 0.00133 -0.00574 -0.00630
Zn5 0.00037 0.00049 0.00076
Zn6 0.00087 -0.00238 -0.00117
Zn7 -0.00124 0.00053 0.00132
Zn8 -0.00054 -0.00041 -0.00074
Zn9 -0.00265 0.00151 0.01151
Zn10 0.00015 -0.00003 -0.00097
Zn11 0.00849 0.00309 -0.00173
Zn12 -0.00053 -0.00113 -0.00114
Ag1 -0.00148 0.00082 0.00120
Ag2 -0.00984 -0.03216 0.01187
Ag3 -0.01783 -0.00338 -0.00479
Au1 -0.00083 0.00075 -0.00063
Au2 -0.01524 -0.00310 -0.00868
Au3 -0.00474 -0.02727 0.00294
Au4 0.01283 -0.00475 0.00708
Au5 0.00062 0.00140 -0.00254
Au6 -0.00082 -0.00081 0.00094
Au7 0.00096 0.00105 0.00057
Au8 -0.00553 -0.00126 0.00201
Au9 0.00146 0.00177 -0.00064
Au10 -0.00096 -0.00144 -0.00008
Au11 0.00053 -0.00041 -0.00049
Au12 0.00005 -0.00131 0.00048
Au13 0.00003 0.00103 -0.00179
Au14 -0.00099 -0.00089 0.00061
Au15 -0.00113 -0.00048 0.00029
Au16 0.00118 0.00070 -0.00229
Au17 0.00265 0.00063 -0.00223
Au18 -0.00057 -0.00015 -0.00052
Au19 0.00157 0.00248 0.00247
Au20 -0.00090 0.00035 -0.00122
Au21 0.00316 -0.00276 -0.00068
Au22 0.00042 0.00150 0.00000
Au23 0.00008 0.00007 -0.00015
Au24 -0.00006 -0.00041 0.00105
Au25 0.01645 0.09644 0.00395
Au26 0.00133 -0.00104 0.00126
Au27 -0.00029 -0.00099 0.00031
Au28 0.00817 -0.00383 0.00662
Au29 0.00316 -0.02015 -0.02428
Au30 -0.00112 -0.00115 0.00251
Au31 0.00006 0.00654 0.00567
Au32 -0.00299 -0.00233 -0.00091
Au33 -0.00059 0.00092 -0.00113
Au34 -0.00123 -0.00090 0.00059
Au35 0.00866 0.00039 -0.00441
Au36 -0.00057 -0.00154 -0.00018
Hg1 0.00027 0.00059 0.00074
Hg2 0.00020 -0.00033 -0.00078
Hg3 0.00050 -0.00065 -0.00211
Tl1 0.00090 -0.00034 0.00261
Tl2 -0.00253 0.00186 0.00169

Au25 moved by 0.00410 0.00079 0.01441
Na1 -0.00009 0.00036 0.00021
Na2 0.00018 -0.00011 0.00036
Na3 -0.00018 0.00041 -0.00007
Na4 0.00019 -0.00037 0.00041
Zn1 -0.00008 0.00014 0.00025
Zn2 0.00100 -0.00012 0.00275
Zn3 -0.00058 -0.00001 0.00194
Zn4 -0.00035 0.00557 0.00492
Zn5 0.00048 0.00043 0.00083
Zn6 -0.00031 -0.00079 -0.00139
Zn7 -0.00117 0.00057 0.00181
Zn8 -0.00035 -0.00022 -0.00054
Zn9 -0.00878 -0.00883 0.02489
Zn10 0.00027 0.00006 -0.00038
Zn11 -0.00231 0.00132 -0.00466
Zn12 -0.00066 -0.00058 -0.00075
Ag1 -0.00148 0.00107 0.00147
Ag2 -0.00324 -0.00514 -0.00199
Ag3 0.02054 0.00884 0.00556
Au1 -0.00117 0.00105 -0.00102
Au2 0.01728 0.00959 0.00772
Au3 -0.00270 -0.00170 -0.00623
Au4 0.01537 -0.01253 0.00742
Au5 0.00127 0.00155 -0.00261
Au6 -0.00059 -0.00081 0.00085
Au7 0.00132 0.00078 0.00063
Au8 -0.00321 -0.00033 -0.00003
Au9 0.00158 0.00173 -0.00078
Au10 -0.00062 -0.00104 -0.00086
Au11 0.00045 -0.00015 -0.00073
Au12 0.00077 -0.00181 0.00003
Au13 -0.00031 0.00137 -0.00244
Au14 -0.00076 -0.00054 0.00096
Au15 -0.00056 -0.00039 0.00068
Au16 0.00121 0.00141 -0.00192
Au17 0.00274 0.00106 -0.00215
Au18 -0.00016 0.00081 -0.00027
Au19 0.00119 -0.00041 -0.00030
Au20 -0.00087 0.00045 -0.00105
Au21 0.00040 0.00031 -0.00137
Au22 0.00017 0.00076 0.00006
Au23 0.00011 0.00058 0.00033
Au24 -0.00008 -0.00029 0.00044
Au25 -0.02701 -0.01015 -0.09621
Au26 0.00109 -0.00095 0.00161
Au27 -0.00033 -0.00063 0.00019
Au28 0.01162 -0.01257 0.00835
Au29 -0.00263 0.02406 0.02042
Au30 -0.00251 -0.00145 0.00333
Au31 -0.00688 -0.00285 0.02804
Au32 -0.00238 -0.00230 -0.00160
Au33 0.00182 0.00107 0.00392
Au34 -0.00177 -0.00130 0.00028
Au35 -0.00722 0.00259 -0.00483
Au36 -0.00068 -0.00155 -0.00051
Hg1 0.00004 0.00044 0.00090
Hg2 0.00121 0.00055 0.00040
Hg3 0.00085 -0.00049 -0.00152
Tl1 0.00124 -0.00043 0.00275
Tl2 -0.00233 0.00191 0.00152

Au25 moved by -0.00410 -0.00079 -0.01441
Na1 -0.00040 0.00047 0.00014
Na2 -0.00069 -0.00054 0.00001
Na3 0.00000 0.00042 -0.00016
Na4 0.00063 -0.00019 -0.00116
Zn1 -0.00008 0.00041 -0.00017
Zn2 -0.00081 -0.00099 -0.00195
Zn3 0.00000 0.00031 0.00039
Zn4 0.00128 -0.00765 -0.00427
Zn5 -0.00061 0.00070 0.00071
Zn6 -0.00002 -0.00069 -0.00027
Zn7 -0.00140 0.00041 0.00141
Zn8 -0.00094 -0.00017 -0.00076
Zn9 0.01027 0.01060 -0.02624
Zn10 -0.00010 -0.00018 -0.00076
Zn11 0.00368 0.00073 0.00487
Zn12 -0.00049 -0.00106 -0.00179
Ag1 -0.00140 0.00139 0.00103
Ag2 0.00274 0.00651 0.00359
Ag3 -0.01991 -0.00924 -0.00254
Au1 0.00103 -0.00045 0.00080
Au2 -0.01727 -0.01062 -0.00689
Au3 0.00173 0.00035 0.00562
Au4 -0.01125 0.01172 -0.00982
Au5 0.00074 0.00191 -0.00299
Au6 -0.00095 -0.00030 0.00053
Au7 0.00083 0.00139 0.00089
Au8 -0.00087 0.00084 0.00037
Au9 0.00123 0.00210 -0.00098
Au10 -0.00130 -0.00154 0.00203
Au11 0.00028 -0.00030 -0.00037
Au12 0.00008 -0.00120 0.00042
Au13 0.00173 -0.00037 -0.00050
Au14 -0.00076 -0.00083 0.00048
Au15 -0.00123 -0.00001 -0.00025
Au16 0.00189 0.00005 -0.00138
Au17 0.00271 0.00086 -0.00226
Au18 -0.00014 0.00012 -0.00063
Au19 0.00131 0.00291 0.00211
Au20 -0.00078 0.00064 -0.00155
Au21 0.00140 0.00049 0.00044
Au22 -0.00011 0.00059 -0.00017
Au23 0.00046 -0.00044 -0.00062
Au24 0.00005 -0.00062 0.00087
Au25 0.02516 0.01024 0.09462
Au26 0.00114 -0.00099 0.00114
Au27 -0.00041 -0.00122 0.00044
Au28 -0.01067 0.01046 -0.00764
Au29 0.00286 -0.02679 -0.02197
Au30 0.00010 -0.00137 0.00206
Au31 0.00876 0.00552 -0.02335
Au32 -0.00015 -0.00154 -0.00156
Au33 -0.00234 0.00007 -0.00502
Au34 -0.00091 -0.00103 0.00035
Au35 0.00634 -0.00129 0.00291
Au36 -0.00040 -0.00161 -0.00076
Hg1 0.00013 0.00057 0.00038
Hg2 0.00014 -0.00006 -0.00097
Hg3 0.00012 -0.00042 -0.00257
Tl1 0.00003 -0.00103 0.00221
Tl2 -0.00245 0.00199 0.00150

Au26 moved by 0.01500 -0.00009 0.00015
Na1 -0.00027 0.00053 0.00007
Na2 -0.00028 -0.00033 0.00034
Na3 -0.00011 0.00040 0.00002
Na4 0.01733 0.00784 0.00656
Zn1 -0.00013 -0.00121 -0.00014
Zn2 0.00061 -0.00075 0.00045
Zn3 -0.00006 -0.00001 0.00119
Zn4 0.00049 -0.00140 0.00027
Zn5 -0.00023 0.00058 0.00230
Zn6 -0.00005 -0.00061 -0.00105
Zn7 -0.00374 -0.00022 0.00143
Zn8 -0.00043 -0.00037 -0.00021
Zn9 0.00065 0.00030 -0.00002
Zn10 -0.00219 0.00206 -0.00673
Zn11 0.00072 0.00099 0.00031
Zn12 0.02793 -0.01216 -0.01293
Ag1 -0.00365 0.00145 0.00132
Ag2 0.00001 0.00053 0.00071
Ag3 0.00084 -0.00011 0.00174
Au1 0.00027 0.00048 -0.00008
Au2 -0.00143 0.00031 -0.00085
Au3 -0.00072 -0.00019 -0.00057
Au4 0.00270 -0.00075 -0.00064
Au5 0.00103 0.00186 -0.00268
Au6 -0.00080 -0.00075 0.00068
Au7 0.00129 0.00091 0.00077
Au8 -0.00194 0.00040 0.00040
Au9 0.00167 0.00101 -0.00067
Au10 0.00001 -0.00361 0.00024
Au11 0.00059 -0.00032 -0.00052
Au12 0.00035 -0.00126 0.00027
Au13 0.01732 0.01241 0.01055
Au14 -0.00157 0.00031 -0.00041
Au15 0.00545 -0.00746 0.01141
Au16 -0.00270 0.00711 -0.00362
Au17 0.00284 0.00120 -0.00191
Au18 0.00004 0.00073 -0.00038
Au19 0.00525 0.00406 -0.00205
Au20 -0.00043 0.00032 -0.00132
Au21 0.00144 0.00034 -0.00036
Au22 -0.00008 0.00065 0.00015
Au23 0.00099 -0.00006 -0.00065
Au24 -0.00008 -0.00051 0.00069
Au25 -0.00083 -0.00044 -0.00109
Au26 -0.08515 0.00354 0.00418
Au27 0.00540 -0.01118 0.01130
Au28 0.00011 -0.00060 0.00027
Au29 0.00047 -0.00055 -0.00124
Au30 -0.00381 -0.00666 -0.00164
Au31 0.00372 0.00275 0.00047
Au32 -0.00411 0.00003 -0.00808
Au33 -0.00162 0.00129 -0.00013
Au34 -0.00118 -0.00077 0.00202
Au35 -0.00037 0.00051 -0.00079
Au36 0.01929 -0.00988 -0.01060
Hg1 0.00029 0.00077 0.00058
Hg2 0.00108 0.00054 -0.00023
Hg3 -0.00089 0.00421 -0.00310
Tl1 0.00073 -0.00041 0.00257
Tl2 -0.00206 0.00216 0.00144

Au26 moved by -0.01500 0.00009 -0.00015
Na1 -0.00021 0.00030 0.00027
Na2 -0.00025 -0.00031 0.00004
Na3 -0.00007 0.00043 -0.00025
Na4 -0.01580 -0.00802 -0.00699
Zn1 -0.00004 0.00175 0.00022
Zn2 -0.00047 -0.00035 0.00030
Zn3 -0.00053 0.00031 0.00115
Zn4 0.00049 -0.00106 0.00012
Zn5 0.00010 0.00055 -0.00077
Zn6 -0.00030 -0.00087 -0.00061
Zn7 0.00118 0.00116 0.00175
Zn8 -0.00086 -0.00003 -0.00108
Zn9 0.00023 0.00083 0.00022
Zn10 0.00245 -0.00216 0.00564
Zn11 0.00074 0.00102 -0.00014
Zn12 -0.03114 0.01144 0.01125
Ag1 0.00078 0.00100 0.00116
Ag2 -0.00050 0.00079 0.00097
Ag3 0.00054 0.00005 0.00133
Au1 -0.00042 0.00012 -0.00014
Au2 0.00056 -0.00182 0.00142
Au3 -0.00023 -0.00103 -0.00007
Au4 0.00204 -0.00069 -0.00135
Au5 0.00097 0.00160 -0.00293
Au6 -0.00073 -0.00037 0.00069
Au7 0.00087 0.00126 0.00075
Au8 -0.00211 0.00013 -0.00009
Au9 0.00115 0.00284 -0.00111
Au10 -0.00192 0.00105 0.00094
Au11 0.00014 -0.00013 -0.00056
Au12 0.00050 -0.00175 0.00017
Au13 -0.01683 -0.01211 -0.01422
Au14 0.00006 -0.00168 0.00185
Au15 -0.00697 0.00664 -0.01047
Au16 0.00593 -0.00563 0.00034
Au17 0.00259 0.00071 -0.00252
Au18 -0.00034 0.00020 -0.00051
Au19 -0.00278 -0.00162 0.00390
Au20 -0.00123 0.00077 -0.00129
Au21 0.00038 0.00044 -0.00056
Au22 0.00015 0.00072 -0.00026
Au23 -0.00043 0.00020 0.00039
Au24 0.00006 -0.00042 0.00064
Au25 -0.00080 -0.00001 -0.00107
Au26 0.08832 -0.00528 -0.00113
Au27 -0.00640 0.00977 -0.01113
Au28 0.00026 -0.00094 0.00006
Au29 -0.00049 -0.00085 0.00072
Au30 0.00147 0.00374 0.00693
Au31 -0.00127 0.00027 0.00247
Au32 0.00147 -0.00386 0.00492
Au33 0.00115 -0.00016 -0.00088
Au34 -0.00152 -0.00156 -0.00138
Au35 -0.00055 0.00081 -0.00101
Au36 -0.01914 0.00602 0.00861
Hg1 -0.00012 0.00023 0.00069
Hg2 0.00029 -0.00005 -0.00033
Hg3 0.00180 -0.00511 -0.00100
Tl1 0.00052 -0.00105 0.00239
Tl2 -0.00273 0.00173 0.00157

Au26 moved by 0.00258 0.01478 -0.00004
Na1 0.00009 0.00165 0.00016
Na2 -0.00033 0.00010 -0.00003
Na3 -0.00015 0.00039 -0.00006
Na4 0.01120 0.00258 0.00407
Zn1 -0.00125 0.00215 0.00039
Zn2 -0.00032 -0.00037 0.00049
Zn3 -0.00055 0.00042 0.00116
Zn4 0.00052 -0.00133 0.00042
Zn5 -0.00005 0.00012 0.00135
Zn6 -0.00010 -0.00028 -0.00115
Zn7 -0.00240 0.00549 0.00945
Zn8 -0.00044 0.00002 -0.00097
Zn9 0.00047 0.00044 0.00034
Zn10 0.00250 -0.00168 -0.00953
Zn11 0.00063 0.00132 0.00005
Zn12 -0.00849 -0.00227 0.00107
Ag1 -0.00208 0.00096 0.00088
Ag2 -0.00028 0.00059 0.00082
Ag3 0.00071 0.00017 0.00160
Au1 0.00019 0.00052 0.00016
Au2 0.00041 -0.00117 0.00075
Au3 -0.00014 -0.00063 0.00041
Au4 0.00253 -0.00055 -0.00109
Au5 0.00118 0.00211 -0.00279
Au6 -0.00115 -0.00028 0.00082
Au7 0.00120 0.00124 0.00076
Au8 -0.00227 -0.00091 -0.00135
Au9 0.00017 -0.00051 0.00002
Au10 -0.00327 0.00187 0.00107
Au11 0.00036 -0.00028 -0.00089
Au12 0.00068 -0.00160 0.00015
Au13 0.01589 0.00259 0.00715
Au14 0.00021 -0.00107 0.00140
Au15 -0.01132 0.00399 -0.00785
Au16 0.00656 0.03359 -0.00754
Au17 0.00266 0.00106 -0.00243
Au18 0.00017 0.00054 -0.00060
Au19 0.00440 0.00274 -0.00089
Au20 -0.00074 0.00053 -0.00128
Au21 0.00102 0.00053 0.00003
Au22 -0.00019 0.00058 -0.00005
Au23 0.00080 -0.00018 -0.00049
Au24 -0.00022 -0.00020 0.00061
Au25 -0.00117 -0.00014 -0.00097
Au26 -0.00991 -0.09011 0.00065
Au27 -0.00911 0.00227 -0.00629
Au28 0.00008 -0.00096 0.00023
Au29 0.00008 -0.00098 -0.00005
Au30 -0.00304 0.01012 0.01989
Au31 0.00316 0.00185 0.00092
Au32 0.00015 -0.00688 -0.00610
Au33 0.00025 0.00057 -0.00055
Au34 -0.00095 -0.00169 0.00090
Au35 -0.00062 0.00019 -0.00082
Au36 -0.00912 -0.00021 0.00319
Hg1 0.00022 0.00043 0.00039
Hg2 0.00042 -0.00011 -0.00037
Hg3 0.01206 0.02888 -0.01138
Tl1 0.00116 -0.00032 0.00238
Tl2 -0.00242 0.00210 0.00140

Au26 moved by -0.00258 -0.01478 0.00004
Na1 -0.00059 -0.00084 0.00020
Na2 -0.00020 -0.00075 0.00040
Na3 -0.00003 0.00043 -0.00017
Na4 -0.01013 -0.00315 -0.00473
Zn1 0.00113 -0.00161 -0.00031
Zn2 0.00047 -0.00074 0.00025
Zn3 -0.00002 -0.00013 0.00118
Zn4 0.00047 -0.00113 -0.00002
Zn5 -0.00008 0.00102 0.00018
Zn6 -0.00024 -0.00120 -0.00051
Zn7 -0.00012 -0.00481 -0.00668
Zn8 -0.00085 -0.00041 -0.00032
Zn9 0.00041 0.00069 -0.00013
Zn10 -0.00234 0.00165 0.00863
Zn11 0.00083 0.00071 0.00012
Zn12 0.00733 0.00055 -0.00359
Ag1 -0.00078 0.00150 0.00160
Ag2 -0.00020 0.00074 0.00086
Ag3 0.00067 -0.00023 0.00147
Au1 -0.00034 0.00006 -0.00039
Au2 -0.00130 -0.00033 -0.00020
Au3 -0.00081 -0.00059 -0.00106
Au4 0.00223 -0.00088 -0.00089
Au5 0.00084 0.00136 -0.00282
Au6 -0.00038 -0.00084 0.00055
Au7 0.00095 0.00094 0.00077
Au8 -0.00178 0.00142 0.00167
Au9 0.00262 0.00429 -0.00179
Au10 0.00130 -0.00443 0.00011
Au11 0.00037 -0.00018 -0.00018
Au12 0.00018 -0.00141 0.00029
Au13 -0.01498 -0.00157 -0.01037
Au14 -0.00172 -0.00030 0.00004
Au15 0.00980 -0.00444 0.00850
Au16 -0.00384 -0.03457 0.00476
Au17 0.00279 0.00086 -0.00198
Au18 -0.00046 0.00040 -0.00029
Au19 -0.00192 -0.00022 0.00271
Au20 -0.00092 0.00056 -0.00133
Au21 0.00079 0.00024 -0.00095
Au22 0.00024 0.00080 -0.00005
Au23 -0.00024 0.00032 0.00020
Au24 0.00020 -0.00073 0.00071
Au25 -0.00046 -0.00032 -0.00118
Au26 0.01239 0.08840 0.00169
Au27 0.00809 -0.00402 0.00672
Au28 0.00030 -0.00057 0.00010
Au29 -0.00008 -0.00043 -0.00050
Au30 0.00044 -0.01243 -0.01364
Au31 -0.00070 0.00114 0.00203
Au32 -0.00273 0.00295 0.00304
Au33 -0.00076 0.00058 -0.00046
Au34 -0.00174 -0.00064 -0.00027
Au35 -0.00030 0.00113 -0.00099
Au36 0.00811 -0.00288 -0.00448
Hg1 -0.00006 0.00057 0.00089
Hg2 0.00093 0.00061 -0.00020
Hg3 -0.01046 -0.02777 0.00659
Tl1 0.00011 -0.00114 0.00258
Tl2 -0.00238 0.00178 0.00161

Au26 moved by 0.00410 0.00079 0.01441
Na1 -0.00034 0.00035 0.00026
Na2 -0.00021 -0.00064 0.00027
Na3 0.00001 0.00036 -0.00008
Na4 0.01242 0.00523 0.00204
Zn1 -0.00017 0.00022 -0.00055
Zn2 0.00054 -0.00076 0.00045
Zn3 -0.00006 0.00006 0.00135
Zn4 0.00059 -0.00125 0.00029
Zn5 0.00112 0.00114 0.00345
Zn6 -0.00023 -0.00097 -0.00056
Zn7 -0.00231 0.00849 0.00722
Zn8 -0.00091 -0.00054 0.00021
Zn9 0.00085 0.00056 0.00021
Zn10 -0.00819 -0.00820 0.02214
Zn11 0.00069 0.00133 0.00049
Zn12 -0.00458 0.00007 -0.00566
Ag1 -0.00216 0.00088 0.00067
Ag2 -0.00020 0.00067 0.00125
Ag3 0.00086 0.00020 0.00054
Au1 -0.00005 0.00064 0.00001
Au2 -0.00149 0.00035 -0.00071
Au3 -0.00068 0.00004 -0.00062
Au4 0.00277 -0.00099 -0.00049
Au5 0.00066 0.00190 -0.00273
Au6 -0.00080 -0.00059 0.00067
Au7 0.00104 0.00101 0.00103
Au8 -0.00191 -0.00142 -0.00082
Au9 0.00159 0.00196 -0.00079
Au10 -0.00117 -0.00124 -0.00033
Au11 0.00031 -0.00003 -0.00075
Au12 0.00039 -0.00114 0.00066
Au13 0.01805 0.01015 0.00507
Au14 -0.00191 0.00016 -0.00023
Au15 0.01306 -0.00922 0.00828
Au16 -0.00102 -0.00175 -0.00786
Au17 0.00278 0.00071 -0.00185
Au18 0.00021 0.00068 -0.00029
Au19 0.00008 0.00068 0.00060
Au20 -0.00064 0.00040 -0.00163
Au21 0.00123 0.00067 -0.00213
Au22 0.00008 0.00043 0.00004
Au23 0.00069 -0.00017 -0.00029
Au24 -0.00005 -0.00031 0.00050
Au25 -0.00087 -0.00017 -0.00084
Au26 -0.01885 -0.00610 -0.07667
Au27 0.01068 -0.01159 0.00772
Au28 0.00020 -0.00053 0.00030
Au29 -0.00112 -0.00065 0.00040
Au30 -0.00202 0.01657 0.01793
Au31 0.00017 0.00094 0.00181
Au32 -0.00851 -0.00575 0.02121
Au33 -0.00017 0.00073 -0.00068
Au34 0.00056 -0.00060 0.00468
Au35 -0.00057 0.00056 -0.00116
Au36 -0.00785 0.00101 -0.00348
Hg1 0.00016 0.00037 0.00056
Hg2 0.00116 0.00039 -0.00005
Hg3 -0.00250 -0.00678 -0.00554
Tl1 0.00100 -0.00051 0.00300
Tl2 -0.00238 0.00198 0.00146

Au26 moved by -0.00410 -0.00079 -0.01441
Na1 -0.00015 0.00047 0.00008
Na2 -0.00032 0.00000 0.00010
Na3 -0.00019 0.00047 -0.00015
Na4 -0.01128 -0.00565 -0.00281
Zn1 0.00001 0.00033 0.00064
Zn2 -0.00040 -0.00034 0.00029
Zn3 -0.00052 0.00023 0.00099
Zn4 0.00040 -0.00122 0.00011
Zn5 -0.00128 0.00000 -0.00198
Zn6 -0.00012 -0.00051 -0.00110
Zn7 -0.00019 -0.00794 -0.00429
Zn8 -0.00038 0.00015 -0.00149
Zn9 0.00003 0.00058 -0.00001
Zn10 0.00786 0.00757 -0.02185
Zn11 0.00077 0.00069 -0.00030
Zn12 0.00350 -0.00173 0.00308
Ag1 -0.00071 0.00158 0.00181
Ag2 -0.00029 0.00066 0.00043
Ag3 0.00052 -0.00026 0.00254
Au1 -0.00009 -0.00004 -0.00024
Au2 0.00062 -0.00188 0.00127
Au3 -0.00027 -0.00126 -0.00001
Au4 0.00199 -0.00045 -0.00150
Au5 0.00135 0.00155 -0.00288
Au6 -0.00074 -0.00052 0.00071
Au7 0.00111 0.00116 0.00049
Au8 -0.00214 0.00193 0.00112
Au9 0.00122 0.00190 -0.00099
Au10 -0.00075 -0.00136 0.00151
Au11 0.00041 -0.00043 -0.00033
Au12 0.00046 -0.00186 -0.00022
Au13 -0.01743 -0.00959 -0.00823
Au14 0.00039 -0.00153 0.00166
Au15 -0.01416 0.00820 -0.00741
Au16 0.00416 0.00336 0.00452
Au17 0.00267 0.00121 -0.00257
Au18 -0.00051 0.00025 -0.00062
Au19 0.00244 0.00183 0.00118
Au20 -0.00101 0.00069 -0.00097
Au21 0.00059 0.00011 0.00120
Au22 -0.00003 0.00095 -0.00015
Au23 -0.00014 0.00031 0.00001
Au24 0.00003 -0.00062 0.00082
Au25 -0.00076 -0.00029 -0.00132
Au26 0.02148 0.00404 0.07895
Au27 -0.01197 0.01028 -0.00742
Au28 0.00018 -0.00101 0.00003
Au29 0.00109 -0.00076 -0.00093
Au30 -0.00059 -0.01837 -0.01171
Au31 0.00226 0.00205 0.00116
Au32 0.00647 0.00220 -0.02587
Au33 -0.00032 0.00043 -0.00032
Au34 -0.00321 -0.00172 -0.00396
Au35 -0.00035 0.00077 -0.00064
Au36 0.00671 -0.00414 0.00234
Hg1 0.00001 0.00063 0.00072
Hg2 0.00020 0.00010 -0.00052
Hg3 0.00350 0.00583 0.00151
Tl1 0.00027 -0.00095 0.00196
Tl2 -0.00241 0.00193 0.00156

Au27 moved by 0.01500 -0.00009 0.00015
Na1 0.00002 0.00062 0.00034
Na2 -0.00108 0.00508 -0.00137
Na3 -0.00006 0.00041 -0.00017
Na4 0.00081 -0.00023 -0.00007
Zn1 0.00013 0.00032 0.00001
Zn2 0.02693 -0.01130 -0.01064
Zn3 -0.00050 -0.00024 0.00110
Zn4 0.00091 -0.00143 0.00001
Zn5 -0.00286 0.00010 0.00041
Zn6 -0.00012 -0.00099 -0.00073
Zn7 -0.00138 -0.00089 0.00141
Zn8 -0.00057 -0.00017 -0.00080
Zn9 0.00054 0.00048 0.00035
Zn10 0.00027 -0.00019 -0.00005
Zn11 0.00059 0.00114 0.00153
Zn12 -0.00319 0.00157 -0.00818
Ag1 -0.00117 0.00111 0.00113
Ag2 -0.00168 0.00102 0.00088
Ag3 0.00106 -0.00002 0.00127
Au1 0.00034 0.00036 0.00027
Au2 0.00577 -0.01265 0.01267
Au3 -0.00123 0.00060 -0.00135
Au4 0.00235 -0.00107 -0.00104
Au5 -0.00275 0.00148 -0.00297
Au6 -0.00022 -0.00245 0.00039
Au7 0.00098 0.00126 0.00052
Au8 -0.00219 0.00060 0.00042
Au9 0.00157 0.00218 -0.00101
Au10 -0.00555 -0.00517 -0.00227
Au11 0.00039 -0.00008 -0.00071
Au12 -0.00183 0.00172 -0.00671
Au13 -0.00340 0.00693 -0.00326
Au14 -0.00115 -0.00026 0.00038
Au15 -0.00170 0.00074 -0.00083
Au16 0.00148 0.00043 -0.00170
Au17 0.00294 0.00098 -0.00204
Au18 -0.00017 0.00020 -0.00050
Au19 0.00142 0.00126 0.00081
Au20 -0.00070 0.00043 -0.00117
Au21 0.00086 0.00056 0.00004
Au22 0.00003 0.00058 0.00004
Au23 0.00450 0.00296 -0.00268
Au24 -0.00001 -0.00044 0.00088
Au25 -0.00086 -0.00031 -0.00102
Au26 0.00716 -0.01101 0.01241
Au27 -0.08336 -0.00289 -0.00060
Au28 0.01899 0.01293 0.01348
Au29 0.00017 -0.00090 -0.00001
Au30 -0.00081 -0.00113 0.00469
Au31 0.00093 0.00136 0.00104
Au32 0.01361 -0.01117 -0.01108
Au33 0.00055 0.00057 -0.00178
Au34 -0.00126 -0.00082 0.00057
Au35 0.00195 0.00229 -0.00273
Au36 -0.00041 -0.00177 -0.00054
Hg1 0.00003 0.00018 0.00088
Hg2 0.00080 -0.00005 -0.00031
Hg3 0.02428 0.01455 0.00609
Tl1 0.00036 -0.00103 0.00286
Tl2 -0.00250 0.00167 0.00141

Au27 moved by -0.01500 0.00009 -0.00015
Na1 -0.00051 0.00021 0.00001
Na2 0.00049 -0.00575 0.00176
Na3 -0.00012 0.00042 -0.00006
Na4 0.00002 -0.00033 -0.00069
Zn1 -0.00028 0.00023 0.00007
Zn2 -0.02869 0.01107 0.01215
Zn3 -0.00009 0.00054 0.00124
Zn4 0.00007 -0.00104 0.00040
Zn5 0.00270 0.00101 0.00111
Zn6 -0.00022 -0.00050 -0.00093
Zn7 -0.00120 0.00187 0.00181
Zn8 -0.00071 -0.00022 -0.00049
Zn9 0.00034 0.00065 -0.00015
Zn10 -0.00010 0.00008 -0.00107
Zn11 0.00089 0.00087 -0.00137
Zn12 0.00214 -0.00321 0.00566
Ag1 -0.00172 0.00134 0.00135
Ag2 0.00119 0.00031 0.00080
Ag3 0.00031 -0.00004 0.00181
Au1 -0.00049 0.00023 -0.00051
Au2 -0.00695 0.01164 -0.01267
Au3 0.00029 -0.00182 0.00072
Au4 0.00240 -0.00036 -0.00096
Au5 0.00474 0.00194 -0.00266
Au6 -0.00131 0.00135 0.00098
Au7 0.00117 0.00091 0.00101
Au8 -0.00186 -0.00008 -0.00011
Au9 0.00123 0.00167 -0.00076
Au10 0.00369 0.00247 0.00333
Au11 0.00033 -0.00037 -0.00039
Au12 0.00257 -0.00472 0.00711
Au13 0.00495 -0.00580 0.00032
Au14 -0.00036 -0.00111 0.00105
Au15 -0.00008 -0.00114 0.00126
Au16 0.00162 0.00103 -0.00160
Au17 0.00251 0.00095 -0.00238
Au18 -0.00012 0.00072 -0.00040
Au19 0.00108 0.00123 0.00101
Au20 -0.00095 0.00066 -0.00144
Au21 0.00094 0.00021 -0.00098
Au22 0.00002 0.00080 -0.00015
Au23 -0.00396 -0.00288 0.00244
Au24 -0.00002 -0.00048 0.00044
Au25 -0.00078 -0.00015 -0.00113
Au26 -0.00466 0.00863 -0.00918
Au27 0.08327 0.00066 0.00136
Au28 -0.01963 -0.01521 -0.01395
Au29 -0.00018 -0.00051 -0.00054
Au30 -0.00163 -0.00168 0.00072
Au31 0.00149 0.00165 0.00191
Au32 -0.01527 0.00677 0.00737
Au33 -0.00104 0.00059 0.00081
Au34 -0.00144 -0.00151 0.00007
Au35 -0.00285 -0.00094 0.00089
Au36 -0.00066 -0.00138 -0.00073
Hg1 0.00012 0.00083 0.00039
Hg2 0.00056 0.00055 -0.00026
Hg3 -0.02183 -0.01463 -0.00954
Tl1 0.00091 -0.00044 0.00208
Tl2 -0.00230 0.00222 0.00161

Au27 moved by 0.00258 0.01478 -0.00004
Na1 -0.00014 0.00063 0.00040
Na2 0.00555 0.01994 -0.00627
Na3 -0.00009 0.00046 -0.00016
Na4 0.00039 -0.00019 -0.00042
Zn1 -0.00013 0.00052 0.00009
Zn2 -0.00713 -0.00235 0.00223
Zn3 -0.00025 -0.00004 0.00151
Zn4 -0.00015 -0.00121 0.00023
Zn5 -0.00146 0.00653 0.00946
Zn6 -0.00031 -0.00065 -0.00071
Zn7 -0.00274 0.00227 0.00198
Zn8 -0.00060 -0.00007 -0.00075
Zn9 0.00047 0.00119 -0.00047
Zn10 0.00024 -0.00007 -0.00073
Zn11 0.00073 0.00066 0.00059
Zn12 0.00190 -0.00199 -0.01221
Ag1 -0.00124 0.00132 0.00124
Ag2 -0.00064 0.00030 0.00051
Ag3 0.00086 0.00008 0.00155
Au1 -0.00003 0.00057 -0.00024
Au2 -0.00640 0.00290 -0.00488
Au3 0.00027 -0.00117 0.00023
Au4 0.00201 -0.00066 -0.00081
Au5 -0.00010 0.00110 -0.00335
Au6 -0.00273 0.00222 0.00106
Au7 0.00102 0.00135 0.00054
Au8 -0.00172 0.00013 0.00013
Au9 0.00150 0.00222 -0.00088
Au10 -0.00387 0.01269 0.01737
Au11 0.00033 0.00006 -0.00074
Au12 0.00231 -0.00467 -0.00346
Au13 0.00695 0.03360 -0.00706
Au14 -0.00040 -0.00070 0.00122
Au15 -0.00002 -0.00080 0.00095
Au16 0.00133 0.00126 -0.00154
Au17 0.00276 0.00107 -0.00207
Au18 -0.00020 0.00063 -0.00064
Au19 0.00130 0.00108 0.00039
Au20 -0.00097 0.00083 -0.00112
Au21 0.00085 0.00060 -0.00056
Au22 -0.00007 0.00096 0.00005
Au23 0.00419 0.00119 -0.00205
Au24 -0.00034 -0.00167 -0.00091
Au25 -0.00046 -0.00024 -0.00087
Au26 -0.00800 0.00225 -0.00527
Au27 -0.01677 -0.08637 -0.00283
Au28 0.01693 0.00244 0.00936
Au29 -0.00014 -0.00074 0.00046
Au30 -0.00084 -0.00204 0.00362
Au31 0.00138 0.00128 0.00106
Au32 -0.00796 -0.00240 0.00104
Au33 -0.00042 0.00016 -0.00026
Au34 -0.00108 -0.00110 0.00031
Au35 0.00077 0.00121 -0.00168
Au36 -0.00042 -0.00147 -0.00051
Hg1 0.00006 0.00101 0.00053
Hg2 0.00066 0.00025 -0.00038
Hg3 0.01487 0.00291 0.00130
Tl1 0.00066 -0.00069 0.00249
Tl2 -0.00245 0.00143 0.00191

Au27 moved by -0.00258 -0.01478 0.00004
Na1 -0.00034 0.00020 -0.00005
Na2 -0.00579 -0.01961 0.00628
Na3 -0.00009 0.00037 -0.00007
Na4 0.00044 -0.00037 -0.00035
Zn1 -0.00002 0.00002 -0.00001
Zn2 0.00726 0.00116 -0.00150
Zn3 -0.00035 0.00034 0.00084
Zn4 0.00114 -0.00125 0.00017
Zn5 0.00139 -0.00572 -0.00843
Zn6 -0.00002 -0.00083 -0.00096
Zn7 0.00021 -0.00130 0.00123
Zn8 -0.00069 -0.00032 -0.00054
Zn9 0.00040 -0.00005 0.00067
Zn10 -0.00006 -0.00004 -0.00040
Zn11 0.00074 0.00136 -0.00043
Zn12 -0.00308 0.00044 0.00998
Ag1 -0.00165 0.00115 0.00124
Ag2 0.00015 0.00102 0.00117
Ag3 0.00052 -0.00013 0.00153
Au1 -0.00011 0.00002 0.00001
Au2 0.00531 -0.00435 0.00528
Au3 -0.00122 -0.00004 -0.00087
Au4 0.00274 -0.00079 -0.00118
Au5 0.00209 0.00235 -0.00227
Au6 0.00118 -0.00330 0.00031
Au7 0.00113 0.00082 0.00098
Au8 -0.00233 0.00040 0.00019
Au9 0.00131 0.00164 -0.00090
Au10 0.00179 -0.01467 -0.01532
Au11 0.00040 -0.00050 -0.00036
Au12 -0.00149 0.00155 0.00399
Au13 -0.00597 -0.03505 0.00458
Au14 -0.00112 -0.00067 0.00022
Au15 -0.00176 0.00040 -0.00052
Au16 0.00177 0.00019 -0.00175
Au17 0.00269 0.00082 -0.00236
Au18 -0.00010 0.00031 -0.00025
Au19 0.00120 0.00142 0.00146
Au20 -0.00068 0.00025 -0.00149
Au21 0.00096 0.00018 -0.00037
Au22 0.00013 0.00043 -0.00016
Au23 -0.00363 -0.00103 0.00179
Au24 0.00031 0.00073 0.00222
Au25 -0.00117 -0.00021 -0.00129
Au26 0.01049 -0.00426 0.00823
Au27 0.01641 0.08567 0.00274
Au28 -0.01717 -0.00399 -0.00938
Au29 0.00013 -0.00069 -0.00100
Au30 -0.00159 -0.00078 0.00178
Au31 0.00105 0.00173 0.00191
Au32 0.00547 -0.00139 -0.00420
Au33 -0.00006 0.00100 -0.00075
Au34 -0.00160 -0.00122 0.00033
Au35 -0.00170 0.00010 -0.00013
Au36 -0.00066 -0.00168 -0.00076
Hg1 0.00010 -0.00001 0.00075
Hg2 0.00069 0.00025 -0.00019
Hg3 -0.01336 -0.00377 -0.00522
Tl1 0.00061 -0.00077 0.00244
Tl2 -0.00235 0.00249 0.00112

Au27 moved by 0.00410 0.00079 0.01441
Na1 -0.00014 0.00080 0.00048
Na2 -0.00179 -0.00354 -0.00053
Na3 -0.00006 0.00035 -0.00008
Na4 0.00080 -0.00030 -0.00017
Zn1 0.00002 0.00019 0.00036
Zn2 -0.00295 -0.00013 -0.00421
Zn3 -0.00015 0.00005 0.00137
Zn4 0.00111 -0.00127 0.00011
Zn5 -0.00135 0.00912 0.00716
Zn6 -0.00002 -0.00082 -0.00076
Zn7 -0.00138 0.00055 0.00104
Zn8 -0.00080 -0.00038 -0.00052
Zn9 0.00031 0.00086 0.00021
Zn10 0.00006 -0.00011 0.00018
Zn11 0.00199 0.00152 0.00293
Zn12 -0.00922 -0.01060 0.02679
Ag1 -0.00143 0.00121 0.00134
Ag2 -0.00067 0.00031 0.00036
Ag3 0.00075 -0.00004 0.00175
Au1 0.00030 0.00021 0.00030
Au2 0.01065 -0.01312 0.00822
Au3 -0.00150 0.00047 -0.00146
Au4 0.00225 -0.00073 -0.00061
Au5 -0.00026 0.00120 -0.00319
Au6 -0.00130 -0.00063 -0.00015
Au7 0.00084 0.00085 0.00103
Au8 -0.00183 0.00058 0.00073
Au9 0.00155 0.00201 -0.00072
Au10 -0.00400 0.02072 0.01907
Au11 0.00020 -0.00028 -0.00025
Au12 -0.00911 -0.00812 0.02735
Au13 -0.00154 -0.00013 -0.00813
Au14 -0.00104 0.00006 0.00033
Au15 -0.00205 0.00073 -0.00089
Au16 0.00144 0.00060 -0.00164
Au17 0.00270 0.00070 -0.00197
Au18 -0.00014 0.00031 -0.00056
Au19 0.00119 0.00159 0.00057
Au20 -0.00058 0.00053 -0.00136
Au21 0.00102 0.00034 -0.00010
Au22 -0.00007 0.00082 -0.00009
Au23 -0.00100 -0.00046 -0.00026
Au24 0.00009 -0.00231 -0.00032
Au25 -0.00098 -0.00021 -0.00113
Au26 0.01310 -0.01183 0.00899
Au27 -0.02312 -0.00938 -0.09405
Au28 0.01848 0.00956 0.00730
Au29 0.00018 -0.00040 -0.00147
Au30 0.00068 -0.00116 0.00793
Au31 0.00139 0.00118 0.00135
Au32 -0.00704 -0.00027 -0.00504
Au33 -0.00153 0.00076 0.00010
Au34 -0.00105 -0.00094 0.00016
Au35 -0.00127 0.00017 -0.00104
Au36 -0.00046 -0.00173 -0.00100
Hg1 -0.00012 0.00012 0.00073
Hg2 0.00060 0.00016 -0.00014
Hg3 0.02020 0.00873 0.00020
Tl1 0.00066 -0.00070 0.00187
Tl2 -0.00256 0.00223 0.00151

Au27 moved by -0.00410 -0.00079 -0.01441
Na1 -0.00035 0.00003 -0.00013
Na2 0.00126 0.00286 0.00095
Na3 -0.00012 0.00049 -0.00015
Na4 0.00003 -0.00027 -0.00060
Zn1 -0.00017 0.00036 -0.00028
Zn2 0.00317 -0.00101 0.00491
Zn3 -0.00044 0.00026 0.00098
Zn4 -0.00013 -0.00119 0.00029
Zn5 0.00129 -0.00848 -0.00595
Zn6 -0.00032 -0.00066 -0.00090
Zn7 -0.00119 0.00043 0.00217
Zn8 -0.00048 -0.00001 -0.00077
Zn9 0.00057 0.00028 0.00002
Zn10 0.00012 -0.00001 -0.00130
Zn11 -0.00056 0.00049 -0.00283
Zn12 0.00749 0.00831 -0.02764
Ag1 -0.00145 0.00125 0.00115
Ag2 0.00018 0.00101 0.00132
Ag3 0.00062 -0.00002 0.00134
Au1 -0.00046 0.00039 -0.00054
Au2 -0.01217 0.01223 -0.00808
Au3 0.00056 -0.00170 0.00083
Au4 0.00250 -0.00071 -0.00138
Au5 0.00225 0.00225 -0.00241
Au6 -0.00023 -0.00049 0.00152
Au7 0.00131 0.00134 0.00049
Au8 -0.00222 -0.00007 -0.00043
Au9 0.00126 0.00183 -0.00104
Au10 0.00185 -0.02215 -0.01698
Au11 0.00052 -0.00018 -0.00086
Au12 0.01062 0.00550 -0.02876
Au13 0.00301 0.00139 0.00514
Au14 -0.00047 -0.00143 0.00111
Au15 0.00027 -0.00114 0.00131
Au16 0.00166 0.00086 -0.00165
Au17 0.00274 0.00123 -0.00244
Au18 -0.00017 0.00063 -0.00033
Au19 0.00131 0.00090 0.00125
Au20 -0.00107 0.00057 -0.00126
Au21 0.00079 0.00043 -0.00082
Au22 0.00011 0.00057 -0.00002
Au23 0.00160 0.00061 -0.00005
Au24 -0.00012 0.00137 0.00163
Au25 -0.00066 -0.00024 -0.00102
Au26 -0.01030 0.00934 -0.00590
Au27 0.02267 0.00696 0.09440
Au28 -0.01900 -0.01157 -0.00727
Au29 -0.00019 -0.00102 0.00091
Au30 -0.00306 -0.00164 -0.00240
Au31 0.00105 0.00183 0.00162
Au32 0.00447 -0.00355 0.00199
Au33 0.00103 0.00040 -0.00109
Au34 -0.00164 -0.00140 0.00047
Au35 0.00034 0.00114 -0.00075
Au36 -0.00063 -0.00142 -0.00027
Hg1 0.00028 0.00089 0.00054
Hg2 0.00075 0.00034 -0.00043
Hg3 -0.01851 -0.00933 -0.00424
Tl1 0.00063 -0.00076 0.00307
Tl2 -0.00223 0.00167 0.00152

Au28 moved by 0.01500 -0.00009 0.00015
Na1 -0.00015 0.00037 0.00018
Na2 -0.00011 -0.00010 0.00024
Na3 0.00003 0.00057 -0.00004
Na4 0.00061 -0.00030 -0.00067
Zn1 -0.00002 0.00017 0.00008
Zn2 -0.00261 -0.00105 0.00040
Zn3 -0.00043 0.00025 0.00104
Zn4 0.00030 -0.00271 -0.00004
Zn5 0.02804 -0.00992 -0.01031
Zn6 0.00010 -0.00081 -0.00083
Zn7 -0.00065 0.00024 0.00162
Zn8 -0.00045 -0.00042 -0.00079
Zn9 0.00060 0.00044 0.00060
Zn10 0.00019 -0.00002 -0.00045
Zn11 -0.00172 0.00372 -0.00829
Zn12 -0.00069 -0.00068 0.00021
Ag1 -0.00270 0.00950 -0.00164
Ag2 0.02556 0.01378 0.01140
Ag3 0.00080 0.00001 0.00179
Au1 -0.00039 0.00084 -0.00030
Au2 -0.00400 0.00619 -0.00151
Au3 -0.00040 -0.00088 -0.00044
Au4 0.00155 0.00030 -0.00204
Au5 0.00038 0.00137 -0.00314
Au6 -0.00066 -0.00100 0.00081
Au7 0.00110 0.00085 0.00080
Au8 -0.00185 0.00020 0.00022
Au9 0.00170 0.00174 -0.00092
Au10 -0.00136 -0.00112 0.00111
Au11 0.00038 0.00000 -0.00017
Au12 0.00479 0.00124 -0.00225
Au13 0.00759 -0.01151 0.01164
Au14 -0.00059 -0.00060 0.00099
Au15 -0.00075 -0.00058 0.00016
Au16 0.00078 0.00171 -0.00274
Au17 0.00359 -0.00124 -0.00244
Au18 -0.00246 0.00065 -0.00035
Au19 0.00112 0.00143 0.00100
Au20 -0.00079 0.00056 -0.00147
Au21 -0.00385 -0.00402 -0.00378
Au22 0.00038 0.00125 0.00002
Au23 -0.00267 0.00220 -0.00703
Au24 0.00006 -0.00053 0.00059
Au25 0.00469 -0.00905 0.00935
Au26 0.00104 -0.00107 0.00140
Au27 0.01946 0.01350 0.01397
Au28 -0.09508 -0.00250 0.00132
Au29 0.00009 -0.00045 0.00176
Au30 -0.00105 -0.00157 0.00319
Au31 0.02263 -0.01072 -0.01048
Au32 -0.00116 -0.00211 -0.00199
Au33 -0.00008 0.00083 -0.00027
Au34 -0.00060 -0.00114 -0.00073
Au35 -0.00025 0.00058 -0.00089
Au36 0.00199 0.00022 -0.00234
Hg1 0.00009 0.00044 0.00080
Hg2 0.00077 -0.00004 -0.00002
Hg3 -0.00117 0.00030 -0.00254
Tl1 0.00077 -0.00085 0.00255
Tl2 -0.00248 0.00152 0.00168

Au28 moved by -0.01500 0.00009 -0.00015
Na1 -0.00034 0.00046 0.00017
Na2 -0.00042 -0.00055 0.00013
Na3 -0.00021 0.00026 -0.00019
Na4 0.00021 -0.00026 -0.00010
Zn1 -0.00014 0.00037 0.00001
Zn2 0.00277 -0.00004 0.00037
Zn3 -0.00015 0.00005 0.00129
Zn4 0.00071 0.00025 0.00043
Zn5 -0.02625 0.01024 0.01111
Zn6 -0.00044 -0.00067 -0.00084
Zn7 -0.00190 0.00073 0.00159
Zn8 -0.00083 0.00003 -0.00050
Zn9 0.00028 0.00069 -0.00041
Zn10 -0.00001 -0.00009 -0.00068
Zn11 0.00306 -0.00170 0.00841
Zn12 -0.00047 -0.00096 -0.00272
Ag1 -0.00009 -0.00709 0.00415
Ag2 -0.02770 -0.01333 -0.01048
Ag3 0.00056 -0.00006 0.00130
Au1 0.00024 -0.00024 0.00007
Au2 0.00301 -0.00774 0.00206
Au3 -0.00054 -0.00034 -0.00019
Au4 0.00320 -0.00174 0.00004
Au5 0.00160 0.00209 -0.00246
Au6 -0.00088 -0.00013 0.00056
Au7 0.00106 0.00133 0.00072
Au8 -0.00221 0.00033 0.00008
Au9 0.00111 0.00211 -0.00086
Au10 -0.00054 -0.00145 0.00008
Au11 0.00035 -0.00045 -0.00093
Au12 -0.00390 -0.00419 0.00266
Au13 -0.00588 0.01200 -0.01403
Au14 -0.00092 -0.00077 0.00044
Au15 -0.00104 0.00017 0.00027
Au16 0.00232 -0.00025 -0.00056
Au17 0.00186 0.00314 -0.00198
Au18 0.00214 0.00029 -0.00053
Au19 0.00138 0.00108 0.00081
Au20 -0.00086 0.00053 -0.00114
Au21 0.00560 0.00495 0.00301
Au22 -0.00032 0.00012 -0.00014
Au23 0.00335 -0.00208 0.00674
Au24 -0.00008 -0.00039 0.00073
Au25 -0.00655 0.00900 -0.01196
Au26 0.00119 -0.00088 0.00133
Au27 -0.01918 -0.01459 -0.01253
Au28 0.09543 0.00101 -0.00121
Au29 -0.00009 -0.00097 -0.00231
Au30 -0.00137 -0.00124 0.00222
Au31 -0.02151 0.01457 0.01422
Au32 -0.00138 -0.00174 -0.00117
Au33 -0.00040 0.00033 -0.00074
Au34 -0.00208 -0.00120 0.00134
Au35 -0.00067 0.00074 -0.00091
Au36 -0.00308 -0.00339 0.00109
Hg1 0.00007 0.00059 0.00047
Hg2 0.00058 0.00053 -0.00053
Hg3 0.00216 -0.00122 -0.00156
Tl1 0.00050 -0.00061 0.00240
Tl2 -0.00231 0.00239 0.00134

Au28 moved by 0.00258 0.01478 -0.00004
Na1 -0.00024 0.00052 0.00016
Na2 0.00005 0.00008 0.00026
Na3 -0.00003 0.00063 0.00007
Na4 0.00040 -0.00034 -0.00027
Zn1 -0.00018 0.00032 0.00028
Zn2 -0.00113 0.00418 0.00779
Zn3 -0.00035 0.00037 0.00106
Zn4 -0.00078 0.00063 0.00053
Zn5 -0.00638 -0.00152 0.00221
Zn6 -0.00013 -0.00060 -0.00087
Zn7 -0.00177 0.00052 0.00178
Zn8 -0.00052 -0.00023 -0.00027
Zn9 0.00059 0.00066 -0.00022
Zn10 0.00023 0.00051 -0.00073
Zn11 0.00352 -0.00039 -0.01221
Zn12 -0.00065 -0.00108 -0.00071
Ag1 0.00823 0.03331 -0.00912
Ag2 0.01681 0.00376 0.00698
Ag3 0.00045 -0.00018 0.00161
Au1 0.00040 0.00026 0.00041
Au2 0.00619 0.03519 -0.00574
Au3 -0.00073 -0.00020 -0.00045
Au4 0.00310 -0.00113 -0.00025
Au5 0.00075 0.00200 -0.00302
Au6 -0.00108 -0.00137 0.00107
Au7 0.00092 0.00115 0.00080
Au8 -0.00181 0.00006 -0.00024
Au9 0.00129 0.00228 -0.00079
Au10 -0.00095 -0.00114 0.00048
Au11 0.00011 -0.00143 -0.00205
Au12 0.00419 -0.00015 -0.00162
Au13 -0.00784 0.00360 -0.00825
Au14 -0.00087 -0.00053 0.00049
Au15 -0.00123 -0.00021 0.00029
Au16 0.00237 0.00022 -0.00099
Au17 0.00085 0.00390 -0.00189
Au18 -0.00026 0.00035 -0.00067
Au19 0.00147 0.00111 0.00085
Au20 -0.00095 0.00069 -0.00164
Au21 -0.00234 0.01588 0.02080
Au22 0.00034 0.00125 0.00010
Au23 0.00171 -0.00457 -0.00556
Au24 -0.00015 -0.00023 0.00067
Au25 -0.01057 0.00314 -0.00846
Au26 0.00126 -0.00121 0.00159
Au27 0.01701 0.00229 0.00963
Au28 -0.01853 -0.09926 -0.00139
Au29 0.00028 -0.00142 0.00047
Au30 -0.00112 -0.00135 0.00326
Au31 -0.00914 0.00250 0.00538
Au32 -0.00094 -0.00217 -0.00206
Au33 0.00016 0.00063 -0.00054
Au34 -0.00149 -0.00171 0.00062
Au35 -0.00058 0.00078 -0.00091
Au36 0.00115 -0.00129 -0.00117
Hg1 -0.00009 -0.00020 0.00162
Hg2 0.00071 0.00014 -0.00017
Hg3 0.00001 -0.00085 -0.00261
Tl1 0.00064 -0.00078 0.00240
Tl2 -0.00235 0.00264 0.00119

Au28 moved by -0.00258 -0.01478 0.00004
Na1 -0.00024 0.00031 0.00018
Na2 -0.00057 -0.00073 0.00012
Na3 -0.00015 0.00020 -0.00030
Na4 0.00042 -0.00022 -0.00050
Zn1 0.00001 0.00022 -0.00019
Zn2 0.00124 -0.00505 -0.00666
Zn3 -0.00024 -0.00008 0.00127
Zn4 0.00173 -0.00308 -0.00013
Zn5 0.00623 0.00273 -0.00066
Zn6 -0.00021 -0.00087 -0.00079
Zn7 -0.00080 0.00047 0.00145
Zn8 -0.00076 -0.00017 -0.00103
Zn9 0.00030 0.00046 0.00041
Zn10 -0.00005 -0.00063 -0.00042
Zn11 -0.00202 0.00231 0.01209
Zn12 -0.00050 -0.00057 -0.00181
Ag1 -0.01179 -0.03313 0.01239
Ag2 -0.01786 -0.00246 -0.00553
Ag3 0.00092 0.00012 0.00147
Au1 -0.00054 0.00034 -0.00064
Au2 -0.00661 -0.03421 0.00583
Au3 -0.00022 -0.00100 -0.00018
Au4 0.00165 -0.00030 -0.00174
Au5 0.00126 0.00145 -0.00260
Au6 -0.00045 0.00029 0.00031
Au7 0.00123 0.00103 0.00073
Au8 -0.00224 0.00047 0.00051
Au9 0.00151 0.00156 -0.00098
Au10 -0.00097 -0.00145 0.00070
Au11 0.00062 0.00098 0.00095
Au12 -0.00332 -0.00288 0.00205
Au13 0.00952 -0.00267 0.00551
Au14 -0.00065 -0.00083 0.00094
Au15 -0.00057 -0.00018 0.00012
Au16 0.00074 0.00123 -0.00230
Au17 0.00463 -0.00201 -0.00253
Au18 -0.00004 0.00058 -0.00024
Au19 0.00103 0.00139 0.00095
Au20 -0.00071 0.00040 -0.00095
Au21 0.00436 -0.01578 -0.02278
Au22 -0.00029 0.00012 -0.00021
Au23 -0.00110 0.00481 0.00517
Au24 0.00012 -0.00070 0.00066
Au25 0.00869 -0.00354 0.00609
Au26 0.00096 -0.00074 0.00115
Au27 -0.01714 -0.00412 -0.00864
Au28 0.01892 0.09799 0.00235
Au29 -0.00028 0.00001 -0.00100
Au30 -0.00130 -0.00145 0.00215
Au31 0.01147 0.00042 -0.00239
Au32 -0.00159 -0.00168 -0.00110
Au33 -0.00064 0.00052 -0.00047
Au34 -0.00121 -0.00063 0.00004
Au35 -0.00034 0.00053 -0.00089
Au36 -0.00222 -0.00185 -0.00011
Hg1 0.00026 0.00117 -0.00034
Hg2 0.00064 0.00035 -0.00038
Hg3 0.00097 -0.00006 -0.00148
Tl1 0.00063 -0.00068 0.00255
Tl2 -0.00243 0.00128 0.00183

Au28 moved by 0.00410 0.00079 0.01441
Na1 -0.00019 0.00038 0.00024
Na2 -0.00017 -0.00019 0.00019
Na3 -0.00001 0.00068 0.00010
Na4 0.00019 -0.00022 -0.00007
Zn1 0.00004 0.00034 0.00015
Zn2 -0.00081 0.00674 0.00520
Zn3 -0.00051 -0.00003 0.00125
Zn4 0.00048 -0.00120 -0.00037
Zn5 -0.00289 0.00086 -0.00371
Zn6 -0.00005 -0.00085 -0.00053
Zn7 -0.00082 0.00031 0.00159
Zn8 -0.00026 -0.00003 -0.00050
Zn9 0.00043 0.00034 0.00090
Zn10 0.00003 0.00023 -0.00024
Zn11 -0.00851 -0.00885 0.02644
Zn12 0.00061 -0.00029 0.00131
Ag1 -0.00447 -0.00411 -0.00244
Ag2 0.01928 0.00933 0.00519
Ag3 0.00087 -0.00004 0.00179
Au1 -0.00039 0.00101 -0.00030
Au2 -0.00292 -0.00249 -0.00594
Au3 -0.00051 -0.00059 -0.00033
Au4 0.00119 0.00033 -0.00201
Au5 0.00073 0.00149 -0.00295
Au6 -0.00082 -0.00074 0.00089
Au7 0.00108 0.00112 0.00065
Au8 -0.00219 0.00055 0.00003
Au9 0.00132 0.00203 -0.00094
Au10 -0.00084 -0.00123 0.00090
Au11 0.00039 -0.00196 -0.00159
Au12 -0.00058 -0.00210 -0.00001
Au13 0.01352 -0.01203 0.00758
Au14 -0.00052 -0.00085 0.00117
Au15 -0.00090 -0.00015 0.00055
Au16 0.00056 0.00177 -0.00280
Au17 0.00256 0.00084 -0.00314
Au18 -0.00041 0.00034 -0.00085
Au19 0.00140 0.00147 0.00135
Au20 -0.00105 0.00022 -0.00104
Au21 -0.00139 0.02366 0.01921
Au22 0.00014 0.00096 0.00010
Au23 -0.00832 -0.00550 0.02962
Au24 -0.00017 -0.00058 0.00105
Au25 0.01091 -0.01025 0.00641
Au26 0.00121 -0.00096 0.00149
Au27 0.01925 0.01001 0.00760
Au28 -0.02396 -0.00880 -0.09370
Au29 0.00210 -0.00035 0.00476
Au30 -0.00087 -0.00118 0.00143
Au31 -0.00638 0.00374 -0.00218
Au32 -0.00103 -0.00233 -0.00176
Au33 0.00008 0.00093 -0.00044
Au34 -0.00251 -0.00122 0.00086
Au35 -0.00033 0.00061 -0.00142
Au36 -0.00181 -0.00208 -0.00078
Hg1 -0.00003 0.00096 0.00057
Hg2 0.00044 0.00058 -0.00167
Hg3 -0.00032 -0.00083 -0.00290
Tl1 0.00070 -0.00099 0.00246
Tl2 -0.00257 0.00117 0.00155

Au28 moved by -0.00410 -0.00079 -0.01441
Na1 -0.00030 0.00045 0.00010
Na2 -0.00036 -0.00046 0.00018
Na3 -0.00017 0.00015 -0.00033
Na4 0.00063 -0.00035 -0.00070
Zn1 -0.00019 0.00021 -0.00006
Zn2 0.00091 -0.00749 -0.00423
Zn3 -0.00008 0.00032 0.00108
Zn4 0.00052 -0.00127 0.00077
Zn5 0.00268 0.00030 0.00529
Zn6 -0.00030 -0.00063 -0.00113
Zn7 -0.00174 0.00067 0.00163
Zn8 -0.00102 -0.00037 -0.00080
Zn9 0.00046 0.00079 -0.00072
Zn10 0.00015 -0.00035 -0.00092
Zn11 0.01061 0.01153 -0.02792
Zn12 -0.00173 -0.00135 -0.00377
Ag1 0.00158 0.00663 0.00483
Ag2 -0.02054 -0.00835 -0.00360
Ag3 0.00050 -0.00002 0.00130
Au1 0.00025 -0.00042 0.00007
Au2 0.00200 0.00081 0.00652
Au3 -0.00043 -0.00063 -0.00030
Au4 0.00356 -0.00177 0.00003
Au5 0.00127 0.00195 -0.00267
Au6 -0.00071 -0.00039 0.00048
Au7 0.00107 0.00105 0.00088
Au8 -0.00187 -0.00003 0.00027
Au9 0.00149 0.00180 -0.00083
Au10 -0.00108 -0.00135 0.00028
Au11 0.00034 0.00152 0.00050
Au12 0.00140 -0.00092 0.00048
Au13 -0.01149 0.01242 -0.01013
Au14 -0.00098 -0.00052 0.00027
Au15 -0.00089 -0.00025 -0.00013
Au16 0.00253 -0.00030 -0.00051
Au17 0.00289 0.00110 -0.00127
Au18 0.00010 0.00058 -0.00006
Au19 0.00110 0.00104 0.00046
Au20 -0.00061 0.00085 -0.00157
Au21 0.00344 -0.02414 -0.02111
Au22 -0.00009 0.00042 -0.00021
Au23 0.00831 0.00526 -0.02803
Au24 0.00014 -0.00033 0.00028
Au25 -0.01312 0.01036 -0.00895
Au26 0.00102 -0.00098 0.00124
Au27 -0.01911 -0.01140 -0.00669
Au28 0.02404 0.00792 0.09466
Au29 -0.00216 -0.00108 -0.00540
Au30 -0.00156 -0.00163 0.00399
Au31 0.00887 -0.00077 0.00499
Au32 -0.00152 -0.00152 -0.00140
Au33 -0.00055 0.00024 -0.00055
Au34 -0.00016 -0.00112 -0.00024
Au35 -0.00059 0.00071 -0.00038
Au36 0.00073 -0.00107 -0.00051
Hg1 0.00020 0.00006 0.00071
Hg2 0.00091 -0.00008 0.00110
Hg3 0.00130 -0.00009 -0.00120
Tl1 0.00057 -0.00048 0.00249
Tl2 -0.00221 0.00274 0.00147

Au29 moved by 0.01500 -0.00009 0.00015
Na1 -0.00015 0.00037 0.00020
Na2 -0.00021 -0.00035 0.00018
Na3 -0.00037 0.00452 -0.00140
Na4 0.00083 -0.00029 -0.00018
Zn1 0.00028 0.00036 0.00001
Zn2 0.00019 -0.00065 0.00066
Zn3 -0.00026 -0.00022 0.00139
Zn4 0.00044 -0.00109 0.00033
Zn5 0.00022 0.00070 0.00091
Zn6 -0.00017 -0.00074 -0.00082
Zn7 -0.00131 0.00039 0.00160
Zn8 -0.00013 -0.00042 -0.00091
Zn9 -0.00278 0.00271 -0.00065
Zn10 0.01825 -0.01330 -0.01054
Zn11 0.01457 0.00966 0.01020
Zn12 -0.00394 -0.00004 -0.00438
Ag1 -0.00146 0.00128 0.00131
Ag2 -0.00052 0.00241 -0.00122
Ag3 0.00918 -0.00343 -0.00336
Au1 0.00003 0.00013 -0.00024
Au2 -0.00018 -0.00075 0.00037
Au3 -0.00037 -0.00066 -0.00037
Au4 0.00287 -0.00289 -0.00119
Au5 0.00045 0.00291 -0.00385
Au6 -0.00073 -0.00058 0.00071
Au7 0.00105 0.00107 0.00070
Au8 -0.00179 0.00091 0.00049
Au9 0.00106 0.00246 -0.00142
Au10 -0.00134 -0.00085 0.00029
Au11 0.00080 -0.00192 -0.00090
Au12 -0.00108 -0.00179 0.00010
Au13 0.00101 0.00077 -0.00129
Au14 -0.00065 -0.00062 0.00032
Au15 -0.00447 -0.00069 0.00013
Au16 0.00093 0.00064 -0.00178
Au17 0.00197 0.00227 -0.00356
Au18 0.00137 0.00144 -0.00124
Au19 -0.00254 0.00089 0.00132
Au20 -0.00114 0.00053 -0.00105
Au21 0.00835 -0.01152 0.01237
Au22 -0.00001 0.00069 -0.00007
Au23 0.00110 0.00044 0.00200
Au24 0.00018 -0.00083 0.00065
Au25 -0.00556 -0.00241 -0.00245
Au26 0.00160 -0.00098 0.00007
Au27 -0.00020 -0.00109 0.00045
Au28 0.00027 -0.00048 0.00239
Au29 -0.06522 0.00738 -0.00555
Au30 0.00897 0.00529 -0.00432
Au31 0.00127 0.00165 0.00136
Au32 -0.00088 -0.00206 -0.00219
Au33 0.00517 -0.00824 0.00846
Au34 0.00145 -0.00108 0.00072
Au35 -0.00053 0.00018 -0.00117
Au36 -0.00026 -0.00169 -0.00019
Hg1 0.00014 0.00028 0.00087
Hg2 0.01578 0.00941 0.00381
Hg3 0.00030 -0.00084 -0.00144
Tl1 0.00065 -0.00095 0.00196
Tl2 -0.00247 0.00174 0.00140

Au29 moved by -0.01500 0.00009 -0.00015
Na1 -0.00033 0.00047 0.00015
Na2 -0.00032 -0.00030 0.00019
Na3 0.00024 -0.00369 0.00117
Na4 -0.00001 -0.00027 -0.00060
Zn1 -0.00043 0.00019 0.00008
Zn2 -0.00004 -0.00045 0.00008
Zn3 -0.00034 0.00052 0.00095
Zn4 0.00056 -0.00136 0.00008
Zn5 -0.00034 0.00044 0.00063
Zn6 -0.00017 -0.00075 -0.00085
Zn7 -0.00125 0.00059 0.00163
Zn8 -0.00114 0.00002 -0.00039
Zn9 0.00363 -0.00162 0.00086
Zn10 -0.01705 0.01234 0.00879
Zn11 -0.01232 -0.00710 -0.00939
Zn12 0.00275 -0.00160 0.00190
Ag1 -0.00142 0.00118 0.00117
Ag2 0.00006 -0.00110 0.00294
Ag3 -0.00843 0.00365 0.00681
Au1 -0.00017 0.00046 0.00001
Au2 -0.00070 -0.00078 0.00018
Au3 -0.00057 -0.00056 -0.00026
Au4 0.00188 0.00145 -0.00080
Au5 0.00156 0.00055 -0.00178
Au6 -0.00080 -0.00053 0.00066
Au7 0.00111 0.00111 0.00082
Au8 -0.00225 -0.00035 -0.00016
Au9 0.00174 0.00139 -0.00036
Au10 -0.00059 -0.00173 0.00088
Au11 -0.00008 0.00148 -0.00020
Au12 0.00193 -0.00123 0.00033
Au13 0.00042 0.00023 -0.00165
Au14 -0.00087 -0.00076 0.00112
Au15 0.00270 0.00031 0.00030
Au16 0.00217 0.00083 -0.00151
Au17 0.00348 -0.00035 -0.00085
Au18 -0.00169 -0.00052 0.00036
Au19 0.00507 0.00162 0.00046
Au20 -0.00052 0.00054 -0.00156
Au21 -0.00622 0.01180 -0.01275
Au22 0.00006 0.00069 -0.00003
Au23 -0.00052 -0.00031 -0.00229
Au24 -0.00021 -0.00010 0.00067
Au25 0.00400 0.00188 0.00018
Au26 0.00064 -0.00098 0.00263
Au27 -0.00055 -0.00076 0.00018
Au28 0.00010 -0.00105 -0.00207
Au29 0.06429 -0.00829 0.00531
Au30 -0.01099 -0.00781 0.00941
Au31 0.00117 0.00136 0.00160
Au32 -0.00166 -0.00178 -0.00096
Au33 -0.00589 0.00979 -0.00992
Au34 -0.00404 -0.00127 -0.00006
Au35 -0.00039 0.00114 -0.00063
Au36 -0.00082 -0.00147 -0.00107
Hg1 0.00002 0.00073 0.00042
Hg2 -0.01545 -0.00948 -0.00477
Hg3 0.00069 -0.00008 -0.00265
Tl1 0.00061 -0.00051 0.00298
Tl2 -0.00232 0.00216 0.00160

Au29 moved by 0.00258 0.01478 -0.00004
Na1 -0.00016 0.00044 0.00018
Na2 -0.00025 -0.00039 0.00006
Na3 0.00437 0.01356 -0.00473
Na4 0.00033 -0.00018 -0.00039
Zn1 -0.00002 0.00037 0.00024
Zn2 0.00024 -0.00043 0.00030
Zn3 -0.00017 0.00046 0.00113
Zn4 0.00048 -0.00167 -0.00027
Zn5 -0.00006 0.00076 0.00063
Zn6 -0.00027 -0.00081 -0.00064
Zn7 -0.00137 0.00043 0.00160
Zn8 -0.00110 -0.00012 -0.00077
Zn9 0.00288 0.01825 -0.00406
Zn10 -0.00991 0.00214 0.00359
Zn11 0.01198 0.00277 0.00694
Zn12 -0.00050 -0.00450 -0.00351
Ag1 -0.00150 0.00127 0.00089
Ag2 0.00084 0.00016 0.00017
Ag3 -0.00188 -0.00112 0.00178
Au1 -0.00017 0.00058 -0.00001
Au2 -0.00017 -0.00064 0.00014
Au3 -0.00032 -0.00027 -0.00067
Au4 0.00015 0.00239 -0.00071
Au5 0.00218 0.00139 -0.00205
Au6 -0.00078 -0.00018 0.00072
Au7 0.00111 0.00142 0.00080
Au8 -0.00121 0.00105 0.00027
Au9 0.00194 0.00181 -0.00018
Au10 -0.00069 0.00005 -0.00107
Au11 -0.00084 0.00316 -0.00019
Au12 -0.00019 -0.00187 0.00006
Au13 0.00093 0.00079 -0.00180
Au14 -0.00068 -0.00046 0.00069
Au15 -0.00166 -0.00087 -0.00040
Au16 0.00124 0.00097 -0.00174
Au17 0.00383 0.00049 -0.00137
Au18 0.00065 0.00084 -0.00054
Au19 0.00154 0.01199 0.00939
Au20 -0.00081 0.00043 -0.00125
Au21 -0.00447 0.00408 -0.00630
Au22 -0.00008 0.00096 -0.00020
Au23 0.00085 -0.00016 0.00073
Au24 -0.00024 -0.00195 0.00095
Au25 -0.00672 0.01972 0.02567
Au26 0.00134 -0.00128 0.00117
Au27 -0.00054 -0.00095 0.00071
Au28 0.00044 -0.00148 0.00086
Au29 -0.00381 -0.07812 -0.01954
Au30 0.00677 0.00030 -0.00204
Au31 0.00137 0.00148 0.00119
Au32 -0.00123 -0.00192 -0.00160
Au33 -0.00918 0.00389 -0.00754
Au34 -0.00093 -0.00151 0.00017
Au35 -0.00068 0.00047 -0.00099
Au36 -0.00062 -0.00137 -0.00022
Hg1 0.00017 0.00106 0.00058
Hg2 0.01010 0.00192 0.00132
Hg3 0.00022 -0.00048 -0.00152
Tl1 -0.00020 -0.00068 0.00255
Tl2 -0.00254 0.00158 0.00080

Au29 moved by -0.00258 -0.01478 0.00004
Na1 -0.00032 0.00040 0.00017
Na2 -0.00028 -0.00026 0.00032
Na3 -0.00480 -0.01344 0.00478
Na4 0.00049 -0.00039 -0.00039
Zn1 -0.00013 0.00018 -0.00015
Zn2 -0.00009 -0.00068 0.00043
Zn3 -0.00042 -0.00016 0.00121
Zn4 0.00051 -0.00078 0.00068
Zn5 -0.00008 0.00037 0.00090
Zn6 -0.00007 -0.00068 -0.00103
Zn7 -0.00120 0.00056 0.00162
Zn8 -0.00018 -0.00027 -0.00053
Zn9 -0.00180 -0.01572 0.00397
Zn10 0.01035 -0.00224 -0.00482
Zn11 -0.01008 -0.00071 -0.00649
Zn12 -0.00065 0.00283 0.00102
Ag1 -0.00138 0.00119 0.00159
Ag2 -0.00134 0.00120 0.00154
Ag3 0.00329 0.00103 0.00129
Au1 0.00003 0.00001 -0.00023
Au2 -0.00068 -0.00087 0.00043
Au3 -0.00061 -0.00093 0.00002
Au4 0.00456 -0.00379 -0.00128
Au5 -0.00018 0.00207 -0.00357
Au6 -0.00075 -0.00093 0.00065
Au7 0.00104 0.00076 0.00073
Au8 -0.00281 -0.00048 0.00005
Au9 0.00087 0.00203 -0.00160
Au10 -0.00123 -0.00261 0.00220
Au11 0.00159 -0.00364 -0.00090
Au12 0.00103 -0.00114 0.00038
Au13 0.00050 0.00019 -0.00113
Au14 -0.00084 -0.00092 0.00075
Au15 -0.00013 0.00048 0.00082
Au16 0.00188 0.00048 -0.00155
Au17 0.00163 0.00142 -0.00303
Au18 -0.00095 0.00009 -0.00035
Au19 0.00095 -0.01017 -0.00830
Au20 -0.00086 0.00066 -0.00136
Au21 0.00650 -0.00337 0.00555
Au22 0.00014 0.00042 0.00010
Au23 -0.00028 0.00031 -0.00101
Au24 0.00021 0.00098 0.00039
Au25 0.00482 -0.01935 -0.02651
Au26 0.00088 -0.00067 0.00156
Au27 -0.00020 -0.00091 -0.00008
Au28 -0.00007 -0.00006 -0.00055
Au29 0.00358 0.07580 0.01854
Au30 -0.00896 -0.00309 0.00730
Au31 0.00107 0.00154 0.00176
Au32 -0.00132 -0.00192 -0.00155
Au33 0.00840 -0.00266 0.00627
Au34 -0.00176 -0.00082 0.00048
Au35 -0.00025 0.00085 -0.00081
Au36 -0.00047 -0.00178 -0.00103
Hg1 0.00000 -0.00005 0.00071
Hg2 -0.00911 -0.00143 -0.00198
Hg3 0.00076 -0.00043 -0.00258
Tl1 0.00148 -0.00078 0.00239
Tl2 -0.00225 0.00232 0.00222

Au29 moved by 0.00410 0.00079 0.01441
Na1 -0.00016 0.00039 0.00020
Na2 -0.00020 -0.00046 0.00018
Na3 -0.00131 -0.00200 -0.00042
Na4 0.00072 -0.00038 -0.00031
Zn1 0.00004 0.00043 0.00017
Zn2 -0.00007 -0.00058 0.00081
Zn3 -0.00048 -0.00009 0.00134
Zn4 0.00040 -0.00184 -0.00014
Zn5 0.00014 0.00056 0.00095
Zn6 -0.00003 -0.00070 -0.00079
Zn7 -0.00099 0.00052 0.00152
Zn8 -0.00017 -0.00029 -0.00087
Zn9 -0.00080 -0.00010 -0.00341
Zn10 -0.00555 0.00242 -0.00323
Zn11 0.01532 0.00829 0.00539
Zn12 -0.00462 -0.00310 0.02028
Ag1 -0.00148 0.00124 0.00162
Ag2 -0.00447 -0.00312 0.00889
Ag3 -0.00179 -0.00025 -0.00047
Au1 0.00001 0.00042 -0.00004
Au2 0.00012 -0.00102 0.00050
Au3 -0.00044 -0.00054 -0.00019
Au4 0.00220 -0.00092 -0.00192
Au5 -0.00042 0.00312 -0.00364
Au6 -0.00072 -0.00047 0.00105
Au7 0.00117 0.00101 0.00053
Au8 -0.00208 0.00047 0.00018
Au9 0.00071 0.00319 -0.00127
Au10 -0.00142 -0.00241 0.00148
Au11 0.00023 -0.00046 -0.00110
Au12 -0.00004 -0.00187 -0.00039
Au13 0.00083 0.00052 -0.00140
Au14 -0.00068 -0.00067 0.00095
Au15 -0.00186 -0.00083 -0.00016
Au16 0.00129 0.00038 -0.00176
Au17 0.00127 0.00212 -0.00316
Au18 -0.00033 0.00050 -0.00053
Au19 0.00237 0.01537 0.00939
Au20 -0.00087 0.00026 -0.00097
Au21 0.01115 -0.01195 0.00881
Au22 -0.00009 0.00064 0.00027
Au23 0.00214 0.00093 0.00367
Au24 -0.00019 -0.00018 0.00081
Au25 -0.00600 0.02440 0.02137
Au26 0.00032 -0.00060 0.00193
Au27 -0.00007 -0.00031 -0.00091
Au28 0.00215 -0.00034 0.00534
Au29 -0.02188 -0.02119 -0.08178
Au30 -0.00454 -0.00321 0.00223
Au31 0.00141 0.00145 0.00181
Au32 -0.00166 -0.00199 -0.00122
Au33 0.01069 -0.01031 0.00784
Au34 -0.00049 -0.00146 0.00023
Au35 -0.00060 0.00044 -0.00125
Au36 -0.00027 -0.00143 -0.00110
Hg1 -0.00011 0.00020 0.00071
Hg2 0.01302 0.00563 0.00039
Hg3 0.00059 -0.00023 -0.00201
Tl1 0.00122 -0.00073 0.00216
Tl2 -0.00261 0.00113 0.00142

Au29 moved by -0.00410 -0.00079 -0.01441
Na1 -0.00033 0.00044 0.00014
Na2 -0.00033 -0.00020 0.00019
Na3 0.00113 0.00285 0.00016
Na4 0.00010 -0.00018 -0.00047
Zn1 -0.00019 0.00013 -0.00008
Zn2 0.00023 -0.00052 -0.00009
Zn3 -0.00010 0.00039 0.00099
Zn4 0.00059 -0.00061 0.00054
Zn5 -0.00026 0.00057 0.00059
Zn6 -0.00031 -0.00078 -0.00087
Zn7 -0.00158 0.00046 0.00171
Zn8 -0.00111 -0.00010 -0.00042
Zn9 0.00168 0.00115 0.00362
Zn10 0.00572 -0.00250 0.00219
Zn11 -0.01310 -0.00588 -0.00495
Zn12 0.00383 0.00164 -0.02446
Ag1 -0.00140 0.00122 0.00087
Ag2 0.00373 0.00426 -0.00662
Ag3 0.00316 0.00019 0.00354
Au1 -0.00016 0.00018 -0.00019
Au2 -0.00098 -0.00049 0.00005
Au3 -0.00050 -0.00067 -0.00044
Au4 0.00256 -0.00053 -0.00007
Au5 0.00243 0.00033 -0.00198
Au6 -0.00081 -0.00065 0.00032
Au7 0.00099 0.00115 0.00100
Au8 -0.00196 0.00006 0.00013
Au9 0.00209 0.00065 -0.00051
Au10 -0.00049 -0.00014 -0.00032
Au11 0.00049 0.00002 0.00000
Au12 0.00089 -0.00114 0.00083
Au13 0.00059 0.00049 -0.00156
Au14 -0.00084 -0.00070 0.00048
Au15 0.00007 0.00043 0.00057
Au16 0.00181 0.00108 -0.00154
Au17 0.00418 -0.00021 -0.00126
Au18 0.00004 0.00043 -0.00037
Au19 0.00012 -0.01364 -0.00803
Au20 -0.00080 0.00082 -0.00163
Au21 -0.00871 0.01208 -0.00928
Au22 0.00015 0.00073 -0.00037
Au23 -0.00162 -0.00080 -0.00404
Au24 0.00016 -0.00075 0.00050
Au25 0.00407 -0.02351 -0.02248
Au26 0.00193 -0.00135 0.00080
Au27 -0.00068 -0.00155 0.00157
Au28 -0.00174 -0.00119 -0.00493
Au29 0.02172 0.01905 0.08131
Au30 0.00208 0.00038 0.00325
Au31 0.00103 0.00155 0.00117
Au32 -0.00089 -0.00186 -0.00193
Au33 -0.01179 0.01207 -0.00927
Au34 -0.00219 -0.00087 0.00041
Au35 -0.00031 0.00087 -0.00055
Au36 -0.00082 -0.00172 -0.00017
Hg1 0.00027 0.00080 0.00058
Hg2 -0.01208 -0.00530 -0.00095
Hg3 0.00039 -0.00068 -0.00209
Tl1 0.00005 -0.00072 0.00278
Tl2 -0.00218 0.00277 0.00159

Au30 moved by 0.01500 -0.00009 0.00015
Na1 -0.00055 0.00355 -0.00083
Na2 -0.00025 -0.00037 0.00017
Na3 0.00002 0.00036 -0.00009
Na4 0.00663 -0.00242 -0.00349
Zn1 -0.00008 0.00046 0.00002
Zn2 0.00027 -0.00050 0.00050
Zn3 0.00033 0.00012 0.00091
Zn4 0.00055 -0.00125 0.00025
Zn5 0.00000 0.00050 0.00100
Zn6 0.00008 -0.00079 -0.00094
Zn7 -0.00121 0.00053 0.00184
Zn8 -0.00058 -0.00058 -0.00047
Zn9 0.01821 -0.01412 -0.00998
Zn10 -0.00385 0.00314 -0.00155
Zn11 -0.00274 0.00193 -0.00335
Zn12 0.01535 0.00920 0.01067
Ag1 -0.00127 0.00119 0.00110
Ag2 -0.00034 0.00044 0.00148
Ag3 -0.00007 0.00055 0.00137
Au1 -0.00028 -0.00028 -0.00037
Au2 -0.00022 -0.00039 0.00063
Au3 -0.00102 -0.00035 -0.00033
Au4 -0.00019 -0.00082 -0.00090
Au5 0.00224 0.00203 -0.00292
Au6 -0.00146 0.00077 -0.00059
Au7 0.00045 0.00096 0.00089
Au8 -0.00558 -0.00033 0.00023
Au9 0.00155 0.00180 -0.00088
Au10 0.00505 -0.01168 0.01179
Au11 0.00054 -0.00055 -0.00050
Au12 0.00112 -0.00100 0.00163
Au13 0.00111 0.00056 -0.00143
Au14 -0.00089 -0.00086 0.00057
Au15 -0.00043 -0.00234 -0.00027
Au16 0.00165 0.00066 -0.00176
Au17 0.00280 0.00094 -0.00224
Au18 -0.00081 0.00162 -0.00154
Au19 0.00173 0.00209 0.00128
Au20 -0.00073 0.00061 -0.00158
Au21 0.00082 0.00078 -0.00083
Au22 -0.00039 0.00130 -0.00056
Au23 -0.00080 -0.00070 -0.00065
Au24 0.00040 -0.00173 0.00030
Au25 -0.00018 -0.00043 -0.00258
Au26 -0.00157 -0.00215 0.00154
Au27 0.00004 -0.00060 0.00218
Au28 0.00035 -0.00070 0.00046
Au29 0.00976 0.00533 -0.00674
Au30 -0.06444 0.00400 -0.00319
Au31 0.00144 0.00149 0.00106
Au32 -0.00103 -0.00170 -0.00165
Au33 0.00233 0.00065 -0.00004
Au34 0.00402 -0.00844 0.00649
Au35 0.00006 0.00051 0.00031
Au36 -0.00073 -0.00192 -0.00077
Hg1 -0.00009 0.00025 0.00047
Hg2 0.00048 0.00016 -0.00073
Hg3 0.00001 0.00062 -0.00263
Tl1 0.01490 0.00616 0.00539
Tl2 -0.00252 0.00174 0.00181

Au30 moved by -0.01500 0.00009 -0.00015
Na1 0.00002 -0.00271 0.00117
Na2 -0.00027 -0.00028 0.00020
Na3 -0.00021 0.00046 -0.00014
Na4 -0.00550 0.00173 0.00256
Zn1 -0.00008 0.00009 0.00007
Zn2 -0.00013 -0.00062 0.00023
Zn3 -0.00094 0.00019 0.00144
Zn4 0.00044 -0.00122 0.00014
Zn5 -0.00014 0.00062 0.00053
Zn6 -0.00042 -0.00069 -0.00073
Zn7 -0.00136 0.00044 0.00137
Zn8 -0.00070 0.00018 -0.00083
Zn9 -0.01837 0.01621 0.01083
Zn10 0.00408 -0.00316 0.00040
Zn11 0.00425 0.00008 0.00346
Zn12 -0.01742 -0.01148 -0.01397
Ag1 -0.00161 0.00128 0.00139
Ag2 -0.00014 0.00088 0.00019
Ag3 0.00144 -0.00060 0.00171
Au1 0.00013 0.00088 0.00013
Au2 -0.00065 -0.00114 -0.00006
Au3 0.00006 -0.00088 -0.00032
Au4 0.00489 -0.00064 -0.00110
Au5 -0.00022 0.00143 -0.00271
Au6 -0.00006 -0.00188 0.00197
Au7 0.00170 0.00121 0.00062
Au8 0.00149 0.00084 0.00012
Au9 0.00126 0.00203 -0.00089
Au10 -0.00724 0.00955 -0.01111
Au11 0.00018 0.00010 -0.00060
Au12 -0.00027 -0.00200 -0.00119
Au13 0.00032 0.00044 -0.00151
Au14 -0.00063 -0.00051 0.00087
Au15 -0.00138 0.00194 0.00069
Au16 0.00144 0.00080 -0.00154
Au17 0.00265 0.00098 -0.00217
Au18 0.00051 -0.00069 0.00066
Au19 0.00076 0.00037 0.00052
Au20 -0.00093 0.00047 -0.00102
Au21 0.00099 0.00000 -0.00010
Au22 0.00045 0.00008 0.00045
Au23 0.00139 0.00085 0.00037
Au24 -0.00042 0.00079 0.00103
Au25 -0.00146 -0.00001 0.00046
Au26 0.00375 0.00026 0.00128
Au27 -0.00078 -0.00125 -0.00154
Au28 0.00002 -0.00084 -0.00013
Au29 -0.01018 -0.00701 0.00651
Au30 0.06357 -0.00731 0.00834
Au31 0.00100 0.00150 0.00189
Au32 -0.00152 -0.00215 -0.00150
Au33 -0.00293 0.00051 -0.00097
Au34 -0.00650 0.00576 -0.00548
Au35 -0.00098 0.00081 -0.00210
Au36 -0.00036 -0.00123 -0.00050
Hg1 0.00025 0.00077 0.00082
Hg2 0.00088 0.00034 0.00017
Hg3 0.00095 -0.00154 -0.00146
Tl1 -0.01282 -0.00719 -0.00016
Tl2 -0.00226 0.00216 0.00121

Au30 moved by 0.00258 0.01478 -0.00004
Na1 0.00333 0.01110 -0.00345
Na2 -0.00040 -0.00024 -0.00004
Na3 0.00002 0.00047 -0.00016
Na4 -0.00067 -0.00076 0.00007
Zn1 -0.00011 0.00018 0.00019
Zn2 0.00019 -0.00035 0.00029
Zn3 -0.00069 0.00040 0.00102
Zn4 0.00048 -0.00126 0.00034
Zn5 0.00001 0.00079 0.00062
Zn6 -0.00016 -0.00057 -0.00074
Zn7 -0.00130 0.00002 0.00123
Zn8 -0.00061 0.00011 -0.00088
Zn9 -0.01246 0.00490 0.00535
Zn10 0.00325 0.02573 -0.00606
Zn11 0.00102 -0.00297 -0.00275
Zn12 0.01264 0.00186 0.00729
Ag1 -0.00135 0.00107 0.00067
Ag2 -0.00046 0.00070 0.00127
Ag3 0.00004 -0.00011 0.00140
Au1 -0.00005 0.00003 -0.00005
Au2 -0.00023 -0.00056 0.00016
Au3 -0.00093 -0.00023 -0.00032
Au4 0.00239 -0.00110 -0.00140
Au5 0.00177 0.00207 -0.00269
Au6 0.00047 -0.00097 0.00159
Au7 0.00104 0.00084 0.00076
Au8 -0.00156 0.00787 0.00584
Au9 0.00138 0.00189 -0.00082
Au10 -0.00620 0.00227 -0.00498
Au11 0.00016 -0.00176 -0.00009
Au12 0.00080 -0.00171 0.00064
Au13 0.00081 0.00054 -0.00168
Au14 -0.00086 -0.00037 0.00076
Au15 -0.00319 0.00267 0.00066
Au16 0.00163 0.00091 -0.00204
Au17 0.00285 0.00143 -0.00219
Au18 0.00100 0.00010 0.00024
Au19 0.00241 0.00246 0.00109
Au20 -0.00108 0.00095 -0.00128
Au21 0.00114 0.00185 -0.00210
Au22 0.00043 0.00052 0.00054
Au23 -0.00063 -0.00033 -0.00031
Au24 -0.00110 0.00263 0.00100
Au25 -0.00085 -0.00049 -0.00133
Au26 -0.00447 0.01073 0.01960
Au27 -0.00004 -0.00154 0.00084
Au28 0.00005 -0.00068 0.00050
Au29 0.00811 0.00091 -0.00507
Au30 -0.00667 -0.07378 -0.00981
Au31 0.00140 0.00168 0.00144
Au32 -0.00108 -0.00186 -0.00157
Au33 -0.00003 0.00017 -0.00063
Au34 -0.00935 0.00099 -0.00480
Au35 -0.00058 0.00088 0.00020
Au36 -0.00088 -0.00160 -0.00086
Hg1 -0.00004 -0.00024 -0.00038
Hg2 0.00008 0.00038 -0.00028
Hg3 0.00185 -0.00155 -0.00256
Tl1 0.00969 0.00056 0.00434
Tl2 -0.00238 0.00235 0.00138

Au30 moved by -0.00258 -0.01478 0.00004
Na1 -0.00362 -0.00970 0.00359
Na2 -0.00012 -0.00041 0.00042
Na3 -0.00020 0.00035 -0.00007
Na4 0.00148 0.00021 -0.00084
Zn1 -0.00005 0.00037 -0.00010
Zn2 -0.00003 -0.00075 0.00046
Zn3 0.00009 -0.00011 0.00132
Zn4 0.00051 -0.00120 0.00005
Zn5 -0.00014 0.00033 0.00093
Zn6 -0.00018 -0.00092 -0.00093
Zn7 -0.00127 0.00095 0.00198
Zn8 -0.00067 -0.00052 -0.00042
Zn9 0.01300 -0.00378 -0.00502
Zn10 -0.00331 -0.02796 0.00534
Zn11 0.00046 0.00503 0.00284
Zn12 -0.01428 -0.00354 -0.01015
Ag1 -0.00153 0.00140 0.00181
Ag2 -0.00003 0.00063 0.00041
Ag3 0.00134 0.00005 0.00168
Au1 -0.00009 0.00057 -0.00019
Au2 -0.00064 -0.00095 0.00040
Au3 -0.00003 -0.00099 -0.00031
Au4 0.00235 -0.00035 -0.00059
Au5 0.00024 0.00139 -0.00293
Au6 -0.00200 -0.00013 -0.00022
Au7 0.00112 0.00132 0.00077
Au8 -0.00248 -0.00683 -0.00502
Au9 0.00143 0.00195 -0.00097
Au10 0.00408 -0.00478 0.00598
Au11 0.00057 0.00137 -0.00101
Au12 0.00006 -0.00131 -0.00019
Au13 0.00060 0.00045 -0.00126
Au14 -0.00066 -0.00100 0.00068
Au15 0.00143 -0.00310 -0.00025
Au16 0.00146 0.00053 -0.00124
Au17 0.00261 0.00049 -0.00222
Au18 -0.00131 0.00083 -0.00112
Au19 0.00005 -0.00002 0.00071
Au20 -0.00059 0.00013 -0.00133
Au21 0.00067 -0.00109 0.00121
Au22 -0.00037 0.00086 -0.00065
Au23 0.00121 0.00047 0.00003
Au24 0.00106 -0.00352 0.00032
Au25 -0.00077 0.00004 -0.00082
Au26 0.00690 -0.01320 -0.01780
Au27 -0.00070 -0.00030 -0.00018
Au28 0.00033 -0.00086 -0.00016
Au29 -0.00837 -0.00235 0.00468
Au30 0.00484 0.07256 0.01547
Au31 0.00104 0.00132 0.00152
Au32 -0.00147 -0.00199 -0.00157
Au33 -0.00045 0.00099 -0.00038
Au34 0.00690 -0.00336 0.00565
Au35 -0.00034 0.00044 -0.00201
Au36 -0.00020 -0.00155 -0.00042
Hg1 0.00020 0.00124 0.00165
Hg2 0.00127 0.00011 -0.00027
Hg3 -0.00087 0.00062 -0.00156
Tl1 -0.00811 -0.00200 0.00069
Tl2 -0.00240 0.00155 0.00163

Au30 moved by 0.00410 0.00079 0.01441
Na1 -0.00127 -0.00155 -0.00029
Na2 -0.00028 -0.00053 0.00043
Na3 -0.00001 0.00037 -0.00010
Na4 -0.00051 -0.00007 -0.00077
Zn1 -0.00004 0.00029 0.00005
Zn2 0.00012 -0.00049 0.00064
Zn3 0.00036 -0.00006 0.00088
Zn4 0.00059 -0.00114 0.00034
Zn5 -0.00024 0.00045 0.00128
Zn6 -0.00007 -0.00074 -0.00065
Zn7 -0.00128 -0.00016 0.00123
Zn8 -0.00080 -0.00057 -0.00039
Zn9 -0.00612 0.00380 -0.00287
Zn10 -0.00163 -0.00186 -0.00468
Zn11 -0.00360 -0.00159 0.02832
Zn12 0.01623 0.00786 0.00609
Ag1 -0.00130 0.00087 0.00120
Ag2 -0.00010 0.00061 0.00076
Ag3 0.00065 0.00010 0.00165
Au1 -0.00009 0.00001 0.00010
Au2 -0.00032 -0.00083 0.00038
Au3 -0.00075 -0.00084 -0.00037
Au4 0.00202 -0.00105 -0.00133
Au5 0.00073 0.00162 -0.00238
Au6 -0.00222 0.00060 -0.00042
Au7 0.00106 0.00073 0.00105
Au8 -0.00058 0.01101 0.00532
Au9 0.00145 0.00235 -0.00102
Au10 0.00790 -0.01211 0.00820
Au11 0.00024 0.00021 -0.00044
Au12 0.00224 -0.00053 0.00345
Au13 0.00097 0.00026 -0.00133
Au14 -0.00091 -0.00056 0.00080
Au15 -0.00113 -0.00026 -0.00073
Au16 0.00167 0.00096 -0.00153
Au17 0.00258 0.00111 -0.00172
Au18 -0.00169 0.00158 -0.00139
Au19 0.00128 0.00150 0.00093
Au20 -0.00078 0.00053 -0.00137
Au21 0.00067 -0.00099 0.00046
Au22 -0.00062 0.00194 -0.00046
Au23 -0.00046 -0.00021 -0.00069
Au24 -0.00016 -0.00057 0.00019
Au25 -0.00183 0.00011 -0.00054
Au26 -0.00394 0.01591 0.01702
Au27 0.00159 -0.00030 0.00538
Au28 0.00071 -0.00029 -0.00119
Au29 -0.00351 -0.00236 -0.00077
Au30 -0.02304 -0.01520 -0.07076
Au31 0.00117 0.00126 0.00157
Au32 -0.00084 -0.00204 -0.00155
Au33 0.00042 0.00036 -0.00055
Au34 0.00931 -0.01064 0.00674
Au35 0.00041 0.00102 -0.00212
Au36 -0.00087 -0.00173 -0.00080
Hg1 -0.00005 -0.00054 0.00023
Hg2 0.00099 0.00033 -0.00062
Hg3 -0.00429 -0.00410 0.00442
Tl1 0.01253 0.00450 0.00294
Tl2 -0.00258 0.00162 0.00175

Au30 moved by -0.00410 -0.00079 -0.01441
Na1 0.00078 0.00236 0.00066
Na2 -0.00025 -0.00012 -0.00006
Na3 -0.00017 0.00046 -0.00013
Na4 0.00132 -0.00050 0.00001
Zn1 -0.00011 0.00025 0.00004
Zn2 0.00002 -0.00061 0.00009
Zn3 -0.00096 0.00036 0.00146
Zn4 0.00040 -0.00133 0.00005
Zn5 0.00011 0.00067 0.00028
Zn6 -0.00027 -0.00075 -0.00101
Zn7 -0.00128 0.00113 0.00199
Zn8 -0.00049 0.00017 -0.00091
Zn9 0.00704 -0.00273 0.00294
Zn10 0.00182 0.00189 0.00351
Zn11 0.00470 0.00341 -0.02613
Zn12 -0.01832 -0.01001 -0.00899
Ag1 -0.00158 0.00160 0.00128
Ag2 -0.00039 0.00071 0.00093
Ag3 0.00073 -0.00015 0.00143
Au1 -0.00005 0.00059 -0.00033
Au2 -0.00055 -0.00070 0.00020
Au3 -0.00020 -0.00038 -0.00026
Au4 0.00271 -0.00040 -0.00065
Au5 0.00127 0.00183 -0.00323
Au6 0.00069 -0.00171 0.00180
Au7 0.00110 0.00144 0.00047
Au8 -0.00345 -0.00993 -0.00471
Au9 0.00136 0.00149 -0.00076
Au10 -0.01039 0.01012 -0.00744
Au11 0.00048 -0.00066 -0.00065
Au12 -0.00133 -0.00246 -0.00293
Au13 0.00044 0.00073 -0.00161
Au14 -0.00060 -0.00081 0.00064
Au15 -0.00067 -0.00013 0.00115
Au16 0.00143 0.00049 -0.00177
Au17 0.00287 0.00082 -0.00270
Au18 0.00137 -0.00064 0.00049
Au19 0.00121 0.00099 0.00087
Au20 -0.00089 0.00056 -0.00124
Au21 0.00113 0.00174 -0.00136
Au22 0.00068 -0.00056 0.00035
Au23 0.00104 0.00035 0.00041
Au24 0.00013 -0.00036 0.00113
Au25 0.00019 -0.00056 -0.00159
Au26 0.00640 -0.01893 -0.01516
Au27 -0.00238 -0.00156 -0.00484
Au28 -0.00032 -0.00124 0.00150
Au29 0.00355 0.00097 0.00015
Au30 0.02112 0.01316 0.07575
Au31 0.00127 0.00174 0.00138
Au32 -0.00170 -0.00181 -0.00162
Au33 -0.00091 0.00079 -0.00045
Au34 -0.01147 0.00780 -0.00574
Au35 -0.00134 0.00030 0.00034
Au36 -0.00023 -0.00142 -0.00048
Hg1 0.00021 0.00155 0.00105
Hg2 0.00037 0.00017 0.00006
Hg3 0.00550 0.00335 -0.00893
Tl1 -0.01092 -0.00580 0.00200
Tl2 -0.00220 0.00228 0.00127

Au31 moved by 0.01500 -0.00009 0.00015
Na1 -0.00008 0.00026 -0.00003
Na2 0.00004 -0.00064 0.00019
Na3 -0.00009 0.00037 -0.00012
Na4 -0.00075 0.00051 -0.00542
Zn1 -0.00006 -0.00017 0.00020
Zn2 0.02889 0.01293 0.01378
Zn3 -0.00034 0.00029 0.00136
Zn4 -0.00252 0.00511 -0.00219
Zn5 -0.00082 0.00056 0.00050
Zn6 0.00000 -0.00100 -0.00072
Zn7 -0.00074 0.00091 0.00173
Zn8 -0.00031 -0.00013 -0.00063
Zn9 0.00060 0.00058 0.00015
Zn10 0.00019 -0.00006 -0.00033
Zn11 0.00123 0.00093 -0.00029
Zn12 -0.00022 -0.00057 -0.00124
Ag1 -0.00154 0.00027 0.00110
Ag2 -0.00301 0.00095 0.00152
Ag3 0.00063 0.00013 0.00278
Au1 0.00000 0.00019 -0.00004
Au2 0.00388 0.00208 -0.00242
Au3 -0.00030 -0.00056 -0.00048
Au4 0.00235 -0.00034 -0.00078
Au5 -0.00305 0.00280 -0.00058
Au6 -0.00053 0.00030 0.00063
Au7 0.00041 0.00201 -0.00020
Au8 -0.00185 0.00013 0.00027
Au9 0.00197 0.00039 -0.00101
Au10 -0.00394 -0.00160 0.00066
Au11 -0.00008 0.00020 -0.00104
Au12 0.00047 -0.00141 0.00053
Au13 0.00087 0.00058 -0.00129
Au14 -0.00064 -0.00063 0.00065
Au15 -0.00095 -0.00028 -0.00011
Au16 0.00172 0.00054 -0.00163
Au17 0.00282 0.00088 -0.00224
Au18 -0.00032 0.00048 -0.00037
Au19 0.00059 0.00218 -0.00034
Au20 -0.00089 0.00052 -0.00139
Au21 0.00062 0.00029 -0.00061
Au22 0.00022 0.00015 -0.00041
Au23 0.00512 -0.01047 0.01062
Au24 0.00016 -0.00059 0.00045
Au25 -0.00410 0.00151 -0.00807
Au26 0.00361 0.00052 -0.00049
Au27 -0.00064 -0.00071 0.00057
Au28 0.02292 -0.01556 -0.01371
Au29 0.00005 -0.00057 -0.00010
Au30 -0.00099 -0.00126 0.00259
Au31 -0.08832 -0.00127 0.00356
Au32 0.01738 0.00976 0.00813
Au33 0.00023 0.00094 0.00142
Au34 -0.00118 -0.00131 0.00025
Au35 0.00440 -0.00790 0.00779
Au36 -0.00210 0.00439 -0.00413
Hg1 0.00019 0.00043 0.00088
Hg2 0.00068 0.00020 0.00006
Hg3 0.02004 -0.00952 -0.01417
Tl1 0.00066 -0.00058 0.00251
Tl2 -0.00255 0.00184 0.00166

Au31 moved by -0.01500 0.00009 -0.00015
Na1 -0.00041 0.00057 0.00038
Na2 -0.00057 0.00000 0.00019
Na3 -0.00009 0.00046 -0.00011
Na4 0.00164 -0.00106 0.00460
Zn1 -0.00009 0.00072 -0.00012
Zn2 -0.02693 -0.01315 -0.01206
Zn3 -0.00025 -0.00001 0.00098
Zn4 0.00342 -0.00760 0.00259
Zn5 0.00068 0.00055 0.00101
Zn6 -0.00035 -0.00047 -0.00095
Zn7 -0.00182 0.00006 0.00149
Zn8 -0.00097 -0.00026 -0.00067
Zn9 0.00028 0.00054 0.00003
Zn10 -0.00001 -0.00004 -0.00080
Zn11 0.00024 0.00107 0.00045
Zn12 -0.00090 -0.00106 -0.00127
Ag1 -0.00134 0.00219 0.00139
Ag2 0.00254 0.00039 0.00017
Ag3 0.00075 -0.00019 0.00029
Au1 -0.00015 0.00041 -0.00018
Au2 -0.00472 -0.00355 0.00293
Au3 -0.00064 -0.00065 -0.00016
Au4 0.00240 -0.00110 -0.00120
Au5 0.00504 0.00059 -0.00510
Au6 -0.00100 -0.00139 0.00075
Au7 0.00173 0.00017 0.00172
Au8 -0.00220 0.00039 0.00004
Au9 0.00085 0.00347 -0.00076
Au10 0.00203 -0.00099 0.00049
Au11 0.00081 -0.00064 -0.00005
Au12 0.00038 -0.00160 -0.00009
Au13 0.00056 0.00041 -0.00165
Au14 -0.00088 -0.00073 0.00079
Au15 -0.00084 -0.00011 0.00052
Au16 0.00138 0.00091 -0.00167
Au17 0.00262 0.00103 -0.00218
Au18 0.00000 0.00046 -0.00052
Au19 0.00191 0.00032 0.00215
Au20 -0.00076 0.00057 -0.00122
Au21 0.00122 0.00048 -0.00032
Au22 -0.00016 0.00123 0.00030
Au23 -0.00430 0.01017 -0.01045
Au24 -0.00018 -0.00034 0.00085
Au25 0.00236 -0.00194 0.00597
Au26 -0.00140 -0.00250 0.00326
Au27 -0.00008 -0.00114 0.00008
Au28 -0.02122 0.01311 0.01325
Au29 -0.00005 -0.00085 -0.00046
Au30 -0.00143 -0.00154 0.00283
Au31 0.09015 0.00450 -0.00081
Au32 -0.02129 -0.01440 -0.01195
Au33 -0.00071 0.00021 -0.00241
Au34 -0.00151 -0.00102 0.00039
Au35 -0.00555 0.00962 -0.00999
Au36 0.00110 -0.00763 0.00291
Hg1 -0.00003 0.00058 0.00041
Hg2 0.00066 0.00029 -0.00062
Hg3 -0.02028 0.00929 0.01077
Tl1 0.00061 -0.00088 0.00243
Tl2 -0.00223 0.00206 0.00136

Au31 moved by 0.00258 0.01478 -0.00004
Na1 -0.00031 0.00059 0.00046
Na2 -0.00052 -0.00032 0.00014
Na3 -0.00012 0.00075 0.00007
Na4 0.00110 -0.00139 -0.00489
Zn1 0.00013 -0.00064 0.00048
Zn2 0.01723 0.00114 0.00757
Zn3 -0.00018 0.00033 0.00101
Zn4 0.00765 0.03227 -0.01172
Zn5 -0.00026 0.00035 0.00066
Zn6 -0.00003 -0.00041 -0.00098
Zn7 -0.00102 0.00148 0.00158
Zn8 -0.00060 -0.00020 -0.00088
Zn9 0.00051 0.00067 0.00009
Zn10 0.00007 0.00007 -0.00042
Zn11 0.00062 0.00099 0.00000
Zn12 -0.00084 -0.00075 -0.00130
Ag1 -0.00255 0.00302 0.00137
Ag2 -0.00041 0.00876 0.01028
Ag3 0.00075 -0.00015 0.00209
Au1 0.00009 -0.00108 -0.00189
Au2 0.00335 0.00073 -0.00165
Au3 -0.00037 -0.00075 0.00001
Au4 0.00264 -0.00084 -0.00086
Au5 -0.00003 0.01209 0.01090
Au6 0.00036 0.00037 0.00064
Au7 0.00191 0.00040 0.00121
Au8 -0.00218 0.00033 0.00025
Au9 -0.00017 0.00581 -0.00096
Au10 -0.00130 -0.00153 0.00016
Au11 0.00084 -0.00049 -0.00008
Au12 0.00037 -0.00201 0.00010
Au13 0.00067 0.00053 -0.00162
Au14 -0.00076 -0.00041 0.00072
Au15 -0.00091 -0.00003 -0.00022
Au16 0.00143 0.00094 -0.00161
Au17 0.00285 0.00129 -0.00222
Au18 0.00011 0.00056 -0.00064
Au19 0.00212 0.00075 0.00188
Au20 -0.00093 0.00120 -0.00134
Au21 0.00068 0.00024 -0.00040
Au22 -0.00009 -0.00073 0.00006
Au23 -0.00686 0.00147 -0.00651
Au24 -0.00029 -0.00022 0.00040
Au25 0.00061 -0.00532 -0.00689
Au26 0.00278 -0.00056 0.00012
Au27 -0.00056 -0.00109 0.00008
Au28 -0.00840 0.00001 0.00353
Au29 0.00015 -0.00074 -0.00033
Au30 -0.00117 -0.00119 0.00243
Au31 -0.01752 -0.08234 0.00399
Au32 0.01295 0.00012 0.00486
Au33 0.00056 0.00032 0.00047
Au34 -0.00141 -0.00100 0.00038
Au35 -0.00915 0.00274 -0.00707
Au36 0.00627 0.02279 -0.00889
Hg1 0.00026 0.00035 0.00076
Hg2 0.00091 0.00016 -0.00043
Hg3 -0.00937 -0.00092 0.00090
Tl1 0.00054 -0.00071 0.00277
Tl2 -0.00219 0.00221 0.00137

Au31 moved by -0.00258 -0.01478 0.00004
Na1 -0.00017 0.00024 -0.00011
Na2 -0.00001 -0.00033 0.00023
Na3 -0.00006 0.00008 -0.00031
Na4 -0.00025 0.00088 0.00408
Zn1 -0.00030 0.00118 -0.00038
Zn2 -0.01652 -0.00228 -0.00655
Zn3 -0.00041 -0.00003 0.00134
Zn4 -0.00617 -0.03231 0.01121
Zn5 0.00011 0.00078 0.00087
Zn6 -0.00032 -0.00106 -0.00070
Zn7 -0.00157 -0.00051 0.00165
Zn8 -0.00069 -0.00019 -0.00041
Zn9 0.00037 0.00045 0.00009
Zn10 0.00011 -0.00018 -0.00071
Zn11 0.00085 0.00102 0.00016
Zn12 -0.00030 -0.00089 -0.00122
Ag1 -0.00030 -0.00057 0.00111
Ag2 -0.00005 -0.00785 -0.00913
Ag3 0.00062 0.00009 0.00099
Au1 -0.00024 0.00166 0.00165
Au2 -0.00420 -0.00226 0.00219
Au3 -0.00057 -0.00045 -0.00065
Au4 0.00212 -0.00060 -0.00113
Au5 0.00203 -0.00799 -0.01579
Au6 -0.00185 -0.00143 0.00074
Au7 0.00023 0.00178 0.00030
Au8 -0.00187 0.00019 0.00006
Au9 0.00294 -0.00190 -0.00081
Au10 -0.00064 -0.00105 0.00101
Au11 -0.00011 0.00005 -0.00102
Au12 0.00047 -0.00099 0.00034
Au13 0.00076 0.00046 -0.00133
Au14 -0.00076 -0.00095 0.00072
Au15 -0.00088 -0.00037 0.00065
Au16 0.00167 0.00052 -0.00168
Au17 0.00260 0.00063 -0.00220
Au18 -0.00041 0.00038 -0.00025
Au19 0.00038 0.00174 -0.00006
Au20 -0.00072 -0.00011 -0.00127
Au21 0.00113 0.00053 -0.00053
Au22 0.00014 0.00207 -0.00017
Au23 0.00770 -0.00140 0.00642
Au24 0.00027 -0.00070 0.00091
Au25 -0.00228 0.00477 0.00489
Au26 -0.00056 -0.00136 0.00263
Au27 -0.00019 -0.00076 0.00056
Au28 0.00889 -0.00148 -0.00322
Au29 -0.00015 -0.00068 -0.00022
Au30 -0.00124 -0.00160 0.00299
Au31 0.01998 0.08480 -0.00120
Au32 -0.01606 -0.00395 -0.00824
Au33 -0.00105 0.00082 -0.00148
Au34 -0.00128 -0.00132 0.00028
Au35 0.00800 -0.00138 0.00508
Au36 -0.00793 -0.02808 0.00833
Hg1 -0.00009 0.00065 0.00052
Hg2 0.00044 0.00033 -0.00013
Hg3 0.01023 -0.00004 -0.00498
Tl1 0.00074 -0.00075 0.00218
Tl2 -0.00259 0.00169 0.00165

Au31 moved by 0.00410 0.00079 0.01441
Na1 -0.00029 0.00063 0.00025
Na2 -0.00006 -0.00042 0.00032
Na3 -0.00005 0.00062 0.00018
Na4 -0.00533 -0.00408 0.01838
Zn1 -0.00013 -0.00031 0.00026
Zn2 0.02155 0.00815 0.00568
Zn3 -0.00025 0.00028 0.00134
Zn4 -0.00259 -0.00800 -0.00215
Zn5 0.00004 0.00025 0.00037
Zn6 -0.00020 -0.00094 -0.00056
Zn7 -0.00101 0.00055 0.00172
Zn8 -0.00060 -0.00033 -0.00063
Zn9 0.00059 0.00105 -0.00041
Zn10 0.00015 -0.00001 -0.00062
Zn11 0.00061 0.00103 0.00066
Zn12 0.00002 -0.00093 -0.00100
Ag1 -0.00145 0.00118 0.00081
Ag2 -0.00027 0.01058 0.00726
Ag3 0.00178 0.00045 0.00338
Au1 0.00023 -0.00143 -0.00154
Au2 -0.00188 -0.00136 -0.00013
Au3 -0.00055 -0.00102 -0.00049
Au4 0.00257 -0.00070 -0.00047
Au5 0.00019 0.01020 0.00501
Au6 -0.00011 -0.00010 0.00035
Au7 -0.00019 0.00236 -0.00029
Au8 -0.00183 0.00014 0.00003
Au9 0.00096 0.00189 -0.00147
Au10 -0.00151 -0.00169 -0.00010
Au11 -0.00014 0.00024 -0.00089
Au12 0.00054 -0.00145 0.00034
Au13 0.00065 0.00077 -0.00161
Au14 -0.00067 -0.00059 0.00098
Au15 -0.00112 -0.00045 0.00046
Au16 0.00150 0.00083 -0.00181
Au17 0.00263 0.00099 -0.00237
Au18 0.00017 0.00045 -0.00026
Au19 0.00016 0.00210 -0.00011
Au20 -0.00085 0.00043 -0.00123
Au21 0.00086 0.00021 -0.00037
Au22 0.00014 0.00101 0.00005
Au23 0.00726 -0.00872 0.00787
Au24 0.00004 -0.00053 0.00078
Au25 -0.00767 -0.00285 0.02350
Au26 0.00091 -0.00091 0.00142
Au27 -0.00087 -0.00122 0.00038
Au28 -0.00627 0.00135 -0.00367
Au29 -0.00010 -0.00093 0.00013
Au30 -0.00155 -0.00132 0.00287
Au31 -0.02080 -0.00224 -0.07142
Au32 0.01325 0.00579 0.00256
Au33 0.00211 0.00123 0.00301
Au34 -0.00155 -0.00133 0.00074
Au35 0.00921 -0.00840 0.00589
Au36 -0.00353 -0.00358 -0.00356
Hg1 0.00020 0.00045 0.00068
Hg2 0.00052 0.00021 0.00021
Hg3 -0.00334 -0.00083 -0.00510
Tl1 0.00045 -0.00059 0.00280
Tl2 -0.00252 0.00181 0.00159

Au31 moved by -0.00410 -0.00079 -0.01441
Na1 -0.00020 0.00019 0.00009
Na2 -0.00047 -0.00023 0.00006
Na3 -0.00013 0.00020 -0.00042
Na4 0.00586 0.00333 -0.01836
Zn1 -0.00004 0.00084 -0.00016
Zn2 -0.02042 -0.00887 -0.00478
Zn3 -0.00034 0.00002 0.00101
Zn4 0.00361 0.00556 0.00264
Zn5 -0.00017 0.00087 0.00116
Zn6 -0.00015 -0.00053 -0.00111
Zn7 -0.00156 0.00043 0.00151
Zn8 -0.00068 -0.00006 -0.00067
Zn9 0.00029 0.00008 0.00058
Zn10 0.00004 -0.00010 -0.00052
Zn11 0.00086 0.00098 -0.00050
Zn12 -0.00115 -0.00071 -0.00152
Ag1 -0.00143 0.00129 0.00167
Ag2 -0.00019 -0.00976 -0.00588
Ag3 -0.00043 -0.00051 -0.00034
Au1 -0.00037 0.00203 0.00131
Au2 0.00097 -0.00017 0.00072
Au3 -0.00039 -0.00017 -0.00015
Au4 0.00218 -0.00075 -0.00152
Au5 0.00181 -0.00622 -0.01027
Au6 -0.00142 -0.00100 0.00102
Au7 0.00234 -0.00018 0.00182
Au8 -0.00222 0.00038 0.00028
Au9 0.00185 0.00194 -0.00030
Au10 -0.00042 -0.00089 0.00128
Au11 0.00088 -0.00069 -0.00021
Au12 0.00031 -0.00156 0.00010
Au13 0.00078 0.00022 -0.00132
Au14 -0.00084 -0.00078 0.00046
Au15 -0.00067 0.00005 -0.00003
Au16 0.00160 0.00063 -0.00148
Au17 0.00282 0.00094 -0.00205
Au18 -0.00048 0.00048 -0.00063
Au19 0.00234 0.00039 0.00191
Au20 -0.00080 0.00066 -0.00137
Au21 0.00095 0.00057 -0.00056
Au22 -0.00009 0.00038 -0.00016
Au23 -0.00621 0.00836 -0.00777
Au24 -0.00007 -0.00040 0.00054
Au25 0.00656 0.00269 -0.02732
Au26 0.00134 -0.00102 0.00131
Au27 0.00013 -0.00063 0.00027
Au28 0.00661 -0.00285 0.00415
Au29 0.00010 -0.00049 -0.00069
Au30 -0.00087 -0.00148 0.00255
Au31 0.02263 0.00487 0.07496
Au32 -0.01649 -0.00995 -0.00580
Au33 -0.00257 -0.00007 -0.00396
Au34 -0.00114 -0.00100 -0.00009
Au35 -0.01060 0.01021 -0.00804
Au36 0.00248 0.00054 0.00221
Hg1 -0.00005 0.00055 0.00060
Hg2 0.00083 0.00029 -0.00077
Hg3 0.00435 -0.00011 0.00096
Tl1 0.00082 -0.00087 0.00215
Tl2 -0.00225 0.00209 0.00143

Au32 moved by 0.01500 -0.00009 0.00015
Na1 -0.00018 0.00036 0.00020
Na2 -0.00023 -0.00045 0.00015
Na3 -0.00001 0.00032 -0.00029
Na4 0.00042 -0.00024 -0.00021
Zn1 0.00006 0.00003 0.00019
Zn2 -0.00088 -0.00029 0.00020
Zn3 -0.00009 0.00023 0.00109
Zn4 0.00108 -0.00083 0.00038
Zn5 0.02651 0.01234 0.01187
Zn6 -0.00012 -0.00111 -0.00071
Zn7 -0.00402 0.00743 -0.00089
Zn8 -0.00047 0.00007 -0.00061
Zn9 0.00045 0.00042 0.00030
Zn10 0.00033 -0.00019 -0.00027
Zn11 0.00106 0.00124 0.00021
Zn12 -0.00008 -0.00080 -0.00160
Ag1 -0.00120 0.00091 0.00121
Ag2 0.02366 -0.01113 -0.01165
Ag3 -0.00113 0.00163 -0.00528
Au1 0.00011 0.00026 -0.00030
Au2 -0.00007 -0.00082 0.00037
Au3 -0.00030 -0.00065 -0.00022
Au4 0.00234 -0.00084 -0.00119
Au5 0.00078 0.00170 -0.00269
Au6 -0.00056 -0.00065 0.00067
Au7 0.00092 0.00110 0.00081
Au8 -0.00271 0.00126 -0.00098
Au9 0.00160 0.00120 -0.00099
Au10 -0.00136 -0.00118 0.00035
Au11 0.00045 -0.00044 -0.00056
Au12 0.00712 -0.01353 0.01143
Au13 0.00496 0.00305 -0.00384
Au14 -0.00067 -0.00100 0.00058
Au15 -0.00092 0.00015 0.00040
Au16 0.00173 0.00066 -0.00161
Au17 0.00319 0.00166 -0.00246
Au18 -0.00383 0.00243 0.00262
Au19 0.00143 0.00123 0.00120
Au20 -0.00156 0.00154 -0.00228
Au21 -0.00094 0.00000 -0.00057
Au22 0.00035 -0.00114 -0.00012
Au23 0.00052 0.00003 -0.00007
Au24 -0.00055 -0.00012 0.00021
Au25 0.00163 0.00109 -0.00302
Au26 -0.00162 0.00093 -0.00544
Au27 0.01362 -0.00997 -0.00904
Au28 0.00029 -0.00046 0.00037
Au29 0.00039 -0.00073 -0.00079
Au30 -0.00097 -0.00125 0.00308
Au31 0.02124 0.01331 0.01117
Au32 -0.09039 -0.00301 -0.00364
Au33 0.00012 0.00043 -0.00013
Au34 -0.00080 -0.00087 0.00216
Au35 -0.00308 0.00604 -0.00357
Au36 0.00635 -0.01266 0.01072
Hg1 -0.00002 0.00047 0.00075
Hg2 0.00061 0.00022 -0.00038
Hg3 -0.00291 -0.00049 -0.00183
Tl1 0.00070 -0.00078 0.00277
Tl2 -0.00232 0.00189 0.00175

Au32 moved by -0.01500 0.00009 -0.00015
Na1 -0.00030 0.00047 0.00015
Na2 -0.00030 -0.00020 0.00023
Na3 -0.00018 0.00050 0.00006
Na4 0.00040 -0.00033 -0.00056
Zn1 -0.00021 0.00051 -0.00010
Zn2 0.00104 -0.00080 0.00056
Zn3 -0.00051 0.00006 0.00125
Zn4 -0.00009 -0.00162 0.00002
Zn5 -0.02852 -0.01205 -0.01124
Zn6 -0.00023 -0.00037 -0.00095
Zn7 0.00156 -0.00645 0.00410
Zn8 -0.00081 -0.00046 -0.00069
Zn9 0.00043 0.00070 -0.00011
Zn10 -0.00015 0.00008 -0.00085
Zn11 0.00038 0.00077 -0.00006
Zn12 -0.00107 -0.00083 -0.00092
Ag1 -0.00168 0.00156 0.00127
Ag2 -0.02277 0.01167 0.01258
Ag3 0.00241 -0.00169 0.00836
Au1 -0.00026 0.00033 0.00006
Au2 -0.00080 -0.00070 0.00020
Au3 -0.00064 -0.00056 -0.00041
Au4 0.00241 -0.00061 -0.00080
Au5 0.00124 0.00176 -0.00293
Au6 -0.00097 -0.00046 0.00071
Au7 0.00123 0.00107 0.00072
Au8 -0.00135 -0.00074 0.00129
Au9 0.00120 0.00264 -0.00078
Au10 -0.00057 -0.00140 0.00083
Au11 0.00028 -0.00001 -0.00053
Au12 -0.00657 0.01105 -0.01151
Au13 -0.00357 -0.00210 0.00094
Au14 -0.00085 -0.00038 0.00084
Au15 -0.00087 -0.00055 0.00002
Au16 0.00138 0.00080 -0.00168
Au17 0.00225 0.00023 -0.00196
Au18 0.00355 -0.00140 -0.00343
Au19 0.00107 0.00127 0.00061
Au20 -0.00009 -0.00046 -0.00032
Au21 0.00277 0.00078 -0.00034
Au22 -0.00030 0.00252 0.00001
Au23 0.00006 0.00011 -0.00022
Au24 0.00053 -0.00081 0.00111
Au25 -0.00325 -0.00152 0.00083
Au26 0.00395 -0.00291 0.00823
Au27 -0.01526 0.00871 0.01023
Au28 0.00007 -0.00108 -0.00005
Au29 -0.00040 -0.00069 0.00023
Au30 -0.00146 -0.00156 0.00233
Au31 -0.01745 -0.00954 -0.00753
Au32 0.08790 -0.00065 0.00080
Au33 -0.00061 0.00072 -0.00088
Au34 -0.00188 -0.00146 -0.00153
Au35 0.00208 -0.00468 0.00172
Au36 -0.00715 0.00903 -0.01148
Hg1 0.00018 0.00054 0.00053
Hg2 0.00074 0.00027 -0.00017
Hg3 0.00389 -0.00044 -0.00227
Tl1 0.00057 -0.00068 0.00218
Tl2 -0.00247 0.00202 0.00127

Au32 moved by 0.00258 0.01478 -0.00004
Na1 -0.00026 0.00060 0.00024
Na2 -0.00039 0.00004 0.00021
Na3 -0.00015 0.00050 0.00013
Na4 0.00049 -0.00032 -0.00027
Zn1 0.00006 0.00083 -0.00021
Zn2 -0.00002 -0.00076 0.00025
Zn3 -0.00027 0.00019 0.00094
Zn4 0.00071 -0.00044 0.00025
Zn5 0.01557 0.00175 0.00671
Zn6 -0.00002 -0.00133 -0.00055
Zn7 0.00629 0.03035 -0.00951
Zn8 -0.00059 0.00003 -0.00068
Zn9 0.00042 0.00072 0.00025
Zn10 0.00007 0.00011 -0.00059
Zn11 0.00059 0.00117 0.00005
Zn12 -0.00056 -0.00070 -0.00139
Ag1 -0.00176 0.00139 0.00137
Ag2 -0.00901 0.00110 0.00407
Ag3 0.00251 -0.00385 -0.00561
Au1 -0.00014 0.00060 -0.00028
Au2 -0.00071 -0.00066 0.00027
Au3 -0.00042 -0.00052 -0.00039
Au4 0.00246 -0.00064 -0.00123
Au5 0.00066 0.00168 -0.00307
Au6 -0.00064 -0.00026 0.00073
Au7 0.00096 0.00161 0.00068
Au8 -0.00110 -0.00035 0.00101
Au9 0.00120 -0.00002 -0.00029
Au10 -0.00100 -0.00129 0.00032
Au11 0.00019 0.00008 -0.00084
Au12 -0.00910 0.00154 -0.00665
Au13 0.00429 0.00174 -0.00327
Au14 -0.00068 -0.00195 -0.00108
Au15 -0.00066 -0.00028 0.00047
Au16 0.00164 0.00067 -0.00134
Au17 0.00356 0.00195 -0.00237
Au18 -0.00132 0.01450 0.01590
Au19 0.00112 0.00128 0.00095
Au20 -0.00002 -0.00008 -0.00087
Au21 0.00026 0.00024 -0.00083
Au22 -0.00162 0.00444 -0.00012
Au23 0.00029 -0.00042 -0.00009
Au24 0.00037 -0.00066 0.00099
Au25 0.00121 0.00012 -0.00226
Au26 0.00261 -0.00586 -0.00428
Au27 -0.00675 -0.00152 0.00282
Au28 0.00003 -0.00093 -0.00015
Au29 -0.00008 -0.00069 -0.00039
Au30 -0.00095 -0.00135 0.00258
Au31 0.01666 0.00342 0.00791
Au32 -0.01828 -0.08376 0.00176
Au33 -0.00023 0.00091 -0.00024
Au34 -0.00072 -0.00139 0.00133
Au35 0.00505 0.02425 -0.00836
Au36 -0.01128 0.00162 -0.00840
Hg1 0.00028 0.00060 0.00074
Hg2 0.00063 0.00026 0.00003
Hg3 0.00011 0.00856 0.00918
Tl1 0.00073 -0.00067 0.00208
Tl2 -0.00225 0.00188 0.00139

Au32 moved by -0.00258 -0.01478 0.00004
Na1 -0.00022 0.00023 0.00011
Na2 -0.00014 -0.00068 0.00017
Na3 -0.00004 0.00033 -0.00036
Na4 0.00033 -0.00025 -0.00050
Zn1 -0.00022 -0.00029 0.00030
Zn2 0.00018 -0.00035 0.00050
Zn3 -0.00033 0.00010 0.00140
Zn4 0.00030 -0.00201 0.00015
Zn5 -0.01624 -0.00058 -0.00540
Zn6 -0.00031 -0.00016 -0.00113
Zn7 -0.00940 -0.03169 0.01362
Zn8 -0.00069 -0.00042 -0.00062
Zn9 0.00046 0.00041 -0.00005
Zn10 0.00011 -0.00021 -0.00052
Zn11 0.00087 0.00084 0.00012
Zn12 -0.00058 -0.00093 -0.00113
Ag1 -0.00112 0.00108 0.00112
Ag2 0.00859 0.00028 -0.00241
Ag3 -0.00114 0.00370 0.00866
Au1 -0.00001 0.00000 0.00005
Au2 -0.00017 -0.00086 0.00030
Au3 -0.00052 -0.00070 -0.00024
Au4 0.00229 -0.00080 -0.00077
Au5 0.00133 0.00177 -0.00255
Au6 -0.00089 -0.00085 0.00065
Au7 0.00119 0.00055 0.00084
Au8 -0.00296 0.00088 -0.00071
Au9 0.00161 0.00390 -0.00148
Au10 -0.00092 -0.00129 0.00085
Au11 0.00054 -0.00052 -0.00025
Au12 0.00965 -0.00448 0.00688
Au13 -0.00289 -0.00074 0.00034
Au14 -0.00083 0.00060 0.00253
Au15 -0.00113 -0.00011 -0.00005
Au16 0.00147 0.00078 -0.00195
Au17 0.00185 -0.00007 -0.00206
Au18 0.00101 -0.01436 -0.01772
Au19 0.00138 0.00122 0.00085
Au20 -0.00162 0.00115 -0.00173
Au21 0.00156 0.00052 -0.00010
Au22 0.00173 -0.00311 0.00001
Au23 0.00028 0.00056 -0.00020
Au24 -0.00040 -0.00027 0.00033
Au25 -0.00283 -0.00059 0.00010
Au26 -0.00035 0.00399 0.00697
Au27 0.00593 -0.00039 -0.00218
Au28 0.00035 -0.00061 0.00048
Au29 0.00006 -0.00073 -0.00016
Au30 -0.00148 -0.00145 0.00282
Au31 -0.01364 -0.00044 -0.00471
Au32 0.01582 0.08100 -0.00471
Au33 -0.00025 0.00025 -0.00079
Au34 -0.00196 -0.00093 -0.00068
Au35 -0.00554 -0.02116 0.00594
Au36 0.01048 -0.00483 0.00737
Hg1 -0.00012 0.00041 0.00054
Hg2 0.00072 0.00024 -0.00060
Hg3 0.00084 -0.00913 -0.01278
Tl1 0.00054 -0.00079 0.00287
Tl2 -0.00254 0.00203 0.00163

Au32 moved by 0.00410 0.00079 0.01441
Na1 -0.00018 0.00049 0.00039
Na2 -0.00030 -0.00029 0.00008
Na3 -0.00014 0.00062 -0.00005
Na4 0.00054 -0.00022 -0.00008
Zn1 -0.00001 -0.00004 0.00042
Zn2 0.00016 -0.00071 0.00000
Zn3 -0.00014 0.00017 0.00109
Zn4 0.00062 -0.00117 0.00044
Zn5 0.01963 0.00809 0.00462
Zn6 -0.00020 -0.00096 -0.00058
Zn7 -0.00462 -0.00675 -0.00118
Zn8 -0.00064 0.00003 -0.00049
Zn9 0.00046 0.00067 0.00009
Zn10 0.00008 0.00030 -0.00106
Zn11 0.00129 0.00111 0.00040
Zn12 -0.00062 -0.00087 -0.00077
Ag1 -0.00116 0.00128 0.00107
Ag2 -0.00542 0.00171 -0.00172
Ag3 -0.00811 -0.00549 0.02970
Au1 0.00006 0.00034 0.00010
Au2 -0.00055 -0.00065 -0.00004
Au3 -0.00036 -0.00055 -0.00045
Au4 0.00226 -0.00102 -0.00083
Au5 0.00109 0.00168 -0.00256
Au6 -0.00084 -0.00054 0.00074
Au7 0.00092 0.00107 0.00070
Au8 -0.00306 0.00115 -0.00070
Au9 0.00146 0.00174 -0.00074
Au10 -0.00066 -0.00165 0.00045
Au11 0.00031 -0.00051 -0.00033
Au12 0.01127 -0.01320 0.00832
Au13 -0.00026 0.00016 -0.00154
Au14 -0.00045 -0.00246 -0.00056
Au15 -0.00071 -0.00032 0.00091
Au16 0.00156 0.00038 -0.00200
Au17 0.00311 0.00148 -0.00258
Au18 -0.00039 0.01502 0.01000
Au19 0.00147 0.00105 0.00095
Au20 -0.00212 0.00188 -0.00224
Au21 0.00037 0.00007 -0.00099
Au22 -0.00027 0.00075 -0.00084
Au23 0.00055 -0.00002 0.00025
Au24 -0.00055 0.00004 0.00028
Au25 -0.00156 -0.00026 -0.00122
Au26 -0.00629 -0.00413 0.02552
Au27 -0.00571 0.00065 -0.00337
Au28 -0.00019 -0.00109 0.00016
Au29 -0.00050 -0.00064 0.00010
Au30 -0.00121 -0.00134 0.00286
Au31 0.01715 0.00946 0.00551
Au32 -0.02690 -0.00342 -0.08708
Au33 -0.00012 0.00059 -0.00085
Au34 0.00110 -0.00065 0.00396
Au35 -0.00310 -0.00253 -0.00481
Au36 0.01275 -0.01381 0.00907
Hg1 0.00010 0.00034 0.00090
Hg2 0.00077 0.00055 0.00054
Hg3 0.00011 0.01146 0.00504
Tl1 0.00055 -0.00110 0.00332
Tl2 -0.00244 0.00204 0.00168

Au32 moved by -0.00410 -0.00079 -0.01441
Na1 -0.00031 0.00035 -0.00003
Na2 -0.00023 -0.00036 0.00030
Na3 -0.00005 0.00020 -0.00018
Na4 0.00028 -0.00034 -0.00069
Zn1 -0.00014 0.00058 -0.00034
Zn2 -0.00001 -0.00039 0.00075
Zn3 -0.00045 0.00012 0.00124
Zn4 0.00038 -0.00128 -0.00005
Zn5 -0.02064 -0.00728 -0.00317
Zn6 -0.00014 -0.00052 -0.00109
Zn7 0.00202 0.00769 0.00431
Zn8 -0.00065 -0.00042 -0.00082
Zn9 0.00042 0.00046 0.00010
Zn10 0.00009 -0.00041 -0.00005
Zn11 0.00016 0.00090 -0.00023
Zn12 -0.00053 -0.00077 -0.00175
Ag1 -0.00172 0.00118 0.00141
Ag2 0.00489 -0.00036 0.00347
Ag3 0.01008 0.00581 -0.02839
Au1 -0.00021 0.00027 -0.00033
Au2 -0.00033 -0.00087 0.00059
Au3 -0.00058 -0.00067 -0.00018
Au4 0.00249 -0.00042 -0.00116
Au5 0.00091 0.00177 -0.00307
Au6 -0.00070 -0.00058 0.00064
Au7 0.00123 0.00111 0.00082
Au8 -0.00100 -0.00063 0.00102
Au9 0.00135 0.00209 -0.00103
Au10 -0.00125 -0.00095 0.00073
Au11 0.00041 0.00006 -0.00076
Au12 -0.01099 0.01078 -0.00824
Au13 0.00171 0.00085 -0.00143
Au14 -0.00107 0.00108 0.00199
Au15 -0.00108 -0.00007 -0.00048
Au16 0.00154 0.00106 -0.00129
Au17 0.00233 0.00043 -0.00184
Au18 0.00008 -0.01486 -0.01136
Au19 0.00103 0.00145 0.00086
Au20 0.00047 -0.00080 -0.00036
Au21 0.00145 0.00070 0.00005
Au22 0.00032 0.00065 0.00073
Au23 0.00002 0.00016 -0.00053
Au24 0.00052 -0.00096 0.00105
Au25 -0.00008 -0.00021 -0.00092
Au26 0.00803 0.00189 -0.02127
Au27 0.00497 -0.00253 0.00390
Au28 0.00056 -0.00044 0.00017
Au29 0.00049 -0.00079 -0.00065
Au30 -0.00122 -0.00146 0.00257
Au31 -0.01399 -0.00614 -0.00245
Au32 0.02449 0.00003 0.08442
Au33 -0.00036 0.00055 -0.00016
Au34 -0.00383 -0.00170 -0.00338
Au35 0.00216 0.00377 0.00307
Au36 -0.01318 0.01001 -0.00987
Hg1 0.00006 0.00067 0.00038
Hg2 0.00058 -0.00007 -0.00111
Hg3 0.00084 -0.01190 -0.00888
Tl1 0.00073 -0.00037 0.00163
Tl2 -0.00235 0.00187 0.00134

Au33 moved by 0.01500 -0.00009 0.00015
Na1 0.00011 0.00033 0.00016
Na2 -0.00020 -0.00035 0.00030
Na3 -0.00011 0.00042 -0.00003
Na4 0.00893 0.00376 0.00271
Zn1 -0.00002 0.00037 0.00006
Zn2 -0.00385 0.00030 -0.00341
Zn3 -0.00364 0.00315 0.00044
Zn4 0.00047 -0.00130 0.00049
Zn5 -0.00009 0.00045 0.00077
Zn6 -0.00027 -0.00048 -0.00090
Zn7 -0.00095 0.00059 0.00161
Zn8 -0.00060 -0.00028 -0.00058
Zn9 0.01373 0.00892 0.01042
Zn10 0.00039 -0.00028 -0.00056
Zn11 0.00120 0.00139 -0.00004
Zn12 0.01847 -0.01663 -0.01186
Ag1 -0.00146 0.00106 0.00108
Ag2 -0.00020 0.00062 0.00089
Ag3 -0.00001 0.00100 -0.00106
Au1 0.00081 -0.00115 -0.00054
Au2 -0.00026 -0.00074 0.00060
Au3 -0.00060 -0.00081 -0.00030
Au4 -0.00229 -0.00265 -0.00181
Au5 0.00506 -0.00235 0.00234
Au6 -0.00095 -0.00027 0.00039
Au7 0.00048 0.00093 0.00098
Au8 -0.00386 -0.00035 -0.00032
Au9 0.00044 0.00319 -0.00225
Au10 0.01167 0.00697 -0.00798
Au11 0.00068 -0.00045 -0.00076
Au12 0.00037 -0.00128 0.00019
Au13 0.00097 0.00038 -0.00140
Au14 -0.00054 -0.00173 0.00098
Au15 -0.00073 -0.00014 0.00014
Au16 0.00163 0.00038 -0.00184
Au17 0.00223 0.00123 -0.00267
Au18 -0.00004 0.00057 -0.00035
Au19 0.00175 -0.00034 0.00059
Au20 -0.00058 0.00038 -0.00136
Au21 0.00008 0.00147 -0.00184
Au22 -0.00014 0.00071 0.00010
Au23 -0.00201 -0.00163 0.00011
Au24 0.00011 0.00052 0.00070
Au25 -0.00048 0.00009 0.00102
Au26 -0.00028 -0.00022 0.00180
Au27 0.00043 -0.00125 -0.00123
Au28 0.00035 -0.00038 0.00042
Au29 0.00562 -0.01085 0.01078
Au30 0.00148 -0.00165 0.00267
Au31 0.00169 0.00225 0.00377
Au32 -0.00090 -0.00198 -0.00156
Au33 -0.06127 0.00620 0.00085
Au34 -0.00024 -0.00102 0.00001
Au35 -0.00030 0.00060 -0.00081
Au36 -0.00061 -0.00138 -0.00029
Hg1 0.00020 0.00055 0.00054
Hg2 0.00063 0.00387 -0.00169
Hg3 -0.00011 0.00007 -0.00181
Tl1 0.01023 -0.00217 -0.00064
Tl2 -0.00263 0.00137 0.00194

Au33 moved by -0.01500 0.00009 -0.00015
Na1 -0.00059 0.00051 0.00018
Na2 -0.00032 -0.00030 0.00007
Na3 -0.00008 0.00041 -0.00020
Na4 -0.00853 -0.00454 -0.00366
Zn1 -0.00014 0.00018 0.00002
Zn2 0.00396 -0.00143 0.00424
Zn3 0.00300 -0.00286 0.00191
Zn4 0.00052 -0.00115 -0.00011
Zn5 -0.00004 0.00068 0.00077
Zn6 -0.00006 -0.00099 -0.00075
Zn7 -0.00161 0.00039 0.00161
Zn8 -0.00068 -0.00011 -0.00072
Zn9 -0.01207 -0.00726 -0.00958
Zn10 -0.00020 0.00016 -0.00058
Zn11 0.00028 0.00062 0.00021
Zn12 -0.01855 0.01404 0.00870
Ag1 -0.00142 0.00139 0.00139
Ag2 -0.00028 0.00070 0.00079
Ag3 0.00142 -0.00107 0.00417
Au1 -0.00096 0.00176 0.00032
Au2 -0.00062 -0.00078 -0.00004
Au3 -0.00034 -0.00042 -0.00034
Au4 0.00710 0.00119 -0.00025
Au5 -0.00322 0.00608 -0.00827
Au6 -0.00059 -0.00084 0.00098
Au7 0.00167 0.00123 0.00054
Au8 -0.00016 0.00084 0.00060
Au9 0.00238 0.00065 0.00048
Au10 -0.01304 -0.00915 0.00875
Au11 0.00005 0.00001 -0.00034
Au12 0.00049 -0.00172 0.00023
Au13 0.00044 0.00061 -0.00153
Au14 -0.00098 0.00038 0.00045
Au15 -0.00107 -0.00026 0.00027
Au16 0.00147 0.00108 -0.00146
Au17 0.00322 0.00068 -0.00174
Au18 -0.00026 0.00036 -0.00055
Au19 0.00073 0.00284 0.00122
Au20 -0.00107 0.00070 -0.00125
Au21 0.00172 -0.00070 0.00091
Au22 0.00019 0.00067 -0.00022
Au23 0.00259 0.00182 -0.00037
Au24 -0.00013 -0.00142 0.00063
Au25 -0.00115 -0.00054 -0.00318
Au26 0.00249 -0.00172 0.00095
Au27 -0.00116 -0.00061 0.00184
Au28 0.00003 -0.00114 -0.00010
Au29 -0.00539 0.00905 -0.01089
Au30 -0.00378 -0.00116 0.00276
Au31 0.00075 0.00074 -0.00082
Au32 -0.00164 -0.00187 -0.00160
Au33 0.05899 -0.00481 -0.00165
Au34 -0.00247 -0.00132 0.00065
Au35 -0.00062 0.00072 -0.00100
Au36 -0.00048 -0.00177 -0.00098
Hg1 -0.00004 0.00045 0.00075
Hg2 0.00077 -0.00339 0.00112
Hg3 0.00107 -0.00098 -0.00228
Tl1 -0.00945 0.00086 0.00584
Tl2 -0.00215 0.00253 0.00108

Au33 moved by 0.00258 0.01478 -0.00004
Na1 -0.00027 0.00048 0.00011
Na2 -0.00022 -0.00034 0.00025
Na3 -0.00017 0.00074 -0.00037
Na4 0.00570 0.00114 0.00152
Zn1 -0.00004 0.00052 0.00013
Zn2 0.00012 -0.00482 -0.00383
Zn3 0.00149 0.02178 -0.00302
Zn4 0.00058 -0.00098 -0.00007
Zn5 -0.00019 0.00059 0.00083
Zn6 -0.00010 -0.00088 -0.00135
Zn7 -0.00123 0.00065 0.00167
Zn8 -0.00044 -0.00027 -0.00050
Zn9 0.01199 0.00218 0.00766
Zn10 -0.00015 0.00005 -0.00060
Zn11 0.00041 0.00096 -0.00024
Zn12 -0.01246 0.00273 0.00357
Ag1 -0.00146 0.00058 0.00030
Ag2 -0.00018 0.00063 0.00062
Ag3 0.00149 -0.00186 -0.00119
Au1 -0.00183 0.00301 0.00026
Au2 -0.00045 -0.00053 0.00060
Au3 -0.00032 -0.00051 -0.00045
Au4 -0.00267 0.01274 0.02024
Au5 -0.00588 0.00427 -0.00790
Au6 -0.00039 0.00079 -0.00105
Au7 0.00091 0.00090 0.00035
Au8 -0.00307 0.00011 -0.00019
Au9 0.00240 0.00152 -0.00019
Au10 0.00979 0.00218 -0.00592
Au11 0.00027 0.00004 -0.00043
Au12 0.00048 -0.00145 0.00013
Au13 0.00069 0.00035 -0.00151
Au14 -0.00161 -0.00270 0.00126
Au15 -0.00044 0.00025 0.00016
Au16 0.00132 0.00108 -0.00165
Au17 0.00312 0.00077 -0.00104
Au18 -0.00036 0.00062 -0.00019
Au19 -0.00030 0.00509 0.00098
Au20 -0.00128 -0.00101 -0.00101
Au21 0.00187 -0.00010 0.00039
Au22 0.00009 0.00127 0.00020
Au23 0.00243 0.00930 0.01100
Au24 0.00038 0.00053 0.00090
Au25 -0.00038 -0.00059 -0.00032
Au26 0.00159 -0.00097 0.00140
Au27 -0.00024 -0.00141 0.00026
Au28 0.00046 -0.00069 0.00049
Au29 -0.00773 0.00236 -0.00758
Au30 -0.00070 -0.00187 0.00248
Au31 0.00165 0.00132 0.00245
Au32 -0.00135 -0.00158 -0.00152
Au33 -0.00570 -0.07158 -0.01498
Au34 -0.00048 -0.00082 0.00021
Au35 -0.00018 0.00042 -0.00099
Au36 -0.00039 -0.00162 -0.00055
Hg1 0.00016 0.00033 0.00034
Hg2 0.00851 0.01492 -0.00614
Hg3 -0.00001 -0.00042 -0.00181
Tl1 -0.00298 -0.00168 0.00408
Tl2 -0.00220 0.00149 0.00171

Au33 moved by -0.00258 -0.01478 0.00004
Na1 -0.00021 0.00035 0.00024
Na2 -0.00030 -0.00031 0.00012
Na3 -0.00001 0.00008 0.00014
Na4 -0.00502 -0.00171 -0.00235
Zn1 -0.00012 0.00004 -0.00005
Zn2 0.00003 0.00366 0.00467
Zn3 -0.00193 -0.01980 0.00505
Zn4 0.00041 -0.00148 0.00046
Zn5 0.00005 0.00055 0.00070
Zn6 -0.00025 -0.00060 -0.00030
Zn7 -0.00134 0.00033 0.00156
Zn8 -0.00084 -0.00012 -0.00080
Zn9 -0.01069 -0.00103 -0.00719
Zn10 0.00033 -0.00016 -0.00053
Zn11 0.00106 0.00105 0.00040
Zn12 0.01164 -0.00438 -0.00623
Ag1 -0.00142 0.00188 0.00217
Ag2 -0.00031 0.00070 0.00106
Ag3 -0.00014 0.00186 0.00433
Au1 0.00165 -0.00239 -0.00048
Au2 -0.00042 -0.00099 -0.00005
Au3 -0.00060 -0.00070 -0.00018
Au4 0.00720 -0.01358 -0.02120
Au5 0.00768 -0.00077 0.00211
Au6 -0.00115 -0.00188 0.00237
Au7 0.00124 0.00127 0.00117
Au8 -0.00098 0.00041 0.00050
Au9 0.00041 0.00233 -0.00159
Au10 -0.01140 -0.00474 0.00690
Au11 0.00047 -0.00048 -0.00066
Au12 0.00038 -0.00156 0.00030
Au13 0.00075 0.00063 -0.00143
Au14 0.00011 0.00138 0.00015
Au15 -0.00136 -0.00065 0.00025
Au16 0.00177 0.00038 -0.00165
Au17 0.00233 0.00114 -0.00337
Au18 0.00006 0.00032 -0.00069
Au19 0.00285 -0.00265 0.00082
Au20 -0.00039 0.00206 -0.00158
Au21 -0.00005 0.00086 -0.00131
Au22 -0.00004 0.00011 -0.00031
Au23 -0.00190 -0.00984 -0.01210
Au24 -0.00037 -0.00140 0.00043
Au25 -0.00125 0.00012 -0.00185
Au26 0.00064 -0.00098 0.00133
Au27 -0.00050 -0.00046 0.00037
Au28 -0.00008 -0.00085 -0.00017
Au29 0.00798 -0.00387 0.00725
Au30 -0.00173 -0.00094 0.00293
Au31 0.00079 0.00169 0.00051
Au32 -0.00120 -0.00227 -0.00162
Au33 0.00477 0.07225 0.01358
Au34 -0.00221 -0.00151 0.00044
Au35 -0.00074 0.00090 -0.00081
Au36 -0.00070 -0.00154 -0.00072
Hg1 0.00001 0.00068 0.00094
Hg2 -0.00761 -0.01553 0.00604
Hg3 0.00098 -0.00049 -0.00228
Tl1 0.00428 0.00018 0.00086
Tl2 -0.00258 0.00242 0.00131

Au33 moved by 0.00410 0.00079 0.01441
Na1 -0.00011 0.00038 0.00028
Na2 -0.00025 -0.00042 0.00034
Na3 -0.00003 0.00021 -0.00002
Na4 0.00613 0.00228 0.00047
Zn1 -0.00009 0.00037 0.00027
Zn2 -0.00425 -0.00470 0.03037
Zn3 -0.00143 -0.00141 -0.00210
Zn4 0.00018 -0.00132 0.00049
Zn5 0.00005 0.00073 0.00079
Zn6 -0.00029 -0.00132 -0.00115
Zn7 -0.00128 0.00052 0.00172
Zn8 -0.00049 -0.00021 -0.00059
Zn9 0.01548 0.00823 0.00583
Zn10 0.00043 -0.00034 -0.00057
Zn11 0.00103 0.00107 0.00049
Zn12 -0.00688 0.00245 -0.00406
Ag1 -0.00151 0.00044 0.00078
Ag2 -0.00027 0.00066 0.00112
Ag3 -0.00220 -0.00202 0.00755
Au1 -0.00008 -0.00003 -0.00099
Au2 -0.00022 -0.00031 -0.00122
Au3 -0.00013 -0.00076 0.00006
Au4 -0.00201 0.01846 0.01711
Au5 0.00943 -0.00387 0.00114
Au6 -0.00110 -0.00182 0.00167
Au7 0.00090 0.00082 0.00083
Au8 -0.00284 -0.00019 -0.00064
Au9 -0.00001 0.00328 -0.00175
Au10 -0.00575 -0.00381 -0.00003
Au11 0.00038 -0.00031 -0.00061
Au12 0.00026 -0.00141 0.00018
Au13 0.00096 0.00040 -0.00142
Au14 -0.00049 -0.00005 0.00074
Au15 -0.00090 -0.00001 0.00045
Au16 0.00164 0.00073 -0.00160
Au17 0.00209 0.00181 -0.00255
Au18 -0.00018 0.00033 -0.00028
Au19 0.00123 0.00108 0.00030
Au20 -0.00100 0.00082 -0.00128
Au21 -0.00050 0.00146 -0.00134
Au22 0.00005 0.00090 0.00035
Au23 0.00352 0.01208 0.00651
Au24 -0.00007 -0.00030 0.00027
Au25 0.00100 0.00017 0.00353
Au26 0.00114 -0.00088 0.00120
Au27 -0.00139 -0.00058 0.00083
Au28 0.00047 -0.00073 0.00023
Au29 0.00997 -0.01167 0.00890
Au30 -0.00004 -0.00169 0.00252
Au31 0.00316 0.00232 0.00504
Au32 -0.00081 -0.00172 -0.00203
Au33 -0.01483 -0.01669 -0.07616
Au34 -0.00163 -0.00111 0.00048
Au35 -0.00014 0.00071 -0.00051
Au36 -0.00043 -0.00173 -0.00019
Hg1 0.00018 0.00042 0.00067
Hg2 -0.00181 -0.00372 -0.00265
Hg3 0.00074 -0.00037 -0.00197
Tl1 -0.00271 0.00052 0.00060
Tl2 -0.00226 0.00185 0.00152

Au33 moved by -0.00410 -0.00079 -0.01441
Na1 -0.00037 0.00044 0.00007
Na2 -0.00028 -0.00023 0.00003
Na3 -0.00016 0.00062 -0.00021
Na4 -0.00549 -0.00292 -0.00125
Zn1 -0.00007 0.00018 -0.00019
Zn2 0.00481 0.00388 -0.03189
Zn3 0.00084 0.00163 0.00447
Zn4 0.00081 -0.00113 -0.00013
Zn5 -0.00018 0.00041 0.00075
Zn6 -0.00005 -0.00016 -0.00051
Zn7 -0.00129 0.00046 0.00150
Zn8 -0.00079 -0.00018 -0.00071
Zn9 -0.01384 -0.00669 -0.00537
Zn10 -0.00025 0.00023 -0.00056
Zn11 0.00045 0.00095 -0.00032
Zn12 0.00572 -0.00405 0.00164
Ag1 -0.00137 0.00202 0.00169
Ag2 -0.00022 0.00066 0.00057
Ag3 0.00341 0.00184 -0.00412
Au1 -0.00006 0.00062 0.00075
Au2 -0.00067 -0.00122 0.00179
Au3 -0.00079 -0.00044 -0.00070
Au4 0.00651 -0.01881 -0.01822
Au5 -0.00786 0.00771 -0.00701
Au6 -0.00043 0.00074 -0.00032
Au7 0.00126 0.00135 0.00069
Au8 -0.00121 0.00071 0.00093
Au9 0.00282 0.00056 -0.00002
Au10 0.00383 0.00122 0.00125
Au11 0.00036 -0.00015 -0.00048
Au12 0.00058 -0.00160 0.00027
Au13 0.00046 0.00058 -0.00152
Au14 -0.00104 -0.00132 0.00069
Au15 -0.00089 -0.00038 -0.00004
Au16 0.00146 0.00074 -0.00170
Au17 0.00336 0.00011 -0.00186
Au18 -0.00012 0.00060 -0.00060
Au19 0.00127 0.00142 0.00150
Au20 -0.00066 0.00027 -0.00134
Au21 0.00231 -0.00069 0.00041
Au22 0.00001 0.00048 -0.00045
Au23 -0.00302 -0.01266 -0.00719
Au24 0.00004 -0.00062 0.00105
Au25 -0.00259 -0.00063 -0.00559
Au26 0.00109 -0.00107 0.00153
Au27 0.00066 -0.00128 -0.00020
Au28 -0.00009 -0.00079 0.00007
Au29 -0.00945 0.00967 -0.00902
Au30 -0.00238 -0.00111 0.00289
Au31 -0.00076 0.00067 -0.00214
Au32 -0.00173 -0.00213 -0.00112
Au33 0.01374 0.01718 0.07605
Au34 -0.00106 -0.00122 0.00016
Au35 -0.00079 0.00061 -0.00128
Au36 -0.00067 -0.00142 -0.00109
Hg1 -0.00001 0.00058 0.00062
Hg2 0.00315 0.00420 0.00203
Hg3 0.00025 -0.00054 -0.00213
Tl1 0.00397 -0.00197 0.00434
Tl2 -0.00253 0.00206 0.00150

Au34 moved by 0.01500 -0.00009 0.00015
Na1 -0.00023 0.00041 0.00026
Na2 -0.00019 -0.00031 0.00023
Na3 0.00038 0.00020 -0.00009
Na4 0.00026 0.00016 -0.00241
Zn1 -0.00014 0.00049 0.00019
Zn2 0.00008 -0.00067 0.00037
Zn3 -0.00013 0.00008 0.00124
Zn4 0.00078 -0.00123 0.00022
Zn5 -0.00438 0.00134 -0.00265
Zn6 -0.00005 -0.00091 -0.00067
Zn7 -0.00123 0.00026 0.00208
Zn8 -0.00450 0.00429 -0.00176
Zn9 0.00063 0.00043 0.00005
Zn10 0.01545 0.00862 0.01042
Zn11 0.01714 -0.01247 -0.00895
Zn12 -0.00023 -0.00060 -0.00144
Ag1 -0.00151 0.00094 0.00178
Ag2 -0.00051 0.00090 0.00139
Ag3 0.01043 0.00547 0.00513
Au1 0.00023 -0.00022 -0.00007
Au2 -0.00044 -0.00090 0.00036
Au3 -0.00038 -0.00090 -0.00046
Au4 0.00225 -0.00068 -0.00131
Au5 0.00093 0.00152 -0.00264
Au6 -0.00137 0.00002 0.00009
Au7 0.00145 0.00064 0.00097
Au8 -0.00138 -0.00141 -0.00030
Au9 0.00135 0.00210 -0.00084
Au10 -0.00186 -0.00004 -0.00085
Au11 0.00052 0.00081 -0.00028
Au12 -0.00268 -0.00170 0.00135
Au13 0.00095 0.00045 -0.00120
Au14 0.00017 -0.00292 0.00031
Au15 -0.00558 -0.00194 -0.00139
Au16 0.00127 0.00081 -0.00137
Au17 0.00259 0.00143 -0.00260
Au18 0.00819 -0.00923 0.01006
Au19 -0.00148 0.00115 0.00108
Au20 -0.00115 0.00041 -0.00115
Au21 0.01124 0.00688 -0.00785
Au22 -0.00087 0.00193 -0.00138
Au23 0.00041 0.00023 -0.00037
Au24 0.00013 -0.00063 0.00052
Au25 -0.00291 0.00003 -0.00095
Au26 0.00129 -0.00059 0.00331
Au27 -0.00028 -0.00068 0.00059
Au28 0.00092 -0.00103 -0.00123
Au29 0.00269 -0.00076 -0.00017
Au30 0.00388 -0.01042 0.01247
Au31 0.00139 0.00140 0.00123
Au32 -0.00074 -0.00137 0.00085
Au33 0.00089 0.00127 -0.00117
Au34 -0.06054 0.00445 -0.00305
Au35 -0.00067 0.00094 -0.00052
Au36 -0.00030 -0.00159 -0.00077
Hg1 -0.00002 -0.00001 0.00088
Hg2 0.01063 -0.00209 -0.00684
Hg3 0.00036 -0.00046 -0.00189
Tl1 -0.00145 0.00359 -0.00019
Tl2 -0.00168 0.00209 0.00140

Au34 moved by -0.01500 0.00009 -0.00015
Na1 -0.00026 0.00042 0.00009
Na2 -0.00033 -0.00034 0.00015
Na3 -0.00056 0.00062 -0.00014
Na4 0.00054 -0.00072 0.00163
Zn1 -0.00002 0.00005 -0.00011
Zn2 0.00007 -0.00044 0.00037
Zn3 -0.00046 0.00021 0.00111
Zn4 0.00022 -0.00124 0.00017
Zn5 0.00429 -0.00021 0.00408
Zn6 -0.00029 -0.00058 -0.00099
Zn7 -0.00134 0.00071 0.00115
Zn8 0.00328 -0.00463 0.00046
Zn9 0.00024 0.00070 0.00014
Zn10 -0.01617 -0.00931 -0.01230
Zn11 -0.01668 0.01538 0.00970
Zn12 -0.00094 -0.00104 -0.00108
Ag1 -0.00137 0.00153 0.00069
Ag2 0.00001 0.00043 0.00030
Ag3 -0.00839 -0.00514 -0.00178
Au1 -0.00038 0.00080 -0.00016
Au2 -0.00043 -0.00063 0.00019
Au3 -0.00056 -0.00032 -0.00017
Au4 0.00250 -0.00074 -0.00067
Au5 0.00107 0.00192 -0.00297
Au6 -0.00015 -0.00114 0.00129
Au7 0.00070 0.00153 0.00055
Au8 -0.00267 0.00193 0.00062
Au9 0.00146 0.00174 -0.00093
Au10 -0.00005 -0.00254 0.00203
Au11 0.00019 -0.00129 -0.00082
Au12 0.00350 -0.00132 -0.00090
Au13 0.00048 0.00055 -0.00173
Au14 -0.00170 0.00153 0.00112
Au15 0.00369 0.00155 0.00188
Au16 0.00182 0.00066 -0.00192
Au17 0.00287 0.00049 -0.00181
Au18 -0.00817 0.00969 -0.01044
Au19 0.00396 0.00137 0.00076
Au20 -0.00052 0.00068 -0.00146
Au21 -0.00988 -0.00643 0.00728
Au22 0.00093 -0.00056 0.00127
Au23 0.00016 -0.00009 0.00008
Au24 -0.00016 -0.00030 0.00080
Au25 0.00129 -0.00049 -0.00121
Au26 0.00095 -0.00136 -0.00057
Au27 -0.00047 -0.00118 0.00006
Au28 -0.00056 -0.00049 0.00159
Au29 -0.00280 -0.00065 -0.00039
Au30 -0.00654 0.00799 -0.00746
Au31 0.00105 0.00160 0.00173
Au32 -0.00182 -0.00248 -0.00399
Au33 -0.00135 -0.00009 0.00014
Au34 0.05913 -0.00690 0.00347
Au35 -0.00024 0.00039 -0.00128
Au36 -0.00079 -0.00157 -0.00050
Hg1 0.00018 0.00103 0.00040
Hg2 -0.00870 0.00238 0.00592
Hg3 0.00062 -0.00046 -0.00221
Tl1 0.00266 -0.00504 0.00513
Tl2 -0.00310 0.00182 0.00162

Au34 moved by 0.00258 0.01478 -0.00004
Na1 -0.00027 0.00066 0.00006
Na2 -0.00026 -0.00005 0.00038
Na3 -0.00013 0.00045 -0.00020
Na4 0.00100 -0.00040 -0.00264
Zn1 -0.00008 -0.00006 -0.00033
Zn2 0.00008 -0.00049 0.00038
Zn3 0.00005 0.00026 0.00122
Zn4 0.00040 -0.00116 0.00031
Zn5 -0.00006 -0.00384 -0.00175
Zn6 -0.00017 -0.00035 -0.00082
Zn7 -0.00113 0.00068 0.00119
Zn8 0.00269 0.02928 -0.00561
Zn9 0.00021 0.00056 0.00012
Zn10 0.01205 0.00163 0.00709
Zn11 -0.00984 0.00426 0.00424
Zn12 -0.00077 -0.00089 -0.00142
Ag1 -0.00166 0.00113 0.00155
Ag2 -0.00060 0.00070 0.00095
Ag3 0.00770 0.00032 0.00361
Au1 -0.00047 -0.00069 -0.00027
Au2 -0.00040 -0.00076 0.00018
Au3 -0.00060 -0.00022 -0.00025
Au4 0.00216 -0.00068 -0.00127
Au5 0.00067 0.00144 -0.00235
Au6 -0.00032 -0.00068 0.00172
Au7 0.00032 -0.00125 0.00142
Au8 -0.00273 0.00311 -0.00003
Au9 0.00147 0.00247 -0.00070
Au10 0.00002 -0.00178 0.00147
Au11 0.00093 0.00111 -0.00016
Au12 0.00164 0.00777 0.01037
Au13 0.00064 0.00056 -0.00099
Au14 -0.00299 0.00226 0.00112
Au15 -0.00559 0.01235 0.02141
Au16 0.00190 0.00079 -0.00167
Au17 0.00319 0.00277 -0.00408
Au18 -0.00922 0.00366 -0.00698
Au19 0.00047 0.00108 0.00057
Au20 -0.00093 0.00058 -0.00143
Au21 0.00907 0.00279 -0.00583
Au22 0.00105 0.00033 0.00056
Au23 0.00027 0.00015 -0.00044
Au24 0.00005 -0.00018 0.00073
Au25 -0.00082 -0.00051 -0.00127
Au26 0.00152 -0.00149 0.00219
Au27 -0.00002 -0.00088 0.00051
Au28 0.00035 -0.00136 -0.00011
Au29 0.00057 -0.00108 -0.00056
Au30 -0.00736 0.00043 -0.00337
Au31 0.00111 0.00167 0.00129
Au32 -0.00090 -0.00211 -0.00070
Au33 0.00011 0.00102 -0.00063
Au34 -0.00619 -0.08063 -0.01258
Au35 -0.00068 0.00074 -0.00070
Au36 -0.00022 -0.00167 -0.00064
Hg1 0.00022 0.00001 0.00090
Hg2 -0.00250 -0.00118 0.00039
Hg3 0.00049 -0.00046 -0.00223
Tl1 0.00673 0.01584 -0.00515
Tl2 -0.00222 0.00199 0.00123

Au34 moved by -0.00258 -0.01478 0.00004
Na1 -0.00022 0.00018 0.00028
Na2 -0.00027 -0.00058 0.00001
Na3 -0.00006 0.00038 -0.00002
Na4 -0.00018 -0.00018 0.00184
Zn1 -0.00007 0.00060 0.00040
Zn2 0.00007 -0.00063 0.00037
Zn3 -0.00064 0.00003 0.00112
Zn4 0.00059 -0.00130 0.00009
Zn5 -0.00007 0.00499 0.00315
Zn6 -0.00017 -0.00114 -0.00084
Zn7 -0.00144 0.00030 0.00204
Zn8 -0.00424 -0.03206 0.00468
Zn9 0.00065 0.00057 0.00007
Zn10 -0.01230 -0.00177 -0.00851
Zn11 0.01098 -0.00221 -0.00395
Zn12 -0.00038 -0.00074 -0.00110
Ag1 -0.00122 0.00134 0.00093
Ag2 0.00012 0.00062 0.00073
Ag3 -0.00605 -0.00038 -0.00044
Au1 0.00029 0.00120 0.00007
Au2 -0.00049 -0.00076 0.00038
Au3 -0.00034 -0.00100 -0.00037
Au4 0.00257 -0.00076 -0.00072
Au5 0.00134 0.00200 -0.00326
Au6 -0.00121 -0.00043 -0.00034
Au7 0.00184 0.00345 0.00007
Au8 -0.00135 -0.00252 0.00035
Au9 0.00134 0.00137 -0.00107
Au10 -0.00195 -0.00079 -0.00030
Au11 -0.00024 -0.00161 -0.00094
Au12 -0.00075 -0.01019 -0.00924
Au13 0.00078 0.00044 -0.00194
Au14 0.00151 -0.00366 0.00032
Au15 0.00400 -0.01331 -0.02198
Au16 0.00118 0.00067 -0.00163
Au17 0.00226 -0.00088 -0.00029
Au18 0.00917 -0.00275 0.00629
Au19 0.00204 0.00141 0.00124
Au20 -0.00072 0.00051 -0.00118
Au21 -0.00749 -0.00202 0.00506
Au22 -0.00099 0.00103 -0.00067
Au23 0.00030 -0.00001 0.00015
Au24 -0.00009 -0.00075 0.00058
Au25 -0.00080 0.00006 -0.00088
Au26 0.00071 -0.00044 0.00055
Au27 -0.00073 -0.00097 0.00013
Au28 0.00003 -0.00017 0.00044
Au29 -0.00057 -0.00034 0.00001
Au30 0.00471 -0.00318 0.00861
Au31 0.00133 0.00133 0.00166
Au32 -0.00165 -0.00174 -0.00245
Au33 -0.00059 0.00014 -0.00038
Au34 0.00394 0.07972 0.01358
Au35 -0.00024 0.00057 -0.00110
Au36 -0.00087 -0.00149 -0.00063
Hg1 -0.00006 0.00100 0.00039
Hg2 0.00383 0.00171 -0.00094
Hg3 0.00049 -0.00046 -0.00187
Tl1 -0.00508 -0.01630 0.00967
Tl2 -0.00257 0.00191 0.00179

Au34 moved by 0.00410 0.00079 0.01441
Na1 -0.00016 0.00025 0.00027
Na2 -0.00020 -0.00013 0.00037
Na3 0.00008 0.00037 0.00001
Na4 -0.00160 -0.00157 0.00414
Zn1 -0.00013 -0.00037 -0.00041
Zn2 0.00018 -0.00045 0.00036
Zn3 -0.00027 0.00009 0.00127
Zn4 0.00047 -0.00130 0.00021
Zn5 -0.00573 -0.00256 0.03476
Zn6 -0.00026 -0.00085 -0.00059
Zn7 -0.00148 0.00036 0.00214
Zn8 -0.00223 -0.00134 -0.00476
Zn9 0.00058 0.00041 0.00022
Zn10 0.01593 0.00746 0.00558
Zn11 -0.00433 0.00349 -0.00281
Zn12 -0.00034 -0.00078 -0.00093
Ag1 -0.00133 0.00125 0.00108
Ag2 0.00003 0.00064 0.00110
Ag3 0.00680 0.00294 0.00185
Au1 0.00011 0.00055 -0.00002
Au2 -0.00020 -0.00089 0.00034
Au3 -0.00042 -0.00056 -0.00037
Au4 0.00234 -0.00044 -0.00091
Au5 0.00115 0.00191 -0.00309
Au6 -0.00126 0.00032 0.00018
Au7 0.00100 0.00120 0.00083
Au8 -0.00219 0.00005 -0.00021
Au9 0.00152 0.00226 -0.00052
Au10 -0.00241 -0.00023 -0.00039
Au11 0.00033 -0.00019 -0.00070
Au12 0.00226 0.01062 0.00650
Au13 0.00111 0.00099 -0.00292
Au14 -0.00088 -0.00066 -0.00009
Au15 -0.00541 0.01543 0.01898
Au16 0.00185 0.00061 -0.00140
Au17 0.00225 -0.00079 -0.00086
Au18 0.01312 -0.01056 0.00787
Au19 0.00055 0.00075 0.00020
Au20 -0.00124 0.00048 -0.00121
Au21 -0.00207 -0.00122 -0.00159
Au22 -0.00131 0.00200 -0.00097
Au23 0.00011 0.00012 0.00004
Au24 -0.00008 -0.00046 0.00058
Au25 -0.00112 -0.00048 -0.00114
Au26 0.00276 -0.00060 0.00573
Au27 -0.00009 -0.00092 0.00019
Au28 -0.00062 -0.00041 0.00059
Au29 0.00112 -0.00096 -0.00045
Au30 0.00526 -0.00955 0.00977
Au31 0.00119 0.00155 0.00183
Au32 0.00066 -0.00110 0.00228
Au33 -0.00024 0.00072 -0.00043
Au34 -0.01959 -0.01610 -0.07993
Au35 -0.00056 0.00055 -0.00055
Au36 -0.00019 -0.00160 -0.00028
Hg1 0.00027 0.00050 0.00054
Hg2 -0.00121 -0.00018 -0.00268
Hg3 0.00017 -0.00045 -0.00187
Tl1 -0.00189 -0.00245 0.00063
Tl2 -0.00215 0.00228 0.00162

Au34 moved by -0.00410 -0.00079 -0.01441
Na1 -0.00033 0.00058 0.00008
Na2 -0.00032 -0.00051 0.00001
Na3 -0.00027 0.00046 -0.00024
Na4 0.00254 0.00109 -0.00515
Zn1 -0.00002 0.00091 0.00049
Zn2 -0.00003 -0.00066 0.00038
Zn3 -0.00032 0.00020 0.00108
Zn4 0.00052 -0.00117 0.00018
Zn5 0.00513 0.00347 -0.03088
Zn6 -0.00008 -0.00064 -0.00107
Zn7 -0.00108 0.00062 0.00111
Zn8 0.00095 0.00107 0.00344
Zn9 0.00030 0.00072 -0.00003
Zn10 -0.01664 -0.00802 -0.00703
Zn11 0.00581 -0.00151 0.00288
Zn12 -0.00082 -0.00085 -0.00160
Ag1 -0.00156 0.00121 0.00140
Ag2 -0.00052 0.00069 0.00059
Ag3 -0.00520 -0.00290 0.00123
Au1 -0.00025 0.00004 -0.00022
Au2 -0.00068 -0.00063 0.00023
Au3 -0.00052 -0.00066 -0.00026
Au4 0.00241 -0.00100 -0.00108
Au5 0.00086 0.00155 -0.00253
Au6 -0.00027 -0.00144 0.00119
Au7 0.00115 0.00097 0.00069
Au8 -0.00186 0.00047 0.00052
Au9 0.00129 0.00159 -0.00126
Au10 0.00049 -0.00235 0.00157
Au11 0.00039 -0.00027 -0.00039
Au12 -0.00137 -0.01302 -0.00575
Au13 0.00033 0.00001 -0.00002
Au14 -0.00064 -0.00070 0.00153
Au15 0.00389 -0.01694 -0.01959
Au16 0.00123 0.00083 -0.00190
Au17 0.00319 0.00269 -0.00354
Au18 -0.01278 0.01091 -0.00838
Au19 0.00197 0.00174 0.00162
Au20 -0.00043 0.00061 -0.00140
Au21 0.00391 0.00201 0.00063
Au22 0.00137 -0.00062 0.00086
Au23 0.00046 0.00001 -0.00032
Au24 0.00005 -0.00046 0.00073
Au25 -0.00050 0.00003 -0.00101
Au26 -0.00055 -0.00134 -0.00306
Au27 -0.00066 -0.00094 0.00047
Au28 0.00098 -0.00112 -0.00025
Au29 -0.00114 -0.00046 -0.00010
Au30 -0.00811 0.00722 -0.00472
Au31 0.00125 0.00146 0.00112
Au32 -0.00315 -0.00273 -0.00535
Au33 -0.00025 0.00043 -0.00058
Au34 0.01736 0.01479 0.07956
Au35 -0.00034 0.00076 -0.00126
Au36 -0.00089 -0.00155 -0.00102
Hg1 -0.00011 0.00051 0.00075
Hg2 0.00255 0.00068 0.00213
Hg3 0.00081 -0.00046 -0.00224
Tl1 0.00317 0.00098 0.00435
Tl2 -0.00263 0.00163 0.00140

Au35 moved by 0.01500 -0.00009 0.00015
Na1 -0.00029 0.00039 0.00008
Na2 0.01411 -0.00760 -0.00682
Na3 -0.00007 0.00030 -0.00010
Na4 0.00044 -0.00038 -0.00032
Zn1 0.00014 0.00043 0.00008
Zn2 0.00046 -0.00052 0.00056
Zn3 -0.00023 -0.00008 0.00169
Zn4 0.02839 0.01146 0.01347
Zn5 0.00059 0.00092 0.00097
Zn6 -0.00295 0.00558 -0.00328
Zn7 -0.00124 0.00026 0.00159
Zn8 -0.00044 -0.00059 -0.00040
Zn9 0.00093 0.00039 -0.00045
Zn10 0.00036 0.00002 -0.00075
Zn11 -0.00043 0.00094 -0.00012
Zn12 -0.00053 -0.00083 -0.00101
Ag1 -0.00133 0.00136 0.00124
Ag2 -0.00021 -0.00029 0.00069
Ag3 -0.00166 -0.00004 0.00224
Au1 -0.00018 0.00056 -0.00033
Au2 0.00013 -0.00038 0.00047
Au3 0.00396 0.00285 -0.00304
Au4 0.00034 0.00147 -0.01030
Au5 0.00165 0.00210 -0.00092
Au6 -0.00174 -0.00118 0.00018
Au7 0.00654 -0.00794 0.00765
Au8 -0.00177 0.00033 0.00036
Au9 -0.00094 0.00455 0.00285
Au10 -0.00097 -0.00142 0.00039
Au11 -0.00054 0.00082 -0.00158
Au12 0.02258 0.00959 0.00737
Au13 0.00073 0.00032 -0.00144
Au14 -0.00046 -0.00059 0.00064
Au15 -0.00082 -0.00031 0.00001
Au16 0.00169 0.00047 -0.00148
Au17 0.00306 -0.00047 -0.00238
Au18 0.00007 0.00007 -0.00078
Au19 0.00076 0.00173 0.00040
Au20 -0.00071 0.00032 -0.00131
Au21 0.00098 0.00035 -0.00037
Au22 0.00021 0.00126 -0.00019
Au23 -0.00049 0.00110 -0.00119
Au24 0.00010 -0.00051 0.00083
Au25 0.01796 -0.01312 -0.01303
Au26 0.00120 -0.00114 0.00124
Au27 0.00201 -0.00011 -0.00123
Au28 0.00040 -0.00093 0.00025
Au29 -0.00007 -0.00092 -0.00040
Au30 -0.00069 -0.00161 0.00347
Au31 0.00630 -0.00832 0.01124
Au32 -0.00382 0.00367 -0.00388
Au33 -0.00008 0.00083 -0.00022
Au34 -0.00156 -0.00135 0.00029
Au35 -0.08928 -0.00486 -0.00256
Au36 -0.00069 -0.00153 -0.00059
Hg1 0.00039 0.00057 0.00024
Hg2 0.00050 0.00032 -0.00027
Hg3 -0.00097 0.00013 -0.00553
Tl1 0.00069 -0.00040 0.00434
Tl2 -0.00250 0.00195 0.00140

Au35 moved by -0.01500 0.00009 -0.00015
Na1 -0.00019 0.00043 0.00027
Na2 -0.01525 0.00731 0.00754
Na3 -0.00011 0.00053 -0.00013
Na4 0.00038 -0.00019 -0.00045
Zn1 -0.00029 0.00012 0.00001
Zn2 -0.00029 -0.00059 0.00019
Zn3 -0.00037 0.00038 0.00063
Zn4 -0.02561 -0.01306 -0.01212
Zn5 -0.00073 0.00020 0.00057
Zn6 0.00253 -0.00707 0.00163
Zn7 -0.00132 0.00072 0.00164
Zn8 -0.00084 0.00020 -0.00090
Zn9 -0.00004 0.00072 0.00063
Zn10 -0.00018 -0.00013 -0.00039
Zn11 0.00189 0.00105 0.00026
Zn12 -0.00061 -0.00080 -0.00151
Ag1 -0.00155 0.00110 0.00125
Ag2 -0.00028 0.00161 0.00100
Ag3 0.00303 -0.00002 0.00083
Au1 0.00003 0.00004 0.00010
Au2 -0.00099 -0.00112 0.00011
Au3 -0.00487 -0.00402 0.00236
Au4 0.00429 -0.00287 0.00824
Au5 0.00035 0.00136 -0.00468
Au6 0.00019 0.00006 0.00117
Au7 -0.00465 0.01055 -0.00654
Au8 -0.00227 0.00019 -0.00005
Au9 0.00371 -0.00078 -0.00469
Au10 -0.00095 -0.00115 0.00079
Au11 0.00126 -0.00126 0.00048
Au12 -0.02339 -0.01352 -0.00762
Au13 0.00070 0.00068 -0.00150
Au14 -0.00106 -0.00077 0.00079
Au15 -0.00098 -0.00008 0.00042
Au16 0.00141 0.00098 -0.00181
Au17 0.00240 0.00239 -0.00204
Au18 -0.00036 0.00087 -0.00011
Au19 0.00174 0.00077 0.00141
Au20 -0.00095 0.00076 -0.00131
Au21 0.00083 0.00042 -0.00056
Au22 -0.00014 0.00014 0.00009
Au23 0.00106 -0.00096 0.00091
Au24 -0.00013 -0.00041 0.00049
Au25 -0.01846 0.01189 0.01019
Au26 0.00102 -0.00080 0.00150
Au27 -0.00277 -0.00175 0.00190
Au28 -0.00002 -0.00060 0.00008
Au29 0.00007 -0.00050 -0.00015
Au30 -0.00174 -0.00120 0.00195
Au31 -0.00363 0.01092 -0.00788
Au32 0.00135 -0.00754 0.00078
Au33 -0.00040 0.00032 -0.00079
Au34 -0.00114 -0.00098 0.00036
Au35 0.08782 0.00660 0.00100
Au36 -0.00040 -0.00162 -0.00068
Hg1 -0.00024 0.00043 0.00104
Hg2 0.00085 0.00016 -0.00031
Hg3 0.00201 -0.00103 0.00142
Tl1 0.00058 -0.00106 0.00058
Tl2 -0.00227 0.00196 0.00162

Au35 moved by 0.00258 0.01478 -0.00004
Na1 -0.00019 0.00049 0.00026
Na2 -0.00559 -0.00023 0.00252
Na3 -0.00015 0.00043 -0.00010
Na4 0.00036 -0.00021 -0.00066
Zn1 -0.00034 0.00052 -0.00029
Zn2 -0.00014 -0.00042 0.00010
Zn3 -0.00024 0.00027 0.00101
Zn4 0.01724 0.00029 0.00752
Zn5 0.00047 0.00156 0.00074
Zn6 0.00679 0.02954 -0.01108
Zn7 -0.00112 -0.00001 0.00183
Zn8 -0.00049 0.00020 -0.00091
Zn9 0.00046 0.00067 0.00011
Zn10 0.00007 0.00005 -0.00079
Zn11 0.00058 0.00078 -0.00005
Zn12 -0.00059 -0.00070 -0.00118
Ag1 -0.00127 0.00150 0.00130
Ag2 -0.00121 0.00235 0.00105
Ag3 0.00031 0.00816 0.01118
Au1 0.00006 0.00015 0.00036
Au2 -0.00049 -0.00096 0.00007
Au3 0.00327 0.00074 -0.00215
Au4 0.00451 -0.00533 -0.00858
Au5 0.00162 0.00138 -0.00159
Au6 -0.00166 -0.00097 0.00038
Au7 -0.00929 0.00370 -0.00466
Au8 -0.00193 -0.00024 0.00010
Au9 -0.00092 0.01165 0.01144
Au10 -0.00082 -0.00125 0.00065
Au11 0.00127 -0.00080 -0.00010
Au12 0.01743 0.00144 0.00623
Au13 0.00072 0.00080 -0.00141
Au14 -0.00071 -0.00078 0.00071
Au15 -0.00079 0.00004 0.00010
Au16 0.00162 -0.00065 -0.00341
Au17 0.00124 0.00433 -0.00225
Au18 -0.00035 -0.00083 -0.00016
Au19 0.00156 0.00098 0.00115
Au20 -0.00094 0.00063 -0.00160
Au21 0.00100 0.00066 -0.00058
Au22 0.00080 0.00151 -0.00009
Au23 0.00116 -0.00043 0.00063
Au24 -0.00005 -0.00041 0.00063
Au25 -0.00867 -0.00018 0.00195
Au26 0.00098 -0.00145 0.00132
Au27 0.00165 -0.00050 -0.00092
Au28 0.00015 -0.00066 0.00014
Au29 -0.00049 -0.00085 -0.00037
Au30 -0.00128 -0.00119 0.00326
Au31 -0.00639 0.00339 -0.00413
Au32 0.00356 0.01995 -0.00766
Au33 -0.00027 0.00039 -0.00038
Au34 -0.00111 -0.00115 0.00013
Au35 -0.02179 -0.07417 0.00229
Au36 -0.00053 -0.00127 -0.00068
Hg1 -0.00029 0.00070 0.00068
Hg2 0.00067 0.00020 -0.00083
Hg3 0.00229 -0.00457 -0.00848
Tl1 0.00100 -0.00128 0.00330
Tl2 -0.00272 0.00201 0.00196

Au35 moved by -0.00258 -0.01478 0.00004
Na1 -0.00029 0.00034 0.00009
Na2 0.00507 -0.00048 -0.00215
Na3 -0.00003 0.00040 -0.00013
Na4 0.00046 -0.00036 -0.00011
Zn1 0.00019 0.00004 0.00039
Zn2 0.00030 -0.00069 0.00064
Zn3 -0.00035 0.00002 0.00131
Zn4 -0.01571 -0.00278 -0.00687
Zn5 -0.00063 -0.00044 0.00079
Zn6 -0.00667 -0.02879 0.00864
Zn7 -0.00145 0.00099 0.00141
Zn8 -0.00080 -0.00059 -0.00040
Zn9 0.00042 0.00045 0.00008
Zn10 0.00010 -0.00016 -0.00034
Zn11 0.00088 0.00123 0.00021
Zn12 -0.00056 -0.00094 -0.00134
Ag1 -0.00161 0.00096 0.00119
Ag2 0.00074 -0.00105 0.00063
Ag3 0.00110 -0.00866 -0.00863
Au1 -0.00020 0.00044 -0.00060
Au2 -0.00038 -0.00055 0.00049
Au3 -0.00417 -0.00198 0.00150
Au4 0.00019 0.00377 0.00666
Au5 0.00039 0.00207 -0.00402
Au6 0.00013 -0.00014 0.00100
Au7 0.01113 -0.00145 0.00594
Au8 -0.00212 0.00076 0.00021
Au9 0.00373 -0.00720 -0.01250
Au10 -0.00109 -0.00132 0.00053
Au11 -0.00055 0.00036 -0.00100
Au12 -0.01725 -0.00445 -0.00605
Au13 0.00071 0.00019 -0.00153
Au14 -0.00080 -0.00057 0.00070
Au15 -0.00100 -0.00043 0.00032
Au16 0.00148 0.00209 0.00010
Au17 0.00416 -0.00237 -0.00216
Au18 0.00004 0.00173 -0.00073
Au19 0.00094 0.00151 0.00066
Au20 -0.00072 0.00046 -0.00101
Au21 0.00082 0.00012 -0.00035
Au22 -0.00070 -0.00009 0.00000
Au23 -0.00058 0.00057 -0.00090
Au24 0.00003 -0.00051 0.00070
Au25 0.00708 -0.00018 -0.00410
Au26 0.00125 -0.00050 0.00144
Au27 -0.00240 -0.00134 0.00157
Au28 0.00023 -0.00088 0.00018
Au29 0.00048 -0.00056 -0.00017
Au30 -0.00115 -0.00161 0.00218
Au31 0.00906 -0.00043 0.00725
Au32 -0.00654 -0.02555 0.00511
Au33 -0.00020 0.00076 -0.00064
Au34 -0.00158 -0.00117 0.00052
Au35 0.02096 0.07480 -0.00415
Au36 -0.00056 -0.00188 -0.00059
Hg1 0.00045 0.00030 0.00060
Hg2 0.00068 0.00030 0.00027
Hg3 -0.00130 0.00373 0.00444
Tl1 0.00027 -0.00017 0.00165
Tl2 -0.00205 0.00190 0.00106

Au35 moved by 0.00410 0.00079 0.01441
Na1 -0.00036 0.00064 0.00059
Na2 -0.00371 0.00113 -0.00032
Na3 -0.00005 0.00041 -0.00008
Na4 0.00044 -0.00050 0.00001
Zn1 -0.00030 0.00024 0.00007
Zn2 0.00065 -0.00051 0.00080
Zn3 -0.00011 0.00037 0.00102
Zn4 0.02187 0.00729 0.00560
Zn5 0.00002 0.00070 0.00081
Zn6 -0.00327 -0.00675 -0.00373
Zn7 -0.00114 0.00043 0.00181
Zn8 -0.00071 -0.00060 -0.00029
Zn9 0.00021 0.00057 0.00059
Zn10 0.00019 -0.00015 -0.00042
Zn11 0.00064 0.00074 -0.00039
Zn12 -0.00053 -0.00082 -0.00120
Ag1 -0.00142 0.00110 0.00145
Ag2 -0.00012 0.00057 0.00038
Ag3 0.00084 0.00947 0.00759
Au1 0.00005 0.00031 0.00017
Au2 -0.00075 -0.00089 0.00014
Au3 -0.00145 -0.00104 -0.00060
Au4 -0.00595 -0.00413 0.02698
Au5 0.00340 0.00231 0.00158
Au6 -0.00178 -0.00081 0.00018
Au7 0.01253 -0.00928 0.00824
Au8 -0.00178 0.00021 0.00036
Au9 0.00087 0.01387 0.00638
Au10 -0.00125 -0.00155 0.00086
Au11 -0.00093 0.00104 -0.00158
Au12 0.01696 0.00657 0.00431
Au13 0.00077 0.00050 -0.00163
Au14 -0.00079 -0.00123 0.00057
Au15 -0.00092 -0.00027 0.00046
Au16 0.00184 -0.00104 -0.00290
Au17 0.00252 0.00090 -0.00265
Au18 -0.00005 0.00085 -0.00046
Au19 0.00065 0.00186 0.00034
Au20 -0.00092 0.00013 -0.00131
Au21 0.00072 0.00047 -0.00038
Au22 0.00031 0.00104 -0.00031
Au23 -0.00089 0.00094 -0.00124
Au24 0.00018 -0.00070 0.00072
Au25 -0.00648 0.00168 -0.00521
Au26 0.00123 -0.00098 0.00104
Au27 -0.00137 -0.00113 0.00021
Au28 0.00026 -0.00081 -0.00034
Au29 -0.00030 -0.00081 -0.00058
Au30 0.00010 -0.00057 0.00132
Au31 0.01078 -0.00856 0.00882
Au32 -0.00421 -0.00565 -0.00543
Au33 -0.00011 0.00053 -0.00006
Au34 -0.00103 -0.00108 0.00055
Au35 -0.02600 -0.00213 -0.08101
Au36 -0.00050 -0.00161 -0.00060
Hg1 0.00045 0.00058 0.00014
Hg2 0.00067 -0.00009 -0.00041
Hg3 -0.00948 -0.00587 0.02186
Tl1 0.00224 -0.00007 0.00552
Tl2 -0.00270 0.00218 0.00165

Au35 moved by -0.00410 -0.00079 -0.01441
Na1 -0.00013 0.00020 -0.00024
Na2 0.00322 -0.00179 0.00064
Na3 -0.00013 0.00042 -0.00015
Na4 0.00039 -0.00007 -0.00078
Zn1 0.00014 0.00032 0.00003
Zn2 -0.00048 -0.00060 -0.00006
Zn3 -0.00048 -0.00008 0.00130
Zn4 -0.01993 -0.00938 -0.00506
Zn5 -0.00016 0.00043 0.00074
Zn6 0.00294 0.00527 0.00215
Zn7 -0.00143 0.00054 0.00142
Zn8 -0.00058 0.00022 -0.00101
Zn9 0.00068 0.00055 -0.00041
Zn10 -0.00002 0.00004 -0.00071
Zn11 0.00082 0.00126 0.00055
Zn12 -0.00060 -0.00082 -0.00132
Ag1 -0.00145 0.00136 0.00104
Ag2 -0.00037 0.00077 0.00130
Ag3 0.00056 -0.01001 -0.00479
Au1 -0.00019 0.00028 -0.00041
Au2 -0.00011 -0.00064 0.00043
Au3 0.00048 -0.00019 0.00001
Au4 0.01131 0.00302 -0.03080
Au5 -0.00132 0.00117 -0.00711
Au6 0.00025 -0.00030 0.00119
Au7 -0.01096 0.01203 -0.00711
Au8 -0.00227 0.00031 -0.00004
Au9 0.00196 -0.00940 -0.00779
Au10 -0.00066 -0.00102 0.00032
Au11 0.00166 -0.00149 0.00048
Au12 -0.01683 -0.00992 -0.00396
Au13 0.00065 0.00050 -0.00131
Au14 -0.00072 -0.00012 0.00086
Au15 -0.00086 -0.00014 -0.00004
Au16 0.00126 0.00250 -0.00040
Au17 0.00293 0.00102 -0.00177
Au18 -0.00025 0.00009 -0.00044
Au19 0.00185 0.00064 0.00147
Au20 -0.00074 0.00096 -0.00130
Au21 0.00109 0.00032 -0.00055
Au22 -0.00025 0.00035 0.00020
Au23 0.00147 -0.00081 0.00095
Au24 -0.00021 -0.00023 0.00060
Au25 0.00471 -0.00205 0.00320
Au26 0.00099 -0.00097 0.00170
Au27 0.00063 -0.00072 0.00042
Au28 0.00012 -0.00072 0.00066
Au29 0.00030 -0.00060 0.00003
Au30 -0.00252 -0.00222 0.00408
Au31 -0.00784 0.01105 -0.00550
Au32 0.00168 0.00190 0.00220
Au33 -0.00037 0.00062 -0.00095
Au34 -0.00166 -0.00125 0.00010
Au35 0.02481 0.00297 0.07941
Au36 -0.00059 -0.00154 -0.00067
Hg1 -0.00030 0.00043 0.00114
Hg2 0.00068 0.00058 -0.00016
Hg3 0.00994 0.00462 -0.02453
Tl1 -0.00102 -0.00141 -0.00066
Tl2 -0.00207 0.00173 0.00137

Au36 moved by 0.01500 -0.00009 0.00015
Na1 -0.00020 0.00029 0.00025
Na2 -0.00027 -0.00027 0.00021
Na3 -0.00017 0.00040 -0.00022
Na4 -0.00060 -0.00016 -0.00048
Zn1 -0.00259 0.00678 -0.00249
Zn2 0.00062 -0.00006 0.00049
Zn3 -0.00019 -0.00018 0.00134
Zn4 0.00049 -0.00156 0.00016
Zn5 0.00051 0.00065 0.00091
Zn6 0.00000 -0.00051 -0.00075
Zn7 0.02345 0.01223 0.01210
Zn8 -0.00056 -0.00031 -0.00027
Zn9 0.00065 0.00058 0.00009
Zn10 0.00059 -0.00012 -0.00096
Zn11 0.00073 0.00099 0.00022
Zn12 -0.00151 -0.00080 -0.00123
Ag1 0.02281 -0.01152 -0.01230
Ag2 -0.00172 0.00231 -0.00540
Ag3 0.00073 0.00012 0.00168
Au1 0.00013 0.00022 -0.00015
Au2 -0.00047 -0.00103 0.00032
Au3 -0.00037 -0.00106 -0.00026
Au4 0.00248 -0.00077 -0.00112
Au5 0.00118 0.00137 -0.00313
Au6 -0.00039 -0.00181 0.00064
Au7 0.00131 0.00081 0.00060
Au8 -0.00247 0.00081 -0.00036
Au9 0.00150 0.00231 -0.00087
Au10 -0.00074 -0.00119 0.00061
Au11 0.00048 -0.00041 -0.00035
Au12 -0.00035 -0.00053 -0.00080
Au13 0.00087 0.00089 -0.00121
Au14 -0.00080 -0.00039 0.00082
Au15 -0.00294 0.00167 -0.00714
Au16 0.00560 0.00375 -0.00410
Au17 0.00127 0.00058 -0.00233
Au18 0.00033 0.00080 0.00156
Au19 0.00125 0.00124 0.00111
Au20 0.00493 -0.00985 0.00943
Au21 0.00121 0.00022 -0.00093
Au22 -0.00372 0.00248 0.00292
Au23 0.01977 0.01156 0.00993
Au24 -0.00076 0.00053 -0.00041
Au25 -0.00082 -0.00020 -0.00122
Au26 0.01969 -0.01270 -0.01068
Au27 -0.00024 -0.00083 0.00037
Au28 0.00272 0.00049 -0.00196
Au29 0.00027 -0.00083 -0.00007
Au30 -0.00140 -0.00172 0.00244
Au31 -0.00042 0.00877 -0.00165
Au32 0.00531 -0.01396 0.01059
Au33 -0.00029 0.00075 -0.00036
Au34 -0.00110 -0.00088 0.00061
Au35 -0.00060 0.00070 -0.00082
Au36 -0.09540 -0.00012 0.00164
Hg1 0.00003 0.00013 0.00044
Hg2 0.00074 0.00038 0.00115
Hg3 0.00068 -0.00179 -0.00239
Tl1 0.00040 -0.00080 0.00246
Tl2 -0.00163 0.00154 0.00129

Au36 moved by -0.01500 0.00009 -0.00015
Na1 -0.00029 0.00054 0.00010
Na2 -0.00025 -0.00038 0.00017
Na3 -0.00001 0.00043 0.00000
Na4 0.00142 -0.00044 -0.00033
Zn1 0.00253 -0.00624 0.00257
Zn2 -0.00047 -0.00104 0.00026
Zn3 -0.00040 0.00047 0.00100
Zn4 0.00050 -0.00090 0.00023
Zn5 -0.00066 0.00048 0.00061
Zn6 -0.00034 -0.00097 -0.00092
Zn7 -0.02771 -0.01207 -0.00975
Zn8 -0.00073 -0.00009 -0.00101
Zn9 0.00023 0.00055 0.00011
Zn10 -0.00042 0.00002 -0.00016
Zn11 0.00073 0.00103 -0.00006
Zn12 0.00036 -0.00081 -0.00127
Ag1 -0.02430 0.01315 0.01398
Ag2 0.00115 -0.00098 0.00707
Ag3 0.00064 -0.00017 0.00140
Au1 -0.00027 0.00037 -0.00008
Au2 -0.00040 -0.00049 0.00024
Au3 -0.00057 -0.00016 -0.00037
Au4 0.00227 -0.00068 -0.00087
Au5 0.00082 0.00207 -0.00248
Au6 -0.00115 0.00069 0.00073
Au7 0.00084 0.00136 0.00092
Au8 -0.00159 -0.00029 0.00067
Au9 0.00130 0.00150 -0.00091
Au10 -0.00118 -0.00139 0.00057
Au11 0.00025 -0.00004 -0.00074
Au12 0.00120 -0.00247 0.00124
Au13 0.00053 0.00009 -0.00173
Au14 -0.00072 -0.00098 0.00061
Au15 0.00124 -0.00211 0.00763
Au16 -0.00252 -0.00233 0.00085
Au17 0.00418 0.00135 -0.00207
Au18 -0.00062 0.00013 -0.00247
Au19 0.00124 0.00126 0.00069
Au20 -0.00636 0.01050 -0.01157
Au21 0.00060 0.00055 -0.00001
Au22 0.00381 -0.00099 -0.00292
Au23 -0.01779 -0.01065 -0.00953
Au24 0.00073 -0.00146 0.00173
Au25 -0.00080 -0.00026 -0.00094
Au26 -0.01875 0.01153 0.01418
Au27 -0.00050 -0.00103 0.00027
Au28 -0.00234 -0.00201 0.00226
Au29 -0.00029 -0.00059 -0.00049
Au30 -0.00104 -0.00108 0.00297
Au31 0.00277 -0.00568 0.00453
Au32 -0.00815 0.01062 -0.01428
Au33 -0.00017 0.00041 -0.00064
Au34 -0.00158 -0.00145 0.00004
Au35 -0.00032 0.00062 -0.00099
Au36 0.09457 -0.00307 -0.00273
Hg1 0.00013 0.00087 0.00083
Hg2 0.00060 0.00011 -0.00170
Hg3 0.00031 0.00089 -0.00171
Tl1 0.00087 -0.00066 0.00249
Tl2 -0.00315 0.00236 0.00173

Au36 moved by 0.00258 0.01478 -0.00004
Na1 -0.00030 0.00035 0.00016
Na2 -0.00025 -0.00042 0.00022
Na3 -0.00006 0.00049 -0.00004
Na4 0.00054 0.00729 0.00752
Zn1 0.00716 0.02830 -0.01025
Zn2 0.00042 0.00042 0.00029
Zn3 -0.00016 0.00062 0.00095
Zn4 0.00066 -0.00179 0.00062
Zn5 -0.00030 0.00060 0.00052
Zn6 -0.00041 -0.00050 -0.00104
Zn7 0.01385 0.00215 0.00746
Zn8 -0.00065 0.00002 -0.00060
Zn9 0.00048 0.00048 -0.00003
Zn10 0.00011 -0.00001 -0.00054
Zn11 0.00075 0.00113 0.00009
Zn12 -0.00074 -0.00109 -0.00142
Ag1 -0.01075 0.00205 0.00478
Ag2 0.00162 -0.00209 -0.00593
Ag3 0.00067 0.00012 0.00130
Au1 -0.00004 0.00009 -0.00007
Au2 -0.00050 -0.00046 0.00052
Au3 -0.00029 -0.00209 -0.00233
Au4 0.00241 -0.00048 -0.00113
Au5 0.00069 0.00041 -0.00248
Au6 -0.00212 0.00264 0.00067
Au7 0.00081 0.00136 0.00059
Au8 -0.00172 0.00009 0.00046
Au9 0.00251 0.00276 -0.00120
Au10 -0.00111 -0.00105 0.00064
Au11 0.00021 -0.00011 -0.00063
Au12 0.00117 -0.00199 0.00111
Au13 0.00056 0.00044 -0.00167
Au14 -0.00056 -0.00073 0.00111
Au15 0.00170 -0.00353 -0.00684
Au16 0.00515 0.00224 -0.00342
Au17 0.00206 0.00060 -0.00253
Au18 0.00070 -0.00003 0.00080
Au19 0.00120 0.00076 0.00089
Au20 -0.01103 0.00337 -0.00881
Au21 0.00090 0.00034 -0.00049
Au22 -0.00101 0.01293 0.01482
Au23 0.01261 0.00183 0.00645
Au24 0.00077 -0.00091 0.00118
Au25 -0.00083 -0.00025 -0.00107
Au26 -0.00341 -0.00038 0.00396
Au27 -0.00054 -0.00077 0.00022
Au28 0.00243 -0.00060 -0.00123
Au29 -0.00006 -0.00051 -0.00008
Au30 -0.00158 -0.00142 0.00260
Au31 0.00736 0.02822 -0.00459
Au32 -0.01088 0.00108 -0.00907
Au33 -0.00006 0.00053 -0.00069
Au34 -0.00131 -0.00120 0.00036
Au35 -0.00044 0.00096 -0.00095
Au36 -0.01607 -0.08654 0.00509
Hg1 -0.00022 0.00075 0.00091
Hg2 0.00078 -0.00009 0.00032
Hg3 -0.00066 0.00194 -0.00161
Tl1 0.00070 -0.00041 0.00242
Tl2 -0.00290 0.00210 0.00166

Au36 moved by -0.00258 -0.01478 0.00004
Na1 -0.00019 0.00048 0.00019
Na2 -0.00027 -0.00023 0.00016
Na3 -0.00012 0.00033 -0.00019
Na4 0.00028 -0.00761 -0.00796
Zn1 -0.00781 -0.02998 0.01118
Zn2 -0.00025 -0.00152 0.00046
Zn3 -0.00043 -0.00034 0.00140
Zn4 0.00034 -0.00066 -0.00024
Zn5 0.00016 0.00054 0.00102
Zn6 0.00007 -0.00099 -0.00063
Zn7 -0.01696 -0.00115 -0.00448
Zn8 -0.00063 -0.00042 -0.00067
Zn9 0.00040 0.00065 0.00022
Zn10 0.00007 -0.00009 -0.00059
Zn11 0.00071 0.00088 0.00007
Zn12 -0.00041 -0.00055 -0.00109
Ag1 0.00799 0.00048 -0.00232
Ag2 -0.00211 0.00335 0.00757
Ag3 0.00071 -0.00018 0.00179
Au1 -0.00011 0.00050 -0.00015
Au2 -0.00037 -0.00105 0.00004
Au3 -0.00065 0.00089 0.00171
Au4 0.00234 -0.00096 -0.00086
Au5 0.00132 0.00309 -0.00314
Au6 0.00064 -0.00381 0.00070
Au7 0.00134 0.00082 0.00093
Au8 -0.00234 0.00043 -0.00015
Au9 0.00026 0.00104 -0.00058
Au10 -0.00082 -0.00154 0.00054
Au11 0.00051 -0.00034 -0.00047
Au12 -0.00033 -0.00101 -0.00069
Au13 0.00086 0.00056 -0.00127
Au14 -0.00097 -0.00064 0.00032
Au15 -0.00346 0.00323 0.00721
Au16 -0.00207 -0.00076 0.00014
Au17 0.00340 0.00131 -0.00188
Au18 -0.00100 0.00098 -0.00169
Au19 0.00130 0.00174 0.00092
Au20 0.00967 -0.00235 0.00645
Au21 0.00090 0.00044 -0.00043
Au22 0.00107 -0.01226 -0.01574
Au23 -0.01153 -0.00171 -0.00651
Au24 -0.00080 -0.00002 0.00014
Au25 -0.00080 -0.00020 -0.00109
Au26 0.00561 -0.00161 -0.00122
Au27 -0.00020 -0.00108 0.00043
Au28 -0.00205 -0.00096 0.00155
Au29 0.00006 -0.00091 -0.00049
Au30 -0.00084 -0.00138 0.00281
Au31 -0.00438 -0.02310 0.00688
Au32 0.00804 -0.00487 0.00570
Au33 -0.00042 0.00062 -0.00032
Au34 -0.00138 -0.00113 0.00029
Au35 -0.00048 0.00035 -0.00085
Au36 0.01491 0.08396 -0.00596
Hg1 0.00038 0.00026 0.00037
Hg2 0.00057 0.00058 -0.00089
Hg3 0.00160 -0.00282 -0.00248
Tl1 0.00057 -0.00106 0.00253
Tl2 -0.00189 0.00181 0.00136

Au36 moved by 0.00410 0.00079 0.01441
Na1 -0.00022 0.00034 0.00022
Na2 -0.00021 -0.00035 0.00020
Na3 -0.00019 0.00065 0.00012
Na4 0.00021 0.00811 0.00623
Zn1 -0.00339 -0.00671 -0.00224
Zn2 0.00021 -0.00039 0.00049
Zn3 -0.00025 -0.00025 0.00144
Zn4 0.00040 -0.00166 0.00030
Zn5 0.00062 0.00052 0.00104
Zn6 -0.00029 -0.00074 -0.00073
Zn7 0.01734 0.00826 0.00523
Zn8 -0.00055 0.00021 -0.00110
Zn9 0.00056 0.00040 0.00011
Zn10 -0.00004 -0.00011 0.00006
Zn11 0.00082 0.00107 -0.00012
Zn12 -0.00072 -0.00112 -0.00146
Ag1 -0.00733 0.00287 -0.00130
Ag2 -0.00836 -0.00421 0.02577
Ag3 0.00068 0.00008 0.00206
Au1 0.00000 -0.00005 -0.00044
Au2 -0.00045 -0.00083 0.00019
Au3 -0.00015 -0.00240 -0.00147
Au4 0.00230 -0.00081 -0.00063
Au5 0.00103 0.00188 -0.00276
Au6 -0.00110 -0.00030 0.00012
Au7 0.00105 0.00085 0.00093
Au8 -0.00268 0.00092 -0.00016
Au9 0.00186 0.00238 -0.00117
Au10 -0.00100 -0.00105 0.00071
Au11 0.00048 -0.00029 -0.00046
Au12 -0.00065 -0.00081 -0.00085
Au13 0.00035 0.00041 -0.00128
Au14 -0.00059 -0.00074 0.00117
Au15 -0.00694 -0.00088 0.02238
Au16 0.00039 0.00013 -0.00162
Au17 0.00223 0.00064 -0.00278
Au18 0.00229 0.00101 0.00351
Au19 0.00138 0.00126 0.00103
Au20 0.01147 -0.01123 0.00786
Au21 0.00034 0.00026 0.00001
Au22 -0.00020 0.01351 0.00921
Au23 0.01307 0.00742 0.00446
Au24 -0.00138 0.00072 -0.00026
Au25 -0.00081 -0.00066 -0.00097
Au26 -0.00321 0.00118 -0.00242
Au27 -0.00025 -0.00078 -0.00007
Au28 -0.00068 -0.00066 -0.00011
Au29 0.00050 -0.00041 -0.00081
Au30 -0.00141 -0.00168 0.00252
Au31 -0.00229 -0.00300 -0.00110
Au32 0.01017 -0.01416 0.00804
Au33 0.00008 0.00065 -0.00012
Au34 -0.00142 -0.00107 0.00082
Au35 -0.00045 0.00063 -0.00086
Au36 -0.02335 -0.00103 -0.08288
Hg1 -0.00043 0.00091 0.00069
Hg2 0.00194 0.00065 0.00209
Hg3 0.00068 -0.00069 -0.00267
Tl1 0.00050 -0.00076 0.00268
Tl2 -0.00194 0.00192 0.00114

Au36 moved by -0.00410 -0.00079 -0.01441
Na1 -0.00027 0.00049 0.00012
Na2 -0.00031 -0.00030 0.00018
Na3 0.00002 0.00017 -0.00036
Na4 0.00058 -0.00836 -0.00681
Zn1 0.00321 0.00721 0.00225
Zn2 -0.00005 -0.00072 0.00025
Zn3 -0.00033 0.00053 0.00090
Zn4 0.00060 -0.00079 0.00009
Zn5 -0.00078 0.00061 0.00050
Zn6 -0.00005 -0.00075 -0.00094
Zn7 -0.02075 -0.00761 -0.00212
Zn8 -0.00074 -0.00060 -0.00017
Zn9 0.00032 0.00072 0.00008
Zn10 0.00021 0.00000 -0.00119
Zn11 0.00063 0.00095 0.00028
Zn12 -0.00043 -0.00050 -0.00105
Ag1 0.00444 -0.00038 0.00387
Ag2 0.00841 0.00585 -0.02566
Ag3 0.00070 -0.00013 0.00103
Au1 -0.00015 0.00063 0.00021
Au2 -0.00042 -0.00070 0.00037
Au3 -0.00079 0.00118 0.00083
Au4 0.00244 -0.00063 -0.00136
Au5 0.00097 0.00155 -0.00285
Au6 -0.00044 -0.00080 0.00126
Au7 0.00110 0.00132 0.00060
Au8 -0.00137 -0.00040 0.00047
Au9 0.00094 0.00145 -0.00061
Au10 -0.00092 -0.00154 0.00047
Au11 0.00025 -0.00016 -0.00064
Au12 0.00150 -0.00220 0.00128
Au13 0.00107 0.00059 -0.00166
Au14 -0.00093 -0.00062 0.00027
Au15 0.00468 0.00025 -0.02047
Au16 0.00274 0.00136 -0.00171
Au17 0.00323 0.00129 -0.00164
Au18 -0.00263 -0.00009 -0.00449
Au19 0.00111 0.00124 0.00077
Au20 -0.01253 0.01170 -0.01004
Au21 0.00147 0.00051 -0.00094
Au22 0.00025 -0.01282 -0.00972
Au23 -0.01184 -0.00697 -0.00462
Au24 0.00135 -0.00164 0.00158
Au25 -0.00082 0.00021 -0.00119
Au26 0.00548 -0.00316 0.00503
Au27 -0.00049 -0.00107 0.00071
Au28 0.00103 -0.00089 0.00046
Au29 -0.00050 -0.00101 0.00026
Au30 -0.00101 -0.00113 0.00290
Au31 0.00471 0.00590 0.00413
Au32 -0.01336 0.01097 -0.01166
Au33 -0.00056 0.00051 -0.00089
Au34 -0.00128 -0.00125 -0.00015
Au35 -0.00047 0.00069 -0.00094
Au36 0.02253 -0.00166 0.08198
Hg1 0.00059 0.00009 0.00059
Hg2 -0.00055 -0.00015 -0.00260
Hg3 0.00030 -0.00023 -0.00143
Tl1 0.00078 -0.00070 0.00227
Tl2 -0.00284 0.00199 0.00188

Hg1 moved by 0.01500 -0.00009 0.00015
Na1 -0.00033 0.00034 0.00009
Na2 0.00543 -0.00788 0.00776
Na3 0.00554 -0.00661 0.00752
Na4 0.00050 -0.00025 -0.00043
Zn1 0.00043 0.00017 -0.00026
Zn2 0.00015 -0.00033 0.00028
Zn3 -0.00009 0.00014 0.00087
Zn4 0.00314 0.00105 -0.00161
Zn5 0.00044 0.00095 0.00079
Zn6 0.00278 -0.00078 -0.00091
Zn7 -0.00137 0.00063 0.00121
Zn8 0.00231 0.00188 -0.00361
Zn9 0.00072 0.00102 0.00042
Zn10 -0.00003 -0.00012 -0.00067
Zn11 0.00074 0.00142 0.00013
Zn12 -0.00061 -0.00092 -0.00121
Ag1 -0.00701 -0.00135 -0.00038
Ag2 -0.00014 -0.00033 0.00100
Ag3 0.00074 -0.00016 0.00167
Au1 0.00009 0.00023 0.00031
Au2 -0.00150 0.00890 -0.00251
Au3 0.02093 0.00935 0.01210
Au4 0.00024 -0.00090 -0.00133
Au5 0.00096 0.00169 -0.00267
Au6 -0.00103 0.00152 -0.00591
Au7 0.01933 -0.01166 -0.00777
Au8 -0.00602 0.00087 0.00085
Au9 0.00124 0.00163 -0.00050
Au10 -0.00107 -0.00130 0.00039
Au11 -0.00105 0.00159 -0.00963
Au12 0.00054 -0.00275 0.00054
Au13 0.00066 0.00093 -0.00097
Au14 -0.00049 -0.00096 0.00094
Au15 -0.00066 -0.00020 0.00001
Au16 0.00167 0.00078 -0.00187
Au17 0.01843 0.00844 0.00486
Au18 -0.00050 -0.00013 0.00007
Au19 0.00131 0.00141 0.00082
Au20 -0.00073 0.00027 -0.00132
Au21 0.00032 0.00876 -0.00351
Au22 0.01018 -0.00515 -0.00425
Au23 0.00003 0.00020 -0.00009
Au24 0.00010 -0.00039 0.00252
Au25 -0.00063 -0.00045 -0.00116
Au26 0.00132 -0.00087 0.00138
Au27 -0.00041 -0.00095 0.00013
Au28 0.00020 -0.00094 0.00005
Au29 0.00006 -0.00064 -0.00049
Au30 -0.00138 -0.00150 0.00263
Au31 0.00134 0.00166 0.00157
Au32 -0.00137 -0.00170 -0.00154
Au33 -0.00012 0.00063 -0.00044
Au34 -0.00144 -0.00099 0.00053
Au35 -0.00014 0.00023 -0.00058
Au36 -0.00059 -0.00187 -0.00114
Hg1 -0.07265 -0.00523 0.00246
Hg2 0.00052 0.00021 -0.00041
Hg3 0.00044 -0.00052 -0.00195
Tl1 0.00097 -0.00092 0.00186
Tl2 -0.00244 0.00184 0.00334

Hg1 moved by -0.01500 0.00009 -0.00015
Na1 -0.00016 0.00049 0.00026
Na2 -0.00587 0.00702 -0.00718
Na3 -0.00581 0.00763 -0.00796
Na4 0.00033 -0.00032 -0.00034
Zn1 -0.00059 0.00039 0.00036
Zn2 0.00001 -0.00077 0.00046
Zn3 -0.00050 0.00015 0.00148
Zn4 -0.00216 -0.00355 0.00204
Zn5 -0.00058 0.00020 0.00075
Zn6 -0.00311 -0.00071 -0.00075
Zn7 -0.00120 0.00036 0.00202
Zn8 -0.00357 -0.00223 0.00226
Zn9 0.00016 0.00010 -0.00023
Zn10 0.00021 0.00000 -0.00046
Zn11 0.00072 0.00061 0.00003
Zn12 -0.00054 -0.00072 -0.00131
Ag1 0.00419 0.00365 0.00271
Ag2 -0.00035 0.00166 0.00067
Ag3 0.00063 0.00010 0.00141
Au1 -0.00024 0.00037 -0.00055
Au2 0.00068 -0.01047 0.00309
Au3 -0.02325 -0.01136 -0.01346
Au4 0.00451 -0.00053 -0.00065
Au5 0.00105 0.00175 -0.00294
Au6 -0.00047 -0.00267 0.00739
Au7 -0.01611 0.01314 0.00865
Au8 0.00198 -0.00028 -0.00049
Au9 0.00158 0.00221 -0.00127
Au10 -0.00085 -0.00128 0.00079
Au11 0.00170 -0.00202 0.00852
Au12 0.00031 -0.00027 -0.00010
Au13 0.00077 0.00007 -0.00196
Au14 -0.00104 -0.00041 0.00049
Au15 -0.00114 -0.00020 0.00041
Au16 0.00142 0.00068 -0.00144
Au17 -0.01199 -0.00597 -0.00890
Au18 0.00018 0.00106 -0.00096
Au19 0.00118 0.00108 0.00099
Au20 -0.00093 0.00081 -0.00129
Au21 0.00144 -0.00789 0.00253
Au22 -0.01079 0.00684 0.00448
Au23 0.00054 -0.00006 -0.00019
Au24 -0.00011 -0.00054 -0.00121
Au25 -0.00100 0.00000 -0.00100
Au26 0.00091 -0.00107 0.00135
Au27 -0.00033 -0.00090 0.00051
Au28 0.00018 -0.00062 0.00028
Au29 -0.00007 -0.00078 -0.00006
Au30 -0.00104 -0.00130 0.00279
Au31 0.00111 0.00134 0.00139
Au32 -0.00118 -0.00214 -0.00161
Au33 -0.00036 0.00052 -0.00056
Au34 -0.00124 -0.00133 0.00011
Au35 -0.00076 0.00109 -0.00122
Au36 -0.00050 -0.00128 -0.00013
Hg1 0.07276 0.00694 -0.00051
Hg2 0.00083 0.00029 -0.00015
Hg3 0.00054 -0.00040 -0.00215
Tl1 0.00030 -0.00055 0.00309
Tl2 -0.00236 0.00206 -0.00031

Hg1 moved by 0.00258 0.01478 -0.00004
Na1 -0.00029 0.00039 0.00041
Na2 -0.00662 0.00285 -0.00531
Na3 -0.00610 0.00290 -0.00559
Na4 0.00038 -0.00026 -0.00033
Zn1 -0.00017 0.00032 0.00012
Zn2 0.00037 0.00027 -0.00043
Zn3 -0.00036 0.00031 0.00140
Zn4 0.00346 -0.00045 -0.00125
Zn5 0.00052 0.00120 0.00085
Zn6 0.00013 -0.00097 -0.00106
Zn7 -0.00103 0.00054 0.00161
Zn8 0.00177 -0.00029 -0.00221
Zn9 0.00108 0.00116 0.00037
Zn10 0.00024 0.00025 -0.00129
Zn11 0.00094 0.00190 0.00021
Zn12 -0.00057 -0.00071 -0.00124
Ag1 -0.00512 0.02185 0.02686
Ag2 -0.00121 0.00206 0.00080
Ag3 0.00059 -0.00001 0.00146
Au1 -0.00011 0.00032 -0.00026
Au2 0.00230 0.02266 -0.00746
Au3 0.01732 0.00202 0.00697
Au4 0.00242 -0.00128 -0.00136
Au5 0.00059 0.00174 -0.00266
Au6 0.00032 -0.00244 -0.00449
Au7 -0.00448 0.00016 0.00128
Au8 -0.00219 0.01013 0.01265
Au9 0.00163 0.00159 -0.00071
Au10 -0.00108 -0.00139 0.00049
Au11 0.00043 -0.00393 -0.00595
Au12 -0.00072 0.00062 0.00027
Au13 0.00111 0.00098 -0.00140
Au14 -0.00039 -0.00101 0.00076
Au15 -0.00112 -0.00016 0.00017
Au16 0.00134 0.00079 -0.00127
Au17 0.01497 0.00232 0.00176
Au18 -0.00040 0.00053 -0.00022
Au19 0.00118 0.00144 0.00081
Au20 -0.00081 0.00051 -0.00113
Au21 0.00450 0.01889 -0.00770
Au22 -0.00062 -0.00127 -0.00067
Au23 0.00029 -0.00004 -0.00069
Au24 0.00026 -0.00083 0.00156
Au25 -0.00095 -0.00032 -0.00111
Au26 0.00142 -0.00107 0.00117
Au27 -0.00069 -0.00037 -0.00005
Au28 0.00011 -0.00145 0.00068
Au29 -0.00021 -0.00010 -0.00060
Au30 -0.00149 -0.00211 0.00173
Au31 0.00117 0.00139 0.00147
Au32 -0.00132 -0.00179 -0.00174
Au33 -0.00017 0.00041 -0.00058
Au34 -0.00188 -0.00154 0.00053
Au35 -0.00033 0.00077 -0.00079
Au36 -0.00092 -0.00131 -0.00021
Hg1 -0.01865 -0.07862 -0.00963
Hg2 0.00053 0.00018 -0.00009
Hg3 0.00051 -0.00056 -0.00201
Tl1 0.00032 -0.00044 0.00284
Tl2 -0.00215 0.00129 0.00225

Hg1 moved by -0.00258 -0.01478 0.00004
Na1 -0.00019 0.00044 -0.00006
Na2 0.00620 -0.00349 0.00577
Na3 0.00583 -0.00210 0.00528
Na4 0.00045 -0.00031 -0.00044
Zn1 0.00001 0.00023 -0.00003
Zn2 -0.00022 -0.00140 0.00121
Zn3 -0.00023 -0.00002 0.00094
Zn4 -0.00250 -0.00200 0.00166
Zn5 -0.00064 -0.00005 0.00068
Zn6 -0.00047 -0.00052 -0.00060
Zn7 -0.00152 0.00046 0.00162
Zn8 -0.00304 -0.00013 0.00091
Zn9 -0.00021 -0.00004 -0.00018
Zn10 -0.00006 -0.00036 0.00014
Zn11 0.00052 0.00011 -0.00006
Zn12 -0.00057 -0.00092 -0.00128
Ag1 0.00205 -0.01855 -0.02317
Ag2 0.00071 -0.00072 0.00088
Ag3 0.00079 -0.00005 0.00162
Au1 -0.00004 0.00028 0.00003
Au2 -0.00359 -0.02591 0.00859
Au3 -0.01885 -0.00327 -0.00782
Au4 0.00232 -0.00017 -0.00064
Au5 0.00142 0.00171 -0.00296
Au6 -0.00188 0.00141 0.00593
Au7 0.00667 0.00211 0.00024
Au8 -0.00184 -0.01002 -0.01292
Au9 0.00117 0.00225 -0.00106
Au10 -0.00084 -0.00119 0.00069
Au11 0.00029 0.00340 0.00489
Au12 0.00161 -0.00367 0.00017
Au13 0.00032 0.00002 -0.00154
Au14 -0.00113 -0.00035 0.00067
Au15 -0.00068 -0.00024 0.00025
Au16 0.00177 0.00067 -0.00203
Au17 -0.00911 -0.00037 -0.00605
Au18 0.00010 0.00041 -0.00067
Au19 0.00132 0.00106 0.00101
Au20 -0.00085 0.00058 -0.00148
Au21 -0.00230 -0.01682 0.00626
Au22 0.00070 0.00261 0.00055
Au23 0.00028 0.00017 0.00040
Au24 -0.00028 -0.00009 -0.00023
Au25 -0.00069 -0.00014 -0.00105
Au26 0.00081 -0.00087 0.00157
Au27 -0.00005 -0.00150 0.00070
Au28 0.00028 -0.00006 -0.00034
Au29 0.00020 -0.00131 0.00004
Au30 -0.00093 -0.00068 0.00369
Au31 0.00128 0.00161 0.00149
Au32 -0.00123 -0.00206 -0.00141
Au33 -0.00031 0.00075 -0.00042
Au34 -0.00082 -0.00078 0.00013
Au35 -0.00058 0.00055 -0.00101
Au36 -0.00017 -0.00184 -0.00106
Hg1 0.01914 0.07960 0.01020
Hg2 0.00082 0.00031 -0.00047
Hg3 0.00047 -0.00035 -0.00209
Tl1 0.00096 -0.00101 0.00211
Tl2 -0.00264 0.00261 0.00075

Hg1 moved by 0.00410 0.00079 0.01441
Na1 -0.00036 0.00060 0.00057
Na2 0.00799 -0.00872 0.00602
Na3 0.00819 -0.00763 0.00617
Na4 0.00040 -0.00022 -0.00034
Zn1 -0.00039 0.00026 0.00079
Zn2 0.00001 -0.00099 0.00063
Zn3 -0.00040 0.00011 0.00094
Zn4 -0.00041 -0.00155 -0.00053
Zn5 0.00018 0.00078 0.00085
Zn6 0.00094 -0.00088 -0.00096
Zn7 -0.00172 0.00052 0.00144
Zn8 -0.00248 -0.00079 -0.00109
Zn9 0.00085 0.00098 0.00059
Zn10 -0.00012 -0.00099 0.00016
Zn11 0.00077 0.00166 0.00012
Zn12 -0.00059 -0.00067 -0.00115
Ag1 -0.00460 0.02674 0.02022
Ag2 -0.00029 0.00045 0.00051
Ag3 0.00082 -0.00012 0.00186
Au1 -0.00003 0.00029 0.00032
Au2 -0.00108 -0.00303 -0.00373
Au3 0.01411 0.00424 0.00372
Au4 0.00132 -0.00122 -0.00179
Au5 0.00155 0.00203 -0.00309
Au6 -0.00404 -0.00385 0.00993
Au7 -0.00695 0.00288 -0.00094
Au8 -0.00222 0.01288 0.00772
Au9 0.00165 0.00194 -0.00075
Au10 -0.00081 -0.00162 0.00074
Au11 -0.00318 -0.00506 0.01971
Au12 0.00034 -0.00153 -0.00017
Au13 0.00114 0.00074 -0.00068
Au14 -0.00069 -0.00084 0.00082
Au15 -0.00079 -0.00029 0.00024
Au16 0.00220 0.00114 -0.00320
Au17 0.01042 0.00354 -0.00109
Au18 -0.00073 0.00042 -0.00042
Au19 0.00153 0.00121 0.00132
Au20 -0.00066 0.00047 -0.00083
Au21 -0.00013 -0.00238 -0.00310
Au22 -0.00334 0.00096 -0.00207
Au23 0.00009 -0.00034 -0.00042
Au24 0.00163 -0.00007 0.00376
Au25 -0.00062 -0.00042 -0.00088
Au26 0.00113 -0.00118 0.00131
Au27 -0.00016 -0.00105 0.00029
Au28 0.00035 0.00007 0.00000
Au29 0.00022 -0.00076 -0.00034
Au30 -0.00144 -0.00242 0.00233
Au31 0.00147 0.00161 0.00147
Au32 -0.00119 -0.00178 -0.00135
Au33 -0.00031 0.00031 -0.00042
Au34 -0.00117 -0.00093 0.00021
Au35 -0.00075 0.00066 -0.00121
Au36 -0.00076 -0.00134 -0.00066
Hg1 -0.01790 -0.01599 -0.06903
Hg2 0.00065 0.00036 -0.00038
Hg3 0.00048 -0.00048 -0.00207
Tl1 0.00014 -0.00043 0.00267
Tl2 -0.00027 0.00173 0.00524

Hg1 moved by -0.00410 -0.00079 -0.01441
Na1 -0.00012 0.00022 -0.00023
Na2 -0.00829 0.00781 -0.00554
Na3 -0.00863 0.00873 -0.00654
Na4 0.00042 -0.00035 -0.00043
Zn1 0.00022 0.00029 -0.00070
Zn2 0.00015 -0.00012 0.00012
Zn3 -0.00019 0.00018 0.00141
Zn4 0.00141 -0.00091 0.00090
Zn5 -0.00032 0.00036 0.00069
Zn6 -0.00129 -0.00060 -0.00070
Zn7 -0.00085 0.00048 0.00178
Zn8 0.00119 0.00040 -0.00018
Zn9 0.00003 0.00013 -0.00040
Zn10 0.00030 0.00090 -0.00130
Zn11 0.00069 0.00036 0.00004
Zn12 -0.00056 -0.00097 -0.00137
Ag1 0.00152 -0.02309 -0.01701
Ag2 -0.00019 0.00086 0.00117
Ag3 0.00055 0.00006 0.00122
Au1 -0.00012 0.00031 -0.00055
Au2 0.00019 0.00155 0.00422
Au3 -0.01570 -0.00574 -0.00441
Au4 0.00344 -0.00023 -0.00020
Au5 0.00047 0.00143 -0.00253
Au6 0.00224 0.00255 -0.00807
Au7 0.00910 -0.00067 0.00253
Au8 -0.00179 -0.01288 -0.00770
Au9 0.00116 0.00190 -0.00102
Au10 -0.00111 -0.00096 0.00045
Au11 0.00432 0.00490 -0.02215
Au12 0.00050 -0.00146 0.00060
Au13 0.00029 0.00026 -0.00225
Au14 -0.00083 -0.00053 0.00061
Au15 -0.00101 -0.00011 0.00018
Au16 0.00090 0.00032 -0.00009
Au17 -0.00467 -0.00149 -0.00337
Au18 0.00042 0.00051 -0.00047
Au19 0.00096 0.00130 0.00047
Au20 -0.00100 0.00062 -0.00177
Au21 0.00196 0.00313 0.00225
Au22 0.00342 0.00040 0.00194
Au23 0.00048 0.00048 0.00014
Au24 -0.00170 -0.00086 -0.00250
Au25 -0.00101 -0.00004 -0.00128
Au26 0.00110 -0.00076 0.00142
Au27 -0.00058 -0.00080 0.00036
Au28 0.00003 -0.00162 0.00033
Au29 -0.00023 -0.00066 -0.00021
Au30 -0.00098 -0.00038 0.00309
Au31 0.00097 0.00139 0.00148
Au32 -0.00135 -0.00206 -0.00180
Au33 -0.00017 0.00084 -0.00058
Au34 -0.00152 -0.00140 0.00044
Au35 -0.00017 0.00066 -0.00060
Au36 -0.00033 -0.00181 -0.00061
Hg1 0.01839 0.01634 0.07071
Hg2 0.00070 0.00014 -0.00017
Hg3 0.00050 -0.00044 -0.00203
Tl1 0.00113 -0.00104 0.00228
Tl2 -0.00445 0.00218 -0.00212

Hg2 moved by 0.01500 -0.00009 0.00015
Na1 -0.00019 0.00050 0.00020
Na2 -0.00022 -0.00031 0.00016
Na3 0.00542 -0.00678 0.00750
Na4 0.00543 -0.00678 0.00690
Zn1 0.00023 0.00068 0.00039
Zn2 0.00004 -0.00049 0.00027
Zn3 -0.00026 0.00045 0.00118
Zn4 0.00043 -0.00137 0.00030
Zn5 0.00043 0.00059 0.00045
Zn6 -0.00008 -0.00060 -0.00096
Zn7 -0.00105 0.00042 0.00128
Zn8 0.00213 0.00213 -0.00258
Zn9 0.00093 0.00104 0.00010
Zn10 0.00306 -0.00003 -0.00060
Zn11 0.00061 0.00119 -0.00024
Zn12 0.00258 0.00134 -0.00409
Ag1 -0.00156 0.00112 0.00126
Ag2 -0.00018 0.00070 0.00179
Ag3 -0.00514 -0.00114 0.00129
Au1 0.00000 -0.00013 -0.00018
Au2 -0.00031 -0.00071 0.00037
Au3 -0.00040 -0.00066 -0.00055
Au4 0.00249 -0.00073 -0.00106
Au5 0.00086 0.00177 -0.00311
Au6 -0.00083 -0.00067 0.00050
Au7 0.00116 0.00127 0.00073
Au8 -0.00199 0.00043 0.00011
Au9 0.00155 0.00205 -0.00089
Au10 -0.00096 -0.00120 0.00076
Au11 0.00078 -0.00054 -0.00016
Au12 0.00046 -0.00201 -0.00016
Au13 0.00114 0.00046 -0.00114
Au14 -0.00204 0.01008 -0.00245
Au15 0.02050 0.00898 0.01291
Au16 -0.00073 0.00055 -0.00195
Au17 0.00279 0.00079 -0.00211
Au18 -0.00063 0.00244 -0.00721
Au19 0.02052 -0.01212 -0.00786
Au20 -0.00467 0.00109 -0.00030
Au21 0.00070 -0.00002 -0.00009
Au22 -0.00006 0.00072 -0.00021
Au23 -0.00106 0.00182 -0.00944
Au24 0.00008 -0.00172 0.00097
Au25 -0.00085 0.00027 -0.00053
Au26 0.00149 -0.00129 0.00177
Au27 -0.00025 -0.00096 0.00021
Au28 0.00029 -0.00075 -0.00014
Au29 0.01607 0.00663 0.00818
Au30 -0.00143 -0.00197 0.00312
Au31 0.00124 0.00173 0.00130
Au32 -0.00134 -0.00196 -0.00145
Au33 -0.00029 0.00866 -0.00354
Au34 0.00799 -0.00594 -0.00396
Au35 -0.00064 0.00068 -0.00085
Au36 -0.00047 -0.00147 0.00065
Hg1 -0.00008 0.00039 0.00066
Hg2 -0.07240 -0.00735 0.00065
Hg3 0.00034 -0.00049 -0.00203
Tl1 0.00065 -0.00249 0.00285
Tl2 -0.00227 0.00170 0.00103

Hg2 moved by -0.01500 0.00009 -0.00015
Na1 -0.00030 0.00033 0.00015
Na2 -0.00031 -0.00034 0.00021
Na3 -0.00552 0.00742 -0.00753
Na4 -0.00468 0.00639 -0.00787
Zn1 -0.00039 -0.00014 -0.00030
Zn2 0.00011 -0.00062 0.00048
Zn3 -0.00033 -0.00014 0.00115
Zn4 0.00056 -0.00109 0.00009
Zn5 -0.00057 0.00055 0.00110
Zn6 -0.00025 -0.00087 -0.00071
Zn7 -0.00152 0.00056 0.00196
Zn8 -0.00343 -0.00257 0.00132
Zn9 -0.00004 0.00009 0.00009
Zn10 -0.00288 -0.00008 -0.00052
Zn11 0.00086 0.00083 0.00041
Zn12 -0.00370 -0.00294 0.00152
Ag1 -0.00132 0.00134 0.00123
Ag2 -0.00031 0.00062 -0.00011
Ag3 0.00654 0.00091 0.00162
Au1 -0.00015 0.00072 -0.00005
Au2 -0.00057 -0.00081 0.00019
Au3 -0.00054 -0.00055 -0.00009
Au4 0.00225 -0.00073 -0.00093
Au5 0.00115 0.00167 -0.00251
Au6 -0.00070 -0.00044 0.00087
Au7 0.00099 0.00090 0.00080
Au8 -0.00205 0.00009 0.00020
Au9 0.00126 0.00179 -0.00089
Au10 -0.00094 -0.00137 0.00042
Au11 -0.00004 0.00009 -0.00092
Au12 0.00039 -0.00100 0.00061
Au13 0.00029 0.00053 -0.00180
Au14 0.00060 -0.01150 0.00391
Au15 -0.02370 -0.01015 -0.01326
Au16 0.00382 0.00092 -0.00134
Au17 0.00265 0.00113 -0.00230
Au18 0.00036 -0.00155 0.00640
Au19 -0.01690 0.01389 0.00903
Au20 0.00303 0.00006 -0.00225
Au21 0.00112 0.00080 -0.00084
Au22 0.00012 0.00066 0.00010
Au23 0.00156 -0.00167 0.00912
Au24 -0.00011 0.00078 0.00036
Au25 -0.00078 -0.00071 -0.00162
Au26 0.00072 -0.00065 0.00096
Au27 -0.00050 -0.00089 0.00043
Au28 0.00009 -0.00079 0.00045
Au29 -0.01505 -0.00750 -0.00828
Au30 -0.00101 -0.00084 0.00230
Au31 0.00120 0.00126 0.00166
Au32 -0.00120 -0.00189 -0.00171
Au33 -0.00023 -0.00738 0.00248
Au34 -0.01127 0.00386 0.00494
Au35 -0.00028 0.00064 -0.00094
Au36 -0.00061 -0.00168 -0.00193
Hg1 0.00023 0.00062 0.00062
Hg2 0.07354 0.00859 -0.00050
Hg3 0.00065 -0.00043 -0.00207
Tl1 0.00064 0.00105 0.00209
Tl2 -0.00252 0.00220 0.00199

Hg2 moved by 0.00258 0.01478 -0.00004
Na1 -0.00019 0.00037 0.00020
Na2 -0.00033 -0.00032 0.00022
Na3 -0.00600 0.00302 -0.00543
Na4 -0.00512 0.00204 -0.00557
Zn1 0.00049 0.00077 0.00016
Zn2 0.00035 -0.00019 -0.00043
Zn3 -0.00005 0.00091 0.00139
Zn4 0.00050 -0.00113 0.00021
Zn5 -0.00023 0.00068 0.00090
Zn6 0.00021 0.00020 -0.00176
Zn7 -0.00140 0.00063 0.00185
Zn8 0.00238 0.00036 -0.00204
Zn9 0.00098 0.00127 0.00014
Zn10 0.00033 -0.00034 -0.00080
Zn11 0.00107 0.00100 0.00021
Zn12 0.00199 -0.00094 -0.00293
Ag1 -0.00148 0.00139 0.00135
Ag2 -0.00010 0.00044 0.00113
Ag3 -0.00206 0.01970 0.02750
Au1 -0.00004 0.00046 -0.00020
Au2 -0.00014 -0.00095 0.00009
Au3 -0.00092 -0.00003 -0.00074
Au4 0.00222 -0.00173 -0.00068
Au5 0.00073 0.00231 -0.00311
Au6 -0.00095 -0.00115 -0.00033
Au7 0.00095 0.00110 0.00084
Au8 -0.00223 0.00065 0.00014
Au9 0.00166 0.00179 -0.00086
Au10 -0.00164 -0.00165 0.00085
Au11 0.00043 -0.00012 -0.00040
Au12 0.00009 -0.00136 0.00039
Au13 0.00081 0.00056 -0.00153
Au14 0.00309 0.02706 -0.00813
Au15 0.01675 0.00222 0.00759
Au16 0.00184 0.00022 -0.00218
Au17 0.00232 0.00100 -0.00195
Au18 0.00068 -0.00167 -0.00592
Au19 -0.00457 0.00058 0.00164
Au20 -0.00081 0.00949 0.01090
Au21 0.00123 0.00023 -0.00040
Au22 -0.00001 0.00070 -0.00026
Au23 0.00026 -0.00374 -0.00558
Au24 -0.00134 0.00169 0.00074
Au25 -0.00028 0.00033 -0.00086
Au26 0.00147 -0.00144 0.00152
Au27 -0.00065 -0.00088 0.00029
Au28 -0.00008 -0.00082 0.00054
Au29 0.01214 0.00057 0.00418
Au30 -0.00133 -0.00135 0.00288
Au31 0.00118 0.00146 0.00142
Au32 -0.00131 -0.00191 -0.00123
Au33 0.00369 0.01712 -0.00718
Au34 -0.00186 -0.00310 -0.00020
Au35 -0.00041 0.00060 -0.00126
Au36 -0.00041 -0.00192 -0.00003
Hg1 0.00001 0.00042 0.00077
Hg2 -0.01996 -0.07999 -0.01033
Hg3 0.00032 -0.00051 -0.00196
Tl1 -0.00135 0.00173 0.00228
Tl2 -0.00293 0.00214 0.00187

Hg2 moved by -0.00258 -0.01478 0.00004
Na1 -0.00030 0.00046 0.00015
Na2 -0.00020 -0.00033 0.00015
Na3 0.00591 -0.00217 0.00527
Na4 0.00586 -0.00263 0.00473
Zn1 -0.00065 -0.00022 -0.00008
Zn2 -0.00019 -0.00092 0.00115
Zn3 -0.00054 -0.00062 0.00093
Zn4 0.00049 -0.00133 0.00019
Zn5 0.00008 0.00045 0.00063
Zn6 -0.00056 -0.00170 0.00012
Zn7 -0.00117 0.00035 0.00138
Zn8 -0.00370 -0.00073 0.00075
Zn9 -0.00008 -0.00013 0.00005
Zn10 -0.00016 0.00023 -0.00033
Zn11 0.00041 0.00103 -0.00004
Zn12 -0.00312 -0.00072 0.00040
Ag1 -0.00140 0.00107 0.00113
Ag2 -0.00039 0.00088 0.00054
Ag3 0.00330 -0.01899 -0.02321
Au1 -0.00012 0.00013 -0.00003
Au2 -0.00073 -0.00056 0.00047
Au3 -0.00001 -0.00119 0.00012
Au4 0.00253 0.00032 -0.00130
Au5 0.00127 0.00114 -0.00251
Au6 -0.00057 0.00004 0.00170
Au7 0.00121 0.00107 0.00068
Au8 -0.00182 -0.00013 0.00018
Au9 0.00114 0.00205 -0.00092
Au10 -0.00029 -0.00093 0.00033
Au11 0.00030 -0.00033 -0.00070
Au12 0.00076 -0.00164 0.00005
Au13 0.00062 0.00043 -0.00141
Au14 -0.00510 -0.03045 0.01023
Au15 -0.01911 -0.00264 -0.00738
Au16 0.00124 0.00123 -0.00113
Au17 0.00313 0.00092 -0.00247
Au18 -0.00101 0.00268 0.00508
Au19 0.00711 0.00201 0.00017
Au20 -0.00083 -0.00878 -0.01406
Au21 0.00059 0.00055 -0.00052
Au22 0.00007 0.00068 0.00014
Au23 0.00030 0.00378 0.00532
Au24 0.00134 -0.00265 0.00057
Au25 -0.00135 -0.00079 -0.00130
Au26 0.00076 -0.00050 0.00121
Au27 -0.00010 -0.00097 0.00035
Au28 0.00046 -0.00072 -0.00022
Au29 -0.01174 -0.00197 -0.00460
Au30 -0.00109 -0.00145 0.00253
Au31 0.00126 0.00154 0.00154
Au32 -0.00123 -0.00193 -0.00191
Au33 -0.00378 -0.01484 0.00571
Au34 -0.00081 0.00073 0.00083
Au35 -0.00051 0.00072 -0.00054
Au36 -0.00068 -0.00123 -0.00124
Hg1 0.00015 0.00059 0.00051
Hg2 0.02167 0.08094 0.00887
Hg3 0.00066 -0.00041 -0.00214
Tl1 0.00257 -0.00316 0.00267
Tl2 -0.00185 0.00176 0.00115

Hg2 moved by 0.00410 0.00079 0.01441
Na1 -0.00026 0.00045 0.00021
Na2 -0.00030 -0.00022 0.00024
Na3 0.00832 -0.00801 0.00620
Na4 0.00841 -0.00807 0.00615
Zn1 0.00032 0.00070 0.00059
Zn2 -0.00012 -0.00134 0.00106
Zn3 -0.00024 0.00076 0.00117
Zn4 0.00042 -0.00113 0.00031
Zn5 -0.00048 0.00069 0.00133
Zn6 -0.00013 -0.00123 -0.00044
Zn7 -0.00126 0.00028 0.00133
Zn8 -0.00155 -0.00040 -0.00149
Zn9 0.00064 0.00077 0.00018
Zn10 0.00101 -0.00014 -0.00068
Zn11 0.00038 0.00096 -0.00002
Zn12 -0.00234 -0.00139 -0.00157
Ag1 -0.00149 0.00139 0.00174
Ag2 0.00085 0.00067 0.00256
Ag3 -0.00155 0.02657 0.02260
Au1 0.00016 0.00015 -0.00005
Au2 -0.00041 -0.00080 0.00036
Au3 -0.00034 -0.00065 -0.00034
Au4 0.00258 -0.00002 -0.00114
Au5 0.00110 0.00160 -0.00297
Au6 -0.00106 -0.00153 0.00026
Au7 0.00117 0.00120 0.00094
Au8 -0.00194 0.00032 0.00041
Au9 0.00138 0.00163 -0.00088
Au10 -0.00067 -0.00115 0.00070
Au11 0.00025 -0.00009 -0.00072
Au12 0.00027 -0.00142 0.00009
Au13 0.00082 0.00039 -0.00094
Au14 -0.00180 -0.00404 -0.00377
Au15 0.01408 0.00440 0.00479
Au16 0.00065 0.00020 -0.00241
Au17 0.00329 0.00118 -0.00254
Au18 -0.00307 -0.00319 0.01059
Au19 -0.00630 0.00299 -0.00116
Au20 -0.00086 0.01274 0.00654
Au21 0.00109 0.00029 -0.00010
Au22 0.00014 0.00032 0.00025
Au23 -0.00328 -0.00454 0.02002
Au24 -0.00009 -0.00052 0.00038
Au25 -0.00031 0.00034 -0.00040
Au26 0.00128 -0.00117 0.00171
Au27 -0.00038 -0.00103 0.00045
Au28 0.00047 -0.00071 -0.00135
Au29 0.00906 0.00218 0.00158
Au30 -0.00170 -0.00148 0.00261
Au31 0.00154 0.00136 0.00183
Au32 -0.00140 -0.00160 -0.00068
Au33 -0.00140 -0.00212 -0.00325
Au34 -0.00492 -0.00085 -0.00165
Au35 -0.00048 0.00012 -0.00100
Au36 0.00081 -0.00121 0.00164
Hg1 -0.00009 0.00068 0.00057
Hg2 -0.01833 -0.01643 -0.07291
Hg3 0.00051 -0.00030 -0.00215
Tl1 0.00055 -0.00075 0.00156
Tl2 -0.00301 0.00223 0.00167

Hg2 moved by -0.00410 -0.00079 -0.01441
Na1 -0.00023 0.00038 0.00013
Na2 -0.00023 -0.00042 0.00013
Na3 -0.00826 0.00857 -0.00629
Na4 -0.00784 0.00778 -0.00708
Zn1 -0.00048 -0.00015 -0.00051
Zn2 0.00028 0.00024 -0.00033
Zn3 -0.00035 -0.00047 0.00117
Zn4 0.00057 -0.00134 0.00008
Zn5 0.00032 0.00045 0.00020
Zn6 -0.00022 -0.00026 -0.00122
Zn7 -0.00131 0.00070 0.00192
Zn8 0.00028 0.00003 0.00018
Zn9 0.00025 0.00036 0.00001
Zn10 -0.00084 0.00003 -0.00045
Zn11 0.00108 0.00107 0.00018
Zn12 0.00118 -0.00026 -0.00092
Ag1 -0.00139 0.00107 0.00074
Ag2 -0.00132 0.00065 -0.00084
Ag3 0.00277 -0.02535 -0.01865
Au1 -0.00031 0.00044 -0.00018
Au2 -0.00047 -0.00072 0.00020
Au3 -0.00060 -0.00056 -0.00029
Au4 0.00217 -0.00143 -0.00084
Au5 0.00090 0.00184 -0.00265
Au6 -0.00047 0.00042 0.00111
Au7 0.00098 0.00098 0.00058
Au8 -0.00210 0.00020 -0.00010
Au9 0.00143 0.00220 -0.00089
Au10 -0.00124 -0.00143 0.00047
Au11 0.00047 -0.00035 -0.00037
Au12 0.00057 -0.00159 0.00036
Au13 0.00061 0.00060 -0.00200
Au14 0.00028 0.00274 0.00512
Au15 -0.01657 -0.00507 -0.00445
Au16 0.00246 0.00126 -0.00088
Au17 0.00217 0.00074 -0.00188
Au18 0.00249 0.00391 -0.01087
Au19 0.00877 -0.00045 0.00304
Au20 -0.00077 -0.01218 -0.00945
Au21 0.00073 0.00049 -0.00082
Au22 -0.00009 0.00105 -0.00035
Au23 0.00427 0.00496 -0.02164
Au24 0.00006 -0.00039 0.00094
Au25 -0.00131 -0.00078 -0.00176
Au26 0.00094 -0.00078 0.00103
Au27 -0.00036 -0.00083 0.00020
Au28 -0.00008 -0.00082 0.00168
Au29 -0.00870 -0.00345 -0.00214
Au30 -0.00072 -0.00133 0.00281
Au31 0.00089 0.00165 0.00112
Au32 -0.00115 -0.00224 -0.00246
Au33 0.00093 0.00325 0.00232
Au34 0.00225 -0.00148 0.00227
Au35 -0.00043 0.00120 -0.00079
Au36 -0.00194 -0.00195 -0.00297
Hg1 0.00025 0.00033 0.00071
Hg2 0.02000 0.01616 0.07253
Hg3 0.00048 -0.00061 -0.00195
Tl1 0.00072 -0.00074 0.00339
Tl2 -0.00178 0.00168 0.00136

Hg3 moved by 0.01500 -0.00009 0.00015
Na1 -0.00329 -0.00072 -0.00062
Na2 0.00546 -0.00759 0.00796
Na3 -0.00005 0.00044 -0.00013
Na4 0.00612 -0.00763 0.00739
Zn1 0.00046 0.00080 0.00011
Zn2 0.00304 -0.00060 0.00027
Zn3 -0.00068 0.00041 0.00083
Zn4 0.00356 0.00088 -0.00277
Zn5 0.00026 0.00091 0.00097
Zn6 -0.00026 -0.00076 -0.00094
Zn7 -0.00120 0.00091 0.00166
Zn8 -0.00066 -0.00029 -0.00053
Zn9 0.00088 0.00063 -0.00009
Zn10 0.00016 0.00009 -0.00075
Zn11 0.00095 0.00091 -0.00015
Zn12 0.00203 0.00148 -0.00320
Ag1 -0.00143 0.00119 0.00133
Ag2 -0.00024 0.00043 0.00051
Ag3 0.00066 -0.00022 0.00152
Au1 0.00001 0.00069 0.00042
Au2 -0.00010 -0.00119 0.00070
Au3 -0.00031 -0.00058 -0.00046
Au4 0.00243 -0.00072 -0.00142
Au5 0.01432 0.00874 0.00468
Au6 -0.00128 -0.00119 0.00113
Au7 0.00117 0.00117 0.00061
Au8 -0.00203 0.00005 -0.00006
Au9 0.00112 0.00951 -0.00367
Au10 0.00627 -0.00625 -0.00349
Au11 0.00014 -0.00022 -0.00053
Au12 0.00054 -0.00133 0.00179
Au13 0.00087 0.00016 -0.00155
Au14 -0.00070 -0.00058 0.00088
Au15 -0.00084 -0.00022 0.00000
Au16 0.00151 0.00081 -0.00171
Au17 0.00265 0.00111 -0.00247
Au18 -0.00027 0.00047 -0.00040
Au19 0.00142 0.00135 0.00093
Au20 -0.00073 0.00074 -0.00133
Au21 0.00114 0.00053 -0.00048
Au22 -0.00011 0.00094 0.00011
Au23 0.00067 -0.00022 0.00023
Au24 -0.00014 -0.00066 0.00031
Au25 -0.00056 -0.00028 -0.00077
Au26 -0.00013 0.01038 -0.00200
Au27 0.02188 0.00903 0.01297
Au28 -0.00148 -0.00097 -0.00020
Au29 -0.00020 -0.00095 -0.00010
Au30 -0.00163 0.00001 -0.00221
Au31 0.02192 -0.01234 -0.00787
Au32 -0.00468 -0.00159 -0.00096
Au33 -0.00083 0.00018 -0.00006
Au34 -0.00147 -0.00114 0.00003
Au35 -0.00191 0.00267 -0.01044
Au36 -0.00036 -0.00277 -0.00043
Hg1 0.00004 0.00053 0.00064
Hg2 0.00052 0.00011 -0.00021
Hg3 -0.07286 -0.00681 -0.00201
Tl1 0.00062 -0.00072 0.00428
Tl2 -0.00233 0.00024 0.00174

Hg3 moved by -0.01500 0.00009 -0.00015
Na1 0.00282 0.00145 0.00088
Na2 -0.00607 0.00713 -0.00781
Na3 -0.00013 0.00039 -0.00010
Na4 -0.00520 0.00686 -0.00795
Zn1 -0.00061 -0.00023 -0.00002
Zn2 -0.00288 -0.00051 0.00048
Zn3 0.00010 -0.00011 0.00152
Zn4 -0.00254 -0.00330 0.00311
Zn5 -0.00039 0.00021 0.00056
Zn6 -0.00009 -0.00073 -0.00072
Zn7 -0.00136 0.00008 0.00156
Zn8 -0.00063 -0.00010 -0.00077
Zn9 0.00000 0.00050 0.00029
Zn10 0.00003 -0.00019 -0.00039
Zn11 0.00051 0.00111 0.00032
Zn12 -0.00319 -0.00316 0.00071
Ag1 -0.00144 0.00128 0.00115
Ag2 -0.00025 0.00089 0.00117
Ag3 0.00071 0.00016 0.00156
Au1 -0.00015 -0.00008 -0.00065
Au2 -0.00078 -0.00033 -0.00014
Au3 -0.00063 -0.00064 -0.00017
Au4 0.00232 -0.00072 -0.00057
Au5 -0.01140 -0.00477 -0.00990
Au6 -0.00026 0.00008 0.00025
Au7 0.00098 0.00100 0.00092
Au8 -0.00202 0.00047 0.00037
Au9 0.00165 -0.00557 0.00184
Au10 -0.00876 0.00392 0.00499
Au11 0.00059 -0.00023 -0.00056
Au12 0.00031 -0.00168 -0.00137
Au13 0.00056 0.00083 -0.00139
Au14 -0.00082 -0.00079 0.00055
Au15 -0.00095 -0.00017 0.00042
Au16 0.00158 0.00064 -0.00158
Au17 0.00281 0.00081 -0.00194
Au18 -0.00003 0.00046 -0.00049
Au19 0.00108 0.00115 0.00088
Au20 -0.00092 0.00035 -0.00128
Au21 0.00067 0.00024 -0.00045
Au22 0.00018 0.00045 -0.00022
Au23 -0.00009 0.00036 -0.00051
Au24 0.00011 -0.00026 0.00102
Au25 -0.00106 -0.00017 -0.00140
Au26 0.00243 -0.01237 0.00476
Au27 -0.02408 -0.01170 -0.01306
Au28 0.00186 -0.00057 0.00053
Au29 0.00018 -0.00047 -0.00044
Au30 -0.00078 -0.00287 0.00771
Au31 -0.01828 0.01458 0.01015
Au32 0.00212 -0.00216 -0.00210
Au33 0.00036 0.00097 -0.00095
Au34 -0.00122 -0.00119 0.00062
Au35 0.00092 -0.00134 0.00864
Au36 -0.00073 -0.00040 -0.00084
Hg1 0.00013 0.00048 0.00064
Hg2 0.00083 0.00039 -0.00035
Hg3 0.07375 0.00664 -0.00145
Tl1 0.00063 -0.00075 0.00069
Tl2 -0.00245 0.00370 0.00127

Hg3 moved by 0.00258 0.01478 -0.00004
Na1 -0.00187 0.01348 0.01607
Na2 -0.00629 0.00230 -0.00511
Na3 -0.00009 0.00041 -0.00010
Na4 -0.00586 0.00271 -0.00584
Zn1 0.00050 0.00087 0.00012
Zn2 0.00033 -0.00063 0.00017
Zn3 -0.00019 0.00013 0.00117
Zn4 0.00326 -0.00134 -0.00162
Zn5 0.00058 0.00105 0.00095
Zn6 -0.00003 -0.00031 -0.00155
Zn7 -0.00102 0.00113 0.00174
Zn8 -0.00072 -0.00015 -0.00060
Zn9 0.00033 0.00060 0.00025
Zn10 0.00045 0.00078 -0.00130
Zn11 0.00066 0.00126 0.00030
Zn12 0.00231 -0.00022 -0.00271
Ag1 -0.00167 0.00125 0.00105
Ag2 -0.00045 0.00051 0.00105
Ag3 0.00066 0.00002 0.00163
Au1 0.00015 0.00068 0.00006
Au2 0.00005 -0.00112 0.00043
Au3 -0.00059 -0.00055 -0.00051
Au4 0.00216 -0.00053 -0.00104
Au5 0.01038 0.00338 0.00171
Au6 -0.00108 -0.00078 0.00100
Au7 0.00090 0.00114 0.00067
Au8 -0.00189 0.00028 0.00021
Au9 0.00341 0.01618 -0.00440
Au10 0.00067 -0.00278 0.00011
Au11 0.00031 0.00007 -0.00062
Au12 0.00070 -0.00177 0.00106
Au13 0.00052 0.00053 -0.00167
Au14 -0.00051 -0.00074 0.00064
Au15 -0.00141 0.00036 -0.00014
Au16 0.00118 -0.00039 -0.00106
Au17 0.00251 0.00149 -0.00232
Au18 -0.00030 -0.00006 -0.00125
Au19 0.00126 0.00114 0.00093
Au20 -0.00111 0.00080 -0.00126
Au21 0.00106 0.00040 -0.00055
Au22 -0.00075 0.00016 0.00042
Au23 0.00032 0.00002 0.00000
Au24 0.00003 -0.00044 0.00053
Au25 -0.00076 -0.00005 -0.00107
Au26 0.00549 0.02747 -0.00822
Au27 0.01759 0.00168 0.00760
Au28 0.00065 -0.00133 -0.00047
Au29 -0.00042 -0.00071 0.00009
Au30 -0.00019 -0.00241 -0.00222
Au31 -0.00453 0.00039 0.00213
Au32 -0.00193 0.00682 0.00978
Au33 0.00017 0.00045 -0.00048
Au34 -0.00137 -0.00116 0.00027
Au35 -0.00009 -0.00329 -0.00797
Au36 -0.00180 0.00081 -0.00061
Hg1 0.00001 0.00041 0.00065
Hg2 0.00062 0.00018 -0.00010
Hg3 -0.01901 -0.07363 -0.00246
Tl1 0.00054 -0.00102 0.00291
Tl2 -0.00388 0.00408 0.00156

Hg3 moved by -0.00258 -0.01478 0.00004
Na1 0.00131 -0.01235 -0.01520
Na2 0.00567 -0.00297 0.00541
Na3 -0.00009 0.00042 -0.00013
Na4 0.00678 -0.00326 0.00515
Zn1 -0.00063 -0.00030 -0.00003
Zn2 -0.00018 -0.00048 0.00058
Zn3 -0.00039 0.00017 0.00118
Zn4 -0.00226 -0.00115 0.00201
Zn5 -0.00073 0.00008 0.00058
Zn6 -0.00031 -0.00117 -0.00014
Zn7 -0.00155 -0.00015 0.00148
Zn8 -0.00056 -0.00024 -0.00069
Zn9 0.00055 0.00053 -0.00006
Zn10 -0.00028 -0.00089 0.00019
Zn11 0.00080 0.00076 -0.00014
Zn12 -0.00349 -0.00140 0.00020
Ag1 -0.00121 0.00122 0.00143
Ag2 -0.00003 0.00081 0.00063
Ag3 0.00071 -0.00008 0.00145
Au1 -0.00030 -0.00009 -0.00029
Au2 -0.00092 -0.00040 0.00013
Au3 -0.00036 -0.00066 -0.00012
Au4 0.00259 -0.00091 -0.00096
Au5 -0.00798 0.00010 -0.00719
Au6 -0.00045 -0.00032 0.00038
Au7 0.00126 0.00103 0.00085
Au8 -0.00216 0.00024 0.00010
Au9 -0.00027 -0.01127 0.00224
Au10 -0.00257 0.00017 0.00106
Au11 0.00042 -0.00051 -0.00048
Au12 0.00016 -0.00123 -0.00062
Au13 0.00090 0.00045 -0.00127
Au14 -0.00100 -0.00063 0.00080
Au15 -0.00037 -0.00076 0.00057
Au16 0.00192 0.00188 -0.00222
Au17 0.00293 0.00043 -0.00210
Au18 0.00000 0.00101 0.00036
Au19 0.00124 0.00137 0.00088
Au20 -0.00055 0.00028 -0.00135
Au21 0.00075 0.00038 -0.00037
Au22 0.00079 0.00122 -0.00052
Au23 0.00025 0.00012 -0.00029
Au24 -0.00006 -0.00049 0.00078
Au25 -0.00086 -0.00041 -0.00108
Au26 -0.00380 -0.03149 0.01166
Au27 -0.01893 -0.00357 -0.00718
Au28 -0.00028 -0.00021 0.00079
Au29 0.00041 -0.00071 -0.00065
Au30 -0.00226 -0.00034 0.00769
Au31 0.00701 0.00271 0.00083
Au32 -0.00058 -0.01099 -0.01341
Au33 -0.00065 0.00070 -0.00053
Au34 -0.00133 -0.00117 0.00037
Au35 -0.00082 0.00452 0.00616
Au36 0.00075 -0.00400 -0.00067
Hg1 0.00015 0.00059 0.00064
Hg2 0.00073 0.00032 -0.00046
Hg3 0.02038 0.07371 -0.00196
Tl1 0.00072 -0.00045 0.00203
Tl2 -0.00094 -0.00014 0.00147

Hg3 moved by 0.00410 0.00079 0.01441
Na1 -0.00186 0.01652 0.01347
Na2 0.00846 -0.00876 0.00702
Na3 -0.00008 0.00047 -0.00008
Na4 0.00871 -0.00837 0.00588
Zn1 0.00004 0.00046 0.00029
Zn2 0.00128 -0.00065 0.00023
Zn3 -0.00074 -0.00001 0.00101
Zn4 -0.00118 -0.00183 -0.00038
Zn5 0.00033 0.00104 0.00110
Zn6 -0.00046 -0.00165 -0.00012
Zn7 -0.00127 0.00122 0.00175
Zn8 -0.00066 -0.00010 -0.00053
Zn9 0.00005 0.00060 0.00068
Zn10 0.00005 -0.00042 -0.00025
Zn11 0.00067 0.00086 -0.00031
Zn12 -0.00166 -0.00125 -0.00200
Ag1 -0.00139 0.00120 0.00147
Ag2 -0.00037 0.00082 0.00084
Ag3 0.00079 0.00000 0.00197
Au1 0.00008 0.00042 0.00057
Au2 -0.00019 -0.00100 0.00050
Au3 -0.00019 -0.00048 -0.00035
Au4 0.00287 -0.00052 -0.00245
Au5 0.00588 0.00451 -0.00093
Au6 -0.00158 -0.00089 0.00076
Au7 0.00149 0.00098 0.00126
Au8 -0.00184 0.00029 0.00020
Au9 -0.00014 -0.00098 -0.00260
Au10 -0.00248 -0.00096 -0.00107
Au11 0.00017 -0.00020 -0.00036
Au12 0.00203 -0.00112 0.00323
Au13 0.00090 0.00049 -0.00125
Au14 -0.00087 -0.00086 0.00085
Au15 -0.00065 -0.00036 0.00018
Au16 0.00151 0.00118 -0.00177
Au17 0.00292 0.00109 -0.00218
Au18 -0.00051 -0.00037 -0.00093
Au19 0.00151 0.00117 0.00095
Au20 -0.00074 0.00056 -0.00108
Au21 0.00087 0.00010 -0.00040
Au22 0.00018 0.00092 -0.00020
Au23 0.00007 0.00016 -0.00032
Au24 -0.00017 -0.00037 0.00058
Au25 -0.00071 -0.00018 -0.00048
Au26 -0.00001 -0.00488 -0.00286
Au27 0.01387 0.00367 0.00412
Au28 -0.00068 -0.00132 -0.00066
Au29 0.00051 -0.00036 -0.00036
Au30 -0.00199 -0.00150 0.00816
Au31 -0.00572 0.00285 -0.00073
Au32 -0.00197 0.00908 0.00540
Au33 -0.00015 0.00066 -0.00038
Au34 -0.00123 -0.00136 0.00040
Au35 -0.00421 -0.00447 0.01998
Au36 -0.00089 -0.00127 -0.00113
Hg1 0.00016 0.00053 0.00060
Hg2 0.00065 0.00029 -0.00036
Hg3 -0.01950 -0.00690 -0.06334
Tl1 0.00213 -0.00036 0.00543
Tl2 -0.00209 0.00159 0.00099

Hg3 moved by -0.00410 -0.00079 -0.01441
Na1 0.00128 -0.01515 -0.01279
Na2 -0.00927 0.00839 -0.00680
Na3 -0.00010 0.00036 -0.00015
Na4 -0.00763 0.00753 -0.00652
Zn1 -0.00019 0.00009 -0.00021
Zn2 -0.00113 -0.00046 0.00052
Zn3 0.00015 0.00031 0.00134
Zn4 0.00216 -0.00064 0.00080
Zn5 -0.00048 0.00009 0.00043
Zn6 0.00012 0.00018 -0.00155
Zn7 -0.00130 -0.00024 0.00147
Zn8 -0.00063 -0.00029 -0.00076
Zn9 0.00083 0.00053 -0.00048
Zn10 0.00012 0.00031 -0.00087
Zn11 0.00079 0.00115 0.00048
Zn12 0.00052 -0.00038 -0.00054
Ag1 -0.00149 0.00126 0.00101
Ag2 -0.00011 0.00051 0.00084
Ag3 0.00059 -0.00006 0.00111
Au1 -0.00023 0.00018 -0.00080
Au2 -0.00070 -0.00052 0.00006
Au3 -0.00076 -0.00074 -0.00028
Au4 0.00188 -0.00093 0.00048
Au5 -0.00357 -0.00092 -0.00470
Au6 0.00005 -0.00023 0.00062
Au7 0.00065 0.00120 0.00025
Au8 -0.00222 0.00024 0.00011
Au9 0.00297 0.00481 0.00089
Au10 0.00058 -0.00164 0.00221
Au11 0.00056 -0.00025 -0.00074
Au12 -0.00122 -0.00190 -0.00286
Au13 0.00051 0.00050 -0.00169
Au14 -0.00065 -0.00050 0.00058
Au15 -0.00114 -0.00004 0.00024
Au16 0.00159 0.00026 -0.00152
Au17 0.00253 0.00083 -0.00223
Au18 0.00021 0.00131 0.00004
Au19 0.00099 0.00133 0.00085
Au20 -0.00091 0.00052 -0.00153
Au21 0.00094 0.00068 -0.00052
Au22 -0.00012 0.00045 0.00009
Au23 0.00050 -0.00002 0.00003
Au24 0.00014 -0.00056 0.00074
Au25 -0.00092 -0.00028 -0.00168
Au26 0.00221 0.00298 0.00553
Au27 -0.01525 -0.00580 -0.00352
Au28 0.00108 -0.00022 0.00098
Au29 -0.00051 -0.00105 -0.00019
Au30 -0.00061 -0.00142 -0.00239
Au31 0.00815 0.00019 0.00376
Au32 -0.00053 -0.01336 -0.00878
Au33 -0.00033 0.00050 -0.00063
Au34 -0.00146 -0.00097 0.00026
Au35 0.00372 0.00610 -0.02315
Au36 -0.00020 -0.00187 -0.00014
Hg1 0.00000 0.00048 0.00069
Hg2 0.00070 0.00020 -0.00020
Hg3 0.02063 0.00573 0.06014
Tl1 -0.00081 -0.00110 -0.00040
Tl2 -0.00269 0.00229 0.00203

Tl1 moved by 0.01500 -0.00009 0.00015
Na1 0.00658 -0.00819 0.00928
Na2 -0.00038 -0.00043 0.00009
Na3 -0.00007 0.00045 -0.00012
Na4 -0.00372 -0.00117 -0.00130
Zn1 -0.00009 0.00043 -0.00018
Zn2 0.00037 -0.00036 -0.00013
Zn3 0.00262 0.00266 -0.00094
Zn4 0.00065 -0.00123 -0.00001
Zn5 -0.00022 0.00051 0.00053
Zn6 0.00029 -0.00008 -0.00035
Zn7 -0.00127 0.00030 0.00155
Zn8 -0.00059 0.00030 -0.00065
Zn9 0.00386 0.00059 -0.00014
Zn10 0.00056 0.00044 -0.00077
Zn11 0.00405 0.00332 -0.00312
Zn12 0.00010 -0.00079 -0.00142
Ag1 -0.00134 0.00113 0.00127
Ag2 -0.00035 0.00073 0.00084
Ag3 0.00698 -0.00958 0.01108
Au1 -0.00216 0.00990 -0.00272
Au2 0.00007 -0.00078 0.00026
Au3 -0.00123 -0.00089 -0.00029
Au4 0.02864 0.01293 0.01291
Au5 -0.00010 0.00271 -0.00793
Au6 -0.00103 -0.00061 0.00079
Au7 -0.00231 0.00153 0.00138
Au8 0.01585 -0.01273 -0.00758
Au9 0.00148 0.00176 -0.00128
Au10 -0.00094 -0.00163 0.00105
Au11 0.00028 -0.00115 -0.00016
Au12 -0.00319 0.00065 -0.00745
Au13 0.00100 0.00057 -0.00147
Au14 -0.00038 -0.00061 0.00052
Au15 -0.00106 -0.00019 0.00022
Au16 0.00163 0.00080 -0.00177
Au17 0.00268 0.00092 -0.00217
Au18 -0.00030 0.00065 -0.00082
Au19 0.00121 0.00183 0.00081
Au20 -0.00075 0.00038 -0.00129
Au21 0.00075 0.00068 -0.00024
Au22 0.00037 0.00077 -0.00001
Au23 0.00010 -0.00021 -0.00062
Au24 0.00065 -0.00108 0.00115
Au25 0.00002 -0.00064 -0.00066
Au26 0.00122 -0.00047 0.00169
Au27 -0.00064 -0.00085 0.00040
Au28 0.00032 -0.00079 0.00019
Au29 0.00000 -0.00156 0.00038
Au30 0.01217 0.00501 0.01041
Au31 0.00125 0.00140 0.00128
Au32 -0.00121 -0.00184 -0.00168
Au33 0.00987 -0.00494 -0.00667
Au34 -0.00336 0.00500 -0.00206
Au35 -0.00040 0.00104 0.00079
Au36 -0.00078 -0.00147 -0.00072
Hg1 0.00042 0.00013 0.00006
Hg2 0.00068 -0.00177 -0.00027
Hg3 0.00049 -0.00053 -0.00050
Tl1 -0.07686 -0.00452 -0.00302
Tl2 -0.00245 0.00158 0.00160

Tl1 moved by -0.01500 0.00009 -0.00015
Na1 -0.00714 0.00923 -0.00915
Na2 -0.00015 -0.00022 0.00028
Na3 -0.00011 0.00038 -0.00011
Na4 0.00452 0.00074 0.00066
Zn1 -0.00007 0.00011 0.00026
Zn2 -0.00021 -0.00075 0.00086
Zn3 -0.00317 -0.00232 0.00323
Zn4 0.00035 -0.00124 0.00041
Zn5 0.00008 0.00063 0.00101
Zn6 -0.00064 -0.00139 -0.00130
Zn7 -0.00130 0.00068 0.00167
Zn8 -0.00069 -0.00069 -0.00065
Zn9 -0.00298 0.00053 0.00033
Zn10 -0.00039 -0.00057 -0.00036
Zn11 -0.00263 -0.00136 0.00335
Zn12 -0.00124 -0.00086 -0.00112
Ag1 -0.00154 0.00134 0.00122
Ag2 -0.00014 0.00060 0.00084
Ag3 -0.00547 0.00922 -0.00768
Au1 0.00193 -0.00936 0.00249
Au2 -0.00094 -0.00074 0.00031
Au3 0.00030 -0.00033 -0.00033
Au4 -0.02248 -0.01356 -0.01418
Au5 0.00206 0.00077 0.00230
Au6 -0.00050 -0.00050 0.00058
Au7 0.00447 0.00058 0.00007
Au8 -0.02088 0.01392 0.00847
Au9 0.00134 0.00208 -0.00049
Au10 -0.00099 -0.00095 0.00013
Au11 0.00045 0.00071 -0.00094
Au12 0.00413 -0.00368 0.00780
Au13 0.00043 0.00043 -0.00146
Au14 -0.00114 -0.00075 0.00091
Au15 -0.00073 -0.00021 0.00021
Au16 0.00147 0.00065 -0.00153
Au17 0.00277 0.00101 -0.00223
Au18 -0.00001 0.00028 -0.00008
Au19 0.00129 0.00067 0.00100
Au20 -0.00090 0.00070 -0.00132
Au21 0.00106 0.00009 -0.00068
Au22 -0.00031 0.00061 -0.00011
Au23 0.00047 0.00034 0.00033
Au24 -0.00069 0.00016 0.00016
Au25 -0.00164 0.00019 -0.00149
Au26 0.00101 -0.00149 0.00104
Au27 -0.00010 -0.00100 0.00024
Au28 0.00006 -0.00075 0.00013
Au29 0.00000 0.00014 -0.00093
Au30 -0.01544 -0.00829 -0.00537
Au31 0.00120 0.00160 0.00167
Au32 -0.00134 -0.00200 -0.00147
Au33 -0.00981 0.00586 0.00535
Au34 0.00073 -0.00734 0.00274
Au35 -0.00052 0.00028 -0.00258
Au36 -0.00032 -0.00167 -0.00056
Hg1 -0.00025 0.00089 0.00123
Hg2 0.00066 0.00224 -0.00029
Hg3 0.00050 -0.00038 -0.00362
Tl1 0.07797 0.00242 0.00728
Tl2 -0.00233 0.00233 0.00142

Tl1 moved by 0.00258 0.01478 -0.00004
Na1 -0.00779 0.00378 -0.00641
Na2 -0.00030 -0.00045 0.00050
Na3 -0.00011 0.00043 -0.00014
Na4 -0.00111 0.01390 0.01772
Zn1 0.00040 0.00112 -0.00097
Zn2 0.00004 -0.00052 0.00062
Zn3 0.00297 0.00089 -0.00039
Zn4 0.00045 -0.00091 0.00025
Zn5 0.00025 0.00074 0.00002
Zn6 0.00038 -0.00006 -0.00052
Zn7 -0.00140 0.00071 0.00153
Zn8 -0.00026 0.00142 -0.00045
Zn9 0.00098 0.00023 -0.00029
Zn10 0.00076 0.00048 -0.00052
Zn11 0.00339 0.00088 -0.00171
Zn12 -0.00042 -0.00073 -0.00122
Ag1 -0.00137 0.00121 0.00150
Ag2 -0.00037 0.00066 0.00090
Ag3 -0.00691 0.00303 -0.00451
Au1 0.00394 0.02988 -0.01013
Au2 -0.00013 -0.00090 0.00005
Au3 -0.00048 -0.00100 -0.00047
Au4 0.02083 0.00106 0.00697
Au5 0.00214 0.00077 -0.00891
Au6 -0.00122 -0.00062 0.00068
Au7 0.00087 0.01262 0.01421
Au8 -0.00944 -0.00046 0.00155
Au9 0.00133 0.00190 -0.00110
Au10 -0.00062 -0.00132 0.00058
Au11 -0.00097 0.00183 -0.00043
Au12 0.00094 -0.00579 -0.00670
Au13 0.00106 0.00043 -0.00170
Au14 -0.00057 -0.00070 0.00046
Au15 -0.00124 -0.00091 0.00050
Au16 0.00106 0.00117 -0.00219
Au17 0.00251 0.00043 -0.00296
Au18 -0.00048 0.00124 -0.00088
Au19 0.00121 0.00149 0.00085
Au20 -0.00089 0.00050 -0.00120
Au21 0.00022 0.00012 -0.00046
Au22 0.00031 0.00082 0.00002
Au23 0.00035 -0.00003 0.00001
Au24 -0.00017 -0.00036 0.00055
Au25 -0.00022 -0.00077 -0.00080
Au26 0.00144 -0.00053 0.00153
Au27 -0.00071 -0.00082 0.00045
Au28 0.00009 -0.00080 -0.00006
Au29 -0.00022 -0.00076 -0.00011
Au30 0.00756 -0.00011 0.00743
Au31 0.00138 0.00148 0.00155
Au32 -0.00132 -0.00183 -0.00196
Au33 -0.00007 -0.00100 0.00022
Au34 0.00254 0.01474 -0.00375
Au35 -0.00014 0.00011 0.00001
Au36 -0.00065 -0.00122 -0.00068
Hg1 -0.00004 0.00075 0.00088
Hg2 -0.00103 0.00263 0.00005
Hg3 0.00049 -0.00075 -0.00140
Tl1 -0.01676 -0.08195 -0.00017
Tl2 -0.00246 0.00188 0.00155

Tl1 moved by -0.00258 -0.01478 0.00004
Na1 0.00721 -0.00300 0.00668
Na2 -0.00023 -0.00021 -0.00012
Na3 -0.00008 0.00039 -0.00009
Na4 0.00201 -0.01475 -0.01904
Zn1 -0.00055 -0.00056 0.00102
Zn2 0.00012 -0.00060 0.00012
Zn3 -0.00352 -0.00060 0.00271
Zn4 0.00054 -0.00155 0.00014
Zn5 -0.00039 0.00040 0.00154
Zn6 -0.00070 -0.00141 -0.00114
Zn7 -0.00117 0.00027 0.00169
Zn8 -0.00103 -0.00182 -0.00083
Zn9 -0.00010 0.00089 0.00048
Zn10 -0.00061 -0.00060 -0.00062
Zn11 -0.00195 0.00115 0.00189
Zn12 -0.00073 -0.00091 -0.00130
Ag1 -0.00151 0.00125 0.00099
Ag2 -0.00012 0.00067 0.00079
Ag3 0.00843 -0.00306 0.00771
Au1 -0.00364 -0.02745 0.00926
Au2 -0.00074 -0.00062 0.00051
Au3 -0.00045 -0.00022 -0.00016
Au4 -0.01560 -0.00252 -0.00876
Au5 -0.00012 0.00261 0.00325
Au6 -0.00031 -0.00049 0.00070
Au7 0.00126 -0.01005 -0.01214
Au8 0.00537 0.00085 -0.00123
Au9 0.00148 0.00194 -0.00067
Au10 -0.00130 -0.00126 0.00059
Au11 0.00167 -0.00223 -0.00066
Au12 -0.00008 0.00288 0.00706
Au13 0.00036 0.00057 -0.00123
Au14 -0.00094 -0.00066 0.00097
Au15 -0.00055 0.00051 -0.00009
Au16 0.00202 0.00030 -0.00112
Au17 0.00293 0.00150 -0.00145
Au18 0.00017 -0.00031 -0.00001
Au19 0.00128 0.00101 0.00096
Au20 -0.00076 0.00058 -0.00140
Au21 0.00159 0.00065 -0.00047
Au22 -0.00024 0.00056 -0.00013
Au23 0.00023 0.00017 -0.00029
Au24 0.00015 -0.00058 0.00077
Au25 -0.00141 0.00031 -0.00135
Au26 0.00078 -0.00142 0.00120
Au27 -0.00003 -0.00103 0.00019
Au28 0.00029 -0.00073 0.00038
Au29 0.00021 -0.00065 -0.00044
Au30 -0.01027 -0.00268 -0.00213
Au31 0.00107 0.00153 0.00141
Au32 -0.00124 -0.00201 -0.00119
Au33 -0.00047 0.00220 -0.00121
Au34 -0.00556 -0.01808 0.00478
Au35 -0.00077 0.00120 -0.00181
Au36 -0.00043 -0.00193 -0.00059
Hg1 0.00020 0.00025 0.00040
Hg2 0.00243 -0.00218 -0.00063
Hg3 0.00049 -0.00016 -0.00269
Tl1 0.01763 0.07964 0.00537
Tl2 -0.00232 0.00203 0.00147

Tl1 moved by 0.00410 0.00079 0.01441
Na1 0.00965 -0.00924 0.00757
Na2 -0.00036 -0.00003 0.00072
Na3 -0.00006 0.00042 -0.00014
Na4 -0.00160 0.01795 0.01421
Zn1 -0.00021 -0.00033 0.00027
Zn2 -0.00046 -0.00034 0.00083
Zn3 -0.00127 -0.00019 0.00010
Zn4 0.00034 -0.00149 0.00024
Zn5 -0.00029 -0.00061 0.00151
Zn6 0.00025 -0.00018 -0.00031
Zn7 -0.00133 0.00059 0.00172
Zn8 -0.00067 0.00033 -0.00068
Zn9 0.00154 0.00035 -0.00033
Zn10 0.00007 0.00030 -0.00062
Zn11 -0.00139 0.00033 -0.00049
Zn12 -0.00068 -0.00080 -0.00101
Ag1 -0.00133 0.00142 0.00124
Ag2 -0.00033 0.00080 0.00081
Ag3 0.01125 -0.01072 0.00917
Au1 -0.00111 -0.00432 -0.00398
Au2 -0.00076 -0.00077 0.00082
Au3 -0.00042 -0.00079 -0.00064
Au4 0.02130 0.00751 0.00285
Au5 -0.00075 0.00045 0.00534
Au6 -0.00010 -0.00020 0.00034
Au7 0.00065 0.01424 0.00958
Au8 -0.00908 0.00168 -0.00199
Au9 0.00166 0.00137 -0.00090
Au10 -0.00076 -0.00127 0.00081
Au11 0.00005 0.00026 -0.00092
Au12 -0.00687 -0.00674 0.02868
Au13 0.00063 0.00042 -0.00139
Au14 -0.00063 -0.00065 0.00075
Au15 -0.00101 0.00012 0.00033
Au16 0.00192 0.00048 -0.00171
Au17 0.00251 0.00042 -0.00244
Au18 -0.00002 0.00029 -0.00053
Au19 0.00122 0.00143 0.00088
Au20 -0.00053 0.00038 -0.00109
Au21 0.00100 0.00057 -0.00047
Au22 0.00006 0.00048 0.00013
Au23 0.00016 0.00041 -0.00018
Au24 0.00007 -0.00049 0.00060
Au25 -0.00019 -0.00056 -0.00078
Au26 0.00124 -0.00093 0.00196
Au27 -0.00008 -0.00094 -0.00035
Au28 0.00029 -0.00086 0.00013
Au29 -0.00050 -0.00077 -0.00028
Au30 0.00546 0.00167 0.00471
Au31 0.00127 0.00175 0.00173
Au32 -0.00099 -0.00233 -0.00083
Au33 -0.00075 0.00117 -0.00313
Au34 -0.00425 -0.00536 -0.00133
Au35 0.00137 0.00124 0.00218
Au36 -0.00063 -0.00158 -0.00045
Hg1 -0.00043 0.00087 0.00083
Hg2 0.00096 -0.00040 -0.00127
Hg3 0.00217 -0.00036 0.00078
Tl1 -0.02504 -0.00813 -0.07515
Tl2 -0.00223 0.00165 0.00152

Tl1 moved by -0.00410 -0.00079 -0.01441
Na1 -0.01042 0.01038 -0.00736
Na2 -0.00017 -0.00061 -0.00034
Na3 -0.00012 0.00041 -0.00009
Na4 0.00253 -0.01910 -0.01531
Zn1 0.00006 0.00088 -0.00019
Zn2 0.00063 -0.00077 -0.00010
Zn3 0.00068 0.00048 0.00225
Zn4 0.00065 -0.00098 0.00013
Zn5 0.00014 0.00171 0.00003
Zn6 -0.00058 -0.00130 -0.00135
Zn7 -0.00123 0.00039 0.00151
Zn8 -0.00061 -0.00071 -0.00062
Zn9 -0.00065 0.00077 0.00052
Zn10 0.00010 -0.00041 -0.00052
Zn11 0.00284 0.00169 0.00063
Zn12 -0.00047 -0.00085 -0.00150
Ag1 -0.00155 0.00104 0.00124
Ag2 -0.00015 0.00052 0.00088
Ag3 -0.00948 0.01025 -0.00587
Au1 0.00095 0.00479 0.00385
Au2 -0.00012 -0.00074 -0.00026
Au3 -0.00051 -0.00043 0.00000
Au4 -0.01594 -0.00867 -0.00484
Au5 0.00295 0.00314 -0.01139
Au6 -0.00144 -0.00091 0.00104
Au7 0.00146 -0.01160 -0.00781
Au8 0.00511 -0.00123 0.00218
Au9 0.00114 0.00247 -0.00088
Au10 -0.00117 -0.00130 0.00036
Au11 0.00069 -0.00071 -0.00018
Au12 0.00723 0.00344 -0.02678
Au13 0.00080 0.00057 -0.00154
Au14 -0.00088 -0.00071 0.00069
Au15 -0.00079 -0.00052 0.00009
Au16 0.00118 0.00098 -0.00159
Au17 0.00294 0.00151 -0.00197
Au18 -0.00029 0.00065 -0.00036
Au19 0.00127 0.00107 0.00092
Au20 -0.00113 0.00070 -0.00152
Au21 0.00081 0.00021 -0.00046
Au22 -0.00001 0.00090 -0.00024
Au23 0.00041 -0.00028 -0.00011
Au24 -0.00010 -0.00044 0.00072
Au25 -0.00143 0.00011 -0.00138
Au26 0.00099 -0.00102 0.00077
Au27 -0.00066 -0.00091 0.00100
Au28 0.00009 -0.00067 0.00020
Au29 0.00050 -0.00064 -0.00028
Au30 -0.00814 -0.00459 0.00074
Au31 0.00118 0.00124 0.00122
Au32 -0.00156 -0.00152 -0.00231
Au33 0.00020 0.00000 0.00216
Au34 0.00155 0.00308 0.00190
Au35 -0.00225 0.00010 -0.00390
Au36 -0.00046 -0.00157 -0.00083
Hg1 0.00058 0.00013 0.00045
Hg2 0.00039 0.00090 0.00069
Hg3 -0.00122 -0.00056 -0.00495
Tl1 0.02607 0.00695 0.07915
Tl2 -0.00256 0.00226 0.00150

Tl2 moved by 0.01500 -0.00009 0.00015
Na1 0.00673 -0.00840 0.00960
Na2 -0.00438 -0.00152 -0.00105
Na3 -0.00018 0.00030 -0.00020
Na4 0.00041 -0.00024 -0.00038
Zn1 0.00340 0.00021 -0.00020
Zn2 0.00065 -0.00003 0.00028
Zn3 0.00326 0.00254 -0.00214
Zn4 0.00120 -0.00103 0.00008
Zn5 -0.00020 0.00088 0.00063
Zn6 0.00015 -0.00065 -0.00116
Zn7 0.00138 0.00291 -0.00040
Zn8 -0.00061 -0.00012 -0.00084
Zn9 0.00039 0.00056 -0.00005
Zn10 0.00060 0.00058 -0.00024
Zn11 0.00080 0.00086 -0.00001
Zn12 -0.00045 -0.00045 -0.00127
Ag1 0.00398 -0.00714 0.01012
Ag2 -0.00030 0.00051 0.00074
Ag3 0.00080 -0.00006 0.00157
Au1 0.00056 -0.00007 0.00018
Au2 -0.00044 -0.00025 0.00065
Au3 -0.00049 -0.00061 -0.00042
Au4 0.00239 -0.00064 -0.00094
Au5 0.00107 0.00112 -0.00229
Au6 0.01521 0.00866 0.00873
Au7 0.00113 0.00112 0.00051
Au8 -0.00192 0.00037 0.00015
Au9 0.00977 -0.00342 -0.00508
Au10 -0.00215 0.00564 -0.00158
Au11 0.00048 0.00000 0.00070
Au12 0.00030 -0.00143 0.00025
Au13 -0.00279 0.01029 -0.00483
Au14 -0.00034 -0.00054 0.00054
Au15 -0.00165 -0.00059 0.00024
Au16 0.02418 0.01074 0.01190
Au17 0.00102 0.00201 -0.00645
Au18 -0.00030 0.00030 -0.00031
Au19 -0.00211 0.00212 0.00190
Au20 0.02020 -0.01375 -0.01220
Au21 0.00080 0.00035 -0.00101
Au22 0.00015 0.00027 0.00052
Au23 0.00030 -0.00103 -0.00007
Au24 -0.00224 0.00094 -0.00700
Au25 -0.00065 -0.00011 -0.00107
Au26 0.00145 -0.00105 0.00129
Au27 -0.00047 -0.00096 0.00018
Au28 0.00011 -0.00072 0.00000
Au29 -0.00008 -0.00085 -0.00047
Au30 -0.00134 -0.00137 0.00254
Au31 0.00106 0.00173 0.00137
Au32 -0.00120 -0.00179 -0.00165
Au33 -0.00047 0.00081 -0.00031
Au34 -0.00064 -0.00111 0.00037
Au35 -0.00057 0.00034 -0.00118
Au36 0.00021 -0.00222 -0.00035
Hg1 0.00004 0.00078 0.00284
Hg2 0.00081 -0.00031 -0.00093
Hg3 0.00055 -0.00198 -0.00167
Tl1 0.00057 -0.00079 0.00267
Tl2 -0.08017 -0.00172 -0.00281

Tl2 moved by -0.01500 0.00009 -0.00015
Na1 -0.00714 0.00902 -0.00903
Na2 0.00382 0.00099 0.00155
Na3 0.00000 0.00053 -0.00004
Na4 0.00041 -0.00032 -0.00039
Zn1 -0.00356 0.00033 0.00028
Zn2 -0.00049 -0.00111 0.00047
Zn3 -0.00390 -0.00230 0.00455
Zn4 -0.00021 -0.00145 0.00030
Zn5 0.00006 0.00025 0.00091
Zn6 -0.00048 -0.00083 -0.00052
Zn7 -0.00392 -0.00188 0.00358
Zn8 -0.00068 -0.00027 -0.00046
Zn9 0.00050 0.00056 0.00025
Zn10 -0.00044 -0.00068 -0.00088
Zn11 0.00066 0.00115 0.00018
Zn12 -0.00070 -0.00118 -0.00125
Ag1 -0.00697 0.00989 -0.00793
Ag2 -0.00019 0.00082 0.00094
Ag3 0.00058 0.00000 0.00151
Au1 -0.00070 0.00066 -0.00041
Au2 -0.00044 -0.00128 -0.00010
Au3 -0.00045 -0.00061 -0.00022
Au4 0.00236 -0.00080 -0.00105
Au5 0.00093 0.00232 -0.00332
Au6 -0.01770 -0.01032 -0.00777
Au7 0.00103 0.00105 0.00101
Au8 -0.00213 0.00016 0.00014
Au9 -0.00647 0.00704 0.00304
Au10 0.00029 -0.00822 0.00278
Au11 0.00024 -0.00045 -0.00179
Au12 0.00055 -0.00157 0.00018
Au13 0.00411 -0.00934 0.00188
Au14 -0.00117 -0.00083 0.00090
Au15 -0.00014 0.00020 0.00019
Au16 -0.01982 -0.00857 -0.01453
Au17 0.00438 -0.00007 0.00203
Au18 -0.00001 0.00063 -0.00059
Au19 0.00461 0.00032 -0.00014
Au20 -0.02296 0.01559 0.01026
Au21 0.00102 0.00042 0.00008
Au22 -0.00010 0.00111 -0.00062
Au23 0.00027 0.00119 -0.00022
Au24 0.00228 -0.00187 0.00824
Au25 -0.00098 -0.00034 -0.00108
Au26 0.00078 -0.00089 0.00145
Au27 -0.00027 -0.00090 0.00047
Au28 0.00027 -0.00081 0.00033
Au29 0.00007 -0.00057 -0.00007
Au30 -0.00109 -0.00143 0.00287
Au31 0.00137 0.00127 0.00159
Au32 -0.00135 -0.00205 -0.00150
Au33 -0.00001 0.00034 -0.00070
Au34 -0.00205 -0.00121 0.00028
Au35 -0.00034 0.00097 -0.00063
Au36 -0.00130 -0.00093 -0.00092
Hg1 0.00013 0.00023 -0.00158
Hg2 0.00055 0.00082 0.00036
Hg3 0.00043 0.00104 -0.00242
Tl1 0.00069 -0.00068 0.00228
Tl2 0.07580 0.00488 0.00527

Tl2 moved by 0.00258 0.01478 -0.00004
Na1 -0.00729 0.00341 -0.00608
Na2 -0.00230 0.01406 0.01809
Na3 -0.00018 0.00031 0.00016
Na4 0.00038 -0.00029 -0.00041
Zn1 0.00043 -0.00007 -0.00031
Zn2 0.00081 0.00008 0.00034
Zn3 0.00257 -0.00006 -0.00080
Zn4 0.00097 -0.00110 0.00028
Zn5 0.00041 0.00139 -0.00030
Zn6 -0.00004 -0.00084 -0.00066
Zn7 0.00180 0.00118 0.00014
Zn8 -0.00065 -0.00003 -0.00081
Zn9 0.00079 0.00084 -0.00068
Zn10 0.00067 0.00054 -0.00026
Zn11 0.00053 0.00115 0.00005
Zn12 -0.00018 0.00051 -0.00100
Ag1 -0.00915 0.00419 -0.00521
Ag2 -0.00029 0.00058 0.00081
Ag3 0.00086 0.00004 0.00175
Au1 0.00027 0.00003 -0.00011
Au2 -0.00023 -0.00014 0.00050
Au3 -0.00067 -0.00065 -0.00032
Au4 0.00210 -0.00081 -0.00121
Au5 0.00091 0.00169 -0.00253
Au6 0.00897 0.00037 0.00588
Au7 0.00136 0.00112 0.00092
Au8 -0.00227 0.00030 -0.00025
Au9 0.00192 0.00052 -0.00110
Au10 0.00130 0.01549 -0.00431
Au11 0.00065 -0.00054 0.00051
Au12 0.00040 -0.00135 -0.00006
Au13 0.00777 0.03391 -0.01244
Au14 -0.00063 -0.00077 0.00077
Au15 -0.00115 -0.00042 -0.00021
Au16 0.01902 0.00303 0.00566
Au17 0.00442 0.00011 -0.00788
Au18 -0.00023 0.00042 -0.00052
Au19 0.00116 0.01222 0.01397
Au20 -0.00989 0.00045 0.00189
Au21 0.00085 0.00031 -0.00056
Au22 0.00053 0.00052 0.00023
Au23 -0.00090 0.00245 0.00024
Au24 -0.00041 -0.00425 -0.00472
Au25 -0.00049 -0.00016 -0.00120
Au26 0.00139 -0.00086 0.00132
Au27 -0.00067 -0.00141 0.00068
Au28 -0.00025 -0.00001 -0.00060
Au29 -0.00022 -0.00106 -0.00107
Au30 -0.00143 -0.00097 0.00238
Au31 0.00109 0.00182 0.00133
Au32 -0.00133 -0.00196 -0.00147
Au33 -0.00086 0.00025 -0.00040
Au34 -0.00109 -0.00114 0.00063
Au35 -0.00048 0.00066 -0.00072
Au36 -0.00081 -0.00148 -0.00052
Hg1 -0.00004 -0.00009 0.00085
Hg2 0.00044 0.00038 -0.00005
Hg3 -0.00118 0.00168 -0.00200
Tl1 0.00025 -0.00075 0.00230
Tl2 -0.01974 -0.08479 -0.00091

Tl2 moved by -0.00258 -0.01478 0.00004
Na1 0.00690 -0.00254 0.00650
Na2 0.00186 -0.01500 -0.01827
Na3 0.00000 0.00051 -0.00038
Na4 0.00044 -0.00027 -0.00036
Zn1 -0.00058 0.00062 0.00039
Zn2 -0.00069 -0.00120 0.00040
Zn3 -0.00319 0.00038 0.00316
Zn4 0.00001 -0.00136 0.00011
Zn5 -0.00054 -0.00024 0.00179
Zn6 -0.00030 -0.00065 -0.00100
Zn7 -0.00432 -0.00020 0.00306
Zn8 -0.00064 -0.00036 -0.00049
Zn9 0.00009 0.00029 0.00091
Zn10 -0.00047 -0.00065 -0.00086
Zn11 0.00094 0.00086 0.00012
Zn12 -0.00096 -0.00217 -0.00151
Ag1 0.00611 -0.00174 0.00758
Ag2 -0.00020 0.00074 0.00087
Ag3 0.00052 -0.00010 0.00133
Au1 -0.00041 0.00056 -0.00012
Au2 -0.00064 -0.00139 0.00005
Au3 -0.00028 -0.00057 -0.00031
Au4 0.00265 -0.00063 -0.00077
Au5 0.00109 0.00177 -0.00308
Au6 -0.01079 -0.00146 -0.00464
Au7 0.00079 0.00106 0.00060
Au8 -0.00179 0.00021 0.00056
Au9 0.00083 0.00335 -0.00066
Au10 -0.00354 -0.01923 0.00592
Au11 0.00008 0.00009 -0.00161
Au12 0.00045 -0.00166 0.00050
Au13 -0.00582 -0.03091 0.00880
Au14 -0.00088 -0.00059 0.00066
Au15 -0.00064 0.00002 0.00063
Au16 -0.01547 -0.00157 -0.00878
Au17 0.00104 0.00176 0.00342
Au18 -0.00007 0.00051 -0.00037
Au19 0.00132 -0.00936 -0.01164
Au20 0.00821 0.00049 -0.00448
Au21 0.00096 0.00047 -0.00037
Au22 -0.00048 0.00086 -0.00034
Au23 0.00143 -0.00227 -0.00052
Au24 0.00039 0.00341 0.00595
Au25 -0.00114 -0.00029 -0.00095
Au26 0.00085 -0.00108 0.00143
Au27 -0.00007 -0.00045 -0.00006
Au28 0.00062 -0.00153 0.00091
Au29 0.00021 -0.00034 0.00053
Au30 -0.00099 -0.00185 0.00304
Au31 0.00135 0.00118 0.00162
Au32 -0.00122 -0.00189 -0.00167
Au33 0.00038 0.00089 -0.00061
Au34 -0.00159 -0.00119 0.00002
Au35 -0.00043 0.00066 -0.00108
Au36 -0.00027 -0.00168 -0.00075
Hg1 0.00021 0.00110 0.00044
Hg2 0.00090 0.00011 -0.00052
Hg3 0.00219 -0.00262 -0.00211
Tl1 0.00101 -0.00071 0.00265
Tl2 0.01460 0.08785 0.00432

Tl2 moved by 0.00410 0.00079 0.01441
Na1 0.01023 -0.00967 0.00809
Na2 -0.00278 0.01808 0.01453
Na3 -0.00018 0.00066 0.00039
Na4 0.00044 -0.00025 -0.00040
Zn1 0.00106 -0.00001 -0.00022
Zn2 0.00018 -0.00022 0.00028
Zn3 -0.00272 -0.00059 0.00062
Zn4 0.00067 -0.00123 0.00044
Zn5 -0.00027 0.00008 0.00119
Zn6 -0.00072 -0.00054 -0.00036
Zn7 -0.00211 0.00032 0.00069
Zn8 -0.00082 -0.00046 -0.00047
Zn9 0.00033 -0.00053 0.00090
Zn10 0.00053 0.00046 0.00003
Zn11 0.00065 0.00115 0.00017
Zn12 -0.00056 -0.00018 -0.00127
Ag1 0.00775 -0.00802 0.00832
Ag2 -0.00021 0.00077 0.00081
Ag3 0.00074 0.00017 0.00159
Au1 0.00013 -0.00013 0.00001
Au2 -0.00038 -0.00069 0.00072
Au3 -0.00032 -0.00075 -0.00121
Au4 0.00241 -0.00077 -0.00100
Au5 0.00072 0.00165 -0.00263
Au6 0.00784 0.00491 0.00248
Au7 0.00111 0.00125 0.00085
Au8 -0.00160 -0.00009 0.00070
Au9 0.00065 0.00233 -0.00259
Au10 -0.00248 -0.00484 -0.00069
Au11 0.00208 0.00004 0.00183
Au12 0.00041 -0.00147 0.00045
Au13 -0.00229 -0.00546 -0.00575
Au14 -0.00075 -0.00067 0.00114
Au15 -0.00121 -0.00042 -0.00018
Au16 0.01744 0.00587 0.00209
Au17 -0.00023 0.00056 0.00514
Au18 0.00043 0.00058 -0.00057
Au19 0.00096 0.01458 0.00999
Au20 -0.00727 0.00228 -0.00528
Au21 0.00102 -0.00010 -0.00039
Au22 0.00031 0.00066 0.00010
Au23 0.00005 0.00016 -0.00076
Au24 -0.00432 -0.00591 0.02509
Au25 -0.00092 -0.00034 -0.00102
Au26 0.00116 -0.00108 0.00132
Au27 -0.00051 -0.00056 0.00030
Au28 0.00030 -0.00106 0.00009
Au29 -0.00013 -0.00144 -0.00039
Au30 -0.00097 -0.00154 0.00282
Au31 0.00131 0.00142 0.00149
Au32 -0.00103 -0.00205 -0.00147
Au33 0.00007 0.00074 -0.00056
Au34 -0.00125 -0.00140 0.00050
Au35 -0.00059 0.00103 -0.00082
Au36 -0.00057 -0.00156 -0.00087
Hg1 0.00176 0.00097 0.00434
Hg2 0.00023 0.00054 -0.00018
Hg3 0.00064 -0.00073 -0.00253
Tl1 0.00069 -0.00073 0.00250
Tl2 -0.02710 -0.00578 -0.07040

Tl2 moved by -0.00410 -0.00079 -0.01441
Na1 -0.01044 0.01020 -0.00761
Na2 0.00238 -0.01929 -0.01446
Na3 -0.00001 0.00018 -0.00061
Na4 0.00039 -0.00031 -0.00037
Zn1 -0.00121 0.00055 0.00031
Zn2 -0.00003 -0.00090 0.00046
Zn3 0.00212 0.00089 0.00170
Zn4 0.00032 -0.00124 -0.00004
Zn5 0.00013 0.00106 0.00034
Zn6 0.00039 -0.00094 -0.00131
Zn7 -0.00046 0.00066 0.00253
Zn8 -0.00046 0.00007 -0.00084
Zn9 0.00055 0.00163 -0.00069
Zn10 -0.00034 -0.00056 -0.00115
Zn11 0.00081 0.00086 -0.00001
Zn12 -0.00058 -0.00144 -0.00125
Ag1 -0.01098 0.01088 -0.00603
Ag2 -0.00028 0.00056 0.00087
Ag3 0.00064 -0.00023 0.00149
Au1 -0.00028 0.00073 -0.00024
Au2 -0.00049 -0.00083 -0.00017
Au3 -0.00062 -0.00047 0.00058
Au4 0.00234 -0.00067 -0.00099
Au5 0.00129 0.00180 -0.00299
Au6 -0.00968 -0.00618 -0.00107
Au7 0.00104 0.00091 0.00067
Au8 -0.00245 0.00059 -0.00038
Au9 0.00210 0.00153 0.00085
Au10 0.00056 0.00232 0.00178
Au11 -0.00131 -0.00047 -0.00286
Au12 0.00045 -0.00154 -0.00002
Au13 0.00370 0.00634 0.00293
Au14 -0.00077 -0.00069 0.00029
Au15 -0.00058 0.00002 0.00059
Au16 -0.01379 -0.00417 -0.00537
Au17 0.00586 0.00146 -0.00988
Au18 -0.00074 0.00035 -0.00032
Au19 0.00150 -0.01159 -0.00793
Au20 0.00570 -0.00126 0.00256
Au21 0.00080 0.00088 -0.00055
Au22 -0.00027 0.00072 -0.00021
Au23 0.00054 -0.00003 0.00048
Au24 0.00389 0.00471 -0.02242
Au25 -0.00071 -0.00011 -0.00113
Au26 0.00107 -0.00086 0.00142
Au27 -0.00023 -0.00129 0.00033
Au28 0.00007 -0.00048 0.00023
Au29 0.00013 0.00003 -0.00016
Au30 -0.00145 -0.00126 0.00260
Au31 0.00113 0.00158 0.00147
Au32 -0.00152 -0.00180 -0.00167
Au33 -0.00056 0.00041 -0.00045
Au34 -0.00144 -0.00092 0.00015
Au35 -0.00032 0.00029 -0.00098
Au36 -0.00053 -0.00159 -0.00039
Hg1 -0.00164 0.00002 -0.00316
Hg2 0.00111 -0.00004 -0.00039
Hg3 0.00034 -0.00018 -0.00157
Tl1 0.00058 -0.00074 0.00245
Tl2 0.02227 0.00986 0.07256
```

### The stretched cell

Its vectors, as rows in Å, are:

```
 9.7731  -0.0546   0.0732
 1.8093  10.2906  -0.0519
 2.9182   0.5486  10.3093
```

It returned this stress in GPa, positive in tension:

```
 1.2862  -0.0019  -0.0081
-0.0019   1.2956  -0.0023
-0.0081  -0.0023   1.2880
```

So its pressure is -1.2906 GPa from the relaxed cell's 0.0007, at a volume +1.20% from it. The largest force left on an atom is 4.4 meV/Å. Its displaced cells returned these forces in eV/Å, with the shifts in Å:

```
at rest
Na1 -0.00016 0.00038 0.00020
Na2 0.00007 -0.00013 -0.00029
Na3 0.00000 0.00018 0.00054
Na4 0.00015 -0.00006 -0.00037
Zn1 -0.00043 -0.00067 0.00007
Zn2 -0.00028 0.00019 -0.00033
Zn3 0.00009 0.00025 -0.00027
Zn4 -0.00022 0.00050 -0.00017
Zn5 -0.00015 -0.00030 -0.00022
Zn6 0.00016 0.00018 0.00097
Zn7 0.00063 -0.00067 -0.00087
Zn8 0.00043 -0.00061 0.00000
Zn9 -0.00002 0.00015 -0.00067
Zn10 0.00063 0.00042 0.00016
Zn11 -0.00038 -0.00016 -0.00005
Zn12 0.00079 0.00075 0.00090
Ag1 -0.00168 0.00052 -0.00007
Ag2 -0.00138 0.00078 0.00151
Ag3 0.00022 -0.00035 0.00131
Au1 0.00156 0.00076 -0.00105
Au2 -0.00117 -0.00141 0.00090
Au3 -0.00118 -0.00040 0.00040
Au4 0.00056 -0.00071 0.00007
Au5 0.00206 0.00182 -0.00074
Au6 -0.00217 -0.00021 0.00004
Au7 -0.00020 0.00140 -0.00008
Au8 0.00051 0.00118 0.00143
Au9 0.00343 0.00032 -0.00191
Au10 -0.00354 -0.00048 0.00264
Au11 0.00002 -0.00013 -0.00064
Au12 -0.00072 -0.00073 0.00004
Au13 0.00070 0.00013 -0.00049
Au14 -0.00050 -0.00087 -0.00002
Au15 -0.00087 -0.00003 0.00013
Au16 0.00020 0.00012 -0.00010
Au17 0.00143 0.00081 -0.00179
Au18 -0.00059 -0.00025 0.00133
Au19 0.00008 0.00029 0.00080
Au20 -0.00061 0.00019 0.00066
Au21 0.00178 -0.00023 -0.00167
Au22 -0.00106 0.00009 0.00112
Au23 0.00127 0.00016 0.00002
Au24 -0.00002 -0.00095 -0.00033
Au25 0.00118 -0.00050 -0.00021
Au26 -0.00217 0.00007 -0.00029
Au27 -0.00070 0.00114 0.00010
Au28 -0.00012 -0.00040 -0.00104
Au29 0.00125 0.00038 -0.00059
Au30 -0.00320 -0.00169 0.00106
Au31 0.00026 0.00012 0.00059
Au32 0.00126 -0.00114 -0.00077
Au33 0.00284 -0.00098 -0.00150
Au34 -0.00269 -0.00057 0.00185
Au35 0.00017 0.00087 -0.00057
Au36 -0.00004 0.00010 -0.00088
Hg1 0.00043 0.00090 -0.00036
Hg2 0.00069 0.00013 -0.00027
Hg3 0.00314 -0.00169 -0.00264
Tl1 -0.00071 0.00111 0.00112
Tl2 -0.00105 -0.00006 0.00129

Na1 moved by 0.01500 -0.00008 0.00011
Na1 -0.05370 0.00336 -0.00729
Na2 0.00009 -0.00012 -0.00008
Na3 -0.00006 0.00006 0.00043
Na4 0.00021 -0.00026 -0.00037
Zn1 0.00000 -0.00030 -0.00032
Zn2 0.00093 0.00018 -0.00016
Zn3 0.00128 0.00004 -0.00027
Zn4 -0.00005 0.00056 -0.00049
Zn5 -0.00014 -0.00032 -0.00021
Zn6 0.00023 0.00020 0.00071
Zn7 0.00062 -0.00054 -0.00099
Zn8 0.00058 -0.00044 0.00014
Zn9 0.00066 0.00061 -0.00120
Zn10 0.00065 0.00079 0.00017
Zn11 -0.00040 -0.00009 -0.00016
Zn12 0.00095 0.00107 0.00087
Ag1 -0.00181 0.00064 -0.00021
Ag2 -0.00138 0.00081 0.00146
Ag3 0.00011 -0.00023 0.00115
Au1 0.01571 0.00783 0.00478
Au2 -0.00105 -0.00142 0.00074
Au3 -0.00105 -0.00045 0.00017
Au4 0.00075 -0.00089 0.00019
Au5 0.00764 -0.00003 -0.00308
Au6 -0.00188 -0.00038 0.00013
Au7 -0.00017 0.00147 0.00004
Au8 -0.00034 0.00177 -0.00237
Au9 0.00340 0.00105 -0.00408
Au10 0.00512 0.00359 0.00572
Au11 -0.00085 0.00012 -0.00059
Au12 -0.00063 -0.00080 -0.00005
Au13 0.00075 0.00014 -0.00048
Au14 0.00071 -0.00089 0.00008
Au15 -0.00080 0.00025 0.00014
Au16 -0.00044 0.00499 -0.00149
Au17 0.00147 0.00071 -0.00181
Au18 -0.00054 -0.00025 0.00139
Au19 0.00008 0.00014 0.00082
Au20 -0.00053 0.00007 0.00088
Au21 0.00182 -0.00027 -0.00167
Au22 -0.00103 0.00007 0.00115
Au23 0.00131 0.00013 0.00006
Au24 0.01049 -0.00700 -0.00584
Au25 0.00119 -0.00055 -0.00005
Au26 -0.00220 0.00038 -0.00038
Au27 -0.00043 0.00120 0.00010
Au28 -0.00002 -0.00041 -0.00102
Au29 0.00133 0.00046 -0.00054
Au30 -0.00338 0.00133 0.00001
Au31 0.00042 0.00002 0.00050
Au32 0.00132 -0.00117 -0.00072
Au33 0.00314 -0.00105 -0.00146
Au34 -0.00266 -0.00058 0.00193
Au35 0.00012 0.00092 -0.00066
Au36 0.00000 0.00004 -0.00087
Hg1 0.00035 0.00087 -0.00046
Hg2 0.00075 0.00018 -0.00030
Hg3 0.00044 -0.00279 -0.00338
Tl1 0.00559 -0.00700 0.00968
Tl2 0.00532 -0.00777 0.00958

Na1 moved by -0.01500 0.00008 -0.00011
Na1 0.05341 -0.00293 0.00744
Na2 0.00005 -0.00014 -0.00050
Na3 0.00006 0.00029 0.00065
Na4 0.00009 0.00013 -0.00036
Zn1 -0.00085 -0.00103 0.00046
Zn2 -0.00150 0.00019 -0.00051
Zn3 -0.00111 0.00047 -0.00028
Zn4 -0.00038 0.00044 0.00014
Zn5 -0.00015 -0.00029 -0.00024
Zn6 0.00008 0.00017 0.00124
Zn7 0.00064 -0.00080 -0.00075
Zn8 0.00028 -0.00077 -0.00014
Zn9 -0.00073 -0.00032 -0.00012
Zn10 0.00061 0.00005 0.00014
Zn11 -0.00036 -0.00022 0.00005
Zn12 0.00064 0.00041 0.00093
Ag1 -0.00156 0.00041 0.00007
Ag2 -0.00137 0.00076 0.00156
Ag3 0.00034 -0.00047 0.00148
Au1 -0.01198 -0.00597 -0.00659
Au2 -0.00129 -0.00140 0.00106
Au3 -0.00131 -0.00036 0.00064
Au4 0.00038 -0.00055 -0.00004
Au5 -0.00322 0.00357 0.00146
Au6 -0.00245 -0.00003 -0.00006
Au7 -0.00023 0.00133 -0.00020
Au8 0.00140 0.00060 0.00520
Au9 0.00345 -0.00040 0.00024
Au10 -0.01264 -0.00479 -0.00061
Au11 0.00088 -0.00042 -0.00075
Au12 -0.00080 -0.00066 0.00013
Au13 0.00064 0.00013 -0.00050
Au14 -0.00172 -0.00083 -0.00009
Au15 -0.00094 -0.00030 0.00012
Au16 0.00077 -0.00478 0.00129
Au17 0.00140 0.00092 -0.00177
Au18 -0.00064 -0.00024 0.00127
Au19 0.00009 0.00045 0.00077
Au20 -0.00069 0.00032 0.00044
Au21 0.00174 -0.00020 -0.00167
Au22 -0.00109 0.00011 0.00109
Au23 0.00123 0.00020 -0.00003
Au24 -0.01097 0.00540 0.00545
Au25 0.00116 -0.00045 -0.00036
Au26 -0.00214 -0.00024 -0.00019
Au27 -0.00096 0.00108 0.00009
Au28 -0.00022 -0.00038 -0.00107
Au29 0.00116 0.00031 -0.00064
Au30 -0.00298 -0.00472 0.00211
Au31 0.00010 0.00022 0.00068
Au32 0.00120 -0.00112 -0.00082
Au33 0.00255 -0.00092 -0.00155
Au34 -0.00273 -0.00056 0.00177
Au35 0.00022 0.00081 -0.00048
Au36 -0.00008 0.00016 -0.00089
Hg1 0.00050 0.00092 -0.00027
Hg2 0.00062 0.00008 -0.00024
Hg3 0.00582 -0.00048 -0.00181
Tl1 -0.00693 0.00902 -0.00724
Tl2 -0.00749 0.00784 -0.00721

Na1 moved by 0.00260 0.01477 -0.00007
Na1 -0.00671 -0.05832 -0.00353
Na2 0.00012 -0.00021 -0.00016
Na3 -0.00011 0.00026 0.00062
Na4 -0.00006 0.00022 -0.00037
Zn1 0.00018 -0.00060 -0.00025
Zn2 0.00009 0.00049 -0.00005
Zn3 0.00045 -0.00007 -0.00050
Zn4 -0.00021 0.00046 -0.00006
Zn5 -0.00016 -0.00027 -0.00021
Zn6 0.00017 0.00021 0.00076
Zn7 0.00072 -0.00046 -0.00143
Zn8 0.00064 -0.00031 0.00022
Zn9 0.00047 0.00007 -0.00103
Zn10 0.00082 0.00181 0.00021
Zn11 -0.00033 -0.00001 -0.00047
Zn12 0.00115 0.00110 0.00099
Ag1 -0.00159 0.00045 0.00001
Ag2 -0.00133 0.00078 0.00159
Ag3 0.00034 -0.00040 0.00143
Au1 0.01071 0.00337 0.00275
Au2 -0.00112 -0.00137 0.00079
Au3 -0.00117 -0.00043 0.00047
Au4 0.00074 -0.00061 0.00015
Au5 0.00136 0.00136 -0.00040
Au6 -0.00203 -0.00010 -0.00002
Au7 -0.00013 0.00136 0.00001
Au8 0.00087 0.00035 -0.00168
Au9 0.00399 0.00027 -0.00375
Au10 0.00228 0.00100 0.00467
Au11 0.00000 0.00663 0.00638
Au12 -0.00085 -0.00061 0.00001
Au13 0.00061 0.00035 -0.00072
Au14 -0.00025 -0.00067 0.00016
Au15 -0.00063 0.00037 0.00016
Au16 0.00487 0.01700 -0.00522
Au17 0.00138 0.00089 -0.00188
Au18 -0.00061 -0.00018 0.00130
Au19 -0.00004 0.00070 0.00080
Au20 -0.00075 0.00018 0.00065
Au21 0.00178 -0.00001 -0.00154
Au22 -0.00109 0.00007 0.00108
Au23 0.00130 0.00010 0.00000
Au24 -0.00381 -0.00072 0.00160
Au25 0.00112 -0.00055 -0.00021
Au26 -0.00206 0.00124 -0.00046
Au27 -0.00046 0.00132 0.00042
Au28 -0.00014 -0.00029 -0.00107
Au29 0.00121 0.00041 -0.00059
Au30 -0.00057 0.00696 -0.00206
Au31 0.00014 0.00029 0.00083
Au32 0.00122 -0.00097 -0.00070
Au33 0.00284 -0.00092 -0.00151
Au34 -0.00270 -0.00035 0.00170
Au35 0.00014 0.00096 -0.00040
Au36 -0.00016 0.00003 -0.00091
Hg1 0.00035 0.00088 -0.00017
Hg2 0.00076 0.00009 -0.00027
Hg3 0.00145 0.00956 0.01112
Tl1 -0.00727 0.00406 -0.00469
Tl2 -0.00792 0.00285 -0.00458

Na1 moved by -0.00260 -0.01477 0.00007
Na1 0.00617 0.05875 0.00422
Na2 0.00002 -0.00005 -0.00041
Na3 0.00011 0.00010 0.00046
Na4 0.00037 -0.00036 -0.00037
Zn1 -0.00103 -0.00074 0.00039
Zn2 -0.00066 -0.00010 -0.00061
Zn3 -0.00027 0.00058 -0.00005
Zn4 -0.00022 0.00055 -0.00028
Zn5 -0.00013 -0.00034 -0.00023
Zn6 0.00014 0.00016 0.00119
Zn7 0.00055 -0.00088 -0.00032
Zn8 0.00023 -0.00091 -0.00022
Zn9 -0.00053 0.00024 -0.00031
Zn10 0.00044 -0.00100 0.00011
Zn11 -0.00043 -0.00029 0.00038
Zn12 0.00043 0.00040 0.00080
Ag1 -0.00177 0.00059 -0.00015
Ag2 -0.00142 0.00079 0.00144
Ag3 0.00010 -0.00030 0.00120
Au1 -0.00739 -0.00185 -0.00476
Au2 -0.00122 -0.00146 0.00101
Au3 -0.00120 -0.00038 0.00033
Au4 0.00039 -0.00082 0.00000
Au5 0.00274 0.00231 -0.00107
Au6 -0.00230 -0.00031 0.00010
Au7 -0.00027 0.00145 -0.00017
Au8 0.00016 0.00206 0.00451
Au9 0.00288 0.00036 -0.00009
Au10 -0.00951 -0.00197 0.00056
Au11 0.00002 -0.00665 -0.00738
Au12 -0.00058 -0.00085 0.00007
Au13 0.00078 -0.00008 -0.00026
Au14 -0.00074 -0.00107 -0.00020
Au15 -0.00110 -0.00042 0.00010
Au16 -0.00423 -0.01593 0.00471
Au17 0.00148 0.00073 -0.00171
Au18 -0.00057 -0.00032 0.00136
Au19 0.00021 -0.00011 0.00079
Au20 -0.00048 0.00021 0.00067
Au21 0.00178 -0.00045 -0.00178
Au22 -0.00103 0.00011 0.00116
Au23 0.00124 0.00023 0.00003
Au24 0.00378 -0.00124 -0.00227
Au25 0.00123 -0.00045 -0.00020
Au26 -0.00227 -0.00107 -0.00012
Au27 -0.00093 0.00096 -0.00023
Au28 -0.00010 -0.00050 -0.00101
Au29 0.00128 0.00036 -0.00060
Au30 -0.00598 -0.01084 0.00438
Au31 0.00038 -0.00005 0.00035
Au32 0.00130 -0.00133 -0.00084
Au33 0.00284 -0.00104 -0.00150
Au34 -0.00269 -0.00079 0.00200
Au35 0.00020 0.00078 -0.00076
Au36 0.00008 0.00017 -0.00085
Hg1 0.00051 0.00090 -0.00055
Hg2 0.00061 0.00017 -0.00027
Hg3 0.00490 -0.01318 -0.01687
Tl1 0.00595 -0.00180 0.00699
Tl2 0.00573 -0.00301 0.00710

Na1 moved by 0.00408 0.00077 0.01441
Na1 -0.02128 -0.00466 -0.05516
Na2 0.00032 -0.00012 0.00020
Na3 -0.00013 0.00025 0.00061
Na4 0.00012 -0.00002 -0.00045
Zn1 -0.00054 -0.00070 -0.00020
Zn2 -0.00003 0.00039 0.00017
Zn3 0.00055 -0.00007 -0.00050
Zn4 -0.00051 0.00060 0.00005
Zn5 -0.00011 -0.00028 -0.00020
Zn6 0.00008 0.00012 0.00155
Zn7 0.00061 -0.00084 -0.00077
Zn8 0.00062 -0.00032 0.00024
Zn9 -0.00047 -0.00006 -0.00078
Zn10 0.00068 0.00058 0.00012
Zn11 -0.00040 -0.00052 0.00012
Zn12 0.00081 0.00091 0.00079
Ag1 -0.00186 0.00072 -0.00015
Ag2 -0.00145 0.00086 0.00151
Ag3 0.00008 -0.00020 0.00121
Au1 0.01087 0.00539 0.00086
Au2 -0.00129 -0.00163 0.00156
Au3 -0.00142 -0.00038 0.00068
Au4 0.00079 -0.00089 0.00024
Au5 0.00090 0.00219 -0.00109
Au6 -0.00191 -0.00030 0.00013
Au7 0.00003 0.00147 0.00022
Au8 -0.00327 -0.00079 0.01473
Au9 0.00173 -0.00106 0.00222
Au10 0.00195 0.00206 0.00347
Au11 -0.00028 0.00692 0.00487
Au12 -0.00064 -0.00092 0.00023
Au13 0.00085 0.00004 -0.00046
Au14 -0.00025 -0.00070 0.00021
Au15 -0.00085 0.00015 0.00011
Au16 -0.00100 -0.00244 -0.00073
Au17 0.00145 0.00063 -0.00169
Au18 -0.00052 -0.00032 0.00139
Au19 0.00003 0.00034 0.00072
Au20 -0.00078 0.00022 0.00094
Au21 0.00184 -0.00011 -0.00151
Au22 -0.00095 0.00014 0.00115
Au23 0.00132 0.00013 0.00002
Au24 -0.00279 0.00032 -0.00062
Au25 0.00127 -0.00051 -0.00016
Au26 -0.00226 0.00022 -0.00021
Au27 -0.00046 0.00134 0.00034
Au28 -0.00009 -0.00041 -0.00097
Au29 0.00130 0.00042 -0.00057
Au30 -0.00396 -0.00325 0.00061
Au31 0.00012 0.00039 0.00069
Au32 0.00129 -0.00109 -0.00057
Au33 0.00290 -0.00105 -0.00139
Au34 -0.00261 -0.00065 0.00194
Au35 0.00006 0.00099 -0.00016
Au36 0.00004 0.00006 -0.00085
Hg1 0.00033 0.00112 0.00001
Hg2 0.00075 0.00015 -0.00024
Hg3 0.00154 0.01214 0.00915
Tl1 0.00882 -0.00820 0.00828
Tl2 0.00806 -0.00873 0.00807

Na1 moved by -0.00408 -0.00077 -0.01441
Na1 0.02091 0.00568 0.05534
Na2 -0.00019 -0.00014 -0.00080
Na3 0.00012 0.00010 0.00047
Na4 0.00018 -0.00011 -0.00028
Zn1 -0.00032 -0.00063 0.00035
Zn2 -0.00054 -0.00001 -0.00082
Zn3 -0.00037 0.00057 -0.00005
Zn4 0.00008 0.00041 -0.00039
Zn5 -0.00018 -0.00032 -0.00025
Zn6 0.00023 0.00025 0.00039
Zn7 0.00065 -0.00050 -0.00096
Zn8 0.00024 -0.00090 -0.00023
Zn9 0.00042 0.00037 -0.00057
Zn10 0.00059 0.00027 0.00019
Zn11 -0.00036 0.00020 -0.00023
Zn12 0.00078 0.00058 0.00101
Ag1 -0.00150 0.00033 0.00001
Ag2 -0.00131 0.00071 0.00151
Ag3 0.00036 -0.00050 0.00142
Au1 -0.00753 -0.00376 -0.00298
Au2 -0.00105 -0.00120 0.00026
Au3 -0.00095 -0.00042 0.00013
Au4 0.00034 -0.00054 -0.00009
Au5 0.00321 0.00147 -0.00038
Au6 -0.00243 -0.00011 -0.00005
Au7 -0.00043 0.00134 -0.00039
Au8 0.00407 0.00304 -0.01127
Au9 0.00523 0.00177 -0.00624
Au10 -0.00916 -0.00308 0.00183
Au11 0.00029 -0.00690 -0.00600
Au12 -0.00079 -0.00055 -0.00015
Au13 0.00054 0.00022 -0.00051
Au14 -0.00075 -0.00104 -0.00025
Au15 -0.00088 -0.00021 0.00015
Au16 0.00139 0.00261 0.00056
Au17 0.00141 0.00100 -0.00190
Au18 -0.00066 -0.00018 0.00126
Au19 0.00013 0.00024 0.00087
Au20 -0.00045 0.00016 0.00037
Au21 0.00172 -0.00035 -0.00182
Au22 -0.00117 0.00004 0.00109
Au23 0.00122 0.00020 0.00001
Au24 0.00278 -0.00224 -0.00009
Au25 0.00108 -0.00049 -0.00025
Au26 -0.00207 -0.00009 -0.00036
Au27 -0.00093 0.00093 -0.00015
Au28 -0.00014 -0.00038 -0.00112
Au29 0.00120 0.00034 -0.00062
Au30 -0.00243 -0.00011 0.00148
Au31 0.00039 -0.00016 0.00050
Au32 0.00124 -0.00121 -0.00098
Au33 0.00279 -0.00091 -0.00161
Au34 -0.00278 -0.00049 0.00177
Au35 0.00027 0.00074 -0.00099
Au36 -0.00012 0.00015 -0.00091
Hg1 0.00052 0.00068 -0.00072
Hg2 0.00063 0.00011 -0.00030
Hg3 0.00483 -0.01599 -0.01473
Tl1 -0.00998 0.01015 -0.00592
Tl2 -0.01040 0.00886 -0.00561

Na2 moved by 0.01500 -0.00008 0.00011
Na1 -0.00014 0.00043 0.00046
Na2 -0.05211 0.00271 -0.00417
Na3 0.00014 0.00004 0.00066
Na4 0.00029 -0.00019 -0.00024
Zn1 0.00070 -0.00061 0.00020
Zn2 0.00007 0.00055 -0.00078
Zn3 0.00023 0.00030 -0.00052
Zn4 0.00121 0.00036 -0.00020
Zn5 -0.00014 0.00001 -0.00020
Zn6 0.00067 0.00066 0.00052
Zn7 0.00081 -0.00040 -0.00090
Zn8 0.00036 -0.00054 -0.00007
Zn9 0.00002 0.00019 -0.00093
Zn10 0.00062 0.00040 0.00013
Zn11 -0.00026 0.00002 0.00011
Zn12 0.00075 0.00082 0.00079
Ag1 -0.00166 0.00040 -0.00009
Ag2 -0.00136 0.00083 0.00150
Ag3 0.00032 -0.00046 0.00118
Au1 0.00166 0.00078 -0.00124
Au2 0.01361 0.00569 0.00690
Au3 -0.00080 -0.00049 0.00062
Au4 0.00074 -0.00071 -0.00019
Au5 0.00252 0.00173 -0.00059
Au6 0.00207 -0.00164 -0.00164
Au7 -0.00123 0.00222 -0.00475
Au8 0.00056 0.00130 0.00160
Au9 0.01155 0.00404 0.00107
Au10 -0.00354 0.00021 0.00049
Au11 0.00006 -0.00019 -0.00064
Au12 -0.00183 -0.00043 0.00009
Au13 0.00066 0.00038 -0.00060
Au14 -0.00050 -0.00089 0.00006
Au15 -0.00079 -0.00006 0.00014
Au16 0.00046 0.00022 -0.00001
Au17 0.00125 0.00340 -0.00260
Au18 -0.00052 -0.00016 0.00137
Au19 0.00010 0.00032 0.00087
Au20 -0.00042 0.00006 0.00055
Au21 0.00180 -0.00031 -0.00157
Au22 -0.00068 -0.00009 0.00127
Au23 0.00129 0.00014 0.00007
Au24 -0.00007 -0.00094 -0.00038
Au25 0.00234 -0.00059 -0.00014
Au26 -0.00217 0.00000 -0.00023
Au27 -0.00126 0.00628 -0.00144
Au28 0.00004 -0.00013 -0.00100
Au29 0.00130 0.00039 -0.00053
Au30 -0.00319 -0.00182 0.00105
Au31 0.00053 -0.00018 0.00074
Au32 0.00129 -0.00128 -0.00080
Au33 0.00289 -0.00096 -0.00151
Au34 -0.00263 -0.00058 0.00190
Au35 0.01302 -0.00619 -0.00720
Au36 -0.00006 0.00012 -0.00083
Hg1 0.00558 -0.00599 0.00634
Hg2 0.00073 0.00005 -0.00030
Hg3 0.00865 -0.00860 0.00499
Tl1 -0.00082 0.00109 0.00105
Tl2 -0.00468 -0.00171 -0.00043

Na2 moved by -0.01500 0.00008 -0.00011
Na1 -0.00018 0.00033 -0.00005
Na2 0.05222 -0.00257 0.00394
Na3 -0.00015 0.00031 0.00041
Na4 0.00001 0.00007 -0.00050
Zn1 -0.00155 -0.00071 -0.00003
Zn2 -0.00064 -0.00017 0.00013
Zn3 -0.00005 0.00020 -0.00002
Zn4 -0.00164 0.00065 -0.00014
Zn5 -0.00015 -0.00062 -0.00024
Zn6 -0.00034 -0.00028 0.00141
Zn7 0.00045 -0.00094 -0.00084
Zn8 0.00050 -0.00069 0.00007
Zn9 -0.00006 0.00012 -0.00042
Zn10 0.00065 0.00043 0.00018
Zn11 -0.00049 -0.00033 -0.00022
Zn12 0.00083 0.00068 0.00100
Ag1 -0.00170 0.00064 -0.00005
Ag2 -0.00139 0.00074 0.00153
Ag3 0.00012 -0.00024 0.00145
Au1 0.00145 0.00074 -0.00086
Au2 -0.01662 -0.00889 -0.00540
Au3 -0.00157 -0.00031 0.00018
Au4 0.00039 -0.00072 0.00034
Au5 0.00160 0.00193 -0.00089
Au6 -0.00665 0.00132 0.00183
Au7 0.00078 0.00058 0.00463
Au8 0.00046 0.00107 0.00127
Au9 -0.00427 -0.00319 -0.00474
Au10 -0.00352 -0.00117 0.00481
Au11 -0.00003 -0.00006 -0.00065
Au12 0.00040 -0.00097 0.00005
Au13 0.00073 -0.00012 -0.00038
Au14 -0.00050 -0.00085 -0.00009
Au15 -0.00095 0.00000 0.00012
Au16 -0.00007 0.00001 -0.00020
Au17 0.00160 -0.00177 -0.00099
Au18 -0.00065 -0.00033 0.00129
Au19 0.00006 0.00027 0.00073
Au20 -0.00081 0.00032 0.00078
Au21 0.00176 -0.00016 -0.00176
Au22 -0.00144 0.00028 0.00097
Au23 0.00125 0.00019 -0.00004
Au24 0.00003 -0.00096 -0.00029
Au25 0.00002 -0.00043 -0.00029
Au26 -0.00217 0.00013 -0.00034
Au27 -0.00007 -0.00399 0.00162
Au28 -0.00027 -0.00068 -0.00108
Au29 0.00119 0.00038 -0.00065
Au30 -0.00320 -0.00157 0.00107
Au31 -0.00002 0.00042 0.00045
Au32 0.00123 -0.00100 -0.00074
Au33 0.00280 -0.00100 -0.00149
Au34 -0.00275 -0.00056 0.00181
Au35 -0.01216 0.00759 0.00573
Au36 -0.00002 0.00009 -0.00093
Hg1 -0.00480 0.00797 -0.00726
Hg2 0.00064 0.00020 -0.00024
Hg3 -0.00228 0.00503 -0.01006
Tl1 -0.00059 0.00112 0.00118
Tl2 0.00262 0.00146 0.00289

Na2 moved by 0.00260 0.01477 -0.00007
Na1 -0.00015 0.00031 0.00025
Na2 -0.00648 -0.06078 -0.00704
Na3 -0.00011 0.00026 0.00045
Na4 0.00003 0.00002 -0.00045
Zn1 -0.00007 -0.00034 0.00033
Zn2 0.00027 0.00023 -0.00066
Zn3 0.00014 0.00021 -0.00023
Zn4 0.00010 0.00017 -0.00042
Zn5 0.00004 0.00101 -0.00013
Zn6 0.00062 0.00010 0.00070
Zn7 0.00086 -0.00038 -0.00075
Zn8 0.00051 -0.00043 -0.00046
Zn9 0.00000 0.00016 -0.00087
Zn10 0.00062 0.00045 0.00019
Zn11 -0.00013 0.00017 0.00019
Zn12 0.00092 0.00095 0.00034
Ag1 -0.00176 0.00068 -0.00004
Ag2 -0.00130 0.00073 0.00154
Ag3 0.00019 -0.00020 0.00150
Au1 0.00159 0.00087 -0.00115
Au2 0.00847 0.00134 0.00478
Au3 -0.00109 -0.00032 0.00040
Au4 0.00053 -0.00075 0.00014
Au5 0.00214 0.00191 -0.00084
Au6 -0.00297 -0.00070 0.00036
Au7 0.00040 0.00065 -0.00458
Au8 0.00053 0.00114 0.00148
Au9 0.00865 0.00164 -0.00006
Au10 -0.00307 -0.00057 0.00076
Au11 -0.00003 -0.00005 -0.00084
Au12 -0.00089 0.00744 0.00824
Au13 0.00084 0.00123 -0.00063
Au14 -0.00054 -0.00091 -0.00004
Au15 -0.00083 0.00002 0.00007
Au16 0.00043 0.00038 0.00015
Au17 0.00387 0.00868 -0.00469
Au18 -0.00068 -0.00014 0.00129
Au19 0.00005 0.00017 0.00049
Au20 -0.00055 0.00027 0.00084
Au21 0.00177 0.00011 -0.00184
Au22 -0.00115 0.00012 0.00113
Au23 0.00118 0.00014 0.00000
Au24 -0.00001 -0.00084 -0.00030
Au25 0.00142 -0.00032 -0.00003
Au26 -0.00217 0.00047 -0.00061
Au27 0.00400 0.01802 -0.00517
Au28 0.00012 0.00001 -0.00099
Au29 0.00124 0.00032 -0.00071
Au30 -0.00323 -0.00163 0.00089
Au31 0.00000 0.00012 0.00061
Au32 0.00114 -0.00079 -0.00072
Au33 0.00281 -0.00098 -0.00159
Au34 -0.00267 -0.00034 0.00201
Au35 -0.00393 0.00095 0.00141
Au36 0.00000 0.00000 -0.00090
Hg1 -0.00547 0.00381 -0.00537
Hg2 0.00070 0.00011 -0.00018
Hg3 -0.00281 0.00102 -0.00789
Tl1 -0.00082 0.00101 0.00142
Tl2 -0.00328 0.01310 0.01825

Na2 moved by -0.00260 -0.01477 0.00007
Na1 -0.00017 0.00045 0.00015
Na2 0.00693 0.06094 0.00619
Na3 0.00011 0.00009 0.00063
Na4 0.00026 -0.00014 -0.00028
Zn1 -0.00078 -0.00100 -0.00018
Zn2 -0.00084 0.00016 0.00002
Zn3 0.00004 0.00029 -0.00032
Zn4 -0.00053 0.00083 0.00008
Zn5 -0.00033 -0.00161 -0.00032
Zn6 -0.00030 0.00026 0.00124
Zn7 0.00041 -0.00097 -0.00098
Zn8 0.00036 -0.00080 0.00045
Zn9 -0.00005 0.00014 -0.00047
Zn10 0.00064 0.00038 0.00012
Zn11 -0.00064 -0.00048 -0.00030
Zn12 0.00066 0.00055 0.00147
Ag1 -0.00159 0.00036 -0.00010
Ag2 -0.00145 0.00083 0.00149
Ag3 0.00026 -0.00049 0.00113
Au1 0.00152 0.00065 -0.00094
Au2 -0.01103 -0.00416 -0.00307
Au3 -0.00128 -0.00048 0.00040
Au4 0.00059 -0.00068 0.00001
Au5 0.00199 0.00174 -0.00064
Au6 -0.00135 0.00027 -0.00028
Au7 -0.00081 0.00210 0.00446
Au8 0.00048 0.00122 0.00140
Au9 -0.00164 -0.00099 -0.00371
Au10 -0.00401 -0.00038 0.00453
Au11 0.00006 -0.00020 -0.00045
Au12 -0.00053 -0.00918 -0.00851
Au13 0.00055 -0.00099 -0.00035
Au14 -0.00046 -0.00082 0.00000
Au15 -0.00091 -0.00008 0.00019
Au16 -0.00003 -0.00014 -0.00035
Au17 -0.00087 -0.00662 0.00093
Au18 -0.00050 -0.00035 0.00137
Au19 0.00011 0.00043 0.00111
Au20 -0.00068 0.00012 0.00048
Au21 0.00179 -0.00057 -0.00150
Au22 -0.00097 0.00006 0.00111
Au23 0.00136 0.00018 0.00003
Au24 -0.00003 -0.00106 -0.00036
Au25 0.00093 -0.00068 -0.00038
Au26 -0.00216 -0.00033 0.00004
Au27 -0.00565 -0.01662 0.00568
Au28 -0.00036 -0.00080 -0.00111
Au29 0.00126 0.00045 -0.00047
Au30 -0.00316 -0.00176 0.00124
Au31 0.00052 0.00011 0.00057
Au32 0.00138 -0.00150 -0.00082
Au33 0.00287 -0.00098 -0.00142
Au34 -0.00272 -0.00081 0.00169
Au35 0.00424 0.00085 -0.00254
Au36 -0.00008 0.00020 -0.00086
Hg1 0.00622 -0.00203 0.00457
Hg2 0.00068 0.00015 -0.00036
Hg3 0.00918 -0.00436 0.00269
Tl1 -0.00059 0.00121 0.00080
Tl2 0.00109 -0.01297 -0.01518

Na2 moved by 0.00408 0.00077 0.01441
Na1 0.00005 0.00048 0.00072
Na2 -0.01746 -0.00894 -0.05865
Na3 0.00016 0.00005 0.00068
Na4 0.00029 -0.00022 -0.00021
Zn1 -0.00023 -0.00042 0.00047
Zn2 -0.00044 0.00021 -0.00062
Zn3 -0.00010 0.00039 -0.00010
Zn4 0.00033 0.00022 -0.00048
Zn5 -0.00009 -0.00011 -0.00033
Zn6 -0.00030 0.00002 0.00085
Zn7 0.00064 -0.00058 -0.00093
Zn8 0.00034 -0.00106 0.00022
Zn9 -0.00012 0.00013 -0.00009
Zn10 0.00067 0.00045 0.00014
Zn11 -0.00015 0.00014 0.00021
Zn12 0.00074 0.00053 0.00101
Ag1 -0.00165 0.00047 -0.00016
Ag2 -0.00137 0.00079 0.00153
Ag3 0.00012 -0.00019 0.00140
Au1 0.00145 0.00058 -0.00046
Au2 0.00882 0.00329 0.00288
Au3 -0.00082 -0.00050 0.00056
Au4 0.00041 -0.00061 0.00034
Au5 0.00239 0.00177 -0.00061
Au6 -0.00309 0.00006 -0.00028
Au7 -0.00470 -0.00156 0.01529
Au8 0.00076 0.00131 0.00176
Au9 0.00835 0.00249 -0.00118
Au10 -0.00539 -0.00215 0.00724
Au11 0.00008 -0.00036 -0.00029
Au12 -0.00120 0.00762 0.00642
Au13 0.00065 0.00021 -0.00039
Au14 -0.00045 -0.00084 0.00004
Au15 -0.00081 -0.00007 0.00022
Au16 0.00042 0.00030 0.00015
Au17 0.00081 -0.00061 -0.00202
Au18 -0.00057 -0.00021 0.00136
Au19 0.00009 0.00000 0.00067
Au20 -0.00053 0.00030 0.00068
Au21 0.00187 -0.00047 -0.00156
Au22 -0.00098 -0.00006 0.00132
Au23 0.00125 0.00016 0.00003
Au24 -0.00007 -0.00080 -0.00010
Au25 0.00140 -0.00034 -0.00002
Au26 -0.00203 -0.00016 -0.00023
Au27 -0.00200 -0.00169 -0.00053
Au28 -0.00001 -0.00025 -0.00104
Au29 0.00125 0.00024 -0.00058
Au30 -0.00321 -0.00193 0.00129
Au31 0.00031 0.00000 0.00077
Au32 0.00123 -0.00114 -0.00086
Au33 0.00297 -0.00091 -0.00138
Au34 -0.00264 -0.00041 0.00200
Au35 -0.00279 0.00216 -0.00092
Au36 -0.00002 0.00012 -0.00085
Hg1 0.00792 -0.00678 0.00489
Hg2 0.00066 0.00015 -0.00023
Hg3 0.01131 -0.00944 0.00370
Tl1 -0.00084 0.00140 0.00162
Tl2 -0.00367 0.01681 0.01464

Na2 moved by -0.00408 -0.00077 -0.01441
Na1 -0.00036 0.00028 -0.00029
Na2 0.01766 0.00840 0.05834
Na3 -0.00016 0.00031 0.00039
Na4 0.00000 0.00009 -0.00052
Zn1 -0.00063 -0.00092 -0.00033
Zn2 -0.00013 0.00018 -0.00003
Zn3 0.00027 0.00012 -0.00045
Zn4 -0.00076 0.00079 0.00014
Zn5 -0.00020 -0.00051 -0.00011
Zn6 0.00062 0.00035 0.00110
Zn7 0.00063 -0.00077 -0.00081
Zn8 0.00052 -0.00015 -0.00022
Zn9 0.00008 0.00018 -0.00124
Zn10 0.00059 0.00038 0.00017
Zn11 -0.00061 -0.00045 -0.00032
Zn12 0.00085 0.00096 0.00078
Ag1 -0.00171 0.00057 0.00002
Ag2 -0.00138 0.00078 0.00150
Ag3 0.00033 -0.00051 0.00123
Au1 0.00167 0.00094 -0.00166
Au2 -0.01140 -0.00624 -0.00104
Au3 -0.00155 -0.00030 0.00024
Au4 0.00072 -0.00083 -0.00019
Au5 0.00174 0.00189 -0.00087
Au6 -0.00123 -0.00048 0.00035
Au7 0.00456 0.00452 -0.01612
Au8 0.00025 0.00106 0.00112
Au9 -0.00136 -0.00179 -0.00266
Au10 -0.00178 0.00112 -0.00175
Au11 -0.00005 0.00012 -0.00100
Au12 -0.00019 -0.00940 -0.00651
Au13 0.00074 0.00006 -0.00059
Au14 -0.00055 -0.00090 -0.00007
Au15 -0.00093 0.00001 0.00004
Au16 -0.00002 -0.00006 -0.00036
Au17 0.00206 0.00222 -0.00155
Au18 -0.00061 -0.00028 0.00130
Au19 0.00007 0.00059 0.00093
Au20 -0.00069 0.00009 0.00064
Au21 0.00169 0.00000 -0.00178
Au22 -0.00114 0.00024 0.00093
Au23 0.00129 0.00017 0.00000
Au24 0.00003 -0.00110 -0.00056
Au25 0.00095 -0.00066 -0.00039
Au26 -0.00231 0.00030 -0.00035
Au27 0.00062 0.00403 0.00067
Au28 -0.00023 -0.00055 -0.00105
Au29 0.00124 0.00053 -0.00060
Au30 -0.00318 -0.00146 0.00084
Au31 0.00021 0.00023 0.00041
Au32 0.00129 -0.00114 -0.00067
Au33 0.00272 -0.00105 -0.00162
Au34 -0.00275 -0.00073 0.00170
Au35 0.00308 -0.00040 -0.00018
Au36 -0.00006 0.00009 -0.00091
Hg1 -0.00729 0.00882 -0.00572
Hg2 0.00071 0.00011 -0.00032
Hg3 -0.00478 0.00581 -0.00885
Tl1 -0.00057 0.00081 0.00061
Tl2 0.00145 -0.01643 -0.01178

Na3 moved by 0.01500 -0.00008 0.00011
Na1 -0.00022 0.00028 0.00010
Na2 0.00022 -0.00027 -0.00015
Na3 -0.05605 -0.00024 -0.00267
Na4 0.00027 -0.00019 -0.00025
Zn1 -0.00036 -0.00064 -0.00023
Zn2 -0.00029 0.00018 -0.00031
Zn3 0.00022 0.00042 -0.00015
Zn4 -0.00029 0.00059 -0.00026
Zn5 0.00107 -0.00032 -0.00015
Zn6 0.00057 0.00061 0.00056
Zn7 0.00079 -0.00061 -0.00119
Zn8 0.00174 -0.00075 -0.00001
Zn9 0.00000 0.00048 -0.00069
Zn10 0.00122 0.00086 -0.00036
Zn11 -0.00014 0.00019 -0.00010
Zn12 0.00075 0.00082 0.00078
Ag1 -0.00178 0.00059 0.00005
Ag2 -0.00348 0.00035 0.00092
Ag3 0.00019 -0.00048 0.00127
Au1 0.00258 0.00076 -0.00099
Au2 -0.00115 -0.00144 0.00096
Au3 -0.00189 0.00456 -0.00098
Au4 0.00076 -0.00048 0.00013
Au5 0.00211 0.00184 -0.00069
Au6 -0.00214 -0.00036 0.00007
Au7 0.00011 0.00114 0.00003
Au8 0.00051 0.00100 0.00137
Au9 0.00349 0.00031 -0.00191
Au10 -0.00352 -0.00049 0.00265
Au11 0.01115 -0.00646 -0.00636
Au12 -0.00070 -0.00070 0.00009
Au13 0.00079 0.00015 -0.00067
Au14 0.01274 0.00562 0.00601
Au15 -0.00052 -0.00012 0.00031
Au16 0.00042 0.00010 -0.00032
Au17 0.00190 0.00068 -0.00167
Au18 0.00721 -0.00316 -0.00191
Au19 -0.00076 0.00096 -0.00354
Au20 -0.00055 0.00028 0.00079
Au21 0.01255 0.00465 0.00224
Au22 -0.00112 0.00099 -0.00239
Au23 0.00132 0.00009 0.00005
Au24 -0.00092 -0.00066 -0.00027
Au25 0.00113 -0.00022 -0.00029
Au26 -0.00219 0.00001 -0.00018
Au27 -0.00066 0.00113 0.00011
Au28 0.00000 -0.00036 -0.00100
Au29 0.00100 0.00458 -0.00192
Au30 -0.00309 -0.00160 0.00110
Au31 0.00026 0.00009 0.00063
Au32 0.00134 -0.00121 -0.00083
Au33 0.00284 -0.00105 -0.00142
Au34 -0.00225 -0.00066 0.00192
Au35 0.00019 0.00080 -0.00053
Au36 -0.00012 0.00014 -0.00096
Hg1 0.00575 -0.00576 0.00684
Hg2 0.00567 -0.00628 0.00663
Hg3 0.00317 -0.00169 -0.00264
Tl1 -0.00069 0.00110 0.00114
Tl2 -0.00114 -0.00014 0.00123

Na3 moved by -0.01500 0.00008 -0.00011
Na1 -0.00010 0.00048 0.00030
Na2 -0.00007 0.00000 -0.00043
Na3 0.05607 0.00079 0.00391
Na4 0.00002 0.00007 -0.00049
Zn1 -0.00050 -0.00069 0.00038
Zn2 -0.00027 0.00021 -0.00034
Zn3 -0.00004 0.00008 -0.00041
Zn4 -0.00014 0.00041 -0.00009
Zn5 -0.00137 -0.00027 -0.00028
Zn6 -0.00026 -0.00025 0.00140
Zn7 0.00047 -0.00074 -0.00054
Zn8 -0.00088 -0.00047 0.00001
Zn9 -0.00005 -0.00018 -0.00065
Zn10 0.00006 -0.00001 0.00065
Zn11 -0.00062 -0.00049 -0.00001
Zn12 0.00083 0.00068 0.00102
Ag1 -0.00158 0.00045 -0.00020
Ag2 0.00074 0.00113 0.00203
Ag3 0.00026 -0.00022 0.00136
Au1 0.00053 0.00074 -0.00112
Au2 -0.00119 -0.00139 0.00085
Au3 -0.00042 -0.00533 0.00177
Au4 0.00037 -0.00096 0.00002
Au5 0.00202 0.00181 -0.00079
Au6 -0.00219 -0.00006 0.00002
Au7 -0.00051 0.00166 -0.00019
Au8 0.00050 0.00137 0.00150
Au9 0.00338 0.00033 -0.00191
Au10 -0.00355 -0.00047 0.00264
Au11 -0.01067 0.00591 0.00479
Au12 -0.00073 -0.00076 -0.00001
Au13 0.00061 0.00012 -0.00031
Au14 -0.01434 -0.00769 -0.00634
Au15 -0.00122 0.00005 -0.00006
Au16 -0.00003 0.00014 0.00011
Au17 0.00097 0.00094 -0.00191
Au18 -0.00880 0.00283 0.00476
Au19 0.00087 -0.00037 0.00517
Au20 -0.00067 0.00011 0.00053
Au21 -0.00848 -0.00485 -0.00537
Au22 -0.00097 -0.00081 0.00465
Au23 0.00123 0.00024 -0.00002
Au24 0.00089 -0.00119 -0.00035
Au25 0.00122 -0.00078 -0.00012
Au26 -0.00214 0.00013 -0.00040
Au27 -0.00073 0.00114 0.00008
Au28 -0.00024 -0.00044 -0.00109
Au29 0.00146 -0.00381 0.00073
Au30 -0.00330 -0.00179 0.00102
Au31 0.00026 0.00015 0.00056
Au32 0.00118 -0.00108 -0.00071
Au33 0.00285 -0.00091 -0.00158
Au34 -0.00313 -0.00047 0.00178
Au35 0.00015 0.00093 -0.00061
Au36 0.00004 0.00006 -0.00080
Hg1 -0.00481 0.00737 -0.00737
Hg2 -0.00436 0.00671 -0.00735
Hg3 0.00310 -0.00168 -0.00264
Tl1 -0.00072 0.00112 0.00109
Tl2 -0.00096 0.00001 0.00135

Na3 moved by 0.00260 0.01477 -0.00007
Na1 -0.00028 0.00046 0.00029
Na2 -0.00004 -0.00005 -0.00037
Na3 -0.01049 -0.06063 -0.00012
Na4 0.00005 0.00001 -0.00047
Zn1 -0.00037 -0.00070 -0.00016
Zn2 -0.00031 0.00022 -0.00029
Zn3 0.00032 0.00055 -0.00008
Zn4 -0.00009 0.00070 -0.00077
Zn5 0.00020 -0.00005 0.00000
Zn6 0.00071 0.00021 0.00065
Zn7 0.00061 -0.00076 -0.00078
Zn8 0.00069 -0.00092 -0.00021
Zn9 0.00018 0.00154 -0.00066
Zn10 0.00113 0.00027 -0.00020
Zn11 0.00007 0.00024 0.00003
Zn12 0.00090 0.00088 0.00047
Ag1 -0.00172 0.00044 -0.00012
Ag2 -0.00229 0.01094 0.01332
Ag3 0.00016 -0.00024 0.00143
Au1 0.00178 0.00096 -0.00087
Au2 -0.00123 -0.00109 0.00065
Au3 0.00320 0.01649 -0.00456
Au4 0.00078 -0.00036 0.00012
Au5 0.00208 0.00187 -0.00072
Au6 -0.00221 -0.00014 -0.00014
Au7 -0.00043 0.00142 -0.00007
Au8 0.00037 0.00160 0.00144
Au9 0.00347 0.00032 -0.00203
Au10 -0.00356 -0.00033 0.00272
Au11 -0.00371 0.00015 0.00124
Au12 -0.00066 -0.00083 0.00001
Au13 0.00074 0.00019 -0.00057
Au14 0.00829 0.00170 0.00396
Au15 -0.00076 -0.00001 0.00015
Au16 0.00018 0.00007 -0.00006
Au17 0.00154 0.00094 -0.00187
Au18 -0.00172 -0.00083 0.00197
Au19 0.00051 -0.00043 -0.00279
Au20 -0.00055 0.00010 0.00067
Au21 0.00848 0.00153 0.00080
Au22 -0.00020 0.00028 -0.00213
Au23 0.00118 0.00024 -0.00014
Au24 -0.00005 0.00606 0.00695
Au25 0.00127 0.00041 -0.00030
Au26 -0.00220 0.00004 -0.00032
Au27 -0.00069 0.00117 0.00002
Au28 0.00004 -0.00021 -0.00083
Au29 0.00509 0.01293 -0.00491
Au30 -0.00322 -0.00162 0.00103
Au31 0.00021 0.00046 0.00081
Au32 0.00119 -0.00106 -0.00055
Au33 0.00285 -0.00068 -0.00171
Au34 -0.00281 -0.00052 0.00187
Au35 0.00005 0.00088 -0.00054
Au36 -0.00007 0.00020 -0.00066
Hg1 -0.00511 0.00321 -0.00526
Hg2 -0.00490 0.00251 -0.00537
Hg3 0.00317 -0.00169 -0.00259
Tl1 -0.00067 0.00112 0.00112
Tl2 -0.00118 -0.00015 0.00155

Na3 moved by -0.00260 -0.01477 0.00007
Na1 -0.00004 0.00030 0.00011
Na2 0.00018 -0.00022 -0.00021
Na3 0.01058 0.06123 0.00110
Na4 0.00025 -0.00014 -0.00026
Zn1 -0.00049 -0.00064 0.00031
Zn2 -0.00026 0.00016 -0.00036
Zn3 -0.00015 -0.00004 -0.00047
Zn4 -0.00035 0.00031 0.00045
Zn5 -0.00049 -0.00056 -0.00045
Zn6 -0.00040 0.00016 0.00130
Zn7 0.00066 -0.00059 -0.00096
Zn8 0.00016 -0.00030 0.00021
Zn9 -0.00023 -0.00122 -0.00069
Zn10 0.00014 0.00056 0.00051
Zn11 -0.00082 -0.00055 -0.00013
Zn12 0.00069 0.00061 0.00131
Ag1 -0.00164 0.00061 -0.00002
Ag2 -0.00051 -0.00915 -0.00990
Ag3 0.00028 -0.00045 0.00120
Au1 0.00133 0.00056 -0.00123
Au2 -0.00111 -0.00174 0.00116
Au3 -0.00582 -0.01818 0.00566
Au4 0.00034 -0.00107 0.00003
Au5 0.00205 0.00178 -0.00076
Au6 -0.00212 -0.00028 0.00022
Au7 0.00003 0.00138 -0.00009
Au8 0.00064 0.00077 0.00143
Au9 0.00339 0.00033 -0.00179
Au10 -0.00352 -0.00064 0.00256
Au11 0.00373 -0.00034 -0.00252
Au12 -0.00077 -0.00064 0.00007
Au13 0.00065 0.00007 -0.00040
Au14 -0.00950 -0.00343 -0.00409
Au15 -0.00098 -0.00005 0.00011
Au16 0.00021 0.00017 -0.00014
Au17 0.00133 0.00068 -0.00171
Au18 0.00057 0.00030 0.00068
Au19 -0.00036 0.00097 0.00443
Au20 -0.00068 0.00028 0.00066
Au21 -0.00475 -0.00200 -0.00408
Au22 -0.00192 -0.00008 0.00438
Au23 0.00137 0.00009 0.00017
Au24 0.00002 -0.00820 -0.00793
Au25 0.00107 -0.00144 -0.00010
Au26 -0.00214 0.00010 -0.00025
Au27 -0.00070 0.00110 0.00016
Au28 -0.00028 -0.00058 -0.00126
Au29 -0.00238 -0.01151 0.00347
Au30 -0.00316 -0.00176 0.00108
Au31 0.00030 -0.00022 0.00038
Au32 0.00133 -0.00123 -0.00099
Au33 0.00284 -0.00128 -0.00130
Au34 -0.00257 -0.00062 0.00184
Au35 0.00028 0.00085 -0.00061
Au36 -0.00001 0.00000 -0.00110
Hg1 0.00605 -0.00139 0.00461
Hg2 0.00619 -0.00227 0.00476
Hg3 0.00311 -0.00168 -0.00269
Tl1 -0.00074 0.00110 0.00111
Tl2 -0.00092 0.00003 0.00102

Na3 moved by 0.00408 0.00077 0.01441
Na1 -0.00029 0.00045 0.00027
Na2 0.00022 -0.00027 -0.00014
Na3 -0.01799 -0.00365 -0.05551
Na4 0.00030 -0.00019 -0.00022
Zn1 -0.00054 -0.00074 0.00077
Zn2 -0.00027 0.00022 -0.00033
Zn3 0.00030 0.00054 -0.00003
Zn4 -0.00029 0.00028 -0.00006
Zn5 0.00007 -0.00011 0.00013
Zn6 -0.00001 0.00012 0.00065
Zn7 0.00031 -0.00056 -0.00061
Zn8 0.00096 -0.00088 -0.00024
Zn9 0.00002 0.00034 -0.00076
Zn10 0.00018 0.00024 -0.00003
Zn11 -0.00033 0.00002 -0.00017
Zn12 0.00072 0.00031 0.00113
Ag1 -0.00166 0.00068 0.00006
Ag2 -0.00266 0.01276 0.01099
Ag3 0.00024 -0.00042 0.00119
Au1 0.00179 0.00096 -0.00081
Au2 -0.00108 -0.00161 0.00096
Au3 -0.00229 -0.00292 -0.00032
Au4 0.00066 -0.00060 0.00006
Au5 0.00211 0.00183 -0.00064
Au6 -0.00215 -0.00050 0.00034
Au7 -0.00014 0.00131 0.00007
Au8 0.00046 0.00118 0.00128
Au9 0.00354 0.00035 -0.00181
Au10 -0.00356 -0.00043 0.00271
Au11 -0.00273 0.00116 -0.00082
Au12 -0.00071 -0.00072 0.00010
Au13 0.00062 -0.00002 -0.00003
Au14 0.00890 0.00370 0.00234
Au15 -0.00053 -0.00014 0.00027
Au16 -0.00001 0.00014 0.00022
Au17 0.00176 0.00075 -0.00171
Au18 -0.00173 0.00027 0.00094
Au19 -0.00396 -0.00199 0.01475
Au20 -0.00035 0.00024 0.00096
Au21 0.00823 0.00272 -0.00072
Au22 -0.00422 -0.00209 0.00886
Au23 0.00135 -0.00005 0.00042
Au24 -0.00034 0.00634 0.00543
Au25 0.00113 -0.00037 -0.00017
Au26 -0.00205 0.00008 -0.00027
Au27 -0.00074 0.00110 0.00015
Au28 -0.00001 -0.00023 -0.00085
Au29 0.00021 -0.00190 -0.00081
Au30 -0.00314 -0.00170 0.00108
Au31 0.00024 0.00032 0.00090
Au32 0.00113 -0.00090 -0.00067
Au33 0.00292 -0.00122 -0.00141
Au34 -0.00257 -0.00067 0.00199
Au35 0.00019 0.00086 -0.00054
Au36 -0.00017 0.00022 -0.00064
Hg1 0.00848 -0.00691 0.00558
Hg2 0.00818 -0.00728 0.00546
Hg3 0.00314 -0.00167 -0.00261
Tl1 -0.00070 0.00108 0.00111
Tl2 -0.00115 0.00018 0.00176

Na3 moved by -0.00408 -0.00077 -0.01441
Na1 -0.00003 0.00030 0.00013
Na2 -0.00008 0.00001 -0.00043
Na3 0.01806 0.00391 0.05684
Na4 0.00000 0.00007 -0.00051
Zn1 -0.00031 -0.00059 -0.00061
Zn2 -0.00030 0.00017 -0.00032
Zn3 -0.00013 -0.00004 -0.00053
Zn4 -0.00014 0.00072 -0.00028
Zn5 -0.00035 -0.00050 -0.00058
Zn6 0.00033 0.00025 0.00130
Zn7 0.00095 -0.00078 -0.00113
Zn8 -0.00010 -0.00035 0.00024
Zn9 -0.00007 -0.00005 -0.00058
Zn10 0.00108 0.00059 0.00035
Zn11 -0.00043 -0.00034 0.00006
Zn12 0.00086 0.00119 0.00067
Ag1 -0.00170 0.00037 -0.00019
Ag2 -0.00016 -0.01082 -0.00775
Ag3 0.00020 -0.00028 0.00144
Au1 0.00132 0.00056 -0.00128
Au2 -0.00126 -0.00123 0.00085
Au3 -0.00006 0.00220 0.00108
Au4 0.00046 -0.00083 0.00008
Au5 0.00202 0.00182 -0.00085
Au6 -0.00219 0.00008 -0.00025
Au7 -0.00026 0.00150 -0.00023
Au8 0.00055 0.00119 0.00159
Au9 0.00332 0.00030 -0.00201
Au10 -0.00352 -0.00054 0.00257
Au11 0.00272 -0.00139 -0.00042
Au12 -0.00072 -0.00074 -0.00002
Au13 0.00078 0.00029 -0.00097
Au14 -0.01016 -0.00556 -0.00237
Au15 -0.00122 0.00008 -0.00001
Au16 0.00041 0.00009 -0.00043
Au17 0.00111 0.00088 -0.00188
Au18 0.00058 -0.00078 0.00170
Au19 0.00436 0.00270 -0.01379
Au20 -0.00087 0.00014 0.00036
Au21 -0.00451 -0.00312 -0.00264
Au22 0.00193 0.00215 -0.00629
Au23 0.00119 0.00038 -0.00039
Au24 0.00032 -0.00852 -0.00626
Au25 0.00122 -0.00063 -0.00024
Au26 -0.00229 0.00005 -0.00030
Au27 -0.00065 0.00117 0.00004
Au28 -0.00022 -0.00056 -0.00124
Au29 0.00228 0.00263 -0.00034
Au30 -0.00325 -0.00168 0.00104
Au31 0.00027 -0.00008 0.00029
Au32 0.00139 -0.00139 -0.00087
Au33 0.00276 -0.00073 -0.00160
Au34 -0.00282 -0.00046 0.00172
Au35 0.00014 0.00087 -0.00061
Au36 0.00008 -0.00001 -0.00111
Hg1 -0.00738 0.00844 -0.00617
Hg2 -0.00704 0.00779 -0.00612
Hg3 0.00314 -0.00171 -0.00268
Tl1 -0.00071 0.00114 0.00112
Tl2 -0.00094 -0.00031 0.00081

Na4 moved by 0.01500 -0.00008 0.00011
Na1 -0.00010 0.00015 0.00016
Na2 0.00021 -0.00027 -0.00017
Na3 0.00013 0.00006 0.00067
Na4 -0.05164 0.00086 -0.00410
Zn1 -0.00042 -0.00031 0.00007
Zn2 0.00029 0.00073 -0.00089
Zn3 0.00025 0.00050 -0.00030
Zn4 -0.00026 0.00057 -0.00022
Zn5 -0.00009 -0.00028 -0.00047
Zn6 0.00015 0.00018 0.00094
Zn7 0.00078 -0.00048 -0.00074
Zn8 0.00038 -0.00054 -0.00015
Zn9 0.00109 0.00017 -0.00060
Zn10 0.00100 0.00073 -0.00025
Zn11 -0.00023 -0.00011 -0.00030
Zn12 0.00224 0.00063 0.00089
Ag1 -0.00158 0.00041 -0.00021
Ag2 -0.00144 0.00076 0.00145
Ag3 0.00019 -0.00033 0.00144
Au1 0.00153 0.00104 -0.00114
Au2 -0.00115 -0.00146 0.00098
Au3 -0.00111 -0.00043 0.00043
Au4 0.00083 -0.00060 0.00018
Au5 0.00192 0.00490 -0.00172
Au6 -0.00203 -0.00009 0.00008
Au7 -0.00017 0.00141 -0.00001
Au8 0.00068 0.00104 0.00131
Au9 0.00344 0.00024 -0.00181
Au10 -0.00309 -0.00058 0.00266
Au11 0.00004 -0.00014 -0.00061
Au12 -0.00079 -0.00069 0.00001
Au13 0.00188 0.00004 -0.00045
Au14 -0.00048 -0.00093 0.00003
Au15 -0.00146 0.00610 -0.00166
Au16 0.00035 0.00038 -0.00006
Au17 0.00145 0.00082 -0.00174
Au18 -0.00056 -0.00034 0.00133
Au19 0.00039 0.00005 0.00091
Au20 -0.00063 -0.00002 0.00062
Au21 0.00178 -0.00022 -0.00166
Au22 -0.00104 0.00010 0.00114
Au23 0.01468 -0.00725 -0.00645
Au24 0.00002 -0.00093 -0.00027
Au25 0.00126 -0.00049 -0.00044
Au26 0.01216 0.00694 0.00578
Au27 -0.00032 0.00104 0.00039
Au28 0.00007 -0.00044 -0.00131
Au29 0.00163 0.00022 -0.00038
Au30 0.00145 -0.00328 -0.00087
Au31 -0.00077 0.00088 -0.00421
Au32 0.00126 -0.00107 -0.00062
Au33 0.01078 0.00256 0.00151
Au34 -0.00280 -0.00006 0.00019
Au35 0.00021 0.00080 -0.00056
Au36 -0.00097 0.00049 -0.00073
Hg1 0.00051 0.00084 -0.00039
Hg2 0.00532 -0.00595 0.00670
Hg3 0.00825 -0.00845 0.00423
Tl1 -0.00441 0.00018 0.00009
Tl2 -0.00104 -0.00008 0.00132

Na4 moved by -0.01500 0.00008 -0.00011
Na1 -0.00022 0.00062 0.00024
Na2 -0.00007 0.00001 -0.00041
Na3 -0.00013 0.00030 0.00041
Na4 0.05187 -0.00058 0.00374
Zn1 -0.00044 -0.00103 0.00008
Zn2 -0.00083 -0.00033 0.00022
Zn3 -0.00008 0.00001 -0.00025
Zn4 -0.00017 0.00043 -0.00012
Zn5 -0.00020 -0.00033 0.00002
Zn6 0.00016 0.00019 0.00101
Zn7 0.00049 -0.00087 -0.00100
Zn8 0.00048 -0.00069 0.00015
Zn9 -0.00113 0.00016 -0.00073
Zn10 0.00026 0.00010 0.00057
Zn11 -0.00052 -0.00020 0.00020
Zn12 -0.00066 0.00087 0.00091
Ag1 -0.00178 0.00062 0.00006
Ag2 -0.00131 0.00081 0.00158
Ag3 0.00025 -0.00037 0.00119
Au1 0.00158 0.00048 -0.00096
Au2 -0.00119 -0.00137 0.00083
Au3 -0.00126 -0.00037 0.00038
Au4 0.00030 -0.00083 -0.00003
Au5 0.00218 -0.00125 0.00024
Au6 -0.00230 -0.00032 0.00000
Au7 -0.00023 0.00139 -0.00014
Au8 0.00034 0.00133 0.00156
Au9 0.00343 0.00041 -0.00202
Au10 -0.00398 -0.00037 0.00262
Au11 -0.00001 -0.00011 -0.00068
Au12 -0.00064 -0.00077 0.00007
Au13 -0.00049 0.00021 -0.00054
Au14 -0.00052 -0.00081 -0.00007
Au15 -0.00020 -0.00614 0.00191
Au16 0.00004 -0.00015 -0.00014
Au17 0.00141 0.00081 -0.00184
Au18 -0.00062 -0.00015 0.00133
Au19 -0.00023 0.00054 0.00068
Au20 -0.00060 0.00041 0.00070
Au21 0.00178 -0.00025 -0.00167
Au22 -0.00108 0.00009 0.00110
Au23 -0.01159 0.00722 0.00617
Au24 -0.00006 -0.00097 -0.00039
Au25 0.00109 -0.00051 0.00003
Au26 -0.01714 -0.00715 -0.00666
Au27 -0.00108 0.00123 -0.00020
Au28 -0.00031 -0.00036 -0.00078
Au29 0.00087 0.00055 -0.00080
Au30 -0.00810 -0.00002 0.00312
Au31 0.00123 -0.00065 0.00544
Au32 0.00126 -0.00122 -0.00091
Au33 -0.00469 -0.00432 -0.00435
Au34 -0.00257 -0.00108 0.00352
Au35 0.00013 0.00093 -0.00059
Au36 0.00089 -0.00023 -0.00097
Hg1 0.00034 0.00095 -0.00033
Hg2 -0.00388 0.00605 -0.00706
Hg3 -0.00206 0.00526 -0.00970
Tl1 0.00302 0.00191 0.00202
Tl2 -0.00105 -0.00004 0.00126

Na4 moved by 0.00260 0.01477 -0.00007
Na1 -0.00035 0.00067 0.00028
Na2 -0.00003 -0.00005 -0.00040
Na3 -0.00011 0.00025 0.00046
Na4 -0.00824 -0.06273 -0.00601
Zn1 -0.00024 0.00069 0.00013
Zn2 0.00018 0.00010 -0.00062
Zn3 0.00033 0.00050 -0.00016
Zn4 -0.00013 0.00065 -0.00059
Zn5 -0.00009 -0.00030 -0.00043
Zn6 0.00016 0.00021 0.00101
Zn7 0.00088 -0.00035 -0.00066
Zn8 0.00057 -0.00039 -0.00065
Zn9 0.00031 0.00041 -0.00044
Zn10 0.00119 0.00045 -0.00015
Zn11 -0.00032 -0.00019 -0.00003
Zn12 0.00105 0.00039 0.00066
Ag1 -0.00172 0.00065 0.00010
Ag2 -0.00144 0.00076 0.00163
Ag3 0.00019 -0.00042 0.00126
Au1 0.00170 0.00192 -0.00116
Au2 -0.00121 -0.00147 0.00091
Au3 -0.00120 -0.00033 0.00036
Au4 0.00077 -0.00048 0.00029
Au5 0.00484 0.01131 -0.00401
Au6 -0.00220 -0.00011 0.00002
Au7 -0.00023 0.00127 -0.00034
Au8 0.00050 0.00128 0.00159
Au9 0.00346 0.00064 -0.00209
Au10 -0.00356 -0.00043 0.00262
Au11 -0.00010 -0.00017 -0.00063
Au12 -0.00071 -0.00059 0.00008
Au13 0.00091 0.00031 -0.00032
Au14 -0.00057 -0.00049 -0.00027
Au15 0.00473 0.01947 -0.00605
Au16 0.00043 0.00053 -0.00003
Au17 0.00143 0.00076 -0.00184
Au18 -0.00066 -0.00016 0.00115
Au19 -0.00012 0.00028 0.00081
Au20 -0.00073 0.00055 0.00070
Au21 0.00174 -0.00027 -0.00173
Au22 -0.00103 0.00041 0.00130
Au23 -0.00312 0.00040 0.00203
Au24 0.00003 -0.00104 -0.00036
Au25 0.00123 -0.00045 -0.00035
Au26 0.00711 0.00265 0.00363
Au27 -0.00059 0.00120 0.00009
Au28 -0.00010 -0.00046 -0.00102
Au29 0.00131 0.00047 -0.00067
Au30 -0.00386 -0.00214 0.00131
Au31 0.00083 -0.00089 -0.00374
Au32 0.00130 -0.00117 -0.00069
Au33 0.00777 0.00022 0.00030
Au34 -0.00233 -0.00062 0.00039
Au35 0.00009 0.00095 -0.00075
Au36 -0.00008 0.00709 0.00654
Hg1 0.00047 0.00089 -0.00032
Hg2 -0.00445 0.00237 -0.00510
Hg3 -0.00252 0.00095 -0.00745
Tl1 -0.00248 0.01409 0.01803
Tl2 -0.00102 -0.00007 0.00131

Na4 moved by -0.00260 -0.01477 0.00007
Na1 0.00001 0.00010 0.00013
Na2 0.00017 -0.00021 -0.00018
Na3 0.00010 0.00010 0.00062
Na4 0.00886 0.06303 0.00491
Zn1 -0.00061 -0.00202 0.00001
Zn2 -0.00074 0.00028 -0.00004
Zn3 -0.00015 0.00000 -0.00039
Zn4 -0.00030 0.00035 0.00024
Zn5 -0.00020 -0.00031 -0.00002
Zn6 0.00015 0.00016 0.00093
Zn7 0.00038 -0.00100 -0.00108
Zn8 0.00029 -0.00083 0.00067
Zn9 -0.00035 -0.00011 -0.00091
Zn10 0.00006 0.00038 0.00047
Zn11 -0.00044 -0.00012 -0.00008
Zn12 0.00053 0.00111 0.00114
Ag1 -0.00163 0.00039 -0.00025
Ag2 -0.00131 0.00080 0.00139
Ag3 0.00024 -0.00028 0.00137
Au1 0.00141 -0.00042 -0.00094
Au2 -0.00113 -0.00136 0.00090
Au3 -0.00117 -0.00048 0.00043
Au4 0.00036 -0.00095 -0.00014
Au5 -0.00055 -0.00715 0.00234
Au6 -0.00213 -0.00030 0.00006
Au7 -0.00016 0.00154 0.00019
Au8 0.00050 0.00109 0.00128
Au9 0.00341 0.00001 -0.00174
Au10 -0.00351 -0.00053 0.00266
Au11 0.00013 -0.00009 -0.00066
Au12 -0.00072 -0.00087 0.00000
Au13 0.00048 -0.00005 -0.00065
Au14 -0.00044 -0.00125 0.00024
Au15 -0.00678 -0.02052 0.00668
Au16 -0.00004 -0.00030 -0.00018
Au17 0.00144 0.00087 -0.00174
Au18 -0.00052 -0.00034 0.00151
Au19 0.00028 0.00030 0.00078
Au20 -0.00050 -0.00016 0.00062
Au21 0.00182 -0.00020 -0.00160
Au22 -0.00109 -0.00024 0.00093
Au23 0.00564 -0.00001 -0.00199
Au24 -0.00007 -0.00086 -0.00031
Au25 0.00113 -0.00055 -0.00006
Au26 -0.01165 -0.00250 -0.00429
Au27 -0.00081 0.00107 0.00010
Au28 -0.00013 -0.00034 -0.00107
Au29 0.00119 0.00030 -0.00052
Au30 -0.00250 -0.00126 0.00079
Au31 -0.00033 0.00107 0.00497
Au32 0.00123 -0.00112 -0.00084
Au33 -0.00196 -0.00218 -0.00326
Au34 -0.00306 -0.00051 0.00332
Au35 0.00025 0.00078 -0.00040
Au36 0.00000 -0.00712 -0.00861
Hg1 0.00039 0.00090 -0.00040
Hg2 0.00591 -0.00209 0.00462
Hg3 0.00871 -0.00434 0.00210
Tl1 0.00099 -0.01162 -0.01531
Tl2 -0.00108 -0.00005 0.00126

Na4 moved by 0.00408 0.00077 0.01441
Na1 -0.00016 0.00033 0.00011
Na2 0.00023 -0.00027 -0.00014
Na3 0.00014 0.00003 0.00069
Na4 -0.01724 -0.00842 -0.05813
Zn1 -0.00038 -0.00054 0.00001
Zn2 -0.00072 -0.00001 -0.00048
Zn3 0.00007 0.00033 -0.00033
Zn4 -0.00028 0.00009 0.00002
Zn5 -0.00026 -0.00032 0.00031
Zn6 0.00020 0.00024 0.00094
Zn7 0.00083 -0.00037 -0.00060
Zn8 0.00038 -0.00081 0.00011
Zn9 0.00016 0.00038 -0.00024
Zn10 0.00050 0.00039 -0.00009
Zn11 -0.00051 -0.00005 0.00011
Zn12 0.00132 0.00048 0.00059
Ag1 -0.00177 0.00067 0.00004
Ag2 -0.00148 0.00095 0.00177
Ag3 0.00029 -0.00032 0.00148
Au1 0.00148 0.00087 -0.00094
Au2 -0.00115 -0.00142 0.00096
Au3 -0.00117 -0.00041 0.00049
Au4 0.00076 -0.00047 0.00034
Au5 0.00140 0.00023 -0.00114
Au6 -0.00213 -0.00018 0.00010
Au7 -0.00017 0.00108 -0.00019
Au8 0.00051 0.00135 0.00149
Au9 0.00349 0.00010 -0.00178
Au10 -0.00336 -0.00061 0.00276
Au11 0.00004 -0.00012 -0.00066
Au12 -0.00082 -0.00055 0.00025
Au13 0.00089 0.00025 -0.00030
Au14 -0.00037 -0.00108 0.00004
Au15 -0.00231 -0.00328 -0.00057
Au16 0.00032 0.00027 -0.00009
Au17 0.00143 0.00069 -0.00178
Au18 -0.00057 -0.00051 0.00159
Au19 0.00014 0.00021 0.00092
Au20 -0.00065 0.00014 0.00049
Au21 0.00190 -0.00021 -0.00155
Au22 -0.00099 0.00032 0.00129
Au23 -0.00147 0.00140 -0.00052
Au24 0.00000 -0.00093 -0.00026
Au25 0.00107 -0.00072 0.00047
Au26 0.00766 0.00474 0.00186
Au27 -0.00031 0.00103 0.00030
Au28 -0.00033 -0.00026 -0.00074
Au29 0.00155 0.00031 -0.00052
Au30 -0.00428 -0.00141 0.00082
Au31 -0.00433 -0.00255 0.01631
Au32 0.00142 -0.00104 -0.00048
Au33 0.00783 0.00119 -0.00074
Au34 -0.00434 -0.00194 0.00545
Au35 0.00023 0.00059 -0.00021
Au36 -0.00034 0.00756 0.00523
Hg1 0.00040 0.00095 -0.00032
Hg2 0.00816 -0.00721 0.00589
Hg3 0.01094 -0.00943 0.00327
Tl1 -0.00285 0.01839 0.01499
Tl2 -0.00104 -0.00010 0.00129

Na4 moved by -0.00408 -0.00077 -0.01441
Na1 -0.00016 0.00042 0.00029
Na2 -0.00009 0.00001 -0.00044
Na3 -0.00014 0.00033 0.00039
Na4 0.01759 0.00795 0.05774
Zn1 -0.00048 -0.00081 0.00014
Zn2 0.00016 0.00039 -0.00017
Zn3 0.00011 0.00017 -0.00022
Zn4 -0.00015 0.00093 -0.00037
Zn5 -0.00004 -0.00029 -0.00074
Zn6 0.00011 0.00012 0.00101
Zn7 0.00043 -0.00098 -0.00114
Zn8 0.00048 -0.00041 -0.00011
Zn9 -0.00020 -0.00008 -0.00110
Zn10 0.00077 0.00044 0.00040
Zn11 -0.00025 -0.00026 -0.00022
Zn12 0.00026 0.00102 0.00121
Ag1 -0.00159 0.00037 -0.00018
Ag2 -0.00127 0.00062 0.00125
Ag3 0.00014 -0.00038 0.00114
Au1 0.00163 0.00065 -0.00116
Au2 -0.00119 -0.00141 0.00085
Au3 -0.00120 -0.00040 0.00031
Au4 0.00038 -0.00095 -0.00019
Au5 0.00273 0.00339 -0.00031
Au6 -0.00220 -0.00023 -0.00002
Au7 -0.00023 0.00173 0.00003
Au8 0.00050 0.00102 0.00139
Au9 0.00337 0.00055 -0.00205
Au10 -0.00371 -0.00035 0.00252
Au11 -0.00001 -0.00013 -0.00063
Au12 -0.00062 -0.00091 -0.00016
Au13 0.00049 0.00001 -0.00067
Au14 -0.00064 -0.00066 -0.00008
Au15 0.00058 0.00331 0.00076
Au16 0.00008 -0.00003 -0.00011
Au17 0.00144 0.00094 -0.00181
Au18 -0.00061 0.00001 0.00107
Au19 0.00002 0.00038 0.00067
Au20 -0.00058 0.00025 0.00082
Au21 0.00166 -0.00027 -0.00179
Au22 -0.00113 -0.00015 0.00094
Au23 0.00395 -0.00104 0.00061
Au24 -0.00004 -0.00097 -0.00040
Au25 0.00129 -0.00027 -0.00090
Au26 -0.01225 -0.00472 -0.00241
Au27 -0.00109 0.00124 -0.00011
Au28 0.00011 -0.00054 -0.00134
Au29 0.00095 0.00046 -0.00066
Au30 -0.00210 -0.00198 0.00128
Au31 0.00511 0.00294 -0.01581
Au32 0.00110 -0.00125 -0.00105
Au33 -0.00202 -0.00309 -0.00227
Au34 -0.00113 0.00074 -0.00158
Au35 0.00011 0.00114 -0.00094
Au36 0.00028 -0.00765 -0.00716
Hg1 0.00045 0.00084 -0.00040
Hg2 -0.00655 0.00721 -0.00629
Hg3 -0.00491 0.00632 -0.00868
Tl1 0.00134 -0.01565 -0.01245
Tl2 -0.00105 -0.00003 0.00129

Zn1 moved by 0.01500 -0.00008 0.00011
Na1 0.00026 0.00091 -0.00007
Na2 0.00120 0.00003 -0.00041
Na3 0.00007 0.00023 0.00040
Na4 0.00016 0.00012 -0.00033
Zn1 -0.08747 -0.00256 0.00375
Zn2 -0.00056 -0.00054 -0.00023
Zn3 0.00197 -0.00314 0.00336
Zn4 -0.00133 0.00060 -0.00029
Zn5 -0.00019 -0.00020 -0.00033
Zn6 -0.00010 0.00000 0.00174
Zn7 0.00265 -0.00474 0.00333
Zn8 0.00032 -0.00077 -0.00009
Zn9 -0.00012 0.00020 -0.00075
Zn10 0.00108 -0.00007 -0.00016
Zn11 -0.00025 -0.00012 -0.00006
Zn12 0.00084 0.00070 0.00101
Ag1 -0.00015 0.00162 -0.00141
Ag2 -0.00137 0.00086 0.00145
Ag3 0.00032 -0.00039 0.00130
Au1 -0.00090 0.00415 -0.00997
Au2 -0.00094 -0.00131 0.00133
Au3 -0.00122 -0.00044 0.00017
Au4 0.00069 -0.00062 -0.00001
Au5 -0.00138 0.00450 -0.00125
Au6 0.01336 -0.01442 -0.00977
Au7 0.00001 0.00145 -0.00007
Au8 0.00064 0.00116 0.00142
Au9 0.01635 0.01005 0.00961
Au10 -0.00346 -0.00068 0.00269
Au11 0.00056 -0.00027 -0.00103
Au12 -0.00053 -0.00077 0.00010
Au13 0.00114 -0.00029 -0.00026
Au14 -0.00060 -0.00084 0.00117
Au15 -0.00345 -0.00102 -0.00033
Au16 0.03055 -0.01239 -0.01168
Au17 0.00154 0.00089 -0.00183
Au18 -0.00050 -0.00015 0.00120
Au19 -0.00083 0.00016 0.00105
Au20 0.02865 0.01360 0.01526
Au21 0.00172 -0.00026 -0.00160
Au22 -0.00446 0.00074 -0.00217
Au23 0.00182 0.00059 0.00002
Au24 0.00020 -0.00110 0.00004
Au25 0.00129 -0.00052 -0.00023
Au26 -0.00219 -0.00112 -0.00031
Au27 -0.00050 0.00103 0.00014
Au28 -0.00008 -0.00049 -0.00092
Au29 0.00158 0.00038 -0.00055
Au30 -0.00321 -0.00173 0.00108
Au31 0.00028 0.00032 0.00055
Au32 0.00139 -0.00103 -0.00074
Au33 0.00292 -0.00095 -0.00152
Au34 -0.00274 -0.00057 0.00182
Au35 0.00037 0.00051 -0.00087
Au36 -0.00245 0.00723 -0.00382
Hg1 0.00092 0.00072 -0.00076
Hg2 0.00099 0.00066 0.00004
Hg3 0.00363 -0.00127 -0.00268
Tl1 -0.00074 0.00156 0.00096
Tl2 0.00224 -0.00015 0.00145

Zn1 moved by -0.01500 0.00008 -0.00011
Na1 -0.00059 -0.00016 0.00047
Na2 -0.00106 -0.00029 -0.00017
Na3 -0.00007 0.00013 0.00068
Na4 0.00014 -0.00024 -0.00041
Zn1 0.08680 0.00079 -0.00418
Zn2 -0.00002 0.00091 -0.00042
Zn3 -0.00177 0.00356 -0.00382
Zn4 0.00090 0.00042 -0.00004
Zn5 -0.00010 -0.00041 -0.00012
Zn6 0.00042 0.00037 0.00019
Zn7 -0.00142 0.00350 -0.00519
Zn8 0.00055 -0.00045 0.00008
Zn9 0.00008 0.00011 -0.00060
Zn10 0.00020 0.00092 0.00049
Zn11 -0.00051 -0.00020 -0.00005
Zn12 0.00075 0.00079 0.00078
Ag1 -0.00320 -0.00057 0.00125
Ag2 -0.00139 0.00070 0.00158
Ag3 0.00012 -0.00030 0.00133
Au1 0.00412 -0.00264 0.00783
Au2 -0.00140 -0.00153 0.00046
Au3 -0.00115 -0.00037 0.00063
Au4 0.00043 -0.00081 0.00016
Au5 0.00553 -0.00077 -0.00022
Au6 -0.01679 0.01317 0.00927
Au7 -0.00040 0.00136 -0.00007
Au8 0.00037 0.00121 0.00146
Au9 -0.01026 -0.01000 -0.01412
Au10 -0.00361 -0.00029 0.00260
Au11 -0.00053 0.00002 -0.00025
Au12 -0.00090 -0.00070 -0.00002
Au13 0.00024 0.00057 -0.00073
Au14 -0.00041 -0.00090 -0.00120
Au15 0.00172 0.00092 0.00054
Au16 -0.03231 0.01355 0.01234
Au17 0.00132 0.00075 -0.00177
Au18 -0.00069 -0.00035 0.00146
Au19 0.00099 0.00045 0.00057
Au20 -0.02803 -0.01228 -0.01295
Au21 0.00183 -0.00020 -0.00174
Au22 0.00229 -0.00055 0.00448
Au23 0.00071 -0.00025 0.00001
Au24 -0.00023 -0.00080 -0.00070
Au25 0.00106 -0.00048 -0.00018
Au26 -0.00214 0.00126 -0.00027
Au27 -0.00089 0.00125 0.00005
Au28 -0.00015 -0.00030 -0.00117
Au29 0.00092 0.00039 -0.00064
Au30 -0.00318 -0.00166 0.00104
Au31 0.00024 -0.00008 0.00063
Au32 0.00113 -0.00125 -0.00080
Au33 0.00277 -0.00101 -0.00149
Au34 -0.00265 -0.00056 0.00188
Au35 -0.00004 0.00121 -0.00029
Au36 0.00228 -0.00707 0.00207
Hg1 -0.00006 0.00107 0.00002
Hg2 0.00038 -0.00039 -0.00057
Hg3 0.00264 -0.00211 -0.00260
Tl1 -0.00067 0.00066 0.00127
Tl2 -0.00433 0.00001 0.00112

Zn1 moved by 0.00260 0.01477 -0.00007
Na1 0.00027 0.00048 0.00002
Na2 0.00031 0.00022 -0.00009
Na3 0.00004 0.00015 0.00043
Na4 0.00051 0.00126 -0.00038
Zn1 -0.01791 -0.06444 0.00348
Zn2 -0.00095 0.00139 0.00003
Zn3 -0.00311 0.00068 -0.00296
Zn4 -0.00028 0.00261 0.00242
Zn5 -0.00011 -0.00032 -0.00010
Zn6 0.00008 0.00011 0.00159
Zn7 -0.00262 -0.00029 -0.00352
Zn8 0.00038 -0.00063 0.00033
Zn9 -0.00004 0.00018 -0.00073
Zn10 0.00039 0.00064 0.00049
Zn11 -0.00036 -0.00003 0.00015
Zn12 0.00072 0.00075 0.00095
Ag1 -0.00022 0.00051 -0.00101
Ag2 -0.00136 0.00111 0.00098
Ag3 0.00029 -0.00022 0.00135
Au1 0.00395 -0.00013 -0.01412
Au2 -0.00146 -0.00155 0.00091
Au3 -0.00125 0.00027 0.00074
Au4 0.00043 -0.00061 0.00003
Au5 0.00378 0.02104 -0.00319
Au6 -0.01155 0.00254 0.00451
Au7 -0.00018 0.00154 0.00044
Au8 0.00052 0.00139 0.00156
Au9 0.01392 0.00255 0.00599
Au10 -0.00366 -0.00044 0.00261
Au11 -0.00004 -0.00011 -0.00074
Au12 -0.00062 -0.00072 -0.00016
Au13 0.00062 0.00016 -0.00053
Au14 -0.00055 -0.00124 0.00047
Au15 -0.00199 0.00501 0.00752
Au16 -0.00600 -0.00227 0.00168
Au17 0.00153 0.00086 -0.00186
Au18 -0.00062 0.00005 0.00125
Au19 -0.00009 0.00006 0.00044
Au20 0.01790 0.00212 0.00868
Au21 0.00162 -0.00016 -0.00149
Au22 -0.00099 -0.00376 -0.00225
Au23 0.00183 0.00116 0.00002
Au24 -0.00002 -0.00101 -0.00019
Au25 0.00122 -0.00024 -0.00036
Au26 -0.00362 0.00195 -0.00006
Au27 -0.00061 0.00135 0.00001
Au28 -0.00019 -0.00036 -0.00093
Au29 0.00139 0.00046 -0.00044
Au30 -0.00302 -0.00183 0.00103
Au31 -0.00021 -0.00079 0.00017
Au32 0.00109 -0.00055 -0.00100
Au33 0.00301 -0.00082 -0.00142
Au34 -0.00249 -0.00093 0.00118
Au35 0.00034 0.00100 -0.00072
Au36 0.00580 0.02794 -0.01170
Hg1 0.00039 0.00095 -0.00043
Hg2 0.00115 0.00065 0.00010
Hg3 0.00370 -0.00114 -0.00266
Tl1 -0.00055 0.00190 0.00040
Tl2 -0.00053 -0.00044 0.00108

Zn1 moved by -0.00260 -0.01477 0.00007
Na1 -0.00060 0.00028 0.00039
Na2 -0.00017 -0.00048 -0.00049
Na3 -0.00004 0.00020 0.00065
Na4 -0.00022 -0.00139 -0.00034
Zn1 0.01638 0.06260 -0.00319
Zn2 0.00041 -0.00102 -0.00069
Zn3 0.00334 -0.00017 0.00245
Zn4 -0.00014 -0.00161 -0.00281
Zn5 -0.00019 -0.00029 -0.00035
Zn6 0.00023 0.00026 0.00035
Zn7 0.00382 -0.00108 0.00175
Zn8 0.00048 -0.00060 -0.00033
Zn9 -0.00001 0.00013 -0.00062
Zn10 0.00087 0.00019 -0.00017
Zn11 -0.00039 -0.00028 -0.00026
Zn12 0.00087 0.00074 0.00084
Ag1 -0.00313 0.00052 0.00086
Ag2 -0.00139 0.00045 0.00204
Ag3 0.00015 -0.00048 0.00128
Au1 -0.00087 0.00177 0.01222
Au2 -0.00088 -0.00129 0.00089
Au3 -0.00112 -0.00108 0.00007
Au4 0.00070 -0.00082 0.00012
Au5 0.00016 -0.01904 0.00199
Au6 0.00749 -0.00294 -0.00453
Au7 -0.00022 0.00126 -0.00058
Au8 0.00050 0.00098 0.00132
Au9 -0.00751 -0.00193 -0.01012
Au10 -0.00342 -0.00052 0.00267
Au11 0.00007 -0.00014 -0.00056
Au12 -0.00082 -0.00074 0.00024
Au13 0.00077 0.00010 -0.00044
Au14 -0.00046 -0.00051 -0.00051
Au15 0.00021 -0.00484 -0.00694
Au16 0.00651 0.00237 -0.00192
Au17 0.00133 0.00076 -0.00173
Au18 -0.00056 -0.00054 0.00141
Au19 0.00026 0.00053 0.00116
Au20 -0.01857 -0.00177 -0.00711
Au21 0.00194 -0.00031 -0.00184
Au22 -0.00114 0.00390 0.00457
Au23 0.00072 -0.00083 0.00002
Au24 -0.00002 -0.00089 -0.00048
Au25 0.00113 -0.00076 -0.00005
Au26 -0.00074 -0.00180 -0.00051
Au27 -0.00078 0.00092 0.00018
Au28 -0.00004 -0.00044 -0.00116
Au29 0.00111 0.00030 -0.00074
Au30 -0.00337 -0.00156 0.00109
Au31 0.00074 0.00105 0.00099
Au32 0.00142 -0.00172 -0.00055
Au33 0.00268 -0.00115 -0.00158
Au34 -0.00290 -0.00020 0.00254
Au35 0.00000 0.00072 -0.00043
Au36 -0.00541 -0.02566 0.00916
Hg1 0.00046 0.00084 -0.00029
Hg2 0.00023 -0.00039 -0.00063
Hg3 0.00256 -0.00224 -0.00263
Tl1 -0.00086 0.00031 0.00184
Tl2 -0.00157 0.00031 0.00150

Zn1 moved by 0.00408 0.00077 0.01441
Na1 -0.00040 0.00028 -0.00003
Na2 0.00048 0.00016 0.00005
Na3 -0.00028 0.00002 0.00127
Na4 0.00017 0.00011 -0.00043
Zn1 -0.01984 -0.00226 -0.06962
Zn2 -0.00031 0.00039 -0.00053
Zn3 0.00388 -0.00344 0.00197
Zn4 -0.00058 0.00312 0.00139
Zn5 -0.00027 -0.00039 -0.00025
Zn6 0.00066 0.00062 0.00224
Zn7 0.00449 -0.00513 0.00177
Zn8 0.00034 -0.00034 0.00111
Zn9 -0.00010 0.00029 -0.00067
Zn10 0.00051 0.00064 0.00051
Zn11 -0.00032 -0.00008 0.00011
Zn12 0.00091 0.00067 0.00094
Ag1 -0.00246 0.00018 -0.00027
Ag2 -0.00150 0.00043 0.00213
Ag3 0.00026 -0.00036 0.00136
Au1 -0.00720 -0.00939 0.02773
Au2 -0.00118 -0.00122 0.00111
Au3 -0.00117 -0.00092 0.00044
Au4 0.00099 -0.00088 0.00045
Au5 0.00067 0.00004 -0.00427
Au6 -0.00694 0.00226 -0.00255
Au7 0.00019 0.00141 -0.00059
Au8 0.00056 0.00134 0.00133
Au9 0.01700 0.00882 0.00485
Au10 -0.00348 -0.00047 0.00283
Au11 -0.00026 0.00001 -0.00018
Au12 -0.00076 -0.00092 0.00008
Au13 0.00075 0.00014 -0.00041
Au14 0.00079 -0.00066 0.00237
Au15 -0.00197 0.00740 0.00531
Au16 -0.00335 0.00024 -0.00493
Au17 0.00151 0.00073 -0.00174
Au18 -0.00058 -0.00049 0.00174
Au19 -0.00049 0.00004 0.00061
Au20 0.02075 0.00873 0.00616
Au21 0.00186 -0.00015 -0.00160
Au22 -0.00438 -0.00138 0.02146
Au23 0.00171 0.00018 0.00005
Au24 0.00006 -0.00116 0.00012
Au25 0.00108 -0.00061 0.00003
Au26 -0.00242 0.00019 -0.00083
Au27 -0.00068 0.00117 0.00042
Au28 -0.00007 -0.00021 -0.00092
Au29 0.00130 0.00061 -0.00046
Au30 -0.00320 -0.00156 0.00105
Au31 0.00040 0.00052 0.00070
Au32 0.00142 -0.00135 -0.00042
Au33 0.00289 -0.00084 -0.00127
Au34 -0.00254 -0.00092 0.00133
Au35 0.00024 0.00040 -0.00069
Au36 -0.00264 -0.00582 -0.00302
Hg1 0.00031 0.00097 0.00028
Hg2 0.00111 0.00036 0.00025
Hg3 0.00337 -0.00147 -0.00241
Tl1 -0.00091 0.00037 0.00136
Tl2 -0.00038 -0.00041 0.00114

Zn1 moved by -0.00408 -0.00077 -0.01441
Na1 0.00008 0.00048 0.00043
Na2 -0.00035 -0.00042 -0.00063
Na3 0.00028 0.00034 -0.00021
Na4 0.00013 -0.00024 -0.00031
Zn1 0.01906 0.00116 0.06962
Zn2 -0.00026 0.00000 -0.00012
Zn3 -0.00359 0.00383 -0.00248
Zn4 0.00016 -0.00216 -0.00173
Zn5 -0.00002 -0.00022 -0.00020
Zn6 -0.00036 -0.00026 -0.00032
Zn7 -0.00337 0.00394 -0.00358
Zn8 0.00051 -0.00087 -0.00110
Zn9 0.00005 0.00001 -0.00068
Zn10 0.00075 0.00019 -0.00020
Zn11 -0.00044 -0.00024 -0.00022
Zn12 0.00068 0.00082 0.00085
Ag1 -0.00090 0.00086 0.00014
Ag2 -0.00125 0.00114 0.00090
Ag3 0.00018 -0.00034 0.00127
Au1 0.00969 0.01023 -0.02813
Au2 -0.00116 -0.00161 0.00069
Au3 -0.00119 0.00010 0.00034
Au4 0.00014 -0.00057 -0.00029
Au5 0.00347 0.00369 0.00276
Au6 0.00260 -0.00264 0.00274
Au7 -0.00059 0.00139 0.00046
Au8 0.00046 0.00103 0.00154
Au9 -0.01099 -0.00865 -0.00900
Au10 -0.00360 -0.00049 0.00245
Au11 0.00029 -0.00026 -0.00111
Au12 -0.00068 -0.00054 0.00000
Au13 0.00064 0.00012 -0.00057
Au14 -0.00178 -0.00107 -0.00236
Au15 0.00018 -0.00712 -0.00483
Au16 0.00392 -0.00008 0.00465
Au17 0.00135 0.00090 -0.00186
Au18 -0.00061 0.00000 0.00090
Au19 0.00065 0.00056 0.00099
Au20 -0.02103 -0.00796 -0.00472
Au21 0.00170 -0.00031 -0.00174
Au22 0.00261 0.00177 -0.02087
Au23 0.00083 0.00015 -0.00002
Au24 -0.00009 -0.00074 -0.00079
Au25 0.00127 -0.00039 -0.00044
Au26 -0.00191 -0.00007 0.00026
Au27 -0.00071 0.00110 -0.00022
Au28 -0.00016 -0.00058 -0.00116
Au29 0.00119 0.00016 -0.00073
Au30 -0.00319 -0.00183 0.00107
Au31 0.00012 -0.00028 0.00048
Au32 0.00110 -0.00095 -0.00112
Au33 0.00280 -0.00112 -0.00174
Au34 -0.00285 -0.00020 0.00238
Au35 0.00009 0.00131 -0.00047
Au36 0.00257 0.00599 0.00136
Hg1 0.00055 0.00082 -0.00100
Hg2 0.00026 -0.00010 -0.00079
Hg3 0.00291 -0.00191 -0.00287
Tl1 -0.00051 0.00182 0.00087
Tl2 -0.00171 0.00029 0.00144

Zn2 moved by 0.01500 -0.00008 0.00011
Na1 0.00106 0.00055 0.00012
Na2 0.00043 0.00037 -0.00058
Na3 -0.00001 0.00015 0.00056
Na4 0.00070 0.00029 -0.00099
Zn1 -0.00069 -0.00130 0.00015
Zn2 -0.07979 -0.00126 0.00191
Zn3 -0.00107 0.00037 -0.00037
Zn4 0.00172 -0.00283 0.00365
Zn5 0.00033 -0.00059 -0.00045
Zn6 0.00007 0.00028 0.00088
Zn7 0.00061 -0.00080 -0.00068
Zn8 0.00063 -0.00056 -0.00003
Zn9 -0.00014 0.00011 0.00006
Zn10 0.00059 0.00049 0.00007
Zn11 -0.00042 -0.00028 -0.00005
Zn12 0.00271 -0.00293 0.00427
Ag1 -0.00160 0.00056 -0.00002
Ag2 -0.00125 0.00117 0.00177
Ag3 0.00043 -0.00041 0.00111
Au1 0.00177 0.00081 -0.00062
Au2 -0.00353 0.00197 -0.00848
Au3 -0.00098 -0.00024 0.00042
Au4 0.00063 -0.00075 0.00000
Au5 0.01749 -0.01118 -0.00955
Au6 -0.00540 0.00205 -0.00055
Au7 -0.00013 0.00145 0.00003
Au8 0.00076 0.00121 0.00155
Au9 0.00372 0.00013 -0.00188
Au10 0.01138 0.00915 0.01461
Au11 0.00008 -0.00006 -0.00066
Au12 -0.00029 -0.00081 -0.00033
Au13 0.00059 -0.00098 -0.00038
Au14 -0.00044 -0.00084 -0.00013
Au15 -0.00088 -0.00020 0.00030
Au16 0.00042 0.00007 -0.00011
Au17 0.00142 0.00071 -0.00182
Au18 -0.00040 -0.00031 0.00121
Au19 0.00025 0.00040 0.00074
Au20 -0.00054 0.00048 0.00059
Au21 0.00175 -0.00022 -0.00168
Au22 -0.00098 0.00000 0.00107
Au23 -0.00120 0.00680 -0.00278
Au24 0.00021 -0.00132 -0.00063
Au25 0.00109 -0.00036 0.00075
Au26 -0.00165 -0.00041 0.00006
Au27 0.02536 -0.01009 -0.00954
Au28 -0.00267 -0.00109 -0.00113
Au29 0.00138 0.00053 -0.00075
Au30 -0.00301 -0.00160 0.00100
Au31 0.02561 0.01125 0.01254
Au32 0.00020 -0.00108 -0.00042
Au33 -0.00071 -0.00034 -0.00437
Au34 -0.00269 -0.00057 0.00194
Au35 0.00048 0.00061 -0.00012
Au36 0.00048 0.00034 -0.00091
Hg1 0.00050 0.00115 -0.00044
Hg2 0.00065 0.00039 -0.00047
Hg3 0.00594 -0.00192 -0.00227
Tl1 -0.00046 0.00102 0.00057
Tl2 -0.00051 0.00051 0.00122

Zn2 moved by -0.01500 0.00008 -0.00011
Na1 -0.00138 0.00021 0.00029
Na2 -0.00028 -0.00062 0.00000
Na3 0.00001 0.00020 0.00052
Na4 -0.00042 -0.00043 0.00028
Zn1 -0.00015 -0.00002 -0.00001
Zn2 0.07926 0.00181 -0.00209
Zn3 0.00125 0.00011 -0.00020
Zn4 -0.00217 0.00394 -0.00410
Zn5 -0.00063 -0.00003 -0.00001
Zn6 0.00024 0.00008 0.00107
Zn7 0.00066 -0.00055 -0.00105
Zn8 0.00023 -0.00066 0.00003
Zn9 0.00008 0.00019 -0.00139
Zn10 0.00067 0.00035 0.00025
Zn11 -0.00034 -0.00003 -0.00006
Zn12 -0.00111 0.00433 -0.00238
Ag1 -0.00176 0.00048 -0.00013
Ag2 -0.00150 0.00039 0.00124
Ag3 0.00001 -0.00028 0.00152
Au1 0.00134 0.00072 -0.00146
Au2 0.00108 -0.00478 0.01029
Au3 -0.00139 -0.00056 0.00038
Au4 0.00050 -0.00068 0.00015
Au5 -0.01432 0.01568 0.00864
Au6 0.00105 -0.00254 0.00062
Au7 -0.00027 0.00136 -0.00020
Au8 0.00025 0.00116 0.00130
Au9 0.00314 0.00052 -0.00196
Au10 -0.01757 -0.00952 -0.00860
Au11 -0.00005 -0.00019 -0.00063
Au12 -0.00114 -0.00065 0.00041
Au13 0.00079 0.00124 -0.00059
Au14 -0.00057 -0.00089 0.00010
Au15 -0.00086 0.00014 -0.00004
Au16 -0.00002 0.00016 -0.00009
Au17 0.00145 0.00092 -0.00177
Au18 -0.00078 -0.00018 0.00146
Au19 -0.00009 0.00018 0.00085
Au20 -0.00069 -0.00011 0.00073
Au21 0.00181 -0.00025 -0.00166
Au22 -0.00115 0.00018 0.00117
Au23 0.00383 -0.00639 0.00281
Au24 -0.00025 -0.00057 -0.00003
Au25 0.00127 -0.00064 -0.00117
Au26 -0.00267 0.00054 -0.00062
Au27 -0.02496 0.01158 0.00901
Au28 0.00242 0.00034 -0.00092
Au29 0.00112 0.00024 -0.00044
Au30 -0.00337 -0.00180 0.00113
Au31 -0.02680 -0.01187 -0.01226
Au32 0.00232 -0.00123 -0.00114
Au33 0.00643 -0.00163 0.00122
Au34 -0.00270 -0.00057 0.00176
Au35 -0.00016 0.00113 -0.00104
Au36 -0.00056 -0.00014 -0.00084
Hg1 0.00035 0.00064 -0.00028
Hg2 0.00073 -0.00012 -0.00008
Hg3 0.00034 -0.00145 -0.00301
Tl1 -0.00095 0.00120 0.00167
Tl2 -0.00158 -0.00061 0.00135

Zn2 moved by 0.00260 0.01477 -0.00007
Na1 0.00004 0.00071 0.00037
Na2 0.00049 -0.00007 -0.00043
Na3 -0.00001 0.00021 0.00057
Na4 0.00077 -0.00018 -0.00082
Zn1 -0.00120 0.00056 0.00043
Zn2 -0.01566 -0.06206 0.00640
Zn3 0.00006 0.00250 0.00266
Zn4 -0.00362 0.00081 -0.00314
Zn5 -0.00045 -0.00005 0.00018
Zn6 0.00012 0.00016 0.00089
Zn7 0.00054 -0.00078 -0.00084
Zn8 0.00051 -0.00040 0.00022
Zn9 -0.00013 0.00006 -0.00004
Zn10 0.00065 0.00043 0.00027
Zn11 -0.00047 -0.00011 0.00030
Zn12 -0.00233 0.00138 -0.00161
Ag1 -0.00168 0.00085 0.00036
Ag2 -0.00116 0.00134 0.00177
Ag3 0.00020 -0.00018 0.00116
Au1 0.00130 0.00065 -0.00106
Au2 0.00143 -0.00297 -0.01155
Au3 -0.00131 -0.00019 0.00035
Au4 0.00054 -0.00029 0.00027
Au5 -0.00810 0.00458 0.00350
Au6 -0.00002 0.01998 -0.00378
Au7 -0.00022 0.00155 0.00013
Au8 0.00057 0.00133 0.00170
Au9 0.00332 0.00037 -0.00205
Au10 0.00736 0.00106 0.00999
Au11 0.00004 -0.00006 -0.00085
Au12 -0.00070 -0.00076 -0.00003
Au13 -0.00040 0.00174 -0.00016
Au14 -0.00041 -0.00048 -0.00024
Au15 -0.00099 0.00001 0.00016
Au16 0.00023 0.00034 -0.00013
Au17 0.00159 0.00079 -0.00179
Au18 -0.00037 -0.00015 0.00125
Au19 -0.00012 0.00074 0.00059
Au20 -0.00089 -0.00020 0.00035
Au21 0.00198 -0.00043 -0.00223
Au22 -0.00126 0.00036 0.00128
Au23 0.00663 0.02765 -0.00992
Au24 0.00018 -0.00092 -0.00054
Au25 0.00131 -0.00071 0.00034
Au26 -0.00225 0.00021 -0.00039
Au27 -0.00603 -0.00070 0.00161
Au28 -0.00109 0.00344 0.00523
Au29 0.00118 0.00054 -0.00063
Au30 -0.00310 -0.00144 0.00109
Au31 0.01651 0.00162 0.00747
Au32 0.00131 -0.00140 -0.00094
Au33 0.00305 -0.00491 -0.00637
Au34 -0.00280 -0.00049 0.00201
Au35 0.00023 0.00095 -0.00048
Au36 0.00052 0.00102 -0.00090
Hg1 0.00066 0.00168 -0.00089
Hg2 0.00076 0.00051 -0.00111
Hg3 0.00358 -0.00178 -0.00263
Tl1 -0.00047 0.00110 0.00117
Tl2 -0.00045 0.00053 0.00146

Zn2 moved by -0.00260 -0.01477 0.00007
Na1 -0.00036 0.00005 0.00003
Na2 -0.00035 -0.00019 -0.00015
Na3 0.00001 0.00015 0.00051
Na4 -0.00048 0.00006 0.00009
Zn1 0.00032 -0.00188 -0.00027
Zn2 0.01574 0.06314 -0.00717
Zn3 0.00011 -0.00199 -0.00316
Zn4 0.00313 0.00019 0.00276
Zn5 0.00016 -0.00056 -0.00063
Zn6 0.00019 0.00021 0.00106
Zn7 0.00073 -0.00057 -0.00090
Zn8 0.00035 -0.00082 -0.00022
Zn9 0.00008 0.00024 -0.00130
Zn10 0.00061 0.00040 0.00004
Zn11 -0.00028 -0.00020 -0.00042
Zn12 0.00396 0.00014 0.00344
Ag1 -0.00167 0.00020 -0.00051
Ag2 -0.00159 0.00022 0.00125
Ag3 0.00024 -0.00052 0.00147
Au1 0.00182 0.00088 -0.00103
Au2 -0.00373 0.00002 0.01319
Au3 -0.00106 -0.00061 0.00045
Au4 0.00059 -0.00113 -0.00012
Au5 0.01196 -0.00096 -0.00488
Au6 -0.00414 -0.01877 0.00353
Au7 -0.00018 0.00126 -0.00029
Au8 0.00045 0.00103 0.00115
Au9 0.00354 0.00028 -0.00177
Au10 -0.01402 -0.00202 -0.00444
Au11 -0.00001 -0.00019 -0.00044
Au12 -0.00073 -0.00071 0.00012
Au13 0.00181 -0.00149 -0.00082
Au14 -0.00060 -0.00125 0.00020
Au15 -0.00075 -0.00007 0.00010
Au16 0.00017 -0.00010 -0.00007
Au17 0.00127 0.00084 -0.00180
Au18 -0.00081 -0.00034 0.00141
Au19 0.00029 -0.00017 0.00102
Au20 -0.00035 0.00057 0.00099
Au21 0.00158 -0.00004 -0.00111
Au22 -0.00087 -0.00016 0.00095
Au23 -0.00455 -0.02955 0.01074
Au24 -0.00022 -0.00098 -0.00013
Au25 0.00105 -0.00028 -0.00075
Au26 -0.00208 -0.00007 -0.00018
Au27 0.00458 0.00309 -0.00140
Au28 0.00089 -0.00441 -0.00759
Au29 0.00132 0.00022 -0.00055
Au30 -0.00329 -0.00194 0.00103
Au31 -0.01650 -0.00135 -0.00650
Au32 0.00120 -0.00090 -0.00061
Au33 0.00265 0.00302 0.00325
Au34 -0.00258 -0.00065 0.00169
Au35 0.00011 0.00078 -0.00067
Au36 -0.00061 -0.00082 -0.00086
Hg1 0.00020 0.00011 0.00017
Hg2 0.00061 -0.00025 0.00058
Hg3 0.00269 -0.00159 -0.00265
Tl1 -0.00094 0.00112 0.00106
Tl2 -0.00163 -0.00064 0.00112

Zn2 moved by 0.00408 0.00077 0.01441
Na1 0.00034 0.00069 0.00062
Na2 -0.00025 -0.00025 -0.00053
Na3 0.00001 0.00020 0.00053
Na4 -0.00021 -0.00016 -0.00055
Zn1 -0.00045 -0.00044 -0.00014
Zn2 -0.01957 0.00213 -0.07480
Zn3 -0.00029 0.00325 0.00122
Zn4 0.00380 -0.00350 0.00254
Zn5 -0.00032 0.00013 0.00013
Zn6 0.00002 0.00036 0.00104
Zn7 0.00069 -0.00073 -0.00068
Zn8 0.00040 -0.00045 0.00007
Zn9 0.00074 0.00058 0.00052
Zn10 0.00058 0.00031 0.00026
Zn11 -0.00046 0.00012 0.00118
Zn12 0.00465 -0.00356 0.00297
Ag1 -0.00166 0.00060 0.00021
Ag2 -0.00110 0.00111 0.00198
Ag3 0.00022 -0.00023 0.00091
Au1 0.00152 0.00107 -0.00077
Au2 -0.00972 -0.01035 0.02724
Au3 -0.00061 -0.00063 0.00097
Au4 0.00075 -0.00075 0.00040
Au5 -0.00214 0.00368 -0.00392
Au6 -0.00356 -0.00287 -0.00291
Au7 -0.00013 0.00138 -0.00014
Au8 0.00074 0.00122 0.00103
Au9 0.00354 0.00032 -0.00173
Au10 0.01198 0.00786 0.00905
Au11 -0.00003 -0.00018 -0.00041
Au12 -0.00113 -0.00063 0.00057
Au13 0.00041 0.00029 -0.00095
Au14 -0.00070 -0.00108 0.00027
Au15 -0.00080 -0.00004 0.00032
Au16 0.00019 0.00015 0.00017
Au17 0.00149 0.00086 -0.00176
Au18 -0.00058 -0.00014 0.00150
Au19 0.00024 0.00025 0.00104
Au20 -0.00057 0.00035 0.00083
Au21 0.00173 -0.00063 -0.00198
Au22 -0.00106 0.00008 0.00128
Au23 -0.00140 -0.00618 -0.00298
Au24 0.00020 -0.00139 -0.00048
Au25 0.00229 -0.00020 0.00202
Au26 -0.00194 0.00006 -0.00014
Au27 -0.00424 0.00149 -0.00392
Au28 -0.00082 0.00584 0.00299
Au29 0.00153 0.00035 -0.00030
Au30 -0.00304 -0.00172 0.00126
Au31 0.01923 0.00747 0.00557
Au32 0.00080 -0.00128 -0.00099
Au33 -0.00197 -0.00423 0.02811
Au34 -0.00270 -0.00056 0.00190
Au35 0.00038 0.00056 -0.00007
Au36 0.00023 0.00012 -0.00080
Hg1 0.00039 0.00029 -0.00012
Hg2 0.00056 -0.00051 0.00037
Hg3 0.00380 -0.00194 -0.00267
Tl1 -0.00105 0.00141 0.00145
Tl2 -0.00096 0.00008 0.00123

Zn2 moved by -0.00408 -0.00077 -0.01441
Na1 -0.00065 0.00007 -0.00022
Na2 0.00039 -0.00001 -0.00005
Na3 -0.00001 0.00015 0.00054
Na4 0.00050 0.00003 -0.00019
Zn1 -0.00041 -0.00090 0.00028
Zn2 0.01884 -0.00193 0.07383
Zn3 0.00045 -0.00269 -0.00177
Zn4 -0.00436 0.00464 -0.00294
Zn5 0.00003 -0.00074 -0.00058
Zn6 0.00030 0.00001 0.00091
Zn7 0.00057 -0.00062 -0.00105
Zn8 0.00046 -0.00077 -0.00007
Zn9 -0.00077 -0.00027 -0.00184
Zn10 0.00069 0.00053 0.00005
Zn11 -0.00029 -0.00043 -0.00130
Zn12 -0.00295 0.00493 -0.00113
Ag1 -0.00170 0.00044 -0.00035
Ag2 -0.00166 0.00045 0.00105
Ag3 0.00021 -0.00046 0.00173
Au1 0.00159 0.00045 -0.00132
Au2 0.00802 0.00815 -0.02712
Au3 -0.00177 -0.00016 -0.00018
Au4 0.00038 -0.00066 -0.00022
Au5 0.00631 -0.00008 0.00234
Au6 -0.00079 0.00239 0.00303
Au7 -0.00027 0.00143 -0.00002
Au8 0.00028 0.00115 0.00180
Au9 0.00333 0.00032 -0.00209
Au10 -0.01819 -0.00838 -0.00346
Au11 0.00006 -0.00007 -0.00087
Au12 -0.00030 -0.00083 -0.00048
Au13 0.00098 -0.00001 -0.00002
Au14 -0.00031 -0.00066 -0.00031
Au15 -0.00094 -0.00002 -0.00006
Au16 0.00021 0.00009 -0.00038
Au17 0.00138 0.00076 -0.00182
Au18 -0.00060 -0.00036 0.00117
Au19 -0.00008 0.00033 0.00056
Au20 -0.00066 0.00002 0.00049
Au21 0.00184 0.00015 -0.00136
Au22 -0.00106 0.00010 0.00096
Au23 0.00392 0.00655 0.00291
Au24 -0.00024 -0.00050 -0.00018
Au25 0.00005 -0.00080 -0.00247
Au26 -0.00240 0.00008 -0.00043
Au27 0.00271 0.00083 0.00418
Au28 0.00062 -0.00691 -0.00526
Au29 0.00098 0.00040 -0.00087
Au30 -0.00334 -0.00167 0.00087
Au31 -0.01960 -0.00760 -0.00451
Au32 0.00171 -0.00102 -0.00055
Au33 0.00729 0.00199 -0.02897
Au34 -0.00268 -0.00059 0.00181
Au35 -0.00005 0.00118 -0.00107
Au36 -0.00031 0.00009 -0.00096
Hg1 0.00046 0.00152 -0.00061
Hg2 0.00081 0.00075 -0.00091
Hg3 0.00248 -0.00143 -0.00262
Tl1 -0.00037 0.00081 0.00078
Tl2 -0.00114 -0.00020 0.00134

Zn3 moved by 0.01500 -0.00008 0.00011
Na1 0.00103 0.00053 0.00033
Na2 0.00021 -0.00011 -0.00052
Na3 0.00012 0.00040 0.00072
Na4 0.00031 0.00015 -0.00044
Zn1 0.00143 -0.00423 0.00361
Zn2 -0.00144 0.00039 -0.00039
Zn3 -0.07054 0.00135 0.00432
Zn4 -0.00040 0.00039 0.00069
Zn5 -0.00005 -0.00029 -0.00018
Zn6 0.00006 0.00010 0.00095
Zn7 0.00056 -0.00057 -0.00097
Zn8 0.00101 -0.00090 -0.00034
Zn9 0.00200 -0.00311 0.00288
Zn10 0.00062 0.00030 0.00024
Zn11 -0.00042 -0.00004 -0.00018
Zn12 0.00043 -0.00004 0.00098
Ag1 -0.00160 0.00053 -0.00011
Ag2 -0.00134 0.00071 0.00153
Ag3 0.00035 -0.00031 0.00130
Au1 0.02533 -0.01018 -0.00990
Au2 -0.00115 -0.00152 0.00079
Au3 -0.00131 -0.00040 0.00170
Au4 -0.00184 0.00195 -0.00676
Au5 0.01322 0.00937 0.00791
Au6 -0.00556 0.00029 -0.00174
Au7 0.00016 0.00139 -0.00009
Au8 0.00098 0.00091 0.00194
Au9 0.00391 -0.00007 -0.00170
Au10 0.01098 -0.01257 -0.00578
Au11 -0.00133 -0.00014 -0.00018
Au12 -0.00072 -0.00073 -0.00009
Au13 0.00078 0.00045 -0.00045
Au14 -0.00277 -0.00167 -0.00062
Au15 -0.00092 -0.00125 0.00020
Au16 0.00077 -0.00043 0.00031
Au17 0.00160 0.00084 -0.00197
Au18 -0.00058 -0.00017 0.00135
Au19 0.00063 0.00040 0.00075
Au20 -0.00328 0.00483 -0.00139
Au21 0.00208 -0.00020 -0.00165
Au22 -0.00101 0.00006 0.00076
Au23 0.00124 0.00029 0.00003
Au24 0.02194 0.00883 0.01074
Au25 0.00129 -0.00032 -0.00053
Au26 -0.00194 -0.00024 -0.00010
Au27 -0.00091 0.00128 0.00035
Au28 -0.00025 -0.00044 -0.00119
Au29 0.00132 0.00047 -0.00078
Au30 -0.00261 -0.00210 0.00155
Au31 0.00021 0.00020 0.00060
Au32 0.00142 -0.00116 -0.00065
Au33 -0.00015 0.00061 -0.00172
Au34 -0.00254 -0.00028 0.00181
Au35 0.00025 0.00092 -0.00040
Au36 0.00008 0.00019 -0.00086
Hg1 0.00063 0.00080 -0.00049
Hg2 0.00070 0.00032 -0.00024
Hg3 0.00272 -0.00150 -0.00299
Tl1 0.00189 0.00364 -0.00066
Tl2 0.00239 0.00207 -0.00227

Zn3 moved by -0.01500 0.00008 -0.00011
Na1 -0.00136 0.00022 0.00007
Na2 -0.00007 -0.00016 -0.00006
Na3 -0.00013 -0.00004 0.00037
Na4 -0.00001 -0.00028 -0.00029
Zn1 -0.00231 0.00298 -0.00356
Zn2 0.00088 0.00001 -0.00025
Zn3 0.07092 -0.00105 -0.00527
Zn4 -0.00002 0.00062 -0.00104
Zn5 -0.00024 -0.00032 -0.00027
Zn6 0.00026 0.00027 0.00100
Zn7 0.00071 -0.00078 -0.00077
Zn8 -0.00014 -0.00031 0.00035
Zn9 -0.00202 0.00332 -0.00413
Zn10 0.00064 0.00054 0.00007
Zn11 -0.00034 -0.00027 0.00007
Zn12 0.00115 0.00153 0.00081
Ag1 -0.00177 0.00052 -0.00004
Ag2 -0.00142 0.00085 0.00149
Ag3 0.00009 -0.00039 0.00133
Au1 -0.02402 0.01249 0.00848
Au2 -0.00119 -0.00131 0.00101
Au3 -0.00106 -0.00040 -0.00090
Au4 0.00306 -0.00338 0.00687
Au5 -0.00982 -0.00621 -0.00999
Au6 0.00119 -0.00070 0.00192
Au7 -0.00056 0.00142 -0.00006
Au8 0.00006 0.00145 0.00094
Au9 0.00294 0.00071 -0.00214
Au10 -0.01720 0.01082 0.01055
Au11 0.00137 -0.00009 -0.00109
Au12 -0.00071 -0.00074 0.00018
Au13 0.00061 -0.00019 -0.00052
Au14 0.00178 -0.00011 0.00054
Au15 -0.00081 0.00120 0.00005
Au16 -0.00039 0.00069 -0.00053
Au17 0.00126 0.00078 -0.00162
Au18 -0.00061 -0.00032 0.00132
Au19 -0.00047 0.00019 0.00084
Au20 0.00198 -0.00452 0.00272
Au21 0.00148 -0.00027 -0.00168
Au22 -0.00112 0.00012 0.00149
Au23 0.00130 0.00004 0.00000
Au24 -0.02055 -0.01001 -0.01060
Au25 0.00106 -0.00067 0.00012
Au26 -0.00239 0.00038 -0.00047
Au27 -0.00049 0.00098 -0.00017
Au28 0.00001 -0.00035 -0.00090
Au29 0.00118 0.00030 -0.00040
Au30 -0.00376 -0.00130 0.00058
Au31 0.00031 0.00003 0.00058
Au32 0.00111 -0.00113 -0.00089
Au33 0.00586 -0.00252 -0.00128
Au34 -0.00284 -0.00086 0.00189
Au35 0.00009 0.00081 -0.00073
Au36 -0.00016 0.00001 -0.00090
Hg1 0.00022 0.00099 -0.00023
Hg2 0.00067 -0.00007 -0.00030
Hg3 0.00355 -0.00189 -0.00230
Tl1 -0.00333 -0.00147 0.00293
Tl2 -0.00445 -0.00215 0.00478

Zn3 moved by 0.00260 0.01477 -0.00007
Na1 -0.00017 0.00012 -0.00003
Na2 0.00014 -0.00017 -0.00021
Na3 0.00019 0.00048 0.00080
Na4 0.00042 0.00018 -0.00038
Zn1 -0.00343 -0.00029 -0.00219
Zn2 -0.00036 0.00245 0.00252
Zn3 -0.01164 -0.05644 0.00532
Zn4 -0.00034 0.00050 0.00046
Zn5 -0.00007 -0.00011 -0.00009
Zn6 0.00005 0.00016 0.00126
Zn7 0.00073 -0.00067 -0.00082
Zn8 0.00023 -0.00044 0.00030
Zn9 -0.00331 0.00063 -0.00337
Zn10 0.00053 0.00040 0.00017
Zn11 -0.00030 -0.00018 -0.00009
Zn12 -0.00003 0.00212 0.00139
Ag1 -0.00159 0.00082 -0.00049
Ag2 -0.00139 0.00084 0.00161
Ag3 0.00049 0.00015 0.00104
Au1 -0.00423 -0.00059 0.00069
Au2 -0.00114 -0.00108 0.00117
Au3 -0.00113 -0.00076 0.00101
Au4 0.00258 -0.00145 -0.01142
Au5 0.01070 0.00324 0.00467
Au6 -0.00210 -0.00392 -0.00284
Au7 -0.00014 0.00145 0.00000
Au8 0.00091 0.00114 0.00134
Au9 0.00374 0.00007 -0.00194
Au10 -0.01323 0.00264 0.00699
Au11 -0.00017 -0.00049 -0.00089
Au12 -0.00070 -0.00067 0.00000
Au13 0.00058 0.00014 -0.00040
Au14 -0.00160 0.00346 0.00726
Au15 -0.00213 0.00160 0.00043
Au16 0.00020 0.00016 -0.00013
Au17 0.00139 0.00088 -0.00180
Au18 -0.00049 -0.00062 0.00072
Au19 0.00060 0.00109 0.00073
Au20 0.00335 0.02602 -0.00866
Au21 0.00183 -0.00008 -0.00165
Au22 -0.00121 0.00026 0.00100
Au23 0.00085 -0.00049 0.00016
Au24 0.01369 0.00005 0.00589
Au25 0.00103 -0.00023 -0.00041
Au26 -0.00229 0.00030 -0.00031
Au27 -0.00111 0.00102 0.00011
Au28 -0.00005 -0.00020 -0.00124
Au29 0.00096 0.00070 -0.00072
Au30 -0.00308 -0.00153 0.00096
Au31 0.00037 0.00025 0.00067
Au32 0.00138 -0.00113 -0.00073
Au33 0.00496 0.01525 -0.00430
Au34 -0.00271 -0.00038 0.00179
Au35 -0.00005 0.00104 -0.00022
Au36 -0.00031 0.00062 -0.00118
Hg1 0.00048 0.00104 -0.00042
Hg2 0.00096 0.00084 0.00023
Hg3 0.00330 -0.00169 -0.00293
Tl1 0.00196 0.00189 -0.00013
Tl2 0.00190 -0.00034 -0.00072

Zn3 moved by -0.00260 -0.01477 0.00007
Na1 -0.00016 0.00064 0.00043
Na2 0.00000 -0.00009 -0.00037
Na3 -0.00019 -0.00013 0.00028
Na4 -0.00013 -0.00031 -0.00036
Zn1 0.00252 -0.00106 0.00230
Zn2 -0.00020 -0.00206 -0.00323
Zn3 0.01127 0.05628 -0.00585
Zn4 -0.00008 0.00051 -0.00080
Zn5 -0.00023 -0.00050 -0.00036
Zn6 0.00027 0.00021 0.00070
Zn7 0.00054 -0.00068 -0.00092
Zn8 0.00063 -0.00078 -0.00030
Zn9 0.00332 -0.00031 0.00206
Zn10 0.00073 0.00043 0.00014
Zn11 -0.00045 -0.00013 -0.00002
Zn12 0.00165 -0.00064 0.00039
Ag1 -0.00177 0.00022 0.00033
Ag2 -0.00136 0.00073 0.00142
Ag3 -0.00005 -0.00085 0.00159
Au1 0.00740 0.00200 -0.00281
Au2 -0.00119 -0.00175 0.00064
Au3 -0.00125 -0.00005 -0.00022
Au4 -0.00148 0.00013 0.01177
Au5 -0.00693 0.00040 -0.00638
Au6 -0.00225 0.00346 0.00301
Au7 -0.00026 0.00135 -0.00017
Au8 0.00011 0.00123 0.00153
Au9 0.00313 0.00057 -0.00188
Au10 0.00644 -0.00361 -0.00181
Au11 0.00021 0.00025 -0.00039
Au12 -0.00073 -0.00079 0.00008
Au13 0.00081 0.00013 -0.00058
Au14 0.00056 -0.00497 -0.00696
Au15 0.00037 -0.00164 -0.00017
Au16 0.00019 0.00008 -0.00007
Au17 0.00147 0.00074 -0.00178
Au18 -0.00070 0.00014 0.00196
Au19 -0.00043 -0.00050 0.00086
Au20 -0.00422 -0.02364 0.00927
Au21 0.00173 -0.00039 -0.00168
Au22 -0.00092 -0.00007 0.00124
Au23 0.00170 0.00083 -0.00016
Au24 -0.01331 -0.00198 -0.00635
Au25 0.00132 -0.00077 0.00001
Au26 -0.00204 -0.00016 -0.00026
Au27 -0.00028 0.00125 0.00008
Au28 -0.00019 -0.00060 -0.00084
Au29 0.00155 0.00006 -0.00045
Au30 -0.00331 -0.00186 0.00116
Au31 0.00015 -0.00002 0.00052
Au32 0.00114 -0.00115 -0.00081
Au33 0.00058 -0.01867 0.00156
Au34 -0.00267 -0.00076 0.00191
Au35 0.00038 0.00069 -0.00092
Au36 0.00021 -0.00040 -0.00059
Hg1 0.00038 0.00075 -0.00031
Hg2 0.00040 -0.00058 -0.00076
Hg3 0.00297 -0.00169 -0.00235
Tl1 -0.00340 0.00034 0.00238
Tl2 -0.00398 0.00019 0.00328

Zn3 moved by 0.00408 0.00077 0.01441
Na1 0.00016 0.00018 0.00001
Na2 -0.00013 -0.00004 -0.00011
Na3 0.00017 0.00042 0.00080
Na4 0.00019 0.00012 -0.00045
Zn1 0.00326 -0.00476 0.00230
Zn2 -0.00066 0.00319 0.00117
Zn3 -0.01393 0.00184 -0.06451
Zn4 0.00064 0.00111 0.00130
Zn5 -0.00005 -0.00011 -0.00011
Zn6 0.00014 0.00060 0.00213
Zn7 0.00048 -0.00065 -0.00085
Zn8 0.00029 -0.00022 0.00032
Zn9 0.00390 -0.00360 0.00142
Zn10 0.00072 0.00038 0.00029
Zn11 -0.00052 -0.00008 -0.00001
Zn12 0.00084 0.00103 0.00062
Ag1 -0.00184 0.00010 0.00034
Ag2 -0.00142 0.00074 0.00158
Ag3 0.00008 -0.00070 0.00166
Au1 -0.00084 0.00085 -0.00520
Au2 -0.00099 -0.00140 0.00121
Au3 0.00011 -0.00015 0.00313
Au4 -0.00688 -0.01002 0.02566
Au5 0.01431 0.00852 0.00421
Au6 -0.00586 -0.00249 0.02243
Au7 -0.00040 0.00132 0.00050
Au8 0.00059 0.00118 0.00190
Au9 0.00335 0.00000 -0.00138
Au10 -0.00793 0.00157 0.00033
Au11 -0.00046 -0.00034 -0.00106
Au12 -0.00062 -0.00068 -0.00022
Au13 0.00066 0.00022 -0.00030
Au14 -0.00131 0.00649 0.00496
Au15 -0.00118 0.00004 -0.00030
Au16 0.00006 -0.00009 0.00001
Au17 0.00135 0.00083 -0.00168
Au18 -0.00053 -0.00092 0.00095
Au19 0.00047 0.00037 0.00097
Au20 -0.00275 -0.00539 -0.00170
Au21 0.00183 -0.00014 -0.00158
Au22 -0.00066 -0.00026 0.00131
Au23 0.00124 0.00047 0.00026
Au24 0.01717 0.00584 0.00427
Au25 0.00167 -0.00078 0.00031
Au26 -0.00210 -0.00002 -0.00006
Au27 -0.00083 0.00148 0.00038
Au28 -0.00025 -0.00045 -0.00097
Au29 0.00143 0.00039 -0.00053
Au30 -0.00326 -0.00190 0.00101
Au31 0.00041 -0.00006 0.00068
Au32 0.00124 -0.00134 -0.00077
Au33 0.00162 -0.00283 -0.00435
Au34 -0.00260 -0.00042 0.00190
Au35 0.00068 0.00066 -0.00078
Au36 0.00010 -0.00007 -0.00067
Hg1 0.00021 0.00115 -0.00057
Hg2 0.00070 0.00045 -0.00026
Hg3 0.00273 -0.00156 -0.00282
Tl1 -0.00172 0.00074 0.00017
Tl2 -0.00307 -0.00081 0.00071

Zn3 moved by -0.00408 -0.00077 -0.01441
Na1 -0.00048 0.00057 0.00039
Na2 0.00027 -0.00022 -0.00047
Na3 -0.00017 -0.00006 0.00027
Na4 0.00011 -0.00025 -0.00029
Zn1 -0.00423 0.00355 -0.00220
Zn2 0.00011 -0.00286 -0.00182
Zn3 0.01420 -0.00118 0.06401
Zn4 -0.00109 -0.00011 -0.00168
Zn5 -0.00024 -0.00050 -0.00034
Zn6 0.00017 -0.00023 -0.00017
Zn7 0.00078 -0.00070 -0.00088
Zn8 0.00057 -0.00100 -0.00032
Zn9 -0.00383 0.00378 -0.00272
Zn10 0.00055 0.00046 0.00002
Zn11 -0.00024 -0.00024 -0.00010
Zn12 0.00074 0.00048 0.00118
Ag1 -0.00152 0.00095 -0.00049
Ag2 -0.00133 0.00082 0.00145
Ag3 0.00036 -0.00001 0.00097
Au1 0.00410 0.00061 0.00304
Au2 -0.00135 -0.00145 0.00058
Au3 -0.00246 -0.00065 -0.00228
Au4 0.00746 0.00796 -0.02396
Au5 -0.01092 -0.00525 -0.00597
Au6 0.00182 0.00228 -0.02419
Au7 0.00000 0.00149 -0.00066
Au8 0.00044 0.00118 0.00097
Au9 0.00350 0.00064 -0.00245
Au10 0.00082 -0.00251 0.00505
Au11 0.00050 0.00010 -0.00022
Au12 -0.00081 -0.00079 0.00030
Au13 0.00073 0.00004 -0.00067
Au14 0.00026 -0.00787 -0.00475
Au15 -0.00056 -0.00011 0.00055
Au16 0.00033 0.00032 -0.00021
Au17 0.00152 0.00080 -0.00190
Au18 -0.00066 0.00043 0.00172
Au19 -0.00031 0.00021 0.00062
Au20 0.00154 0.00575 0.00312
Au21 0.00172 -0.00032 -0.00175
Au22 -0.00147 0.00045 0.00091
Au23 0.00130 -0.00013 -0.00023
Au24 -0.01642 -0.00740 -0.00480
Au25 0.00070 -0.00023 -0.00071
Au26 -0.00223 0.00016 -0.00051
Au27 -0.00056 0.00079 -0.00020
Au28 0.00002 -0.00035 -0.00111
Au29 0.00106 0.00038 -0.00065
Au30 -0.00313 -0.00148 0.00111
Au31 0.00011 0.00029 0.00049
Au32 0.00128 -0.00094 -0.00077
Au33 0.00408 0.00094 0.00131
Au34 -0.00279 -0.00072 0.00180
Au35 -0.00035 0.00107 -0.00034
Au36 -0.00019 0.00027 -0.00109
Hg1 0.00066 0.00064 -0.00017
Hg2 0.00067 -0.00019 -0.00029
Hg3 0.00353 -0.00182 -0.00246
Tl1 0.00032 0.00148 0.00205
Tl2 0.00097 0.00068 0.00189

Zn4 moved by 0.01500 -0.00008 0.00011
Na1 0.00000 0.00035 -0.00014
Na2 0.00150 -0.00006 -0.00012
Na3 -0.00007 0.00031 0.00048
Na4 0.00010 0.00003 -0.00042
Zn1 -0.00155 -0.00054 -0.00001
Zn2 0.00167 -0.00363 0.00367
Zn3 -0.00011 0.00016 0.00070
Zn4 -0.08202 -0.00076 0.00565
Zn5 -0.00018 -0.00036 -0.00005
Zn6 0.00221 -0.00343 0.00453
Zn7 0.00031 -0.00157 -0.00069
Zn8 0.00058 -0.00052 -0.00026
Zn9 -0.00007 0.00006 -0.00080
Zn10 0.00077 0.00051 0.00013
Zn11 0.00014 -0.00051 -0.00035
Zn12 0.00095 0.00089 0.00078
Ag1 -0.00143 0.00063 -0.00018
Ag2 -0.00139 0.00094 0.00153
Ag3 0.00043 0.00011 0.00162
Au1 0.00142 0.00065 -0.00107
Au2 0.02700 -0.01440 -0.00923
Au3 -0.00387 0.00315 -0.00919
Au4 0.00019 -0.00080 0.00137
Au5 -0.00144 0.00243 -0.00373
Au6 0.01273 0.01064 0.01199
Au7 0.00037 0.00114 0.00047
Au8 0.00100 0.00107 0.00118
Au9 0.01917 -0.01336 -0.01136
Au10 -0.00334 -0.00079 0.00278
Au11 0.00002 -0.00017 -0.00049
Au12 -0.00172 -0.00073 0.00026
Au13 0.00082 -0.00016 -0.00025
Au14 -0.00039 -0.00075 -0.00020
Au15 -0.00100 0.00002 -0.00008
Au16 -0.00003 0.00003 -0.00003
Au17 0.00177 0.00050 -0.00145
Au18 -0.00057 -0.00030 0.00118
Au19 0.00025 0.00025 0.00075
Au20 -0.00068 0.00018 0.00065
Au21 0.00180 -0.00007 -0.00149
Au22 -0.00372 0.00198 0.00061
Au23 0.00151 0.00014 -0.00010
Au24 -0.00002 -0.00090 -0.00009
Au25 -0.00086 -0.00097 -0.00042
Au26 -0.00217 0.00011 -0.00020
Au27 -0.00031 0.00045 0.00063
Au28 -0.00028 -0.00164 -0.00096
Au29 0.00119 0.00038 -0.00069
Au30 -0.00312 -0.00172 0.00112
Au31 -0.00245 0.00675 -0.00199
Au32 0.00183 -0.00103 -0.00082
Au33 0.00284 -0.00090 -0.00180
Au34 -0.00242 -0.00069 0.00174
Au35 0.02403 0.01134 0.01127
Au36 -0.00005 0.00026 -0.00100
Hg1 0.00292 0.00330 -0.00207
Hg2 0.00063 0.00017 -0.00034
Hg3 0.00605 0.00045 -0.00524
Tl1 -0.00054 0.00103 0.00093
Tl2 -0.00043 0.00035 0.00128

Zn4 moved by -0.01500 0.00008 -0.00011
Na1 -0.00032 0.00040 0.00055
Na2 -0.00136 -0.00020 -0.00045
Na3 0.00007 0.00004 0.00060
Na4 0.00020 -0.00015 -0.00032
Zn1 0.00069 -0.00081 0.00014
Zn2 -0.00222 0.00392 -0.00421
Zn3 0.00028 0.00034 -0.00123
Zn4 0.08144 0.00187 -0.00566
Zn5 -0.00011 -0.00026 -0.00039
Zn6 -0.00192 0.00390 -0.00268
Zn7 0.00097 0.00023 -0.00105
Zn8 0.00028 -0.00070 0.00026
Zn9 0.00002 0.00024 -0.00054
Zn10 0.00049 0.00032 0.00019
Zn11 -0.00090 0.00018 0.00023
Zn12 0.00063 0.00061 0.00101
Ag1 -0.00193 0.00042 0.00004
Ag2 -0.00136 0.00063 0.00150
Ag3 0.00002 -0.00081 0.00100
Au1 0.00169 0.00087 -0.00102
Au2 -0.02739 0.01071 0.01035
Au3 0.00136 -0.00394 0.01003
Au4 0.00094 -0.00063 -0.00123
Au5 0.00562 0.00121 0.00215
Au6 -0.01623 -0.01043 -0.01119
Au7 -0.00078 0.00168 -0.00065
Au8 0.00002 0.00130 0.00168
Au9 -0.01326 0.01488 0.00814
Au10 -0.00372 -0.00017 0.00252
Au11 0.00000 -0.00008 -0.00081
Au12 0.00029 -0.00076 -0.00021
Au13 0.00057 0.00042 -0.00072
Au14 -0.00062 -0.00098 0.00016
Au15 -0.00073 -0.00008 0.00034
Au16 0.00042 0.00021 -0.00016
Au17 0.00108 0.00114 -0.00215
Au18 -0.00061 -0.00019 0.00148
Au19 -0.00009 0.00034 0.00084
Au20 -0.00055 0.00021 0.00067
Au21 0.00175 -0.00040 -0.00185
Au22 0.00158 -0.00184 0.00162
Au23 0.00103 0.00018 0.00013
Au24 -0.00002 -0.00100 -0.00060
Au25 0.00320 0.00001 0.00005
Au26 -0.00216 0.00003 -0.00037
Au27 -0.00106 0.00180 -0.00043
Au28 0.00004 0.00084 -0.00113
Au29 0.00130 0.00039 -0.00051
Au30 -0.00326 -0.00167 0.00100
Au31 0.00307 -0.00644 0.00317
Au32 0.00069 -0.00126 -0.00071
Au33 0.00285 -0.00106 -0.00121
Au34 -0.00297 -0.00046 0.00196
Au35 -0.02537 -0.01040 -0.01330
Au36 -0.00004 -0.00006 -0.00076
Hg1 -0.00205 -0.00148 0.00132
Hg2 0.00074 0.00008 -0.00020
Hg3 0.00021 -0.00385 0.00000
Tl1 -0.00087 0.00118 0.00130
Tl2 -0.00166 -0.00046 0.00130

Zn4 moved by 0.00260 0.01477 -0.00007
Na1 -0.00007 0.00032 0.00022
Na2 0.00017 -0.00042 -0.00049
Na3 0.00008 0.00038 0.00026
Na4 0.00021 0.00009 -0.00083
Zn1 -0.00054 0.00145 0.00265
Zn2 -0.00325 0.00045 -0.00292
Zn3 -0.00007 0.00025 0.00054
Zn4 -0.01580 -0.05823 0.00671
Zn5 -0.00034 -0.00037 -0.00020
Zn6 -0.00318 0.00088 -0.00189
Zn7 -0.00021 0.00061 -0.00041
Zn8 0.00057 -0.00060 -0.00012
Zn9 -0.00023 0.00020 -0.00044
Zn10 0.00079 0.00058 0.00026
Zn11 -0.00049 -0.00005 0.00043
Zn12 0.00094 0.00076 0.00086
Ag1 -0.00129 0.00077 -0.00011
Ag2 -0.00133 0.00115 0.00200
Ag3 0.00047 0.00021 0.00155
Au1 0.00149 0.00107 -0.00073
Au2 -0.00748 -0.00268 0.00276
Au3 0.00161 -0.00082 -0.01422
Au4 0.00051 -0.00104 0.00095
Au5 0.00218 -0.00201 -0.00359
Au6 0.00971 0.00248 0.00794
Au7 0.00002 0.00143 -0.00010
Au8 0.00061 0.00121 0.00158
Au9 -0.00709 0.00371 0.00286
Au10 -0.00328 -0.00063 0.00259
Au11 -0.00001 0.00004 -0.00055
Au12 -0.00095 -0.00100 -0.00019
Au13 0.00056 0.00031 -0.00046
Au14 -0.00065 -0.00057 -0.00031
Au15 -0.00086 0.00019 -0.00002
Au16 -0.00023 -0.00016 -0.00012
Au17 0.00147 0.00084 -0.00179
Au18 -0.00072 0.00003 0.00117
Au19 0.00013 0.00024 0.00066
Au20 -0.00046 0.00028 0.00068
Au21 0.00166 -0.00019 -0.00157
Au22 0.00054 0.01427 -0.00111
Au23 0.00113 0.00056 -0.00029
Au24 -0.00007 -0.00085 -0.00008
Au25 0.00041 0.00362 0.00579
Au26 -0.00233 0.00000 -0.00024
Au27 -0.00079 0.00108 0.00021
Au28 -0.00157 0.00145 -0.00071
Au29 0.00138 -0.00008 -0.00125
Au30 -0.00319 -0.00172 0.00118
Au31 0.00552 0.02892 -0.00929
Au32 0.00173 -0.00042 -0.00086
Au33 0.00280 -0.00071 -0.00162
Au34 -0.00263 -0.00052 0.00175
Au35 0.01496 0.00207 0.00609
Au36 -0.00040 -0.00049 -0.00122
Hg1 0.00301 0.00171 -0.00157
Hg2 0.00054 0.00026 -0.00016
Hg3 0.00565 -0.00175 -0.00423
Tl1 -0.00066 0.00140 0.00080
Tl2 -0.00073 0.00010 0.00121

Zn4 moved by -0.00260 -0.01477 0.00007
Na1 -0.00025 0.00044 0.00018
Na2 -0.00003 0.00016 -0.00008
Na3 -0.00008 -0.00003 0.00080
Na4 0.00008 -0.00022 0.00011
Zn1 -0.00032 -0.00278 -0.00245
Zn2 0.00274 -0.00004 0.00231
Zn3 0.00024 0.00025 -0.00109
Zn4 0.01594 0.06044 -0.00732
Zn5 0.00004 -0.00023 -0.00024
Zn6 0.00343 -0.00052 0.00379
Zn7 0.00145 -0.00194 -0.00132
Zn8 0.00028 -0.00062 0.00012
Zn9 0.00018 0.00011 -0.00091
Zn10 0.00048 0.00025 0.00006
Zn11 -0.00026 -0.00027 -0.00054
Zn12 0.00064 0.00074 0.00094
Ag1 -0.00207 0.00028 -0.00003
Ag2 -0.00141 0.00042 0.00101
Ag3 -0.00004 -0.00091 0.00107
Au1 0.00162 0.00045 -0.00137
Au2 0.00507 -0.00003 -0.00093
Au3 -0.00394 -0.00011 0.01480
Au4 0.00062 -0.00038 -0.00079
Au5 0.00198 0.00571 0.00200
Au6 -0.01357 -0.00286 -0.00754
Au7 -0.00042 0.00137 -0.00006
Au8 0.00040 0.00116 0.00130
Au9 0.01367 -0.00306 -0.00657
Au10 -0.00380 -0.00032 0.00269
Au11 0.00004 -0.00029 -0.00073
Au12 -0.00050 -0.00047 0.00026
Au13 0.00083 -0.00004 -0.00052
Au14 -0.00036 -0.00116 0.00027
Au15 -0.00088 -0.00025 0.00028
Au16 0.00062 0.00040 -0.00008
Au17 0.00140 0.00079 -0.00180
Au18 -0.00047 -0.00052 0.00148
Au19 0.00003 0.00034 0.00094
Au20 -0.00077 0.00011 0.00064
Au21 0.00189 -0.00028 -0.00176
Au22 -0.00251 -0.01293 0.00316
Au23 0.00143 -0.00026 0.00034
Au24 0.00003 -0.00105 -0.00061
Au25 0.00197 -0.00483 -0.00651
Au26 -0.00200 0.00014 -0.00033
Au27 -0.00061 0.00119 -0.00003
Au28 0.00135 -0.00226 -0.00138
Au29 0.00112 0.00084 0.00005
Au30 -0.00320 -0.00167 0.00093
Au31 -0.00548 -0.03096 0.01132
Au32 0.00078 -0.00188 -0.00068
Au33 0.00289 -0.00125 -0.00139
Au34 -0.00276 -0.00061 0.00195
Au35 -0.01507 -0.00029 -0.00744
Au36 0.00030 0.00068 -0.00051
Hg1 -0.00213 0.00007 0.00084
Hg2 0.00084 0.00000 -0.00038
Hg3 0.00061 -0.00160 -0.00105
Tl1 -0.00076 0.00082 0.00144
Tl2 -0.00136 -0.00022 0.00136

Zn4 moved by 0.00408 0.00077 0.01441
Na1 -0.00042 0.00053 0.00041
Na2 0.00042 -0.00037 -0.00055
Na3 -0.00010 -0.00035 0.00067
Na4 0.00009 -0.00043 -0.00018
Zn1 -0.00085 0.00208 0.00164
Zn2 0.00382 -0.00437 0.00248
Zn3 0.00086 0.00071 0.00127
Zn4 -0.01662 0.00210 -0.07631
Zn5 -0.00004 -0.00033 -0.00018
Zn6 0.00388 -0.00385 0.00312
Zn7 0.00061 -0.00034 -0.00108
Zn8 0.00032 -0.00051 -0.00001
Zn9 -0.00011 0.00041 0.00040
Zn10 0.00066 0.00053 0.00029
Zn11 -0.00056 0.00016 0.00030
Zn12 0.00064 0.00077 0.00093
Ag1 -0.00154 0.00071 0.00000
Ag2 -0.00135 0.00092 0.00165
Ag3 0.00043 0.00010 0.00161
Au1 0.00163 0.00066 -0.00084
Au2 -0.00348 -0.00122 -0.00341
Au3 -0.01058 -0.01095 0.03148
Au4 0.00185 -0.00051 0.00274
Au5 -0.00279 -0.00014 0.02630
Au6 0.01391 0.00940 0.00707
Au7 0.00000 0.00130 0.00025
Au8 0.00039 0.00113 0.00185
Au9 -0.00163 0.00275 -0.00464
Au10 -0.00349 -0.00069 0.00297
Au11 0.00027 -0.00018 -0.00077
Au12 -0.00102 -0.00086 -0.00040
Au13 0.00082 0.00017 -0.00043
Au14 0.00002 -0.00119 0.00055
Au15 -0.00108 -0.00009 0.00024
Au16 -0.00007 0.00030 0.00006
Au17 0.00133 0.00072 -0.00184
Au18 -0.00041 -0.00025 0.00146
Au19 0.00004 0.00004 0.00074
Au20 -0.00051 -0.00004 0.00075
Au21 0.00186 -0.00007 -0.00159
Au22 -0.00237 -0.00120 -0.00156
Au23 0.00147 -0.00014 0.00027
Au24 0.00042 -0.00114 -0.00055
Au25 0.00051 0.00560 0.00391
Au26 -0.00210 0.00028 -0.00020
Au27 -0.00077 0.00099 0.00023
Au28 -0.00045 -0.00028 -0.00151
Au29 0.00138 -0.00011 -0.00100
Au30 -0.00313 -0.00157 0.00124
Au31 -0.00238 -0.00662 -0.00166
Au32 0.00162 -0.00106 -0.00062
Au33 0.00305 -0.00121 -0.00140
Au34 -0.00263 -0.00049 0.00182
Au35 0.01835 0.00801 0.00447
Au36 -0.00007 0.00054 -0.00084
Hg1 -0.00038 0.00051 -0.00101
Hg2 0.00077 0.00012 -0.00020
Hg3 0.00129 -0.00235 -0.00319
Tl1 -0.00084 0.00123 0.00119
Tl2 -0.00095 0.00018 0.00158

Zn4 moved by -0.00408 -0.00077 -0.01441
Na1 0.00009 0.00023 -0.00001
Na2 -0.00029 0.00011 -0.00003
Na3 0.00010 0.00072 0.00040
Na4 0.00020 0.00029 -0.00056
Zn1 -0.00002 -0.00337 -0.00150
Zn2 -0.00425 0.00462 -0.00307
Zn3 -0.00067 -0.00019 -0.00179
Zn4 0.01591 -0.00161 0.07609
Zn5 -0.00025 -0.00028 -0.00027
Zn6 -0.00369 0.00436 -0.00122
Zn7 0.00066 -0.00102 -0.00066
Zn8 0.00054 -0.00071 0.00002
Zn9 0.00006 -0.00011 -0.00176
Zn10 0.00060 0.00031 0.00003
Zn11 -0.00019 -0.00047 -0.00041
Zn12 0.00094 0.00073 0.00086
Ag1 -0.00182 0.00033 -0.00014
Ag2 -0.00140 0.00065 0.00137
Ag3 0.00001 -0.00080 0.00102
Au1 0.00148 0.00088 -0.00124
Au2 0.00098 -0.00155 0.00527
Au3 0.00894 0.01092 -0.03257
Au4 -0.00074 -0.00093 -0.00263
Au5 0.00654 0.00361 -0.02586
Au6 -0.01735 -0.00931 -0.00664
Au7 -0.00040 0.00151 -0.00041
Au8 0.00063 0.00123 0.00102
Au9 0.00853 -0.00214 0.00071
Au10 -0.00358 -0.00027 0.00232
Au11 -0.00024 -0.00007 -0.00052
Au12 -0.00042 -0.00061 0.00046
Au13 0.00057 0.00009 -0.00055
Au14 -0.00104 -0.00053 -0.00060
Au15 -0.00066 0.00003 0.00002
Au16 0.00046 -0.00007 -0.00026
Au17 0.00153 0.00090 -0.00174
Au18 -0.00077 -0.00025 0.00120
Au19 0.00012 0.00054 0.00086
Au20 -0.00072 0.00043 0.00058
Au21 0.00170 -0.00040 -0.00175
Au22 0.00024 0.00133 0.00382
Au23 0.00107 0.00047 -0.00024
Au24 -0.00045 -0.00075 -0.00015
Au25 0.00189 -0.00691 -0.00453
Au26 -0.00223 -0.00013 -0.00038
Au27 -0.00062 0.00128 -0.00004
Au28 0.00021 -0.00050 -0.00058
Au29 0.00112 0.00086 -0.00019
Au30 -0.00325 -0.00182 0.00088
Au31 0.00288 0.00691 0.00273
Au32 0.00091 -0.00122 -0.00092
Au33 0.00265 -0.00075 -0.00159
Au34 -0.00275 -0.00065 0.00188
Au35 -0.01886 -0.00661 -0.00573
Au36 -0.00002 -0.00034 -0.00092
Hg1 0.00123 0.00127 0.00030
Hg2 0.00060 0.00014 -0.00034
Hg3 0.00499 -0.00101 -0.00212
Tl1 -0.00058 0.00099 0.00106
Tl2 -0.00113 -0.00029 0.00099

Zn5 moved by 0.01500 -0.00008 0.00011
Na1 -0.00016 0.00036 0.00023
Na2 0.00007 0.00005 -0.00024
Na3 0.00122 0.00031 0.00040
Na4 0.00020 -0.00002 -0.00049
Zn1 -0.00048 -0.00062 -0.00005
Zn2 0.00020 -0.00019 -0.00062
Zn3 0.00019 0.00032 -0.00021
Zn4 -0.00025 0.00032 -0.00005
Zn5 -0.07058 -0.00597 0.00655
Zn6 -0.00019 -0.00040 0.00104
Zn7 0.00268 -0.00450 0.00299
Zn8 -0.00057 -0.00059 -0.00002
Zn9 -0.00011 0.00022 -0.00078
Zn10 0.00043 0.00042 0.00084
Zn11 0.00170 -0.00392 0.00369
Zn12 0.00073 0.00066 0.00084
Ag1 -0.00029 0.00181 -0.00100
Ag2 0.00071 0.00081 0.00157
Ag3 0.00181 0.00077 -0.00014
Au1 0.00164 0.00075 -0.00117
Au2 -0.00127 -0.00287 0.00098
Au3 -0.00088 -0.00049 0.00049
Au4 0.00064 -0.00082 0.00009
Au5 0.00237 0.00188 -0.00088
Au6 -0.00203 -0.00018 0.00013
Au7 -0.00010 0.00141 -0.00014
Au8 0.00069 0.00139 0.00129
Au9 0.00353 0.00033 -0.00201
Au10 -0.00362 -0.00049 0.00267
Au11 0.00032 -0.00059 -0.00095
Au12 -0.00353 0.00748 -0.00320
Au13 -0.00158 0.00401 -0.01068
Au14 -0.00023 -0.00070 0.00055
Au15 -0.00072 -0.00005 -0.00012
Au16 0.00034 0.00037 -0.00022
Au17 -0.00211 0.00385 -0.00232
Au18 0.01085 -0.01114 -0.00628
Au19 0.00027 0.00026 0.00095
Au20 -0.00044 0.00015 0.00075
Au21 0.01092 0.00663 0.00670
Au22 -0.00078 -0.00012 0.00126
Au23 0.00176 0.00006 -0.00024
Au24 0.00011 -0.00089 -0.00038
Au25 0.00169 -0.00101 0.00020
Au26 -0.00233 0.00012 0.00103
Au27 -0.00328 0.00017 -0.00049
Au28 0.02384 -0.01011 -0.00971
Au29 0.00152 0.00038 -0.00051
Au30 -0.00312 -0.00163 0.00089
Au31 -0.00060 0.00007 0.00093
Au32 0.02792 0.00978 0.01123
Au33 0.00281 -0.00110 -0.00141
Au34 -0.00678 0.00015 -0.00174
Au35 0.00081 0.00132 -0.00069
Au36 0.00052 -0.00021 -0.00031
Hg1 0.00092 0.00133 -0.00027
Hg2 0.00117 -0.00011 -0.00074
Hg3 0.00343 -0.00106 -0.00235
Tl1 -0.00086 0.00145 0.00096
Tl2 -0.00119 0.00041 0.00111

Zn5 moved by -0.01500 0.00008 -0.00011
Na1 -0.00016 0.00039 0.00017
Na2 0.00007 -0.00031 -0.00034
Na3 -0.00123 0.00004 0.00067
Na4 0.00009 -0.00011 -0.00024
Zn1 -0.00038 -0.00072 0.00020
Zn2 -0.00076 0.00059 -0.00003
Zn3 -0.00001 0.00018 -0.00034
Zn4 -0.00018 0.00069 -0.00030
Zn5 0.07019 0.00493 -0.00768
Zn6 0.00049 0.00076 0.00091
Zn7 -0.00138 0.00304 -0.00461
Zn8 0.00143 -0.00062 0.00003
Zn9 0.00006 0.00008 -0.00057
Zn10 0.00084 0.00041 -0.00054
Zn11 -0.00249 0.00371 -0.00392
Zn12 0.00085 0.00084 0.00095
Ag1 -0.00308 -0.00078 0.00087
Ag2 -0.00347 0.00075 0.00145
Ag3 -0.00137 -0.00145 0.00275
Au1 0.00147 0.00078 -0.00093
Au2 -0.00106 0.00004 0.00083
Au3 -0.00148 -0.00031 0.00031
Au4 0.00048 -0.00061 0.00006
Au5 0.00175 0.00177 -0.00061
Au6 -0.00230 -0.00024 -0.00005
Au7 -0.00030 0.00141 -0.00003
Au8 0.00032 0.00097 0.00158
Au9 0.00334 0.00031 -0.00181
Au10 -0.00346 -0.00046 0.00263
Au11 -0.00030 0.00033 -0.00034
Au12 0.00198 -0.00900 0.00328
Au13 0.00310 -0.00376 0.00971
Au14 -0.00078 -0.00104 -0.00059
Au15 -0.00102 -0.00001 0.00037
Au16 0.00005 -0.00014 0.00001
Au17 0.00502 -0.00215 -0.00125
Au18 -0.01128 0.01001 0.00847
Au19 -0.00011 0.00032 0.00066
Au20 -0.00078 0.00023 0.00058
Au21 -0.00799 -0.00755 -0.01054
Au22 -0.00133 0.00029 0.00099
Au23 0.00078 0.00027 0.00027
Au24 -0.00015 -0.00101 -0.00029
Au25 0.00065 0.00003 -0.00062
Au26 -0.00201 0.00002 -0.00160
Au27 0.00190 0.00205 0.00063
Au28 -0.02590 0.01004 0.00831
Au29 0.00097 0.00039 -0.00069
Au30 -0.00327 -0.00177 0.00123
Au31 0.00112 0.00019 0.00028
Au32 -0.02361 -0.01126 -0.01193
Au33 0.00288 -0.00086 -0.00160
Au34 0.00134 -0.00127 0.00557
Au35 -0.00048 0.00042 -0.00046
Au36 -0.00059 0.00041 -0.00144
Hg1 -0.00007 0.00045 -0.00045
Hg2 0.00021 0.00037 0.00018
Hg3 0.00283 -0.00230 -0.00292
Tl1 -0.00056 0.00076 0.00129
Tl2 -0.00091 -0.00053 0.00146

Zn5 moved by 0.00260 0.01477 -0.00007
Na1 -0.00018 0.00041 0.00023
Na2 0.00038 0.00115 -0.00022
Na3 0.00018 0.00046 0.00071
Na4 0.00018 -0.00005 -0.00042
Zn1 -0.00033 -0.00069 -0.00006
Zn2 -0.00048 0.00044 0.00013
Zn3 0.00011 0.00046 -0.00008
Zn4 -0.00027 0.00041 -0.00016
Zn5 -0.01855 -0.07072 0.01175
Zn6 -0.00054 0.00149 0.00134
Zn7 -0.00295 0.00013 -0.00391
Zn8 0.00035 0.00119 0.00246
Zn9 0.00000 0.00012 -0.00054
Zn10 0.00046 0.00039 0.00072
Zn11 -0.00354 0.00039 -0.00280
Zn12 0.00070 0.00074 0.00114
Ag1 -0.00039 0.00074 -0.00069
Ag2 -0.00118 0.00085 0.00153
Ag3 0.00150 -0.00033 0.00031
Au1 0.00169 0.00102 -0.00121
Au2 -0.00268 0.00038 0.00120
Au3 -0.00114 -0.00015 0.00035
Au4 0.00052 -0.00061 0.00006
Au5 0.00225 0.00191 -0.00082
Au6 -0.00199 -0.00023 -0.00001
Au7 -0.00046 0.00060 -0.00041
Au8 0.00032 0.00177 0.00127
Au9 0.00348 0.00063 -0.00185
Au10 -0.00343 -0.00094 0.00201
Au11 0.00022 -0.00023 -0.00075
Au12 0.00650 0.03385 -0.01203
Au13 0.00373 -0.00039 -0.01513
Au14 -0.00072 -0.00101 0.00005
Au15 -0.00087 0.00049 0.00038
Au16 0.00010 0.00031 -0.00021
Au17 0.00320 0.02255 -0.00356
Au18 -0.00751 0.00110 0.00449
Au19 0.00001 0.00046 0.00133
Au20 -0.00064 0.00033 0.00085
Au21 0.00942 0.00060 0.00388
Au22 -0.00122 0.00004 0.00106
Au23 0.00120 0.00019 0.00002
Au24 0.00006 -0.00095 -0.00057
Au25 0.00114 -0.00047 -0.00020
Au26 -0.00219 -0.00036 0.00051
Au27 -0.00164 0.00667 0.00825
Au28 -0.00455 -0.00273 0.00013
Au29 0.00141 0.00057 -0.00064
Au30 -0.00326 -0.00143 0.00091
Au31 0.00012 -0.00012 0.00033
Au32 0.01699 -0.00032 0.00549
Au33 0.00273 -0.00095 -0.00129
Au34 -0.00269 -0.00470 -0.00165
Au35 0.00064 0.00188 -0.00062
Au36 0.00011 0.00008 -0.00088
Hg1 0.00086 0.00151 -0.00030
Hg2 0.00078 0.00021 -0.00026
Hg3 0.00354 -0.00116 -0.00221
Tl1 -0.00077 0.00134 -0.00008
Tl2 -0.00075 0.00069 0.00068

Zn5 moved by -0.00260 -0.01477 0.00007
Na1 -0.00014 0.00034 0.00017
Na2 -0.00025 -0.00142 -0.00034
Na3 -0.00019 -0.00011 0.00037
Na4 0.00011 -0.00008 -0.00031
Zn1 -0.00052 -0.00064 0.00021
Zn2 -0.00009 -0.00005 -0.00078
Zn3 0.00006 0.00005 -0.00047
Zn4 -0.00016 0.00060 -0.00019
Zn5 0.01761 0.06934 -0.01221
Zn6 0.00088 -0.00113 0.00060
Zn7 0.00429 -0.00147 0.00223
Zn8 0.00052 -0.00241 -0.00251
Zn9 -0.00005 0.00019 -0.00081
Zn10 0.00081 0.00045 -0.00041
Zn11 0.00273 -0.00072 0.00265
Zn12 0.00088 0.00076 0.00066
Ag1 -0.00298 0.00031 0.00055
Ag2 -0.00157 0.00071 0.00150
Ag3 -0.00106 -0.00038 0.00232
Au1 0.00142 0.00050 -0.00088
Au2 0.00032 -0.00319 0.00062
Au3 -0.00123 -0.00066 0.00045
Au4 0.00061 -0.00082 0.00008
Au5 0.00188 0.00174 -0.00066
Au6 -0.00234 -0.00019 0.00009
Au7 0.00007 0.00221 0.00023
Au8 0.00069 0.00062 0.00158
Au9 0.00339 0.00000 -0.00196
Au10 -0.00365 -0.00002 0.00329
Au11 -0.00019 -0.00003 -0.00054
Au12 -0.00737 -0.03282 0.01123
Au13 -0.00239 0.00077 0.01441
Au14 -0.00029 -0.00073 -0.00009
Au15 -0.00087 -0.00056 -0.00012
Au16 0.00030 -0.00008 0.00000
Au17 -0.00055 -0.02282 0.00026
Au18 0.00651 -0.00156 -0.00190
Au19 0.00014 0.00012 0.00028
Au20 -0.00058 0.00006 0.00046
Au21 -0.00619 -0.00108 -0.00743
Au22 -0.00090 0.00014 0.00119
Au23 0.00134 0.00013 0.00000
Au24 -0.00011 -0.00095 -0.00010
Au25 0.00122 -0.00053 -0.00021
Au26 -0.00215 0.00049 -0.00109
Au27 0.00020 -0.00414 -0.00768
Au28 0.00440 0.00183 -0.00225
Au29 0.00108 0.00019 -0.00054
Au30 -0.00314 -0.00196 0.00121
Au31 0.00040 0.00036 0.00087
Au32 -0.01402 -0.00202 -0.00685
Au33 0.00296 -0.00101 -0.00172
Au34 -0.00272 0.00352 0.00550
Au35 -0.00029 -0.00014 -0.00052
Au36 -0.00019 0.00013 -0.00088
Hg1 -0.00003 0.00026 -0.00043
Hg2 0.00060 0.00004 -0.00029
Hg3 0.00274 -0.00221 -0.00306
Tl1 -0.00064 0.00087 0.00229
Tl2 -0.00135 -0.00082 0.00191

Zn5 moved by 0.00408 0.00077 0.01441
Na1 -0.00015 0.00039 0.00023
Na2 0.00011 0.00008 -0.00039
Na3 0.00038 0.00044 0.00084
Na4 -0.00007 -0.00020 0.00019
Zn1 -0.00054 -0.00052 0.00003
Zn2 -0.00038 0.00054 0.00001
Zn3 0.00016 0.00040 -0.00015
Zn4 -0.00006 0.00044 -0.00014
Zn5 -0.01211 0.00457 -0.07657
Zn6 0.00018 0.00039 0.00084
Zn7 0.00486 -0.00513 0.00169
Zn8 0.00004 0.00203 0.00138
Zn9 -0.00017 0.00011 -0.00064
Zn10 0.00132 0.00089 0.00140
Zn11 0.00351 -0.00453 0.00229
Zn12 0.00070 0.00096 0.00205
Ag1 -0.00222 0.00033 -0.00037
Ag2 -0.00083 0.00079 0.00164
Ag3 -0.00053 -0.00056 0.00102
Au1 0.00144 0.00064 -0.00077
Au2 -0.00146 -0.00133 0.00037
Au3 -0.00115 -0.00043 0.00073
Au4 0.00059 -0.00055 0.00012
Au5 0.00217 0.00198 -0.00060
Au6 -0.00212 -0.00006 0.00004
Au7 -0.00007 0.00176 0.00009
Au8 0.00068 0.00112 0.00173
Au9 0.00363 0.00034 -0.00172
Au10 -0.00354 -0.00085 0.00214
Au11 0.00003 -0.00057 -0.00073
Au12 -0.00361 -0.00777 -0.00264
Au13 -0.00905 -0.01082 0.02945
Au14 -0.00055 -0.00052 0.00023
Au15 -0.00080 -0.00055 0.00011
Au16 0.00062 -0.00004 0.00037
Au17 -0.00012 -0.00102 -0.00537
Au18 -0.00456 0.00170 -0.00127
Au19 0.00039 0.00036 0.00040
Au20 -0.00054 0.00024 0.00062
Au21 0.01170 0.00553 0.00235
Au22 -0.00109 -0.00004 0.00140
Au23 0.00088 0.00033 0.00059
Au24 -0.00010 -0.00119 -0.00038
Au25 0.00123 -0.00061 0.00000
Au26 -0.00079 0.00037 0.00241
Au27 -0.00180 0.00941 0.00613
Au28 -0.00304 -0.00037 -0.00512
Au29 0.00143 0.00026 -0.00046
Au30 -0.00301 -0.00182 0.00140
Au31 -0.00023 0.00001 0.00036
Au32 0.01939 0.00538 0.00301
Au33 0.00283 -0.00094 -0.00144
Au34 -0.00674 -0.00186 0.03109
Au35 0.00055 0.00098 -0.00060
Au36 0.00025 -0.00023 -0.00051
Hg1 0.00061 0.00114 -0.00026
Hg2 0.00054 0.00023 0.00020
Hg3 0.00343 -0.00133 -0.00230
Tl1 -0.00099 0.00060 0.00181
Tl2 -0.00123 -0.00085 0.00171

Zn5 moved by -0.00408 -0.00077 -0.01441
Na1 -0.00017 0.00037 0.00017
Na2 0.00003 -0.00033 -0.00019
Na3 -0.00040 -0.00009 0.00024
Na4 0.00038 0.00008 -0.00094
Zn1 -0.00032 -0.00082 0.00011
Zn2 -0.00019 -0.00015 -0.00067
Zn3 0.00002 0.00010 -0.00040
Zn4 -0.00037 0.00057 -0.00021
Zn5 0.01183 -0.00499 0.07648
Zn6 0.00013 -0.00002 0.00111
Zn7 -0.00347 0.00363 -0.00337
Zn8 0.00083 -0.00330 -0.00138
Zn9 0.00012 0.00020 -0.00070
Zn10 -0.00008 -0.00006 -0.00111
Zn11 -0.00441 0.00437 -0.00247
Zn12 0.00088 0.00054 -0.00024
Ag1 -0.00113 0.00072 0.00022
Ag2 -0.00192 0.00078 0.00139
Ag3 0.00096 -0.00014 0.00162
Au1 0.00167 0.00089 -0.00132
Au2 -0.00087 -0.00152 0.00143
Au3 -0.00122 -0.00037 0.00008
Au4 0.00053 -0.00088 0.00003
Au5 0.00196 0.00167 -0.00088
Au6 -0.00221 -0.00035 0.00004
Au7 -0.00032 0.00106 -0.00026
Au8 0.00034 0.00125 0.00114
Au9 0.00324 0.00030 -0.00210
Au10 -0.00355 -0.00009 0.00315
Au11 0.00000 0.00031 -0.00056
Au12 0.00219 0.00624 0.00284
Au13 0.00974 0.01037 -0.02874
Au14 -0.00046 -0.00121 -0.00027
Au15 -0.00093 0.00047 0.00011
Au16 -0.00022 0.00026 -0.00057
Au17 0.00300 0.00274 0.00177
Au18 0.00338 -0.00217 0.00402
Au19 -0.00024 0.00022 0.00122
Au20 -0.00069 0.00014 0.00070
Au21 -0.00874 -0.00633 -0.00588
Au22 -0.00103 0.00022 0.00085
Au23 0.00165 0.00000 -0.00057
Au24 0.00006 -0.00071 -0.00029
Au25 0.00113 -0.00038 -0.00041
Au26 -0.00353 -0.00023 -0.00293
Au27 0.00035 -0.00673 -0.00566
Au28 0.00295 -0.00048 0.00297
Au29 0.00106 0.00051 -0.00073
Au30 -0.00339 -0.00156 0.00070
Au31 0.00075 0.00024 0.00084
Au32 -0.01609 -0.00737 -0.00449
Au33 0.00285 -0.00101 -0.00157
Au34 0.00177 0.00092 -0.02968
Au35 -0.00021 0.00075 -0.00054
Au36 -0.00033 0.00043 -0.00125
Hg1 0.00024 0.00064 -0.00046
Hg2 0.00084 0.00002 -0.00075
Hg3 0.00285 -0.00203 -0.00298
Tl1 -0.00042 0.00163 0.00043
Tl2 -0.00087 0.00071 0.00087

Zn6 moved by 0.01500 -0.00008 0.00011
Na1 -0.00008 0.00038 0.00010
Na2 0.00057 0.00023 -0.00092
Na3 0.00042 0.00067 0.00021
Na4 0.00014 -0.00006 -0.00032
Zn1 -0.00069 -0.00069 0.00069
Zn2 -0.00037 0.00017 -0.00045
Zn3 -0.00001 0.00016 -0.00025
Zn4 0.00186 -0.00328 0.00347
Zn5 -0.00048 -0.00097 -0.00007
Zn6 -0.08151 0.00287 0.00820
Zn7 -0.00061 -0.00064 -0.00095
Zn8 0.00245 -0.00421 0.00397
Zn9 0.00041 -0.00025 -0.00081
Zn10 0.00057 0.00050 0.00008
Zn11 -0.00033 -0.00016 0.00010
Zn12 0.00093 0.00084 0.00084
Ag1 -0.00185 0.00056 -0.00001
Ag2 -0.00088 0.00103 0.00153
Ag3 0.00019 -0.00012 0.00123
Au1 0.00151 0.00078 -0.00003
Au2 -0.00068 -0.00187 0.00115
Au3 0.02850 -0.01335 -0.01002
Au4 -0.00174 -0.00146 -0.00028
Au5 0.00219 0.00187 -0.00086
Au6 -0.00184 -0.00028 0.00015
Au7 0.02453 0.01231 0.01133
Au8 -0.00034 0.00114 0.00180
Au9 -0.00034 0.00120 -0.00545
Au10 -0.00355 -0.00058 0.00277
Au11 0.00026 -0.00034 -0.00011
Au12 -0.00012 -0.00037 -0.00007
Au13 0.00081 0.00001 -0.00013
Au14 -0.00294 0.00243 -0.00953
Au15 -0.00080 0.00018 0.00016
Au16 0.00027 0.00005 -0.00031
Au17 0.01925 -0.01328 -0.01142
Au18 -0.00366 0.00298 0.00061
Au19 0.00015 0.00033 0.00088
Au20 -0.00044 0.00024 0.00069
Au21 0.00200 -0.00059 -0.00155
Au22 0.01173 0.00868 0.01072
Au23 0.00151 0.00014 0.00002
Au24 0.00051 -0.00105 -0.00080
Au25 0.00105 -0.00154 -0.00026
Au26 -0.00202 0.00012 -0.00038
Au27 -0.00067 0.00098 0.00025
Au28 0.00014 -0.00041 -0.00098
Au29 0.00123 0.00028 -0.00046
Au30 -0.00297 -0.00173 0.00109
Au31 0.00044 0.00024 0.00051
Au32 0.00132 -0.00103 -0.00081
Au33 0.00275 -0.00090 -0.00160
Au34 -0.00255 -0.00058 0.00172
Au35 -0.00233 0.00737 -0.00325
Au36 0.00010 -0.00020 -0.00106
Hg1 0.00317 0.00072 -0.00003
Hg2 0.00076 0.00048 -0.00026
Hg3 0.00307 -0.00156 -0.00291
Tl1 -0.00024 0.00154 0.00133
Tl2 -0.00079 0.00003 0.00072

Zn6 moved by -0.01500 0.00008 -0.00011
Na1 -0.00024 0.00038 0.00029
Na2 -0.00044 -0.00051 0.00036
Na3 -0.00041 -0.00030 0.00086
Na4 0.00015 -0.00007 -0.00041
Zn1 -0.00017 -0.00065 -0.00053
Zn2 -0.00020 0.00022 -0.00020
Zn3 0.00019 0.00034 -0.00030
Zn4 -0.00227 0.00419 -0.00371
Zn5 0.00020 0.00037 -0.00038
Zn6 0.08188 -0.00222 -0.00573
Zn7 0.00188 -0.00073 -0.00080
Zn8 -0.00161 0.00309 -0.00407
Zn9 -0.00047 0.00055 -0.00054
Zn10 0.00070 0.00033 0.00024
Zn11 -0.00042 -0.00015 -0.00020
Zn12 0.00065 0.00066 0.00095
Ag1 -0.00149 0.00050 -0.00012
Ag2 -0.00187 0.00054 0.00149
Ag3 0.00025 -0.00056 0.00140
Au1 0.00160 0.00074 -0.00207
Au2 -0.00164 -0.00097 0.00066
Au3 -0.02886 0.01164 0.01006
Au4 0.00286 0.00007 0.00047
Au5 0.00194 0.00178 -0.00062
Au6 -0.00249 -0.00014 -0.00006
Au7 -0.02664 -0.01034 -0.01235
Au8 0.00135 0.00120 0.00105
Au9 0.00724 -0.00057 0.00149
Au10 -0.00352 -0.00038 0.00252
Au11 -0.00024 0.00009 -0.00119
Au12 -0.00130 -0.00110 0.00015
Au13 0.00058 0.00027 -0.00083
Au14 0.00182 -0.00415 0.00953
Au15 -0.00094 -0.00024 0.00010
Au16 0.00012 0.00019 0.00010
Au17 -0.01745 0.01582 0.00845
Au18 0.00244 -0.00354 0.00204
Au19 0.00001 0.00026 0.00071
Au20 -0.00079 0.00014 0.00061
Au21 0.00155 0.00013 -0.00180
Au22 -0.01311 -0.00797 -0.00789
Au23 0.00103 0.00019 0.00000
Au24 -0.00055 -0.00085 0.00012
Au25 0.00129 0.00053 -0.00016
Au26 -0.00231 0.00002 -0.00019
Au27 -0.00073 0.00129 -0.00006
Au28 -0.00038 -0.00039 -0.00110
Au29 0.00126 0.00049 -0.00072
Au30 -0.00342 -0.00166 0.00104
Au31 0.00007 -0.00001 0.00068
Au32 0.00120 -0.00127 -0.00072
Au33 0.00294 -0.00106 -0.00141
Au34 -0.00284 -0.00056 0.00198
Au35 0.00274 -0.00558 0.00210
Au36 -0.00019 0.00042 -0.00069
Hg1 -0.00232 0.00108 -0.00068
Hg2 0.00061 -0.00023 -0.00028
Hg3 0.00321 -0.00181 -0.00238
Tl1 -0.00116 0.00066 0.00089
Tl2 -0.00131 -0.00016 0.00187

Zn6 moved by 0.00260 0.01477 -0.00007
Na1 -0.00013 0.00040 0.00010
Na2 0.00062 -0.00023 -0.00069
Na3 0.00051 0.00021 0.00029
Na4 0.00015 -0.00004 -0.00030
Zn1 -0.00067 -0.00072 0.00068
Zn2 -0.00020 0.00015 -0.00020
Zn3 -0.00002 0.00023 0.00017
Zn4 -0.00343 0.00120 -0.00280
Zn5 -0.00078 0.00100 0.00010
Zn6 -0.01163 -0.05959 0.00865
Zn7 0.00047 0.00157 0.00224
Zn8 -0.00278 -0.00015 -0.00288
Zn9 -0.00033 0.00036 -0.00032
Zn10 0.00070 0.00033 0.00019
Zn11 -0.00047 -0.00019 0.00001
Zn12 0.00084 0.00102 0.00109
Ag1 -0.00144 0.00049 -0.00014
Ag2 -0.00091 0.00133 0.00152
Ag3 0.00019 0.00014 0.00159
Au1 0.00158 0.00044 -0.00048
Au2 -0.00130 -0.00124 0.00085
Au3 -0.00743 -0.00221 0.00220
Au4 -0.00054 0.00293 0.00600
Au5 0.00206 0.00205 -0.00073
Au6 -0.00207 -0.00018 0.00010
Au7 0.01529 0.00253 0.00607
Au8 0.00041 0.00106 0.00111
Au9 0.00353 -0.00384 -0.00660
Au10 -0.00364 -0.00036 0.00276
Au11 0.00004 -0.00007 -0.00056
Au12 -0.00023 0.00017 -0.00004
Au13 0.00047 0.00010 -0.00027
Au14 0.00192 -0.00230 -0.01293
Au15 -0.00091 0.00011 0.00009
Au16 0.00018 0.00056 0.00002
Au17 -0.00926 0.00373 0.00261
Au18 0.00237 0.01990 -0.00227
Au19 0.00005 0.00050 0.00086
Au20 -0.00061 0.00041 0.00097
Au21 0.00156 -0.00012 -0.00178
Au22 0.00879 0.00169 0.00736
Au23 0.00134 0.00023 -0.00009
Au24 -0.00002 -0.00097 -0.00034
Au25 0.00005 0.00113 -0.00007
Au26 -0.00205 0.00050 -0.00056
Au27 -0.00090 0.00120 0.00011
Au28 -0.00015 -0.00027 -0.00112
Au29 0.00129 0.00030 -0.00053
Au30 -0.00323 -0.00155 0.00108
Au31 0.00005 0.00042 0.00049
Au32 0.00088 -0.00174 -0.00087
Au33 0.00306 -0.00116 -0.00214
Au34 -0.00280 -0.00018 0.00174
Au35 0.00546 0.02646 -0.00939
Au36 0.00021 0.00022 -0.00098
Hg1 0.00086 0.00065 -0.00039
Hg2 0.00083 0.00109 -0.00083
Hg3 0.00312 -0.00124 -0.00361
Tl1 -0.00002 0.00174 0.00150
Tl2 -0.00091 -0.00015 0.00135

Zn6 moved by -0.00260 -0.01477 0.00007
Na1 -0.00019 0.00036 0.00030
Na2 -0.00049 -0.00003 0.00012
Na3 -0.00050 0.00014 0.00078
Na4 0.00015 -0.00009 -0.00044
Zn1 -0.00019 -0.00062 -0.00053
Zn2 -0.00037 0.00024 -0.00045
Zn3 0.00019 0.00028 -0.00073
Zn4 0.00306 -0.00018 0.00251
Zn5 0.00047 -0.00159 -0.00055
Zn6 0.01252 0.06048 -0.00679
Zn7 0.00079 -0.00291 -0.00392
Zn8 0.00359 -0.00109 0.00284
Zn9 0.00029 -0.00005 -0.00103
Zn10 0.00057 0.00050 0.00013
Zn11 -0.00029 -0.00012 -0.00012
Zn12 0.00075 0.00048 0.00070
Ag1 -0.00190 0.00056 0.00000
Ag2 -0.00184 0.00024 0.00151
Ag3 0.00025 -0.00082 0.00102
Au1 0.00154 0.00109 -0.00161
Au2 -0.00104 -0.00159 0.00095
Au3 0.00500 0.00153 -0.00138
Au4 0.00171 -0.00452 -0.00610
Au5 0.00207 0.00160 -0.00075
Au6 -0.00226 -0.00024 -0.00001
Au7 -0.01617 0.00031 -0.00644
Au8 0.00060 0.00130 0.00175
Au9 0.00335 0.00455 0.00266
Au10 -0.00344 -0.00060 0.00253
Au11 -0.00001 -0.00018 -0.00073
Au12 -0.00121 -0.00164 0.00012
Au13 0.00093 0.00017 -0.00069
Au14 -0.00289 0.00044 0.01273
Au15 -0.00083 -0.00017 0.00017
Au16 0.00022 -0.00031 -0.00023
Au17 0.01186 -0.00213 -0.00609
Au18 -0.00331 -0.01879 0.00462
Au19 0.00011 0.00008 0.00073
Au20 -0.00061 -0.00002 0.00033
Au21 0.00200 -0.00034 -0.00155
Au22 -0.01051 -0.00147 -0.00487
Au23 0.00121 0.00009 0.00012
Au24 -0.00003 -0.00093 -0.00032
Au25 0.00232 -0.00214 -0.00034
Au26 -0.00229 -0.00036 -0.00002
Au27 -0.00049 0.00106 0.00008
Au28 -0.00008 -0.00053 -0.00097
Au29 0.00121 0.00047 -0.00066
Au30 -0.00317 -0.00183 0.00104
Au31 0.00048 -0.00021 0.00072
Au32 0.00164 -0.00055 -0.00064
Au33 0.00263 -0.00081 -0.00088
Au34 -0.00259 -0.00094 0.00196
Au35 -0.00557 -0.02682 0.00896
Au36 -0.00029 0.00000 -0.00078
Hg1 -0.00001 0.00114 -0.00033
Hg2 0.00054 -0.00083 0.00027
Hg3 0.00315 -0.00213 -0.00165
Tl1 -0.00140 0.00047 0.00072
Tl2 -0.00119 0.00002 0.00122

Zn6 moved by 0.00408 0.00077 0.01441
Na1 -0.00040 0.00022 0.00084
Na2 -0.00020 -0.00023 -0.00048
Na3 -0.00027 0.00006 0.00025
Na4 0.00011 -0.00002 -0.00038
Zn1 0.00024 -0.00019 0.00133
Zn2 -0.00039 0.00011 -0.00026
Zn3 0.00003 0.00051 0.00089
Zn4 0.00365 -0.00387 0.00203
Zn5 -0.00020 -0.00007 -0.00034
Zn6 -0.01469 0.00338 -0.07223
Zn7 0.00016 0.00242 0.00083
Zn8 0.00433 -0.00459 0.00255
Zn9 -0.00022 0.00052 -0.00023
Zn10 0.00057 0.00060 0.00018
Zn11 -0.00024 -0.00017 0.00000
Zn12 0.00086 0.00083 0.00097
Ag1 -0.00182 0.00049 -0.00023
Ag2 -0.00117 0.00092 0.00164
Ag3 0.00021 -0.00020 0.00155
Au1 0.00275 0.00109 0.00116
Au2 -0.00106 -0.00142 0.00107
Au3 -0.00427 -0.00021 -0.00412
Au4 -0.00026 0.00507 0.00353
Au5 0.00227 0.00172 -0.00034
Au6 -0.00194 -0.00054 0.00038
Au7 0.01735 0.00834 0.00416
Au8 -0.00014 0.00103 0.00120
Au9 -0.00108 -0.00262 0.02779
Au10 -0.00353 -0.00049 0.00266
Au11 0.00022 -0.00039 -0.00008
Au12 -0.00034 -0.00067 0.00004
Au13 0.00062 0.00042 -0.00019
Au14 -0.00883 -0.00990 0.02808
Au15 -0.00046 -0.00025 0.00059
Au16 0.00039 -0.00029 0.00009
Au17 -0.00299 0.00257 -0.00493
Au18 -0.00207 -0.00227 -0.00197
Au19 0.00012 0.00034 0.00066
Au20 -0.00037 0.00022 0.00029
Au21 0.00186 -0.00033 -0.00153
Au22 0.01150 0.00718 0.00583
Au23 0.00122 0.00009 0.00021
Au24 -0.00042 -0.00079 0.00013
Au25 0.00088 -0.00033 -0.00072
Au26 -0.00236 -0.00015 0.00001
Au27 -0.00060 0.00121 0.00016
Au28 -0.00004 -0.00043 -0.00073
Au29 0.00126 0.00052 -0.00053
Au30 -0.00325 -0.00158 0.00126
Au31 0.00039 0.00004 0.00079
Au32 0.00137 -0.00091 -0.00057
Au33 0.00277 -0.00141 -0.00185
Au34 -0.00254 -0.00056 0.00201
Au35 -0.00244 -0.00432 -0.00347
Au36 0.00007 -0.00018 -0.00086
Hg1 0.00110 0.00063 -0.00036
Hg2 0.00059 -0.00057 0.00014
Hg3 0.00301 -0.00224 -0.00202
Tl1 -0.00014 0.00150 0.00155
Tl2 -0.00119 0.00016 0.00155

Zn6 moved by -0.00408 -0.00077 -0.01441
Na1 0.00008 0.00054 -0.00042
Na2 0.00034 -0.00004 -0.00010
Na3 0.00027 0.00029 0.00083
Na4 0.00018 -0.00011 -0.00036
Zn1 -0.00107 -0.00114 -0.00115
Zn2 -0.00018 0.00027 -0.00039
Zn3 0.00015 -0.00001 -0.00145
Zn4 -0.00396 0.00474 -0.00232
Zn5 -0.00009 -0.00055 -0.00011
Zn6 0.01494 -0.00325 0.07396
Zn7 0.00109 -0.00372 -0.00257
Zn8 -0.00359 0.00349 -0.00260
Zn9 0.00018 -0.00022 -0.00112
Zn10 0.00069 0.00024 0.00014
Zn11 -0.00052 -0.00014 -0.00011
Zn12 0.00072 0.00067 0.00082
Ag1 -0.00153 0.00056 0.00008
Ag2 -0.00158 0.00065 0.00138
Ag3 0.00023 -0.00050 0.00108
Au1 0.00035 0.00043 -0.00331
Au2 -0.00128 -0.00141 0.00073
Au3 0.00174 -0.00053 0.00498
Au4 0.00142 -0.00675 -0.00353
Au5 0.00187 0.00192 -0.00112
Au6 -0.00239 0.00013 -0.00029
Au7 -0.01856 -0.00586 -0.00442
Au8 0.00115 0.00132 0.00167
Au9 0.00755 0.00299 -0.02947
Au10 -0.00355 -0.00047 0.00263
Au11 -0.00020 0.00014 -0.00120
Au12 -0.00109 -0.00078 0.00004
Au13 0.00077 -0.00016 -0.00078
Au14 0.00848 0.00883 -0.02992
Au15 -0.00128 0.00020 -0.00034
Au16 0.00000 0.00054 -0.00027
Au17 0.00591 -0.00100 0.00124
Au18 0.00088 0.00170 0.00465
Au19 0.00003 0.00025 0.00093
Au20 -0.00085 0.00017 0.00100
Au21 0.00170 -0.00014 -0.00181
Au22 -0.01291 -0.00662 -0.00335
Au23 0.00133 0.00024 -0.00018
Au24 0.00038 -0.00111 -0.00080
Au25 0.00147 -0.00065 0.00031
Au26 -0.00198 0.00028 -0.00059
Au27 -0.00080 0.00106 0.00003
Au28 -0.00019 -0.00036 -0.00135
Au29 0.00124 0.00025 -0.00065
Au30 -0.00314 -0.00181 0.00086
Au31 0.00013 0.00019 0.00040
Au32 0.00115 -0.00139 -0.00096
Au33 0.00293 -0.00056 -0.00116
Au34 -0.00285 -0.00058 0.00170
Au35 0.00277 0.00611 0.00223
Au36 -0.00015 0.00040 -0.00089
Hg1 -0.00025 0.00116 -0.00036
Hg2 0.00079 0.00084 -0.00069
Hg3 0.00327 -0.00114 -0.00327
Tl1 -0.00127 0.00071 0.00068
Tl2 -0.00092 -0.00028 0.00103

Zn7 moved by 0.01500 -0.00008 0.00011
Na1 -0.00017 0.00046 0.00018
Na2 0.00025 0.00006 -0.00034
Na3 0.00016 0.00013 0.00016
Na4 0.00029 0.00017 -0.00021
Zn1 0.00163 -0.00436 0.00388
Zn2 -0.00031 0.00010 -0.00025
Zn3 0.00001 0.00036 -0.00042
Zn4 -0.00055 -0.00029 -0.00007
Zn5 0.00187 -0.00429 0.00374
Zn6 -0.00109 0.00026 0.00084
Zn7 -0.07535 -0.00218 0.00315
Zn8 0.00028 -0.00083 0.00095
Zn9 0.00007 0.00018 -0.00064
Zn10 0.00057 0.00035 -0.00001
Zn11 -0.00039 -0.00013 -0.00016
Zn12 0.00132 0.00055 0.00065
Ag1 0.00009 0.00057 -0.00022
Ag2 0.00024 0.00193 0.00011
Ag3 0.00023 -0.00015 0.00111
Au1 0.00186 0.00087 -0.00130
Au2 -0.00093 -0.00178 0.00105
Au3 -0.00136 -0.00029 0.00055
Au4 0.00046 -0.00071 -0.00012
Au5 0.00212 0.00183 -0.00087
Au6 -0.00143 -0.00067 0.00060
Au7 -0.00018 0.00146 -0.00012
Au8 0.00074 0.00122 0.00145
Au9 0.00034 0.00258 -0.00249
Au10 -0.00345 -0.00020 0.00260
Au11 0.00000 -0.00002 -0.00044
Au12 -0.00060 -0.00060 -0.00005
Au13 0.02506 -0.01043 -0.00918
Au14 -0.00056 -0.00089 -0.00009
Au15 -0.00102 -0.00001 0.00135
Au16 -0.00213 0.00269 -0.00714
Au17 0.01413 0.00928 0.00832
Au18 -0.00404 0.00042 -0.00242
Au19 0.00048 0.00028 0.00060
Au20 -0.00013 -0.00009 0.00119
Au21 0.00198 -0.00040 -0.00136
Au22 0.01543 -0.01292 -0.00791
Au23 -0.00007 0.00020 0.00030
Au24 0.00004 -0.00099 -0.00051
Au25 0.00114 -0.00054 -0.00008
Au26 -0.00448 -0.00063 -0.00065
Au27 -0.00076 -0.00030 0.00007
Au28 0.00042 -0.00096 -0.00073
Au29 0.00123 0.00029 -0.00029
Au30 -0.00312 -0.00174 0.00106
Au31 0.00079 0.00030 0.00071
Au32 -0.00129 0.00656 -0.00373
Au33 0.00314 -0.00097 -0.00159
Au34 -0.00263 -0.00043 0.00164
Au35 0.00021 0.00102 -0.00043
Au36 0.02427 0.01068 0.01043
Hg1 0.00031 0.00116 -0.00080
Hg2 0.00095 -0.00003 -0.00025
Hg3 0.00322 -0.00146 -0.00268
Tl1 -0.00068 0.00100 0.00108
Tl2 0.00133 0.00233 -0.00025

Zn7 moved by -0.01500 0.00008 -0.00011
Na1 -0.00015 0.00030 0.00022
Na2 -0.00011 -0.00033 -0.00023
Na3 -0.00016 0.00023 0.00091
Na4 0.00000 -0.00029 -0.00052
Zn1 -0.00246 0.00291 -0.00362
Zn2 -0.00026 0.00029 -0.00040
Zn3 0.00016 0.00015 -0.00013
Zn4 0.00011 0.00129 -0.00027
Zn5 -0.00219 0.00379 -0.00431
Zn6 0.00140 0.00013 0.00112
Zn7 0.07672 0.00061 -0.00515
Zn8 0.00059 -0.00038 -0.00096
Zn9 -0.00011 0.00013 -0.00071
Zn10 0.00070 0.00048 0.00032
Zn11 -0.00037 -0.00018 0.00005
Zn12 0.00028 0.00096 0.00115
Ag1 -0.00345 0.00047 0.00007
Ag2 -0.00299 -0.00036 0.00290
Ag3 0.00020 -0.00055 0.00152
Au1 0.00124 0.00065 -0.00079
Au2 -0.00141 -0.00105 0.00076
Au3 -0.00101 -0.00053 0.00024
Au4 0.00066 -0.00072 0.00027
Au5 0.00201 0.00182 -0.00062
Au6 -0.00289 0.00025 -0.00051
Au7 -0.00021 0.00133 -0.00005
Au8 0.00027 0.00115 0.00142
Au9 0.00655 -0.00186 -0.00133
Au10 -0.00362 -0.00077 0.00269
Au11 0.00003 -0.00023 -0.00084
Au12 -0.00084 -0.00086 0.00014
Au13 -0.02552 0.01147 0.00890
Au14 -0.00045 -0.00085 0.00005
Au15 -0.00072 -0.00005 -0.00109
Au16 0.00262 -0.00246 0.00691
Au17 -0.01205 -0.00819 -0.01258
Au18 0.00280 -0.00090 0.00516
Au19 -0.00033 0.00030 0.00100
Au20 -0.00108 0.00047 0.00014
Au21 0.00157 -0.00006 -0.00198
Au22 -0.01657 0.01230 0.00956
Au23 0.00261 0.00014 -0.00025
Au24 -0.00007 -0.00091 -0.00015
Au25 0.00121 -0.00046 -0.00034
Au26 0.00015 0.00072 0.00003
Au27 -0.00062 0.00257 0.00012
Au28 -0.00067 0.00018 -0.00137
Au29 0.00126 0.00048 -0.00090
Au30 -0.00327 -0.00165 0.00107
Au31 -0.00028 -0.00006 0.00048
Au32 0.00371 -0.00888 0.00219
Au33 0.00254 -0.00099 -0.00141
Au34 -0.00276 -0.00071 0.00206
Au35 0.00013 0.00072 -0.00072
Au36 -0.02278 -0.00970 -0.01140
Hg1 0.00054 0.00061 0.00007
Hg2 0.00043 0.00029 -0.00029
Hg3 0.00306 -0.00192 -0.00261
Tl1 -0.00073 0.00121 0.00115
Tl2 -0.00345 -0.00250 0.00286

Zn7 moved by 0.00260 0.01477 -0.00007
Na1 -0.00003 0.00058 -0.00002
Na2 0.00036 0.00015 -0.00029
Na3 0.00009 0.00007 0.00057
Na4 0.00037 0.00026 -0.00010
Zn1 -0.00410 -0.00019 -0.00283
Zn2 -0.00041 0.00009 -0.00033
Zn3 0.00018 0.00026 -0.00030
Zn4 -0.00114 0.00179 0.00036
Zn5 -0.00353 0.00044 -0.00309
Zn6 -0.00002 0.00243 0.00393
Zn7 -0.01466 -0.06482 0.00601
Zn8 0.00025 -0.00055 0.00065
Zn9 0.00003 0.00032 -0.00055
Zn10 0.00050 0.00036 0.00043
Zn11 -0.00036 -0.00024 0.00002
Zn12 0.00052 0.00090 0.00135
Ag1 -0.00158 0.00052 -0.00020
Ag2 0.00009 0.00083 0.00059
Ag3 0.00033 0.00002 0.00075
Au1 0.00145 0.00097 -0.00127
Au2 -0.00128 -0.00125 0.00085
Au3 -0.00152 -0.00050 0.00050
Au4 0.00065 -0.00054 -0.00013
Au5 0.00169 0.00219 -0.00101
Au6 -0.00206 0.00001 -0.00006
Au7 0.00017 0.00157 0.00003
Au8 0.00062 0.00119 0.00130
Au9 0.00570 0.02086 -0.00545
Au10 -0.00354 -0.00035 0.00264
Au11 -0.00013 0.00007 -0.00035
Au12 -0.00104 -0.00028 -0.00028
Au13 -0.00441 -0.00155 0.00082
Au14 -0.00050 -0.00054 0.00028
Au15 -0.00069 -0.00037 0.00085
Au16 0.00218 -0.00110 -0.01083
Au17 0.01131 0.00243 0.00449
Au18 -0.00062 -0.00413 -0.00253
Au19 0.00017 0.00037 0.00085
Au20 -0.00029 0.00015 0.00069
Au21 0.00192 -0.00032 -0.00162
Au22 -0.01009 0.00188 0.00488
Au23 0.00096 -0.00001 -0.00020
Au24 -0.00003 -0.00082 -0.00046
Au25 0.00104 -0.00055 -0.00006
Au26 -0.00333 0.00475 0.00743
Au27 -0.00208 0.00286 0.00042
Au28 -0.00023 -0.00042 -0.00109
Au29 0.00114 0.00033 -0.00046
Au30 -0.00312 -0.00216 0.00042
Au31 0.00077 0.00106 0.00048
Au32 0.00767 0.02848 -0.01197
Au33 0.00301 -0.00085 -0.00151
Au34 -0.00290 -0.00034 0.00175
Au35 -0.00004 0.00029 -0.00051
Au36 0.01519 0.00134 0.00552
Hg1 0.00056 0.00096 -0.00045
Hg2 0.00070 0.00023 -0.00045
Hg3 0.00354 -0.00107 -0.00202
Tl1 -0.00087 0.00134 0.00123
Tl2 0.00146 0.00062 0.00032

Zn7 moved by -0.00260 -0.01477 0.00007
Na1 -0.00029 0.00017 0.00043
Na2 -0.00023 -0.00041 -0.00029
Na3 -0.00009 0.00028 0.00050
Na4 -0.00006 -0.00039 -0.00063
Zn1 0.00330 -0.00113 0.00303
Zn2 -0.00015 0.00029 -0.00032
Zn3 0.00000 0.00024 -0.00025
Zn4 0.00074 -0.00080 -0.00072
Zn5 0.00317 -0.00107 0.00259
Zn6 0.00034 -0.00206 -0.00204
Zn7 0.01530 0.06289 -0.00763
Zn8 0.00061 -0.00066 -0.00065
Zn9 -0.00007 -0.00002 -0.00079
Zn10 0.00077 0.00047 -0.00011
Zn11 -0.00040 -0.00008 -0.00013
Zn12 0.00106 0.00060 0.00045
Ag1 -0.00178 0.00052 0.00006
Ag2 -0.00284 0.00073 0.00243
Ag3 0.00011 -0.00072 0.00186
Au1 0.00166 0.00055 -0.00083
Au2 -0.00106 -0.00158 0.00095
Au3 -0.00085 -0.00031 0.00029
Au4 0.00048 -0.00089 0.00029
Au5 0.00245 0.00144 -0.00046
Au6 -0.00227 -0.00043 0.00014
Au7 -0.00057 0.00123 -0.00020
Au8 0.00039 0.00118 0.00156
Au9 0.00100 -0.02199 0.00193
Au10 -0.00354 -0.00061 0.00265
Au11 0.00016 -0.00032 -0.00092
Au12 -0.00040 -0.00116 0.00035
Au13 0.00587 0.00171 -0.00182
Au14 -0.00050 -0.00120 -0.00031
Au15 -0.00105 0.00031 -0.00060
Au16 -0.00181 0.00143 0.01078
Au17 -0.00883 -0.00081 -0.00833
Au18 -0.00059 0.00358 0.00528
Au19 -0.00001 0.00022 0.00073
Au20 -0.00093 0.00024 0.00063
Au21 0.00164 -0.00015 -0.00171
Au22 0.00818 -0.00166 -0.00272
Au23 0.00159 0.00035 0.00025
Au24 -0.00001 -0.00108 -0.00021
Au25 0.00132 -0.00044 -0.00035
Au26 -0.00104 -0.00437 -0.00764
Au27 0.00066 -0.00057 -0.00022
Au28 0.00000 -0.00037 -0.00099
Au29 0.00135 0.00044 -0.00072
Au30 -0.00327 -0.00122 0.00171
Au31 -0.00024 -0.00081 0.00071
Au32 -0.00461 -0.02860 0.00961
Au33 0.00268 -0.00112 -0.00149
Au34 -0.00249 -0.00080 0.00195
Au35 0.00039 0.00145 -0.00066
Au36 -0.01482 -0.00115 -0.00708
Hg1 0.00029 0.00083 -0.00027
Hg2 0.00067 0.00003 -0.00010
Hg3 0.00272 -0.00230 -0.00324
Tl1 -0.00054 0.00087 0.00100
Tl2 -0.00358 -0.00074 0.00227

Zn7 moved by 0.00408 0.00077 0.01441
Na1 -0.00028 -0.00011 0.00034
Na2 0.00010 0.00005 -0.00036
Na3 -0.00027 0.00030 0.00078
Na4 0.00032 0.00020 -0.00009
Zn1 0.00404 -0.00494 0.00263
Zn2 -0.00012 0.00016 -0.00017
Zn3 -0.00002 0.00035 -0.00027
Zn4 -0.00018 0.00079 -0.00039
Zn5 0.00376 -0.00487 0.00234
Zn6 -0.00024 0.00332 0.00265
Zn7 -0.01555 0.00113 -0.06508
Zn8 0.00107 -0.00014 0.00147
Zn9 -0.00006 0.00027 -0.00053
Zn10 0.00059 0.00073 0.00128
Zn11 -0.00052 -0.00018 -0.00003
Zn12 0.00054 0.00113 0.00125
Ag1 -0.00122 0.00039 -0.00007
Ag2 -0.00221 0.00041 0.00116
Ag3 0.00012 -0.00082 0.00177
Au1 0.00196 0.00052 -0.00055
Au2 -0.00120 -0.00145 0.00110
Au3 -0.00141 0.00001 0.00072
Au4 0.00047 -0.00077 0.00020
Au5 0.00224 0.00172 -0.00059
Au6 -0.00218 -0.00043 -0.00006
Au7 0.00004 0.00131 0.00003
Au8 0.00054 0.00098 0.00140
Au9 0.00200 -0.00182 -0.00523
Au10 -0.00364 -0.00049 0.00271
Au11 0.00052 -0.00030 -0.00109
Au12 -0.00045 -0.00091 0.00031
Au13 -0.00144 -0.00001 -0.00482
Au14 -0.00039 -0.00089 0.00013
Au15 0.00044 0.00036 0.00286
Au16 -0.00702 -0.00777 0.02470
Au17 0.01511 0.00821 0.00434
Au18 -0.00517 -0.00258 0.02405
Au19 -0.00011 0.00023 0.00125
Au20 -0.00055 0.00005 0.00118
Au21 0.00206 -0.00058 -0.00121
Au22 -0.00581 0.00203 -0.00138
Au23 0.00074 0.00004 -0.00046
Au24 0.00013 -0.00089 -0.00049
Au25 0.00118 -0.00023 0.00003
Au26 -0.00301 0.00752 0.00499
Au27 -0.00098 0.00124 -0.00042
Au28 0.00005 -0.00039 -0.00098
Au29 0.00123 0.00035 -0.00060
Au30 -0.00294 -0.00210 0.00060
Au31 0.00056 0.00015 0.00069
Au32 -0.00137 -0.00762 -0.00341
Au33 0.00291 -0.00089 -0.00142
Au34 -0.00227 -0.00099 0.00217
Au35 0.00015 0.00108 -0.00035
Au36 0.01683 0.00657 0.00271
Hg1 0.00003 0.00103 -0.00055
Hg2 0.00045 0.00040 -0.00054
Hg3 0.00322 -0.00146 -0.00249
Tl1 -0.00079 0.00102 0.00121
Tl2 -0.00203 -0.00040 0.00054

Zn7 moved by -0.00408 -0.00077 -0.01441
Na1 -0.00005 0.00086 0.00007
Na2 0.00004 -0.00031 -0.00022
Na3 0.00027 0.00005 0.00029
Na4 -0.00002 -0.00033 -0.00065
Zn1 -0.00475 0.00346 -0.00242
Zn2 -0.00045 0.00023 -0.00048
Zn3 0.00020 0.00016 -0.00028
Zn4 -0.00026 0.00023 0.00005
Zn5 -0.00418 0.00441 -0.00285
Zn6 0.00057 -0.00300 -0.00070
Zn7 0.01696 -0.00234 0.06349
Zn8 -0.00022 -0.00109 -0.00150
Zn9 0.00001 0.00003 -0.00082
Zn10 0.00067 0.00011 -0.00095
Zn11 -0.00024 -0.00013 -0.00007
Zn12 0.00104 0.00037 0.00055
Ag1 -0.00214 0.00065 -0.00008
Ag2 -0.00054 0.00115 0.00188
Ag3 0.00032 0.00013 0.00086
Au1 0.00116 0.00099 -0.00153
Au2 -0.00114 -0.00138 0.00071
Au3 -0.00096 -0.00081 0.00007
Au4 0.00066 -0.00066 -0.00004
Au5 0.00188 0.00193 -0.00089
Au6 -0.00216 0.00002 0.00013
Au7 -0.00044 0.00149 -0.00020
Au8 0.00048 0.00139 0.00147
Au9 0.00488 0.00255 0.00137
Au10 -0.00344 -0.00046 0.00257
Au11 -0.00050 0.00005 -0.00017
Au12 -0.00099 -0.00055 -0.00023
Au13 0.00297 0.00022 0.00380
Au14 -0.00061 -0.00087 -0.00019
Au15 -0.00216 -0.00041 -0.00255
Au16 0.00688 0.00743 -0.02341
Au17 -0.01308 -0.00701 -0.00827
Au18 0.00439 0.00232 -0.02313
Au19 0.00026 0.00035 0.00034
Au20 -0.00066 0.00033 0.00013
Au21 0.00149 0.00011 -0.00213
Au22 0.00365 -0.00182 0.00372
Au23 0.00181 0.00030 0.00050
Au24 -0.00016 -0.00101 -0.00018
Au25 0.00118 -0.00077 -0.00044
Au26 -0.00137 -0.00701 -0.00532
Au27 -0.00041 0.00101 0.00060
Au28 -0.00029 -0.00041 -0.00110
Au29 0.00127 0.00042 -0.00059
Au30 -0.00346 -0.00128 0.00153
Au31 -0.00004 0.00008 0.00049
Au32 0.00391 0.00529 0.00198
Au33 0.00277 -0.00106 -0.00159
Au34 -0.00313 -0.00014 0.00151
Au35 0.00019 0.00066 -0.00080
Au36 -0.01617 -0.00606 -0.00438
Hg1 0.00081 0.00075 -0.00016
Hg2 0.00093 -0.00014 -0.00002
Hg3 0.00305 -0.00191 -0.00280
Tl1 -0.00062 0.00120 0.00102
Tl2 -0.00007 0.00028 0.00202

Zn8 moved by 0.01500 -0.00008 0.00011
Na1 -0.00001 0.00056 0.00034
Na2 0.00000 -0.00005 -0.00037
Na3 0.00131 0.00022 0.00072
Na4 0.00009 0.00008 -0.00041
Zn1 -0.00054 -0.00069 0.00003
Zn2 -0.00008 0.00024 -0.00042
Zn3 0.00065 -0.00006 -0.00057
Zn4 -0.00007 0.00062 -0.00034
Zn5 -0.00115 -0.00021 -0.00037
Zn6 0.00220 -0.00346 0.00480
Zn7 0.00048 -0.00082 -0.00013
Zn8 -0.06895 -0.00285 0.00794
Zn9 -0.00005 0.00007 -0.00058
Zn10 0.00303 -0.00345 0.00409
Zn11 -0.00077 -0.00085 0.00018
Zn12 0.00082 0.00088 0.00077
Ag1 -0.00139 0.00049 -0.00014
Ag2 -0.00162 0.00077 0.00140
Ag3 0.00055 -0.00028 0.00127
Au1 -0.00044 0.00007 -0.00152
Au2 -0.00130 -0.00138 0.00101
Au3 -0.00078 -0.00093 0.00087
Au4 0.00042 -0.00188 0.00010
Au5 0.00200 0.00186 -0.00078
Au6 -0.00216 -0.00016 0.00006
Au7 -0.00303 0.00812 -0.00293
Au8 0.00102 0.00138 0.00138
Au9 0.00347 0.00042 -0.00222
Au10 -0.00325 -0.00058 0.00260
Au11 0.02339 0.01014 0.01025
Au12 -0.00069 -0.00074 0.00013
Au13 0.00065 0.00006 -0.00044
Au14 0.02761 -0.01383 -0.01013
Au15 -0.00336 0.00286 -0.00763
Au16 -0.00010 0.00003 0.00123
Au17 -0.00240 0.00149 -0.00533
Au18 0.00800 0.00625 0.00881
Au19 0.00052 0.00005 0.00142
Au20 -0.00017 0.00007 0.00048
Au21 0.01248 -0.00920 -0.00850
Au22 -0.00078 -0.00015 0.00134
Au23 0.00131 0.00021 0.00001
Au24 -0.00126 -0.00094 -0.00014
Au25 0.00140 -0.00065 0.00002
Au26 -0.00195 0.00022 -0.00062
Au27 -0.00065 0.00117 -0.00008
Au28 0.00004 -0.00028 -0.00070
Au29 0.00171 -0.00009 -0.00025
Au30 -0.00311 -0.00169 0.00092
Au31 0.00055 0.00011 0.00055
Au32 0.00142 -0.00115 -0.00084
Au33 0.00287 -0.00080 -0.00138
Au34 -0.00636 0.00277 0.00120
Au35 0.00039 0.00099 -0.00069
Au36 0.00005 0.00009 -0.00081
Hg1 0.00321 0.00263 -0.00307
Hg2 0.00330 0.00261 -0.00206
Hg3 0.00312 -0.00174 -0.00265
Tl1 -0.00064 0.00148 0.00106
Tl2 -0.00102 -0.00008 0.00111

Zn8 moved by -0.01500 0.00008 -0.00011
Na1 -0.00031 0.00019 0.00005
Na2 0.00014 -0.00021 -0.00021
Na3 -0.00131 0.00014 0.00036
Na4 0.00020 -0.00021 -0.00032
Zn1 -0.00032 -0.00064 0.00012
Zn2 -0.00049 0.00015 -0.00023
Zn3 -0.00049 0.00055 0.00001
Zn4 -0.00037 0.00039 -0.00001
Zn5 0.00086 -0.00041 -0.00009
Zn6 -0.00187 0.00373 -0.00275
Zn7 0.00078 -0.00053 -0.00159
Zn8 0.06969 0.00230 -0.00720
Zn9 0.00000 0.00023 -0.00076
Zn10 -0.00180 0.00441 -0.00389
Zn11 0.00002 0.00054 -0.00028
Zn12 0.00077 0.00062 0.00102
Ag1 -0.00197 0.00055 0.00001
Ag2 -0.00113 0.00080 0.00164
Ag3 -0.00011 -0.00041 0.00136
Au1 0.00354 0.00150 -0.00053
Au2 -0.00104 -0.00145 0.00080
Au3 -0.00157 0.00010 -0.00006
Au4 0.00070 0.00045 0.00005
Au5 0.00213 0.00178 -0.00071
Au6 -0.00217 -0.00026 0.00002
Au7 0.00273 -0.00524 0.00277
Au8 -0.00001 0.00098 0.00149
Au9 0.00340 0.00022 -0.00160
Au10 -0.00383 -0.00038 0.00268
Au11 -0.02502 -0.01120 -0.01235
Au12 -0.00075 -0.00073 -0.00005
Au13 0.00075 0.00021 -0.00054
Au14 -0.02665 0.01122 0.00938
Au15 0.00151 -0.00291 0.00792
Au16 0.00050 0.00021 -0.00145
Au17 0.00532 0.00012 0.00162
Au18 -0.00862 -0.00636 -0.00570
Au19 -0.00038 0.00055 0.00015
Au20 -0.00106 0.00031 0.00083
Au21 -0.00964 0.00935 0.00563
Au22 -0.00132 0.00032 0.00091
Au23 0.00123 0.00012 0.00002
Au24 0.00121 -0.00098 -0.00055
Au25 0.00095 -0.00035 -0.00043
Au26 -0.00238 -0.00008 0.00005
Au27 -0.00074 0.00109 0.00027
Au28 -0.00028 -0.00050 -0.00138
Au29 0.00077 0.00087 -0.00094
Au30 -0.00328 -0.00170 0.00120
Au31 -0.00003 0.00013 0.00064
Au32 0.00110 -0.00113 -0.00070
Au33 0.00281 -0.00116 -0.00163
Au34 0.00093 -0.00401 0.00250
Au35 -0.00005 0.00074 -0.00046
Au36 -0.00013 0.00012 -0.00097
Hg1 -0.00237 -0.00087 0.00239
Hg2 -0.00192 -0.00231 0.00149
Hg3 0.00315 -0.00163 -0.00263
Tl1 -0.00076 0.00074 0.00117
Tl2 -0.00108 -0.00004 0.00146

Zn8 moved by 0.00260 0.01477 -0.00007
Na1 0.00003 0.00068 0.00046
Na2 0.00014 0.00005 -0.00079
Na3 0.00009 -0.00010 0.00036
Na4 0.00022 0.00017 -0.00062
Zn1 -0.00061 -0.00066 0.00037
Zn2 -0.00020 0.00040 -0.00020
Zn3 -0.00010 0.00042 0.00014
Zn4 -0.00010 0.00053 -0.00012
Zn5 -0.00031 0.00151 0.00240
Zn6 -0.00306 0.00068 -0.00156
Zn7 0.00037 -0.00061 -0.00021
Zn8 -0.01434 -0.07145 0.01138
Zn9 -0.00018 0.00012 -0.00061
Zn10 -0.00328 0.00124 -0.00308
Zn11 -0.00135 0.00128 0.00053
Zn12 0.00091 0.00075 0.00083
Ag1 -0.00167 0.00052 0.00002
Ag2 -0.00129 0.00063 0.00132
Ag3 0.00062 -0.00008 0.00124
Au1 0.00062 0.00534 0.00608
Au2 -0.00135 -0.00136 0.00102
Au3 -0.00122 -0.00047 0.00042
Au4 -0.00076 0.00079 0.00036
Au5 0.00214 0.00119 -0.00139
Au6 -0.00232 -0.00018 0.00022
Au7 0.00525 0.03074 -0.01085
Au8 0.00094 0.00201 0.00119
Au9 0.00325 0.00063 -0.00213
Au10 -0.00346 -0.00044 0.00266
Au11 0.01513 0.00153 0.00581
Au12 -0.00099 -0.00176 0.00002
Au13 0.00060 0.00045 -0.00019
Au14 -0.00679 -0.00214 0.00187
Au15 0.00128 -0.00083 -0.01204
Au16 0.00034 -0.00031 0.00075
Au17 0.00168 -0.00343 -0.00580
Au18 0.00652 0.00034 0.00622
Au19 0.00027 0.00022 0.00070
Au20 -0.00060 0.00036 0.00064
Au21 -0.00560 0.00137 0.00186
Au22 -0.00076 0.00008 0.00102
Au23 0.00124 0.00024 0.00005
Au24 -0.00023 -0.00117 -0.00049
Au25 0.00107 -0.00029 -0.00015
Au26 -0.00230 0.00034 -0.00068
Au27 -0.00067 0.00127 -0.00010
Au28 -0.00029 -0.00039 -0.00078
Au29 0.00113 0.00040 -0.00054
Au30 -0.00351 -0.00135 0.00075
Au31 0.00038 0.00009 0.00043
Au32 0.00155 -0.00100 -0.00064
Au33 0.00277 -0.00098 -0.00148
Au34 0.00098 0.02845 -0.00189
Au35 -0.00014 0.00131 -0.00090
Au36 -0.00015 0.00034 -0.00042
Hg1 0.00283 0.00076 -0.00192
Hg2 0.00336 0.00069 -0.00142
Hg3 0.00307 -0.00163 -0.00255
Tl1 -0.00021 0.00266 0.00144
Tl2 -0.00095 0.00010 0.00098

Zn8 moved by -0.00260 -0.01477 0.00007
Na1 -0.00035 0.00007 -0.00006
Na2 0.00000 -0.00032 0.00023
Na3 -0.00009 0.00046 0.00072
Na4 0.00008 -0.00030 -0.00012
Zn1 -0.00025 -0.00068 -0.00023
Zn2 -0.00036 -0.00001 -0.00045
Zn3 0.00028 0.00008 -0.00069
Zn4 -0.00033 0.00049 -0.00022
Zn5 0.00002 -0.00212 -0.00280
Zn6 0.00342 -0.00029 0.00354
Zn7 0.00089 -0.00075 -0.00153
Zn8 0.01579 0.07039 -0.01136
Zn9 0.00014 0.00019 -0.00074
Zn10 0.00447 -0.00042 0.00334
Zn11 0.00056 -0.00158 -0.00062
Zn12 0.00067 0.00075 0.00096
Ag1 -0.00169 0.00053 -0.00016
Ag2 -0.00146 0.00093 0.00171
Ag3 -0.00017 -0.00060 0.00139
Au1 0.00253 -0.00407 -0.00853
Au2 -0.00099 -0.00147 0.00079
Au3 -0.00115 -0.00034 0.00038
Au4 0.00191 -0.00223 -0.00022
Au5 0.00199 0.00245 -0.00010
Au6 -0.00201 -0.00023 -0.00014
Au7 -0.00612 -0.03021 0.01158
Au8 0.00006 0.00034 0.00168
Au9 0.00362 0.00001 -0.00170
Au10 -0.00361 -0.00052 0.00262
Au11 -0.01557 -0.00175 -0.00730
Au12 -0.00045 0.00029 0.00009
Au13 0.00079 -0.00019 -0.00079
Au14 0.00572 0.00053 -0.00188
Au15 -0.00299 0.00068 0.01210
Au16 0.00006 0.00056 -0.00095
Au17 0.00121 0.00511 0.00208
Au18 -0.00741 -0.00082 -0.00338
Au19 -0.00013 0.00037 0.00089
Au20 -0.00063 0.00003 0.00069
Au21 0.00896 -0.00185 -0.00512
Au22 -0.00136 0.00010 0.00122
Au23 0.00130 0.00009 -0.00002
Au24 0.00018 -0.00074 -0.00019
Au25 0.00129 -0.00071 -0.00026
Au26 -0.00204 -0.00020 0.00011
Au27 -0.00073 0.00101 0.00029
Au28 0.00006 -0.00040 -0.00130
Au29 0.00136 0.00036 -0.00065
Au30 -0.00289 -0.00203 0.00136
Au31 0.00014 0.00015 0.00076
Au32 0.00097 -0.00128 -0.00089
Au33 0.00291 -0.00098 -0.00153
Au34 -0.00610 -0.02734 0.00527
Au35 0.00049 0.00040 -0.00023
Au36 0.00007 -0.00013 -0.00136
Hg1 -0.00198 0.00105 0.00120
Hg2 -0.00196 -0.00044 0.00086
Hg3 0.00321 -0.00174 -0.00273
Tl1 -0.00118 -0.00044 0.00077
Tl2 -0.00115 -0.00022 0.00160

Zn8 moved by 0.00408 0.00077 0.01441
Na1 0.00002 0.00063 0.00044
Na2 -0.00002 -0.00053 -0.00007
Na3 0.00033 -0.00003 0.00035
Na4 -0.00001 -0.00063 -0.00020
Zn1 -0.00055 -0.00034 0.00118
Zn2 -0.00025 0.00044 -0.00028
Zn3 -0.00011 0.00054 0.00007
Zn4 -0.00042 0.00046 -0.00015
Zn5 -0.00044 0.00227 0.00114
Zn6 0.00441 -0.00425 0.00353
Zn7 0.00150 -0.00022 0.00057
Zn8 -0.01060 0.00422 -0.07036
Zn9 0.00013 0.00005 -0.00059
Zn10 0.00500 -0.00397 0.00257
Zn11 -0.00043 0.00021 -0.00025
Zn12 0.00070 0.00085 0.00095
Ag1 -0.00188 0.00053 0.00024
Ag2 -0.00156 0.00068 0.00134
Ag3 0.00038 -0.00023 0.00154
Au1 0.00085 0.00790 0.00392
Au2 -0.00118 -0.00124 0.00106
Au3 -0.00108 -0.00049 0.00050
Au4 0.00024 -0.00056 -0.00024
Au5 0.00227 0.00132 -0.00124
Au6 -0.00218 -0.00021 0.00018
Au7 -0.00298 -0.00572 -0.00245
Au8 0.00077 0.00132 0.00157
Au9 0.00361 -0.00002 -0.00171
Au10 -0.00342 -0.00036 0.00253
Au11 0.01696 0.00674 0.00345
Au12 -0.00067 -0.00056 0.00016
Au13 0.00084 0.00006 -0.00007
Au14 -0.00329 -0.00053 -0.00421
Au15 -0.00803 -0.00868 0.02550
Au16 0.00160 0.00039 0.00267
Au17 -0.00361 -0.00114 0.02887
Au18 0.00862 0.00512 0.00496
Au19 0.00022 0.00020 0.00121
Au20 -0.00081 0.00013 0.00105
Au21 -0.00229 0.00178 -0.00382
Au22 -0.00099 0.00002 0.00150
Au23 0.00148 0.00018 -0.00011
Au24 -0.00039 -0.00101 -0.00073
Au25 0.00133 -0.00046 -0.00009
Au26 -0.00175 -0.00022 0.00030
Au27 -0.00083 0.00109 0.00022
Au28 -0.00021 0.00000 -0.00079
Au29 0.00113 0.00019 -0.00064
Au30 -0.00304 -0.00189 0.00124
Au31 0.00035 -0.00010 0.00060
Au32 0.00134 -0.00118 -0.00063
Au33 0.00289 -0.00080 -0.00143
Au34 -0.00439 -0.00252 -0.00185
Au35 0.00042 0.00066 -0.00031
Au36 0.00034 0.00008 -0.00140
Hg1 -0.00145 0.00038 -0.00075
Hg2 -0.00024 -0.00017 -0.00101
Hg3 0.00324 -0.00169 -0.00257
Tl1 -0.00069 0.00148 0.00109
Tl2 -0.00119 -0.00015 0.00145

Zn8 moved by -0.00408 -0.00077 -0.01441
Na1 -0.00034 0.00012 -0.00004
Na2 0.00016 0.00026 -0.00051
Na3 -0.00034 0.00039 0.00073
Na4 0.00031 0.00051 -0.00053
Zn1 -0.00030 -0.00100 -0.00104
Zn2 -0.00031 -0.00005 -0.00037
Zn3 0.00028 -0.00004 -0.00062
Zn4 -0.00001 0.00055 -0.00019
Zn5 0.00014 -0.00283 -0.00158
Zn6 -0.00396 0.00448 -0.00152
Zn7 -0.00021 -0.00112 -0.00228
Zn8 0.01169 -0.00548 0.07000
Zn9 -0.00018 0.00026 -0.00075
Zn10 -0.00388 0.00495 -0.00231
Zn11 -0.00033 -0.00053 0.00014
Zn12 0.00088 0.00065 0.00085
Ag1 -0.00148 0.00052 -0.00038
Ag2 -0.00119 0.00089 0.00168
Ag3 0.00005 -0.00046 0.00109
Au1 0.00231 -0.00675 -0.00626
Au2 -0.00116 -0.00159 0.00074
Au3 -0.00128 -0.00031 0.00030
Au4 0.00088 -0.00086 0.00039
Au5 0.00186 0.00231 -0.00025
Au6 -0.00215 -0.00021 -0.00009
Au7 0.00256 0.00855 0.00217
Au8 0.00024 0.00105 0.00130
Au9 0.00327 0.00066 -0.00210
Au10 -0.00366 -0.00060 0.00276
Au11 -0.01770 -0.00731 -0.00482
Au12 -0.00076 -0.00092 -0.00007
Au13 0.00055 0.00023 -0.00088
Au14 0.00213 -0.00114 0.00424
Au15 0.00687 0.00928 -0.02682
Au16 -0.00123 -0.00017 -0.00293
Au17 0.00607 0.00255 -0.03025
Au18 -0.00925 -0.00532 -0.00211
Au19 -0.00007 0.00039 0.00039
Au20 -0.00041 0.00025 0.00027
Au21 0.00585 -0.00225 0.00040
Au22 -0.00112 0.00016 0.00074
Au23 0.00106 0.00015 0.00014
Au24 0.00034 -0.00090 0.00005
Au25 0.00103 -0.00054 -0.00032
Au26 -0.00260 0.00038 -0.00088
Au27 -0.00056 0.00118 -0.00003
Au28 -0.00002 -0.00080 -0.00130
Au29 0.00136 0.00057 -0.00055
Au30 -0.00335 -0.00150 0.00087
Au31 0.00017 0.00033 0.00058
Au32 0.00119 -0.00110 -0.00090
Au33 0.00280 -0.00117 -0.00157
Au34 -0.00102 0.00125 0.00558
Au35 -0.00008 0.00107 -0.00083
Au36 -0.00042 0.00013 -0.00038
Hg1 0.00231 0.00141 0.00001
Hg2 0.00160 0.00042 0.00049
Hg3 0.00303 -0.00168 -0.00271
Tl1 -0.00072 0.00074 0.00115
Tl2 -0.00092 0.00002 0.00114

Zn9 moved by 0.01500 -0.00008 0.00011
Na1 0.00054 0.00077 -0.00049
Na2 0.00011 -0.00012 -0.00040
Na3 0.00002 0.00037 0.00057
Na4 0.00126 0.00008 -0.00051
Zn1 -0.00053 -0.00066 0.00003
Zn2 -0.00039 0.00012 0.00049
Zn3 0.00208 -0.00342 0.00336
Zn4 -0.00026 0.00031 -0.00023
Zn5 -0.00023 -0.00026 -0.00035
Zn6 0.00060 -0.00020 0.00067
Zn7 0.00072 -0.00064 -0.00093
Zn8 0.00041 -0.00077 0.00017
Zn9 -0.08503 0.00119 0.00352
Zn10 0.00018 -0.00028 0.00030
Zn11 0.00149 -0.00399 0.00407
Zn12 -0.00034 0.00081 0.00077
Ag1 -0.00160 0.00054 -0.00013
Ag2 -0.00127 0.00097 0.00141
Ag3 0.00159 0.00083 0.00049
Au1 0.00189 0.00043 -0.00086
Au2 -0.00128 -0.00135 0.00199
Au3 -0.00370 -0.00132 -0.00012
Au4 0.02928 -0.01261 -0.01037
Au5 0.00215 0.00199 -0.00081
Au6 -0.00210 -0.00018 -0.00010
Au7 -0.00104 0.00143 0.00040
Au8 0.02955 0.01468 0.01609
Au9 0.00336 0.00026 -0.00179
Au10 -0.00712 0.00032 0.00000
Au11 0.00065 0.00041 -0.00074
Au12 -0.00049 -0.00094 0.00042
Au13 0.00084 0.00017 -0.00062
Au14 -0.00046 -0.00221 0.00002
Au15 -0.00053 0.00005 0.00017
Au16 0.00014 0.00001 -0.00002
Au17 0.00178 0.00079 -0.00188
Au18 -0.00066 -0.00028 0.00139
Au19 0.00013 0.00046 0.00070
Au20 -0.00039 0.00041 0.00060
Au21 0.00183 -0.00025 -0.00166
Au22 -0.00106 0.00017 0.00117
Au23 0.00155 -0.00026 -0.00029
Au24 -0.00295 0.00543 -0.00309
Au25 -0.00070 0.00278 -0.00881
Au26 -0.00199 0.00011 0.00010
Au27 -0.00063 0.00111 -0.00009
Au28 0.00002 -0.00029 -0.00110
Au29 -0.00164 0.00269 -0.00101
Au30 0.01408 -0.01730 -0.00976
Au31 0.00041 0.00014 0.00073
Au32 0.00128 -0.00116 -0.00073
Au33 0.01332 0.00703 0.00789
Au34 -0.00252 -0.00081 0.00197
Au35 0.00064 0.00081 -0.00093
Au36 0.00015 0.00012 -0.00080
Hg1 0.00071 0.00149 -0.00005
Hg2 0.00118 0.00051 -0.00023
Hg3 0.00354 -0.00187 -0.00309
Tl1 0.00249 0.00112 0.00126
Tl2 -0.00109 0.00027 0.00120

Zn9 moved by -0.01500 0.00008 -0.00011
Na1 -0.00084 0.00001 0.00087
Na2 0.00003 -0.00015 -0.00017
Na3 -0.00002 -0.00002 0.00051
Na4 -0.00096 -0.00021 -0.00023
Zn1 -0.00033 -0.00067 0.00012
Zn2 -0.00017 0.00027 -0.00116
Zn3 -0.00194 0.00402 -0.00402
Zn4 -0.00017 0.00070 -0.00012
Zn5 -0.00006 -0.00035 -0.00010
Zn6 -0.00028 0.00058 0.00129
Zn7 0.00054 -0.00071 -0.00081
Zn8 0.00045 -0.00045 -0.00018
Zn9 0.08502 -0.00115 -0.00566
Zn10 0.00108 0.00110 0.00002
Zn11 -0.00222 0.00357 -0.00408
Zn12 0.00192 0.00071 0.00103
Ag1 -0.00175 0.00051 -0.00002
Ag2 -0.00148 0.00060 0.00161
Ag3 -0.00116 -0.00154 0.00215
Au1 0.00121 0.00110 -0.00124
Au2 -0.00107 -0.00148 -0.00018
Au3 0.00135 0.00048 0.00088
Au4 -0.03027 0.01206 0.01134
Au5 0.00197 0.00167 -0.00068
Au6 -0.00224 -0.00023 0.00018
Au7 0.00065 0.00140 -0.00054
Au8 -0.02676 -0.01138 -0.01222
Au9 0.00351 0.00038 -0.00204
Au10 0.00001 -0.00126 0.00543
Au11 -0.00062 -0.00066 -0.00055
Au12 -0.00093 -0.00053 -0.00032
Au13 0.00055 0.00010 -0.00035
Au14 -0.00054 0.00048 -0.00005
Au15 -0.00122 -0.00010 0.00009
Au16 0.00025 0.00022 -0.00019
Au17 0.00109 0.00083 -0.00171
Au18 -0.00051 -0.00022 0.00126
Au19 0.00004 0.00014 0.00089
Au20 -0.00084 -0.00003 0.00072
Au21 0.00173 -0.00022 -0.00168
Au22 -0.00106 0.00001 0.00108
Au23 0.00099 0.00057 0.00031
Au24 0.00282 -0.00744 0.00243
Au25 0.00314 -0.00380 0.00842
Au26 -0.00234 0.00002 -0.00069
Au27 -0.00077 0.00115 0.00028
Au28 -0.00026 -0.00051 -0.00099
Au29 0.00416 -0.00189 -0.00017
Au30 -0.01952 0.01299 0.01125
Au31 0.00010 0.00010 0.00048
Au32 0.00125 -0.00113 -0.00080
Au33 -0.00831 -0.00950 -0.01147
Au34 -0.00286 -0.00034 0.00174
Au35 -0.00030 0.00092 -0.00021
Au36 -0.00023 0.00009 -0.00095
Hg1 0.00013 0.00031 -0.00066
Hg2 0.00019 -0.00026 -0.00032
Hg3 0.00274 -0.00150 -0.00221
Tl1 -0.00389 0.00108 0.00096
Tl2 -0.00101 -0.00040 0.00138

Zn9 moved by 0.00260 0.01477 -0.00007
Na1 0.00043 0.00028 -0.00026
Na2 0.00011 -0.00013 -0.00035
Na3 0.00033 0.00152 0.00059
Na4 0.00034 0.00022 -0.00017
Zn1 -0.00040 -0.00065 0.00020
Zn2 -0.00035 0.00010 0.00026
Zn3 -0.00275 0.00062 -0.00261
Zn4 -0.00031 0.00053 0.00011
Zn5 -0.00009 -0.00034 -0.00031
Zn6 -0.00017 0.00039 0.00139
Zn7 0.00067 -0.00050 -0.00077
Zn8 0.00035 -0.00066 -0.00005
Zn9 -0.01439 -0.06316 0.00163
Zn10 0.00001 0.00165 0.00048
Zn11 -0.00375 0.00050 -0.00298
Zn12 0.00075 0.00289 0.00332
Ag1 -0.00167 0.00065 -0.00002
Ag2 -0.00118 0.00152 0.00108
Ag3 0.00153 -0.00003 0.00066
Au1 0.00154 0.00084 -0.00103
Au2 -0.00117 -0.00169 0.00142
Au3 -0.00255 0.00403 0.00755
Au4 -0.00506 -0.00314 0.00177
Au5 0.00212 0.00191 -0.00072
Au6 -0.00215 -0.00003 0.00007
Au7 -0.00029 0.00120 -0.00029
Au8 0.01896 0.00280 0.00946
Au9 0.00337 0.00030 -0.00173
Au10 -0.00345 -0.00449 0.00009
Au11 0.00062 0.00087 -0.00071
Au12 -0.00066 -0.00069 0.00015
Au13 0.00083 0.00052 -0.00064
Au14 -0.00180 0.00088 0.00017
Au15 -0.00091 0.00028 0.00012
Au16 0.00022 0.00017 -0.00012
Au17 0.00143 0.00092 -0.00185
Au18 -0.00064 -0.00036 0.00141
Au19 -0.00023 -0.00038 0.00038
Au20 -0.00081 0.00062 0.00056
Au21 0.00193 0.00012 -0.00162
Au22 -0.00087 -0.00024 0.00053
Au23 0.00147 0.00018 -0.00004
Au24 0.00590 0.03142 -0.01181
Au25 0.00358 -0.00113 -0.01164
Au26 -0.00238 -0.00005 -0.00020
Au27 -0.00077 0.00176 0.00036
Au28 -0.00022 -0.00026 -0.00128
Au29 0.00253 0.01386 -0.00217
Au30 -0.01422 0.00260 0.00612
Au31 0.00030 0.00023 0.00115
Au32 0.00114 -0.00097 -0.00062
Au33 0.01120 0.00055 0.00471
Au34 -0.00278 -0.00061 0.00176
Au35 0.00009 0.00098 -0.00057
Au36 0.00001 0.00002 -0.00103
Hg1 0.00093 0.00151 -0.00002
Hg2 0.00120 0.00075 -0.00025
Hg3 0.00326 -0.00166 -0.00274
Tl1 -0.00013 0.00077 0.00095
Tl2 -0.00105 0.00025 0.00018

Zn9 moved by -0.00260 -0.01477 0.00007
Na1 -0.00074 0.00047 0.00066
Na2 0.00003 -0.00014 -0.00023
Na3 -0.00034 -0.00118 0.00050
Na4 -0.00005 -0.00035 -0.00056
Zn1 -0.00046 -0.00068 -0.00004
Zn2 -0.00021 0.00029 -0.00091
Zn3 0.00288 -0.00014 0.00203
Zn4 -0.00012 0.00047 -0.00044
Zn5 -0.00020 -0.00026 -0.00014
Zn6 0.00047 -0.00002 0.00056
Zn7 0.00059 -0.00085 -0.00096
Zn8 0.00051 -0.00056 0.00005
Zn9 0.01355 0.06224 -0.00287
Zn10 0.00128 -0.00084 -0.00017
Zn11 0.00307 -0.00080 0.00292
Zn12 0.00084 -0.00139 -0.00158
Ag1 -0.00169 0.00039 -0.00013
Ag2 -0.00157 0.00005 0.00195
Ag3 -0.00110 -0.00066 0.00197
Au1 0.00157 0.00068 -0.00106
Au2 -0.00118 -0.00114 0.00037
Au3 0.00014 -0.00464 -0.00646
Au4 0.00628 0.00160 -0.00166
Au5 0.00201 0.00174 -0.00076
Au6 -0.00218 -0.00038 0.00001
Au7 -0.00010 0.00161 0.00014
Au8 -0.01740 -0.00046 -0.00634
Au9 0.00350 0.00035 -0.00209
Au10 -0.00364 0.00349 0.00533
Au11 -0.00058 -0.00112 -0.00058
Au12 -0.00077 -0.00077 -0.00006
Au13 0.00056 -0.00025 -0.00033
Au14 0.00077 -0.00260 -0.00020
Au15 -0.00083 -0.00033 0.00014
Au16 0.00018 0.00007 -0.00009
Au17 0.00144 0.00071 -0.00174
Au18 -0.00053 -0.00013 0.00125
Au19 0.00039 0.00098 0.00119
Au20 -0.00043 -0.00022 0.00074
Au21 0.00163 -0.00060 -0.00170
Au22 -0.00126 0.00043 0.00172
Au23 0.00107 0.00013 0.00007
Au24 -0.00549 -0.03091 0.01035
Au25 -0.00127 0.00022 0.01145
Au26 -0.00196 0.00018 -0.00038
Au27 -0.00063 0.00050 -0.00017
Au28 -0.00001 -0.00053 -0.00081
Au29 -0.00022 -0.01432 0.00123
Au30 0.00816 -0.00599 -0.00413
Au31 0.00021 0.00001 0.00006
Au32 0.00138 -0.00132 -0.00091
Au33 -0.00590 -0.00254 -0.00797
Au34 -0.00261 -0.00053 0.00194
Au35 0.00025 0.00075 -0.00058
Au36 -0.00010 0.00020 -0.00073
Hg1 -0.00007 0.00028 -0.00069
Hg2 0.00015 -0.00051 -0.00029
Hg3 0.00301 -0.00171 -0.00254
Tl1 -0.00127 0.00145 0.00128
Tl2 -0.00105 -0.00038 0.00237

Zn9 moved by 0.00408 0.00077 0.01441
Na1 -0.00046 0.00022 0.00005
Na2 -0.00016 -0.00027 0.00033
Na3 0.00001 0.00032 0.00046
Na4 0.00050 0.00021 0.00001
Zn1 -0.00053 -0.00071 0.00010
Zn2 0.00036 0.00066 0.00087
Zn3 0.00374 -0.00387 0.00184
Zn4 -0.00037 0.00071 0.00094
Zn5 -0.00026 -0.00015 -0.00021
Zn6 0.00012 0.00046 0.00138
Zn7 0.00069 -0.00054 -0.00075
Zn8 0.00051 -0.00061 0.00010
Zn9 -0.01826 -0.00185 -0.06945
Zn10 0.00058 0.00064 0.00003
Zn11 0.00374 -0.00442 0.00270
Zn12 0.00048 0.00352 0.00227
Ag1 -0.00166 0.00046 0.00002
Ag2 -0.00153 0.00031 0.00183
Ag3 -0.00035 -0.00063 0.00103
Au1 0.00170 0.00083 -0.00094
Au2 0.00004 -0.00104 0.00344
Au3 -0.00249 0.00644 0.00543
Au4 -0.00270 -0.00048 -0.00442
Au5 0.00214 0.00178 -0.00067
Au6 -0.00204 -0.00029 0.00024
Au7 -0.00065 0.00127 -0.00016
Au8 0.02264 0.01007 0.00771
Au9 0.00327 0.00028 -0.00185
Au10 -0.00757 -0.00214 0.02914
Au11 0.00034 -0.00004 -0.00065
Au12 -0.00056 -0.00106 0.00039
Au13 0.00059 0.00008 -0.00009
Au14 -0.00077 -0.00078 -0.00059
Au15 -0.00083 0.00008 0.00043
Au16 0.00025 0.00029 0.00004
Au17 0.00146 0.00095 -0.00173
Au18 -0.00043 -0.00017 0.00140
Au19 0.00021 0.00064 0.00094
Au20 -0.00054 0.00031 0.00091
Au21 0.00184 -0.00021 -0.00151
Au22 -0.00097 -0.00036 0.00062
Au23 0.00142 -0.00022 0.00011
Au24 -0.00260 -0.00691 -0.00311
Au25 -0.00664 -0.00902 0.02299
Au26 -0.00222 0.00031 -0.00006
Au27 -0.00043 0.00054 0.00008
Au28 0.00038 -0.00069 -0.00043
Au29 -0.00004 -0.00147 -0.00366
Au30 -0.00858 0.00095 -0.00179
Au31 0.00036 0.00014 0.00010
Au32 0.00147 -0.00104 -0.00084
Au33 0.01413 0.00605 0.00335
Au34 -0.00270 -0.00060 0.00202
Au35 -0.00019 0.00095 -0.00005
Au36 0.00001 -0.00003 -0.00083
Hg1 0.00080 0.00131 0.00010
Hg2 0.00086 0.00032 -0.00018
Hg3 0.00314 -0.00159 -0.00222
Tl1 -0.00005 0.00074 0.00079
Tl2 -0.00119 -0.00064 0.00201

Zn9 moved by -0.00408 -0.00077 -0.01441
Na1 0.00014 0.00054 0.00035
Na2 0.00031 0.00001 -0.00092
Na3 -0.00001 0.00004 0.00061
Na4 -0.00022 -0.00034 -0.00074
Zn1 -0.00033 -0.00063 0.00006
Zn2 -0.00095 -0.00028 -0.00155
Zn3 -0.00368 0.00450 -0.00244
Zn4 -0.00007 0.00030 -0.00127
Zn5 -0.00003 -0.00046 -0.00024
Zn6 0.00019 -0.00009 0.00057
Zn7 0.00057 -0.00080 -0.00099
Zn8 0.00035 -0.00061 -0.00010
Zn9 0.01802 0.00231 0.06857
Zn10 0.00068 0.00020 0.00029
Zn11 -0.00436 0.00397 -0.00275
Zn12 0.00112 -0.00207 -0.00048
Ag1 -0.00170 0.00058 -0.00017
Ag2 -0.00123 0.00124 0.00120
Ag3 0.00080 -0.00006 0.00159
Au1 0.00141 0.00069 -0.00115
Au2 -0.00236 -0.00178 -0.00158
Au3 0.00007 -0.00693 -0.00442
Au4 0.00399 -0.00101 0.00450
Au5 0.00198 0.00188 -0.00082
Au6 -0.00230 -0.00011 -0.00018
Au7 0.00026 0.00154 0.00000
Au8 -0.02064 -0.00729 -0.00469
Au9 0.00359 0.00037 -0.00198
Au10 0.00084 0.00137 -0.02597
Au11 -0.00031 -0.00022 -0.00064
Au12 -0.00086 -0.00040 -0.00030
Au13 0.00081 0.00019 -0.00088
Au14 -0.00023 -0.00097 0.00055
Au15 -0.00092 -0.00014 -0.00018
Au16 0.00015 -0.00005 -0.00024
Au17 0.00140 0.00067 -0.00186
Au18 -0.00075 -0.00032 0.00126
Au19 -0.00005 -0.00004 0.00065
Au20 -0.00069 0.00008 0.00040
Au21 0.00172 -0.00026 -0.00182
Au22 -0.00115 0.00055 0.00163
Au23 0.00112 0.00053 -0.00009
Au24 0.00257 0.00494 0.00256
Au25 0.00842 0.00743 -0.02202
Au26 -0.00212 -0.00017 -0.00052
Au27 -0.00096 0.00171 0.00008
Au28 -0.00061 -0.00012 -0.00165
Au29 0.00254 0.00228 0.00246
Au30 0.00216 -0.00430 0.00403
Au31 0.00015 0.00009 0.00113
Au32 0.00106 -0.00125 -0.00070
Au33 -0.00915 -0.00839 -0.00661
Au34 -0.00269 -0.00053 0.00169
Au35 0.00053 0.00078 -0.00110
Au36 -0.00009 0.00023 -0.00092
Hg1 0.00006 0.00049 -0.00082
Hg2 0.00051 -0.00007 -0.00037
Hg3 0.00315 -0.00179 -0.00306
Tl1 -0.00135 0.00148 0.00145
Tl2 -0.00090 0.00053 0.00057

Zn10 moved by 0.01500 -0.00008 0.00011
Na1 -0.00014 0.00056 0.00023
Na2 0.00005 -0.00014 -0.00025
Na3 0.00057 0.00056 -0.00011
Na4 0.00053 0.00045 -0.00065
Zn1 0.00001 -0.00099 -0.00016
Zn2 -0.00032 0.00022 -0.00037
Zn3 0.00008 0.00015 -0.00018
Zn4 -0.00008 0.00064 -0.00018
Zn5 -0.00036 -0.00044 0.00058
Zn6 0.00009 0.00026 0.00093
Zn7 0.00056 -0.00080 -0.00087
Zn8 0.00286 -0.00504 0.00428
Zn9 -0.00047 -0.00041 -0.00057
Zn10 -0.08288 -0.00128 0.00200
Zn11 -0.00164 -0.00013 -0.00007
Zn12 0.00292 -0.00318 0.00517
Ag1 -0.00150 0.00052 -0.00027
Ag2 -0.00097 0.00065 0.00125
Ag3 0.00000 -0.00035 0.00121
Au1 0.00170 -0.00042 -0.00105
Au2 -0.00110 -0.00142 0.00082
Au3 -0.00121 -0.00044 0.00048
Au4 0.00075 -0.00076 0.00004
Au5 0.00211 0.00175 -0.00058
Au6 -0.00192 -0.00018 -0.00002
Au7 0.00004 0.00149 -0.00012
Au8 0.00064 0.00140 0.00150
Au9 0.00333 0.00039 -0.00190
Au10 -0.00334 -0.00048 0.00263
Au11 -0.00249 0.00731 -0.00374
Au12 -0.00056 -0.00093 -0.00015
Au13 0.00050 0.00013 0.00043
Au14 -0.00005 -0.00130 0.00024
Au15 0.02858 -0.01187 -0.01132
Au16 -0.00225 -0.00073 -0.00041
Au17 0.00159 0.00082 -0.00199
Au18 -0.00048 -0.00028 0.00154
Au19 0.02737 0.01206 0.01335
Au20 -0.00170 0.00020 0.00088
Au21 -0.00154 0.00056 -0.00526
Au22 -0.00101 0.00004 0.00120
Au23 0.00150 -0.00010 0.00050
Au24 0.00060 -0.00060 -0.00042
Au25 0.00134 -0.00052 -0.00003
Au26 -0.00432 0.00270 -0.00719
Au27 -0.00050 0.00126 0.00002
Au28 -0.00003 -0.00031 -0.00114
Au29 0.01634 -0.01117 -0.00951
Au30 -0.00694 0.00160 0.00026
Au31 0.00035 0.00009 0.00064
Au32 0.00152 -0.00124 -0.00085
Au33 0.00311 -0.00123 -0.00124
Au34 0.01171 0.00848 0.01299
Au35 0.00039 0.00082 -0.00054
Au36 0.00046 0.00004 -0.00111
Hg1 0.00032 0.00107 -0.00054
Hg2 0.00345 -0.00012 -0.00017
Hg3 0.00320 -0.00137 -0.00269
Tl1 -0.00025 0.00162 0.00093
Tl2 -0.00052 0.00041 0.00154

Zn10 moved by -0.01500 0.00008 -0.00011
Na1 -0.00018 0.00020 0.00017
Na2 0.00009 -0.00013 -0.00033
Na3 -0.00059 -0.00022 0.00120
Na4 -0.00022 -0.00056 -0.00009
Zn1 -0.00087 -0.00035 0.00030
Zn2 -0.00024 0.00016 -0.00028
Zn3 0.00010 0.00035 -0.00037
Zn4 -0.00036 0.00037 -0.00016
Zn5 0.00006 -0.00017 -0.00101
Zn6 0.00022 0.00011 0.00102
Zn7 0.00070 -0.00055 -0.00086
Zn8 -0.00196 0.00370 -0.00415
Zn9 0.00043 0.00073 -0.00078
Zn10 0.08409 0.00252 -0.00110
Zn11 0.00089 -0.00020 -0.00006
Zn12 -0.00137 0.00479 -0.00350
Ag1 -0.00187 0.00053 0.00013
Ag2 -0.00178 0.00092 0.00178
Ag3 0.00044 -0.00033 0.00143
Au1 0.00140 0.00194 -0.00104
Au2 -0.00124 -0.00141 0.00099
Au3 -0.00116 -0.00036 0.00032
Au4 0.00038 -0.00068 0.00011
Au5 0.00202 0.00190 -0.00090
Au6 -0.00241 -0.00023 0.00011
Au7 -0.00044 0.00131 -0.00004
Au8 0.00037 0.00096 0.00137
Au9 0.00354 0.00025 -0.00193
Au10 -0.00374 -0.00048 0.00265
Au11 0.00261 -0.00748 0.00245
Au12 -0.00088 -0.00052 0.00024
Au13 0.00089 0.00013 -0.00141
Au14 -0.00095 -0.00045 -0.00027
Au15 -0.02832 0.01099 0.01075
Au16 0.00264 0.00100 0.00024
Au17 0.00127 0.00080 -0.00160
Au18 -0.00069 -0.00022 0.00113
Au19 -0.02905 -0.01237 -0.01269
Au20 0.00048 0.00016 0.00042
Au21 0.00514 -0.00104 0.00183
Au22 -0.00111 0.00014 0.00105
Au23 0.00103 0.00043 -0.00048
Au24 -0.00064 -0.00131 -0.00025
Au25 0.00102 -0.00046 -0.00036
Au26 -0.00009 -0.00254 0.00663
Au27 -0.00089 0.00101 0.00017
Au28 -0.00020 -0.00048 -0.00095
Au29 -0.01477 0.01271 0.00890
Au30 0.00052 -0.00509 0.00186
Au31 0.00016 0.00015 0.00054
Au32 0.00101 -0.00105 -0.00070
Au33 0.00257 -0.00072 -0.00177
Au34 -0.01628 -0.00907 -0.00861
Au35 -0.00006 0.00091 -0.00061
Au36 -0.00054 0.00016 -0.00065
Hg1 0.00054 0.00073 -0.00019
Hg2 -0.00208 0.00039 -0.00036
Hg3 0.00307 -0.00200 -0.00260
Tl1 -0.00116 0.00061 0.00129
Tl2 -0.00157 -0.00055 0.00102

Zn10 moved by 0.00260 0.01477 -0.00007
Na1 0.00022 0.00175 0.00018
Na2 0.00006 -0.00009 -0.00024
Na3 0.00053 0.00003 0.00014
Na4 0.00053 0.00000 -0.00052
Zn1 -0.00084 -0.00041 0.00038
Zn2 -0.00022 0.00020 -0.00047
Zn3 -0.00003 0.00024 -0.00026
Zn4 -0.00010 0.00067 -0.00009
Zn5 -0.00019 -0.00036 0.00040
Zn6 0.00022 0.00010 0.00113
Zn7 0.00056 -0.00073 -0.00054
Zn8 -0.00298 0.00015 -0.00283
Zn9 -0.00079 0.00143 -0.00031
Zn10 -0.01582 -0.06779 0.00451
Zn11 -0.00052 0.00210 0.00280
Zn12 -0.00268 0.00123 -0.00209
Ag1 -0.00171 0.00071 -0.00018
Ag2 -0.00135 0.00073 0.00141
Ag3 0.00030 -0.00043 0.00123
Au1 0.00028 0.00242 -0.00073
Au2 -0.00121 -0.00112 0.00070
Au3 -0.00123 -0.00039 0.00045
Au4 0.00050 -0.00045 -0.00008
Au5 0.00215 0.00177 -0.00076
Au6 -0.00207 -0.00011 0.00009
Au7 -0.00039 0.00191 -0.00029
Au8 0.00020 0.00051 0.00113
Au9 0.00355 0.00014 -0.00250
Au10 -0.00344 -0.00011 0.00276
Au11 0.00573 0.02837 -0.01091
Au12 -0.00048 -0.00066 -0.00013
Au13 0.00070 -0.00019 0.00009
Au14 -0.00052 -0.00073 -0.00006
Au15 -0.00600 -0.00244 0.00168
Au16 -0.00094 0.00411 0.00641
Au17 0.00136 0.00101 -0.00178
Au18 -0.00046 -0.00018 0.00136
Au19 0.01742 0.00163 0.00773
Au20 -0.00083 -0.00010 0.00038
Au21 0.00197 -0.00376 -0.00508
Au22 -0.00115 0.00005 0.00133
Au23 0.00136 0.00013 0.00015
Au24 0.00055 0.00008 -0.00035
Au25 0.00091 -0.00050 0.00001
Au26 -0.00050 -0.00128 -0.00949
Au27 -0.00082 0.00118 0.00003
Au28 -0.00008 0.00017 -0.00081
Au29 -0.00738 0.00216 0.00317
Au30 -0.00074 0.02417 -0.00306
Au31 0.00029 0.00021 0.00066
Au32 0.00116 -0.00097 -0.00039
Au33 0.00270 -0.00089 -0.00168
Au34 0.00767 0.00100 0.00868
Au35 0.00028 0.00097 -0.00069
Au36 -0.00003 0.00014 -0.00096
Hg1 0.00035 0.00121 -0.00131
Hg2 0.00121 -0.00018 -0.00030
Hg3 0.00329 -0.00090 -0.00305
Tl1 -0.00015 0.00159 0.00130
Tl2 -0.00038 0.00054 0.00163

Zn10 moved by -0.00260 -0.01477 0.00007
Na1 -0.00053 -0.00099 0.00021
Na2 0.00009 -0.00017 -0.00033
Na3 -0.00054 0.00033 0.00094
Na4 -0.00022 -0.00013 -0.00021
Zn1 -0.00002 -0.00092 -0.00024
Zn2 -0.00035 0.00019 -0.00018
Zn3 0.00020 0.00027 -0.00028
Zn4 -0.00033 0.00033 -0.00025
Zn5 -0.00011 -0.00025 -0.00084
Zn6 0.00009 0.00027 0.00081
Zn7 0.00071 -0.00061 -0.00120
Zn8 0.00391 -0.00135 0.00287
Zn9 0.00071 -0.00110 -0.00103
Zn10 0.01770 0.06894 -0.00429
Zn11 -0.00025 -0.00241 -0.00285
Zn12 0.00420 0.00025 0.00384
Ag1 -0.00165 0.00033 0.00004
Ag2 -0.00140 0.00083 0.00161
Ag3 0.00014 -0.00026 0.00140
Au1 0.00285 -0.00091 -0.00137
Au2 -0.00113 -0.00171 0.00110
Au3 -0.00113 -0.00041 0.00036
Au4 0.00063 -0.00098 0.00023
Au5 0.00198 0.00188 -0.00073
Au6 -0.00227 -0.00030 -0.00001
Au7 0.00001 0.00088 0.00015
Au8 0.00081 0.00185 0.00176
Au9 0.00332 0.00050 -0.00134
Au10 -0.00364 -0.00083 0.00252
Au11 -0.00618 -0.03089 0.01041
Au12 -0.00095 -0.00080 0.00022
Au13 0.00069 0.00046 -0.00106
Au14 -0.00048 -0.00101 0.00002
Au15 0.00417 0.00251 -0.00139
Au16 0.00138 -0.00405 -0.00690
Au17 0.00151 0.00061 -0.00181
Au18 -0.00072 -0.00032 0.00130
Au19 -0.01779 -0.00101 -0.00635
Au20 -0.00040 0.00047 0.00093
Au21 0.00160 0.00334 0.00164
Au22 -0.00097 0.00014 0.00091
Au23 0.00117 0.00019 -0.00012
Au24 -0.00060 -0.00199 -0.00032
Au25 0.00145 -0.00049 -0.00041
Au26 -0.00380 0.00134 0.00877
Au27 -0.00058 0.00109 0.00016
Au28 -0.00016 -0.00096 -0.00128
Au29 0.00967 -0.00143 -0.00428
Au30 -0.00542 -0.02554 0.00480
Au31 0.00023 0.00002 0.00053
Au32 0.00137 -0.00131 -0.00117
Au33 0.00299 -0.00107 -0.00132
Au34 -0.01266 -0.00213 -0.00473
Au35 0.00007 0.00075 -0.00046
Au36 -0.00005 0.00006 -0.00079
Hg1 0.00050 0.00058 0.00061
Hg2 0.00016 0.00044 -0.00025
Hg3 0.00298 -0.00246 -0.00224
Tl1 -0.00123 0.00064 0.00094
Tl2 -0.00172 -0.00066 0.00094

Zn10 moved by 0.00408 0.00077 0.01441
Na1 -0.00012 0.00054 0.00017
Na2 0.00004 -0.00009 -0.00028
Na3 -0.00031 0.00001 0.00031
Na4 -0.00012 -0.00016 -0.00057
Zn1 -0.00064 -0.00036 0.00045
Zn2 -0.00038 0.00033 -0.00022
Zn3 0.00016 0.00022 -0.00014
Zn4 -0.00020 0.00065 -0.00004
Zn5 0.00047 0.00010 0.00108
Zn6 0.00007 0.00025 0.00100
Zn7 0.00045 -0.00041 0.00029
Zn8 0.00475 -0.00558 0.00255
Zn9 -0.00004 0.00035 -0.00081
Zn10 -0.02017 -0.00013 -0.06071
Zn11 -0.00072 0.00293 0.00162
Zn12 0.00517 -0.00365 0.00379
Ag1 -0.00163 0.00054 -0.00031
Ag2 -0.00160 0.00084 0.00205
Ag3 0.00001 -0.00044 0.00117
Au1 0.00131 0.00098 -0.00154
Au2 -0.00135 -0.00153 0.00120
Au3 -0.00112 -0.00033 0.00043
Au4 0.00058 -0.00065 0.00036
Au5 0.00216 0.00185 -0.00069
Au6 -0.00225 -0.00009 0.00034
Au7 -0.00001 0.00130 0.00025
Au8 0.00065 0.00144 0.00155
Au9 0.00350 -0.00022 -0.00230
Au10 -0.00335 -0.00038 0.00287
Au11 -0.00256 -0.00583 -0.00338
Au12 -0.00053 -0.00100 0.00001
Au13 0.00175 0.00039 0.00162
Au14 -0.00043 -0.00088 0.00020
Au15 -0.00483 0.00038 -0.00402
Au16 -0.00080 0.00657 0.00440
Au17 0.00180 0.00057 -0.00137
Au18 -0.00044 -0.00052 0.00166
Au19 0.01968 0.00781 0.00538
Au20 -0.00114 0.00001 0.00025
Au21 -0.00344 -0.00282 0.02285
Au22 -0.00101 0.00011 0.00108
Au23 0.00142 -0.00016 0.00060
Au24 0.00039 -0.00090 -0.00039
Au25 0.00109 -0.00010 0.00006
Au26 -0.00787 -0.00602 0.01790
Au27 -0.00018 0.00095 0.00064
Au28 0.00004 -0.00050 -0.00077
Au29 -0.00331 0.00241 -0.00330
Au30 -0.00486 -0.00441 -0.00269
Au31 0.00049 0.00021 0.00048
Au32 0.00162 -0.00122 -0.00141
Au33 0.00291 -0.00106 -0.00143
Au34 0.01179 0.00726 0.00778
Au35 0.00008 0.00068 -0.00036
Au36 -0.00030 0.00017 -0.00023
Hg1 0.00028 0.00031 0.00032
Hg2 0.00142 -0.00018 -0.00035
Hg3 0.00298 -0.00218 -0.00233
Tl1 -0.00074 0.00132 0.00108
Tl2 -0.00060 0.00034 0.00185

Zn10 moved by -0.00408 -0.00077 -0.01441
Na1 -0.00020 0.00021 0.00023
Na2 0.00010 -0.00017 -0.00029
Na3 0.00030 0.00034 0.00076
Na4 0.00042 0.00003 -0.00016
Zn1 -0.00021 -0.00098 -0.00031
Zn2 -0.00019 0.00006 -0.00043
Zn3 0.00002 0.00028 -0.00041
Zn4 -0.00023 0.00036 -0.00030
Zn5 -0.00074 -0.00070 -0.00149
Zn6 0.00025 0.00012 0.00094
Zn7 0.00082 -0.00094 -0.00204
Zn8 -0.00374 0.00421 -0.00249
Zn9 0.00000 -0.00006 -0.00054
Zn10 0.02153 0.00092 0.06054
Zn11 -0.00005 -0.00320 -0.00173
Zn12 -0.00373 0.00530 -0.00206
Ag1 -0.00173 0.00050 0.00018
Ag2 -0.00115 0.00073 0.00098
Ag3 0.00043 -0.00024 0.00146
Au1 0.00180 0.00056 -0.00056
Au2 -0.00100 -0.00130 0.00060
Au3 -0.00125 -0.00047 0.00037
Au4 0.00055 -0.00078 -0.00021
Au5 0.00197 0.00180 -0.00080
Au6 -0.00208 -0.00033 -0.00025
Au7 -0.00038 0.00151 -0.00041
Au8 0.00036 0.00092 0.00133
Au9 0.00337 0.00085 -0.00153
Au10 -0.00372 -0.00058 0.00242
Au11 0.00258 0.00564 0.00198
Au12 -0.00090 -0.00045 0.00008
Au13 -0.00038 -0.00014 -0.00264
Au14 -0.00057 -0.00086 -0.00024
Au15 0.00295 -0.00038 0.00436
Au16 0.00124 -0.00664 -0.00481
Au17 0.00108 0.00104 -0.00220
Au18 -0.00073 0.00002 0.00100
Au19 -0.02041 -0.00758 -0.00388
Au20 -0.00009 0.00036 0.00107
Au21 0.00662 0.00214 -0.02438
Au22 -0.00111 0.00006 0.00117
Au23 0.00111 0.00049 -0.00057
Au24 -0.00043 -0.00099 -0.00027
Au25 0.00127 -0.00090 -0.00047
Au26 0.00399 0.00662 -0.01971
Au27 -0.00122 0.00134 -0.00047
Au28 -0.00027 -0.00027 -0.00130
Au29 0.00583 -0.00167 0.00201
Au30 -0.00154 0.00092 0.00485
Au31 0.00002 0.00003 0.00071
Au32 0.00091 -0.00106 -0.00016
Au33 0.00278 -0.00090 -0.00158
Au34 -0.01636 -0.00798 -0.00377
Au35 0.00027 0.00105 -0.00079
Au36 0.00022 0.00003 -0.00153
Hg1 0.00057 0.00146 -0.00104
Hg2 -0.00005 0.00043 -0.00019
Hg3 0.00330 -0.00118 -0.00296
Tl1 -0.00067 0.00090 0.00115
Tl2 -0.00150 -0.00047 0.00072

Zn11 moved by 0.01500 -0.00008 0.00011
Na1 -0.00018 0.00043 0.00019
Na2 0.00018 0.00011 -0.00009
Na3 0.00024 0.00058 0.00050
Na4 0.00029 -0.00003 -0.00054
Zn1 -0.00030 -0.00067 0.00010
Zn2 -0.00032 0.00011 -0.00039
Zn3 0.00005 0.00034 -0.00042
Zn4 0.00031 0.00030 -0.00050
Zn5 0.00197 -0.00392 0.00360
Zn6 0.00020 0.00008 0.00111
Zn7 0.00063 -0.00066 -0.00101
Zn8 0.00003 -0.00152 0.00011
Zn9 0.00183 -0.00359 0.00321
Zn10 -0.00063 0.00052 0.00017
Zn11 -0.07450 0.00236 0.00812
Zn12 0.00062 0.00060 0.00174
Ag1 -0.00157 0.00069 -0.00020
Ag2 0.00016 0.00208 0.00036
Ag3 0.00202 -0.00021 0.00122
Au1 0.00164 0.00100 -0.00096
Au2 -0.00349 -0.00214 0.00043
Au3 -0.00120 -0.00165 0.00041
Au4 0.00118 -0.00128 0.00063
Au5 0.00220 0.00184 -0.00095
Au6 -0.00213 -0.00006 0.00006
Au7 0.00030 0.00156 -0.00026
Au8 -0.00217 0.00673 -0.00088
Au9 0.00370 0.00029 -0.00193
Au10 -0.00341 -0.00041 0.00231
Au11 0.00003 -0.00007 -0.00064
Au12 0.02079 0.00825 0.01035
Au13 0.00084 0.00028 -0.00071
Au14 -0.00025 -0.00115 0.00007
Au15 -0.00108 0.00007 0.00047
Au16 0.00001 0.00008 -0.00031
Au17 0.00133 0.00084 -0.00197
Au18 -0.00029 -0.00087 0.00164
Au19 0.00008 0.00032 0.00071
Au20 -0.00039 0.00010 0.00078
Au21 -0.00154 0.00272 -0.00214
Au22 -0.00106 0.00014 0.00125
Au23 0.00136 0.00025 0.00023
Au24 0.00013 -0.00078 -0.00037
Au25 0.02903 -0.01221 -0.01005
Au26 -0.00217 -0.00004 -0.00033
Au27 -0.00082 0.00117 0.00144
Au28 -0.00223 0.00259 -0.00952
Au29 0.01223 0.00796 0.00823
Au30 -0.00650 -0.00088 -0.00155
Au31 0.00075 -0.00008 0.00035
Au32 0.00156 -0.00131 -0.00028
Au33 0.00325 -0.00135 -0.00135
Au34 0.01260 -0.01310 -0.00682
Au35 -0.00107 0.00095 -0.00031
Au36 -0.00006 0.00011 -0.00078
Hg1 0.00044 0.00108 -0.00034
Hg2 0.00053 0.00048 -0.00062
Hg3 0.00335 -0.00179 -0.00274
Tl1 0.00245 0.00307 -0.00205
Tl2 -0.00097 -0.00030 0.00121

Zn11 moved by -0.01500 0.00008 -0.00011
Na1 -0.00014 0.00033 0.00021
Na2 -0.00005 -0.00037 -0.00048
Na3 -0.00024 -0.00023 0.00058
Na4 0.00000 -0.00010 -0.00019
Zn1 -0.00056 -0.00066 0.00005
Zn2 -0.00024 0.00028 -0.00026
Zn3 0.00013 0.00017 -0.00014
Zn4 -0.00073 0.00072 0.00017
Zn5 -0.00223 0.00320 -0.00393
Zn6 0.00011 0.00029 0.00083
Zn7 0.00064 -0.00069 -0.00073
Zn8 0.00082 0.00028 -0.00010
Zn9 -0.00190 0.00400 -0.00467
Zn10 0.00190 0.00033 0.00016
Zn11 0.07414 -0.00287 -0.00872
Zn12 0.00097 0.00090 0.00004
Ag1 -0.00179 0.00035 0.00005
Ag2 -0.00292 -0.00053 0.00268
Ag3 -0.00158 -0.00049 0.00140
Au1 0.00147 0.00052 -0.00114
Au2 0.00116 -0.00074 0.00133
Au3 -0.00116 0.00085 0.00039
Au4 -0.00008 -0.00013 -0.00049
Au5 0.00193 0.00181 -0.00054
Au6 -0.00221 -0.00035 0.00003
Au7 -0.00069 0.00125 0.00010
Au8 0.00310 -0.00443 0.00375
Au9 0.00317 0.00035 -0.00189
Au10 -0.00367 -0.00056 0.00298
Au11 0.00001 -0.00017 -0.00065
Au12 -0.02079 -0.00903 -0.00953
Au13 0.00055 -0.00001 -0.00026
Au14 -0.00076 -0.00058 -0.00011
Au15 -0.00066 -0.00014 -0.00023
Au16 0.00038 0.00016 0.00011
Au17 0.00154 0.00078 -0.00162
Au18 -0.00088 0.00036 0.00103
Au19 0.00008 0.00026 0.00088
Au20 -0.00084 0.00028 0.00054
Au21 0.00514 -0.00314 -0.00118
Au22 -0.00106 0.00004 0.00099
Au23 0.00118 0.00008 -0.00019
Au24 -0.00017 -0.00112 -0.00030
Au25 -0.02875 0.01206 0.01040
Au26 -0.00217 0.00017 -0.00024
Au27 -0.00059 0.00110 -0.00125
Au28 0.00211 -0.00339 0.00744
Au29 -0.01044 -0.00769 -0.00996
Au30 0.00006 -0.00249 0.00378
Au31 -0.00024 0.00032 0.00084
Au32 0.00097 -0.00098 -0.00125
Au33 0.00242 -0.00061 -0.00166
Au34 -0.01709 0.01115 0.00999
Au35 0.00141 0.00081 -0.00082
Au36 -0.00002 0.00009 -0.00097
Hg1 0.00041 0.00070 -0.00038
Hg2 0.00084 -0.00023 0.00006
Hg3 0.00293 -0.00158 -0.00254
Tl1 -0.00383 -0.00081 0.00422
Tl2 -0.00113 0.00017 0.00136

Zn11 moved by 0.00260 0.01477 -0.00007
Na1 -0.00009 0.00052 -0.00020
Na2 0.00026 0.00020 -0.00001
Na3 0.00037 0.00058 0.00060
Na4 0.00022 -0.00010 -0.00030
Zn1 -0.00037 -0.00055 0.00014
Zn2 -0.00042 0.00024 -0.00003
Zn3 0.00019 0.00022 -0.00025
Zn4 -0.00047 0.00064 0.00018
Zn5 -0.00350 0.00030 -0.00313
Zn6 0.00016 0.00013 0.00099
Zn7 0.00066 -0.00075 -0.00092
Zn8 -0.00031 0.00078 0.00051
Zn9 -0.00345 0.00079 -0.00335
Zn10 0.00044 0.00268 0.00314
Zn11 -0.01137 -0.06003 0.00675
Zn12 0.00064 0.00075 0.00145
Ag1 -0.00142 0.00109 -0.00047
Ag2 0.00005 0.00107 0.00071
Ag3 0.00043 -0.00040 0.00121
Au1 0.00137 0.00076 -0.00092
Au2 -0.00238 0.00336 0.00876
Au3 -0.00240 0.00126 0.00081
Au4 0.00058 -0.00062 0.00003
Au5 0.00212 0.00179 -0.00081
Au6 -0.00198 -0.00048 -0.00059
Au7 0.00020 0.00227 -0.00025
Au8 0.00526 0.02899 -0.00803
Au9 0.00353 0.00042 -0.00196
Au10 -0.00368 -0.00023 0.00252
Au11 -0.00037 -0.00103 -0.00067
Au12 0.01217 -0.00044 0.00542
Au13 0.00065 0.00038 -0.00055
Au14 -0.00070 -0.00062 -0.00005
Au15 -0.00123 -0.00010 0.00019
Au16 0.00011 0.00026 -0.00012
Au17 0.00097 0.00115 -0.00213
Au18 -0.00074 -0.00014 0.00110
Au19 0.00032 0.00042 0.00085
Au20 -0.00045 0.00013 0.00056
Au21 0.00425 0.01833 -0.00505
Au22 -0.00124 -0.00004 0.00121
Au23 0.00122 0.00034 0.00042
Au24 -0.00031 -0.00035 -0.00068
Au25 -0.00396 -0.00287 0.00114
Au26 -0.00218 0.00037 0.00004
Au27 -0.00063 0.00078 0.00079
Au28 0.00216 -0.00131 -0.01307
Au29 0.01004 0.00188 0.00509
Au30 -0.00292 -0.00549 -0.00163
Au31 0.00028 0.00009 0.00060
Au32 0.00154 -0.00104 -0.00067
Au33 0.00327 -0.00114 -0.00153
Au34 -0.01235 0.00251 0.00599
Au35 -0.00011 0.00067 -0.00075
Au36 -0.00006 0.00024 -0.00079
Hg1 0.00081 0.00167 0.00015
Hg2 0.00082 0.00015 -0.00041
Hg3 0.00310 -0.00146 -0.00278
Tl1 0.00203 0.00093 -0.00071
Tl2 -0.00114 0.00006 0.00144

Zn11 moved by -0.00260 -0.01477 0.00007
Na1 -0.00023 0.00024 0.00059
Na2 -0.00012 -0.00047 -0.00056
Na3 -0.00038 -0.00023 0.00047
Na4 0.00008 -0.00003 -0.00044
Zn1 -0.00049 -0.00078 0.00001
Zn2 -0.00015 0.00014 -0.00062
Zn3 -0.00002 0.00028 -0.00030
Zn4 0.00003 0.00037 -0.00052
Zn5 0.00327 -0.00090 0.00273
Zn6 0.00016 0.00024 0.00096
Zn7 0.00061 -0.00059 -0.00082
Zn8 0.00119 -0.00201 -0.00052
Zn9 0.00334 -0.00050 0.00196
Zn10 0.00083 -0.00185 -0.00288
Zn11 0.01008 0.05909 -0.00687
Zn12 0.00095 0.00076 0.00034
Ag1 -0.00193 -0.00004 0.00034
Ag2 -0.00281 0.00050 0.00232
Ag3 0.00001 -0.00030 0.00142
Au1 0.00174 0.00076 -0.00117
Au2 0.00000 -0.00596 -0.00659
Au3 0.00001 -0.00205 0.00000
Au4 0.00055 -0.00081 0.00012
Au5 0.00201 0.00186 -0.00067
Au6 -0.00236 0.00007 0.00068
Au7 -0.00058 0.00055 0.00009
Au8 -0.00383 -0.02452 0.01018
Au9 0.00333 0.00023 -0.00186
Au10 -0.00340 -0.00073 0.00276
Au11 0.00041 0.00078 -0.00065
Au12 -0.01321 -0.00105 -0.00516
Au13 0.00074 -0.00012 -0.00042
Au14 -0.00030 -0.00111 0.00001
Au15 -0.00051 0.00004 0.00006
Au16 0.00029 -0.00002 -0.00008
Au17 0.00191 0.00046 -0.00145
Au18 -0.00044 -0.00036 0.00156
Au19 -0.00016 0.00016 0.00074
Au20 -0.00078 0.00026 0.00075
Au21 -0.00091 -0.02038 0.00201
Au22 -0.00088 0.00022 0.00103
Au23 0.00132 -0.00002 -0.00037
Au24 0.00025 -0.00153 -0.00001
Au25 0.00642 0.00176 -0.00159
Au26 -0.00216 -0.00023 -0.00061
Au27 -0.00077 0.00148 -0.00061
Au28 -0.00243 0.00061 0.01118
Au29 -0.00791 -0.00114 -0.00650
Au30 -0.00349 0.00205 0.00387
Au31 0.00024 0.00015 0.00058
Au32 0.00099 -0.00125 -0.00087
Au33 0.00242 -0.00082 -0.00148
Au34 0.00725 -0.00366 -0.00239
Au35 0.00046 0.00107 -0.00038
Au36 -0.00003 -0.00004 -0.00097
Hg1 0.00003 0.00011 -0.00086
Hg2 0.00055 0.00011 -0.00013
Hg3 0.00318 -0.00191 -0.00250
Tl1 -0.00342 0.00127 0.00293
Tl2 -0.00096 -0.00019 0.00113

Zn11 moved by 0.00408 0.00077 0.01441
Na1 -0.00026 0.00001 0.00041
Na2 0.00027 0.00017 -0.00001
Na3 0.00004 0.00039 0.00043
Na4 -0.00005 0.00001 -0.00018
Zn1 -0.00040 -0.00046 0.00024
Zn2 -0.00030 0.00053 0.00090
Zn3 -0.00004 0.00026 -0.00023
Zn4 -0.00037 0.00098 0.00017
Zn5 0.00391 -0.00456 0.00216
Zn6 0.00031 0.00019 0.00102
Zn7 0.00053 -0.00059 -0.00087
Zn8 0.00051 -0.00025 -0.00023
Zn9 0.00409 -0.00428 0.00199
Zn10 0.00029 0.00330 0.00184
Zn11 -0.01181 0.00221 -0.06475
Zn12 0.00160 0.00139 0.00226
Ag1 -0.00180 0.00003 0.00028
Ag2 -0.00193 0.00057 0.00111
Ag3 0.00078 -0.00045 0.00134
Au1 0.00154 0.00086 -0.00084
Au2 -0.00212 0.00660 0.00652
Au3 -0.00150 -0.00031 0.00000
Au4 0.00044 -0.00090 0.00012
Au5 0.00198 0.00187 -0.00061
Au6 -0.00198 -0.00065 -0.00037
Au7 0.00002 0.00158 0.00004
Au8 -0.00177 -0.00441 -0.00130
Au9 0.00354 0.00045 -0.00192
Au10 -0.00333 -0.00087 0.00284
Au11 -0.00009 -0.00001 -0.00051
Au12 0.01497 0.00502 0.00389
Au13 0.00120 -0.00017 0.00000
Au14 -0.00043 -0.00089 0.00009
Au15 -0.00123 0.00029 0.00042
Au16 0.00013 0.00000 -0.00001
Au17 0.00157 0.00069 -0.00175
Au18 -0.00054 -0.00037 0.00130
Au19 0.00020 0.00016 0.00083
Au20 -0.00062 -0.00006 0.00068
Au21 0.00062 -0.00206 -0.00479
Au22 -0.00102 0.00019 0.00107
Au23 0.00168 -0.00004 -0.00016
Au24 0.00020 -0.00104 -0.00012
Au25 -0.00130 -0.00058 -0.00470
Au26 -0.00196 -0.00009 -0.00005
Au27 0.00062 0.00135 0.00297
Au28 -0.00847 -0.00964 0.02399
Au29 0.01247 0.00662 0.00374
Au30 -0.00711 -0.00318 0.02544
Au31 0.00004 0.00005 0.00120
Au32 0.00147 -0.00122 -0.00036
Au33 0.00284 -0.00135 -0.00103
Au34 -0.00721 0.00139 -0.00076
Au35 -0.00036 0.00076 -0.00087
Au36 0.00009 0.00010 -0.00109
Hg1 0.00048 0.00113 -0.00032
Hg2 0.00035 0.00039 -0.00040
Hg3 0.00300 -0.00144 -0.00301
Tl1 -0.00266 0.00048 0.00057
Tl2 -0.00114 -0.00013 0.00137

Zn11 moved by -0.00408 -0.00077 -0.01441
Na1 -0.00006 0.00076 0.00000
Na2 -0.00013 -0.00043 -0.00056
Na3 -0.00004 -0.00004 0.00065
Na4 0.00035 -0.00014 -0.00056
Zn1 -0.00047 -0.00087 -0.00009
Zn2 -0.00027 -0.00014 -0.00153
Zn3 0.00021 0.00025 -0.00032
Zn4 -0.00006 0.00003 -0.00051
Zn5 -0.00407 0.00381 -0.00255
Zn6 0.00000 0.00018 0.00092
Zn7 0.00073 -0.00077 -0.00087
Zn8 0.00035 -0.00096 0.00024
Zn9 -0.00427 0.00473 -0.00341
Zn10 0.00098 -0.00251 -0.00152
Zn11 0.01115 -0.00236 0.06484
Zn12 -0.00004 0.00010 -0.00050
Ag1 -0.00157 0.00100 -0.00042
Ag2 -0.00082 0.00100 0.00191
Ag3 -0.00034 -0.00024 0.00128
Au1 0.00157 0.00066 -0.00125
Au2 -0.00026 -0.00905 -0.00445
Au3 -0.00087 -0.00051 0.00080
Au4 0.00069 -0.00053 0.00003
Au5 0.00215 0.00178 -0.00087
Au6 -0.00236 0.00025 0.00046
Au7 -0.00042 0.00122 -0.00020
Au8 0.00280 0.00673 0.00427
Au9 0.00332 0.00020 -0.00191
Au10 -0.00376 -0.00008 0.00242
Au11 0.00012 -0.00024 -0.00079
Au12 -0.01569 -0.00621 -0.00371
Au13 0.00020 0.00042 -0.00097
Au14 -0.00057 -0.00084 -0.00012
Au15 -0.00051 -0.00035 -0.00017
Au16 0.00027 0.00024 -0.00020
Au17 0.00130 0.00093 -0.00183
Au18 -0.00065 -0.00012 0.00136
Au19 -0.00004 0.00042 0.00076
Au20 -0.00060 0.00045 0.00063
Au21 0.00296 0.00167 0.00143
Au22 -0.00111 -0.00001 0.00117
Au23 0.00085 0.00036 0.00022
Au24 -0.00024 -0.00086 -0.00055
Au25 0.00383 -0.00047 0.00423
Au26 -0.00237 0.00022 -0.00055
Au27 -0.00200 0.00093 -0.00273
Au28 0.00765 0.00823 -0.02459
Au29 -0.01063 -0.00620 -0.00515
Au30 0.00106 -0.00003 -0.02527
Au31 0.00047 0.00018 -0.00001
Au32 0.00106 -0.00107 -0.00117
Au33 0.00283 -0.00061 -0.00198
Au34 0.00179 -0.00250 0.00456
Au35 0.00070 0.00099 -0.00027
Au36 -0.00017 0.00011 -0.00066
Hg1 0.00037 0.00066 -0.00041
Hg2 0.00101 -0.00014 -0.00014
Hg3 0.00328 -0.00194 -0.00229
Tl1 0.00125 0.00174 0.00168
Tl2 -0.00096 0.00001 0.00121

Zn12 moved by 0.01500 -0.00008 0.00011
Na1 -0.00001 0.00072 0.00015
Na2 0.00003 0.00000 -0.00034
Na3 -0.00004 0.00029 0.00047
Na4 0.00160 -0.00005 -0.00022
Zn1 -0.00039 -0.00075 0.00019
Zn2 0.00161 -0.00329 0.00327
Zn3 -0.00027 -0.00054 -0.00008
Zn4 -0.00005 0.00063 -0.00038
Zn5 -0.00021 -0.00038 -0.00029
Zn6 0.00029 0.00021 0.00100
Zn7 0.00115 -0.00104 -0.00126
Zn8 0.00045 -0.00049 -0.00011
Zn9 -0.00115 0.00030 -0.00071
Zn10 0.00279 -0.00351 0.00450
Zn11 -0.00056 -0.00028 0.00087
Zn12 -0.08236 -0.00056 0.00594
Ag1 -0.00138 0.00095 0.00026
Ag2 -0.00125 0.00063 0.00130
Ag3 0.00046 -0.00026 0.00119
Au1 0.00170 0.00041 -0.00091
Au2 -0.00102 -0.00132 0.00076
Au3 -0.00135 -0.00036 0.00013
Au4 0.00027 -0.00091 0.00019
Au5 0.00235 0.00152 -0.00042
Au6 -0.00226 -0.00023 -0.00020
Au7 0.00000 0.00137 -0.00008
Au8 0.00051 0.00130 0.00147
Au9 0.00338 0.00050 -0.00189
Au10 -0.00688 0.00181 0.00218
Au11 0.00024 -0.00013 -0.00082
Au12 -0.00059 -0.00071 0.00021
Au13 -0.00137 -0.00031 -0.00069
Au14 -0.00057 -0.00086 0.00012
Au15 -0.00025 -0.00072 0.00068
Au16 -0.00006 -0.00136 0.00005
Au17 0.00142 0.00081 -0.00180
Au18 -0.00059 -0.00033 0.00138
Au19 -0.00256 0.00777 -0.00221
Au20 -0.00008 0.00047 0.00060
Au21 0.00189 -0.00015 -0.00193
Au22 -0.00077 0.00008 0.00111
Au23 0.02488 0.01056 0.01195
Au24 -0.00007 -0.00090 -0.00023
Au25 0.00112 -0.00054 -0.00026
Au26 0.02630 -0.01242 -0.01170
Au27 -0.00319 0.00393 -0.00717
Au28 -0.00021 -0.00045 0.00021
Au29 -0.00176 0.00095 -0.00339
Au30 0.01206 0.00864 0.01322
Au31 0.00057 -0.00019 0.00109
Au32 0.00173 -0.00122 -0.00092
Au33 0.01898 -0.01469 -0.01135
Au34 -0.00236 -0.00080 0.00195
Au35 0.00021 0.00083 -0.00058
Au36 -0.00103 0.00008 -0.00076
Hg1 0.00039 0.00093 -0.00036
Hg2 0.00369 0.00200 -0.00296
Hg3 0.00555 0.00060 -0.00451
Tl1 -0.00012 0.00117 0.00087
Tl2 -0.00091 0.00033 0.00122

Zn12 moved by -0.01500 0.00008 -0.00011
Na1 -0.00031 0.00005 0.00025
Na2 0.00011 -0.00027 -0.00024
Na3 0.00004 0.00007 0.00060
Na4 -0.00130 -0.00007 -0.00051
Zn1 -0.00047 -0.00058 -0.00004
Zn2 -0.00220 0.00378 -0.00401
Zn3 0.00045 0.00105 -0.00047
Zn4 -0.00038 0.00038 0.00004
Zn5 -0.00009 -0.00022 -0.00015
Zn6 0.00002 0.00016 0.00094
Zn7 0.00011 -0.00032 -0.00049
Zn8 0.00040 -0.00073 0.00011
Zn9 0.00111 -0.00001 -0.00065
Zn10 -0.00150 0.00423 -0.00406
Zn11 -0.00020 -0.00004 -0.00096
Zn12 0.08377 0.00218 -0.00380
Ag1 -0.00197 0.00009 -0.00042
Ag2 -0.00150 0.00093 0.00173
Ag3 -0.00003 -0.00043 0.00145
Au1 0.00141 0.00111 -0.00118
Au2 -0.00131 -0.00151 0.00105
Au3 -0.00102 -0.00045 0.00067
Au4 0.00086 -0.00051 -0.00002
Au5 0.00177 0.00214 -0.00107
Au6 -0.00207 -0.00018 0.00028
Au7 -0.00040 0.00144 -0.00009
Au8 0.00050 0.00107 0.00140
Au9 0.00348 0.00014 -0.00193
Au10 -0.00023 -0.00285 0.00310
Au11 -0.00021 -0.00012 -0.00048
Au12 -0.00084 -0.00076 -0.00015
Au13 0.00275 0.00062 -0.00024
Au14 -0.00043 -0.00087 -0.00015
Au15 -0.00147 0.00064 -0.00041
Au16 0.00045 0.00160 -0.00025
Au17 0.00145 0.00081 -0.00179
Au18 -0.00058 -0.00017 0.00128
Au19 0.00282 -0.00712 0.00379
Au20 -0.00114 -0.00009 0.00073
Au21 0.00167 -0.00031 -0.00141
Au22 -0.00135 0.00010 0.00113
Au23 -0.02402 -0.01101 -0.01279
Au24 0.00002 -0.00101 -0.00044
Au25 0.00123 -0.00046 -0.00015
Au26 -0.02867 0.01173 0.01033
Au27 0.00169 -0.00165 0.00739
Au28 -0.00002 -0.00034 -0.00230
Au29 0.00430 -0.00019 0.00214
Au30 -0.01760 -0.01142 -0.01038
Au31 -0.00007 0.00043 0.00008
Au32 0.00080 -0.00107 -0.00062
Au33 -0.01427 0.01363 0.00895
Au34 -0.00302 -0.00035 0.00176
Au35 0.00012 0.00090 -0.00057
Au36 0.00094 0.00010 -0.00102
Hg1 0.00046 0.00086 -0.00036
Hg2 -0.00234 -0.00177 0.00245
Hg3 0.00074 -0.00394 -0.00080
Tl1 -0.00129 0.00106 0.00138
Tl2 -0.00118 -0.00045 0.00135

Zn12 moved by 0.00260 0.01477 -0.00007
Na1 0.00020 0.00073 0.00026
Na2 0.00013 0.00008 -0.00055
Na3 0.00007 0.00032 0.00005
Na4 0.00028 -0.00040 -0.00056
Zn1 -0.00047 -0.00067 0.00003
Zn2 -0.00355 0.00082 -0.00314
Zn3 -0.00076 0.00163 0.00019
Zn4 -0.00005 0.00051 -0.00022
Zn5 -0.00025 -0.00031 -0.00001
Zn6 0.00027 0.00044 0.00102
Zn7 0.00052 -0.00055 -0.00050
Zn8 0.00056 -0.00061 0.00005
Zn9 -0.00018 0.00231 0.00208
Zn10 -0.00289 0.00094 -0.00264
Zn11 -0.00057 -0.00016 0.00080
Zn12 -0.01508 -0.06786 0.00679
Ag1 -0.00139 0.00089 0.00034
Ag2 -0.00143 0.00093 0.00134
Ag3 0.00014 -0.00034 0.00133
Au1 0.00143 0.00090 -0.00101
Au2 -0.00134 -0.00118 0.00058
Au3 -0.00121 -0.00020 0.00021
Au4 0.00013 -0.00075 0.00022
Au5 0.00206 0.00178 -0.00075
Au6 -0.00240 0.00005 -0.00012
Au7 -0.00015 0.00127 -0.00014
Au8 0.00077 0.00133 0.00151
Au9 0.00339 0.00040 -0.00185
Au10 -0.00091 0.02201 -0.00130
Au11 -0.00029 0.00035 -0.00105
Au12 -0.00078 -0.00057 0.00044
Au13 -0.00023 0.00344 0.00556
Au14 -0.00079 -0.00085 0.00017
Au15 -0.00093 -0.00009 0.00017
Au16 -0.00135 0.00167 0.00031
Au17 0.00152 0.00017 -0.00242
Au18 -0.00074 -0.00022 0.00144
Au19 0.00620 0.03171 -0.01043
Au20 -0.00020 0.00092 0.00055
Au21 0.00172 0.00000 -0.00189
Au22 -0.00098 0.00012 0.00110
Au23 0.01593 0.00138 0.00652
Au24 -0.00026 -0.00187 -0.00049
Au25 0.00109 -0.00017 0.00003
Au26 -0.00790 -0.00153 0.00164
Au27 0.00129 0.00024 -0.01114
Au28 -0.00001 -0.00068 -0.00033
Au29 0.00144 -0.00300 -0.00332
Au30 0.00875 0.00086 0.00893
Au31 0.00055 0.00010 0.00050
Au32 0.00135 -0.00105 -0.00086
Au33 -0.00821 0.00232 0.00361
Au34 -0.00245 -0.00068 0.00182
Au35 0.00018 0.00099 -0.00059
Au36 -0.00021 -0.00018 -0.00116
Hg1 0.00033 0.00103 -0.00020
Hg2 0.00320 -0.00001 -0.00184
Hg3 0.00566 -0.00114 -0.00398
Tl1 -0.00055 0.00121 0.00108
Tl2 -0.00068 0.00126 0.00182

Zn12 moved by -0.00260 -0.01477 0.00007
Na1 -0.00051 0.00003 0.00015
Na2 0.00001 -0.00034 -0.00003
Na3 -0.00007 0.00004 0.00104
Na4 0.00002 0.00027 -0.00017
Zn1 -0.00039 -0.00066 0.00012
Zn2 0.00293 -0.00045 0.00245
Zn3 0.00090 -0.00112 -0.00073
Zn4 -0.00038 0.00050 -0.00012
Zn5 -0.00004 -0.00030 -0.00045
Zn6 0.00004 -0.00007 0.00093
Zn7 0.00075 -0.00080 -0.00124
Zn8 0.00029 -0.00061 -0.00005
Zn9 0.00013 -0.00200 -0.00337
Zn10 0.00422 -0.00008 0.00300
Zn11 -0.00019 -0.00016 -0.00090
Zn12 0.01731 0.07013 -0.00539
Ag1 -0.00197 0.00015 -0.00049
Ag2 -0.00133 0.00063 0.00169
Ag3 0.00030 -0.00035 0.00129
Au1 0.00168 0.00062 -0.00109
Au2 -0.00100 -0.00165 0.00122
Au3 -0.00115 -0.00061 0.00059
Au4 0.00100 -0.00067 -0.00006
Au5 0.00206 0.00187 -0.00073
Au6 -0.00194 -0.00045 0.00019
Au7 -0.00024 0.00153 -0.00001
Au8 0.00025 0.00104 0.00137
Au9 0.00348 0.00024 -0.00197
Au10 -0.00598 -0.02123 0.00628
Au11 0.00034 -0.00062 -0.00022
Au12 -0.00065 -0.00089 -0.00038
Au13 0.00164 -0.00338 -0.00683
Au14 -0.00021 -0.00089 -0.00021
Au15 -0.00081 0.00003 0.00009
Au16 0.00177 -0.00144 -0.00052
Au17 0.00134 0.00145 -0.00117
Au18 -0.00044 -0.00027 0.00122
Au19 -0.00659 -0.03358 0.01297
Au20 -0.00104 -0.00055 0.00077
Au21 0.00185 -0.00047 -0.00145
Au22 -0.00114 0.00006 0.00113
Au23 -0.01383 -0.00101 -0.00669
Au24 0.00020 -0.00005 -0.00015
Au25 0.00127 -0.00082 -0.00045
Au26 0.00348 0.00179 -0.00218
Au27 -0.00265 0.00194 0.01116
Au28 -0.00021 -0.00010 -0.00175
Au29 0.00107 0.00381 0.00206
Au30 -0.01470 -0.00421 -0.00651
Au31 -0.00004 0.00013 0.00069
Au32 0.00117 -0.00124 -0.00068
Au33 0.01360 -0.00428 -0.00650
Au34 -0.00294 -0.00045 0.00188
Au35 0.00016 0.00075 -0.00056
Au36 0.00012 0.00037 -0.00061
Hg1 0.00052 0.00077 -0.00052
Hg2 -0.00183 0.00029 0.00131
Hg3 0.00063 -0.00224 -0.00131
Tl1 -0.00085 0.00101 0.00115
Tl2 -0.00140 -0.00138 0.00073

Zn12 moved by 0.00408 0.00077 0.01441
Na1 -0.00013 0.00059 0.00008
Na2 -0.00004 -0.00061 -0.00014
Na3 -0.00013 -0.00018 0.00078
Na4 0.00053 -0.00031 -0.00063
Zn1 -0.00031 -0.00066 0.00011
Zn2 0.00316 -0.00365 0.00177
Zn3 0.00004 0.00058 -0.00053
Zn4 -0.00028 0.00052 -0.00016
Zn5 -0.00022 -0.00008 0.00091
Zn6 0.00015 0.00040 0.00106
Zn7 0.00053 -0.00028 -0.00056
Zn8 0.00032 -0.00063 0.00006
Zn9 -0.00045 0.00275 0.00074
Zn10 0.00520 -0.00426 0.00311
Zn11 0.00038 0.00022 0.00137
Zn12 -0.01682 0.00127 -0.06082
Ag1 -0.00140 0.00083 0.00031
Ag2 -0.00131 0.00086 0.00117
Ag3 0.00000 -0.00030 0.00168
Au1 0.00152 0.00071 -0.00088
Au2 -0.00077 -0.00180 0.00146
Au3 -0.00140 -0.00052 0.00053
Au4 0.00028 -0.00056 0.00025
Au5 0.00207 0.00177 -0.00082
Au6 -0.00211 -0.00024 0.00016
Au7 -0.00018 0.00116 -0.00015
Au8 0.00050 0.00095 0.00150
Au9 0.00341 0.00043 -0.00189
Au10 -0.00487 -0.00255 -0.00038
Au11 0.00028 -0.00032 -0.00043
Au12 -0.00040 -0.00083 -0.00044
Au13 -0.00005 0.00617 0.00391
Au14 -0.00046 -0.00064 0.00016
Au15 -0.00074 -0.00020 0.00033
Au16 -0.00017 0.00036 -0.00051
Au17 0.00172 0.00032 -0.00227
Au18 -0.00057 -0.00023 0.00142
Au19 -0.00281 -0.00709 -0.00154
Au20 -0.00031 0.00035 0.00077
Au21 0.00186 -0.00058 -0.00127
Au22 -0.00100 0.00018 0.00110
Au23 0.01904 0.00708 0.00475
Au24 0.00008 -0.00078 -0.00028
Au25 0.00127 -0.00066 0.00023
Au26 -0.00599 0.00074 -0.00432
Au27 -0.00735 -0.00674 0.02373
Au28 0.00118 -0.00014 0.00143
Au29 -0.00253 -0.00091 0.01936
Au30 0.01274 0.00736 0.00834
Au31 0.00033 0.00000 0.00097
Au32 0.00109 -0.00120 -0.00024
Au33 -0.00218 0.00138 -0.00438
Au34 -0.00280 -0.00074 0.00223
Au35 0.00039 0.00091 -0.00059
Au36 -0.00032 -0.00010 -0.00106
Hg1 0.00045 0.00091 -0.00028
Hg2 -0.00097 -0.00045 -0.00058
Hg3 0.00216 -0.00210 -0.00329
Tl1 -0.00065 0.00122 0.00137
Tl2 -0.00099 0.00035 0.00128

Zn12 moved by -0.00408 -0.00077 -0.01441
Na1 -0.00019 0.00017 0.00032
Na2 0.00018 0.00036 -0.00044
Na3 0.00012 0.00052 0.00030
Na4 -0.00023 0.00019 -0.00010
Zn1 -0.00055 -0.00068 0.00004
Zn2 -0.00383 0.00416 -0.00246
Zn3 0.00014 -0.00009 -0.00002
Zn4 -0.00016 0.00049 -0.00018
Zn5 -0.00007 -0.00053 -0.00137
Zn6 0.00016 -0.00003 0.00088
Zn7 0.00074 -0.00107 -0.00118
Zn8 0.00054 -0.00060 -0.00006
Zn9 0.00040 -0.00240 -0.00209
Zn10 -0.00379 0.00493 -0.00272
Zn11 -0.00112 -0.00053 -0.00145
Zn12 0.01820 -0.00003 0.06273
Ag1 -0.00196 0.00021 -0.00045
Ag2 -0.00145 0.00070 0.00187
Ag3 0.00044 -0.00039 0.00095
Au1 0.00159 0.00081 -0.00122
Au2 -0.00158 -0.00101 0.00033
Au3 -0.00097 -0.00029 0.00027
Au4 0.00084 -0.00087 -0.00009
Au5 0.00206 0.00188 -0.00066
Au6 -0.00223 -0.00017 -0.00008
Au7 -0.00021 0.00165 -0.00001
Au8 0.00051 0.00143 0.00138
Au9 0.00345 0.00021 -0.00193
Au10 -0.00222 0.00151 0.00569
Au11 -0.00025 0.00006 -0.00086
Au12 -0.00103 -0.00062 0.00049
Au13 0.00148 -0.00623 -0.00511
Au14 -0.00054 -0.00109 -0.00020
Au15 -0.00099 0.00014 -0.00007
Au16 0.00056 -0.00010 0.00031
Au17 0.00115 0.00129 -0.00132
Au18 -0.00061 -0.00027 0.00124
Au19 0.00294 0.00772 0.00301
Au20 -0.00092 0.00003 0.00055
Au21 0.00171 0.00010 -0.00204
Au22 -0.00111 0.00000 0.00114
Au23 -0.01733 -0.00707 -0.00483
Au24 -0.00013 -0.00113 -0.00039
Au25 0.00108 -0.00033 -0.00062
Au26 0.00151 -0.00055 0.00383
Au27 0.00649 0.00961 -0.02505
Au28 -0.00144 -0.00066 -0.00356
Au29 0.00472 0.00152 -0.01906
Au30 -0.01824 -0.01027 -0.00587
Au31 0.00018 0.00024 0.00022
Au32 0.00144 -0.00109 -0.00130
Au33 0.00791 -0.00337 0.00127
Au34 -0.00258 -0.00040 0.00147
Au35 -0.00006 0.00083 -0.00056
Au36 0.00023 0.00030 -0.00070
Hg1 0.00040 0.00088 -0.00044
Hg2 0.00236 0.00071 0.00001
Hg3 0.00411 -0.00129 -0.00197
Tl1 -0.00075 0.00100 0.00085
Tl2 -0.00110 -0.00048 0.00130

Ag1 moved by 0.01500 -0.00008 0.00011
Na1 -0.00028 0.00049 0.00005
Na2 0.00009 -0.00022 -0.00026
Na3 -0.00010 0.00015 0.00059
Na4 0.00025 -0.00012 -0.00048
Zn1 0.00109 0.00052 -0.00122
Zn2 -0.00020 0.00017 -0.00033
Zn3 0.00017 0.00032 -0.00047
Zn4 0.00004 0.00085 -0.00012
Zn5 0.00125 0.00076 -0.00125
Zn6 -0.00002 0.00045 0.00086
Zn7 0.00240 -0.00088 -0.00088
Zn8 0.00072 -0.00066 -0.00029
Zn9 0.00005 0.00015 -0.00067
Zn10 0.00081 0.00035 0.00016
Zn11 -0.00026 0.00007 -0.00021
Zn12 0.00108 0.00100 0.00109
Ag1 -0.06050 -0.00063 -0.00275
Ag2 0.00353 -0.00650 0.00970
Ag3 0.00016 -0.00032 0.00122
Au1 0.00146 0.00068 -0.00110
Au2 -0.00117 -0.00190 0.00085
Au3 -0.00109 0.00005 0.00062
Au4 0.00082 -0.00064 0.00021
Au5 0.00192 0.00190 -0.00067
Au6 -0.00316 0.00301 -0.00126
Au7 -0.00027 0.00103 -0.00033
Au8 0.00043 0.00120 0.00155
Au9 0.00285 0.00014 -0.00147
Au10 -0.00329 -0.00029 0.00233
Au11 0.00011 -0.00011 -0.00054
Au12 -0.00065 -0.00061 0.00023
Au13 0.01957 0.00940 0.00798
Au14 -0.00028 -0.00098 0.00011
Au15 -0.00052 -0.00011 -0.00012
Au16 -0.00019 -0.00030 0.00012
Au17 0.00480 -0.00082 -0.00394
Au18 -0.00068 -0.00046 0.00148
Au19 0.00010 0.00035 0.00172
Au20 -0.00223 0.00180 -0.00475
Au21 0.00143 0.00076 -0.00475
Au22 0.01224 0.00731 0.00655
Au23 -0.00099 0.00053 0.00107
Au24 0.00014 -0.00082 -0.00062
Au25 0.00121 -0.00045 -0.00025
Au26 -0.00436 -0.00020 -0.00036
Au27 -0.00042 0.00127 0.00004
Au28 -0.00115 0.00902 -0.00422
Au29 0.00123 0.00032 -0.00064
Au30 -0.00306 -0.00163 0.00114
Au31 0.00018 -0.00099 0.00067
Au32 0.00151 -0.00149 -0.00058
Au33 0.00283 -0.00101 -0.00157
Au34 -0.00276 -0.00077 0.00201
Au35 0.00028 0.00102 -0.00059
Au36 0.02045 -0.01171 -0.01137
Hg1 -0.00449 -0.00175 -0.00185
Hg2 0.00058 0.00009 -0.00031
Hg3 0.00314 -0.00192 -0.00257
Tl1 -0.00058 0.00117 0.00117
Tl2 0.00380 -0.00802 0.00926

Ag1 moved by -0.01500 0.00008 -0.00011
Na1 -0.00004 0.00026 0.00036
Na2 0.00005 -0.00004 -0.00032
Na3 0.00010 0.00020 0.00049
Na4 0.00005 0.00000 -0.00025
Zn1 -0.00196 -0.00187 0.00139
Zn2 -0.00037 0.00021 -0.00032
Zn3 0.00000 0.00018 -0.00008
Zn4 -0.00047 0.00015 -0.00023
Zn5 -0.00153 -0.00135 0.00079
Zn6 0.00033 -0.00008 0.00109
Zn7 -0.00113 -0.00046 -0.00086
Zn8 0.00014 -0.00057 0.00028
Zn9 -0.00010 0.00016 -0.00067
Zn10 0.00045 0.00048 0.00015
Zn11 -0.00049 -0.00039 0.00011
Zn12 0.00050 0.00050 0.00070
Ag1 0.05807 0.00077 0.00194
Ag2 -0.00645 0.00838 -0.00702
Ag3 0.00028 -0.00037 0.00140
Au1 0.00165 0.00083 -0.00099
Au2 -0.00117 -0.00092 0.00096
Au3 -0.00128 -0.00086 0.00017
Au4 0.00031 -0.00079 -0.00006
Au5 0.00221 0.00174 -0.00080
Au6 -0.00115 -0.00349 0.00137
Au7 -0.00012 0.00177 0.00017
Au8 0.00059 0.00116 0.00130
Au9 0.00401 0.00050 -0.00235
Au10 -0.00378 -0.00065 0.00295
Au11 -0.00008 -0.00014 -0.00075
Au12 -0.00078 -0.00085 -0.00015
Au13 -0.01696 -0.00850 -0.00840
Au14 -0.00072 -0.00075 -0.00013
Au15 -0.00121 0.00005 0.00039
Au16 0.00059 0.00054 -0.00033
Au17 -0.00172 0.00234 0.00022
Au18 -0.00051 -0.00004 0.00118
Au19 0.00006 0.00023 -0.00012
Au20 0.00106 -0.00142 0.00610
Au21 0.00212 -0.00121 0.00134
Au22 -0.01532 -0.00766 -0.00470
Au23 0.00353 -0.00024 -0.00107
Au24 -0.00017 -0.00108 -0.00006
Au25 0.00114 -0.00055 -0.00016
Au26 0.00001 0.00033 -0.00021
Au27 -0.00098 0.00100 0.00015
Au28 0.00083 -0.00976 0.00211
Au29 0.00127 0.00045 -0.00055
Au30 -0.00333 -0.00175 0.00098
Au31 0.00034 0.00124 0.00052
Au32 0.00101 -0.00080 -0.00096
Au33 0.00285 -0.00094 -0.00143
Au34 -0.00262 -0.00036 0.00169
Au35 0.00006 0.00071 -0.00056
Au36 -0.02176 0.01267 0.01032
Hg1 0.00528 0.00366 0.00124
Hg2 0.00080 0.00016 -0.00024
Hg3 0.00314 -0.00145 -0.00271
Tl1 -0.00083 0.00105 0.00106
Tl2 -0.00580 0.00766 -0.00644

Ag1 moved by 0.00260 0.01477 -0.00007
Na1 -0.00007 0.00031 0.00035
Na2 -0.00004 0.00003 -0.00031
Na3 0.00005 0.00008 0.00069
Na4 0.00006 0.00007 -0.00022
Zn1 0.00092 -0.00065 -0.00079
Zn2 -0.00023 0.00051 -0.00026
Zn3 0.00011 0.00056 -0.00076
Zn4 -0.00007 0.00078 -0.00001
Zn5 0.00139 -0.00014 -0.00096
Zn6 0.00015 0.00019 0.00091
Zn7 0.00099 -0.00072 -0.00102
Zn8 0.00045 -0.00062 -0.00004
Zn9 0.00001 0.00028 -0.00075
Zn10 0.00066 0.00060 0.00017
Zn11 -0.00018 0.00042 -0.00066
Zn12 0.00126 0.00108 0.00111
Ag1 -0.01321 -0.06955 -0.00780
Ag2 -0.00854 0.00401 -0.00459
Ag3 0.00033 -0.00040 0.00143
Au1 0.00123 0.00079 -0.00095
Au2 -0.00146 -0.00232 0.00108
Au3 -0.00099 -0.00008 0.00050
Au4 0.00073 -0.00083 -0.00017
Au5 0.00163 0.00151 -0.00057
Au6 0.00071 0.00841 -0.00325
Au7 -0.00033 0.00123 -0.00010
Au8 0.00059 0.00060 0.00031
Au9 0.00333 0.00020 -0.00178
Au10 -0.00367 -0.00065 0.00270
Au11 0.00017 -0.00028 -0.00109
Au12 -0.00079 -0.00068 0.00012
Au13 0.01297 0.00115 0.00446
Au14 -0.00050 -0.00071 0.00044
Au15 -0.00074 0.00004 0.00010
Au16 0.00050 -0.00001 0.00003
Au17 0.00058 -0.00024 -0.00208
Au18 -0.00054 -0.00038 0.00125
Au19 0.00023 0.00018 0.00140
Au20 0.00032 -0.00261 -0.00379
Au21 0.00269 -0.00223 -0.00454
Au22 0.00866 0.00155 0.00430
Au23 0.00129 0.00836 0.01011
Au24 0.00007 -0.00082 0.00003
Au25 0.00120 -0.00009 -0.00040
Au26 -0.00230 -0.00027 -0.00069
Au27 -0.00075 0.00126 0.00009
Au28 0.00783 0.03039 -0.01078
Au29 0.00129 0.00042 -0.00059
Au30 -0.00320 -0.00186 0.00076
Au31 -0.00072 0.00190 0.00070
Au32 0.00099 -0.00100 -0.00061
Au33 0.00266 -0.00161 -0.00222
Au34 -0.00300 -0.00064 0.00200
Au35 0.00031 0.00113 -0.00074
Au36 -0.00719 0.00044 0.00163
Hg1 -0.00308 0.01867 0.02139
Hg2 0.00056 0.00029 -0.00010
Hg3 0.00307 -0.00172 -0.00266
Tl1 -0.00079 0.00111 0.00133
Tl2 -0.00762 0.00259 -0.00414

Ag1 moved by -0.00260 -0.01477 0.00007
Na1 -0.00025 0.00045 0.00006
Na2 0.00018 -0.00029 -0.00027
Na3 -0.00005 0.00028 0.00039
Na4 0.00023 -0.00020 -0.00052
Zn1 -0.00179 -0.00068 0.00095
Zn2 -0.00034 -0.00012 -0.00038
Zn3 0.00006 -0.00006 0.00022
Zn4 -0.00037 0.00022 -0.00033
Zn5 -0.00167 -0.00048 0.00051
Zn6 0.00016 0.00018 0.00103
Zn7 0.00027 -0.00063 -0.00072
Zn8 0.00041 -0.00061 0.00004
Zn9 -0.00005 0.00002 -0.00060
Zn10 0.00060 0.00024 0.00014
Zn11 -0.00057 -0.00073 0.00054
Zn12 0.00032 0.00041 0.00068
Ag1 0.00934 0.06967 0.00876
Ag2 0.00558 -0.00241 0.00746
Ag3 0.00011 -0.00030 0.00119
Au1 0.00188 0.00073 -0.00115
Au2 -0.00088 -0.00053 0.00072
Au3 -0.00139 -0.00073 0.00030
Au4 0.00039 -0.00060 0.00032
Au5 0.00251 0.00214 -0.00092
Au6 -0.00526 -0.00951 0.00359
Au7 -0.00006 0.00158 -0.00006
Au8 0.00042 0.00177 0.00256
Au9 0.00353 0.00044 -0.00205
Au10 -0.00340 -0.00031 0.00260
Au11 -0.00014 0.00002 -0.00020
Au12 -0.00065 -0.00078 -0.00004
Au13 -0.01117 -0.00088 -0.00528
Au14 -0.00051 -0.00103 -0.00047
Au15 -0.00100 -0.00009 0.00016
Au16 -0.00011 0.00025 -0.00024
Au17 0.00229 0.00187 -0.00151
Au18 -0.00064 -0.00011 0.00141
Au19 -0.00007 0.00040 0.00019
Au20 -0.00155 0.00306 0.00511
Au21 0.00089 0.00172 0.00114
Au22 -0.01116 -0.00140 -0.00219
Au23 0.00125 -0.00763 -0.00957
Au24 -0.00011 -0.00108 -0.00070
Au25 0.00115 -0.00090 -0.00002
Au26 -0.00203 0.00042 0.00013
Au27 -0.00064 0.00101 0.00010
Au28 -0.00745 -0.02912 0.00799
Au29 0.00121 0.00035 -0.00059
Au30 -0.00318 -0.00154 0.00137
Au31 0.00121 -0.00165 0.00049
Au32 0.00153 -0.00129 -0.00093
Au33 0.00303 -0.00035 -0.00079
Au34 -0.00238 -0.00049 0.00171
Au35 0.00002 0.00061 -0.00041
Au36 0.00707 -0.00032 -0.00338
Hg1 0.00414 -0.01765 -0.02321
Hg2 0.00081 -0.00004 -0.00044
Hg3 0.00321 -0.00165 -0.00261
Tl1 -0.00062 0.00111 0.00090
Tl2 0.00566 -0.00271 0.00682

Ag1 moved by 0.00408 0.00077 0.01441
Na1 -0.00032 0.00051 0.00012
Na2 0.00005 -0.00011 -0.00037
Na3 0.00009 0.00009 0.00065
Na4 0.00004 0.00012 -0.00025
Zn1 -0.00124 -0.00104 -0.00013
Zn2 -0.00020 0.00062 -0.00008
Zn3 0.00007 -0.00010 0.00010
Zn4 -0.00025 0.00059 -0.00004
Zn5 -0.00060 -0.00047 -0.00055
Zn6 0.00016 0.00017 0.00077
Zn7 0.00098 -0.00083 -0.00083
Zn8 0.00044 -0.00052 0.00025
Zn9 -0.00005 0.00022 -0.00057
Zn10 0.00049 0.00034 -0.00004
Zn11 -0.00046 -0.00043 0.00028
Zn12 0.00122 0.00118 0.00123
Ag1 -0.01977 -0.01108 -0.05655
Ag2 0.00663 -0.00677 0.00843
Ag3 0.00018 -0.00017 0.00131
Au1 0.00157 0.00076 -0.00110
Au2 -0.00107 -0.00140 0.00088
Au3 -0.00084 -0.00016 0.00076
Au4 0.00084 -0.00105 0.00015
Au5 0.00218 0.00202 -0.00086
Au6 -0.00370 -0.00204 -0.00210
Au7 -0.00006 0.00119 -0.00047
Au8 0.00052 0.00028 0.00083
Au9 0.00283 0.00026 -0.00192
Au10 -0.00329 -0.00011 0.00236
Au11 0.00013 0.00005 -0.00029
Au12 -0.00065 -0.00055 0.00005
Au13 0.01327 0.00548 0.00229
Au14 -0.00027 -0.00082 -0.00115
Au15 -0.00108 -0.00012 0.00040
Au16 0.00001 -0.00012 0.00011
Au17 0.00004 0.00070 -0.00327
Au18 -0.00021 -0.00034 0.00147
Au19 0.00111 0.00047 0.00228
Au20 -0.00522 -0.00324 0.01813
Au21 -0.00066 -0.00226 0.00414
Au22 0.00754 0.00372 0.00266
Au23 0.00184 0.01018 0.00694
Au24 0.00037 -0.00098 -0.00036
Au25 0.00126 -0.00043 -0.00006
Au26 -0.00263 -0.00036 -0.00085
Au27 -0.00072 0.00120 0.00022
Au28 -0.00261 -0.00541 -0.00432
Au29 0.00131 0.00002 -0.00024
Au30 -0.00332 -0.00218 0.00108
Au31 0.00006 0.00005 0.00023
Au32 0.00128 -0.00112 -0.00085
Au33 0.00268 -0.00187 -0.00193
Au34 -0.00222 -0.00042 0.00159
Au35 0.00021 0.00098 -0.00042
Au36 -0.00628 0.00196 -0.00308
Hg1 -0.00264 0.02290 0.01615
Hg2 0.00065 0.00022 0.00020
Hg3 0.00321 -0.00193 -0.00243
Tl1 -0.00067 0.00134 0.00112
Tl2 0.00774 -0.00913 0.00790

Ag1 moved by -0.00408 -0.00077 -0.01441
Na1 0.00000 0.00025 0.00028
Na2 0.00009 -0.00015 -0.00021
Na3 -0.00010 0.00026 0.00042
Na4 0.00025 -0.00025 -0.00048
Zn1 0.00038 -0.00030 0.00026
Zn2 -0.00036 -0.00024 -0.00057
Zn3 0.00010 0.00060 -0.00064
Zn4 -0.00018 0.00041 -0.00029
Zn5 0.00031 -0.00014 0.00011
Zn6 0.00014 0.00019 0.00117
Zn7 0.00029 -0.00052 -0.00091
Zn8 0.00043 -0.00070 -0.00025
Zn9 0.00001 0.00008 -0.00077
Zn10 0.00078 0.00050 0.00034
Zn11 -0.00029 0.00012 -0.00039
Zn12 0.00036 0.00032 0.00056
Ag1 0.01632 0.01276 0.05617
Ag2 -0.00980 0.00876 -0.00571
Ag3 0.00026 -0.00053 0.00131
Au1 0.00155 0.00076 -0.00100
Au2 -0.00127 -0.00141 0.00093
Au3 -0.00153 -0.00065 0.00004
Au4 0.00029 -0.00039 0.00000
Au5 0.00195 0.00163 -0.00062
Au6 -0.00064 0.00161 0.00214
Au7 -0.00034 0.00162 0.00031
Au8 0.00050 0.00208 0.00204
Au9 0.00404 0.00039 -0.00191
Au10 -0.00378 -0.00083 0.00293
Au11 -0.00010 -0.00031 -0.00101
Au12 -0.00078 -0.00092 0.00003
Au13 -0.01137 -0.00499 -0.00322
Au14 -0.00074 -0.00091 0.00110
Au15 -0.00066 0.00006 -0.00014
Au16 0.00038 0.00036 -0.00032
Au17 0.00284 0.00092 -0.00031
Au18 -0.00097 -0.00016 0.00119
Au19 -0.00093 0.00013 -0.00065
Au20 0.00363 0.00340 -0.01570
Au21 0.00440 0.00192 -0.00784
Au22 -0.01003 -0.00371 -0.00043
Au23 0.00070 -0.00936 -0.00660
Au24 -0.00041 -0.00093 -0.00031
Au25 0.00109 -0.00057 -0.00035
Au26 -0.00172 0.00051 0.00029
Au27 -0.00067 0.00107 -0.00003
Au28 0.00238 0.00455 0.00233
Au29 0.00118 0.00075 -0.00095
Au30 -0.00307 -0.00120 0.00104
Au31 0.00046 0.00018 0.00095
Au32 0.00124 -0.00117 -0.00068
Au33 0.00300 -0.00009 -0.00108
Au34 -0.00318 -0.00072 0.00211
Au35 0.00013 0.00076 -0.00073
Au36 0.00624 -0.00180 0.00124
Hg1 0.00367 -0.02216 -0.01756
Hg2 0.00072 0.00003 -0.00074
Hg3 0.00307 -0.00145 -0.00286
Tl1 -0.00074 0.00088 0.00111
Tl2 -0.00954 0.00869 -0.00514

Ag2 moved by 0.01500 -0.00008 0.00011
Na1 -0.00016 0.00042 0.00013
Na2 0.00009 -0.00006 -0.00030
Na3 -0.00211 -0.00029 -0.00010
Na4 0.00009 -0.00012 -0.00046
Zn1 -0.00042 -0.00066 -0.00005
Zn2 -0.00016 0.00039 -0.00008
Zn3 0.00013 0.00023 -0.00033
Zn4 -0.00024 0.00055 -0.00014
Zn5 0.00194 -0.00047 -0.00024
Zn6 0.00065 0.00056 0.00103
Zn7 0.00224 0.00050 -0.00225
Zn8 0.00018 -0.00048 -0.00013
Zn9 0.00008 0.00032 -0.00086
Zn10 0.00104 0.00037 -0.00019
Zn11 0.00116 0.00103 -0.00114
Zn12 0.00091 0.00067 0.00093
Ag1 0.00340 -0.00771 0.00776
Ag2 -0.06909 -0.00312 -0.00217
Ag3 0.00503 -0.00708 0.00899
Au1 0.00176 0.00081 -0.00093
Au2 -0.00098 -0.00139 0.00088
Au3 -0.00121 -0.00062 0.00030
Au4 0.00062 -0.00084 0.00005
Au5 0.00199 0.00177 -0.00071
Au6 -0.00215 -0.00033 0.00006
Au7 -0.00022 0.00175 -0.00015
Au8 0.00055 0.00108 0.00155
Au9 0.00318 0.00033 -0.00186
Au10 -0.00329 -0.00040 0.00262
Au11 -0.00019 -0.00034 -0.00093
Au12 -0.00047 -0.00103 0.00016
Au13 0.00089 -0.00004 -0.00020
Au14 -0.00059 -0.00055 0.00037
Au15 -0.00089 -0.00009 0.00011
Au16 0.00020 0.00005 -0.00008
Au17 0.00129 0.00042 -0.00140
Au18 0.00904 0.00580 0.00635
Au19 0.00014 0.00030 0.00077
Au20 -0.00050 0.00033 0.00074
Au21 0.00665 -0.00350 -0.00512
Au22 -0.00134 0.00473 -0.00057
Au23 0.00132 0.00027 0.00112
Au24 -0.00014 -0.00098 -0.00030
Au25 -0.00003 0.00828 -0.00333
Au26 -0.00192 0.00000 -0.00031
Au27 -0.00214 0.00098 0.00006
Au28 0.02510 0.01156 0.01037
Au29 0.00094 0.00121 -0.00385
Au30 -0.00330 -0.00187 0.00124
Au31 -0.00254 0.00055 0.00143
Au32 0.02205 -0.01267 -0.01073
Au33 0.00288 -0.00093 -0.00154
Au34 -0.00297 -0.00088 0.00222
Au35 0.00021 -0.00014 -0.00041
Au36 -0.00122 0.00210 -0.00844
Hg1 0.00053 -0.00003 -0.00038
Hg2 0.00073 0.00026 0.00077
Hg3 0.00315 -0.00189 -0.00276
Tl1 -0.00081 0.00101 0.00108
Tl2 -0.00109 -0.00011 0.00134

Ag2 moved by -0.01500 0.00008 -0.00011
Na1 -0.00016 0.00034 0.00028
Na2 0.00005 -0.00021 -0.00028
Na3 0.00210 0.00072 0.00125
Na4 0.00021 -0.00001 -0.00028
Zn1 -0.00044 -0.00067 0.00020
Zn2 -0.00041 0.00000 -0.00057
Zn3 0.00005 0.00027 -0.00021
Zn4 -0.00020 0.00045 -0.00020
Zn5 -0.00223 -0.00014 -0.00021
Zn6 -0.00034 -0.00020 0.00092
Zn7 -0.00099 -0.00187 0.00053
Zn8 0.00068 -0.00075 0.00013
Zn9 -0.00013 -0.00002 -0.00048
Zn10 0.00023 0.00046 0.00049
Zn11 -0.00191 -0.00132 0.00101
Zn12 0.00067 0.00082 0.00085
Ag1 -0.00659 0.00843 -0.00756
Ag2 0.06645 0.00385 0.00442
Ag3 -0.00477 0.00670 -0.00671
Au1 0.00135 0.00070 -0.00116
Au2 -0.00136 -0.00143 0.00093
Au3 -0.00115 -0.00016 0.00050
Au4 0.00050 -0.00059 0.00010
Au5 0.00214 0.00188 -0.00077
Au6 -0.00218 -0.00008 0.00002
Au7 -0.00018 0.00106 -0.00001
Au8 0.00046 0.00129 0.00132
Au9 0.00368 0.00031 -0.00196
Au10 -0.00378 -0.00056 0.00267
Au11 0.00022 0.00009 -0.00036
Au12 -0.00097 -0.00044 -0.00008
Au13 0.00050 0.00030 -0.00077
Au14 -0.00042 -0.00120 -0.00041
Au15 -0.00085 0.00003 0.00016
Au16 0.00020 0.00019 -0.00013
Au17 0.00157 0.00121 -0.00219
Au18 -0.01103 -0.00674 -0.00403
Au19 0.00002 0.00028 0.00082
Au20 -0.00073 0.00005 0.00058
Au21 -0.00262 0.00283 0.00153
Au22 -0.00076 -0.00467 0.00287
Au23 0.00122 0.00005 -0.00109
Au24 0.00010 -0.00092 -0.00037
Au25 0.00231 -0.00924 0.00290
Au26 -0.00242 0.00014 -0.00026
Au27 0.00075 0.00129 0.00013
Au28 -0.02378 -0.01155 -0.01174
Au29 0.00155 -0.00040 0.00256
Au30 -0.00308 -0.00151 0.00087
Au31 0.00305 -0.00039 -0.00030
Au32 -0.02083 0.01112 0.00988
Au33 0.00281 -0.00103 -0.00147
Au34 -0.00242 -0.00027 0.00148
Au35 0.00013 0.00188 -0.00074
Au36 0.00122 -0.00190 0.00670
Hg1 0.00032 0.00181 -0.00034
Hg2 0.00065 0.00000 -0.00132
Hg3 0.00313 -0.00148 -0.00252
Tl1 -0.00060 0.00121 0.00115
Tl2 -0.00100 -0.00002 0.00125

Ag2 moved by 0.00260 0.01477 -0.00007
Na1 -0.00014 0.00038 0.00026
Na2 0.00012 -0.00018 -0.00030
Na3 -0.00076 0.01008 0.01184
Na4 0.00011 -0.00009 -0.00021
Zn1 -0.00034 -0.00035 -0.00035
Zn2 0.00013 0.00072 -0.00009
Zn3 0.00002 0.00032 -0.00031
Zn4 -0.00006 0.00085 -0.00009
Zn5 0.00025 -0.00027 -0.00023
Zn6 0.00048 0.00075 0.00102
Zn7 0.00205 -0.00061 -0.00180
Zn8 0.00037 -0.00074 -0.00012
Zn9 0.00019 0.00089 -0.00128
Zn10 0.00057 0.00038 0.00019
Zn11 0.00120 0.00010 -0.00083
Zn12 0.00067 0.00091 0.00101
Ag1 -0.00803 0.00362 -0.00485
Ag2 -0.01717 -0.06899 0.00263
Ag3 -0.00627 0.00222 -0.00396
Au1 0.00168 0.00064 -0.00121
Au2 -0.00097 -0.00144 0.00094
Au3 -0.00138 -0.00127 0.00082
Au4 0.00042 -0.00030 -0.00018
Au5 0.00192 0.00116 -0.00160
Au6 -0.00220 0.00026 -0.00025
Au7 -0.00018 0.00151 -0.00018
Au8 0.00037 0.00108 0.00153
Au9 0.00272 0.00015 -0.00176
Au10 -0.00347 -0.00034 0.00268
Au11 -0.00013 -0.00017 -0.00054
Au12 -0.00095 -0.00053 0.00021
Au13 0.00080 -0.00012 -0.00042
Au14 -0.00035 -0.00042 0.00008
Au15 -0.00102 0.00004 0.00031
Au16 0.00008 0.00014 -0.00015
Au17 0.00103 0.00082 -0.00166
Au18 0.00467 0.00088 0.00438
Au19 0.00025 0.00033 0.00081
Au20 -0.00060 0.00042 0.00053
Au21 0.00316 -0.00082 -0.00179
Au22 0.00132 0.01060 -0.00072
Au23 0.00152 -0.00012 0.00052
Au24 0.00000 -0.00071 -0.00052
Au25 0.00804 0.02956 -0.01036
Au26 -0.00221 0.00001 -0.00026
Au27 -0.00059 0.00070 -0.00032
Au28 0.01635 0.00208 0.00552
Au29 0.00270 -0.00031 -0.00468
Au30 -0.00342 -0.00167 0.00111
Au31 0.00006 0.00918 0.01132
Au32 -0.00519 -0.00126 0.00108
Au33 0.00280 -0.00099 -0.00147
Au34 -0.00253 -0.00061 0.00183
Au35 -0.00076 0.00255 -0.00052
Au36 0.00131 -0.00228 -0.00734
Hg1 -0.00047 0.00219 -0.00041
Hg2 0.00073 -0.00005 -0.00008
Hg3 0.00294 -0.00183 -0.00244
Tl1 -0.00066 0.00107 0.00122
Tl2 -0.00118 -0.00012 0.00142

Ag2 moved by -0.00260 -0.01477 0.00007
Na1 -0.00019 0.00038 0.00015
Na2 0.00002 -0.00009 -0.00028
Na3 0.00080 -0.00996 -0.01115
Na4 0.00019 -0.00004 -0.00053
Zn1 -0.00051 -0.00099 0.00051
Zn2 -0.00069 -0.00033 -0.00057
Zn3 0.00015 0.00019 -0.00024
Zn4 -0.00037 0.00016 -0.00025
Zn5 -0.00054 -0.00034 -0.00021
Zn6 -0.00018 -0.00039 0.00092
Zn7 -0.00079 -0.00072 0.00007
Zn8 0.00048 -0.00049 0.00011
Zn9 -0.00023 -0.00057 -0.00008
Zn10 0.00069 0.00045 0.00013
Zn11 -0.00194 -0.00042 0.00072
Zn12 0.00092 0.00058 0.00077
Ag1 0.00487 -0.00261 0.00486
Ag2 0.01394 0.06945 0.00060
Ag3 0.00654 -0.00289 0.00646
Au1 0.00143 0.00088 -0.00089
Au2 -0.00137 -0.00138 0.00087
Au3 -0.00099 0.00044 -0.00003
Au4 0.00070 -0.00113 0.00032
Au5 0.00220 0.00248 0.00011
Au6 -0.00213 -0.00068 0.00033
Au7 -0.00021 0.00129 0.00002
Au8 0.00064 0.00128 0.00134
Au9 0.00415 0.00049 -0.00207
Au10 -0.00360 -0.00062 0.00260
Au11 0.00016 -0.00008 -0.00074
Au12 -0.00048 -0.00094 -0.00013
Au13 0.00059 0.00038 -0.00055
Au14 -0.00065 -0.00131 -0.00012
Au15 -0.00073 -0.00011 -0.00003
Au16 0.00032 0.00009 -0.00006
Au17 0.00182 0.00081 -0.00192
Au18 -0.00618 -0.00141 -0.00185
Au19 -0.00008 0.00026 0.00078
Au20 -0.00063 -0.00003 0.00079
Au21 0.00041 0.00035 -0.00156
Au22 -0.00377 -0.01143 0.00330
Au23 0.00102 0.00044 -0.00049
Au24 -0.00004 -0.00119 -0.00015
Au25 -0.00514 -0.02854 0.00922
Au26 -0.00212 0.00013 -0.00032
Au27 -0.00080 0.00157 0.00052
Au28 -0.01606 -0.00286 -0.00741
Au29 -0.00018 0.00105 0.00341
Au30 -0.00296 -0.00172 0.00101
Au31 0.00043 -0.00852 -0.00961
Au32 0.00767 -0.00110 -0.00261
Au33 0.00288 -0.00097 -0.00153
Au34 -0.00285 -0.00052 0.00187
Au35 0.00108 -0.00080 -0.00063
Au36 -0.00140 0.00255 0.00562
Hg1 0.00133 -0.00041 -0.00031
Hg2 0.00065 0.00031 -0.00045
Hg3 0.00334 -0.00154 -0.00285
Tl1 -0.00075 0.00115 0.00101
Tl2 -0.00091 -0.00001 0.00116

Ag2 moved by 0.00408 0.00077 0.01441
Na1 -0.00021 0.00047 0.00019
Na2 0.00006 -0.00009 -0.00027
Na3 -0.00110 0.01184 0.00976
Na4 0.00006 0.00005 -0.00011
Zn1 -0.00050 -0.00115 0.00068
Zn2 0.00002 0.00049 0.00013
Zn3 0.00012 0.00034 -0.00024
Zn4 -0.00020 0.00101 -0.00005
Zn5 0.00048 -0.00034 -0.00012
Zn6 0.00032 0.00031 0.00112
Zn7 -0.00020 -0.00102 -0.00123
Zn8 0.00025 -0.00076 -0.00017
Zn9 -0.00008 -0.00017 -0.00039
Zn10 0.00047 0.00035 0.00068
Zn11 -0.00101 -0.00043 -0.00042
Zn12 0.00062 0.00060 0.00062
Ag1 0.00745 -0.00890 0.00703
Ag2 -0.02283 -0.00263 -0.05907
Ag3 0.00783 -0.00717 0.00766
Au1 0.00167 0.00054 -0.00104
Au2 -0.00098 -0.00130 0.00106
Au3 -0.00120 -0.00009 0.00035
Au4 0.00060 -0.00088 0.00022
Au5 0.00188 0.00096 -0.00116
Au6 -0.00204 -0.00022 0.00016
Au7 -0.00015 0.00147 0.00006
Au8 0.00066 0.00112 0.00159
Au9 0.00348 0.00029 -0.00198
Au10 -0.00346 -0.00064 0.00275
Au11 -0.00005 -0.00010 -0.00078
Au12 -0.00067 -0.00067 -0.00027
Au13 0.00106 0.00003 -0.00025
Au14 -0.00040 -0.00074 0.00054
Au15 -0.00064 0.00013 -0.00112
Au16 0.00028 0.00009 -0.00013
Au17 0.00113 0.00060 -0.00173
Au18 0.00321 0.00276 0.00302
Au19 0.00012 0.00050 0.00103
Au20 -0.00051 0.00022 0.00119
Au21 0.00181 0.00003 -0.00317
Au22 -0.00306 -0.00318 0.00037
Au23 0.00241 0.00038 0.00189
Au24 -0.00006 -0.00100 -0.00021
Au25 -0.00133 -0.00590 -0.00275
Au26 -0.00221 0.00005 0.00015
Au27 -0.00101 0.00076 -0.00038
Au28 0.01686 0.00653 0.00309
Au29 0.00013 0.00102 0.00384
Au30 -0.00264 -0.00143 0.00084
Au31 0.00022 0.01073 0.00770
Au32 -0.00415 0.00038 -0.00315
Au33 0.00289 -0.00116 -0.00129
Au34 -0.00223 -0.00064 0.00204
Au35 0.00001 0.00089 -0.00095
Au36 -0.00622 -0.00472 0.02223
Hg1 0.00056 0.00065 -0.00070
Hg2 0.00153 0.00027 0.00136
Hg3 0.00282 -0.00151 -0.00258
Tl1 -0.00075 0.00112 0.00106
Tl2 -0.00115 -0.00011 0.00131

Ag2 moved by -0.00408 -0.00077 -0.01441
Na1 -0.00011 0.00029 0.00021
Na2 0.00008 -0.00017 -0.00030
Na3 0.00116 -0.01186 -0.00890
Na4 0.00023 -0.00018 -0.00062
Zn1 -0.00036 -0.00019 -0.00053
Zn2 -0.00059 -0.00010 -0.00078
Zn3 0.00006 0.00017 -0.00031
Zn4 -0.00024 -0.00001 -0.00029
Zn5 -0.00077 -0.00027 -0.00033
Zn6 -0.00001 0.00005 0.00083
Zn7 0.00148 -0.00033 -0.00052
Zn8 0.00061 -0.00048 0.00017
Zn9 0.00004 0.00048 -0.00096
Zn10 0.00079 0.00048 -0.00036
Zn11 0.00025 0.00011 0.00033
Zn12 0.00097 0.00090 0.00116
Ag1 -0.01037 0.00950 -0.00687
Ag2 0.01984 0.00427 0.06105
Ag3 -0.00780 0.00688 -0.00531
Au1 0.00144 0.00097 -0.00105
Au2 -0.00136 -0.00153 0.00075
Au3 -0.00116 -0.00069 0.00044
Au4 0.00053 -0.00056 -0.00007
Au5 0.00225 0.00268 -0.00032
Au6 -0.00230 -0.00019 -0.00008
Au7 -0.00025 0.00134 -0.00022
Au8 0.00035 0.00125 0.00128
Au9 0.00338 0.00035 -0.00184
Au10 -0.00361 -0.00031 0.00253
Au11 0.00008 -0.00015 -0.00051
Au12 -0.00076 -0.00079 0.00035
Au13 0.00034 0.00023 -0.00073
Au14 -0.00060 -0.00100 -0.00058
Au15 -0.00110 -0.00019 0.00138
Au16 0.00012 0.00014 -0.00008
Au17 0.00174 0.00103 -0.00186
Au18 -0.00468 -0.00341 -0.00039
Au19 0.00004 0.00008 0.00056
Au20 -0.00072 0.00017 0.00014
Au21 0.00178 -0.00050 -0.00016
Au22 0.00092 0.00334 0.00183
Au23 0.00015 -0.00004 -0.00182
Au24 0.00002 -0.00090 -0.00045
Au25 0.00372 0.00488 0.00240
Au26 -0.00213 0.00009 -0.00072
Au27 -0.00039 0.00152 0.00058
Au28 -0.01642 -0.00704 -0.00511
Au29 0.00256 -0.00015 -0.00546
Au30 -0.00376 -0.00196 0.00129
Au31 0.00028 -0.01001 -0.00621
Au32 0.00670 -0.00270 0.00154
Au33 0.00279 -0.00079 -0.00173
Au34 -0.00316 -0.00050 0.00166
Au35 0.00033 0.00083 -0.00020
Au36 0.00567 0.00463 -0.02259
Hg1 0.00029 0.00115 -0.00003
Hg2 -0.00017 -0.00002 -0.00193
Hg3 0.00345 -0.00186 -0.00271
Tl1 -0.00067 0.00110 0.00117
Tl2 -0.00095 -0.00002 0.00127

Ag3 moved by 0.01500 -0.00008 0.00011
Na1 -0.00028 0.00052 0.00007
Na2 0.00017 -0.00018 -0.00042
Na3 -0.00004 0.00012 0.00057
Na4 0.00012 -0.00008 -0.00028
Zn1 -0.00033 -0.00062 0.00009
Zn2 -0.00008 0.00014 -0.00039
Zn3 0.00022 0.00049 -0.00047
Zn4 -0.00001 0.00073 -0.00002
Zn5 0.00144 0.00069 -0.00149
Zn6 0.00012 0.00016 0.00097
Zn7 0.00065 -0.00057 -0.00097
Zn8 0.00076 -0.00027 0.00006
Zn9 0.00136 0.00125 -0.00173
Zn10 0.00041 0.00053 -0.00001
Zn11 0.00142 -0.00026 0.00003
Zn12 0.00104 0.00062 0.00061
Ag1 -0.00174 0.00064 -0.00010
Ag2 0.00361 -0.00676 0.00890
Ag3 -0.05413 -0.00452 -0.00271
Au1 0.00176 0.00098 -0.00131
Au2 -0.00333 -0.00165 0.00073
Au3 -0.00112 -0.00031 0.00042
Au4 -0.00093 0.00541 -0.00228
Au5 0.00221 0.00205 -0.00103
Au6 -0.00199 -0.00020 0.00007
Au7 -0.00023 0.00063 0.00010
Au8 0.00029 0.00107 0.00173
Au9 0.00344 0.00036 -0.00196
Au10 -0.00366 -0.00055 0.00270
Au11 0.00015 0.00001 -0.00072
Au12 0.01247 -0.00825 -0.00688
Au13 0.00055 0.00004 -0.00052
Au14 -0.00044 -0.00119 0.00000
Au15 -0.00086 0.00036 0.00041
Au16 0.00047 0.00016 0.00000
Au17 0.00139 0.00081 -0.00160
Au18 -0.00092 0.00526 -0.00069
Au19 0.00004 -0.00016 0.00048
Au20 -0.00067 0.00022 0.00066
Au21 0.00173 -0.00057 -0.00141
Au22 -0.00101 -0.00008 0.00117
Au23 0.00135 0.00015 0.00012
Au24 -0.00003 -0.00083 -0.00019
Au25 0.02559 0.01225 0.01130
Au26 -0.00202 0.00006 -0.00014
Au27 -0.00035 0.00124 0.00007
Au28 0.00000 -0.00064 -0.00087
Au29 0.00809 -0.00307 -0.00460
Au30 -0.00396 -0.00220 0.00126
Au31 0.00021 0.00021 0.00176
Au32 -0.00022 0.00077 -0.00877
Au33 0.00225 -0.00025 -0.00363
Au34 0.00419 0.00345 0.00422
Au35 -0.00208 0.00092 0.00022
Au36 0.00000 0.00007 -0.00091
Hg1 0.00048 0.00077 -0.00022
Hg2 -0.00453 -0.00145 -0.00075
Hg3 0.00310 -0.00173 -0.00254
Tl1 0.00483 -0.00679 0.00960
Tl2 -0.00093 0.00009 0.00128

Ag3 moved by -0.01500 0.00008 -0.00011
Na1 -0.00005 0.00024 0.00033
Na2 -0.00003 -0.00008 -0.00015
Na3 0.00003 0.00023 0.00051
Na4 0.00018 -0.00005 -0.00046
Zn1 -0.00052 -0.00071 0.00006
Zn2 -0.00049 0.00025 -0.00027
Zn3 -0.00004 0.00001 -0.00008
Zn4 -0.00042 0.00028 -0.00032
Zn5 -0.00174 -0.00132 0.00107
Zn6 0.00019 0.00020 0.00097
Zn7 0.00062 -0.00078 -0.00077
Zn8 0.00010 -0.00096 -0.00006
Zn9 -0.00139 -0.00092 0.00037
Zn10 0.00086 0.00030 0.00032
Zn11 -0.00218 -0.00005 -0.00014
Zn12 0.00055 0.00087 0.00118
Ag1 -0.00162 0.00040 -0.00004
Ag2 -0.00619 0.00801 -0.00555
Ag3 0.05389 0.00299 0.00452
Au1 0.00135 0.00053 -0.00078
Au2 0.00100 -0.00118 0.00107
Au3 -0.00125 -0.00050 0.00038
Au4 0.00201 -0.00678 0.00241
Au5 0.00192 0.00160 -0.00044
Au6 -0.00234 -0.00022 0.00001
Au7 -0.00017 0.00219 -0.00027
Au8 0.00073 0.00129 0.00113
Au9 0.00343 0.00030 -0.00186
Au10 -0.00341 -0.00040 0.00258
Au11 -0.00013 -0.00026 -0.00057
Au12 -0.01473 0.00728 0.00744
Au13 0.00084 0.00023 -0.00046
Au14 -0.00057 -0.00053 -0.00004
Au15 -0.00088 -0.00043 -0.00016
Au16 -0.00008 0.00007 -0.00021
Au17 0.00147 0.00081 -0.00198
Au18 -0.00022 -0.00584 0.00338
Au19 0.00012 0.00074 0.00111
Au20 -0.00056 0.00016 0.00065
Au21 0.00183 0.00010 -0.00193
Au22 -0.00111 0.00026 0.00107
Au23 0.00119 0.00018 -0.00009
Au24 -0.00001 -0.00107 -0.00048
Au25 -0.02174 -0.01241 -0.01101
Au26 -0.00232 0.00008 -0.00042
Au27 -0.00104 0.00104 0.00013
Au28 -0.00023 -0.00015 -0.00122
Au29 -0.00510 0.00363 0.00315
Au30 -0.00243 -0.00119 0.00086
Au31 0.00030 0.00002 -0.00057
Au32 0.00283 -0.00307 0.00723
Au33 0.00343 -0.00169 0.00056
Au34 -0.01011 -0.00488 -0.00071
Au35 0.00241 0.00078 -0.00140
Au36 -0.00008 0.00013 -0.00085
Hg1 0.00037 0.00102 -0.00050
Hg2 0.00588 0.00184 0.00034
Hg3 0.00318 -0.00165 -0.00275
Tl1 -0.00636 0.00927 -0.00764
Tl2 -0.00117 -0.00021 0.00130

Ag3 moved by 0.00260 0.01477 -0.00007
Na1 -0.00006 0.00033 0.00030
Na2 -0.00002 0.00002 -0.00013
Na3 -0.00013 0.00029 0.00050
Na4 0.00016 -0.00014 -0.00033
Zn1 -0.00046 -0.00052 0.00007
Zn2 -0.00031 0.00037 -0.00021
Zn3 0.00016 0.00079 -0.00071
Zn4 0.00027 0.00103 0.00016
Zn5 0.00123 -0.00029 -0.00096
Zn6 0.00037 0.00062 0.00104
Zn7 0.00084 -0.00032 -0.00145
Zn8 0.00055 -0.00031 0.00010
Zn9 0.00140 0.00045 -0.00149
Zn10 0.00058 0.00035 0.00003
Zn11 0.00007 -0.00025 -0.00018
Zn12 0.00092 0.00072 0.00087
Ag1 -0.00167 0.00049 0.00010
Ag2 -0.00723 0.00324 -0.00270
Ag3 -0.01335 -0.06632 -0.00579
Au1 0.00141 0.00082 -0.00104
Au2 -0.00137 -0.00186 0.00041
Au3 -0.00113 -0.00030 0.00039
Au4 0.00585 0.02073 -0.00707
Au5 0.00211 0.00171 -0.00048
Au6 -0.00216 -0.00041 -0.00030
Au7 -0.00102 0.00294 -0.00014
Au8 0.00054 0.00129 0.00157
Au9 0.00337 -0.00033 -0.00274
Au10 -0.00390 -0.00066 0.00277
Au11 0.00004 0.00011 -0.00071
Au12 -0.00549 -0.00070 0.00170
Au13 0.00040 0.00026 -0.00042
Au14 -0.00064 -0.00164 0.00021
Au15 -0.00084 0.00016 0.00001
Au16 0.00033 0.00010 -0.00031
Au17 0.00093 0.00054 -0.00158
Au18 0.00377 0.01466 -0.00406
Au19 -0.00013 0.00014 0.00082
Au20 -0.00063 -0.00040 -0.00038
Au21 0.00141 -0.00034 -0.00155
Au22 -0.00104 0.00042 0.00084
Au23 0.00146 0.00014 -0.00031
Au24 -0.00021 -0.00097 -0.00034
Au25 0.01791 0.00235 0.00643
Au26 -0.00223 0.00028 0.00001
Au27 -0.00062 0.00127 0.00007
Au28 -0.00006 -0.00058 -0.00105
Au29 -0.00019 -0.00068 -0.00079
Au30 -0.00279 -0.00195 0.00108
Au31 0.00039 0.00001 0.00123
Au32 0.00253 -0.00452 -0.00770
Au33 0.00356 -0.00269 -0.00355
Au34 0.00249 -0.00048 0.00346
Au35 -0.00026 0.00946 0.00908
Au36 0.00009 0.00023 -0.00085
Hg1 0.00028 0.00092 -0.00041
Hg2 -0.00124 0.01704 0.02258
Hg3 0.00296 -0.00163 -0.00255
Tl1 -0.00817 0.00402 -0.00504
Tl2 -0.00107 0.00001 0.00145

Ag3 moved by -0.00260 -0.01477 0.00007
Na1 -0.00026 0.00043 0.00010
Na2 0.00016 -0.00029 -0.00045
Na3 0.00014 0.00005 0.00057
Na4 0.00013 0.00001 -0.00041
Zn1 -0.00040 -0.00081 0.00008
Zn2 -0.00025 0.00002 -0.00045
Zn3 0.00002 -0.00028 0.00015
Zn4 -0.00070 -0.00002 -0.00050
Zn5 -0.00153 -0.00031 0.00052
Zn6 -0.00006 -0.00025 0.00091
Zn7 0.00042 -0.00103 -0.00027
Zn8 0.00030 -0.00092 -0.00010
Zn9 -0.00143 -0.00015 0.00014
Zn10 0.00068 0.00047 0.00028
Zn11 -0.00083 -0.00006 0.00008
Zn12 0.00067 0.00078 0.00093
Ag1 -0.00169 0.00055 -0.00024
Ag2 0.00464 -0.00170 0.00586
Ag3 0.01335 0.06556 0.00901
Au1 0.00169 0.00070 -0.00106
Au2 -0.00096 -0.00096 0.00141
Au3 -0.00124 -0.00050 0.00041
Au4 -0.00431 -0.02068 0.00670
Au5 0.00202 0.00194 -0.00100
Au6 -0.00217 0.00000 0.00039
Au7 0.00060 -0.00011 -0.00002
Au8 0.00048 0.00107 0.00130
Au9 0.00349 0.00098 -0.00108
Au10 -0.00317 -0.00030 0.00252
Au11 -0.00001 -0.00036 -0.00058
Au12 0.00401 -0.00081 -0.00160
Au13 0.00100 0.00000 -0.00056
Au14 -0.00037 -0.00013 -0.00026
Au15 -0.00090 -0.00022 0.00024
Au16 0.00006 0.00013 0.00010
Au17 0.00194 0.00108 -0.00200
Au18 -0.00533 -0.01631 0.00716
Au19 0.00029 0.00044 0.00077
Au20 -0.00059 0.00079 0.00169
Au21 0.00214 -0.00012 -0.00178
Au22 -0.00108 -0.00024 0.00141
Au23 0.00108 0.00019 0.00035
Au24 0.00016 -0.00092 -0.00033
Au25 -0.01500 -0.00332 -0.00663
Au26 -0.00211 -0.00014 -0.00057
Au27 -0.00078 0.00100 0.00012
Au28 -0.00018 -0.00021 -0.00104
Au29 0.00268 0.00147 -0.00040
Au30 -0.00359 -0.00144 0.00105
Au31 0.00012 0.00022 -0.00005
Au32 0.00000 0.00233 0.00614
Au33 0.00214 0.00070 0.00048
Au34 -0.00809 -0.00068 0.00016
Au35 0.00056 -0.00728 -0.00971
Au36 -0.00018 -0.00002 -0.00091
Hg1 0.00057 0.00087 -0.00032
Hg2 0.00275 -0.01749 -0.02423
Hg3 0.00331 -0.00174 -0.00273
Tl1 0.00661 -0.00181 0.00717
Tl2 -0.00103 -0.00013 0.00113

Ag3 moved by 0.00408 0.00077 0.01441
Na1 -0.00034 0.00055 0.00011
Na2 -0.00004 0.00007 -0.00021
Na3 -0.00006 0.00029 0.00042
Na4 0.00026 -0.00015 -0.00021
Zn1 -0.00042 -0.00061 0.00013
Zn2 -0.00042 0.00007 -0.00069
Zn3 0.00011 0.00008 0.00001
Zn4 0.00016 0.00077 0.00009
Zn5 -0.00104 -0.00077 -0.00048
Zn6 0.00008 0.00049 0.00122
Zn7 0.00044 -0.00113 -0.00039
Zn8 0.00048 -0.00057 0.00026
Zn9 -0.00039 -0.00004 -0.00102
Zn10 0.00047 0.00038 -0.00001
Zn11 0.00003 -0.00028 0.00002
Zn12 0.00074 0.00076 0.00122
Ag1 -0.00178 0.00068 -0.00006
Ag2 0.00726 -0.00759 0.00802
Ag3 -0.01785 -0.01141 -0.06254
Au1 0.00178 0.00117 -0.00115
Au2 -0.00169 -0.00179 0.00035
Au3 -0.00121 -0.00022 0.00044
Au4 -0.00173 -0.00468 -0.00267
Au5 0.00239 0.00190 -0.00088
Au6 -0.00216 -0.00066 -0.00006
Au7 -0.00039 0.00148 -0.00036
Au8 0.00017 0.00140 0.00133
Au9 0.00318 -0.00045 -0.00233
Au10 -0.00306 -0.00028 0.00243
Au11 0.00012 -0.00009 -0.00055
Au12 -0.00496 0.00068 -0.00209
Au13 0.00076 0.00019 -0.00064
Au14 -0.00044 -0.00068 -0.00006
Au15 -0.00059 0.00020 0.00057
Au16 0.00034 -0.00029 -0.00006
Au17 0.00154 0.00098 -0.00183
Au18 -0.00221 -0.00332 -0.00115
Au19 0.00018 0.00013 0.00045
Au20 -0.00066 -0.00088 0.00008
Au21 0.00156 -0.00039 -0.00176
Au22 -0.00095 -0.00002 0.00126
Au23 0.00126 0.00029 0.00031
Au24 0.00007 -0.00071 -0.00029
Au25 0.01724 0.00668 0.00374
Au26 -0.00194 0.00011 -0.00130
Au27 -0.00083 0.00123 0.00034
Au28 0.00014 -0.00046 -0.00085
Au29 -0.00092 0.00023 -0.00236
Au30 -0.00354 -0.00193 0.00123
Au31 0.00143 0.00048 0.00240
Au32 -0.00542 -0.00601 0.02518
Au33 0.00097 -0.00250 0.00240
Au34 0.00173 0.00146 0.00191
Au35 0.00025 0.01080 0.00547
Au36 0.00010 -0.00013 -0.00040
Hg1 0.00054 0.00078 -0.00007
Hg2 -0.00087 0.02247 0.01824
Hg3 0.00309 -0.00158 -0.00223
Tl1 0.00808 -0.00727 0.00768
Tl2 -0.00100 0.00015 0.00133

Ag3 moved by -0.00408 -0.00077 -0.01441
Na1 0.00002 0.00021 0.00029
Na2 0.00018 -0.00033 -0.00037
Na3 0.00006 0.00007 0.00065
Na4 0.00004 0.00002 -0.00053
Zn1 -0.00044 -0.00072 0.00002
Zn2 -0.00014 0.00032 0.00003
Zn3 0.00007 0.00042 -0.00056
Zn4 -0.00059 0.00024 -0.00043
Zn5 0.00076 0.00016 0.00002
Zn6 0.00023 -0.00013 0.00073
Zn7 0.00082 -0.00022 -0.00135
Zn8 0.00038 -0.00065 -0.00026
Zn9 0.00033 0.00035 -0.00032
Zn10 0.00080 0.00045 0.00032
Zn11 -0.00079 -0.00004 -0.00013
Zn12 0.00085 0.00074 0.00058
Ag1 -0.00158 0.00036 -0.00009
Ag2 -0.00960 0.00875 -0.00472
Ag3 0.01801 0.01158 0.06437
Au1 0.00133 0.00033 -0.00094
Au2 -0.00065 -0.00102 0.00146
Au3 -0.00115 -0.00058 0.00036
Au4 0.00288 0.00324 0.00289
Au5 0.00173 0.00176 -0.00061
Au6 -0.00217 0.00025 0.00014
Au7 0.00000 0.00132 0.00020
Au8 0.00085 0.00096 0.00153
Au9 0.00369 0.00110 -0.00149
Au10 -0.00403 -0.00068 0.00286
Au11 -0.00009 -0.00016 -0.00074
Au12 0.00353 -0.00215 0.00213
Au13 0.00064 0.00007 -0.00034
Au14 -0.00057 -0.00105 0.00002
Au15 -0.00116 -0.00027 -0.00032
Au16 0.00005 0.00052 -0.00015
Au17 0.00132 0.00065 -0.00176
Au18 0.00103 0.00284 0.00375
Au19 -0.00002 0.00046 0.00114
Au20 -0.00057 0.00127 0.00123
Au21 0.00201 -0.00007 -0.00158
Au22 -0.00117 0.00021 0.00098
Au23 0.00128 0.00003 -0.00030
Au24 -0.00011 -0.00119 -0.00038
Au25 -0.01426 -0.00740 -0.00411
Au26 -0.00240 0.00003 0.00072
Au27 -0.00056 0.00105 -0.00016
Au28 -0.00037 -0.00033 -0.00124
Au29 0.00341 0.00055 0.00120
Au30 -0.00284 -0.00145 0.00089
Au31 -0.00089 -0.00023 -0.00119
Au32 0.00743 0.00340 -0.02516
Au33 0.00484 0.00062 -0.00565
Au34 -0.00730 -0.00269 0.00180
Au35 0.00007 -0.00862 -0.00637
Au36 -0.00018 0.00033 -0.00135
Hg1 0.00031 0.00101 -0.00066
Hg2 0.00237 -0.02338 -0.01960
Hg3 0.00319 -0.00179 -0.00305
Tl1 -0.00980 0.00982 -0.00563
Tl2 -0.00109 -0.00027 0.00124

Au1 moved by 0.01500 -0.00008 0.00011
Na1 0.01338 0.00701 0.00534
Na2 0.00018 -0.00012 -0.00043
Na3 0.00103 0.00023 0.00050
Na4 0.00013 0.00008 -0.00044
Zn1 -0.00300 0.00209 -0.00787
Zn2 -0.00006 -0.00011 -0.00041
Zn3 0.02566 -0.01043 -0.00966
Zn4 -0.00035 0.00047 -0.00006
Zn5 -0.00006 -0.00019 -0.00037
Zn6 0.00010 0.00023 0.00225
Zn7 0.00094 -0.00083 -0.00052
Zn8 -0.00156 -0.00118 -0.00015
Zn9 0.00033 0.00007 -0.00062
Zn10 0.00079 -0.00092 -0.00007
Zn11 -0.00029 -0.00036 -0.00008
Zn12 0.00094 0.00060 0.00083
Ag1 -0.00178 0.00021 -0.00002
Ag2 -0.00117 0.00087 0.00157
Ag3 0.00042 -0.00052 0.00150
Au1 -0.07189 0.00014 0.00183
Au2 -0.00120 -0.00167 0.00082
Au3 -0.00119 -0.00004 0.00023
Au4 0.00310 -0.00759 0.00730
Au5 -0.00040 -0.00322 -0.00495
Au6 -0.00157 -0.00030 -0.00122
Au7 -0.00302 0.00288 -0.00503
Au8 0.00281 0.00233 0.00035
Au9 0.00379 0.00076 -0.00023
Au10 -0.00463 0.00024 0.00302
Au11 0.01371 -0.00578 -0.00788
Au12 -0.00054 -0.00096 0.00029
Au13 -0.00032 0.00124 -0.00153
Au14 0.01634 0.01202 0.01396
Au15 -0.00473 0.00476 -0.00131
Au16 0.00545 -0.00577 0.00893
Au17 0.00163 0.00108 -0.00187
Au18 -0.00001 -0.00026 0.00159
Au19 0.00032 0.00005 0.00050
Au20 0.00337 0.00325 -0.00178
Au21 0.00213 0.00005 -0.00111
Au22 -0.00082 0.00003 0.00138
Au23 0.00120 0.00007 -0.00002
Au24 0.00037 -0.00123 -0.00099
Au25 0.00032 0.00036 -0.00112
Au26 -0.00182 0.00027 -0.00038
Au27 -0.00034 0.00111 0.00037
Au28 -0.00042 0.00009 -0.00132
Au29 0.00133 0.00025 -0.00051
Au30 -0.00340 -0.00166 0.00110
Au31 0.00033 0.00027 0.00086
Au32 0.00145 -0.00122 -0.00065
Au33 0.00364 -0.00286 -0.00166
Au34 -0.00241 -0.00090 0.00195
Au35 0.00007 0.00103 -0.00043
Au36 0.00016 0.00012 -0.00086
Hg1 0.00053 0.00086 -0.00031
Hg2 0.00075 0.00011 -0.00005
Hg3 0.00324 -0.00150 -0.00252
Tl1 -0.00254 0.00427 0.00065
Tl2 -0.00046 0.00016 0.00129

Au1 moved by -0.01500 0.00008 -0.00011
Na1 -0.01432 -0.00659 -0.00522
Na2 -0.00004 -0.00014 -0.00015
Na3 -0.00103 0.00014 0.00059
Na4 0.00017 -0.00021 -0.00029
Zn1 0.00203 -0.00342 0.00800
Zn2 -0.00050 0.00050 -0.00024
Zn3 -0.02370 0.01012 0.00843
Zn4 -0.00008 0.00054 -0.00029
Zn5 -0.00023 -0.00043 -0.00008
Zn6 0.00020 0.00014 -0.00030
Zn7 0.00033 -0.00051 -0.00122
Zn8 0.00242 0.00001 0.00020
Zn9 -0.00036 0.00023 -0.00073
Zn10 0.00048 0.00176 0.00039
Zn11 -0.00046 0.00005 -0.00003
Zn12 0.00065 0.00090 0.00096
Ag1 -0.00159 0.00083 -0.00013
Ag2 -0.00159 0.00070 0.00146
Ag3 0.00002 -0.00017 0.00113
Au1 0.07414 0.00098 -0.00430
Au2 -0.00114 -0.00116 0.00099
Au3 -0.00116 -0.00077 0.00057
Au4 -0.00185 0.00589 -0.00686
Au5 0.00445 0.00698 0.00357
Au6 -0.00275 -0.00013 0.00128
Au7 0.00271 -0.00009 0.00487
Au8 -0.00182 0.00002 0.00254
Au9 0.00308 -0.00012 -0.00359
Au10 -0.00246 -0.00118 0.00227
Au11 -0.01468 0.00611 0.00719
Au12 -0.00090 -0.00051 -0.00022
Au13 0.00171 -0.00098 0.00056
Au14 -0.01642 -0.01303 -0.01319
Au15 0.00289 -0.00485 0.00156
Au16 -0.00530 0.00640 -0.00959
Au17 0.00124 0.00055 -0.00172
Au18 -0.00115 -0.00023 0.00109
Au19 -0.00017 0.00054 0.00110
Au20 -0.00457 -0.00281 0.00306
Au21 0.00141 -0.00052 -0.00222
Au22 -0.00131 0.00015 0.00085
Au23 0.00134 0.00025 0.00006
Au24 -0.00039 -0.00068 0.00031
Au25 0.00203 -0.00136 0.00070
Au26 -0.00252 -0.00014 -0.00020
Au27 -0.00105 0.00116 -0.00018
Au28 0.00019 -0.00087 -0.00076
Au29 0.00117 0.00052 -0.00068
Au30 -0.00299 -0.00174 0.00101
Au31 0.00018 -0.00004 0.00032
Au32 0.00107 -0.00107 -0.00088
Au33 0.00204 0.00088 -0.00136
Au34 -0.00298 -0.00024 0.00175
Au35 0.00027 0.00070 -0.00072
Au36 -0.00025 0.00008 -0.00091
Hg1 0.00032 0.00095 -0.00041
Hg2 0.00063 0.00016 -0.00049
Hg3 0.00304 -0.00187 -0.00277
Tl1 0.00118 -0.00206 0.00158
Tl2 -0.00165 -0.00028 0.00128

Au1 moved by 0.00260 0.01477 -0.00007
Na1 0.00887 0.00297 0.00376
Na2 0.00011 -0.00003 -0.00051
Na3 0.00019 0.00038 0.00072
Na4 0.00043 0.00109 -0.00042
Zn1 0.00263 -0.00177 -0.01260
Zn2 -0.00020 0.00002 -0.00003
Zn3 -0.00675 -0.00083 0.00142
Zn4 -0.00035 0.00082 -0.00025
Zn5 -0.00014 -0.00002 -0.00039
Zn6 0.00015 -0.00014 0.00153
Zn7 0.00079 -0.00051 -0.00109
Zn8 -0.00067 0.00426 0.00762
Zn9 -0.00030 0.00028 -0.00050
Zn10 -0.00052 0.00206 0.00057
Zn11 -0.00013 -0.00023 -0.00002
Zn12 0.00047 0.00092 0.00092
Ag1 -0.00177 0.00051 -0.00004
Ag2 -0.00129 0.00067 0.00129
Ag3 0.00047 -0.00035 0.00171
Au1 -0.01208 -0.07560 -0.00257
Au2 -0.00141 -0.00120 0.00092
Au3 -0.00122 -0.00034 0.00034
Au4 -0.00496 0.00067 -0.00364
Au5 0.00090 0.01315 0.01460
Au6 -0.00212 -0.00064 0.00038
Au7 0.00068 -0.00323 -0.00375
Au8 0.00189 0.00173 0.00107
Au9 0.00380 0.00008 -0.00131
Au10 -0.00303 -0.00042 0.00267
Au11 -0.00738 0.00044 0.00256
Au12 -0.00084 -0.00149 0.00009
Au13 0.00144 -0.00037 0.00025
Au14 0.01443 0.00112 0.00938
Au15 0.00316 0.02850 -0.00443
Au16 -0.00950 0.00385 -0.00722
Au17 0.00170 0.00107 -0.00205
Au18 -0.00058 -0.00014 0.00116
Au19 0.00016 0.00034 0.00094
Au20 0.00285 0.00157 -0.00108
Au21 0.00202 -0.00029 -0.00167
Au22 -0.00095 0.00033 0.00164
Au23 0.00102 0.00053 0.00000
Au24 0.00045 -0.00111 -0.00059
Au25 0.00187 -0.00094 0.00018
Au26 -0.00193 0.00025 0.00002
Au27 -0.00057 0.00135 0.00002
Au28 0.00034 -0.00045 -0.00054
Au29 0.00110 0.00068 -0.00045
Au30 -0.00377 -0.00190 0.00096
Au31 0.00017 -0.00113 -0.00089
Au32 0.00126 -0.00086 -0.00073
Au33 0.00161 0.00146 -0.00162
Au34 -0.00303 -0.00128 0.00223
Au35 0.00038 0.00072 -0.00061
Au36 -0.00008 -0.00009 -0.00118
Hg1 0.00037 0.00095 -0.00033
Hg2 0.00029 0.00034 -0.00030
Hg3 0.00350 -0.00138 -0.00261
Tl1 0.00730 0.02388 -0.00654
Tl2 -0.00127 -0.00022 0.00097

Au1 moved by -0.00260 -0.01477 0.00007
Na1 -0.00943 -0.00221 -0.00345
Na2 0.00003 -0.00024 -0.00006
Na3 -0.00018 -0.00003 0.00035
Na4 -0.00013 -0.00120 -0.00033
Zn1 -0.00345 0.00035 0.01244
Zn2 -0.00035 0.00036 -0.00063
Zn3 0.00696 0.00139 -0.00198
Zn4 -0.00008 0.00018 -0.00009
Zn5 -0.00015 -0.00060 -0.00006
Zn6 0.00016 0.00050 0.00042
Zn7 0.00047 -0.00084 -0.00065
Zn8 0.00148 -0.00519 -0.00718
Zn9 0.00025 0.00002 -0.00084
Zn10 0.00175 -0.00121 -0.00025
Zn11 -0.00063 -0.00008 -0.00009
Zn12 0.00111 0.00058 0.00087
Ag1 -0.00159 0.00054 -0.00010
Ag2 -0.00146 0.00090 0.00173
Ag3 -0.00004 -0.00034 0.00091
Au1 0.01492 0.07684 0.00098
Au2 -0.00094 -0.00163 0.00088
Au3 -0.00115 -0.00047 0.00046
Au4 0.00629 -0.00217 0.00393
Au5 0.00338 -0.01002 -0.01692
Au6 -0.00221 0.00022 -0.00029
Au7 -0.00106 0.00613 0.00352
Au8 -0.00089 0.00064 0.00180
Au9 0.00308 0.00058 -0.00250
Au10 -0.00403 -0.00055 0.00261
Au11 0.00733 -0.00074 -0.00382
Au12 -0.00059 0.00004 -0.00001
Au13 -0.00005 0.00064 -0.00123
Au14 -0.01494 -0.00290 -0.00911
Au15 -0.00463 -0.02659 0.00431
Au16 0.00964 -0.00355 0.00681
Au17 0.00117 0.00055 -0.00154
Au18 -0.00059 -0.00036 0.00150
Au19 0.00000 0.00023 0.00065
Au20 -0.00406 -0.00121 0.00238
Au21 0.00155 -0.00017 -0.00167
Au22 -0.00117 -0.00015 0.00059
Au23 0.00152 -0.00020 0.00003
Au24 -0.00048 -0.00079 -0.00008
Au25 0.00049 -0.00007 -0.00058
Au26 -0.00240 -0.00010 -0.00059
Au27 -0.00083 0.00092 0.00016
Au28 -0.00057 -0.00034 -0.00154
Au29 0.00140 0.00009 -0.00074
Au30 -0.00261 -0.00150 0.00116
Au31 0.00035 0.00137 0.00207
Au32 0.00126 -0.00142 -0.00080
Au33 0.00411 -0.00344 -0.00139
Au34 -0.00234 0.00021 0.00145
Au35 -0.00004 0.00101 -0.00054
Au36 0.00000 0.00032 -0.00060
Hg1 0.00048 0.00084 -0.00039
Hg2 0.00110 -0.00006 -0.00024
Hg3 0.00277 -0.00200 -0.00268
Tl1 -0.00916 -0.02318 0.00936
Tl2 -0.00082 0.00009 0.00161

Au1 moved by 0.00408 0.00077 0.01441
Na1 0.00930 0.00494 0.00201
Na2 -0.00009 -0.00019 0.00033
Na3 0.00035 0.00037 0.00074
Na4 0.00007 -0.00006 -0.00025
Zn1 -0.00945 -0.01077 0.02742
Zn2 0.00019 0.00002 -0.00017
Zn3 -0.00261 0.00074 -0.00434
Zn4 -0.00028 0.00082 0.00003
Zn5 -0.00024 -0.00040 0.00004
Zn6 0.00112 0.00058 0.00331
Zn7 0.00047 -0.00087 -0.00023
Zn8 -0.00065 0.00693 0.00533
Zn9 0.00024 0.00012 -0.00059
Zn10 0.00061 0.00046 -0.00039
Zn11 -0.00025 -0.00010 0.00011
Zn12 0.00094 0.00074 0.00101
Ag1 -0.00176 0.00055 -0.00010
Ag2 -0.00121 0.00062 0.00150
Ag3 0.00003 -0.00034 0.00135
Au1 -0.01513 -0.00629 -0.07792
Au2 -0.00128 -0.00144 0.00118
Au3 -0.00113 0.00001 0.00030
Au4 0.00728 -0.00778 0.00414
Au5 0.00158 0.01862 0.01295
Au6 -0.00351 -0.00021 0.00088
Au7 -0.00624 -0.00219 0.01975
Au8 -0.00038 0.00070 0.00180
Au9 0.00527 0.00083 0.00222
Au10 -0.00347 -0.00038 0.00274
Au11 -0.00623 0.00193 -0.00348
Au12 -0.00074 -0.00045 -0.00042
Au13 -0.00052 0.00106 -0.00152
Au14 0.01798 0.00957 0.00806
Au15 -0.00300 -0.00175 -0.00542
Au16 0.01178 -0.00737 0.00625
Au17 0.00153 0.00063 -0.00175
Au18 -0.00041 -0.00045 0.00153
Au19 0.00030 0.00003 0.00061
Au20 -0.00175 -0.00042 0.00040
Au21 0.00204 -0.00032 -0.00155
Au22 -0.00060 0.00047 -0.00032
Au23 0.00139 0.00038 -0.00006
Au24 0.00032 -0.00117 -0.00058
Au25 0.00020 0.00032 -0.00110
Au26 -0.00205 0.00040 -0.00017
Au27 -0.00023 0.00095 0.00044
Au28 -0.00034 0.00023 -0.00126
Au29 0.00116 0.00049 -0.00046
Au30 -0.00349 -0.00159 0.00130
Au31 0.00033 -0.00154 -0.00068
Au32 0.00115 -0.00128 -0.00047
Au33 0.00262 -0.00095 -0.00230
Au34 -0.00262 -0.00096 0.00200
Au35 -0.00006 0.00140 -0.00026
Au36 -0.00001 0.00019 -0.00122
Hg1 0.00087 0.00067 -0.00007
Hg2 0.00065 0.00004 -0.00012
Hg3 0.00366 -0.00154 -0.00212
Tl1 -0.00307 -0.00495 -0.00170
Tl2 -0.00064 -0.00005 0.00129

Au1 moved by -0.00408 -0.00077 -0.01441
Na1 -0.00989 -0.00430 -0.00160
Na2 0.00022 -0.00008 -0.00089
Na3 -0.00034 -0.00001 0.00033
Na4 0.00023 -0.00007 -0.00048
Zn1 0.00923 0.01014 -0.02901
Zn2 -0.00075 0.00036 -0.00049
Zn3 0.00272 -0.00022 0.00383
Zn4 -0.00015 0.00018 -0.00040
Zn5 -0.00005 -0.00021 -0.00049
Zn6 -0.00078 -0.00020 -0.00130
Zn7 0.00080 -0.00047 -0.00152
Zn8 0.00145 -0.00772 -0.00504
Zn9 -0.00027 0.00018 -0.00075
Zn10 0.00065 0.00037 0.00070
Zn11 -0.00050 -0.00021 -0.00022
Zn12 0.00064 0.00076 0.00078
Ag1 -0.00160 0.00050 -0.00005
Ag2 -0.00155 0.00094 0.00153
Ag3 0.00041 -0.00036 0.00128
Au1 0.01764 0.00755 0.07678
Au2 -0.00105 -0.00139 0.00063
Au3 -0.00124 -0.00081 0.00050
Au4 -0.00583 0.00602 -0.00380
Au5 0.00272 -0.01597 -0.01520
Au6 -0.00080 -0.00022 -0.00082
Au7 0.00542 0.00473 -0.01862
Au8 0.00140 0.00167 0.00106
Au9 0.00156 -0.00020 -0.00611
Au10 -0.00359 -0.00058 0.00254
Au11 0.00627 -0.00219 0.00208
Au12 -0.00069 -0.00102 0.00049
Au13 0.00191 -0.00079 0.00055
Au14 -0.01810 -0.01083 -0.00783
Au15 0.00123 0.00156 0.00571
Au16 -0.01198 0.00814 -0.00682
Au17 0.00134 0.00100 -0.00182
Au18 -0.00077 -0.00005 0.00114
Au19 -0.00015 0.00055 0.00098
Au20 0.00050 0.00079 0.00094
Au21 0.00153 -0.00016 -0.00178
Au22 -0.00153 -0.00029 0.00256
Au23 0.00115 -0.00006 0.00009
Au24 -0.00034 -0.00073 -0.00010
Au25 0.00215 -0.00131 0.00068
Au26 -0.00230 -0.00026 -0.00041
Au27 -0.00117 0.00131 -0.00025
Au28 0.00011 -0.00103 -0.00083
Au29 0.00134 0.00028 -0.00072
Au30 -0.00291 -0.00181 0.00082
Au31 0.00018 0.00179 0.00188
Au32 0.00137 -0.00101 -0.00106
Au33 0.00307 -0.00100 -0.00070
Au34 -0.00276 -0.00017 0.00170
Au35 0.00040 0.00033 -0.00088
Au36 -0.00007 0.00002 -0.00054
Hg1 -0.00002 0.00112 -0.00064
Hg2 0.00073 0.00022 -0.00042
Hg3 0.00261 -0.00184 -0.00317
Tl1 0.00163 0.00712 0.00389
Tl2 -0.00146 -0.00007 0.00129

Au2 moved by 0.01500 -0.00008 0.00011
Na1 -0.00005 0.00041 0.00005
Na2 0.01552 0.00734 0.00571
Na3 0.00002 0.00011 0.00063
Na4 0.00017 -0.00011 -0.00035
Zn1 -0.00020 -0.00100 0.00002
Zn2 -0.00254 0.00309 -0.00876
Zn3 0.00011 0.00027 -0.00009
Zn4 0.02601 -0.01024 -0.00928
Zn5 -0.00025 -0.00183 -0.00043
Zn6 0.00063 -0.00003 0.00097
Zn7 0.00088 -0.00083 -0.00096
Zn8 0.00029 -0.00077 0.00004
Zn9 -0.00013 0.00019 0.00062
Zn10 0.00070 0.00036 -0.00004
Zn11 -0.00271 -0.00094 -0.00034
Zn12 0.00093 0.00055 0.00130
Ag1 -0.00168 0.00023 0.00006
Ag2 -0.00119 0.00095 0.00164
Ag3 -0.00195 -0.00018 0.00137
Au1 0.00153 0.00052 -0.00114
Au2 -0.07459 0.00175 0.00571
Au3 0.00243 -0.00834 0.00908
Au4 0.00059 -0.00054 0.00008
Au5 0.00272 0.00177 -0.00179
Au6 -0.00465 -0.00590 -0.00445
Au7 0.00189 0.00253 -0.00109
Au8 -0.00304 0.00333 -0.00437
Au9 0.00214 0.00103 -0.00145
Au10 -0.00318 -0.00010 0.00436
Au11 0.00010 -0.00030 -0.00050
Au12 0.01503 -0.00705 -0.00699
Au13 0.00103 0.00040 -0.00061
Au14 -0.00132 0.00006 -0.00103
Au15 -0.00105 0.00041 -0.00007
Au16 0.00042 -0.00001 0.00014
Au17 0.00143 0.00104 -0.00184
Au18 -0.00046 -0.00034 0.00137
Au19 0.00029 0.00026 0.00104
Au20 -0.00053 0.00041 0.00095
Au21 0.00199 -0.00098 -0.00158
Au22 -0.00023 -0.00166 0.00075
Au23 0.00148 0.00013 -0.00013
Au24 0.00002 -0.00077 -0.00017
Au25 0.01513 0.01010 0.01043
Au26 -0.00317 0.00109 -0.00113
Au27 0.00499 -0.00515 0.00977
Au28 -0.00336 0.00549 -0.00280
Au29 0.00149 0.00056 -0.00019
Au30 -0.00299 -0.00156 0.00112
Au31 0.00444 0.00309 -0.00215
Au32 0.00160 -0.00145 -0.00098
Au33 0.00303 -0.00102 -0.00128
Au34 -0.00268 -0.00048 0.00212
Au35 0.00055 0.00067 -0.00108
Au36 -0.00007 0.00007 -0.00086
Hg1 -0.00058 0.00286 -0.00055
Hg2 0.00077 0.00038 -0.00027
Hg3 0.00349 -0.00127 -0.00251
Tl1 -0.00023 0.00131 0.00065
Tl2 -0.00104 0.00012 0.00130

Au2 moved by -0.01500 0.00008 -0.00011
Na1 -0.00028 0.00035 0.00036
Na2 -0.01471 -0.00724 -0.00599
Na3 -0.00002 0.00024 0.00044
Na4 0.00013 -0.00002 -0.00038
Zn1 -0.00067 -0.00033 0.00013
Zn2 0.00209 -0.00271 0.00815
Zn3 0.00007 0.00023 -0.00046
Zn4 -0.02839 0.01214 0.00963
Zn5 -0.00005 0.00121 -0.00002
Zn6 -0.00033 0.00041 0.00098
Zn7 0.00039 -0.00052 -0.00078
Zn8 0.00056 -0.00045 -0.00004
Zn9 0.00009 0.00012 -0.00197
Zn10 0.00056 0.00048 0.00036
Zn11 0.00195 0.00059 0.00019
Zn12 0.00065 0.00095 0.00050
Ag1 -0.00168 0.00079 -0.00019
Ag2 -0.00156 0.00061 0.00138
Ag3 0.00237 -0.00052 0.00125
Au1 0.00158 0.00099 -0.00095
Au2 0.07309 -0.00442 -0.00372
Au3 -0.00498 0.00786 -0.00864
Au4 0.00053 -0.00089 0.00007
Au5 0.00140 0.00190 0.00034
Au6 0.00040 0.00538 0.00443
Au7 -0.00228 0.00030 0.00091
Au8 0.00395 -0.00095 0.00724
Au9 0.00474 -0.00040 -0.00238
Au10 -0.00390 -0.00085 0.00091
Au11 -0.00007 0.00005 -0.00079
Au12 -0.01541 0.00500 0.00648
Au13 0.00036 -0.00014 -0.00036
Au14 0.00032 -0.00179 0.00100
Au15 -0.00069 -0.00048 0.00033
Au16 -0.00003 0.00025 -0.00035
Au17 0.00143 0.00059 -0.00174
Au18 -0.00071 -0.00015 0.00130
Au19 -0.00013 0.00032 0.00054
Au20 -0.00070 -0.00002 0.00037
Au21 0.00157 0.00053 -0.00176
Au22 -0.00188 0.00186 0.00150
Au23 0.00106 0.00020 0.00017
Au24 -0.00006 -0.00113 -0.00050
Au25 -0.01358 -0.01171 -0.01150
Au26 -0.00117 -0.00096 0.00056
Au27 -0.00614 0.00703 -0.00912
Au28 0.00323 -0.00628 0.00072
Au29 0.00099 0.00019 -0.00101
Au30 -0.00340 -0.00183 0.00100
Au31 -0.00395 -0.00291 0.00338
Au32 0.00093 -0.00083 -0.00056
Au33 0.00266 -0.00094 -0.00172
Au34 -0.00269 -0.00066 0.00158
Au35 -0.00023 0.00107 -0.00005
Au36 -0.00001 0.00014 -0.00089
Hg1 0.00139 -0.00105 -0.00017
Hg2 0.00061 -0.00012 -0.00028
Hg3 0.00280 -0.00211 -0.00277
Tl1 -0.00118 0.00090 0.00158
Tl2 -0.00106 -0.00024 0.00129

Au2 moved by 0.00260 0.01477 -0.00007
Na1 -0.00015 0.00043 -0.00005
Na2 0.00994 0.00262 0.00355
Na3 -0.00002 0.00050 0.00035
Na4 0.00011 -0.00012 -0.00036
Zn1 -0.00028 -0.00087 0.00025
Zn2 0.00276 -0.00134 -0.01218
Zn3 -0.00001 0.00061 -0.00020
Zn4 -0.00786 -0.00061 0.00184
Zn5 -0.00157 0.00147 0.00014
Zn6 -0.00020 0.00040 0.00108
Zn7 0.00032 -0.00047 -0.00083
Zn8 0.00044 -0.00059 0.00017
Zn9 0.00001 -0.00012 -0.00009
Zn10 0.00064 0.00071 -0.00001
Zn11 -0.00147 0.00435 0.00762
Zn12 0.00091 0.00093 0.00052
Ag1 -0.00217 -0.00033 0.00014
Ag2 -0.00133 0.00077 0.00165
Ag3 -0.00038 -0.00073 0.00102
Au1 0.00130 0.00097 -0.00103
Au2 -0.01117 -0.07366 0.00022
Au3 -0.00801 0.00146 -0.00474
Au4 0.00044 -0.00094 0.00014
Au5 0.00190 0.00136 -0.00036
Au6 -0.00408 0.01166 0.01682
Au7 0.00156 0.00175 -0.00053
Au8 0.00175 -0.00335 -0.00450
Au9 0.00396 0.00051 -0.00206
Au10 -0.00314 -0.00095 0.00322
Au11 -0.00018 -0.00042 -0.00047
Au12 -0.00816 0.00020 0.00322
Au13 0.00065 0.00041 -0.00043
Au14 0.00048 -0.00132 0.00036
Au15 -0.00059 -0.00015 0.00082
Au16 0.00037 0.00035 -0.00027
Au17 0.00149 0.00118 -0.00181
Au18 -0.00077 -0.00007 0.00137
Au19 0.00024 0.00053 0.00073
Au20 -0.00068 -0.00083 -0.00087
Au21 0.00079 -0.00211 -0.00069
Au22 -0.00261 0.00319 0.00133
Au23 0.00144 0.00008 -0.00052
Au24 0.00026 -0.00103 -0.00016
Au25 0.01451 0.00121 0.00745
Au26 -0.00133 -0.00034 0.00047
Au27 -0.01047 0.00516 -0.00712
Au28 0.00536 0.02890 -0.00588
Au29 0.00131 0.00049 -0.00081
Au30 -0.00281 -0.00156 0.00085
Au31 0.00372 0.00164 -0.00128
Au32 0.00126 -0.00111 -0.00068
Au33 0.00287 -0.00079 -0.00099
Au34 -0.00278 -0.00056 0.00177
Au35 0.00058 0.00062 -0.00086
Au36 -0.00028 0.00042 -0.00089
Hg1 0.00884 0.01998 -0.00561
Hg2 0.00074 -0.00005 -0.00032
Hg3 0.00280 -0.00187 -0.00269
Tl1 -0.00066 0.00104 0.00102
Tl2 -0.00057 0.00043 0.00119

Au2 moved by -0.00260 -0.01477 0.00007
Na1 -0.00017 0.00033 0.00045
Na2 -0.00956 -0.00288 -0.00403
Na3 0.00001 -0.00014 0.00073
Na4 0.00019 -0.00001 -0.00037
Zn1 -0.00058 -0.00046 -0.00009
Zn2 -0.00335 0.00182 0.01179
Zn3 0.00019 -0.00010 -0.00034
Zn4 0.00739 0.00155 -0.00217
Zn5 0.00132 -0.00209 -0.00059
Zn6 0.00052 -0.00003 0.00087
Zn7 0.00095 -0.00087 -0.00090
Zn8 0.00042 -0.00063 -0.00017
Zn9 -0.00005 0.00044 -0.00126
Zn10 0.00062 0.00013 0.00033
Zn11 0.00077 -0.00495 -0.00817
Zn12 0.00067 0.00057 0.00128
Ag1 -0.00119 0.00138 -0.00028
Ag2 -0.00143 0.00078 0.00138
Ag3 0.00083 0.00003 0.00160
Au1 0.00181 0.00054 -0.00106
Au2 0.00921 0.07142 0.00098
Au3 0.00542 -0.00218 0.00537
Au4 0.00068 -0.00048 0.00001
Au5 0.00223 0.00229 -0.00113
Au6 -0.00044 -0.01152 -0.01588
Au7 -0.00195 0.00105 0.00036
Au8 -0.00075 0.00560 0.00740
Au9 0.00288 0.00014 -0.00176
Au10 -0.00394 -0.00002 0.00204
Au11 0.00021 0.00016 -0.00083
Au12 0.00680 -0.00161 -0.00317
Au13 0.00074 -0.00016 -0.00054
Au14 -0.00150 -0.00041 -0.00041
Au15 -0.00116 0.00009 -0.00057
Au16 0.00004 -0.00011 0.00007
Au17 0.00139 0.00046 -0.00177
Au18 -0.00040 -0.00043 0.00128
Au19 -0.00008 0.00005 0.00086
Au20 -0.00054 0.00121 0.00219
Au21 0.00275 0.00157 -0.00264
Au22 0.00045 -0.00298 0.00092
Au23 0.00110 0.00023 0.00058
Au24 -0.00030 -0.00087 -0.00051
Au25 -0.01261 -0.00218 -0.00812
Au26 -0.00301 0.00048 -0.00104
Au27 0.00934 -0.00295 0.00753
Au28 -0.00599 -0.03192 0.00420
Au29 0.00119 0.00028 -0.00037
Au30 -0.00357 -0.00183 0.00127
Au31 -0.00322 -0.00138 0.00248
Au32 0.00126 -0.00117 -0.00085
Au33 0.00282 -0.00117 -0.00201
Au34 -0.00261 -0.00058 0.00194
Au35 -0.00026 0.00112 -0.00028
Au36 0.00021 -0.00021 -0.00087
Hg1 -0.00756 -0.01682 0.00444
Hg2 0.00063 0.00031 -0.00022
Hg3 0.00348 -0.00150 -0.00259
Tl1 -0.00075 0.00118 0.00121
Tl2 -0.00153 -0.00055 0.00139

Au2 moved by 0.00408 0.00077 0.01441
Na1 -0.00029 0.00032 0.00084
Na2 0.01062 0.00478 0.00158
Na3 0.00006 -0.00008 0.00060
Na4 0.00023 -0.00009 -0.00033
Zn1 0.00005 -0.00082 0.00017
Zn2 -0.01034 -0.00973 0.02798
Zn3 -0.00002 0.00055 0.00012
Zn4 -0.00280 0.00093 -0.00443
Zn5 -0.00017 -0.00034 -0.00082
Zn6 0.00049 0.00005 0.00109
Zn7 0.00082 -0.00078 -0.00073
Zn8 0.00050 -0.00056 0.00015
Zn9 0.00096 0.00049 0.00186
Zn10 0.00057 0.00024 0.00043
Zn11 -0.00145 0.00725 0.00534
Zn12 0.00069 0.00042 0.00161
Ag1 -0.00176 0.00058 -0.00004
Ag2 -0.00134 0.00086 0.00171
Ag3 -0.00054 -0.00078 0.00083
Au1 0.00145 0.00074 -0.00078
Au2 -0.01577 -0.00614 -0.07812
Au3 0.00699 -0.00855 0.00566
Au4 0.00054 -0.00045 0.00016
Au5 0.00080 0.00193 0.00003
Au6 -0.00289 0.01708 0.01315
Au7 -0.00118 0.00096 0.00020
Au8 -0.00623 -0.00405 0.02418
Au9 0.00344 0.00044 -0.00187
Au10 -0.00137 0.00014 0.00685
Au11 -0.00002 0.00006 -0.00081
Au12 -0.00656 0.00131 -0.00293
Au13 0.00075 0.00048 -0.00031
Au14 -0.00154 0.00010 -0.00087
Au15 -0.00113 0.00055 -0.00009
Au16 0.00059 -0.00014 0.00030
Au17 0.00117 0.00116 -0.00164
Au18 -0.00062 -0.00024 0.00135
Au19 0.00012 0.00014 0.00117
Au20 -0.00053 -0.00130 -0.00029
Au21 0.00190 -0.00021 -0.00173
Au22 -0.00121 0.00006 0.00021
Au23 0.00118 0.00015 -0.00023
Au24 -0.00022 -0.00037 0.00011
Au25 0.01654 0.00814 0.00590
Au26 -0.00342 0.00093 -0.00118
Au27 0.01163 -0.00671 0.00679
Au28 -0.00215 -0.00167 -0.00690
Au29 0.00137 0.00026 -0.00036
Au30 -0.00280 -0.00184 0.00098
Au31 -0.00092 -0.00036 0.00010
Au32 0.00144 -0.00125 -0.00112
Au33 0.00321 -0.00073 -0.00303
Au34 -0.00259 -0.00070 0.00194
Au35 0.00046 0.00059 -0.00087
Au36 -0.00002 0.00034 -0.00098
Hg1 -0.00176 -0.00372 -0.00325
Hg2 0.00078 -0.00001 -0.00024
Hg3 0.00360 -0.00152 -0.00255
Tl1 -0.00064 0.00094 0.00150
Tl2 -0.00068 0.00016 0.00160

Au2 moved by -0.00408 -0.00077 -0.01441
Na1 -0.00003 0.00044 -0.00045
Na2 -0.01020 -0.00492 -0.00216
Na3 -0.00006 0.00043 0.00047
Na4 0.00007 -0.00004 -0.00040
Zn1 -0.00091 -0.00050 -0.00001
Zn2 0.00914 0.00946 -0.02690
Zn3 0.00019 -0.00005 -0.00065
Zn4 0.00243 0.00006 0.00406
Zn5 -0.00012 -0.00026 0.00038
Zn6 -0.00019 0.00032 0.00086
Zn7 0.00045 -0.00057 -0.00100
Zn8 0.00036 -0.00067 -0.00015
Zn9 -0.00103 -0.00018 -0.00327
Zn10 0.00070 0.00059 -0.00011
Zn11 0.00076 -0.00799 -0.00575
Zn12 0.00089 0.00107 0.00020
Ag1 -0.00160 0.00045 -0.00009
Ag2 -0.00141 0.00070 0.00132
Ag3 0.00099 0.00009 0.00179
Au1 0.00166 0.00077 -0.00132
Au2 0.01387 0.00333 0.07934
Au3 -0.00977 0.00815 -0.00511
Au4 0.00059 -0.00098 -0.00001
Au5 0.00331 0.00174 -0.00149
Au6 -0.00164 -0.01655 -0.01240
Au7 0.00077 0.00184 -0.00035
Au8 0.00777 0.00680 -0.02287
Au9 0.00341 0.00021 -0.00195
Au10 -0.00566 -0.00108 -0.00150
Au11 0.00005 -0.00031 -0.00048
Au12 0.00510 -0.00276 0.00310
Au13 0.00064 -0.00021 -0.00067
Au14 0.00054 -0.00185 0.00084
Au15 -0.00062 -0.00062 0.00036
Au16 -0.00020 0.00038 -0.00051
Au17 0.00170 0.00046 -0.00195
Au18 -0.00056 -0.00025 0.00131
Au19 0.00004 0.00043 0.00042
Au20 -0.00070 0.00168 0.00160
Au21 0.00166 -0.00024 -0.00161
Au22 -0.00091 0.00011 0.00203
Au23 0.00136 0.00016 0.00028
Au24 0.00018 -0.00153 -0.00078
Au25 -0.01493 -0.00954 -0.00654
Au26 -0.00092 -0.00081 0.00060
Au27 -0.01242 0.00844 -0.00621
Au28 0.00196 0.00101 0.00480
Au29 0.00112 0.00050 -0.00083
Au30 -0.00359 -0.00156 0.00112
Au31 0.00146 0.00062 0.00106
Au32 0.00108 -0.00103 -0.00042
Au33 0.00248 -0.00124 0.00002
Au34 -0.00280 -0.00043 0.00176
Au35 -0.00014 0.00115 -0.00027
Au36 -0.00006 -0.00013 -0.00077
Hg1 0.00262 0.00553 0.00258
Hg2 0.00060 0.00026 -0.00031
Hg3 0.00268 -0.00185 -0.00274
Tl1 -0.00077 0.00128 0.00074
Tl2 -0.00141 -0.00029 0.00099

Au3 moved by 0.01500 -0.00008 0.00011
Na1 -0.00003 0.00037 -0.00008
Na2 0.00045 -0.00010 -0.00002
Na3 -0.00077 0.00473 -0.00064
Na4 0.00023 -0.00010 -0.00037
Zn1 -0.00046 -0.00073 0.00010
Zn2 -0.00008 0.00003 0.00024
Zn3 -0.00003 0.00035 0.00111
Zn4 -0.00277 0.00362 -0.00942
Zn5 0.00016 -0.00032 -0.00027
Zn6 0.02784 -0.01075 -0.00933
Zn7 0.00045 -0.00098 -0.00104
Zn8 0.00082 -0.00071 0.00000
Zn9 -0.00256 -0.00076 -0.00126
Zn10 0.00061 0.00037 0.00023
Zn11 -0.00040 -0.00139 -0.00031
Zn12 0.00062 0.00075 0.00072
Ag1 -0.00159 0.00071 0.00026
Ag2 -0.00141 0.00059 0.00151
Ag3 0.00028 -0.00031 0.00126
Au1 0.00153 0.00073 -0.00099
Au2 0.00264 -0.00906 0.00924
Au3 -0.08159 -0.00076 0.00613
Au4 0.01902 0.01347 0.01372
Au5 0.00215 0.00179 -0.00031
Au6 -0.00204 -0.00002 0.00198
Au7 -0.00080 0.00126 -0.00044
Au8 0.02049 -0.01078 -0.00981
Au9 0.00429 0.00033 -0.00330
Au10 -0.00346 -0.00015 0.00285
Au11 0.00231 0.00153 -0.00241
Au12 -0.00075 -0.00073 0.00006
Au13 0.00104 0.00034 -0.00023
Au14 0.00318 -0.01004 0.01009
Au15 -0.00152 0.00091 -0.00086
Au16 0.00036 -0.00036 -0.00018
Au17 -0.00207 0.00076 -0.00183
Au18 -0.00005 -0.00251 0.00111
Au19 0.00007 0.00032 0.00066
Au20 -0.00070 0.00055 0.00092
Au21 0.00188 -0.00007 -0.00176
Au22 -0.00542 -0.00346 -0.00136
Au23 0.00129 0.00028 -0.00008
Au24 -0.00216 0.00213 -0.00629
Au25 -0.00223 0.00378 -0.00156
Au26 -0.00241 0.00041 -0.00042
Au27 -0.00143 0.00200 -0.00080
Au28 -0.00003 -0.00065 -0.00109
Au29 0.00135 0.00051 -0.00059
Au30 -0.00367 -0.00200 0.00100
Au31 0.00044 0.00017 0.00046
Au32 0.00141 -0.00110 -0.00070
Au33 0.00278 -0.00086 -0.00120
Au34 -0.00263 -0.00072 0.00191
Au35 0.00444 0.00375 -0.00287
Au36 0.00007 0.00028 -0.00060
Hg1 0.01928 0.01378 0.00663
Hg2 0.00077 -0.00031 -0.00017
Hg3 0.00326 -0.00179 -0.00243
Tl1 -0.00139 0.00116 0.00140
Tl2 -0.00110 -0.00024 0.00143

Au3 moved by -0.01500 0.00008 -0.00011
Na1 -0.00029 0.00039 0.00048
Na2 -0.00031 -0.00017 -0.00055
Na3 0.00071 -0.00440 0.00172
Na4 0.00007 -0.00003 -0.00037
Zn1 -0.00040 -0.00060 0.00005
Zn2 -0.00048 0.00035 -0.00088
Zn3 0.00022 0.00016 -0.00166
Zn4 0.00247 -0.00263 0.00910
Zn5 -0.00045 -0.00029 -0.00017
Zn6 -0.02953 0.01204 0.01203
Zn7 0.00081 -0.00036 -0.00070
Zn8 0.00002 -0.00051 0.00000
Zn9 0.00249 0.00103 -0.00012
Zn10 0.00066 0.00046 0.00008
Zn11 -0.00037 0.00106 0.00021
Zn12 0.00096 0.00076 0.00107
Ag1 -0.00178 0.00034 -0.00039
Ag2 -0.00135 0.00096 0.00152
Ag3 0.00016 -0.00039 0.00136
Au1 0.00157 0.00079 -0.00111
Au2 -0.00479 0.00590 -0.00707
Au3 0.07983 -0.00009 -0.00495
Au4 -0.01886 -0.01568 -0.01440
Au5 0.00197 0.00186 -0.00116
Au6 -0.00231 -0.00039 -0.00189
Au7 0.00038 0.00156 0.00029
Au8 -0.01827 0.01241 0.01197
Au9 0.00256 0.00032 -0.00049
Au10 -0.00362 -0.00081 0.00243
Au11 -0.00226 -0.00176 0.00107
Au12 -0.00067 -0.00073 0.00003
Au13 0.00034 -0.00008 -0.00075
Au14 -0.00439 0.00869 -0.01056
Au15 -0.00022 -0.00097 0.00112
Au16 0.00004 0.00060 -0.00003
Au17 0.00492 0.00083 -0.00177
Au18 -0.00113 0.00203 0.00156
Au19 0.00009 0.00025 0.00094
Au20 -0.00052 -0.00016 0.00040
Au21 0.00168 -0.00038 -0.00157
Au22 0.00335 0.00353 0.00351
Au23 0.00125 0.00004 0.00011
Au24 0.00202 -0.00402 0.00558
Au25 0.00466 -0.00468 0.00114
Au26 -0.00192 -0.00028 -0.00015
Au27 0.00005 0.00026 0.00099
Au28 -0.00021 -0.00015 -0.00100
Au29 0.00115 0.00027 -0.00059
Au30 -0.00269 -0.00141 0.00111
Au31 0.00008 0.00006 0.00073
Au32 0.00111 -0.00118 -0.00083
Au33 0.00288 -0.00110 -0.00181
Au34 -0.00275 -0.00041 0.00179
Au35 -0.00414 -0.00208 0.00176
Au36 -0.00016 -0.00007 -0.00114
Hg1 -0.01722 -0.01128 -0.00680
Hg2 0.00060 0.00056 -0.00037
Hg3 0.00301 -0.00157 -0.00286
Tl1 -0.00003 0.00105 0.00083
Tl2 -0.00100 0.00011 0.00113

Au3 moved by 0.00260 0.01477 -0.00007
Na1 -0.00018 0.00036 0.00018
Na2 0.00005 -0.00003 -0.00032
Na3 0.00501 0.01788 -0.00474
Na4 0.00014 0.00001 -0.00037
Zn1 -0.00046 0.00000 -0.00047
Zn2 -0.00009 0.00035 -0.00053
Zn3 0.00006 -0.00008 0.00023
Zn4 0.00295 0.00012 -0.01400
Zn5 -0.00018 -0.00004 -0.00026
Zn6 -0.00716 -0.00153 0.00277
Zn7 0.00071 -0.00083 -0.00050
Zn8 -0.00002 -0.00061 0.00005
Zn9 -0.00134 0.00437 0.00589
Zn10 0.00059 0.00043 0.00025
Zn11 -0.00159 0.00150 0.00025
Zn12 0.00081 0.00095 0.00073
Ag1 -0.00122 0.00081 0.00010
Ag2 -0.00161 -0.00006 0.00193
Ag3 0.00032 -0.00026 0.00145
Au1 0.00191 0.00076 -0.00072
Au2 -0.00840 0.00048 -0.00410
Au3 -0.01571 -0.07057 -0.00233
Au4 0.01765 0.00363 0.00977
Au5 0.00196 0.00186 0.00006
Au6 -0.00171 -0.00073 0.00092
Au7 -0.00013 0.00123 -0.00045
Au8 -0.00800 0.00094 0.00439
Au9 0.00320 0.00001 -0.00165
Au10 -0.00321 -0.00039 0.00265
Au11 0.00114 0.00036 -0.00128
Au12 -0.00072 -0.00059 0.00013
Au13 0.00086 0.00037 -0.00052
Au14 -0.00465 0.00109 -0.00372
Au15 -0.00014 -0.00041 0.00065
Au16 -0.00010 0.00008 0.00005
Au17 0.00058 0.00031 -0.00224
Au18 -0.00233 0.00289 0.00154
Au19 0.00006 0.00049 0.00051
Au20 -0.00031 0.00026 0.00059
Au21 0.00162 0.00006 -0.00146
Au22 -0.00328 0.01328 0.01516
Au23 0.00123 0.00042 -0.00016
Au24 0.00151 -0.00353 -0.00379
Au25 0.00504 0.02267 -0.00362
Au26 -0.00182 0.00005 0.00021
Au27 0.00030 0.00054 0.00074
Au28 -0.00037 -0.00006 -0.00098
Au29 0.00125 0.00064 -0.00060
Au30 -0.00295 -0.00147 0.00066
Au31 0.00033 -0.00008 0.00019
Au32 0.00127 -0.00102 -0.00070
Au33 0.00264 -0.00085 -0.00159
Au34 -0.00300 -0.00018 0.00198
Au35 0.00425 0.00213 -0.00238
Au36 -0.00046 -0.00127 -0.00242
Hg1 0.01200 0.00367 0.00233
Hg2 0.00065 0.00058 -0.00030
Hg3 0.00319 -0.00169 -0.00247
Tl1 -0.00113 0.00083 0.00113
Tl2 -0.00105 -0.00010 0.00115

Au3 moved by -0.00260 -0.01477 0.00007
Na1 -0.00014 0.00040 0.00022
Na2 0.00010 -0.00024 -0.00025
Na3 -0.00476 -0.01665 0.00551
Na4 0.00016 -0.00014 -0.00036
Zn1 -0.00040 -0.00132 0.00062
Zn2 -0.00048 0.00004 -0.00011
Zn3 0.00013 0.00059 -0.00078
Zn4 -0.00343 0.00098 0.01401
Zn5 -0.00011 -0.00058 -0.00019
Zn6 0.00745 0.00182 -0.00083
Zn7 0.00054 -0.00050 -0.00122
Zn8 0.00087 -0.00062 -0.00005
Zn9 0.00136 -0.00430 -0.00761
Zn10 0.00068 0.00041 0.00006
Zn11 0.00086 -0.00182 -0.00036
Zn12 0.00077 0.00055 0.00107
Ag1 -0.00214 0.00024 -0.00023
Ag2 -0.00114 0.00163 0.00109
Ag3 0.00012 -0.00044 0.00117
Au1 0.00120 0.00076 -0.00138
Au2 0.00627 -0.00337 0.00609
Au3 0.01373 0.07028 0.00244
Au4 -0.01720 -0.00511 -0.01002
Au5 0.00217 0.00178 -0.00153
Au6 -0.00263 0.00030 -0.00086
Au7 -0.00028 0.00159 0.00030
Au8 0.00908 0.00151 -0.00154
Au9 0.00368 0.00064 -0.00219
Au10 -0.00386 -0.00056 0.00264
Au11 -0.00112 -0.00062 -0.00002
Au12 -0.00070 -0.00087 -0.00004
Au13 0.00054 -0.00011 -0.00045
Au14 0.00348 -0.00277 0.00356
Au15 -0.00160 0.00036 -0.00039
Au16 0.00050 0.00015 -0.00025
Au17 0.00227 0.00132 -0.00134
Au18 0.00112 -0.00336 0.00112
Au19 0.00009 0.00009 0.00108
Au20 -0.00092 0.00013 0.00073
Au21 0.00194 -0.00051 -0.00188
Au22 0.00100 -0.01249 -0.01208
Au23 0.00131 -0.00010 0.00018
Au24 -0.00158 0.00153 0.00319
Au25 -0.00297 -0.02545 0.00352
Au26 -0.00252 0.00009 -0.00078
Au27 -0.00169 0.00172 -0.00054
Au28 0.00013 -0.00074 -0.00111
Au29 0.00125 0.00010 -0.00060
Au30 -0.00343 -0.00191 0.00146
Au31 0.00018 0.00030 0.00103
Au32 0.00125 -0.00127 -0.00084
Au33 0.00305 -0.00111 -0.00142
Au34 -0.00238 -0.00096 0.00172
Au35 -0.00393 -0.00037 0.00124
Au36 0.00037 0.00147 0.00067
Hg1 -0.01071 -0.00184 -0.00291
Hg2 0.00072 -0.00032 -0.00025
Hg3 0.00308 -0.00169 -0.00282
Tl1 -0.00029 0.00139 0.00110
Tl2 -0.00104 -0.00003 0.00141

Au3 moved by 0.00408 0.00077 0.01441
Na1 -0.00036 0.00048 0.00046
Na2 0.00038 -0.00015 -0.00012
Na3 -0.00128 -0.00245 -0.00010
Na4 0.00019 -0.00011 -0.00028
Zn1 -0.00066 -0.00028 0.00016
Zn2 -0.00021 0.00011 0.00040
Zn3 0.00127 0.00065 0.00242
Zn4 -0.01065 -0.01139 0.03294
Zn5 0.00001 -0.00036 0.00007
Zn6 -0.00225 0.00051 -0.00376
Zn7 0.00074 -0.00068 -0.00061
Zn8 0.00095 -0.00069 -0.00001
Zn9 -0.00120 0.00689 0.00410
Zn10 0.00070 0.00044 0.00019
Zn11 -0.00043 0.00000 -0.00054
Zn12 0.00049 0.00062 0.00105
Ag1 -0.00141 0.00065 0.00032
Ag2 -0.00149 0.00112 0.00149
Ag3 0.00026 -0.00035 0.00134
Au1 0.00140 0.00072 -0.00106
Au2 0.00807 -0.00988 0.00623
Au3 -0.01688 -0.00817 -0.08823
Au4 0.01978 0.01074 0.00808
Au5 0.00246 0.00218 -0.00211
Au6 -0.00028 0.00023 0.00530
Au7 -0.00017 0.00098 -0.00003
Au8 -0.00581 0.00255 -0.00254
Au9 0.00210 0.00044 -0.00096
Au10 -0.00330 -0.00034 0.00230
Au11 -0.00082 -0.00054 -0.00066
Au12 -0.00061 -0.00076 -0.00039
Au13 0.00099 0.00010 -0.00006
Au14 0.00752 -0.01036 0.00577
Au15 -0.00177 0.00100 -0.00090
Au16 0.00024 0.00020 0.00024
Au17 0.00036 0.00031 -0.00196
Au18 -0.00112 -0.00042 0.00052
Au19 -0.00014 0.00004 0.00105
Au20 -0.00034 0.00061 0.00113
Au21 0.00183 -0.00024 -0.00146
Au22 -0.00331 0.01907 0.01582
Au23 0.00120 0.00012 0.00032
Au24 -0.00800 -0.00746 0.02423
Au25 -0.00058 -0.00049 -0.00583
Au26 -0.00239 0.00088 -0.00057
Au27 -0.00178 0.00201 -0.00096
Au28 -0.00023 -0.00054 -0.00101
Au29 0.00122 0.00012 -0.00043
Au30 -0.00326 -0.00182 0.00098
Au31 0.00018 0.00048 0.00041
Au32 0.00139 -0.00120 -0.00089
Au33 0.00281 -0.00108 -0.00111
Au34 -0.00281 -0.00050 0.00187
Au35 -0.00099 0.00043 -0.00089
Au36 0.00001 -0.00183 -0.00197
Hg1 0.01649 0.00872 0.00156
Hg2 0.00049 -0.00028 -0.00020
Hg3 0.00300 -0.00186 -0.00254
Tl1 -0.00092 0.00098 0.00092
Tl2 -0.00106 -0.00011 0.00052

Au3 moved by -0.00408 -0.00077 -0.01441
Na1 0.00004 0.00027 -0.00006
Na2 -0.00024 -0.00011 -0.00046
Na3 0.00127 0.00278 0.00120
Na4 0.00011 -0.00002 -0.00045
Zn1 -0.00020 -0.00105 0.00002
Zn2 -0.00036 0.00027 -0.00103
Zn3 -0.00112 -0.00015 -0.00303
Zn4 0.00950 0.01159 -0.03135
Zn5 -0.00030 -0.00025 -0.00051
Zn6 0.00265 -0.00017 0.00567
Zn7 0.00053 -0.00065 -0.00112
Zn8 -0.00010 -0.00052 0.00002
Zn9 0.00123 -0.00695 -0.00569
Zn10 0.00057 0.00040 0.00012
Zn11 -0.00032 -0.00031 0.00043
Zn12 0.00110 0.00088 0.00075
Ag1 -0.00194 0.00040 -0.00046
Ag2 -0.00127 0.00044 0.00154
Ag3 0.00018 -0.00035 0.00129
Au1 0.00170 0.00080 -0.00103
Au2 -0.00998 0.00663 -0.00416
Au3 0.01515 0.00716 0.08849
Au4 -0.01962 -0.01271 -0.00827
Au5 0.00168 0.00147 0.00063
Au6 -0.00401 -0.00063 -0.00512
Au7 -0.00023 0.00183 -0.00013
Au8 0.00679 -0.00015 0.00552
Au9 0.00475 0.00022 -0.00285
Au10 -0.00378 -0.00063 0.00296
Au11 0.00085 0.00028 -0.00062
Au12 -0.00082 -0.00070 0.00047
Au13 0.00039 0.00016 -0.00092
Au14 -0.00903 0.00912 -0.00613
Au15 0.00004 -0.00107 0.00117
Au16 0.00015 0.00004 -0.00045
Au17 0.00249 0.00131 -0.00162
Au18 -0.00006 -0.00009 0.00214
Au19 0.00030 0.00055 0.00053
Au20 -0.00088 -0.00023 0.00019
Au21 0.00173 -0.00023 -0.00187
Au22 0.00100 -0.01789 -0.01283
Au23 0.00134 0.00020 -0.00030
Au24 0.00854 0.00595 -0.02663
Au25 0.00297 -0.00031 0.00540
Au26 -0.00194 -0.00074 0.00000
Au27 0.00039 0.00025 0.00114
Au28 0.00000 -0.00026 -0.00107
Au29 0.00127 0.00065 -0.00075
Au30 -0.00313 -0.00156 0.00114
Au31 0.00034 -0.00025 0.00080
Au32 0.00113 -0.00108 -0.00065
Au33 0.00288 -0.00088 -0.00190
Au34 -0.00258 -0.00063 0.00183
Au35 0.00135 0.00132 -0.00028
Au36 -0.00010 0.00204 0.00021
Hg1 -0.01503 -0.00666 -0.00223
Hg2 0.00088 0.00054 -0.00035
Hg3 0.00328 -0.00151 -0.00274
Tl1 -0.00049 0.00124 0.00133
Tl2 -0.00102 -0.00001 0.00205

Au4 moved by 0.01500 -0.00008 0.00011
Na1 0.00003 0.00052 0.00037
Na2 0.00025 -0.00019 -0.00049
Na3 0.00019 0.00036 0.00058
Na4 0.00041 0.00009 -0.00025
Zn1 -0.00030 -0.00082 0.00049
Zn2 -0.00022 0.00015 -0.00015
Zn3 -0.00241 0.00263 -0.00693
Zn4 -0.00060 0.00053 0.00130
Zn5 -0.00006 -0.00036 -0.00021
Zn6 -0.00214 -0.00051 0.00080
Zn7 0.00054 -0.00058 -0.00094
Zn8 0.00030 -0.00194 -0.00022
Zn9 0.03082 -0.01132 -0.01245
Zn10 0.00081 0.00031 0.00012
Zn11 0.00027 -0.00026 -0.00036
Zn12 0.00050 0.00036 0.00071
Ag1 -0.00143 0.00065 0.00014
Ag2 -0.00132 0.00062 0.00155
Ag3 -0.00122 0.00485 -0.00093
Au1 0.00398 -0.00526 0.00532
Au2 -0.00113 -0.00154 0.00087
Au3 0.01823 0.01447 0.01517
Au4 -0.07919 -0.00431 0.00071
Au5 0.00247 0.00221 0.00070
Au6 -0.00188 -0.00022 0.00037
Au7 0.01158 -0.00606 -0.00747
Au8 -0.00035 0.00103 0.00083
Au9 0.00357 0.00054 -0.00169
Au10 -0.00282 -0.00042 0.00130
Au11 0.00000 -0.00021 -0.00059
Au12 0.00192 0.00084 -0.00150
Au13 0.00036 0.00064 -0.00070
Au14 -0.00413 0.00369 -0.00140
Au15 -0.00066 -0.00028 0.00004
Au16 -0.00058 0.00124 -0.00111
Au17 0.00088 0.00070 -0.00193
Au18 -0.00050 -0.00062 0.00154
Au19 0.00015 0.00018 0.00074
Au20 -0.00049 0.00024 0.00059
Au21 0.00182 -0.00046 -0.00165
Au22 -0.00127 0.00028 0.00139
Au23 0.00142 0.00032 0.00035
Au24 0.00404 0.00199 -0.00268
Au25 0.00656 -0.01147 0.01179
Au26 -0.00186 0.00017 0.00002
Au27 -0.00076 0.00076 0.00000
Au28 -0.00093 0.00045 -0.00208
Au29 0.00174 -0.00192 -0.00080
Au30 -0.00550 -0.00111 0.00146
Au31 0.00023 0.00035 0.00078
Au32 0.00127 -0.00110 -0.00086
Au33 -0.00149 -0.00505 -0.00436
Au34 -0.00282 -0.00076 0.00185
Au35 -0.00150 0.00318 -0.00810
Au36 0.00007 0.00011 -0.00096
Hg1 -0.00158 0.00122 -0.00087
Hg2 0.00078 -0.00001 -0.00008
Hg3 0.00318 -0.00185 -0.00216
Tl1 0.02182 0.01333 0.01070
Tl2 -0.00104 -0.00034 0.00134

Au4 moved by -0.01500 0.00008 -0.00011
Na1 -0.00035 0.00024 0.00003
Na2 -0.00010 -0.00007 -0.00008
Na3 -0.00019 0.00000 0.00050
Na4 -0.00012 -0.00023 -0.00048
Zn1 -0.00056 -0.00050 -0.00035
Zn2 -0.00035 0.00023 -0.00051
Zn3 0.00249 -0.00212 0.00635
Zn4 0.00015 0.00048 -0.00164
Zn5 -0.00023 -0.00025 -0.00024
Zn6 0.00246 0.00092 0.00119
Zn7 0.00073 -0.00077 -0.00080
Zn8 0.00057 0.00073 0.00022
Zn9 -0.02876 0.01074 0.01029
Zn10 0.00045 0.00052 0.00019
Zn11 -0.00101 -0.00006 0.00025
Zn12 0.00109 0.00114 0.00108
Ag1 -0.00194 0.00039 -0.00027
Ag2 -0.00144 0.00094 0.00148
Ag3 0.00173 -0.00560 0.00359
Au1 -0.00099 0.00704 -0.00770
Au2 -0.00119 -0.00129 0.00093
Au3 -0.01965 -0.01451 -0.01356
Au4 0.07917 0.00331 -0.00082
Au5 0.00167 0.00144 -0.00219
Au6 -0.00246 -0.00019 -0.00029
Au7 -0.01273 0.00938 0.00779
Au8 0.00142 0.00132 0.00203
Au9 0.00330 0.00010 -0.00214
Au10 -0.00424 -0.00054 0.00395
Au11 0.00002 -0.00005 -0.00070
Au12 -0.00338 -0.00234 0.00163
Au13 0.00103 -0.00038 -0.00027
Au14 0.00304 -0.00548 0.00135
Au15 -0.00108 0.00022 0.00022
Au16 0.00098 -0.00100 0.00091
Au17 0.00197 0.00093 -0.00165
Au18 -0.00068 0.00012 0.00113
Au19 0.00001 0.00040 0.00084
Au20 -0.00074 0.00016 0.00072
Au21 0.00174 0.00000 -0.00168
Au22 -0.00083 -0.00009 0.00087
Au23 0.00113 0.00001 -0.00033
Au24 -0.00406 -0.00383 0.00198
Au25 -0.00398 0.01005 -0.01174
Au26 -0.00247 -0.00003 -0.00059
Au27 -0.00063 0.00151 0.00019
Au28 0.00069 -0.00125 -0.00001
Au29 0.00076 0.00267 -0.00039
Au30 -0.00085 -0.00224 0.00068
Au31 0.00028 -0.00012 0.00040
Au32 0.00125 -0.00119 -0.00068
Au33 0.00710 0.00322 0.00148
Au34 -0.00256 -0.00037 0.00184
Au35 0.00193 -0.00147 0.00702
Au36 -0.00015 0.00010 -0.00079
Hg1 0.00245 0.00056 0.00014
Hg2 0.00060 0.00028 -0.00047
Hg3 0.00310 -0.00152 -0.00312
Tl1 -0.02456 -0.01183 -0.00905
Tl2 -0.00106 0.00022 0.00124

Au4 moved by 0.00260 0.01477 -0.00007
Na1 -0.00030 0.00053 0.00009
Na2 0.00011 -0.00018 -0.00021
Na3 0.00028 0.00052 0.00058
Na4 0.00030 0.00018 -0.00015
Zn1 -0.00031 -0.00060 -0.00005
Zn2 -0.00030 0.00061 -0.00036
Zn3 0.00242 -0.00063 -0.01166
Zn4 -0.00037 0.00019 0.00033
Zn5 -0.00024 -0.00019 -0.00003
Zn6 -0.00105 0.00402 0.00716
Zn7 0.00063 -0.00048 -0.00095
Zn8 -0.00076 0.00087 0.00035
Zn9 -0.00699 -0.00195 0.00111
Zn10 0.00062 0.00067 0.00021
Zn11 -0.00083 0.00003 -0.00015
Zn12 0.00055 0.00067 0.00107
Ag1 -0.00156 0.00042 -0.00039
Ag2 -0.00148 0.00119 0.00137
Ag3 0.00594 0.01946 -0.00565
Au1 -0.00473 0.00230 -0.00535
Au2 -0.00099 -0.00170 0.00113
Au3 0.01665 0.00398 0.01093
Au4 -0.01745 -0.07224 -0.00238
Au5 0.00233 0.00140 -0.00041
Au6 -0.00218 0.00005 0.00055
Au7 -0.00610 0.00121 0.00200
Au8 0.00045 0.00088 0.00087
Au9 0.00391 0.00032 -0.00180
Au10 -0.00384 -0.00104 0.00286
Au11 -0.00006 -0.00008 -0.00075
Au12 0.00104 -0.00015 -0.00054
Au13 0.00102 0.00016 -0.00001
Au14 0.00352 0.02831 -0.00493
Au15 -0.00115 0.00021 0.00012
Au16 0.00111 -0.00028 0.00056
Au17 0.00126 0.00091 -0.00202
Au18 -0.00104 -0.00114 0.00170
Au19 -0.00013 0.00048 0.00095
Au20 -0.00055 -0.00001 0.00025
Au21 0.00159 0.00008 -0.00155
Au22 -0.00104 0.00020 0.00091
Au23 0.00099 -0.00104 -0.00152
Au24 0.00390 0.00035 -0.00226
Au25 -0.00693 0.00283 -0.00701
Au26 -0.00211 0.00022 -0.00051
Au27 -0.00105 0.00119 0.00016
Au28 0.00068 -0.00081 -0.00042
Au29 -0.00076 0.00339 -0.00043
Au30 -0.00360 -0.00192 0.00087
Au31 0.00060 0.00001 0.00053
Au32 0.00113 -0.00099 -0.00104
Au33 0.00048 0.01062 0.01514
Au34 -0.00273 -0.00061 0.00211
Au35 0.00196 -0.00326 -0.00562
Au36 -0.00007 0.00032 -0.00100
Hg1 -0.00012 0.00049 -0.00083
Hg2 0.00067 -0.00083 0.00053
Hg3 0.00314 -0.00152 -0.00235
Tl1 0.01447 0.00267 0.00665
Tl2 -0.00096 -0.00025 0.00124

Au4 moved by -0.00260 -0.01477 0.00007
Na1 -0.00003 0.00022 0.00031
Na2 0.00003 -0.00009 -0.00037
Na3 -0.00027 -0.00016 0.00050
Na4 -0.00001 -0.00031 -0.00059
Zn1 -0.00055 -0.00073 0.00019
Zn2 -0.00026 -0.00023 -0.00030
Zn3 -0.00221 0.00105 0.01082
Zn4 -0.00006 0.00081 -0.00067
Zn5 -0.00006 -0.00042 -0.00041
Zn6 0.00131 -0.00345 -0.00488
Zn7 0.00064 -0.00087 -0.00079
Zn8 0.00158 -0.00209 -0.00035
Zn9 0.00694 0.00234 -0.00245
Zn10 0.00063 0.00017 0.00010
Zn11 0.00008 -0.00034 0.00004
Zn12 0.00105 0.00082 0.00071
Ag1 -0.00180 0.00063 0.00024
Ag2 -0.00127 0.00037 0.00167
Ag3 -0.00592 -0.02164 0.00882
Au1 0.00768 -0.00074 0.00311
Au2 -0.00135 -0.00114 0.00067
Au3 -0.01836 -0.00474 -0.00973
Au4 0.01825 0.07053 0.00298
Au5 0.00181 0.00226 -0.00106
Au6 -0.00215 -0.00047 -0.00048
Au7 0.00562 0.00155 -0.00213
Au8 0.00059 0.00148 0.00199
Au9 0.00295 0.00032 -0.00203
Au10 -0.00324 0.00008 0.00243
Au11 0.00009 -0.00017 -0.00054
Au12 -0.00247 -0.00131 0.00063
Au13 0.00037 0.00010 -0.00096
Au14 -0.00424 -0.02798 0.00450
Au15 -0.00058 -0.00025 0.00014
Au16 -0.00072 0.00052 -0.00077
Au17 0.00161 0.00072 -0.00158
Au18 -0.00014 0.00069 0.00097
Au19 0.00029 0.00011 0.00065
Au20 -0.00068 0.00040 0.00103
Au21 0.00196 -0.00055 -0.00178
Au22 -0.00109 -0.00002 0.00134
Au23 0.00155 0.00137 0.00154
Au24 -0.00392 -0.00227 0.00158
Au25 0.00953 -0.00390 0.00680
Au26 -0.00223 -0.00008 -0.00006
Au27 -0.00035 0.00108 0.00003
Au28 -0.00091 0.00001 -0.00166
Au29 0.00329 -0.00265 -0.00076
Au30 -0.00274 -0.00146 0.00125
Au31 -0.00008 0.00022 0.00065
Au32 0.00139 -0.00129 -0.00048
Au33 0.00537 -0.01312 -0.01898
Au34 -0.00268 -0.00054 0.00159
Au35 -0.00158 0.00510 0.00439
Au36 -0.00001 -0.00012 -0.00076
Hg1 0.00097 0.00130 0.00011
Hg2 0.00072 0.00105 -0.00107
Hg3 0.00313 -0.00185 -0.00292
Tl1 -0.01635 -0.00044 -0.00458
Tl2 -0.00114 0.00013 0.00134

Au4 moved by 0.00408 0.00077 0.01441
Na1 -0.00001 0.00048 0.00037
Na2 -0.00014 -0.00004 0.00000
Na3 0.00012 0.00028 0.00052
Na4 0.00032 0.00018 -0.00010
Zn1 -0.00047 -0.00073 0.00056
Zn2 -0.00034 0.00040 0.00003
Zn3 -0.00697 -0.00881 0.02381
Zn4 0.00093 0.00113 0.00257
Zn5 -0.00011 -0.00033 -0.00016
Zn6 -0.00089 0.00632 0.00463
Zn7 0.00042 -0.00081 -0.00071
Zn8 0.00036 -0.00061 -0.00037
Zn9 -0.00299 0.00064 -0.00525
Zn10 0.00064 0.00026 0.00046
Zn11 0.00031 -0.00032 -0.00024
Zn12 0.00080 0.00076 0.00099
Ag1 -0.00148 0.00029 0.00002
Ag2 -0.00139 0.00052 0.00168
Ag3 -0.00214 -0.00418 -0.00149
Au1 0.00846 -0.00547 0.00265
Au2 -0.00115 -0.00140 0.00098
Au3 0.01869 0.01119 0.00884
Au4 -0.02015 -0.00852 -0.08017
Au5 0.00406 0.00214 0.00327
Au6 -0.00187 0.00014 -0.00122
Au7 -0.00517 0.00271 -0.00343
Au8 0.00063 0.00069 0.00125
Au9 0.00375 0.00057 -0.00191
Au10 -0.00482 -0.00039 0.00342
Au11 0.00011 -0.00023 -0.00117
Au12 -0.00175 -0.00117 0.00048
Au13 0.00036 0.00094 -0.00077
Au14 -0.00267 -0.00265 -0.00543
Au15 -0.00092 -0.00006 0.00019
Au16 -0.00106 0.00123 -0.00111
Au17 0.00120 0.00052 -0.00176
Au18 -0.00058 -0.00033 0.00155
Au19 0.00012 0.00032 0.00078
Au20 -0.00067 0.00057 0.00040
Au21 0.00168 -0.00013 -0.00157
Au22 -0.00104 -0.00002 0.00135
Au23 0.00139 -0.00174 -0.00119
Au24 -0.00119 -0.00153 -0.00089
Au25 0.01223 -0.01232 0.00806
Au26 -0.00175 -0.00001 0.00017
Au27 -0.00080 0.00126 0.00047
Au28 -0.00124 0.00067 -0.00206
Au29 0.00110 0.00023 -0.00155
Au30 -0.00374 -0.00198 0.00087
Au31 0.00045 0.00029 0.00107
Au32 0.00108 -0.00128 -0.00058
Au33 0.00107 0.01729 0.01402
Au34 -0.00298 -0.00080 0.00205
Au35 -0.00905 -0.00413 0.02667
Au36 -0.00011 0.00001 -0.00053
Hg1 -0.00047 0.00067 -0.00115
Hg2 0.00064 0.00034 -0.00033
Hg3 0.00279 -0.00169 -0.00385
Tl1 0.01730 0.00898 0.00352
Tl2 -0.00098 -0.00036 0.00129

Au4 moved by -0.00408 -0.00077 -0.01441
Na1 -0.00032 0.00028 0.00003
Na2 0.00028 -0.00022 -0.00057
Na3 -0.00012 0.00008 0.00055
Na4 -0.00002 -0.00032 -0.00064
Zn1 -0.00039 -0.00059 -0.00043
Zn2 -0.00022 -0.00003 -0.00070
Zn3 0.00769 0.00998 -0.02595
Zn4 -0.00133 -0.00013 -0.00285
Zn5 -0.00018 -0.00028 -0.00028
Zn6 0.00114 -0.00566 -0.00252
Zn7 0.00084 -0.00053 -0.00103
Zn8 0.00050 -0.00062 0.00038
Zn9 0.00285 -0.00031 0.00395
Zn10 0.00062 0.00058 -0.00014
Zn11 -0.00105 0.00000 0.00013
Zn12 0.00078 0.00073 0.00080
Ag1 -0.00188 0.00075 -0.00016
Ag2 -0.00136 0.00104 0.00135
Ag3 0.00255 0.00349 0.00406
Au1 -0.00568 0.00732 -0.00495
Au2 -0.00119 -0.00143 0.00082
Au3 -0.02012 -0.01146 -0.00771
Au4 0.02070 0.00761 0.08048
Au5 0.00003 0.00150 -0.00486
Au6 -0.00246 -0.00055 0.00131
Au7 0.00478 0.00008 0.00319
Au8 0.00039 0.00168 0.00161
Au9 0.00312 0.00009 -0.00189
Au10 -0.00223 -0.00058 0.00184
Au11 -0.00008 -0.00003 -0.00013
Au12 0.00033 -0.00029 -0.00041
Au13 0.00103 -0.00068 -0.00021
Au14 0.00163 0.00078 0.00542
Au15 -0.00082 0.00000 0.00007
Au16 0.00146 -0.00099 0.00092
Au17 0.00166 0.00110 -0.00182
Au18 -0.00060 -0.00018 0.00112
Au19 0.00004 0.00026 0.00082
Au20 -0.00056 -0.00018 0.00091
Au21 0.00188 -0.00035 -0.00176
Au22 -0.00109 0.00021 0.00090
Au23 0.00116 0.00207 0.00123
Au24 0.00112 -0.00038 0.00025
Au25 -0.00932 0.01074 -0.00810
Au26 -0.00258 0.00014 -0.00074
Au27 -0.00060 0.00101 -0.00028
Au28 0.00100 -0.00146 -0.00004
Au29 0.00140 0.00055 0.00036
Au30 -0.00261 -0.00140 0.00124
Au31 0.00007 -0.00005 0.00012
Au32 0.00145 -0.00102 -0.00096
Au33 0.00481 -0.02027 -0.01783
Au34 -0.00241 -0.00034 0.00165
Au35 0.00878 0.00553 -0.02610
Au36 0.00003 0.00020 -0.00122
Hg1 0.00131 0.00111 0.00042
Hg2 0.00074 -0.00008 -0.00022
Hg3 0.00348 -0.00169 -0.00144
Tl1 -0.01932 -0.00703 -0.00127
Tl2 -0.00112 0.00024 0.00129

Au5 moved by 0.01500 -0.00008 0.00011
Na1 0.00514 -0.00124 -0.00238
Na2 0.00053 -0.00014 -0.00008
Na3 0.00004 0.00018 0.00057
Na4 0.00003 0.00261 -0.00115
Zn1 -0.00390 0.00161 -0.00053
Zn2 0.01611 -0.01325 -0.00885
Zn3 0.01196 0.00751 0.00953
Zn4 -0.00377 0.00121 -0.00383
Zn5 0.00016 -0.00017 -0.00021
Zn6 0.00028 0.00016 0.00115
Zn7 0.00068 -0.00107 -0.00067
Zn8 0.00036 -0.00051 0.00023
Zn9 0.00007 0.00019 -0.00061
Zn10 0.00068 0.00050 0.00024
Zn11 -0.00024 -0.00012 -0.00018
Zn12 0.00110 0.00069 0.00082
Ag1 -0.00183 0.00011 0.00011
Ag2 -0.00145 0.00064 0.00134
Ag3 0.00036 -0.00032 0.00161
Au1 -0.00085 -0.00004 -0.00094
Au2 -0.00050 -0.00171 -0.00059
Au3 -0.00109 -0.00052 0.00077
Au4 0.00095 -0.00050 0.00208
Au5 -0.05061 0.00698 0.00036
Au6 0.01035 0.00872 -0.00859
Au7 -0.00016 0.00157 0.00007
Au8 0.00024 0.00128 0.00136
Au9 0.00949 -0.00797 0.00497
Au10 -0.00101 -0.00038 0.00313
Au11 -0.00006 -0.00053 -0.00067
Au12 -0.00028 -0.00082 0.00051
Au13 0.00078 -0.00018 -0.00065
Au14 0.00003 -0.00089 0.00000
Au15 -0.00079 -0.00001 0.00010
Au16 0.00086 -0.00188 -0.00039
Au17 0.00077 0.00198 -0.00306
Au18 -0.00062 -0.00042 0.00131
Au19 -0.00001 0.00041 0.00065
Au20 -0.00035 0.00097 0.00100
Au21 0.00141 0.00019 -0.00209
Au22 -0.00133 0.00049 0.00080
Au23 0.00170 -0.00152 -0.00035
Au24 -0.00078 -0.00170 -0.00089
Au25 0.00149 -0.00020 -0.00004
Au26 -0.00216 0.00015 -0.00061
Au27 -0.00433 0.00073 -0.00012
Au28 -0.00069 -0.00051 -0.00110
Au29 0.00071 0.00161 -0.00191
Au30 -0.00213 -0.00127 0.00056
Au31 -0.00342 -0.00039 0.00068
Au32 0.00104 -0.00149 -0.00066
Au33 0.00595 -0.00744 0.00564
Au34 -0.00277 -0.00087 0.00206
Au35 0.00082 0.00137 0.00153
Au36 0.00012 -0.00021 -0.00087
Hg1 0.00036 0.00050 0.00022
Hg2 0.00057 -0.00009 -0.00015
Hg3 0.01273 0.00398 -0.00265
Tl1 -0.00169 0.00211 0.00037
Tl2 -0.00106 -0.00010 0.00103

Au5 moved by -0.01500 0.00008 -0.00011
Na1 -0.00574 0.00210 0.00293
Na2 -0.00039 -0.00012 -0.00050
Na3 -0.00005 0.00017 0.00051
Na4 0.00030 -0.00275 0.00042
Zn1 0.00302 -0.00300 0.00070
Zn2 -0.01569 0.01277 0.00764
Zn3 -0.01106 -0.00651 -0.00946
Zn4 0.00328 -0.00020 0.00352
Zn5 -0.00046 -0.00044 -0.00024
Zn6 0.00003 0.00022 0.00079
Zn7 0.00058 -0.00028 -0.00107
Zn8 0.00050 -0.00070 -0.00022
Zn9 -0.00010 0.00012 -0.00072
Zn10 0.00059 0.00034 0.00007
Zn11 -0.00051 -0.00019 0.00007
Zn12 0.00051 0.00080 0.00097
Ag1 -0.00153 0.00093 -0.00025
Ag2 -0.00130 0.00091 0.00167
Ag3 0.00008 -0.00037 0.00101
Au1 0.00401 0.00151 -0.00124
Au2 -0.00183 -0.00113 0.00236
Au3 -0.00127 -0.00028 0.00002
Au4 0.00016 -0.00092 -0.00192
Au5 0.05342 -0.00314 -0.00116
Au6 -0.01415 -0.00872 0.00823
Au7 -0.00023 0.00124 -0.00024
Au8 0.00077 0.00109 0.00152
Au9 -0.00287 0.00902 -0.00921
Au10 -0.00597 -0.00059 0.00217
Au11 0.00008 0.00027 -0.00062
Au12 -0.00115 -0.00064 -0.00043
Au13 0.00060 0.00044 -0.00033
Au14 -0.00104 -0.00085 -0.00004
Au15 -0.00095 -0.00005 0.00016
Au16 -0.00047 0.00211 0.00019
Au17 0.00211 -0.00035 -0.00054
Au18 -0.00055 -0.00007 0.00135
Au19 0.00017 0.00018 0.00094
Au20 -0.00087 -0.00056 0.00033
Au21 0.00215 -0.00066 -0.00125
Au22 -0.00079 -0.00031 0.00144
Au23 0.00083 0.00185 0.00038
Au24 0.00072 -0.00020 0.00021
Au25 0.00086 -0.00080 -0.00038
Au26 -0.00218 -0.00003 0.00004
Au27 0.00296 0.00156 0.00031
Au28 0.00047 -0.00027 -0.00098
Au29 0.00178 -0.00084 0.00072
Au30 -0.00428 -0.00214 0.00158
Au31 0.00396 0.00063 0.00047
Au32 0.00148 -0.00079 -0.00087
Au33 -0.00011 0.00521 -0.00834
Au34 -0.00262 -0.00026 0.00164
Au35 -0.00047 0.00035 -0.00270
Au36 -0.00020 0.00041 -0.00088
Hg1 0.00049 0.00129 -0.00093
Hg2 0.00080 0.00035 -0.00039
Hg3 -0.00717 -0.00776 -0.00286
Tl1 0.00030 0.00011 0.00184
Tl2 -0.00104 -0.00002 0.00155

Au5 moved by 0.00260 0.01477 -0.00007
Na1 -0.00098 -0.00008 0.00062
Na2 0.00005 -0.00003 -0.00029
Na3 0.00002 0.00022 0.00054
Na4 0.00315 0.00884 -0.00337
Zn1 0.00180 0.02012 -0.00385
Zn2 -0.01057 0.00304 0.00360
Zn3 0.00985 0.00156 0.00637
Zn4 -0.00022 -0.00335 -0.00282
Zn5 -0.00004 -0.00020 -0.00008
Zn6 0.00023 0.00040 0.00087
Zn7 0.00065 -0.00036 -0.00097
Zn8 0.00046 -0.00122 -0.00044
Zn9 0.00015 0.00022 -0.00076
Zn10 0.00056 0.00039 0.00022
Zn11 -0.00034 -0.00019 -0.00003
Zn12 0.00054 0.00075 0.00091
Ag1 -0.00163 0.00013 0.00016
Ag2 -0.00144 0.00011 0.00066
Ag3 0.00046 -0.00050 0.00138
Au1 -0.00404 0.01338 0.01788
Au2 -0.00112 -0.00192 0.00078
Au3 -0.00121 -0.00038 0.00084
Au4 0.00099 -0.00118 0.00065
Au5 -0.00239 -0.06098 -0.01287
Au6 0.00799 0.00302 -0.00628
Au7 -0.00011 0.00131 -0.00030
Au8 0.00063 0.00134 0.00148
Au9 -0.00548 0.00337 -0.00814
Au10 -0.00337 -0.00078 0.00266
Au11 -0.00023 -0.00015 -0.00064
Au12 -0.00084 -0.00060 0.00046
Au13 0.00071 0.00047 -0.00045
Au14 -0.00049 -0.00079 -0.00018
Au15 -0.00080 -0.00009 -0.00025
Au16 -0.00179 0.00298 0.00006
Au17 0.00262 0.00043 -0.00105
Au18 -0.00063 0.00005 0.00132
Au19 -0.00015 0.00064 0.00101
Au20 0.00023 0.00107 0.00090
Au21 0.00219 -0.00043 -0.00090
Au22 -0.00090 0.00153 -0.00037
Au23 0.00021 0.00311 0.00008
Au24 -0.00068 -0.00134 -0.00038
Au25 0.00148 -0.00019 -0.00046
Au26 -0.00206 0.00040 -0.00021
Au27 -0.00150 0.00048 -0.00042
Au28 -0.00050 -0.00015 -0.00126
Au29 0.00223 0.00009 0.00026
Au30 -0.00284 -0.00137 0.00080
Au31 0.00061 0.00793 0.00631
Au32 0.00120 -0.00124 -0.00076
Au33 0.00061 0.00035 -0.00423
Au34 -0.00293 -0.00086 0.00214
Au35 0.00061 0.00055 0.00020
Au36 -0.00035 -0.00128 -0.00054
Hg1 0.00040 0.00086 0.00008
Hg2 0.00075 0.00061 -0.00039
Hg3 0.01010 -0.00037 -0.00210
Tl1 -0.00026 0.00030 0.00022
Tl2 -0.00159 0.00002 0.00130

Au5 moved by -0.00260 -0.01477 0.00007
Na1 0.00067 0.00083 -0.00022
Na2 0.00009 -0.00023 -0.00028
Na3 -0.00003 0.00014 0.00053
Na4 -0.00303 -0.00948 0.00283
Zn1 -0.00248 -0.01983 0.00371
Zn2 0.01030 -0.00264 -0.00436
Zn3 -0.00931 -0.00103 -0.00666
Zn4 -0.00022 0.00433 0.00255
Zn5 -0.00025 -0.00040 -0.00036
Zn6 0.00009 -0.00003 0.00107
Zn7 0.00062 -0.00098 -0.00077
Zn8 0.00040 0.00001 0.00045
Zn9 -0.00020 0.00009 -0.00058
Zn10 0.00070 0.00044 0.00009
Zn11 -0.00041 -0.00012 -0.00008
Zn12 0.00106 0.00075 0.00088
Ag1 -0.00173 0.00093 -0.00031
Ag2 -0.00131 0.00145 0.00237
Ag3 -0.00003 -0.00020 0.00124
Au1 0.00694 -0.01130 -0.01902
Au2 -0.00122 -0.00091 0.00102
Au3 -0.00116 -0.00043 -0.00005
Au4 0.00013 -0.00026 -0.00050
Au5 0.00617 0.06348 0.01134
Au6 -0.01198 -0.00338 0.00615
Au7 -0.00028 0.00151 0.00013
Au8 0.00039 0.00103 0.00139
Au9 0.01206 -0.00267 0.00408
Au10 -0.00371 -0.00018 0.00263
Au11 0.00026 -0.00011 -0.00064
Au12 -0.00059 -0.00086 -0.00039
Au13 0.00068 -0.00021 -0.00052
Au14 -0.00050 -0.00094 0.00015
Au15 -0.00093 0.00005 0.00049
Au16 0.00214 -0.00272 -0.00027
Au17 0.00025 0.00120 -0.00254
Au18 -0.00055 -0.00055 0.00134
Au19 0.00031 -0.00005 0.00059
Au20 -0.00142 -0.00064 0.00043
Au21 0.00137 -0.00004 -0.00244
Au22 -0.00122 -0.00133 0.00257
Au23 0.00235 -0.00282 -0.00005
Au24 0.00063 -0.00056 -0.00030
Au25 0.00087 -0.00081 0.00005
Au26 -0.00228 -0.00027 -0.00036
Au27 0.00011 0.00178 0.00060
Au28 0.00028 -0.00065 -0.00084
Au29 0.00027 0.00067 -0.00144
Au30 -0.00356 -0.00203 0.00132
Au31 -0.00011 -0.00829 -0.00570
Au32 0.00131 -0.00104 -0.00077
Au33 0.00520 -0.00237 0.00133
Au34 -0.00246 -0.00028 0.00158
Au35 -0.00027 0.00119 -0.00135
Au36 0.00026 0.00144 -0.00120
Hg1 0.00045 0.00093 -0.00079
Hg2 0.00063 -0.00035 -0.00015
Hg3 -0.00413 -0.00304 -0.00326
Tl1 -0.00115 0.00193 0.00203
Tl2 -0.00051 -0.00013 0.00127

Au5 moved by 0.00408 0.00077 0.01441
Na1 -0.00095 0.00063 -0.00026
Na2 0.00033 -0.00025 -0.00014
Na3 0.00006 0.00019 0.00064
Na4 -0.00067 -0.00179 -0.00074
Zn1 -0.00171 -0.00149 -0.00352
Zn2 -0.00537 0.00256 -0.00320
Zn3 0.01258 0.00624 0.00517
Zn4 -0.00400 -0.00148 0.02476
Zn5 -0.00019 -0.00032 -0.00003
Zn6 0.00008 0.00022 0.00142
Zn7 0.00053 -0.00100 -0.00063
Zn8 0.00038 -0.00123 -0.00041
Zn9 -0.00005 0.00019 -0.00057
Zn10 0.00079 0.00040 0.00020
Zn11 -0.00054 -0.00018 0.00010
Zn12 0.00117 0.00067 0.00072
Ag1 -0.00165 0.00055 -0.00015
Ag2 -0.00137 -0.00013 0.00104
Ag3 -0.00001 -0.00005 0.00133
Au1 -0.00360 0.01789 0.01475
Au2 -0.00201 -0.00096 0.00152
Au3 -0.00074 0.00026 -0.00099
Au4 0.00207 -0.00059 0.00434
Au5 -0.01070 -0.01295 -0.06643
Au6 -0.00587 -0.00241 -0.00086
Au7 0.00021 0.00148 -0.00020
Au8 0.00079 0.00091 0.00128
Au9 0.01476 -0.01037 0.00553
Au10 -0.00304 -0.00067 0.00260
Au11 -0.00020 -0.00019 -0.00092
Au12 -0.00050 -0.00063 0.00003
Au13 0.00074 0.00016 -0.00051
Au14 -0.00020 -0.00122 0.00011
Au15 -0.00076 -0.00013 0.00023
Au16 0.00000 -0.00003 -0.00107
Au17 0.00008 0.00219 -0.00286
Au18 -0.00052 -0.00015 0.00172
Au19 0.00012 0.00046 0.00051
Au20 -0.00078 0.00042 0.00047
Au21 0.00105 0.00089 -0.00206
Au22 -0.00141 -0.00085 0.00210
Au23 0.00112 -0.00018 -0.00048
Au24 -0.00056 -0.00128 -0.00073
Au25 0.00126 -0.00070 -0.00002
Au26 -0.00207 0.00008 -0.00033
Au27 -0.00185 0.00049 -0.00023
Au28 -0.00055 -0.00061 -0.00113
Au29 0.00023 0.00153 -0.00148
Au30 -0.00292 -0.00141 0.00134
Au31 0.00132 0.01116 0.00602
Au32 0.00127 -0.00153 -0.00055
Au33 0.00720 -0.00731 0.00241
Au34 -0.00259 -0.00036 0.00162
Au35 0.00200 0.00182 0.00358
Au36 -0.00030 0.00030 -0.00078
Hg1 0.00053 0.00092 -0.00051
Hg2 0.00039 -0.00009 -0.00033
Hg3 0.01203 0.00256 -0.00278
Tl1 -0.00480 -0.00272 0.00808
Tl2 -0.00061 0.00011 0.00127

Au5 moved by -0.00408 -0.00077 -0.01441
Na1 0.00063 0.00014 0.00065
Na2 -0.00020 -0.00001 -0.00044
Na3 -0.00006 0.00016 0.00044
Na4 0.00098 0.00166 -0.00002
Zn1 0.00085 0.00006 0.00369
Zn2 0.00476 -0.00212 0.00264
Zn3 -0.01166 -0.00535 -0.00540
Zn4 0.00393 0.00267 -0.02702
Zn5 -0.00010 -0.00029 -0.00041
Zn6 0.00024 0.00015 0.00050
Zn7 0.00074 -0.00034 -0.00111
Zn8 0.00048 0.00003 0.00041
Zn9 0.00002 0.00011 -0.00077
Zn10 0.00047 0.00044 0.00012
Zn11 -0.00022 -0.00013 -0.00021
Zn12 0.00042 0.00082 0.00108
Ag1 -0.00171 0.00049 0.00001
Ag2 -0.00138 0.00169 0.00198
Ag3 0.00045 -0.00065 0.00130
Au1 0.00648 -0.01532 -0.01601
Au2 -0.00032 -0.00187 0.00027
Au3 -0.00164 -0.00107 0.00181
Au4 -0.00090 -0.00084 -0.00410
Au5 0.01478 0.01567 0.06579
Au6 0.00147 0.00196 0.00103
Au7 -0.00061 0.00132 0.00005
Au8 0.00023 0.00145 0.00159
Au9 -0.00851 0.01161 -0.00977
Au10 -0.00404 -0.00029 0.00269
Au11 0.00023 -0.00006 -0.00037
Au12 -0.00091 -0.00083 0.00001
Au13 0.00065 0.00011 -0.00046
Au14 -0.00079 -0.00052 -0.00015
Au15 -0.00098 0.00008 0.00003
Au16 0.00040 0.00026 0.00086
Au17 0.00280 -0.00058 -0.00072
Au18 -0.00066 -0.00035 0.00095
Au19 0.00005 0.00012 0.00108
Au20 -0.00044 -0.00003 0.00085
Au21 0.00251 -0.00135 -0.00127
Au22 -0.00071 0.00105 0.00012
Au23 0.00143 0.00051 0.00051
Au24 0.00051 -0.00062 0.00006
Au25 0.00109 -0.00029 -0.00041
Au26 -0.00227 0.00005 -0.00024
Au27 0.00046 0.00178 0.00040
Au28 0.00032 -0.00019 -0.00096
Au29 0.00227 -0.00076 0.00030
Au30 -0.00346 -0.00197 0.00078
Au31 -0.00082 -0.01153 -0.00517
Au32 0.00123 -0.00076 -0.00098
Au33 -0.00117 0.00499 -0.00517
Au34 -0.00279 -0.00077 0.00209
Au35 -0.00171 -0.00011 -0.00482
Au36 0.00022 -0.00010 -0.00098
Hg1 0.00031 0.00088 -0.00021
Hg2 0.00098 0.00035 -0.00021
Hg3 -0.00605 -0.00607 -0.00251
Tl1 0.00320 0.00480 -0.00549
Tl2 -0.00149 -0.00023 0.00130

Au6 moved by 0.01500 -0.00008 0.00011
Na1 0.00013 0.00047 0.00039
Na2 0.00455 -0.00177 -0.00247
Na3 0.00003 0.00012 0.00056
Na4 0.00028 -0.00012 -0.00036
Zn1 0.01419 -0.01260 -0.00826
Zn2 -0.00349 0.00272 -0.00101
Zn3 -0.00326 0.00090 -0.00317
Zn4 0.01384 0.00958 0.01114
Zn5 -0.00001 -0.00015 -0.00023
Zn6 0.00047 0.00022 0.00111
Zn7 0.00136 -0.00070 -0.00108
Zn8 0.00043 -0.00077 -0.00001
Zn9 0.00004 0.00015 -0.00055
Zn10 0.00088 0.00047 0.00000
Zn11 -0.00034 0.00002 0.00012
Zn12 0.00070 0.00053 0.00100
Ag1 -0.00271 0.00365 -0.00156
Ag2 -0.00136 0.00074 0.00165
Ag3 0.00039 -0.00037 0.00127
Au1 0.00214 0.00071 -0.00261
Au2 -0.00373 -0.00274 0.00109
Au3 -0.00104 0.00006 0.00232
Au4 0.00085 -0.00078 0.00030
Au5 0.01403 0.00952 -0.00823
Au6 -0.05813 -0.00011 -0.00255
Au7 -0.00003 0.00135 -0.00043
Au8 0.00057 0.00137 0.00150
Au9 0.00627 0.00032 -0.00142
Au10 -0.00031 -0.00533 0.00646
Au11 0.00049 -0.00035 0.00030
Au12 -0.00080 -0.00103 -0.00021
Au13 0.00058 -0.00028 -0.00065
Au14 -0.00032 -0.00065 0.00029
Au15 -0.00141 0.00002 0.00022
Au16 -0.00225 0.00021 0.00006
Au17 0.00233 0.00105 -0.00180
Au18 -0.00140 0.00093 0.00006
Au19 -0.00047 0.00020 0.00094
Au20 -0.00416 -0.00029 0.00112
Au21 0.00185 -0.00042 -0.00159
Au22 0.00361 -0.00886 0.01067
Au23 0.00156 -0.00005 0.00007
Au24 0.00051 -0.00058 0.00075
Au25 0.00157 -0.00055 -0.00015
Au26 -0.00222 -0.00029 -0.00028
Au27 -0.00019 -0.00092 -0.00048
Au28 -0.00004 -0.00067 -0.00110
Au29 0.00130 0.00034 -0.00055
Au30 -0.00385 -0.00043 -0.00024
Au31 0.00048 0.00114 0.00115
Au32 0.00149 -0.00107 -0.00089
Au33 0.00273 -0.00062 -0.00180
Au34 -0.00330 -0.00008 0.00150
Au35 -0.00081 0.00015 -0.00133
Au36 0.00035 -0.00133 -0.00127
Hg1 0.00010 0.00183 -0.00276
Hg2 0.00061 -0.00005 -0.00049
Hg3 0.00255 -0.00190 -0.00332
Tl1 -0.00097 0.00074 0.00188
Tl2 0.01333 0.00636 0.00494

Au6 moved by -0.01500 0.00008 -0.00011
Na1 -0.00045 0.00029 0.00002
Na2 -0.00417 0.00142 0.00178
Na3 -0.00003 0.00023 0.00052
Na4 0.00002 -0.00001 -0.00037
Zn1 -0.01597 0.01210 0.00897
Zn2 0.00296 -0.00231 0.00033
Zn3 0.00348 -0.00040 0.00259
Zn4 -0.01511 -0.00918 -0.01221
Zn5 -0.00028 -0.00046 -0.00022
Zn6 -0.00017 0.00014 0.00083
Zn7 -0.00011 -0.00064 -0.00065
Zn8 0.00043 -0.00046 0.00000
Zn9 -0.00009 0.00014 -0.00079
Zn10 0.00039 0.00036 0.00031
Zn11 -0.00042 -0.00035 -0.00024
Zn12 0.00089 0.00096 0.00079
Ag1 -0.00069 -0.00259 0.00140
Ag2 -0.00139 0.00082 0.00138
Ag3 0.00005 -0.00032 0.00136
Au1 0.00096 0.00083 0.00054
Au2 0.00134 -0.00006 0.00080
Au3 -0.00132 -0.00087 -0.00152
Au4 0.00027 -0.00066 -0.00014
Au5 -0.01044 -0.00625 0.00716
Au6 0.05544 -0.00060 0.00235
Au7 -0.00036 0.00145 0.00026
Au8 0.00044 0.00099 0.00138
Au9 0.00048 0.00033 -0.00242
Au10 -0.00664 0.00413 -0.00094
Au11 -0.00046 0.00009 -0.00158
Au12 -0.00063 -0.00043 0.00028
Au13 0.00080 0.00054 -0.00032
Au14 -0.00068 -0.00108 -0.00032
Au15 -0.00035 -0.00010 0.00003
Au16 0.00260 0.00000 -0.00028
Au17 0.00056 0.00058 -0.00179
Au18 0.00022 -0.00143 0.00260
Au19 0.00063 0.00038 0.00065
Au20 0.00290 0.00066 0.00022
Au21 0.00171 -0.00006 -0.00174
Au22 -0.00594 0.00942 -0.00882
Au23 0.00098 0.00037 -0.00004
Au24 -0.00055 -0.00130 -0.00141
Au25 0.00079 -0.00044 -0.00025
Au26 -0.00212 0.00043 -0.00029
Au27 -0.00121 0.00318 0.00066
Au28 -0.00020 -0.00013 -0.00099
Au29 0.00119 0.00042 -0.00063
Au30 -0.00255 -0.00296 0.00236
Au31 0.00002 -0.00093 0.00002
Au32 0.00103 -0.00122 -0.00064
Au33 0.00297 -0.00134 -0.00120
Au34 -0.00208 -0.00106 0.00220
Au35 0.00116 0.00158 0.00019
Au36 -0.00043 0.00153 -0.00048
Hg1 0.00073 -0.00004 0.00202
Hg2 0.00076 0.00032 -0.00004
Hg3 0.00373 -0.00147 -0.00196
Tl1 -0.00044 0.00148 0.00034
Tl2 -0.01465 -0.00606 -0.00208

Au6 moved by 0.00260 0.01477 -0.00007
Na1 -0.00029 0.00053 0.00018
Na2 -0.00063 -0.00063 0.00005
Na3 -0.00014 0.00026 0.00028
Na4 0.00028 0.00000 -0.00038
Zn1 -0.01152 0.00233 0.00474
Zn2 0.00149 0.01880 -0.00465
Zn3 0.00000 -0.00339 -0.00333
Zn4 0.01231 0.00295 0.00828
Zn5 -0.00009 -0.00030 -0.00008
Zn6 0.00015 0.00023 0.00067
Zn7 0.00030 -0.00038 -0.00102
Zn8 0.00048 -0.00062 -0.00001
Zn9 0.00002 0.00032 -0.00076
Zn10 0.00070 0.00052 0.00024
Zn11 -0.00023 -0.00043 -0.00052
Zn12 0.00075 0.00096 0.00087
Ag1 0.00155 0.00981 -0.00371
Ag2 -0.00150 0.00127 0.00153
Ag3 0.00026 -0.00056 0.00085
Au1 0.00158 0.00033 -0.00128
Au2 -0.00709 0.01062 0.01853
Au3 -0.00099 -0.00086 0.00113
Au4 0.00059 -0.00046 0.00048
Au5 0.01271 0.00486 -0.00676
Au6 -0.01171 -0.06035 -0.01307
Au7 -0.00024 0.00148 0.00000
Au8 0.00062 0.00106 0.00151
Au9 0.00372 -0.00020 -0.00192
Au10 -0.00929 0.00072 -0.00077
Au11 -0.00002 0.00016 0.00015
Au12 -0.00106 -0.00074 -0.00011
Au13 0.00108 0.00014 -0.00037
Au14 -0.00045 -0.00079 0.00016
Au15 -0.00117 0.00030 -0.00008
Au16 0.00023 -0.00015 -0.00038
Au17 0.00199 0.00106 -0.00166
Au18 0.00039 -0.00065 0.00212
Au19 -0.00003 0.00016 0.00068
Au20 -0.00030 0.00831 0.00919
Au21 0.00175 -0.00023 -0.00174
Au22 -0.00806 0.00351 -0.00547
Au23 0.00098 -0.00116 0.00054
Au24 0.00017 -0.00120 -0.00018
Au25 0.00133 -0.00031 -0.00053
Au26 -0.00239 0.00029 -0.00030
Au27 -0.00240 0.00374 0.00029
Au28 -0.00056 -0.00124 -0.00104
Au29 0.00124 0.00068 -0.00054
Au30 -0.00208 -0.00206 0.00162
Au31 0.00108 0.00103 0.00085
Au32 0.00119 -0.00083 -0.00081
Au33 0.00313 0.00030 -0.00297
Au34 -0.00229 -0.00072 0.00247
Au35 -0.00060 0.00044 -0.00078
Au36 -0.00116 0.00326 -0.00050
Hg1 0.00226 -0.00109 -0.00391
Hg2 0.00056 -0.00048 -0.00121
Hg3 0.00245 -0.00184 -0.00291
Tl1 -0.00080 0.00097 0.00158
Tl2 0.00974 0.00028 0.00475

Au6 moved by -0.00260 -0.01477 0.00007
Na1 -0.00004 0.00023 0.00023
Na2 0.00077 0.00037 -0.00063
Na3 0.00014 0.00009 0.00080
Na4 0.00001 -0.00013 -0.00036
Zn1 0.01037 -0.00366 -0.00447
Zn2 -0.00220 -0.02002 0.00432
Zn3 0.00017 0.00393 0.00273
Zn4 -0.01323 -0.00200 -0.00896
Zn5 -0.00020 -0.00031 -0.00036
Zn6 0.00016 0.00014 0.00128
Zn7 0.00096 -0.00097 -0.00072
Zn8 0.00038 -0.00060 0.00002
Zn9 -0.00006 -0.00002 -0.00058
Zn10 0.00057 0.00032 0.00007
Zn11 -0.00052 0.00011 0.00039
Zn12 0.00083 0.00053 0.00092
Ag1 -0.00468 -0.00806 0.00329
Ag2 -0.00126 0.00029 0.00150
Ag3 0.00018 -0.00014 0.00178
Au1 0.00153 0.00120 -0.00081
Au2 0.00499 -0.01405 -0.01769
Au3 -0.00137 0.00007 -0.00031
Au4 0.00053 -0.00096 -0.00032
Au5 -0.00891 -0.00125 0.00549
Au6 0.00793 0.06102 0.01356
Au7 -0.00016 0.00132 -0.00016
Au8 0.00040 0.00130 0.00136
Au9 0.00315 0.00085 -0.00190
Au10 0.00239 -0.00172 0.00621
Au11 0.00005 -0.00042 -0.00144
Au12 -0.00037 -0.00073 0.00018
Au13 0.00032 0.00013 -0.00061
Au14 -0.00056 -0.00094 -0.00019
Au15 -0.00059 -0.00036 0.00034
Au16 0.00015 0.00038 0.00017
Au17 0.00089 0.00056 -0.00193
Au18 -0.00158 0.00017 0.00053
Au19 0.00019 0.00041 0.00092
Au20 -0.00092 -0.00742 -0.00731
Au21 0.00182 -0.00023 -0.00161
Au22 0.00570 -0.00324 0.00751
Au23 0.00156 0.00152 -0.00053
Au24 -0.00020 -0.00071 -0.00049
Au25 0.00101 -0.00069 0.00011
Au26 -0.00194 -0.00015 -0.00027
Au27 0.00104 -0.00149 -0.00010
Au28 0.00031 0.00042 -0.00103
Au29 0.00126 0.00009 -0.00065
Au30 -0.00431 -0.00133 0.00050
Au31 -0.00060 -0.00086 0.00032
Au32 0.00133 -0.00147 -0.00073
Au33 0.00256 -0.00228 0.00002
Au34 -0.00309 -0.00042 0.00123
Au35 0.00095 0.00130 -0.00036
Au36 0.00105 -0.00300 -0.00126
Hg1 -0.00139 0.00284 0.00313
Hg2 0.00081 0.00073 0.00065
Hg3 0.00383 -0.00153 -0.00237
Tl1 -0.00061 0.00124 0.00065
Tl2 -0.01151 -0.00040 -0.00207

Au6 moved by 0.00408 0.00077 0.01441
Na1 0.00000 0.00034 0.00032
Na2 -0.00048 0.00003 -0.00070
Na3 0.00002 -0.00001 0.00082
Na4 0.00023 -0.00010 -0.00031
Zn1 -0.00613 0.00223 -0.00238
Zn2 -0.00160 -0.00155 -0.00338
Zn3 -0.00290 -0.00226 0.02367
Zn4 0.01495 0.00845 0.00658
Zn5 -0.00002 -0.00033 -0.00024
Zn6 0.00033 0.00023 0.00130
Zn7 0.00134 -0.00086 -0.00117
Zn8 0.00045 -0.00048 0.00012
Zn9 -0.00014 0.00021 -0.00039
Zn10 0.00064 0.00049 0.00043
Zn11 -0.00034 -0.00075 -0.00042
Zn12 0.00053 0.00059 0.00112
Ag1 -0.00304 -0.00128 -0.00221
Ag2 -0.00136 0.00051 0.00168
Ag3 0.00030 -0.00071 0.00119
Au1 0.00050 0.00127 -0.00031
Au2 -0.00630 0.01513 0.01461
Au3 0.00067 0.00026 0.00555
Au4 0.00098 -0.00028 -0.00123
Au5 -0.00222 -0.00055 -0.00154
Au6 -0.01933 -0.01600 -0.06364
Au7 -0.00020 0.00121 0.00006
Au8 0.00100 0.00093 0.00169
Au9 0.00436 0.00001 -0.00201
Au10 0.00382 -0.00733 0.00658
Au11 0.00073 0.00015 -0.00170
Au12 -0.00093 -0.00078 -0.00015
Au13 0.00050 -0.00004 -0.00036
Au14 -0.00040 -0.00096 0.00005
Au15 -0.00100 -0.00035 0.00004
Au16 -0.00004 -0.00020 -0.00038
Au17 0.00127 0.00077 -0.00139
Au18 -0.00206 0.00100 0.00026
Au19 -0.00006 -0.00003 0.00098
Au20 0.00054 0.01044 0.00587
Au21 0.00189 0.00012 -0.00170
Au22 0.00696 -0.00938 0.00821
Au23 0.00117 0.00046 0.00019
Au24 0.00148 -0.00011 0.00241
Au25 0.00137 -0.00078 -0.00011
Au26 -0.00217 0.00010 -0.00034
Au27 -0.00093 0.00114 -0.00080
Au28 0.00001 -0.00024 -0.00093
Au29 0.00129 0.00039 -0.00026
Au30 -0.00443 -0.00038 -0.00005
Au31 0.00031 0.00039 0.00044
Au32 0.00132 -0.00106 -0.00077
Au33 0.00255 -0.00241 -0.00052
Au34 -0.00334 0.00054 0.00141
Au35 -0.00060 0.00045 -0.00115
Au36 -0.00006 -0.00015 -0.00151
Hg1 -0.00497 -0.00208 0.00718
Hg2 0.00049 -0.00085 -0.00070
Hg3 0.00335 -0.00154 -0.00288
Tl1 -0.00071 0.00097 0.00100
Tl2 0.01043 0.00502 0.00181

Au6 moved by -0.00408 -0.00077 -0.01441
Na1 -0.00032 0.00042 0.00009
Na2 0.00062 -0.00029 0.00013
Na3 -0.00002 0.00037 0.00025
Na4 0.00007 -0.00003 -0.00042
Zn1 0.00529 -0.00361 0.00243
Zn2 0.00103 0.00200 0.00269
Zn3 0.00279 0.00256 -0.02239
Zn4 -0.01626 -0.00795 -0.00728
Zn5 -0.00027 -0.00028 -0.00021
Zn6 -0.00004 0.00014 0.00064
Zn7 -0.00008 -0.00048 -0.00057
Zn8 0.00040 -0.00075 -0.00012
Zn9 0.00009 0.00008 -0.00094
Zn10 0.00063 0.00034 -0.00011
Zn11 -0.00041 0.00043 0.00031
Zn12 0.00105 0.00090 0.00068
Ag1 -0.00031 0.00235 0.00211
Ag2 -0.00139 0.00105 0.00135
Ag3 0.00014 0.00001 0.00144
Au1 0.00260 0.00026 -0.00178
Au2 0.00420 -0.01896 -0.01353
Au3 -0.00308 -0.00107 -0.00484
Au4 0.00016 -0.00114 0.00137
Au5 0.00640 0.00422 -0.00003
Au6 0.01547 0.01623 0.06341
Au7 -0.00020 0.00159 -0.00023
Au8 0.00002 0.00145 0.00117
Au9 0.00249 0.00064 -0.00181
Au10 -0.01053 0.00601 -0.00107
Au11 -0.00071 -0.00041 0.00043
Au12 -0.00051 -0.00069 0.00023
Au13 0.00089 0.00030 -0.00062
Au14 -0.00061 -0.00079 -0.00007
Au15 -0.00075 0.00029 0.00022
Au16 0.00041 0.00043 0.00018
Au17 0.00160 0.00085 -0.00220
Au18 0.00088 -0.00149 0.00240
Au19 0.00023 0.00061 0.00060
Au20 -0.00175 -0.00953 -0.00427
Au21 0.00166 -0.00059 -0.00164
Au22 -0.00956 0.01010 -0.00633
Au23 0.00137 -0.00013 -0.00016
Au24 -0.00147 -0.00176 -0.00299
Au25 0.00096 -0.00023 -0.00030
Au26 -0.00216 0.00003 -0.00024
Au27 -0.00046 0.00114 0.00099
Au28 -0.00024 -0.00056 -0.00117
Au29 0.00121 0.00038 -0.00093
Au30 -0.00197 -0.00301 0.00216
Au31 0.00020 -0.00016 0.00074
Au32 0.00120 -0.00122 -0.00077
Au33 0.00314 0.00042 -0.00247
Au34 -0.00205 -0.00167 0.00229
Au35 0.00095 0.00129 0.00001
Au36 -0.00002 0.00035 -0.00025
Hg1 0.00607 0.00403 -0.00832
Hg2 0.00089 0.00111 0.00016
Hg3 0.00293 -0.00183 -0.00241
Tl1 -0.00070 0.00124 0.00122
Tl2 -0.01220 -0.00496 0.00075

Au7 moved by 0.01500 -0.00008 0.00011
Na1 -0.00013 0.00045 0.00043
Na2 -0.00091 0.00061 -0.00473
Na3 0.00031 -0.00011 0.00053
Na4 0.00018 -0.00011 -0.00035
Zn1 -0.00023 -0.00068 0.00041
Zn2 -0.00021 0.00016 -0.00027
Zn3 0.00045 0.00024 -0.00059
Zn4 0.00038 0.00063 -0.00013
Zn5 -0.00005 -0.00059 -0.00010
Zn6 0.02661 0.01218 0.01224
Zn7 0.00065 -0.00031 -0.00064
Zn8 -0.00251 0.00537 -0.00236
Zn9 -0.00086 0.00019 -0.00092
Zn10 0.00087 0.00017 0.00030
Zn11 0.00012 0.00014 0.00002
Zn12 0.00099 0.00076 0.00085
Ag1 -0.00175 0.00040 0.00010
Ag2 -0.00140 0.00080 0.00157
Ag3 0.00019 -0.00118 0.00116
Au1 -0.00136 0.00213 -0.00617
Au2 0.00091 -0.00003 -0.00076
Au3 -0.00176 -0.00022 0.00060
Au4 0.01310 -0.00909 -0.00837
Au5 0.00210 0.00191 -0.00033
Au6 -0.00200 -0.00027 0.00001
Au7 -0.06668 -0.00237 -0.00377
Au8 0.01551 0.01031 0.00887
Au9 0.00387 0.00067 0.00001
Au10 -0.00335 -0.00061 0.00270
Au11 0.00449 -0.00797 0.00760
Au12 -0.00238 0.00220 -0.00276
Au13 0.00070 -0.00014 -0.00057
Au14 0.00365 0.00169 -0.00248
Au15 -0.00069 0.00001 -0.00003
Au16 0.00009 0.00044 0.00023
Au17 -0.00220 0.00254 0.00078
Au18 -0.00030 0.00040 0.00128
Au19 -0.00059 0.00126 -0.00025
Au20 -0.00049 0.00007 0.00080
Au21 0.00221 -0.00191 -0.00169
Au22 -0.00357 -0.00014 0.00121
Au23 0.00079 0.00056 -0.00042
Au24 -0.00005 -0.00086 -0.00008
Au25 0.00127 -0.00040 0.00003
Au26 -0.00193 0.00017 -0.00036
Au27 -0.00076 0.00106 -0.00010
Au28 -0.00009 -0.00056 -0.00105
Au29 0.00123 0.00038 -0.00049
Au30 -0.00383 -0.00164 0.00117
Au31 -0.00039 0.00104 -0.00056
Au32 0.00112 -0.00126 -0.00088
Au33 0.00231 -0.00099 -0.00148
Au34 -0.00234 -0.00132 0.00173
Au35 0.00512 -0.00985 0.00993
Au36 0.00017 -0.00020 -0.00096
Hg1 0.01443 -0.00607 -0.01139
Hg2 0.00073 0.00000 -0.00019
Hg3 0.00321 -0.00184 -0.00223
Tl1 -0.00398 0.00162 0.00167
Tl2 -0.00098 0.00020 0.00127

Au7 moved by -0.01500 0.00008 -0.00011
Na1 -0.00019 0.00031 -0.00002
Na2 0.00110 -0.00086 0.00412
Na3 -0.00032 0.00047 0.00055
Na4 0.00012 -0.00002 -0.00039
Zn1 -0.00064 -0.00065 -0.00027
Zn2 -0.00035 0.00023 -0.00038
Zn3 -0.00027 0.00025 0.00003
Zn4 -0.00078 0.00039 -0.00021
Zn5 -0.00024 -0.00002 -0.00034
Zn6 -0.02458 -0.01098 -0.00941
Zn7 0.00062 -0.00105 -0.00110
Zn8 0.00328 -0.00663 0.00236
Zn9 0.00081 0.00009 -0.00044
Zn10 0.00040 0.00067 0.00001
Zn11 -0.00088 -0.00046 -0.00013
Zn12 0.00059 0.00074 0.00094
Ag1 -0.00160 0.00065 -0.00024
Ag2 -0.00135 0.00076 0.00145
Ag3 0.00025 0.00048 0.00147
Au1 0.00438 -0.00060 0.00413
Au2 -0.00327 -0.00283 0.00259
Au3 -0.00058 -0.00058 0.00021
Au4 -0.01122 0.00714 0.00807
Au5 0.00203 0.00174 -0.00115
Au6 -0.00233 -0.00014 0.00009
Au7 0.06586 0.00514 0.00314
Au8 -0.01563 -0.00859 -0.00652
Au9 0.00299 -0.00002 -0.00382
Au10 -0.00372 -0.00035 0.00258
Au11 -0.00470 0.00811 -0.00928
Au12 0.00101 -0.00373 0.00289
Au13 0.00069 0.00042 -0.00039
Au14 -0.00463 -0.00338 0.00240
Au15 -0.00106 -0.00007 0.00028
Au16 0.00030 -0.00020 -0.00043
Au17 0.00505 -0.00097 -0.00443
Au18 -0.00087 -0.00087 0.00139
Au19 0.00074 -0.00067 0.00183
Au20 -0.00074 0.00031 0.00052
Au21 0.00136 0.00146 -0.00164
Au22 0.00146 0.00030 0.00101
Au23 0.00174 -0.00023 0.00045
Au24 0.00000 -0.00104 -0.00059
Au25 0.00109 -0.00059 -0.00044
Au26 -0.00240 -0.00003 -0.00021
Au27 -0.00063 0.00121 0.00029
Au28 -0.00014 -0.00024 -0.00104
Au29 0.00125 0.00038 -0.00070
Au30 -0.00257 -0.00175 0.00095
Au31 0.00091 -0.00081 0.00174
Au32 0.00140 -0.00102 -0.00065
Au33 0.00339 -0.00097 -0.00153
Au34 -0.00304 0.00019 0.00197
Au35 -0.00453 0.01112 -0.01062
Au36 -0.00025 0.00041 -0.00080
Hg1 -0.01450 0.00841 0.01125
Hg2 0.00065 0.00025 -0.00035
Hg3 0.00306 -0.00153 -0.00305
Tl1 0.00258 0.00062 0.00057
Tl2 -0.00111 -0.00032 0.00130

Au7 moved by 0.00260 0.01477 -0.00007
Na1 -0.00009 0.00034 0.00028
Na2 0.00076 -0.00085 -0.00447
Na3 -0.00020 0.00019 0.00051
Na4 0.00017 -0.00021 -0.00070
Zn1 -0.00035 -0.00054 0.00012
Zn2 -0.00022 0.00032 -0.00037
Zn3 0.00014 0.00030 -0.00042
Zn4 -0.00038 0.00060 -0.00020
Zn5 -0.00013 -0.00116 0.00021
Zn6 0.01591 0.00132 0.00714
Zn7 0.00070 -0.00045 -0.00094
Zn8 0.00701 0.03089 -0.01167
Zn9 -0.00015 -0.00004 -0.00085
Zn10 0.00076 0.00088 0.00001
Zn11 -0.00015 0.00072 0.00005
Zn12 0.00079 0.00063 0.00065
Ag1 -0.00206 0.00039 -0.00015
Ag2 -0.00104 0.00084 0.00150
Ag3 -0.00053 0.00116 0.00150
Au1 0.00254 -0.00399 -0.00572
Au2 0.00030 -0.00101 -0.00016
Au3 -0.00143 -0.00053 0.00005
Au4 -0.00487 -0.00093 0.00211
Au5 0.00223 0.00171 -0.00062
Au6 -0.00218 -0.00013 -0.00015
Au7 -0.01590 -0.07016 -0.00039
Au8 0.01218 0.00175 0.00582
Au9 0.00413 0.00006 -0.00105
Au10 -0.00353 -0.00034 0.00277
Au11 -0.00833 0.00158 -0.00627
Au12 0.00352 0.01331 -0.00637
Au13 0.00087 -0.00095 -0.00212
Au14 0.00301 0.00047 -0.00183
Au15 -0.00087 -0.00015 0.00039
Au16 0.00040 0.00005 0.00005
Au17 0.00086 0.01343 0.01316
Au18 0.00028 0.00059 0.00127
Au19 0.00090 -0.00024 0.00118
Au20 -0.00071 0.00029 0.00063
Au21 0.00026 0.00311 -0.00148
Au22 -0.00152 -0.00018 0.00070
Au23 0.00173 -0.00010 0.00048
Au24 0.00005 -0.00131 -0.00044
Au25 0.00113 -0.00044 -0.00048
Au26 -0.00226 0.00028 -0.00034
Au27 -0.00058 0.00136 -0.00016
Au28 -0.00031 -0.00033 -0.00096
Au29 0.00122 0.00074 -0.00066
Au30 -0.00342 -0.00190 0.00078
Au31 0.00103 -0.00055 0.00147
Au32 0.00123 -0.00068 -0.00084
Au33 0.00261 -0.00116 -0.00178
Au34 -0.00310 -0.00305 0.00220
Au35 -0.00697 0.00265 -0.00630
Au36 -0.00025 0.00036 -0.00104
Hg1 -0.00750 0.00044 0.00216
Hg2 0.00088 0.00007 -0.00019
Hg3 0.00323 -0.00169 -0.00269
Tl1 -0.00079 0.01226 0.01318
Tl2 -0.00100 0.00000 0.00141

Au7 moved by -0.00260 -0.01477 0.00007
Na1 -0.00024 0.00043 0.00012
Na2 -0.00061 0.00063 0.00389
Na3 0.00020 0.00016 0.00057
Na4 0.00013 0.00008 -0.00004
Zn1 -0.00051 -0.00079 0.00002
Zn2 -0.00034 0.00006 -0.00029
Zn3 0.00004 0.00020 -0.00013
Zn4 -0.00005 0.00041 -0.00015
Zn5 -0.00016 0.00055 -0.00064
Zn6 -0.01505 -0.00097 -0.00495
Zn7 0.00056 -0.00089 -0.00078
Zn8 -0.00570 -0.02982 0.01078
Zn9 0.00011 0.00035 -0.00051
Zn10 0.00050 -0.00004 0.00029
Zn11 -0.00063 -0.00105 -0.00016
Zn12 0.00079 0.00087 0.00114
Ag1 -0.00130 0.00066 0.00001
Ag2 -0.00171 0.00073 0.00154
Ag3 0.00100 -0.00188 0.00113
Au1 0.00053 0.00543 0.00373
Au2 -0.00265 -0.00181 0.00197
Au3 -0.00094 -0.00028 0.00075
Au4 0.00608 -0.00046 -0.00196
Au5 0.00190 0.00194 -0.00085
Au6 -0.00215 -0.00027 0.00023
Au7 0.01522 0.07170 0.00010
Au8 -0.01162 0.00065 -0.00310
Au9 0.00273 0.00058 -0.00278
Au10 -0.00355 -0.00062 0.00252
Au11 0.00815 -0.00180 0.00481
Au12 -0.00530 -0.01613 0.00698
Au13 0.00053 0.00120 0.00113
Au14 -0.00400 -0.00222 0.00178
Au15 -0.00087 0.00010 -0.00014
Au16 -0.00001 0.00018 -0.00026
Au17 0.00202 -0.01104 -0.01593
Au18 -0.00143 -0.00105 0.00141
Au19 -0.00075 0.00083 0.00040
Au20 -0.00051 0.00009 0.00070
Au21 0.00325 -0.00352 -0.00186
Au22 -0.00061 0.00036 0.00154
Au23 0.00082 0.00042 -0.00046
Au24 -0.00009 -0.00058 -0.00023
Au25 0.00124 -0.00056 0.00006
Au26 -0.00207 -0.00014 -0.00023
Au27 -0.00082 0.00091 0.00036
Au28 0.00007 -0.00046 -0.00113
Au29 0.00128 0.00002 -0.00053
Au30 -0.00296 -0.00149 0.00135
Au31 -0.00050 0.00078 -0.00028
Au32 0.00129 -0.00160 -0.00070
Au33 0.00307 -0.00079 -0.00122
Au34 -0.00229 0.00189 0.00150
Au35 0.00760 -0.00100 0.00535
Au36 0.00018 -0.00015 -0.00072
Hg1 0.00824 0.00132 -0.00287
Hg2 0.00050 0.00019 -0.00035
Hg3 0.00304 -0.00168 -0.00260
Tl1 -0.00060 -0.01047 -0.01149
Tl2 -0.00109 -0.00012 0.00118

Au7 moved by 0.00408 0.00077 0.01441
Na1 -0.00004 0.00047 0.00053
Na2 -0.00494 -0.00356 0.01585
Na3 0.00017 0.00009 0.00065
Na4 0.00022 -0.00036 -0.00049
Zn1 -0.00037 -0.00017 -0.00039
Zn2 -0.00015 0.00037 -0.00042
Zn3 0.00017 0.00034 0.00022
Zn4 0.00047 0.00043 0.00002
Zn5 -0.00018 -0.00073 0.00004
Zn6 0.01951 0.00756 0.00505
Zn7 0.00061 -0.00044 -0.00069
Zn8 -0.00276 -0.00780 -0.00214
Zn9 0.00020 -0.00014 -0.00094
Zn10 0.00066 0.00017 0.00054
Zn11 -0.00041 -0.00016 0.00015
Zn12 0.00085 0.00068 0.00080
Ag1 -0.00196 0.00051 -0.00035
Ag2 -0.00143 0.00071 0.00169
Ag3 0.00035 -0.00058 0.00096
Au1 -0.00387 -0.00158 0.01739
Au2 -0.00150 -0.00128 0.00097
Au3 -0.00170 -0.00066 0.00060
Au4 -0.00383 0.00044 -0.00334
Au5 0.00223 0.00160 -0.00079
Au6 -0.00245 -0.00008 0.00025
Au7 -0.02159 -0.00364 -0.06331
Au8 0.01211 0.00667 0.00366
Au9 0.00567 0.00094 0.00169
Au10 -0.00376 -0.00079 0.00300
Au11 0.00915 -0.00817 0.00572
Au12 -0.00295 -0.00161 -0.00242
Au13 0.00098 -0.00137 -0.00159
Au14 -0.00190 -0.00134 -0.00033
Au15 -0.00087 -0.00027 -0.00015
Au16 0.00041 -0.00004 0.00051
Au17 0.00103 0.01084 0.00711
Au18 -0.00020 0.00003 0.00117
Au19 -0.00113 0.00150 -0.00023
Au20 -0.00040 0.00005 0.00065
Au21 0.00151 -0.00021 -0.00213
Au22 -0.00153 -0.00031 0.00035
Au23 0.00080 0.00053 -0.00038
Au24 0.00018 -0.00095 -0.00025
Au25 0.00085 -0.00023 -0.00016
Au26 -0.00209 0.00007 -0.00006
Au27 -0.00090 0.00096 0.00036
Au28 -0.00008 -0.00040 -0.00117
Au29 0.00117 0.00041 -0.00080
Au30 -0.00327 -0.00171 0.00130
Au31 -0.00072 0.00088 -0.00046
Au32 0.00126 -0.00125 -0.00083
Au33 0.00288 -0.00144 -0.00147
Au34 -0.00242 -0.00026 0.00177
Au35 0.00712 -0.00761 0.00733
Au36 -0.00017 -0.00007 -0.00070
Hg1 -0.00259 0.00026 -0.00303
Hg2 0.00066 0.00019 -0.00007
Hg3 0.00302 -0.00177 -0.00202
Tl1 -0.00087 0.01413 0.00938
Tl2 -0.00124 0.00019 0.00138

Au7 moved by -0.00408 -0.00077 -0.01441
Na1 -0.00029 0.00029 -0.00014
Na2 0.00482 0.00313 -0.01574
Na3 -0.00018 0.00026 0.00042
Na4 0.00008 0.00022 -0.00024
Zn1 -0.00049 -0.00116 0.00052
Zn2 -0.00041 0.00001 -0.00023
Zn3 0.00001 0.00016 -0.00077
Zn4 -0.00089 0.00058 -0.00037
Zn5 -0.00012 0.00011 -0.00047
Zn6 -0.01832 -0.00684 -0.00298
Zn7 0.00066 -0.00090 -0.00104
Zn8 0.00366 0.00666 0.00222
Zn9 -0.00024 0.00043 -0.00041
Zn10 0.00061 0.00067 -0.00023
Zn11 -0.00035 -0.00015 -0.00025
Zn12 0.00073 0.00082 0.00099
Ag1 -0.00140 0.00054 0.00022
Ag2 -0.00132 0.00085 0.00134
Ag3 0.00009 -0.00012 0.00167
Au1 0.00738 0.00335 -0.02075
Au2 -0.00082 -0.00154 0.00084
Au3 -0.00066 -0.00014 0.00021
Au4 0.00495 -0.00184 0.00359
Au5 0.00190 0.00204 -0.00071
Au6 -0.00188 -0.00033 -0.00017
Au7 0.02057 0.00602 0.06341
Au8 -0.01162 -0.00452 -0.00082
Au9 0.00121 -0.00028 -0.00547
Au10 -0.00332 -0.00017 0.00229
Au11 -0.00960 0.00838 -0.00736
Au12 0.00153 0.00021 0.00244
Au13 0.00041 0.00164 0.00062
Au14 0.00086 -0.00041 0.00033
Au15 -0.00087 0.00023 0.00040
Au16 -0.00002 0.00027 -0.00072
Au17 0.00184 -0.00862 -0.01034
Au18 -0.00097 -0.00051 0.00149
Au19 0.00129 -0.00092 0.00183
Au20 -0.00083 0.00034 0.00067
Au21 0.00205 -0.00026 -0.00121
Au22 -0.00060 0.00049 0.00190
Au23 0.00174 -0.00021 0.00041
Au24 -0.00022 -0.00095 -0.00042
Au25 0.00150 -0.00077 -0.00024
Au26 -0.00225 0.00006 -0.00051
Au27 -0.00048 0.00131 -0.00017
Au28 -0.00015 -0.00039 -0.00093
Au29 0.00132 0.00036 -0.00039
Au30 -0.00311 -0.00168 0.00082
Au31 0.00124 -0.00065 0.00164
Au32 0.00126 -0.00104 -0.00071
Au33 0.00279 -0.00051 -0.00154
Au34 -0.00296 -0.00086 0.00193
Au35 -0.00631 0.00884 -0.00812
Au36 0.00009 0.00028 -0.00107
Hg1 0.00344 0.00151 0.00226
Hg2 0.00071 0.00007 -0.00048
Hg3 0.00326 -0.00159 -0.00326
Tl1 -0.00051 -0.01242 -0.00742
Tl2 -0.00085 -0.00031 0.00120

Au8 moved by 0.01500 -0.00008 0.00011
Na1 -0.00105 0.00086 -0.00327
Na2 0.00012 -0.00011 -0.00004
Na3 0.00000 0.00003 0.00050
Na4 0.00032 -0.00009 -0.00041
Zn1 -0.00030 -0.00068 0.00009
Zn2 -0.00003 0.00021 -0.00016
Zn3 0.00054 0.00057 -0.00034
Zn4 0.00027 0.00053 -0.00042
Zn5 0.00004 -0.00053 -0.00008
Zn6 -0.00068 0.00024 0.00054
Zn7 0.00086 -0.00060 -0.00090
Zn8 0.00095 -0.00025 0.00011
Zn9 0.02724 0.01333 0.01265
Zn10 0.00076 0.00009 0.00029
Zn11 -0.00299 0.00469 -0.00193
Zn12 0.00080 0.00101 0.00088
Ag1 -0.00176 0.00063 -0.00004
Ag2 -0.00133 0.00064 0.00167
Ag3 0.00001 -0.00028 0.00101
Au1 0.00388 0.00177 -0.00269
Au2 -0.00461 0.00042 -0.00530
Au3 0.01760 -0.01213 -0.01070
Au4 -0.00035 -0.00063 0.00045
Au5 0.00179 0.00199 -0.00038
Au6 -0.00211 -0.00010 0.00053
Au7 0.01595 0.01115 0.00761
Au8 -0.07578 -0.00086 0.00113
Au9 0.00367 0.00013 -0.00192
Au10 -0.00311 -0.00017 0.00409
Au11 -0.00180 0.00408 -0.00398
Au12 0.00285 -0.00797 0.00717
Au13 0.00082 0.00034 -0.00055
Au14 -0.00037 -0.00073 0.00010
Au15 -0.00071 -0.00037 0.00026
Au16 0.00023 0.00005 -0.00042
Au17 0.00112 0.00099 -0.00165
Au18 -0.00045 -0.00039 0.00132
Au19 -0.00002 0.00022 0.00076
Au20 -0.00137 0.00118 -0.00052
Au21 0.00192 -0.00079 -0.00191
Au22 -0.00138 -0.00015 0.00099
Au23 0.00138 0.00004 0.00003
Au24 0.00462 -0.01098 0.00977
Au25 0.00504 0.00226 -0.00257
Au26 -0.00209 -0.00017 -0.00018
Au27 -0.00085 0.00147 0.00030
Au28 0.00008 -0.00024 -0.00126
Au29 0.00145 0.00103 -0.00074
Au30 -0.00629 -0.00062 0.00334
Au31 0.00043 -0.00004 0.00076
Au32 0.00058 -0.00009 -0.00168
Au33 0.00127 -0.00176 -0.00186
Au34 -0.00210 -0.00136 0.00157
Au35 0.00041 0.00089 -0.00039
Au36 -0.00046 0.00046 -0.00143
Hg1 -0.00339 0.00148 0.00052
Hg2 0.00072 -0.00005 -0.00019
Hg3 0.00311 -0.00159 -0.00245
Tl1 0.01548 -0.00869 -0.00976
Tl2 -0.00093 -0.00030 0.00169

Au8 moved by -0.01500 0.00008 -0.00011
Na1 0.00069 -0.00010 0.00369
Na2 0.00002 -0.00015 -0.00054
Na3 0.00000 0.00032 0.00058
Na4 -0.00002 -0.00004 -0.00033
Zn1 -0.00056 -0.00065 0.00006
Zn2 -0.00053 0.00018 -0.00048
Zn3 -0.00039 -0.00007 -0.00021
Zn4 -0.00071 0.00049 0.00009
Zn5 -0.00033 -0.00008 -0.00036
Zn6 0.00099 0.00015 0.00142
Zn7 0.00040 -0.00075 -0.00083
Zn8 -0.00009 -0.00096 -0.00011
Zn9 -0.02909 -0.01395 -0.01502
Zn10 0.00050 0.00075 0.00002
Zn11 0.00230 -0.00499 0.00182
Zn12 0.00078 0.00049 0.00091
Ag1 -0.00160 0.00043 -0.00009
Ag2 -0.00142 0.00093 0.00135
Ag3 0.00043 -0.00041 0.00161
Au1 -0.00075 -0.00022 0.00056
Au2 0.00239 -0.00326 0.00705
Au3 -0.02116 0.01210 0.01218
Au4 0.00143 -0.00080 -0.00031
Au5 0.00233 0.00165 -0.00110
Au6 -0.00223 -0.00031 -0.00045
Au7 -0.01520 -0.00769 -0.00725
Au8 0.07790 0.00313 0.00218
Au9 0.00319 0.00051 -0.00190
Au10 -0.00397 -0.00079 0.00118
Au11 0.00176 -0.00425 0.00265
Au12 -0.00409 0.00616 -0.00675
Au13 0.00057 -0.00008 -0.00042
Au14 -0.00065 -0.00101 -0.00013
Au15 -0.00103 0.00032 0.00000
Au16 0.00016 0.00018 0.00022
Au17 0.00176 0.00064 -0.00193
Au18 -0.00073 -0.00010 0.00134
Au19 0.00018 0.00035 0.00083
Au20 0.00014 -0.00080 0.00185
Au21 0.00163 0.00032 -0.00143
Au22 -0.00076 0.00034 0.00126
Au23 0.00115 0.00029 0.00002
Au24 -0.00491 0.00953 -0.01088
Au25 -0.00271 -0.00331 0.00219
Au26 -0.00225 0.00031 -0.00040
Au27 -0.00054 0.00080 -0.00012
Au28 -0.00031 -0.00056 -0.00082
Au29 0.00104 -0.00029 -0.00045
Au30 -0.00008 -0.00275 -0.00119
Au31 0.00008 0.00028 0.00042
Au32 0.00194 -0.00220 0.00015
Au33 0.00440 -0.00018 -0.00112
Au34 -0.00328 0.00021 0.00213
Au35 -0.00007 0.00085 -0.00075
Au36 0.00038 -0.00026 -0.00032
Hg1 0.00422 0.00029 -0.00126
Hg2 0.00065 0.00030 -0.00035
Hg3 0.00317 -0.00179 -0.00283
Tl1 -0.01601 0.01036 0.01146
Tl2 -0.00117 0.00018 0.00088

Au8 moved by 0.00260 0.01477 -0.00007
Na1 0.00029 -0.00051 -0.00256
Na2 0.00019 -0.00019 -0.00015
Na3 -0.00019 0.00060 0.00055
Na4 0.00004 0.00005 -0.00017
Zn1 -0.00043 -0.00046 0.00023
Zn2 -0.00021 0.00034 -0.00026
Zn3 -0.00010 0.00031 -0.00021
Zn4 -0.00024 0.00055 -0.00024
Zn5 0.00010 0.00019 -0.00035
Zn6 -0.00002 0.00008 0.00077
Zn7 0.00071 -0.00066 -0.00110
Zn8 0.00073 0.00026 0.00005
Zn9 0.01726 0.00190 0.00688
Zn10 0.00087 -0.00034 0.00041
Zn11 0.00469 0.02542 -0.00871
Zn12 0.00091 0.00091 0.00060
Ag1 -0.00167 -0.00005 -0.00097
Ag2 -0.00147 0.00067 0.00151
Ag3 0.00008 -0.00020 0.00151
Au1 0.00312 0.00126 -0.00218
Au2 0.00040 -0.00590 -0.00627
Au3 -0.00924 -0.00082 0.00296
Au4 0.00027 -0.00097 -0.00031
Au5 0.00211 0.00199 -0.00099
Au6 -0.00198 -0.00035 -0.00019
Au7 0.01195 0.00193 0.00446
Au8 -0.01509 -0.06213 0.00592
Au9 0.00339 0.00059 -0.00172
Au10 -0.00305 -0.00072 0.00352
Au11 0.00607 0.02000 -0.00978
Au12 -0.00776 0.00070 -0.00445
Au13 0.00070 0.00035 -0.00051
Au14 -0.00071 -0.00090 -0.00024
Au15 -0.00088 0.00011 0.00022
Au16 0.00029 0.00037 -0.00051
Au17 0.00130 0.00071 -0.00210
Au18 -0.00051 0.00013 0.00135
Au19 -0.00002 0.00083 0.00065
Au20 0.00035 -0.00038 0.00157
Au21 0.00154 -0.00203 -0.00141
Au22 -0.00122 -0.00005 0.00098
Au23 0.00101 0.00024 -0.00031
Au24 -0.00758 0.00064 -0.00659
Au25 0.00474 0.00096 -0.00207
Au26 -0.00201 -0.00102 -0.00178
Au27 -0.00042 0.00103 0.00037
Au28 -0.00015 -0.00056 -0.00070
Au29 0.00183 0.00105 -0.00061
Au30 -0.00454 0.00391 0.00983
Au31 0.00019 0.00020 0.00053
Au32 0.00210 -0.00173 -0.00025
Au33 0.00189 -0.00116 -0.00180
Au34 -0.00407 0.00215 0.00186
Au35 0.00028 0.00038 -0.00060
Au36 0.00037 -0.00011 -0.00047
Hg1 0.00027 0.01083 0.01200
Hg2 0.00083 0.00044 -0.00027
Hg3 0.00293 -0.00165 -0.00262
Tl1 -0.00929 0.00089 0.00374
Tl2 -0.00095 -0.00007 0.00098

Au8 moved by -0.00260 -0.01477 0.00007
Na1 -0.00062 0.00123 0.00298
Na2 -0.00005 -0.00008 -0.00043
Na3 0.00018 -0.00024 0.00052
Na4 0.00026 -0.00018 -0.00056
Zn1 -0.00043 -0.00088 -0.00008
Zn2 -0.00035 0.00005 -0.00037
Zn3 0.00028 0.00019 -0.00033
Zn4 -0.00019 0.00046 -0.00010
Zn5 -0.00039 -0.00081 -0.00009
Zn6 0.00034 0.00029 0.00118
Zn7 0.00056 -0.00068 -0.00064
Zn8 0.00014 -0.00147 -0.00005
Zn9 -0.01791 -0.00157 -0.00851
Zn10 0.00040 0.00118 -0.00012
Zn11 -0.00586 -0.02784 0.00933
Zn12 0.00068 0.00058 0.00118
Ag1 -0.00169 0.00109 0.00082
Ag2 -0.00128 0.00089 0.00152
Ag3 0.00037 -0.00049 0.00112
Au1 0.00000 0.00025 0.00008
Au2 -0.00271 0.00317 0.00800
Au3 0.00681 -0.00007 -0.00217
Au4 0.00086 -0.00046 0.00046
Au5 0.00201 0.00166 -0.00049
Au6 -0.00237 -0.00007 0.00027
Au7 -0.01191 0.00084 -0.00446
Au8 0.01625 0.06491 -0.00294
Au9 0.00348 0.00005 -0.00212
Au10 -0.00403 -0.00024 0.00176
Au11 -0.00558 -0.01858 0.00782
Au12 0.00652 -0.00220 0.00469
Au13 0.00068 -0.00009 -0.00046
Au14 -0.00031 -0.00083 0.00021
Au15 -0.00086 -0.00017 0.00004
Au16 0.00011 -0.00013 0.00030
Au17 0.00156 0.00091 -0.00149
Au18 -0.00067 -0.00062 0.00131
Au19 0.00018 -0.00025 0.00094
Au20 -0.00158 0.00077 -0.00026
Au21 0.00202 0.00160 -0.00193
Au22 -0.00090 0.00023 0.00126
Au23 0.00153 0.00008 0.00034
Au24 0.00726 -0.00247 0.00574
Au25 -0.00241 -0.00195 0.00167
Au26 -0.00232 0.00118 0.00123
Au27 -0.00098 0.00124 -0.00017
Au28 -0.00009 -0.00024 -0.00137
Au29 0.00064 -0.00033 -0.00058
Au30 -0.00184 -0.00770 -0.00818
Au31 0.00033 0.00004 0.00065
Au32 0.00043 -0.00056 -0.00128
Au33 0.00379 -0.00080 -0.00120
Au34 -0.00127 -0.00336 0.00185
Au35 0.00006 0.00135 -0.00055
Au36 -0.00045 0.00032 -0.00128
Hg1 0.00056 -0.00861 -0.01217
Hg2 0.00053 -0.00018 -0.00027
Hg3 0.00334 -0.00172 -0.00267
Tl1 0.00800 0.00138 -0.00153
Tl2 -0.00115 -0.00006 0.00160

Au8 moved by 0.00408 0.00077 0.01441
Na1 -0.00401 -0.00177 0.01299
Na2 0.00025 -0.00012 0.00006
Na3 -0.00007 0.00017 0.00039
Na4 0.00006 0.00011 -0.00029
Zn1 -0.00041 -0.00054 -0.00001
Zn2 -0.00008 0.00045 -0.00070
Zn3 0.00067 0.00016 0.00006
Zn4 -0.00034 0.00069 0.00023
Zn5 -0.00022 -0.00046 0.00015
Zn6 0.00029 -0.00018 0.00053
Zn7 0.00071 -0.00078 -0.00092
Zn8 0.00052 -0.00070 0.00020
Zn9 0.02138 0.00893 0.00534
Zn10 0.00074 -0.00002 0.00031
Zn11 -0.00306 -0.00595 -0.00276
Zn12 0.00083 0.00089 0.00092
Ag1 -0.00158 -0.00060 -0.00069
Ag2 -0.00126 0.00081 0.00167
Ag3 0.00045 -0.00024 0.00106
Au1 0.00118 0.00088 -0.00085
Au2 -0.00804 -0.00600 0.02502
Au3 -0.00690 0.00108 -0.00386
Au4 -0.00026 -0.00115 0.00016
Au5 0.00192 0.00193 -0.00079
Au6 -0.00209 -0.00012 0.00041
Au7 0.01218 0.00705 0.00210
Au8 -0.02009 0.00144 -0.05701
Au9 0.00337 0.00015 -0.00149
Au10 -0.00153 -0.00011 0.00585
Au11 -0.00283 -0.00199 -0.00342
Au12 0.00736 -0.00817 0.00484
Au13 0.00078 0.00019 -0.00033
Au14 -0.00082 -0.00068 -0.00008
Au15 -0.00082 0.00003 0.00004
Au16 -0.00003 -0.00013 0.00010
Au17 0.00165 0.00086 -0.00177
Au18 -0.00062 -0.00019 0.00129
Au19 0.00003 0.00015 0.00095
Au20 -0.00179 0.00121 -0.00031
Au21 0.00183 -0.00009 -0.00166
Au22 -0.00100 -0.00038 0.00110
Au23 0.00128 -0.00031 0.00010
Au24 0.00670 -0.00921 0.00700
Au25 0.00023 -0.00107 -0.00049
Au26 -0.00193 -0.00142 -0.00119
Au27 -0.00048 0.00112 0.00063
Au28 0.00001 -0.00068 -0.00118
Au29 0.00163 0.00061 -0.00067
Au30 -0.00427 0.00239 0.00551
Au31 0.00041 0.00016 0.00049
Au32 0.00010 0.00011 -0.00156
Au33 0.00180 -0.00140 -0.00221
Au34 -0.00302 -0.00070 0.00157
Au35 0.00041 0.00075 -0.00041
Au36 -0.00062 0.00055 -0.00118
Hg1 0.00007 0.01359 0.00709
Hg2 0.00065 0.00008 -0.00001
Hg3 0.00295 -0.00161 -0.00255
Tl1 -0.00330 0.00081 -0.00168
Tl2 -0.00099 -0.00054 0.00191

Au8 moved by -0.00408 -0.00077 -0.01441
Na1 0.00390 0.00264 -0.01320
Na2 -0.00011 -0.00014 -0.00063
Na3 0.00007 0.00018 0.00069
Na4 0.00023 -0.00024 -0.00044
Zn1 -0.00045 -0.00079 0.00017
Zn2 -0.00048 -0.00006 0.00007
Zn3 -0.00051 0.00034 -0.00060
Zn4 -0.00010 0.00032 -0.00057
Zn5 -0.00006 -0.00015 -0.00059
Zn6 0.00002 0.00056 0.00142
Zn7 0.00055 -0.00056 -0.00082
Zn8 0.00034 -0.00052 -0.00020
Zn9 -0.02246 -0.00905 -0.00687
Zn10 0.00053 0.00087 -0.00001
Zn11 0.00228 0.00560 0.00256
Zn12 0.00075 0.00060 0.00087
Ag1 -0.00178 0.00165 0.00055
Ag2 -0.00150 0.00075 0.00136
Ag3 0.00000 -0.00045 0.00157
Au1 0.00191 0.00063 -0.00124
Au2 0.00522 0.00282 -0.02171
Au3 0.00458 -0.00193 0.00453
Au4 0.00139 -0.00028 -0.00001
Au5 0.00220 0.00171 -0.00069
Au6 -0.00225 -0.00029 -0.00031
Au7 -0.01206 -0.00404 -0.00223
Au8 0.02204 0.00123 0.05933
Au9 0.00350 0.00049 -0.00234
Au10 -0.00556 -0.00087 -0.00062
Au11 0.00285 0.00166 0.00221
Au12 -0.00840 0.00634 -0.00452
Au13 0.00060 0.00007 -0.00065
Au14 -0.00018 -0.00106 0.00004
Au15 -0.00092 -0.00009 0.00022
Au16 0.00042 0.00036 -0.00031
Au17 0.00122 0.00076 -0.00182
Au18 -0.00056 -0.00031 0.00138
Au19 0.00013 0.00043 0.00065
Au20 0.00056 -0.00082 0.00163
Au21 0.00172 -0.00039 -0.00167
Au22 -0.00111 0.00056 0.00115
Au23 0.00126 0.00063 -0.00006
Au24 -0.00722 0.00781 -0.00805
Au25 0.00215 0.00009 0.00005
Au26 -0.00241 0.00156 0.00063
Au27 -0.00092 0.00114 -0.00043
Au28 -0.00025 -0.00013 -0.00090
Au29 0.00086 0.00014 -0.00051
Au30 -0.00211 -0.00608 -0.00361
Au31 0.00011 0.00008 0.00070
Au32 0.00242 -0.00240 0.00002
Au33 0.00388 -0.00055 -0.00079
Au34 -0.00236 -0.00044 0.00213
Au35 -0.00007 0.00099 -0.00074
Au36 0.00053 -0.00034 -0.00057
Hg1 0.00076 -0.01129 -0.00753
Hg2 0.00071 0.00018 -0.00053
Hg3 0.00332 -0.00177 -0.00274
Tl1 0.00189 0.00143 0.00395
Tl2 -0.00109 0.00042 0.00066

Au9 moved by 0.01500 -0.00008 0.00011
Na1 -0.00018 0.00092 -0.00159
Na2 0.00779 0.00362 0.00224
Na3 0.00006 0.00021 0.00063
Na4 0.00015 -0.00004 -0.00030
Zn1 0.01328 0.00826 0.01075
Zn2 0.00002 0.00002 -0.00029
Zn3 0.00059 0.00048 -0.00049
Zn4 0.01649 -0.01336 -0.00966
Zn5 -0.00005 -0.00027 -0.00005
Zn6 -0.00366 0.00091 -0.00219
Zn7 -0.00249 0.00210 -0.00165
Zn8 0.00046 -0.00081 0.00018
Zn9 -0.00010 0.00010 -0.00081
Zn10 0.00053 0.00056 0.00025
Zn11 -0.00011 -0.00010 -0.00002
Zn12 0.00075 0.00071 0.00089
Ag1 -0.00225 0.00052 -0.00053
Ag2 -0.00163 0.00010 0.00167
Ag3 0.00023 -0.00042 0.00104
Au1 0.00190 0.00108 0.00080
Au2 -0.00248 -0.00064 0.00125
Au3 -0.00031 -0.00081 -0.00122
Au4 0.00070 -0.00024 0.00033
Au5 0.00834 -0.00839 0.01052
Au6 0.00079 -0.00043 0.00021
Au7 0.00025 0.00205 0.00211
Au8 0.00075 0.00109 0.00131
Au9 -0.04987 0.00612 -0.00516
Au10 -0.00244 -0.00043 0.00227
Au11 -0.00001 -0.00012 -0.00057
Au12 -0.00080 -0.00044 0.00043
Au13 0.00176 -0.00162 -0.00096
Au14 -0.00043 -0.00078 0.00039
Au15 -0.00092 -0.00019 -0.00009
Au16 -0.00372 -0.00077 -0.00065
Au17 0.00489 -0.00204 0.00217
Au18 -0.00060 0.00015 0.00086
Au19 -0.00042 0.00027 0.00095
Au20 -0.00218 -0.00048 0.00016
Au21 0.00097 0.00081 -0.00273
Au22 0.00856 0.00669 -0.00504
Au23 0.00168 -0.00007 -0.00019
Au24 -0.00018 -0.00076 -0.00020
Au25 0.00149 -0.00057 -0.00007
Au26 -0.00193 -0.00109 -0.00012
Au27 -0.00056 0.00117 0.00018
Au28 0.00018 -0.00059 -0.00119
Au29 0.00093 0.00100 -0.00120
Au30 -0.00307 -0.00177 0.00108
Au31 0.00081 -0.00153 0.00005
Au32 0.00145 -0.00136 -0.00075
Au33 0.00188 0.00012 -0.00270
Au34 -0.00276 -0.00053 0.00200
Au35 -0.00186 -0.00114 -0.00063
Au36 0.00009 0.00130 -0.00042
Hg1 0.00020 0.00109 -0.00008
Hg2 0.00083 0.00029 -0.00036
Hg3 0.00289 -0.00090 -0.00387
Tl1 -0.00066 0.00104 0.00133
Tl2 0.00395 -0.00009 -0.00029

Au9 moved by -0.01500 0.00008 -0.00011
Na1 -0.00012 -0.00017 0.00201
Na2 -0.00804 -0.00409 -0.00297
Na3 -0.00006 0.00015 0.00044
Na4 0.00014 -0.00008 -0.00043
Zn1 -0.01334 -0.00903 -0.00992
Zn2 -0.00057 0.00036 -0.00036
Zn3 -0.00039 0.00003 -0.00005
Zn4 -0.01595 0.01349 0.00874
Zn5 -0.00024 -0.00033 -0.00040
Zn6 0.00393 -0.00055 0.00423
Zn7 0.00371 -0.00345 -0.00008
Zn8 0.00040 -0.00041 -0.00019
Zn9 0.00005 0.00020 -0.00053
Zn10 0.00074 0.00029 0.00008
Zn11 -0.00064 -0.00021 -0.00009
Zn12 0.00084 0.00078 0.00090
Ag1 -0.00110 0.00053 0.00039
Ag2 -0.00112 0.00145 0.00135
Ag3 0.00021 -0.00029 0.00157
Au1 0.00120 0.00044 -0.00290
Au2 0.00012 -0.00219 0.00056
Au3 -0.00204 -0.00001 0.00198
Au4 0.00043 -0.00118 -0.00019
Au5 -0.00395 0.01160 -0.01153
Au6 -0.00500 0.00001 -0.00012
Au7 -0.00063 0.00075 -0.00226
Au8 0.00027 0.00128 0.00156
Au9 0.05490 -0.00517 0.00137
Au10 -0.00464 -0.00054 0.00302
Au11 0.00004 -0.00013 -0.00073
Au12 -0.00064 -0.00103 -0.00034
Au13 -0.00038 0.00189 -0.00001
Au14 -0.00058 -0.00096 -0.00043
Au15 -0.00081 0.00012 0.00034
Au16 0.00418 0.00102 0.00040
Au17 -0.00218 0.00392 -0.00604
Au18 -0.00058 -0.00065 0.00180
Au19 0.00058 0.00031 0.00064
Au20 0.00098 0.00084 0.00113
Au21 0.00260 -0.00127 -0.00061
Au22 -0.01029 -0.00620 0.00700
Au23 0.00086 0.00040 0.00022
Au24 0.00014 -0.00114 -0.00048
Au25 0.00086 -0.00042 -0.00034
Au26 -0.00241 0.00124 -0.00046
Au27 -0.00083 0.00108 0.00000
Au28 -0.00041 -0.00021 -0.00089
Au29 0.00156 -0.00023 0.00001
Au30 -0.00333 -0.00162 0.00104
Au31 -0.00030 0.00176 0.00113
Au32 0.00107 -0.00092 -0.00079
Au33 0.00380 -0.00208 -0.00031
Au34 -0.00263 -0.00061 0.00170
Au35 0.00220 0.00291 -0.00051
Au36 -0.00017 -0.00106 -0.00132
Hg1 0.00063 0.00070 -0.00064
Hg2 0.00055 -0.00004 -0.00018
Hg3 0.00342 -0.00247 -0.00142
Tl1 -0.00075 0.00118 0.00090
Tl2 -0.00632 0.00003 0.00299

Au9 moved by 0.00260 0.01477 -0.00007
Na1 0.00057 0.00031 -0.00178
Na2 0.00491 0.00121 0.00128
Na3 0.00000 0.00018 0.00058
Na4 0.00007 0.00027 -0.00058
Zn1 0.01186 0.00136 0.00814
Zn2 -0.00042 0.00024 -0.00027
Zn3 -0.00021 0.00011 -0.00053
Zn4 -0.01111 0.00399 0.00431
Zn5 -0.00012 0.00002 -0.00019
Zn6 0.00039 -0.00405 -0.00262
Zn7 0.00252 0.02173 -0.00516
Zn8 0.00054 -0.00035 -0.00037
Zn9 -0.00010 0.00013 -0.00073
Zn10 0.00068 0.00025 -0.00038
Zn11 -0.00036 -0.00005 0.00009
Zn12 0.00096 0.00079 0.00095
Ag1 -0.00196 0.00043 -0.00017
Ag2 -0.00141 0.00049 0.00152
Ag3 0.00025 -0.00102 0.00050
Au1 0.00203 0.00048 -0.00034
Au2 -0.00069 -0.00122 0.00087
Au3 -0.00102 -0.00079 0.00024
Au4 0.00080 -0.00067 0.00030
Au5 -0.00506 0.00453 -0.00793
Au6 -0.00168 -0.00078 -0.00022
Au7 0.00020 0.00120 0.00083
Au8 0.00037 0.00147 0.00127
Au9 -0.00061 -0.06186 -0.01342
Au10 -0.00282 -0.00035 0.00243
Au11 0.00027 -0.00027 -0.00058
Au12 -0.00059 -0.00063 0.00027
Au13 -0.00116 0.00278 -0.00026
Au14 -0.00048 -0.00068 0.00045
Au15 -0.00083 0.00006 -0.00017
Au16 -0.00502 0.01072 0.01815
Au17 -0.00531 0.00325 -0.00644
Au18 -0.00027 0.00098 -0.00036
Au19 -0.00010 0.00025 0.00051
Au20 -0.00160 -0.00006 0.00040
Au21 0.00288 -0.00063 -0.00113
Au22 0.00774 0.00318 -0.00383
Au23 0.00127 0.00050 0.00008
Au24 -0.00014 -0.00084 -0.00037
Au25 0.00132 -0.00040 -0.00045
Au26 -0.00298 -0.00226 0.00007
Au27 -0.00052 0.00134 0.00011
Au28 -0.00023 -0.00005 -0.00096
Au29 0.00167 0.00029 0.00036
Au30 -0.00333 -0.00178 0.00151
Au31 -0.00100 0.00370 0.00062
Au32 0.00061 -0.00309 -0.00065
Au33 0.00382 -0.00138 -0.00068
Au34 -0.00255 -0.00010 0.00210
Au35 0.00224 0.00746 0.00786
Au36 0.00040 0.00121 -0.00046
Hg1 0.00011 0.00066 -0.00018
Hg2 0.00084 0.00001 -0.00060
Hg3 0.00922 0.00723 -0.00706
Tl1 -0.00083 0.00106 0.00067
Tl2 -0.00402 -0.00051 0.00238

Au9 moved by -0.00260 -0.01477 0.00007
Na1 -0.00089 0.00047 0.00221
Na2 -0.00491 -0.00149 -0.00191
Na3 0.00000 0.00017 0.00049
Na4 0.00023 -0.00040 -0.00015
Zn1 -0.01228 -0.00264 -0.00769
Zn2 -0.00014 0.00014 -0.00038
Zn3 0.00039 0.00039 -0.00003
Zn4 0.01101 -0.00302 -0.00478
Zn5 -0.00017 -0.00062 -0.00025
Zn6 -0.00008 0.00438 0.00466
Zn7 -0.00110 -0.02130 0.00312
Zn8 0.00032 -0.00087 0.00036
Zn9 0.00005 0.00018 -0.00062
Zn10 0.00058 0.00058 0.00070
Zn11 -0.00040 -0.00027 -0.00019
Zn12 0.00063 0.00071 0.00083
Ag1 -0.00140 0.00061 0.00002
Ag2 -0.00134 0.00108 0.00151
Ag3 0.00019 0.00032 0.00212
Au1 0.00108 0.00102 -0.00177
Au2 -0.00165 -0.00161 0.00093
Au3 -0.00134 -0.00002 0.00055
Au4 0.00032 -0.00076 -0.00016
Au5 0.00946 -0.00097 0.00667
Au6 -0.00266 0.00036 0.00030
Au7 -0.00059 0.00161 -0.00099
Au8 0.00065 0.00090 0.00160
Au9 0.00691 0.06166 0.00925
Au10 -0.00427 -0.00061 0.00286
Au11 -0.00024 0.00003 -0.00071
Au12 -0.00085 -0.00083 -0.00020
Au13 0.00251 -0.00249 -0.00071
Au14 -0.00052 -0.00106 -0.00049
Au15 -0.00089 -0.00011 0.00043
Au16 0.00521 -0.00997 -0.01749
Au17 0.00799 -0.00158 0.00269
Au18 -0.00091 -0.00145 0.00298
Au19 0.00026 0.00034 0.00108
Au20 0.00037 0.00044 0.00091
Au21 0.00068 0.00017 -0.00221
Au22 -0.00961 -0.00298 0.00592
Au23 0.00129 -0.00017 -0.00004
Au24 0.00010 -0.00106 -0.00030
Au25 0.00104 -0.00060 0.00004
Au26 -0.00133 0.00245 -0.00067
Au27 -0.00089 0.00092 0.00008
Au28 0.00000 -0.00074 -0.00113
Au29 0.00083 0.00048 -0.00155
Au30 -0.00307 -0.00161 0.00062
Au31 0.00156 -0.00352 0.00056
Au32 0.00190 0.00077 -0.00086
Au33 0.00188 -0.00059 -0.00232
Au34 -0.00284 -0.00105 0.00161
Au35 -0.00194 -0.00629 -0.00966
Au36 -0.00044 -0.00095 -0.00129
Hg1 0.00074 0.00113 -0.00054
Hg2 0.00054 0.00025 0.00005
Hg3 -0.00329 -0.01144 0.00212
Tl1 -0.00058 0.00115 0.00157
Tl2 0.00193 0.00037 0.00019

Au9 moved by 0.00408 0.00077 0.01441
Na1 -0.00230 -0.00091 0.00462
Na2 0.00513 0.00220 0.00036
Na3 0.00001 0.00007 0.00067
Na4 0.00024 -0.00022 -0.00024
Zn1 0.01552 0.00781 0.00675
Zn2 -0.00017 0.00001 -0.00013
Zn3 0.00042 0.00024 0.00013
Zn4 -0.00586 0.00340 -0.00267
Zn5 -0.00022 -0.00021 0.00004
Zn6 -0.00421 -0.00344 0.02866
Zn7 -0.00064 -0.00234 -0.00423
Zn8 0.00014 -0.00080 0.00030
Zn9 0.00007 0.00029 -0.00069
Zn10 0.00062 -0.00012 -0.00021
Zn11 -0.00032 -0.00018 -0.00003
Zn12 0.00081 0.00080 0.00091
Ag1 -0.00142 0.00057 -0.00033
Ag2 -0.00140 0.00073 0.00146
Ag3 0.00017 -0.00121 0.00084
Au1 0.00327 0.00115 0.00320
Au2 -0.00104 -0.00143 0.00092
Au3 -0.00230 -0.00002 0.00127
Au4 0.00083 -0.00051 0.00007
Au5 0.01026 -0.00804 0.00809
Au6 -0.00090 -0.00039 -0.00016
Au7 0.00173 0.00209 0.00354
Au8 0.00055 0.00137 0.00181
Au9 -0.01361 -0.01275 -0.06992
Au10 -0.00357 -0.00041 0.00283
Au11 0.00015 -0.00010 -0.00016
Au12 -0.00062 -0.00077 0.00031
Au13 0.00066 0.00001 -0.00120
Au14 -0.00020 -0.00038 -0.00168
Au15 -0.00059 -0.00024 0.00022
Au16 -0.00438 0.01292 0.01497
Au17 0.00958 -0.00428 0.00163
Au18 -0.00080 -0.00148 0.00240
Au19 -0.00012 0.00016 0.00086
Au20 -0.00157 -0.00033 0.00003
Au21 0.00044 0.00090 -0.00238
Au22 -0.00442 -0.00173 -0.00013
Au23 0.00147 0.00002 0.00001
Au24 -0.00008 -0.00097 -0.00044
Au25 0.00139 -0.00084 -0.00013
Au26 -0.00192 0.00040 -0.00026
Au27 -0.00076 0.00119 0.00031
Au28 -0.00007 -0.00033 -0.00114
Au29 0.00073 0.00123 -0.00098
Au30 -0.00312 -0.00163 0.00093
Au31 0.00022 -0.00020 -0.00004
Au32 0.00122 -0.00068 -0.00062
Au33 0.00144 0.00013 -0.00227
Au34 -0.00262 -0.00039 0.00220
Au35 0.00315 0.00979 0.00406
Au36 0.00003 0.00013 -0.00102
Hg1 0.00070 0.00107 -0.00021
Hg2 0.00072 0.00025 -0.00031
Hg3 0.00114 -0.00264 -0.00423
Tl1 -0.00107 0.00098 0.00118
Tl2 -0.00254 0.00004 0.00021

Au9 moved by -0.00408 -0.00077 -0.01441
Na1 0.00187 0.00159 -0.00401
Na2 -0.00514 -0.00254 -0.00093
Na3 -0.00001 0.00028 0.00041
Na4 0.00006 0.00010 -0.00049
Zn1 -0.01554 -0.00867 -0.00628
Zn2 -0.00039 0.00037 -0.00051
Zn3 -0.00022 0.00026 -0.00068
Zn4 0.00543 -0.00238 0.00242
Zn5 -0.00007 -0.00040 -0.00048
Zn6 0.00492 0.00409 -0.02885
Zn7 0.00190 0.00092 0.00252
Zn8 0.00072 -0.00041 -0.00033
Zn9 -0.00012 0.00002 -0.00066
Zn10 0.00064 0.00097 0.00052
Zn11 -0.00043 -0.00013 -0.00008
Zn12 0.00078 0.00070 0.00088
Ag1 -0.00194 0.00047 0.00019
Ag2 -0.00135 0.00084 0.00156
Ag3 0.00027 0.00050 0.00179
Au1 -0.00014 0.00037 -0.00522
Au2 -0.00130 -0.00141 0.00088
Au3 -0.00005 -0.00079 -0.00048
Au4 0.00030 -0.00091 0.00006
Au5 -0.00563 0.01113 -0.00915
Au6 -0.00343 -0.00002 0.00024
Au7 -0.00217 0.00070 -0.00376
Au8 0.00046 0.00099 0.00106
Au9 0.01969 0.01269 0.06695
Au10 -0.00350 -0.00054 0.00246
Au11 -0.00013 -0.00015 -0.00111
Au12 -0.00082 -0.00069 -0.00023
Au13 0.00073 0.00025 0.00023
Au14 -0.00082 -0.00136 0.00165
Au15 -0.00112 0.00019 0.00004
Au16 0.00453 -0.01179 -0.01440
Au17 -0.00713 0.00628 -0.00546
Au18 -0.00037 0.00101 0.00024
Au19 0.00028 0.00043 0.00074
Au20 0.00034 0.00071 0.00127
Au21 0.00313 -0.00137 -0.00095
Au22 0.00230 0.00192 0.00240
Au23 0.00108 0.00029 0.00002
Au24 0.00003 -0.00093 -0.00022
Au25 0.00097 -0.00016 -0.00029
Au26 -0.00242 -0.00027 -0.00031
Au27 -0.00063 0.00108 -0.00012
Au28 -0.00017 -0.00045 -0.00095
Au29 0.00177 -0.00046 -0.00020
Au30 -0.00328 -0.00177 0.00120
Au31 0.00029 0.00044 0.00123
Au32 0.00130 -0.00161 -0.00092
Au33 0.00424 -0.00209 -0.00074
Au34 -0.00277 -0.00075 0.00151
Au35 -0.00287 -0.00864 -0.00553
Au36 -0.00011 0.00009 -0.00074
Hg1 0.00016 0.00072 -0.00051
Hg2 0.00065 0.00001 -0.00023
Hg3 0.00513 -0.00074 -0.00108
Tl1 -0.00034 0.00123 0.00106
Tl2 0.00043 -0.00016 0.00236

Au10 moved by 0.01500 -0.00008 0.00011
Na1 0.00894 0.00494 0.00330
Na2 0.00005 0.00033 -0.00215
Na3 0.00001 0.00015 0.00052
Na4 0.00060 -0.00017 -0.00030
Zn1 -0.00036 -0.00080 0.00013
Zn2 0.01375 0.00832 0.01047
Zn3 0.01373 -0.01184 -0.00792
Zn4 -0.00003 0.00073 -0.00019
Zn5 -0.00022 -0.00019 -0.00021
Zn6 0.00014 0.00009 0.00099
Zn7 0.00072 -0.00069 -0.00100
Zn8 0.00072 -0.00059 0.00004
Zn9 -0.00357 0.00086 -0.00389
Zn10 0.00083 0.00048 0.00030
Zn11 -0.00025 -0.00033 0.00015
Zn12 -0.00250 0.00375 0.00028
Ag1 -0.00144 0.00035 0.00012
Ag2 -0.00113 0.00080 0.00152
Ag3 0.00009 -0.00069 0.00187
Au1 0.00048 0.00146 -0.00072
Au2 -0.00081 -0.00106 0.00304
Au3 -0.00110 -0.00009 0.00061
Au4 0.00127 -0.00114 -0.00143
Au5 0.00449 0.00157 -0.00092
Au6 0.00089 -0.00655 0.00689
Au7 -0.00001 0.00138 -0.00035
Au8 0.00093 0.00162 0.00341
Au9 0.00454 0.00087 -0.00230
Au10 -0.05416 -0.00065 0.00092
Au11 -0.00024 0.00017 -0.00026
Au12 -0.00053 -0.00071 0.00006
Au13 0.00114 -0.00051 -0.00049
Au14 -0.00026 -0.00105 0.00024
Au15 -0.00078 -0.00021 -0.00011
Au16 0.00000 -0.00003 -0.00024
Au17 0.00137 0.00066 -0.00166
Au18 -0.00096 0.00042 0.00094
Au19 0.00031 -0.00017 0.00083
Au20 -0.00012 -0.00120 0.00038
Au21 0.00175 -0.00041 -0.00158
Au22 -0.00170 0.00112 -0.00016
Au23 0.00161 0.00138 0.00042
Au24 -0.00188 -0.00303 -0.00068
Au25 0.00153 -0.00057 0.00001
Au26 -0.00123 -0.00236 -0.00066
Au27 -0.00483 -0.00055 -0.00136
Au28 -0.00047 -0.00031 -0.00085
Au29 0.00090 0.00073 -0.00099
Au30 0.00203 -0.00677 0.00768
Au31 -0.00254 0.00020 0.00074
Au32 0.00092 -0.00109 -0.00032
Au33 0.01499 0.00757 -0.01048
Au34 -0.00357 0.00052 0.00063
Au35 0.00011 0.00099 -0.00080
Au36 0.00020 -0.00008 -0.00096
Hg1 0.00033 0.00084 -0.00019
Hg2 0.00065 -0.00056 0.00007
Hg3 0.00757 -0.00068 -0.00500
Tl1 -0.00071 0.00140 0.00133
Tl2 -0.00218 0.00139 0.00029

Au10 moved by -0.01500 0.00008 -0.00011
Na1 -0.00883 -0.00395 -0.00274
Na2 0.00008 -0.00059 0.00156
Na3 -0.00001 0.00020 0.00056
Na4 -0.00030 0.00004 -0.00043
Zn1 -0.00051 -0.00053 0.00003
Zn2 -0.01520 -0.00851 -0.01185
Zn3 -0.01443 0.01315 0.00789
Zn4 -0.00042 0.00027 -0.00016
Zn5 -0.00007 -0.00044 -0.00025
Zn6 0.00017 0.00028 0.00095
Zn7 0.00054 -0.00066 -0.00074
Zn8 0.00014 -0.00064 -0.00004
Zn9 0.00356 -0.00056 0.00246
Zn10 0.00044 0.00035 0.00002
Zn11 -0.00051 0.00000 -0.00026
Zn12 0.00413 -0.00225 0.00151
Ag1 -0.00192 0.00069 -0.00026
Ag2 -0.00162 0.00076 0.00150
Ag3 0.00035 -0.00001 0.00075
Au1 0.00264 0.00007 -0.00138
Au2 -0.00153 -0.00177 -0.00123
Au3 -0.00127 -0.00072 0.00020
Au4 -0.00015 -0.00027 0.00162
Au5 -0.00047 0.00209 -0.00058
Au6 -0.00537 0.00641 -0.00709
Au7 -0.00038 0.00143 0.00019
Au8 0.00008 0.00074 -0.00055
Au9 0.00234 -0.00021 -0.00154
Au10 0.04875 -0.00020 0.00404
Au11 0.00028 -0.00041 -0.00103
Au12 -0.00091 -0.00075 0.00002
Au13 0.00024 0.00076 -0.00048
Au14 -0.00074 -0.00069 -0.00028
Au15 -0.00096 0.00015 0.00037
Au16 0.00040 0.00029 0.00004
Au17 0.00150 0.00096 -0.00191
Au18 -0.00022 -0.00091 0.00172
Au19 -0.00016 0.00076 0.00076
Au20 -0.00110 0.00159 0.00095
Au21 0.00182 -0.00006 -0.00175
Au22 -0.00042 -0.00094 0.00241
Au23 0.00092 -0.00108 -0.00040
Au24 0.00184 0.00111 0.00001
Au25 0.00083 -0.00042 -0.00042
Au26 -0.00311 0.00248 0.00007
Au27 0.00338 0.00283 0.00162
Au28 0.00023 -0.00048 -0.00123
Au29 0.00160 0.00004 -0.00019
Au30 -0.00821 0.00304 -0.00518
Au31 0.00304 0.00006 0.00048
Au32 0.00160 -0.00119 -0.00121
Au33 -0.00985 -0.00996 0.00792
Au34 -0.00182 -0.00166 0.00307
Au35 0.00022 0.00074 -0.00035
Au36 -0.00029 0.00028 -0.00079
Hg1 0.00052 0.00095 -0.00053
Hg2 0.00072 0.00082 -0.00062
Hg3 -0.00097 -0.00277 -0.00046
Tl1 -0.00069 0.00082 0.00091
Tl2 0.00004 -0.00153 0.00230

Au10 moved by 0.00260 0.01477 -0.00007
Na1 0.00556 0.00191 0.00219
Na2 0.00077 -0.00028 -0.00252
Na3 -0.00001 0.00034 0.00059
Na4 0.00012 -0.00001 -0.00046
Zn1 -0.00061 -0.00061 0.00014
Zn2 0.01110 0.00157 0.00719
Zn3 -0.00912 0.00327 0.00351
Zn4 -0.00049 0.00044 -0.00029
Zn5 -0.00017 -0.00074 -0.00059
Zn6 0.00005 0.00031 0.00099
Zn7 0.00093 -0.00060 -0.00099
Zn8 0.00038 -0.00055 0.00016
Zn9 0.00015 -0.00385 -0.00325
Zn10 0.00067 0.00078 0.00026
Zn11 -0.00027 0.00004 -0.00046
Zn12 0.00259 0.02162 -0.00295
Ag1 -0.00146 0.00029 0.00029
Ag2 -0.00126 0.00091 0.00131
Ag3 0.00012 -0.00057 0.00164
Au1 0.00207 0.00082 -0.00108
Au2 -0.00075 -0.00188 0.00180
Au3 -0.00084 -0.00032 0.00049
Au4 0.00075 -0.00136 -0.00008
Au5 0.00260 0.00146 -0.00098
Au6 -0.00635 0.00074 -0.00448
Au7 -0.00029 0.00156 -0.00042
Au8 0.00087 0.00096 0.00208
Au9 0.00368 0.00054 -0.00193
Au10 -0.01270 -0.06364 -0.00842
Au11 0.00006 -0.00004 -0.00047
Au12 -0.00048 -0.00087 0.00026
Au13 0.00048 -0.00087 -0.00068
Au14 -0.00017 -0.00094 -0.00010
Au15 -0.00096 0.00016 0.00015
Au16 -0.00023 -0.00017 -0.00026
Au17 0.00127 0.00060 -0.00147
Au18 -0.00004 -0.00045 0.00225
Au19 -0.00068 -0.00177 0.00148
Au20 -0.00124 0.00254 0.00050
Au21 0.00166 0.00025 -0.00150
Au22 -0.00045 -0.00039 0.00190
Au23 0.00192 0.00170 0.00030
Au24 0.00159 0.00318 0.00546
Au25 0.00117 -0.00036 0.00014
Au26 -0.00426 0.00305 0.00018
Au27 -0.00525 0.01348 0.01979
Au28 -0.00006 -0.00029 -0.00101
Au29 0.00162 0.00168 -0.00204
Au30 -0.01127 0.00185 -0.00514
Au31 -0.00057 -0.00002 0.00032
Au32 0.00136 -0.00119 -0.00111
Au33 0.01314 0.00261 -0.00816
Au34 -0.00170 -0.00108 0.00239
Au35 0.00004 0.00097 -0.00088
Au36 0.00009 0.00031 -0.00070
Hg1 0.00041 0.00077 -0.00061
Hg2 0.00073 -0.00038 -0.00007
Hg3 0.00015 -0.00208 -0.00173
Tl1 -0.00099 0.00119 0.00129
Tl2 0.00455 0.01345 -0.00426

Au10 moved by -0.00260 -0.01477 0.00007
Na1 -0.00572 -0.00114 -0.00172
Na2 -0.00063 0.00000 0.00191
Na3 0.00001 0.00003 0.00050
Na4 0.00017 -0.00012 -0.00027
Zn1 -0.00026 -0.00071 0.00001
Zn2 -0.01207 -0.00119 -0.00811
Zn3 0.00898 -0.00270 -0.00393
Zn4 0.00006 0.00057 -0.00004
Zn5 -0.00011 0.00013 0.00013
Zn6 0.00026 0.00006 0.00096
Zn7 0.00034 -0.00075 -0.00075
Zn8 0.00048 -0.00067 -0.00016
Zn9 -0.00020 0.00416 0.00181
Zn10 0.00060 0.00004 0.00005
Zn11 -0.00048 -0.00036 0.00036
Zn12 -0.00116 -0.02185 0.00505
Ag1 -0.00190 0.00075 -0.00043
Ag2 -0.00150 0.00065 0.00171
Ag3 0.00032 -0.00012 0.00098
Au1 0.00104 0.00070 -0.00101
Au2 -0.00159 -0.00094 0.00001
Au3 -0.00153 -0.00048 0.00031
Au4 0.00038 -0.00006 0.00023
Au5 0.00154 0.00219 -0.00050
Au6 0.00183 -0.00108 0.00442
Au7 -0.00011 0.00125 0.00026
Au8 0.00014 0.00140 0.00079
Au9 0.00319 0.00011 -0.00189
Au10 0.00610 0.06373 0.01416
Au11 -0.00002 -0.00021 -0.00081
Au12 -0.00095 -0.00060 -0.00018
Au13 0.00088 0.00106 -0.00027
Au14 -0.00084 -0.00079 0.00006
Au15 -0.00079 -0.00022 0.00011
Au16 0.00062 0.00040 0.00004
Au17 0.00160 0.00102 -0.00211
Au18 -0.00114 -0.00004 0.00042
Au19 0.00085 0.00238 0.00008
Au20 -0.00001 -0.00210 0.00081
Au21 0.00191 -0.00071 -0.00183
Au22 -0.00168 0.00058 0.00033
Au23 0.00057 -0.00143 -0.00028
Au24 -0.00160 -0.00470 -0.00567
Au25 0.00118 -0.00063 -0.00054
Au26 -0.00003 -0.00293 -0.00076
Au27 0.00407 -0.01180 -0.02058
Au28 -0.00019 -0.00051 -0.00108
Au29 0.00088 -0.00094 0.00089
Au30 0.00513 -0.00529 0.00747
Au31 0.00110 0.00025 0.00087
Au32 0.00116 -0.00110 -0.00043
Au33 -0.00776 -0.00459 0.00536
Au34 -0.00369 -0.00007 0.00131
Au35 0.00030 0.00076 -0.00027
Au36 -0.00018 -0.00011 -0.00106
Hg1 0.00044 0.00102 -0.00011
Hg2 0.00064 0.00063 -0.00047
Hg3 0.00611 -0.00127 -0.00354
Tl1 -0.00042 0.00102 0.00093
Tl2 -0.00632 -0.01263 0.00646

Au10 moved by 0.00408 0.00077 0.01441
Na1 0.00561 0.00313 0.00097
Na2 -0.00196 -0.00142 0.00416
Na3 0.00001 0.00026 0.00060
Na4 0.00028 -0.00011 -0.00024
Zn1 -0.00038 -0.00073 0.00027
Zn2 0.01485 0.00735 0.00569
Zn3 -0.00450 0.00277 -0.00264
Zn4 -0.00007 0.00049 0.00011
Zn5 -0.00014 -0.00093 -0.00072
Zn6 0.00027 0.00025 0.00095
Zn7 0.00063 -0.00067 -0.00082
Zn8 0.00046 -0.00058 -0.00009
Zn9 -0.00397 -0.00189 0.02780
Zn10 0.00068 0.00057 0.00042
Zn11 -0.00066 -0.00025 0.00030
Zn12 -0.00042 -0.00090 -0.00220
Ag1 -0.00190 0.00056 -0.00021
Ag2 -0.00133 0.00084 0.00162
Ag3 0.00024 -0.00034 0.00124
Au1 0.00166 0.00091 -0.00096
Au2 0.00057 -0.00104 0.00517
Au3 -0.00094 -0.00035 0.00009
Au4 -0.00053 -0.00042 0.00080
Au5 0.00320 0.00167 -0.00097
Au6 0.00180 -0.00569 0.00456
Au7 -0.00010 0.00152 0.00016
Au8 0.00204 0.00192 0.00482
Au9 0.00337 0.00033 -0.00172
Au10 -0.01842 -0.01447 -0.06479
Au11 -0.00001 -0.00024 -0.00028
Au12 -0.00058 -0.00066 0.00048
Au13 0.00088 0.00032 -0.00050
Au14 -0.00001 -0.00112 0.00013
Au15 -0.00091 -0.00005 -0.00002
Au16 0.00012 0.00024 0.00009
Au17 0.00145 0.00096 -0.00190
Au18 -0.00106 0.00057 0.00089
Au19 -0.00012 0.00044 0.00080
Au20 -0.00073 0.00007 0.00023
Au21 0.00198 -0.00009 -0.00127
Au22 -0.00214 0.00096 0.00033
Au23 0.00142 0.00034 -0.00025
Au24 0.00223 0.00565 0.00268
Au25 0.00161 0.00006 -0.00167
Au26 -0.00237 0.00012 -0.00120
Au27 -0.00487 0.01557 0.01686
Au28 0.00022 -0.00057 -0.00087
Au29 0.00087 -0.00099 0.00030
Au30 0.00752 -0.00921 0.00672
Au31 -0.00051 -0.00029 0.00000
Au32 0.00097 -0.00139 -0.00073
Au33 -0.00156 -0.00344 -0.00244
Au34 -0.00417 0.00073 0.00092
Au35 -0.00001 0.00102 -0.00039
Au36 0.00003 0.00011 -0.00079
Hg1 0.00024 0.00084 -0.00018
Hg2 0.00088 0.00017 -0.00013
Hg3 0.00135 -0.00152 -0.00385
Tl1 -0.00036 0.00109 0.00132
Tl2 -0.00273 -0.00244 0.00031

Au10 moved by -0.00408 -0.00077 -0.01441
Na1 -0.00576 -0.00230 -0.00058
Na2 0.00222 0.00123 -0.00496
Na3 -0.00001 0.00010 0.00048
Na4 0.00001 -0.00001 -0.00050
Zn1 -0.00048 -0.00060 -0.00013
Zn2 -0.01627 -0.00739 -0.00663
Zn3 0.00466 -0.00229 0.00201
Zn4 -0.00039 0.00051 -0.00046
Zn5 -0.00014 0.00030 0.00026
Zn6 0.00004 0.00011 0.00099
Zn7 0.00063 -0.00068 -0.00091
Zn8 0.00040 -0.00065 0.00009
Zn9 0.00355 0.00200 -0.02707
Zn10 0.00059 0.00025 -0.00010
Zn11 -0.00009 -0.00007 -0.00038
Zn12 0.00201 0.00246 0.00397
Ag1 -0.00146 0.00048 0.00006
Ag2 -0.00142 0.00073 0.00141
Ag3 0.00020 -0.00036 0.00139
Au1 0.00146 0.00061 -0.00113
Au2 -0.00292 -0.00179 -0.00343
Au3 -0.00143 -0.00046 0.00073
Au4 0.00163 -0.00101 -0.00064
Au5 0.00092 0.00198 -0.00051
Au6 -0.00641 0.00561 -0.00472
Au7 -0.00030 0.00129 -0.00033
Au8 -0.00098 0.00046 -0.00190
Au9 0.00349 0.00032 -0.00211
Au10 0.01175 0.01474 0.06922
Au11 0.00005 -0.00001 -0.00102
Au12 -0.00085 -0.00080 -0.00042
Au13 0.00051 -0.00006 -0.00048
Au14 -0.00099 -0.00061 -0.00016
Au15 -0.00083 -0.00002 0.00028
Au16 0.00028 0.00000 -0.00030
Au17 0.00141 0.00067 -0.00170
Au18 -0.00013 -0.00106 0.00177
Au19 0.00028 0.00014 0.00079
Au20 -0.00050 0.00033 0.00109
Au21 0.00158 -0.00037 -0.00207
Au22 0.00003 -0.00077 0.00192
Au23 0.00112 -0.00002 0.00028
Au24 -0.00223 -0.00714 -0.00315
Au25 0.00077 -0.00105 0.00125
Au26 -0.00197 0.00004 0.00062
Au27 0.00373 -0.01434 -0.01757
Au28 -0.00047 -0.00023 -0.00122
Au29 0.00162 0.00173 -0.00148
Au30 -0.01337 0.00532 -0.00426
Au31 0.00104 0.00052 0.00119
Au32 0.00154 -0.00090 -0.00082
Au33 0.00723 0.00148 -0.00061
Au34 -0.00122 -0.00186 0.00277
Au35 0.00035 0.00071 -0.00076
Au36 -0.00012 0.00010 -0.00098
Hg1 0.00061 0.00096 -0.00055
Hg2 0.00049 0.00008 -0.00041
Hg3 0.00494 -0.00186 -0.00143
Tl1 -0.00105 0.00113 0.00093
Tl2 0.00064 0.00233 0.00229

Au11 moved by 0.01500 -0.00008 0.00011
Na1 -0.00102 0.00055 0.00016
Na2 0.00011 -0.00019 -0.00022
Na3 0.01069 -0.00540 -0.00496
Na4 0.00017 -0.00018 -0.00034
Zn1 0.00012 -0.00082 -0.00036
Zn2 -0.00022 0.00021 -0.00039
Zn3 -0.00126 0.00028 -0.00041
Zn4 -0.00020 0.00048 0.00010
Zn5 0.00017 -0.00015 -0.00030
Zn6 0.00042 0.00017 0.00114
Zn7 0.00062 -0.00081 -0.00034
Zn8 0.02549 0.01122 0.01099
Zn9 0.00061 0.00064 -0.00055
Zn10 -0.00198 0.00665 -0.00211
Zn11 -0.00037 -0.00056 -0.00014
Zn12 0.00101 0.00039 0.00113
Ag1 -0.00158 0.00066 0.00001
Ag2 -0.00158 0.00067 0.00151
Ag3 0.00035 -0.00034 0.00138
Au1 0.01626 -0.00956 -0.01139
Au2 -0.00108 -0.00163 0.00085
Au3 0.00109 0.00033 -0.00114
Au4 0.00055 -0.00079 0.00018
Au5 0.00200 0.00159 -0.00094
Au6 -0.00169 -0.00031 0.00065
Au7 0.00450 -0.00797 0.00917
Au8 -0.00123 0.00717 -0.00132
Au9 0.00341 0.00059 -0.00177
Au10 -0.00380 -0.00039 0.00268
Au11 -0.07639 -0.00648 -0.00392
Au12 -0.00072 -0.00087 -0.00002
Au13 0.00075 0.00038 -0.00067
Au14 -0.00024 -0.00035 0.00023
Au15 0.00312 0.00320 -0.00230
Au16 -0.00156 0.00202 -0.00682
Au17 0.00211 0.00125 0.00008
Au18 -0.00147 -0.00075 0.00093
Au19 0.00509 -0.00860 0.00746
Au20 -0.00056 0.00022 0.00090
Au21 -0.00017 0.00152 0.00125
Au22 -0.00096 0.00014 0.00083
Au23 0.00040 0.00118 -0.00097
Au24 0.01921 0.00822 0.00616
Au25 0.00118 -0.00067 -0.00011
Au26 -0.00192 0.00003 -0.00040
Au27 -0.00067 0.00109 -0.00007
Au28 -0.00010 -0.00064 -0.00100
Au29 0.00167 -0.00093 -0.00076
Au30 -0.00301 -0.00190 0.00092
Au31 -0.00016 0.00065 0.00018
Au32 0.00134 -0.00134 -0.00086
Au33 0.00318 -0.00113 -0.00159
Au34 -0.00251 -0.00003 0.00175
Au35 -0.00071 0.00190 -0.00168
Au36 0.00005 -0.00005 -0.00079
Hg1 -0.00081 0.00102 -0.00267
Hg2 0.00107 0.00017 -0.00050
Hg3 0.00292 -0.00172 -0.00277
Tl1 -0.00079 -0.00023 0.00090
Tl2 -0.00090 0.00024 0.00302

Au11 moved by -0.01500 0.00008 -0.00011
Na1 0.00070 0.00024 0.00027
Na2 0.00003 -0.00007 -0.00035
Na3 -0.01114 0.00604 0.00631
Na4 0.00013 0.00006 -0.00039
Zn1 -0.00098 -0.00052 0.00050
Zn2 -0.00035 0.00018 -0.00026
Zn3 0.00143 0.00019 -0.00017
Zn4 -0.00022 0.00054 -0.00044
Zn5 -0.00046 -0.00046 -0.00014
Zn6 -0.00009 0.00020 0.00082
Zn7 0.00065 -0.00053 -0.00142
Zn8 -0.02295 -0.01164 -0.01015
Zn9 -0.00066 -0.00035 -0.00080
Zn10 0.00315 -0.00581 0.00243
Zn11 -0.00039 0.00023 0.00004
Zn12 0.00058 0.00112 0.00066
Ag1 -0.00177 0.00038 -0.00016
Ag2 -0.00117 0.00090 0.00152
Ag3 0.00008 -0.00035 0.00124
Au1 -0.01212 0.01044 0.00867
Au2 -0.00126 -0.00120 0.00096
Au3 -0.00346 -0.00114 0.00196
Au4 0.00058 -0.00064 -0.00003
Au5 0.00214 0.00206 -0.00055
Au6 -0.00265 -0.00010 -0.00056
Au7 -0.00467 0.01038 -0.00892
Au8 0.00231 -0.00488 0.00426
Au9 0.00345 0.00005 -0.00205
Au10 -0.00329 -0.00056 0.00260
Au11 0.07580 0.00659 0.00289
Au12 -0.00071 -0.00058 0.00010
Au13 0.00064 -0.00011 -0.00030
Au14 -0.00075 -0.00137 -0.00025
Au15 -0.00483 -0.00322 0.00252
Au16 0.00187 -0.00172 0.00652
Au17 0.00075 0.00038 -0.00365
Au18 0.00027 0.00025 0.00172
Au19 -0.00517 0.00961 -0.00628
Au20 -0.00066 0.00017 0.00042
Au21 0.00370 -0.00209 -0.00467
Au22 -0.00116 0.00005 0.00142
Au23 0.00214 -0.00085 0.00100
Au24 -0.02084 -0.01094 -0.00746
Au25 0.00118 -0.00033 -0.00030
Au26 -0.00241 0.00012 -0.00018
Au27 -0.00073 0.00118 0.00026
Au28 -0.00013 -0.00015 -0.00109
Au29 0.00082 0.00170 -0.00042
Au30 -0.00338 -0.00148 0.00120
Au31 0.00067 -0.00041 0.00101
Au32 0.00118 -0.00095 -0.00068
Au33 0.00250 -0.00083 -0.00142
Au34 -0.00287 -0.00109 0.00196
Au35 0.00105 -0.00017 0.00053
Au36 -0.00014 0.00026 -0.00096
Hg1 0.00171 0.00078 0.00195
Hg2 0.00030 0.00009 -0.00004
Hg3 0.00335 -0.00165 -0.00251
Tl1 -0.00063 0.00243 0.00133
Tl2 -0.00118 -0.00037 -0.00046

Au11 moved by 0.00260 0.01477 -0.00007
Na1 -0.00006 0.00688 0.00668
Na2 0.00002 -0.00005 -0.00051
Na3 -0.00419 0.00049 0.00253
Na4 0.00014 -0.00012 -0.00035
Zn1 -0.00048 -0.00066 0.00017
Zn2 -0.00021 0.00025 -0.00041
Zn3 -0.00018 -0.00011 -0.00049
Zn4 -0.00026 0.00067 -0.00017
Zn5 -0.00054 -0.00030 -0.00056
Zn6 -0.00001 0.00027 0.00078
Zn7 0.00074 -0.00052 -0.00100
Zn8 0.01530 0.00115 0.00620
Zn9 0.00062 0.00113 -0.00076
Zn10 0.00797 0.03100 -0.01016
Zn11 -0.00034 -0.00114 0.00009
Zn12 0.00083 0.00118 0.00071
Ag1 -0.00165 0.00040 0.00013
Ag2 -0.00162 0.00075 0.00160
Ag3 0.00038 -0.00013 0.00131
Au1 -0.00183 0.00067 0.00092
Au2 -0.00133 -0.00171 0.00115
Au3 0.00085 -0.00007 -0.00076
Au4 0.00048 -0.00067 0.00001
Au5 0.00166 0.00183 -0.00073
Au6 -0.00231 0.00010 0.00050
Au7 -0.00721 0.00288 -0.00490
Au8 0.00425 0.02000 -0.00281
Au9 0.00343 0.00021 -0.00185
Au10 -0.00330 -0.00043 0.00244
Au11 -0.01996 -0.06921 0.00543
Au12 -0.00073 -0.00047 0.00019
Au13 0.00086 0.00006 -0.00021
Au14 -0.00077 -0.00077 -0.00006
Au15 0.00260 0.00115 -0.00162
Au16 0.00271 -0.00281 -0.00739
Au17 0.00207 0.00056 -0.00053
Au18 -0.00136 -0.00058 0.00112
Au19 -0.01003 0.00253 -0.00474
Au20 -0.00066 -0.00011 0.00060
Au21 -0.00108 0.00681 0.00796
Au22 -0.00103 0.00009 0.00102
Au23 0.00215 -0.00030 0.00050
Au24 0.01276 0.00094 0.00530
Au25 0.00117 -0.00031 -0.00011
Au26 -0.00223 0.00000 -0.00005
Au27 -0.00055 0.00137 -0.00002
Au28 0.00012 -0.00165 -0.00274
Au29 -0.00031 0.00377 -0.00060
Au30 -0.00348 -0.00333 0.00165
Au31 0.00056 -0.00016 0.00087
Au32 0.00109 -0.00085 -0.00101
Au33 0.00268 -0.00071 -0.00155
Au34 -0.00160 0.00071 0.00151
Au35 0.00100 0.00029 0.00026
Au36 -0.00017 0.00022 -0.00090
Hg1 0.00179 -0.00267 -0.00535
Hg2 0.00048 0.00029 -0.00012
Hg3 0.00313 -0.00142 -0.00264
Tl1 -0.00158 0.00299 0.00170
Tl2 -0.00080 -0.00037 0.00176

Au11 moved by -0.00260 -0.01477 0.00007
Na1 -0.00026 -0.00636 -0.00656
Na2 0.00012 -0.00021 -0.00006
Na3 0.00418 -0.00017 -0.00144
Na4 0.00016 0.00000 -0.00038
Zn1 -0.00038 -0.00068 -0.00002
Zn2 -0.00036 0.00014 -0.00023
Zn3 0.00034 0.00061 -0.00005
Zn4 -0.00017 0.00034 -0.00017
Zn5 0.00025 -0.00030 0.00012
Zn6 0.00032 0.00010 0.00116
Zn7 0.00053 -0.00082 -0.00076
Zn8 -0.01391 -0.00239 -0.00596
Zn9 -0.00068 -0.00084 -0.00059
Zn10 -0.00623 -0.02787 0.00967
Zn11 -0.00042 0.00082 -0.00019
Zn12 0.00076 0.00033 0.00107
Ag1 -0.00171 0.00065 -0.00027
Ag2 -0.00113 0.00081 0.00143
Ag3 0.00006 -0.00056 0.00132
Au1 0.00491 0.00091 -0.00299
Au2 -0.00101 -0.00112 0.00066
Au3 -0.00322 -0.00072 0.00157
Au4 0.00064 -0.00076 0.00014
Au5 0.00247 0.00182 -0.00075
Au6 -0.00203 -0.00051 -0.00039
Au7 0.00703 -0.00010 0.00488
Au8 -0.00367 -0.01928 0.00627
Au9 0.00344 0.00043 -0.00197
Au10 -0.00378 -0.00052 0.00284
Au11 0.02010 0.06806 -0.00684
Au12 -0.00070 -0.00098 -0.00011
Au13 0.00054 0.00021 -0.00077
Au14 -0.00023 -0.00096 0.00002
Au15 -0.00431 -0.00122 0.00186
Au16 -0.00234 0.00295 0.00722
Au17 0.00080 0.00106 -0.00305
Au18 0.00018 0.00009 0.00154
Au19 0.00988 -0.00187 0.00609
Au20 -0.00057 0.00049 0.00072
Au21 0.00461 -0.00681 -0.01074
Au22 -0.00109 0.00009 0.00122
Au23 0.00039 0.00064 -0.00048
Au24 -0.01336 -0.00283 -0.00620
Au25 0.00119 -0.00069 -0.00030
Au26 -0.00210 0.00015 -0.00054
Au27 -0.00084 0.00091 0.00021
Au28 -0.00035 0.00084 0.00064
Au29 0.00276 -0.00295 -0.00058
Au30 -0.00291 -0.00011 0.00047
Au31 -0.00004 0.00039 0.00032
Au32 0.00143 -0.00144 -0.00053
Au33 0.00301 -0.00125 -0.00146
Au34 -0.00375 -0.00180 0.00221
Au35 -0.00065 0.00143 -0.00140
Au36 0.00009 -0.00001 -0.00086
Hg1 -0.00092 0.00449 0.00472
Hg2 0.00089 -0.00003 -0.00043
Hg3 0.00315 -0.00195 -0.00264
Tl1 0.00019 -0.00080 0.00052
Tl2 -0.00129 0.00025 0.00082

Au11 moved by 0.00408 0.00077 0.01441
Na1 -0.00030 0.00735 0.00551
Na2 0.00008 -0.00034 0.00008
Na3 -0.00269 0.00147 0.00031
Na4 0.00019 -0.00009 -0.00038
Zn1 -0.00067 -0.00073 0.00053
Zn2 -0.00028 0.00001 -0.00010
Zn3 0.00015 -0.00008 -0.00084
Zn4 -0.00006 0.00056 -0.00028
Zn5 -0.00037 -0.00031 -0.00026
Zn6 0.00074 0.00017 0.00142
Zn7 0.00083 -0.00046 -0.00127
Zn8 0.01884 0.00713 0.00397
Zn9 0.00009 0.00028 -0.00062
Zn10 -0.00267 -0.00620 -0.00223
Zn11 -0.00037 -0.00033 0.00007
Zn12 0.00068 0.00031 0.00123
Ag1 -0.00156 0.00011 0.00032
Ag2 -0.00172 0.00090 0.00146
Ag3 0.00019 -0.00039 0.00145
Au1 -0.00214 0.00252 -0.00449
Au2 -0.00101 -0.00134 0.00069
Au3 -0.00215 -0.00051 0.00039
Au4 0.00061 -0.00085 -0.00043
Au5 0.00201 0.00177 -0.00106
Au6 -0.00113 0.00039 -0.00114
Au7 0.00890 -0.00796 0.00684
Au8 -0.00296 -0.00416 -0.00106
Au9 0.00350 0.00044 -0.00143
Au10 -0.00322 -0.00035 0.00290
Au11 -0.02389 0.00035 -0.06441
Au12 -0.00076 -0.00075 0.00022
Au13 0.00085 0.00020 -0.00024
Au14 -0.00100 -0.00078 0.00018
Au15 -0.00197 -0.00062 -0.00004
Au16 -0.00472 -0.00044 0.01936
Au17 0.00372 0.00135 0.00225
Au18 -0.00135 -0.00039 0.00087
Au19 0.01101 -0.00986 0.00766
Au20 -0.00044 0.00018 0.00094
Au21 0.00074 0.00889 0.00375
Au22 -0.00117 -0.00016 0.00119
Au23 0.00011 0.00131 -0.00101
Au24 0.01203 0.00587 0.00342
Au25 0.00127 -0.00058 -0.00035
Au26 -0.00208 -0.00026 -0.00050
Au27 -0.00082 0.00095 0.00039
Au28 0.00027 -0.00196 -0.00218
Au29 0.00094 0.00064 -0.00113
Au30 -0.00311 -0.00140 0.00113
Au31 -0.00029 0.00074 0.00025
Au32 0.00126 -0.00142 -0.00060
Au33 0.00273 -0.00088 -0.00156
Au34 -0.00229 -0.00006 0.00158
Au35 -0.00098 0.00173 -0.00159
Au36 0.00016 -0.00004 -0.00080
Hg1 -0.00770 -0.00210 0.01841
Hg2 0.00110 0.00025 -0.00058
Hg3 0.00310 -0.00173 -0.00251
Tl1 -0.00040 0.00087 0.00064
Tl2 0.00011 0.00080 0.00365

Au11 moved by -0.00408 -0.00077 -0.01441
Na1 0.00000 -0.00686 -0.00527
Na2 0.00007 0.00007 -0.00066
Na3 0.00270 -0.00112 0.00073
Na4 0.00011 -0.00004 -0.00035
Zn1 -0.00019 -0.00061 -0.00039
Zn2 -0.00029 0.00038 -0.00055
Zn3 0.00002 0.00058 0.00029
Zn4 -0.00037 0.00044 -0.00007
Zn5 0.00009 -0.00029 -0.00018
Zn6 -0.00041 0.00019 0.00053
Zn7 0.00044 -0.00089 -0.00048
Zn8 -0.01715 -0.00802 -0.00386
Zn9 -0.00013 0.00002 -0.00072
Zn10 0.00395 0.00707 0.00262
Zn11 -0.00039 0.00001 -0.00017
Zn12 0.00090 0.00120 0.00056
Ag1 -0.00181 0.00095 -0.00045
Ag2 -0.00104 0.00067 0.00158
Ag3 0.00025 -0.00031 0.00117
Au1 0.00515 -0.00094 0.00252
Au2 -0.00133 -0.00149 0.00112
Au3 -0.00021 -0.00030 0.00039
Au4 0.00051 -0.00058 0.00058
Au5 0.00213 0.00189 -0.00042
Au6 -0.00320 -0.00080 0.00120
Au7 -0.00880 0.01027 -0.00663
Au8 0.00397 0.00658 0.00384
Au9 0.00337 0.00020 -0.00241
Au10 -0.00385 -0.00060 0.00238
Au11 0.02371 -0.00115 0.06322
Au12 -0.00068 -0.00071 -0.00014
Au13 0.00054 0.00007 -0.00075
Au14 0.00000 -0.00096 -0.00021
Au15 0.00020 0.00055 0.00033
Au16 0.00556 0.00092 -0.02100
Au17 -0.00079 0.00030 -0.00575
Au18 0.00017 -0.00011 0.00179
Au19 -0.01141 0.01100 -0.00645
Au20 -0.00079 0.00020 0.00039
Au21 0.00283 -0.00886 -0.00681
Au22 -0.00094 0.00034 0.00105
Au23 0.00243 -0.00098 0.00103
Au24 -0.01268 -0.00806 -0.00417
Au25 0.00108 -0.00041 -0.00006
Au26 -0.00225 0.00042 -0.00009
Au27 -0.00057 0.00132 -0.00020
Au28 -0.00050 0.00116 0.00008
Au29 0.00156 0.00011 -0.00006
Au30 -0.00327 -0.00197 0.00099
Au31 0.00081 -0.00051 0.00094
Au32 0.00125 -0.00087 -0.00094
Au33 0.00295 -0.00107 -0.00145
Au34 -0.00309 -0.00107 0.00212
Au35 0.00133 0.00000 0.00044
Au36 -0.00025 0.00025 -0.00095
Hg1 0.00813 0.00366 -0.01798
Hg2 0.00027 0.00001 0.00004
Hg3 0.00317 -0.00164 -0.00277
Tl1 -0.00102 0.00136 0.00159
Tl2 -0.00224 -0.00095 -0.00114

Au12 moved by 0.01500 -0.00008 0.00011
Na1 -0.00007 0.00023 0.00027
Na2 -0.00104 -0.00012 -0.00052
Na3 0.00002 0.00023 0.00054
Na4 0.00007 -0.00005 -0.00045
Zn1 -0.00024 -0.00060 -0.00002
Zn2 0.00014 0.00013 -0.00086
Zn3 0.00008 0.00026 -0.00017
Zn4 -0.00122 0.00047 -0.00019
Zn5 -0.00286 0.00693 -0.00283
Zn6 0.00074 0.00057 0.00118
Zn7 0.00075 -0.00103 -0.00060
Zn8 0.00046 -0.00088 0.00005
Zn9 0.00019 0.00017 -0.00058
Zn10 0.00079 0.00063 0.00029
Zn11 0.01969 0.00882 0.00914
Zn12 0.00091 0.00067 0.00120
Ag1 -0.00161 0.00044 -0.00002
Ag2 -0.00112 0.00050 0.00150
Ag3 0.01425 -0.00785 -0.00684
Au1 0.00174 0.00061 -0.00112
Au2 0.01351 -0.01139 -0.00865
Au3 -0.00122 -0.00041 0.00052
Au4 0.00322 0.00059 -0.00184
Au5 0.00249 0.00162 -0.00064
Au6 -0.00226 -0.00054 -0.00013
Au7 -0.00192 0.00606 -0.00223
Au8 0.00388 -0.00651 0.00898
Au9 0.00336 0.00047 -0.00179
Au10 -0.00334 -0.00027 0.00272
Au11 0.00001 -0.00014 -0.00069
Au12 -0.07441 -0.00676 0.00141
Au13 0.00089 0.00012 -0.00050
Au14 -0.00050 -0.00104 0.00006
Au15 -0.00092 -0.00034 0.00025
Au16 0.00032 0.00022 -0.00034
Au17 0.00170 0.00044 -0.00201
Au18 -0.00024 -0.00161 0.00121
Au19 0.00028 -0.00002 0.00070
Au20 -0.00102 0.00068 0.00013
Au21 0.00192 0.00003 -0.00169
Au22 -0.00078 0.00008 0.00111
Au23 0.00139 0.00001 0.00025
Au24 -0.00085 0.00014 -0.00126
Au25 0.00125 -0.00016 0.00008
Au26 -0.00225 0.00031 -0.00031
Au27 -0.00255 0.00314 -0.00841
Au28 0.00408 0.00253 -0.00334
Au29 -0.00019 0.00003 -0.00059
Au30 -0.00253 -0.00147 0.00259
Au31 0.00025 0.00005 0.00071
Au32 0.00746 -0.01112 0.00881
Au33 0.00281 -0.00094 -0.00160
Au34 -0.00552 0.00123 0.00441
Au35 0.02156 0.01363 0.00863
Au36 -0.00081 0.00100 -0.00180
Hg1 0.00053 -0.00025 -0.00042
Hg2 0.00072 -0.00018 -0.00040
Hg3 0.00330 -0.00140 -0.00090
Tl1 -0.00414 0.00210 -0.00435
Tl2 -0.00116 -0.00006 0.00133

Au12 moved by -0.01500 0.00008 -0.00011
Na1 -0.00025 0.00053 0.00014
Na2 0.00118 -0.00018 -0.00009
Na3 -0.00002 0.00012 0.00054
Na4 0.00023 -0.00008 -0.00028
Zn1 -0.00062 -0.00073 0.00017
Zn2 -0.00071 0.00026 0.00022
Zn3 0.00009 0.00023 -0.00038
Zn4 0.00079 0.00057 -0.00013
Zn5 0.00267 -0.00753 0.00237
Zn6 -0.00043 -0.00020 0.00077
Zn7 0.00052 -0.00033 -0.00114
Zn8 0.00040 -0.00033 -0.00006
Zn9 -0.00025 0.00014 -0.00078
Zn10 0.00048 0.00020 0.00002
Zn11 -0.02190 -0.00982 -0.01001
Zn12 0.00067 0.00083 0.00061
Ag1 -0.00174 0.00061 -0.00013
Ag2 -0.00163 0.00107 0.00153
Ag3 -0.01296 0.00665 0.00898
Au1 0.00137 0.00091 -0.00098
Au2 -0.01693 0.00923 0.01108
Au3 -0.00114 -0.00040 0.00028
Au4 -0.00208 -0.00200 0.00196
Au5 0.00162 0.00202 -0.00084
Au6 -0.00209 0.00013 0.00022
Au7 0.00146 -0.00318 0.00200
Au8 -0.00304 0.00922 -0.00645
Au9 0.00352 0.00018 -0.00203
Au10 -0.00372 -0.00068 0.00256
Au11 0.00002 -0.00012 -0.00061
Au12 0.07290 0.00499 -0.00153
Au13 0.00051 0.00014 -0.00047
Au14 -0.00051 -0.00069 -0.00009
Au15 -0.00082 0.00028 0.00000
Au16 0.00007 0.00001 0.00013
Au17 0.00116 0.00118 -0.00158
Au18 -0.00095 0.00110 0.00145
Au19 -0.00013 0.00060 0.00089
Au20 -0.00019 -0.00030 0.00119
Au21 0.00163 -0.00052 -0.00165
Au22 -0.00134 0.00010 0.00113
Au23 0.00115 0.00032 -0.00022
Au24 0.00081 -0.00204 0.00059
Au25 0.00109 -0.00084 -0.00050
Au26 -0.00208 -0.00018 -0.00026
Au27 0.00126 -0.00091 0.00867
Au28 -0.00433 -0.00337 0.00129
Au29 0.00270 0.00075 -0.00059
Au30 -0.00386 -0.00193 -0.00049
Au31 0.00026 0.00018 0.00047
Au32 -0.00468 0.00839 -0.00991
Au33 0.00288 -0.00103 -0.00142
Au34 0.00017 -0.00228 -0.00063
Au35 -0.01963 -0.01102 -0.00913
Au36 0.00074 -0.00080 0.00006
Hg1 0.00032 0.00206 -0.00030
Hg2 0.00065 0.00042 -0.00015
Hg3 0.00298 -0.00197 -0.00436
Tl1 0.00266 0.00012 0.00658
Tl2 -0.00094 -0.00005 0.00124

Au12 moved by 0.00260 0.01477 -0.00007
Na1 -0.00021 0.00048 0.00003
Na2 0.00012 0.00827 0.00803
Na3 0.00003 0.00009 0.00054
Na4 0.00017 0.00007 -0.00021
Zn1 -0.00043 -0.00064 -0.00013
Zn2 -0.00028 0.00017 -0.00030
Zn3 0.00009 0.00031 -0.00020
Zn4 -0.00037 0.00023 -0.00029
Zn5 0.00751 0.03160 -0.01148
Zn6 0.00063 0.00109 0.00092
Zn7 0.00079 -0.00032 -0.00106
Zn8 0.00042 -0.00168 0.00024
Zn9 -0.00018 0.00023 -0.00095
Zn10 0.00046 0.00056 -0.00005
Zn11 0.01143 0.00028 0.00492
Zn12 0.00084 0.00088 0.00083
Ag1 -0.00155 0.00053 0.00009
Ag2 -0.00162 0.00099 0.00164
Ag3 -0.00501 -0.00018 0.00348
Au1 0.00136 0.00001 -0.00066
Au2 -0.00445 -0.00128 0.00287
Au3 -0.00119 -0.00026 0.00039
Au4 0.00261 -0.00020 -0.00118
Au5 0.00205 0.00194 -0.00061
Au6 -0.00248 -0.00022 0.00005
Au7 0.00271 0.01710 -0.00320
Au8 -0.00594 0.00252 -0.00295
Au9 0.00370 0.00040 -0.00202
Au10 -0.00349 -0.00058 0.00272
Au11 -0.00013 0.00015 -0.00064
Au12 -0.01976 -0.06960 0.00687
Au13 0.00070 0.00004 -0.00027
Au14 -0.00057 -0.00046 0.00022
Au15 -0.00082 -0.00110 -0.00149
Au16 0.00018 0.00020 -0.00024
Au17 0.00109 -0.00072 -0.00127
Au18 -0.00220 0.00285 0.00130
Au19 -0.00009 0.00051 0.00072
Au20 -0.00033 -0.00004 0.00093
Au21 0.00264 0.00059 -0.00185
Au22 -0.00126 0.00043 0.00119
Au23 0.00114 0.00026 -0.00014
Au24 0.00087 -0.00154 0.00057
Au25 0.00093 -0.00052 -0.00036
Au26 -0.00196 -0.00002 -0.00001
Au27 0.00202 -0.00178 -0.00856
Au28 0.00323 0.00098 -0.00281
Au29 0.00072 0.00001 -0.00085
Au30 -0.00262 -0.00192 0.00215
Au31 0.00033 -0.00039 0.00067
Au32 -0.00871 0.00174 -0.00740
Au33 0.00304 -0.00095 -0.00149
Au34 -0.00357 0.00720 0.01238
Au35 0.01397 0.00377 0.00557
Au36 0.00075 -0.00041 -0.00055
Hg1 -0.00070 0.00293 -0.00018
Hg2 0.00023 0.00028 -0.00008
Hg3 0.00333 -0.00192 -0.00201
Tl1 0.00080 -0.00303 -0.00522
Tl2 -0.00103 0.00007 0.00132

Au12 moved by -0.00260 -0.01477 0.00007
Na1 -0.00011 0.00028 0.00037
Na2 0.00001 -0.00826 -0.00826
Na3 -0.00003 0.00027 0.00053
Na4 0.00012 -0.00020 -0.00052
Zn1 -0.00043 -0.00069 0.00027
Zn2 -0.00028 0.00022 -0.00036
Zn3 0.00008 0.00019 -0.00035
Zn4 -0.00005 0.00078 -0.00005
Zn5 -0.00836 -0.03471 0.01193
Zn6 -0.00031 -0.00071 0.00103
Zn7 0.00048 -0.00103 -0.00067
Zn8 0.00044 0.00046 -0.00026
Zn9 0.00014 0.00008 -0.00040
Zn10 0.00081 0.00027 0.00036
Zn11 -0.01261 -0.00057 -0.00522
Zn12 0.00074 0.00061 0.00097
Ag1 -0.00181 0.00051 -0.00024
Ag2 -0.00113 0.00058 0.00139
Ag3 0.00553 -0.00049 -0.00088
Au1 0.00175 0.00151 -0.00144
Au2 0.00210 -0.00159 -0.00107
Au3 -0.00117 -0.00054 0.00042
Au4 -0.00148 -0.00125 0.00132
Au5 0.00208 0.00171 -0.00087
Au6 -0.00186 -0.00020 0.00003
Au7 -0.00279 -0.01297 0.00261
Au8 0.00676 -0.00012 0.00568
Au9 0.00316 0.00024 -0.00181
Au10 -0.00359 -0.00038 0.00256
Au11 0.00016 -0.00041 -0.00065
Au12 0.01823 0.06953 -0.00702
Au13 0.00069 0.00021 -0.00069
Au14 -0.00044 -0.00128 -0.00026
Au15 -0.00093 0.00107 0.00176
Au16 0.00021 0.00003 0.00003
Au17 0.00177 0.00239 -0.00231
Au18 0.00107 -0.00340 0.00135
Au19 0.00024 0.00007 0.00087
Au20 -0.00089 0.00042 0.00039
Au21 0.00087 -0.00111 -0.00150
Au22 -0.00086 -0.00026 0.00105
Au23 0.00139 0.00006 0.00017
Au24 -0.00092 -0.00036 -0.00125
Au25 0.00142 -0.00048 -0.00005
Au26 -0.00238 0.00016 -0.00056
Au27 -0.00337 0.00417 0.00869
Au28 -0.00348 -0.00176 0.00073
Au29 0.00178 0.00076 -0.00034
Au30 -0.00378 -0.00147 -0.00004
Au31 0.00019 0.00063 0.00052
Au32 0.01152 -0.00409 0.00608
Au33 0.00264 -0.00101 -0.00152
Au34 -0.00182 -0.00881 -0.00926
Au35 -0.01303 -0.00203 -0.00649
Au36 -0.00083 0.00060 -0.00119
Hg1 0.00152 -0.00112 -0.00053
Hg2 0.00114 -0.00002 -0.00046
Hg3 0.00295 -0.00145 -0.00327
Tl1 -0.00220 0.00519 0.00739
Tl2 -0.00107 -0.00020 0.00125

Au12 moved by 0.00408 0.00077 0.01441
Na1 -0.00023 0.00033 0.00042
Na2 -0.00021 0.00866 0.00619
Na3 0.00005 0.00015 0.00059
Na4 0.00010 -0.00001 -0.00017
Zn1 -0.00032 -0.00085 0.00008
Zn2 -0.00053 0.00017 0.00016
Zn3 -0.00004 0.00024 -0.00047
Zn4 -0.00026 0.00022 -0.00066
Zn5 -0.00362 -0.00742 -0.00284
Zn6 0.00023 0.00028 0.00106
Zn7 0.00058 -0.00104 -0.00049
Zn8 0.00052 -0.00078 0.00011
Zn9 0.00037 0.00020 -0.00042
Zn10 0.00048 0.00034 0.00020
Zn11 0.01488 0.00564 0.00357
Zn12 0.00100 0.00110 0.00044
Ag1 -0.00147 0.00054 -0.00009
Ag2 -0.00120 0.00086 0.00116
Ag3 -0.00332 0.00057 -0.00094
Au1 0.00184 0.00068 -0.00157
Au2 -0.00374 0.00010 -0.00305
Au3 -0.00118 -0.00032 -0.00001
Au4 -0.00014 -0.00065 0.00040
Au5 0.00262 0.00210 -0.00083
Au6 -0.00244 -0.00040 -0.00012
Au7 -0.00323 -0.00263 -0.00209
Au8 0.00751 -0.00622 0.00620
Au9 0.00379 0.00053 -0.00173
Au10 -0.00347 -0.00022 0.00311
Au11 -0.00005 0.00004 -0.00047
Au12 -0.01902 0.00026 -0.07191
Au13 0.00087 -0.00027 -0.00071
Au14 -0.00064 -0.00091 -0.00005
Au15 -0.00067 -0.00160 -0.00100
Au16 0.00006 0.00003 0.00014
Au17 0.00154 0.00099 -0.00175
Au18 -0.00083 0.00005 0.00083
Au19 0.00002 0.00010 0.00097
Au20 -0.00125 0.00075 0.00023
Au21 0.00192 0.00008 -0.00198
Au22 -0.00108 0.00001 0.00109
Au23 0.00135 0.00002 -0.00001
Au24 -0.00111 -0.00016 -0.00132
Au25 0.00064 -0.00056 -0.00012
Au26 -0.00213 0.00004 0.00010
Au27 -0.00734 -0.00030 0.02440
Au28 -0.00113 -0.00088 -0.00130
Au29 0.00072 0.00015 -0.00116
Au30 -0.00173 -0.00150 0.00414
Au31 0.00057 -0.00011 0.00064
Au32 0.01245 -0.01128 0.00647
Au33 0.00279 -0.00107 -0.00156
Au34 -0.00262 0.00807 0.00746
Au35 0.01252 0.00849 0.00366
Au36 -0.00112 0.00133 -0.00193
Hg1 0.00071 0.00065 -0.00080
Hg2 0.00035 0.00024 -0.00033
Hg3 0.00469 -0.00109 0.00048
Tl1 -0.00806 -0.00346 0.02599
Tl2 -0.00101 -0.00028 0.00155

Au12 moved by -0.00408 -0.00077 -0.01441
Na1 -0.00009 0.00043 -0.00002
Na2 0.00032 -0.00860 -0.00659
Na3 -0.00006 0.00020 0.00049
Na4 0.00020 -0.00013 -0.00057
Zn1 -0.00054 -0.00048 0.00007
Zn2 -0.00004 0.00022 -0.00081
Zn3 0.00022 0.00027 -0.00008
Zn4 -0.00017 0.00080 0.00033
Zn5 0.00330 0.00678 0.00231
Zn6 0.00008 0.00010 0.00088
Zn7 0.00069 -0.00032 -0.00124
Zn8 0.00034 -0.00043 -0.00013
Zn9 -0.00044 0.00011 -0.00093
Zn10 0.00079 0.00049 0.00011
Zn11 -0.01641 -0.00625 -0.00381
Zn12 0.00058 0.00040 0.00137
Ag1 -0.00189 0.00050 -0.00005
Ag2 -0.00155 0.00071 0.00186
Ag3 0.00378 -0.00126 0.00362
Au1 0.00126 0.00083 -0.00052
Au2 0.00146 -0.00297 0.00476
Au3 -0.00119 -0.00049 0.00081
Au4 0.00126 -0.00079 -0.00024
Au5 0.00149 0.00153 -0.00062
Au6 -0.00190 -0.00002 0.00021
Au7 0.00283 0.00538 0.00199
Au8 -0.00688 0.00898 -0.00358
Au9 0.00307 0.00011 -0.00209
Au10 -0.00361 -0.00074 0.00220
Au11 0.00008 -0.00029 -0.00083
Au12 0.01771 -0.00132 0.07180
Au13 0.00051 0.00052 -0.00025
Au14 -0.00036 -0.00082 0.00001
Au15 -0.00107 0.00155 0.00127
Au16 0.00033 0.00021 -0.00034
Au17 0.00132 0.00062 -0.00183
Au18 -0.00036 -0.00053 0.00184
Au19 0.00014 0.00048 0.00062
Au20 0.00003 -0.00037 0.00109
Au21 0.00163 -0.00056 -0.00135
Au22 -0.00104 0.00016 0.00115
Au23 0.00119 0.00031 0.00004
Au24 0.00107 -0.00175 0.00065
Au25 0.00171 -0.00043 -0.00029
Au26 -0.00220 0.00010 -0.00067
Au27 0.00541 0.00229 -0.02262
Au28 0.00093 0.00010 -0.00082
Au29 0.00178 0.00062 -0.00004
Au30 -0.00471 -0.00191 -0.00210
Au31 -0.00005 0.00034 0.00054
Au32 -0.00941 0.00847 -0.00768
Au33 0.00288 -0.00089 -0.00144
Au34 -0.00279 -0.00966 -0.00401
Au35 -0.01157 -0.00646 -0.00474
Au36 0.00105 -0.00113 0.00018
Hg1 0.00014 0.00113 0.00008
Hg2 0.00102 0.00001 -0.00021
Hg3 0.00162 -0.00228 -0.00570
Tl1 0.00714 0.00599 -0.02511
Tl2 -0.00109 0.00016 0.00103

Au13 moved by 0.01500 -0.00008 0.00011
Na1 -0.00011 0.00028 0.00035
Na2 0.00004 0.00001 -0.00033
Na3 0.00009 0.00020 0.00043
Na4 0.00134 -0.00005 -0.00049
Zn1 0.00003 -0.00083 0.00002
Zn2 -0.00038 -0.00092 -0.00054
Zn3 0.00018 0.00012 -0.00033
Zn4 -0.00009 0.00034 -0.00006
Zn5 -0.00255 0.00307 -0.00924
Zn6 0.00027 -0.00007 0.00088
Zn7 0.02685 -0.01077 -0.01019
Zn8 0.00038 -0.00070 0.00017
Zn9 0.00012 0.00026 -0.00083
Zn10 0.00043 0.00047 0.00134
Zn11 -0.00024 -0.00022 0.00043
Zn12 -0.00127 0.00021 0.00073
Ag1 0.01598 0.00933 0.00682
Ag2 -0.00119 0.00086 0.00183
Ag3 0.00007 -0.00063 0.00143
Au1 0.00054 0.00170 -0.00209
Au2 -0.00084 -0.00152 0.00087
Au3 -0.00083 -0.00030 0.00061
Au4 0.00022 -0.00032 -0.00020
Au5 0.00215 0.00183 -0.00072
Au6 -0.00227 0.00019 -0.00015
Au7 -0.00020 0.00157 0.00020
Au8 0.00063 0.00117 0.00149
Au9 0.00450 -0.00175 -0.00215
Au10 -0.00309 -0.00075 0.00272
Au11 0.00007 0.00003 -0.00050
Au12 -0.00053 -0.00075 0.00018
Au13 -0.07569 0.00053 0.00440
Au14 -0.00054 -0.00111 -0.00018
Au15 -0.00088 0.00026 0.00002
Au16 0.00380 -0.00769 0.00829
Au17 -0.00206 -0.00395 -0.00559
Au18 0.00017 -0.00030 0.00042
Au19 -0.00249 0.00163 -0.00325
Au20 0.00198 0.00145 -0.00102
Au21 0.00201 0.00008 0.00019
Au22 -0.00328 0.00027 0.00138
Au23 0.01663 -0.00895 -0.01020
Au24 0.00010 -0.00122 -0.00017
Au25 0.00039 0.00032 -0.00107
Au26 0.01277 0.01160 0.01141
Au27 -0.00453 0.00718 -0.00129
Au28 0.00572 -0.00931 0.00952
Au29 0.00154 0.00054 -0.00055
Au30 -0.00280 -0.00163 0.00116
Au31 0.00041 0.00007 0.00049
Au32 0.00543 0.00163 -0.00309
Au33 0.00313 -0.00103 -0.00130
Au34 -0.00248 -0.00067 0.00222
Au35 0.00018 0.00089 -0.00052
Au36 0.00003 -0.00008 -0.00128
Hg1 0.00038 0.00128 0.00007
Hg2 0.00105 0.00017 -0.00021
Hg3 0.00328 -0.00191 -0.00247
Tl1 -0.00046 0.00140 0.00092
Tl2 -0.00410 0.00650 -0.00101

Au13 moved by -0.01500 0.00008 -0.00011
Na1 -0.00022 0.00048 0.00005
Na2 0.00010 -0.00027 -0.00025
Na3 -0.00009 0.00015 0.00064
Na4 -0.00104 -0.00006 -0.00023
Zn1 -0.00088 -0.00051 0.00013
Zn2 -0.00018 0.00131 -0.00011
Zn3 0.00001 0.00038 -0.00022
Zn4 -0.00034 0.00067 -0.00028
Zn5 0.00215 -0.00367 0.00875
Zn6 0.00003 0.00044 0.00107
Zn7 -0.02374 0.00863 0.00776
Zn8 0.00048 -0.00053 -0.00017
Zn9 -0.00017 0.00004 -0.00052
Zn10 0.00082 0.00036 -0.00102
Zn11 -0.00052 -0.00009 -0.00054
Zn12 0.00286 0.00133 0.00110
Ag1 -0.02057 -0.00890 -0.00749
Ag2 -0.00157 0.00071 0.00120
Ag3 0.00037 -0.00007 0.00120
Au1 0.00257 -0.00018 -0.00001
Au2 -0.00150 -0.00131 0.00093
Au3 -0.00153 -0.00050 0.00019
Au4 0.00090 -0.00110 0.00036
Au5 0.00197 0.00183 -0.00076
Au6 -0.00206 -0.00062 0.00023
Au7 -0.00020 0.00123 -0.00037
Au8 0.00038 0.00120 0.00138
Au9 0.00237 0.00238 -0.00169
Au10 -0.00399 -0.00021 0.00256
Au11 -0.00003 -0.00028 -0.00079
Au12 -0.00091 -0.00071 -0.00010
Au13 0.07685 -0.00037 -0.00550
Au14 -0.00046 -0.00063 0.00015
Au15 -0.00084 -0.00031 0.00023
Au16 -0.00324 0.00761 -0.00813
Au17 0.00484 0.00567 0.00211
Au18 -0.00133 -0.00021 0.00222
Au19 0.00272 -0.00106 0.00487
Au20 -0.00323 -0.00109 0.00237
Au21 0.00156 -0.00056 -0.00352
Au22 0.00115 -0.00007 0.00088
Au23 -0.01513 0.00995 0.01090
Au24 -0.00013 -0.00068 -0.00051
Au25 0.00196 -0.00131 0.00066
Au26 -0.01630 -0.01082 -0.01130
Au27 0.00303 -0.00495 0.00147
Au28 -0.00620 0.00894 -0.01208
Au29 0.00096 0.00023 -0.00064
Au30 -0.00357 -0.00175 0.00096
Au31 0.00010 0.00017 0.00070
Au32 -0.00288 -0.00388 0.00152
Au33 0.00254 -0.00093 -0.00170
Au34 -0.00291 -0.00047 0.00147
Au35 0.00015 0.00084 -0.00063
Au36 -0.00009 0.00028 -0.00048
Hg1 0.00048 0.00050 -0.00080
Hg2 0.00031 0.00009 -0.00033
Hg3 0.00300 -0.00145 -0.00280
Tl1 -0.00095 0.00082 0.00132
Tl2 0.00209 -0.00666 0.00360

Au13 moved by 0.00260 0.01477 -0.00007
Na1 -0.00014 0.00057 0.00012
Na2 0.00032 0.00097 -0.00035
Na3 0.00003 0.00024 0.00035
Na4 0.00028 0.00013 -0.00025
Zn1 -0.00077 -0.00059 0.00019
Zn2 -0.00141 0.00181 0.00001
Zn3 0.00041 0.00018 -0.00028
Zn4 -0.00049 0.00070 -0.00004
Zn5 0.00345 -0.00101 -0.01406
Zn6 0.00005 0.00012 0.00129
Zn7 -0.00573 -0.00205 0.00051
Zn8 0.00035 -0.00030 -0.00006
Zn9 0.00004 0.00055 -0.00079
Zn10 0.00059 0.00010 0.00064
Zn11 -0.00021 0.00005 -0.00033
Zn12 -0.00007 0.00426 0.00733
Ag1 0.01002 0.00156 0.00400
Ag2 -0.00152 0.00057 0.00152
Ag3 0.00010 -0.00025 0.00142
Au1 0.00248 0.00022 -0.00054
Au2 -0.00084 -0.00119 0.00116
Au3 -0.00092 -0.00018 0.00033
Au4 0.00101 -0.00070 0.00072
Au5 0.00178 0.00221 -0.00064
Au6 -0.00258 -0.00006 -0.00006
Au7 -0.00047 0.00040 -0.00144
Au8 0.00073 0.00137 0.00144
Au9 0.00192 0.00289 -0.00174
Au10 -0.00408 -0.00133 0.00307
Au11 0.00027 -0.00022 -0.00062
Au12 -0.00069 -0.00081 -0.00035
Au13 -0.01263 -0.08092 0.00146
Au14 -0.00077 -0.00072 0.00008
Au15 -0.00101 0.00014 0.00009
Au16 -0.00592 0.00160 -0.00451
Au17 -0.00116 0.01289 0.01441
Au18 -0.00054 -0.00051 0.00160
Au19 0.00088 -0.00391 -0.00201
Au20 0.00090 0.00084 0.00001
Au21 0.00208 -0.00062 -0.00098
Au22 -0.00111 0.00000 0.00076
Au23 -0.00671 0.00044 0.00312
Au24 -0.00028 -0.00184 -0.00026
Au25 0.00184 -0.00101 0.00031
Au26 0.01105 0.00174 0.00771
Au27 0.00442 0.03202 -0.00386
Au28 -0.00989 0.00277 -0.00801
Au29 0.00154 0.00067 -0.00067
Au30 -0.00309 -0.00166 0.00080
Au31 0.00038 0.00013 0.00083
Au32 0.00449 0.00011 -0.00226
Au33 0.00282 -0.00113 -0.00158
Au34 -0.00272 -0.00052 0.00245
Au35 0.00002 0.00119 -0.00054
Au36 0.00034 -0.00001 -0.00112
Hg1 0.00086 0.00134 -0.00015
Hg2 0.00069 0.00020 -0.00035
Hg3 0.00284 -0.00166 -0.00256
Tl1 -0.00057 0.00108 0.00102
Tl2 0.00730 0.02715 -0.00834

Au13 moved by -0.00260 -0.01477 0.00007
Na1 -0.00018 0.00018 0.00028
Na2 -0.00017 -0.00122 -0.00024
Na3 -0.00003 0.00012 0.00072
Na4 0.00003 -0.00026 -0.00048
Zn1 -0.00008 -0.00075 -0.00004
Zn2 0.00080 -0.00142 -0.00066
Zn3 -0.00025 0.00033 -0.00027
Zn4 0.00005 0.00031 -0.00030
Zn5 -0.00369 0.00031 0.01328
Zn6 0.00027 0.00024 0.00065
Zn7 0.00701 0.00077 -0.00225
Zn8 0.00051 -0.00093 0.00005
Zn9 -0.00009 -0.00025 -0.00055
Zn10 0.00067 0.00073 -0.00033
Zn11 -0.00055 -0.00037 0.00022
Zn12 0.00162 -0.00252 -0.00517
Ag1 -0.01379 -0.00052 -0.00429
Ag2 -0.00124 0.00099 0.00150
Ag3 0.00034 -0.00045 0.00121
Au1 0.00064 0.00129 -0.00155
Au2 -0.00149 -0.00163 0.00064
Au3 -0.00145 -0.00062 0.00046
Au4 0.00012 -0.00072 -0.00057
Au5 0.00235 0.00144 -0.00084
Au6 -0.00174 -0.00036 0.00014
Au7 0.00007 0.00240 0.00127
Au8 0.00028 0.00101 0.00143
Au9 0.00498 -0.00227 -0.00209
Au10 -0.00297 0.00046 0.00220
Au11 -0.00023 -0.00003 -0.00067
Au12 -0.00074 -0.00063 0.00040
Au13 0.01390 0.08089 -0.00187
Au14 -0.00023 -0.00101 -0.00012
Au15 -0.00073 -0.00020 0.00017
Au16 0.00650 -0.00140 0.00444
Au17 0.00420 -0.01177 -0.01882
Au18 -0.00064 0.00001 0.00107
Au19 -0.00071 0.00457 0.00355
Au20 -0.00213 -0.00045 0.00132
Au21 0.00149 0.00016 -0.00233
Au22 -0.00100 0.00018 0.00148
Au23 0.00915 -0.00018 -0.00306
Au24 0.00024 -0.00005 -0.00042
Au25 0.00050 0.00002 -0.00072
Au26 -0.01488 -0.00161 -0.00799
Au27 -0.00545 -0.02758 0.00368
Au28 0.00940 -0.00352 0.00572
Au29 0.00096 0.00009 -0.00052
Au30 -0.00330 -0.00173 0.00132
Au31 0.00014 0.00010 0.00036
Au32 -0.00196 -0.00242 0.00071
Au33 0.00288 -0.00082 -0.00144
Au34 -0.00267 -0.00061 0.00124
Au35 0.00031 0.00055 -0.00060
Au36 -0.00041 0.00021 -0.00063
Hg1 -0.00001 0.00045 -0.00058
Hg2 0.00068 0.00006 -0.00019
Hg3 0.00344 -0.00169 -0.00272
Tl1 -0.00084 0.00114 0.00121
Tl2 -0.00993 -0.02898 0.01160

Au13 moved by 0.00408 0.00077 0.01441
Na1 -0.00014 0.00013 0.00027
Na2 -0.00003 -0.00015 -0.00017
Na3 -0.00015 0.00014 0.00103
Na4 0.00052 0.00011 -0.00023
Zn1 -0.00010 -0.00079 0.00009
Zn2 -0.00026 0.00028 -0.00087
Zn3 0.00016 0.00030 -0.00012
Zn4 0.00003 0.00046 -0.00014
Zn5 -0.01033 -0.01154 0.02839
Zn6 0.00052 0.00025 0.00115
Zn7 -0.00174 -0.00048 -0.00514
Zn8 0.00046 -0.00034 0.00041
Zn9 -0.00012 0.00008 -0.00028
Zn10 0.00146 0.00083 0.00237
Zn11 -0.00055 -0.00018 0.00060
Zn12 -0.00003 0.00707 0.00555
Ag1 0.01136 0.00622 0.00235
Ag2 -0.00106 0.00081 0.00177
Ag3 0.00015 -0.00034 0.00121
Au1 0.00035 0.00187 -0.00209
Au2 -0.00119 -0.00136 0.00112
Au3 -0.00083 -0.00044 0.00081
Au4 0.00030 -0.00011 -0.00022
Au5 0.00192 0.00190 -0.00072
Au6 -0.00238 0.00005 0.00015
Au7 -0.00030 -0.00018 -0.00107
Au8 0.00049 0.00118 0.00163
Au9 0.00318 0.00022 -0.00257
Au10 -0.00346 -0.00079 0.00269
Au11 -0.00014 0.00022 -0.00031
Au12 -0.00068 -0.00054 -0.00019
Au13 -0.01494 -0.00379 -0.07673
Au14 -0.00067 -0.00095 0.00033
Au15 -0.00082 0.00025 0.00004
Au16 0.00847 -0.00780 0.00510
Au17 -0.00068 0.01998 0.01381
Au18 -0.00158 -0.00011 0.00183
Au19 -0.00486 -0.00249 0.01746
Au20 -0.00149 -0.00007 0.00077
Au21 0.00394 0.00026 0.00286
Au22 -0.00160 -0.00021 0.00107
Au23 -0.00579 0.00222 -0.00317
Au24 -0.00002 -0.00072 -0.00069
Au25 0.00023 0.00014 -0.00117
Au26 0.01316 0.00895 0.00575
Au27 -0.00293 -0.00026 -0.00588
Au28 0.01194 -0.01037 0.00650
Au29 0.00151 0.00007 -0.00061
Au30 -0.00309 -0.00191 0.00116
Au31 0.00047 -0.00007 0.00043
Au32 0.00033 -0.00164 -0.00082
Au33 0.00299 -0.00112 -0.00144
Au34 -0.00235 -0.00017 0.00045
Au35 0.00018 0.00093 -0.00071
Au36 0.00023 -0.00017 -0.00083
Hg1 0.00092 0.00103 0.00038
Hg2 0.00108 0.00004 0.00014
Hg3 0.00310 -0.00193 -0.00234
Tl1 -0.00065 0.00095 0.00112
Tl2 -0.00450 -0.00590 -0.00230

Au13 moved by -0.00408 -0.00077 -0.01441
Na1 -0.00018 0.00062 0.00013
Na2 0.00017 -0.00011 -0.00041
Na3 0.00015 0.00022 0.00006
Na4 -0.00021 -0.00023 -0.00050
Zn1 -0.00075 -0.00055 0.00006
Zn2 -0.00030 0.00010 0.00022
Zn3 0.00002 0.00021 -0.00043
Zn4 -0.00046 0.00055 -0.00020
Zn5 0.01073 0.01167 -0.03056
Zn6 -0.00020 0.00010 0.00079
Zn7 0.00293 -0.00083 0.00343
Zn8 0.00040 -0.00089 -0.00043
Zn9 0.00007 0.00023 -0.00107
Zn10 -0.00018 0.00000 -0.00200
Zn11 -0.00020 -0.00012 -0.00072
Zn12 0.00157 -0.00519 -0.00349
Ag1 -0.01525 -0.00540 -0.00253
Ag2 -0.00169 0.00076 0.00127
Ag3 0.00029 -0.00035 0.00142
Au1 0.00276 -0.00034 -0.00001
Au2 -0.00115 -0.00148 0.00069
Au3 -0.00154 -0.00037 -0.00001
Au4 0.00083 -0.00131 0.00036
Au5 0.00221 0.00174 -0.00077
Au6 -0.00196 -0.00047 -0.00007
Au7 -0.00010 0.00299 0.00091
Au8 0.00053 0.00119 0.00125
Au9 0.00369 0.00044 -0.00126
Au10 -0.00361 -0.00016 0.00259
Au11 0.00017 -0.00046 -0.00097
Au12 -0.00076 -0.00092 0.00026
Au13 0.01585 0.00404 0.07708
Au14 -0.00033 -0.00078 -0.00036
Au15 -0.00092 -0.00031 0.00022
Au16 -0.00766 0.00763 -0.00504
Au17 0.00377 -0.01940 -0.01825
Au18 0.00042 -0.00039 0.00081
Au19 0.00466 0.00286 -0.01474
Au20 0.00027 0.00046 0.00054
Au21 -0.00043 -0.00074 -0.00628
Au22 -0.00051 0.00039 0.00117
Au23 0.00835 -0.00192 0.00308
Au24 -0.00002 -0.00118 0.00001
Au25 0.00212 -0.00113 0.00076
Au26 -0.01674 -0.00840 -0.00611
Au27 0.00150 0.00237 0.00610
Au28 -0.01276 0.01013 -0.00895
Au29 0.00099 0.00071 -0.00056
Au30 -0.00330 -0.00148 0.00096
Au31 0.00004 0.00031 0.00076
Au32 0.00217 -0.00066 -0.00070
Au33 0.00271 -0.00086 -0.00157
Au34 -0.00303 -0.00096 0.00325
Au35 0.00016 0.00080 -0.00043
Au36 -0.00031 0.00037 -0.00093
Hg1 -0.00007 0.00075 -0.00111
Hg2 0.00029 0.00021 -0.00069
Hg3 0.00318 -0.00144 -0.00295
Tl1 -0.00076 0.00127 0.00111
Tl2 0.00236 0.00576 0.00481

Au14 moved by 0.01500 -0.00008 0.00011
Na1 0.00105 0.00041 0.00011
Na2 0.00007 -0.00017 -0.00023
Na3 0.01384 0.00704 0.00641
Na4 0.00017 -0.00014 -0.00022
Zn1 -0.00052 -0.00068 0.00145
Zn2 -0.00022 0.00027 -0.00055
Zn3 -0.00219 -0.00043 -0.00044
Zn4 -0.00011 0.00033 0.00037
Zn5 0.00013 -0.00057 -0.00033
Zn6 -0.00218 0.00292 -0.00720
Zn7 0.00058 -0.00066 -0.00073
Zn8 0.02659 -0.01132 -0.00959
Zn9 0.00001 -0.00117 -0.00090
Zn10 0.00108 0.00032 0.00011
Zn11 -0.00012 -0.00040 -0.00004
Zn12 0.00072 0.00047 0.00097
Ag1 -0.00146 0.00049 0.00010
Ag2 -0.00146 0.00094 0.00164
Ag3 0.00028 -0.00050 0.00137
Au1 0.01747 0.01257 0.01205
Au2 -0.00199 -0.00027 -0.00002
Au3 0.00273 -0.00535 0.00847
Au4 -0.00298 0.00366 -0.00141
Au5 0.00259 0.00173 -0.00059
Au6 -0.00198 -0.00018 0.00010
Au7 0.00393 0.00417 -0.00282
Au8 0.00065 0.00095 0.00107
Au9 0.00351 0.00033 -0.00162
Au10 -0.00328 -0.00018 0.00307
Au11 0.00026 -0.00044 -0.00121
Au12 -0.00071 -0.00080 -0.00010
Au13 0.00065 -0.00013 -0.00064
Au14 -0.07878 0.00135 0.00469
Au15 0.00184 -0.00684 0.00771
Au16 0.00010 0.00066 -0.00030
Au17 0.00214 0.00076 -0.00300
Au18 -0.00286 -0.00474 -0.00164
Au19 0.00248 0.00143 -0.00022
Au20 -0.00364 0.00211 -0.00424
Au21 0.00050 0.00048 -0.00123
Au22 -0.00072 0.00067 0.00288
Au23 0.00140 0.00006 0.00022
Au24 0.01931 -0.00925 -0.00881
Au25 0.00145 -0.00031 -0.00029
Au26 -0.00294 0.00113 -0.00124
Au27 -0.00108 0.00153 -0.00011
Au28 0.00002 -0.00053 -0.00084
Au29 0.00130 0.00044 -0.00053
Au30 -0.00334 -0.00182 0.00094
Au31 0.00039 0.00011 0.00067
Au32 0.00132 -0.00108 -0.00048
Au33 0.00303 -0.00182 -0.00127
Au34 -0.00179 -0.00295 0.00159
Au35 0.00050 0.00086 -0.00069
Au36 -0.00006 0.00029 -0.00068
Hg1 0.00069 0.00121 -0.00042
Hg2 -0.00051 0.00332 -0.00091
Hg3 0.00317 -0.00147 -0.00275
Tl1 -0.00036 0.00122 0.00112
Tl2 -0.00070 0.00000 0.00118

Au14 moved by -0.01500 0.00008 -0.00011
Na1 -0.00138 0.00033 0.00028
Na2 0.00007 -0.00009 -0.00034
Na3 -0.01325 -0.00636 -0.00504
Na4 0.00013 0.00001 -0.00051
Zn1 -0.00033 -0.00065 -0.00131
Zn2 -0.00035 0.00012 -0.00010
Zn3 0.00237 0.00090 -0.00016
Zn4 -0.00032 0.00067 -0.00071
Zn5 -0.00043 -0.00004 -0.00011
Zn6 0.00261 -0.00255 0.00918
Zn7 0.00069 -0.00069 -0.00100
Zn8 -0.02769 0.01100 0.01030
Zn9 -0.00007 0.00147 -0.00044
Zn10 0.00017 0.00052 0.00021
Zn11 -0.00063 0.00009 -0.00007
Zn12 0.00086 0.00103 0.00082
Ag1 -0.00190 0.00056 -0.00025
Ag2 -0.00130 0.00062 0.00139
Ag3 0.00015 -0.00021 0.00126
Au1 -0.01529 -0.01176 -0.01494
Au2 -0.00035 -0.00257 0.00183
Au3 -0.00492 0.00424 -0.00730
Au4 0.00420 -0.00507 0.00156
Au5 0.00152 0.00191 -0.00091
Au6 -0.00235 -0.00023 -0.00001
Au7 -0.00435 -0.00142 0.00270
Au8 0.00037 0.00141 0.00179
Au9 0.00336 0.00031 -0.00219
Au10 -0.00377 -0.00078 0.00221
Au11 -0.00025 0.00020 -0.00006
Au12 -0.00072 -0.00066 0.00019
Au13 0.00074 0.00040 -0.00034
Au14 0.07865 -0.00268 -0.00425
Au15 -0.00371 0.00706 -0.00776
Au16 0.00028 -0.00043 0.00010
Au17 0.00072 0.00088 -0.00055
Au18 0.00174 0.00414 0.00419
Au19 -0.00231 -0.00083 0.00180
Au20 0.00234 -0.00172 0.00557
Au21 0.00307 -0.00097 -0.00211
Au22 -0.00140 -0.00048 -0.00065
Au23 0.00114 0.00027 -0.00019
Au24 -0.01807 0.00661 0.00744
Au25 0.00090 -0.00068 -0.00011
Au26 -0.00139 -0.00099 0.00067
Au27 -0.00032 0.00073 0.00029
Au28 -0.00026 -0.00027 -0.00125
Au29 0.00119 0.00033 -0.00065
Au30 -0.00305 -0.00157 0.00118
Au31 0.00013 0.00011 0.00051
Au32 0.00120 -0.00120 -0.00104
Au33 0.00266 -0.00013 -0.00174
Au34 -0.00359 0.00183 0.00212
Au35 -0.00016 0.00087 -0.00045
Au36 -0.00003 -0.00008 -0.00107
Hg1 0.00017 0.00057 -0.00031
Hg2 0.00183 -0.00304 0.00037
Hg3 0.00311 -0.00190 -0.00253
Tl1 -0.00105 0.00098 0.00112
Tl2 -0.00140 -0.00013 0.00138

Au14 moved by 0.00260 0.01477 -0.00007
Na1 0.00001 0.00059 0.00036
Na2 0.00005 -0.00018 -0.00024
Na3 0.00896 0.00275 0.00439
Na4 0.00010 0.00031 -0.00057
Zn1 -0.00042 -0.00104 0.00052
Zn2 -0.00024 0.00059 -0.00061
Zn3 -0.00108 0.00435 0.00683
Zn4 -0.00008 0.00075 -0.00047
Zn5 0.00006 -0.00052 0.00008
Zn6 0.00310 -0.00123 -0.01095
Zn7 0.00060 -0.00034 -0.00086
Zn8 -0.00719 -0.00174 0.00206
Zn9 -0.00131 0.00189 -0.00034
Zn10 0.00029 0.00061 0.00024
Zn11 -0.00061 0.00009 -0.00002
Zn12 0.00079 0.00072 0.00114
Ag1 -0.00175 0.00069 0.00003
Ag2 -0.00107 0.00120 0.00155
Ag3 -0.00010 -0.00106 0.00164
Au1 0.01634 0.00273 0.00810
Au2 -0.00040 -0.00183 0.00153
Au3 -0.00963 0.00228 -0.00575
Au4 0.00452 0.02636 -0.00450
Au5 0.00213 0.00189 -0.00107
Au6 -0.00192 -0.00017 -0.00010
Au7 0.00304 0.00281 -0.00179
Au8 0.00067 0.00109 0.00153
Au9 0.00353 0.00050 -0.00137
Au10 -0.00368 -0.00048 0.00251
Au11 0.00056 -0.00017 -0.00080
Au12 -0.00088 -0.00030 -0.00001
Au13 0.00045 0.00027 -0.00054
Au14 -0.01247 -0.07429 -0.00323
Au15 -0.00715 0.00176 -0.00445
Au16 -0.00009 0.00018 -0.00016
Au17 0.00130 0.00043 -0.00139
Au18 -0.00144 0.01136 0.01777
Au19 0.00193 0.00067 0.00034
Au20 0.00060 -0.00410 -0.00449
Au21 0.00218 -0.00013 -0.00171
Au22 -0.00057 -0.00026 0.00181
Au23 0.00103 -0.00016 0.00005
Au24 -0.00887 -0.00013 0.00307
Au25 0.00111 -0.00030 -0.00004
Au26 -0.00137 -0.00026 0.00014
Au27 -0.00037 0.00111 0.00068
Au28 0.00000 -0.00031 -0.00119
Au29 0.00125 0.00057 -0.00062
Au30 -0.00340 -0.00138 0.00119
Au31 0.00033 0.00040 0.00066
Au32 0.00098 -0.00232 -0.00233
Au33 0.00188 -0.00293 -0.00046
Au34 -0.00466 0.00219 0.00223
Au35 0.00033 0.00075 -0.00116
Au36 0.00024 0.00004 -0.00096
Hg1 0.00023 0.00068 -0.00041
Hg2 0.01034 0.02388 -0.00736
Hg3 0.00326 -0.00175 -0.00285
Tl1 -0.00056 0.00109 0.00111
Tl2 -0.00087 -0.00017 0.00123

Au14 moved by -0.00260 -0.01477 0.00007
Na1 -0.00035 0.00017 0.00004
Na2 0.00009 -0.00008 -0.00033
Na3 -0.00874 -0.00240 -0.00322
Na4 0.00020 -0.00043 -0.00017
Zn1 -0.00043 -0.00029 -0.00037
Zn2 -0.00032 -0.00020 -0.00004
Zn3 0.00130 -0.00411 -0.00778
Zn4 -0.00036 0.00026 0.00013
Zn5 -0.00036 -0.00008 -0.00052
Zn6 -0.00282 0.00169 0.01316
Zn7 0.00066 -0.00100 -0.00086
Zn8 0.00802 0.00045 -0.00206
Zn9 0.00130 -0.00159 -0.00100
Zn10 0.00097 0.00022 0.00007
Zn11 -0.00014 -0.00040 -0.00009
Zn12 0.00080 0.00078 0.00066
Ag1 -0.00161 0.00035 -0.00018
Ag2 -0.00168 0.00036 0.00148
Ag3 0.00054 0.00038 0.00099
Au1 -0.01374 -0.00117 -0.01051
Au2 -0.00194 -0.00100 0.00028
Au3 0.00748 -0.00313 0.00673
Au4 -0.00367 -0.02985 0.00504
Au5 0.00199 0.00176 -0.00041
Au6 -0.00241 -0.00025 0.00018
Au7 -0.00345 0.00002 0.00164
Au8 0.00035 0.00128 0.00134
Au9 0.00334 0.00014 -0.00244
Au10 -0.00340 -0.00049 0.00278
Au11 -0.00054 -0.00007 -0.00049
Au12 -0.00054 -0.00116 0.00009
Au13 0.00094 -0.00001 -0.00042
Au14 0.01167 0.07261 0.00275
Au15 0.00522 -0.00175 0.00456
Au16 0.00049 0.00005 -0.00004
Au17 0.00158 0.00120 -0.00220
Au18 0.00012 -0.01130 -0.01426
Au19 -0.00176 -0.00009 0.00125
Au20 -0.00184 0.00439 0.00584
Au21 0.00136 -0.00034 -0.00163
Au22 -0.00155 0.00044 0.00042
Au23 0.00150 0.00048 -0.00003
Au24 0.00891 -0.00170 -0.00377
Au25 0.00124 -0.00071 -0.00036
Au26 -0.00298 0.00041 -0.00072
Au27 -0.00104 0.00116 -0.00050
Au28 -0.00022 -0.00048 -0.00089
Au29 0.00126 0.00021 -0.00056
Au30 -0.00299 -0.00201 0.00093
Au31 0.00019 -0.00017 0.00052
Au32 0.00154 0.00003 0.00081
Au33 0.00379 0.00090 -0.00253
Au34 -0.00078 -0.00330 0.00148
Au35 0.00000 0.00097 0.00004
Au36 -0.00032 0.00017 -0.00079
Hg1 0.00063 0.00111 -0.00031
Hg2 -0.00845 -0.02194 0.00624
Hg3 0.00301 -0.00162 -0.00242
Tl1 -0.00086 0.00110 0.00112
Tl2 -0.00122 0.00004 0.00134

Au14 moved by 0.00408 0.00077 0.01441
Na1 0.00024 0.00056 0.00039
Na2 0.00014 -0.00018 -0.00023
Na3 0.01010 0.00502 0.00277
Na4 0.00020 -0.00032 -0.00028
Zn1 0.00066 -0.00041 0.00246
Zn2 -0.00038 0.00005 -0.00006
Zn3 -0.00110 0.00715 0.00457
Zn4 -0.00036 0.00022 0.00060
Zn5 0.00048 -0.00041 -0.00013
Zn6 -0.01010 -0.01020 0.03130
Zn7 0.00054 -0.00035 -0.00066
Zn8 -0.00213 -0.00016 -0.00428
Zn9 -0.00004 0.00007 -0.00131
Zn10 0.00098 0.00033 0.00030
Zn11 -0.00023 -0.00025 0.00003
Zn12 0.00090 0.00084 0.00106
Ag1 -0.00150 0.00094 -0.00120
Ag2 -0.00101 0.00088 0.00200
Ag3 0.00024 -0.00020 0.00129
Au1 0.01925 0.01056 0.00674
Au2 -0.00231 -0.00060 0.00008
Au3 0.00947 -0.00700 0.00573
Au4 -0.00145 -0.00238 -0.00539
Au5 0.00222 0.00164 -0.00059
Au6 -0.00181 -0.00008 0.00002
Au7 -0.00127 0.00088 -0.00050
Au8 0.00066 0.00088 0.00127
Au9 0.00387 0.00071 -0.00361
Au10 -0.00323 -0.00052 0.00283
Au11 0.00033 -0.00029 -0.00067
Au12 -0.00065 -0.00050 -0.00006
Au13 0.00051 0.00019 -0.00015
Au14 -0.01663 -0.00837 -0.07620
Au15 0.00656 -0.00724 0.00449
Au16 0.00021 0.00053 -0.00016
Au17 0.00008 0.00091 -0.00102
Au18 -0.00007 0.01638 0.01455
Au19 -0.00089 -0.00006 0.00112
Au20 -0.00636 -0.00415 0.02095
Au21 0.00176 -0.00016 -0.00187
Au22 0.00100 0.00072 0.00541
Au23 0.00120 0.00012 -0.00023
Au24 -0.00653 0.00121 -0.00387
Au25 0.00121 -0.00032 0.00005
Au26 -0.00334 0.00114 -0.00116
Au27 -0.00106 0.00174 -0.00026
Au28 0.00018 -0.00067 -0.00064
Au29 0.00092 0.00043 -0.00025
Au30 -0.00337 -0.00165 0.00110
Au31 0.00023 0.00014 0.00085
Au32 0.00113 -0.00287 -0.00191
Au33 0.00311 -0.00084 -0.00146
Au34 -0.00297 -0.00061 0.00111
Au35 0.00019 0.00089 -0.00074
Au36 0.00005 0.00054 -0.00047
Hg1 0.00067 0.00095 -0.00038
Hg2 -0.00185 -0.00501 -0.00368
Hg3 0.00330 -0.00173 -0.00260
Tl1 -0.00076 0.00092 0.00122
Tl2 -0.00118 0.00002 0.00173

Au14 moved by -0.00408 -0.00077 -0.01441
Na1 -0.00058 0.00019 0.00001
Na2 0.00000 -0.00008 -0.00034
Na3 -0.00982 -0.00453 -0.00169
Na4 0.00010 0.00020 -0.00046
Zn1 -0.00154 -0.00093 -0.00237
Zn2 -0.00018 0.00034 -0.00058
Zn3 0.00134 -0.00704 -0.00539
Zn4 -0.00007 0.00077 -0.00092
Zn5 -0.00078 -0.00019 -0.00030
Zn6 0.00975 0.00988 -0.02749
Zn7 0.00072 -0.00099 -0.00105
Zn8 0.00306 -0.00109 0.00424
Zn9 -0.00001 0.00024 -0.00004
Zn10 0.00028 0.00051 0.00001
Zn11 -0.00052 -0.00006 -0.00014
Zn12 0.00068 0.00066 0.00073
Ag1 -0.00186 0.00010 0.00106
Ag2 -0.00174 0.00068 0.00103
Ag3 0.00020 -0.00050 0.00135
Au1 -0.01702 -0.00952 -0.00911
Au2 -0.00004 -0.00224 0.00172
Au3 -0.01133 0.00575 -0.00461
Au4 0.00261 0.00108 0.00552
Au5 0.00190 0.00200 -0.00090
Au6 -0.00252 -0.00034 0.00005
Au7 0.00090 0.00194 0.00032
Au8 0.00035 0.00149 0.00160
Au9 0.00300 -0.00007 -0.00022
Au10 -0.00385 -0.00043 0.00245
Au11 -0.00032 0.00004 -0.00062
Au12 -0.00078 -0.00095 0.00014
Au13 0.00088 0.00007 -0.00083
Au14 0.01632 0.00671 0.07526
Au15 -0.00865 0.00753 -0.00444
Au16 0.00018 -0.00030 -0.00004
Au17 0.00277 0.00072 -0.00254
Au18 -0.00123 -0.01591 -0.01117
Au19 0.00104 0.00065 0.00049
Au20 0.00558 0.00485 -0.02105
Au21 0.00178 -0.00031 -0.00146
Au22 -0.00308 -0.00052 -0.00310
Au23 0.00133 0.00022 0.00026
Au24 0.00644 -0.00309 0.00331
Au25 0.00115 -0.00067 -0.00045
Au26 -0.00099 -0.00101 0.00059
Au27 -0.00034 0.00053 0.00045
Au28 -0.00042 -0.00012 -0.00145
Au29 0.00158 0.00034 -0.00093
Au30 -0.00302 -0.00173 0.00102
Au31 0.00029 0.00008 0.00033
Au32 0.00139 0.00058 0.00037
Au33 0.00258 -0.00110 -0.00155
Au34 -0.00242 -0.00054 0.00259
Au35 0.00015 0.00083 -0.00040
Au36 -0.00014 -0.00034 -0.00129
Hg1 0.00019 0.00084 -0.00034
Hg2 0.00324 0.00528 0.00319
Hg3 0.00298 -0.00164 -0.00268
Tl1 -0.00065 0.00129 0.00102
Tl2 -0.00091 -0.00015 0.00085

Au15 moved by 0.01500 -0.00008 0.00011
Na1 -0.00009 0.00060 0.00018
Na2 0.00015 -0.00010 -0.00025
Na3 0.00035 0.00023 0.00080
Na4 -0.00052 0.00571 -0.00198
Zn1 -0.00302 -0.00132 -0.00030
Zn2 -0.00029 0.00007 -0.00024
Zn3 0.00003 -0.00102 -0.00052
Zn4 -0.00035 0.00053 -0.00034
Zn5 0.00000 -0.00033 -0.00019
Zn6 0.00022 0.00013 0.00139
Zn7 0.00049 -0.00045 0.00053
Zn8 -0.00196 0.00186 -0.00692
Zn9 0.00032 0.00005 -0.00071
Zn10 0.02810 -0.00937 -0.01103
Zn11 -0.00059 -0.00048 -0.00035
Zn12 0.00140 0.00058 0.00087
Ag1 -0.00134 0.00059 -0.00039
Ag2 -0.00140 0.00064 0.00175
Ag3 0.00023 -0.00031 0.00162
Au1 -0.00221 0.00524 -0.00244
Au2 -0.00135 -0.00109 0.00066
Au3 -0.00184 0.00046 -0.00042
Au4 0.00077 -0.00104 -0.00001
Au5 0.00214 0.00187 -0.00065
Au6 -0.00268 -0.00042 0.00007
Au7 -0.00001 0.00137 -0.00013
Au8 0.00067 0.00115 0.00144
Au9 0.00336 0.00035 -0.00162
Au10 -0.00345 -0.00058 0.00258
Au11 0.00397 0.00263 -0.00303
Au12 -0.00077 -0.00067 0.00026
Au13 0.00066 0.00000 -0.00043
Au14 0.00235 -0.00779 0.00771
Au15 -0.08336 0.00001 0.00375
Au16 0.01949 0.01431 0.01362
Au17 0.00170 0.00075 -0.00143
Au18 -0.00036 0.00000 0.00307
Au19 -0.00044 0.00025 0.00058
Au20 0.01957 -0.01191 -0.01130
Au21 0.00236 -0.00019 -0.00271
Au22 -0.00093 0.00039 0.00133
Au23 0.00348 0.00175 -0.00174
Au24 -0.00007 -0.00091 -0.00035
Au25 0.00150 -0.00034 0.00002
Au26 0.00303 -0.01053 0.01156
Au27 -0.00150 0.00214 -0.00092
Au28 0.00002 -0.00073 -0.00107
Au29 -0.00223 0.00026 -0.00057
Au30 -0.00268 -0.00411 0.00079
Au31 0.00023 0.00006 0.00039
Au32 0.00124 -0.00092 -0.00055
Au33 0.00299 -0.00061 -0.00155
Au34 -0.00683 -0.00458 -0.00157
Au35 0.00026 0.00096 -0.00062
Au36 -0.00192 0.00288 -0.00553
Hg1 0.00066 0.00065 -0.00032
Hg2 0.01981 0.01297 0.00728
Hg3 0.00319 -0.00219 -0.00241
Tl1 -0.00087 0.00081 0.00110
Tl2 -0.00172 -0.00024 0.00121

Au15 moved by -0.01500 0.00008 -0.00011
Na1 -0.00024 0.00015 0.00022
Na2 -0.00001 -0.00016 -0.00033
Na3 -0.00035 0.00013 0.00028
Na4 0.00074 -0.00585 0.00125
Zn1 0.00215 -0.00005 0.00041
Zn2 -0.00027 0.00031 -0.00041
Zn3 0.00013 0.00151 -0.00003
Zn4 -0.00008 0.00048 0.00001
Zn5 -0.00029 -0.00027 -0.00025
Zn6 0.00009 0.00024 0.00056
Zn7 0.00079 -0.00090 -0.00227
Zn8 0.00292 -0.00309 0.00694
Zn9 -0.00037 0.00026 -0.00063
Zn10 -0.02882 0.01104 0.01217
Zn11 -0.00017 0.00017 0.00024
Zn12 0.00016 0.00092 0.00093
Ag1 -0.00203 0.00045 0.00024
Ag2 -0.00136 0.00092 0.00126
Ag3 0.00021 -0.00037 0.00102
Au1 0.00542 -0.00361 0.00034
Au2 -0.00099 -0.00174 0.00114
Au3 -0.00053 -0.00127 0.00122
Au4 0.00036 -0.00038 0.00016
Au5 0.00199 0.00178 -0.00084
Au6 -0.00162 -0.00001 0.00000
Au7 -0.00038 0.00143 -0.00002
Au8 0.00035 0.00122 0.00143
Au9 0.00347 0.00028 -0.00221
Au10 -0.00363 -0.00037 0.00270
Au11 -0.00397 -0.00293 0.00178
Au12 -0.00067 -0.00079 -0.00017
Au13 0.00071 0.00027 -0.00055
Au14 -0.00321 0.00577 -0.00743
Au15 0.08232 -0.00014 -0.00303
Au16 -0.02011 -0.01487 -0.01464
Au17 0.00117 0.00087 -0.00215
Au18 -0.00084 -0.00050 -0.00041
Au19 0.00056 0.00034 0.00102
Au20 -0.01958 0.01153 0.01189
Au21 0.00119 -0.00027 -0.00059
Au22 -0.00120 -0.00021 0.00091
Au23 -0.00093 -0.00140 0.00173
Au24 0.00003 -0.00099 -0.00032
Au25 0.00085 -0.00066 -0.00043
Au26 -0.00765 0.01113 -0.01266
Au27 0.00010 0.00013 0.00111
Au28 -0.00025 -0.00005 -0.00102
Au29 0.00470 0.00048 -0.00063
Au30 -0.00370 0.00073 0.00133
Au31 0.00028 0.00017 0.00080
Au32 0.00128 -0.00137 -0.00099
Au33 0.00270 -0.00133 -0.00145
Au34 0.00151 0.00334 0.00517
Au35 0.00008 0.00077 -0.00053
Au36 0.00176 -0.00266 0.00371
Hg1 0.00019 0.00114 -0.00041
Hg2 -0.01718 -0.01202 -0.00723
Hg3 0.00309 -0.00119 -0.00288
Tl1 -0.00054 0.00139 0.00114
Tl2 -0.00038 0.00011 0.00136

Au15 moved by 0.00260 0.01477 -0.00007
Na1 0.00012 0.00076 0.00029
Na2 0.00006 -0.00008 -0.00032
Na3 -0.00003 0.00022 0.00049
Na4 0.00640 0.02036 -0.00698
Zn1 -0.00183 0.00418 0.00723
Zn2 -0.00045 0.00024 -0.00027
Zn3 -0.00110 0.00186 0.00000
Zn4 -0.00019 0.00072 -0.00028
Zn5 -0.00013 0.00022 -0.00076
Zn6 0.00038 0.00028 0.00075
Zn7 0.00062 -0.00098 -0.00023
Zn8 0.00294 -0.00140 -0.01119
Zn9 0.00011 0.00043 -0.00061
Zn10 -0.00566 -0.00188 0.00176
Zn11 -0.00032 -0.00029 0.00021
Zn12 0.00022 0.00077 0.00091
Ag1 -0.00169 0.00061 -0.00020
Ag2 -0.00144 0.00084 0.00173
Ag3 0.00061 -0.00022 0.00149
Au1 0.00568 0.02725 -0.00558
Au2 -0.00077 -0.00156 0.00135
Au3 -0.00037 -0.00080 0.00109
Au4 0.00035 -0.00050 0.00008
Au5 0.00210 0.00175 -0.00084
Au6 -0.00220 0.00008 -0.00031
Au7 -0.00013 0.00126 -0.00033
Au8 0.00020 0.00137 0.00158
Au9 0.00328 0.00044 -0.00205
Au10 -0.00369 -0.00028 0.00266
Au11 0.00389 0.00100 -0.00259
Au12 -0.00103 -0.00175 -0.00139
Au13 0.00097 0.00023 -0.00027
Au14 -0.00676 0.00089 -0.00445
Au15 -0.01535 -0.07446 -0.00485
Au16 0.01754 0.00446 0.00945
Au17 0.00141 0.00079 -0.00106
Au18 -0.00018 -0.00071 0.00211
Au19 0.00017 0.00015 0.00055
Au20 -0.00956 0.00036 0.00400
Au21 0.00181 -0.00051 -0.00154
Au22 -0.00077 0.00016 0.00107
Au23 0.00232 0.00062 -0.00053
Au24 0.00007 -0.00083 -0.00030
Au25 0.00128 -0.00023 -0.00037
Au26 -0.00737 0.00317 -0.00476
Au27 0.00008 0.00059 0.00064
Au28 -0.00044 -0.00042 -0.00089
Au29 0.00017 -0.00021 -0.00102
Au30 -0.00520 0.00110 0.00140
Au31 0.00016 0.00029 0.00031
Au32 0.00157 -0.00125 -0.00100
Au33 0.00292 -0.00052 -0.00137
Au34 -0.00493 0.01054 0.01604
Au35 0.00006 0.00110 -0.00066
Au36 0.00135 -0.00279 -0.00207
Hg1 0.00049 0.00087 -0.00046
Hg2 0.01145 0.00280 0.00248
Hg3 0.00314 -0.00127 -0.00279
Tl1 -0.00080 0.00041 0.00147
Tl2 -0.00157 -0.00022 0.00120

Au15 moved by -0.00260 -0.01477 0.00007
Na1 -0.00045 -0.00001 0.00012
Na2 0.00008 -0.00019 -0.00026
Na3 0.00003 0.00013 0.00059
Na4 -0.00579 -0.01950 0.00587
Zn1 0.00103 -0.00579 -0.00749
Zn2 -0.00010 0.00015 -0.00038
Zn3 0.00132 -0.00137 -0.00056
Zn4 -0.00025 0.00029 -0.00005
Zn5 -0.00016 -0.00082 0.00033
Zn6 -0.00007 0.00009 0.00120
Zn7 0.00065 -0.00036 -0.00150
Zn8 -0.00213 0.00025 0.01151
Zn9 -0.00015 -0.00012 -0.00074
Zn10 0.00693 0.00264 -0.00146
Zn11 -0.00045 -0.00001 -0.00030
Zn12 0.00136 0.00072 0.00089
Ag1 -0.00166 0.00043 0.00006
Ag2 -0.00132 0.00072 0.00128
Ag3 -0.00017 -0.00048 0.00114
Au1 -0.00286 -0.02770 0.00387
Au2 -0.00158 -0.00128 0.00045
Au3 -0.00199 -0.00001 -0.00029
Au4 0.00078 -0.00094 0.00006
Au5 0.00203 0.00188 -0.00065
Au6 -0.00214 -0.00050 0.00040
Au7 -0.00027 0.00154 0.00021
Au8 0.00082 0.00099 0.00129
Au9 0.00359 0.00020 -0.00178
Au10 -0.00338 -0.00068 0.00263
Au11 -0.00388 -0.00122 0.00131
Au12 -0.00041 0.00029 0.00147
Au13 0.00042 0.00004 -0.00070
Au14 0.00595 -0.00267 0.00458
Au15 0.01401 0.07518 0.00461
Au16 -0.01784 -0.00428 -0.01005
Au17 0.00146 0.00083 -0.00251
Au18 -0.00101 0.00020 0.00053
Au19 -0.00003 0.00044 0.00105
Au20 0.00842 0.00011 -0.00271
Au21 0.00175 0.00005 -0.00180
Au22 -0.00134 0.00002 0.00117
Au23 0.00020 -0.00029 0.00056
Au24 -0.00010 -0.00106 -0.00037
Au25 0.00108 -0.00077 -0.00004
Au26 0.00284 -0.00297 0.00404
Au27 -0.00148 0.00169 -0.00046
Au28 0.00021 -0.00038 -0.00119
Au29 0.00230 0.00098 -0.00016
Au30 -0.00121 -0.00447 0.00072
Au31 0.00035 -0.00006 0.00088
Au32 0.00095 -0.00103 -0.00054
Au33 0.00278 -0.00143 -0.00164
Au34 -0.00059 -0.01123 -0.01159
Au35 0.00027 0.00063 -0.00049
Au36 -0.00145 0.00292 0.00039
Hg1 0.00036 0.00091 -0.00027
Hg2 -0.00967 -0.00252 -0.00288
Hg3 0.00313 -0.00210 -0.00250
Tl1 -0.00062 0.00182 0.00078
Tl2 -0.00054 0.00010 0.00137

Au15 moved by 0.00408 0.00077 0.01441
Na1 -0.00011 0.00048 0.00017
Na2 0.00010 -0.00018 -0.00019
Na3 0.00027 0.00018 0.00069
Na4 -0.00144 -0.00339 -0.00097
Zn1 -0.00156 0.00638 0.00504
Zn2 -0.00013 0.00017 -0.00016
Zn3 0.00009 0.00029 -0.00079
Zn4 -0.00045 0.00041 -0.00005
Zn5 -0.00035 0.00000 -0.00018
Zn6 0.00021 0.00013 0.00153
Zn7 0.00173 -0.00011 0.00185
Zn8 -0.00811 -0.01060 0.02724
Zn9 0.00011 0.00013 -0.00038
Zn10 -0.00274 0.00095 -0.00421
Zn11 -0.00009 -0.00024 0.00009
Zn12 0.00144 0.00065 0.00094
Ag1 -0.00183 0.00056 0.00018
Ag2 -0.00140 0.00091 0.00033
Ag3 0.00052 -0.00049 0.00178
Au1 -0.00056 -0.00055 -0.00664
Au2 -0.00138 -0.00063 0.00066
Au3 -0.00225 0.00047 -0.00058
Au4 0.00052 -0.00078 0.00013
Au5 0.00205 0.00148 -0.00059
Au6 -0.00221 -0.00046 -0.00007
Au7 -0.00029 0.00167 -0.00035
Au8 0.00066 0.00125 0.00132
Au9 0.00321 0.00008 -0.00168
Au10 -0.00375 -0.00043 0.00254
Au11 -0.00105 -0.00061 -0.00085
Au12 -0.00063 -0.00239 -0.00106
Au13 0.00060 0.00008 -0.00052
Au14 0.00744 -0.00840 0.00452
Au15 -0.01920 -0.00993 -0.07944
Au16 0.01951 0.01119 0.00753
Au17 0.00188 0.00128 -0.00308
Au18 0.00154 0.00011 0.00594
Au19 0.00015 0.00000 0.00063
Au20 -0.00744 0.00200 -0.00307
Au21 0.00065 -0.00022 -0.00100
Au22 -0.00075 0.00014 0.00108
Au23 0.00054 -0.00018 -0.00010
Au24 0.00020 -0.00102 -0.00067
Au25 0.00143 -0.00055 0.00025
Au26 0.00796 -0.01111 0.00714
Au27 -0.00183 0.00225 -0.00099
Au28 -0.00019 -0.00041 -0.00067
Au29 0.00021 -0.00026 -0.00088
Au30 -0.00361 -0.00168 0.00015
Au31 -0.00002 -0.00019 0.00086
Au32 0.00143 -0.00087 -0.00015
Au33 0.00280 -0.00090 -0.00128
Au34 -0.00541 0.01915 0.01925
Au35 0.00000 0.00083 -0.00030
Au36 -0.00675 -0.00409 0.01743
Hg1 0.00027 0.00085 -0.00026
Hg2 0.01707 0.00795 0.00226
Hg3 0.00298 -0.00206 -0.00256
Tl1 -0.00075 0.00124 0.00122
Tl2 -0.00126 -0.00050 0.00097

Au15 moved by -0.00408 -0.00077 -0.01441
Na1 -0.00021 0.00027 0.00023
Na2 0.00004 -0.00008 -0.00039
Na3 -0.00027 0.00017 0.00039
Na4 0.00173 0.00323 0.00028
Zn1 0.00077 -0.00810 -0.00514
Zn2 -0.00044 0.00022 -0.00049
Zn3 0.00009 0.00022 0.00023
Zn4 0.00002 0.00060 -0.00029
Zn5 0.00005 -0.00060 -0.00024
Zn6 0.00010 0.00023 0.00043
Zn7 -0.00049 -0.00124 -0.00364
Zn8 0.00839 0.00870 -0.02561
Zn9 -0.00015 0.00018 -0.00096
Zn10 0.00408 -0.00014 0.00446
Zn11 -0.00066 -0.00006 -0.00018
Zn12 0.00013 0.00085 0.00085
Ag1 -0.00152 0.00048 -0.00032
Ag2 -0.00135 0.00065 0.00268
Ag3 -0.00007 -0.00020 0.00085
Au1 0.00371 0.00227 0.00450
Au2 -0.00096 -0.00219 0.00115
Au3 -0.00011 -0.00128 0.00137
Au4 0.00061 -0.00065 0.00002
Au5 0.00207 0.00217 -0.00089
Au6 -0.00211 0.00006 0.00016
Au7 -0.00010 0.00113 0.00020
Au8 0.00035 0.00112 0.00155
Au9 0.00366 0.00057 -0.00215
Au10 -0.00333 -0.00052 0.00275
Au11 0.00110 0.00037 -0.00046
Au12 -0.00081 0.00091 0.00114
Au13 0.00078 0.00019 -0.00045
Au14 -0.00807 0.00630 -0.00433
Au15 0.01823 0.00939 0.07900
Au16 -0.02005 -0.01147 -0.00804
Au17 0.00099 0.00034 -0.00050
Au18 -0.00268 -0.00060 -0.00318
Au19 0.00000 0.00059 0.00097
Au20 0.00617 -0.00158 0.00452
Au21 0.00289 -0.00024 -0.00232
Au22 -0.00138 0.00003 0.00114
Au23 0.00199 0.00051 0.00014
Au24 -0.00025 -0.00087 0.00000
Au25 0.00092 -0.00044 -0.00066
Au26 -0.01292 0.01185 -0.00814
Au27 0.00044 0.00001 0.00118
Au28 -0.00005 -0.00039 -0.00142
Au29 0.00228 0.00102 -0.00030
Au30 -0.00278 -0.00173 0.00197
Au31 0.00054 0.00044 0.00032
Au32 0.00109 -0.00142 -0.00139
Au33 0.00289 -0.00106 -0.00172
Au34 -0.00020 -0.01921 -0.01459
Au35 0.00034 0.00090 -0.00086
Au36 0.00713 0.00456 -0.02056
Hg1 0.00058 0.00094 -0.00046
Hg2 -0.01504 -0.00743 -0.00273
Hg3 0.00330 -0.00130 -0.00273
Tl1 -0.00067 0.00098 0.00103
Tl2 -0.00085 0.00037 0.00162

Au16 moved by 0.01500 -0.00008 0.00011
Na1 -0.00074 0.00497 -0.00110
Na2 0.00034 0.00005 -0.00015
Na3 0.00022 0.00012 0.00027
Na4 0.00030 0.00015 -0.00030
Zn1 0.03209 -0.01305 -0.01244
Zn2 -0.00006 0.00018 -0.00040
Zn3 0.00069 0.00015 -0.00058
Zn4 -0.00044 0.00011 -0.00036
Zn5 -0.00001 -0.00043 0.00018
Zn6 0.00023 0.00015 0.00116
Zn7 -0.00179 0.00167 -0.00733
Zn8 0.00013 -0.00040 0.00157
Zn9 -0.00008 0.00018 -0.00061
Zn10 -0.00181 -0.00028 -0.00015
Zn11 -0.00056 -0.00022 -0.00007
Zn12 0.00055 -0.00080 0.00066
Ag1 -0.00207 0.00090 -0.00017
Ag2 -0.00138 0.00066 0.00160
Ag3 0.00050 -0.00026 0.00139
Au1 0.00703 -0.01014 0.01072
Au2 -0.00095 -0.00129 0.00125
Au3 -0.00102 -0.00074 0.00042
Au4 -0.00022 0.00035 -0.00109
Au5 0.00273 -0.00031 -0.00103
Au6 -0.00457 0.00028 0.00048
Au7 -0.00031 0.00163 0.00016
Au8 0.00054 0.00126 0.00118
Au9 -0.00055 -0.00407 -0.00511
Au10 -0.00374 -0.00087 0.00264
Au11 -0.00167 0.00267 -0.00546
Au12 -0.00059 -0.00077 -0.00013
Au13 0.00413 -0.00663 0.00718
Au14 -0.00059 -0.00114 0.00004
Au15 0.01944 0.01497 0.01473
Au16 -0.08149 0.00016 0.00059
Au17 0.00181 0.00110 -0.00041
Au18 -0.00038 -0.00030 0.00155
Au19 0.01443 -0.00877 -0.00812
Au20 -0.00142 0.00005 0.00025
Au21 0.00194 0.00006 -0.00143
Au22 -0.00043 0.00009 -0.00014
Au23 0.00147 0.00010 0.00011
Au24 0.00239 0.00051 -0.00180
Au25 0.00099 -0.00010 -0.00049
Au26 -0.00619 0.00488 -0.00192
Au27 -0.00072 0.00093 0.00001
Au28 -0.00086 0.00056 -0.00189
Au29 0.00064 0.00026 -0.00060
Au30 -0.00308 -0.00163 0.00116
Au31 0.00041 -0.00001 0.00049
Au32 0.00147 -0.00110 -0.00082
Au33 0.00293 -0.00124 -0.00140
Au34 -0.00287 -0.00019 0.00216
Au35 0.00032 0.00094 -0.00033
Au36 0.00388 0.00299 -0.00333
Hg1 0.00052 0.00070 0.00023
Hg2 -0.00152 0.00078 -0.00061
Hg3 0.00310 -0.00199 -0.00263
Tl1 -0.00061 0.00066 0.00148
Tl2 0.01748 0.01155 0.00871

Au16 moved by -0.01500 0.00008 -0.00011
Na1 0.00048 -0.00420 0.00151
Na2 -0.00019 -0.00032 -0.00043
Na3 -0.00023 0.00023 0.00081
Na4 0.00000 -0.00027 -0.00044
Zn1 -0.03078 0.01078 0.01173
Zn2 -0.00051 0.00020 -0.00026
Zn3 -0.00049 0.00035 0.00002
Zn4 0.00001 0.00089 0.00003
Zn5 -0.00028 -0.00018 -0.00063
Zn6 0.00008 0.00022 0.00078
Zn7 0.00297 -0.00300 0.00556
Zn8 0.00072 -0.00082 -0.00156
Zn9 0.00004 0.00012 -0.00074
Zn10 0.00309 0.00116 0.00051
Zn11 -0.00019 -0.00010 -0.00004
Zn12 0.00105 0.00230 0.00113
Ag1 -0.00130 0.00014 0.00003
Ag2 -0.00137 0.00090 0.00142
Ag3 -0.00006 -0.00044 0.00125
Au1 -0.00364 0.01121 -0.01231
Au2 -0.00139 -0.00154 0.00056
Au3 -0.00134 -0.00007 0.00038
Au4 0.00134 -0.00178 0.00123
Au5 0.00140 0.00395 -0.00046
Au6 0.00028 -0.00066 -0.00038
Au7 -0.00009 0.00117 -0.00033
Au8 0.00047 0.00111 0.00168
Au9 0.00735 0.00481 0.00137
Au10 -0.00333 -0.00008 0.00264
Au11 0.00178 -0.00293 0.00423
Au12 -0.00084 -0.00069 0.00022
Au13 -0.00292 0.00722 -0.00852
Au14 -0.00040 -0.00059 -0.00008
Au15 -0.02017 -0.01424 -0.01366
Au16 0.08066 0.00032 -0.00110
Au17 0.00106 0.00052 -0.00318
Au18 -0.00080 -0.00019 0.00110
Au19 -0.01522 0.00996 0.01032
Au20 0.00024 0.00031 0.00106
Au21 0.00163 -0.00052 -0.00191
Au22 -0.00169 0.00008 0.00235
Au23 0.00107 0.00023 -0.00008
Au24 -0.00246 -0.00244 0.00117
Au25 0.00136 -0.00089 0.00008
Au26 0.00175 -0.00485 0.00135
Au27 -0.00067 0.00134 0.00018
Au28 0.00062 -0.00135 -0.00020
Au29 0.00184 0.00052 -0.00058
Au30 -0.00331 -0.00177 0.00096
Au31 0.00010 0.00024 0.00069
Au32 0.00105 -0.00118 -0.00073
Au33 0.00275 -0.00072 -0.00161
Au34 -0.00249 -0.00094 0.00155
Au35 0.00002 0.00080 -0.00083
Au36 -0.00394 -0.00273 0.00154
Hg1 0.00034 0.00109 -0.00095
Hg2 0.00290 -0.00052 0.00007
Hg3 0.00318 -0.00137 -0.00266
Tl1 -0.00080 0.00156 0.00075
Tl2 -0.02075 -0.01231 -0.00664

Au16 moved by 0.00260 0.01477 -0.00007
Na1 0.00456 0.01638 -0.00469
Na2 0.00022 0.00014 -0.00012
Na3 0.00002 0.00012 0.00052
Na4 0.00045 0.00034 -0.00029
Zn1 -0.00773 -0.00276 0.00179
Zn2 -0.00029 0.00042 -0.00031
Zn3 -0.00036 0.00037 -0.00039
Zn4 -0.00034 0.00016 0.00002
Zn5 0.00013 -0.00018 -0.00040
Zn6 0.00011 0.00062 0.00057
Zn7 0.00288 -0.00202 -0.01072
Zn8 0.00028 -0.00100 0.00059
Zn9 -0.00014 0.00023 -0.00046
Zn10 -0.00070 0.00463 0.00705
Zn11 -0.00045 -0.00002 -0.00018
Zn12 -0.00073 0.00230 0.00141
Ag1 -0.00216 0.00053 -0.00021
Ag2 -0.00145 0.00080 0.00152
Ag3 0.00031 -0.00036 0.00090
Au1 -0.00340 0.00364 -0.00553
Au2 -0.00126 -0.00114 0.00071
Au3 -0.00163 -0.00041 0.00061
Au4 0.00153 -0.00113 0.00074
Au5 0.00024 0.00464 -0.00055
Au6 -0.00247 -0.00041 -0.00022
Au7 0.00010 0.00132 -0.00029
Au8 0.00046 0.00146 0.00114
Au9 0.00191 0.00979 0.00946
Au10 -0.00374 -0.00081 0.00283
Au11 0.00161 -0.00277 -0.00271
Au12 -0.00058 -0.00067 -0.00012
Au13 -0.00632 0.00177 -0.00517
Au14 0.00002 -0.00095 0.00027
Au15 0.01714 0.00437 0.01022
Au16 -0.01457 -0.07010 -0.00243
Au17 0.00189 0.00033 -0.00130
Au18 -0.00072 -0.00013 0.00184
Au19 -0.00702 0.00039 0.00338
Au20 -0.00046 -0.00007 0.00006
Au21 0.00208 -0.00019 -0.00153
Au22 -0.00123 -0.00031 0.00121
Au23 0.00130 0.00024 -0.00001
Au24 0.00105 -0.00041 -0.00087
Au25 0.00148 -0.00048 0.00032
Au26 0.00289 0.03073 -0.00619
Au27 -0.00100 0.00162 0.00003
Au28 0.00068 -0.00087 -0.00036
Au29 0.00110 0.00056 -0.00100
Au30 -0.00321 -0.00153 0.00128
Au31 0.00010 0.00033 0.00072
Au32 0.00122 -0.00118 -0.00106
Au33 0.00251 -0.00063 -0.00141
Au34 -0.00267 -0.00050 0.00173
Au35 -0.00007 -0.00035 -0.00203
Au36 0.00363 0.00158 -0.00284
Hg1 0.00048 0.00093 0.00013
Hg2 0.00011 -0.00021 -0.00075
Hg3 0.00317 -0.00284 -0.00212
Tl1 -0.00059 0.00141 0.00090
Tl2 0.00961 0.00232 0.00433

Au16 moved by -0.00260 -0.01477 0.00007
Na1 -0.00513 -0.01645 0.00540
Na2 -0.00008 -0.00040 -0.00046
Na3 -0.00002 0.00023 0.00056
Na4 -0.00014 -0.00047 -0.00044
Zn1 0.00685 0.00152 -0.00163
Zn2 -0.00028 -0.00003 -0.00034
Zn3 0.00054 0.00013 -0.00016
Zn4 -0.00008 0.00083 -0.00038
Zn5 -0.00043 -0.00043 -0.00006
Zn6 0.00021 -0.00026 0.00137
Zn7 -0.00157 0.00059 0.00871
Zn8 0.00058 -0.00023 -0.00059
Zn9 0.00009 0.00008 -0.00088
Zn10 0.00191 -0.00358 -0.00638
Zn11 -0.00031 -0.00030 0.00007
Zn12 0.00227 -0.00079 0.00039
Ag1 -0.00120 0.00051 0.00007
Ag2 -0.00131 0.00076 0.00151
Ag3 0.00013 -0.00034 0.00173
Au1 0.00671 -0.00219 0.00359
Au2 -0.00109 -0.00169 0.00108
Au3 -0.00074 -0.00039 0.00018
Au4 -0.00040 -0.00031 -0.00059
Au5 0.00391 -0.00101 -0.00093
Au6 -0.00182 -0.00001 0.00031
Au7 -0.00049 0.00149 0.00012
Au8 0.00056 0.00091 0.00174
Au9 0.00509 -0.00960 -0.01396
Au10 -0.00335 -0.00016 0.00246
Au11 -0.00155 0.00260 0.00134
Au12 -0.00085 -0.00078 0.00020
Au13 0.00752 -0.00147 0.00404
Au14 -0.00103 -0.00080 -0.00030
Au15 -0.01820 -0.00438 -0.00958
Au16 0.01443 0.06930 0.00278
Au17 0.00098 0.00131 -0.00227
Au18 -0.00046 -0.00036 0.00080
Au19 0.00710 0.00013 -0.00176
Au20 -0.00074 0.00044 0.00126
Au21 0.00147 -0.00028 -0.00180
Au22 -0.00089 0.00049 0.00104
Au23 0.00124 0.00009 0.00004
Au24 -0.00108 -0.00148 0.00021
Au25 0.00087 -0.00051 -0.00073
Au26 -0.00689 -0.02845 0.00517
Au27 -0.00040 0.00066 0.00016
Au28 -0.00093 0.00009 -0.00173
Au29 0.00140 0.00021 -0.00019
Au30 -0.00318 -0.00183 0.00086
Au31 0.00042 -0.00009 0.00047
Au32 0.00131 -0.00109 -0.00052
Au33 0.00317 -0.00133 -0.00159
Au34 -0.00272 -0.00063 0.00198
Au35 0.00042 0.00209 0.00089
Au36 -0.00370 -0.00140 0.00107
Hg1 0.00037 0.00087 -0.00084
Hg2 0.00126 0.00047 0.00020
Hg3 0.00312 -0.00057 -0.00316
Tl1 -0.00081 0.00081 0.00134
Tl2 -0.01209 -0.00246 -0.00187

Au16 moved by 0.00408 0.00077 0.01441
Na1 -0.00142 -0.00213 -0.00044
Na2 0.00024 0.00016 -0.00003
Na3 -0.00015 0.00024 0.00084
Na4 0.00024 0.00008 -0.00035
Zn1 -0.00409 -0.00013 -0.00471
Zn2 -0.00024 0.00018 -0.00007
Zn3 0.00063 0.00013 -0.00036
Zn4 -0.00022 0.00034 -0.00007
Zn5 -0.00021 -0.00041 0.00037
Zn6 -0.00002 0.00035 0.00121
Zn7 -0.00659 -0.00900 0.02263
Zn8 0.00163 0.00004 0.00287
Zn9 0.00003 0.00014 -0.00052
Zn10 -0.00042 0.00718 0.00488
Zn11 -0.00063 -0.00015 0.00008
Zn12 0.00080 0.00080 0.00039
Ag1 -0.00160 0.00071 0.00005
Ag2 -0.00135 0.00070 0.00150
Ag3 0.00040 -0.00054 0.00134
Au1 0.01179 -0.01054 0.00640
Au2 -0.00088 -0.00157 0.00134
Au3 -0.00124 -0.00033 0.00078
Au4 -0.00055 0.00036 -0.00098
Au5 0.00187 0.00163 -0.00170
Au6 -0.00264 -0.00038 -0.00017
Au7 0.00010 0.00156 0.00050
Au8 0.00020 0.00087 0.00167
Au9 0.00189 0.01673 0.01136
Au10 -0.00374 -0.00072 0.00289
Au11 -0.00721 -0.00553 0.02104
Au12 -0.00090 -0.00083 0.00030
Au13 0.00886 -0.00712 0.00434
Au14 -0.00069 -0.00097 0.00001
Au15 0.01931 0.01142 0.00809
Au16 -0.02085 -0.00658 -0.07352
Au17 0.00327 0.00092 0.00249
Au18 -0.00017 0.00004 -0.00001
Au19 -0.00603 0.00195 -0.00237
Au20 -0.00072 -0.00031 0.00054
Au21 0.00220 -0.00031 -0.00197
Au22 -0.00198 0.00013 0.00159
Au23 0.00143 0.00017 -0.00038
Au24 -0.00089 -0.00156 -0.00016
Au25 0.00092 0.00023 -0.00048
Au26 -0.00462 -0.00198 -0.00594
Au27 -0.00075 0.00123 0.00009
Au28 -0.00126 0.00062 -0.00207
Au29 0.00098 0.00021 -0.00069
Au30 -0.00323 -0.00204 0.00124
Au31 0.00030 0.00012 0.00042
Au32 0.00136 -0.00082 -0.00117
Au33 0.00270 -0.00102 -0.00138
Au34 -0.00253 -0.00053 0.00205
Au35 0.00035 -0.00076 -0.00170
Au36 -0.00110 -0.00035 -0.00087
Hg1 0.00030 0.00121 -0.00161
Hg2 -0.00022 -0.00015 -0.00100
Hg3 0.00304 -0.00130 -0.00277
Tl1 -0.00078 0.00053 0.00120
Tl2 0.01508 0.00707 0.00298

Au16 moved by -0.00408 -0.00077 -0.01441
Na1 0.00110 0.00290 0.00081
Na2 -0.00009 -0.00043 -0.00055
Na3 0.00015 0.00012 0.00023
Na4 0.00006 -0.00021 -0.00039
Zn1 0.00313 -0.00117 0.00492
Zn2 -0.00033 0.00021 -0.00058
Zn3 -0.00044 0.00037 -0.00019
Zn4 -0.00021 0.00065 -0.00028
Zn5 -0.00008 -0.00019 -0.00083
Zn6 0.00034 0.00000 0.00070
Zn7 0.00841 0.00825 -0.02590
Zn8 -0.00074 -0.00126 -0.00282
Zn9 -0.00008 0.00017 -0.00082
Zn10 0.00162 -0.00600 -0.00433
Zn11 -0.00013 -0.00016 -0.00020
Zn12 0.00079 0.00069 0.00140
Ag1 -0.00177 0.00033 -0.00019
Ag2 -0.00140 0.00086 0.00152
Ag3 0.00004 -0.00015 0.00129
Au1 -0.00809 0.01149 -0.00812
Au2 -0.00145 -0.00126 0.00047
Au3 -0.00113 -0.00048 0.00003
Au4 0.00167 -0.00178 0.00112
Au5 0.00226 0.00204 0.00022
Au6 -0.00166 -0.00002 0.00025
Au7 -0.00050 0.00125 -0.00065
Au8 0.00081 0.00148 0.00121
Au9 0.00516 -0.01701 -0.01593
Au10 -0.00334 -0.00024 0.00239
Au11 0.00674 0.00497 -0.02085
Au12 -0.00053 -0.00062 -0.00021
Au13 -0.00790 0.00779 -0.00559
Au14 -0.00031 -0.00077 -0.00005
Au15 -0.02011 -0.01098 -0.00753
Au16 0.02059 0.00719 0.07362
Au17 -0.00044 0.00070 -0.00617
Au18 -0.00101 -0.00054 0.00267
Au19 0.00620 -0.00139 0.00386
Au20 -0.00049 0.00069 0.00077
Au21 0.00137 -0.00015 -0.00135
Au22 -0.00012 0.00004 0.00062
Au23 0.00111 0.00015 0.00041
Au24 0.00086 -0.00033 -0.00053
Au25 0.00143 -0.00124 0.00007
Au26 0.00023 0.00191 0.00542
Au27 -0.00065 0.00104 0.00010
Au28 0.00103 -0.00141 -0.00001
Au29 0.00152 0.00055 -0.00050
Au30 -0.00316 -0.00135 0.00087
Au31 0.00022 0.00011 0.00077
Au32 0.00116 -0.00146 -0.00038
Au33 0.00299 -0.00095 -0.00163
Au34 -0.00286 -0.00060 0.00165
Au35 -0.00001 0.00250 0.00056
Au36 0.00099 0.00055 -0.00086
Hg1 0.00055 0.00058 0.00089
Hg2 0.00159 0.00041 0.00045
Hg3 0.00324 -0.00208 -0.00252
Tl1 -0.00063 0.00169 0.00104
Tl2 -0.01774 -0.00742 -0.00041

Au17 moved by 0.01500 -0.00008 0.00011
Na1 -0.00013 0.00032 0.00022
Na2 -0.00009 0.00223 -0.00101
Na3 0.00046 0.00020 0.00074
Na4 0.00017 -0.00007 -0.00038
Zn1 -0.00031 -0.00058 0.00013
Zn2 -0.00030 0.00036 -0.00027
Zn3 0.00026 0.00018 -0.00041
Zn4 0.00015 0.00047 -0.00038
Zn5 -0.00373 0.00205 -0.00098
Zn6 0.01905 -0.01427 -0.00844
Zn7 0.01411 0.00762 0.01002
Zn8 -0.00345 0.00028 -0.00370
Zn9 0.00032 0.00008 -0.00073
Zn10 0.00079 0.00032 0.00050
Zn11 -0.00049 -0.00062 0.00014
Zn12 0.00078 0.00085 0.00120
Ag1 0.00148 -0.00088 -0.00231
Ag2 -0.00151 0.00041 0.00125
Ag3 0.00018 -0.00085 0.00146
Au1 0.00175 0.00099 -0.00102
Au2 -0.00117 -0.00137 0.00063
Au3 -0.00466 -0.00064 0.00030
Au4 0.00002 -0.00079 0.00000
Au5 0.00139 0.00315 -0.00205
Au6 -0.00129 0.00018 -0.00039
Au7 -0.00380 0.00150 0.00052
Au8 0.00018 0.00111 0.00175
Au9 0.00700 -0.00721 0.00642
Au10 -0.00360 -0.00062 0.00269
Au11 0.00070 0.00041 0.00150
Au12 -0.00045 -0.00111 0.00010
Au13 -0.00273 -0.00194 -0.00173
Au14 0.00022 -0.00115 -0.00162
Au15 -0.00061 -0.00009 0.00051
Au16 0.00057 0.00053 0.00173
Au17 -0.05383 0.00643 -0.00497
Au18 0.00941 0.00711 -0.00524
Au19 0.00021 0.00035 0.00099
Au20 -0.00067 0.00035 0.00032
Au21 0.00939 -0.00944 0.00690
Au22 0.00163 -0.00009 0.00157
Au23 0.00120 -0.00035 -0.00007
Au24 0.00040 -0.00105 -0.00013
Au25 0.00144 -0.00049 -0.00026
Au26 -0.00205 -0.00006 -0.00030
Au27 -0.00050 0.00116 0.00002
Au28 0.00076 -0.00251 -0.00136
Au29 0.00052 0.00160 -0.00193
Au30 -0.00312 -0.00160 0.00091
Au31 0.00037 0.00023 0.00049
Au32 0.00175 -0.00032 -0.00049
Au33 0.00236 -0.00054 -0.00203
Au34 -0.00282 -0.00009 0.00138
Au35 0.00051 -0.00059 -0.00082
Au36 -0.00146 -0.00037 -0.00103
Hg1 0.01263 0.00894 0.00148
Hg2 0.00075 -0.00027 0.00030
Hg3 0.00308 -0.00188 -0.00242
Tl1 -0.00076 0.00089 0.00095
Tl2 -0.00248 0.00155 -0.00065

Au17 moved by -0.01500 0.00008 -0.00011
Na1 -0.00020 0.00044 0.00019
Na2 0.00026 -0.00250 0.00044
Na3 -0.00047 0.00015 0.00032
Na4 0.00013 -0.00006 -0.00036
Zn1 -0.00053 -0.00075 0.00003
Zn2 -0.00027 0.00003 -0.00038
Zn3 -0.00008 0.00032 -0.00014
Zn4 -0.00056 0.00052 0.00003
Zn5 0.00341 -0.00271 0.00054
Zn6 -0.01766 0.01370 0.00979
Zn7 -0.01206 -0.00843 -0.01107
Zn8 0.00426 -0.00151 0.00378
Zn9 -0.00037 0.00022 -0.00061
Zn10 0.00048 0.00053 -0.00019
Zn11 -0.00027 0.00031 -0.00025
Zn12 0.00081 0.00066 0.00061
Ag1 -0.00505 0.00203 0.00232
Ag2 -0.00124 0.00116 0.00177
Ag3 0.00026 0.00015 0.00116
Au1 0.00136 0.00053 -0.00109
Au2 -0.00117 -0.00147 0.00118
Au3 0.00232 -0.00014 0.00051
Au4 0.00111 -0.00063 0.00016
Au5 0.00273 0.00050 0.00057
Au6 -0.00307 -0.00061 0.00049
Au7 0.00344 0.00132 -0.00070
Au8 0.00083 0.00126 0.00111
Au9 0.00004 0.00754 -0.00990
Au10 -0.00347 -0.00033 0.00260
Au11 -0.00066 -0.00067 -0.00281
Au12 -0.00098 -0.00035 -0.00002
Au13 0.00418 0.00218 0.00069
Au14 -0.00121 -0.00060 0.00155
Au15 -0.00113 0.00003 -0.00025
Au16 -0.00018 -0.00029 -0.00194
Au17 0.05539 -0.00447 0.00189
Au18 -0.01016 -0.00728 0.00758
Au19 -0.00006 0.00025 0.00061
Au20 -0.00056 0.00004 0.00101
Au21 -0.00616 0.00944 -0.01071
Au22 -0.00366 0.00026 0.00068
Au23 0.00133 0.00068 0.00010
Au24 -0.00044 -0.00085 -0.00053
Au25 0.00091 -0.00051 -0.00014
Au26 -0.00228 0.00019 -0.00028
Au27 -0.00088 0.00111 0.00017
Au28 -0.00099 0.00173 -0.00072
Au29 0.00197 -0.00082 0.00074
Au30 -0.00327 -0.00179 0.00120
Au31 0.00015 0.00001 0.00069
Au32 0.00079 -0.00193 -0.00103
Au33 0.00332 -0.00141 -0.00099
Au34 -0.00257 -0.00105 0.00232
Au35 -0.00017 0.00232 -0.00033
Au36 0.00137 0.00056 -0.00074
Hg1 -0.01262 -0.00765 -0.00247
Hg2 0.00063 0.00053 -0.00083
Hg3 0.00319 -0.00149 -0.00286
Tl1 -0.00066 0.00131 0.00128
Tl2 0.00042 -0.00168 0.00323

Au17 moved by 0.00260 0.01477 -0.00007
Na1 -0.00026 0.00047 0.00004
Na2 0.00258 0.00726 -0.00290
Na3 -0.00005 0.00034 0.00054
Na4 0.00016 -0.00012 -0.00050
Zn1 -0.00034 -0.00062 -0.00002
Zn2 -0.00039 0.00022 -0.00024
Zn3 0.00015 0.00030 -0.00029
Zn4 -0.00046 0.00058 -0.00021
Zn5 0.00245 0.02319 -0.00446
Zn6 -0.01079 0.00321 0.00495
Zn7 0.01160 0.00084 0.00645
Zn8 0.00044 -0.00486 -0.00265
Zn9 0.00002 0.00025 -0.00054
Zn10 0.00067 0.00060 -0.00004
Zn11 -0.00036 0.00011 -0.00017
Zn12 0.00079 0.00013 0.00050
Ag1 -0.00266 -0.00052 -0.00010
Ag2 -0.00179 0.00079 0.00136
Ag3 0.00021 -0.00070 0.00152
Au1 0.00185 0.00101 -0.00132
Au2 -0.00095 -0.00109 0.00114
Au3 -0.00182 -0.00094 -0.00010
Au4 0.00037 -0.00062 -0.00021
Au5 0.00310 0.00146 0.00017
Au6 -0.00178 0.00006 -0.00015
Au7 0.00087 0.01293 0.00846
Au8 0.00062 0.00104 0.00150
Au9 0.00119 0.00195 -0.00522
Au10 -0.00370 -0.00069 0.00286
Au11 0.00055 -0.00035 0.00014
Au12 -0.00105 -0.00231 0.00043
Au13 -0.00482 0.01323 0.02054
Au14 -0.00044 -0.00130 -0.00017
Au15 -0.00089 -0.00005 0.00070
Au16 0.00053 -0.00036 0.00025
Au17 -0.00305 -0.06744 -0.01936
Au18 0.00740 0.00202 -0.00317
Au19 0.00020 0.00022 0.00068
Au20 -0.00058 0.00035 0.00060
Au21 -0.00716 0.00275 -0.00779
Au22 -0.00092 -0.00023 0.00101
Au23 0.00101 0.00000 -0.00011
Au24 0.00002 -0.00088 -0.00010
Au25 0.00107 -0.00018 -0.00010
Au26 -0.00190 0.00010 -0.00063
Au27 -0.00063 0.00119 -0.00025
Au28 -0.00209 0.00250 -0.00079
Au29 0.00238 -0.00008 0.00001
Au30 -0.00321 -0.00129 0.00112
Au31 0.00018 0.00050 0.00057
Au32 0.00204 -0.00008 -0.00043
Au33 0.00302 -0.00112 -0.00085
Au34 -0.00222 0.00136 -0.00036
Au35 -0.00113 0.00408 -0.00047
Au36 -0.00068 -0.00024 -0.00109
Hg1 0.00824 0.00226 0.00020
Hg2 0.00053 0.00016 0.00006
Hg3 0.00329 -0.00126 -0.00251
Tl1 -0.00078 0.00056 0.00062
Tl2 -0.00063 -0.00066 0.00088

Au17 moved by -0.00260 -0.01477 0.00007
Na1 -0.00007 0.00029 0.00036
Na2 -0.00259 -0.00796 0.00249
Na3 0.00005 0.00002 0.00054
Na4 0.00014 -0.00001 -0.00024
Zn1 -0.00052 -0.00072 0.00017
Zn2 -0.00017 0.00017 -0.00042
Zn3 0.00003 0.00020 -0.00026
Zn4 0.00004 0.00043 -0.00013
Zn5 -0.00254 -0.02193 0.00374
Zn6 0.01142 -0.00285 -0.00311
Zn7 -0.00994 -0.00216 -0.00790
Zn8 0.00041 0.00360 0.00273
Zn9 -0.00006 0.00006 -0.00081
Zn10 0.00059 0.00024 0.00035
Zn11 -0.00040 -0.00041 0.00006
Zn12 0.00079 0.00137 0.00131
Ag1 -0.00069 0.00155 -0.00005
Ag2 -0.00096 0.00077 0.00167
Ag3 0.00023 0.00002 0.00110
Au1 0.00126 0.00051 -0.00078
Au2 -0.00140 -0.00175 0.00068
Au3 -0.00054 0.00014 0.00089
Au4 0.00078 -0.00081 0.00036
Au5 0.00103 0.00218 -0.00164
Au6 -0.00256 -0.00049 0.00024
Au7 -0.00130 -0.01090 -0.00937
Au8 0.00039 0.00133 0.00137
Au9 0.00581 -0.00137 0.00150
Au10 -0.00338 -0.00027 0.00244
Au11 -0.00051 0.00011 -0.00143
Au12 -0.00039 0.00080 -0.00034
Au13 0.00598 -0.01243 -0.02054
Au14 -0.00057 -0.00045 0.00013
Au15 -0.00085 -0.00001 -0.00045
Au16 -0.00014 0.00058 -0.00047
Au17 0.00559 0.06788 0.01578
Au18 -0.00834 -0.00249 0.00569
Au19 -0.00005 0.00037 0.00091
Au20 -0.00064 0.00003 0.00072
Au21 0.01046 -0.00317 0.00424
Au22 -0.00120 0.00041 0.00123
Au23 0.00152 0.00032 0.00014
Au24 -0.00006 -0.00102 -0.00057
Au25 0.00128 -0.00082 -0.00031
Au26 -0.00242 0.00004 0.00006
Au27 -0.00075 0.00110 0.00042
Au28 0.00183 -0.00326 -0.00130
Au29 0.00011 0.00085 -0.00120
Au30 -0.00318 -0.00210 0.00100
Au31 0.00034 -0.00027 0.00062
Au32 0.00053 -0.00216 -0.00109
Au33 0.00266 -0.00084 -0.00217
Au34 -0.00316 -0.00248 0.00401
Au35 0.00149 -0.00238 -0.00068
Au36 0.00059 0.00045 -0.00067
Hg1 -0.00771 -0.00049 -0.00099
Hg2 0.00085 0.00010 -0.00059
Hg3 0.00299 -0.00211 -0.00277
Tl1 -0.00063 0.00165 0.00162
Tl2 -0.00147 0.00055 0.00170

Au17 moved by 0.00408 0.00077 0.01441
Na1 -0.00018 0.00028 0.00032
Na2 -0.00063 -0.00170 -0.00051
Na3 0.00023 0.00009 0.00065
Na4 0.00020 -0.00013 -0.00037
Zn1 -0.00041 -0.00070 0.00016
Zn2 -0.00032 0.00025 -0.00027
Zn3 -0.00004 0.00026 -0.00015
Zn4 0.00020 0.00044 -0.00037
Zn5 -0.00145 -0.00032 -0.00397
Zn6 -0.00512 0.00260 -0.00187
Zn7 0.01509 0.00623 0.00568
Zn8 -0.00397 -0.00355 0.02846
Zn9 -0.00001 0.00010 -0.00059
Zn10 0.00048 0.00045 0.00069
Zn11 -0.00058 -0.00056 0.00009
Zn12 0.00078 0.00014 0.00052
Ag1 -0.00287 0.00016 -0.00161
Ag2 -0.00106 0.00074 0.00139
Ag3 0.00039 -0.00033 0.00127
Au1 0.00155 0.00060 -0.00100
Au2 -0.00121 -0.00139 0.00101
Au3 -0.00217 -0.00093 0.00020
Au4 0.00028 -0.00092 0.00011
Au5 0.00075 0.00309 -0.00182
Au6 -0.00192 0.00005 0.00032
Au7 0.00142 0.01545 0.00762
Au8 0.00056 0.00084 0.00153
Au9 0.00830 -0.00685 0.00290
Au10 -0.00344 -0.00024 0.00252
Au11 0.00197 0.00093 0.00336
Au12 -0.00087 -0.00037 0.00014
Au13 -0.00436 0.01773 0.01690
Au14 -0.00148 -0.00036 0.00061
Au15 -0.00045 0.00059 -0.00115
Au16 0.00163 0.00046 0.00438
Au17 -0.01610 -0.01876 -0.07456
Au18 -0.00283 -0.00159 0.00013
Au19 0.00049 0.00028 0.00063
Au20 -0.00058 0.00000 0.00065
Au21 0.01317 -0.01022 0.00504
Au22 -0.00042 -0.00016 0.00098
Au23 0.00129 -0.00007 -0.00039
Au24 0.00015 -0.00083 -0.00030
Au25 0.00123 -0.00047 -0.00016
Au26 -0.00190 -0.00025 -0.00008
Au27 -0.00048 0.00120 0.00025
Au28 -0.00023 -0.00043 -0.00200
Au29 -0.00012 0.00169 -0.00155
Au30 -0.00320 -0.00165 0.00147
Au31 0.00028 0.00016 0.00042
Au32 0.00119 -0.00101 -0.00097
Au33 0.00233 0.00021 -0.00190
Au34 -0.00312 -0.00227 0.00323
Au35 0.00002 0.00060 -0.00102
Au36 -0.00062 -0.00031 -0.00143
Hg1 0.00968 0.00532 -0.00064
Hg2 0.00079 0.00025 -0.00046
Hg3 0.00291 -0.00175 -0.00248
Tl1 -0.00067 0.00035 0.00088
Tl2 -0.00457 -0.00343 0.00710

Au17 moved by -0.00408 -0.00077 -0.01441
Na1 -0.00014 0.00047 0.00009
Na2 0.00077 0.00143 -0.00009
Na3 -0.00024 0.00026 0.00042
Na4 0.00009 0.00000 -0.00036
Zn1 -0.00042 -0.00063 0.00000
Zn2 -0.00025 0.00014 -0.00038
Zn3 0.00021 0.00024 -0.00039
Zn4 -0.00063 0.00056 0.00003
Zn5 0.00115 -0.00040 0.00352
Zn6 0.00540 -0.00218 0.00391
Zn7 -0.01299 -0.00714 -0.00706
Zn8 0.00523 0.00255 -0.03066
Zn9 -0.00004 0.00021 -0.00075
Zn10 0.00078 0.00039 -0.00040
Zn11 -0.00018 0.00025 -0.00021
Zn12 0.00080 0.00137 0.00128
Ag1 -0.00051 0.00089 0.00146
Ag2 -0.00170 0.00082 0.00163
Ag3 0.00005 -0.00037 0.00136
Au1 0.00157 0.00093 -0.00112
Au2 -0.00113 -0.00144 0.00079
Au3 -0.00020 0.00012 0.00058
Au4 0.00085 -0.00051 0.00003
Au5 0.00338 0.00056 0.00033
Au6 -0.00241 -0.00046 -0.00024
Au7 -0.00183 -0.01338 -0.00818
Au8 0.00045 0.00153 0.00134
Au9 -0.00106 0.00709 -0.00645
Au10 -0.00363 -0.00071 0.00277
Au11 -0.00198 -0.00120 -0.00474
Au12 -0.00056 -0.00110 -0.00006
Au13 0.00548 -0.01639 -0.01697
Au14 0.00050 -0.00138 -0.00067
Au15 -0.00130 -0.00066 0.00143
Au16 -0.00120 -0.00022 -0.00450
Au17 0.01874 0.01954 0.07206
Au18 0.00160 0.00106 0.00259
Au19 -0.00033 0.00030 0.00098
Au20 -0.00064 0.00038 0.00066
Au21 -0.01020 0.01029 -0.00871
Au22 -0.00170 0.00034 0.00126
Au23 0.00126 0.00039 0.00042
Au24 -0.00018 -0.00106 -0.00039
Au25 0.00112 -0.00052 -0.00025
Au26 -0.00242 0.00039 -0.00050
Au27 -0.00091 0.00108 -0.00006
Au28 0.00000 -0.00038 -0.00009
Au29 0.00262 -0.00092 0.00037
Au30 -0.00319 -0.00174 0.00065
Au31 0.00024 0.00006 0.00077
Au32 0.00134 -0.00127 -0.00057
Au33 0.00335 -0.00216 -0.00110
Au34 -0.00226 0.00116 0.00044
Au35 0.00032 0.00113 -0.00012
Au36 0.00053 0.00051 -0.00033
Hg1 -0.00911 -0.00364 -0.00007
Hg2 0.00059 0.00001 -0.00009
Hg3 0.00337 -0.00162 -0.00280
Tl1 -0.00074 0.00185 0.00136
Tl2 0.00230 0.00321 -0.00427

Au18 moved by 0.01500 -0.00008 0.00011
Na1 -0.00011 0.00035 0.00026
Na2 0.00013 -0.00024 -0.00028
Na3 0.00821 -0.00248 -0.00289
Na4 0.00018 -0.00014 -0.00034
Zn1 -0.00033 -0.00072 0.00007
Zn2 -0.00009 0.00038 -0.00038
Zn3 0.00010 0.00035 -0.00022
Zn4 -0.00019 0.00037 0.00002
Zn5 0.01054 -0.00908 -0.00681
Zn6 -0.00287 0.00346 0.00011
Zn7 -0.00275 -0.00012 -0.00470
Zn8 0.00846 0.00488 0.00641
Zn9 -0.00010 0.00011 -0.00048
Zn10 0.00073 0.00053 0.00027
Zn11 -0.00009 -0.00035 -0.00007
Zn12 0.00078 0.00059 0.00093
Ag1 -0.00176 0.00058 0.00035
Ag2 0.00907 0.00475 0.00271
Ag3 -0.00017 0.00420 -0.00052
Au1 0.00213 0.00067 -0.00101
Au2 -0.00105 -0.00163 0.00085
Au3 -0.00064 -0.00226 -0.00021
Au4 0.00065 -0.00118 0.00009
Au5 0.00203 0.00179 -0.00065
Au6 -0.00298 0.00093 -0.00133
Au7 0.00008 0.00220 0.00018
Au8 0.00065 0.00124 0.00136
Au9 0.00342 0.00063 -0.00214
Au10 -0.00390 0.00015 0.00222
Au11 -0.00085 -0.00075 -0.00115
Au12 -0.00036 -0.00247 -0.00021
Au13 0.00144 0.00006 -0.00172
Au14 -0.00282 -0.00116 0.00130
Au15 -0.00063 0.00037 0.00227
Au16 0.00040 -0.00005 0.00027
Au17 0.01099 0.00687 -0.00705
Au18 -0.05184 0.00491 -0.00249
Au19 0.00018 0.00023 0.00048
Au20 -0.00054 0.00028 0.00064
Au21 0.00427 -0.00019 -0.00131
Au22 0.00545 -0.00774 0.00801
Au23 0.00149 -0.00006 0.00065
Au24 0.00008 -0.00134 -0.00065
Au25 0.00145 -0.00012 -0.00031
Au26 -0.00201 0.00033 0.00002
Au27 -0.00073 0.00110 0.00016
Au28 -0.00238 -0.00009 -0.00068
Au29 0.00273 0.00089 -0.00125
Au30 -0.00380 -0.00044 -0.00039
Au31 0.00013 0.00040 0.00091
Au32 -0.00215 -0.00175 -0.00009
Au33 0.00295 -0.00124 -0.00153
Au34 0.00445 -0.01001 0.01221
Au35 0.00036 0.00068 -0.00052
Au36 0.00040 0.00090 0.00146
Hg1 0.00003 0.00072 -0.00084
Hg2 0.00016 0.00085 -0.00225
Hg3 0.00303 -0.00183 -0.00295
Tl1 -0.00084 0.00081 0.00130
Tl2 -0.00118 -0.00009 0.00190

Au18 moved by -0.01500 0.00008 -0.00011
Na1 -0.00021 0.00040 0.00014
Na2 0.00000 -0.00003 -0.00030
Na3 -0.00781 0.00268 0.00378
Na4 0.00012 0.00001 -0.00039
Zn1 -0.00052 -0.00062 0.00008
Zn2 -0.00048 0.00001 -0.00027
Zn3 0.00007 0.00015 -0.00034
Zn4 -0.00023 0.00064 -0.00036
Zn5 -0.01160 0.00910 0.00682
Zn6 0.00323 -0.00309 0.00183
Zn7 0.00408 -0.00123 0.00296
Zn8 -0.00817 -0.00648 -0.00687
Zn9 0.00005 0.00019 -0.00086
Zn10 0.00052 0.00030 0.00003
Zn11 -0.00069 0.00005 -0.00004
Zn12 0.00080 0.00090 0.00087
Ag1 -0.00159 0.00046 -0.00049
Ag2 -0.01103 -0.00278 0.00059
Ag3 0.00055 -0.00487 0.00314
Au1 0.00099 0.00086 -0.00108
Au2 -0.00130 -0.00121 0.00096
Au3 -0.00173 0.00147 0.00101
Au4 0.00047 -0.00025 0.00006
Au5 0.00210 0.00186 -0.00082
Au6 -0.00136 -0.00136 0.00142
Au7 -0.00048 0.00057 -0.00036
Au8 0.00037 0.00113 0.00151
Au9 0.00344 0.00001 -0.00169
Au10 -0.00317 -0.00111 0.00307
Au11 0.00089 0.00051 -0.00013
Au12 -0.00106 0.00101 0.00030
Au13 -0.00006 0.00022 0.00077
Au14 0.00179 -0.00052 -0.00126
Au15 -0.00110 -0.00043 -0.00202
Au16 -0.00001 0.00028 -0.00047
Au17 -0.00856 -0.00553 0.00376
Au18 0.05144 -0.00571 0.00480
Au19 -0.00002 0.00035 0.00111
Au20 -0.00069 0.00010 0.00068
Au21 -0.00080 -0.00028 -0.00203
Au22 -0.00733 0.00752 -0.00536
Au23 0.00104 0.00039 -0.00062
Au24 -0.00012 -0.00055 -0.00002
Au25 0.00090 -0.00086 -0.00010
Au26 -0.00233 -0.00019 -0.00059
Au27 -0.00066 0.00116 0.00002
Au28 0.00216 -0.00070 -0.00141
Au29 -0.00022 -0.00011 0.00005
Au30 -0.00258 -0.00296 0.00251
Au31 0.00039 -0.00015 0.00027
Au32 0.00467 -0.00058 -0.00146
Au33 0.00274 -0.00072 -0.00148
Au34 -0.01018 0.00936 -0.00905
Au35 -0.00002 0.00105 -0.00063
Au36 -0.00050 -0.00069 -0.00322
Hg1 0.00083 0.00107 0.00012
Hg2 0.00119 -0.00060 0.00171
Hg3 0.00325 -0.00153 -0.00232
Tl1 -0.00057 0.00140 0.00094
Tl2 -0.00091 -0.00003 0.00067

Au18 moved by 0.00260 0.01477 -0.00007
Na1 -0.00015 0.00044 0.00014
Na2 0.00017 -0.00006 -0.00028
Na3 -0.00156 -0.00031 0.00133
Na4 0.00006 0.00003 -0.00061
Zn1 -0.00031 -0.00040 -0.00022
Zn2 -0.00031 0.00033 -0.00021
Zn3 0.00017 -0.00013 -0.00097
Zn4 -0.00026 0.00076 -0.00014
Zn5 -0.00873 0.00128 0.00341
Zn6 0.00288 0.01872 -0.00299
Zn7 0.00072 -0.00452 -0.00420
Zn8 0.00786 -0.00016 0.00467
Zn9 -0.00007 0.00004 -0.00055
Zn10 0.00062 0.00051 -0.00009
Zn11 -0.00094 0.00003 -0.00002
Zn12 0.00071 0.00076 0.00094
Ag1 -0.00190 0.00043 -0.00003
Ag2 0.00666 0.00150 0.00317
Ag3 0.00596 0.01555 -0.00474
Au1 0.00163 0.00086 -0.00125
Au2 -0.00124 -0.00126 0.00092
Au3 -0.00329 0.00278 0.00057
Au4 0.00020 -0.00166 0.00016
Au5 0.00189 0.00215 -0.00060
Au6 -0.00114 -0.00063 0.00080
Au7 0.00046 0.00223 0.00002
Au8 0.00039 0.00159 0.00150
Au9 0.00385 0.00151 -0.00339
Au10 -0.00295 -0.00069 0.00324
Au11 -0.00062 -0.00048 -0.00072
Au12 -0.00199 0.00235 0.00049
Au13 0.00078 -0.00013 -0.00054
Au14 -0.00523 0.01087 0.01680
Au15 -0.00060 -0.00045 0.00080
Au16 0.00017 0.00022 0.00028
Au17 0.01016 0.00288 -0.00608
Au18 -0.00459 -0.06977 -0.00834
Au19 0.00007 0.00032 0.00086
Au20 -0.00037 0.00005 0.00062
Au21 0.00202 -0.00057 -0.00153
Au22 -0.01013 0.00341 -0.00466
Au23 0.00105 0.00028 0.00069
Au24 -0.00038 -0.00104 -0.00039
Au25 0.00174 0.00009 -0.00006
Au26 -0.00188 0.00013 -0.00013
Au27 -0.00092 0.00131 -0.00003
Au28 -0.00033 -0.00047 -0.00116
Au29 0.00240 0.00069 -0.00096
Au30 -0.00224 -0.00200 0.00162
Au31 0.00025 0.00024 0.00063
Au32 0.00237 0.01192 0.01250
Au33 0.00295 -0.00094 -0.00168
Au34 -0.00969 0.00189 -0.00406
Au35 -0.00017 -0.00034 -0.00003
Au36 0.00034 -0.00031 -0.00001
Hg1 -0.00023 0.00101 -0.00034
Hg2 0.00234 -0.00215 -0.00404
Hg3 0.00313 -0.00225 -0.00356
Tl1 -0.00053 0.00173 0.00092
Tl2 -0.00123 -0.00012 0.00154

Au18 moved by -0.00260 -0.01477 0.00007
Na1 -0.00017 0.00032 0.00026
Na2 -0.00003 -0.00020 -0.00029
Na3 0.00154 0.00068 -0.00025
Na4 0.00023 -0.00016 -0.00012
Zn1 -0.00055 -0.00093 0.00038
Zn2 -0.00025 0.00006 -0.00044
Zn3 0.00001 0.00062 0.00040
Zn4 -0.00017 0.00024 -0.00020
Zn5 0.00823 -0.00191 -0.00378
Zn6 -0.00277 -0.01996 0.00524
Zn7 0.00055 0.00321 0.00241
Zn8 -0.00730 -0.00110 -0.00488
Zn9 0.00003 0.00027 -0.00079
Zn10 0.00064 0.00033 0.00041
Zn11 0.00018 -0.00034 -0.00009
Zn12 0.00087 0.00074 0.00085
Ag1 -0.00146 0.00061 -0.00011
Ag2 -0.00909 0.00009 -0.00003
Ag3 -0.00513 -0.01506 0.00691
Au1 0.00146 0.00066 -0.00085
Au2 -0.00110 -0.00157 0.00089
Au3 0.00096 -0.00361 0.00023
Au4 0.00092 0.00021 0.00001
Au5 0.00224 0.00150 -0.00089
Au6 -0.00318 0.00021 -0.00070
Au7 -0.00089 0.00053 -0.00020
Au8 0.00062 0.00077 0.00137
Au9 0.00302 -0.00089 -0.00039
Au10 -0.00412 -0.00026 0.00205
Au11 0.00066 0.00023 -0.00057
Au12 0.00053 -0.00377 -0.00041
Au13 0.00061 0.00041 -0.00043
Au14 0.00441 -0.01322 -0.01782
Au15 -0.00114 0.00041 -0.00053
Au16 0.00022 0.00003 -0.00048
Au17 -0.00756 -0.00128 0.00265
Au18 0.00343 0.06965 0.01113
Au19 0.00009 0.00026 0.00074
Au20 -0.00085 0.00033 0.00069
Au21 0.00154 0.00011 -0.00180
Au22 0.00830 -0.00329 0.00714
Au23 0.00149 0.00004 -0.00067
Au24 0.00035 -0.00085 -0.00028
Au25 0.00062 -0.00108 -0.00034
Au26 -0.00245 0.00002 -0.00044
Au27 -0.00048 0.00096 0.00023
Au28 0.00010 -0.00032 -0.00092
Au29 0.00010 0.00007 -0.00022
Au30 -0.00416 -0.00138 0.00049
Au31 0.00027 -0.00001 0.00056
Au32 0.00019 -0.01344 -0.01318
Au33 0.00275 -0.00101 -0.00134
Au34 0.00409 -0.00298 0.00760
Au35 0.00052 0.00211 -0.00112
Au36 -0.00043 0.00050 -0.00175
Hg1 0.00108 0.00078 -0.00038
Hg2 -0.00095 0.00237 0.00343
Hg3 0.00315 -0.00113 -0.00172
Tl1 -0.00089 0.00047 0.00130
Tl2 -0.00086 0.00000 0.00104

Au18 moved by 0.00408 0.00077 0.01441
Na1 -0.00009 0.00034 0.00026
Na2 0.00013 -0.00020 -0.00026
Na3 -0.00118 0.00066 0.00017
Na4 0.00014 -0.00025 -0.00010
Zn1 -0.00053 -0.00072 0.00053
Zn2 -0.00036 0.00019 -0.00013
Zn3 0.00011 -0.00035 -0.00065
Zn4 -0.00036 0.00036 0.00006
Zn5 -0.00473 0.00172 -0.00274
Zn6 -0.00117 -0.00114 -0.00242
Zn7 -0.00429 -0.00386 0.02362
Zn8 0.00971 0.00421 0.00327
Zn9 0.00002 0.00020 -0.00057
Zn10 0.00084 0.00045 0.00044
Zn11 -0.00004 -0.00048 -0.00016
Zn12 0.00083 0.00081 0.00098
Ag1 -0.00157 0.00043 0.00015
Ag2 0.00683 0.00404 0.00207
Ag3 -0.00154 -0.00345 -0.00106
Au1 0.00194 0.00053 -0.00091
Au2 -0.00111 -0.00143 0.00090
Au3 -0.00137 -0.00048 -0.00051
Au4 0.00076 -0.00056 0.00022
Au5 0.00202 0.00183 -0.00032
Au6 -0.00353 0.00106 -0.00106
Au7 -0.00014 0.00160 -0.00015
Au8 0.00052 0.00124 0.00137
Au9 0.00298 -0.00108 -0.00075
Au10 -0.00397 0.00063 0.00217
Au11 -0.00062 -0.00045 -0.00112
Au12 -0.00081 -0.00103 -0.00047
Au13 0.00003 0.00051 -0.00008
Au14 -0.00408 0.01533 0.01363
Au15 0.00083 0.00055 0.00474
Au16 0.00048 0.00054 -0.00142
Au17 -0.00167 -0.00066 -0.00279
Au18 -0.01736 -0.01164 -0.06909
Au19 0.00012 0.00002 0.00078
Au20 -0.00007 -0.00003 0.00088
Au21 0.00243 -0.00019 -0.00186
Au22 0.01131 -0.01057 0.00901
Au23 0.00196 0.00040 -0.00144
Au24 -0.00031 -0.00110 -0.00063
Au25 0.00128 -0.00031 -0.00005
Au26 -0.00206 -0.00004 -0.00010
Au27 -0.00075 0.00091 0.00001
Au28 -0.00064 -0.00054 -0.00135
Au29 0.00098 0.00058 -0.00060
Au30 -0.00428 -0.00058 0.00006
Au31 0.00027 0.00002 0.00083
Au32 0.00318 0.01439 0.00854
Au33 0.00300 -0.00081 -0.00145
Au34 0.00705 -0.00978 0.00908
Au35 -0.00010 0.00110 -0.00048
Au36 0.00199 0.00117 0.00317
Hg1 0.00078 0.00100 -0.00058
Hg2 -0.00494 -0.00314 0.00911
Hg3 0.00319 -0.00253 -0.00325
Tl1 -0.00108 0.00075 0.00115
Tl2 -0.00097 -0.00014 0.00133

Au18 moved by -0.00408 -0.00077 -0.01441
Na1 -0.00023 0.00042 0.00014
Na2 0.00001 -0.00006 -0.00031
Na3 0.00116 -0.00031 0.00092
Na4 0.00015 0.00013 -0.00063
Zn1 -0.00033 -0.00062 -0.00035
Zn2 -0.00021 0.00019 -0.00052
Zn3 0.00007 0.00085 0.00010
Zn4 -0.00007 0.00065 -0.00040
Zn5 0.00444 -0.00236 0.00222
Zn6 0.00149 0.00157 0.00435
Zn7 0.00518 0.00228 -0.02361
Zn8 -0.00940 -0.00574 -0.00348
Zn9 -0.00006 0.00010 -0.00078
Zn10 0.00040 0.00039 -0.00014
Zn11 -0.00072 0.00017 0.00004
Zn12 0.00075 0.00069 0.00081
Ag1 -0.00178 0.00061 -0.00030
Ag2 -0.00927 -0.00233 0.00099
Ag3 0.00199 0.00277 0.00375
Au1 0.00115 0.00099 -0.00118
Au2 -0.00123 -0.00141 0.00091
Au3 -0.00101 -0.00032 0.00132
Au4 0.00036 -0.00087 -0.00008
Au5 0.00211 0.00182 -0.00117
Au6 -0.00080 -0.00147 0.00114
Au7 -0.00025 0.00120 -0.00002
Au8 0.00048 0.00113 0.00149
Au9 0.00388 0.00170 -0.00306
Au10 -0.00311 -0.00158 0.00311
Au11 0.00066 0.00020 -0.00016
Au12 -0.00063 -0.00044 0.00056
Au13 0.00135 -0.00025 -0.00088
Au14 0.00325 -0.01811 -0.01444
Au15 -0.00261 -0.00061 -0.00457
Au16 -0.00008 -0.00030 0.00120
Au17 0.00459 0.00231 -0.00086
Au18 0.01626 0.01159 0.07106
Au19 0.00004 0.00056 0.00081
Au20 -0.00115 0.00042 0.00043
Au21 0.00113 -0.00027 -0.00147
Au22 -0.01280 0.01014 -0.00635
Au23 0.00057 -0.00008 0.00149
Au24 0.00026 -0.00079 -0.00004
Au25 0.00108 -0.00068 -0.00035
Au26 -0.00228 0.00017 -0.00045
Au27 -0.00065 0.00136 0.00018
Au28 0.00041 -0.00025 -0.00073
Au29 0.00151 0.00018 -0.00059
Au30 -0.00211 -0.00281 0.00206
Au31 0.00025 0.00022 0.00034
Au32 -0.00062 -0.01586 -0.00962
Au33 0.00269 -0.00115 -0.00156
Au34 -0.01300 0.00918 -0.00576
Au35 0.00043 0.00063 -0.00067
Au36 -0.00202 -0.00095 -0.00484
Hg1 0.00007 0.00079 -0.00015
Hg2 0.00659 0.00359 -0.01020
Hg3 0.00309 -0.00085 -0.00203
Tl1 -0.00033 0.00146 0.00108
Tl2 -0.00112 0.00002 0.00124

Au19 moved by 0.01500 -0.00008 0.00011
Na1 -0.00017 0.00025 0.00015
Na2 0.00009 -0.00017 -0.00029
Na3 -0.00080 0.00072 -0.00347
Na4 0.00045 -0.00032 -0.00038
Zn1 -0.00134 -0.00070 -0.00027
Zn2 -0.00012 -0.00004 -0.00019
Zn3 0.00064 0.00067 -0.00005
Zn4 -0.00005 0.00053 -0.00026
Zn5 0.00004 -0.00040 0.00004
Zn6 0.00023 0.00014 0.00100
Zn7 0.00104 -0.00066 -0.00117
Zn8 0.00090 -0.00049 0.00002
Zn9 0.00002 -0.00017 -0.00053
Zn10 0.02978 0.01390 0.01281
Zn11 -0.00038 0.00009 0.00006
Zn12 -0.00195 0.00741 -0.00166
Ag1 -0.00166 0.00068 0.00098
Ag2 -0.00132 0.00094 0.00153
Ag3 0.00018 -0.00054 0.00144
Au1 0.00181 0.00080 -0.00089
Au2 -0.00096 -0.00129 0.00088
Au3 -0.00120 -0.00041 0.00018
Au4 0.00063 -0.00094 0.00011
Au5 0.00197 0.00160 -0.00067
Au6 -0.00272 -0.00023 0.00004
Au7 -0.00086 0.00235 -0.00122
Au8 0.00041 0.00110 0.00142
Au9 0.00294 0.00022 -0.00198
Au10 -0.00330 -0.00128 0.00241
Au11 0.00523 -0.01137 0.01051
Au12 -0.00051 -0.00094 -0.00007
Au13 -0.00195 0.00138 -0.00460
Au14 0.00189 0.00055 -0.00176
Au15 -0.00136 0.00016 0.00034
Au16 0.01549 -0.01001 -0.01047
Au17 0.00157 0.00091 -0.00141
Au18 -0.00049 -0.00027 0.00135
Au19 -0.07064 -0.00232 -0.00233
Au20 0.01155 0.00758 0.00715
Au21 0.00224 0.00003 0.00031
Au22 -0.00092 -0.00002 0.00114
Au23 0.00498 -0.00722 0.00781
Au24 -0.00177 0.00314 -0.00355
Au25 0.00114 -0.00082 -0.00025
Au26 0.00174 0.00249 -0.00270
Au27 -0.00049 0.00113 -0.00002
Au28 -0.00024 -0.00016 -0.00088
Au29 -0.00220 0.00134 0.00147
Au30 -0.00269 -0.00059 0.00089
Au31 -0.00043 0.00111 -0.00039
Au32 0.00143 -0.00127 -0.00061
Au33 0.00334 -0.00260 -0.00158
Au34 -0.00521 -0.00094 0.00179
Au35 -0.00031 0.00124 -0.00109
Au36 -0.00006 0.00003 -0.00075
Hg1 0.00048 0.00083 -0.00010
Hg2 0.01564 -0.00719 -0.01099
Hg3 0.00325 -0.00167 -0.00244
Tl1 -0.00075 0.00110 0.00110
Tl2 -0.00430 0.00061 0.00204

Au19 moved by -0.01500 0.00008 -0.00011
Na1 -0.00016 0.00051 0.00025
Na2 0.00005 -0.00010 -0.00030
Na3 0.00084 -0.00036 0.00453
Na4 -0.00016 0.00020 -0.00036
Zn1 0.00048 -0.00065 0.00040
Zn2 -0.00045 0.00043 -0.00047
Zn3 -0.00046 -0.00018 -0.00050
Zn4 -0.00038 0.00048 -0.00009
Zn5 -0.00034 -0.00021 -0.00050
Zn6 0.00008 0.00023 0.00094
Zn7 0.00023 -0.00069 -0.00057
Zn8 -0.00001 -0.00073 -0.00002
Zn9 -0.00006 0.00047 -0.00081
Zn10 -0.02667 -0.01217 -0.01154
Zn11 -0.00038 -0.00040 -0.00016
Zn12 0.00344 -0.00593 0.00346
Ag1 -0.00170 0.00036 -0.00114
Ag2 -0.00143 0.00063 0.00149
Ag3 0.00026 -0.00015 0.00119
Au1 0.00131 0.00072 -0.00121
Au2 -0.00138 -0.00154 0.00092
Au3 -0.00117 -0.00039 0.00062
Au4 0.00050 -0.00050 0.00004
Au5 0.00216 0.00204 -0.00081
Au6 -0.00162 -0.00020 0.00003
Au7 0.00047 0.00045 0.00106
Au8 0.00061 0.00128 0.00145
Au9 0.00394 0.00042 -0.00185
Au10 -0.00377 0.00033 0.00287
Au11 -0.00494 0.01064 -0.01134
Au12 -0.00092 -0.00053 0.00014
Au13 0.00327 -0.00111 0.00367
Au14 -0.00291 -0.00232 0.00175
Au15 -0.00035 -0.00022 -0.00008
Au16 -0.01417 0.00961 0.00968
Au17 0.00130 0.00070 -0.00217
Au18 -0.00069 -0.00022 0.00132
Au19 0.06979 0.00279 0.00338
Au20 -0.01370 -0.00771 -0.00628
Au21 0.00132 -0.00049 -0.00363
Au22 -0.00119 0.00020 0.00109
Au23 -0.00263 0.00790 -0.00814
Au24 0.00179 -0.00512 0.00292
Au25 0.00122 -0.00017 -0.00014
Au26 -0.00605 -0.00230 0.00208
Au27 -0.00091 0.00114 0.00021
Au28 0.00000 -0.00063 -0.00120
Au29 0.00470 -0.00061 -0.00272
Au30 -0.00370 -0.00277 0.00123
Au31 0.00094 -0.00086 0.00157
Au32 0.00109 -0.00102 -0.00092
Au33 0.00236 0.00065 -0.00142
Au34 -0.00016 -0.00021 0.00188
Au35 0.00064 0.00050 -0.00007
Au36 -0.00003 0.00017 -0.00100
Hg1 0.00037 0.00096 -0.00062
Hg2 -0.01526 0.00802 0.01104
Hg3 0.00302 -0.00170 -0.00284
Tl1 -0.00066 0.00112 0.00114
Tl2 0.00222 -0.00073 0.00054

Au19 moved by 0.00260 0.01477 -0.00007
Na1 -0.00031 0.00079 0.00027
Na2 0.00010 -0.00027 -0.00059
Na3 0.00056 -0.00052 -0.00281
Na4 -0.00004 -0.00007 -0.00039
Zn1 -0.00073 -0.00089 -0.00020
Zn2 -0.00015 0.00059 -0.00040
Zn3 0.00028 0.00109 -0.00023
Zn4 -0.00023 0.00046 -0.00043
Zn5 -0.00014 -0.00015 -0.00011
Zn6 0.00020 0.00038 0.00101
Zn7 0.00069 -0.00060 -0.00099
Zn8 0.00026 -0.00062 -0.00003
Zn9 0.00013 -0.00061 -0.00030
Zn10 0.01772 0.00187 0.00693
Zn11 -0.00035 0.00001 -0.00018
Zn12 0.00821 0.03450 -0.01145
Ag1 -0.00162 0.00043 0.00027
Ag2 -0.00136 0.00084 0.00173
Ag3 -0.00023 -0.00046 0.00130
Au1 0.00137 0.00086 -0.00123
Au2 -0.00116 -0.00115 0.00074
Au3 -0.00115 -0.00021 0.00008
Au4 0.00047 -0.00056 0.00013
Au5 0.00216 0.00211 -0.00060
Au6 -0.00234 -0.00032 -0.00025
Au7 0.00063 0.00087 0.00075
Au8 0.00043 0.00172 0.00127
Au9 0.00332 0.00026 -0.00205
Au10 -0.00397 -0.00263 0.00299
Au11 -0.00789 0.00170 -0.00706
Au12 -0.00098 -0.00049 -0.00011
Au13 0.00158 -0.00416 -0.00414
Au14 0.00104 -0.00043 -0.00101
Au15 -0.00100 -0.00014 -0.00012
Au16 -0.00639 0.00020 0.00240
Au17 0.00151 0.00075 -0.00174
Au18 -0.00063 -0.00021 0.00107
Au19 -0.01519 -0.07635 0.00146
Au20 0.00881 -0.00006 0.00438
Au21 0.00246 -0.00051 -0.00065
Au22 -0.00102 0.00037 0.00127
Au23 -0.00678 0.00206 -0.00560
Au24 0.00558 0.01748 -0.00829
Au25 0.00142 -0.00180 -0.00184
Au26 0.00126 0.00142 -0.00211
Au27 -0.00065 0.00097 0.00046
Au28 0.00002 -0.00051 -0.00080
Au29 -0.00002 0.01071 0.01305
Au30 -0.00221 -0.00038 0.00100
Au31 0.00101 -0.00035 0.00104
Au32 0.00129 -0.00113 -0.00093
Au33 0.00138 0.00276 -0.00149
Au34 -0.00330 -0.00074 0.00142
Au35 0.00053 0.00057 -0.00019
Au36 -0.00007 -0.00037 -0.00083
Hg1 0.00060 0.00102 -0.00039
Hg2 -0.00764 -0.00006 0.00241
Hg3 0.00327 -0.00182 -0.00271
Tl1 -0.00015 0.00125 0.00114
Tl2 -0.00062 0.01053 0.01367

Au19 moved by -0.00260 -0.01477 0.00007
Na1 -0.00001 -0.00003 0.00013
Na2 0.00004 0.00001 0.00001
Na3 -0.00055 0.00092 0.00389
Na4 0.00034 -0.00005 -0.00035
Zn1 -0.00013 -0.00045 0.00034
Zn2 -0.00043 -0.00020 -0.00026
Zn3 -0.00013 -0.00061 -0.00032
Zn4 -0.00021 0.00055 0.00009
Zn5 -0.00015 -0.00046 -0.00036
Zn6 0.00011 -0.00001 0.00094
Zn7 0.00057 -0.00076 -0.00075
Zn8 0.00060 -0.00060 0.00003
Zn9 -0.00019 0.00091 -0.00103
Zn10 -0.01588 -0.00105 -0.00635
Zn11 -0.00041 -0.00032 0.00008
Zn12 -0.00610 -0.03053 0.01228
Ag1 -0.00174 0.00062 -0.00042
Ag2 -0.00140 0.00072 0.00131
Ag3 0.00067 -0.00024 0.00133
Au1 0.00175 0.00066 -0.00087
Au2 -0.00118 -0.00168 0.00106
Au3 -0.00122 -0.00059 0.00073
Au4 0.00066 -0.00088 0.00002
Au5 0.00197 0.00153 -0.00088
Au6 -0.00198 -0.00009 0.00034
Au7 -0.00102 0.00193 -0.00090
Au8 0.00059 0.00065 0.00160
Au9 0.00353 0.00038 -0.00177
Au10 -0.00311 0.00164 0.00229
Au11 0.00822 -0.00202 0.00598
Au12 -0.00045 -0.00097 0.00018
Au13 -0.00021 0.00436 0.00327
Au14 -0.00205 -0.00130 0.00098
Au15 -0.00074 0.00007 0.00038
Au16 0.00687 0.00009 -0.00260
Au17 0.00136 0.00088 -0.00184
Au18 -0.00055 -0.00028 0.00159
Au19 0.01501 0.07583 -0.00001
Au20 -0.01038 0.00050 -0.00318
Au21 0.00110 0.00004 -0.00268
Au22 -0.00110 -0.00019 0.00097
Au23 0.00911 -0.00169 0.00545
Au24 -0.00608 -0.02105 0.00827
Au25 0.00094 0.00079 0.00142
Au26 -0.00558 -0.00128 0.00152
Au27 -0.00075 0.00131 -0.00028
Au28 -0.00026 -0.00028 -0.00129
Au29 0.00251 -0.00931 -0.01352
Au30 -0.00414 -0.00297 0.00113
Au31 -0.00050 0.00059 0.00014
Au32 0.00123 -0.00117 -0.00060
Au33 0.00427 -0.00466 -0.00151
Au34 -0.00209 -0.00039 0.00228
Au35 -0.00019 0.00116 -0.00096
Au36 -0.00001 0.00057 -0.00092
Hg1 0.00025 0.00077 -0.00033
Hg2 0.00889 0.00029 -0.00294
Hg3 0.00301 -0.00156 -0.00257
Tl1 -0.00125 0.00097 0.00109
Tl2 -0.00148 -0.01106 -0.01164

Au19 moved by 0.00408 0.00077 0.01441
Na1 -0.00014 0.00037 0.00011
Na2 0.00014 -0.00047 -0.00043
Na3 -0.00462 -0.00247 0.01524
Na4 0.00033 -0.00014 -0.00028
Zn1 -0.00045 -0.00108 -0.00026
Zn2 -0.00029 -0.00004 -0.00003
Zn3 0.00020 0.00035 -0.00002
Zn4 -0.00022 0.00038 -0.00025
Zn5 0.00005 0.00016 -0.00063
Zn6 0.00026 0.00023 0.00082
Zn7 0.00055 -0.00057 -0.00045
Zn8 0.00115 -0.00078 0.00025
Zn9 -0.00010 -0.00035 -0.00042
Zn10 0.02192 0.00877 0.00461
Zn11 -0.00046 -0.00001 0.00003
Zn12 -0.00245 -0.00661 -0.00122
Ag1 -0.00081 0.00100 0.00140
Ag2 -0.00139 0.00084 0.00177
Ag3 -0.00012 -0.00033 0.00109
Au1 0.00132 0.00097 -0.00113
Au2 -0.00088 -0.00148 0.00121
Au3 -0.00132 -0.00064 0.00064
Au4 0.00053 -0.00061 0.00007
Au5 0.00191 0.00201 -0.00097
Au6 -0.00218 -0.00036 0.00019
Au7 -0.00131 0.00217 -0.00112
Au8 0.00044 0.00106 0.00159
Au9 0.00344 -0.00001 -0.00190
Au10 -0.00346 -0.00012 0.00256
Au11 0.00769 -0.00958 0.00761
Au12 -0.00077 -0.00082 0.00021
Au13 -0.00382 -0.00158 0.01500
Au14 -0.00075 -0.00073 0.00007
Au15 -0.00122 -0.00019 0.00007
Au16 -0.00507 0.00160 -0.00339
Au17 0.00166 0.00069 -0.00192
Au18 -0.00086 -0.00014 0.00139
Au19 -0.02183 -0.00381 -0.05868
Au20 0.00907 0.00474 0.00268
Au21 0.00405 0.00042 0.00209
Au22 -0.00104 -0.00010 0.00157
Au23 0.00946 -0.00746 0.00593
Au24 -0.00265 -0.00256 -0.00307
Au25 0.00137 -0.00214 -0.00144
Au26 -0.00375 -0.00048 -0.00041
Au27 -0.00072 0.00072 -0.00020
Au28 -0.00006 -0.00041 -0.00059
Au29 0.00041 0.00877 0.00813
Au30 -0.00263 -0.00122 0.00095
Au31 -0.00100 0.00148 -0.00037
Au32 0.00156 -0.00117 -0.00076
Au33 0.00261 -0.00110 -0.00200
Au34 -0.00332 -0.00099 0.00115
Au35 -0.00037 0.00123 -0.00114
Au36 0.00011 0.00000 -0.00081
Hg1 0.00036 0.00082 0.00011
Hg2 -0.00225 -0.00038 -0.00314
Hg3 0.00321 -0.00167 -0.00254
Tl1 -0.00077 0.00107 0.00109
Tl2 -0.00076 0.01276 0.00998

Au19 moved by -0.00408 -0.00077 -0.01441
Na1 -0.00018 0.00039 0.00029
Na2 0.00000 0.00020 -0.00015
Na3 0.00438 0.00269 -0.01352
Na4 -0.00003 0.00001 -0.00046
Zn1 -0.00040 -0.00026 0.00041
Zn2 -0.00028 0.00044 -0.00062
Zn3 -0.00002 0.00015 -0.00053
Zn4 -0.00021 0.00063 -0.00009
Zn5 -0.00035 -0.00077 0.00017
Zn6 0.00005 0.00014 0.00113
Zn7 0.00072 -0.00078 -0.00129
Zn8 -0.00028 -0.00044 -0.00026
Zn9 0.00005 0.00064 -0.00091
Zn10 -0.01971 -0.00756 -0.00416
Zn11 -0.00029 -0.00030 -0.00013
Zn12 0.00407 0.00816 0.00311
Ag1 -0.00258 0.00004 -0.00158
Ag2 -0.00137 0.00072 0.00126
Ag3 0.00056 -0.00036 0.00155
Au1 0.00178 0.00055 -0.00096
Au2 -0.00146 -0.00136 0.00060
Au3 -0.00104 -0.00015 0.00017
Au4 0.00060 -0.00082 0.00008
Au5 0.00222 0.00164 -0.00051
Au6 -0.00214 -0.00006 -0.00010
Au7 0.00092 0.00063 0.00096
Au8 0.00057 0.00131 0.00128
Au9 0.00341 0.00066 -0.00192
Au10 -0.00361 -0.00082 0.00273
Au11 -0.00716 0.00880 -0.00851
Au12 -0.00066 -0.00064 -0.00013
Au13 0.00553 0.00204 -0.01706
Au14 -0.00023 -0.00100 -0.00011
Au15 -0.00052 0.00013 0.00019
Au16 0.00546 -0.00135 0.00329
Au17 0.00121 0.00093 -0.00168
Au18 -0.00031 -0.00035 0.00128
Au19 0.02125 0.00403 0.06037
Au20 -0.01077 -0.00454 -0.00140
Au21 -0.00047 -0.00088 -0.00536
Au22 -0.00108 0.00028 0.00067
Au23 -0.00736 0.00824 -0.00623
Au24 0.00263 0.00074 0.00233
Au25 0.00099 0.00115 0.00103
Au26 -0.00062 0.00060 -0.00013
Au27 -0.00067 0.00156 0.00039
Au28 -0.00017 -0.00038 -0.00150
Au29 0.00208 -0.00745 -0.00894
Au30 -0.00376 -0.00216 0.00117
Au31 0.00152 -0.00124 0.00156
Au32 0.00097 -0.00112 -0.00077
Au33 0.00308 -0.00087 -0.00101
Au34 -0.00207 -0.00015 0.00255
Au35 0.00072 0.00050 -0.00001
Au36 -0.00020 0.00020 -0.00095
Hg1 0.00049 0.00098 -0.00082
Hg2 0.00363 0.00061 0.00255
Hg3 0.00307 -0.00171 -0.00275
Tl1 -0.00063 0.00114 0.00115
Tl2 -0.00133 -0.01341 -0.00769

Au20 moved by 0.01500 -0.00008 0.00011
Na1 -0.00008 0.00022 0.00001
Na2 0.00027 -0.00010 -0.00027
Na3 0.00006 0.00024 0.00079
Na4 0.00014 -0.00018 -0.00040
Zn1 0.02699 0.01252 0.01257
Zn2 -0.00021 -0.00009 -0.00029
Zn3 -0.00252 0.00434 -0.00197
Zn4 -0.00028 0.00067 -0.00005
Zn5 0.00002 -0.00037 -0.00020
Zn6 0.00033 0.00016 0.00118
Zn7 0.00111 -0.00043 -0.00096
Zn8 0.00087 -0.00067 -0.00032
Zn9 0.00020 -0.00008 -0.00064
Zn10 -0.00046 0.00040 -0.00008
Zn11 -0.00015 -0.00003 -0.00013
Zn12 0.00132 0.00109 0.00105
Ag1 -0.00336 0.00173 -0.00413
Ag2 -0.00126 0.00077 0.00160
Ag3 0.00017 -0.00036 0.00129
Au1 0.00551 0.00351 -0.00346
Au2 -0.00109 -0.00151 0.00097
Au3 -0.00128 -0.00007 0.00069
Au4 0.00069 -0.00068 -0.00002
Au5 0.00233 0.00260 -0.00104
Au6 -0.00569 0.00078 0.00219
Au7 -0.00007 0.00128 0.00012
Au8 -0.00025 0.00230 0.00035
Au9 0.00184 -0.00040 -0.00241
Au10 -0.00305 -0.00121 0.00242
Au11 0.00007 -0.00018 -0.00047
Au12 -0.00113 -0.00037 -0.00053
Au13 0.00331 0.00121 -0.00222
Au14 -0.00345 0.00084 -0.00528
Au15 0.01811 -0.01224 -0.01151
Au16 -0.00066 0.00040 -0.00001
Au17 0.00137 0.00085 -0.00174
Au18 -0.00052 -0.00001 0.00186
Au19 0.01318 0.00814 0.00737
Au20 -0.07739 -0.00025 0.00333
Au21 0.00200 -0.00040 -0.00142
Au22 -0.00067 0.00051 0.00289
Au23 -0.00016 0.00670 -0.00307
Au24 0.00248 -0.00699 0.00594
Au25 0.00124 -0.00043 -0.00025
Au26 -0.00178 0.00013 -0.00021
Au27 -0.00060 0.00097 0.00032
Au28 -0.00005 -0.00053 -0.00127
Au29 0.00093 0.00046 -0.00058
Au30 -0.00307 -0.00196 0.00112
Au31 0.00020 0.00002 0.00060
Au32 0.00051 -0.00023 -0.00194
Au33 0.00306 -0.00144 -0.00169
Au34 -0.00295 -0.00060 0.00155
Au35 0.00027 0.00072 -0.00069
Au36 0.00469 -0.01032 0.00956
Hg1 0.00052 0.00087 -0.00019
Hg2 -0.00303 0.00092 0.00081
Hg3 0.00322 -0.00197 -0.00257
Tl1 -0.00066 0.00106 0.00142
Tl2 0.01883 -0.01230 -0.01003

Au20 moved by -0.01500 0.00008 -0.00011
Na1 -0.00024 0.00053 0.00039
Na2 -0.00012 -0.00017 -0.00031
Na3 -0.00006 0.00012 0.00028
Na4 0.00016 0.00005 -0.00034
Zn1 -0.02971 -0.01479 -0.01342
Zn2 -0.00036 0.00048 -0.00037
Zn3 0.00275 -0.00383 0.00142
Zn4 -0.00015 0.00034 -0.00029
Zn5 -0.00032 -0.00025 -0.00026
Zn6 -0.00002 0.00021 0.00078
Zn7 0.00014 -0.00091 -0.00078
Zn8 -0.00002 -0.00054 0.00033
Zn9 -0.00024 0.00039 -0.00070
Zn10 0.00172 0.00046 0.00041
Zn11 -0.00061 -0.00029 0.00003
Zn12 0.00027 0.00042 0.00075
Ag1 -0.00005 -0.00067 0.00396
Ag2 -0.00149 0.00079 0.00143
Ag3 0.00027 -0.00032 0.00135
Au1 -0.00243 -0.00204 0.00141
Au2 -0.00125 -0.00132 0.00082
Au3 -0.00109 -0.00073 0.00010
Au4 0.00044 -0.00076 0.00018
Au5 0.00179 0.00103 -0.00045
Au6 0.00138 -0.00115 -0.00206
Au7 -0.00032 0.00152 -0.00028
Au8 0.00126 0.00007 0.00252
Au9 0.00500 0.00106 -0.00139
Au10 -0.00403 0.00024 0.00286
Au11 -0.00003 -0.00008 -0.00082
Au12 -0.00030 -0.00109 0.00061
Au13 -0.00189 -0.00092 0.00120
Au14 0.00252 -0.00260 0.00525
Au15 -0.02104 0.01298 0.01248
Au16 0.00100 -0.00017 -0.00021
Au17 0.00149 0.00077 -0.00184
Au18 -0.00066 -0.00048 0.00080
Au19 -0.01208 -0.00704 -0.00531
Au20 0.07747 0.00063 -0.00144
Au21 0.00155 -0.00007 -0.00191
Au22 -0.00145 -0.00033 -0.00066
Au23 0.00262 -0.00627 0.00304
Au24 -0.00240 0.00483 -0.00633
Au25 0.00111 -0.00057 -0.00017
Au26 -0.00256 0.00000 -0.00036
Au27 -0.00079 0.00130 -0.00013
Au28 -0.00018 -0.00027 -0.00081
Au29 0.00158 0.00031 -0.00060
Au30 -0.00331 -0.00142 0.00100
Au31 0.00032 0.00021 0.00059
Au32 0.00201 -0.00206 0.00040
Au33 0.00262 -0.00053 -0.00132
Au34 -0.00246 -0.00054 0.00215
Au35 0.00006 0.00102 -0.00045
Au36 -0.00499 0.01093 -0.01175
Hg1 0.00033 0.00092 -0.00053
Hg2 0.00438 -0.00068 -0.00135
Hg3 0.00305 -0.00140 -0.00271
Tl1 -0.00074 0.00116 0.00081
Tl2 -0.01991 0.01153 0.01200

Au20 moved by 0.00260 0.01477 -0.00007
Na1 -0.00027 0.00036 0.00023
Na2 -0.00002 -0.00003 -0.00015
Na3 0.00009 0.00008 0.00061
Na4 -0.00006 0.00031 -0.00039
Zn1 0.01680 0.00141 0.00715
Zn2 0.00002 -0.00029 -0.00022
Zn3 0.00428 0.02398 -0.00855
Zn4 -0.00024 0.00061 -0.00039
Zn5 -0.00016 -0.00017 -0.00016
Zn6 0.00024 0.00038 0.00102
Zn7 0.00044 -0.00063 -0.00095
Zn8 0.00039 -0.00043 -0.00010
Zn9 0.00023 0.00049 -0.00063
Zn10 0.00046 0.00012 -0.00005
Zn11 -0.00043 -0.00018 -0.00030
Zn12 0.00117 0.00150 0.00097
Ag1 -0.00033 -0.00242 -0.00460
Ag2 -0.00122 0.00098 0.00150
Ag3 0.00025 -0.00096 0.00023
Au1 0.00524 0.00211 -0.00298
Au2 -0.00094 -0.00248 -0.00060
Au3 -0.00086 -0.00034 0.00078
Au4 0.00062 -0.00092 0.00045
Au5 0.00285 0.00266 -0.00082
Au6 -0.00328 0.00769 0.01007
Au7 -0.00029 0.00151 -0.00017
Au8 0.00135 0.00063 0.00206
Au9 0.00250 0.00006 -0.00233
Au10 -0.00479 0.00192 0.00272
Au11 0.00005 -0.00044 -0.00061
Au12 -0.00031 -0.00098 0.00040
Au13 0.00242 0.00073 -0.00144
Au14 0.00092 -0.00511 -0.00599
Au15 -0.00902 -0.00010 0.00305
Au16 -0.00007 -0.00006 -0.00055
Au17 0.00158 0.00095 -0.00203
Au18 -0.00049 -0.00036 0.00117
Au19 0.00990 -0.00002 0.00468
Au20 -0.01479 -0.06487 0.00282
Au21 0.00188 0.00002 -0.00140
Au22 -0.00068 -0.00029 0.00208
Au23 0.00828 0.02386 -0.00798
Au24 -0.00611 -0.00029 -0.00420
Au25 0.00117 -0.00030 -0.00030
Au26 -0.00232 0.00010 -0.00035
Au27 -0.00079 0.00139 0.00013
Au28 -0.00012 -0.00027 -0.00140
Au29 0.00115 0.00023 -0.00086
Au30 -0.00309 -0.00133 0.00099
Au31 0.00019 0.00073 0.00043
Au32 0.00208 -0.00175 0.00016
Au33 0.00272 -0.00253 -0.00110
Au34 -0.00285 -0.00055 0.00172
Au35 -0.00003 0.00096 -0.00093
Au36 -0.00831 0.00236 -0.00740
Hg1 0.00020 0.00089 -0.00037
Hg2 0.00059 0.00926 0.01196
Hg3 0.00331 -0.00152 -0.00266
Tl1 -0.00087 0.00106 0.00106
Tl2 -0.01066 0.00030 0.00454

Au20 moved by -0.00260 -0.01477 0.00007
Na1 -0.00005 0.00040 0.00017
Na2 0.00016 -0.00024 -0.00043
Na3 -0.00009 0.00027 0.00046
Na4 0.00036 -0.00043 -0.00034
Zn1 -0.01826 -0.00273 -0.00728
Zn2 -0.00058 0.00068 -0.00045
Zn3 -0.00445 -0.02548 0.00873
Zn4 -0.00019 0.00039 0.00004
Zn5 -0.00014 -0.00043 -0.00029
Zn6 0.00008 -0.00001 0.00095
Zn7 0.00082 -0.00072 -0.00078
Zn8 0.00047 -0.00078 0.00010
Zn9 -0.00028 -0.00019 -0.00071
Zn10 0.00081 0.00071 0.00037
Zn11 -0.00033 -0.00013 0.00019
Zn12 0.00043 0.00001 0.00082
Ag1 -0.00302 0.00340 0.00442
Ag2 -0.00153 0.00058 0.00153
Ag3 0.00019 0.00026 0.00239
Au1 -0.00216 -0.00057 0.00090
Au2 -0.00140 -0.00033 0.00243
Au3 -0.00152 -0.00046 0.00002
Au4 0.00051 -0.00052 -0.00029
Au5 0.00125 0.00094 -0.00068
Au6 -0.00105 -0.00857 -0.01053
Au7 -0.00010 0.00130 0.00001
Au8 -0.00033 0.00173 0.00081
Au9 0.00435 0.00058 -0.00148
Au10 -0.00224 -0.00295 0.00256
Au11 -0.00001 0.00019 -0.00067
Au12 -0.00113 -0.00048 -0.00032
Au13 -0.00102 -0.00048 0.00046
Au14 -0.00191 0.00345 0.00594
Au15 0.00720 -0.00004 -0.00280
Au16 0.00046 0.00030 0.00035
Au17 0.00128 0.00067 -0.00155
Au18 -0.00070 -0.00013 0.00148
Au19 -0.00940 0.00055 -0.00296
Au20 0.01370 0.06558 -0.00122
Au21 0.00169 -0.00049 -0.00194
Au22 -0.00144 0.00048 0.00016
Au23 -0.00519 -0.02172 0.00734
Au24 0.00623 -0.00163 0.00366
Au25 0.00118 -0.00070 -0.00011
Au26 -0.00202 0.00003 -0.00021
Au27 -0.00060 0.00088 0.00006
Au28 -0.00012 -0.00053 -0.00069
Au29 0.00134 0.00053 -0.00033
Au30 -0.00330 -0.00205 0.00114
Au31 0.00032 -0.00050 0.00076
Au32 0.00043 -0.00053 -0.00171
Au33 0.00297 0.00060 -0.00191
Au34 -0.00253 -0.00059 0.00198
Au35 0.00036 0.00077 -0.00021
Au36 0.00797 -0.00211 0.00546
Hg1 0.00066 0.00090 -0.00036
Hg2 0.00077 -0.00862 -0.01197
Hg3 0.00295 -0.00185 -0.00263
Tl1 -0.00055 0.00115 0.00118
Tl2 0.00868 -0.00035 -0.00201

Au20 moved by 0.00408 0.00077 0.01441
Na1 0.00006 0.00029 0.00038
Na2 0.00001 0.00008 -0.00023
Na3 0.00014 0.00017 0.00088
Na4 0.00009 -0.00003 -0.00053
Zn1 0.02101 0.00814 0.00511
Zn2 -0.00031 -0.00020 -0.00011
Zn3 -0.00240 -0.00575 -0.00261
Zn4 -0.00025 0.00057 -0.00007
Zn5 -0.00002 -0.00014 -0.00028
Zn6 0.00025 0.00049 0.00066
Zn7 0.00125 -0.00067 -0.00051
Zn8 0.00037 -0.00061 0.00034
Zn9 -0.00001 0.00003 -0.00039
Zn10 0.00056 0.00009 -0.00037
Zn11 -0.00021 -0.00023 -0.00009
Zn12 0.00089 0.00078 0.00107
Ag1 -0.00722 -0.00250 0.01664
Ag2 -0.00127 0.00066 0.00205
Ag3 0.00021 -0.00139 0.00073
Au1 0.00047 0.00030 -0.00135
Au2 -0.00086 -0.00304 -0.00010
Au3 -0.00095 -0.00042 0.00091
Au4 0.00054 -0.00109 -0.00015
Au5 0.00250 0.00224 -0.00111
Au6 -0.00271 0.00824 0.00553
Au7 -0.00004 0.00132 -0.00008
Au8 -0.00077 0.00254 0.00048
Au9 0.00250 -0.00005 -0.00255
Au10 -0.00374 -0.00064 0.00225
Au11 0.00026 -0.00025 -0.00039
Au12 -0.00131 -0.00029 -0.00040
Au13 -0.00017 0.00009 -0.00038
Au14 -0.00632 -0.00486 0.02154
Au15 -0.00721 0.00184 -0.00387
Au16 -0.00043 -0.00033 -0.00008
Au17 0.00110 0.00083 -0.00170
Au18 -0.00059 -0.00022 0.00170
Au19 0.01060 0.00491 0.00276
Au20 -0.01854 -0.00213 -0.05793
Au21 0.00195 -0.00018 -0.00196
Au22 0.00099 0.00069 0.00475
Au23 -0.00150 -0.00308 -0.00403
Au24 0.00680 -0.00744 0.00380
Au25 0.00126 -0.00055 -0.00002
Au26 -0.00205 0.00009 -0.00054
Au27 -0.00056 0.00127 0.00008
Au28 -0.00024 -0.00070 -0.00079
Au29 0.00133 0.00041 -0.00040
Au30 -0.00340 -0.00175 0.00109
Au31 0.00017 0.00008 0.00073
Au32 0.00019 -0.00035 -0.00173
Au33 0.00284 -0.00094 -0.00153
Au34 -0.00258 -0.00076 0.00182
Au35 0.00016 0.00058 -0.00062
Au36 0.00957 -0.01068 0.00737
Hg1 0.00044 0.00103 0.00011
Hg2 0.00075 0.01273 0.00765
Hg3 0.00314 -0.00172 -0.00243
Tl1 -0.00070 0.00115 0.00140
Tl2 -0.00605 0.00138 -0.00253

Au20 moved by -0.00408 -0.00077 -0.01441
Na1 -0.00039 0.00046 0.00002
Na2 0.00013 -0.00034 -0.00035
Na3 -0.00014 0.00018 0.00020
Na4 0.00020 -0.00010 -0.00020
Zn1 -0.02285 -0.00988 -0.00511
Zn2 -0.00025 0.00060 -0.00055
Zn3 0.00254 0.00621 0.00198
Zn4 -0.00019 0.00042 -0.00028
Zn5 -0.00028 -0.00047 -0.00016
Zn6 0.00006 -0.00012 0.00131
Zn7 0.00000 -0.00068 -0.00122
Zn8 0.00048 -0.00061 -0.00034
Zn9 -0.00003 0.00027 -0.00096
Zn10 0.00071 0.00076 0.00069
Zn11 -0.00055 -0.00008 -0.00002
Zn12 0.00070 0.00072 0.00072
Ag1 0.00424 0.00378 -0.01791
Ag2 -0.00148 0.00091 0.00098
Ag3 0.00024 0.00070 0.00190
Au1 0.00266 0.00123 -0.00078
Au2 -0.00148 0.00022 0.00191
Au3 -0.00142 -0.00038 -0.00010
Au4 0.00059 -0.00035 0.00031
Au5 0.00162 0.00140 -0.00037
Au6 -0.00162 -0.00909 -0.00571
Au7 -0.00036 0.00149 -0.00008
Au8 0.00179 -0.00017 0.00239
Au9 0.00435 0.00070 -0.00128
Au10 -0.00333 -0.00031 0.00304
Au11 -0.00022 0.00000 -0.00091
Au12 -0.00013 -0.00116 0.00048
Au13 0.00154 0.00016 -0.00058
Au14 0.00490 0.00281 -0.02018
Au15 0.00553 -0.00196 0.00398
Au16 0.00081 0.00057 -0.00013
Au17 0.00177 0.00079 -0.00188
Au18 -0.00059 -0.00027 0.00097
Au19 -0.00997 -0.00414 -0.00112
Au20 0.01817 0.00271 0.05938
Au21 0.00160 -0.00030 -0.00137
Au22 -0.00315 -0.00053 -0.00258
Au23 0.00402 0.00332 0.00413
Au24 -0.00652 0.00522 -0.00424
Au25 0.00109 -0.00045 -0.00038
Au26 -0.00228 0.00005 -0.00003
Au27 -0.00083 0.00100 0.00011
Au28 0.00000 -0.00009 -0.00130
Au29 0.00116 0.00035 -0.00078
Au30 -0.00298 -0.00165 0.00103
Au31 0.00035 0.00015 0.00046
Au32 0.00232 -0.00193 0.00019
Au33 0.00284 -0.00103 -0.00148
Au34 -0.00280 -0.00039 0.00188
Au35 0.00018 0.00115 -0.00053
Au36 -0.01020 0.01144 -0.00956
Hg1 0.00041 0.00075 -0.00085
Hg2 0.00061 -0.01195 -0.00788
Hg3 0.00313 -0.00165 -0.00285
Tl1 -0.00071 0.00106 0.00083
Tl2 0.00395 -0.00148 0.00515

Au21 moved by 0.01500 -0.00008 0.00011
Na1 -0.00012 0.00037 0.00026
Na2 0.00009 -0.00014 -0.00020
Na3 0.01027 0.00494 0.00383
Na4 0.00015 -0.00010 -0.00024
Zn1 -0.00048 -0.00082 0.00018
Zn2 -0.00031 0.00041 -0.00038
Zn3 0.00039 0.00025 -0.00030
Zn4 -0.00019 0.00038 -0.00009
Zn5 0.00963 0.00625 0.00765
Zn6 0.00039 -0.00008 0.00101
Zn7 0.00085 -0.00056 -0.00063
Zn8 0.01186 -0.01029 -0.00713
Zn9 0.00003 0.00030 -0.00064
Zn10 -0.00273 0.00116 -0.00396
Zn11 -0.00374 0.00292 -0.00050
Zn12 0.00090 0.00066 0.00095
Ag1 -0.00202 0.00147 -0.00257
Ag2 0.00304 0.00143 0.00028
Ag3 0.00017 -0.00071 0.00111
Au1 0.00192 0.00093 -0.00089
Au2 -0.00096 -0.00243 0.00102
Au3 -0.00109 -0.00058 0.00043
Au4 0.00061 -0.00091 -0.00003
Au5 0.00170 0.00231 -0.00143
Au6 -0.00210 -0.00026 0.00014
Au7 0.00023 -0.00021 -0.00040
Au8 0.00065 0.00093 0.00147
Au9 0.00262 0.00158 -0.00317
Au10 -0.00357 -0.00060 0.00287
Au11 -0.00192 -0.00263 -0.00105
Au12 -0.00056 0.00015 0.00010
Au13 0.00092 0.00041 0.00174
Au14 -0.00180 -0.00023 0.00030
Au15 -0.00028 -0.00011 -0.00121
Au16 0.00035 0.00041 0.00026
Au17 0.00937 -0.00976 0.00910
Au18 0.00199 -0.00045 0.00130
Au19 0.00054 0.00092 0.00301
Au20 -0.00038 0.00025 0.00077
Au21 -0.04867 0.00506 -0.00704
Au22 0.00024 0.00075 0.00072
Au23 0.00131 0.00011 -0.00006
Au24 -0.00017 -0.00073 -0.00009
Au25 0.00182 -0.00287 -0.00076
Au26 -0.00163 0.00008 -0.00013
Au27 -0.00074 0.00110 0.00020
Au28 -0.00450 -0.00278 -0.00205
Au29 0.00754 -0.00519 0.00663
Au30 -0.00324 -0.00145 0.00081
Au31 0.00000 -0.00005 0.00065
Au32 -0.00055 -0.00150 -0.00079
Au33 0.00202 0.00011 -0.00275
Au34 0.00792 0.00605 -0.00470
Au35 0.00025 0.00092 -0.00078
Au36 0.00024 0.00007 -0.00148
Hg1 -0.00009 0.00353 -0.00124
Hg2 0.00049 0.00047 -0.00003
Hg3 0.00336 -0.00160 -0.00277
Tl1 -0.00086 0.00046 0.00129
Tl2 -0.00117 -0.00008 0.00141

Au21 moved by -0.01500 0.00008 -0.00011
Na1 -0.00020 0.00039 0.00015
Na2 0.00005 -0.00012 -0.00038
Na3 -0.01077 -0.00484 -0.00294
Na4 0.00015 -0.00002 -0.00050
Zn1 -0.00037 -0.00052 -0.00003
Zn2 -0.00025 -0.00001 -0.00026
Zn3 -0.00021 0.00026 -0.00025
Zn4 -0.00024 0.00062 -0.00026
Zn5 -0.00928 -0.00643 -0.00759
Zn6 -0.00006 0.00044 0.00094
Zn7 0.00044 -0.00078 -0.00110
Zn8 -0.01025 0.00844 0.00667
Zn9 -0.00008 0.00001 -0.00071
Zn10 0.00394 -0.00033 0.00430
Zn11 0.00294 -0.00321 0.00039
Zn12 0.00068 0.00084 0.00084
Ag1 -0.00132 -0.00043 0.00247
Ag2 -0.00624 0.00028 0.00297
Ag3 0.00027 0.00002 0.00151
Au1 0.00119 0.00059 -0.00120
Au2 -0.00138 -0.00040 0.00079
Au3 -0.00128 -0.00023 0.00037
Au4 0.00052 -0.00051 0.00018
Au5 0.00243 0.00134 -0.00005
Au6 -0.00224 -0.00016 -0.00006
Au7 -0.00063 0.00301 0.00023
Au8 0.00037 0.00144 0.00141
Au9 0.00424 -0.00093 -0.00066
Au10 -0.00350 -0.00036 0.00241
Au11 0.00195 0.00241 -0.00022
Au12 -0.00086 -0.00159 -0.00001
Au13 0.00047 -0.00014 -0.00271
Au14 0.00078 -0.00151 -0.00033
Au15 -0.00145 0.00004 0.00144
Au16 0.00004 -0.00017 -0.00048
Au17 -0.00614 0.01088 -0.01215
Au18 -0.00308 -0.00006 0.00136
Au19 -0.00038 -0.00034 -0.00142
Au20 -0.00084 0.00013 0.00055
Au21 0.05111 -0.00543 0.00392
Au22 -0.00238 -0.00059 0.00153
Au23 0.00123 0.00022 0.00009
Au24 0.00013 -0.00117 -0.00058
Au25 0.00054 0.00188 0.00035
Au26 -0.00271 0.00006 -0.00045
Au27 -0.00066 0.00117 -0.00002
Au28 0.00430 0.00193 -0.00014
Au29 -0.00530 0.00634 -0.00826
Au30 -0.00315 -0.00194 0.00131
Au31 0.00051 0.00029 0.00054
Au32 0.00307 -0.00079 -0.00075
Au33 0.00367 -0.00206 -0.00026
Au34 -0.01284 -0.00687 0.00809
Au35 0.00010 0.00081 -0.00037
Au36 -0.00032 0.00014 -0.00028
Hg1 0.00099 -0.00173 0.00051
Hg2 0.00087 -0.00021 -0.00051
Hg3 0.00292 -0.00178 -0.00251
Tl1 -0.00054 0.00176 0.00094
Tl2 -0.00093 -0.00005 0.00116

Au21 moved by 0.00260 0.01477 -0.00007
Na1 -0.00019 0.00060 0.00032
Na2 0.00001 0.00021 -0.00051
Na3 0.00638 0.00196 0.00272
Na4 0.00017 -0.00011 -0.00032
Zn1 -0.00047 -0.00061 0.00018
Zn2 -0.00028 0.00003 -0.00072
Zn3 0.00017 0.00040 -0.00020
Zn4 -0.00005 0.00050 -0.00004
Zn5 0.00855 0.00041 0.00532
Zn6 -0.00016 0.00031 0.00097
Zn7 0.00050 -0.00071 -0.00114
Zn8 -0.00666 0.00097 0.00325
Zn9 -0.00002 0.00055 -0.00066
Zn10 0.00086 -0.00316 -0.00326
Zn11 0.00218 0.02000 -0.00404
Zn12 0.00090 0.00096 0.00052
Ag1 -0.00076 -0.00143 -0.00283
Ag2 -0.00368 0.00084 0.00244
Ag3 -0.00012 -0.00046 0.00121
Au1 0.00190 0.00067 -0.00118
Au2 -0.00188 -0.00328 0.00123
Au3 -0.00102 -0.00018 0.00034
Au4 0.00034 -0.00040 0.00021
Au5 0.00242 0.00164 0.00019
Au6 -0.00233 -0.00019 0.00048
Au7 -0.00174 0.00470 0.00016
Au8 -0.00003 -0.00060 0.00186
Au9 0.00432 -0.00005 -0.00121
Au10 -0.00371 0.00001 0.00285
Au11 0.00141 0.00569 0.00721
Au12 -0.00040 0.00025 0.00027
Au13 0.00103 -0.00027 0.00032
Au14 -0.00001 -0.00078 -0.00009
Au15 -0.00073 -0.00034 -0.00010
Au16 0.00051 0.00015 -0.00020
Au17 -0.00636 0.00356 -0.00803
Au18 -0.00011 -0.00063 0.00137
Au19 0.00040 0.00009 0.00177
Au20 -0.00074 0.00049 0.00078
Au21 -0.00205 -0.06807 -0.01398
Au22 -0.00008 0.00040 0.00098
Au23 0.00150 0.00003 -0.00009
Au24 -0.00009 -0.00093 -0.00026
Au25 -0.00091 0.00252 0.00002
Au26 -0.00211 0.00020 0.00004
Au27 -0.00055 0.00128 -0.00001
Au28 -0.00546 0.01489 0.02265
Au29 -0.00802 0.00440 -0.00770
Au30 -0.00279 -0.00021 -0.00068
Au31 0.00015 -0.00004 0.00043
Au32 0.00054 -0.00126 -0.00096
Au33 0.00371 -0.00144 -0.00090
Au34 0.00589 0.00167 -0.00293
Au35 0.00015 0.00116 -0.00055
Au36 -0.00014 0.00010 -0.00107
Hg1 0.00763 0.01459 -0.00548
Hg2 0.00027 0.00011 -0.00019
Hg3 0.00333 -0.00171 -0.00294
Tl1 -0.00046 0.00069 0.00126
Tl2 -0.00111 -0.00017 0.00087

Au21 moved by -0.00260 -0.01477 0.00007
Na1 -0.00013 0.00015 0.00007
Na2 0.00014 -0.00048 -0.00006
Na3 -0.00656 -0.00162 -0.00170
Na4 0.00013 -0.00002 -0.00042
Zn1 -0.00039 -0.00072 -0.00003
Zn2 -0.00030 0.00035 0.00008
Zn3 0.00000 0.00010 -0.00035
Zn4 -0.00038 0.00051 -0.00031
Zn5 -0.00852 -0.00100 -0.00556
Zn6 0.00048 0.00006 0.00098
Zn7 0.00076 -0.00063 -0.00061
Zn8 0.00774 -0.00221 -0.00334
Zn9 -0.00002 -0.00023 -0.00069
Zn10 0.00039 0.00397 0.00362
Zn11 -0.00273 -0.01874 0.00364
Zn12 0.00069 0.00055 0.00127
Ag1 -0.00262 0.00253 0.00275
Ag2 0.00093 0.00071 0.00058
Ag3 0.00056 -0.00023 0.00141
Au1 0.00122 0.00083 -0.00092
Au2 -0.00043 0.00050 0.00055
Au3 -0.00136 -0.00064 0.00046
Au4 0.00078 -0.00103 -0.00007
Au5 0.00171 0.00201 -0.00167
Au6 -0.00200 -0.00023 -0.00039
Au7 0.00139 -0.00195 -0.00033
Au8 0.00104 0.00293 0.00103
Au9 0.00256 0.00068 -0.00260
Au10 -0.00337 -0.00097 0.00244
Au11 -0.00139 -0.00644 -0.00912
Au12 -0.00100 -0.00166 -0.00018
Au13 0.00036 0.00052 -0.00130
Au14 -0.00099 -0.00096 0.00005
Au15 -0.00101 0.00027 0.00035
Au16 -0.00012 0.00007 -0.00001
Au17 0.00949 -0.00204 0.00465
Au18 -0.00107 0.00013 0.00129
Au19 -0.00024 0.00051 -0.00017
Au20 -0.00048 -0.00010 0.00055
Au21 0.00543 0.06696 0.01001
Au22 -0.00205 -0.00021 0.00126
Au23 0.00104 0.00030 0.00012
Au24 0.00005 -0.00097 -0.00041
Au25 0.00322 -0.00349 -0.00043
Au26 -0.00223 -0.00006 -0.00061
Au27 -0.00083 0.00100 0.00021
Au28 0.00499 -0.01501 -0.02359
Au29 0.01025 -0.00357 0.00628
Au30 -0.00360 -0.00316 0.00275
Au31 0.00037 0.00027 0.00075
Au32 0.00197 -0.00102 -0.00058
Au33 0.00198 -0.00051 -0.00211
Au34 -0.01103 -0.00280 0.00649
Au35 0.00020 0.00057 -0.00059
Au36 0.00006 0.00011 -0.00068
Hg1 -0.00719 -0.01391 0.00522
Hg2 0.00110 0.00015 -0.00035
Hg3 0.00295 -0.00166 -0.00235
Tl1 -0.00094 0.00153 0.00097
Tl2 -0.00099 0.00004 0.00170

Au21 moved by 0.00408 0.00077 0.01441
Na1 -0.00015 0.00050 0.00037
Na2 0.00016 -0.00030 -0.00018
Na3 0.00668 0.00324 0.00138
Na4 0.00015 -0.00014 -0.00021
Zn1 -0.00038 -0.00054 0.00015
Zn2 -0.00030 -0.00030 -0.00064
Zn3 0.00019 0.00027 -0.00020
Zn4 -0.00002 0.00054 -0.00011
Zn5 0.01137 0.00562 0.00371
Zn6 0.00032 -0.00001 0.00110
Zn7 0.00098 -0.00066 -0.00044
Zn8 -0.00378 0.00160 -0.00205
Zn9 0.00000 0.00025 -0.00051
Zn10 -0.00365 -0.00199 0.02271
Zn11 -0.00159 -0.00171 -0.00316
Zn12 0.00057 0.00057 0.00134
Ag1 -0.00481 -0.00161 0.00626
Ag2 -0.00347 0.00139 0.00058
Ag3 0.00044 -0.00038 0.00109
Au1 0.00221 0.00071 -0.00105
Au2 -0.00107 -0.00085 0.00082
Au3 -0.00124 -0.00022 0.00062
Au4 0.00057 -0.00064 0.00014
Au5 0.00160 0.00276 -0.00120
Au6 -0.00209 -0.00030 0.00005
Au7 -0.00019 0.00135 -0.00061
Au8 0.00029 0.00132 0.00152
Au9 0.00226 0.00133 -0.00267
Au10 -0.00348 -0.00034 0.00309
Au11 0.00242 0.00788 0.00354
Au12 -0.00068 -0.00062 -0.00023
Au13 0.00254 0.00055 0.00423
Au14 -0.00039 -0.00081 -0.00025
Au15 -0.00173 0.00024 0.00069
Au16 0.00049 0.00029 -0.00040
Au17 0.01169 -0.00933 0.00571
Au18 0.00046 -0.00025 0.00103
Au19 0.00207 0.00112 0.00455
Au20 -0.00032 0.00044 0.00032
Au21 -0.01646 -0.01414 -0.07190
Au22 -0.00150 -0.00008 0.00130
Au23 0.00151 0.00029 0.00049
Au24 -0.00012 -0.00117 -0.00014
Au25 0.00102 -0.00074 -0.00119
Au26 -0.00192 0.00050 -0.00191
Au27 -0.00026 0.00096 0.00030
Au28 -0.00502 0.02075 0.01917
Au29 0.01286 -0.00750 0.00602
Au30 -0.00358 -0.00306 0.00206
Au31 0.00007 0.00012 0.00074
Au32 0.00064 -0.00158 -0.00123
Au33 0.00139 0.00029 -0.00234
Au34 -0.00675 -0.00277 0.00097
Au35 0.00027 0.00078 -0.00059
Au36 -0.00037 0.00014 -0.00049
Hg1 -0.00197 -0.00308 -0.00228
Hg2 0.00093 0.00023 0.00005
Hg3 0.00320 -0.00174 -0.00264
Tl1 -0.00053 0.00090 0.00110
Tl2 -0.00158 -0.00005 0.00141

Au21 moved by -0.00408 -0.00077 -0.01441
Na1 -0.00017 0.00025 0.00003
Na2 -0.00002 0.00004 -0.00039
Na3 -0.00687 -0.00298 -0.00029
Na4 0.00014 0.00001 -0.00053
Zn1 -0.00047 -0.00079 0.00000
Zn2 -0.00027 0.00070 -0.00001
Zn3 -0.00001 0.00023 -0.00035
Zn4 -0.00041 0.00047 -0.00023
Zn5 -0.01107 -0.00591 -0.00397
Zn6 0.00000 0.00038 0.00086
Zn7 0.00030 -0.00069 -0.00129
Zn8 0.00467 -0.00282 0.00211
Zn9 -0.00005 0.00006 -0.00084
Zn10 0.00529 0.00304 -0.02421
Zn11 0.00083 0.00135 0.00307
Zn12 0.00101 0.00093 0.00043
Ag1 0.00125 0.00252 -0.00601
Ag2 0.00070 0.00019 0.00244
Ag3 0.00000 -0.00031 0.00154
Au1 0.00091 0.00081 -0.00105
Au2 -0.00128 -0.00198 0.00099
Au3 -0.00113 -0.00059 0.00018
Au4 0.00055 -0.00078 0.00001
Au5 0.00254 0.00089 -0.00028
Au6 -0.00225 -0.00012 0.00004
Au7 -0.00021 0.00147 0.00045
Au8 0.00073 0.00105 0.00135
Au9 0.00461 -0.00069 -0.00116
Au10 -0.00360 -0.00063 0.00221
Au11 -0.00242 -0.00869 -0.00512
Au12 -0.00075 -0.00084 0.00032
Au13 -0.00112 -0.00029 -0.00512
Au14 -0.00061 -0.00093 0.00021
Au15 0.00000 -0.00031 -0.00045
Au16 -0.00010 -0.00004 0.00018
Au17 -0.00828 0.01041 -0.00895
Au18 -0.00163 -0.00024 0.00163
Au19 -0.00195 -0.00055 -0.00302
Au20 -0.00091 -0.00006 0.00100
Au21 0.01977 0.01268 0.06910
Au22 -0.00061 0.00027 0.00094
Au23 0.00102 0.00004 -0.00045
Au24 0.00007 -0.00072 -0.00053
Au25 0.00135 -0.00027 0.00078
Au26 -0.00243 -0.00037 0.00135
Au27 -0.00112 0.00132 -0.00011
Au28 0.00450 -0.02031 -0.02028
Au29 -0.01099 0.00884 -0.00760
Au30 -0.00281 -0.00030 0.00005
Au31 0.00045 0.00012 0.00045
Au32 0.00187 -0.00070 -0.00032
Au33 0.00429 -0.00225 -0.00067
Au34 0.00136 0.00163 0.00276
Au35 0.00007 0.00094 -0.00055
Au36 0.00029 0.00006 -0.00127
Hg1 0.00282 0.00485 0.00152
Hg2 0.00044 0.00002 -0.00059
Hg3 0.00308 -0.00163 -0.00264
Tl1 -0.00088 0.00132 0.00113
Tl2 -0.00052 -0.00008 0.00117

Au22 moved by 0.01500 -0.00008 0.00011
Na1 -0.00013 0.00035 0.00031
Na2 0.00045 -0.00030 -0.00030
Na3 -0.00009 0.00103 -0.00263
Na4 0.00017 -0.00003 -0.00030
Zn1 -0.00379 -0.00002 -0.00248
Zn2 -0.00020 -0.00002 -0.00033
Zn3 0.00014 0.00009 0.00015
Zn4 -0.00285 0.00242 -0.00090
Zn5 0.00012 -0.00051 -0.00032
Zn6 0.01221 0.00763 0.00944
Zn7 0.01614 -0.01239 -0.00942
Zn8 0.00070 -0.00036 -0.00002
Zn9 -0.00002 0.00034 -0.00060
Zn10 0.00068 0.00032 0.00020
Zn11 -0.00038 -0.00034 0.00000
Zn12 0.00108 0.00078 0.00087
Ag1 0.01260 0.00849 0.00496
Ag2 -0.00169 0.00334 -0.00060
Ag3 0.00027 -0.00034 0.00141
Au1 0.00180 0.00083 -0.00065
Au2 -0.00035 -0.00313 0.00060
Au3 -0.00560 -0.00178 -0.00050
Au4 0.00034 -0.00065 0.00016
Au5 0.00179 0.00201 -0.00102
Au6 0.00273 -0.00826 0.00800
Au7 -0.00272 0.00139 0.00015
Au8 0.00019 0.00108 0.00159
Au9 0.01267 0.00722 -0.00830
Au10 -0.00419 0.00026 0.00165
Au11 0.00011 -0.00012 -0.00079
Au12 -0.00044 -0.00098 -0.00005
Au13 -0.00151 0.00046 -0.00045
Au14 -0.00016 -0.00041 0.00201
Au15 -0.00074 0.00023 0.00041
Au16 0.00082 -0.00016 -0.00121
Au17 0.00404 0.00049 -0.00187
Au18 0.00560 -0.01050 0.01252
Au19 0.00021 0.00030 0.00079
Au20 -0.00023 0.00053 0.00271
Au21 0.00311 0.00054 -0.00255
Au22 -0.05948 0.00532 -0.00390
Au23 0.00122 0.00058 0.00049
Au24 0.00009 -0.00090 -0.00034
Au25 0.00142 -0.00088 -0.00010
Au26 -0.00229 -0.00013 -0.00016
Au27 -0.00067 0.00102 0.00003
Au28 0.00024 -0.00015 -0.00103
Au29 0.00121 0.00028 -0.00070
Au30 -0.00359 -0.00125 0.00052
Au31 0.00044 0.00000 0.00065
Au32 0.00156 -0.00291 -0.00109
Au33 0.00271 -0.00090 -0.00142
Au34 -0.00357 0.00056 0.00070
Au35 0.00032 0.00151 -0.00039
Au36 -0.00360 -0.00043 -0.00021
Hg1 0.00886 -0.00092 -0.00574
Hg2 0.00056 0.00014 -0.00016
Hg3 0.00299 -0.00242 -0.00237
Tl1 -0.00038 0.00128 0.00105
Tl2 -0.00093 0.00039 0.00152

Au22 moved by -0.01500 0.00008 -0.00011
Na1 -0.00019 0.00041 0.00010
Na2 -0.00031 0.00002 -0.00028
Na3 0.00006 -0.00067 0.00368
Na4 0.00013 -0.00009 -0.00043
Zn1 0.00297 -0.00132 0.00258
Zn2 -0.00037 0.00040 -0.00032
Zn3 0.00004 0.00040 -0.00070
Zn4 0.00244 -0.00141 0.00055
Zn5 -0.00043 -0.00009 -0.00013
Zn6 -0.01264 -0.00777 -0.00810
Zn7 -0.01587 0.01185 0.00826
Zn8 0.00015 -0.00087 0.00001
Zn9 -0.00003 -0.00005 -0.00076
Zn10 0.00058 0.00052 0.00011
Zn11 -0.00038 0.00003 -0.00011
Zn12 0.00050 0.00072 0.00093
Ag1 -0.01497 -0.00688 -0.00469
Ag2 -0.00109 -0.00174 0.00361
Ag3 0.00017 -0.00035 0.00121
Au1 0.00132 0.00068 -0.00145
Au2 -0.00200 0.00029 0.00120
Au3 0.00317 0.00097 0.00135
Au4 0.00078 -0.00077 -0.00001
Au5 0.00234 0.00163 -0.00045
Au6 -0.00686 0.00746 -0.00753
Au7 0.00231 0.00143 -0.00029
Au8 0.00082 0.00129 0.00128
Au9 -0.00620 -0.00691 0.00479
Au10 -0.00289 -0.00122 0.00364
Au11 -0.00008 -0.00014 -0.00050
Au12 -0.00100 -0.00048 0.00013
Au13 0.00291 -0.00020 -0.00053
Au14 -0.00084 -0.00132 -0.00205
Au15 -0.00100 -0.00030 -0.00014
Au16 -0.00044 0.00041 0.00104
Au17 -0.00126 0.00114 -0.00173
Au18 -0.00707 0.01046 -0.01034
Au19 -0.00006 0.00028 0.00081
Au20 -0.00100 -0.00015 -0.00139
Au21 0.00047 -0.00099 -0.00080
Au22 0.05832 -0.00557 0.00585
Au23 0.00133 -0.00024 -0.00046
Au24 -0.00013 -0.00100 -0.00032
Au25 0.00093 -0.00012 -0.00031
Au26 -0.00205 0.00027 -0.00041
Au27 -0.00073 0.00125 0.00016
Au28 -0.00047 -0.00064 -0.00105
Au29 0.00129 0.00048 -0.00048
Au30 -0.00280 -0.00214 0.00160
Au31 0.00008 0.00024 0.00053
Au32 0.00098 0.00062 -0.00044
Au33 0.00298 -0.00106 -0.00158
Au34 -0.00182 -0.00169 0.00300
Au35 0.00000 0.00020 -0.00077
Au36 0.00349 0.00061 -0.00156
Hg1 -0.00751 0.00252 0.00473
Hg2 0.00081 0.00012 -0.00038
Hg3 0.00328 -0.00093 -0.00291
Tl1 -0.00102 0.00093 0.00118
Tl2 -0.00115 -0.00051 0.00106

Au22 moved by 0.00260 0.01477 -0.00007
Na1 -0.00018 0.00036 0.00027
Na2 -0.00005 -0.00009 -0.00040
Na3 0.00091 0.00034 -0.00250
Na4 0.00016 0.00027 -0.00013
Zn1 -0.00036 -0.00448 -0.00212
Zn2 -0.00036 0.00043 -0.00032
Zn3 0.00007 0.00039 -0.00057
Zn4 0.00124 0.01352 -0.00275
Zn5 -0.00031 -0.00035 -0.00032
Zn6 0.01022 0.00164 0.00710
Zn7 -0.00912 0.00118 0.00293
Zn8 0.00024 -0.00054 -0.00001
Zn9 0.00006 -0.00017 -0.00113
Zn10 0.00059 0.00036 0.00021
Zn11 -0.00033 -0.00033 0.00005
Zn12 0.00083 0.00078 0.00099
Ag1 0.00823 0.00204 0.00254
Ag2 0.00349 0.01191 -0.00428
Ag3 0.00006 0.00001 0.00124
Au1 0.00153 0.00102 -0.00057
Au2 -0.00273 0.00166 0.00114
Au3 -0.00533 0.01255 0.01886
Au4 0.00070 -0.00063 -0.00009
Au5 0.00243 0.00321 -0.00194
Au6 -0.01018 0.00335 -0.00624
Au7 -0.00084 0.00117 -0.00038
Au8 0.00022 0.00107 0.00106
Au9 0.01137 0.00349 -0.00675
Au10 -0.00264 -0.00102 0.00311
Au11 0.00008 -0.00013 -0.00094
Au12 -0.00068 -0.00043 -0.00007
Au13 0.00048 0.00008 -0.00082
Au14 0.00011 -0.00123 0.00082
Au15 -0.00055 0.00004 0.00015
Au16 0.00032 -0.00033 -0.00023
Au17 0.00172 0.00047 -0.00199
Au18 -0.00709 0.00263 -0.00559
Au19 -0.00001 0.00059 0.00061
Au20 -0.00015 -0.00021 0.00153
Au21 0.00267 0.00008 -0.00220
Au22 -0.00608 -0.06449 -0.01253
Au23 0.00117 0.00027 0.00026
Au24 0.00023 -0.00101 -0.00022
Au25 0.00087 -0.00133 0.00005
Au26 -0.00219 -0.00011 -0.00055
Au27 -0.00083 0.00139 0.00023
Au28 0.00051 0.00012 -0.00095
Au29 0.00123 0.00062 -0.00069
Au30 -0.00271 -0.00188 0.00200
Au31 -0.00021 -0.00114 0.00111
Au32 -0.00046 0.00257 -0.00048
Au33 0.00282 -0.00042 -0.00134
Au34 -0.00164 -0.00091 0.00265
Au35 0.00067 0.00162 -0.00040
Au36 0.00082 0.01140 0.01080
Hg1 -0.00305 -0.00034 0.00042
Hg2 0.00071 0.00012 -0.00059
Hg3 0.00332 -0.00234 -0.00235
Tl1 -0.00059 0.00126 0.00091
Tl2 -0.00142 -0.00005 0.00142

Au22 moved by -0.00260 -0.01477 0.00007
Na1 -0.00015 0.00040 0.00013
Na2 0.00019 -0.00017 -0.00018
Na3 -0.00092 -0.00001 0.00356
Na4 0.00014 -0.00039 -0.00059
Zn1 -0.00050 0.00317 0.00221
Zn2 -0.00020 -0.00005 -0.00033
Zn3 0.00010 0.00011 0.00003
Zn4 -0.00181 -0.01367 0.00261
Zn5 0.00000 -0.00025 -0.00013
Zn6 -0.01031 -0.00131 -0.00542
Zn7 0.01012 -0.00253 -0.00458
Zn8 0.00061 -0.00069 0.00001
Zn9 -0.00010 0.00047 -0.00023
Zn10 0.00068 0.00047 0.00011
Zn11 -0.00043 0.00001 -0.00016
Zn12 0.00075 0.00072 0.00080
Ag1 -0.01120 -0.00097 -0.00256
Ag2 -0.00590 -0.00932 0.00691
Ag3 0.00037 -0.00071 0.00138
Au1 0.00158 0.00050 -0.00152
Au2 0.00042 -0.00452 0.00066
Au3 0.00318 -0.01403 -0.01909
Au4 0.00041 -0.00081 0.00023
Au5 0.00170 0.00041 0.00050
Au6 0.00614 -0.00385 0.00658
Au7 0.00046 0.00164 0.00022
Au8 0.00080 0.00130 0.00182
Au9 -0.00476 -0.00289 0.00309
Au10 -0.00444 0.00006 0.00217
Au11 -0.00005 -0.00012 -0.00035
Au12 -0.00076 -0.00104 0.00015
Au13 0.00091 0.00019 -0.00014
Au14 -0.00111 -0.00049 -0.00084
Au15 -0.00119 -0.00009 0.00011
Au16 0.00008 0.00058 0.00003
Au17 0.00116 0.00116 -0.00159
Au18 0.00566 -0.00305 0.00805
Au19 0.00016 -0.00001 0.00098
Au20 -0.00108 0.00059 -0.00021
Au21 0.00088 -0.00055 -0.00113
Au22 0.00406 0.06486 0.01509
Au23 0.00138 0.00006 -0.00023
Au24 -0.00027 -0.00089 -0.00045
Au25 0.00148 0.00031 -0.00044
Au26 -0.00216 0.00026 -0.00002
Au27 -0.00056 0.00088 -0.00003
Au28 -0.00074 -0.00091 -0.00113
Au29 0.00127 0.00015 -0.00051
Au30 -0.00368 -0.00150 0.00012
Au31 0.00075 0.00143 0.00005
Au32 0.00295 -0.00481 -0.00106
Au33 0.00288 -0.00154 -0.00167
Au34 -0.00376 -0.00022 0.00104
Au35 -0.00036 0.00006 -0.00075
Au36 -0.00087 -0.01050 -0.01178
Hg1 0.00389 0.00216 -0.00112
Hg2 0.00066 0.00014 0.00004
Hg3 0.00295 -0.00102 -0.00293
Tl1 -0.00083 0.00096 0.00133
Tl2 -0.00067 -0.00008 0.00116

Au22 moved by 0.00408 0.00077 0.01441
Na1 -0.00013 0.00032 0.00026
Na2 0.00030 -0.00019 -0.00014
Na3 -0.00334 -0.00205 0.00805
Na4 0.00017 0.00015 -0.00018
Zn1 -0.00487 -0.00343 0.02233
Zn2 -0.00032 0.00032 -0.00016
Zn3 -0.00025 0.00016 0.00014
Zn4 -0.00131 -0.00026 -0.00295
Zn5 0.00004 -0.00045 -0.00001
Zn6 0.01255 0.00649 0.00531
Zn7 -0.00403 0.00141 -0.00349
Zn8 0.00068 -0.00067 0.00032
Zn9 0.00003 -0.00041 -0.00116
Zn10 0.00071 0.00057 0.00009
Zn11 -0.00025 -0.00015 -0.00012
Zn12 0.00086 0.00074 0.00088
Ag1 0.00804 0.00491 0.00123
Ag2 -0.00286 0.00036 0.00051
Ag3 0.00027 -0.00062 0.00147
Au1 0.00189 0.00125 -0.00246
Au2 -0.00139 -0.00144 0.00001
Au3 -0.00482 0.01321 0.01503
Au4 0.00075 -0.00095 0.00026
Au5 0.00169 0.00057 0.00028
Au6 0.00820 -0.01029 0.00697
Au7 -0.00079 0.00096 -0.00081
Au8 0.00028 0.00104 0.00147
Au9 0.00055 -0.00137 -0.00334
Au10 -0.00489 0.00066 0.00191
Au11 -0.00024 -0.00017 -0.00055
Au12 -0.00066 -0.00070 -0.00002
Au13 0.00034 -0.00017 -0.00059
Au14 0.00128 -0.00037 0.00428
Au15 -0.00062 -0.00005 0.00013
Au16 -0.00083 0.00032 0.00041
Au17 0.00257 0.00053 -0.00207
Au18 0.00680 -0.00939 0.00999
Au19 0.00013 0.00046 0.00122
Au20 0.00122 0.00092 0.00443
Au21 0.00178 -0.00008 -0.00163
Au22 -0.02087 -0.01472 -0.07009
Au23 0.00113 0.00018 0.00051
Au24 0.00026 -0.00095 0.00018
Au25 0.00116 -0.00074 -0.00005
Au26 -0.00196 -0.00004 -0.00024
Au27 -0.00059 0.00120 0.00001
Au28 0.00008 -0.00020 -0.00090
Au29 0.00123 0.00022 -0.00030
Au30 -0.00374 -0.00101 0.00069
Au31 -0.00005 0.00019 0.00083
Au32 0.00117 -0.00150 -0.00158
Au33 0.00298 -0.00072 -0.00118
Au34 -0.00409 0.00053 0.00100
Au35 0.00014 0.00104 -0.00072
Au36 0.00171 0.01412 0.00724
Hg1 -0.00080 0.00027 -0.00260
Hg2 0.00052 0.00002 0.00006
Hg3 0.00327 -0.00146 -0.00277
Tl1 -0.00058 0.00124 0.00125
Tl2 -0.00055 0.00022 0.00137

Au22 moved by -0.00408 -0.00077 -0.01441
Na1 -0.00020 0.00043 0.00014
Na2 -0.00016 -0.00008 -0.00044
Na3 0.00351 0.00252 -0.00732
Na4 0.00012 -0.00026 -0.00055
Zn1 0.00365 0.00187 -0.02055
Zn2 -0.00025 0.00006 -0.00049
Zn3 0.00043 0.00033 -0.00066
Zn4 0.00088 0.00129 0.00260
Zn5 -0.00034 -0.00016 -0.00044
Zn6 -0.01295 -0.00651 -0.00361
Zn7 0.00527 -0.00276 0.00168
Zn8 0.00016 -0.00055 -0.00032
Zn9 -0.00007 0.00071 -0.00019
Zn10 0.00054 0.00026 0.00022
Zn11 -0.00051 -0.00016 0.00001
Zn12 0.00072 0.00075 0.00091
Ag1 -0.01104 -0.00371 -0.00137
Ag2 0.00011 0.00121 0.00256
Ag3 0.00017 -0.00008 0.00115
Au1 0.00124 0.00027 0.00036
Au2 -0.00096 -0.00138 0.00180
Au3 0.00267 -0.01498 -0.01499
Au4 0.00036 -0.00049 -0.00011
Au5 0.00243 0.00306 -0.00175
Au6 -0.01199 0.00932 -0.00653
Au7 0.00041 0.00185 0.00066
Au8 0.00073 0.00133 0.00139
Au9 0.00633 0.00203 -0.00053
Au10 -0.00219 -0.00162 0.00337
Au11 0.00027 -0.00008 -0.00075
Au12 -0.00078 -0.00075 0.00010
Au13 0.00105 0.00044 -0.00038
Au14 -0.00230 -0.00137 -0.00438
Au15 -0.00112 -0.00002 0.00015
Au16 0.00122 -0.00008 -0.00060
Au17 0.00030 0.00110 -0.00151
Au18 -0.00851 0.00948 -0.00776
Au19 0.00003 0.00013 0.00037
Au20 -0.00240 -0.00052 -0.00303
Au21 0.00177 -0.00039 -0.00170
Au22 0.01908 0.01542 0.07177
Au23 0.00143 0.00015 -0.00049
Au24 -0.00030 -0.00095 -0.00087
Au25 0.00120 -0.00024 -0.00036
Au26 -0.00238 0.00018 -0.00033
Au27 -0.00080 0.00106 0.00019
Au28 -0.00032 -0.00059 -0.00118
Au29 0.00127 0.00054 -0.00090
Au30 -0.00266 -0.00238 0.00143
Au31 0.00056 0.00005 0.00036
Au32 0.00136 -0.00080 0.00005
Au33 0.00270 -0.00123 -0.00183
Au34 -0.00130 -0.00166 0.00271
Au35 0.00020 0.00068 -0.00043
Au36 -0.00176 -0.01317 -0.00859
Hg1 0.00164 0.00152 0.00190
Hg2 0.00085 0.00025 -0.00061
Hg3 0.00301 -0.00191 -0.00251
Tl1 -0.00083 0.00097 0.00098
Tl2 -0.00155 -0.00034 0.00121

Au23 moved by 0.01500 -0.00008 0.00011
Na1 -0.00012 0.00040 0.00024
Na2 0.00009 -0.00022 -0.00031
Na3 0.00004 0.00007 0.00062
Na4 0.01301 -0.00667 -0.00641
Zn1 0.00012 -0.00021 0.00035
Zn2 -0.00285 0.00605 -0.00267
Zn3 0.00006 -0.00017 -0.00028
Zn4 0.00002 0.00031 -0.00002
Zn5 0.00035 -0.00046 -0.00076
Zn6 0.00040 0.00020 0.00085
Zn7 -0.00070 -0.00077 -0.00106
Zn8 0.00047 -0.00065 0.00021
Zn9 0.00026 0.00030 -0.00060
Zn10 0.00088 0.00047 0.00026
Zn11 -0.00029 -0.00021 0.00035
Zn12 0.02609 0.01205 0.01277
Ag1 -0.00394 0.00097 0.00113
Ag2 -0.00132 0.00104 0.00268
Ag3 0.00030 -0.00017 0.00127
Au1 0.00149 0.00052 -0.00089
Au2 -0.00096 -0.00129 0.00074
Au3 -0.00117 -0.00044 0.00033
Au4 0.00071 -0.00103 0.00018
Au5 0.00250 0.00064 -0.00096
Au6 -0.00187 -0.00054 -0.00013
Au7 -0.00067 0.00195 -0.00047
Au8 0.00062 0.00089 0.00143
Au9 0.00384 0.00024 -0.00182
Au10 -0.00319 0.00015 0.00267
Au11 -0.00086 0.00092 -0.00167
Au12 -0.00060 -0.00088 0.00010
Au13 0.01709 -0.01110 -0.01214
Au14 -0.00037 -0.00113 -0.00011
Au15 0.00133 0.00065 -0.00127
Au16 0.00040 0.00011 0.00000
Au17 0.00138 0.00056 -0.00174
Au18 -0.00036 -0.00050 0.00199
Au19 0.00398 -0.00863 0.00921
Au20 -0.00196 0.00703 -0.00216
Au21 0.00182 -0.00001 -0.00143
Au22 -0.00112 0.00000 0.00099
Au23 -0.07183 -0.00451 0.00051
Au24 -0.00012 -0.00105 -0.00038
Au25 0.00117 -0.00029 -0.00041
Au26 -0.00160 0.00051 -0.00004
Au27 0.00333 0.00428 -0.00255
Au28 -0.00289 0.00138 -0.00786
Au29 0.00207 0.00083 0.00107
Au30 -0.00433 -0.00243 0.00062
Au31 0.00410 -0.00698 0.00578
Au32 0.00148 -0.00120 -0.00056
Au33 0.00073 0.00149 0.00216
Au34 -0.00256 -0.00059 0.00168
Au35 -0.00058 0.00186 -0.00164
Au36 0.01486 0.00695 0.00430
Hg1 0.00021 0.00090 -0.00051
Hg2 -0.00052 0.00015 -0.00281
Hg3 0.00352 -0.00171 -0.00295
Tl1 -0.00090 0.00123 0.00104
Tl2 -0.00103 -0.00125 0.00108

Au23 moved by -0.01500 0.00008 -0.00011
Na1 -0.00020 0.00036 0.00016
Na2 0.00005 -0.00004 -0.00027
Na3 -0.00005 0.00028 0.00046
Na4 -0.01326 0.00688 0.00597
Zn1 -0.00098 -0.00113 -0.00020
Zn2 0.00220 -0.00567 0.00204
Zn3 0.00012 0.00067 -0.00027
Zn4 -0.00045 0.00071 -0.00033
Zn5 -0.00064 -0.00015 0.00030
Zn6 -0.00008 0.00016 0.00110
Zn7 0.00197 -0.00059 -0.00070
Zn8 0.00040 -0.00057 -0.00021
Zn9 -0.00030 0.00000 -0.00075
Zn10 0.00040 0.00036 0.00006
Zn11 -0.00047 -0.00009 -0.00047
Zn12 -0.02282 -0.00978 -0.01009
Ag1 0.00059 0.00006 -0.00128
Ag2 -0.00142 0.00052 0.00035
Ag3 0.00014 -0.00052 0.00135
Au1 0.00163 0.00100 -0.00120
Au2 -0.00138 -0.00154 0.00106
Au3 -0.00120 -0.00036 0.00047
Au4 0.00042 -0.00040 -0.00002
Au5 0.00163 0.00301 -0.00052
Au6 -0.00245 0.00013 0.00021
Au7 0.00028 0.00086 0.00031
Au8 0.00039 0.00148 0.00144
Au9 0.00303 0.00040 -0.00200
Au10 -0.00387 -0.00109 0.00263
Au11 0.00089 -0.00117 0.00038
Au12 -0.00084 -0.00058 -0.00002
Au13 -0.01467 0.01067 0.01049
Au14 -0.00063 -0.00061 0.00008
Au15 -0.00307 -0.00071 0.00155
Au16 0.00000 0.00012 -0.00021
Au17 0.00150 0.00106 -0.00183
Au18 -0.00081 0.00001 0.00068
Au19 -0.00362 0.00886 -0.00726
Au20 0.00082 -0.00672 0.00355
Au21 0.00174 -0.00046 -0.00190
Au22 -0.00101 0.00018 0.00125
Au23 0.07347 0.00512 -0.00040
Au24 0.00007 -0.00085 -0.00029
Au25 0.00118 -0.00071 0.00000
Au26 -0.00272 -0.00035 -0.00052
Au27 -0.00470 -0.00196 0.00270
Au28 0.00255 -0.00214 0.00572
Au29 0.00043 -0.00005 -0.00224
Au30 -0.00208 -0.00097 0.00149
Au31 -0.00378 0.00758 -0.00494
Au32 0.00104 -0.00110 -0.00097
Au33 0.00492 -0.00351 -0.00523
Au34 -0.00282 -0.00054 0.00203
Au35 0.00091 -0.00012 0.00048
Au36 -0.01616 -0.00739 -0.00660
Hg1 0.00065 0.00087 -0.00022
Hg2 0.00194 0.00011 0.00227
Hg3 0.00274 -0.00166 -0.00234
Tl1 -0.00051 0.00099 0.00120
Tl2 -0.00108 0.00112 0.00150

Au23 moved by 0.00260 0.01477 -0.00007
Na1 -0.00019 0.00032 0.00019
Na2 0.00005 -0.00016 -0.00029
Na3 -0.00007 0.00025 0.00035
Na4 -0.00468 0.00019 0.00175
Zn1 0.00008 0.00033 -0.00003
Zn2 0.00626 0.02979 -0.01103
Zn3 0.00020 -0.00050 0.00004
Zn4 -0.00019 0.00089 -0.00048
Zn5 -0.00016 -0.00029 -0.00013
Zn6 0.00018 0.00027 0.00087
Zn7 0.00042 -0.00088 -0.00103
Zn8 0.00048 -0.00055 0.00003
Zn9 -0.00038 0.00028 -0.00093
Zn10 0.00041 0.00044 -0.00009
Zn11 -0.00028 0.00000 -0.00023
Zn12 0.01578 0.00195 0.00728
Ag1 -0.00172 0.00832 0.00932
Ag2 -0.00127 0.00053 0.00190
Ag3 0.00022 -0.00034 0.00145
Au1 0.00146 0.00110 -0.00079
Au2 -0.00117 -0.00145 0.00087
Au3 -0.00106 -0.00017 0.00030
Au4 0.00075 -0.00201 -0.00184
Au5 0.00048 0.00489 -0.00084
Au6 -0.00234 -0.00158 0.00045
Au7 0.00011 0.00117 0.00014
Au8 0.00041 0.00123 0.00098
Au9 0.00328 0.00068 -0.00199
Au10 -0.00224 0.00100 0.00243
Au11 0.00087 -0.00059 0.00011
Au12 -0.00085 -0.00063 -0.00006
Au13 -0.00581 0.00024 0.00222
Au14 -0.00059 -0.00121 -0.00003
Au15 0.00108 0.00027 -0.00092
Au16 0.00017 0.00020 -0.00006
Au17 0.00092 0.00070 -0.00187
Au18 -0.00078 -0.00013 0.00176
Au19 -0.00660 0.00195 -0.00386
Au20 0.00546 0.02215 -0.00579
Au21 0.00173 -0.00032 -0.00148
Au22 -0.00067 0.00011 0.00099
Au23 -0.01646 -0.07069 0.00307
Au24 -0.00011 -0.00064 -0.00021
Au25 0.00138 -0.00048 0.00024
Au26 -0.00221 -0.00002 -0.00042
Au27 0.00283 0.00224 -0.00172
Au28 0.00142 -0.00481 -0.00759
Au29 0.00173 0.00017 0.00043
Au30 -0.00414 -0.00210 0.00091
Au31 -0.00846 0.00162 -0.00399
Au32 0.00124 -0.00160 -0.00083
Au33 0.00058 0.00825 0.01074
Au34 -0.00252 -0.00049 0.00187
Au35 0.00098 0.00039 -0.00013
Au36 0.01150 0.00089 0.00346
Hg1 0.00054 0.00074 -0.00079
Hg2 0.00207 -0.00357 -0.00525
Hg3 0.00295 -0.00169 -0.00254
Tl1 -0.00095 0.00108 0.00152
Tl2 -0.00212 0.00227 0.00153

Au23 moved by -0.00260 -0.01477 0.00007
Na1 -0.00013 0.00044 0.00021
Na2 0.00010 -0.00010 -0.00029
Na3 0.00007 0.00011 0.00073
Na4 0.00498 -0.00037 -0.00248
Zn1 -0.00095 -0.00168 0.00018
Zn2 -0.00638 -0.02716 0.00957
Zn3 -0.00003 0.00101 -0.00058
Zn4 -0.00024 0.00013 0.00013
Zn5 -0.00013 -0.00033 -0.00032
Zn6 0.00013 0.00011 0.00107
Zn7 0.00083 -0.00048 -0.00071
Zn8 0.00038 -0.00067 -0.00004
Zn9 0.00033 0.00003 -0.00040
Zn10 0.00085 0.00039 0.00040
Zn11 -0.00048 -0.00031 0.00010
Zn12 -0.01371 -0.00049 -0.00525
Ag1 -0.00163 -0.00769 -0.01000
Ag2 -0.00148 0.00104 0.00112
Ag3 0.00022 -0.00036 0.00119
Au1 0.00165 0.00042 -0.00131
Au2 -0.00117 -0.00137 0.00091
Au3 -0.00130 -0.00063 0.00051
Au4 0.00038 0.00056 0.00198
Au5 0.00361 -0.00121 -0.00064
Au6 -0.00199 0.00114 -0.00036
Au7 -0.00050 0.00164 -0.00030
Au8 0.00061 0.00113 0.00189
Au9 0.00359 -0.00003 -0.00184
Au10 -0.00480 -0.00191 0.00288
Au11 -0.00083 0.00033 -0.00139
Au12 -0.00058 -0.00083 0.00015
Au13 0.00722 0.00011 -0.00319
Au14 -0.00042 -0.00052 0.00001
Au15 -0.00283 -0.00032 0.00119
Au16 0.00023 0.00003 -0.00015
Au17 0.00195 0.00092 -0.00171
Au18 -0.00041 -0.00036 0.00092
Au19 0.00697 -0.00140 0.00560
Au20 -0.00724 -0.02357 0.00776
Au21 0.00183 -0.00015 -0.00186
Au22 -0.00146 0.00008 0.00124
Au23 0.01904 0.07036 -0.00315
Au24 0.00007 -0.00125 -0.00046
Au25 0.00098 -0.00052 -0.00065
Au26 -0.00211 0.00017 -0.00015
Au27 -0.00419 0.00001 0.00190
Au28 -0.00169 0.00392 0.00556
Au29 0.00077 0.00059 -0.00161
Au30 -0.00225 -0.00129 0.00120
Au31 0.00872 -0.00132 0.00497
Au32 0.00128 -0.00070 -0.00072
Au33 0.00512 -0.00962 -0.01305
Au34 -0.00286 -0.00065 0.00184
Au35 -0.00065 0.00135 -0.00102
Au36 -0.01204 -0.00067 -0.00542
Hg1 0.00032 0.00105 0.00007
Hg2 -0.00068 0.00387 0.00477
Hg3 0.00332 -0.00169 -0.00276
Tl1 -0.00045 0.00115 0.00071
Tl2 0.00007 -0.00244 0.00104

Au23 moved by 0.00408 0.00077 0.01441
Na1 -0.00011 0.00036 0.00021
Na2 0.00012 -0.00018 -0.00029
Na3 0.00004 0.00000 0.00095
Na4 -0.00268 0.00119 -0.00092
Zn1 -0.00025 -0.00050 0.00018
Zn2 -0.00332 -0.00632 -0.00311
Zn3 0.00010 0.00025 -0.00002
Zn4 -0.00027 0.00019 0.00015
Zn5 -0.00027 -0.00028 0.00029
Zn6 0.00023 0.00009 0.00113
Zn7 0.00054 -0.00098 -0.00147
Zn8 0.00044 -0.00058 -0.00008
Zn9 -0.00026 0.00020 -0.00048
Zn10 0.00116 0.00048 0.00063
Zn11 -0.00014 0.00019 -0.00023
Zn12 0.02032 0.00820 0.00549
Ag1 -0.00125 0.01024 0.00655
Ag2 -0.00032 0.00115 0.00336
Ag3 0.00034 -0.00063 0.00161
Au1 0.00149 0.00071 -0.00106
Au2 -0.00126 -0.00189 0.00067
Au3 -0.00127 -0.00055 0.00072
Au4 0.00094 -0.00242 -0.00122
Au5 0.00175 0.00179 -0.00121
Au6 -0.00205 0.00015 0.00015
Au7 -0.00072 0.00206 -0.00047
Au8 0.00053 0.00079 0.00150
Au9 0.00333 0.00042 -0.00185
Au10 -0.00298 -0.00002 0.00225
Au11 -0.00110 0.00076 -0.00166
Au12 -0.00047 -0.00095 -0.00002
Au13 -0.00561 0.00209 -0.00376
Au14 -0.00028 -0.00095 -0.00034
Au15 -0.00185 -0.00007 0.00006
Au16 0.00035 0.00008 -0.00049
Au17 0.00131 0.00064 -0.00216
Au18 0.00009 0.00024 -0.00016
Au19 0.00852 -0.00884 0.00716
Au20 -0.00358 -0.00369 -0.00336
Au21 0.00171 -0.00026 -0.00110
Au22 -0.00060 0.00023 0.00145
Au23 -0.01800 -0.00259 -0.06617
Au24 0.00001 -0.00088 -0.00030
Au25 0.00133 -0.00049 0.00012
Au26 -0.00254 -0.00007 -0.00018
Au27 -0.00181 0.00062 -0.00004
Au28 -0.00662 -0.00343 0.02286
Au29 0.00345 0.00099 0.00308
Au30 -0.00404 -0.00198 0.00051
Au31 0.00961 -0.00860 0.00636
Au32 0.00138 -0.00117 -0.00039
Au33 0.00218 0.01019 0.00560
Au34 -0.00280 -0.00084 0.00202
Au35 -0.00094 0.00200 -0.00169
Au36 0.01208 0.00579 0.00203
Hg1 0.00042 0.00037 -0.00069
Hg2 -0.00778 -0.00304 0.01894
Hg3 0.00353 -0.00160 -0.00296
Tl1 -0.00114 0.00131 0.00120
Tl2 -0.00102 0.00007 0.00062

Au23 moved by -0.00408 -0.00077 -0.01441
Na1 -0.00021 0.00040 0.00020
Na2 0.00002 -0.00008 -0.00029
Na3 -0.00004 0.00035 0.00013
Na4 0.00301 -0.00133 0.00014
Zn1 -0.00061 -0.00084 -0.00002
Zn2 0.00277 0.00673 0.00255
Zn3 0.00007 0.00025 -0.00052
Zn4 -0.00017 0.00083 -0.00050
Zn5 -0.00002 -0.00033 -0.00074
Zn6 0.00009 0.00028 0.00082
Zn7 0.00072 -0.00038 -0.00027
Zn8 0.00042 -0.00064 0.00007
Zn9 0.00022 0.00011 -0.00086
Zn10 0.00012 0.00035 -0.00031
Zn11 -0.00061 -0.00050 0.00010
Zn12 -0.01786 -0.00636 -0.00356
Ag1 -0.00211 -0.00972 -0.00704
Ag2 -0.00246 0.00041 -0.00038
Ag3 0.00010 -0.00005 0.00103
Au1 0.00161 0.00082 -0.00104
Au2 -0.00108 -0.00093 0.00113
Au3 -0.00110 -0.00026 0.00008
Au4 0.00019 0.00099 0.00137
Au5 0.00238 0.00185 -0.00027
Au6 -0.00228 -0.00056 -0.00007
Au7 0.00033 0.00074 0.00031
Au8 0.00048 0.00158 0.00136
Au9 0.00353 0.00023 -0.00198
Au10 -0.00409 -0.00092 0.00303
Au11 0.00114 -0.00101 0.00037
Au12 -0.00096 -0.00051 0.00011
Au13 0.00691 -0.00176 0.00293
Au14 -0.00073 -0.00079 0.00031
Au15 0.00013 0.00002 0.00018
Au16 0.00005 0.00016 0.00029
Au17 0.00156 0.00099 -0.00142
Au18 -0.00126 -0.00072 0.00279
Au19 -0.00791 0.00896 -0.00522
Au20 0.00236 0.00416 0.00460
Au21 0.00185 -0.00021 -0.00224
Au22 -0.00152 -0.00005 0.00080
Au23 0.02014 0.00243 0.06648
Au24 -0.00005 -0.00102 -0.00037
Au25 0.00102 -0.00050 -0.00054
Au26 -0.00179 0.00021 -0.00039
Au27 0.00039 0.00163 0.00026
Au28 0.00688 0.00294 -0.02659
Au29 -0.00090 -0.00020 -0.00419
Au30 -0.00236 -0.00141 0.00161
Au31 -0.00959 0.00933 -0.00552
Au32 0.00114 -0.00112 -0.00114
Au33 0.00354 -0.01153 -0.00825
Au34 -0.00258 -0.00030 0.00169
Au35 0.00127 -0.00027 0.00053
Au36 -0.01276 -0.00585 -0.00388
Hg1 0.00043 0.00142 -0.00004
Hg2 0.00872 0.00306 -0.01832
Hg3 0.00274 -0.00177 -0.00233
Tl1 -0.00026 0.00091 0.00104
Tl2 -0.00108 -0.00019 0.00195

Au24 moved by 0.01500 -0.00008 0.00011
Na1 0.01079 -0.00552 -0.00557
Na2 0.00002 -0.00012 -0.00033
Na3 -0.00091 0.00030 0.00043
Na4 0.00019 -0.00002 -0.00036
Zn1 -0.00022 -0.00070 0.00009
Zn2 -0.00005 0.00036 -0.00017
Zn3 0.02060 0.00997 0.01024
Zn4 -0.00022 0.00046 0.00029
Zn5 -0.00001 -0.00025 -0.00035
Zn6 0.00068 0.00010 0.00043
Zn7 0.00068 -0.00070 -0.00073
Zn8 -0.00081 -0.00059 -0.00002
Zn9 -0.00286 0.00618 -0.00286
Zn10 0.00125 0.00089 0.00039
Zn11 -0.00023 -0.00047 0.00016
Zn12 0.00075 0.00053 0.00103
Ag1 -0.00153 0.00059 0.00029
Ag2 -0.00150 0.00082 0.00151
Ag3 0.00021 -0.00053 0.00141
Au1 0.00192 0.00116 -0.00084
Au2 -0.00113 -0.00113 0.00067
Au3 -0.00322 0.00145 -0.00743
Au4 0.00461 0.00248 -0.00243
Au5 0.00132 0.00129 -0.00105
Au6 -0.00164 -0.00011 0.00143
Au7 -0.00023 0.00149 0.00013
Au8 0.00543 -0.00742 0.00806
Au9 0.00327 0.00023 -0.00192
Au10 -0.00538 0.00154 0.00541
Au11 0.02084 0.01010 0.00634
Au12 -0.00155 0.00033 -0.00093
Au13 0.00081 -0.00015 -0.00051
Au14 0.01753 -0.01282 -0.01108
Au15 -0.00092 0.00007 0.00037
Au16 0.00262 0.00077 -0.00174
Au17 0.00185 0.00078 -0.00174
Au18 -0.00050 -0.00063 0.00102
Au19 -0.00172 0.00636 -0.00181
Au20 0.00176 -0.00637 0.00719
Au21 0.00164 -0.00028 -0.00172
Au22 -0.00095 0.00033 0.00137
Au23 0.00118 0.00008 0.00008
Au24 -0.07367 -0.00653 0.00192
Au25 0.00131 -0.00049 -0.00031
Au26 -0.00223 -0.00011 -0.00031
Au27 -0.00068 0.00079 0.00022
Au28 -0.00004 -0.00053 -0.00120
Au29 0.00142 0.00015 -0.00082
Au30 -0.00279 -0.00282 0.00086
Au31 0.00040 -0.00018 0.00060
Au32 0.00076 -0.00067 -0.00118
Au33 0.00298 -0.00065 -0.00160
Au34 -0.00250 -0.00053 0.00173
Au35 0.00026 0.00082 -0.00038
Au36 -0.00076 0.00095 -0.00207
Hg1 0.00055 0.00117 0.00132
Hg2 0.00082 -0.00123 -0.00030
Hg3 0.00305 -0.00162 -0.00278
Tl1 -0.00009 0.00084 0.00105
Tl2 -0.00321 -0.00016 -0.00147

Au24 moved by -0.01500 0.00008 -0.00011
Na1 -0.01067 0.00599 0.00571
Na2 0.00012 -0.00015 -0.00025
Na3 0.00090 0.00003 0.00062
Na4 0.00011 -0.00011 -0.00037
Zn1 -0.00066 -0.00063 0.00005
Zn2 -0.00051 0.00003 -0.00048
Zn3 -0.02189 -0.01018 -0.01162
Zn4 -0.00021 0.00055 -0.00061
Zn5 -0.00028 -0.00036 -0.00010
Zn6 -0.00037 0.00028 0.00154
Zn7 0.00057 -0.00066 -0.00100
Zn8 0.00166 -0.00060 0.00005
Zn9 0.00291 -0.00584 0.00150
Zn10 0.00001 -0.00005 -0.00007
Zn11 -0.00053 0.00015 -0.00026
Zn12 0.00084 0.00097 0.00076
Ag1 -0.00183 0.00045 -0.00043
Ag2 -0.00125 0.00074 0.00152
Ag3 0.00023 -0.00016 0.00121
Au1 0.00117 0.00035 -0.00127
Au2 -0.00121 -0.00170 0.00113
Au3 0.00095 -0.00231 0.00831
Au4 -0.00350 -0.00396 0.00262
Au5 0.00282 0.00236 -0.00042
Au6 -0.00270 -0.00032 -0.00137
Au7 -0.00018 0.00133 -0.00029
Au8 -0.00419 0.00939 -0.00481
Au9 0.00359 0.00042 -0.00191
Au10 -0.00166 -0.00242 -0.00005
Au11 -0.01921 -0.00953 -0.00700
Au12 0.00012 -0.00179 0.00102
Au13 0.00058 0.00041 -0.00046
Au14 -0.01984 0.01189 0.01177
Au15 -0.00082 -0.00013 -0.00011
Au16 -0.00222 -0.00052 0.00151
Au17 0.00101 0.00085 -0.00185
Au18 -0.00070 0.00015 0.00164
Au19 0.00182 -0.00571 0.00334
Au20 -0.00310 0.00702 -0.00615
Au21 0.00193 -0.00019 -0.00161
Au22 -0.00117 -0.00015 0.00087
Au23 0.00137 0.00024 -0.00005
Au24 0.07419 0.00409 -0.00302
Au25 0.00105 -0.00051 -0.00010
Au26 -0.00211 0.00025 -0.00026
Au27 -0.00071 0.00148 -0.00003
Au28 -0.00020 -0.00026 -0.00089
Au29 0.00107 0.00061 -0.00037
Au30 -0.00360 -0.00057 0.00125
Au31 0.00011 0.00041 0.00059
Au32 0.00176 -0.00161 -0.00036
Au33 0.00270 -0.00132 -0.00142
Au34 -0.00288 -0.00060 0.00197
Au35 0.00007 0.00091 -0.00077
Au36 0.00068 -0.00075 0.00032
Hg1 0.00030 0.00063 -0.00202
Hg2 0.00056 0.00150 -0.00024
Hg3 0.00322 -0.00176 -0.00251
Tl1 -0.00132 0.00137 0.00119
Tl2 0.00107 0.00004 0.00405

Au24 moved by 0.00260 0.01477 -0.00007
Na1 -0.00439 0.00074 0.00219
Na2 0.00007 -0.00002 -0.00015
Na3 0.00009 0.00741 0.00782
Na4 0.00017 -0.00014 -0.00035
Zn1 -0.00054 -0.00071 -0.00009
Zn2 -0.00061 0.00031 -0.00066
Zn3 0.01271 0.00138 0.00570
Zn4 -0.00017 0.00058 -0.00031
Zn5 -0.00005 -0.00031 -0.00051
Zn6 0.00015 0.00017 0.00106
Zn7 0.00060 -0.00054 -0.00078
Zn8 0.00024 -0.00083 -0.00005
Zn9 0.00587 0.03004 -0.01018
Zn10 0.00110 0.00148 0.00009
Zn11 -0.00018 0.00035 -0.00018
Zn12 0.00084 -0.00020 0.00112
Ag1 -0.00152 0.00064 -0.00008
Ag2 -0.00142 0.00103 0.00145
Ag3 0.00033 -0.00043 0.00154
Au1 0.00135 0.00072 -0.00115
Au2 -0.00099 -0.00148 0.00142
Au3 0.00158 -0.00311 -0.00874
Au4 0.00415 0.00065 -0.00180
Au5 0.00120 0.00147 -0.00091
Au6 -0.00174 -0.00049 0.00103
Au7 -0.00011 0.00104 -0.00005
Au8 -0.00863 0.00304 -0.00344
Au9 0.00359 0.00038 -0.00199
Au10 -0.00591 0.00401 0.00981
Au11 0.01312 0.00180 0.00508
Au12 0.00021 -0.00133 0.00044
Au13 0.00044 -0.00076 -0.00013
Au14 -0.00503 -0.00089 0.00231
Au15 -0.00083 0.00009 0.00008
Au16 0.00210 0.00050 -0.00145
Au17 0.00140 0.00089 -0.00164
Au18 -0.00096 -0.00034 0.00123
Au19 0.00422 0.02073 -0.00380
Au20 -0.00609 0.00074 -0.00320
Au21 0.00197 -0.00027 -0.00197
Au22 -0.00099 0.00006 0.00115
Au23 0.00116 0.00047 0.00011
Au24 -0.01861 -0.06646 0.00852
Au25 0.00112 -0.00056 0.00001
Au26 -0.00218 0.00029 -0.00015
Au27 -0.00065 -0.00006 -0.00158
Au28 -0.00018 -0.00018 -0.00119
Au29 0.00096 -0.00102 -0.00018
Au30 -0.00425 0.00123 0.00103
Au31 0.00017 0.00030 0.00056
Au32 0.00148 -0.00132 -0.00042
Au33 0.00379 -0.00017 -0.00170
Au34 -0.00282 -0.00024 0.00186
Au35 0.00015 0.00091 -0.00078
Au36 0.00077 -0.00032 -0.00015
Hg1 0.00048 0.00060 0.00027
Hg2 -0.00046 0.00221 -0.00013
Hg3 0.00297 -0.00163 -0.00253
Tl1 -0.00119 0.00127 0.00124
Tl2 -0.00003 -0.00373 -0.00470

Au24 moved by -0.00260 -0.01477 0.00007
Na1 0.00407 0.00006 -0.00179
Na2 0.00007 -0.00025 -0.00042
Na3 -0.00009 -0.00681 -0.00643
Na4 0.00012 0.00002 -0.00039
Zn1 -0.00032 -0.00063 0.00025
Zn2 0.00004 0.00007 0.00000
Zn3 -0.01300 -0.00087 -0.00648
Zn4 -0.00026 0.00043 -0.00002
Zn5 -0.00023 -0.00031 0.00006
Zn6 0.00016 0.00020 0.00089
Zn7 0.00066 -0.00080 -0.00095
Zn8 0.00063 -0.00039 0.00006
Zn9 -0.00635 -0.03215 0.00965
Zn10 0.00017 -0.00063 0.00022
Zn11 -0.00058 -0.00067 0.00008
Zn12 0.00075 0.00171 0.00065
Ag1 -0.00184 0.00041 -0.00007
Ag2 -0.00133 0.00053 0.00157
Ag3 0.00011 -0.00027 0.00108
Au1 0.00176 0.00080 -0.00095
Au2 -0.00135 -0.00135 0.00039
Au3 -0.00391 0.00243 0.00949
Au4 -0.00305 -0.00207 0.00197
Au5 0.00293 0.00218 -0.00058
Au6 -0.00260 0.00008 -0.00095
Au7 -0.00028 0.00177 -0.00011
Au8 0.00991 -0.00073 0.00653
Au9 0.00327 0.00026 -0.00184
Au10 -0.00113 -0.00530 -0.00494
Au11 -0.01254 -0.00205 -0.00614
Au12 -0.00164 -0.00013 -0.00035
Au13 0.00095 0.00102 -0.00085
Au14 0.00405 -0.00093 -0.00237
Au15 -0.00090 -0.00015 0.00018
Au16 -0.00169 -0.00027 0.00124
Au17 0.00146 0.00073 -0.00194
Au18 -0.00023 -0.00015 0.00143
Au19 -0.00363 -0.01851 0.00483
Au20 0.00471 -0.00034 0.00441
Au21 0.00159 -0.00021 -0.00137
Au22 -0.00113 0.00011 0.00109
Au23 0.00138 -0.00015 -0.00008
Au24 0.01835 0.06544 -0.00930
Au25 0.00123 -0.00045 -0.00041
Au26 -0.00216 -0.00015 -0.00042
Au27 -0.00074 0.00236 0.00179
Au28 -0.00006 -0.00061 -0.00090
Au29 0.00154 0.00183 -0.00101
Au30 -0.00210 -0.00466 0.00109
Au31 0.00035 -0.00007 0.00062
Au32 0.00104 -0.00097 -0.00112
Au33 0.00185 -0.00184 -0.00132
Au34 -0.00257 -0.00091 0.00184
Au35 0.00019 0.00082 -0.00037
Au36 -0.00086 0.00053 -0.00161
Hg1 0.00037 0.00118 -0.00099
Hg2 0.00181 -0.00193 -0.00041
Hg3 0.00330 -0.00175 -0.00276
Tl1 -0.00022 0.00095 0.00100
Tl2 -0.00207 0.00356 0.00719

Au24 moved by 0.00408 0.00077 0.01441
Na1 -0.00298 0.00173 -0.00004
Na2 0.00002 -0.00009 -0.00006
Na3 -0.00021 0.00801 0.00642
Na4 0.00022 -0.00009 -0.00031
Zn1 -0.00003 -0.00060 0.00042
Zn2 -0.00053 0.00009 -0.00037
Zn3 0.01617 0.00695 0.00424
Zn4 0.00003 0.00071 -0.00033
Zn5 -0.00015 -0.00052 -0.00030
Zn6 -0.00015 0.00023 0.00143
Zn7 0.00048 -0.00076 -0.00093
Zn8 0.00029 -0.00080 -0.00045
Zn9 -0.00316 -0.00694 -0.00333
Zn10 0.00074 0.00060 0.00018
Zn11 -0.00036 -0.00053 0.00024
Zn12 0.00088 0.00046 0.00098
Ag1 -0.00190 0.00095 0.00005
Ag2 -0.00138 0.00062 0.00163
Ag3 0.00036 -0.00043 0.00136
Au1 0.00102 0.00073 -0.00106
Au2 -0.00100 -0.00120 0.00127
Au3 -0.00776 -0.00244 0.02585
Au4 -0.00041 -0.00126 -0.00056
Au5 0.00129 0.00172 -0.00108
Au6 -0.00101 -0.00022 0.00283
Au7 0.00005 0.00126 -0.00001
Au8 0.01136 -0.00890 0.00819
Au9 0.00353 0.00024 -0.00206
Au10 -0.00447 0.00561 0.00637
Au11 0.01281 0.00716 0.00315
Au12 -0.00176 0.00055 -0.00098
Au13 0.00088 0.00006 -0.00087
Au14 -0.00351 0.00053 -0.00460
Au15 -0.00089 0.00004 -0.00015
Au16 -0.00050 0.00003 0.00001
Au17 0.00173 0.00099 -0.00178
Au18 -0.00088 -0.00035 0.00104
Au19 -0.00331 -0.00462 -0.00148
Au20 0.00540 -0.00621 0.00470
Au21 0.00198 -0.00022 -0.00157
Au22 -0.00104 0.00027 0.00172
Au23 0.00120 0.00029 0.00008
Au24 -0.01743 0.00222 -0.06791
Au25 0.00128 -0.00089 -0.00040
Au26 -0.00217 0.00000 -0.00044
Au27 -0.00047 -0.00045 -0.00090
Au28 -0.00018 -0.00040 -0.00072
Au29 0.00128 0.00048 -0.00050
Au30 -0.00352 -0.00142 0.00065
Au31 0.00009 -0.00014 0.00075
Au32 0.00074 -0.00067 -0.00114
Au33 0.00298 -0.00064 -0.00192
Au34 -0.00277 -0.00045 0.00178
Au35 0.00034 0.00080 -0.00054
Au36 -0.00115 0.00096 -0.00180
Hg1 0.00218 0.00150 0.00266
Hg2 0.00096 -0.00013 -0.00060
Hg3 0.00282 -0.00176 -0.00264
Tl1 -0.00013 0.00087 0.00094
Tl2 -0.00790 -0.00352 0.02288

Au24 moved by -0.00408 -0.00077 -0.01441
Na1 0.00265 -0.00097 0.00048
Na2 0.00013 -0.00019 -0.00053
Na3 0.00018 -0.00736 -0.00517
Na4 0.00008 -0.00004 -0.00042
Zn1 -0.00084 -0.00073 -0.00028
Zn2 -0.00004 0.00029 -0.00029
Zn3 -0.01685 -0.00680 -0.00496
Zn4 -0.00047 0.00030 0.00001
Zn5 -0.00014 -0.00010 -0.00015
Zn6 0.00046 0.00014 0.00053
Zn7 0.00079 -0.00058 -0.00081
Zn8 0.00056 -0.00041 0.00046
Zn9 0.00310 0.00722 0.00191
Zn10 0.00053 0.00024 0.00014
Zn11 -0.00039 0.00021 -0.00034
Zn12 0.00071 0.00104 0.00081
Ag1 -0.00146 0.00009 -0.00020
Ag2 -0.00137 0.00094 0.00140
Ag3 0.00008 -0.00027 0.00127
Au1 0.00208 0.00079 -0.00104
Au2 -0.00134 -0.00163 0.00055
Au3 0.00487 0.00133 -0.02339
Au4 0.00157 -0.00015 0.00067
Au5 0.00284 0.00193 -0.00040
Au6 -0.00337 -0.00021 -0.00283
Au7 -0.00044 0.00154 -0.00016
Au8 -0.00982 0.01074 -0.00495
Au9 0.00332 0.00040 -0.00176
Au10 -0.00260 -0.00691 -0.00127
Au11 -0.01216 -0.00712 -0.00436
Au12 0.00033 -0.00201 0.00107
Au13 0.00051 0.00020 -0.00010
Au14 0.00265 -0.00235 0.00443
Au15 -0.00085 -0.00010 0.00040
Au16 0.00088 0.00020 -0.00020
Au17 0.00113 0.00062 -0.00179
Au18 -0.00030 -0.00014 0.00163
Au19 0.00347 0.00514 0.00315
Au20 -0.00697 0.00694 -0.00363
Au21 0.00157 -0.00025 -0.00176
Au22 -0.00108 -0.00009 0.00054
Au23 0.00134 0.00003 -0.00005
Au24 0.01751 -0.00357 0.06686
Au25 0.00107 -0.00012 0.00000
Au26 -0.00217 0.00014 -0.00013
Au27 -0.00092 0.00273 0.00110
Au28 -0.00006 -0.00038 -0.00137
Au29 0.00121 0.00027 -0.00069
Au30 -0.00287 -0.00196 0.00148
Au31 0.00043 0.00037 0.00044
Au32 0.00178 -0.00162 -0.00040
Au33 0.00270 -0.00133 -0.00108
Au34 -0.00261 -0.00070 0.00192
Au35 0.00000 0.00093 -0.00061
Au36 0.00107 -0.00076 0.00005
Hg1 -0.00130 0.00030 -0.00333
Hg2 0.00041 0.00038 0.00006
Hg3 0.00346 -0.00162 -0.00265
Tl1 -0.00128 0.00134 0.00129
Tl2 0.00623 0.00369 -0.02156

Au25 moved by 0.01500 -0.00008 0.00011
Na1 -0.00015 0.00032 0.00030
Na2 0.00123 -0.00008 -0.00038
Na3 -0.00005 0.00028 0.00050
Na4 0.00023 -0.00003 -0.00050
Zn1 -0.00032 -0.00064 -0.00006
Zn2 -0.00038 0.00035 0.00088
Zn3 0.00020 0.00009 0.00021
Zn4 -0.00224 0.00011 -0.00028
Zn5 0.00039 -0.00045 -0.00031
Zn6 0.00004 -0.00095 0.00076
Zn7 0.00060 -0.00081 -0.00085
Zn8 0.00066 -0.00077 0.00010
Zn9 -0.00201 0.00284 -0.00791
Zn10 0.00079 0.00011 0.00003
Zn11 0.02955 -0.01098 -0.01077
Zn12 0.00073 0.00067 0.00102
Ag1 -0.00164 0.00053 0.00001
Ag2 -0.00252 0.00740 -0.00111
Ag3 0.02314 0.01187 0.00999
Au1 0.00070 0.00161 -0.00188
Au2 0.01358 0.01026 0.01296
Au3 -0.00467 0.00409 -0.00076
Au4 0.00574 -0.00981 0.01019
Au5 0.00238 0.00208 -0.00076
Au6 -0.00177 -0.00011 0.00015
Au7 -0.00011 0.00133 -0.00045
Au8 0.00440 0.00413 -0.00083
Au9 0.00374 0.00041 -0.00178
Au10 -0.00319 -0.00054 0.00296
Au11 0.00001 -0.00014 -0.00055
Au12 -0.00062 -0.00100 -0.00053
Au13 -0.00009 0.00095 -0.00131
Au14 -0.00023 -0.00099 -0.00006
Au15 -0.00054 0.00001 0.00030
Au16 0.00001 0.00047 -0.00034
Au17 0.00170 0.00066 -0.00180
Au18 -0.00031 0.00027 0.00133
Au19 0.00004 0.00054 0.00099
Au20 -0.00055 0.00018 0.00074
Au21 0.00241 -0.00247 -0.00191
Au22 -0.00081 -0.00026 0.00105
Au23 0.00127 0.00037 0.00017
Au24 0.00011 -0.00102 -0.00026
Au25 -0.08602 -0.00031 0.00091
Au26 -0.00220 -0.00028 -0.00037
Au27 -0.00073 0.00151 -0.00013
Au28 0.00457 -0.01014 0.00949
Au29 -0.00323 -0.00442 -0.00411
Au30 -0.00252 -0.00184 -0.00018
Au31 -0.00264 0.00195 -0.00492
Au32 0.00365 0.00036 -0.00229
Au33 0.00316 -0.00059 0.00026
Au34 -0.00475 -0.00018 0.00211
Au35 0.01552 -0.00849 -0.00923
Au36 -0.00002 0.00009 -0.00087
Hg1 0.00057 0.00071 -0.00021
Hg2 0.00067 0.00065 0.00021
Hg3 0.00335 -0.00164 -0.00253
Tl1 0.00007 0.00155 0.00144
Tl2 -0.00091 0.00021 0.00113

Au25 moved by -0.01500 0.00008 -0.00011
Na1 -0.00017 0.00044 0.00010
Na2 -0.00109 -0.00017 -0.00019
Na3 0.00005 0.00007 0.00058
Na4 0.00006 -0.00010 -0.00024
Zn1 -0.00054 -0.00069 0.00020
Zn2 -0.00019 0.00003 -0.00152
Zn3 -0.00002 0.00042 -0.00077
Zn4 0.00182 0.00094 -0.00003
Zn5 -0.00067 -0.00017 -0.00014
Zn6 0.00028 0.00133 0.00119
Zn7 0.00067 -0.00054 -0.00089
Zn8 0.00020 -0.00046 -0.00010
Zn9 0.00186 -0.00252 0.00649
Zn10 0.00047 0.00072 0.00028
Zn11 -0.02824 0.00979 0.00991
Zn12 0.00085 0.00083 0.00077
Ag1 -0.00172 0.00051 -0.00015
Ag2 -0.00015 -0.00587 0.00415
Ag3 -0.02422 -0.01340 -0.00803
Au1 0.00241 -0.00009 -0.00021
Au2 -0.01512 -0.01245 -0.01046
Au3 0.00222 -0.00491 0.00155
Au4 -0.00483 0.00880 -0.01050
Au5 0.00175 0.00157 -0.00073
Au6 -0.00255 -0.00029 -0.00006
Au7 -0.00029 0.00148 0.00028
Au8 -0.00335 -0.00171 0.00367
Au9 0.00311 0.00024 -0.00204
Au10 -0.00389 -0.00042 0.00231
Au11 0.00001 -0.00012 -0.00075
Au12 -0.00079 -0.00047 0.00060
Au13 0.00148 -0.00069 0.00033
Au14 -0.00077 -0.00075 0.00002
Au15 -0.00119 -0.00007 -0.00004
Au16 0.00038 -0.00022 0.00014
Au17 0.00117 0.00097 -0.00178
Au18 -0.00086 -0.00077 0.00133
Au19 0.00012 0.00004 0.00060
Au20 -0.00068 0.00021 0.00059
Au21 0.00113 0.00199 -0.00143
Au22 -0.00131 0.00043 0.00119
Au23 0.00128 -0.00004 -0.00014
Au24 -0.00015 -0.00087 -0.00041
Au25 0.08807 -0.00051 -0.00127
Au26 -0.00213 0.00042 -0.00021
Au27 -0.00066 0.00076 0.00032
Au28 -0.00459 0.00896 -0.01115
Au29 0.00565 0.00532 0.00307
Au30 -0.00386 -0.00156 0.00226
Au31 0.00325 -0.00174 0.00614
Au32 -0.00114 -0.00267 0.00077
Au33 0.00254 -0.00137 -0.00327
Au34 -0.00064 -0.00094 0.00160
Au35 -0.01620 0.01090 0.00869
Au36 -0.00006 0.00011 -0.00089
Hg1 0.00029 0.00109 -0.00051
Hg2 0.00071 -0.00040 -0.00076
Hg3 0.00292 -0.00172 -0.00274
Tl1 -0.00149 0.00067 0.00079
Tl2 -0.00119 -0.00033 0.00145

Au25 moved by 0.00260 0.01477 -0.00007
Na1 -0.00021 0.00032 0.00022
Na2 0.00019 0.00007 -0.00013
Na3 0.00027 0.00108 0.00053
Na4 0.00018 0.00000 -0.00063
Zn1 -0.00042 -0.00040 -0.00007
Zn2 -0.00017 -0.00002 0.00015
Zn3 0.00029 0.00046 -0.00054
Zn4 -0.00110 0.00488 0.00630
Zn5 -0.00057 -0.00021 -0.00022
Zn6 -0.00090 0.00181 0.00130
Zn7 0.00058 -0.00074 -0.00057
Zn8 0.00032 -0.00040 0.00008
Zn9 0.00302 -0.00065 -0.01154
Zn10 0.00063 0.00036 0.00054
Zn11 -0.00730 -0.00213 0.00152
Zn12 0.00075 0.00106 0.00074
Ag1 -0.00162 0.00092 -0.00002
Ag2 0.00702 0.02846 -0.00807
Ag3 0.01610 0.00252 0.00651
Au1 0.00226 0.00032 -0.00056
Au2 0.01220 0.00035 0.00911
Au3 0.00269 0.02461 -0.00247
Au4 -0.00925 0.00293 -0.00741
Au5 0.00242 0.00212 -0.00105
Au6 -0.00215 0.00001 -0.00022
Au7 -0.00009 0.00144 0.00010
Au8 0.00397 0.00265 -0.00039
Au9 0.00342 0.00045 -0.00223
Au10 -0.00355 -0.00034 0.00329
Au11 -0.00016 0.00009 -0.00068
Au12 -0.00036 -0.00085 -0.00021
Au13 0.00136 -0.00039 -0.00016
Au14 -0.00027 -0.00071 0.00009
Au15 -0.00065 0.00022 0.00004
Au16 0.00056 0.00013 0.00051
Au17 0.00149 0.00110 -0.00178
Au18 -0.00018 0.00035 0.00139
Au19 -0.00024 -0.00090 -0.00070
Au20 -0.00053 0.00038 0.00059
Au21 -0.00042 0.00279 -0.00147
Au22 -0.00140 -0.00071 0.00100
Au23 0.00148 0.00018 -0.00001
Au24 0.00002 -0.00101 -0.00073
Au25 -0.01418 -0.08630 -0.00423
Au26 -0.00236 0.00015 -0.00019
Au27 -0.00078 0.00121 0.00009
Au28 -0.00687 0.00213 -0.00639
Au29 -0.00152 0.01786 0.02072
Au30 -0.00331 -0.00195 0.00127
Au31 0.00135 -0.00446 -0.00320
Au32 0.00296 -0.00075 -0.00143
Au33 0.00321 -0.00136 -0.00088
Au34 -0.00279 -0.00081 0.00159
Au35 -0.00798 0.00093 0.00244
Au36 -0.00001 0.00010 -0.00128
Hg1 0.00020 0.00077 -0.00048
Hg2 0.00115 0.00066 0.00022
Hg3 0.00312 -0.00149 -0.00255
Tl1 -0.00097 0.00073 0.00099
Tl2 -0.00093 0.00000 0.00116

Au25 moved by -0.00260 -0.01477 0.00007
Na1 -0.00012 0.00044 0.00018
Na2 -0.00004 -0.00033 -0.00045
Na3 -0.00027 -0.00071 0.00054
Na4 0.00012 -0.00012 -0.00010
Zn1 -0.00043 -0.00094 0.00022
Zn2 -0.00039 0.00040 -0.00080
Zn3 -0.00011 0.00005 -0.00002
Zn4 0.00062 -0.00360 -0.00626
Zn5 0.00028 -0.00040 -0.00023
Zn6 0.00118 -0.00143 0.00065
Zn7 0.00068 -0.00061 -0.00116
Zn8 0.00053 -0.00082 -0.00008
Zn9 -0.00302 0.00090 0.00989
Zn10 0.00064 0.00046 -0.00024
Zn11 0.00652 0.00190 -0.00161
Zn12 0.00083 0.00043 0.00105
Ag1 -0.00173 0.00012 -0.00011
Ag2 -0.01034 -0.02890 0.01185
Ag3 -0.01622 -0.00324 -0.00409
Au1 0.00086 0.00120 -0.00154
Au2 -0.01402 -0.00319 -0.00699
Au3 -0.00478 -0.02361 0.00298
Au4 0.01009 -0.00430 0.00732
Au5 0.00171 0.00152 -0.00043
Au6 -0.00218 -0.00042 0.00030
Au7 -0.00030 0.00136 -0.00027
Au8 -0.00293 -0.00030 0.00325
Au9 0.00345 0.00020 -0.00160
Au10 -0.00352 -0.00062 0.00199
Au11 0.00018 -0.00034 -0.00061
Au12 -0.00106 -0.00061 0.00030
Au13 0.00004 0.00064 -0.00081
Au14 -0.00073 -0.00101 -0.00012
Au15 -0.00109 -0.00028 0.00021
Au16 -0.00015 0.00011 -0.00071
Au17 0.00138 0.00052 -0.00180
Au18 -0.00101 -0.00086 0.00127
Au19 0.00040 0.00149 0.00228
Au20 -0.00069 0.00001 0.00073
Au21 0.00401 -0.00327 -0.00187
Au22 -0.00072 0.00092 0.00124
Au23 0.00106 0.00014 0.00004
Au24 -0.00006 -0.00087 0.00004
Au25 0.01671 0.08594 0.00445
Au26 -0.00198 -0.00001 -0.00039
Au27 -0.00061 0.00106 0.00011
Au28 0.00685 -0.00299 0.00447
Au29 0.00423 -0.01783 -0.02303
Au30 -0.00309 -0.00145 0.00086
Au31 -0.00081 0.00478 0.00432
Au32 -0.00043 -0.00152 -0.00012
Au33 0.00249 -0.00060 -0.00211
Au34 -0.00258 -0.00034 0.00210
Au35 0.00821 0.00074 -0.00355
Au36 -0.00007 0.00011 -0.00045
Hg1 0.00067 0.00104 -0.00025
Hg2 0.00022 -0.00041 -0.00078
Hg3 0.00315 -0.00188 -0.00273
Tl1 -0.00045 0.00149 0.00125
Tl2 -0.00117 -0.00013 0.00141

Au25 moved by 0.00408 0.00077 0.01441
Na1 -0.00001 0.00033 0.00023
Na2 0.00046 0.00005 -0.00015
Na3 -0.00008 0.00017 0.00059
Na4 -0.00006 -0.00015 0.00035
Zn1 -0.00042 -0.00079 0.00028
Zn2 0.00062 0.00061 0.00201
Zn3 -0.00019 0.00008 0.00044
Zn4 -0.00104 0.00685 0.00421
Zn5 0.00037 -0.00040 -0.00015
Zn6 0.00003 0.00011 0.00042
Zn7 0.00074 -0.00059 -0.00066
Zn8 0.00070 -0.00063 0.00009
Zn9 -0.00860 -0.00851 0.02154
Zn10 0.00083 0.00051 0.00035
Zn11 -0.00297 0.00006 -0.00452
Zn12 0.00072 0.00099 0.00134
Ag1 -0.00171 0.00037 0.00013
Ag2 -0.00426 -0.00493 -0.00098
Ag3 0.01769 0.00745 0.00459
Au1 0.00051 0.00148 -0.00191
Au2 0.01422 0.00762 0.00745
Au3 -0.00318 -0.00126 -0.00511
Au4 0.01234 -0.01135 0.00757
Au5 0.00233 0.00163 -0.00059
Au6 -0.00202 -0.00049 0.00015
Au7 0.00005 0.00108 -0.00018
Au8 -0.00060 0.00061 0.00121
Au9 0.00364 0.00009 -0.00184
Au10 -0.00323 -0.00020 0.00123
Au11 0.00010 -0.00005 -0.00080
Au12 -0.00040 -0.00100 -0.00010
Au13 -0.00030 0.00097 -0.00146
Au14 -0.00051 -0.00072 0.00024
Au15 -0.00055 -0.00020 0.00058
Au16 -0.00010 0.00076 -0.00036
Au17 0.00145 0.00090 -0.00174
Au18 -0.00060 0.00008 0.00150
Au19 0.00000 -0.00129 -0.00036
Au20 -0.00063 0.00011 0.00088
Au21 0.00130 -0.00034 -0.00257
Au22 -0.00091 0.00017 0.00121
Au23 0.00108 0.00069 0.00041
Au24 -0.00008 -0.00075 -0.00053
Au25 -0.02096 -0.00977 -0.08478
Au26 -0.00220 0.00011 -0.00005
Au27 -0.00070 0.00144 -0.00006
Au28 0.00979 -0.01068 0.00592
Au29 -0.00121 0.02361 0.01879
Au30 -0.00447 -0.00177 0.00171
Au31 -0.00687 -0.00382 0.02381
Au32 0.00019 -0.00149 -0.00077
Au33 0.00481 -0.00052 0.00288
Au34 -0.00309 -0.00068 0.00183
Au35 -0.00576 0.00245 -0.00438
Au36 -0.00016 0.00016 -0.00072
Hg1 0.00038 0.00079 -0.00010
Hg2 0.00122 0.00043 0.00039
Hg3 0.00346 -0.00172 -0.00214
Tl1 -0.00013 0.00140 0.00136
Tl2 -0.00104 -0.00007 0.00129

Au25 moved by -0.00408 -0.00077 -0.01441
Na1 -0.00031 0.00043 0.00017
Na2 -0.00030 -0.00031 -0.00043
Na3 0.00008 0.00018 0.00049
Na4 0.00035 0.00002 -0.00107
Zn1 -0.00044 -0.00054 -0.00014
Zn2 -0.00116 -0.00022 -0.00260
Zn3 0.00037 0.00044 -0.00100
Zn4 0.00056 -0.00548 -0.00431
Zn5 -0.00065 -0.00022 -0.00030
Zn6 0.00029 0.00026 0.00153
Zn7 0.00052 -0.00076 -0.00108
Zn8 0.00015 -0.00060 -0.00009
Zn9 0.00912 0.00942 -0.02430
Zn10 0.00043 0.00031 -0.00005
Zn11 0.00213 -0.00035 0.00445
Zn12 0.00087 0.00050 0.00043
Ag1 -0.00164 0.00067 -0.00026
Ag2 0.00149 0.00652 0.00393
Ag3 -0.01791 -0.00845 -0.00200
Au1 0.00261 0.00004 -0.00018
Au2 -0.01578 -0.01002 -0.00540
Au3 0.00079 0.00035 0.00593
Au4 -0.01180 0.01050 -0.00780
Au5 0.00180 0.00202 -0.00088
Au6 -0.00231 0.00008 -0.00007
Au7 -0.00045 0.00172 0.00002
Au8 0.00159 0.00174 0.00168
Au9 0.00323 0.00054 -0.00198
Au10 -0.00385 -0.00075 0.00406
Au11 -0.00007 -0.00021 -0.00049
Au12 -0.00103 -0.00046 0.00018
Au13 0.00168 -0.00070 0.00048
Au14 -0.00050 -0.00102 -0.00028
Au15 -0.00118 0.00014 -0.00031
Au16 0.00050 -0.00053 0.00015
Au17 0.00142 0.00073 -0.00184
Au18 -0.00058 -0.00057 0.00115
Au19 0.00016 0.00188 0.00196
Au20 -0.00059 0.00028 0.00045
Au21 0.00225 -0.00011 -0.00076
Au22 -0.00121 -0.00001 0.00103
Au23 0.00146 -0.00036 -0.00038
Au24 0.00004 -0.00114 -0.00016
Au25 0.02309 0.00928 0.08495
Au26 -0.00213 0.00003 -0.00052
Au27 -0.00069 0.00084 0.00025
Au28 -0.00952 0.00937 -0.00768
Au29 0.00394 -0.02411 -0.02093
Au30 -0.00190 -0.00163 0.00038
Au31 0.00688 0.00375 -0.02106
Au32 0.00235 -0.00079 -0.00079
Au33 0.00084 -0.00146 -0.00597
Au34 -0.00229 -0.00046 0.00186
Au35 0.00612 -0.00073 0.00312
Au36 0.00008 0.00004 -0.00103
Hg1 0.00048 0.00100 -0.00062
Hg2 0.00015 -0.00018 -0.00094
Hg3 0.00281 -0.00165 -0.00314
Tl1 -0.00127 0.00081 0.00088
Tl2 -0.00106 -0.00006 0.00128

Au26 moved by 0.01500 -0.00008 0.00011
Na1 -0.00019 0.00048 0.00011
Na2 0.00007 -0.00014 -0.00014
Na3 -0.00002 0.00015 0.00067
Na4 0.01512 0.00710 0.00561
Zn1 -0.00046 -0.00214 -0.00011
Zn2 0.00022 0.00002 -0.00022
Zn3 0.00031 0.00008 -0.00026
Zn4 -0.00023 0.00034 -0.00009
Zn5 -0.00030 -0.00028 0.00126
Zn6 0.00030 0.00028 0.00074
Zn7 -0.00168 -0.00142 -0.00106
Zn8 0.00064 -0.00079 0.00040
Zn9 0.00016 -0.00008 -0.00076
Zn10 -0.00146 0.00237 -0.00530
Zn11 -0.00038 -0.00017 0.00016
Zn12 0.02730 -0.00948 -0.00986
Ag1 -0.00386 0.00076 0.00006
Ag2 -0.00113 0.00069 0.00141
Ag3 0.00037 -0.00043 0.00150
Au1 0.00191 0.00094 -0.00103
Au2 -0.00217 -0.00038 -0.00018
Au3 -0.00143 0.00000 0.00020
Au4 0.00087 -0.00071 0.00043
Au5 0.00207 0.00194 -0.00064
Au6 -0.00222 -0.00043 0.00006
Au7 0.00004 0.00126 -0.00006
Au8 0.00059 0.00132 0.00166
Au9 0.00368 -0.00054 -0.00167
Au10 -0.00259 -0.00280 0.00229
Au11 0.00026 -0.00023 -0.00061
Au12 -0.00080 -0.00050 0.00009
Au13 0.01482 0.01054 0.01006
Au14 -0.00128 0.00009 -0.00109
Au15 0.00464 -0.00635 0.01015
Au16 -0.00371 0.00556 -0.00182
Au17 0.00154 0.00105 -0.00157
Au18 -0.00043 0.00001 0.00139
Au19 0.00396 0.00301 -0.00206
Au20 -0.00022 -0.00003 0.00068
Au21 0.00232 -0.00027 -0.00156
Au22 -0.00117 0.00009 0.00137
Au23 0.00182 0.00002 -0.00051
Au24 -0.00008 -0.00095 -0.00032
Au25 0.00114 -0.00068 -0.00022
Au26 -0.07845 0.00450 0.00263
Au27 0.00422 -0.00810 0.01001
Au28 -0.00019 -0.00024 -0.00098
Au29 0.00171 0.00053 -0.00147
Au30 -0.00545 -0.00680 -0.00334
Au31 0.00269 0.00131 -0.00043
Au32 -0.00130 0.00065 -0.00652
Au33 0.00144 -0.00025 -0.00112
Au34 -0.00254 -0.00020 0.00349
Au35 0.00026 0.00069 -0.00042
Au36 0.01689 -0.00666 -0.00935
Hg1 0.00059 0.00112 -0.00041
Hg2 0.00109 0.00040 -0.00026
Hg3 0.00200 0.00223 -0.00346
Tl1 -0.00061 0.00140 0.00118
Tl2 -0.00072 0.00009 0.00127

Au26 moved by -0.01500 0.00008 -0.00011
Na1 -0.00013 0.00028 0.00029
Na2 0.00007 -0.00012 -0.00044
Na3 0.00002 0.00020 0.00041
Na4 -0.01418 -0.00689 -0.00605
Zn1 -0.00041 0.00079 0.00026
Zn2 -0.00080 0.00037 -0.00043
Zn3 -0.00014 0.00042 -0.00029
Zn4 -0.00021 0.00067 -0.00025
Zn5 0.00002 -0.00032 -0.00172
Zn6 0.00001 0.00009 0.00122
Zn7 0.00295 0.00003 -0.00073
Zn8 0.00022 -0.00044 -0.00039
Zn9 -0.00020 0.00039 -0.00058
Zn10 0.00280 -0.00154 0.00566
Zn11 -0.00038 -0.00014 -0.00027
Zn12 -0.02769 0.01182 0.01246
Ag1 0.00050 0.00027 -0.00021
Ag2 -0.00163 0.00087 0.00161
Ag3 0.00007 -0.00027 0.00111
Au1 0.00120 0.00058 -0.00106
Au2 -0.00017 -0.00244 0.00199
Au3 -0.00094 -0.00081 0.00059
Au4 0.00026 -0.00072 -0.00028
Au5 0.00206 0.00171 -0.00083
Au6 -0.00212 0.00001 0.00002
Au7 -0.00043 0.00154 -0.00011
Au8 0.00043 0.00104 0.00121
Au9 0.00319 0.00119 -0.00215
Au10 -0.00448 0.00186 0.00300
Au11 -0.00023 -0.00002 -0.00067
Au12 -0.00063 -0.00096 -0.00001
Au13 -0.01425 -0.01089 -0.01168
Au14 0.00027 -0.00183 0.00105
Au15 -0.00613 0.00591 -0.00942
Au16 0.00422 -0.00531 0.00162
Au17 0.00131 0.00057 -0.00203
Au18 -0.00075 -0.00051 0.00127
Au19 -0.00383 -0.00248 0.00369
Au20 -0.00100 0.00042 0.00064
Au21 0.00124 -0.00020 -0.00176
Au22 -0.00093 0.00008 0.00086
Au23 0.00070 0.00032 0.00056
Au24 0.00004 -0.00095 -0.00035
Au25 0.00121 -0.00031 -0.00019
Au26 0.07505 -0.00423 -0.00297
Au27 -0.00585 0.01077 -0.01027
Au28 -0.00005 -0.00055 -0.00111
Au29 0.00077 0.00026 0.00032
Au30 -0.00086 0.00332 0.00535
Au31 -0.00217 -0.00105 0.00160
Au32 0.00374 -0.00292 0.00495
Au33 0.00426 -0.00173 -0.00189
Au34 -0.00285 -0.00094 0.00021
Au35 0.00008 0.00104 -0.00073
Au36 -0.01586 0.00624 0.00696
Hg1 0.00026 0.00067 -0.00032
Hg2 0.00030 -0.00015 -0.00028
Hg3 0.00422 -0.00557 -0.00183
Tl1 -0.00081 0.00082 0.00106
Tl2 -0.00139 -0.00023 0.00130

Au26 moved by 0.00260 0.01477 -0.00007
Na1 0.00014 0.00149 0.00020
Na2 0.00000 0.00028 -0.00051
Na3 -0.00007 0.00016 0.00060
Na4 0.00969 0.00250 0.00351
Zn1 -0.00158 0.00115 0.00040
Zn2 -0.00067 0.00038 -0.00020
Zn3 -0.00017 0.00051 -0.00029
Zn4 -0.00018 0.00040 0.00005
Zn5 -0.00014 -0.00073 0.00034
Zn6 0.00023 0.00062 0.00068
Zn7 -0.00043 0.00373 0.00626
Zn8 0.00062 -0.00039 -0.00030
Zn9 0.00004 -0.00001 -0.00044
Zn10 0.00292 -0.00097 -0.00794
Zn11 -0.00048 0.00016 -0.00016
Zn12 -0.00631 -0.00070 0.00299
Ag1 -0.00231 0.00026 -0.00040
Ag2 -0.00140 0.00072 0.00149
Ag3 0.00024 -0.00015 0.00138
Au1 0.00181 0.00093 -0.00077
Au2 -0.00035 -0.00181 0.00136
Au3 -0.00090 -0.00041 0.00110
Au4 0.00072 -0.00058 0.00003
Au5 0.00217 0.00217 -0.00075
Au6 -0.00253 0.00004 0.00016
Au7 -0.00006 0.00157 -0.00011
Au8 0.00029 0.00014 0.00008
Au9 0.00230 -0.00201 -0.00108
Au10 -0.00576 0.00254 0.00312
Au11 0.00002 -0.00022 -0.00096
Au12 -0.00049 -0.00082 -0.00004
Au13 0.01392 0.00173 0.00704
Au14 0.00041 -0.00122 0.00064
Au15 -0.01046 0.00381 -0.00714
Au16 0.00435 0.02873 -0.00509
Au17 0.00133 0.00091 -0.00205
Au18 -0.00031 -0.00019 0.00116
Au19 0.00314 0.00171 -0.00097
Au20 -0.00048 0.00018 0.00067
Au21 0.00188 -0.00011 -0.00120
Au22 -0.00129 -0.00006 0.00112
Au23 0.00179 -0.00003 -0.00034
Au24 -0.00021 -0.00070 -0.00037
Au25 0.00082 -0.00039 -0.00007
Au26 -0.01151 -0.07656 -0.00094
Au27 -0.00857 0.00394 -0.00577
Au28 -0.00025 -0.00057 -0.00100
Au29 0.00134 0.00015 -0.00038
Au30 -0.00467 0.00819 0.01590
Au31 0.00208 0.00047 0.00008
Au32 0.00256 -0.00577 -0.00458
Au33 0.00329 -0.00097 -0.00156
Au34 -0.00230 -0.00109 0.00240
Au35 -0.00005 0.00041 -0.00036
Au36 -0.00756 0.00133 0.00249
Hg1 0.00056 0.00078 -0.00057
Hg2 0.00047 -0.00020 -0.00033
Hg3 0.01364 0.02306 -0.01076
Tl1 -0.00025 0.00147 0.00104
Tl2 -0.00107 0.00003 0.00117

Au26 moved by -0.00260 -0.01477 0.00007
Na1 -0.00047 -0.00075 0.00021
Na2 0.00013 -0.00054 -0.00008
Na3 0.00007 0.00020 0.00048
Na4 -0.00917 -0.00263 -0.00414
Zn1 0.00076 -0.00250 -0.00025
Zn2 0.00010 0.00000 -0.00045
Zn3 0.00036 -0.00001 -0.00025
Zn4 -0.00025 0.00061 -0.00039
Zn5 -0.00015 0.00013 -0.00079
Zn6 0.00008 -0.00025 0.00127
Zn7 0.00175 -0.00536 -0.00842
Zn8 0.00024 -0.00083 0.00030
Zn9 -0.00010 0.00033 -0.00089
Zn10 -0.00168 0.00187 0.00849
Zn11 -0.00028 -0.00047 0.00006
Zn12 0.00788 0.00213 -0.00119
Ag1 -0.00104 0.00077 0.00026
Ag2 -0.00135 0.00085 0.00153
Ag3 0.00021 -0.00055 0.00123
Au1 0.00129 0.00058 -0.00132
Au2 -0.00201 -0.00100 0.00044
Au3 -0.00148 -0.00040 -0.00031
Au4 0.00041 -0.00085 0.00013
Au5 0.00197 0.00149 -0.00073
Au6 -0.00180 -0.00046 -0.00009
Au7 -0.00034 0.00124 -0.00005
Au8 0.00073 0.00221 0.00280
Au9 0.00455 0.00259 -0.00274
Au10 -0.00136 -0.00347 0.00217
Au11 0.00001 -0.00005 -0.00031
Au12 -0.00094 -0.00063 0.00012
Au13 -0.01299 -0.00144 -0.00828
Au14 -0.00141 -0.00052 -0.00067
Au15 0.00898 -0.00392 0.00761
Au16 -0.00429 -0.03066 0.00532
Au17 0.00153 0.00072 -0.00153
Au18 -0.00087 -0.00030 0.00150
Au19 -0.00299 -0.00111 0.00258
Au20 -0.00074 0.00021 0.00065
Au21 0.00168 -0.00036 -0.00213
Au22 -0.00084 0.00024 0.00113
Au23 0.00074 0.00036 0.00037
Au24 0.00017 -0.00120 -0.00030
Au25 0.00153 -0.00061 -0.00033
Au26 0.00738 0.07699 0.00003
Au27 0.00692 -0.00158 0.00577
Au28 0.00002 -0.00023 -0.00109
Au29 0.00115 0.00062 -0.00081
Au30 -0.00187 -0.01115 -0.01303
Au31 -0.00156 -0.00025 0.00111
Au32 -0.00006 0.00341 0.00310
Au33 0.00237 -0.00099 -0.00144
Au34 -0.00309 -0.00006 0.00129
Au35 0.00038 0.00132 -0.00079
Au36 0.00754 -0.00108 -0.00427
Hg1 0.00029 0.00101 -0.00014
Hg2 0.00090 0.00046 -0.00021
Hg3 -0.00681 -0.02468 0.00486
Tl1 -0.00116 0.00075 0.00120
Tl2 -0.00105 -0.00017 0.00140

Au26 moved by 0.00408 0.00077 0.01441
Na1 -0.00025 0.00032 0.00029
Na2 0.00012 -0.00044 -0.00020
Na3 0.00009 0.00012 0.00056
Na4 0.01062 0.00478 0.00166
Zn1 -0.00051 -0.00073 -0.00051
Zn2 0.00015 0.00000 -0.00023
Zn3 0.00031 0.00017 -0.00010
Zn4 -0.00013 0.00049 -0.00007
Zn5 0.00105 0.00025 0.00245
Zn6 0.00011 -0.00001 0.00124
Zn7 -0.00033 0.00659 0.00419
Zn8 0.00016 -0.00097 0.00080
Zn9 0.00040 0.00011 -0.00056
Zn10 -0.00687 -0.00698 0.02003
Zn11 -0.00043 0.00019 0.00026
Zn12 -0.00287 0.00157 -0.00324
Ag1 -0.00235 0.00018 -0.00058
Ag2 -0.00134 0.00079 0.00193
Ag3 0.00040 -0.00011 0.00031
Au1 0.00158 0.00113 -0.00090
Au2 -0.00218 -0.00030 -0.00006
Au3 -0.00136 0.00021 0.00011
Au4 0.00094 -0.00097 0.00055
Au5 0.00176 0.00200 -0.00068
Au6 -0.00220 -0.00026 0.00000
Au7 -0.00020 0.00133 0.00017
Au8 0.00062 -0.00033 0.00056
Au9 0.00360 0.00031 -0.00185
Au10 -0.00375 -0.00043 0.00174
Au11 -0.00002 0.00010 -0.00084
Au12 -0.00075 -0.00040 0.00042
Au13 0.01578 0.00858 0.00521
Au14 -0.00157 -0.00007 -0.00092
Au15 0.01190 -0.00801 0.00721
Au16 -0.00216 -0.00209 -0.00580
Au17 0.00144 0.00055 -0.00152
Au18 -0.00024 -0.00008 0.00142
Au19 -0.00102 -0.00026 0.00052
Au20 -0.00042 0.00005 0.00039
Au21 0.00210 0.00004 -0.00331
Au22 -0.00099 -0.00019 0.00121
Au23 0.00167 -0.00006 -0.00009
Au24 -0.00007 -0.00080 -0.00049
Au25 0.00107 -0.00043 0.00004
Au26 -0.01946 -0.00431 -0.06793
Au27 0.00912 -0.00836 0.00658
Au28 -0.00012 -0.00016 -0.00095
Au29 0.00021 0.00041 0.00007
Au30 -0.00385 0.01444 0.01469
Au31 -0.00073 -0.00039 0.00091
Au32 -0.00502 -0.00435 0.01849
Au33 0.00288 -0.00084 -0.00169
Au34 -0.00087 -0.00006 0.00614
Au35 0.00010 0.00080 -0.00082
Au36 -0.00661 0.00240 -0.00355
Hg1 0.00048 0.00075 -0.00046
Hg2 0.00114 0.00025 -0.00006
Hg3 0.00028 -0.00777 -0.00559
Tl1 -0.00038 0.00133 0.00158
Tl2 -0.00102 -0.00007 0.00126

Au26 moved by -0.00408 -0.00077 -0.01441
Na1 -0.00007 0.00044 0.00011
Na2 0.00002 0.00018 -0.00038
Na3 -0.00010 0.00024 0.00051
Na4 -0.01005 -0.00478 -0.00240
Zn1 -0.00035 -0.00060 0.00066
Zn2 -0.00073 0.00039 -0.00042
Zn3 -0.00013 0.00034 -0.00045
Zn4 -0.00030 0.00052 -0.00027
Zn5 -0.00136 -0.00086 -0.00296
Zn6 0.00021 0.00038 0.00072
Zn7 0.00165 -0.00835 -0.00620
Zn8 0.00069 -0.00026 -0.00078
Zn9 -0.00045 0.00021 -0.00077
Zn10 0.00767 0.00733 -0.01843
Zn11 -0.00034 -0.00049 -0.00034
Zn12 0.00451 -0.00009 0.00498
Ag1 -0.00100 0.00085 0.00044
Ag2 -0.00142 0.00077 0.00110
Ag3 0.00004 -0.00059 0.00232
Au1 0.00154 0.00039 -0.00119
Au2 -0.00015 -0.00254 0.00187
Au3 -0.00101 -0.00101 0.00069
Au4 0.00019 -0.00045 -0.00040
Au5 0.00237 0.00165 -0.00080
Au6 -0.00214 -0.00015 0.00008
Au7 -0.00019 0.00147 -0.00034
Au8 0.00040 0.00268 0.00230
Au9 0.00326 0.00035 -0.00198
Au10 -0.00333 -0.00055 0.00355
Au11 0.00006 -0.00036 -0.00044
Au12 -0.00068 -0.00106 -0.00034
Au13 -0.01510 -0.00871 -0.00638
Au14 0.00056 -0.00168 0.00087
Au15 -0.01299 0.00739 -0.00653
Au16 0.00258 0.00244 0.00556
Au17 0.00143 0.00107 -0.00207
Au18 -0.00094 -0.00042 0.00123
Au19 0.00120 0.00086 0.00105
Au20 -0.00080 0.00033 0.00093
Au21 0.00147 -0.00051 -0.00003
Au22 -0.00114 0.00038 0.00103
Au23 0.00086 0.00039 0.00013
Au24 0.00003 -0.00110 -0.00019
Au25 0.00128 -0.00057 -0.00046
Au26 0.01549 0.00436 0.06686
Au27 -0.01101 0.01112 -0.00670
Au28 -0.00011 -0.00063 -0.00114
Au29 0.00228 0.00037 -0.00123
Au30 -0.00272 -0.01690 -0.01181
Au31 0.00124 0.00062 0.00029
Au32 0.00800 0.00232 -0.02135
Au33 0.00279 -0.00112 -0.00131
Au34 -0.00447 -0.00107 -0.00237
Au35 0.00024 0.00095 -0.00033
Au36 0.00649 -0.00218 0.00191
Hg1 0.00038 0.00104 -0.00026
Hg2 0.00024 0.00000 -0.00048
Hg3 0.00602 0.00439 0.00038
Tl1 -0.00102 0.00089 0.00066
Tl2 -0.00108 -0.00006 0.00132

Au27 moved by 0.01500 -0.00008 0.00011
Na1 0.00011 0.00057 0.00036
Na2 -0.00056 0.00471 -0.00172
Na3 0.00004 0.00017 0.00048
Na4 0.00053 -0.00002 -0.00006
Zn1 -0.00023 -0.00062 0.00004
Zn2 0.02400 -0.00925 -0.01023
Zn3 -0.00012 -0.00013 -0.00033
Zn4 0.00016 0.00035 -0.00035
Zn5 -0.00274 -0.00077 -0.00060
Zn6 0.00019 -0.00003 0.00108
Zn7 0.00056 -0.00206 -0.00108
Zn8 0.00047 -0.00059 -0.00015
Zn9 0.00005 0.00007 -0.00041
Zn10 0.00082 0.00026 0.00066
Zn11 -0.00048 -0.00005 0.00135
Zn12 -0.00161 0.00306 -0.00548
Ag1 -0.00140 0.00041 -0.00017
Ag2 -0.00282 0.00114 0.00157
Ag3 0.00056 -0.00033 0.00108
Au1 0.00191 0.00083 -0.00066
Au2 0.00421 -0.01223 0.01228
Au3 -0.00192 0.00074 -0.00059
Au4 0.00049 -0.00106 0.00001
Au5 -0.00159 0.00163 -0.00091
Au6 -0.00166 -0.00205 -0.00025
Au7 -0.00026 0.00153 -0.00028
Au8 0.00035 0.00150 0.00170
Au9 0.00357 0.00049 -0.00203
Au10 -0.00762 -0.00447 -0.00046
Au11 0.00005 0.00001 -0.00079
Au12 -0.00268 0.00227 -0.00604
Au13 -0.00304 0.00565 -0.00205
Au14 -0.00088 -0.00046 -0.00032
Au15 -0.00166 0.00090 -0.00089
Au16 0.00017 -0.00018 -0.00014
Au17 0.00162 0.00084 -0.00162
Au18 -0.00062 -0.00047 0.00129
Au19 0.00029 0.00031 0.00071
Au20 -0.00051 0.00008 0.00077
Au21 0.00173 -0.00009 -0.00122
Au22 -0.00103 -0.00006 0.00123
Au23 0.00527 0.00296 -0.00239
Au24 -0.00001 -0.00091 -0.00011
Au25 0.00113 -0.00058 -0.00020
Au26 0.00300 -0.00889 0.00956
Au27 -0.07264 -0.00082 -0.00001
Au28 0.01624 0.01185 0.01080
Au29 0.00143 0.00020 -0.00031
Au30 -0.00281 -0.00144 0.00297
Au31 -0.00021 -0.00001 0.00019
Au32 0.01326 -0.00878 -0.00879
Au33 0.00367 -0.00097 -0.00276
Au34 -0.00259 -0.00022 0.00211
Au35 0.00248 0.00238 -0.00232
Au36 0.00004 -0.00007 -0.00079
Hg1 0.00040 0.00060 -0.00016
Hg2 0.00081 -0.00015 -0.00032
Hg3 0.02425 0.01174 0.00405
Tl1 -0.00099 0.00081 0.00148
Tl2 -0.00115 -0.00030 0.00120

Au27 moved by -0.01500 0.00008 -0.00011
Na1 -0.00043 0.00019 0.00004
Na2 0.00064 -0.00499 0.00115
Na3 -0.00004 0.00018 0.00059
Na4 -0.00023 -0.00011 -0.00066
Zn1 -0.00062 -0.00072 0.00011
Zn2 -0.02635 0.01045 0.01028
Zn3 0.00029 0.00064 -0.00022
Zn4 -0.00061 0.00066 0.00001
Zn5 0.00244 0.00014 0.00013
Zn6 0.00012 0.00040 0.00087
Zn7 0.00070 0.00071 -0.00066
Zn8 0.00039 -0.00063 0.00015
Zn9 -0.00009 0.00024 -0.00093
Zn10 0.00045 0.00057 -0.00034
Zn11 -0.00026 -0.00026 -0.00147
Zn12 0.00329 -0.00158 0.00729
Ag1 -0.00196 0.00062 0.00003
Ag2 0.00006 0.00042 0.00145
Ag3 -0.00013 -0.00037 0.00155
Au1 0.00120 0.00069 -0.00144
Au2 -0.00683 0.00987 -0.01099
Au3 -0.00045 -0.00154 0.00139
Au4 0.00063 -0.00037 0.00014
Au5 0.00570 0.00199 -0.00059
Au6 -0.00267 0.00165 0.00034
Au7 -0.00014 0.00127 0.00013
Au8 0.00066 0.00087 0.00118
Au9 0.00330 0.00016 -0.00179
Au10 0.00060 0.00341 0.00565
Au11 -0.00002 -0.00027 -0.00050
Au12 0.00115 -0.00372 0.00607
Au13 0.00453 -0.00527 0.00107
Au14 -0.00012 -0.00128 0.00028
Au15 -0.00007 -0.00097 0.00115
Au16 0.00022 0.00042 -0.00007
Au17 0.00125 0.00079 -0.00196
Au18 -0.00055 -0.00003 0.00136
Au19 -0.00013 0.00027 0.00089
Au20 -0.00071 0.00031 0.00055
Au21 0.00181 -0.00039 -0.00213
Au22 -0.00109 0.00024 0.00102
Au23 -0.00275 -0.00269 0.00247
Au24 -0.00004 -0.00099 -0.00056
Au25 0.00121 -0.00042 -0.00021
Au26 -0.00709 0.00863 -0.00969
Au27 0.07191 0.00269 0.00030
Au28 -0.01737 -0.01332 -0.01361
Au29 0.00107 0.00057 -0.00087
Au30 -0.00359 -0.00195 -0.00085
Au31 0.00070 0.00026 0.00100
Au32 -0.01000 0.00603 0.00678
Au33 0.00201 -0.00098 -0.00021
Au34 -0.00280 -0.00092 0.00159
Au35 -0.00212 -0.00062 0.00113
Au36 -0.00011 0.00028 -0.00096
Hg1 0.00045 0.00119 -0.00057
Hg2 0.00057 0.00041 -0.00023
Hg3 -0.01661 -0.01435 -0.00877
Tl1 -0.00042 0.00141 0.00075
Tl2 -0.00096 0.00017 0.00138

Au27 moved by 0.00260 0.01477 -0.00007
Na1 -0.00005 0.00058 0.00041
Na2 0.00530 0.01757 -0.00598
Na3 0.00000 0.00021 0.00049
Na4 0.00012 0.00003 -0.00040
Zn1 -0.00050 -0.00043 0.00012
Zn2 -0.00658 -0.00156 0.00127
Zn3 0.00019 0.00005 0.00004
Zn4 -0.00082 0.00054 -0.00016
Zn5 -0.00151 0.00503 0.00769
Zn6 0.00001 0.00025 0.00111
Zn7 -0.00076 0.00104 -0.00049
Zn8 0.00048 -0.00048 -0.00009
Zn9 -0.00002 0.00077 -0.00126
Zn10 0.00079 0.00041 0.00000
Zn11 -0.00037 -0.00049 0.00040
Zn12 0.00320 -0.00014 -0.00934
Ag1 -0.00150 0.00061 -0.00007
Ag2 -0.00177 0.00043 0.00120
Ag3 0.00038 -0.00023 0.00133
Au1 0.00160 0.00099 -0.00118
Au2 -0.00630 0.00184 -0.00355
Au3 -0.00046 -0.00094 0.00093
Au4 0.00018 -0.00065 0.00029
Au5 0.00101 0.00122 -0.00128
Au6 -0.00409 0.00246 0.00041
Au7 -0.00028 0.00166 -0.00029
Au8 0.00081 0.00108 0.00138
Au9 0.00350 0.00056 -0.00190
Au10 -0.00603 0.01201 0.01754
Au11 -0.00002 0.00013 -0.00087
Au12 0.00098 -0.00355 -0.00285
Au13 0.00604 0.02874 -0.00516
Au14 -0.00018 -0.00089 0.00045
Au15 -0.00002 -0.00059 0.00087
Au16 -0.00001 0.00058 0.00002
Au17 0.00149 0.00085 -0.00172
Au18 -0.00062 -0.00011 0.00109
Au19 0.00011 0.00012 0.00038
Au20 -0.00076 0.00046 0.00085
Au21 0.00174 -0.00006 -0.00177
Au22 -0.00117 0.00034 0.00123
Au23 0.00506 0.00124 -0.00182
Au24 -0.00036 -0.00209 -0.00177
Au25 0.00154 -0.00050 0.00000
Au26 -0.01045 0.00291 -0.00616
Au27 -0.01517 -0.07338 -0.00246
Au28 0.01467 0.00230 0.00715
Au29 0.00112 0.00035 0.00017
Au30 -0.00285 -0.00237 0.00192
Au31 0.00033 -0.00001 0.00024
Au32 -0.00427 -0.00176 0.00139
Au33 0.00263 -0.00133 -0.00126
Au34 -0.00245 -0.00051 0.00177
Au35 0.00138 0.00140 -0.00132
Au36 0.00009 0.00020 -0.00075
Hg1 0.00039 0.00134 -0.00048
Hg2 0.00069 0.00012 -0.00038
Hg3 0.01532 0.00111 -0.00021
Tl1 -0.00067 0.00115 0.00113
Tl2 -0.00112 -0.00055 0.00170

Au27 moved by -0.00260 -0.01477 0.00007
Na1 -0.00027 0.00018 -0.00001
Na2 -0.00490 -0.01697 0.00508
Na3 0.00000 0.00014 0.00059
Na4 0.00018 -0.00015 -0.00033
Zn1 -0.00035 -0.00091 0.00003
Zn2 0.00598 0.00188 -0.00193
Zn3 -0.00003 0.00047 -0.00057
Zn4 0.00039 0.00047 -0.00018
Zn5 0.00129 -0.00595 -0.00861
Zn6 0.00031 0.00012 0.00084
Zn7 0.00207 -0.00240 -0.00125
Zn8 0.00038 -0.00074 0.00009
Zn9 -0.00003 -0.00045 -0.00008
Zn10 0.00047 0.00042 0.00032
Zn11 -0.00038 0.00019 -0.00051
Zn12 -0.00166 0.00171 0.01143
Ag1 -0.00186 0.00044 -0.00008
Ag2 -0.00098 0.00113 0.00182
Ag3 0.00006 -0.00047 0.00130
Au1 0.00152 0.00053 -0.00092
Au2 0.00376 -0.00460 0.00520
Au3 -0.00191 0.00015 -0.00014
Au4 0.00095 -0.00078 -0.00014
Au5 0.00310 0.00243 -0.00020
Au6 -0.00026 -0.00285 -0.00032
Au7 -0.00012 0.00114 0.00013
Au8 0.00020 0.00130 0.00149
Au9 0.00337 0.00010 -0.00192
Au10 -0.00120 -0.01242 -0.01145
Au11 0.00005 -0.00039 -0.00043
Au12 -0.00245 0.00199 0.00301
Au13 -0.00503 -0.03064 0.00458
Au14 -0.00083 -0.00085 -0.00048
Au15 -0.00171 0.00053 -0.00061
Au16 0.00040 -0.00035 -0.00022
Au17 0.00138 0.00076 -0.00189
Au18 -0.00056 -0.00038 0.00157
Au19 0.00004 0.00046 0.00125
Au20 -0.00047 -0.00007 0.00047
Au21 0.00182 -0.00041 -0.00156
Au22 -0.00095 -0.00016 0.00101
Au23 -0.00254 -0.00089 0.00187
Au24 0.00031 0.00019 0.00109
Au25 0.00081 -0.00049 -0.00041
Au26 0.00637 -0.00284 0.00579
Au27 0.01413 0.07668 0.00200
Au28 -0.01547 -0.00312 -0.00956
Au29 0.00138 0.00041 -0.00134
Au30 -0.00355 -0.00103 0.00018
Au31 0.00017 0.00025 0.00095
Au32 0.00685 -0.00049 -0.00295
Au33 0.00306 -0.00062 -0.00175
Au34 -0.00293 -0.00062 0.00193
Au35 -0.00105 0.00033 0.00017
Au36 -0.00017 0.00001 -0.00100
Hg1 0.00046 0.00044 -0.00025
Hg2 0.00069 0.00013 -0.00017
Hg3 -0.00859 -0.00444 -0.00493
Tl1 -0.00074 0.00106 0.00109
Tl2 -0.00099 0.00045 0.00089

Au27 moved by 0.00408 0.00077 0.01441
Na1 -0.00008 0.00076 0.00048
Na2 -0.00131 -0.00296 -0.00086
Na3 0.00003 0.00011 0.00057
Na4 0.00053 -0.00010 -0.00016
Zn1 -0.00033 -0.00073 0.00038
Zn2 -0.00284 0.00052 -0.00465
Zn3 0.00029 0.00012 -0.00005
Zn4 0.00035 0.00049 -0.00022
Zn5 -0.00140 0.00752 0.00558
Zn6 0.00031 0.00012 0.00103
Zn7 0.00052 -0.00063 -0.00142
Zn8 0.00027 -0.00076 0.00014
Zn9 -0.00018 0.00046 -0.00059
Zn10 0.00061 0.00032 0.00087
Zn11 0.00085 0.00032 0.00277
Zn12 -0.00724 -0.00846 0.02634
Ag1 -0.00165 0.00050 0.00004
Ag2 -0.00181 0.00045 0.00107
Ag3 0.00029 -0.00035 0.00151
Au1 0.00190 0.00068 -0.00068
Au2 0.00870 -0.01254 0.00794
Au3 -0.00219 0.00063 -0.00068
Au4 0.00043 -0.00072 0.00046
Au5 0.00084 0.00128 -0.00104
Au6 -0.00267 -0.00028 -0.00077
Au7 -0.00041 0.00124 0.00018
Au8 0.00068 0.00149 0.00196
Au9 0.00356 0.00038 -0.00175
Au10 -0.00630 0.01968 0.01958
Au11 -0.00014 -0.00016 -0.00036
Au12 -0.00926 -0.00671 0.02368
Au13 -0.00128 -0.00020 -0.00660
Au14 -0.00077 -0.00015 -0.00040
Au15 -0.00200 0.00088 -0.00095
Au16 0.00010 0.00001 -0.00008
Au17 0.00141 0.00051 -0.00155
Au18 -0.00054 -0.00043 0.00121
Au19 0.00003 0.00066 0.00048
Au20 -0.00038 0.00018 0.00062
Au21 0.00187 -0.00031 -0.00137
Au22 -0.00112 0.00021 0.00108
Au23 0.00001 -0.00034 -0.00010
Au24 0.00008 -0.00268 -0.00130
Au25 0.00097 -0.00049 -0.00029
Au26 0.00863 -0.00962 0.00637
Au27 -0.01982 -0.00624 -0.08374
Au28 0.01605 0.00881 0.00525
Au29 0.00144 0.00070 -0.00177
Au30 -0.00137 -0.00147 0.00615
Au31 0.00035 -0.00016 0.00054
Au32 -0.00377 0.00024 -0.00404
Au33 0.00157 -0.00080 -0.00086
Au34 -0.00240 -0.00042 0.00162
Au35 -0.00064 0.00037 -0.00065
Au36 0.00003 -0.00007 -0.00123
Hg1 0.00025 0.00056 -0.00029
Hg2 0.00057 0.00004 -0.00012
Hg3 0.02021 0.00624 -0.00122
Tl1 -0.00061 0.00116 0.00057
Tl2 -0.00124 0.00017 0.00130

Au27 moved by -0.00408 -0.00077 -0.01441
Na1 -0.00025 0.00000 -0.00008
Na2 0.00145 0.00268 0.00031
Na3 -0.00003 0.00025 0.00051
Na4 -0.00023 -0.00003 -0.00057
Zn1 -0.00052 -0.00061 -0.00023
Zn2 0.00233 -0.00015 0.00396
Zn3 -0.00011 0.00040 -0.00049
Zn4 -0.00080 0.00052 -0.00011
Zn5 0.00118 -0.00859 -0.00633
Zn6 0.00001 0.00025 0.00092
Zn7 0.00074 -0.00071 -0.00032
Zn8 0.00059 -0.00046 -0.00013
Zn9 0.00013 -0.00014 -0.00073
Zn10 0.00065 0.00050 -0.00054
Zn11 -0.00164 -0.00064 -0.00294
Zn12 0.00828 0.00933 -0.02300
Ag1 -0.00171 0.00054 -0.00018
Ag2 -0.00094 0.00111 0.00196
Ag3 0.00015 -0.00034 0.00112
Au1 0.00120 0.00084 -0.00142
Au2 -0.01163 0.01030 -0.00652
Au3 -0.00018 -0.00144 0.00148
Au4 0.00069 -0.00071 -0.00032
Au5 0.00328 0.00236 -0.00043
Au6 -0.00166 -0.00015 0.00086
Au7 0.00001 0.00158 -0.00035
Au8 0.00034 0.00087 0.00090
Au9 0.00331 0.00027 -0.00207
Au10 -0.00100 -0.01956 -0.01342
Au11 0.00017 -0.00010 -0.00094
Au12 0.00842 0.00560 -0.02526
Au13 0.00272 0.00069 0.00559
Au14 -0.00023 -0.00158 0.00037
Au15 0.00026 -0.00095 0.00120
Au16 0.00030 0.00022 -0.00012
Au17 0.00146 0.00112 -0.00203
Au18 -0.00064 -0.00005 0.00145
Au19 0.00013 -0.00008 0.00113
Au20 -0.00085 0.00022 0.00070
Au21 0.00170 -0.00016 -0.00196
Au22 -0.00100 -0.00002 0.00117
Au23 0.00255 0.00068 0.00011
Au24 -0.00013 0.00076 0.00062
Au25 0.00138 -0.00050 -0.00012
Au26 -0.01243 0.00927 -0.00662
Au27 0.01876 0.00804 0.08363
Au28 -0.01710 -0.01004 -0.00761
Au29 0.00105 0.00007 0.00058
Au30 -0.00499 -0.00190 -0.00392
Au31 0.00017 0.00040 0.00066
Au32 0.00628 -0.00251 0.00258
Au33 0.00409 -0.00115 -0.00213
Au34 -0.00299 -0.00073 0.00206
Au35 0.00096 0.00135 -0.00048
Au36 -0.00012 0.00027 -0.00053
Hg1 0.00061 0.00123 -0.00044
Hg2 0.00080 0.00021 -0.00042
Hg3 -0.01333 -0.00935 -0.00403
Tl1 -0.00079 0.00107 0.00165
Tl2 -0.00086 -0.00029 0.00128

Au28 moved by 0.01500 -0.00008 0.00011
Na1 -0.00006 0.00034 0.00020
Na2 0.00023 0.00009 -0.00023
Na3 0.00012 0.00032 0.00061
Na4 0.00034 -0.00009 -0.00064
Zn1 -0.00039 -0.00075 0.00012
Zn2 -0.00283 -0.00032 -0.00031
Zn3 -0.00004 0.00034 -0.00039
Zn4 -0.00037 -0.00095 -0.00040
Zn5 0.02565 -0.00963 -0.01028
Zn6 0.00042 0.00010 0.00099
Zn7 0.00119 -0.00089 -0.00084
Zn8 0.00059 -0.00081 -0.00013
Zn9 0.00011 0.00002 -0.00019
Zn10 0.00072 0.00044 0.00029
Zn11 -0.00261 0.00244 -0.00775
Zn12 0.00069 0.00088 0.00230
Ag1 -0.00265 0.00815 -0.00277
Ag2 0.02230 0.01262 0.01091
Ag3 0.00033 -0.00030 0.00154
Au1 0.00125 0.00128 -0.00123
Au2 -0.00452 0.00469 -0.00067
Au3 -0.00110 -0.00067 0.00027
Au4 -0.00025 0.00024 -0.00093
Au5 0.00147 0.00153 -0.00100
Au6 -0.00209 -0.00066 0.00017
Au7 -0.00017 0.00120 -0.00004
Au8 0.00069 0.00112 0.00152
Au9 0.00373 0.00015 -0.00194
Au10 -0.00388 -0.00034 0.00310
Au11 0.00003 0.00010 -0.00027
Au12 0.00350 0.00193 -0.00238
Au13 0.00677 -0.01095 0.01164
Au14 -0.00036 -0.00078 0.00026
Au15 -0.00073 -0.00039 0.00004
Au16 -0.00054 0.00107 -0.00115
Au17 0.00231 -0.00136 -0.00205
Au18 -0.00286 -0.00006 0.00142
Au19 -0.00004 0.00046 0.00089
Au20 -0.00055 0.00018 0.00052
Au21 -0.00264 -0.00462 -0.00503
Au22 -0.00070 0.00066 0.00119
Au23 -0.00140 0.00216 -0.00612
Au24 0.00006 -0.00103 -0.00041
Au25 0.00568 -0.00810 0.00886
Au26 -0.00223 -0.00005 -0.00027
Au27 0.01657 0.01393 0.01228
Au28 -0.08527 -0.00209 0.00090
Au29 0.00132 0.00063 0.00140
Au30 -0.00306 -0.00185 0.00153
Au31 0.01910 -0.01062 -0.01002
Au32 0.00126 -0.00135 -0.00121
Au33 0.00302 -0.00072 -0.00127
Au34 -0.00190 -0.00054 0.00079
Au35 0.00036 0.00079 -0.00053
Au36 0.00245 0.00178 -0.00255
Hg1 0.00043 0.00086 -0.00021
Hg2 0.00079 -0.00012 -0.00001
Hg3 0.00149 -0.00092 -0.00309
Tl1 -0.00058 0.00096 0.00114
Tl2 -0.00113 -0.00047 0.00143

Au28 moved by -0.01500 0.00008 -0.00011
Na1 -0.00026 0.00042 0.00020
Na2 -0.00009 -0.00034 -0.00035
Na3 -0.00012 0.00003 0.00047
Na4 -0.00004 -0.00004 -0.00008
Zn1 -0.00047 -0.00058 0.00003
Zn2 0.00227 0.00074 -0.00031
Zn3 0.00022 0.00016 -0.00017
Zn4 -0.00005 0.00197 0.00005
Zn5 -0.02412 0.00827 0.00915
Zn6 -0.00010 0.00027 0.00096
Zn7 0.00009 -0.00046 -0.00090
Zn8 0.00027 -0.00041 0.00013
Zn9 -0.00016 0.00029 -0.00116
Zn10 0.00055 0.00039 0.00002
Zn11 0.00175 -0.00274 0.00758
Zn12 0.00088 0.00062 -0.00050
Ag1 -0.00063 -0.00719 0.00266
Ag2 -0.02661 -0.01187 -0.00858
Ag3 0.00010 -0.00039 0.00108
Au1 0.00186 0.00024 -0.00087
Au2 0.00208 -0.00754 0.00246
Au3 -0.00127 -0.00013 0.00053
Au4 0.00137 -0.00167 0.00107
Au5 0.00264 0.00213 -0.00047
Au6 -0.00225 0.00024 -0.00008
Au7 -0.00022 0.00160 -0.00012
Au8 0.00032 0.00125 0.00135
Au9 0.00314 0.00049 -0.00189
Au10 -0.00317 -0.00061 0.00219
Au11 0.00000 -0.00036 -0.00103
Au12 -0.00490 -0.00334 0.00242
Au13 -0.00512 0.01074 -0.01210
Au14 -0.00064 -0.00095 -0.00029
Au15 -0.00100 0.00032 0.00022
Au16 0.00094 -0.00083 0.00094
Au17 0.00056 0.00296 -0.00154
Au18 0.00167 -0.00042 0.00125
Au19 0.00020 0.00013 0.00071
Au20 -0.00068 0.00021 0.00079
Au21 0.00614 0.00429 0.00184
Au22 -0.00142 -0.00048 0.00105
Au23 0.00404 -0.00185 0.00616
Au24 -0.00010 -0.00087 -0.00026
Au25 -0.00352 0.00746 -0.00967
Au26 -0.00209 0.00019 -0.00031
Au27 -0.01705 -0.01098 -0.01137
Au28 0.08503 0.00140 -0.00320
Au29 0.00118 0.00013 -0.00258
Au30 -0.00333 -0.00153 0.00059
Au31 -0.01979 0.01163 0.01192
Au32 0.00128 -0.00095 -0.00034
Au33 0.00267 -0.00124 -0.00174
Au34 -0.00347 -0.00061 0.00287
Au35 -0.00003 0.00094 -0.00061
Au36 -0.00253 -0.00159 0.00081
Hg1 0.00042 0.00095 -0.00052
Hg2 0.00058 0.00037 -0.00053
Hg3 0.00479 -0.00246 -0.00220
Tl1 -0.00082 0.00126 0.00110
Tl2 -0.00097 0.00035 0.00115

Au28 moved by 0.00260 0.01477 -0.00007
Na1 -0.00016 0.00048 0.00018
Na2 0.00037 0.00026 -0.00022
Na3 0.00006 0.00038 0.00070
Na4 0.00014 -0.00012 -0.00026
Zn1 -0.00052 -0.00062 0.00030
Zn2 -0.00148 0.00427 0.00635
Zn3 0.00002 0.00047 -0.00035
Zn4 -0.00147 0.00233 0.00014
Zn5 -0.00573 -0.00236 0.00102
Zn6 0.00019 0.00030 0.00093
Zn7 0.00017 -0.00063 -0.00070
Zn8 0.00056 -0.00066 0.00035
Zn9 0.00011 0.00025 -0.00092
Zn10 0.00074 0.00097 0.00000
Zn11 0.00233 -0.00122 -0.01164
Zn12 0.00071 0.00049 0.00142
Ag1 0.00734 0.02894 -0.00946
Ag2 0.01389 0.00336 0.00681
Ag3 -0.00001 -0.00048 0.00136
Au1 0.00198 0.00071 -0.00056
Au2 0.00447 0.03015 -0.00418
Au3 -0.00141 -0.00006 0.00028
Au4 0.00125 -0.00111 0.00079
Au5 0.00185 0.00205 -0.00099
Au6 -0.00243 -0.00105 0.00035
Au7 -0.00036 0.00146 -0.00004
Au8 0.00070 0.00098 0.00111
Au9 0.00330 0.00067 -0.00182
Au10 -0.00352 -0.00036 0.00252
Au11 -0.00022 -0.00129 -0.00205
Au12 0.00296 0.00058 -0.00176
Au13 -0.00713 0.00295 -0.00661
Au14 -0.00061 -0.00075 -0.00023
Au15 -0.00118 -0.00005 0.00019
Au16 0.00101 -0.00036 0.00053
Au17 -0.00047 0.00367 -0.00145
Au18 -0.00068 -0.00035 0.00112
Au19 0.00029 0.00016 0.00074
Au20 -0.00073 0.00035 0.00036
Au21 -0.00127 0.01402 0.01803
Au22 -0.00076 0.00066 0.00124
Au23 0.00260 -0.00410 -0.00477
Au24 -0.00014 -0.00072 -0.00033
Au25 -0.00754 0.00239 -0.00659
Au26 -0.00203 -0.00015 -0.00007
Au27 0.01478 0.00383 0.00843
Au28 -0.01707 -0.08746 -0.00256
Au29 0.00152 -0.00032 0.00012
Au30 -0.00310 -0.00167 0.00160
Au31 -0.00892 0.00090 0.00400
Au32 0.00157 -0.00134 -0.00120
Au33 0.00324 -0.00094 -0.00157
Au34 -0.00285 -0.00108 0.00212
Au35 0.00008 0.00098 -0.00059
Au36 0.00162 0.00038 -0.00143
Hg1 0.00024 0.00031 0.00057
Hg2 0.00072 0.00004 -0.00014
Hg3 0.00266 -0.00204 -0.00319
Tl1 -0.00069 0.00102 0.00105
Tl2 -0.00101 0.00057 0.00094

Au28 moved by -0.00260 -0.01477 0.00007
Na1 -0.00016 0.00028 0.00022
Na2 -0.00023 -0.00052 -0.00036
Na3 -0.00006 -0.00002 0.00038
Na4 0.00016 -0.00001 -0.00047
Zn1 -0.00034 -0.00071 -0.00015
Zn2 0.00087 -0.00366 -0.00665
Zn3 0.00015 0.00003 -0.00021
Zn4 0.00100 -0.00131 -0.00048
Zn5 0.00544 0.00181 -0.00145
Zn6 0.00012 0.00007 0.00101
Zn7 0.00110 -0.00071 -0.00104
Zn8 0.00030 -0.00057 -0.00036
Zn9 -0.00016 0.00006 -0.00043
Zn10 0.00053 -0.00014 0.00030
Zn11 -0.00305 0.00083 0.01123
Zn12 0.00087 0.00100 0.00037
Ag1 -0.01134 -0.02996 0.01005
Ag2 -0.01716 -0.00181 -0.00399
Ag3 0.00044 -0.00021 0.00126
Au1 0.00114 0.00081 -0.00154
Au2 -0.00642 -0.03075 0.00557
Au3 -0.00096 -0.00073 0.00052
Au4 -0.00013 -0.00032 -0.00065
Au5 0.00228 0.00160 -0.00050
Au6 -0.00190 0.00067 -0.00026
Au7 -0.00004 0.00135 -0.00012
Au8 0.00031 0.00139 0.00172
Au9 0.00356 -0.00002 -0.00200
Au10 -0.00356 -0.00060 0.00277
Au11 0.00025 0.00104 0.00075
Au12 -0.00437 -0.00206 0.00183
Au13 0.00876 -0.00275 0.00583
Au14 -0.00040 -0.00099 0.00019
Au15 -0.00056 0.00000 0.00007
Au16 -0.00061 0.00059 -0.00074
Au17 0.00337 -0.00207 -0.00214
Au18 -0.00050 -0.00015 0.00153
Au19 -0.00013 0.00042 0.00085
Au20 -0.00050 0.00005 0.00097
Au21 0.00503 -0.01512 -0.02236
Au22 -0.00137 -0.00049 0.00100
Au23 -0.00002 0.00452 0.00472
Au24 0.00010 -0.00118 -0.00033
Au25 0.00966 -0.00334 0.00598
Au26 -0.00231 0.00028 -0.00050
Au27 -0.01561 -0.00154 -0.00791
Au28 0.01685 0.08692 0.00106
Au29 0.00099 0.00109 -0.00128
Au30 -0.00329 -0.00172 0.00051
Au31 0.00933 -0.00072 -0.00278
Au32 0.00097 -0.00095 -0.00034
Au33 0.00244 -0.00102 -0.00143
Au34 -0.00254 -0.00007 0.00159
Au35 0.00026 0.00074 -0.00056
Au36 -0.00169 -0.00016 -0.00033
Hg1 0.00062 0.00144 -0.00130
Hg2 0.00065 0.00022 -0.00039
Hg3 0.00362 -0.00132 -0.00209
Tl1 -0.00072 0.00120 0.00118
Tl2 -0.00108 -0.00069 0.00163

Au28 moved by 0.00408 0.00077 0.01441
Na1 -0.00011 0.00034 0.00027
Na2 0.00017 0.00000 -0.00028
Na3 0.00008 0.00042 0.00074
Na4 -0.00006 0.00000 -0.00007
Zn1 -0.00031 -0.00060 0.00018
Zn2 -0.00113 0.00671 0.00393
Zn3 -0.00009 0.00012 -0.00020
Zn4 -0.00024 0.00052 -0.00072
Zn5 -0.00255 -0.00009 -0.00443
Zn6 0.00028 0.00009 0.00127
Zn7 0.00107 -0.00083 -0.00087
Zn8 0.00080 -0.00047 0.00013
Zn9 -0.00003 -0.00009 0.00007
Zn10 0.00057 0.00069 0.00045
Zn11 -0.00891 -0.00942 0.02373
Zn12 0.00197 0.00126 0.00345
Ag1 -0.00452 -0.00447 -0.00334
Ag2 0.01615 0.00841 0.00517
Ag3 0.00040 -0.00038 0.00153
Au1 0.00123 0.00143 -0.00124
Au2 -0.00344 -0.00288 -0.00488
Au3 -0.00122 -0.00038 0.00040
Au4 -0.00060 0.00029 -0.00092
Au5 0.00184 0.00156 -0.00088
Au6 -0.00221 -0.00038 0.00023
Au7 -0.00020 0.00144 -0.00019
Au8 0.00036 0.00152 0.00134
Au9 0.00336 0.00040 -0.00197
Au10 -0.00345 -0.00043 0.00288
Au11 0.00005 -0.00178 -0.00167
Au12 -0.00166 -0.00130 -0.00021
Au13 0.01239 -0.01131 0.00773
Au14 -0.00028 -0.00102 0.00041
Au15 -0.00087 0.00003 0.00048
Au16 -0.00076 0.00115 -0.00119
Au17 0.00126 0.00071 -0.00273
Au18 -0.00084 -0.00039 0.00093
Au19 0.00021 0.00054 0.00122
Au20 -0.00083 -0.00012 0.00094
Au21 -0.00036 0.02155 0.01679
Au22 -0.00094 0.00036 0.00128
Au23 -0.00639 -0.00480 0.02584
Au24 -0.00016 -0.00107 0.00003
Au25 0.01149 -0.00914 0.00610
Au26 -0.00212 0.00006 -0.00020
Au27 0.01665 0.01086 0.00655
Au28 -0.02096 -0.00783 -0.08435
Au29 0.00329 0.00071 0.00438
Au30 -0.00286 -0.00146 -0.00024
Au31 -0.00661 0.00206 -0.00288
Au32 0.00148 -0.00151 -0.00088
Au33 0.00316 -0.00065 -0.00148
Au34 -0.00385 -0.00064 0.00244
Au35 0.00029 0.00079 -0.00104
Au36 -0.00127 -0.00036 -0.00101
Hg1 0.00033 0.00137 -0.00044
Hg2 0.00049 0.00046 -0.00160
Hg3 0.00233 -0.00206 -0.00341
Tl1 -0.00065 0.00086 0.00110
Tl2 -0.00123 -0.00082 0.00133

Au28 moved by -0.00408 -0.00077 -0.01441
Na1 -0.00021 0.00041 0.00014
Na2 -0.00002 -0.00026 -0.00030
Na3 -0.00008 -0.00007 0.00034
Na4 0.00035 -0.00013 -0.00067
Zn1 -0.00055 -0.00073 -0.00003
Zn2 0.00051 -0.00599 -0.00438
Zn3 0.00026 0.00038 -0.00036
Zn4 -0.00019 0.00048 0.00038
Zn5 0.00220 -0.00050 0.00402
Zn6 0.00003 0.00028 0.00067
Zn7 0.00021 -0.00052 -0.00086
Zn8 0.00005 -0.00076 -0.00014
Zn9 -0.00001 0.00040 -0.00143
Zn10 0.00070 0.00013 -0.00016
Zn11 0.00875 0.00974 -0.02536
Zn12 -0.00036 0.00024 -0.00160
Ag1 0.00115 0.00555 0.00311
Ag2 -0.01960 -0.00716 -0.00222
Ag3 0.00004 -0.00032 0.00110
Au1 0.00188 0.00009 -0.00086
Au2 0.00106 -0.00008 0.00671
Au3 -0.00116 -0.00042 0.00040
Au4 0.00172 -0.00171 0.00107
Au5 0.00229 0.00208 -0.00060
Au6 -0.00212 -0.00005 -0.00014
Au7 -0.00019 0.00136 0.00003
Au8 0.00065 0.00085 0.00152
Au9 0.00351 0.00024 -0.00185
Au10 -0.00362 -0.00052 0.00241
Au11 -0.00001 0.00154 0.00038
Au12 0.00020 -0.00017 0.00032
Au13 -0.01043 0.01101 -0.00835
Au14 -0.00072 -0.00072 -0.00044
Au15 -0.00086 -0.00009 -0.00022
Au16 0.00115 -0.00091 0.00097
Au17 0.00161 0.00094 -0.00086
Au18 -0.00034 -0.00011 0.00172
Au19 -0.00005 0.00005 0.00038
Au20 -0.00040 0.00049 0.00038
Au21 0.00415 -0.02322 -0.02106
Au22 -0.00118 -0.00018 0.00096
Au23 0.00841 0.00479 -0.02415
Au24 0.00012 -0.00082 -0.00069
Au25 -0.00966 0.00864 -0.00686
Au26 -0.00221 0.00008 -0.00038
Au27 -0.01724 -0.00815 -0.00611
Au28 0.02040 0.00769 0.08292
Au29 -0.00083 0.00004 -0.00565
Au30 -0.00353 -0.00192 0.00237
Au31 0.00716 -0.00185 0.00394
Au32 0.00105 -0.00079 -0.00066
Au33 0.00254 -0.00129 -0.00151
Au34 -0.00152 -0.00051 0.00124
Au35 0.00005 0.00094 -0.00011
Au36 0.00119 0.00057 -0.00076
Hg1 0.00053 0.00043 -0.00029
Hg2 0.00088 -0.00020 0.00105
Hg3 0.00394 -0.00132 -0.00188
Tl1 -0.00075 0.00136 0.00114
Tl2 -0.00087 0.00070 0.00124

Au29 moved by 0.01500 -0.00008 0.00011
Na1 -0.00008 0.00033 0.00023
Na2 0.00013 -0.00015 -0.00030
Na3 -0.00022 0.00390 -0.00066
Na4 0.00053 -0.00007 -0.00017
Zn1 -0.00010 -0.00058 0.00003
Zn2 -0.00016 0.00011 -0.00007
Zn3 0.00015 -0.00006 -0.00008
Zn4 -0.00027 0.00065 -0.00002
Zn5 0.00014 -0.00018 -0.00011
Zn6 0.00015 0.00023 0.00098
Zn7 0.00062 -0.00078 -0.00088
Zn8 0.00091 -0.00081 -0.00025
Zn9 -0.00294 0.00195 -0.00129
Zn10 0.01665 -0.01139 -0.00872
Zn11 0.01130 0.00729 0.00865
Zn12 -0.00226 0.00145 -0.00188
Ag1 -0.00170 0.00056 0.00001
Ag2 -0.00169 0.00226 0.00031
Ag3 0.00657 -0.00287 -0.00254
Au1 0.00164 0.00059 -0.00116
Au2 -0.00092 -0.00141 0.00096
Au3 -0.00108 -0.00042 0.00035
Au4 0.00105 -0.00287 -0.00011
Au5 0.00152 0.00292 -0.00172
Au6 -0.00211 -0.00023 0.00007
Au7 -0.00020 0.00137 -0.00016
Au8 0.00071 0.00177 0.00176
Au9 0.00311 0.00082 -0.00240
Au10 -0.00389 -0.00006 0.00234
Au11 0.00043 -0.00178 -0.00100
Au12 -0.00216 -0.00102 -0.00010
Au13 0.00098 0.00038 -0.00031
Au14 -0.00044 -0.00089 -0.00037
Au15 -0.00432 -0.00049 0.00006
Au16 -0.00040 0.00007 -0.00020
Au17 0.00071 0.00210 -0.00309
Au18 0.00088 0.00064 0.00060
Au19 -0.00335 -0.00034 0.00094
Au20 -0.00094 0.00015 0.00085
Au21 0.00829 -0.01088 0.00984
Au22 -0.00110 0.00008 0.00112
Au23 0.00209 0.00053 0.00204
Au24 0.00015 -0.00126 -0.00033
Au25 -0.00323 -0.00261 -0.00154
Au26 -0.00169 0.00007 -0.00151
Au27 -0.00052 0.00098 0.00024
Au28 -0.00005 -0.00012 0.00110
Au29 -0.05415 0.00752 -0.00448
Au30 0.00683 0.00499 -0.00592
Au31 0.00029 0.00025 0.00049
Au32 0.00162 -0.00127 -0.00132
Au33 0.00737 -0.00861 0.00617
Au34 0.00001 -0.00051 0.00224
Au35 0.00011 0.00040 -0.00082
Au36 0.00023 0.00000 -0.00043
Hg1 0.00048 0.00069 -0.00016
Hg2 0.01319 0.00805 0.00294
Hg3 0.00299 -0.00207 -0.00208
Tl1 -0.00077 0.00092 0.00064
Tl2 -0.00114 -0.00026 0.00121

Au29 moved by -0.01500 0.00008 -0.00011
Na1 -0.00024 0.00043 0.00017
Na2 0.00001 -0.00011 -0.00028
Na3 0.00025 -0.00355 0.00174
Na4 -0.00023 -0.00006 -0.00058
Zn1 -0.00076 -0.00075 0.00012
Zn2 -0.00040 0.00029 -0.00059
Zn3 0.00002 0.00057 -0.00047
Zn4 -0.00016 0.00037 -0.00031
Zn5 -0.00041 -0.00043 -0.00033
Zn6 0.00017 0.00014 0.00096
Zn7 0.00065 -0.00057 -0.00086
Zn8 -0.00004 -0.00042 0.00024
Zn9 0.00287 -0.00167 -0.00004
Zn10 -0.01446 0.01145 0.00847
Zn11 -0.01137 -0.00712 -0.00820
Zn12 0.00380 0.00004 0.00370
Ag1 -0.00166 0.00048 -0.00015
Ag2 -0.00105 -0.00071 0.00275
Ag3 -0.00663 0.00240 0.00546
Au1 0.00147 0.00092 -0.00094
Au2 -0.00142 -0.00143 0.00084
Au3 -0.00128 -0.00038 0.00046
Au4 0.00007 0.00144 0.00026
Au5 0.00260 0.00074 0.00023
Au6 -0.00222 -0.00019 0.00001
Au7 -0.00019 0.00144 -0.00001
Au8 0.00032 0.00064 0.00113
Au9 0.00375 -0.00017 -0.00142
Au10 -0.00318 -0.00090 0.00294
Au11 -0.00041 0.00153 -0.00029
Au12 0.00072 -0.00045 0.00016
Au13 0.00041 -0.00011 -0.00067
Au14 -0.00056 -0.00086 0.00034
Au15 0.00261 0.00045 0.00020
Au16 0.00080 0.00018 0.00001
Au17 0.00216 -0.00047 -0.00049
Au18 -0.00208 -0.00116 0.00208
Au19 0.00354 0.00093 0.00062
Au20 -0.00029 0.00023 0.00047
Au21 -0.00444 0.00995 -0.01268
Au22 -0.00102 0.00010 0.00113
Au23 0.00046 -0.00021 -0.00202
Au24 -0.00019 -0.00064 -0.00034
Au25 0.00566 0.00155 0.00103
Au26 -0.00263 0.00005 0.00090
Au27 -0.00087 0.00129 -0.00006
Au28 -0.00019 -0.00067 -0.00319
Au29 0.05566 -0.00630 0.00364
Au30 -0.01282 -0.00809 0.00771
Au31 0.00022 0.00000 0.00070
Au32 0.00091 -0.00102 -0.00021
Au33 -0.00189 0.00701 -0.00958
Au34 -0.00530 -0.00064 0.00147
Au35 0.00022 0.00133 -0.00032
Au36 -0.00030 0.00020 -0.00132
Hg1 0.00037 0.00110 -0.00056
Hg2 -0.01270 -0.00829 -0.00382
Hg3 0.00329 -0.00130 -0.00319
Tl1 -0.00065 0.00130 0.00159
Tl2 -0.00096 0.00012 0.00135

Au29 moved by 0.00260 0.01477 -0.00007
Na1 -0.00007 0.00038 0.00022
Na2 0.00009 -0.00020 -0.00043
Na3 0.00409 0.01199 -0.00368
Na4 0.00005 0.00005 -0.00037
Zn1 -0.00038 -0.00057 0.00029
Zn2 -0.00012 0.00031 -0.00036
Zn3 0.00019 0.00051 -0.00028
Zn4 -0.00023 0.00007 -0.00061
Zn5 -0.00010 -0.00010 -0.00034
Zn6 0.00005 0.00013 0.00115
Zn7 0.00053 -0.00073 -0.00088
Zn8 0.00004 -0.00054 -0.00011
Zn9 0.00192 0.01476 -0.00421
Zn10 -0.00828 0.00231 0.00385
Zn11 0.00940 0.00127 0.00592
Zn12 0.00084 -0.00264 -0.00092
Ag1 -0.00174 0.00057 -0.00042
Ag2 -0.00063 0.00026 0.00170
Ag3 -0.00191 -0.00131 0.00142
Au1 0.00144 0.00105 -0.00094
Au2 -0.00094 -0.00134 0.00073
Au3 -0.00104 -0.00015 0.00006
Au4 -0.00162 0.00235 0.00034
Au5 0.00318 0.00151 -0.00005
Au6 -0.00219 0.00009 0.00004
Au7 -0.00020 0.00176 -0.00009
Au8 0.00121 0.00188 0.00152
Au9 0.00398 0.00020 -0.00129
Au10 -0.00324 0.00086 0.00100
Au11 -0.00118 0.00316 -0.00026
Au12 -0.00133 -0.00109 -0.00010
Au13 0.00090 0.00043 -0.00084
Au14 -0.00044 -0.00071 -0.00006
Au15 -0.00157 -0.00069 -0.00048
Au16 -0.00002 0.00031 -0.00027
Au17 0.00250 0.00035 -0.00097
Au18 0.00016 0.00013 0.00126
Au19 0.00042 0.00968 0.00798
Au20 -0.00060 0.00003 0.00071
Au21 -0.00267 0.00292 -0.00672
Au22 -0.00116 0.00034 0.00097
Au23 0.00183 -0.00006 0.00085
Au24 -0.00023 -0.00241 -0.00008
Au25 -0.00459 0.01824 0.02493
Au26 -0.00195 -0.00019 -0.00051
Au27 -0.00086 0.00111 0.00050
Au28 0.00012 -0.00110 -0.00039
Au29 -0.00179 -0.06783 -0.01861
Au30 0.00473 -0.00010 -0.00367
Au31 0.00037 0.00008 0.00028
Au32 0.00133 -0.00113 -0.00080
Au33 -0.00507 0.00189 -0.00767
Au34 -0.00232 -0.00090 0.00172
Au35 -0.00005 0.00065 -0.00067
Au36 -0.00008 0.00031 -0.00047
Hg1 0.00053 0.00140 -0.00039
Hg2 0.00847 0.00146 0.00087
Hg3 0.00289 -0.00174 -0.00217
Tl1 -0.00149 0.00114 0.00119
Tl2 -0.00122 -0.00039 0.00061

Au29 moved by -0.00260 -0.01477 0.00007
Na1 -0.00025 0.00038 0.00018
Na2 0.00005 -0.00007 -0.00014
Na3 -0.00432 -0.01229 0.00501
Na4 0.00025 -0.00017 -0.00037
Zn1 -0.00048 -0.00076 -0.00014
Zn2 -0.00045 0.00008 -0.00030
Zn3 -0.00001 0.00000 -0.00027
Zn4 -0.00020 0.00095 0.00029
Zn5 -0.00019 -0.00052 -0.00011
Zn6 0.00026 0.00024 0.00080
Zn7 0.00073 -0.00062 -0.00086
Zn8 0.00083 -0.00068 0.00011
Zn9 -0.00180 -0.01324 0.00261
Zn10 0.00979 -0.00147 -0.00363
Zn11 -0.00976 -0.00153 -0.00576
Zn12 0.00075 0.00411 0.00273
Ag1 -0.00162 0.00047 0.00028
Ag2 -0.00213 0.00133 0.00135
Ag3 0.00237 0.00059 0.00120
Au1 0.00167 0.00047 -0.00116
Au2 -0.00139 -0.00149 0.00108
Au3 -0.00132 -0.00064 0.00072
Au4 0.00270 -0.00374 -0.00019
Au5 0.00095 0.00214 -0.00144
Au6 -0.00214 -0.00051 0.00005
Au7 -0.00020 0.00105 -0.00007
Au8 -0.00017 0.00053 0.00137
Au9 0.00288 0.00044 -0.00254
Au10 -0.00384 -0.00179 0.00424
Au11 0.00123 -0.00345 -0.00103
Au12 -0.00011 -0.00037 0.00018
Au13 0.00049 -0.00018 -0.00013
Au14 -0.00057 -0.00104 0.00002
Au15 -0.00016 0.00063 0.00073
Au16 0.00044 -0.00008 0.00006
Au17 0.00037 0.00126 -0.00261
Au18 -0.00135 -0.00063 0.00141
Au19 -0.00028 -0.00972 -0.00703
Au20 -0.00063 0.00036 0.00061
Au21 0.00642 -0.00346 0.00355
Au22 -0.00096 -0.00016 0.00128
Au23 0.00071 0.00039 -0.00082
Au24 0.00018 0.00047 -0.00058
Au25 0.00668 -0.01845 -0.02408
Au26 -0.00239 0.00032 -0.00007
Au27 -0.00054 0.00116 -0.00032
Au28 -0.00036 0.00030 -0.00171
Au29 0.00407 0.06780 0.01696
Au30 -0.01088 -0.00328 0.00563
Au31 0.00015 0.00017 0.00091
Au32 0.00120 -0.00116 -0.00073
Au33 0.01048 -0.00377 0.00442
Au34 -0.00307 -0.00025 0.00199
Au35 0.00038 0.00107 -0.00048
Au36 0.00000 -0.00009 -0.00127
Hg1 0.00032 0.00039 -0.00033
Hg2 -0.00741 -0.00121 -0.00149
Hg3 0.00339 -0.00163 -0.00311
Tl1 0.00008 0.00107 0.00104
Tl2 -0.00088 0.00026 0.00197

Au29 moved by 0.00408 0.00077 0.01441
Na1 -0.00009 0.00036 0.00022
Na2 0.00014 -0.00027 -0.00030
Na3 -0.00113 -0.00204 0.00031
Na4 0.00044 -0.00017 -0.00030
Zn1 -0.00030 -0.00050 0.00019
Zn2 -0.00039 0.00017 0.00006
Zn3 -0.00007 0.00009 -0.00011
Zn4 -0.00032 -0.00010 -0.00050
Zn5 0.00003 -0.00033 -0.00008
Zn6 0.00027 0.00024 0.00101
Zn7 0.00092 -0.00063 -0.00096
Zn8 0.00087 -0.00067 -0.00021
Zn9 -0.00108 -0.00025 -0.00387
Zn10 -0.00456 0.00270 -0.00230
Zn11 0.01218 0.00611 0.00434
Zn12 -0.00267 -0.00120 0.01940
Ag1 -0.00173 0.00055 0.00030
Ag2 -0.00466 -0.00229 0.00715
Ag3 -0.00187 -0.00063 -0.00049
Au1 0.00165 0.00086 -0.00097
Au2 -0.00069 -0.00169 0.00104
Au3 -0.00115 -0.00039 0.00053
Au4 0.00039 -0.00093 -0.00087
Au5 0.00073 0.00314 -0.00155
Au6 -0.00212 -0.00015 0.00037
Au7 -0.00010 0.00133 -0.00033
Au8 0.00046 0.00138 0.00148
Au9 0.00281 0.00147 -0.00229
Au10 -0.00401 -0.00164 0.00354
Au11 -0.00010 -0.00037 -0.00120
Au12 -0.00113 -0.00108 -0.00055
Au13 0.00082 0.00014 -0.00050
Au14 -0.00043 -0.00090 0.00021
Au15 -0.00178 -0.00062 -0.00020
Au16 0.00002 -0.00028 -0.00021
Au17 0.00003 0.00193 -0.00273
Au18 -0.00078 -0.00024 0.00131
Au19 0.00121 0.01291 0.00831
Au20 -0.00069 -0.00009 0.00092
Au21 0.01055 -0.01112 0.00645
Au22 -0.00118 0.00003 0.00145
Au23 0.00306 0.00097 0.00369
Au24 -0.00020 -0.00067 -0.00019
Au25 -0.00391 0.02260 0.02091
Au26 -0.00289 0.00043 0.00025
Au27 -0.00039 0.00176 -0.00112
Au28 0.00181 0.00002 0.00405
Au29 -0.01688 -0.01885 -0.07122
Au30 -0.00662 -0.00356 0.00044
Au31 0.00043 0.00005 0.00090
Au32 0.00090 -0.00119 -0.00044
Au33 0.01244 -0.01060 0.00574
Au34 -0.00185 -0.00089 0.00175
Au35 0.00003 0.00063 -0.00086
Au36 0.00027 0.00024 -0.00131
Hg1 0.00025 0.00064 -0.00030
Hg2 0.01122 0.00476 0.00011
Hg3 0.00324 -0.00147 -0.00255
Tl1 -0.00016 0.00110 0.00086
Tl2 -0.00127 -0.00083 0.00122

Au29 moved by -0.00408 -0.00077 -0.01441
Na1 -0.00024 0.00040 0.00018
Na2 0.00000 0.00000 -0.00028
Na3 0.00113 0.00240 0.00074
Na4 -0.00015 0.00004 -0.00044
Zn1 -0.00056 -0.00083 -0.00005
Zn2 -0.00017 0.00022 -0.00073
Zn3 0.00025 0.00042 -0.00044
Zn4 -0.00011 0.00112 0.00016
Zn5 -0.00030 -0.00029 -0.00035
Zn6 0.00004 0.00013 0.00094
Zn7 0.00035 -0.00072 -0.00077
Zn8 0.00000 -0.00056 0.00021
Zn9 0.00103 0.00050 0.00254
Zn10 0.00583 -0.00185 0.00269
Zn11 -0.01227 -0.00607 -0.00420
Zn12 0.00456 0.00285 -0.01909
Ag1 -0.00162 0.00049 -0.00044
Ag2 0.00170 0.00372 -0.00365
Ag3 0.00231 -0.00006 0.00311
Au1 0.00145 0.00066 -0.00112
Au2 -0.00163 -0.00114 0.00076
Au3 -0.00122 -0.00041 0.00028
Au4 0.00075 -0.00051 0.00102
Au5 0.00340 0.00050 0.00007
Au6 -0.00221 -0.00027 -0.00028
Au7 -0.00030 0.00147 0.00017
Au8 0.00056 0.00100 0.00139
Au9 0.00406 -0.00083 -0.00153
Au10 -0.00306 0.00071 0.00173
Au11 0.00012 0.00012 -0.00009
Au12 -0.00031 -0.00038 0.00063
Au13 0.00057 0.00014 -0.00049
Au14 -0.00058 -0.00084 -0.00025
Au15 0.00005 0.00056 0.00045
Au16 0.00038 0.00052 0.00000
Au17 0.00284 -0.00031 -0.00085
Au18 -0.00039 -0.00025 0.00134
Au19 -0.00107 -0.01303 -0.00713
Au20 -0.00054 0.00047 0.00041
Au21 -0.00643 0.01007 -0.00937
Au22 -0.00093 0.00014 0.00080
Au23 -0.00056 -0.00066 -0.00375
Au24 0.00016 -0.00123 -0.00049
Au25 0.00597 -0.02230 -0.02031
Au26 -0.00143 -0.00029 -0.00084
Au27 -0.00102 0.00050 0.00133
Au28 -0.00201 -0.00081 -0.00606
Au29 0.01923 0.01887 0.07010
Au30 0.00019 0.00014 0.00175
Au31 0.00007 0.00018 0.00031
Au32 0.00162 -0.00110 -0.00109
Au33 -0.00731 0.00920 -0.00913
Au34 -0.00353 -0.00025 0.00195
Au35 0.00031 0.00110 -0.00028
Au36 -0.00035 -0.00004 -0.00045
Hg1 0.00060 0.00115 -0.00042
Hg2 -0.01021 -0.00465 -0.00066
Hg3 0.00304 -0.00190 -0.00273
Tl1 -0.00125 0.00112 0.00136
Tl2 -0.00083 0.00070 0.00136

Au30 moved by 0.01500 -0.00008 0.00011
Na1 -0.00038 0.00308 -0.00068
Na2 0.00008 -0.00017 -0.00030
Na3 0.00010 0.00012 0.00057
Na4 0.00506 -0.00165 -0.00285
Zn1 -0.00045 -0.00049 0.00007
Zn2 -0.00011 0.00026 -0.00023
Zn3 0.00066 0.00027 -0.00051
Zn4 -0.00015 0.00050 -0.00013
Zn5 -0.00008 -0.00038 -0.00004
Zn6 0.00038 0.00012 0.00086
Zn7 0.00070 -0.00062 -0.00063
Zn8 0.00051 -0.00094 0.00016
Zn9 0.01628 -0.01374 -0.00999
Zn10 -0.00308 0.00330 -0.00069
Zn11 -0.00363 0.00069 -0.00323
Zn12 0.01520 0.00985 0.01195
Ag1 -0.00154 0.00048 -0.00023
Ag2 -0.00149 0.00057 0.00214
Ag3 -0.00054 0.00020 0.00113
Au1 0.00135 0.00020 -0.00126
Au2 -0.00097 -0.00106 0.00124
Au3 -0.00168 -0.00008 0.00045
Au4 -0.00179 -0.00075 0.00015
Au5 0.00314 0.00200 -0.00078
Au6 -0.00281 0.00104 -0.00114
Au7 -0.00083 0.00128 0.00002
Au8 -0.00261 0.00039 0.00126
Au9 0.00356 0.00017 -0.00186
Au10 0.00141 -0.00952 0.01244
Au11 0.00020 -0.00043 -0.00060
Au12 -0.00005 -0.00024 0.00140
Au13 0.00108 0.00017 -0.00049
Au14 -0.00065 -0.00106 -0.00015
Au15 -0.00036 -0.00216 -0.00035
Au16 0.00031 0.00008 -0.00017
Au17 0.00151 0.00078 -0.00181
Au18 -0.00121 0.00083 0.00031
Au19 0.00057 0.00116 0.00118
Au20 -0.00049 0.00027 0.00041
Au21 0.00173 0.00016 -0.00206
Au22 -0.00145 0.00065 0.00064
Au23 0.00015 -0.00060 -0.00050
Au24 0.00039 -0.00213 -0.00073
Au25 0.00185 -0.00073 -0.00170
Au26 -0.00450 -0.00087 -0.00012
Au27 -0.00030 0.00144 0.00189
Au28 0.00002 -0.00032 -0.00074
Au29 0.01087 0.00637 -0.00708
Au30 -0.05822 0.00344 -0.00297
Au31 0.00042 0.00011 0.00021
Au32 0.00150 -0.00093 -0.00086
Au33 0.00564 -0.00099 -0.00106
Au34 0.00193 -0.00663 0.00685
Au35 0.00069 0.00072 0.00052
Au36 -0.00023 -0.00023 -0.00099
Hg1 0.00024 0.00065 -0.00055
Hg2 0.00039 0.00004 -0.00067
Hg3 0.00264 -0.00094 -0.00240
Tl1 0.01018 0.00651 0.00311
Tl2 -0.00117 -0.00024 0.00155

Au30 moved by -0.01500 0.00008 -0.00011
Na1 0.00003 -0.00232 0.00107
Na2 0.00006 -0.00010 -0.00027
Na3 -0.00011 0.00023 0.00051
Na4 -0.00450 0.00143 0.00198
Zn1 -0.00041 -0.00085 0.00008
Zn2 -0.00047 0.00012 -0.00043
Zn3 -0.00051 0.00025 -0.00004
Zn4 -0.00029 0.00051 -0.00022
Zn5 -0.00021 -0.00023 -0.00041
Zn6 -0.00007 0.00025 0.00109
Zn7 0.00056 -0.00074 -0.00112
Zn8 0.00035 -0.00028 -0.00016
Zn9 -0.01732 0.01497 0.00926
Zn10 0.00439 -0.00240 0.00099
Zn11 0.00292 -0.00101 0.00309
Zn12 -0.01447 -0.00895 -0.01089
Ag1 -0.00182 0.00056 0.00009
Ag2 -0.00126 0.00099 0.00088
Ag3 0.00098 -0.00089 0.00149
Au1 0.00176 0.00131 -0.00083
Au2 -0.00137 -0.00177 0.00057
Au3 -0.00071 -0.00073 0.00034
Au4 0.00287 -0.00070 -0.00001
Au5 0.00100 0.00166 -0.00071
Au6 -0.00150 -0.00146 0.00123
Au7 0.00043 0.00152 -0.00019
Au8 0.00359 0.00198 0.00165
Au9 0.00330 0.00047 -0.00197
Au10 -0.00873 0.00896 -0.00758
Au11 -0.00017 0.00018 -0.00069
Au12 -0.00138 -0.00122 -0.00131
Au13 0.00031 0.00009 -0.00048
Au14 -0.00036 -0.00068 0.00011
Au15 -0.00139 0.00210 0.00060
Au16 0.00008 0.00015 -0.00004
Au17 0.00136 0.00084 -0.00177
Au18 0.00002 -0.00133 0.00236
Au19 -0.00043 -0.00061 0.00040
Au20 -0.00074 0.00011 0.00092
Au21 0.00183 -0.00063 -0.00127
Au22 -0.00066 -0.00048 0.00161
Au23 0.00241 0.00093 0.00054
Au24 -0.00042 0.00023 0.00006
Au25 0.00050 -0.00026 0.00132
Au26 0.00012 0.00105 -0.00038
Au27 -0.00109 0.00083 -0.00170
Au28 -0.00025 -0.00048 -0.00134
Au29 -0.00878 -0.00587 0.00622
Au30 0.05345 -0.00725 0.00483
Au31 0.00009 0.00011 0.00097
Au32 0.00102 -0.00136 -0.00068
Au33 -0.00007 -0.00096 -0.00195
Au34 -0.00712 0.00518 -0.00282
Au35 -0.00036 0.00101 -0.00166
Au36 0.00015 0.00044 -0.00078
Hg1 0.00061 0.00116 -0.00016
Hg2 0.00099 0.00022 0.00013
Hg3 0.00362 -0.00244 -0.00288
Tl1 -0.01095 -0.00394 -0.00066
Tl2 -0.00093 0.00011 0.00103

Au30 moved by 0.00260 0.01477 -0.00007
Na1 0.00295 0.00947 -0.00296
Na2 -0.00005 -0.00005 -0.00050
Na3 0.00011 0.00022 0.00050
Na4 -0.00063 -0.00049 -0.00003
Zn1 -0.00047 -0.00076 0.00023
Zn2 -0.00015 0.00044 -0.00038
Zn3 -0.00021 0.00049 -0.00043
Zn4 -0.00023 0.00048 -0.00003
Zn5 -0.00006 -0.00007 -0.00036
Zn6 0.00016 0.00032 0.00107
Zn7 0.00060 -0.00113 -0.00121
Zn8 0.00045 -0.00034 -0.00019
Zn9 -0.01216 0.00459 0.00428
Zn10 0.00336 0.02418 -0.00479
Zn11 -0.00014 -0.00390 -0.00243
Zn12 0.01290 0.00316 0.00889
Ag1 -0.00160 0.00034 -0.00061
Ag2 -0.00158 0.00081 0.00194
Ag3 -0.00041 -0.00042 0.00118
Au1 0.00156 0.00046 -0.00098
Au2 -0.00100 -0.00124 0.00077
Au3 -0.00157 -0.00007 0.00034
Au4 0.00071 -0.00105 -0.00035
Au5 0.00268 0.00212 -0.00060
Au6 -0.00103 -0.00057 0.00087
Au7 -0.00025 0.00117 -0.00008
Au8 0.00102 0.00685 0.00533
Au9 0.00338 0.00022 -0.00182
Au10 -0.00755 0.00239 -0.00207
Au11 -0.00017 -0.00173 -0.00020
Au12 -0.00039 -0.00092 0.00043
Au13 0.00081 0.00016 -0.00073
Au14 -0.00065 -0.00056 0.00002
Au15 -0.00313 0.00280 0.00057
Au16 0.00029 0.00024 -0.00049
Au17 0.00155 0.00120 -0.00180
Au18 0.00055 -0.00059 0.00198
Au19 0.00123 0.00153 0.00097
Au20 -0.00086 0.00061 0.00062
Au21 0.00203 0.00125 -0.00329
Au22 -0.00069 -0.00008 0.00163
Au23 0.00036 -0.00025 -0.00014
Au24 -0.00106 0.00201 0.00002
Au25 0.00116 -0.00076 -0.00049
Au26 -0.00750 0.01023 0.01616
Au27 -0.00039 0.00048 0.00057
Au28 -0.00026 -0.00033 -0.00070
Au29 0.00934 0.00189 -0.00543
Au30 -0.00754 -0.06480 -0.00991
Au31 0.00041 0.00028 0.00054
Au32 0.00145 -0.00108 -0.00080
Au33 0.00314 -0.00143 -0.00164
Au34 -0.00990 0.00116 -0.00265
Au35 0.00007 0.00110 0.00042
Au36 -0.00033 0.00005 -0.00111
Hg1 0.00030 0.00018 -0.00135
Hg2 0.00010 0.00026 -0.00027
Hg3 0.00406 -0.00278 -0.00221
Tl1 0.00624 0.00201 0.00244
Tl2 -0.00104 0.00030 0.00122

Au30 moved by -0.00260 -0.01477 0.00007
Na1 -0.00310 -0.00822 0.00318
Na2 0.00019 -0.00022 -0.00008
Na3 -0.00011 0.00013 0.00057
Na4 0.00092 0.00036 -0.00070
Zn1 -0.00039 -0.00057 -0.00007
Zn2 -0.00041 -0.00005 -0.00027
Zn3 0.00037 0.00002 -0.00012
Zn4 -0.00021 0.00053 -0.00031
Zn5 -0.00023 -0.00054 -0.00008
Zn6 0.00016 0.00005 0.00087
Zn7 0.00067 -0.00023 -0.00054
Zn8 0.00041 -0.00090 0.00019
Zn9 0.01176 -0.00426 -0.00549
Zn10 -0.00231 -0.02535 0.00548
Zn11 -0.00061 0.00362 0.00226
Zn12 -0.01178 -0.00170 -0.00743
Ag1 -0.00176 0.00070 0.00047
Ag2 -0.00118 0.00076 0.00108
Ag3 0.00085 -0.00028 0.00144
Au1 0.00156 0.00107 -0.00112
Au2 -0.00134 -0.00158 0.00103
Au3 -0.00082 -0.00073 0.00046
Au4 0.00040 -0.00038 0.00049
Au5 0.00145 0.00154 -0.00089
Au6 -0.00330 0.00017 -0.00079
Au7 -0.00013 0.00163 -0.00008
Au8 0.00001 -0.00406 -0.00205
Au9 0.00349 0.00043 -0.00203
Au10 0.00030 -0.00327 0.00719
Au11 0.00021 0.00153 -0.00110
Au12 -0.00104 -0.00055 -0.00034
Au13 0.00056 0.00010 -0.00025
Au14 -0.00035 -0.00117 -0.00005
Au15 0.00143 -0.00288 -0.00032
Au16 0.00010 -0.00002 0.00030
Au17 0.00133 0.00043 -0.00178
Au18 -0.00173 0.00009 0.00069
Au19 -0.00111 -0.00100 0.00060
Au20 -0.00037 -0.00023 0.00070
Au21 0.00152 -0.00175 0.00000
Au22 -0.00143 0.00026 0.00061
Au23 0.00219 0.00058 0.00018
Au24 0.00100 -0.00387 -0.00069
Au25 0.00120 -0.00022 0.00009
Au26 0.00335 -0.01056 -0.01759
Au27 -0.00100 0.00180 -0.00037
Au28 0.00002 -0.00046 -0.00138
Au29 -0.00709 -0.00114 0.00440
Au30 0.00178 0.06296 0.01228
Au31 0.00010 -0.00005 0.00065
Au32 0.00108 -0.00122 -0.00073
Au33 0.00255 -0.00052 -0.00137
Au34 0.00473 -0.00233 0.00654
Au35 0.00026 0.00063 -0.00157
Au36 0.00026 0.00015 -0.00065
Hg1 0.00055 0.00161 0.00061
Hg2 0.00127 -0.00001 -0.00026
Hg3 0.00222 -0.00060 -0.00308
Tl1 -0.00739 0.00023 -0.00014
Tl2 -0.00106 -0.00042 0.00135

Au30 moved by 0.00408 0.00077 0.01441
Na1 -0.00108 -0.00139 -0.00017
Na2 0.00005 -0.00030 -0.00007
Na3 0.00007 0.00013 0.00055
Na4 -0.00055 0.00009 -0.00070
Zn1 -0.00041 -0.00066 0.00007
Zn2 -0.00030 0.00027 -0.00009
Zn3 0.00069 0.00009 -0.00051
Zn4 -0.00014 0.00061 0.00000
Zn5 -0.00028 -0.00043 0.00023
Zn6 0.00024 0.00019 0.00114
Zn7 0.00064 -0.00132 -0.00125
Zn8 0.00031 -0.00096 0.00027
Zn9 -0.00626 0.00335 -0.00342
Zn10 -0.00096 -0.00115 -0.00371
Zn11 -0.00416 -0.00228 0.02617
Zn12 0.01622 0.00866 0.00774
Ag1 -0.00156 0.00019 -0.00013
Ag2 -0.00124 0.00075 0.00142
Ag3 0.00018 -0.00023 0.00138
Au1 0.00154 0.00050 -0.00087
Au2 -0.00105 -0.00153 0.00092
Au3 -0.00139 -0.00068 0.00037
Au4 0.00032 -0.00099 -0.00020
Au5 0.00188 0.00172 -0.00031
Au6 -0.00351 0.00086 -0.00101
Au7 -0.00026 0.00107 0.00016
Au8 0.00192 0.00989 0.00519
Au9 0.00349 0.00070 -0.00206
Au10 0.00344 -0.00969 0.00898
Au11 -0.00008 0.00031 -0.00053
Au12 0.00096 0.00022 0.00312
Au13 0.00089 -0.00013 -0.00041
Au14 -0.00066 -0.00076 0.00002
Au15 -0.00111 -0.00007 -0.00083
Au16 0.00033 0.00030 0.00001
Au17 0.00132 0.00092 -0.00136
Au18 -0.00208 0.00081 0.00044
Au19 0.00011 0.00055 0.00084
Au20 -0.00054 0.00016 0.00061
Au21 0.00152 -0.00169 -0.00068
Au22 -0.00165 0.00123 0.00074
Au23 0.00051 -0.00013 -0.00055
Au24 -0.00015 -0.00110 -0.00078
Au25 0.00017 -0.00016 0.00037
Au26 -0.00714 0.01477 0.01386
Au27 0.00121 0.00173 0.00503
Au28 0.00038 0.00007 -0.00241
Au29 -0.00227 -0.00128 -0.00125
Au30 -0.02117 -0.01381 -0.06191
Au31 0.00028 -0.00012 0.00066
Au32 0.00169 -0.00128 -0.00082
Au33 0.00364 -0.00122 -0.00157
Au34 0.00676 -0.00872 0.00715
Au35 0.00096 0.00119 -0.00158
Au36 -0.00032 -0.00006 -0.00101
Hg1 0.00030 -0.00007 -0.00076
Hg2 0.00096 0.00018 -0.00057
Hg3 -0.00034 -0.00434 0.00122
Tl1 0.00890 0.00541 0.00140
Tl2 -0.00121 -0.00034 0.00150

Au30 moved by -0.00408 -0.00077 -0.01441
Na1 0.00075 0.00215 0.00059
Na2 0.00009 0.00004 -0.00051
Na3 -0.00007 0.00022 0.00052
Na4 0.00084 -0.00023 -0.00003
Zn1 -0.00045 -0.00068 0.00008
Zn2 -0.00029 0.00013 -0.00057
Zn3 -0.00052 0.00042 -0.00004
Zn4 -0.00029 0.00039 -0.00034
Zn5 0.00000 -0.00019 -0.00065
Zn6 0.00008 0.00018 0.00081
Zn7 0.00062 -0.00004 -0.00049
Zn8 0.00055 -0.00027 -0.00027
Zn9 0.00625 -0.00309 0.00196
Zn10 0.00223 0.00211 0.00399
Zn11 0.00307 0.00180 -0.02433
Zn12 -0.01553 -0.00765 -0.00632
Ag1 -0.00180 0.00085 -0.00001
Ag2 -0.00151 0.00082 0.00161
Ag3 0.00027 -0.00047 0.00125
Au1 0.00157 0.00103 -0.00123
Au2 -0.00128 -0.00131 0.00090
Au3 -0.00098 -0.00012 0.00043
Au4 0.00079 -0.00044 0.00036
Au5 0.00224 0.00193 -0.00117
Au6 -0.00081 -0.00128 0.00110
Au7 -0.00012 0.00174 -0.00033
Au8 -0.00089 -0.00707 -0.00207
Au9 0.00338 -0.00006 -0.00177
Au10 -0.01101 0.00925 -0.00406
Au11 0.00010 -0.00056 -0.00075
Au12 -0.00235 -0.00167 -0.00296
Au13 0.00048 0.00039 -0.00056
Au14 -0.00034 -0.00099 -0.00005
Au15 -0.00064 0.00002 0.00109
Au16 0.00007 -0.00007 -0.00021
Au17 0.00155 0.00072 -0.00224
Au18 0.00089 -0.00130 0.00222
Au19 0.00004 0.00002 0.00075
Au20 -0.00069 0.00024 0.00071
Au21 0.00203 0.00119 -0.00263
Au22 -0.00047 -0.00105 0.00150
Au23 0.00203 0.00046 0.00059
Au24 0.00011 -0.00080 0.00012
Au25 0.00217 -0.00083 -0.00076
Au26 0.00303 -0.01562 -0.01525
Au27 -0.00264 0.00054 -0.00494
Au28 -0.00060 -0.00086 0.00031
Au29 0.00481 0.00208 0.00000
Au30 0.01534 0.01126 0.06352
Au31 0.00023 0.00036 0.00053
Au32 0.00084 -0.00101 -0.00074
Au33 0.00204 -0.00074 -0.00143
Au34 -0.01166 0.00713 -0.00313
Au35 -0.00063 0.00054 0.00046
Au36 0.00024 0.00027 -0.00075
Hg1 0.00055 0.00186 0.00003
Hg2 0.00042 0.00008 0.00003
Hg3 0.00678 0.00108 -0.00676
Tl1 -0.01003 -0.00306 0.00083
Tl2 -0.00089 0.00021 0.00108

Au31 moved by 0.01500 -0.00008 0.00011
Na1 0.00000 0.00023 0.00003
Na2 0.00034 -0.00044 -0.00030
Na3 0.00000 0.00013 0.00053
Na4 -0.00083 0.00066 -0.00490
Zn1 -0.00042 -0.00115 0.00024
Zn2 0.02679 0.01288 0.01228
Zn3 0.00004 0.00037 -0.00011
Zn4 -0.00303 0.00630 -0.00241
Zn5 -0.00100 -0.00031 -0.00050
Zn6 0.00034 -0.00006 0.00107
Zn7 0.00117 -0.00026 -0.00073
Zn8 0.00072 -0.00054 0.00001
Zn9 0.00013 0.00018 -0.00062
Zn10 0.00073 0.00043 0.00037
Zn11 0.00012 -0.00023 -0.00042
Zn12 0.00113 0.00099 0.00088
Ag1 -0.00176 -0.00045 -0.00020
Ag2 -0.00416 0.00113 0.00226
Ag3 0.00017 -0.00019 0.00253
Au1 0.00163 0.00065 -0.00098
Au2 0.00303 0.00136 -0.00170
Au3 -0.00100 -0.00036 0.00026
Au4 0.00054 -0.00036 0.00026
Au5 -0.00163 0.00283 0.00132
Au6 -0.00193 0.00061 -0.00001
Au7 -0.00085 0.00231 -0.00098
Au8 0.00068 0.00108 0.00155
Au9 0.00400 -0.00108 -0.00203
Au10 -0.00632 -0.00084 0.00263
Au11 -0.00040 0.00026 -0.00112
Au12 -0.00072 -0.00066 0.00036
Au13 0.00085 0.00023 -0.00031
Au14 -0.00037 -0.00082 -0.00009
Au15 -0.00089 -0.00012 -0.00015
Au16 0.00035 -0.00008 -0.00010
Au17 0.00154 0.00071 -0.00180
Au18 -0.00073 -0.00024 0.00138
Au19 -0.00060 0.00118 -0.00038
Au20 -0.00067 0.00014 0.00059
Au21 0.00154 -0.00030 -0.00179
Au22 -0.00088 -0.00042 0.00078
Au23 0.00528 -0.00944 0.00970
Au24 0.00013 -0.00107 -0.00055
Au25 -0.00182 0.00110 -0.00638
Au26 0.00026 0.00146 -0.00206
Au27 -0.00114 0.00130 0.00031
Au28 0.01993 -0.01354 -0.01344
Au29 0.00128 0.00049 -0.00042
Au30 -0.00303 -0.00156 0.00104
Au31 -0.07892 -0.00320 0.00326
Au32 0.01701 0.00880 0.00741
Au33 0.00330 -0.00062 0.00036
Au34 -0.00253 -0.00070 0.00178
Au35 0.00381 -0.00613 0.00650
Au36 -0.00135 0.00516 -0.00412
Hg1 0.00049 0.00087 -0.00015
Hg2 0.00070 0.00012 0.00005
Hg3 0.02079 -0.00982 -0.01357
Tl1 -0.00067 0.00125 0.00115
Tl2 -0.00118 -0.00015 0.00143

Au31 moved by -0.01500 0.00008 -0.00011
Na1 -0.00032 0.00053 0.00038
Na2 -0.00021 0.00019 -0.00028
Na3 0.00000 0.00022 0.00055
Na4 0.00118 -0.00078 0.00414
Zn1 -0.00044 -0.00019 -0.00009
Zn2 -0.02563 -0.01165 -0.01199
Zn3 0.00014 0.00013 -0.00044
Zn4 0.00251 -0.00531 0.00208
Zn5 0.00071 -0.00032 0.00004
Zn6 -0.00003 0.00044 0.00087
Zn7 0.00010 -0.00109 -0.00101
Zn8 0.00014 -0.00068 -0.00001
Zn9 -0.00018 0.00013 -0.00074
Zn10 0.00054 0.00040 -0.00006
Zn11 -0.00087 -0.00009 0.00030
Zn12 0.00047 0.00051 0.00092
Ag1 -0.00160 0.00150 0.00006
Ag2 0.00143 0.00045 0.00078
Ag3 0.00027 -0.00051 0.00009
Au1 0.00148 0.00087 -0.00110
Au2 -0.00535 -0.00414 0.00345
Au3 -0.00137 -0.00044 0.00053
Au4 0.00059 -0.00107 -0.00011
Au5 0.00575 0.00078 -0.00285
Au6 -0.00240 -0.00100 0.00010
Au7 0.00045 0.00051 0.00081
Au8 0.00033 0.00128 0.00132
Au9 0.00288 0.00175 -0.00179
Au10 -0.00074 -0.00012 0.00263
Au11 0.00043 -0.00050 -0.00017
Au12 -0.00072 -0.00080 -0.00028
Au13 0.00055 0.00003 -0.00066
Au14 -0.00064 -0.00091 0.00005
Au15 -0.00084 0.00007 0.00041
Au16 0.00005 0.00030 -0.00010
Au17 0.00132 0.00091 -0.00178
Au18 -0.00046 -0.00026 0.00128
Au19 0.00076 -0.00060 0.00197
Au20 -0.00055 0.00025 0.00073
Au21 0.00205 -0.00017 -0.00155
Au22 -0.00124 0.00060 0.00146
Au23 -0.00252 0.00936 -0.00926
Au24 -0.00017 -0.00083 -0.00013
Au25 0.00407 -0.00207 0.00602
Au26 -0.00461 -0.00135 0.00151
Au27 -0.00023 0.00098 -0.00012
Au28 -0.01895 0.01192 0.01063
Au29 0.00122 0.00028 -0.00077
Au30 -0.00336 -0.00182 0.00109
Au31 0.07877 0.00360 -0.00238
Au32 -0.01570 -0.01178 -0.00953
Au33 0.00239 -0.00133 -0.00335
Au34 -0.00285 -0.00044 0.00191
Au35 -0.00366 0.00820 -0.00798
Au36 0.00134 -0.00506 0.00242
Hg1 0.00036 0.00092 -0.00057
Hg2 0.00066 0.00014 -0.00059
Hg3 -0.01565 0.00709 0.00893
Tl1 -0.00074 0.00097 0.00108
Tl2 -0.00092 0.00003 0.00115

Au31 moved by 0.00260 0.01477 -0.00007
Na1 -0.00023 0.00054 0.00047
Na2 -0.00018 -0.00013 -0.00033
Na3 -0.00003 0.00051 0.00072
Na4 0.00078 -0.00103 -0.00425
Zn1 -0.00024 -0.00170 0.00052
Zn2 0.01580 0.00179 0.00644
Zn3 0.00016 0.00039 -0.00045
Zn4 0.00629 0.03146 -0.01138
Zn5 -0.00036 -0.00054 -0.00036
Zn6 0.00031 0.00044 0.00086
Zn7 0.00089 0.00029 -0.00091
Zn8 0.00047 -0.00063 -0.00021
Zn9 0.00003 0.00026 -0.00065
Zn10 0.00061 0.00052 0.00029
Zn11 -0.00049 -0.00016 -0.00013
Zn12 0.00054 0.00083 0.00085
Ag1 -0.00277 0.00231 0.00004
Ag2 -0.00142 0.00938 0.01136
Ag3 0.00030 -0.00044 0.00186
Au1 0.00173 -0.00055 -0.00272
Au2 0.00256 0.00005 -0.00095
Au3 -0.00110 -0.00058 0.00074
Au4 0.00079 -0.00080 0.00022
Au5 0.00088 0.01052 0.01126
Au6 -0.00108 0.00072 -0.00001
Au7 0.00060 0.00073 0.00034
Au8 0.00038 0.00127 0.00154
Au9 0.00191 0.00400 -0.00201
Au10 -0.00395 -0.00069 0.00222
Au11 0.00047 -0.00043 -0.00021
Au12 -0.00079 -0.00121 -0.00009
Au13 0.00068 0.00017 -0.00064
Au14 -0.00048 -0.00057 -0.00002
Au15 -0.00092 0.00014 -0.00023
Au16 0.00010 0.00031 -0.00008
Au17 0.00157 0.00116 -0.00180
Au18 -0.00034 -0.00017 0.00116
Au19 0.00093 -0.00019 0.00176
Au20 -0.00071 0.00081 0.00060
Au21 0.00156 -0.00037 -0.00163
Au22 -0.00116 -0.00128 0.00124
Au23 -0.00507 0.00122 -0.00561
Au24 -0.00028 -0.00073 -0.00057
Au25 0.00250 -0.00522 -0.00550
Au26 -0.00057 0.00048 -0.00146
Au27 -0.00091 0.00106 -0.00011
Au28 -0.00762 0.00016 0.00184
Au29 0.00138 0.00034 -0.00066
Au30 -0.00316 -0.00150 0.00080
Au31 -0.01722 -0.07410 0.00200
Au32 0.01334 0.00027 0.00460
Au33 0.00363 -0.00124 -0.00059
Au34 -0.00275 -0.00040 0.00190
Au35 -0.00727 0.00231 -0.00564
Au36 0.00588 0.02036 -0.00818
Hg1 0.00060 0.00077 -0.00023
Hg2 0.00090 0.00004 -0.00042
Hg3 -0.00585 -0.00227 -0.00014
Tl1 -0.00079 0.00113 0.00135
Tl2 -0.00084 0.00021 0.00116

Au31 moved by -0.00260 -0.01477 0.00007
Na1 -0.00009 0.00022 -0.00007
Na2 0.00032 -0.00014 -0.00025
Na3 0.00003 -0.00016 0.00034
Na4 -0.00047 0.00095 0.00349
Zn1 -0.00062 0.00036 -0.00035
Zn2 -0.01582 -0.00142 -0.00683
Zn3 0.00001 0.00012 -0.00009
Zn4 -0.00627 -0.02815 0.01017
Zn5 0.00006 -0.00008 -0.00009
Zn6 0.00000 -0.00006 0.00108
Zn7 0.00035 -0.00166 -0.00083
Zn8 0.00039 -0.00059 0.00022
Zn9 -0.00007 0.00004 -0.00071
Zn10 0.00065 0.00031 0.00002
Zn11 -0.00027 -0.00015 0.00002
Zn12 0.00104 0.00067 0.00094
Ag1 -0.00056 -0.00129 -0.00019
Ag2 -0.00131 -0.00827 -0.00891
Ag3 0.00015 -0.00026 0.00077
Au1 0.00139 0.00205 0.00061
Au2 -0.00487 -0.00289 0.00274
Au3 -0.00126 -0.00020 0.00005
Au4 0.00034 -0.00063 -0.00007
Au5 0.00324 -0.00629 -0.01210
Au6 -0.00321 -0.00109 0.00011
Au7 -0.00100 0.00208 -0.00051
Au8 0.00064 0.00109 0.00133
Au9 0.00491 -0.00329 -0.00181
Au10 -0.00313 -0.00026 0.00306
Au11 -0.00043 0.00017 -0.00108
Au12 -0.00065 -0.00024 0.00017
Au13 0.00072 0.00009 -0.00034
Au14 -0.00052 -0.00116 -0.00002
Au15 -0.00082 -0.00020 0.00050
Au16 0.00029 -0.00008 -0.00013
Au17 0.00130 0.00046 -0.00179
Au18 -0.00084 -0.00032 0.00150
Au19 -0.00076 0.00077 -0.00016
Au20 -0.00051 -0.00042 0.00072
Au21 0.00199 -0.00010 -0.00170
Au22 -0.00097 0.00143 0.00101
Au23 0.00786 -0.00096 0.00582
Au24 0.00024 -0.00116 -0.00011
Au25 -0.00019 0.00413 0.00522
Au26 -0.00377 -0.00032 0.00089
Au27 -0.00049 0.00122 0.00030
Au28 0.00748 -0.00090 -0.00394
Au29 0.00112 0.00043 -0.00052
Au30 -0.00323 -0.00188 0.00132
Au31 0.01768 0.07378 -0.00084
Au32 -0.01131 -0.00254 -0.00633
Au33 0.00206 -0.00073 -0.00242
Au34 -0.00264 -0.00074 0.00181
Au35 0.00741 -0.00054 0.00433
Au36 -0.00648 -0.02202 0.00707
Hg1 0.00026 0.00102 -0.00049
Hg2 0.00047 0.00022 -0.00012
Hg3 0.01201 -0.00114 -0.00513
Tl1 -0.00062 0.00110 0.00088
Tl2 -0.00125 -0.00034 0.00141

Au31 moved by 0.00408 0.00077 0.01441
Na1 -0.00021 0.00060 0.00028
Na2 0.00027 -0.00022 -0.00015
Na3 0.00003 0.00038 0.00083
Na4 -0.00500 -0.00332 0.01615
Zn1 -0.00046 -0.00125 0.00029
Zn2 0.01982 0.00841 0.00471
Zn3 0.00009 0.00036 -0.00015
Zn4 -0.00311 -0.00595 -0.00226
Zn5 -0.00007 -0.00064 -0.00061
Zn6 0.00013 0.00004 0.00122
Zn7 0.00090 -0.00064 -0.00076
Zn8 0.00046 -0.00074 0.00002
Zn9 0.00015 0.00067 -0.00124
Zn10 0.00070 0.00048 0.00009
Zn11 -0.00049 -0.00012 0.00052
Zn12 0.00136 0.00064 0.00114
Ag1 -0.00169 0.00045 -0.00049
Ag2 -0.00126 0.01115 0.00825
Ag3 0.00130 0.00012 0.00310
Au1 0.00184 -0.00083 -0.00239
Au2 -0.00255 -0.00199 0.00049
Au3 -0.00127 -0.00078 0.00024
Au4 0.00075 -0.00072 0.00056
Au5 0.00112 0.00863 0.00583
Au6 -0.00150 0.00022 -0.00029
Au7 -0.00142 0.00264 -0.00108
Au8 0.00071 0.00107 0.00132
Au9 0.00299 0.00026 -0.00245
Au10 -0.00417 -0.00088 0.00200
Au11 -0.00046 0.00029 -0.00100
Au12 -0.00061 -0.00068 0.00013
Au13 0.00063 0.00041 -0.00059
Au14 -0.00039 -0.00079 0.00020
Au15 -0.00108 -0.00028 0.00037
Au16 0.00014 0.00022 -0.00026
Au17 0.00137 0.00080 -0.00194
Au18 -0.00031 -0.00026 0.00150
Au19 -0.00099 0.00110 -0.00019
Au20 -0.00063 0.00005 0.00078
Au21 0.00175 -0.00042 -0.00155
Au22 -0.00096 0.00039 0.00123
Au23 0.00724 -0.00771 0.00715
Au24 0.00001 -0.00100 -0.00024
Au25 -0.00479 -0.00278 0.02122
Au26 -0.00241 0.00014 -0.00022
Au27 -0.00122 0.00090 0.00021
Au28 -0.00591 0.00144 -0.00470
Au29 0.00116 0.00012 -0.00022
Au30 -0.00351 -0.00163 0.00121
Au31 -0.01852 -0.00436 -0.06330
Au32 0.01337 0.00530 0.00255
Au33 0.00517 -0.00033 0.00191
Au34 -0.00290 -0.00072 0.00225
Au35 0.00817 -0.00651 0.00479
Au36 -0.00272 -0.00146 -0.00342
Hg1 0.00053 0.00085 -0.00034
Hg2 0.00051 0.00010 0.00016
Hg3 -0.00008 -0.00227 -0.00561
Tl1 -0.00085 0.00126 0.00139
Tl2 -0.00117 -0.00019 0.00136

Au31 moved by -0.00408 -0.00077 -0.01441
Na1 -0.00011 0.00016 0.00013
Na2 -0.00013 -0.00004 -0.00042
Na3 -0.00003 -0.00004 0.00024
Na4 0.00503 0.00303 -0.01618
Zn1 -0.00040 -0.00010 -0.00013
Zn2 -0.01945 -0.00764 -0.00520
Zn3 0.00009 0.00014 -0.00039
Zn4 0.00271 0.00700 0.00201
Zn5 -0.00022 0.00002 0.00016
Zn6 0.00018 0.00034 0.00072
Zn7 0.00037 -0.00071 -0.00097
Zn8 0.00040 -0.00048 -0.00002
Zn9 -0.00019 -0.00037 -0.00012
Zn10 0.00057 0.00035 0.00022
Zn11 -0.00026 -0.00019 -0.00063
Zn12 0.00024 0.00086 0.00066
Ag1 -0.00168 0.00060 0.00034
Ag2 -0.00147 -0.01012 -0.00555
Ag3 -0.00089 -0.00082 -0.00051
Au1 0.00127 0.00235 0.00029
Au2 0.00018 -0.00086 0.00134
Au3 -0.00110 -0.00001 0.00055
Au4 0.00038 -0.00071 -0.00041
Au5 0.00300 -0.00453 -0.00701
Au6 -0.00283 -0.00062 0.00037
Au7 0.00102 0.00016 0.00093
Au8 0.00031 0.00130 0.00155
Au9 0.00388 0.00038 -0.00138
Au10 -0.00291 -0.00008 0.00328
Au11 0.00050 -0.00054 -0.00030
Au12 -0.00083 -0.00078 -0.00005
Au13 0.00076 -0.00014 -0.00037
Au14 -0.00061 -0.00095 -0.00023
Au15 -0.00066 0.00023 -0.00011
Au16 0.00026 0.00002 0.00005
Au17 0.00150 0.00084 -0.00164
Au18 -0.00087 -0.00024 0.00117
Au19 0.00115 -0.00051 0.00178
Au20 -0.00059 0.00034 0.00054
Au21 0.00181 -0.00005 -0.00178
Au22 -0.00116 -0.00021 0.00101
Au23 -0.00427 0.00758 -0.00677
Au24 -0.00005 -0.00090 -0.00043
Au25 0.00762 0.00204 -0.02313
Au26 -0.00190 0.00001 -0.00036
Au27 -0.00017 0.00138 -0.00002
Au28 0.00564 -0.00221 0.00274
Au29 0.00134 0.00064 -0.00098
Au30 -0.00287 -0.00175 0.00092
Au31 0.01836 0.00435 0.06503
Au32 -0.01145 -0.00785 -0.00416
Au33 0.00054 -0.00162 -0.00486
Au34 -0.00249 -0.00042 0.00146
Au35 -0.00823 0.00865 -0.00623
Au36 0.00266 0.00175 0.00159
Hg1 0.00032 0.00094 -0.00039
Hg2 0.00086 0.00016 -0.00070
Hg3 0.00638 -0.00113 0.00029
Tl1 -0.00056 0.00096 0.00084
Tl2 -0.00092 0.00006 0.00122

Au32 moved by 0.01500 -0.00008 0.00011
Na1 -0.00010 0.00033 0.00022
Na2 0.00010 -0.00026 -0.00032
Na3 0.00007 0.00009 0.00039
Na4 0.00015 -0.00003 -0.00020
Zn1 -0.00030 -0.00086 0.00022
Zn2 -0.00133 0.00045 -0.00051
Zn3 0.00024 0.00034 -0.00034
Zn4 0.00035 0.00089 0.00002
Zn5 0.02473 0.01061 0.00991
Zn6 0.00021 -0.00021 0.00109
Zn7 -0.00183 0.00573 -0.00323
Zn8 0.00059 -0.00034 0.00002
Zn9 -0.00001 0.00003 -0.00046
Zn10 0.00088 0.00027 0.00047
Zn11 -0.00009 0.00007 0.00007
Zn12 0.00126 0.00076 0.00059
Ag1 -0.00142 0.00021 -0.00010
Ag2 0.02073 -0.00993 -0.01004
Ag3 -0.00136 0.00114 -0.00479
Au1 0.00175 0.00072 -0.00121
Au2 -0.00084 -0.00147 0.00100
Au3 -0.00103 -0.00041 0.00049
Au4 0.00057 -0.00085 -0.00011
Au5 0.00185 0.00181 -0.00065
Au6 -0.00194 -0.00032 0.00005
Au7 -0.00034 0.00139 -0.00004
Au8 -0.00017 0.00215 0.00036
Au9 0.00362 -0.00036 -0.00198
Au10 -0.00388 -0.00032 0.00244
Au11 0.00010 -0.00032 -0.00065
Au12 0.00519 -0.01183 0.01018
Au13 0.00484 0.00263 -0.00273
Au14 -0.00044 -0.00117 -0.00016
Au15 -0.00089 0.00028 0.00029
Au16 0.00041 0.00003 -0.00006
Au17 0.00191 0.00148 -0.00205
Au18 -0.00399 0.00154 0.00420
Au19 0.00025 0.00029 0.00105
Au20 -0.00136 0.00117 -0.00030
Au21 -0.00002 -0.00064 -0.00176
Au22 -0.00078 -0.00171 0.00103
Au23 0.00149 0.00011 0.00008
Au24 -0.00052 -0.00064 -0.00075
Au25 0.00357 0.00080 -0.00208
Au26 -0.00465 0.00179 -0.00623
Au27 0.01056 -0.00633 -0.00782
Au28 -0.00013 -0.00009 -0.00083
Au29 0.00160 0.00038 -0.00107
Au30 -0.00296 -0.00155 0.00142
Au31 0.01721 0.01017 0.00865
Au32 -0.07769 -0.00210 -0.00269
Au33 0.00319 -0.00115 -0.00116
Au34 -0.00215 -0.00027 0.00363
Au35 -0.00226 0.00521 -0.00292
Au36 0.00600 -0.00993 0.00947
Hg1 0.00034 0.00086 -0.00026
Hg2 0.00061 0.00010 -0.00036
Hg3 -0.00028 -0.00167 -0.00238
Tl1 -0.00064 0.00108 0.00140
Tl2 -0.00101 -0.00010 0.00151

Au32 moved by -0.01500 0.00008 -0.00011
Na1 -0.00022 0.00043 0.00019
Na2 0.00004 0.00000 -0.00025
Na3 -0.00008 0.00026 0.00069
Na4 0.00015 -0.00010 -0.00053
Zn1 -0.00056 -0.00048 -0.00006
Zn2 0.00078 -0.00004 -0.00013
Zn3 -0.00007 0.00016 -0.00020
Zn4 -0.00078 0.00013 -0.00036
Zn5 -0.02682 -0.01202 -0.01122
Zn6 0.00010 0.00058 0.00086
Zn7 0.00319 -0.00709 0.00149
Zn8 0.00027 -0.00088 -0.00002
Zn9 -0.00004 0.00028 -0.00089
Zn10 0.00038 0.00056 -0.00014
Zn11 -0.00069 -0.00039 -0.00018
Zn12 0.00032 0.00074 0.00121
Ag1 -0.00193 0.00084 -0.00004
Ag2 -0.02218 0.01077 0.01236
Ag3 0.00172 -0.00183 0.00740
Au1 0.00136 0.00079 -0.00089
Au2 -0.00150 -0.00136 0.00081
Au3 -0.00134 -0.00038 0.00031
Au4 0.00055 -0.00058 0.00026
Au5 0.00229 0.00184 -0.00083
Au6 -0.00239 -0.00009 0.00004
Au7 -0.00006 0.00141 -0.00012
Au8 0.00118 0.00022 0.00251
Au9 0.00324 0.00100 -0.00185
Au10 -0.00321 -0.00064 0.00285
Au11 -0.00007 0.00006 -0.00064
Au12 -0.00691 0.01087 -0.01058
Au13 -0.00348 -0.00240 0.00180
Au14 -0.00056 -0.00057 0.00011
Au15 -0.00085 -0.00035 -0.00004
Au16 -0.00001 0.00020 -0.00014
Au17 0.00095 0.00012 -0.00154
Au18 0.00283 -0.00195 -0.00147
Au19 -0.00009 0.00029 0.00054
Au20 0.00014 -0.00079 0.00163
Au21 0.00359 0.00018 -0.00155
Au22 -0.00135 0.00189 0.00121
Au23 0.00105 0.00022 -0.00005
Au24 0.00048 -0.00126 0.00009
Au25 -0.00121 -0.00178 0.00165
Au26 0.00039 -0.00169 0.00572
Au27 -0.01270 0.00910 0.00848
Au28 -0.00011 -0.00071 -0.00126
Au29 0.00090 0.00038 -0.00012
Au30 -0.00343 -0.00184 0.00069
Au31 -0.01550 -0.00926 -0.00688
Au32 0.08028 0.00010 0.00155
Au33 0.00249 -0.00082 -0.00185
Au34 -0.00323 -0.00088 0.00005
Au35 0.00254 -0.00343 0.00173
Au36 -0.00583 0.00969 -0.01075
Hg1 0.00051 0.00093 -0.00046
Hg2 0.00076 0.00016 -0.00017
Hg3 0.00655 -0.00171 -0.00291
Tl1 -0.00077 0.00114 0.00083
Tl2 -0.00109 -0.00002 0.00106

Au32 moved by 0.00260 0.01477 -0.00007
Na1 -0.00017 0.00055 0.00026
Na2 -0.00006 0.00023 -0.00028
Na3 -0.00005 0.00025 0.00078
Na4 0.00022 -0.00010 -0.00025
Zn1 -0.00029 -0.00014 -0.00017
Zn2 -0.00039 -0.00003 -0.00049
Zn3 0.00010 0.00028 -0.00049
Zn4 0.00001 0.00129 -0.00013
Zn5 0.01432 0.00070 0.00516
Zn6 0.00028 -0.00050 0.00123
Zn7 0.00781 0.02655 -0.01114
Zn8 0.00045 -0.00043 -0.00005
Zn9 -0.00003 0.00031 -0.00054
Zn10 0.00059 0.00057 0.00016
Zn11 -0.00049 0.00001 -0.00007
Zn12 0.00080 0.00086 0.00079
Ag1 -0.00198 0.00067 0.00003
Ag2 -0.00931 0.00101 0.00436
Ag3 0.00192 -0.00389 -0.00510
Au1 0.00152 0.00104 -0.00121
Au2 -0.00142 -0.00135 0.00089
Au3 -0.00112 -0.00029 0.00033
Au4 0.00061 -0.00060 -0.00011
Au5 0.00168 0.00177 -0.00103
Au6 -0.00205 0.00008 0.00008
Au7 -0.00034 0.00188 -0.00017
Au8 0.00142 0.00059 0.00228
Au9 0.00324 -0.00167 -0.00128
Au10 -0.00354 -0.00051 0.00234
Au11 -0.00016 0.00017 -0.00089
Au12 -0.00940 0.00195 -0.00597
Au13 0.00415 0.00136 -0.00220
Au14 -0.00043 -0.00210 -0.00175
Au15 -0.00066 -0.00011 0.00038
Au16 0.00027 0.00005 0.00023
Au17 0.00230 0.00181 -0.00198
Au18 -0.00181 0.01248 0.01634
Au19 -0.00001 0.00033 0.00084
Au20 0.00017 -0.00042 0.00110
Au21 0.00112 -0.00037 -0.00203
Au22 -0.00270 0.00375 0.00102
Au23 0.00125 -0.00029 0.00004
Au24 0.00035 -0.00115 -0.00003
Au25 0.00311 -0.00016 -0.00133
Au26 -0.00079 -0.00450 -0.00513
Au27 -0.00599 0.00042 0.00214
Au28 -0.00031 -0.00051 -0.00131
Au29 0.00119 0.00042 -0.00069
Au30 -0.00294 -0.00164 0.00092
Au31 0.01339 0.00142 0.00593
Au32 -0.01383 -0.07318 0.00130
Au33 0.00286 -0.00066 -0.00124
Au34 -0.00204 -0.00080 0.00283
Au35 0.00468 0.01981 -0.00696
Au36 -0.01006 0.00300 -0.00804
Hg1 0.00061 0.00097 -0.00027
Hg2 0.00064 0.00014 0.00003
Hg3 0.00291 0.00763 0.00859
Tl1 -0.00065 0.00117 0.00075
Tl2 -0.00093 -0.00014 0.00117

Au32 moved by -0.00260 -0.01477 0.00007
Na1 -0.00015 0.00021 0.00015
Na2 0.00020 -0.00049 -0.00030
Na3 0.00005 0.00010 0.00030
Na4 0.00008 -0.00003 -0.00049
Zn1 -0.00056 -0.00120 0.00032
Zn2 -0.00018 0.00042 -0.00016
Zn3 0.00008 0.00022 -0.00006
Zn4 -0.00042 -0.00027 -0.00022
Zn5 -0.01512 -0.00128 -0.00582
Zn6 0.00003 0.00087 0.00070
Zn7 -0.00705 -0.03008 0.01025
Zn8 0.00041 -0.00080 0.00004
Zn9 -0.00001 0.00000 -0.00081
Zn10 0.00068 0.00026 0.00017
Zn11 -0.00027 -0.00033 -0.00004
Zn12 0.00078 0.00064 0.00100
Ag1 -0.00138 0.00037 -0.00018
Ag2 0.00662 0.00061 -0.00135
Ag3 -0.00147 0.00311 0.00769
Au1 0.00159 0.00047 -0.00088
Au2 -0.00093 -0.00148 0.00092
Au3 -0.00125 -0.00052 0.00047
Au4 0.00051 -0.00084 0.00026
Au5 0.00244 0.00187 -0.00046
Au6 -0.00228 -0.00049 0.00000
Au7 -0.00006 0.00092 0.00001
Au8 -0.00041 0.00179 0.00058
Au9 0.00363 0.00235 -0.00255
Au10 -0.00353 -0.00045 0.00294
Au11 0.00019 -0.00042 -0.00039
Au12 0.00768 -0.00334 0.00585
Au13 -0.00278 -0.00109 0.00123
Au14 -0.00058 0.00038 0.00173
Au15 -0.00108 0.00006 -0.00012
Au16 0.00013 0.00018 -0.00042
Au17 0.00054 -0.00022 -0.00162
Au18 0.00062 -0.01371 -0.01454
Au19 0.00017 0.00025 0.00075
Au20 -0.00138 0.00079 0.00023
Au21 0.00244 -0.00011 -0.00130
Au22 0.00063 -0.00362 0.00121
Au23 0.00129 0.00061 0.00000
Au24 -0.00040 -0.00074 -0.00063
Au25 -0.00074 -0.00085 0.00091
Au26 -0.00351 0.00470 0.00453
Au27 0.00452 0.00180 -0.00194
Au28 0.00007 -0.00029 -0.00077
Au29 0.00130 0.00035 -0.00049
Au30 -0.00346 -0.00175 0.00120
Au31 -0.01237 -0.00120 -0.00454
Au32 0.01652 0.07202 -0.00274
Au33 0.00283 -0.00130 -0.00178
Au34 -0.00334 -0.00033 0.00087
Au35 -0.00398 -0.01661 0.00527
Au36 0.01026 -0.00285 0.00652
Hg1 0.00024 0.00082 -0.00045
Hg2 0.00073 0.00012 -0.00057
Hg3 0.00333 -0.01062 -0.01335
Tl1 -0.00076 0.00104 0.00148
Tl2 -0.00118 0.00002 0.00140

Au32 moved by 0.00408 0.00077 0.01441
Na1 -0.00010 0.00044 0.00040
Na2 0.00004 -0.00010 -0.00039
Na3 -0.00004 0.00038 0.00061
Na4 0.00029 0.00000 -0.00007
Zn1 -0.00036 -0.00092 0.00045
Zn2 -0.00022 0.00003 -0.00069
Zn3 0.00024 0.00029 -0.00034
Zn4 -0.00011 0.00057 0.00004
Zn5 0.01812 0.00663 0.00318
Zn6 0.00014 -0.00005 0.00123
Zn7 -0.00253 -0.00750 -0.00344
Zn8 0.00040 -0.00040 0.00015
Zn9 0.00001 0.00027 -0.00069
Zn10 0.00063 0.00078 -0.00038
Zn11 0.00015 -0.00007 0.00025
Zn12 0.00076 0.00070 0.00138
Ag1 -0.00144 0.00057 -0.00022
Ag2 -0.00604 0.00161 -0.00098
Ag3 -0.00774 -0.00519 0.02621
Au1 0.00171 0.00079 -0.00084
Au2 -0.00130 -0.00131 0.00063
Au3 -0.00107 -0.00034 0.00028
Au4 0.00048 -0.00100 0.00024
Au5 0.00209 0.00181 -0.00055
Au6 -0.00222 -0.00024 0.00008
Au7 -0.00035 0.00137 -0.00010
Au8 -0.00050 0.00205 0.00063
Au9 0.00349 0.00013 -0.00175
Au10 -0.00320 -0.00085 0.00252
Au11 -0.00006 -0.00038 -0.00045
Au12 0.00905 -0.01141 0.00726
Au13 -0.00024 -0.00019 -0.00056
Au14 -0.00022 -0.00260 -0.00128
Au15 -0.00066 -0.00021 0.00077
Au16 0.00022 -0.00017 -0.00044
Au17 0.00187 0.00131 -0.00216
Au18 -0.00089 0.01298 0.01090
Au19 0.00027 0.00011 0.00084
Au20 -0.00188 0.00151 -0.00028
Au21 0.00126 -0.00054 -0.00216
Au22 -0.00138 0.00016 0.00035
Au23 0.00153 0.00004 0.00036
Au24 -0.00052 -0.00047 -0.00071
Au25 0.00043 -0.00053 -0.00030
Au26 -0.00866 -0.00248 0.02017
Au27 -0.00536 0.00248 -0.00336
Au28 -0.00056 -0.00067 -0.00098
Au29 0.00080 0.00045 -0.00025
Au30 -0.00321 -0.00167 0.00114
Au31 0.01369 0.00677 0.00379
Au32 -0.02166 -0.00327 -0.07619
Au33 0.00294 -0.00097 -0.00182
Au34 -0.00025 -0.00005 0.00540
Au35 -0.00223 -0.00196 -0.00402
Au36 0.01209 -0.01094 0.00806
Hg1 0.00043 0.00076 -0.00014
Hg2 0.00081 0.00037 0.00051
Hg3 0.00293 0.01037 0.00436
Tl1 -0.00080 0.00075 0.00189
Tl2 -0.00109 0.00002 0.00144

Au32 moved by -0.00408 -0.00077 -0.01441
Na1 -0.00022 0.00033 0.00001
Na2 0.00010 -0.00017 -0.00019
Na3 0.00004 -0.00003 0.00046
Na4 0.00001 -0.00013 -0.00066
Zn1 -0.00050 -0.00043 -0.00030
Zn2 -0.00035 0.00037 0.00004
Zn3 -0.00007 0.00021 -0.00021
Zn4 -0.00032 0.00044 -0.00039
Zn5 -0.01924 -0.00754 -0.00371
Zn6 0.00018 0.00043 0.00071
Zn7 0.00377 0.00610 0.00162
Zn8 0.00046 -0.00083 -0.00015
Zn9 -0.00006 0.00004 -0.00065
Zn10 0.00063 0.00006 0.00071
Zn11 -0.00092 -0.00024 -0.00036
Zn12 0.00082 0.00080 0.00041
Ag1 -0.00191 0.00047 0.00008
Ag2 0.00326 -0.00003 0.00407
Ag3 0.00872 0.00484 -0.02519
Au1 0.00139 0.00074 -0.00125
Au2 -0.00104 -0.00152 0.00117
Au3 -0.00129 -0.00046 0.00053
Au4 0.00065 -0.00043 -0.00010
Au5 0.00204 0.00185 -0.00094
Au6 -0.00211 -0.00017 0.00000
Au7 -0.00004 0.00143 -0.00006
Au8 0.00151 0.00031 0.00225
Au9 0.00338 0.00051 -0.00207
Au10 -0.00387 -0.00011 0.00277
Au11 0.00009 0.00012 -0.00083
Au12 -0.01102 0.01049 -0.00751
Au13 0.00165 0.00047 -0.00044
Au14 -0.00079 0.00086 0.00124
Au15 -0.00108 0.00014 -0.00050
Au16 0.00018 0.00039 0.00024
Au17 0.00100 0.00030 -0.00143
Au18 -0.00030 -0.01419 -0.00867
Au19 -0.00011 0.00047 0.00075
Au20 0.00065 -0.00114 0.00160
Au21 0.00231 0.00006 -0.00118
Au22 -0.00075 0.00004 0.00190
Au23 0.00102 0.00029 -0.00033
Au24 0.00048 -0.00143 0.00004
Au25 0.00191 -0.00048 -0.00009
Au26 0.00389 0.00236 -0.01944
Au27 0.00397 -0.00023 0.00346
Au28 0.00031 -0.00012 -0.00111
Au29 0.00169 0.00031 -0.00094
Au30 -0.00319 -0.00172 0.00099
Au31 -0.01255 -0.00626 -0.00252
Au32 0.02435 0.00137 0.07510
Au33 0.00274 -0.00100 -0.00118
Au34 -0.00517 -0.00110 -0.00176
Au35 0.00256 0.00363 0.00293
Au36 -0.01156 0.01054 -0.00937
Hg1 0.00041 0.00103 -0.00058
Hg2 0.00057 -0.00013 -0.00107
Hg3 0.00331 -0.01325 -0.00937
Tl1 -0.00060 0.00146 0.00035
Tl2 -0.00101 -0.00014 0.00114

Au33 moved by 0.01500 -0.00008 0.00011
Na1 0.00014 0.00033 0.00018
Na2 0.00012 -0.00017 -0.00017
Na3 0.00000 0.00018 0.00062
Na4 0.00769 0.00344 0.00229
Zn1 -0.00036 -0.00051 0.00009
Zn2 -0.00387 0.00098 -0.00390
Zn3 -0.00293 0.00288 -0.00085
Zn4 -0.00023 0.00046 0.00004
Zn5 -0.00018 -0.00041 -0.00021
Zn6 0.00007 0.00042 0.00091
Zn7 0.00093 -0.00056 -0.00089
Zn8 0.00046 -0.00069 0.00004
Zn9 0.01114 0.00726 0.00830
Zn10 0.00091 0.00022 0.00016
Zn11 0.00005 0.00020 -0.00017
Zn12 0.01791 -0.01372 -0.00865
Ag1 -0.00169 0.00032 -0.00023
Ag2 -0.00135 0.00074 0.00156
Ag3 -0.00036 0.00045 -0.00052
Au1 0.00236 -0.00066 -0.00144
Au2 -0.00099 -0.00142 0.00122
Au3 -0.00123 -0.00061 0.00039
Au4 -0.00370 -0.00238 -0.00058
Au5 0.00507 -0.00095 0.00284
Au6 -0.00229 0.00008 -0.00023
Au7 -0.00074 0.00126 0.00013
Au8 -0.00104 0.00048 0.00081
Au9 0.00248 0.00148 -0.00317
Au10 0.00916 0.00805 -0.00610
Au11 0.00036 -0.00035 -0.00085
Au12 -0.00075 -0.00052 -0.00001
Au13 0.00098 0.00005 -0.00042
Au14 -0.00032 -0.00185 0.00025
Au15 -0.00072 0.00001 0.00004
Au16 0.00029 -0.00023 -0.00026
Au17 0.00095 0.00108 -0.00221
Au18 -0.00049 -0.00016 0.00145
Au19 0.00057 -0.00128 0.00049
Au20 -0.00039 0.00004 0.00060
Au21 0.00095 0.00079 -0.00301
Au22 -0.00120 0.00008 0.00130
Au23 -0.00082 -0.00171 -0.00001
Au24 0.00013 0.00002 -0.00028
Au25 0.00148 -0.00017 0.00179
Au26 -0.00359 0.00079 0.00012
Au27 0.00014 0.00076 -0.00144
Au28 0.00006 -0.00002 -0.00079
Au29 0.00597 -0.00851 0.00915
Au30 -0.00027 -0.00190 0.00111
Au31 0.00071 0.00085 0.00286
Au32 0.00162 -0.00120 -0.00076
Au33 -0.05043 0.00338 0.00124
Au34 -0.00173 -0.00050 0.00160
Au35 0.00032 0.00079 -0.00047
Au36 -0.00013 0.00030 -0.00055
Hg1 0.00051 0.00091 -0.00048
Hg2 0.00070 0.00289 -0.00142
Hg3 0.00254 -0.00121 -0.00239
Tl1 0.00631 0.00036 -0.00088
Tl2 -0.00131 -0.00060 0.00175

Au33 moved by -0.01500 0.00008 -0.00011
Na1 -0.00046 0.00044 0.00022
Na2 0.00003 -0.00009 -0.00041
Na3 0.00000 0.00017 0.00045
Na4 -0.00778 -0.00376 -0.00318
Zn1 -0.00050 -0.00082 0.00006
Zn2 0.00326 -0.00061 0.00331
Zn3 0.00307 -0.00237 0.00031
Zn4 -0.00020 0.00056 -0.00039
Zn5 -0.00011 -0.00020 -0.00023
Zn6 0.00025 -0.00004 0.00105
Zn7 0.00033 -0.00079 -0.00085
Zn8 0.00041 -0.00053 -0.00004
Zn9 -0.01050 -0.00648 -0.00907
Zn10 0.00036 0.00061 0.00015
Zn11 -0.00079 -0.00051 0.00008
Zn12 -0.01533 0.01433 0.00985
Ag1 -0.00167 0.00070 0.00007
Ag2 -0.00141 0.00083 0.00146
Ag3 0.00083 -0.00116 0.00318
Au1 0.00075 0.00220 -0.00065
Au2 -0.00136 -0.00141 0.00059
Au3 -0.00113 -0.00020 0.00040
Au4 0.00489 0.00094 0.00067
Au5 -0.00107 0.00482 -0.00458
Au6 -0.00205 -0.00049 0.00031
Au7 0.00035 0.00154 -0.00029
Au8 0.00208 0.00186 0.00203
Au9 0.00440 -0.00083 -0.00065
Au10 -0.01567 -0.00858 0.01095
Au11 -0.00032 0.00011 -0.00045
Au12 -0.00068 -0.00094 0.00009
Au13 0.00039 0.00021 -0.00055
Au14 -0.00069 0.00012 -0.00029
Au15 -0.00101 -0.00008 0.00021
Au16 0.00011 0.00047 0.00005
Au17 0.00192 0.00054 -0.00137
Au18 -0.00070 -0.00033 0.00120
Au19 -0.00042 0.00187 0.00110
Au20 -0.00083 0.00035 0.00072
Au21 0.00260 -0.00126 -0.00032
Au22 -0.00093 0.00010 0.00093
Au23 0.00336 0.00208 0.00005
Au24 -0.00016 -0.00189 -0.00038
Au25 0.00087 -0.00082 -0.00220
Au26 -0.00076 -0.00065 -0.00069
Au27 -0.00152 0.00150 0.00160
Au28 -0.00029 -0.00077 -0.00130
Au29 -0.00326 0.00893 -0.00994
Au30 -0.00598 -0.00150 0.00103
Au31 -0.00020 -0.00062 -0.00167
Au32 0.00091 -0.00110 -0.00077
Au33 0.05431 -0.00509 -0.00394
Au34 -0.00367 -0.00065 0.00211
Au35 0.00002 0.00094 -0.00068
Au36 0.00004 -0.00010 -0.00121
Hg1 0.00034 0.00088 -0.00024
Hg2 0.00071 -0.00265 0.00087
Hg3 0.00372 -0.00215 -0.00288
Tl1 -0.00806 0.00196 0.00329
Tl2 -0.00079 0.00047 0.00083

Au33 moved by 0.00260 0.01477 -0.00007
Na1 -0.00018 0.00044 0.00014
Na2 0.00010 -0.00014 -0.00021
Na3 -0.00007 0.00049 0.00031
Na4 0.00479 0.00116 0.00129
Zn1 -0.00039 -0.00047 0.00020
Zn2 -0.00025 -0.00376 -0.00425
Zn3 0.00129 0.01812 -0.00378
Zn4 -0.00013 0.00075 -0.00041
Zn5 -0.00027 -0.00027 -0.00016
Zn6 0.00022 0.00004 0.00052
Zn7 0.00070 -0.00052 -0.00079
Zn8 0.00061 -0.00066 0.00015
Zn9 0.01009 0.00148 0.00604
Zn10 0.00043 0.00051 0.00014
Zn11 -0.00067 -0.00019 -0.00035
Zn12 -0.01008 0.00405 0.00531
Ag1 -0.00171 -0.00013 -0.00097
Ag2 -0.00132 0.00075 0.00132
Ag3 0.00084 -0.00200 -0.00071
Au1 -0.00016 0.00330 -0.00071
Au2 -0.00118 -0.00122 0.00123
Au3 -0.00106 -0.00032 0.00026
Au4 -0.00443 0.01189 0.02013
Au5 -0.00372 0.00380 -0.00488
Au6 -0.00182 0.00108 -0.00166
Au7 -0.00030 0.00119 -0.00051
Au8 -0.00054 0.00102 0.00111
Au9 0.00435 -0.00006 -0.00126
Au10 0.00752 0.00306 -0.00405
Au11 -0.00007 0.00013 -0.00055
Au12 -0.00068 -0.00067 -0.00007
Au13 0.00070 -0.00003 -0.00059
Au14 -0.00131 -0.00279 0.00048
Au15 -0.00049 0.00037 0.00007
Au16 -0.00004 0.00045 -0.00012
Au17 0.00177 0.00065 -0.00076
Au18 -0.00083 -0.00015 0.00160
Au19 -0.00139 0.00398 0.00086
Au20 -0.00103 -0.00134 0.00091
Au21 0.00271 -0.00071 -0.00086
Au22 -0.00100 0.00063 0.00136
Au23 0.00330 0.00802 0.00960
Au24 0.00035 0.00002 -0.00010
Au25 0.00160 -0.00090 0.00051
Au26 -0.00168 0.00008 -0.00028
Au27 -0.00054 0.00070 0.00002
Au28 0.00016 -0.00034 -0.00075
Au29 -0.00550 0.00301 -0.00709
Au30 -0.00273 -0.00219 0.00085
Au31 0.00067 -0.00007 0.00155
Au32 0.00116 -0.00080 -0.00072
Au33 -0.00255 -0.06274 -0.01541
Au34 -0.00200 -0.00026 0.00176
Au35 0.00045 0.00061 -0.00070
Au36 0.00010 0.00003 -0.00080
Hg1 0.00049 0.00072 -0.00062
Hg2 0.00760 0.01206 -0.00516
Hg3 0.00267 -0.00165 -0.00240
Tl1 -0.00372 0.00036 0.00244
Tl2 -0.00086 -0.00054 0.00152

Au33 moved by -0.00260 -0.01477 0.00007
Na1 -0.00014 0.00032 0.00026
Na2 0.00004 -0.00012 -0.00037
Na3 0.00007 -0.00014 0.00078
Na4 -0.00462 -0.00129 -0.00207
Zn1 -0.00047 -0.00085 -0.00005
Zn2 -0.00032 0.00410 0.00368
Zn3 -0.00099 -0.01617 0.00297
Zn4 -0.00030 0.00026 0.00006
Zn5 -0.00002 -0.00034 -0.00029
Zn6 0.00009 0.00033 0.00144
Zn7 0.00057 -0.00083 -0.00094
Zn8 0.00025 -0.00056 -0.00015
Zn9 -0.00976 -0.00114 -0.00713
Zn10 0.00084 0.00032 0.00018
Zn11 -0.00009 -0.00012 0.00024
Zn12 0.01197 -0.00259 -0.00366
Ag1 -0.00165 0.00117 0.00083
Ag2 -0.00143 0.00081 0.00171
Ag3 -0.00041 0.00136 0.00339
Au1 0.00323 -0.00176 -0.00138
Au2 -0.00116 -0.00161 0.00057
Au3 -0.00129 -0.00048 0.00055
Au4 0.00533 -0.01273 -0.01898
Au5 0.00767 -0.00011 0.00324
Au6 -0.00252 -0.00147 0.00169
Au7 -0.00009 0.00161 0.00034
Au8 0.00155 0.00135 0.00175
Au9 0.00251 0.00071 -0.00256
Au10 -0.01427 -0.00399 0.00912
Au11 0.00011 -0.00038 -0.00073
Au12 -0.00076 -0.00079 0.00015
Au13 0.00070 0.00029 -0.00038
Au14 0.00032 0.00110 -0.00054
Au15 -0.00126 -0.00043 0.00019
Au16 0.00043 -0.00021 -0.00009
Au17 0.00110 0.00097 -0.00282
Au18 -0.00035 -0.00034 0.00107
Au19 0.00160 -0.00346 0.00073
Au20 -0.00020 0.00169 0.00043
Au21 0.00086 0.00023 -0.00247
Au22 -0.00112 -0.00045 0.00088
Au23 -0.00081 -0.00831 -0.01031
Au24 -0.00036 -0.00187 -0.00056
Au25 0.00075 -0.00011 -0.00093
Au26 -0.00265 0.00006 -0.00030
Au27 -0.00085 0.00156 0.00016
Au28 -0.00040 -0.00046 -0.00135
Au29 0.00823 -0.00233 0.00611
Au30 -0.00367 -0.00121 0.00126
Au31 -0.00016 0.00032 -0.00036
Au32 0.00136 -0.00148 -0.00081
Au33 0.00777 0.06033 0.01203
Au34 -0.00340 -0.00089 0.00194
Au35 -0.00011 0.00113 -0.00045
Au36 -0.00019 0.00018 -0.00095
Hg1 0.00037 0.00107 -0.00010
Hg2 -0.00663 -0.01274 0.00501
Hg3 0.00360 -0.00172 -0.00288
Tl1 0.00233 0.00182 -0.00020
Tl2 -0.00123 0.00041 0.00106

Au33 moved by 0.00408 0.00077 0.01441
Na1 -0.00004 0.00035 0.00029
Na2 0.00007 -0.00022 -0.00013
Na3 0.00007 -0.00002 0.00064
Na4 0.00517 0.00215 0.00034
Zn1 -0.00042 -0.00053 0.00032
Zn2 -0.00396 -0.00369 0.02698
Zn3 -0.00085 -0.00100 -0.00321
Zn4 -0.00050 0.00045 0.00004
Zn5 -0.00006 -0.00014 -0.00019
Zn6 0.00004 -0.00036 0.00065
Zn7 0.00063 -0.00063 -0.00076
Zn8 0.00057 -0.00063 0.00005
Zn9 0.01298 0.00677 0.00418
Zn10 0.00095 0.00015 0.00017
Zn11 -0.00013 -0.00011 0.00034
Zn12 -0.00513 0.00388 -0.00168
Ag1 -0.00175 -0.00025 -0.00053
Ag2 -0.00140 0.00081 0.00175
Ag3 -0.00202 -0.00185 0.00553
Au1 0.00154 0.00043 -0.00189
Au2 -0.00091 -0.00096 -0.00060
Au3 -0.00089 -0.00058 0.00071
Au4 -0.00378 0.01723 0.01716
Au5 0.00905 -0.00253 0.00201
Au6 -0.00249 -0.00145 0.00101
Au7 -0.00032 0.00108 0.00000
Au8 -0.00031 0.00075 0.00065
Au9 0.00209 0.00160 -0.00270
Au10 -0.00856 -0.00313 0.00194
Au11 0.00002 -0.00021 -0.00072
Au12 -0.00081 -0.00064 -0.00001
Au13 0.00096 -0.00001 -0.00046
Au14 -0.00027 -0.00027 0.00001
Au15 -0.00086 0.00015 0.00033
Au16 0.00031 0.00012 -0.00005
Au17 0.00083 0.00160 -0.00214
Au18 -0.00060 -0.00038 0.00145
Au19 0.00006 0.00010 0.00024
Au20 -0.00075 0.00049 0.00066
Au21 0.00042 0.00080 -0.00252
Au22 -0.00102 0.00027 0.00148
Au23 0.00436 0.01075 0.00568
Au24 -0.00005 -0.00082 -0.00070
Au25 0.00296 -0.00011 0.00433
Au26 -0.00214 0.00013 -0.00047
Au27 -0.00169 0.00147 0.00064
Au28 0.00017 -0.00040 -0.00102
Au29 0.00981 -0.00921 0.00745
Au30 -0.00199 -0.00198 0.00088
Au31 0.00214 0.00089 0.00406
Au32 0.00169 -0.00094 -0.00119
Au33 -0.00857 -0.01769 -0.06788
Au34 -0.00293 -0.00053 0.00203
Au35 0.00050 0.00088 -0.00021
Au36 0.00005 -0.00005 -0.00048
Hg1 0.00052 0.00084 -0.00035
Hg2 -0.00157 -0.00331 -0.00245
Hg3 0.00334 -0.00157 -0.00254
Tl1 -0.00361 0.00220 -0.00044
Tl2 -0.00097 -0.00014 0.00132

Au33 moved by -0.00408 -0.00077 -0.01441
Na1 -0.00028 0.00040 0.00011
Na2 0.00007 -0.00004 -0.00045
Na3 -0.00007 0.00037 0.00044
Na4 -0.00503 -0.00235 -0.00108
Zn1 -0.00044 -0.00080 -0.00017
Zn2 0.00376 0.00436 -0.02976
Zn3 0.00102 0.00145 0.00268
Zn4 0.00007 0.00057 -0.00041
Zn5 -0.00022 -0.00047 -0.00025
Zn6 0.00027 0.00073 0.00130
Zn7 0.00064 -0.00072 -0.00097
Zn8 0.00029 -0.00059 -0.00005
Zn9 -0.01235 -0.00609 -0.00528
Zn10 0.00032 0.00068 0.00015
Zn11 -0.00061 -0.00020 -0.00044
Zn12 0.00670 -0.00235 0.00356
Ag1 -0.00161 0.00129 0.00038
Ag2 -0.00135 0.00075 0.00129
Ag3 0.00233 0.00107 -0.00264
Au1 0.00157 0.00109 -0.00021
Au2 -0.00145 -0.00188 0.00242
Au3 -0.00146 -0.00021 0.00009
Au4 0.00466 -0.01760 -0.01616
Au5 -0.00530 0.00651 -0.00371
Au6 -0.00184 0.00106 -0.00094
Au7 -0.00007 0.00172 -0.00016
Au8 0.00132 0.00161 0.00220
Au9 0.00478 -0.00096 -0.00112
Au10 0.00148 0.00216 0.00340
Au11 0.00001 -0.00006 -0.00056
Au12 -0.00063 -0.00082 0.00010
Au13 0.00043 0.00026 -0.00051
Au14 -0.00075 -0.00148 -0.00004
Au15 -0.00088 -0.00020 -0.00008
Au16 0.00008 0.00013 -0.00016
Au17 0.00204 0.00002 -0.00144
Au18 -0.00058 -0.00012 0.00122
Au19 0.00010 0.00049 0.00135
Au20 -0.00047 -0.00011 0.00066
Au21 0.00313 -0.00127 -0.00082
Au22 -0.00110 -0.00009 0.00077
Au23 -0.00189 -0.01108 -0.00601
Au24 0.00001 -0.00107 0.00003
Au25 -0.00058 -0.00089 -0.00465
Au26 -0.00219 0.00000 -0.00011
Au27 0.00031 0.00079 -0.00047
Au28 -0.00040 -0.00038 -0.00109
Au29 -0.00683 0.00944 -0.00824
Au30 -0.00439 -0.00141 0.00124
Au31 -0.00166 -0.00067 -0.00293
Au32 0.00084 -0.00135 -0.00035
Au33 0.01370 0.01507 0.06573
Au34 -0.00245 -0.00061 0.00168
Au35 -0.00017 0.00085 -0.00093
Au36 -0.00015 0.00026 -0.00127
Hg1 0.00034 0.00094 -0.00037
Hg2 0.00293 0.00354 0.00186
Hg3 0.00293 -0.00180 -0.00275
Tl1 0.00219 0.00002 0.00267
Tl2 -0.00113 0.00003 0.00126

Au34 moved by 0.01500 -0.00008 0.00011
Na1 -0.00013 0.00037 0.00028
Na2 0.00013 -0.00011 -0.00025
Na3 0.00044 -0.00003 0.00056
Na4 0.00002 0.00031 -0.00199
Zn1 -0.00048 -0.00046 0.00023
Zn2 -0.00028 0.00008 -0.00033
Zn3 0.00023 0.00021 -0.00022
Zn4 0.00006 0.00052 -0.00019
Zn5 -0.00419 0.00041 -0.00333
Zn6 0.00030 0.00005 0.00111
Zn7 0.00069 -0.00089 -0.00042
Zn8 -0.00318 0.00345 -0.00096
Zn9 0.00014 0.00004 -0.00072
Zn10 0.01422 0.00811 0.01008
Zn11 0.01401 -0.01234 -0.00803
Zn12 0.00111 0.00094 0.00068
Ag1 -0.00175 0.00023 0.00045
Ag2 -0.00165 0.00099 0.00206
Ag3 0.00764 0.00395 0.00387
Au1 0.00184 0.00036 -0.00103
Au2 -0.00116 -0.00151 0.00101
Au3 -0.00113 -0.00073 0.00028
Au4 0.00044 -0.00071 -0.00018
Au5 0.00199 0.00160 -0.00061
Au6 -0.00277 0.00030 -0.00050
Au7 0.00016 0.00095 0.00012
Au8 0.00110 -0.00036 0.00101
Au9 0.00337 0.00048 -0.00182
Au10 -0.00440 0.00068 0.00128
Au11 0.00019 0.00091 -0.00035
Au12 -0.00358 -0.00108 0.00096
Au13 0.00091 0.00007 -0.00020
Au14 0.00040 -0.00302 -0.00046
Au15 -0.00509 -0.00146 -0.00127
Au16 0.00000 0.00018 0.00012
Au17 0.00131 0.00129 -0.00221
Au18 0.00690 -0.00877 0.01047
Au19 -0.00245 0.00013 0.00088
Au20 -0.00087 0.00007 0.00085
Au21 0.01194 0.00628 -0.00900
Au22 -0.00193 0.00132 -0.00016
Au23 0.00140 0.00031 -0.00014
Au24 0.00016 -0.00111 -0.00046
Au25 -0.00088 -0.00025 -0.00005
Au26 -0.00201 0.00046 0.00155
Au27 -0.00060 0.00136 0.00036
Au28 0.00066 -0.00069 -0.00244
Au29 0.00386 0.00030 -0.00047
Au30 0.00118 -0.00974 0.00971
Au31 0.00042 0.00003 0.00034
Au32 0.00180 -0.00056 0.00164
Au33 0.00383 -0.00044 -0.00207
Au34 -0.05289 0.00428 -0.00059
Au35 -0.00008 0.00113 -0.00022
Au36 0.00020 0.00007 -0.00105
Hg1 0.00032 0.00041 -0.00010
Hg2 0.00806 -0.00134 -0.00556
Hg3 0.00301 -0.00165 -0.00252
Tl1 -0.00257 0.00459 -0.00119
Tl2 -0.00039 0.00003 0.00115

Au34 moved by -0.01500 0.00008 -0.00011
Na1 -0.00019 0.00039 0.00012
Na2 0.00001 -0.00015 -0.00033
Na3 -0.00044 0.00037 0.00052
Na4 0.00026 -0.00043 0.00125
Zn1 -0.00038 -0.00089 -0.00009
Zn2 -0.00029 0.00030 -0.00032
Zn3 -0.00006 0.00030 -0.00033
Zn4 -0.00049 0.00048 -0.00015
Zn5 0.00394 -0.00102 0.00280
Zn6 0.00001 0.00032 0.00084
Zn7 0.00058 -0.00046 -0.00131
Zn8 0.00410 -0.00463 0.00095
Zn9 -0.00020 0.00028 -0.00063
Zn10 -0.01377 -0.00781 -0.01045
Zn11 -0.01567 0.01285 0.00846
Zn12 0.00045 0.00055 0.00110
Ag1 -0.00161 0.00082 -0.00061
Ag2 -0.00111 0.00057 0.00097
Ag3 -0.00666 -0.00433 -0.00102
Au1 0.00127 0.00115 -0.00106
Au2 -0.00117 -0.00133 0.00079
Au3 -0.00124 -0.00008 0.00052
Au4 0.00069 -0.00070 0.00033
Au5 0.00214 0.00204 -0.00087
Au6 -0.00155 -0.00072 0.00059
Au7 -0.00055 0.00186 -0.00029
Au8 -0.00008 0.00272 0.00187
Au9 0.00350 0.00016 -0.00200
Au10 -0.00266 -0.00164 0.00401
Au11 -0.00018 -0.00119 -0.00096
Au12 0.00212 -0.00039 -0.00086
Au13 0.00048 0.00019 -0.00077
Au14 -0.00141 0.00127 0.00041
Au15 0.00326 0.00140 0.00159
Au16 0.00038 0.00006 -0.00032
Au17 0.00156 0.00034 -0.00137
Au18 -0.00776 0.00784 -0.00734
Au19 0.00260 0.00048 0.00074
Au20 -0.00037 0.00032 0.00046
Au21 -0.00884 -0.00708 0.00603
Au22 -0.00019 -0.00115 0.00240
Au23 0.00114 0.00002 0.00017
Au24 -0.00021 -0.00078 -0.00021
Au25 0.00323 -0.00076 -0.00036
Au26 -0.00232 -0.00032 -0.00212
Au27 -0.00080 0.00091 -0.00016
Au28 -0.00091 -0.00009 0.00039
Au29 -0.00146 0.00047 -0.00073
Au30 -0.00778 0.00669 -0.00796
Au31 0.00010 0.00021 0.00084
Au32 0.00072 -0.00173 -0.00316
Au33 0.00188 -0.00150 -0.00096
Au34 0.04886 -0.00550 0.00402
Au35 0.00043 0.00061 -0.00093
Au36 -0.00029 0.00013 -0.00071
Hg1 0.00053 0.00139 -0.00062
Hg2 -0.00626 0.00145 0.00474
Hg3 0.00327 -0.00173 -0.00277
Tl1 0.00111 -0.00236 0.00342
Tl2 -0.00170 -0.00015 0.00143

Au34 moved by 0.00260 0.01477 -0.00007
Na1 -0.00016 0.00060 0.00012
Na2 0.00007 0.00011 -0.00012
Na3 -0.00002 0.00021 0.00046
Na4 0.00065 -0.00015 -0.00220
Zn1 -0.00044 -0.00099 -0.00025
Zn2 -0.00028 0.00025 -0.00032
Zn3 0.00040 0.00039 -0.00020
Zn4 -0.00028 0.00058 -0.00007
Zn5 -0.00013 -0.00440 -0.00241
Zn6 0.00017 0.00054 0.00099
Zn7 0.00079 -0.00051 -0.00127
Zn8 0.00322 0.02627 -0.00437
Zn9 -0.00023 0.00014 -0.00065
Zn10 0.01140 0.00183 0.00715
Zn11 -0.00987 0.00287 0.00368
Zn12 0.00063 0.00071 0.00075
Ag1 -0.00190 0.00043 0.00024
Ag2 -0.00173 0.00083 0.00162
Ag3 0.00565 -0.00025 0.00278
Au1 0.00126 -0.00003 -0.00130
Au2 -0.00109 -0.00143 0.00076
Au3 -0.00133 -0.00005 0.00047
Au4 0.00034 -0.00072 -0.00016
Au5 0.00175 0.00155 -0.00041
Au6 -0.00180 -0.00035 0.00097
Au7 -0.00089 -0.00100 0.00059
Au8 -0.00016 0.00384 0.00129
Au9 0.00347 0.00082 -0.00175
Au10 -0.00262 -0.00097 0.00347
Au11 0.00056 0.00120 -0.00029
Au12 0.00051 0.00716 0.00868
Au13 0.00063 0.00018 0.00001
Au14 -0.00267 0.00191 0.00037
Au15 -0.00546 0.01108 0.01949
Au16 0.00052 0.00013 -0.00014
Au17 0.00192 0.00272 -0.00385
Au18 -0.00874 0.00242 -0.00432
Au19 -0.00071 0.00015 0.00049
Au20 -0.00068 0.00019 0.00051
Au21 0.00991 0.00204 -0.00703
Au22 -0.00010 -0.00024 0.00174
Au23 0.00127 0.00027 -0.00029
Au24 0.00005 -0.00065 -0.00026
Au25 0.00119 -0.00075 -0.00038
Au26 -0.00179 -0.00044 0.00046
Au27 -0.00034 0.00118 0.00021
Au28 0.00006 -0.00096 -0.00134
Au29 0.00178 0.00003 -0.00090
Au30 -0.00830 -0.00033 -0.00416
Au31 0.00016 0.00029 0.00041
Au32 0.00164 -0.00134 0.00010
Au33 0.00309 -0.00058 -0.00160
Au34 -0.00675 -0.06973 -0.00973
Au35 -0.00005 0.00094 -0.00038
Au36 0.00028 -0.00001 -0.00093
Hg1 0.00054 0.00042 -0.00010
Hg2 -0.00192 -0.00114 0.00026
Hg3 0.00312 -0.00169 -0.00280
Tl1 0.00430 0.01454 -0.00516
Tl2 -0.00088 -0.00002 0.00105

Au34 moved by -0.00260 -0.01477 0.00007
Na1 -0.00016 0.00017 0.00028
Na2 0.00007 -0.00036 -0.00044
Na3 0.00002 0.00014 0.00062
Na4 -0.00035 0.00001 0.00143
Zn1 -0.00042 -0.00034 0.00038
Zn2 -0.00029 0.00013 -0.00033
Zn3 -0.00022 0.00012 -0.00035
Zn4 -0.00015 0.00043 -0.00028
Zn5 -0.00015 0.00381 0.00185
Zn6 0.00014 -0.00018 0.00096
Zn7 0.00048 -0.00084 -0.00046
Zn8 -0.00259 -0.02973 0.00469
Zn9 0.00017 0.00017 -0.00069
Zn10 -0.01053 -0.00102 -0.00711
Zn11 0.00880 -0.00314 -0.00367
Zn12 0.00095 0.00079 0.00105
Ag1 -0.00146 0.00061 -0.00038
Ag2 -0.00102 0.00073 0.00141
Ag3 -0.00498 -0.00044 -0.00008
Au1 0.00182 0.00148 -0.00076
Au2 -0.00127 -0.00139 0.00105
Au3 -0.00104 -0.00076 0.00034
Au4 0.00077 -0.00071 0.00030
Au5 0.00238 0.00209 -0.00107
Au6 -0.00253 -0.00006 -0.00088
Au7 0.00050 0.00383 -0.00078
Au8 0.00114 -0.00141 0.00158
Au9 0.00341 -0.00017 -0.00208
Au10 -0.00446 0.00002 0.00181
Au11 -0.00056 -0.00151 -0.00101
Au12 -0.00190 -0.00809 -0.00798
Au13 0.00076 0.00008 -0.00097
Au14 0.00170 -0.00367 -0.00041
Au15 0.00392 -0.01163 -0.02015
Au16 -0.00015 0.00010 -0.00007
Au17 0.00095 -0.00112 0.00031
Au18 0.00779 -0.00294 0.00717
Au19 0.00088 0.00043 0.00111
Au20 -0.00054 0.00019 0.00081
Au21 -0.00658 -0.00251 0.00385
Au22 -0.00201 0.00041 0.00050
Au23 0.00127 0.00006 0.00032
Au24 -0.00009 -0.00125 -0.00042
Au25 0.00116 -0.00024 -0.00003
Au26 -0.00254 0.00059 -0.00102
Au27 -0.00105 0.00110 -0.00002
Au28 -0.00029 0.00017 -0.00074
Au29 0.00073 0.00074 -0.00029
Au30 0.00171 -0.00300 0.00612
Au31 0.00036 -0.00006 0.00077
Au32 0.00088 -0.00096 -0.00163
Au33 0.00260 -0.00137 -0.00141
Au34 0.00183 0.07004 0.01373
Au35 0.00040 0.00079 -0.00077
Au36 -0.00037 0.00021 -0.00082
Hg1 0.00031 0.00137 -0.00062
Hg2 0.00328 0.00142 -0.00079
Hg3 0.00316 -0.00169 -0.00248
Tl1 -0.00539 -0.01150 0.00704
Tl2 -0.00122 -0.00011 0.00152

Au34 moved by 0.00408 0.00077 0.01441
Na1 -0.00008 0.00023 0.00029
Na2 0.00013 0.00004 -0.00014
Na3 0.00018 0.00013 0.00066
Na4 -0.00145 -0.00106 0.00305
Zn1 -0.00047 -0.00129 -0.00038
Zn2 -0.00020 0.00031 -0.00032
Zn3 0.00010 0.00020 -0.00019
Zn4 -0.00025 0.00043 -0.00016
Zn5 -0.00519 -0.00310 0.03152
Zn6 0.00007 0.00008 0.00121
Zn7 0.00045 -0.00079 -0.00037
Zn8 -0.00098 -0.00139 -0.00386
Zn9 0.00012 0.00002 -0.00055
Zn10 0.01485 0.00710 0.00566
Zn11 -0.00500 0.00217 -0.00274
Zn12 0.00095 0.00076 0.00119
Ag1 -0.00156 0.00055 -0.00022
Ag2 -0.00111 0.00076 0.00176
Ag3 0.00484 0.00198 0.00136
Au1 0.00172 0.00098 -0.00096
Au2 -0.00091 -0.00157 0.00095
Au3 -0.00112 -0.00036 0.00037
Au4 0.00052 -0.00046 0.00018
Au5 0.00223 0.00200 -0.00100
Au6 -0.00263 0.00058 -0.00043
Au7 -0.00026 0.00151 -0.00006
Au8 0.00036 0.00097 0.00111
Au9 0.00356 0.00061 -0.00159
Au10 -0.00487 0.00053 0.00170
Au11 -0.00001 -0.00010 -0.00077
Au12 0.00106 0.00999 0.00535
Au13 0.00113 0.00064 -0.00192
Au14 -0.00063 -0.00087 -0.00080
Au15 -0.00537 0.01380 0.01739
Au16 0.00044 -0.00004 0.00008
Au17 0.00095 -0.00101 -0.00037
Au18 0.01132 -0.00998 0.00847
Au19 -0.00066 -0.00018 0.00014
Au20 -0.00098 0.00008 0.00076
Au21 -0.00120 -0.00185 -0.00291
Au22 -0.00233 0.00137 0.00022
Au23 0.00113 0.00025 0.00017
Au24 -0.00009 -0.00094 -0.00041
Au25 0.00088 -0.00073 -0.00024
Au26 -0.00057 0.00043 0.00399
Au27 -0.00040 0.00107 -0.00010
Au28 -0.00091 -0.00006 -0.00057
Au29 0.00234 0.00015 -0.00077
Au30 0.00211 -0.00883 0.00706
Au31 0.00023 0.00016 0.00092
Au32 0.00315 -0.00032 0.00301
Au33 0.00287 -0.00086 -0.00141
Au34 -0.01782 -0.01400 -0.06973
Au35 0.00005 0.00077 -0.00026
Au36 0.00031 0.00008 -0.00060
Hg1 0.00058 0.00090 -0.00048
Hg2 -0.00078 -0.00029 -0.00251
Hg3 0.00283 -0.00163 -0.00252
Tl1 -0.00284 -0.00010 -0.00060
Tl2 -0.00083 0.00026 0.00138

Au34 moved by -0.00408 -0.00077 -0.01441
Na1 -0.00024 0.00053 0.00011
Na2 0.00001 -0.00029 -0.00044
Na3 -0.00018 0.00022 0.00042
Na4 0.00183 0.00099 -0.00397
Zn1 -0.00039 -0.00005 0.00053
Zn2 -0.00037 0.00008 -0.00034
Zn3 0.00007 0.00030 -0.00036
Zn4 -0.00018 0.00057 -0.00018
Zn5 0.00448 0.00229 -0.02971
Zn6 0.00024 0.00028 0.00074
Zn7 0.00082 -0.00057 -0.00134
Zn8 0.00185 0.00028 0.00384
Zn9 -0.00017 0.00029 -0.00080
Zn10 -0.01440 -0.00669 -0.00565
Zn11 0.00424 -0.00251 0.00256
Zn12 0.00061 0.00074 0.00060
Ag1 -0.00181 0.00049 0.00009
Ag2 -0.00164 0.00081 0.00127
Ag3 -0.00423 -0.00259 0.00127
Au1 0.00140 0.00053 -0.00114
Au2 -0.00143 -0.00126 0.00086
Au3 -0.00125 -0.00045 0.00043
Au4 0.00060 -0.00097 -0.00003
Au5 0.00190 0.00166 -0.00049
Au6 -0.00170 -0.00100 0.00052
Au7 -0.00014 0.00129 -0.00010
Au8 0.00066 0.00140 0.00176
Au9 0.00331 0.00004 -0.00224
Au10 -0.00220 -0.00148 0.00360
Au11 0.00003 -0.00016 -0.00052
Au12 -0.00245 -0.01090 -0.00500
Au13 0.00028 -0.00036 0.00094
Au14 -0.00038 -0.00085 0.00077
Au15 0.00389 -0.01490 -0.01811
Au16 -0.00007 0.00027 -0.00029
Au17 0.00192 0.00261 -0.00320
Au18 -0.01190 0.00896 -0.00546
Au19 0.00083 0.00076 0.00147
Au20 -0.00026 0.00030 0.00056
Au21 0.00478 0.00140 -0.00046
Au22 0.00021 -0.00119 0.00202
Au23 0.00141 0.00007 -0.00014
Au24 0.00004 -0.00095 -0.00027
Au25 0.00148 -0.00026 -0.00017
Au26 -0.00379 -0.00029 -0.00464
Au27 -0.00100 0.00119 0.00031
Au28 0.00066 -0.00073 -0.00151
Au29 0.00015 0.00062 -0.00041
Au30 -0.00888 0.00587 -0.00526
Au31 0.00028 0.00008 0.00026
Au32 -0.00057 -0.00195 -0.00447
Au33 0.00282 -0.00110 -0.00160
Au34 0.01287 0.01384 0.07243
Au35 0.00030 0.00096 -0.00090
Au36 -0.00039 0.00013 -0.00119
Hg1 0.00027 0.00089 -0.00024
Hg2 0.00216 0.00055 0.00197
Hg3 0.00344 -0.00174 -0.00277
Tl1 0.00144 0.00232 0.00286
Tl2 -0.00127 -0.00038 0.00119

Au35 moved by 0.01500 -0.00008 0.00011
Na1 -0.00021 0.00036 0.00011
Na2 0.01240 -0.00636 -0.00643
Na3 0.00002 0.00006 0.00057
Na4 0.00019 -0.00015 -0.00031
Zn1 -0.00022 -0.00053 0.00009
Zn2 0.00005 0.00020 -0.00019
Zn3 0.00016 0.00003 0.00025
Zn4 0.02533 0.01192 0.01207
Zn5 0.00050 0.00004 -0.00003
Zn6 -0.00243 0.00599 -0.00131
Zn7 0.00067 -0.00090 -0.00089
Zn8 0.00065 -0.00097 0.00022
Zn9 0.00045 -0.00001 -0.00118
Zn10 0.00086 0.00048 -0.00001
Zn11 -0.00161 -0.00024 -0.00027
Zn12 0.00084 0.00075 0.00112
Ag1 -0.00157 0.00065 -0.00007
Ag2 -0.00134 -0.00017 0.00138
Ag3 -0.00202 -0.00035 0.00203
Au1 0.00146 0.00100 -0.00127
Au2 -0.00077 -0.00104 0.00109
Au3 0.00313 0.00298 -0.00224
Au4 -0.00119 0.00134 -0.00863
Au5 0.00271 0.00218 0.00102
Au6 -0.00316 -0.00083 -0.00046
Au7 0.00455 -0.00667 0.00589
Au8 0.00075 0.00126 0.00162
Au9 0.00138 0.00282 0.00161
Au10 -0.00360 -0.00060 0.00248
Au11 -0.00087 0.00088 -0.00166
Au12 0.01910 0.00899 0.00589
Au13 0.00071 -0.00002 -0.00047
Au14 -0.00017 -0.00076 -0.00010
Au15 -0.00078 -0.00015 -0.00006
Au16 0.00034 -0.00016 0.00006
Au17 0.00178 -0.00060 -0.00197
Au18 -0.00040 -0.00062 0.00102
Au19 -0.00039 0.00074 0.00033
Au20 -0.00051 -0.00003 0.00063
Au21 0.00185 -0.00028 -0.00158
Au22 -0.00089 0.00059 0.00102
Au23 0.00052 0.00112 -0.00099
Au24 0.00007 -0.00099 -0.00018
Au25 0.01755 -0.01189 -0.01064
Au26 -0.00208 -0.00016 -0.00037
Au27 0.00159 0.00194 -0.00142
Au28 0.00008 -0.00052 -0.00097
Au29 0.00120 0.00018 -0.00071
Au30 -0.00267 -0.00187 0.00174
Au31 0.00407 -0.00817 0.00876
Au32 -0.00111 0.00349 -0.00282
Au33 0.00299 -0.00072 -0.00120
Au34 -0.00295 -0.00075 0.00181
Au35 -0.07816 -0.00501 -0.00127
Au36 -0.00016 0.00013 -0.00084
Hg1 0.00073 0.00101 -0.00073
Hg2 0.00056 0.00019 -0.00026
Hg3 0.00176 -0.00121 -0.00550
Tl1 -0.00059 0.00149 0.00302
Tl2 -0.00114 -0.00004 0.00120

Au35 moved by -0.01500 0.00008 -0.00011
Na1 -0.00011 0.00040 0.00029
Na2 -0.01279 0.00641 0.00616
Na3 -0.00002 0.00030 0.00051
Na4 0.00010 0.00003 -0.00043
Zn1 -0.00063 -0.00080 0.00006
Zn2 -0.00060 0.00019 -0.00046
Zn3 0.00001 0.00048 -0.00081
Zn4 -0.02408 -0.01011 -0.01151
Zn5 -0.00079 -0.00066 -0.00042
Zn6 0.00266 -0.00562 0.00327
Zn7 0.00060 -0.00046 -0.00085
Zn8 0.00021 -0.00024 -0.00022
Zn9 -0.00049 0.00031 -0.00018
Zn10 0.00041 0.00035 0.00032
Zn11 0.00086 -0.00009 0.00014
Zn12 0.00075 0.00075 0.00067
Ag1 -0.00179 0.00040 -0.00008
Ag2 -0.00142 0.00173 0.00165
Ag3 0.00246 -0.00036 0.00059
Au1 0.00165 0.00053 -0.00082
Au2 -0.00155 -0.00177 0.00073
Au3 -0.00546 -0.00374 0.00299
Au4 0.00221 -0.00273 0.00869
Au5 0.00141 0.00148 -0.00249
Au6 -0.00118 0.00040 0.00053
Au7 -0.00519 0.00989 -0.00643
Au8 0.00027 0.00111 0.00125
Au9 0.00545 -0.00223 -0.00549
Au10 -0.00348 -0.00035 0.00281
Au11 0.00090 -0.00113 0.00036
Au12 -0.02211 -0.01131 -0.00642
Au13 0.00068 0.00029 -0.00050
Au14 -0.00084 -0.00097 0.00006
Au15 -0.00096 0.00009 0.00033
Au16 0.00005 0.00039 -0.00026
Au17 0.00109 0.00222 -0.00161
Au18 -0.00078 0.00013 0.00164
Au19 0.00055 -0.00016 0.00126
Au20 -0.00071 0.00041 0.00068
Au21 0.00170 -0.00019 -0.00175
Au22 -0.00122 -0.00039 0.00123
Au23 0.00201 -0.00079 0.00102
Au24 -0.00012 -0.00091 -0.00049
Au25 -0.01418 0.01019 0.00962
Au26 -0.00226 0.00030 -0.00020
Au27 -0.00300 0.00032 0.00163
Au28 -0.00031 -0.00027 -0.00112
Au29 0.00131 0.00059 -0.00048
Au30 -0.00372 -0.00152 0.00039
Au31 -0.00337 0.00807 -0.00723
Au32 0.00370 -0.00582 0.00132
Au33 0.00268 -0.00124 -0.00180
Au34 -0.00244 -0.00038 0.00190
Au35 0.07802 0.00710 0.00032
Au36 0.00008 0.00008 -0.00092
Hg1 0.00012 0.00078 0.00001
Hg2 0.00082 0.00005 -0.00029
Hg3 0.00456 -0.00214 0.00022
Tl1 -0.00081 0.00073 -0.00081
Tl2 -0.00095 -0.00008 0.00138

Au35 moved by 0.00260 0.01477 -0.00007
Na1 -0.00012 0.00046 0.00030
Na2 -0.00451 -0.00002 0.00179
Na3 -0.00006 0.00019 0.00055
Na4 0.00010 0.00002 -0.00063
Zn1 -0.00073 -0.00044 -0.00030
Zn2 -0.00048 0.00032 -0.00056
Zn3 0.00015 0.00037 -0.00042
Zn4 0.01491 0.00169 0.00649
Zn5 0.00041 0.00068 -0.00024
Zn6 0.00655 0.02776 -0.00836
Zn7 0.00078 -0.00132 -0.00066
Zn8 0.00060 -0.00024 -0.00024
Zn9 0.00001 0.00025 -0.00067
Zn10 0.00063 0.00055 -0.00006
Zn11 -0.00053 -0.00038 -0.00021
Zn12 0.00077 0.00088 0.00098
Ag1 -0.00151 0.00078 -0.00001
Ag2 -0.00235 0.00246 0.00171
Ag3 -0.00011 0.00779 0.01064
Au1 0.00170 0.00063 -0.00058
Au2 -0.00129 -0.00156 0.00072
Au3 0.00248 0.00092 -0.00138
Au4 0.00260 -0.00501 -0.00694
Au5 0.00266 0.00148 0.00041
Au6 -0.00304 -0.00062 -0.00026
Au7 -0.00984 0.00366 -0.00488
Au8 0.00056 0.00071 0.00136
Au9 0.00105 0.00826 0.00863
Au10 -0.00342 -0.00041 0.00274
Au11 0.00088 -0.00070 -0.00018
Au12 0.01459 0.00178 0.00518
Au13 0.00072 0.00042 -0.00044
Au14 -0.00045 -0.00095 0.00000
Au15 -0.00076 0.00017 0.00002
Au16 0.00029 -0.00117 -0.00170
Au17 0.00006 0.00407 -0.00187
Au18 -0.00075 -0.00153 0.00164
Au19 0.00036 0.00001 0.00101
Au20 -0.00074 0.00027 0.00039
Au21 0.00184 0.00004 -0.00177
Au22 -0.00036 0.00086 0.00108
Au23 0.00211 -0.00033 0.00078
Au24 -0.00005 -0.00090 -0.00036
Au25 -0.00558 -0.00060 0.00230
Au26 -0.00233 -0.00040 -0.00030
Au27 0.00120 0.00155 -0.00110
Au28 -0.00016 -0.00029 -0.00110
Au29 0.00078 0.00022 -0.00072
Au30 -0.00326 -0.00147 0.00155
Au31 -0.00605 0.00136 -0.00391
Au32 0.00507 0.01640 -0.00590
Au33 0.00280 -0.00118 -0.00141
Au34 -0.00248 -0.00057 0.00167
Au35 -0.01966 -0.06348 0.00232
Au36 -0.00003 0.00036 -0.00093
Hg1 0.00010 0.00110 -0.00035
Hg2 0.00070 0.00006 -0.00081
Hg3 0.00481 -0.00549 -0.00861
Tl1 -0.00033 0.00057 0.00192
Tl2 -0.00131 -0.00001 0.00170

Au35 moved by -0.00260 -0.01477 0.00007
Na1 -0.00020 0.00030 0.00011
Na2 0.00465 -0.00030 -0.00237
Na3 0.00006 0.00017 0.00052
Na4 0.00020 -0.00014 -0.00011
Zn1 -0.00013 -0.00088 0.00046
Zn2 -0.00008 0.00007 -0.00010
Zn3 0.00002 0.00013 -0.00015
Zn4 -0.01483 -0.00071 -0.00660
Zn5 -0.00072 -0.00130 -0.00020
Zn6 -0.00580 -0.02529 0.00958
Zn7 0.00049 -0.00003 -0.00106
Zn8 0.00026 -0.00098 0.00023
Zn9 -0.00006 0.00005 -0.00068
Zn10 0.00063 0.00029 0.00037
Zn11 -0.00024 0.00007 0.00011
Zn12 0.00082 0.00062 0.00081
Ag1 -0.00185 0.00027 -0.00013
Ag2 -0.00038 -0.00092 0.00132
Ag3 0.00059 -0.00894 -0.00855
Au1 0.00141 0.00089 -0.00152
Au2 -0.00104 -0.00126 0.00109
Au3 -0.00481 -0.00174 0.00216
Au4 -0.00152 0.00347 0.00715
Au5 0.00147 0.00217 -0.00189
Au6 -0.00129 0.00021 0.00034
Au7 0.00915 -0.00078 0.00449
Au8 0.00045 0.00166 0.00151
Au9 0.00581 -0.00708 -0.01183
Au10 -0.00365 -0.00054 0.00255
Au11 -0.00085 0.00046 -0.00112
Au12 -0.01666 -0.00326 -0.00533
Au13 0.00067 -0.00016 -0.00053
Au14 -0.00055 -0.00077 -0.00006
Au15 -0.00098 -0.00022 0.00024
Au16 0.00010 0.00138 0.00148
Au17 0.00277 -0.00240 -0.00171
Au18 -0.00043 0.00100 0.00103
Au19 -0.00020 0.00057 0.00058
Au20 -0.00048 0.00011 0.00092
Au21 0.00171 -0.00051 -0.00157
Au22 -0.00172 -0.00064 0.00118
Au23 0.00043 0.00065 -0.00074
Au24 0.00001 -0.00100 -0.00030
Au25 0.00797 -0.00031 -0.00271
Au26 -0.00201 0.00053 -0.00026
Au27 -0.00259 0.00073 0.00130
Au28 -0.00008 -0.00051 -0.00100
Au29 0.00172 0.00055 -0.00047
Au30 -0.00313 -0.00192 0.00058
Au31 0.00676 -0.00116 0.00523
Au32 -0.00292 -0.02015 0.00488
Au33 0.00290 -0.00078 -0.00160
Au34 -0.00291 -0.00056 0.00203
Au35 0.02007 0.06446 -0.00340
Au36 -0.00005 -0.00015 -0.00083
Hg1 0.00075 0.00069 -0.00038
Hg2 0.00067 0.00020 0.00027
Hg3 0.00147 0.00218 0.00340
Tl1 -0.00107 0.00165 0.00032
Tl2 -0.00078 -0.00011 0.00088

Au35 moved by 0.00408 0.00077 0.01441
Na1 -0.00026 0.00057 0.00061
Na2 -0.00304 0.00122 -0.00063
Na3 0.00004 0.00017 0.00057
Na4 0.00017 -0.00025 0.00001
Zn1 -0.00067 -0.00070 0.00003
Zn2 0.00024 0.00022 0.00007
Zn3 0.00028 0.00051 -0.00044
Zn4 0.01931 0.00817 0.00486
Zn5 -0.00006 -0.00019 -0.00017
Zn6 -0.00278 -0.00534 -0.00173
Zn7 0.00078 -0.00072 -0.00067
Zn8 0.00038 -0.00098 0.00035
Zn9 -0.00025 0.00018 -0.00019
Zn10 0.00072 0.00032 0.00032
Zn11 -0.00047 -0.00042 -0.00048
Zn12 0.00080 0.00074 0.00094
Ag1 -0.00165 0.00041 0.00010
Ag2 -0.00125 0.00065 0.00107
Ag3 0.00041 0.00891 0.00708
Au1 0.00167 0.00076 -0.00081
Au2 -0.00157 -0.00153 0.00080
Au3 -0.00211 -0.00083 0.00004
Au4 -0.00698 -0.00367 0.02522
Au5 0.00430 0.00234 0.00343
Au6 -0.00320 -0.00047 -0.00047
Au7 0.01009 -0.00776 0.00645
Au8 0.00075 0.00113 0.00160
Au9 0.00274 0.01022 0.00407
Au10 -0.00377 -0.00076 0.00287
Au11 -0.00122 0.00110 -0.00166
Au12 0.01373 0.00630 0.00345
Au13 0.00076 0.00013 -0.00064
Au14 -0.00052 -0.00140 -0.00015
Au15 -0.00088 -0.00013 0.00037
Au16 0.00048 -0.00149 -0.00127
Au17 0.00122 0.00075 -0.00224
Au18 -0.00049 0.00011 0.00132
Au19 -0.00051 0.00086 0.00023
Au20 -0.00071 -0.00019 0.00064
Au21 0.00160 -0.00017 -0.00162
Au22 -0.00079 0.00040 0.00089
Au23 0.00012 0.00099 -0.00106
Au24 0.00019 -0.00119 -0.00030
Au25 -0.00364 0.00104 -0.00422
Au26 -0.00200 0.00017 -0.00060
Au27 -0.00165 0.00094 0.00003
Au28 -0.00002 -0.00045 -0.00151
Au29 0.00097 0.00027 -0.00085
Au30 -0.00199 -0.00095 -0.00011
Au31 0.00799 -0.00821 0.00648
Au32 -0.00140 -0.00449 -0.00417
Au33 0.00297 -0.00106 -0.00109
Au34 -0.00241 -0.00049 0.00205
Au35 -0.02175 -0.00188 -0.07079
Au36 0.00000 0.00006 -0.00084
Hg1 0.00078 0.00101 -0.00083
Hg2 0.00069 -0.00020 -0.00044
Hg3 -0.00578 -0.00661 0.01838
Tl1 0.00092 0.00179 0.00418
Tl2 -0.00130 0.00016 0.00144

Au35 moved by -0.00408 -0.00077 -0.01441
Na1 -0.00006 0.00019 -0.00020
Na2 0.00321 -0.00149 0.00001
Na3 -0.00004 0.00018 0.00051
Na4 0.00013 0.00012 -0.00074
Zn1 -0.00019 -0.00062 0.00012
Zn2 -0.00079 0.00017 -0.00072
Zn3 -0.00010 -0.00001 -0.00013
Zn4 -0.01885 -0.00680 -0.00505
Zn5 -0.00024 -0.00042 -0.00027
Zn6 0.00310 0.00573 0.00375
Zn7 0.00048 -0.00064 -0.00105
Zn8 0.00048 -0.00023 -0.00035
Zn9 0.00021 0.00012 -0.00117
Zn10 0.00054 0.00051 0.00000
Zn11 -0.00029 0.00010 0.00036
Zn12 0.00079 0.00075 0.00085
Ag1 -0.00170 0.00063 -0.00024
Ag2 -0.00150 0.00092 0.00195
Ag3 0.00005 -0.01007 -0.00473
Au1 0.00144 0.00076 -0.00129
Au2 -0.00076 -0.00131 0.00101
Au3 -0.00029 0.00001 0.00080
Au4 0.00868 0.00255 -0.02675
Au5 -0.00011 0.00134 -0.00483
Au6 -0.00114 0.00006 0.00055
Au7 -0.01101 0.01109 -0.00697
Au8 0.00027 0.00124 0.00127
Au9 0.00415 -0.00904 -0.00758
Au10 -0.00330 -0.00019 0.00242
Au11 0.00125 -0.00135 0.00036
Au12 -0.01581 -0.00807 -0.00343
Au13 0.00063 0.00014 -0.00034
Au14 -0.00048 -0.00031 0.00011
Au15 -0.00085 0.00006 -0.00011
Au16 -0.00009 0.00173 0.00106
Au17 0.00165 0.00086 -0.00135
Au18 -0.00069 -0.00060 0.00134
Au19 0.00067 -0.00027 0.00136
Au20 -0.00052 0.00058 0.00068
Au21 0.00196 -0.00029 -0.00172
Au22 -0.00132 -0.00021 0.00135
Au23 0.00243 -0.00067 0.00109
Au24 -0.00023 -0.00070 -0.00037
Au25 0.00586 -0.00197 0.00394
Au26 -0.00233 -0.00003 0.00004
Au27 0.00026 0.00134 0.00014
Au28 -0.00021 -0.00034 -0.00058
Au29 0.00153 0.00050 -0.00034
Au30 -0.00439 -0.00243 0.00221
Au31 -0.00705 0.00801 -0.00498
Au32 0.00392 0.00226 0.00257
Au33 0.00271 -0.00090 -0.00193
Au34 -0.00297 -0.00065 0.00166
Au35 0.02181 0.00320 0.06990
Au36 -0.00008 0.00014 -0.00091
Hg1 0.00007 0.00079 0.00011
Hg2 0.00068 0.00046 -0.00012
Hg3 0.01157 0.00294 -0.02239
Tl1 -0.00237 0.00041 -0.00202
Tl2 -0.00079 -0.00027 0.00114

Au36 moved by 0.01500 -0.00008 0.00011
Na1 -0.00012 0.00025 0.00028
Na2 0.00005 -0.00008 -0.00027
Na3 -0.00008 0.00016 0.00043
Na4 -0.00079 0.00006 -0.00044
Zn1 -0.00276 0.00519 -0.00226
Zn2 0.00024 0.00068 -0.00022
Zn3 0.00020 -0.00004 -0.00013
Zn4 -0.00022 0.00015 -0.00018
Zn5 0.00041 -0.00025 -0.00008
Zn6 0.00030 0.00041 0.00103
Zn7 0.02337 0.01013 0.00864
Zn8 0.00052 -0.00073 0.00038
Zn9 0.00017 0.00018 -0.00067
Zn10 0.00113 0.00034 -0.00024
Zn11 -0.00040 -0.00017 0.00009
Zn12 -0.00019 0.00076 0.00090
Ag1 0.02008 -0.01086 -0.01238
Ag2 -0.00265 0.00232 -0.00421
Ag3 0.00026 -0.00022 0.00144
Au1 0.00176 0.00068 -0.00107
Au2 -0.00120 -0.00166 0.00094
Au3 -0.00107 -0.00085 0.00045
Au4 0.00068 -0.00077 -0.00002
Au5 0.00222 0.00149 -0.00104
Au6 -0.00178 -0.00142 -0.00003
Au7 0.00001 0.00114 -0.00026
Au8 0.00009 0.00167 0.00092
Au9 0.00356 0.00071 -0.00190
Au10 -0.00329 -0.00038 0.00265
Au11 0.00011 -0.00028 -0.00045
Au12 -0.00149 0.00021 -0.00094
Au13 0.00075 0.00050 -0.00025
Au14 -0.00051 -0.00058 0.00007
Au15 -0.00266 0.00166 -0.00645
Au16 0.00410 0.00309 -0.00243
Au17 0.00003 0.00042 -0.00197
Au18 -0.00014 0.00008 0.00329
Au19 0.00006 0.00027 0.00096
Au20 0.00435 -0.00914 0.01041
Au21 0.00206 -0.00039 -0.00208
Au22 -0.00459 0.00166 0.00388
Au23 0.01740 0.00980 0.00834
Au24 -0.00074 0.00001 -0.00134
Au25 0.00120 -0.00048 -0.00034
Au26 0.01363 -0.01017 -0.01087
Au27 -0.00062 0.00125 0.00014
Au28 0.00237 0.00083 -0.00310
Au29 0.00151 0.00030 -0.00035
Au30 -0.00339 -0.00196 0.00084
Au31 -0.00112 0.00648 -0.00221
Au32 0.00702 -0.01228 0.01034
Au33 0.00276 -0.00082 -0.00138
Au34 -0.00245 -0.00028 0.00214
Au35 0.00005 0.00090 -0.00050
Au36 -0.08346 0.00162 0.00165
Hg1 0.00041 0.00056 -0.00056
Hg2 0.00079 0.00027 0.00114
Hg3 0.00334 -0.00303 -0.00296
Tl1 -0.00090 0.00102 0.00112
Tl2 -0.00036 -0.00041 0.00110

Au36 moved by -0.01500 0.00008 -0.00011
Na1 -0.00020 0.00050 0.00012
Na2 0.00009 -0.00018 -0.00031
Na3 0.00008 0.00020 0.00065
Na4 0.00108 -0.00022 -0.00032
Zn1 0.00199 -0.00654 0.00240
Zn2 -0.00081 -0.00028 -0.00043
Zn3 -0.00003 0.00054 -0.00041
Zn4 -0.00021 0.00086 -0.00017
Zn5 -0.00071 -0.00036 -0.00037
Zn6 0.00001 -0.00004 0.00091
Zn7 -0.02370 -0.01226 -0.01119
Zn8 0.00034 -0.00049 -0.00036
Zn9 -0.00022 0.00013 -0.00067
Zn10 0.00013 0.00050 0.00057
Zn11 -0.00036 -0.00014 -0.00020
Zn12 0.00177 0.00076 0.00092
Ag1 -0.02216 0.01115 0.01150
Ag2 -0.00018 -0.00075 0.00721
Ag3 0.00018 -0.00047 0.00118
Au1 0.00135 0.00083 -0.00102
Au2 -0.00114 -0.00117 0.00086
Au3 -0.00130 0.00005 0.00035
Au4 0.00045 -0.00067 0.00017
Au5 0.00190 0.00215 -0.00044
Au6 -0.00256 0.00099 0.00011
Au7 -0.00041 0.00166 0.00010
Au8 0.00092 0.00069 0.00195
Au9 0.00330 -0.00009 -0.00193
Au10 -0.00378 -0.00058 0.00264
Au11 -0.00008 0.00002 -0.00084
Au12 0.00006 -0.00167 0.00102
Au13 0.00062 -0.00024 -0.00073
Au14 -0.00049 -0.00116 -0.00010
Au15 0.00100 -0.00177 0.00678
Au16 -0.00372 -0.00290 0.00227
Au17 0.00285 0.00121 -0.00161
Au18 -0.00104 -0.00058 -0.00064
Au19 0.00009 0.00032 0.00062
Au20 -0.00536 0.00912 -0.00865
Au21 0.00150 -0.00008 -0.00126
Au22 0.00250 -0.00137 -0.00154
Au23 -0.01361 -0.00881 -0.00773
Au24 0.00070 -0.00191 0.00068
Au25 0.00116 -0.00052 -0.00007
Au26 -0.01912 0.01100 0.01098
Au27 -0.00078 0.00102 0.00005
Au28 -0.00260 -0.00161 0.00099
Au29 0.00098 0.00047 -0.00084
Au30 -0.00302 -0.00142 0.00128
Au31 0.00156 -0.00614 0.00332
Au32 -0.00478 0.01046 -0.01239
Au33 0.00294 -0.00114 -0.00162
Au34 -0.00293 -0.00086 0.00157
Au35 0.00029 0.00083 -0.00065
Au36 0.08367 -0.00139 -0.00314
Hg1 0.00044 0.00123 -0.00018
Hg2 0.00058 -0.00002 -0.00167
Hg3 0.00294 -0.00033 -0.00233
Tl1 -0.00051 0.00120 0.00112
Tl2 -0.00173 0.00028 0.00148

Au36 moved by 0.00260 0.01477 -0.00007
Na1 -0.00022 0.00030 0.00019
Na2 0.00008 -0.00023 -0.00027
Na3 0.00002 0.00027 0.00062
Na4 0.00033 0.00712 0.00707
Zn1 0.00622 0.02487 -0.00941
Zn2 0.00006 0.00116 -0.00041
Zn3 0.00020 0.00069 -0.00048
Zn4 -0.00006 -0.00016 0.00026
Zn5 -0.00035 -0.00027 -0.00045
Zn6 -0.00012 0.00038 0.00076
Zn7 0.01439 0.00075 0.00440
Zn8 0.00043 -0.00040 0.00004
Zn9 0.00003 0.00006 -0.00081
Zn10 0.00066 0.00046 0.00017
Zn11 -0.00037 -0.00002 -0.00004
Zn12 0.00061 0.00048 0.00071
Ag1 -0.00994 0.00114 0.00305
Ag2 0.00046 -0.00174 -0.00488
Ag3 0.00020 -0.00020 0.00110
Au1 0.00161 0.00053 -0.00095
Au2 -0.00121 -0.00114 0.00114
Au3 -0.00099 -0.00187 -0.00154
Au4 0.00059 -0.00051 -0.00006
Au5 0.00177 0.00048 -0.00043
Au6 -0.00346 0.00293 -0.00002
Au7 -0.00046 0.00166 -0.00023
Au8 0.00078 0.00099 0.00172
Au9 0.00460 0.00124 -0.00227
Au10 -0.00367 -0.00023 0.00269
Au11 -0.00011 -0.00001 -0.00073
Au12 0.00002 -0.00122 0.00092
Au13 0.00053 0.00012 -0.00066
Au14 -0.00033 -0.00091 0.00040
Au15 0.00161 -0.00306 -0.00620
Au16 0.00371 0.00164 -0.00182
Au17 0.00074 0.00047 -0.00210
Au18 0.00025 -0.00073 0.00254
Au19 0.00000 -0.00017 0.00077
Au20 -0.01008 0.00265 -0.00623
Au21 0.00179 -0.00026 -0.00169
Au22 -0.00223 0.01108 0.01473
Au23 0.01117 0.00130 0.00550
Au24 0.00069 -0.00136 0.00018
Au25 0.00117 -0.00049 -0.00017
Au26 -0.00566 0.00053 0.00186
Au27 -0.00085 0.00128 -0.00002
Au28 0.00199 -0.00022 -0.00235
Au29 0.00120 0.00058 -0.00039
Au30 -0.00355 -0.00173 0.00095
Au31 0.00549 0.02246 -0.00438
Au32 -0.00750 0.00154 -0.00749
Au33 0.00302 -0.00106 -0.00169
Au34 -0.00268 -0.00063 0.00189
Au35 0.00017 0.00112 -0.00062
Au36 -0.01352 -0.07479 0.00462
Hg1 0.00014 0.00111 -0.00011
Hg2 0.00080 -0.00020 0.00026
Hg3 0.00199 0.00070 -0.00219
Tl1 -0.00063 0.00141 0.00109
Tl2 -0.00152 0.00009 0.00145

Au36 moved by -0.00260 -0.01477 0.00007
Na1 -0.00011 0.00046 0.00021
Na2 0.00006 -0.00003 -0.00031
Na3 -0.00003 0.00008 0.00046
Na4 -0.00003 -0.00701 -0.00749
Zn1 -0.00754 -0.02829 0.01035
Zn2 -0.00061 -0.00076 -0.00024
Zn3 -0.00003 -0.00020 -0.00006
Zn4 -0.00036 0.00117 -0.00062
Zn5 0.00006 -0.00034 0.00001
Zn6 0.00043 -0.00002 0.00118
Zn7 -0.01363 -0.00209 -0.00637
Zn8 0.00043 -0.00082 -0.00002
Zn9 -0.00007 0.00024 -0.00054
Zn10 0.00060 0.00038 0.00015
Zn11 -0.00039 -0.00030 -0.00007
Zn12 0.00097 0.00103 0.00109
Ag1 0.00669 -0.00004 -0.00322
Ag2 -0.00321 0.00325 0.00785
Ag3 0.00024 -0.00050 0.00153
Au1 0.00150 0.00097 -0.00113
Au2 -0.00113 -0.00169 0.00066
Au3 -0.00138 0.00109 0.00235
Au4 0.00053 -0.00093 0.00020
Au5 0.00235 0.00321 -0.00106
Au6 -0.00082 -0.00340 0.00009
Au7 0.00006 0.00114 0.00007
Au8 0.00023 0.00138 0.00115
Au9 0.00223 -0.00064 -0.00157
Au10 -0.00340 -0.00074 0.00260
Au11 0.00015 -0.00024 -0.00056
Au12 -0.00147 -0.00023 -0.00085
Au13 0.00086 0.00014 -0.00031
Au14 -0.00068 -0.00082 -0.00043
Au15 -0.00332 0.00308 0.00642
Au16 -0.00334 -0.00138 0.00163
Au17 0.00213 0.00115 -0.00149
Au18 -0.00142 0.00024 0.00012
Au19 0.00016 0.00076 0.00082
Au20 0.00914 -0.00233 0.00778
Au21 0.00176 -0.00021 -0.00164
Au22 0.00012 -0.01156 -0.01325
Au23 -0.00820 -0.00100 -0.00528
Au24 -0.00073 -0.00054 -0.00084
Au25 0.00118 -0.00050 -0.00025
Au26 0.00130 -0.00043 -0.00243
Au27 -0.00054 0.00099 0.00022
Au28 -0.00223 -0.00059 0.00026
Au29 0.00131 0.00018 -0.00081
Au30 -0.00284 -0.00166 0.00117
Au31 -0.00448 -0.02038 0.00496
Au32 0.00975 -0.00378 0.00575
Au33 0.00267 -0.00090 -0.00132
Au34 -0.00271 -0.00051 0.00182
Au35 0.00017 0.00061 -0.00053
Au36 0.01343 0.07566 -0.00601
Hg1 0.00071 0.00067 -0.00062
Hg2 0.00057 0.00045 -0.00081
Hg3 0.00425 -0.00404 -0.00309
Tl1 -0.00078 0.00081 0.00115
Tl2 -0.00058 -0.00021 0.00113

Au36 moved by 0.00408 0.00077 0.01441
Na1 -0.00015 0.00031 0.00025
Na2 0.00012 -0.00015 -0.00026
Na3 -0.00010 0.00041 0.00076
Na4 0.00002 0.00789 0.00585
Zn1 -0.00357 -0.00738 -0.00196
Zn2 -0.00016 0.00036 -0.00021
Zn3 0.00014 -0.00009 -0.00002
Zn4 -0.00033 0.00005 -0.00006
Zn5 0.00052 -0.00038 0.00003
Zn6 0.00000 0.00019 0.00104
Zn7 0.01765 0.00648 0.00231
Zn8 0.00054 -0.00019 -0.00044
Zn9 0.00010 0.00000 -0.00065
Zn10 0.00054 0.00036 0.00077
Zn11 -0.00029 -0.00008 -0.00026
Zn12 0.00065 0.00045 0.00069
Ag1 -0.00695 0.00195 -0.00245
Ag2 -0.00884 -0.00368 0.02370
Ag3 0.00020 -0.00026 0.00182
Au1 0.00164 0.00044 -0.00138
Au2 -0.00116 -0.00148 0.00082
Au3 -0.00089 -0.00216 -0.00077
Au4 0.00050 -0.00082 0.00042
Au5 0.00210 0.00198 -0.00073
Au6 -0.00251 0.00009 -0.00053
Au7 -0.00024 0.00121 0.00008
Au8 -0.00012 0.00179 0.00114
Au9 0.00396 0.00080 -0.00221
Au10 -0.00356 -0.00026 0.00276
Au11 0.00012 -0.00019 -0.00055
Au12 -0.00176 -0.00005 -0.00100
Au13 0.00031 0.00006 -0.00026
Au14 -0.00031 -0.00091 0.00040
Au15 -0.00602 -0.00013 0.01899
Au16 -0.00092 -0.00049 -0.00009
Au17 0.00090 0.00051 -0.00236
Au18 0.00178 0.00028 0.00522
Au19 0.00019 0.00028 0.00088
Au20 0.01057 -0.01038 0.00900
Au21 0.00127 -0.00036 -0.00122
Au22 -0.00140 0.01169 0.00953
Au23 0.01137 0.00621 0.00375
Au24 -0.00131 0.00019 -0.00122
Au25 0.00119 -0.00090 -0.00006
Au26 -0.00582 0.00196 -0.00386
Au27 -0.00060 0.00128 -0.00028
Au28 -0.00098 -0.00032 -0.00130
Au29 0.00175 0.00069 -0.00109
Au30 -0.00336 -0.00197 0.00091
Au31 -0.00300 -0.00399 -0.00159
Au32 0.01165 -0.01244 0.00809
Au33 0.00315 -0.00092 -0.00117
Au34 -0.00279 -0.00051 0.00228
Au35 0.00017 0.00083 -0.00053
Au36 -0.01968 0.00099 -0.07369
Hg1 -0.00003 0.00126 -0.00031
Hg2 0.00193 0.00053 0.00206
Hg3 0.00332 -0.00195 -0.00325
Tl1 -0.00084 0.00108 0.00130
Tl2 -0.00064 -0.00009 0.00094

Au36 moved by -0.00408 -0.00077 -0.01441
Na1 -0.00018 0.00045 0.00015
Na2 0.00002 -0.00011 -0.00031
Na3 0.00010 -0.00005 0.00032
Na4 0.00026 -0.00772 -0.00641
Zn1 0.00268 0.00599 0.00204
Zn2 -0.00040 0.00003 -0.00044
Zn3 0.00004 0.00058 -0.00052
Zn4 -0.00010 0.00097 -0.00029
Zn5 -0.00083 -0.00023 -0.00047
Zn6 0.00031 0.00018 0.00090
Zn7 -0.01718 -0.00814 -0.00416
Zn8 0.00032 -0.00103 0.00047
Zn9 -0.00015 0.00031 -0.00070
Zn10 0.00072 0.00047 -0.00045
Zn11 -0.00047 -0.00023 0.00015
Zn12 0.00093 0.00106 0.00111
Ag1 0.00360 -0.00088 0.00238
Ag2 0.00658 0.00554 -0.02210
Ag3 0.00024 -0.00043 0.00081
Au1 0.00147 0.00107 -0.00071
Au2 -0.00117 -0.00135 0.00099
Au3 -0.00148 0.00135 0.00158
Au4 0.00062 -0.00061 -0.00027
Au5 0.00203 0.00166 -0.00076
Au6 -0.00183 -0.00048 0.00061
Au7 -0.00016 0.00159 -0.00024
Au8 0.00113 0.00058 0.00173
Au9 0.00290 -0.00016 -0.00162
Au10 -0.00351 -0.00071 0.00253
Au11 -0.00008 -0.00006 -0.00075
Au12 0.00033 -0.00141 0.00108
Au13 0.00107 0.00021 -0.00072
Au14 -0.00070 -0.00083 -0.00042
Au15 0.00387 -0.00012 -0.01741
Au16 0.00135 0.00075 -0.00015
Au17 0.00198 0.00112 -0.00123
Au18 -0.00299 -0.00079 -0.00263
Au19 -0.00004 0.00031 0.00071
Au20 -0.01123 0.01019 -0.00727
Au21 0.00229 -0.00011 -0.00212
Au22 -0.00072 -0.01214 -0.00766
Au23 -0.00827 -0.00563 -0.00362
Au24 0.00127 -0.00208 0.00055
Au25 0.00116 -0.00010 -0.00035
Au26 0.00152 -0.00185 0.00318
Au27 -0.00080 0.00100 0.00047
Au28 0.00072 -0.00048 -0.00077
Au29 0.00075 0.00008 -0.00010
Au30 -0.00303 -0.00142 0.00121
Au31 0.00350 0.00415 0.00285
Au32 -0.00973 0.01076 -0.01007
Au33 0.00254 -0.00104 -0.00183
Au34 -0.00260 -0.00061 0.00144
Au35 0.00016 0.00090 -0.00062
Au36 0.01990 -0.00036 0.07232
Hg1 0.00088 0.00052 -0.00041
Hg2 -0.00052 -0.00026 -0.00255
Hg3 0.00296 -0.00143 -0.00203
Tl1 -0.00057 0.00114 0.00094
Tl2 -0.00146 -0.00004 0.00163

Hg1 moved by 0.01500 -0.00008 0.00011
Na1 -0.00024 0.00031 0.00013
Na2 0.00530 -0.00709 0.00670
Na3 0.00524 -0.00634 0.00764
Na4 0.00023 -0.00004 -0.00042
Zn1 0.00005 -0.00079 -0.00017
Zn2 -0.00020 0.00041 -0.00039
Zn3 0.00030 0.00026 -0.00057
Zn4 0.00226 0.00263 -0.00181
Zn5 0.00035 0.00006 -0.00019
Zn6 0.00291 0.00015 0.00090
Zn7 0.00052 -0.00052 -0.00125
Zn8 0.00323 0.00134 -0.00288
Zn9 0.00027 0.00061 -0.00039
Zn10 0.00052 0.00035 0.00006
Zn11 -0.00037 0.00025 -0.00002
Zn12 0.00076 0.00066 0.00094
Ag1 -0.00653 -0.00229 -0.00189
Ag2 -0.00127 -0.00016 0.00167
Ag3 0.00028 -0.00050 0.00143
Au1 0.00166 0.00069 -0.00061
Au2 -0.00208 0.00689 -0.00154
Au3 0.01643 0.00765 0.01087
Au4 -0.00146 -0.00091 -0.00027
Au5 0.00201 0.00181 -0.00061
Au6 -0.00244 0.00163 -0.00559
Au7 0.01466 -0.00944 -0.00703
Au8 -0.00329 0.00177 0.00213
Au9 0.00322 0.00005 -0.00155
Au10 -0.00363 -0.00048 0.00248
Au11 -0.00123 0.00142 -0.00847
Au12 -0.00061 -0.00189 0.00037
Au13 0.00064 0.00059 0.00003
Au14 -0.00025 -0.00112 0.00017
Au15 -0.00063 -0.00001 -0.00010
Au16 0.00029 0.00017 -0.00028
Au17 0.01445 0.00697 0.00424
Au18 -0.00101 -0.00084 0.00184
Au19 0.00014 0.00046 0.00070
Au20 -0.00052 -0.00006 0.00066
Au21 0.00126 0.00729 -0.00443
Au22 0.00683 -0.00474 -0.00207
Au23 0.00105 0.00031 0.00006
Au24 0.00011 -0.00090 0.00145
Au25 0.00132 -0.00077 -0.00028
Au26 -0.00201 0.00018 -0.00029
Au27 -0.00072 0.00110 -0.00008
Au28 -0.00011 -0.00059 -0.00114
Au29 0.00131 0.00047 -0.00080
Au30 -0.00338 -0.00179 0.00099
Au31 0.00033 0.00028 0.00068
Au32 0.00118 -0.00094 -0.00074
Au33 0.00293 -0.00093 -0.00143
Au34 -0.00279 -0.00042 0.00204
Au35 0.00047 0.00048 -0.00027
Au36 -0.00006 -0.00019 -0.00133
Hg1 -0.05982 -0.00260 0.00030
Hg2 0.00055 0.00009 -0.00045
Hg3 0.00307 -0.00171 -0.00257
Tl1 -0.00035 0.00094 0.00054
Tl2 -0.00111 -0.00017 0.00289

Hg1 moved by -0.01500 0.00008 -0.00011
Na1 -0.00008 0.00045 0.00028
Na2 -0.00508 0.00664 -0.00709
Na3 -0.00532 0.00687 -0.00676
Na4 0.00006 -0.00009 -0.00032
Zn1 -0.00092 -0.00055 0.00033
Zn2 -0.00036 -0.00001 -0.00026
Zn3 -0.00012 0.00024 0.00003
Zn4 -0.00271 -0.00166 0.00150
Zn5 -0.00064 -0.00066 -0.00026
Zn6 -0.00259 0.00022 0.00105
Zn7 0.00075 -0.00082 -0.00048
Zn8 -0.00235 -0.00252 0.00283
Zn9 -0.00031 -0.00030 -0.00096
Zn10 0.00074 0.00048 0.00026
Zn11 -0.00039 -0.00054 -0.00008
Zn12 0.00083 0.00084 0.00085
Ag1 0.00324 0.00320 0.00162
Ag2 -0.00148 0.00173 0.00135
Ag3 0.00016 -0.00019 0.00120
Au1 0.00145 0.00083 -0.00149
Au2 -0.00022 -0.00978 0.00337
Au3 -0.01997 -0.00914 -0.01068
Au4 0.00258 -0.00051 0.00043
Au5 0.00212 0.00184 -0.00087
Au6 -0.00187 -0.00208 0.00577
Au7 -0.01416 0.01165 0.00633
Au8 0.00431 0.00065 0.00079
Au9 0.00366 0.00060 -0.00227
Au10 -0.00344 -0.00048 0.00281
Au11 0.00120 -0.00165 0.00716
Au12 -0.00082 0.00042 -0.00028
Au13 0.00075 -0.00031 -0.00100
Au14 -0.00077 -0.00062 -0.00021
Au15 -0.00111 -0.00005 0.00036
Au16 0.00010 0.00008 0.00007
Au17 -0.01072 -0.00487 -0.00751
Au18 -0.00019 0.00034 0.00082
Au19 0.00002 0.00012 0.00089
Au20 -0.00070 0.00044 0.00066
Au21 0.00225 -0.00766 0.00105
Au22 -0.00948 0.00518 0.00459
Au23 0.00149 0.00002 -0.00003
Au24 -0.00014 -0.00100 -0.00213
Au25 0.00103 -0.00024 -0.00013
Au26 -0.00233 -0.00004 -0.00029
Au27 -0.00068 0.00118 0.00027
Au28 -0.00012 -0.00023 -0.00095
Au29 0.00119 0.00029 -0.00039
Au30 -0.00301 -0.00160 0.00113
Au31 0.00019 -0.00005 0.00051
Au32 0.00135 -0.00134 -0.00080
Au33 0.00276 -0.00102 -0.00157
Au34 -0.00258 -0.00071 0.00166
Au35 -0.00012 0.00125 -0.00087
Au36 -0.00003 0.00039 -0.00042
Hg1 0.06058 0.00499 -0.00043
Hg2 0.00083 0.00017 -0.00009
Hg3 0.00320 -0.00167 -0.00271
Tl1 -0.00106 0.00127 0.00169
Tl2 -0.00100 0.00005 -0.00031

Hg1 moved by 0.00260 0.01477 -0.00007
Na1 -0.00020 0.00036 0.00042
Na2 -0.00583 0.00281 -0.00537
Na3 -0.00558 0.00246 -0.00452
Na4 0.00011 -0.00005 -0.00031
Zn1 -0.00052 -0.00060 0.00014
Zn2 -0.00001 0.00096 -0.00107
Zn3 0.00003 0.00041 -0.00004
Zn4 0.00258 0.00129 -0.00153
Zn5 0.00038 0.00032 -0.00011
Zn6 0.00045 -0.00004 0.00075
Zn7 0.00089 -0.00062 -0.00086
Zn8 0.00266 -0.00074 -0.00149
Zn9 0.00060 0.00074 -0.00040
Zn10 0.00079 0.00069 -0.00053
Zn11 -0.00019 0.00065 0.00009
Zn12 0.00082 0.00086 0.00090
Ag1 -0.00535 0.01906 0.02297
Ag2 -0.00226 0.00208 0.00146
Ag3 0.00011 -0.00033 0.00124
Au1 0.00153 0.00081 -0.00120
Au2 0.00058 0.01737 -0.00557
Au3 0.01399 0.00164 0.00654
Au4 0.00054 -0.00121 -0.00028
Au5 0.00166 0.00185 -0.00059
Au6 -0.00127 -0.00198 -0.00425
Au7 -0.00475 0.00041 0.00010
Au8 0.00040 0.01069 0.01332
Au9 0.00358 0.00000 -0.00171
Au10 -0.00361 -0.00059 0.00258
Au11 -0.00006 -0.00349 -0.00490
Au12 -0.00181 0.00127 0.00005
Au13 0.00107 0.00059 -0.00039
Au14 -0.00014 -0.00118 0.00000
Au15 -0.00107 0.00000 0.00012
Au16 0.00002 0.00019 0.00025
Au17 0.01194 0.00180 0.00157
Au18 -0.00083 -0.00020 0.00157
Au19 0.00002 0.00046 0.00071
Au20 -0.00063 0.00015 0.00082
Au21 0.00459 0.01542 -0.00794
Au22 -0.00130 -0.00174 0.00044
Au23 0.00125 0.00003 -0.00051
Au24 0.00025 -0.00127 0.00052
Au25 0.00101 -0.00065 -0.00027
Au26 -0.00191 -0.00006 -0.00049
Au27 -0.00098 0.00162 -0.00022
Au28 -0.00016 -0.00097 -0.00053
Au29 0.00106 0.00094 -0.00087
Au30 -0.00347 -0.00237 0.00016
Au31 0.00024 0.00003 0.00057
Au32 0.00121 -0.00103 -0.00090
Au33 0.00287 -0.00115 -0.00154
Au34 -0.00321 -0.00093 0.00205
Au35 0.00034 0.00098 -0.00045
Au36 -0.00038 0.00033 -0.00050
Hg1 -0.01390 -0.06706 -0.01063
Hg2 0.00056 0.00006 -0.00014
Hg3 0.00315 -0.00178 -0.00265
Tl1 -0.00101 0.00141 0.00144
Tl2 -0.00084 -0.00067 0.00195

Hg1 moved by -0.00260 -0.01477 0.00007
Na1 -0.00012 0.00040 -0.00002
Na2 0.00608 -0.00306 0.00487
Na3 0.00549 -0.00212 0.00553
Na4 0.00019 -0.00008 -0.00042
Zn1 -0.00034 -0.00073 0.00000
Zn2 -0.00056 -0.00059 0.00045
Zn3 0.00015 0.00009 -0.00051
Zn4 -0.00304 -0.00027 0.00120
Zn5 -0.00066 -0.00091 -0.00033
Zn6 -0.00014 0.00040 0.00119
Zn7 0.00039 -0.00072 -0.00087
Zn8 -0.00180 -0.00051 0.00148
Zn9 -0.00065 -0.00044 -0.00095
Zn10 0.00048 0.00014 0.00082
Zn11 -0.00057 -0.00097 -0.00021
Zn12 0.00077 0.00064 0.00089
Ag1 0.00180 -0.01725 -0.02200
Ag2 -0.00050 -0.00051 0.00156
Ag3 0.00033 -0.00037 0.00138
Au1 0.00158 0.00071 -0.00090
Au2 -0.00326 -0.02162 0.00785
Au3 -0.01687 -0.00247 -0.00593
Au4 0.00058 -0.00022 0.00042
Au5 0.00247 0.00180 -0.00090
Au6 -0.00308 0.00163 0.00439
Au7 0.00439 0.00247 -0.00026
Au8 0.00063 -0.00874 -0.01102
Au9 0.00328 0.00064 -0.00212
Au10 -0.00347 -0.00037 0.00271
Au11 0.00009 0.00316 0.00364
Au12 0.00041 -0.00277 0.00002
Au13 0.00032 -0.00032 -0.00058
Au14 -0.00086 -0.00055 -0.00004
Au15 -0.00067 -0.00006 0.00015
Au16 0.00038 0.00005 -0.00046
Au17 -0.00871 -0.00015 -0.00505
Au18 -0.00035 -0.00029 0.00110
Au19 0.00014 0.00013 0.00089
Au20 -0.00060 0.00024 0.00051
Au21 -0.00069 -0.01475 0.00414
Au22 -0.00080 0.00189 0.00180
Au23 0.00129 0.00029 0.00054
Au24 -0.00029 -0.00062 -0.00118
Au25 0.00134 -0.00035 -0.00014
Au26 -0.00242 0.00021 -0.00008
Au27 -0.00040 0.00064 0.00042
Au28 -0.00007 0.00021 -0.00154
Au29 0.00143 -0.00017 -0.00033
Au30 -0.00291 -0.00100 0.00196
Au31 0.00027 0.00021 0.00061
Au32 0.00131 -0.00126 -0.00064
Au33 0.00281 -0.00081 -0.00147
Au34 -0.00219 -0.00020 0.00166
Au35 0.00000 0.00075 -0.00070
Au36 0.00029 -0.00013 -0.00125
Hg1 0.01504 0.06875 0.00933
Hg2 0.00082 0.00020 -0.00040
Hg3 0.00312 -0.00158 -0.00264
Tl1 -0.00040 0.00081 0.00079
Tl2 -0.00127 0.00054 0.00062

Hg1 moved by 0.00408 0.00077 0.01441
Na1 -0.00028 0.00056 0.00057
Na2 0.00769 -0.00786 0.00509
Na3 0.00772 -0.00728 0.00637
Na4 0.00014 -0.00001 -0.00033
Zn1 -0.00069 -0.00069 0.00076
Zn2 -0.00033 -0.00021 -0.00009
Zn3 0.00002 0.00023 -0.00049
Zn4 -0.00103 0.00023 -0.00084
Zn5 0.00010 -0.00013 -0.00014
Zn6 0.00121 0.00008 0.00086
Zn7 0.00020 -0.00065 -0.00104
Zn8 -0.00135 -0.00117 -0.00039
Zn9 0.00038 0.00057 -0.00022
Zn10 0.00044 -0.00048 0.00086
Zn11 -0.00035 0.00048 -0.00002
Zn12 0.00079 0.00088 0.00098
Ag1 -0.00473 0.02337 0.01708
Ag2 -0.00141 0.00055 0.00122
Ag3 0.00036 -0.00045 0.00160
Au1 0.00163 0.00077 -0.00067
Au2 -0.00151 -0.00304 -0.00273
Au3 0.01059 0.00322 0.00354
Au4 -0.00044 -0.00118 -0.00067
Au5 0.00259 0.00215 -0.00103
Au6 -0.00468 -0.00286 0.00707
Au7 -0.00748 0.00294 -0.00160
Au8 0.00039 0.01324 0.00855
Au9 0.00365 0.00036 -0.00174
Au10 -0.00341 -0.00075 0.00275
Au11 -0.00252 -0.00418 0.01558
Au12 -0.00080 -0.00074 -0.00031
Au13 0.00111 0.00042 0.00028
Au14 -0.00047 -0.00099 0.00003
Au15 -0.00078 -0.00012 0.00016
Au16 0.00079 0.00050 -0.00156
Au17 0.00732 0.00271 -0.00093
Au18 -0.00117 -0.00030 0.00139
Au19 0.00034 0.00028 0.00116
Au20 -0.00043 0.00010 0.00111
Au21 0.00094 -0.00253 -0.00406
Au22 -0.00392 0.00031 -0.00071
Au23 0.00107 -0.00020 -0.00026
Au24 0.00159 -0.00061 0.00267
Au25 0.00135 -0.00071 0.00000
Au26 -0.00215 -0.00011 -0.00037
Au27 -0.00052 0.00101 0.00006
Au28 0.00004 0.00040 -0.00121
Au29 0.00145 0.00037 -0.00065
Au30 -0.00345 -0.00268 0.00071
Au31 0.00048 0.00025 0.00058
Au32 0.00133 -0.00101 -0.00058
Au33 0.00275 -0.00121 -0.00143
Au34 -0.00249 -0.00034 0.00171
Au35 -0.00009 0.00085 -0.00086
Au36 -0.00025 0.00032 -0.00089
Hg1 -0.01526 -0.01416 -0.05983
Hg2 0.00066 0.00021 -0.00041
Hg3 0.00308 -0.00170 -0.00269
Tl1 -0.00111 0.00136 0.00131
Tl2 0.00092 -0.00032 0.00471

Hg1 moved by -0.00408 -0.00077 -0.01441
Na1 -0.00005 0.00019 -0.00017
Na2 -0.00733 0.00735 -0.00556
Na3 -0.00796 0.00789 -0.00542
Na4 0.00016 -0.00012 -0.00040
Zn1 -0.00018 -0.00064 -0.00061
Zn2 -0.00024 0.00060 -0.00056
Zn3 0.00016 0.00027 -0.00004
Zn4 0.00061 0.00079 0.00048
Zn5 -0.00039 -0.00048 -0.00031
Zn6 -0.00090 0.00029 0.00109
Zn7 0.00106 -0.00069 -0.00069
Zn8 0.00220 -0.00006 0.00042
Zn9 -0.00043 -0.00028 -0.00113
Zn10 0.00083 0.00133 -0.00056
Zn11 -0.00041 -0.00079 -0.00009
Zn12 0.00080 0.00061 0.00081
Ag1 0.00118 -0.02125 -0.01654
Ag2 -0.00134 0.00100 0.00180
Ag3 0.00008 -0.00024 0.00102
Au1 0.00148 0.00075 -0.00143
Au2 -0.00085 0.00024 0.00448
Au3 -0.01350 -0.00425 -0.00278
Au4 0.00158 -0.00026 0.00081
Au5 0.00154 0.00151 -0.00046
Au6 0.00013 0.00229 -0.00661
Au7 0.00709 -0.00011 0.00150
Au8 0.00066 -0.01139 -0.00597
Au9 0.00322 0.00028 -0.00209
Au10 -0.00367 -0.00020 0.00254
Au11 0.00289 0.00416 -0.01799
Au12 -0.00063 -0.00071 0.00039
Au13 0.00028 -0.00015 -0.00125
Au14 -0.00054 -0.00075 -0.00007
Au15 -0.00096 0.00006 0.00010
Au16 -0.00040 -0.00026 0.00136
Au17 -0.00420 -0.00098 -0.00270
Au18 -0.00001 -0.00020 0.00128
Au19 -0.00019 0.00031 0.00042
Au20 -0.00080 0.00029 0.00022
Au21 0.00263 0.00204 0.00080
Au22 0.00182 -0.00014 0.00294
Au23 0.00147 0.00053 0.00030
Au24 -0.00167 -0.00129 -0.00340
Au25 0.00100 -0.00028 -0.00041
Au26 -0.00218 0.00025 -0.00020
Au27 -0.00087 0.00127 0.00013
Au28 -0.00028 -0.00120 -0.00088
Au29 0.00105 0.00039 -0.00054
Au30 -0.00294 -0.00070 0.00142
Au31 0.00004 -0.00001 0.00061
Au32 0.00119 -0.00128 -0.00096
Au33 0.00293 -0.00075 -0.00157
Au34 -0.00289 -0.00080 0.00200
Au35 0.00043 0.00089 -0.00029
Au36 0.00016 -0.00011 -0.00086
Hg1 0.01642 0.01539 0.05944
Hg2 0.00072 0.00005 -0.00012
Hg3 0.00319 -0.00167 -0.00259
Tl1 -0.00029 0.00085 0.00093
Tl2 -0.00296 0.00019 -0.00204

Hg2 moved by 0.01500 -0.00008 0.00011
Na1 -0.00010 0.00045 0.00024
Na2 0.00011 -0.00013 -0.00032
Na3 0.00505 -0.00644 0.00757
Na4 0.00472 -0.00607 0.00631
Zn1 -0.00012 -0.00026 0.00041
Zn2 -0.00033 0.00026 -0.00044
Zn3 0.00010 0.00054 -0.00028
Zn4 -0.00028 0.00036 -0.00006
Zn5 0.00033 -0.00030 -0.00051
Zn6 0.00023 0.00031 0.00085
Zn7 0.00090 -0.00071 -0.00119
Zn8 0.00303 0.00159 -0.00180
Zn9 0.00047 0.00060 -0.00066
Zn10 0.00341 0.00047 0.00014
Zn11 -0.00054 0.00001 -0.00036
Zn12 0.00382 0.00277 -0.00182
Ag1 -0.00179 0.00042 -0.00007
Ag2 -0.00134 0.00082 0.00240
Ag3 -0.00497 -0.00145 0.00110
Au1 0.00161 0.00033 -0.00108
Au2 -0.00109 -0.00137 0.00097
Au3 -0.00109 -0.00046 0.00018
Au4 0.00065 -0.00076 0.00000
Au5 0.00196 0.00190 -0.00102
Au6 -0.00224 -0.00033 -0.00014
Au7 -0.00015 0.00158 -0.00013
Au8 0.00054 0.00133 0.00139
Au9 0.00357 0.00045 -0.00192
Au10 -0.00356 -0.00042 0.00285
Au11 0.00040 -0.00040 -0.00030
Au12 -0.00068 -0.00120 -0.00029
Au13 0.00106 0.00007 -0.00018
Au14 -0.00159 0.00864 -0.00284
Au15 0.01696 0.00719 0.01086
Au16 -0.00202 -0.00007 -0.00041
Au17 0.00150 0.00064 -0.00170
Au18 -0.00106 0.00144 -0.00449
Au19 0.01595 -0.01113 -0.00633
Au20 -0.00431 0.00083 0.00176
Au21 0.00159 -0.00062 -0.00134
Au22 -0.00118 0.00014 0.00098
Au23 0.00006 0.00171 -0.00817
Au24 0.00010 -0.00214 -0.00002
Au25 0.00116 -0.00002 0.00034
Au26 -0.00179 -0.00021 0.00009
Au27 -0.00058 0.00111 -0.00006
Au28 -0.00001 -0.00038 -0.00129
Au29 0.01460 0.00645 0.00677
Au30 -0.00351 -0.00223 0.00145
Au31 0.00028 0.00033 0.00040
Au32 0.00119 -0.00117 -0.00062
Au33 0.00285 0.00617 -0.00425
Au34 0.00422 -0.00437 -0.00138
Au35 0.00004 0.00090 -0.00053
Au36 0.00007 0.00021 0.00037
Hg1 0.00028 0.00079 -0.00035
Hg2 -0.05983 -0.00576 -0.00076
Hg3 0.00298 -0.00171 -0.00266
Tl1 -0.00071 -0.00042 0.00148
Tl2 -0.00094 -0.00027 0.00084

Hg2 moved by -0.01500 0.00008 -0.00011
Na1 -0.00022 0.00031 0.00016
Na2 0.00003 -0.00014 -0.00025
Na3 -0.00498 0.00662 -0.00631
Na4 -0.00449 0.00610 -0.00722
Zn1 -0.00073 -0.00108 -0.00026
Zn2 -0.00024 0.00012 -0.00021
Zn3 0.00007 -0.00002 -0.00027
Zn4 -0.00016 0.00064 -0.00028
Zn5 -0.00063 -0.00031 0.00007
Zn6 0.00009 0.00006 0.00110
Zn7 0.00037 -0.00064 -0.00053
Zn8 -0.00219 -0.00285 0.00184
Zn9 -0.00051 -0.00028 -0.00069
Zn10 -0.00214 0.00036 0.00018
Zn11 -0.00022 -0.00031 0.00026
Zn12 -0.00221 -0.00123 0.00357
Ag1 -0.00157 0.00063 -0.00007
Ag2 -0.00142 0.00074 0.00063
Ag3 0.00544 0.00060 0.00138
Au1 0.00149 0.00119 -0.00101
Au2 -0.00125 -0.00146 0.00083
Au3 -0.00127 -0.00034 0.00062
Au4 0.00047 -0.00069 0.00015
Au5 0.00217 0.00175 -0.00046
Au6 -0.00209 -0.00009 0.00022
Au7 -0.00024 0.00122 -0.00003
Au8 0.00047 0.00104 0.00148
Au9 0.00329 0.00020 -0.00190
Au10 -0.00350 -0.00053 0.00243
Au11 -0.00036 0.00015 -0.00098
Au12 -0.00075 -0.00026 0.00038
Au13 0.00033 0.00019 -0.00080
Au14 0.00065 -0.01043 0.00283
Au15 -0.01992 -0.00791 -0.01127
Au16 0.00241 0.00032 0.00021
Au17 0.00137 0.00099 -0.00188
Au18 -0.00010 -0.00197 0.00723
Au19 -0.01484 0.01110 0.00737
Au20 0.00310 -0.00039 -0.00039
Au21 0.00198 0.00015 -0.00200
Au22 -0.00094 0.00005 0.00126
Au23 0.00242 -0.00137 0.00816
Au24 -0.00015 0.00023 -0.00065
Au25 0.00120 -0.00097 -0.00074
Au26 -0.00256 0.00035 -0.00066
Au27 -0.00082 0.00116 0.00024
Au28 -0.00023 -0.00041 -0.00080
Au29 -0.01121 -0.00521 -0.00756
Au30 -0.00289 -0.00116 0.00067
Au31 0.00023 -0.00009 0.00079
Au32 0.00134 -0.00112 -0.00092
Au33 0.00280 -0.00801 0.00119
Au34 -0.01005 0.00343 0.00534
Au35 0.00030 0.00083 -0.00061
Au36 -0.00014 -0.00001 -0.00214
Hg1 0.00056 0.00100 -0.00037
Hg2 0.06097 0.00667 0.00085
Hg3 0.00330 -0.00167 -0.00262
Tl1 -0.00069 0.00266 0.00074
Tl2 -0.00116 0.00014 0.00173

Hg2 moved by 0.00260 0.01477 -0.00007
Na1 -0.00010 0.00034 0.00022
Na2 0.00000 -0.00013 -0.00025
Na3 -0.00547 0.00257 -0.00437
Na4 -0.00499 0.00214 -0.00517
Zn1 0.00013 -0.00017 0.00020
Zn2 -0.00003 0.00055 -0.00110
Zn3 0.00028 0.00097 -0.00004
Zn4 -0.00018 0.00060 -0.00018
Zn5 -0.00030 -0.00018 -0.00011
Zn6 0.00052 0.00109 0.00009
Zn7 0.00052 -0.00055 -0.00060
Zn8 0.00331 -0.00008 -0.00131
Zn9 0.00045 0.00080 -0.00061
Zn10 0.00086 0.00016 -0.00007
Zn11 -0.00005 -0.00016 0.00007
Zn12 0.00320 0.00061 -0.00067
Ag1 -0.00173 0.00067 0.00002
Ag2 -0.00125 0.00059 0.00178
Ag3 -0.00244 0.01737 0.02478
Au1 0.00154 0.00088 -0.00115
Au2 -0.00091 -0.00163 0.00072
Au3 -0.00159 0.00011 0.00004
Au4 0.00043 -0.00162 0.00037
Au5 0.00183 0.00236 -0.00098
Au6 -0.00235 -0.00079 -0.00091
Au7 -0.00032 0.00140 0.00001
Au8 0.00034 0.00155 0.00141
Au9 0.00362 0.00020 -0.00183
Au10 -0.00423 -0.00086 0.00294
Au11 0.00012 -0.00002 -0.00048
Au12 -0.00101 -0.00061 0.00018
Au13 0.00080 0.00018 -0.00054
Au14 0.00241 0.02227 -0.00761
Au15 0.01431 0.00179 0.00633
Au16 0.00045 -0.00037 -0.00060
Au17 0.00105 0.00088 -0.00154
Au18 0.00006 -0.00230 -0.00325
Au19 -0.00466 -0.00048 0.00116
Au20 -0.00051 0.00891 0.01250
Au21 0.00208 -0.00038 -0.00159
Au22 -0.00108 0.00009 0.00097
Au23 0.00110 -0.00332 -0.00445
Au24 -0.00131 0.00113 -0.00028
Au25 0.00169 0.00003 0.00003
Au26 -0.00183 -0.00036 -0.00015
Au27 -0.00095 0.00117 0.00006
Au28 -0.00034 -0.00044 -0.00067
Au29 0.01167 0.00133 0.00327
Au30 -0.00333 -0.00164 0.00120
Au31 0.00025 0.00007 0.00054
Au32 0.00122 -0.00113 -0.00048
Au33 0.00586 0.01265 -0.00712
Au34 -0.00280 -0.00231 0.00129
Au35 0.00022 0.00079 -0.00092
Au36 0.00010 -0.00023 -0.00028
Hg1 0.00036 0.00081 -0.00027
Hg2 -0.01604 -0.06892 -0.01056
Hg3 0.00301 -0.00175 -0.00258
Tl1 -0.00248 0.00324 0.00092
Tl2 -0.00154 0.00015 0.00163

Hg2 moved by -0.00260 -0.01477 0.00007
Na1 -0.00022 0.00042 0.00019
Na2 0.00014 -0.00013 -0.00033
Na3 0.00555 -0.00220 0.00552
Na4 0.00521 -0.00229 0.00437
Zn1 -0.00100 -0.00117 -0.00005
Zn2 -0.00054 -0.00016 0.00042
Zn3 -0.00011 -0.00047 -0.00052
Zn4 -0.00025 0.00041 -0.00016
Zn5 0.00000 -0.00043 -0.00034
Zn6 -0.00022 -0.00074 0.00189
Zn7 0.00075 -0.00080 -0.00113
Zn8 -0.00248 -0.00112 0.00132
Zn9 -0.00048 -0.00047 -0.00074
Zn10 0.00040 0.00068 0.00039
Zn11 -0.00069 -0.00014 -0.00017
Zn12 -0.00160 0.00086 0.00246
Ag1 -0.00163 0.00037 -0.00017
Ag2 -0.00151 0.00098 0.00124
Ag3 0.00275 -0.01737 -0.02104
Au1 0.00156 0.00062 -0.00095
Au2 -0.00143 -0.00119 0.00109
Au3 -0.00077 -0.00092 0.00077
Au4 0.00070 0.00023 -0.00021
Au5 0.00230 0.00130 -0.00051
Au6 -0.00197 0.00039 0.00099
Au7 -0.00008 0.00141 -0.00017
Au8 0.00067 0.00082 0.00147
Au9 0.00325 0.00045 -0.00200
Au10 -0.00285 -0.00010 0.00235
Au11 -0.00009 -0.00023 -0.00081
Au12 -0.00043 -0.00085 -0.00009
Au13 0.00059 0.00008 -0.00044
Au14 -0.00384 -0.02574 0.00815
Au15 -0.01654 -0.00186 -0.00626
Au16 -0.00007 0.00060 0.00038
Au17 0.00182 0.00074 -0.00205
Au18 -0.00126 0.00188 0.00597
Au19 0.00486 0.00114 0.00043
Au20 -0.00071 -0.00891 -0.01174
Au21 0.00149 -0.00009 -0.00174
Au22 -0.00105 0.00009 0.00127
Au23 0.00144 0.00357 0.00450
Au24 0.00131 -0.00306 -0.00039
Au25 0.00067 -0.00102 -0.00044
Au26 -0.00251 0.00050 -0.00042
Au27 -0.00045 0.00110 0.00014
Au28 0.00011 -0.00036 -0.00142
Au29 -0.00882 -0.00055 -0.00434
Au30 -0.00305 -0.00175 0.00092
Au31 0.00027 0.00017 0.00065
Au32 0.00131 -0.00115 -0.00105
Au33 0.00016 -0.01365 0.00371
Au34 -0.00257 0.00114 0.00241
Au35 0.00012 0.00094 -0.00023
Au36 -0.00019 0.00044 -0.00147
Hg1 0.00049 0.00098 -0.00046
Hg2 0.01774 0.06958 0.00925
Hg3 0.00327 -0.00163 -0.00271
Tl1 0.00102 -0.00099 0.00132
Tl2 -0.00055 -0.00028 0.00094

Hg2 moved by 0.00408 0.00077 0.01441
Na1 -0.00017 0.00040 0.00026
Na2 0.00005 -0.00004 -0.00025
Na3 0.00778 -0.00762 0.00639
Na4 0.00750 -0.00728 0.00562
Zn1 -0.00003 -0.00023 0.00059
Zn2 -0.00048 -0.00055 0.00034
Zn3 0.00013 0.00084 -0.00028
Zn4 -0.00029 0.00059 -0.00006
Zn5 -0.00048 -0.00020 0.00030
Zn6 0.00020 -0.00027 0.00134
Zn7 0.00071 -0.00085 -0.00119
Zn8 -0.00043 -0.00081 -0.00078
Zn9 0.00018 0.00032 -0.00059
Zn10 0.00146 0.00038 0.00004
Zn11 -0.00073 -0.00019 -0.00016
Zn12 -0.00089 0.00019 0.00062
Ag1 -0.00175 0.00067 0.00041
Ag2 -0.00036 0.00080 0.00314
Ag3 -0.00189 0.02389 0.02073
Au1 0.00178 0.00059 -0.00097
Au2 -0.00113 -0.00146 0.00095
Au3 -0.00109 -0.00043 0.00038
Au4 0.00077 -0.00003 -0.00007
Au5 0.00214 0.00173 -0.00091
Au6 -0.00241 -0.00113 -0.00038
Au7 -0.00011 0.00152 0.00009
Au8 0.00058 0.00123 0.00166
Au9 0.00339 0.00004 -0.00191
Au10 -0.00325 -0.00035 0.00275
Au11 -0.00010 0.00000 -0.00081
Au12 -0.00085 -0.00064 -0.00008
Au13 0.00086 0.00003 0.00000
Au14 -0.00126 -0.00358 -0.00413
Au15 0.01146 0.00332 0.00379
Au16 -0.00069 -0.00037 -0.00082
Au17 0.00198 0.00099 -0.00211
Au18 -0.00280 -0.00324 0.01017
Au19 -0.00668 0.00181 -0.00104
Au20 -0.00052 0.01207 0.00827
Au21 0.00197 -0.00030 -0.00132
Au22 -0.00099 -0.00023 0.00140
Au23 -0.00148 -0.00382 0.01663
Au24 -0.00009 -0.00100 -0.00058
Au25 0.00167 0.00007 0.00046
Au26 -0.00204 -0.00009 0.00003
Au27 -0.00073 0.00104 0.00023
Au28 0.00016 -0.00032 -0.00248
Au29 0.00859 0.00261 0.00092
Au30 -0.00367 -0.00177 0.00098
Au31 0.00057 -0.00002 0.00089
Au32 0.00114 -0.00083 0.00009
Au33 0.00190 -0.00318 -0.00405
Au34 -0.00574 -0.00032 0.00001
Au35 0.00015 0.00034 -0.00071
Au36 0.00131 0.00040 0.00136
Hg1 0.00021 0.00102 -0.00046
Hg2 -0.01629 -0.01545 -0.06367
Hg3 0.00314 -0.00156 -0.00279
Tl1 -0.00079 0.00112 0.00030
Tl2 -0.00160 0.00020 0.00146

Hg2 moved by -0.00408 -0.00077 -0.01441
Na1 -0.00015 0.00035 0.00015
Na2 0.00009 -0.00022 -0.00033
Na3 -0.00755 0.00772 -0.00518
Na4 -0.00744 0.00740 -0.00650
Zn1 -0.00084 -0.00111 -0.00045
Zn2 -0.00008 0.00095 -0.00100
Zn3 0.00004 -0.00033 -0.00027
Zn4 -0.00014 0.00042 -0.00028
Zn5 0.00018 -0.00041 -0.00075
Zn6 0.00011 0.00064 0.00061
Zn7 0.00055 -0.00050 -0.00054
Zn8 0.00130 -0.00040 0.00076
Zn9 -0.00022 -0.00001 -0.00076
Zn10 -0.00020 0.00046 0.00028
Zn11 -0.00003 -0.00011 0.00006
Zn12 0.00247 0.00130 0.00120
Ag1 -0.00161 0.00037 -0.00055
Ag2 -0.00238 0.00077 -0.00008
Ag3 0.00218 -0.02339 -0.01727
Au1 0.00133 0.00093 -0.00113
Au2 -0.00121 -0.00136 0.00085
Au3 -0.00128 -0.00037 0.00043
Au4 0.00036 -0.00140 0.00023
Au5 0.00199 0.00191 -0.00058
Au6 -0.00192 0.00073 0.00046
Au7 -0.00028 0.00129 -0.00026
Au8 0.00044 0.00114 0.00121
Au9 0.00347 0.00060 -0.00192
Au10 -0.00382 -0.00061 0.00253
Au11 0.00013 -0.00024 -0.00048
Au12 -0.00059 -0.00082 0.00016
Au13 0.00054 0.00023 -0.00097
Au14 0.00025 0.00189 0.00402
Au15 -0.01379 -0.00361 -0.00360
Au16 0.00109 0.00060 0.00061
Au17 0.00090 0.00064 -0.00148
Au18 0.00139 0.00256 -0.00700
Au19 0.00682 -0.00118 0.00270
Au20 -0.00068 -0.01222 -0.00727
Au21 0.00159 -0.00017 -0.00201
Au22 -0.00113 0.00040 0.00085
Au23 0.00437 0.00439 -0.01773
Au24 0.00004 -0.00088 -0.00009
Au25 0.00069 -0.00106 -0.00087
Au26 -0.00230 0.00022 -0.00060
Au27 -0.00067 0.00123 -0.00003
Au28 -0.00039 -0.00047 0.00041
Au29 -0.00577 -0.00171 -0.00212
Au30 -0.00272 -0.00162 0.00114
Au31 -0.00006 0.00026 0.00029
Au32 0.00138 -0.00145 -0.00162
Au33 0.00380 0.00121 0.00112
Au34 0.00037 -0.00083 0.00367
Au35 0.00019 0.00139 -0.00043
Au36 -0.00143 -0.00021 -0.00317
Hg1 0.00064 0.00078 -0.00027
Hg2 0.01794 0.01502 0.06326
Hg3 0.00314 -0.00181 -0.00249
Tl1 -0.00062 0.00107 0.00194
Tl2 -0.00049 -0.00033 0.00112

Hg3 moved by 0.01500 -0.00008 0.00011
Na1 -0.00284 -0.00091 -0.00071
Na2 0.00549 -0.00710 0.00690
Na3 0.00003 0.00020 0.00052
Na4 0.00534 -0.00678 0.00696
Zn1 0.00007 -0.00017 0.00015
Zn2 0.00252 0.00016 -0.00043
Zn3 -0.00033 0.00049 -0.00058
Zn4 0.00271 0.00254 -0.00305
Zn5 0.00016 0.00005 -0.00003
Zn6 0.00009 0.00017 0.00087
Zn7 0.00071 -0.00026 -0.00083
Zn8 0.00041 -0.00068 0.00012
Zn9 0.00037 0.00021 -0.00079
Zn10 0.00070 0.00056 -0.00003
Zn11 -0.00017 -0.00024 -0.00026
Zn12 0.00319 0.00284 -0.00090
Ag1 -0.00168 0.00045 0.00001
Ag2 -0.00136 0.00057 0.00119
Ag3 0.00018 -0.00052 0.00129
Au1 0.00165 0.00112 -0.00054
Au2 -0.00084 -0.00182 0.00130
Au3 -0.00106 -0.00037 0.00022
Au4 0.00061 -0.00072 -0.00030
Au5 0.01234 0.00756 0.00571
Au6 -0.00277 -0.00080 0.00046
Au7 -0.00011 0.00148 -0.00023
Au8 0.00048 0.00098 0.00126
Au9 0.00319 0.00666 -0.00429
Au10 0.00053 -0.00417 -0.00013
Au11 -0.00020 -0.00010 -0.00062
Au12 -0.00056 -0.00055 0.00160
Au13 0.00084 -0.00020 -0.00055
Au14 -0.00048 -0.00075 0.00013
Au15 -0.00081 -0.00004 -0.00005
Au16 0.00016 0.00015 -0.00020
Au17 0.00139 0.00098 -0.00202
Au18 -0.00070 -0.00024 0.00141
Au19 0.00020 0.00040 0.00083
Au20 -0.00052 0.00036 0.00064
Au21 0.00200 -0.00009 -0.00167
Au22 -0.00120 0.00032 0.00128
Au23 0.00166 -0.00009 0.00033
Au24 -0.00010 -0.00110 -0.00063
Au25 0.00139 -0.00055 0.00008
Au26 -0.00319 0.01039 -0.00350
Au27 0.01900 0.00939 0.01098
Au28 -0.00177 -0.00059 -0.00140
Au29 0.00110 0.00016 -0.00043
Au30 -0.00365 -0.00071 -0.00248
Au31 0.01899 -0.01252 -0.00758
Au32 -0.00216 -0.00067 0.00001
Au33 0.00226 -0.00134 -0.00110
Au34 -0.00282 -0.00057 0.00157
Au35 -0.00121 0.00273 -0.00913
Au36 0.00015 -0.00109 -0.00068
Hg1 0.00036 0.00092 -0.00040
Hg2 0.00052 0.00003 -0.00023
Hg3 -0.05850 -0.00570 -0.00415
Tl1 -0.00076 0.00110 0.00264
Tl2 -0.00102 -0.00147 0.00149

Hg3 moved by -0.01500 0.00008 -0.00011
Na1 0.00253 0.00158 0.00103
Na2 -0.00544 0.00703 -0.00769
Na3 -0.00004 0.00015 0.00055
Na4 -0.00496 0.00647 -0.00750
Zn1 -0.00092 -0.00115 0.00000
Zn2 -0.00309 0.00023 -0.00022
Zn3 0.00051 0.00002 0.00004
Zn4 -0.00312 -0.00150 0.00266
Zn5 -0.00044 -0.00066 -0.00042
Zn6 0.00022 0.00020 0.00108
Zn7 0.00056 -0.00108 -0.00091
Zn8 0.00044 -0.00054 -0.00012
Zn9 -0.00042 0.00010 -0.00055
Zn10 0.00057 0.00028 0.00034
Zn11 -0.00059 -0.00008 0.00015
Zn12 -0.00162 -0.00138 0.00273
Ag1 -0.00168 0.00059 -0.00015
Ag2 -0.00139 0.00099 0.00183
Ag3 0.00026 -0.00018 0.00134
Au1 0.00146 0.00041 -0.00154
Au2 -0.00151 -0.00101 0.00050
Au3 -0.00132 -0.00043 0.00058
Au4 0.00052 -0.00071 0.00045
Au5 -0.00746 -0.00347 -0.00687
Au6 -0.00157 0.00039 -0.00038
Au7 -0.00028 0.00132 0.00007
Au8 0.00053 0.00139 0.00161
Au9 0.00365 -0.00592 0.00041
Au10 -0.00797 0.00339 0.00564
Au11 0.00023 -0.00015 -0.00067
Au12 -0.00087 -0.00091 -0.00153
Au13 0.00055 0.00046 -0.00042
Au14 -0.00053 -0.00099 -0.00017
Au15 -0.00093 -0.00001 0.00031
Au16 0.00023 0.00007 0.00000
Au17 0.00148 0.00065 -0.00156
Au18 -0.00048 -0.00025 0.00125
Au19 -0.00004 0.00018 0.00076
Au20 -0.00070 0.00003 0.00068
Au21 0.00156 -0.00038 -0.00166
Au22 -0.00092 -0.00013 0.00096
Au23 0.00090 0.00042 -0.00029
Au24 0.00006 -0.00079 -0.00003
Au25 0.00097 -0.00045 -0.00049
Au26 -0.00108 -0.01031 0.00295
Au27 -0.02174 -0.00785 -0.01142
Au28 0.00154 -0.00020 -0.00068
Au29 0.00139 0.00061 -0.00075
Au30 -0.00273 -0.00272 0.00467
Au31 -0.01736 0.01205 0.00816
Au32 0.00468 -0.00152 -0.00146
Au33 0.00344 -0.00061 -0.00190
Au34 -0.00257 -0.00057 0.00214
Au35 0.00149 -0.00099 0.00798
Au36 -0.00024 0.00128 -0.00107
Hg1 0.00049 0.00087 -0.00032
Hg2 0.00085 0.00023 -0.00032
Hg3 0.06462 0.00310 -0.00048
Tl1 -0.00065 0.00111 -0.00039
Tl2 -0.00107 0.00137 0.00109

Hg3 moved by 0.00260 0.01477 -0.00007
Na1 -0.00184 0.01186 0.01436
Na2 -0.00573 0.00251 -0.00523
Na3 0.00000 0.00017 0.00056
Na4 -0.00564 0.00263 -0.00549
Zn1 0.00008 -0.00010 0.00017
Zn2 -0.00004 0.00013 -0.00053
Zn3 0.00022 0.00026 -0.00025
Zn4 0.00244 0.00039 -0.00194
Zn5 0.00052 0.00017 -0.00003
Zn6 0.00028 0.00061 0.00032
Zn7 0.00087 -0.00004 -0.00073
Zn8 0.00038 -0.00056 0.00003
Zn9 -0.00013 0.00022 -0.00055
Zn10 0.00096 0.00116 -0.00051
Zn11 -0.00044 0.00008 0.00018
Zn12 0.00346 0.00128 -0.00047
Ag1 -0.00191 0.00051 -0.00024
Ag2 -0.00158 0.00064 0.00170
Ag3 0.00017 -0.00031 0.00142
Au1 0.00175 0.00110 -0.00088
Au2 -0.00070 -0.00174 0.00104
Au3 -0.00127 -0.00038 0.00022
Au4 0.00041 -0.00052 0.00004
Au5 0.00971 0.00312 0.00319
Au6 -0.00248 -0.00042 0.00033
Au7 -0.00034 0.00144 -0.00016
Au8 0.00060 0.00117 0.00146
Au9 0.00437 0.01105 -0.00417
Au10 -0.00176 -0.00173 0.00206
Au11 -0.00005 0.00015 -0.00070
Au12 -0.00042 -0.00098 0.00085
Au13 0.00049 0.00012 -0.00069
Au14 -0.00028 -0.00095 -0.00009
Au15 -0.00134 0.00047 -0.00017
Au16 -0.00012 -0.00093 0.00043
Au17 0.00123 0.00130 -0.00188
Au18 -0.00075 -0.00078 0.00056
Au19 0.00011 0.00018 0.00083
Au20 -0.00088 0.00044 0.00069
Au21 0.00191 -0.00025 -0.00175
Au22 -0.00183 -0.00040 0.00162
Au23 0.00131 0.00012 0.00016
Au24 0.00004 -0.00093 -0.00048
Au25 0.00126 -0.00032 -0.00021
Au26 0.00146 0.02415 -0.00913
Au27 0.01535 0.00315 0.00629
Au28 0.00035 -0.00093 -0.00167
Au29 0.00084 0.00035 -0.00024
Au30 -0.00253 -0.00274 -0.00249
Au31 -0.00485 -0.00108 0.00097
Au32 0.00067 0.00788 0.01069
Au33 0.00320 -0.00109 -0.00144
Au34 -0.00268 -0.00058 0.00184
Au35 0.00043 -0.00277 -0.00702
Au36 -0.00130 0.00248 -0.00087
Hg1 0.00039 0.00080 -0.00037
Hg2 0.00064 0.00005 -0.00013
Hg3 -0.01198 -0.06410 -0.00422
Tl1 -0.00080 0.00089 0.00145
Tl2 -0.00224 0.00162 0.00129

Hg3 moved by -0.00260 -0.01477 0.00007
Na1 0.00144 -0.01084 -0.01349
Na2 0.00578 -0.00279 0.00458
Na3 0.00000 0.00018 0.00052
Na4 0.00603 -0.00274 0.00483
Zn1 -0.00092 -0.00122 -0.00002
Zn2 -0.00054 0.00025 -0.00011
Zn3 -0.00003 0.00025 -0.00029
Zn4 -0.00286 0.00059 0.00159
Zn5 -0.00082 -0.00078 -0.00042
Zn6 0.00004 -0.00024 0.00161
Zn7 0.00039 -0.00132 -0.00102
Zn8 0.00048 -0.00066 -0.00002
Zn9 0.00009 0.00009 -0.00080
Zn10 0.00030 -0.00034 0.00085
Zn11 -0.00031 -0.00039 -0.00029
Zn12 -0.00190 0.00023 0.00228
Ag1 -0.00145 0.00053 0.00010
Ag2 -0.00117 0.00093 0.00132
Ag3 0.00027 -0.00038 0.00121
Au1 0.00136 0.00042 -0.00122
Au2 -0.00164 -0.00108 0.00077
Au3 -0.00110 -0.00043 0.00058
Au4 0.00072 -0.00091 0.00009
Au5 -0.00525 0.00055 -0.00455
Au6 -0.00185 0.00001 -0.00025
Au7 -0.00006 0.00137 0.00000
Au8 0.00041 0.00120 0.00141
Au9 0.00275 -0.00955 0.00004
Au10 -0.00531 0.00076 0.00322
Au11 0.00008 -0.00040 -0.00060
Au12 -0.00101 -0.00047 -0.00076
Au13 0.00089 0.00013 -0.00028
Au14 -0.00072 -0.00079 0.00006
Au15 -0.00039 -0.00053 0.00045
Au16 0.00052 0.00120 -0.00063
Au17 0.00164 0.00033 -0.00172
Au18 -0.00043 0.00029 0.00211
Au19 0.00005 0.00041 0.00077
Au20 -0.00035 -0.00005 0.00063
Au21 0.00165 -0.00022 -0.00158
Au22 -0.00030 0.00058 0.00063
Au23 0.00123 0.00021 -0.00014
Au24 -0.00008 -0.00097 -0.00019
Au25 0.00110 -0.00068 -0.00019
Au26 -0.00628 -0.02581 0.00920
Au27 -0.01727 -0.00091 -0.00628
Au28 -0.00060 0.00013 -0.00042
Au29 0.00166 0.00041 -0.00095
Au30 -0.00388 -0.00061 0.00466
Au31 0.00540 0.00141 0.00023
Au32 0.00189 -0.01053 -0.01274
Au33 0.00249 -0.00087 -0.00156
Au34 -0.00271 -0.00057 0.00186
Au35 -0.00009 0.00442 0.00586
Au36 0.00126 -0.00231 -0.00089
Hg1 0.00046 0.00098 -0.00035
Hg2 0.00073 0.00021 -0.00041
Hg3 0.01868 0.06173 -0.00133
Tl1 -0.00061 0.00133 0.00077
Tl2 0.00011 -0.00172 0.00129

Hg3 moved by 0.00408 0.00077 0.01441
Na1 -0.00176 0.01473 0.01227
Na2 0.00822 -0.00810 0.00588
Na3 0.00001 0.00023 0.00057
Na4 0.00793 -0.00758 0.00572
Zn1 -0.00031 -0.00051 0.00034
Zn2 0.00082 0.00013 -0.00048
Zn3 -0.00035 0.00010 -0.00043
Zn4 -0.00183 -0.00008 -0.00076
Zn5 0.00024 0.00017 0.00007
Zn6 -0.00012 -0.00069 0.00165
Zn7 0.00064 0.00007 -0.00072
Zn8 0.00042 -0.00054 0.00010
Zn9 -0.00035 0.00016 -0.00016
Zn10 0.00062 0.00011 0.00043
Zn11 -0.00042 -0.00029 -0.00042
Zn12 -0.00021 0.00035 0.00024
Ag1 -0.00162 0.00047 0.00014
Ag2 -0.00150 0.00094 0.00152
Ag3 0.00031 -0.00032 0.00169
Au1 0.00171 0.00089 -0.00041
Au2 -0.00094 -0.00161 0.00108
Au3 -0.00095 -0.00026 0.00038
Au4 0.00104 -0.00052 -0.00136
Au5 0.00529 0.00395 0.00092
Au6 -0.00299 -0.00053 0.00013
Au7 0.00020 0.00132 0.00039
Au8 0.00069 0.00113 0.00144
Au9 0.00223 -0.00174 -0.00363
Au10 -0.00449 -0.00028 0.00118
Au11 -0.00017 -0.00008 -0.00048
Au12 0.00096 -0.00036 0.00307
Au13 0.00087 0.00010 -0.00026
Au14 -0.00059 -0.00103 0.00010
Au15 -0.00066 -0.00018 0.00010
Au16 0.00019 0.00057 -0.00026
Au17 0.00162 0.00097 -0.00177
Au18 -0.00093 -0.00111 0.00083
Au19 0.00031 0.00021 0.00086
Au20 -0.00054 0.00022 0.00085
Au21 0.00172 -0.00046 -0.00162
Au22 -0.00087 0.00035 0.00097
Au23 0.00108 0.00025 -0.00014
Au24 -0.00017 -0.00086 -0.00038
Au25 0.00134 -0.00043 0.00033
Au26 -0.00305 -0.00333 -0.00401
Au27 0.01141 0.00461 0.00296
Au28 -0.00094 -0.00094 -0.00179
Au29 0.00173 0.00069 -0.00062
Au30 -0.00313 -0.00111 0.00394
Au31 -0.00601 0.00116 -0.00155
Au32 0.00062 0.00989 0.00614
Au33 0.00294 -0.00089 -0.00136
Au34 -0.00261 -0.00075 0.00188
Au35 -0.00292 -0.00392 0.01768
Au36 -0.00036 0.00041 -0.00138
Hg1 0.00048 0.00088 -0.00043
Hg2 0.00062 0.00016 -0.00040
Hg3 -0.01517 -0.00775 -0.05542
Tl1 0.00051 0.00141 0.00359
Tl2 -0.00080 -0.00037 0.00081

Hg3 moved by -0.00408 -0.00077 -0.01441
Na1 0.00135 -0.01348 -0.01156
Na2 -0.00833 0.00810 -0.00659
Na3 -0.00001 0.00012 0.00051
Na4 -0.00739 0.00719 -0.00632
Zn1 -0.00055 -0.00081 -0.00019
Zn2 -0.00139 0.00026 -0.00017
Zn3 0.00053 0.00041 -0.00012
Zn4 0.00139 0.00108 0.00045
Zn5 -0.00054 -0.00079 -0.00053
Zn6 0.00044 0.00107 0.00028
Zn7 0.00063 -0.00142 -0.00102
Zn8 0.00044 -0.00068 -0.00010
Zn9 0.00030 0.00015 -0.00119
Zn10 0.00064 0.00072 -0.00010
Zn11 -0.00033 -0.00003 0.00032
Zn12 0.00180 0.00116 0.00154
Ag1 -0.00174 0.00057 -0.00028
Ag2 -0.00125 0.00062 0.00150
Ag3 0.00014 -0.00038 0.00093
Au1 0.00140 0.00063 -0.00168
Au2 -0.00141 -0.00122 0.00073
Au3 -0.00142 -0.00055 0.00043
Au4 0.00009 -0.00091 0.00153
Au5 -0.00091 -0.00018 -0.00241
Au6 -0.00134 0.00011 -0.00004
Au7 -0.00061 0.00149 -0.00056
Au8 0.00032 0.00125 0.00144
Au9 0.00465 0.00238 -0.00015
Au10 -0.00258 -0.00068 0.00408
Au11 0.00021 -0.00017 -0.00081
Au12 -0.00244 -0.00111 -0.00305
Au13 0.00051 0.00016 -0.00072
Au14 -0.00041 -0.00070 -0.00014
Au15 -0.00108 0.00013 0.00016
Au16 0.00020 -0.00035 0.00006
Au17 0.00125 0.00065 -0.00182
Au18 -0.00025 0.00063 0.00183
Au19 -0.00014 0.00037 0.00073
Au20 -0.00068 0.00016 0.00047
Au21 0.00183 -0.00001 -0.00171
Au22 -0.00125 -0.00018 0.00127
Au23 0.00146 0.00008 0.00017
Au24 0.00013 -0.00105 -0.00028
Au25 0.00102 -0.00057 -0.00075
Au26 -0.00130 0.00350 0.00337
Au27 -0.01335 -0.00256 -0.00278
Au28 0.00073 0.00014 -0.00030
Au29 0.00078 0.00008 -0.00057
Au30 -0.00337 -0.00234 -0.00160
Au31 0.00651 -0.00089 0.00280
Au32 0.00194 -0.01264 -0.00792
Au33 0.00274 -0.00107 -0.00164
Au34 -0.00278 -0.00040 0.00182
Au35 0.00364 0.00595 -0.02005
Au36 0.00027 -0.00019 -0.00037
Hg1 0.00038 0.00091 -0.00028
Hg2 0.00075 0.00010 -0.00014
Hg3 0.02154 0.00415 0.05105
Tl1 -0.00188 0.00080 -0.00129
Tl2 -0.00130 0.00023 0.00177

Tl1 moved by 0.01500 -0.00008 0.00011
Na1 0.00607 -0.00736 0.00863
Na2 -0.00004 -0.00023 -0.00039
Na3 0.00001 0.00021 0.00053
Na4 -0.00358 -0.00106 -0.00137
Zn1 -0.00046 -0.00052 -0.00012
Zn2 -0.00003 0.00038 -0.00076
Zn3 0.00271 0.00252 -0.00222
Zn4 -0.00005 0.00052 -0.00035
Zn5 -0.00030 -0.00036 -0.00047
Zn6 0.00061 0.00081 0.00140
Zn7 0.00065 -0.00085 -0.00095
Zn8 0.00049 -0.00014 -0.00004
Zn9 0.00317 0.00017 -0.00091
Zn10 0.00108 0.00087 -0.00003
Zn11 0.00274 0.00201 -0.00306
Zn12 0.00138 0.00079 0.00077
Ag1 -0.00156 0.00041 -0.00006
Ag2 -0.00148 0.00084 0.00150
Ag3 0.00587 -0.00900 0.00973
Au1 -0.00030 0.00921 -0.00341
Au2 -0.00070 -0.00145 0.00085
Au3 -0.00186 -0.00071 0.00039
Au4 0.02440 0.01133 0.01225
Au5 0.00107 0.00244 -0.00459
Au6 -0.00242 -0.00025 0.00011
Au7 -0.00348 0.00188 0.00059
Au8 0.01578 -0.01008 -0.00487
Au9 0.00349 0.00018 -0.00229
Au10 -0.00356 -0.00077 0.00302
Au11 -0.00006 -0.00101 -0.00025
Au12 -0.00406 0.00132 -0.00682
Au13 0.00094 0.00023 -0.00050
Au14 -0.00015 -0.00077 -0.00017
Au15 -0.00104 -0.00008 0.00014
Au16 0.00030 0.00020 -0.00021
Au17 0.00138 0.00075 -0.00173
Au18 -0.00072 -0.00005 0.00097
Au19 0.00004 0.00086 0.00070
Au20 -0.00057 0.00002 0.00066
Au21 0.00162 0.00004 -0.00145
Au22 -0.00074 0.00015 0.00116
Au23 0.00108 -0.00006 -0.00038
Au24 0.00058 -0.00154 0.00011
Au25 0.00196 -0.00090 0.00019
Au26 -0.00206 0.00050 -0.00001
Au27 -0.00098 0.00122 0.00026
Au28 0.00000 -0.00041 -0.00102
Au29 0.00118 -0.00040 0.00003
Au30 0.00699 0.00323 0.00749
Au31 0.00029 0.00003 0.00044
Au32 0.00133 -0.00110 -0.00089
Au33 0.01023 -0.00542 -0.00647
Au34 -0.00450 0.00453 -0.00012
Au35 0.00028 0.00124 0.00112
Au36 -0.00024 0.00022 -0.00097
Hg1 0.00078 0.00053 -0.00086
Hg2 0.00068 -0.00168 -0.00027
Hg3 0.00309 -0.00176 -0.00137
Tl1 -0.06624 -0.00127 -0.00503
Tl2 -0.00110 -0.00041 0.00138

Tl1 moved by -0.01500 0.00008 -0.00011
Na1 -0.00646 0.00830 -0.00843
Na2 0.00018 -0.00004 -0.00019
Na3 -0.00001 0.00014 0.00054
Na4 0.00386 0.00105 0.00075
Zn1 -0.00040 -0.00082 0.00027
Zn2 -0.00053 0.00000 0.00010
Zn3 -0.00251 -0.00196 0.00163
Zn4 -0.00038 0.00049 0.00001
Zn5 0.00001 -0.00026 0.00002
Zn6 -0.00031 -0.00043 0.00055
Zn7 0.00061 -0.00050 -0.00079
Zn8 0.00037 -0.00109 0.00003
Zn9 -0.00322 0.00014 -0.00045
Zn10 0.00018 -0.00006 0.00035
Zn11 -0.00354 -0.00237 0.00302
Zn12 0.00021 0.00069 0.00100
Ag1 -0.00180 0.00063 -0.00008
Ag2 -0.00127 0.00072 0.00153
Ag3 -0.00531 0.00803 -0.00681
Au1 0.00333 -0.00772 0.00132
Au2 -0.00164 -0.00138 0.00096
Au3 -0.00050 -0.00009 0.00042
Au4 -0.02195 -0.01202 -0.01146
Au5 0.00302 0.00123 0.00309
Au6 -0.00191 -0.00016 -0.00003
Au7 0.00309 0.00086 -0.00081
Au8 -0.01562 0.01303 0.00824
Au9 0.00338 0.00046 -0.00153
Au10 -0.00352 -0.00019 0.00226
Au11 0.00010 0.00077 -0.00104
Au12 0.00270 -0.00280 0.00683
Au13 0.00045 0.00004 -0.00046
Au14 -0.00085 -0.00095 0.00014
Au15 -0.00070 0.00002 0.00012
Au16 0.00010 0.00003 0.00001
Au17 0.00148 0.00088 -0.00185
Au18 -0.00046 -0.00044 0.00169
Au19 0.00012 -0.00028 0.00089
Au20 -0.00065 0.00036 0.00066
Au21 0.00193 -0.00051 -0.00188
Au22 -0.00138 0.00003 0.00108
Au23 0.00146 0.00038 0.00041
Au24 -0.00063 -0.00035 -0.00079
Au25 0.00040 -0.00010 -0.00060
Au26 -0.00227 -0.00038 -0.00057
Au27 -0.00042 0.00105 -0.00007
Au28 -0.00024 -0.00039 -0.00106
Au29 0.00132 0.00116 -0.00122
Au30 -0.01406 -0.00700 -0.00567
Au31 0.00022 0.00021 0.00075
Au32 0.00119 -0.00118 -0.00065
Au33 -0.00415 0.00328 0.00322
Au34 -0.00083 -0.00568 0.00385
Au35 0.00005 0.00049 -0.00225
Au36 0.00015 -0.00001 -0.00079
Hg1 0.00008 0.00127 0.00015
Hg2 0.00069 0.00190 -0.00027
Hg3 0.00319 -0.00161 -0.00393
Tl1 0.06461 0.00285 0.00659
Tl2 -0.00100 0.00029 0.00120

Tl1 moved by 0.00260 0.01477 -0.00007
Na1 -0.00699 0.00332 -0.00582
Na2 0.00003 -0.00024 0.00000
Na3 -0.00001 0.00019 0.00051
Na4 -0.00136 0.01264 0.01614
Zn1 0.00003 0.00008 -0.00089
Zn2 -0.00033 0.00023 -0.00007
Zn3 0.00310 0.00097 -0.00173
Zn4 -0.00026 0.00082 -0.00007
Zn5 0.00017 -0.00013 -0.00089
Zn6 0.00068 0.00085 0.00130
Zn7 0.00054 -0.00045 -0.00096
Zn8 0.00081 0.00095 0.00020
Zn9 0.00055 -0.00019 -0.00108
Zn10 0.00120 0.00088 0.00017
Zn11 0.00209 -0.00027 -0.00174
Zn12 0.00095 0.00084 0.00097
Ag1 -0.00161 0.00049 0.00015
Ag2 -0.00149 0.00077 0.00155
Ag3 -0.00664 0.00250 -0.00400
Au1 0.00475 0.02600 -0.01009
Au2 -0.00088 -0.00153 0.00066
Au3 -0.00124 -0.00075 0.00027
Au4 0.01708 0.00067 0.00696
Au5 0.00292 0.00089 -0.00556
Au6 -0.00258 -0.00029 0.00003
Au7 -0.00032 0.01298 0.01315
Au8 -0.00611 0.00051 0.00257
Au9 0.00337 0.00027 -0.00208
Au10 -0.00325 -0.00050 0.00260
Au11 -0.00131 0.00186 -0.00057
Au12 -0.00027 -0.00460 -0.00625
Au13 0.00102 0.00007 -0.00073
Au14 -0.00032 -0.00088 -0.00027
Au15 -0.00119 -0.00070 0.00037
Au16 -0.00023 0.00051 -0.00062
Au17 0.00122 0.00030 -0.00246
Au18 -0.00090 0.00046 0.00095
Au19 0.00006 0.00053 0.00074
Au20 -0.00066 0.00013 0.00072
Au21 0.00111 -0.00050 -0.00165
Au22 -0.00083 0.00022 0.00121
Au23 0.00135 0.00007 0.00012
Au24 -0.00017 -0.00085 -0.00043
Au25 0.00174 -0.00102 0.00007
Au26 -0.00186 0.00046 -0.00012
Au27 -0.00105 0.00125 0.00025
Au28 -0.00025 -0.00046 -0.00125
Au29 0.00106 0.00032 -0.00045
Au30 0.00362 -0.00081 0.00505
Au31 0.00040 0.00009 0.00068
Au32 0.00124 -0.00106 -0.00116
Au33 0.00328 -0.00231 -0.00095
Au34 0.00039 0.01234 -0.00124
Au35 0.00054 0.00032 0.00033
Au36 -0.00016 0.00044 -0.00091
Hg1 0.00033 0.00116 -0.00016
Hg2 -0.00080 0.00219 0.00005
Hg3 0.00311 -0.00192 -0.00210
Tl1 -0.01461 -0.06996 -0.00285
Tl2 -0.00110 -0.00012 0.00132

Tl1 moved by -0.00260 -0.01477 0.00007
Na1 0.00658 -0.00260 0.00615
Na2 0.00011 -0.00002 -0.00058
Na3 0.00001 0.00016 0.00057
Na4 0.00173 -0.01301 -0.01736
Zn1 -0.00088 -0.00140 0.00100
Zn2 -0.00024 0.00015 -0.00058
Zn3 -0.00289 -0.00047 0.00116
Zn4 -0.00017 0.00019 -0.00026
Zn5 -0.00047 -0.00047 0.00047
Zn6 -0.00035 -0.00048 0.00065
Zn7 0.00073 -0.00090 -0.00078
Zn8 0.00005 -0.00219 -0.00018
Zn9 -0.00060 0.00050 -0.00027
Zn10 0.00004 -0.00006 0.00014
Zn11 -0.00287 -0.00002 0.00164
Zn12 0.00063 0.00065 0.00082
Ag1 -0.00175 0.00054 -0.00029
Ag2 -0.00126 0.00079 0.00148
Ag3 0.00722 -0.00317 0.00674
Au1 -0.00126 -0.02290 0.00741
Au2 -0.00146 -0.00130 0.00114
Au3 -0.00112 -0.00006 0.00054
Au4 -0.01553 -0.00213 -0.00664
Au5 0.00122 0.00271 0.00404
Au6 -0.00175 -0.00013 0.00006
Au7 -0.00009 -0.00976 -0.01276
Au8 0.00711 0.00174 0.00030
Au9 0.00349 0.00038 -0.00174
Au10 -0.00382 -0.00046 0.00268
Au11 0.00131 -0.00208 -0.00072
Au12 -0.00115 0.00324 0.00626
Au13 0.00036 0.00020 -0.00024
Au14 -0.00068 -0.00085 0.00023
Au15 -0.00055 0.00063 -0.00013
Au16 0.00061 -0.00027 0.00040
Au17 0.00164 0.00134 -0.00112
Au18 -0.00028 -0.00097 0.00171
Au19 0.00010 0.00005 0.00085
Au20 -0.00056 0.00026 0.00060
Au21 0.00245 0.00003 -0.00169
Au22 -0.00129 -0.00004 0.00103
Au23 0.00119 0.00026 -0.00009
Au24 0.00014 -0.00105 -0.00023
Au25 0.00062 0.00002 -0.00048
Au26 -0.00247 -0.00032 -0.00047
Au27 -0.00035 0.00102 -0.00006
Au28 0.00001 -0.00033 -0.00084
Au29 0.00144 0.00045 -0.00074
Au30 -0.01025 -0.00258 -0.00302
Au31 0.00012 0.00014 0.00050
Au32 0.00128 -0.00122 -0.00039
Au33 0.00236 0.00038 -0.00204
Au34 -0.00605 -0.01431 0.00524
Au35 -0.00020 0.00140 -0.00148
Au36 0.00008 -0.00023 -0.00084
Hg1 0.00052 0.00063 -0.00056
Hg2 0.00222 -0.00197 -0.00061
Hg3 0.00317 -0.00145 -0.00317
Tl1 0.01278 0.07135 0.00528
Tl2 -0.00100 -0.00001 0.00125

Tl1 moved by 0.00408 0.00077 0.01441
Na1 0.00903 -0.00846 0.00724
Na2 -0.00003 0.00016 0.00021
Na3 0.00003 0.00019 0.00053
Na4 -0.00179 0.01654 0.01317
Zn1 -0.00056 -0.00126 0.00030
Zn2 -0.00075 0.00040 0.00005
Zn3 -0.00080 -0.00004 -0.00126
Zn4 -0.00035 0.00025 -0.00010
Zn5 -0.00035 -0.00144 0.00047
Zn6 0.00052 0.00073 0.00146
Zn7 0.00060 -0.00059 -0.00079
Zn8 0.00041 -0.00006 -0.00004
Zn9 0.00100 -0.00005 -0.00111
Zn10 0.00061 0.00077 0.00011
Zn11 -0.00244 -0.00083 -0.00059
Zn12 0.00070 0.00078 0.00120
Ag1 -0.00159 0.00069 -0.00008
Ag2 -0.00144 0.00091 0.00146
Ag3 0.00969 -0.00998 0.00801
Au1 0.00076 -0.00342 -0.00434
Au2 -0.00148 -0.00144 0.00138
Au3 -0.00108 -0.00053 0.00010
Au4 0.01727 0.00634 0.00304
Au5 0.00115 0.00127 0.00487
Au6 -0.00152 0.00010 -0.00027
Au7 -0.00055 0.01434 0.00851
Au8 -0.00583 0.00243 -0.00044
Au9 0.00365 -0.00019 -0.00200
Au10 -0.00333 -0.00041 0.00287
Au11 -0.00027 0.00035 -0.00099
Au12 -0.00729 -0.00558 0.02590
Au13 0.00058 0.00010 -0.00044
Au14 -0.00040 -0.00085 0.00003
Au15 -0.00095 0.00026 0.00022
Au16 0.00055 -0.00012 -0.00017
Au17 0.00125 0.00031 -0.00198
Au18 -0.00047 -0.00037 0.00122
Au19 0.00005 0.00048 0.00074
Au20 -0.00031 0.00004 0.00087
Au21 0.00187 -0.00006 -0.00168
Au22 -0.00103 -0.00008 0.00130
Au23 0.00115 0.00051 -0.00001
Au24 0.00007 -0.00097 -0.00038
Au25 0.00172 -0.00081 0.00007
Au26 -0.00207 0.00012 0.00024
Au27 -0.00043 0.00112 -0.00049
Au28 -0.00007 -0.00047 -0.00107
Au29 0.00077 0.00033 -0.00055
Au30 0.00165 0.00058 0.00274
Au31 0.00031 0.00031 0.00081
Au32 0.00154 -0.00153 -0.00011
Au33 0.00275 -0.00056 -0.00381
Au34 -0.00524 -0.00404 0.00032
Au35 0.00206 0.00142 0.00251
Au36 -0.00011 0.00013 -0.00073
Hg1 -0.00004 0.00122 -0.00016
Hg2 0.00096 -0.00049 -0.00116
Hg3 0.00454 -0.00163 -0.00028
Tl1 -0.02379 -0.00649 -0.06822
Tl2 -0.00091 -0.00036 0.00125

Tl1 moved by -0.00408 -0.00077 -0.01441
Na1 -0.00961 0.00950 -0.00698
Na2 0.00016 -0.00041 -0.00078
Na3 -0.00003 0.00017 0.00055
Na4 0.00219 -0.01720 -0.01422
Zn1 -0.00029 -0.00007 -0.00015
Zn2 0.00019 -0.00001 -0.00070
Zn3 0.00097 0.00054 0.00071
Zn4 -0.00007 0.00076 -0.00026
Zn5 0.00004 0.00080 -0.00091
Zn6 -0.00020 -0.00035 0.00049
Zn7 0.00067 -0.00076 -0.00094
Zn8 0.00045 -0.00115 0.00003
Zn9 -0.00103 0.00035 -0.00023
Zn10 0.00065 0.00006 0.00020
Zn11 0.00167 0.00052 0.00046
Zn12 0.00087 0.00071 0.00060
Ag1 -0.00177 0.00035 -0.00006
Ag2 -0.00130 0.00065 0.00156
Ag3 -0.00890 0.00892 -0.00520
Au1 0.00234 0.00485 0.00233
Au2 -0.00086 -0.00138 0.00042
Au3 -0.00128 -0.00027 0.00069
Au4 -0.01562 -0.00753 -0.00292
Au5 0.00311 0.00248 -0.00665
Au6 -0.00282 -0.00051 0.00036
Au7 0.00011 -0.01105 -0.00843
Au8 0.00692 -0.00012 0.00321
Au9 0.00321 0.00084 -0.00183
Au10 -0.00375 -0.00054 0.00241
Au11 0.00031 -0.00061 -0.00030
Au12 0.00541 0.00385 -0.02448
Au13 0.00080 0.00017 -0.00053
Au14 -0.00060 -0.00088 -0.00007
Au15 -0.00079 -0.00032 0.00003
Au16 -0.00016 0.00035 -0.00004
Au17 0.00162 0.00132 -0.00160
Au18 -0.00071 -0.00012 0.00145
Au19 0.00011 0.00010 0.00085
Au20 -0.00091 0.00035 0.00045
Au21 0.00168 -0.00040 -0.00166
Au22 -0.00110 0.00026 0.00094
Au23 0.00139 -0.00018 0.00003
Au24 -0.00011 -0.00093 -0.00029
Au25 0.00063 -0.00018 -0.00049
Au26 -0.00226 0.00001 -0.00082
Au27 -0.00096 0.00115 0.00068
Au28 -0.00016 -0.00032 -0.00102
Au29 0.00173 0.00044 -0.00064
Au30 -0.00824 -0.00406 -0.00059
Au31 0.00021 -0.00009 0.00038
Au32 0.00098 -0.00076 -0.00142
Au33 0.00288 -0.00139 0.00084
Au34 -0.00015 0.00295 0.00332
Au35 -0.00168 0.00033 -0.00358
Au36 0.00002 0.00009 -0.00104
Hg1 0.00089 0.00057 -0.00056
Hg2 0.00041 0.00075 0.00061
Hg3 0.00170 -0.00174 -0.00506
Tl1 0.02221 0.00895 0.06951
Tl2 -0.00119 0.00024 0.00132

Tl2 moved by 0.01500 -0.00008 0.00011
Na1 0.00628 -0.00779 0.00863
Na2 -0.00359 -0.00161 -0.00177
Na3 -0.00009 0.00006 0.00046
Na4 0.00015 -0.00004 -0.00036
Zn1 0.00286 -0.00072 -0.00017
Zn2 0.00025 0.00068 -0.00041
Zn3 0.00348 0.00258 -0.00343
Zn4 0.00040 0.00070 -0.00027
Zn5 -0.00028 0.00002 -0.00038
Zn6 0.00042 0.00028 0.00075
Zn7 0.00304 0.00147 -0.00270
Zn8 0.00046 -0.00052 -0.00015
Zn9 -0.00006 0.00015 -0.00080
Zn10 0.00115 0.00101 0.00045
Zn11 -0.00030 -0.00027 -0.00017
Zn12 0.00092 0.00109 0.00089
Ag1 0.00308 -0.00695 0.00794
Ag2 -0.00142 0.00066 0.00143
Ag3 0.00034 -0.00039 0.00133
Au1 0.00215 0.00042 -0.00077
Au2 -0.00116 -0.00093 0.00125
Au3 -0.00123 -0.00040 0.00038
Au4 0.00057 -0.00062 0.00014
Au5 0.00205 0.00128 -0.00025
Au6 0.01140 0.00795 0.00721
Au7 -0.00013 0.00144 -0.00031
Au8 0.00063 0.00126 0.00145
Au9 0.00871 -0.00368 -0.00480
Au10 -0.00460 0.00510 0.00091
Au11 0.00016 0.00010 0.00055
Au12 -0.00083 -0.00069 0.00011
Au13 -0.00243 0.00915 -0.00367
Au14 -0.00015 -0.00075 -0.00025
Au15 -0.00154 -0.00043 0.00014
Au16 0.01983 0.00816 0.01143
Au17 -0.00003 0.00148 -0.00493
Au18 -0.00072 -0.00041 0.00145
Au19 -0.00318 0.00131 0.00193
Au20 0.01824 -0.01272 -0.00906
Au21 0.00166 -0.00028 -0.00219
Au22 -0.00096 -0.00031 0.00163
Au23 0.00129 -0.00095 0.00009
Au24 -0.00210 0.00040 -0.00700
Au25 0.00131 -0.00040 -0.00023
Au26 -0.00183 0.00000 -0.00034
Au27 -0.00079 0.00109 -0.00007
Au28 -0.00019 -0.00036 -0.00120
Au29 0.00116 0.00023 -0.00078
Au30 -0.00331 -0.00166 0.00092
Au31 0.00013 0.00034 0.00049
Au32 0.00130 -0.00103 -0.00083
Au33 0.00259 -0.00075 -0.00136
Au34 -0.00204 -0.00051 0.00190
Au35 0.00007 0.00061 -0.00080
Au36 0.00063 -0.00049 -0.00061
Hg1 0.00037 0.00114 0.00168
Hg2 0.00080 -0.00039 -0.00085
Hg3 0.00316 -0.00290 -0.00232
Tl1 -0.00076 0.00107 0.00128
Tl2 -0.06732 -0.00229 -0.00356

Tl2 moved by -0.01500 0.00008 -0.00011
Na1 -0.00653 0.00835 -0.00803
Na2 0.00371 0.00146 0.00131
Na3 0.00009 0.00029 0.00061
Na4 0.00014 -0.00009 -0.00037
Zn1 -0.00372 -0.00062 0.00031
Zn2 -0.00082 -0.00032 -0.00024
Zn3 -0.00336 -0.00213 0.00296
Zn4 -0.00083 0.00029 -0.00009
Zn5 -0.00001 -0.00062 -0.00006
Zn6 -0.00010 0.00009 0.00118
Zn7 -0.00175 -0.00277 0.00092
Zn8 0.00040 -0.00071 0.00015
Zn9 0.00002 0.00015 -0.00054
Zn10 0.00010 -0.00016 -0.00013
Zn11 -0.00046 -0.00005 0.00006
Zn12 0.00066 0.00041 0.00089
Ag1 -0.00653 0.00825 -0.00834
Ag2 -0.00133 0.00091 0.00160
Ag3 0.00010 -0.00031 0.00130
Au1 0.00097 0.00109 -0.00132
Au2 -0.00118 -0.00190 0.00054
Au3 -0.00114 -0.00040 0.00041
Au4 0.00055 -0.00081 0.00001
Au5 0.00208 0.00236 -0.00123
Au6 -0.01655 -0.00885 -0.00749
Au7 -0.00027 0.00137 0.00014
Au8 0.00038 0.00111 0.00141
Au9 -0.00153 0.00417 0.00079
Au10 -0.00243 -0.00606 0.00439
Au11 -0.00013 -0.00036 -0.00182
Au12 -0.00061 -0.00077 -0.00004
Au13 0.00372 -0.00891 0.00269
Au14 -0.00085 -0.00098 0.00023
Au15 -0.00019 0.00038 0.00013
Au16 -0.01830 -0.00731 -0.01106
Au17 0.00286 0.00016 0.00134
Au18 -0.00046 -0.00009 0.00121
Au19 0.00334 -0.00079 -0.00039
Au20 -0.02048 0.01379 0.01099
Au21 0.00190 -0.00019 -0.00115
Au22 -0.00117 0.00048 0.00061
Au23 0.00125 0.00130 -0.00006
Au24 0.00211 -0.00230 0.00626
Au25 0.00104 -0.00060 -0.00017
Au26 -0.00250 0.00014 -0.00023
Au27 -0.00060 0.00117 0.00026
Au28 -0.00004 -0.00044 -0.00088
Au29 0.00133 0.00054 -0.00039
Au30 -0.00308 -0.00172 0.00119
Au31 0.00038 -0.00011 0.00070
Au32 0.00122 -0.00126 -0.00070
Au33 0.00309 -0.00122 -0.00164
Au34 -0.00335 -0.00063 0.00181
Au35 0.00027 0.00112 -0.00036
Au36 -0.00072 0.00070 -0.00115
Hg1 0.00049 0.00065 -0.00242
Hg2 0.00058 0.00066 0.00031
Hg3 0.00312 -0.00049 -0.00295
Tl1 -0.00066 0.00114 0.00096
Tl2 0.06573 0.00145 0.00560

Tl2 moved by 0.00260 0.01477 -0.00007
Na1 -0.00668 0.00328 -0.00544
Na2 -0.00212 0.01278 0.01591
Na3 -0.00009 0.00008 0.00080
Na4 0.00013 -0.00007 -0.00040
Zn1 0.00006 -0.00104 -0.00029
Zn2 0.00035 0.00076 -0.00038
Zn3 0.00278 0.00004 -0.00215
Zn4 0.00028 0.00063 -0.00007
Zn5 0.00031 0.00043 -0.00125
Zn6 0.00029 0.00010 0.00114
Zn7 0.00347 -0.00005 -0.00223
Zn8 0.00042 -0.00043 -0.00012
Zn9 0.00031 0.00041 -0.00139
Zn10 0.00120 0.00104 0.00046
Zn11 -0.00059 -0.00001 -0.00009
Zn12 0.00120 0.00205 0.00115
Ag1 -0.00862 0.00321 -0.00593
Ag2 -0.00143 0.00071 0.00146
Ag3 0.00039 -0.00031 0.00149
Au1 0.00187 0.00051 -0.00104
Au2 -0.00099 -0.00087 0.00111
Au3 -0.00136 -0.00041 0.00040
Au4 0.00029 -0.00084 -0.00014
Au5 0.00202 0.00182 -0.00047
Au6 0.00619 0.00052 0.00469
Au7 0.00007 0.00143 0.00006
Au8 0.00029 0.00123 0.00100
Au9 0.00424 -0.00078 -0.00224
Au10 -0.00230 0.01281 -0.00105
Au11 0.00033 -0.00045 0.00038
Au12 -0.00074 -0.00059 -0.00017
Au13 0.00714 0.02951 -0.01066
Au14 -0.00038 -0.00096 0.00001
Au15 -0.00116 -0.00023 -0.00026
Au16 0.01537 0.00179 0.00602
Au17 0.00282 0.00000 -0.00621
Au18 -0.00064 -0.00033 0.00128
Au19 0.00014 0.01135 0.01389
Au20 -0.00897 0.00021 0.00361
Au21 0.00174 -0.00034 -0.00173
Au22 -0.00060 -0.00004 0.00138
Au23 0.00011 0.00255 0.00036
Au24 -0.00046 -0.00429 -0.00515
Au25 0.00147 -0.00047 -0.00029
Au26 -0.00195 0.00013 -0.00034
Au27 -0.00095 0.00066 0.00038
Au28 -0.00053 0.00031 -0.00178
Au29 0.00105 0.00007 -0.00134
Au30 -0.00338 -0.00130 0.00079
Au31 0.00015 0.00044 0.00045
Au32 0.00123 -0.00119 -0.00068
Au33 0.00227 -0.00132 -0.00139
Au34 -0.00249 -0.00053 0.00216
Au35 0.00017 0.00087 -0.00041
Au36 -0.00026 0.00021 -0.00077
Hg1 0.00030 0.00035 -0.00022
Hg2 0.00050 0.00029 -0.00006
Hg3 0.00176 0.00002 -0.00261
Tl1 -0.00106 0.00111 0.00093
Tl2 -0.01498 -0.07681 -0.00259

Tl2 moved by -0.00260 -0.01477 0.00007
Na1 0.00645 -0.00249 0.00592
Na2 0.00235 -0.01330 -0.01698
Na3 0.00009 0.00027 0.00028
Na4 0.00017 -0.00006 -0.00034
Zn1 -0.00092 -0.00029 0.00043
Zn2 -0.00095 -0.00039 -0.00027
Zn3 -0.00263 0.00049 0.00162
Zn4 -0.00073 0.00037 -0.00028
Zn5 -0.00059 -0.00102 0.00076
Zn6 0.00002 0.00027 0.00081
Zn7 -0.00216 -0.00130 0.00047
Zn8 0.00044 -0.00079 0.00012
Zn9 -0.00036 -0.00010 0.00007
Zn10 0.00008 -0.00020 -0.00014
Zn11 -0.00016 -0.00030 -0.00002
Zn12 0.00038 -0.00057 0.00065
Ag1 0.00512 -0.00218 0.00568
Ag2 -0.00132 0.00085 0.00156
Ag3 0.00005 -0.00039 0.00114
Au1 0.00124 0.00101 -0.00106
Au2 -0.00135 -0.00196 0.00068
Au3 -0.00101 -0.00039 0.00040
Au4 0.00084 -0.00059 0.00029
Au5 0.00211 0.00184 -0.00101
Au6 -0.01077 -0.00092 -0.00473
Au7 -0.00047 0.00138 -0.00022
Au8 0.00072 0.00113 0.00186
Au9 0.00257 0.00145 -0.00157
Au10 -0.00502 -0.01471 0.00668
Au11 -0.00029 0.00019 -0.00167
Au12 -0.00070 -0.00087 0.00026
Au13 -0.00525 -0.02747 0.00903
Au14 -0.00062 -0.00077 -0.00004
Au15 -0.00058 0.00017 0.00052
Au16 -0.01459 -0.00157 -0.00608
Au17 0.00006 0.00158 0.00259
Au18 -0.00053 -0.00016 0.00139
Au19 0.00002 -0.01038 -0.01176
Au20 0.00772 0.00003 -0.00227
Au21 0.00182 -0.00013 -0.00160
Au22 -0.00153 0.00022 0.00087
Au23 0.00240 -0.00218 -0.00032
Au24 0.00042 0.00247 0.00440
Au25 0.00088 -0.00053 -0.00011
Au26 -0.00238 0.00002 -0.00022
Au27 -0.00044 0.00160 -0.00021
Au28 0.00029 -0.00110 -0.00031
Au29 0.00145 0.00071 0.00016
Au30 -0.00301 -0.00210 0.00134
Au31 0.00037 -0.00021 0.00073
Au32 0.00129 -0.00110 -0.00085
Au33 0.00342 -0.00064 -0.00161
Au34 -0.00289 -0.00061 0.00154
Au35 0.00017 0.00086 -0.00075
Au36 0.00018 -0.00001 -0.00098
Hg1 0.00056 0.00144 -0.00049
Hg2 0.00086 -0.00003 -0.00048
Hg3 0.00454 -0.00341 -0.00268
Tl1 -0.00035 0.00111 0.00130
Tl2 0.01250 0.07580 0.00551

Tl2 moved by 0.00408 0.00077 0.01441
Na1 0.00927 -0.00879 0.00709
Na2 -0.00255 0.01654 0.01280
Na3 -0.00009 0.00042 0.00102
Na4 0.00018 -0.00004 -0.00038
Zn1 0.00062 -0.00093 -0.00019
Zn2 -0.00018 0.00052 -0.00039
Zn3 -0.00227 -0.00049 -0.00078
Zn4 -0.00005 0.00049 0.00011
Zn5 -0.00033 -0.00075 0.00018
Zn6 -0.00031 0.00036 0.00133
Zn7 -0.00008 -0.00077 -0.00170
Zn8 0.00027 -0.00085 0.00016
Zn9 -0.00012 -0.00089 0.00006
Zn10 0.00105 0.00090 0.00074
Zn11 -0.00044 -0.00001 0.00001
Zn12 0.00079 0.00146 0.00089
Ag1 0.00652 -0.00778 0.00642
Ag2 -0.00135 0.00087 0.00148
Ag3 0.00025 -0.00020 0.00136
Au1 0.00173 0.00035 -0.00096
Au2 -0.00116 -0.00135 0.00131
Au3 -0.00106 -0.00056 -0.00040
Au4 0.00060 -0.00076 0.00007
Au5 0.00181 0.00174 -0.00055
Au6 0.00520 0.00468 0.00167
Au7 -0.00018 0.00152 -0.00005
Au8 0.00091 0.00084 0.00196
Au9 0.00325 0.00057 -0.00335
Au10 -0.00474 -0.00330 0.00150
Au11 0.00175 0.00010 0.00166
Au12 -0.00071 -0.00069 0.00030
Au13 -0.00203 -0.00534 -0.00421
Au14 -0.00050 -0.00088 0.00039
Au15 -0.00113 -0.00022 -0.00020
Au16 0.01360 0.00405 0.00269
Au17 -0.00071 0.00094 0.00326
Au18 -0.00004 -0.00016 0.00123
Au19 -0.00007 0.01364 0.00988
Au20 -0.00646 0.00172 -0.00299
Au21 0.00186 -0.00067 -0.00170
Au22 -0.00079 0.00007 0.00128
Au23 0.00103 0.00026 -0.00057
Au24 -0.00364 -0.00608 0.02154
Au25 0.00107 -0.00057 -0.00016
Au26 -0.00208 -0.00005 -0.00032
Au27 -0.00082 0.00151 0.00008
Au28 -0.00003 -0.00071 -0.00110
Au29 0.00114 -0.00032 -0.00070
Au30 -0.00299 -0.00177 0.00116
Au31 0.00035 0.00005 0.00060
Au32 0.00149 -0.00127 -0.00068
Au33 0.00318 -0.00079 -0.00156
Au34 -0.00265 -0.00075 0.00203
Au35 0.00005 0.00122 -0.00048
Au36 -0.00005 0.00014 -0.00110
Hg1 0.00190 0.00132 0.00306
Hg2 0.00027 0.00041 -0.00015
Hg3 0.00326 -0.00194 -0.00309
Tl1 -0.00065 0.00112 0.00109
Tl2 -0.02319 -0.00812 -0.06264

Tl2 moved by -0.00408 -0.00077 -0.01441
Na1 -0.00935 0.00928 -0.00657
Na2 0.00281 -0.01730 -0.01365
Na3 0.00009 -0.00006 0.00007
Na4 0.00012 -0.00009 -0.00036
Zn1 -0.00147 -0.00040 0.00034
Zn2 -0.00040 -0.00015 -0.00026
Zn3 0.00243 0.00100 0.00021
Zn4 -0.00040 0.00051 -0.00045
Zn5 0.00004 0.00014 -0.00063
Zn6 0.00064 0.00000 0.00061
Zn7 0.00134 -0.00058 -0.00003
Zn8 0.00059 -0.00037 -0.00018
Zn9 0.00006 0.00117 -0.00139
Zn10 0.00022 -0.00006 -0.00041
Zn11 -0.00031 -0.00030 -0.00012
Zn12 0.00079 0.00005 0.00090
Ag1 -0.01019 0.00918 -0.00674
Ag2 -0.00141 0.00070 0.00154
Ag3 0.00019 -0.00050 0.00126
Au1 0.00138 0.00117 -0.00114
Au2 -0.00118 -0.00148 0.00049
Au3 -0.00131 -0.00025 0.00121
Au4 0.00053 -0.00068 0.00007
Au5 0.00232 0.00191 -0.00093
Au6 -0.00981 -0.00524 -0.00155
Au7 -0.00021 0.00127 -0.00012
Au8 0.00010 0.00152 0.00092
Au9 0.00358 0.00008 -0.00045
Au10 -0.00234 0.00239 0.00372
Au11 -0.00167 -0.00034 -0.00289
Au12 -0.00073 -0.00077 -0.00022
Au13 0.00341 0.00551 0.00334
Au14 -0.00050 -0.00086 -0.00042
Au15 -0.00060 0.00016 0.00045
Au16 -0.01275 -0.00363 -0.00290
Au17 0.00371 0.00074 -0.00705
Au18 -0.00115 -0.00034 0.00143
Au19 0.00019 -0.01255 -0.00802
Au20 0.00531 -0.00139 0.00420
Au21 0.00170 0.00021 -0.00164
Au22 -0.00134 0.00011 0.00096
Au23 0.00152 0.00006 0.00060
Au24 0.00323 0.00392 -0.02099
Au25 0.00128 -0.00042 -0.00024
Au26 -0.00225 0.00019 -0.00025
Au27 -0.00057 0.00077 0.00011
Au28 -0.00020 -0.00009 -0.00099
Au29 0.00135 0.00109 -0.00048
Au30 -0.00340 -0.00161 0.00097
Au31 0.00016 0.00019 0.00059
Au32 0.00103 -0.00102 -0.00085
Au33 0.00250 -0.00117 -0.00145
Au34 -0.00274 -0.00038 0.00168
Au35 0.00029 0.00052 -0.00068
Au36 -0.00004 0.00007 -0.00065
Hg1 -0.00109 0.00046 -0.00387
Hg2 0.00109 -0.00015 -0.00040
Hg3 0.00301 -0.00142 -0.00220
Tl1 -0.00076 0.00110 0.00114
Tl2 0.02111 0.00815 0.06434
```

### The modes' shifts

Each relaxed mode's eigenvector was applied to the two cells' dynamical matrices, which gives its frequency in each to first order and keeps the modes paired. The bulk modulus from the two cells is 2.6858/0.02400 = 111.9 GPa. For the highest mode the slope is (248.41 − 235.99)/2.6858 = 4.62 cm⁻¹ per GPa, and its Grüneisen parameter, the modulus times the slope over the frequency, is 111.9 × 4.62/242.1 = 2.14. An error bar is half the difference between the slopes from squeezing and from stretching, so it holds both the noise and the curvature.

| cm⁻¹ | Symmetry | Squeezed | Stretched | Slope (cm⁻¹ per GPa) | Grüneisen parameter | Kinetic energy and motion |
| --- | --- | --- | --- | --- | --- | --- |
| 25.93 | A | 28.21 | 23.70 | 1.68 ± 0.05 | 7.24 | Au 77% |
| 27.52 | A | 29.66 | 25.45 | 1.57 ± 0.04 | 6.38 | Au 80% |
| 28.12 | A | 30.16 | 26.17 | 1.49 ± 0.03 | 5.91 | Au 80% |
| 29.44 | A | 30.72 | 28.24 | 0.92 ± 0.01 | 3.51 | Au 79% |
| 33.35 | A | 34.95 | 31.79 | 1.18 ± 0.04 | 3.96 | Au 79% |
| 33.83 | A | 35.67 | 32.02 | 1.36 ± 0.05 | 4.49 | Au 82% |
| 35.28 | A | 36.81 | 33.77 | 1.13 ± 0.04 | 3.59 | Au 78% |
| 36.14 | A | 37.81 | 34.51 | 1.23 ± 0.03 | 3.81 | Au 75% |
| 37.34 | A | 39.15 | 35.58 | 1.33 ± 0.04 | 3.98 | Au 73% |
| 37.96 | A | 40.04 | 35.96 | 1.52 ± 0.03 | 4.48 | Au 73% |
| 38.16 | A | 39.61 | 36.76 | 1.06 ± 0.03 | 3.12 | Au 79% |
| 39.13 | A | 41.12 | 37.22 | 1.45 ± 0.03 | 4.16 | Au 66% |
| 39.58 | A | 41.62 | 37.62 | 1.49 ± 0.04 | 4.22 | Au 73% |
| 40.24 | A | 42.42 | 38.15 | 1.59 ± 0.03 | 4.43 | Au 70% |
| 40.99 | A | 42.76 | 39.29 | 1.29 ± 0.03 | 3.53 | Au 76% |
| 41.36 | A | 43.49 | 39.31 | 1.56 ± 0.03 | 4.21 | Au 80% |
| 41.59 | A | 43.89 | 39.37 | 1.68 ± 0.04 | 4.52 | Au 57%, Hg 20% |
| 42.96 | A | 44.91 | 41.13 | 1.41 ± 0.02 | 3.67 | Au 84% |
| 43.41 | A | 45.01 | 41.86 | 1.18 ± 0.03 | 3.03 | Au 76% |
| 44.05 | A | 45.58 | 42.54 | 1.13 ± 0.04 | 2.88 | Au 82% |
| 44.76 | A | 46.09 | 43.49 | 0.97 ± 0.02 | 2.42 | Au 80% |
| 45.18 | A | 47.11 | 43.33 | 1.41 ± 0.03 | 3.49 | Au 76% |
| 46.69 | A | 48.55 | 44.91 | 1.35 ± 0.03 | 3.25 | Au 74% |
| 47.04 | A | 49.27 | 44.87 | 1.64 ± 0.04 | 3.90 | Au 84% |
| 47.37 | A | 49.58 | 45.24 | 1.62 ± 0.04 | 3.82 | Au 80% |
| 47.63 | A | 49.87 | 45.49 | 1.63 ± 0.03 | 3.83 | Au 79% |
| 47.84 | A | 50.22 | 45.56 | 1.73 ± 0.04 | 4.06 | Au 87% |
| 48.34 | A | 50.70 | 46.04 | 1.74 ± 0.05 | 4.02 | Au 84% |
| 48.59 | A | 50.83 | 46.45 | 1.63 ± 0.03 | 3.76 | Au 86% |
| 49.09 | A | 51.12 | 47.14 | 1.48 ± 0.04 | 3.37 | Au 79% |
| 49.49 | A | 51.75 | 47.32 | 1.65 ± 0.04 | 3.73 | Au 80% |
| 50.32 | A | 52.55 | 48.13 | 1.65 ± 0.05 | 3.66 | Au 80% |
| 50.77 | A | 52.89 | 48.69 | 1.57 ± 0.05 | 3.45 | Au 85% |
| 51.14 | A | 53.42 | 48.92 | 1.68 ± 0.05 | 3.67 | Au 85% |
| 51.50 | A | 53.60 | 49.47 | 1.54 ± 0.04 | 3.34 | Au 82% |
| 51.83 | A | 54.21 | 49.50 | 1.75 ± 0.05 | 3.78 | Au 82% |
| 52.89 | A | 54.99 | 50.84 | 1.55 ± 0.05 | 3.27 | Au 79% |
| 53.55 | A | 55.72 | 51.43 | 1.59 ± 0.05 | 3.33 | Au 87% |
| 53.74 | A | 56.03 | 51.49 | 1.69 ± 0.05 | 3.51 | Au 89% |
| 54.22 | A | 56.46 | 52.03 | 1.65 ± 0.05 | 3.41 | Au 80% |
| 54.39 | A | 56.44 | 52.40 | 1.51 ± 0.05 | 3.10 | Au 89% |
| 54.85 | A | 57.01 | 52.76 | 1.58 ± 0.05 | 3.23 | Au 92% |
| 56.02 | A | 58.38 | 53.73 | 1.73 ± 0.05 | 3.46 | Au 89% |
| 56.49 | A | 58.68 | 54.34 | 1.62 ± 0.05 | 3.21 | Au 83% |
| 56.71 | A | 58.52 | 54.95 | 1.33 ± 0.04 | 2.63 | Au 86% |
| 57.46 | A | 59.46 | 55.52 | 1.46 ± 0.04 | 2.85 | Au 88% |
| 58.08 | A | 60.13 | 56.06 | 1.52 ± 0.05 | 2.92 | Au 82% |
| 58.22 | A | 60.52 | 55.99 | 1.69 ± 0.05 | 3.24 | Au 85% |
| 59.25 | A | 61.45 | 57.11 | 1.61 ± 0.04 | 3.05 | Au 82% |
| 59.83 | A | 62.20 | 57.52 | 1.74 ± 0.05 | 3.26 | Au 82% |
| 60.43 | A | 62.64 | 58.28 | 1.63 ± 0.05 | 3.01 | Au 85% |
| 60.81 | A | 62.87 | 58.80 | 1.52 ± 0.04 | 2.79 | Au 81% |
| 61.49 | A | 63.65 | 59.38 | 1.59 ± 0.05 | 2.89 | Au 77% |
| 61.72 | A | 64.04 | 59.46 | 1.71 ± 0.05 | 3.09 | Au 71% |
| 63.03 | A | 65.15 | 60.97 | 1.56 ± 0.04 | 2.77 | Au 84% |
| 63.57 | A | 65.99 | 61.20 | 1.78 ± 0.05 | 3.14 | Au 64%, Hg 19% |
| 63.95 | A | 66.62 | 61.34 | 1.96 ± 0.06 | 3.44 | Au 80% |
| 64.58 | A | 67.15 | 62.09 | 1.88 ± 0.05 | 3.27 | Au 81% |
| 65.33 | A | 67.97 | 62.75 | 1.94 ± 0.06 | 3.33 | Au 70% |
| 65.57 | A | 68.05 | 63.12 | 1.84 ± 0.06 | 3.13 | Au 84% |
| 66.15 | A | 68.83 | 63.53 | 1.97 ± 0.06 | 3.33 | Au 77% |
| 67.36 | A | 70.06 | 64.73 | 1.99 ± 0.05 | 3.30 | Au 65%, Hg 20% |
| 67.76 | A | 70.76 | 64.84 | 2.20 ± 0.06 | 3.64 | Au 64%, Hg 21% |
| 68.13 | A | 70.80 | 65.51 | 1.97 ± 0.06 | 3.24 | Au 82% |
| 68.34 | A | 71.22 | 65.53 | 2.12 ± 0.07 | 3.47 | Au 70% |
| 68.69 | A | 71.25 | 66.18 | 1.89 ± 0.06 | 3.08 | Au 79% |
| 69.65 | A | 72.65 | 66.74 | 2.20 ± 0.06 | 3.54 | Au 70% |
| 70.09 | A | 73.02 | 67.24 | 2.15 ± 0.06 | 3.44 | Au 73% |
| 70.63 | A | 73.40 | 67.92 | 2.04 ± 0.06 | 3.23 | Au 75% |
| 71.33 | A | 74.19 | 68.53 | 2.11 ± 0.07 | 3.31 | Au 74% |
| 72.09 | A | 75.18 | 69.08 | 2.27 ± 0.06 | 3.53 | Au 73% |
| 72.52 | A | 75.55 | 69.55 | 2.23 ± 0.07 | 3.45 | Au 72% |
| 73.22 | A | 76.15 | 70.35 | 2.16 ± 0.07 | 3.30 | Au 82% |
| 73.93 | A | 77.12 | 70.80 | 2.35 ± 0.08 | 3.56 | Au 78% |
| 74.96 | A | 77.84 | 72.15 | 2.12 ± 0.06 | 3.16 | Au 71% |
| 75.48 | A | 78.52 | 72.48 | 2.25 ± 0.07 | 3.33 | Au 77% |
| 75.82 | A | 78.77 | 72.92 | 2.18 ± 0.07 | 3.21 | Au 83% |
| 76.08 | A | 79.10 | 73.09 | 2.23 ± 0.08 | 3.29 | Au 84% |
| 76.86 | A | 79.71 | 74.05 | 2.11 ± 0.07 | 3.07 | Au 82% |
| 77.86 | A | 80.70 | 75.06 | 2.10 ± 0.07 | 3.02 | Au 85% |
| 78.97 | A | 81.83 | 76.14 | 2.12 ± 0.08 | 3.00 | Au 89% |
| 79.78 | A | 82.75 | 76.85 | 2.20 ± 0.07 | 3.09 | Au 77% |
| 79.87 | A | 82.69 | 77.08 | 2.09 ± 0.07 | 2.93 | Au 77% |
| 80.48 | A | 83.49 | 77.50 | 2.23 ± 0.08 | 3.10 | Au 82% |
| 81.27 | A | 84.32 | 78.27 | 2.25 ± 0.08 | 3.10 | Au 81% |
| 81.54 | A | 84.54 | 78.59 | 2.22 ± 0.07 | 3.04 | Au 71% |
| 83.49 | A | 86.50 | 80.54 | 2.22 ± 0.07 | 2.97 | Au 73% |
| 84.30 | A | 87.39 | 81.25 | 2.29 ± 0.08 | 3.04 | Au 76% |
| 85.44 | A | 88.29 | 82.63 | 2.11 ± 0.07 | 2.76 | Au 86% |
| 85.94 | A | 88.80 | 83.13 | 2.11 ± 0.07 | 2.75 | Au 86% |
| 86.29 | A | 89.45 | 83.19 | 2.33 ± 0.08 | 3.02 | Au 82% |
| 86.57 | A | 89.70 | 83.49 | 2.31 ± 0.08 | 2.99 | Au 82% |
| 88.57 | A | 91.64 | 85.55 | 2.27 ± 0.08 | 2.87 | Au 84% |
| 89.18 | A | 92.47 | 85.94 | 2.43 ± 0.08 | 3.05 | Au 76% |
| 90.39 | A | 93.57 | 87.25 | 2.35 ± 0.08 | 2.91 | Au 83% |
| 91.62 | A | 95.06 | 88.24 | 2.54 ± 0.08 | 3.10 | Au 68% |
| 93.33 | A | 96.89 | 89.83 | 2.63 ± 0.08 | 3.15 | Au 73% |
| 94.31 | A | 97.77 | 90.91 | 2.56 ± 0.08 | 3.03 | Au 76% |
| 94.79 | A | 98.13 | 91.50 | 2.47 ± 0.08 | 2.92 | Au 80% |
| 94.93 | A | 98.34 | 91.58 | 2.52 ± 0.08 | 2.97 | Au 75% |
| 96.81 | A | 100.29 | 93.40 | 2.56 ± 0.08 | 2.96 | Au 70% |
| 98.17 | A | 101.48 | 94.93 | 2.44 ± 0.08 | 2.78 | Au 82% |
| 98.96 | A | 102.61 | 95.38 | 2.69 ± 0.08 | 3.04 | Au 75% |
| 99.30 | A | 102.61 | 96.05 | 2.44 ± 0.08 | 2.75 | Au 72% |
| 99.71 | A | 103.23 | 96.26 | 2.60 ± 0.08 | 2.92 | Au 74% |
| 100.38 | A | 103.96 | 96.89 | 2.63 ± 0.08 | 2.94 | Au 80% |
| 101.40 | A | 105.04 | 97.83 | 2.69 ± 0.09 | 2.96 | Au 71% |
| 102.47 | A | 105.96 | 99.04 | 2.58 ± 0.08 | 2.81 | Au 79% |
| 102.98 | A | 106.19 | 99.82 | 2.37 ± 0.07 | 2.58 | Au 69% |
| 103.78 | A | 107.28 | 100.33 | 2.59 ± 0.09 | 2.79 | Au 80% |
| 104.71 | A | 108.41 | 101.06 | 2.74 ± 0.09 | 2.93 | Au 66% |
| 105.13 | A | 108.88 | 101.44 | 2.77 ± 0.09 | 2.95 | Au 77% |
| 105.45 | A | 109.14 | 101.82 | 2.73 ± 0.09 | 2.90 | Au 72% |
| 107.07 | A | 110.58 | 103.62 | 2.59 ± 0.08 | 2.71 | Au 71% |
| 109.51 | A | 113.38 | 105.72 | 2.85 ± 0.09 | 2.91 | Au 70% |
| 109.66 | A | 113.44 | 105.96 | 2.79 ± 0.08 | 2.84 | Au 64% |
| 111.36 | A | 115.16 | 107.63 | 2.80 ± 0.08 | 2.82 | Au 67% |
| 113.26 | A | 116.98 | 109.61 | 2.74 ± 0.09 | 2.71 | Au 71% |
| 114.18 | A | 118.20 | 110.23 | 2.96 ± 0.10 | 2.91 | Au 66% |
| 114.98 | A | 118.42 | 111.59 | 2.54 ± 0.09 | 2.47 | Au 84% |
| 116.38 | A | 120.42 | 112.41 | 2.99 ± 0.09 | 2.87 | Au 68% |
| 118.37 | A | 121.96 | 114.85 | 2.64 ± 0.08 | 2.50 | Au 60%, Ag 22% |
| 121.09 | A | 125.43 | 116.84 | 3.20 ± 0.09 | 2.95 | Au 52%, Ag 31% |
| 122.76 | A | 127.06 | 118.55 | 3.17 ± 0.10 | 2.89 | Ag 45%, Au 38% |
| 124.75 | A | 128.75 | 120.84 | 2.95 ± 0.09 | 2.64 | Ag 45%, Au 44% |
| 128.59 | A | 131.92 | 125.25 | 2.48 ± 0.10 | 2.16 | Zn 85% |
| 131.15 | A | 134.51 | 127.80 | 2.50 ± 0.10 | 2.13 | Zn 85% |
| 132.05 | A | 136.11 | 128.06 | 3.00 ± 0.10 | 2.54 | Ag 50%, Au 28%, Zn 16% |
| 134.36 | A | 138.47 | 130.31 | 3.04 ± 0.10 | 2.53 | Ag 59%, Au 20% |
| 135.14 | A | 139.09 | 131.26 | 2.92 ± 0.09 | 2.42 | Ag 48%, Au 20%, Zn 19% |
| 138.53 | A | 142.60 | 134.50 | 3.02 ± 0.10 | 2.44 | Zn 55%, Au 26% |
| 138.91 | A | 142.88 | 134.97 | 2.95 ± 0.11 | 2.37 | Zn 62%, Au 27% |
| 140.10 | A | 144.14 | 136.12 | 2.98 ± 0.10 | 2.38 | Ag 43%, Zn 28%, Au 26% |
| 141.00 | A | 145.03 | 137.00 | 2.99 ± 0.11 | 2.37 | Zn 67%, Au 28% |
| 142.34 | A | 146.26 | 138.46 | 2.90 ± 0.10 | 2.28 | Zn 61%, Au 32% |
| 144.25 | A | 147.91 | 140.61 | 2.72 ± 0.10 | 2.11 | Zn 69%, Au 25% |
| 145.18 | A | 149.04 | 141.35 | 2.87 ± 0.10 | 2.21 | Zn 68%, Au 30% |
| 147.73 | A | 151.40 | 144.08 | 2.72 ± 0.10 | 2.06 | Zn 75%, Au 24% |
| 148.68 | A | 152.60 | 144.79 | 2.91 ± 0.11 | 2.19 | Zn 66%, Au 30% |
| 149.35 | A | 153.25 | 145.47 | 2.89 ± 0.11 | 2.17 | Zn 68%, Au 30% |
| 150.72 | A | 154.72 | 146.74 | 2.97 ± 0.11 | 2.21 | Zn 71%, Au 27% |
| 152.74 | A | 156.68 | 148.83 | 2.92 ± 0.11 | 2.14 | Zn 67%, Au 30% |
| 153.34 | A | 157.32 | 149.39 | 2.95 ± 0.11 | 2.15 | Zn 72%, Au 27% |
| 153.81 | A | 157.74 | 149.91 | 2.91 ± 0.10 | 2.12 | Zn 73%, Au 27% |
| 157.16 | A | 161.06 | 153.30 | 2.89 ± 0.10 | 2.06 | Zn 77%, Au 23% |
| 157.78 | A | 161.65 | 153.94 | 2.87 ± 0.10 | 2.04 | Zn 75%, Au 24% |
| 161.43 | A | 165.57 | 157.32 | 3.07 ± 0.11 | 2.13 | Zn 77%, Au 22% |
| 162.15 | A | 166.49 | 157.85 | 3.22 ± 0.12 | 2.22 | Zn 80%, Au 19% |
| 162.49 | A | 166.45 | 158.57 | 2.93 ± 0.10 | 2.02 | Zn 76%, Au 22% |
| 164.59 | A | 168.71 | 160.49 | 3.06 ± 0.12 | 2.08 | Zn 77%, Au 22% |
| 164.92 | A | 169.01 | 160.85 | 3.04 ± 0.11 | 2.06 | Zn 79%, Au 20% |
| 165.48 | A | 169.62 | 161.37 | 3.07 ± 0.11 | 2.08 | Zn 79%, Au 21% |
| 167.13 | A | 171.17 | 163.12 | 3.00 ± 0.11 | 2.01 | Zn 78%, Au 21% |
| 168.88 | A | 172.97 | 164.81 | 3.04 ± 0.12 | 2.01 | Zn 79%, Au 21% |
| 169.18 | A | 173.44 | 164.94 | 3.17 ± 0.12 | 2.09 | Zn 75%, Au 23% |
| 169.97 | A | 173.94 | 166.03 | 2.94 ± 0.11 | 1.94 | Zn 79%, Au 21% |
| 171.11 | A | 175.05 | 167.19 | 2.93 ± 0.11 | 1.91 | Zn 79%, Au 20% |
| 171.58 | A | 175.47 | 167.70 | 2.89 ± 0.11 | 1.89 | Zn 80%, Au 20% |
| 174.34 | A | 178.20 | 170.51 | 2.87 ± 0.11 | 1.84 | Zn 79%, Au 21% |
| 175.70 | A | 179.57 | 171.84 | 2.88 ± 0.11 | 1.83 | Zn 81%, Au 18% |
| 175.99 | A | 179.87 | 172.14 | 2.88 ± 0.11 | 1.83 | Zn 78%, Au 21% |
| 177.36 | A | 181.18 | 173.57 | 2.83 ± 0.11 | 1.79 | Zn 80%, Au 19% |
| 178.60 | A | 182.66 | 174.56 | 3.02 ± 0.11 | 1.89 | Zn 77%, Au 22% |
| 180.37 | A | 184.02 | 176.73 | 2.71 ± 0.10 | 1.68 | Zn 83%, Au 17% |
| 181.71 | A | 185.42 | 178.03 | 2.75 ± 0.11 | 1.69 | Zn 76%, Au 23% |
| 203.50 | A | 211.14 | 196.04 | 5.62 ± 0.16 | 3.09 | Na 93% |
| 208.58 | A | 215.69 | 201.60 | 5.25 ± 0.16 | 2.82 | Na 93% |
| 210.62 | A | 217.58 | 203.82 | 5.12 ± 0.14 | 2.72 | Na 93% |
| 217.27 | A | 223.41 | 211.20 | 4.54 ± 0.16 | 2.34 | Na 94% |
| 222.50 | A | 228.16 | 216.96 | 4.17 ± 0.12 | 2.10 | Na 96% |
| 223.49 | A | 229.15 | 217.94 | 4.17 ± 0.12 | 2.09 | Na 95% |
| 226.59 | A | 232.09 | 221.17 | 4.06 ± 0.13 | 2.01 | Na 95% |
| 230.62 | A | 237.29 | 224.11 | 4.91 ± 0.14 | 2.38 | Na 95% |
| 231.70 | A | 238.19 | 225.35 | 4.78 ± 0.14 | 2.31 | Na 95% |
| 232.25 | A | 237.59 | 227.00 | 3.94 ± 0.12 | 1.90 | Na 94% |
| 241.79 | A | 247.95 | 235.80 | 4.52 ± 0.12 | 2.09 | Na 95% |
| 242.14 | A | 248.41 | 235.99 | 4.62 ± 0.14 | 2.14 | Na 95% |

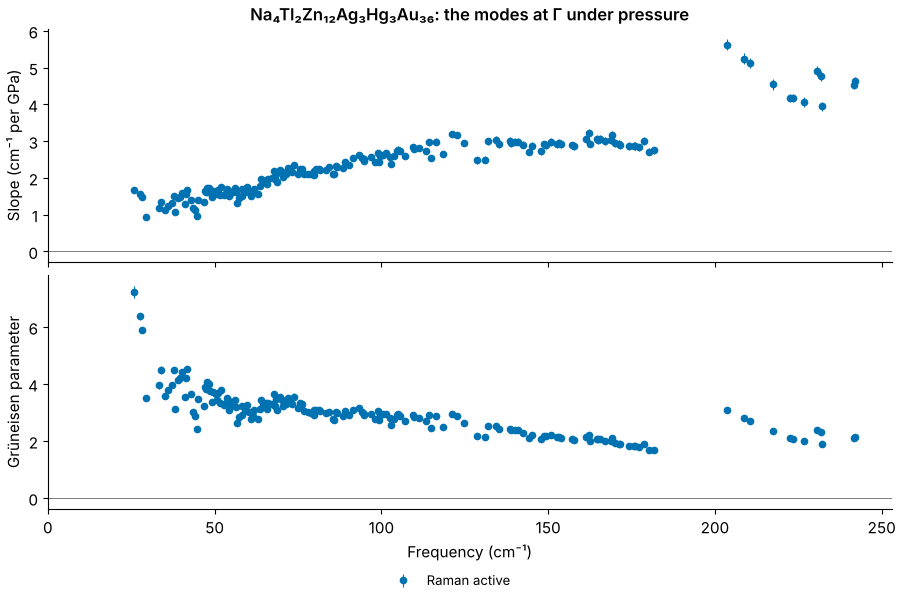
The slope with pressure (top) and the Grüneisen parameter (bottom) of each mode at Γ of ordering F1-1 (P1). An error bar is half the difference between the slopes from squeezing and from stretching.

The error bars are numerical, and rounded up. They leave out the functional's own error, which is usually the larger, and all effects of temperature.

```
Our DFT code, r²SCAN+rVV10, the stress and forces of a strained cell: 60 atoms (P1 at rest), 5×4×4 k-points, 500 eV, 32 s (median of 12 runs) on one NVIDIA H100 GPU
Our DFT code, r²SCAN+rVV10, the forces in the squeezed cell: 60 atoms (P1 at rest), 4×4×4 k-points, 500 eV, 11 s (median of 361 runs) on one NVIDIA H100 GPU
Our DFT code, r²SCAN+rVV10, the forces in the stretched cell: 60 atoms (P1 at rest), 4×4×4 k-points, 500 eV, 11 s (median of 361 runs) on one NVIDIA H100 GPU
```

## Thermal expansion and heat capacity of polymorph F1

The phonons here are calculated in the learned interatomic potential that was used for the structure search.

A harmonic crystal doesn't expand. A real one does because its frequencies change with strain, so that straining it can lower the phonons' free energy at the cost of some elastic energy. Two routes are taken. The first expands to first order about the static structure, which gives every direction. The second finds the least of the free energy over several volumes, which also gives the bulk modulus against temperature, but it keeps the static shape of the cell at each volume. Neither includes the change of frequency that the phonons' own amplitudes bring.

Polymorph F1 is an ensemble of orderings. The values are for ordering F1-1 (P1, 60 atoms) and ordering F1-554 (P1, 60 atoms), which stand for 83% and 17% of its weight at 300 K, each for itself and for any uncalculated orderings that are assigned to it. Its values are their averages with those weights, scaled to add up to one, at every temperature, and a spread is their weighted standard deviation. Each is a periodic ordering, so disorder within a crystal isn't included.

### Ordering F1-1

The ordering (P1, 60 atoms) was taken from DFT and relaxed again in the learned potential, since phonons need a structure at rest in the forces that are used. Its volume went from 17.128 to 16.703 Å³ per atom, a change of −2.5%, and the furthest that an atom moved within the cell was 0.080 Å. The conventional cell is then a = 9.716, b = 10.333 and c = 10.566 Å, with α = 84.4°, β = 74.5° and γ = 79.0°.

The force constants come from moving each of the 60 atoms of the primitive cell by ±0.02 Å along three axes, in a supercell of 2700 atoms whose shortest repeat is 37.0 Å. On a mesh of 6×6×6 wave vectors, which avoids Γ, the frequencies reach 7.47 THz and average 3.15 THz. The lowest is 0.13 THz, so none is imaginary.

The mesh's modes are spread as follows, per atom of the crystal. Each mode is divided among the elements by their shares of its kinetic energy.

| Frequency (THz) | All | Na | Zn | Ag | Au | Hg | Tl |
| --- | --- | --- | --- | --- | --- | --- | --- |
| 0.00 to 0.25 | 0.0012 | 0.0000 | 0.0001 | 0.0000 | 0.0009 | 0.0001 | 0.0001 |
| 0.25 to 0.50 | 0.0076 | 0.0001 | 0.0006 | 0.0003 | 0.0058 | 0.0005 | 0.0003 |
| 0.50 to 0.75 | 0.0225 | 0.0002 | 0.0017 | 0.0008 | 0.0172 | 0.0016 | 0.0011 |
| 0.75 to 1.00 | 0.0472 | 0.0004 | 0.0032 | 0.0015 | 0.0361 | 0.0035 | 0.0024 |
| 1.00 to 1.24 | 0.0909 | 0.0006 | 0.0061 | 0.0025 | 0.0696 | 0.0071 | 0.0050 |
| 1.24 to 1.49 | 0.1708 | 0.0009 | 0.0102 | 0.0047 | 0.1326 | 0.0132 | 0.0093 |
| 1.49 to 1.74 | 0.2677 | 0.0010 | 0.0125 | 0.0053 | 0.2184 | 0.0177 | 0.0128 |
| 1.74 to 1.99 | 0.2969 | 0.0011 | 0.0095 | 0.0066 | 0.2483 | 0.0200 | 0.0114 |
| 1.99 to 2.24 | 0.2372 | 0.0009 | 0.0093 | 0.0073 | 0.1831 | 0.0245 | 0.0121 |
| 2.24 to 2.49 | 0.2037 | 0.0010 | 0.0119 | 0.0090 | 0.1538 | 0.0162 | 0.0118 |
| 2.49 to 2.74 | 0.1872 | 0.0011 | 0.0150 | 0.0106 | 0.1478 | 0.0074 | 0.0053 |
| 2.74 to 2.99 | 0.1468 | 0.0009 | 0.0114 | 0.0102 | 0.1153 | 0.0045 | 0.0044 |
| 2.99 to 3.24 | 0.1427 | 0.0007 | 0.0141 | 0.0070 | 0.1097 | 0.0063 | 0.0050 |
| 3.24 to 3.49 | 0.1414 | 0.0006 | 0.0169 | 0.0069 | 0.0998 | 0.0102 | 0.0070 |
| 3.49 to 3.73 | 0.0969 | 0.0004 | 0.0113 | 0.0074 | 0.0652 | 0.0063 | 0.0062 |
| 3.73 to 3.98 | 0.0910 | 0.0003 | 0.0290 | 0.0215 | 0.0352 | 0.0023 | 0.0028 |
| 3.98 to 4.23 | 0.0623 | 0.0001 | 0.0242 | 0.0172 | 0.0175 | 0.0030 | 0.0003 |
| 4.23 to 4.48 | 0.1046 | 0.0001 | 0.0529 | 0.0177 | 0.0305 | 0.0030 | 0.0004 |
| 4.48 to 4.73 | 0.1071 | 0.0001 | 0.0655 | 0.0115 | 0.0293 | 0.0004 | 0.0004 |
| 4.73 to 4.98 | 0.1008 | 0.0001 | 0.0765 | 0.0005 | 0.0235 | 0.0001 | 0.0001 |
| 4.98 to 5.23 | 0.1285 | 0.0002 | 0.1009 | 0.0005 | 0.0265 | 0.0002 | 0.0002 |
| 5.23 to 5.48 | 0.1215 | 0.0002 | 0.0979 | 0.0002 | 0.0230 | 0.0001 | 0.0000 |
| 5.48 to 5.73 | 0.0233 | 0.0000 | 0.0190 | 0.0000 | 0.0043 | 0.0000 | 0.0000 |
| 6.47 to 6.72 | 0.0500 | 0.0469 | 0.0002 | 0.0000 | 0.0028 | 0.0001 | 0.0001 |
| 6.72 to 6.97 | 0.0167 | 0.0157 | 0.0000 | 0.0002 | 0.0007 | 0.0000 | 0.0000 |
| 6.97 to 7.22 | 0.0667 | 0.0635 | 0.0000 | 0.0005 | 0.0017 | 0.0010 | 0.0000 |
| 7.22 to 7.47 | 0.0667 | 0.0633 | 0.0000 | 0.0000 | 0.0014 | 0.0006 | 0.0013 |

#### Heat capacity and entropy

With x = hν/kT, a mode adds k·x²eˣ/(eˣ − 1)² to the heat capacity, k[x/(eˣ − 1) − ln(1 − e⁻ˣ)] to the entropy, and hν/2 + kT ln(1 − e⁻ˣ) to the free energy. These are averaged over the mesh, and given per atom. The mean square frequency is 12.59 THz², which corresponds to a Debye temperature of (h/k)·√(5⟨ν²⟩/3) = 220 K.

| T (K) | Free energy (meV) | Energy (meV) | Entropy (k) | Cv (k) | Cv (J/(g K)) |
| --- | --- | --- | --- | --- | --- |
| 0 | 19.52 | 19.52 | 0.0000 | 0.0000 | 0.0000 |
| 30 | 19.21 | 20.31 | 0.4263 | 0.8937 | 0.0479 |
| 40 | 18.71 | 21.26 | 0.7398 | 1.2914 | 0.0693 |
| 50 | 17.93 | 22.51 | 1.0637 | 1.6111 | 0.0864 |
| 75 | 14.80 | 26.61 | 1.8283 | 2.1432 | 0.1149 |
| 100 | 10.13 | 31.58 | 2.4892 | 2.4377 | 0.1307 |
| 125 | 4.14 | 37.03 | 3.0532 | 2.6092 | 0.1399 |
| 150 | −2.97 | 42.77 | 3.5390 | 2.7151 | 0.1456 |
| 200 | −20.01 | 54.75 | 4.3381 | 2.8313 | 0.1519 |
| 250 | −40.13 | 67.09 | 4.9768 | 2.8893 | 0.1550 |
| 300 | −62.74 | 79.62 | 5.5067 | 2.9220 | 0.1567 |
| 350 | −87.47 | 92.25 | 5.9588 | 2.9422 | 0.1578 |
| 400 | −114.01 | 104.96 | 6.3526 | 2.9555 | 0.1585 |
| 450 | −142.15 | 117.72 | 6.7013 | 2.9647 | 0.1590 |
| 500 | −171.71 | 130.50 | 7.0140 | 2.9713 | 0.1594 |
| 600 | −234.56 | 156.15 | 7.5566 | 2.9800 | 0.1598 |
| 700 | −301.71 | 181.85 | 8.0164 | 2.9853 | 0.1601 |
| 800 | −372.54 | 207.60 | 8.4153 | 2.9887 | 0.1603 |
| 900 | −446.61 | 233.36 | 8.7674 | 2.9911 | 0.1604 |
| 1000 | −523.54 | 259.14 | 9.0827 | 2.9928 | 0.1605 |

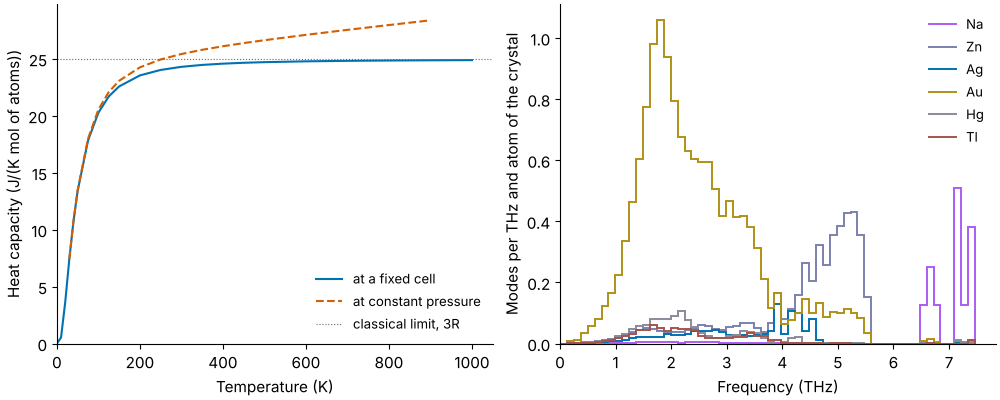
The lattice's heat capacity in ordering F1-1 (left), and the density of the phonons from which it comes, divided among the elements by their shares of each mode's kinetic energy (right). The curve at constant pressure ends before the strain from warming passes 1.7% in the mean or 3% in one direction.

#### Stiffness

The cell was strained by ±0.6% in each of the six Voigt directions, with shears as engineering strains, and its atoms were relaxed each time. x, y and z are the Cartesian axes in which the conventional cell's unit vectors are a = (1.000, 0.006, 0.000), b = (0.185, 0.983, −0.005), c = (0.267, 0.054, 0.962). Stresses are in GPa, and positive in tension.

| Strain | xx | yy | zz | yz | xz | xy | Energy (meV/atom) | Largest shift (Å) |
| --- | --- | --- | --- | --- | --- | --- | --- | --- |
| +xx | 0.972 | 0.571 | 0.554 | 0.047 | 0.070 | −0.035 | 0.307 | 0.009 |
| −xx | −1.037 | −0.601 | −0.583 | −0.056 | −0.074 | 0.036 | 0.321 | 0.009 |
| +yy | 0.574 | 0.974 | 0.633 | −0.004 | 0.013 | 0.062 | 0.308 | 0.008 |
| −yy | −0.598 | −1.044 | −0.665 | 0.008 | −0.011 | −0.074 | 0.323 | 0.007 |
| +zz | 0.556 | 0.634 | 0.946 | 0.007 | −0.052 | −0.017 | 0.299 | 0.012 |
| −zz | −0.581 | −0.664 | −1.012 | −0.002 | 0.064 | 0.017 | 0.313 | 0.011 |
| +yz | 0.049 | −0.012 | 0.000 | 0.220 | −0.020 | 0.007 | 0.069 | 0.004 |
| −yz | −0.054 | −0.001 | −0.010 | −0.227 | 0.018 | −0.006 | 0.071 | 0.003 |
| +xz | 0.067 | 0.009 | −0.061 | −0.018 | 0.146 | 0.055 | 0.046 | 0.005 |
| −xz | −0.078 | −0.015 | 0.055 | 0.020 | −0.147 | −0.054 | 0.046 | 0.005 |
| +xy | −0.041 | 0.065 | −0.019 | 0.008 | 0.054 | 0.153 | 0.048 | 0.006 |
| −xy | 0.030 | −0.070 | 0.014 | −0.006 | −0.055 | −0.153 | 0.048 | 0.006 |

Each column of the stiffness is the difference between two such stresses over 0.012. So C₁₁ = (0.972 − (−1.037))/0.012 = 167.4 GPa. Making the matrix symmetric and giving it the relaxed structure's symmetry changes no entry by more than 0.1 GPa.

| C (GPa) | xx | yy | zz | yz | xz | xy |
| --- | --- | --- | --- | --- | --- | --- |
| xx | 167.4 | 97.7 | 94.8 | 8.6 | 12.0 | −5.9 |
| yy | 97.7 | 168.1 | 108.2 | −1.0 | 2.0 | 11.3 |
| zz | 94.8 | 108.2 | 163.1 | 0.8 | −9.6 | −2.8 |
| yz | 8.6 | −1.0 | 0.8 | 37.2 | −3.1 | 1.1 |
| xz | 12.0 | 2.0 | −9.6 | −3.1 | 24.4 | 9.1 |
| xy | −5.9 | 11.3 | −2.8 | 1.1 | 9.1 | 25.5 |

Its least eigenvalue is 11.3 GPa, so it resists every strain. Its inverse is the compliance S, and one over the sum of S's upper left nine entries is the static bulk modulus under even pressure, 121.5 GPa.

#### Grüneisen parameters

The force constants were calculated again in each of the twelve strained cells. A mode with eigenvector e and angular frequency ω then has γᵢ = −⟨e|∂D/∂εᵢ|e⟩/(2ω²) = −∂ln ω/∂εᵢ, where D is the dynamical matrix, and its volume parameter is the mean of γ along x, y and z. The optical modes at Γ are these. Modes within 0.005 THz share their mean. No separate long-range electric term is added to the phonons, so the splitting of longitudinal from transverse optical modes is missing at Γ and rough near it.

| Mode | THz | Mostly | γ xx | γ yy | γ zz | γ volume |
| --- | --- | --- | --- | --- | --- | --- |
| 4 | 1.01 | Au 74% | 4.08 | 2.68 | 5.48 | 4.08 |
| 5 | 1.04 | Au 78% | 2.74 | 2.34 | 5.46 | 3.51 |
| 6 | 1.05 | Au 75% | 4.88 | 2.70 | 4.48 | 4.02 |
| 7 | 1.08 | Au 77% | 5.62 | 2.77 | 3.87 | 4.09 |
| 8 | 1.19 | Au 77% | 2.76 | 4.47 | 3.51 | 3.58 |
| 9 | 1.20 | Au 73% | 2.62 | 3.67 | 2.78 | 3.02 |
| 10 | 1.21 | Au 80% | 2.43 | 4.13 | 4.10 | 3.56 |
| 11 | 1.25 | Au 82% | 2.49 | 3.72 | 3.79 | 3.33 |
| 12 | 1.29 | Au 78% | 4.57 | 3.38 | 3.69 | 3.88 |
| 13 | 1.32 | Au 78% | 4.71 | 2.88 | 3.14 | 3.58 |
| 14 | 1.33 | Au 73% | 2.91 | 3.18 | 3.91 | 3.33 |
| 15 | 1.36 | Au 68% | 3.74 | 2.29 | 3.61 | 3.22 |
| 16 | 1.37 | Au 78% | 3.43 | 3.08 | 3.22 | 3.24 |
| 17 | 1.41 | Au 79% | 1.80 | 3.93 | 2.76 | 2.83 |
| 18 | 1.42 | Au 68% | 3.28 | 3.77 | 3.72 | 3.59 |
| 19 | 1.43 | Au 71% | 2.50 | 3.04 | 2.85 | 2.79 |
| 20 | 1.44 | Au 78% | 2.64 | 3.14 | 2.60 | 2.79 |
| 21 | 1.45 | Au 85% | 3.10 | 3.03 | 2.11 | 2.75 |
| 22 | 1.48 | Au 85% | 2.35 | 2.82 | 3.02 | 2.73 |
| 23 | 1.49 | Au 86% | 3.31 | 3.03 | 2.47 | 2.93 |
| 24 | 1.53 | Au 77% | 3.03 | 2.71 | 3.21 | 2.98 |
| 25 | 1.54 | Au 86% | 3.12 | 2.35 | 2.16 | 2.54 |
| 26 | 1.56 | Au 73% | 2.90 | 2.05 | 2.68 | 2.55 |
| 27 | 1.59 | Au 85% | 3.75 | 2.17 | 3.53 | 3.15 |
| 28 | 1.60 | Au 77% | 3.71 | 2.73 | 3.18 | 3.21 |
| 29 | 1.61 | Au 79% | 3.71 | 2.73 | 3.18 | 3.21 |
| 30 | 1.61 | Au 84% | 3.83 | 3.35 | 3.14 | 3.44 |
| 31 | 1.62 | Au 75% | 3.02 | 3.03 | 4.15 | 3.40 |
| 32 | 1.66 | Au 85% | 3.21 | 2.81 | 3.64 | 3.22 |
| 33 | 1.66 | Au 70% | 3.49 | 2.74 | 3.36 | 3.20 |
| 34 | 1.68 | Au 91% | 3.34 | 3.28 | 3.02 | 3.22 |
| 35 | 1.70 | Au 88% | 3.14 | 3.07 | 2.65 | 2.95 |
| 36 | 1.72 | Au 83% | 3.09 | 3.45 | 3.10 | 3.21 |
| 37 | 1.73 | Au 76% | 2.65 | 3.33 | 3.28 | 3.09 |
| 38 | 1.75 | Au 85% | 3.15 | 3.74 | 3.23 | 3.37 |
| 39 | 1.76 | Au 91% | 2.56 | 3.35 | 2.97 | 2.96 |
| 40 | 1.79 | Au 89% | 3.18 | 2.67 | 2.76 | 2.87 |
| 41 | 1.79 | Au 85% | 3.18 | 2.67 | 2.76 | 2.87 |
| 42 | 1.80 | Au 82% | 3.04 | 3.41 | 2.39 | 2.94 |
| 43 | 1.82 | Au 86% | 3.14 | 3.08 | 2.72 | 2.98 |
| 44 | 1.82 | Au 85% | 3.14 | 3.08 | 2.72 | 2.98 |
| 45 | 1.84 | Au 94% | 2.72 | 3.27 | 2.15 | 2.71 |
| 46 | 1.85 | Au 91% | 3.28 | 2.90 | 2.95 | 3.04 |
| 47 | 1.86 | Au 91% | 3.08 | 2.78 | 2.40 | 2.75 |
| 48 | 1.87 | Au 89% | 2.62 | 3.28 | 2.77 | 2.89 |
| 49 | 1.88 | Au 93% | 3.41 | 3.39 | 2.19 | 3.00 |
| 50 | 1.89 | Au 91% | 2.76 | 2.50 | 2.85 | 2.71 |
| 51 | 1.91 | Au 85% | 2.93 | 3.12 | 2.65 | 2.90 |
| 52 | 1.91 | Au 86% | 2.93 | 3.12 | 2.65 | 2.90 |
| 53 | 1.93 | Au 96% | 2.62 | 2.72 | 1.96 | 2.44 |
| 54 | 1.95 | Au 79% | 2.71 | 3.21 | 2.88 | 2.93 |
| 55 | 1.96 | Au 80% | 2.71 | 3.21 | 2.88 | 2.93 |
| 56 | 2.00 | Au 64% | 2.78 | 3.57 | 3.46 | 3.27 |
| 57 | 2.01 | Au 70% | 3.50 | 2.95 | 2.48 | 2.98 |
| 58 | 2.03 | Au 74% | 2.39 | 3.12 | 3.02 | 2.84 |
| 59 | 2.07 | Au 70% | 2.35 | 3.20 | 3.53 | 3.03 |
| 60 | 2.10 | Au 71% | 2.80 | 3.10 | 2.74 | 2.88 |
| 61 | 2.11 | Au 60% | 2.76 | 2.58 | 3.33 | 2.89 |
| 62 | 2.13 | Au 86% | 3.16 | 3.50 | 3.15 | 3.27 |
| 63 | 2.17 | Au 73% | 2.74 | 3.74 | 3.40 | 3.29 |
| 64 | 2.19 | Au 69% | 3.43 | 3.20 | 3.14 | 3.26 |
| 65 | 2.22 | Au 75% | 2.90 | 3.46 | 3.27 | 3.21 |
| 66 | 2.22 | Au 64% | 3.62 | 2.89 | 2.93 | 3.15 |
| 67 | 2.24 | Au 71% | 3.40 | 3.13 | 3.68 | 3.40 |
| 68 | 2.25 | Au 77% | 2.88 | 3.18 | 3.10 | 3.05 |
| 69 | 2.27 | Au 71% | 3.35 | 3.23 | 3.16 | 3.25 |
| 70 | 2.28 | Au 72% | 3.35 | 3.23 | 3.16 | 3.25 |
| 71 | 2.30 | Au 74% | 3.02 | 3.61 | 3.28 | 3.30 |
| 72 | 2.34 | Au 79% | 2.32 | 3.71 | 3.35 | 3.13 |
| 73 | 2.36 | Au 69% | 2.83 | 3.24 | 2.84 | 2.97 |
| 74 | 2.37 | Au 75% | 2.28 | 3.49 | 3.23 | 3.00 |
| 75 | 2.38 | Au 77% | 3.48 | 2.75 | 3.48 | 3.23 |
| 76 | 2.40 | Au 76% | 2.23 | 3.68 | 3.49 | 3.14 |
| 77 | 2.42 | Au 74% | 2.53 | 3.71 | 3.46 | 3.23 |
| 78 | 2.43 | Au 79% | 2.77 | 3.26 | 3.10 | 3.04 |
| 79 | 2.46 | Au 81% | 2.79 | 3.72 | 2.87 | 3.12 |
| 80 | 2.49 | Au 85% | 2.95 | 3.17 | 2.87 | 3.00 |
| 81 | 2.52 | Au 87% | 2.60 | 2.81 | 3.30 | 2.90 |
| 82 | 2.54 | Au 77% | 3.12 | 3.09 | 3.01 | 3.07 |
| 83 | 2.56 | Au 81% | 2.91 | 3.25 | 3.12 | 3.09 |
| 84 | 2.59 | Au 82% | 2.79 | 3.07 | 3.39 | 3.08 |
| 85 | 2.59 | Au 84% | 2.79 | 3.07 | 3.39 | 3.08 |
| 86 | 2.62 | Au 82% | 2.37 | 3.28 | 3.04 | 2.90 |
| 87 | 2.62 | Au 79% | 2.37 | 3.28 | 3.04 | 2.90 |
| 88 | 2.64 | Au 82% | 3.02 | 3.11 | 3.07 | 3.07 |
| 89 | 2.67 | Au 84% | 2.88 | 2.98 | 2.79 | 2.89 |
| 90 | 2.67 | Au 83% | 2.88 | 2.98 | 2.79 | 2.89 |
| 91 | 2.70 | Au 85% | 1.85 | 3.10 | 3.10 | 2.69 |
| 92 | 2.73 | Au 81% | 1.84 | 2.92 | 3.34 | 2.70 |
| 93 | 2.75 | Au 71% | 3.25 | 3.06 | 2.84 | 3.05 |
| 94 | 2.78 | Au 76% | 2.87 | 2.73 | 3.23 | 2.94 |
| 95 | 2.78 | Au 84% | 2.87 | 2.73 | 3.23 | 2.94 |
| 96 | 2.84 | Au 81% | 2.37 | 2.84 | 3.04 | 2.75 |
| 97 | 2.86 | Au 77% | 3.38 | 3.09 | 2.50 | 2.99 |
| 98 | 2.89 | Au 80% | 2.92 | 2.80 | 2.97 | 2.90 |
| 99 | 2.94 | Au 73% | 3.34 | 2.72 | 2.46 | 2.84 |
| 100 | 3.00 | Au 73% | 2.95 | 2.97 | 2.63 | 2.85 |
| 101 | 3.01 | Au 84% | 3.01 | 3.09 | 2.82 | 2.98 |
| 102 | 3.04 | Au 76% | 3.00 | 3.14 | 2.82 | 2.99 |
| 103 | 3.04 | Au 80% | 3.00 | 3.14 | 2.82 | 2.99 |
| 104 | 3.06 | Au 85% | 2.66 | 3.11 | 2.79 | 2.85 |
| 105 | 3.07 | Au 75% | 2.60 | 2.72 | 3.16 | 2.82 |
| 106 | 3.14 | Au 81% | 2.51 | 3.01 | 2.95 | 2.83 |
| 107 | 3.16 | Au 78% | 2.89 | 2.60 | 2.88 | 2.79 |
| 108 | 3.21 | Au 69% | 2.85 | 2.78 | 2.72 | 2.78 |
| 109 | 3.22 | Au 84% | 2.04 | 3.17 | 3.06 | 2.76 |
| 110 | 3.23 | Au 67% | 2.86 | 3.12 | 2.73 | 2.91 |
| 111 | 3.25 | Au 67% | 2.79 | 2.66 | 2.90 | 2.78 |
| 112 | 3.27 | Au 71% | 2.00 | 2.71 | 3.28 | 2.66 |
| 113 | 3.33 | Au 63% | 2.42 | 2.83 | 2.92 | 2.72 |
| 114 | 3.34 | Au 73% | 2.74 | 2.65 | 2.90 | 2.77 |
| 115 | 3.38 | Au 75% | 3.00 | 2.68 | 2.81 | 2.83 |
| 116 | 3.40 | Au 72% | 2.90 | 2.85 | 2.69 | 2.82 |
| 117 | 3.42 | Au 75% | 2.44 | 3.03 | 2.75 | 2.74 |
| 118 | 3.49 | Au 70% | 2.41 | 2.85 | 2.94 | 2.73 |
| 119 | 3.49 | Au 64% | 2.41 | 2.85 | 2.94 | 2.73 |
| 120 | 3.52 | Au 73% | 2.22 | 2.53 | 3.01 | 2.59 |
| 121 | 3.57 | Au 70% | 2.47 | 2.90 | 2.87 | 2.75 |
| 122 | 3.65 | Au 66% | 2.64 | 2.84 | 2.60 | 2.69 |
| 123 | 3.66 | Au 61% | 2.89 | 2.60 | 2.58 | 2.69 |
| 124 | 3.71 | Au 67% | 3.10 | 2.69 | 2.41 | 2.74 |
| 125 | 3.79 | Au 66% | 2.42 | 2.58 | 2.44 | 2.48 |
| 126 | 3.82 | Zn 77% | 2.76 | 1.90 | 1.56 | 2.07 |
| 127 | 3.88 | Au 42% | 2.37 | 2.60 | 3.12 | 2.70 |
| 128 | 3.89 | Ag 37% | 2.54 | 2.67 | 2.76 | 2.66 |
| 129 | 3.90 | Zn 72% | 2.60 | 2.00 | 1.76 | 2.12 |
| 130 | 3.98 | Ag 48% | 3.22 | 2.25 | 2.21 | 2.56 |
| 131 | 4.14 | Ag 46% | 2.50 | 2.44 | 2.42 | 2.45 |
| 132 | 4.22 | Ag 39% | 2.33 | 3.07 | 1.88 | 2.42 |
| 133 | 4.25 | Ag 45% | 2.14 | 3.15 | 2.31 | 2.53 |
| 134 | 4.30 | Zn 67% | 2.53 | 2.27 | 1.84 | 2.22 |
| 135 | 4.31 | Zn 63% | 2.53 | 2.27 | 1.84 | 2.22 |
| 136 | 4.33 | Zn 63% | 2.36 | 2.93 | 1.53 | 2.27 |
| 137 | 4.36 | Zn 60% | 2.22 | 2.25 | 2.09 | 2.19 |
| 138 | 4.39 | Zn 53% | 2.48 | 2.52 | 1.98 | 2.33 |
| 139 | 4.42 | Zn 67% | 2.28 | 2.14 | 1.91 | 2.11 |
| 140 | 4.44 | Zn 70% | 2.55 | 1.79 | 1.78 | 2.04 |
| 141 | 4.51 | Ag 63% | 2.56 | 2.25 | 2.37 | 2.40 |
| 142 | 4.57 | Zn 67% | 2.33 | 2.56 | 1.53 | 2.14 |
| 143 | 4.60 | Zn 66% | 2.15 | 2.35 | 1.94 | 2.15 |
| 144 | 4.61 | Zn 61% | 2.16 | 2.21 | 2.14 | 2.17 |
| 145 | 4.72 | Zn 64% | 2.46 | 2.76 | 1.64 | 2.29 |
| 146 | 4.74 | Zn 71% | 2.31 | 2.63 | 1.74 | 2.23 |
| 147 | 4.76 | Zn 73% | 2.20 | 3.07 | 1.25 | 2.17 |
| 148 | 4.85 | Zn 77% | 2.10 | 2.96 | 1.22 | 2.09 |
| 149 | 4.86 | Zn 77% | 2.07 | 2.89 | 1.25 | 2.07 |
| 150 | 4.96 | Zn 76% | 2.26 | 1.76 | 2.34 | 2.12 |
| 151 | 4.99 | Zn 77% | 2.13 | 2.13 | 1.98 | 2.08 |
| 152 | 5.00 | Zn 81% | 3.51 | 1.32 | 1.51 | 2.11 |
| 153 | 5.03 | Zn 79% | 1.05 | 2.26 | 3.08 | 2.13 |
| 154 | 5.05 | Zn 79% | 2.34 | 1.93 | 2.20 | 2.16 |
| 155 | 5.08 | Zn 81% | 1.87 | 2.32 | 1.88 | 2.02 |
| 156 | 5.10 | Zn 80% | 3.19 | 1.51 | 1.40 | 2.03 |
| 157 | 5.14 | Zn 76% | 2.37 | 1.73 | 2.05 | 2.05 |
| 158 | 5.18 | Zn 76% | 2.23 | 1.79 | 2.18 | 2.07 |
| 159 | 5.18 | Zn 80% | 1.53 | 2.19 | 2.44 | 2.05 |
| 160 | 5.20 | Zn 79% | 2.91 | 1.49 | 1.67 | 2.02 |
| 161 | 5.25 | Zn 80% | 2.03 | 1.70 | 2.35 | 2.03 |
| 162 | 5.31 | Zn 80% | 2.08 | 1.72 | 2.28 | 2.03 |
| 163 | 5.33 | Zn 79% | 2.13 | 1.75 | 1.99 | 1.96 |
| 164 | 5.33 | Zn 81% | 2.13 | 1.75 | 1.99 | 1.96 |
| 165 | 5.37 | Zn 81% | 2.09 | 1.47 | 2.16 | 1.91 |
| 166 | 5.43 | Zn 77% | 2.35 | 1.77 | 1.99 | 2.04 |
| 167 | 5.49 | Zn 83% | 1.73 | 1.81 | 1.98 | 1.84 |
| 168 | 5.53 | Zn 80% | 1.90 | 1.93 | 1.73 | 1.85 |
| 169 | 6.50 | Na 94% | 2.69 | 2.19 | 3.22 | 2.70 |
| 170 | 6.63 | Na 94% | 2.72 | 2.06 | 2.57 | 2.45 |
| 171 | 6.67 | Na 94% | 2.91 | 1.98 | 2.47 | 2.45 |
| 172 | 6.80 | Na 94% | 2.28 | 1.32 | 2.81 | 2.14 |
| 173 | 7.12 | Na 94% | 1.81 | 2.72 | 1.42 | 1.98 |
| 174 | 7.13 | Na 95% | 1.92 | 2.68 | 2.15 | 2.25 |
| 175 | 7.18 | Na 96% | 1.97 | 1.99 | 1.90 | 1.95 |
| 176 | 7.21 | Na 96% | 1.92 | 1.73 | 1.90 | 1.85 |
| 177 | 7.29 | Na 94% | 1.79 | 1.66 | 1.90 | 1.78 |
| 178 | 7.42 | Na 95% | 1.84 | 2.34 | 2.14 | 2.11 |
| 179 | 7.45 | Na 95% | 1.63 | 2.47 | 2.23 | 2.11 |
| 180 | 7.47 | Na 95% | 2.22 | 2.07 | 2.08 | 2.13 |

Over the whole mesh, with the branches numbered by frequency at each wave vector:

| Branch | Range (THz) | Mean γ | Its standard deviation | Heat capacity at 300 K (k) | Mostly |
| --- | --- | --- | --- | --- | --- |
| 1 | 0.13 to 0.83 | 3.17 | 0.51 | 0.999 | Au 76% |
| 2 | 0.18 to 0.91 | 3.40 | 0.34 | 0.999 | Au 77% |
| 3 | 0.41 to 0.98 | 3.42 | 0.41 | 0.999 | Au 77% |
| 4 | 0.78 to 1.03 | 3.49 | 0.47 | 0.998 | Au 77% |
| 5 | 0.85 to 1.09 | 3.59 | 0.46 | 0.998 | Au 75% |
| 6 | 0.93 to 1.15 | 3.57 | 0.45 | 0.998 | Au 76% |
| 7 | 0.97 to 1.21 | 3.40 | 0.40 | 0.997 | Au 76% |
| 8 | 0.99 to 1.23 | 3.45 | 0.33 | 0.997 | Au 77% |
| 9 | 1.10 to 1.25 | 3.35 | 0.42 | 0.997 | Au 77% |
| 10 | 1.12 to 1.30 | 3.33 | 0.31 | 0.997 | Au 77% |
| 11 | 1.19 to 1.33 | 3.28 | 0.35 | 0.997 | Au 77% |
| 12 | 1.24 to 1.35 | 3.33 | 0.28 | 0.996 | Au 77% |
| 13 | 1.27 to 1.38 | 3.28 | 0.30 | 0.996 | Au 77% |
| 14 | 1.28 to 1.39 | 3.18 | 0.28 | 0.996 | Au 77% |
| 15 | 1.32 to 1.41 | 3.25 | 0.26 | 0.996 | Au 77% |
| 16 | 1.35 to 1.43 | 3.22 | 0.23 | 0.996 | Au 77% |
| 17 | 1.37 to 1.45 | 3.17 | 0.24 | 0.996 | Au 77% |
| 18 | 1.39 to 1.49 | 3.15 | 0.24 | 0.996 | Au 77% |
| 19 | 1.42 to 1.51 | 3.15 | 0.24 | 0.995 | Au 78% |
| 20 | 1.44 to 1.52 | 3.13 | 0.24 | 0.995 | Au 79% |
| 21 | 1.45 to 1.55 | 3.04 | 0.23 | 0.995 | Au 80% |
| 22 | 1.47 to 1.56 | 3.01 | 0.21 | 0.995 | Au 81% |
| 23 | 1.49 to 1.58 | 3.02 | 0.20 | 0.995 | Au 81% |
| 24 | 1.52 to 1.61 | 3.02 | 0.19 | 0.995 | Au 82% |
| 25 | 1.52 to 1.62 | 3.02 | 0.18 | 0.995 | Au 81% |
| 26 | 1.55 to 1.63 | 3.02 | 0.20 | 0.995 | Au 82% |
| 27 | 1.56 to 1.64 | 3.06 | 0.21 | 0.995 | Au 81% |
| 28 | 1.58 to 1.66 | 3.06 | 0.18 | 0.994 | Au 81% |
| 29 | 1.59 to 1.67 | 3.10 | 0.18 | 0.994 | Au 81% |
| 30 | 1.61 to 1.69 | 3.09 | 0.19 | 0.994 | Au 81% |
| 31 | 1.63 to 1.70 | 3.12 | 0.17 | 0.994 | Au 81% |
| 32 | 1.64 to 1.71 | 3.10 | 0.17 | 0.994 | Au 82% |
| 33 | 1.66 to 1.73 | 3.10 | 0.16 | 0.994 | Au 82% |
| 34 | 1.67 to 1.74 | 3.07 | 0.14 | 0.994 | Au 83% |
| 35 | 1.68 to 1.75 | 3.04 | 0.15 | 0.994 | Au 82% |
| 36 | 1.69 to 1.77 | 3.04 | 0.15 | 0.994 | Au 83% |
| 37 | 1.71 to 1.78 | 3.07 | 0.14 | 0.994 | Au 83% |
| 38 | 1.72 to 1.79 | 3.00 | 0.18 | 0.993 | Au 84% |
| 39 | 1.73 to 1.80 | 2.99 | 0.13 | 0.993 | Au 85% |
| 40 | 1.75 to 1.81 | 2.98 | 0.13 | 0.993 | Au 85% |
| 41 | 1.76 to 1.83 | 2.97 | 0.14 | 0.993 | Au 85% |
| 42 | 1.78 to 1.84 | 2.97 | 0.14 | 0.993 | Au 84% |
| 43 | 1.79 to 1.86 | 2.97 | 0.12 | 0.993 | Au 84% |
| 44 | 1.80 to 1.87 | 2.96 | 0.14 | 0.993 | Au 84% |
| 45 | 1.81 to 1.88 | 2.92 | 0.13 | 0.993 | Au 85% |
| 46 | 1.83 to 1.89 | 2.94 | 0.13 | 0.993 | Au 84% |
| 47 | 1.84 to 1.90 | 2.95 | 0.14 | 0.993 | Au 84% |
| 48 | 1.86 to 1.92 | 2.93 | 0.13 | 0.992 | Au 84% |
| 49 | 1.86 to 1.93 | 2.93 | 0.13 | 0.992 | Au 83% |
| 50 | 1.89 to 1.94 | 2.96 | 0.14 | 0.992 | Au 83% |
| 51 | 1.90 to 1.96 | 2.95 | 0.12 | 0.992 | Au 83% |
| 52 | 1.92 to 1.98 | 2.98 | 0.12 | 0.992 | Au 82% |
| 53 | 1.94 to 1.99 | 3.00 | 0.13 | 0.992 | Au 82% |
| 54 | 1.96 to 2.01 | 3.03 | 0.14 | 0.992 | Au 83% |
| 55 | 1.96 to 2.02 | 3.05 | 0.13 | 0.992 | Au 82% |
| 56 | 1.98 to 2.04 | 3.07 | 0.10 | 0.991 | Au 81% |
| 57 | 2.01 to 2.05 | 3.08 | 0.11 | 0.991 | Au 80% |
| 58 | 2.02 to 2.07 | 3.03 | 0.12 | 0.991 | Au 80% |
| 59 | 2.04 to 2.09 | 3.05 | 0.12 | 0.991 | Au 79% |
| 60 | 2.05 to 2.10 | 3.03 | 0.12 | 0.991 | Au 78% |
| 61 | 2.07 to 2.13 | 3.03 | 0.12 | 0.991 | Au 77% |
| 62 | 2.08 to 2.13 | 3.02 | 0.12 | 0.991 | Au 77% |
| 63 | 2.09 to 2.17 | 3.02 | 0.13 | 0.990 | Au 76% |
| 64 | 2.11 to 2.19 | 3.04 | 0.13 | 0.990 | Au 76% |
| 65 | 2.13 to 2.21 | 3.03 | 0.11 | 0.990 | Au 75% |
| 66 | 2.15 to 2.22 | 3.06 | 0.13 | 0.990 | Au 75% |
| 67 | 2.17 to 2.24 | 3.05 | 0.12 | 0.990 | Au 74% |
| 68 | 2.19 to 2.25 | 3.06 | 0.14 | 0.990 | Au 74% |
| 69 | 2.21 to 2.27 | 3.08 | 0.12 | 0.989 | Au 74% |
| 70 | 2.23 to 2.30 | 3.08 | 0.12 | 0.989 | Au 76% |
| 71 | 2.24 to 2.31 | 3.11 | 0.09 | 0.989 | Au 76% |
| 72 | 2.27 to 2.34 | 3.10 | 0.10 | 0.989 | Au 76% |
| 73 | 2.29 to 2.36 | 3.09 | 0.09 | 0.989 | Au 75% |
| 74 | 2.31 to 2.37 | 3.09 | 0.10 | 0.988 | Au 75% |
| 75 | 2.33 to 2.39 | 3.08 | 0.09 | 0.988 | Au 75% |
| 76 | 2.35 to 2.41 | 3.07 | 0.08 | 0.988 | Au 75% |
| 77 | 2.37 to 2.42 | 3.09 | 0.09 | 0.988 | Au 75% |
| 78 | 2.39 to 2.44 | 3.08 | 0.09 | 0.988 | Au 75% |
| 79 | 2.41 to 2.48 | 3.06 | 0.08 | 0.987 | Au 76% |
| 80 | 2.43 to 2.51 | 3.06 | 0.08 | 0.987 | Au 76% |
| 81 | 2.46 to 2.52 | 3.07 | 0.09 | 0.987 | Au 77% |
| 82 | 2.48 to 2.55 | 3.05 | 0.07 | 0.987 | Au 77% |
| 83 | 2.50 to 2.57 | 3.03 | 0.08 | 0.986 | Au 78% |
| 84 | 2.52 to 2.59 | 3.05 | 0.09 | 0.986 | Au 78% |
| 85 | 2.54 to 2.61 | 3.02 | 0.08 | 0.986 | Au 79% |
| 86 | 2.56 to 2.64 | 2.99 | 0.07 | 0.986 | Au 79% |
| 87 | 2.59 to 2.65 | 2.98 | 0.08 | 0.986 | Au 79% |
| 88 | 2.60 to 2.66 | 2.97 | 0.07 | 0.985 | Au 79% |
| 89 | 2.63 to 2.69 | 2.95 | 0.08 | 0.985 | Au 79% |
| 90 | 2.65 to 2.71 | 2.96 | 0.08 | 0.985 | Au 80% |
| 91 | 2.68 to 2.74 | 2.97 | 0.09 | 0.985 | Au 81% |
| 92 | 2.70 to 2.75 | 2.96 | 0.08 | 0.984 | Au 80% |
| 93 | 2.72 to 2.78 | 2.95 | 0.07 | 0.984 | Au 80% |
| 94 | 2.74 to 2.80 | 2.95 | 0.07 | 0.984 | Au 81% |
| 95 | 2.76 to 2.83 | 2.94 | 0.07 | 0.983 | Au 80% |
| 96 | 2.78 to 2.86 | 2.92 | 0.06 | 0.983 | Au 78% |
| 97 | 2.80 to 2.90 | 2.90 | 0.07 | 0.983 | Au 78% |
| 98 | 2.84 to 2.92 | 2.90 | 0.07 | 0.982 | Au 78% |
| 99 | 2.88 to 2.97 | 2.88 | 0.07 | 0.982 | Au 78% |
| 100 | 2.92 to 3.00 | 2.89 | 0.08 | 0.982 | Au 77% |
| 101 | 2.94 to 3.02 | 2.91 | 0.08 | 0.981 | Au 78% |
| 102 | 2.97 to 3.04 | 2.88 | 0.06 | 0.981 | Au 78% |
| 103 | 2.99 to 3.08 | 2.88 | 0.08 | 0.981 | Au 79% |
| 104 | 3.01 to 3.11 | 2.86 | 0.07 | 0.980 | Au 78% |
| 105 | 3.05 to 3.14 | 2.84 | 0.06 | 0.980 | Au 78% |
| 106 | 3.07 to 3.16 | 2.81 | 0.07 | 0.980 | Au 78% |
| 107 | 3.10 to 3.19 | 2.81 | 0.09 | 0.979 | Au 77% |
| 108 | 3.13 to 3.22 | 2.77 | 0.09 | 0.979 | Au 76% |
| 109 | 3.17 to 3.25 | 2.77 | 0.06 | 0.978 | Au 74% |
| 110 | 3.21 to 3.28 | 2.79 | 0.06 | 0.978 | Au 74% |
| 111 | 3.23 to 3.31 | 2.79 | 0.06 | 0.978 | Au 72% |
| 112 | 3.26 to 3.33 | 2.78 | 0.06 | 0.977 | Au 72% |
| 113 | 3.28 to 3.36 | 2.77 | 0.07 | 0.977 | Au 71% |
| 114 | 3.32 to 3.38 | 2.77 | 0.07 | 0.976 | Au 70% |
| 115 | 3.35 to 3.43 | 2.74 | 0.06 | 0.976 | Au 71% |
| 116 | 3.38 to 3.46 | 2.76 | 0.06 | 0.975 | Au 70% |
| 117 | 3.41 to 3.49 | 2.73 | 0.06 | 0.975 | Au 69% |
| 118 | 3.44 to 3.51 | 2.73 | 0.07 | 0.975 | Au 69% |
| 119 | 3.47 to 3.55 | 2.70 | 0.07 | 0.974 | Au 69% |
| 120 | 3.50 to 3.59 | 2.70 | 0.06 | 0.974 | Au 68% |
| 121 | 3.53 to 3.61 | 2.72 | 0.05 | 0.973 | Au 69% |
| 122 | 3.59 to 3.65 | 2.74 | 0.06 | 0.972 | Au 66% |
| 123 | 3.62 to 3.71 | 2.71 | 0.04 | 0.972 | Au 66% |
| 124 | 3.69 to 3.77 | 2.71 | 0.05 | 0.971 | Au 62% |
| 125 | 3.76 to 3.83 | 2.43 | 0.11 | 0.970 | Au 50% |
| 126 | 3.82 to 3.89 | 2.47 | 0.26 | 0.969 | Zn 38% |
| 127 | 3.86 to 3.94 | 2.50 | 0.16 | 0.968 | Zn 35% |
| 128 | 3.89 to 3.98 | 2.44 | 0.16 | 0.968 | Zn 39% |
| 129 | 3.91 to 4.00 | 2.44 | 0.18 | 0.967 | Zn 36% |
| 130 | 3.97 to 4.04 | 2.50 | 0.21 | 0.967 | Au 40% |
| 131 | 4.04 to 4.17 | 2.28 | 0.17 | 0.965 | Zn 47% |
| 132 | 4.09 to 4.22 | 2.30 | 0.15 | 0.964 | Zn 44% |
| 133 | 4.16 to 4.27 | 2.42 | 0.11 | 0.963 | Ag 36% |
| 134 | 4.21 to 4.31 | 2.43 | 0.16 | 0.962 | Ag 37% |
| 135 | 4.25 to 4.33 | 2.40 | 0.12 | 0.962 | Zn 37% |
| 136 | 4.31 to 4.38 | 2.27 | 0.06 | 0.961 | Zn 63% |
| 137 | 4.36 to 4.42 | 2.26 | 0.08 | 0.960 | Zn 57% |
| 138 | 4.38 to 4.44 | 2.27 | 0.06 | 0.959 | Zn 58% |
| 139 | 4.40 to 4.50 | 2.24 | 0.08 | 0.959 | Zn 51% |
| 140 | 4.43 to 4.56 | 2.20 | 0.10 | 0.958 | Zn 51% |
| 141 | 4.49 to 4.60 | 2.24 | 0.09 | 0.957 | Zn 50% |
| 142 | 4.54 to 4.64 | 2.15 | 0.03 | 0.956 | Zn 64% |
| 143 | 4.57 to 4.66 | 2.12 | 0.04 | 0.956 | Zn 67% |
| 144 | 4.61 to 4.71 | 2.19 | 0.05 | 0.955 | Zn 67% |
| 145 | 4.69 to 4.73 | 2.22 | 0.04 | 0.954 | Zn 69% |
| 146 | 4.71 to 4.75 | 2.18 | 0.05 | 0.954 | Zn 71% |
| 147 | 4.73 to 4.77 | 2.12 | 0.05 | 0.953 | Zn 73% |
| 148 | 4.77 to 4.88 | 2.07 | 0.03 | 0.952 | Zn 76% |
| 149 | 4.82 to 4.91 | 2.07 | 0.03 | 0.951 | Zn 77% |
| 150 | 4.85 to 4.95 | 2.07 | 0.05 | 0.950 | Zn 77% |
| 151 | 4.90 to 4.98 | 2.07 | 0.02 | 0.949 | Zn 78% |
| 152 | 4.94 to 5.00 | 2.10 | 0.04 | 0.949 | Zn 78% |
| 153 | 4.98 to 5.03 | 2.12 | 0.03 | 0.948 | Zn 78% |
| 154 | 5.02 to 5.06 | 2.10 | 0.03 | 0.948 | Zn 79% |
| 155 | 5.06 to 5.09 | 2.13 | 0.06 | 0.947 | Zn 79% |
| 156 | 5.09 to 5.15 | 2.08 | 0.04 | 0.946 | Zn 79% |
| 157 | 5.12 to 5.16 | 2.08 | 0.03 | 0.945 | Zn 78% |
| 158 | 5.16 to 5.18 | 2.09 | 0.02 | 0.945 | Zn 78% |
| 159 | 5.18 to 5.21 | 2.08 | 0.02 | 0.944 | Zn 78% |
| 160 | 5.21 to 5.25 | 1.99 | 0.02 | 0.944 | Zn 81% |
| 161 | 5.24 to 5.27 | 2.01 | 0.01 | 0.943 | Zn 81% |
| 162 | 5.29 to 5.31 | 2.00 | 0.02 | 0.942 | Zn 81% |
| 163 | 5.31 to 5.35 | 1.98 | 0.02 | 0.942 | Zn 80% |
| 164 | 5.34 to 5.39 | 1.96 | 0.02 | 0.941 | Zn 81% |
| 165 | 5.37 to 5.40 | 1.94 | 0.03 | 0.940 | Zn 82% |
| 166 | 5.41 to 5.43 | 1.98 | 0.05 | 0.940 | Zn 78% |
| 167 | 5.46 to 5.49 | 1.81 | 0.01 | 0.938 | Zn 83% |
| 168 | 5.49 to 5.53 | 1.84 | 0.01 | 0.938 | Zn 81% |
| 169 | 6.50 to 6.50 | 2.69 | 0.01 | 0.915 | Na 94% |
| 170 | 6.62 to 6.63 | 2.46 | 0.01 | 0.911 | Na 94% |
| 171 | 6.67 to 6.67 | 2.46 | 0.01 | 0.910 | Na 94% |
| 172 | 6.80 to 6.80 | 2.12 | 0.01 | 0.907 | Na 94% |
| 173 | 7.11 to 7.12 | 1.99 | 0.01 | 0.899 | Na 94% |
| 174 | 7.13 to 7.13 | 2.24 | 0.01 | 0.898 | Na 96% |
| 175 | 7.18 to 7.19 | 1.95 | 0.01 | 0.897 | Na 97% |
| 176 | 7.21 to 7.22 | 1.85 | 0.01 | 0.896 | Na 95% |
| 177 | 7.28 to 7.29 | 1.79 | 0.01 | 0.894 | Na 95% |
| 178 | 7.42 to 7.43 | 2.13 | 0.00 | 0.890 | Na 95% |
| 179 | 7.45 to 7.45 | 2.11 | 0.00 | 0.890 | Na 95% |
| 180 | 7.46 to 7.47 | 2.12 | 0.00 | 0.889 | Na 95% |

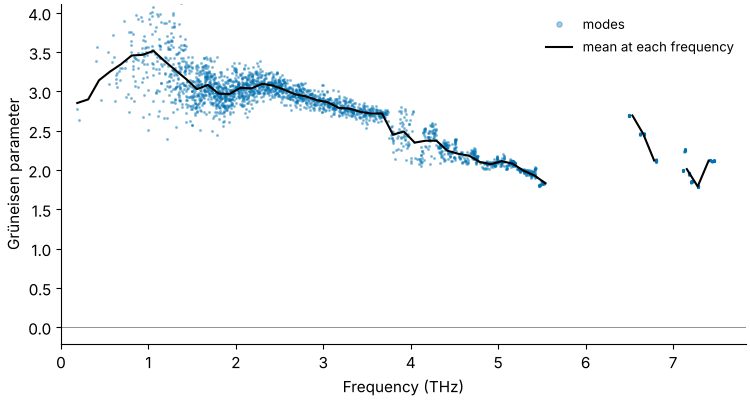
The volume Grüneisen parameters of 2,500 modes of ordering F1-1 picked at random from the mesh, of which 12 lie outside the plot. A positive one softens as the crystal swells. Modes with a negative one hold 0.0% of the heat capacity at 300 K.

#### Expansion to first order

Warming at a fixed cell builds up a thermal pressure, positive in compression, whose slope with temperature is Σ c·γᵢ/V over the modes, where c is a mode's heat capacity. Letting the cell yield turns that into α = S·Σ c·γ/V. At 300 K, Cv = 2.9220 k per atom and V = 16.703 Å³ per atom, so Cv/V = 2.4153 MPa/K.

| Direction | γ, weighted by heat capacity | Thermal pressure's slope (MPa/K) | α (10⁻⁶/K) |
| --- | --- | --- | --- |
| xx | 2.731 | 6.597 | 15.41 |
| yy | 2.818 | 6.807 | 19.71 |
| zz | 2.744 | 6.629 | 19.42 |
| yz | −0.038 | −0.093 | −4.12 |
| xz | 0.145 | 0.350 | 17.24 |
| xy | −0.046 | −0.111 | −13.36 |

The first three add up to a volume coefficient of 54.5×10⁻⁶/K, and the shears are engineering strains. The tensor's principal values are 7.1, 17.6, 29.8×10⁻⁶/K. Zero-point motion alone swells the static cell by 0.39% in volume. The heat capacity at constant pressure adds T·V·α·C·α, which is 0.1352 k per atom at 300 K.

| T (K) | γ = αBV/Cv | α along a (10⁻⁶/K) | along b | along c | α volume | Volume over the static one (%) | Cp (J/(K mol of atoms)) |
| --- | --- | --- | --- | --- | --- | --- | --- |
| 30 | 3.031 | 3.35 | 5.38 | 10.21 | 18.42 | 0.411 | 7.444 |
| 40 | 2.972 | 5.14 | 7.85 | 13.84 | 26.11 | 0.433 | 10.774 |
| 50 | 2.925 | 6.82 | 9.79 | 16.30 | 32.05 | 0.462 | 13.463 |
| 75 | 2.847 | 10.05 | 12.91 | 19.57 | 41.50 | 0.556 | 17.985 |
| 100 | 2.807 | 12.01 | 14.56 | 21.05 | 46.53 | 0.666 | 20.544 |
| 125 | 2.784 | 13.18 | 15.49 | 21.83 | 49.40 | 0.787 | 22.081 |
| 150 | 2.770 | 13.91 | 16.06 | 22.29 | 51.16 | 0.912 | 23.071 |
| 200 | 2.756 | 14.72 | 16.67 | 22.79 | 53.07 | 1.174 | 24.251 |
| 250 | 2.749 | 15.12 | 16.98 | 23.03 | 54.01 | 1.441 | 24.942 |
| 300 | 2.745 | 15.35 | 17.15 | 23.17 | 54.55 | 1.713 | 25.419 |
| 350 | 2.742 | 15.49 | 17.25 | 23.25 | 54.87 | 1.987 | 25.790 |
| 400 | 2.741 | 15.58 | 17.32 | 23.30 | 55.09 | 2.262 | 26.102 |
| 450 | 2.740 | 15.64 | 17.37 | 23.34 | 55.24 | 2.537 | 26.378 |
| 500 | 2.739 | 15.69 | 17.40 | 23.37 | 55.35 | 2.814 | 26.632 |
| 600 | 2.738 | 15.75 | 17.45 | 23.40 | 55.49 | 3.368 | 27.101 |
| 700 | 2.737 | 15.78 | 17.47 | 23.42 | 55.57 | 3.923 | 27.541 |
| 800 | 2.737 | 15.81 | 17.49 | 23.44 | 55.63 | 4.479 | 27.964 |
| 900 | 2.736 | 15.82 | 17.50 | 23.45 | 55.67 | 5.036 | 28.377 |

Under 30 K the mesh is too coarse for the few modes that count. By 1000 K the strain from warming has passed 1.7% in the mean or 3% in one direction, and a theory of first order gives no value.

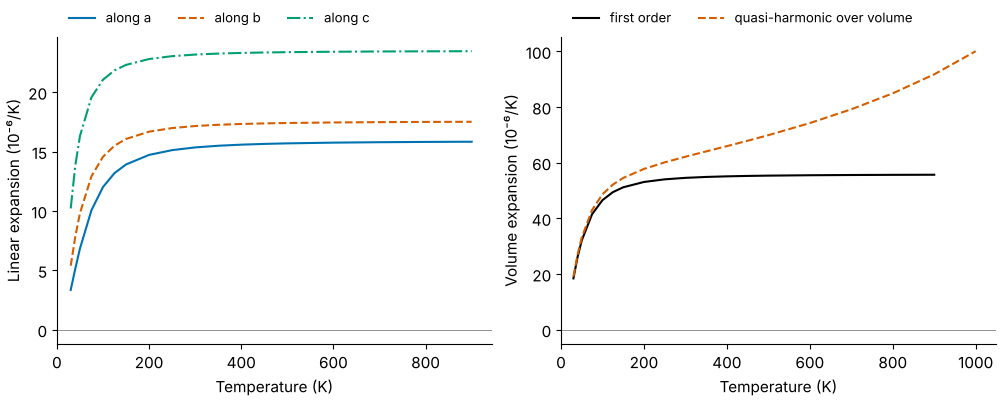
The coefficients of thermal expansion of ordering F1-1, along the conventional cell's axes to first order (left) and of its volume (right). The first-order curves end before the strain from warming passes 1.7% in the mean or 3% in one direction. The quasi-harmonic curve ends where its least free energy leaves the volumes in the fit, or at 1,000 K.

#### The quasi-harmonic approximation over volume

At each of these volumes the cell's shape and the atoms were relaxed in the static potential, and the phonons were calculated again. Energies are in meV per atom, the static one being measured from the static minimum.

| Change (%) | Volume (Å³/atom) | Static energy | Static pressure (GPa) | Lowest mode (THz) | Mean (THz) | Phonons' free energy at 0 K | 300 K | 600 K | 900 K | In the fit |
| --- | --- | --- | --- | --- | --- | --- | --- | --- | --- | --- |
| −3.5 | 16.118 | 8.46 | 4.843 | 0.14 | 3.439 | 21.34 | −55.23 | −219.81 | −424.57 | yes |
| −2.0 | 16.369 | 2.66 | 2.617 | 0.14 | 3.311 | 20.54 | −58.44 | −226.09 | −433.96 | yes |
| −1.0 | 16.536 | 0.65 | 1.261 | 0.13 | 3.228 | 20.03 | −60.58 | −230.30 | −440.24 | yes |
| 0.0 | 16.703 | 0.00 | 0.000 | 0.13 | 3.147 | 19.52 | −62.74 | −234.56 | −446.61 | yes |
| 1.0 | 16.870 | 0.62 | −1.170 | 0.13 | 3.068 | 19.03 | −64.93 | −238.84 | −453.02 | yes |
| 2.0 | 17.037 | 2.41 | −2.254 | 0.13 | 2.992 | 18.56 | −67.09 | −243.11 | −459.39 | yes |
| 3.5 | 17.288 | 7.11 | −3.727 | 0.12 | 2.881 | 17.87 | −70.36 | −249.55 | −469.03 | yes |
| 5.0 | 17.538 | 13.97 | −5.022 | 0.12 | 2.776 | 17.22 | −73.64 | −256.02 | −478.71 | yes |
| 7.0 | 17.872 | 26.01 | −6.478 | 0.11 | 2.646 | 16.42 | −77.94 | −264.52 | −491.43 | yes |
| 9.5 | 18.290 | 44.80 | −7.857 | 0.10 | 2.504 | 15.53 | −83.27 | −275.08 | −507.24 | yes |

The static energy is fitted by a third-order Birch–Murnaghan curve, which gives the calculated pressures within 0.10 GPa, and the phonons' free energy by a parabola, which misses it at 300 K by at most 0.049 meV per atom. Their sum F is least at the equilibrium volume. There B = V·∂²F/∂V², α = (∂s/∂V)/B with s the entropy, and Cp = Cv + T·V·B·α².

| T (K) | Volume (Å³/atom) | B (GPa) | α volume (10⁻⁶/K) | The same to first order | Cp (J/(K mol of atoms)) |
| --- | --- | --- | --- | --- | --- |
| 0 | 16.7660 | 120.0 | 0.0 | 0.0 | 0.000 |
| 50 | 16.7784 | 118.9 | 33.1 | 32.1 | 13.616 |
| 75 | 16.7942 | 117.8 | 43.0 | 41.5 | 18.124 |
| 100 | 16.8137 | 116.7 | 48.6 | 46.5 | 20.670 |
| 125 | 16.8349 | 115.5 | 52.1 | 49.4 | 22.198 |
| 150 | 16.8577 | 114.3 | 54.5 | 51.2 | 23.185 |
| 200 | 16.9049 | 111.8 | 57.8 | 53.1 | 24.374 |
| 250 | 16.9549 | 109.3 | 60.1 | 54.0 | 25.093 |
| 300 | 17.0070 | 106.8 | 62.1 | 54.5 | 25.614 |
| 350 | 17.0607 | 104.2 | 64.1 | 54.9 | 26.046 |
| 400 | 17.1161 | 101.6 | 65.9 | 55.1 | 26.436 |
| 450 | 17.1736 | 99.0 | 67.9 | 55.2 | 26.810 |
| 500 | 17.2328 | 96.4 | 69.9 | 55.3 | 27.180 |
| 600 | 17.3571 | 91.0 | 74.2 | 55.5 | 27.950 |
| 700 | 17.4907 | 85.5 | 79.2 | 55.6 | 28.796 |
| 800 | 17.6345 | 79.8 | 84.9 | 55.6 | 29.762 |
| 900 | 17.7908 | 74.0 | 91.7 | 55.7 | 30.893 |
| 1000 | 17.9624 | 67.9 | 100.1 | none | 32.256 |

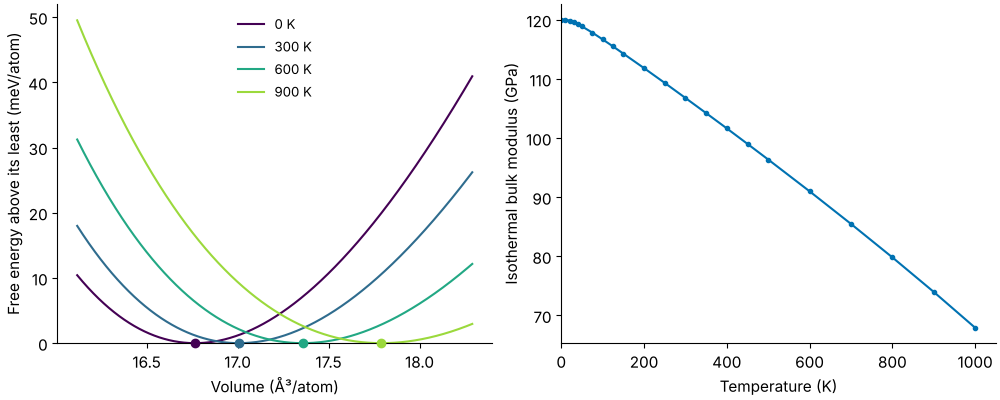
The fitted quasi-harmonic free energy of ordering F1-1 against volume, each curve measured from its own lowest value, with a dot on each minimum that lies inside the range (left). The bulk modulus is the curvature at the minimum (right).

#### Error bars

The first-order calculation was repeated with a supercell of 1080 atoms, a mesh of 6×4×4 and strains of ±1.0%. Its lowest mode is 0.21 THz. At 300 K the two runs give the following.

| Run | α along a (10⁻⁶/K) | along b | along c | α volume | γ = αBV/Cv | Static B (GPa) | Cp (J/(K mol of atoms)) | Entropy (J/(K mol of atoms)) |
| --- | --- | --- | --- | --- | --- | --- | --- | --- |
| Main | 15.35 | 17.15 | 23.17 | 54.55 | 2.74 | 121.53 | 25.42 | 45.79 |
| Repeated | 15.49 | 17.19 | 22.82 | 54.41 | 2.74 | 121.62 | 25.41 | 45.78 |

The fit over volume was repeated without an outer volume.

| Fit | B (GPa) | α volume (10⁻⁶/K) |
| --- | --- | --- |
| All volumes | 106.77 | 62.14 |
| Without the smallest | 107.57 | 61.88 |
| Without the largest | 106.67 | 62.31 |

The potential was tested against r²SCAN+rVV10 in a cell of 60 atoms of ordering F1-1, at rest and with every atom moved at random by about 0.06 Å along each axis, one way and then the opposite way. The part of the forces that changes sign is harmonic, and the part that keeps its sign is anharmonic.

| Part | DFT's rms force (eV/Å) | The potential's over DFT's, by least squares | Rms miss |
| --- | --- | --- | --- |
| Harmonic | 0.3829 | 0.99 | 5% |
| Anharmonic | 0.0809 | 0.98 | 5% |

Scaling each set of constants to match DFT gives a further row. The expansion goes as the cubic constants over the square of the harmonic ones, γ as their plain ratio, B as the harmonic ones, and the entropy as −1.5R times their logarithm.

| Value | Source | Arithmetic | Change |
| --- | --- | --- | --- |
| Volume expansion, first order (10⁻⁶/K) | supercell, mesh and strain | 54.41 − 54.55 | −0.14 |
| Volume expansion, first order (10⁻⁶/K) | the two theories | 62.14 − 54.55 | 7.59 |
| Volume expansion, first order (10⁻⁶/K) | the overall force ratio to DFT | 54.55 × (0.99²/0.98 − 1) | 0.01 |
| Volume expansion, quasi-harmonic over volume (10⁻⁶/K) | the two theories | 54.55 − 62.14 | −7.59 |
| Volume expansion, quasi-harmonic over volume (10⁻⁶/K) | the fit's range | 61.88 − 62.14 | −0.26 |
| Volume expansion, quasi-harmonic over volume (10⁻⁶/K) | the overall force ratio to DFT | 62.14 × (0.99²/0.98 − 1) | 0.01 |
| Grüneisen parameter, αBV/Cv | supercell, mesh and strain | 2.74 − 2.74 | 0.00 |
| Grüneisen parameter, αBV/Cv | the two theories | 7.59 × 0.0503, which is BV/Cv in 10⁶ K | 0.38 |
| Grüneisen parameter, αBV/Cv | the overall force ratio to DFT | 2.74 × (0.99/0.98 − 1) | 0.03 |
| Cp (J/(K mol of atoms)) | supercell, mesh and strain | 25.41 − 25.42 | −0.01 |
| Cp (J/(K mol of atoms)) | the expansion's bar | 2 × 7.59/54.55 × 1.12, which is Cp − Cv | 0.31 |
| Vibrational entropy (J/(K mol of atoms)) | supercell, mesh and strain | 45.78 − 45.79 | −0.01 |
| Vibrational entropy (J/(K mol of atoms)) | the overall force ratio to DFT | 1.5R × ln 0.99 | −0.13 |
| Static bulk modulus (GPa) | supercell, mesh and strain | 121.62 − 121.53 | 0.09 |
| Static bulk modulus (GPa) | the overall force ratio to DFT | 121.53 × (1/0.99 − 1) | 1.23 |
| Bulk modulus, quasi-harmonic over volume (GPa) | the fit's range | 107.57 − 106.77 | 0.80 |
| Bulk modulus, quasi-harmonic over volume (GPa) | the overall force ratio to DFT | 106.77 × (1/0.99 − 1) | 1.08 |

A value's bar is the root of the sum of the squares of its changes, and at least one in the last place that is printed.

### Ordering F1-554

The ordering (P1, 60 atoms) was taken from DFT and relaxed again in the learned potential, since phonons need a structure at rest in the forces that are used. Its volume went from 17.168 to 16.725 Å³ per atom, a change of −2.6%, and the furthest that an atom moved within the cell was 0.097 Å. The conventional cell is then a = 9.745, b = 10.306 and c = 10.584 Å, with α = 84.7°, β = 74.4° and γ = 78.8°.

The force constants come from moving each of the 60 atoms of the primitive cell by ±0.02 Å along three axes, in a supercell of 2700 atoms whose shortest repeat is 37.0 Å. On a mesh of 6×6×6 wave vectors, which avoids Γ, the frequencies reach 7.45 THz and average 3.13 THz. The lowest is 0.14 THz, so none is imaginary.

The mesh's modes are spread as follows, per atom of the crystal. Each mode is divided among the elements by their shares of its kinetic energy.

| Frequency (THz) | All | Na | Ag | Hg | Zn | Au | Tl |
| --- | --- | --- | --- | --- | --- | --- | --- |
| 0.00 to 0.25 | 0.0012 | 0.0000 | 0.0000 | 0.0001 | 0.0001 | 0.0009 | 0.0001 |
| 0.25 to 0.50 | 0.0077 | 0.0001 | 0.0003 | 0.0005 | 0.0006 | 0.0059 | 0.0004 |
| 0.50 to 0.74 | 0.0245 | 0.0002 | 0.0009 | 0.0019 | 0.0018 | 0.0185 | 0.0013 |
| 0.74 to 0.99 | 0.0498 | 0.0003 | 0.0017 | 0.0047 | 0.0031 | 0.0366 | 0.0034 |
| 0.99 to 1.24 | 0.0892 | 0.0005 | 0.0029 | 0.0094 | 0.0053 | 0.0640 | 0.0071 |
| 1.24 to 1.49 | 0.1702 | 0.0008 | 0.0056 | 0.0161 | 0.0095 | 0.1275 | 0.0108 |
| 1.49 to 1.74 | 0.2605 | 0.0009 | 0.0062 | 0.0164 | 0.0119 | 0.2156 | 0.0095 |
| 1.74 to 1.99 | 0.2910 | 0.0008 | 0.0063 | 0.0160 | 0.0102 | 0.2482 | 0.0096 |
| 1.99 to 2.23 | 0.2347 | 0.0008 | 0.0064 | 0.0152 | 0.0096 | 0.1918 | 0.0110 |
| 2.23 to 2.48 | 0.1944 | 0.0009 | 0.0079 | 0.0115 | 0.0113 | 0.1529 | 0.0099 |
| 2.48 to 2.73 | 0.1880 | 0.0013 | 0.0108 | 0.0086 | 0.0148 | 0.1467 | 0.0058 |
| 2.73 to 2.98 | 0.1597 | 0.0017 | 0.0090 | 0.0065 | 0.0130 | 0.1249 | 0.0046 |
| 2.98 to 3.23 | 0.1545 | 0.0011 | 0.0082 | 0.0073 | 0.0148 | 0.1180 | 0.0051 |
| 3.23 to 3.48 | 0.1292 | 0.0005 | 0.0063 | 0.0095 | 0.0148 | 0.0907 | 0.0074 |
| 3.48 to 3.72 | 0.0927 | 0.0003 | 0.0061 | 0.0095 | 0.0092 | 0.0624 | 0.0054 |
| 3.72 to 3.97 | 0.0852 | 0.0003 | 0.0164 | 0.0082 | 0.0277 | 0.0290 | 0.0036 |
| 3.97 to 4.22 | 0.0779 | 0.0003 | 0.0267 | 0.0033 | 0.0219 | 0.0240 | 0.0017 |
| 4.22 to 4.47 | 0.0923 | 0.0003 | 0.0234 | 0.0038 | 0.0401 | 0.0225 | 0.0023 |
| 4.47 to 4.72 | 0.0863 | 0.0003 | 0.0023 | 0.0003 | 0.0595 | 0.0236 | 0.0002 |
| 4.72 to 4.96 | 0.1068 | 0.0003 | 0.0009 | 0.0002 | 0.0789 | 0.0262 | 0.0001 |
| 4.96 to 5.21 | 0.1373 | 0.0010 | 0.0005 | 0.0002 | 0.1074 | 0.0280 | 0.0002 |
| 5.21 to 5.46 | 0.1594 | 0.0287 | 0.0003 | 0.0001 | 0.1018 | 0.0284 | 0.0001 |
| 5.46 to 5.71 | 0.0406 | 0.0004 | 0.0000 | 0.0000 | 0.0325 | 0.0076 | 0.0000 |
| 6.21 to 6.45 | 0.0333 | 0.0310 | 0.0000 | 0.0000 | 0.0002 | 0.0021 | 0.0000 |
| 6.45 to 6.70 | 0.0167 | 0.0157 | 0.0000 | 0.0000 | 0.0001 | 0.0009 | 0.0000 |
| 6.70 to 6.95 | 0.0333 | 0.0317 | 0.0003 | 0.0000 | 0.0000 | 0.0012 | 0.0001 |
| 6.95 to 7.20 | 0.0167 | 0.0155 | 0.0003 | 0.0003 | 0.0000 | 0.0003 | 0.0001 |
| 7.20 to 7.45 | 0.0667 | 0.0641 | 0.0004 | 0.0004 | 0.0000 | 0.0013 | 0.0005 |

#### Heat capacity and entropy

With x = hν/kT, a mode adds k·x²eˣ/(eˣ − 1)² to the heat capacity, k[x/(eˣ − 1) − ln(1 − e⁻ˣ)] to the entropy, and hν/2 + kT ln(1 − e⁻ˣ) to the free energy. These are averaged over the mesh, and given per atom. The mean square frequency is 12.34 THz², which corresponds to a Debye temperature of (h/k)·√(5⟨ν²⟩/3) = 218 K.

| T (K) | Free energy (meV) | Energy (meV) | Entropy (k) | Cv (k) | Cv (J/(g K)) |
| --- | --- | --- | --- | --- | --- |
| 0 | 19.42 | 19.42 | 0.0000 | 0.0000 | 0.0000 |
| 30 | 19.10 | 20.21 | 0.4280 | 0.8916 | 0.0478 |
| 40 | 18.60 | 21.15 | 0.7408 | 1.2892 | 0.0691 |
| 50 | 17.82 | 22.41 | 1.0644 | 1.6105 | 0.0864 |
| 75 | 14.69 | 26.51 | 1.8296 | 2.1467 | 0.1151 |
| 100 | 10.01 | 31.49 | 2.4918 | 2.4425 | 0.1310 |
| 125 | 4.02 | 36.95 | 3.0568 | 2.6137 | 0.1402 |
| 150 | −3.10 | 42.70 | 3.5434 | 2.7190 | 0.1458 |
| 200 | −20.16 | 54.70 | 4.3435 | 2.8340 | 0.1520 |
| 250 | −40.30 | 67.04 | 4.9827 | 2.8912 | 0.1551 |
| 300 | −62.94 | 79.58 | 5.5129 | 2.9235 | 0.1568 |
| 350 | −87.70 | 92.22 | 5.9652 | 2.9433 | 0.1579 |
| 400 | −114.26 | 104.93 | 6.3591 | 2.9564 | 0.1586 |
| 450 | −142.43 | 117.69 | 6.7079 | 2.9654 | 0.1590 |
| 500 | −172.02 | 130.48 | 7.0207 | 2.9719 | 0.1594 |
| 600 | −234.92 | 156.13 | 7.5633 | 2.9804 | 0.1598 |
| 700 | −302.13 | 181.84 | 8.0232 | 2.9856 | 0.1601 |
| 800 | −373.03 | 207.58 | 8.4221 | 2.9890 | 0.1603 |
| 900 | −447.15 | 233.35 | 8.7743 | 2.9913 | 0.1604 |
| 1000 | −524.14 | 259.13 | 9.0895 | 2.9929 | 0.1605 |

#### Stiffness

The cell was strained by ±0.6% in each of the six Voigt directions, with shears as engineering strains, and its atoms were relaxed each time. x, y and z are the Cartesian axes in which the conventional cell's unit vectors are a = (1.000, 0.008, −0.004), b = (0.187, 0.982, −0.008), c = (0.272, 0.050, 0.961). Stresses are in GPa, and positive in tension.

| Strain | xx | yy | zz | yz | xz | xy | Energy (meV/atom) | Largest shift (Å) |
| --- | --- | --- | --- | --- | --- | --- | --- | --- |
| +xx | 0.972 | 0.575 | 0.559 | 0.046 | 0.062 | −0.033 | 0.309 | 0.013 |
| −xx | −1.037 | −0.605 | −0.586 | −0.054 | −0.065 | 0.033 | 0.323 | 0.012 |
| +yy | 0.578 | 0.978 | 0.651 | 0.000 | 0.008 | 0.064 | 0.311 | 0.009 |
| −yy | −0.601 | −1.045 | −0.683 | 0.005 | −0.006 | −0.076 | 0.325 | 0.008 |
| +zz | 0.561 | 0.650 | 0.937 | 0.024 | −0.049 | −0.019 | 0.298 | 0.018 |
| −zz | −0.584 | −0.684 | −0.997 | −0.020 | 0.059 | 0.020 | 0.311 | 0.018 |
| +yz | 0.047 | −0.008 | 0.017 | 0.221 | −0.020 | 0.005 | 0.071 | 0.005 |
| −yz | −0.053 | −0.004 | −0.027 | −0.227 | 0.019 | −0.004 | 0.072 | 0.005 |
| +xz | 0.058 | 0.005 | −0.057 | −0.019 | 0.136 | 0.044 | 0.044 | 0.008 |
| −xz | −0.069 | −0.010 | 0.051 | 0.021 | −0.138 | −0.043 | 0.045 | 0.008 |
| +xy | −0.039 | 0.067 | −0.022 | 0.006 | 0.042 | 0.142 | 0.046 | 0.008 |
| −xy | 0.028 | −0.072 | 0.017 | −0.004 | −0.044 | −0.142 | 0.046 | 0.008 |

Each column of the stiffness is the difference between two such stresses over 0.012. So C₁₁ = (0.972 − (−1.037))/0.012 = 167.4 GPa. Making the matrix symmetric and giving it the relaxed structure's symmetry changes no entry by more than 0.1 GPa.

| C (GPa) | xx | yy | zz | yz | xz | xy |
| --- | --- | --- | --- | --- | --- | --- |
| xx | 167.4 | 98.3 | 95.4 | 8.3 | 10.6 | −5.5 |
| yy | 98.3 | 168.6 | 111.2 | −0.3 | 1.2 | 11.6 |
| zz | 95.4 | 111.2 | 161.2 | 3.7 | −9.0 | −3.3 |
| yz | 8.3 | −0.3 | 3.7 | 37.4 | −3.3 | 0.8 |
| xz | 10.6 | 1.2 | −9.0 | −3.3 | 22.9 | 7.2 |
| xy | −5.5 | 11.6 | −3.3 | 0.8 | 7.2 | 23.7 |

Its least eigenvalue is 12.1 GPa, so it resists every strain. Its inverse is the compliance S, and one over the sum of S's upper left nine entries is the static bulk modulus under even pressure, 122.1 GPa.

#### Grüneisen parameters

The force constants were calculated again in each of the twelve strained cells. A mode with eigenvector e and angular frequency ω then has γᵢ = −⟨e|∂D/∂εᵢ|e⟩/(2ω²) = −∂ln ω/∂εᵢ, where D is the dynamical matrix, and its volume parameter is the mean of γ along x, y and z. The optical modes at Γ are these. Modes within 0.005 THz share their mean. No separate long-range electric term is added to the phonons, so the splitting of longitudinal from transverse optical modes is missing at Γ and rough near it.

| Mode | THz | Mostly | γ xx | γ yy | γ zz | γ volume |
| --- | --- | --- | --- | --- | --- | --- |
| 4 | 0.92 | Au 70% | 7.54 | 3.31 | 4.64 | 5.16 |
| 5 | 0.98 | Au 73% | 2.76 | 2.52 | 4.91 | 3.40 |
| 6 | 1.01 | Au 77% | 2.16 | 2.67 | 4.94 | 3.26 |
| 7 | 1.09 | Au 77% | 5.48 | 2.01 | 2.80 | 3.43 |
| 8 | 1.18 | Au 60% | 3.79 | 4.20 | 4.06 | 4.02 |
| 9 | 1.21 | Au 73% | 2.84 | 3.49 | 3.57 | 3.30 |
| 10 | 1.24 | Au 68% | 3.49 | 3.00 | 2.90 | 3.13 |
| 11 | 1.26 | Au 66% | 3.46 | 3.75 | 3.46 | 3.56 |
| 12 | 1.26 | Au 52% | 3.46 | 3.75 | 3.46 | 3.56 |
| 13 | 1.28 | Au 77% | 3.42 | 3.12 | 3.49 | 3.34 |
| 14 | 1.31 | Au 61% | 3.67 | 3.96 | 4.94 | 4.19 |
| 15 | 1.34 | Au 76% | 3.35 | 2.74 | 3.16 | 3.08 |
| 16 | 1.35 | Au 70% | 2.90 | 3.32 | 2.76 | 3.00 |
| 17 | 1.37 | Au 82% | 3.07 | 2.75 | 3.08 | 2.97 |
| 18 | 1.41 | Au 79% | 3.39 | 3.35 | 2.71 | 3.15 |
| 19 | 1.42 | Au 76% | 2.76 | 3.63 | 2.63 | 3.00 |
| 20 | 1.43 | Au 79% | 3.45 | 2.95 | 3.15 | 3.18 |
| 21 | 1.45 | Au 82% | 3.04 | 2.40 | 3.17 | 2.87 |
| 22 | 1.48 | Au 85% | 1.62 | 3.51 | 2.31 | 2.48 |
| 23 | 1.49 | Au 87% | 3.25 | 2.53 | 2.94 | 2.90 |
| 24 | 1.52 | Au 85% | 3.47 | 3.17 | 2.62 | 3.09 |
| 25 | 1.53 | Au 81% | 2.85 | 3.02 | 2.65 | 2.84 |
| 26 | 1.56 | Au 74% | 2.55 | 2.37 | 3.25 | 2.72 |
| 27 | 1.58 | Au 83% | 2.82 | 2.81 | 3.52 | 3.05 |
| 28 | 1.59 | Au 81% | 3.51 | 2.72 | 2.64 | 2.95 |
| 29 | 1.60 | Au 91% | 3.10 | 3.33 | 2.52 | 2.98 |
| 30 | 1.61 | Au 83% | 2.94 | 2.71 | 2.47 | 2.71 |
| 31 | 1.63 | Au 88% | 3.69 | 2.22 | 3.00 | 2.97 |
| 32 | 1.63 | Au 72% | 2.86 | 2.86 | 3.56 | 3.09 |
| 33 | 1.66 | Au 88% | 2.76 | 3.41 | 2.96 | 3.04 |
| 34 | 1.67 | Au 85% | 3.25 | 2.21 | 3.18 | 2.88 |
| 35 | 1.68 | Au 83% | 2.21 | 2.94 | 3.55 | 2.90 |
| 36 | 1.72 | Au 89% | 3.55 | 3.41 | 3.03 | 3.33 |
| 37 | 1.73 | Au 89% | 2.65 | 3.30 | 2.58 | 2.85 |
| 38 | 1.74 | Au 91% | 2.73 | 3.32 | 2.39 | 2.81 |
| 39 | 1.76 | Au 92% | 2.86 | 3.15 | 2.90 | 2.97 |
| 40 | 1.77 | Au 88% | 3.07 | 2.93 | 2.71 | 2.90 |
| 41 | 1.79 | Au 89% | 2.72 | 3.54 | 2.67 | 2.98 |
| 42 | 1.80 | Au 90% | 2.57 | 2.84 | 3.02 | 2.81 |
| 43 | 1.82 | Au 91% | 3.52 | 3.27 | 2.43 | 3.08 |
| 44 | 1.83 | Au 86% | 3.08 | 3.11 | 2.38 | 2.86 |
| 45 | 1.84 | Au 88% | 2.86 | 2.24 | 2.74 | 2.62 |
| 46 | 1.86 | Au 92% | 2.39 | 2.39 | 2.55 | 2.44 |
| 47 | 1.86 | Au 84% | 2.55 | 2.59 | 2.74 | 2.63 |
| 48 | 1.89 | Au 85% | 2.72 | 3.14 | 2.33 | 2.73 |
| 49 | 1.90 | Au 89% | 2.72 | 3.14 | 2.33 | 2.73 |
| 50 | 1.91 | Au 87% | 2.65 | 2.78 | 2.38 | 2.60 |
| 51 | 1.93 | Au 90% | 2.94 | 2.77 | 2.01 | 2.58 |
| 52 | 1.94 | Au 81% | 2.96 | 2.82 | 2.44 | 2.74 |
| 53 | 1.95 | Au 89% | 2.80 | 2.97 | 2.28 | 2.68 |
| 54 | 1.97 | Au 88% | 2.08 | 4.02 | 2.94 | 3.01 |
| 55 | 1.99 | Au 78% | 2.63 | 3.52 | 3.15 | 3.10 |
| 56 | 2.01 | Au 72% | 3.30 | 2.93 | 2.75 | 2.99 |
| 57 | 2.03 | Au 78% | 2.64 | 3.23 | 2.97 | 2.95 |
| 58 | 2.04 | Au 74% | 3.10 | 2.66 | 2.43 | 2.73 |
| 59 | 2.06 | Au 80% | 2.45 | 3.44 | 3.03 | 2.97 |
| 60 | 2.10 | Au 84% | 3.37 | 2.40 | 2.70 | 2.82 |
| 61 | 2.10 | Au 65% | 3.37 | 2.40 | 2.70 | 2.82 |
| 62 | 2.13 | Au 79% | 3.53 | 2.92 | 3.19 | 3.21 |
| 63 | 2.15 | Au 78% | 2.91 | 3.36 | 3.00 | 3.09 |
| 64 | 2.21 | Au 80% | 3.89 | 3.25 | 3.06 | 3.40 |
| 65 | 2.22 | Au 79% | 3.69 | 3.06 | 3.26 | 3.34 |
| 66 | 2.23 | Au 79% | 3.22 | 3.24 | 2.59 | 3.02 |
| 67 | 2.26 | Au 78% | 2.34 | 4.05 | 3.63 | 3.34 |
| 68 | 2.27 | Au 73% | 2.26 | 4.05 | 3.62 | 3.31 |
| 69 | 2.29 | Au 72% | 3.07 | 2.86 | 3.13 | 3.02 |
| 70 | 2.30 | Au 80% | 3.15 | 2.70 | 3.28 | 3.04 |
| 71 | 2.31 | Au 74% | 2.94 | 3.19 | 3.10 | 3.08 |
| 72 | 2.34 | Au 76% | 2.99 | 2.93 | 3.11 | 3.01 |
| 73 | 2.36 | Au 85% | 2.08 | 3.68 | 3.92 | 3.23 |
| 74 | 2.39 | Au 79% | 2.57 | 3.65 | 3.22 | 3.15 |
| 75 | 2.40 | Au 76% | 2.64 | 3.09 | 3.19 | 2.98 |
| 76 | 2.42 | Au 87% | 3.89 | 3.21 | 2.66 | 3.25 |
| 77 | 2.43 | Au 85% | 3.56 | 3.18 | 3.26 | 3.34 |
| 78 | 2.47 | Au 94% | 2.94 | 2.80 | 3.35 | 3.03 |
| 79 | 2.50 | Au 95% | 2.86 | 3.37 | 2.63 | 2.95 |
| 80 | 2.52 | Au 71% | 2.35 | 3.63 | 3.27 | 3.08 |
| 81 | 2.54 | Au 76% | 2.23 | 3.85 | 3.18 | 3.09 |
| 82 | 2.56 | Au 84% | 3.19 | 2.98 | 3.17 | 3.11 |
| 83 | 2.58 | Au 72% | 2.51 | 3.11 | 3.45 | 3.02 |
| 84 | 2.59 | Au 84% | 2.45 | 3.53 | 3.56 | 3.18 |
| 85 | 2.61 | Au 73% | 2.39 | 3.56 | 3.19 | 3.05 |
| 86 | 2.62 | Au 75% | 3.43 | 2.72 | 2.88 | 3.01 |
| 87 | 2.64 | Au 78% | 1.98 | 3.60 | 3.08 | 2.89 |
| 88 | 2.66 | Au 68% | 2.11 | 3.25 | 3.00 | 2.79 |
| 89 | 2.68 | Au 83% | 1.80 | 3.58 | 3.61 | 3.00 |
| 90 | 2.70 | Au 70% | 3.07 | 2.60 | 2.97 | 2.88 |
| 91 | 2.71 | Au 84% | 2.71 | 3.07 | 2.92 | 2.90 |
| 92 | 2.75 | Au 82% | 3.16 | 3.07 | 3.00 | 3.08 |
| 93 | 2.77 | Au 85% | 2.85 | 2.85 | 3.23 | 2.98 |
| 94 | 2.80 | Au 86% | 2.29 | 2.79 | 3.48 | 2.85 |
| 95 | 2.81 | Au 82% | 2.18 | 3.02 | 3.22 | 2.81 |
| 96 | 2.83 | Au 83% | 2.72 | 3.40 | 3.08 | 3.06 |
| 97 | 2.87 | Au 77% | 2.39 | 3.06 | 3.44 | 2.96 |
| 98 | 2.89 | Au 75% | 3.44 | 3.01 | 2.81 | 3.09 |
| 99 | 2.95 | Au 75% | 2.80 | 3.45 | 2.65 | 2.97 |
| 100 | 2.96 | Au 78% | 3.62 | 2.54 | 2.36 | 2.84 |
| 101 | 3.00 | Au 76% | 3.10 | 2.94 | 2.84 | 2.96 |
| 102 | 3.05 | Au 83% | 3.12 | 3.26 | 2.35 | 2.91 |
| 103 | 3.07 | Au 80% | 2.73 | 2.98 | 2.86 | 2.86 |
| 104 | 3.09 | Au 78% | 2.58 | 2.94 | 3.21 | 2.91 |
| 105 | 3.12 | Au 76% | 2.86 | 3.00 | 3.04 | 2.97 |
| 106 | 3.13 | Au 70% | 2.52 | 2.55 | 3.50 | 2.86 |
| 107 | 3.17 | Au 76% | 2.57 | 3.11 | 2.92 | 2.87 |
| 108 | 3.19 | Au 85% | 2.38 | 3.30 | 3.23 | 2.97 |
| 109 | 3.22 | Au 68% | 3.10 | 3.05 | 3.01 | 3.05 |
| 110 | 3.24 | Au 70% | 2.78 | 2.93 | 2.82 | 2.85 |
| 111 | 3.26 | Au 72% | 2.46 | 3.15 | 2.96 | 2.86 |
| 112 | 3.29 | Au 67% | 3.39 | 2.32 | 2.80 | 2.84 |
| 113 | 3.32 | Au 73% | 2.71 | 2.70 | 3.03 | 2.82 |
| 114 | 3.35 | Au 71% | 2.98 | 2.61 | 2.82 | 2.80 |
| 115 | 3.37 | Au 71% | 2.62 | 2.94 | 3.25 | 2.94 |
| 116 | 3.43 | Au 67% | 3.42 | 2.61 | 2.80 | 2.94 |
| 117 | 3.45 | Au 57% | 2.67 | 3.37 | 3.04 | 3.03 |
| 118 | 3.49 | Au 72% | 2.18 | 3.06 | 2.89 | 2.71 |
| 119 | 3.52 | Au 80% | 2.54 | 2.66 | 2.89 | 2.70 |
| 120 | 3.53 | Au 76% | 2.66 | 2.94 | 2.80 | 2.80 |
| 121 | 3.57 | Au 75% | 2.80 | 2.38 | 3.29 | 2.82 |
| 122 | 3.63 | Au 61% | 2.58 | 3.18 | 2.92 | 2.89 |
| 123 | 3.65 | Au 69% | 3.15 | 2.62 | 2.70 | 2.83 |
| 124 | 3.80 | Au 41% | 2.14 | 3.10 | 2.93 | 2.72 |
| 125 | 3.83 | Zn 87% | 2.78 | 2.17 | 2.30 | 2.42 |
| 126 | 3.84 | Au 43% | 2.78 | 2.17 | 2.30 | 2.42 |
| 127 | 3.87 | Zn 76% | 2.49 | 1.77 | 2.22 | 2.16 |
| 128 | 3.93 | Ag 39% | 3.79 | 2.10 | 1.88 | 2.59 |
| 129 | 3.97 | Au 39% | 2.34 | 2.76 | 2.81 | 2.64 |
| 130 | 4.06 | Ag 47% | 2.48 | 2.60 | 2.89 | 2.66 |
| 131 | 4.14 | Ag 59% | 2.70 | 2.46 | 2.50 | 2.55 |
| 132 | 4.19 | Ag 47% | 1.98 | 2.92 | 2.58 | 2.49 |
| 133 | 4.27 | Zn 44% | 2.17 | 2.69 | 2.16 | 2.34 |
| 134 | 4.32 | Zn 57% | 2.44 | 2.27 | 2.03 | 2.25 |
| 135 | 4.34 | Zn 51% | 2.22 | 2.19 | 2.30 | 2.23 |
| 136 | 4.38 | Zn 56% | 2.45 | 1.91 | 2.21 | 2.19 |
| 137 | 4.40 | Zn 55% | 2.31 | 2.13 | 2.37 | 2.27 |
| 138 | 4.40 | Zn 69% | 2.31 | 2.13 | 2.37 | 2.27 |
| 139 | 4.44 | Zn 72% | 2.07 | 2.16 | 1.92 | 2.05 |
| 140 | 4.45 | Zn 54% | 2.13 | 2.26 | 2.15 | 2.18 |
| 141 | 4.48 | Zn 50% | 2.26 | 2.47 | 2.14 | 2.29 |
| 142 | 4.64 | Zn 72% | 2.20 | 2.77 | 1.38 | 2.11 |
| 143 | 4.66 | Zn 71% | 2.03 | 2.79 | 1.79 | 2.20 |
| 144 | 4.69 | Zn 68% | 2.04 | 2.56 | 1.81 | 2.14 |
| 145 | 4.76 | Zn 66% | 2.52 | 2.46 | 1.97 | 2.32 |
| 146 | 4.79 | Zn 73% | 2.26 | 2.59 | 1.79 | 2.22 |
| 147 | 4.82 | Zn 73% | 2.09 | 2.78 | 1.67 | 2.18 |
| 148 | 4.91 | Zn 77% | 1.85 | 2.98 | 1.72 | 2.19 |
| 149 | 4.93 | Zn 78% | 2.10 | 2.90 | 1.77 | 2.26 |
| 150 | 4.97 | Zn 76% | 2.07 | 2.60 | 1.61 | 2.09 |
| 151 | 5.00 | Zn 82% | 3.14 | 1.79 | 1.32 | 2.09 |
| 152 | 5.03 | Zn 78% | 1.76 | 2.65 | 2.04 | 2.15 |
| 153 | 5.04 | Zn 77% | 2.09 | 2.36 | 1.85 | 2.10 |
| 154 | 5.07 | Zn 78% | 2.10 | 2.13 | 2.11 | 2.11 |
| 155 | 5.08 | Zn 80% | 2.42 | 2.10 | 1.66 | 2.06 |
| 156 | 5.12 | Zn 78% | 2.47 | 2.04 | 1.59 | 2.03 |
| 157 | 5.15 | Zn 79% | 2.54 | 1.96 | 1.80 | 2.10 |
| 158 | 5.17 | Zn 78% | 2.57 | 1.91 | 1.57 | 2.01 |
| 159 | 5.23 | Zn 78% | 1.48 | 1.98 | 2.39 | 1.95 |
| 160 | 5.26 | Zn 76% | 2.41 | 1.64 | 1.71 | 1.92 |
| 161 | 5.28 | Zn 71% | 2.20 | 1.80 | 2.00 | 2.00 |
| 162 | 5.29 | Zn 69% | 2.20 | 1.80 | 2.00 | 2.00 |
| 163 | 5.31 | Zn 71% | 2.29 | 1.73 | 1.84 | 1.95 |
| 164 | 5.34 | Zn 74% | 1.75 | 1.94 | 2.05 | 1.91 |
| 165 | 5.35 | Na 44% | 1.64 | 1.86 | 2.14 | 1.88 |
| 166 | 5.36 | Na 50% | 1.72 | 1.51 | 2.38 | 1.87 |
| 167 | 5.42 | Zn 50% | 1.79 | 1.61 | 2.19 | 1.86 |
| 168 | 5.48 | Zn 76% | 1.88 | 2.01 | 2.17 | 2.02 |
| 169 | 5.51 | Zn 81% | 2.16 | 1.79 | 1.62 | 1.85 |
| 170 | 5.54 | Zn 82% | 1.95 | 1.79 | 1.67 | 1.80 |
| 171 | 6.30 | Na 93% | 2.78 | 2.09 | 2.43 | 2.43 |
| 172 | 6.36 | Na 93% | 2.66 | 1.97 | 2.51 | 2.38 |
| 173 | 6.66 | Na 94% | 2.51 | 2.78 | 1.92 | 2.40 |
| 174 | 6.76 | Na 94% | 2.30 | 2.73 | 1.95 | 2.33 |
| 175 | 6.92 | Na 96% | 2.20 | 1.69 | 2.06 | 1.98 |
| 176 | 6.97 | Na 93% | 2.24 | 1.73 | 1.89 | 1.95 |
| 177 | 7.30 | Na 97% | 1.65 | 1.80 | 1.73 | 1.73 |
| 178 | 7.31 | Na 97% | 1.58 | 1.79 | 1.57 | 1.65 |
| 179 | 7.35 | Na 96% | 1.88 | 1.81 | 1.46 | 1.72 |
| 180 | 7.45 | Na 95% | 2.20 | 1.55 | 1.89 | 1.88 |

Over the whole mesh, with the branches numbered by frequency at each wave vector:

| Branch | Range (THz) | Mean γ | Its standard deviation | Heat capacity at 300 K (k) | Mostly |
| --- | --- | --- | --- | --- | --- |
| 1 | 0.14 to 0.81 | 3.02 | 0.48 | 0.999 | Au 75% |
| 2 | 0.18 to 0.89 | 3.31 | 0.35 | 0.999 | Au 75% |
| 3 | 0.40 to 0.94 | 3.36 | 0.51 | 0.999 | Au 74% |
| 4 | 0.77 to 1.01 | 3.58 | 0.46 | 0.998 | Au 73% |
| 5 | 0.82 to 1.06 | 3.50 | 0.44 | 0.998 | Au 72% |
| 6 | 0.92 to 1.11 | 3.44 | 0.34 | 0.998 | Au 72% |
| 7 | 0.95 to 1.16 | 3.33 | 0.37 | 0.998 | Au 72% |
| 8 | 0.97 to 1.21 | 3.28 | 0.35 | 0.997 | Au 73% |
| 9 | 1.08 to 1.25 | 3.36 | 0.32 | 0.997 | Au 71% |
| 10 | 1.12 to 1.28 | 3.34 | 0.24 | 0.997 | Au 71% |
| 11 | 1.19 to 1.30 | 3.29 | 0.26 | 0.997 | Au 72% |
| 12 | 1.23 to 1.33 | 3.24 | 0.26 | 0.997 | Au 72% |
| 13 | 1.25 to 1.36 | 3.18 | 0.25 | 0.996 | Au 73% |
| 14 | 1.29 to 1.38 | 3.14 | 0.21 | 0.996 | Au 73% |
| 15 | 1.31 to 1.40 | 3.15 | 0.25 | 0.996 | Au 75% |
| 16 | 1.32 to 1.43 | 3.11 | 0.21 | 0.996 | Au 76% |
| 17 | 1.36 to 1.45 | 3.08 | 0.19 | 0.996 | Au 76% |
| 18 | 1.38 to 1.47 | 3.10 | 0.19 | 0.996 | Au 77% |
| 19 | 1.41 to 1.49 | 3.10 | 0.16 | 0.996 | Au 76% |
| 20 | 1.43 to 1.51 | 3.05 | 0.18 | 0.995 | Au 77% |
| 21 | 1.45 to 1.54 | 3.02 | 0.17 | 0.995 | Au 78% |
| 22 | 1.46 to 1.55 | 3.02 | 0.15 | 0.995 | Au 78% |
| 23 | 1.48 to 1.57 | 2.96 | 0.15 | 0.995 | Au 79% |
| 24 | 1.50 to 1.59 | 2.98 | 0.18 | 0.995 | Au 80% |
| 25 | 1.52 to 1.60 | 2.97 | 0.19 | 0.995 | Au 81% |
| 26 | 1.54 to 1.63 | 2.93 | 0.16 | 0.995 | Au 82% |
| 27 | 1.56 to 1.64 | 2.92 | 0.18 | 0.995 | Au 83% |
| 28 | 1.57 to 1.65 | 2.94 | 0.20 | 0.994 | Au 83% |
| 29 | 1.59 to 1.67 | 2.99 | 0.18 | 0.994 | Au 84% |
| 30 | 1.60 to 1.68 | 2.96 | 0.15 | 0.994 | Au 84% |
| 31 | 1.62 to 1.70 | 2.95 | 0.16 | 0.994 | Au 84% |
| 32 | 1.64 to 1.70 | 2.96 | 0.14 | 0.994 | Au 85% |
| 33 | 1.66 to 1.72 | 2.97 | 0.15 | 0.994 | Au 85% |
| 34 | 1.66 to 1.73 | 2.95 | 0.15 | 0.994 | Au 85% |
| 35 | 1.68 to 1.74 | 2.93 | 0.14 | 0.994 | Au 85% |
| 36 | 1.70 to 1.76 | 2.90 | 0.15 | 0.994 | Au 86% |
| 37 | 1.71 to 1.77 | 2.88 | 0.16 | 0.994 | Au 86% |
| 38 | 1.72 to 1.79 | 2.89 | 0.15 | 0.993 | Au 86% |
| 39 | 1.74 to 1.80 | 2.88 | 0.13 | 0.993 | Au 86% |
| 40 | 1.75 to 1.81 | 2.88 | 0.16 | 0.993 | Au 86% |
| 41 | 1.76 to 1.83 | 2.83 | 0.13 | 0.993 | Au 86% |
| 42 | 1.77 to 1.84 | 2.82 | 0.13 | 0.993 | Au 85% |
| 43 | 1.79 to 1.85 | 2.84 | 0.14 | 0.993 | Au 85% |
| 44 | 1.81 to 1.86 | 2.82 | 0.15 | 0.993 | Au 85% |
| 45 | 1.82 to 1.88 | 2.83 | 0.16 | 0.993 | Au 85% |
| 46 | 1.83 to 1.89 | 2.81 | 0.14 | 0.993 | Au 85% |
| 47 | 1.85 to 1.91 | 2.84 | 0.14 | 0.993 | Au 85% |
| 48 | 1.87 to 1.93 | 2.83 | 0.15 | 0.992 | Au 85% |
| 49 | 1.87 to 1.94 | 2.85 | 0.13 | 0.992 | Au 85% |
| 50 | 1.90 to 1.95 | 2.84 | 0.12 | 0.992 | Au 86% |
| 51 | 1.91 to 1.97 | 2.89 | 0.13 | 0.992 | Au 85% |
| 52 | 1.93 to 1.98 | 2.89 | 0.15 | 0.992 | Au 85% |
| 53 | 1.95 to 2.00 | 2.90 | 0.13 | 0.992 | Au 85% |
| 54 | 1.95 to 2.01 | 2.94 | 0.14 | 0.992 | Au 84% |
| 55 | 1.97 to 2.03 | 2.94 | 0.13 | 0.992 | Au 83% |
| 56 | 1.98 to 2.04 | 2.95 | 0.11 | 0.991 | Au 83% |
| 57 | 2.00 to 2.05 | 2.94 | 0.10 | 0.991 | Au 82% |
| 58 | 2.02 to 2.07 | 2.95 | 0.11 | 0.991 | Au 83% |
| 59 | 2.03 to 2.09 | 2.97 | 0.12 | 0.991 | Au 83% |
| 60 | 2.04 to 2.10 | 2.95 | 0.11 | 0.991 | Au 83% |
| 61 | 2.06 to 2.12 | 2.95 | 0.12 | 0.991 | Au 83% |
| 62 | 2.09 to 2.14 | 2.98 | 0.12 | 0.991 | Au 82% |
| 63 | 2.10 to 2.16 | 3.01 | 0.12 | 0.990 | Au 81% |
| 64 | 2.12 to 2.19 | 3.02 | 0.15 | 0.990 | Au 81% |
| 65 | 2.13 to 2.21 | 3.03 | 0.11 | 0.990 | Au 79% |
| 66 | 2.16 to 2.24 | 3.04 | 0.12 | 0.990 | Au 80% |
| 67 | 2.17 to 2.26 | 3.04 | 0.13 | 0.990 | Au 79% |
| 68 | 2.19 to 2.27 | 3.06 | 0.11 | 0.989 | Au 80% |
| 69 | 2.21 to 2.29 | 3.06 | 0.10 | 0.989 | Au 79% |
| 70 | 2.23 to 2.31 | 3.06 | 0.09 | 0.989 | Au 78% |
| 71 | 2.25 to 2.32 | 3.08 | 0.10 | 0.989 | Au 78% |
| 72 | 2.27 to 2.34 | 3.06 | 0.10 | 0.989 | Au 79% |
| 73 | 2.29 to 2.36 | 3.08 | 0.10 | 0.989 | Au 79% |
| 74 | 2.32 to 2.39 | 3.10 | 0.10 | 0.988 | Au 79% |
| 75 | 2.33 to 2.41 | 3.11 | 0.10 | 0.988 | Au 78% |
| 76 | 2.36 to 2.43 | 3.09 | 0.09 | 0.988 | Au 79% |
| 77 | 2.38 to 2.45 | 3.12 | 0.09 | 0.988 | Au 79% |
| 78 | 2.39 to 2.47 | 3.11 | 0.10 | 0.987 | Au 79% |
| 79 | 2.41 to 2.50 | 3.11 | 0.08 | 0.987 | Au 78% |
| 80 | 2.44 to 2.52 | 3.09 | 0.10 | 0.987 | Au 78% |
| 81 | 2.47 to 2.54 | 3.07 | 0.08 | 0.987 | Au 78% |
| 82 | 2.50 to 2.57 | 3.07 | 0.08 | 0.986 | Au 78% |
| 83 | 2.52 to 2.59 | 3.06 | 0.09 | 0.986 | Au 78% |
| 84 | 2.55 to 2.61 | 3.05 | 0.08 | 0.986 | Au 78% |
| 85 | 2.57 to 2.63 | 3.05 | 0.08 | 0.986 | Au 77% |
| 86 | 2.59 to 2.65 | 3.01 | 0.08 | 0.986 | Au 77% |
| 87 | 2.61 to 2.66 | 3.02 | 0.10 | 0.985 | Au 78% |
| 88 | 2.63 to 2.69 | 3.01 | 0.08 | 0.985 | Au 78% |
| 89 | 2.66 to 2.71 | 3.00 | 0.08 | 0.985 | Au 79% |
| 90 | 2.68 to 2.73 | 2.99 | 0.08 | 0.985 | Au 79% |
| 91 | 2.69 to 2.75 | 3.02 | 0.09 | 0.984 | Au 78% |
| 92 | 2.72 to 2.78 | 3.01 | 0.08 | 0.984 | Au 80% |
| 93 | 2.74 to 2.81 | 3.01 | 0.09 | 0.984 | Au 79% |
| 94 | 2.76 to 2.83 | 2.99 | 0.06 | 0.984 | Au 79% |
| 95 | 2.79 to 2.85 | 2.99 | 0.07 | 0.983 | Au 79% |
| 96 | 2.82 to 2.88 | 2.97 | 0.06 | 0.983 | Au 79% |
| 97 | 2.83 to 2.90 | 2.97 | 0.07 | 0.983 | Au 79% |
| 98 | 2.87 to 2.95 | 2.96 | 0.07 | 0.982 | Au 77% |
| 99 | 2.90 to 2.97 | 2.95 | 0.08 | 0.982 | Au 77% |
| 100 | 2.92 to 2.99 | 2.93 | 0.07 | 0.982 | Au 77% |
| 101 | 2.95 to 3.03 | 2.93 | 0.08 | 0.981 | Au 77% |
| 102 | 2.99 to 3.06 | 2.91 | 0.08 | 0.981 | Au 76% |
| 103 | 3.02 to 3.09 | 2.89 | 0.08 | 0.980 | Au 76% |
| 104 | 3.04 to 3.13 | 2.88 | 0.07 | 0.980 | Au 77% |
| 105 | 3.07 to 3.14 | 2.86 | 0.07 | 0.980 | Au 78% |
| 106 | 3.10 to 3.17 | 2.87 | 0.08 | 0.979 | Au 77% |
| 107 | 3.12 to 3.19 | 2.86 | 0.08 | 0.979 | Au 76% |
| 108 | 3.13 to 3.22 | 2.87 | 0.07 | 0.979 | Au 76% |
| 109 | 3.16 to 3.25 | 2.84 | 0.08 | 0.978 | Au 75% |
| 110 | 3.19 to 3.31 | 2.86 | 0.07 | 0.978 | Au 74% |
| 111 | 3.22 to 3.32 | 2.84 | 0.07 | 0.978 | Au 73% |
| 112 | 3.24 to 3.34 | 2.85 | 0.08 | 0.977 | Au 72% |
| 113 | 3.26 to 3.37 | 2.86 | 0.09 | 0.977 | Au 70% |
| 114 | 3.30 to 3.40 | 2.89 | 0.08 | 0.976 | Au 68% |
| 115 | 3.36 to 3.43 | 2.86 | 0.08 | 0.976 | Au 68% |
| 116 | 3.39 to 3.46 | 2.85 | 0.06 | 0.975 | Au 69% |
| 117 | 3.41 to 3.49 | 2.84 | 0.06 | 0.975 | Au 69% |
| 118 | 3.44 to 3.52 | 2.82 | 0.07 | 0.975 | Au 70% |
| 119 | 3.47 to 3.56 | 2.84 | 0.05 | 0.974 | Au 70% |
| 120 | 3.51 to 3.59 | 2.83 | 0.06 | 0.974 | Au 68% |
| 121 | 3.53 to 3.63 | 2.86 | 0.04 | 0.973 | Au 67% |
| 122 | 3.61 to 3.69 | 2.86 | 0.05 | 0.972 | Au 65% |
| 123 | 3.65 to 3.76 | 2.86 | 0.04 | 0.971 | Au 63% |
| 124 | 3.77 to 3.84 | 2.66 | 0.19 | 0.970 | Au 35% |
| 125 | 3.81 to 3.89 | 2.54 | 0.24 | 0.969 | Au 33% |
| 126 | 3.83 to 3.93 | 2.45 | 0.17 | 0.968 | Zn 40% |
| 127 | 3.87 to 3.97 | 2.36 | 0.13 | 0.968 | Zn 47% |
| 128 | 3.92 to 4.01 | 2.49 | 0.13 | 0.967 | Au 38% |
| 129 | 3.96 to 4.04 | 2.63 | 0.15 | 0.967 | Au 44% |
| 130 | 4.03 to 4.11 | 2.60 | 0.13 | 0.965 | Ag 37% |
| 131 | 4.08 to 4.15 | 2.40 | 0.14 | 0.965 | Ag 45% |
| 132 | 4.11 to 4.23 | 2.38 | 0.12 | 0.964 | Ag 35% |
| 133 | 4.14 to 4.28 | 2.34 | 0.10 | 0.963 | Zn 42% |
| 134 | 4.20 to 4.32 | 2.38 | 0.14 | 0.962 | Zn 34% |
| 135 | 4.29 to 4.36 | 2.39 | 0.12 | 0.961 | Ag 38% |
| 136 | 4.35 to 4.40 | 2.35 | 0.07 | 0.960 | Ag 39% |
| 137 | 4.38 to 4.45 | 2.24 | 0.04 | 0.959 | Zn 61% |
| 138 | 4.41 to 4.48 | 2.24 | 0.05 | 0.959 | Zn 59% |
| 139 | 4.44 to 4.54 | 2.22 | 0.04 | 0.958 | Zn 62% |
| 140 | 4.47 to 4.58 | 2.19 | 0.05 | 0.958 | Zn 66% |
| 141 | 4.48 to 4.66 | 2.15 | 0.06 | 0.957 | Zn 70% |
| 142 | 4.59 to 4.68 | 2.15 | 0.04 | 0.955 | Zn 72% |
| 143 | 4.63 to 4.72 | 2.13 | 0.04 | 0.955 | Zn 72% |
| 144 | 4.70 to 4.75 | 2.16 | 0.05 | 0.954 | Zn 71% |
| 145 | 4.73 to 4.76 | 2.24 | 0.05 | 0.953 | Zn 70% |
| 146 | 4.75 to 4.79 | 2.21 | 0.05 | 0.953 | Zn 71% |
| 147 | 4.77 to 4.82 | 2.17 | 0.04 | 0.952 | Zn 73% |
| 148 | 4.80 to 4.92 | 2.14 | 0.05 | 0.951 | Zn 77% |
| 149 | 4.84 to 4.95 | 2.11 | 0.06 | 0.950 | Zn 76% |
| 150 | 4.88 to 4.98 | 2.14 | 0.03 | 0.949 | Zn 78% |
| 151 | 4.96 to 5.00 | 2.10 | 0.01 | 0.949 | Zn 78% |
| 152 | 4.99 to 5.03 | 2.11 | 0.02 | 0.948 | Zn 78% |
| 153 | 5.01 to 5.05 | 2.09 | 0.03 | 0.948 | Zn 78% |
| 154 | 5.03 to 5.08 | 2.11 | 0.02 | 0.947 | Zn 78% |
| 155 | 5.07 to 5.11 | 2.13 | 0.05 | 0.947 | Zn 78% |
| 156 | 5.11 to 5.14 | 2.10 | 0.04 | 0.946 | Zn 78% |
| 157 | 5.14 to 5.17 | 2.09 | 0.03 | 0.945 | Zn 79% |
| 158 | 5.16 to 5.20 | 2.06 | 0.02 | 0.945 | Zn 78% |
| 159 | 5.22 to 5.24 | 1.98 | 0.02 | 0.944 | Zn 77% |
| 160 | 5.24 to 5.27 | 1.97 | 0.02 | 0.943 | Zn 76% |
| 161 | 5.26 to 5.29 | 1.99 | 0.03 | 0.943 | Zn 75% |
| 162 | 5.28 to 5.32 | 1.97 | 0.03 | 0.942 | Zn 68% |
| 163 | 5.31 to 5.35 | 1.91 | 0.04 | 0.942 | Zn 59% |
| 164 | 5.33 to 5.37 | 1.88 | 0.03 | 0.941 | Zn 49% |
| 165 | 5.34 to 5.39 | 1.88 | 0.04 | 0.941 | Zn 50% |
| 166 | 5.36 to 5.41 | 1.87 | 0.04 | 0.940 | Na 43% |
| 167 | 5.41 to 5.44 | 1.92 | 0.03 | 0.940 | Zn 73% |
| 168 | 5.45 to 5.48 | 1.95 | 0.04 | 0.939 | Zn 77% |
| 169 | 5.46 to 5.51 | 1.87 | 0.04 | 0.938 | Zn 80% |
| 170 | 5.50 to 5.54 | 1.80 | 0.01 | 0.937 | Zn 82% |
| 171 | 6.30 to 6.31 | 2.43 | 0.01 | 0.919 | Na 93% |
| 172 | 6.36 to 6.36 | 2.38 | 0.01 | 0.918 | Na 93% |
| 173 | 6.66 to 6.67 | 2.41 | 0.01 | 0.910 | Na 94% |
| 174 | 6.75 to 6.76 | 2.32 | 0.01 | 0.908 | Na 94% |
| 175 | 6.92 to 6.92 | 1.98 | 0.00 | 0.904 | Na 96% |
| 176 | 6.97 to 6.97 | 1.95 | 0.00 | 0.903 | Na 93% |
| 177 | 7.30 to 7.30 | 1.71 | 0.01 | 0.894 | Na 97% |
| 178 | 7.31 to 7.32 | 1.67 | 0.01 | 0.893 | Na 96% |
| 179 | 7.35 to 7.35 | 1.73 | 0.01 | 0.892 | Na 96% |
| 180 | 7.44 to 7.45 | 1.89 | 0.00 | 0.890 | Na 95% |

#### Expansion to first order

Warming at a fixed cell builds up a thermal pressure, positive in compression, whose slope with temperature is Σ c·γᵢ/V over the modes, where c is a mode's heat capacity. Letting the cell yield turns that into α = S·Σ c·γ/V. At 300 K, Cv = 2.9235 k per atom and V = 16.725 Å³ per atom, so Cv/V = 2.4133 MPa/K.

| Direction | γ, weighted by heat capacity | Thermal pressure's slope (MPa/K) | α (10⁻⁶/K) |
| --- | --- | --- | --- |
| xx | 2.707 | 6.533 | 15.55 |
| yy | 2.814 | 6.790 | 19.92 |
| zz | 2.697 | 6.508 | 18.30 |
| yz | −0.024 | −0.057 | −4.73 |
| xz | 0.150 | 0.361 | 18.25 |
| xy | −0.041 | −0.100 | −13.17 |

The first three add up to a volume coefficient of 53.8×10⁻⁶/K, and the shears are engineering strains. The tensor's principal values are 6.6, 17.1, 30.0×10⁻⁶/K. Zero-point motion alone swells the static cell by 0.38% in volume. The heat capacity at constant pressure adds T·V·α·C·α, which is 0.1323 k per atom at 300 K.

| T (K) | γ = αBV/Cv | α along a (10⁻⁶/K) | along b | along c | α volume | Volume over the static one (%) | Cp (J/(K mol of atoms)) |
| --- | --- | --- | --- | --- | --- | --- | --- |
| 30 | 2.988 | 3.72 | 5.51 | 9.58 | 18.01 | 0.403 | 7.427 |
| 40 | 2.938 | 5.53 | 7.96 | 13.14 | 25.60 | 0.425 | 10.754 |
| 50 | 2.894 | 7.18 | 9.91 | 15.60 | 31.51 | 0.454 | 13.456 |
| 75 | 2.821 | 10.31 | 13.06 | 18.89 | 40.93 | 0.545 | 18.011 |
| 100 | 2.781 | 12.18 | 14.74 | 20.37 | 45.92 | 0.655 | 20.579 |
| 125 | 2.759 | 13.30 | 15.69 | 21.16 | 48.75 | 0.773 | 22.111 |
| 150 | 2.745 | 14.00 | 16.26 | 21.61 | 50.47 | 0.897 | 23.094 |
| 200 | 2.731 | 14.77 | 16.88 | 22.10 | 52.33 | 1.155 | 24.259 |
| 250 | 2.724 | 15.15 | 17.18 | 22.33 | 53.25 | 1.419 | 24.939 |
| 300 | 2.720 | 15.37 | 17.36 | 22.46 | 53.76 | 1.687 | 25.407 |
| 350 | 2.718 | 15.50 | 17.46 | 22.55 | 54.08 | 1.957 | 25.770 |
| 400 | 2.716 | 15.59 | 17.53 | 22.60 | 54.29 | 2.228 | 26.075 |
| 450 | 2.715 | 15.65 | 17.58 | 22.63 | 54.43 | 2.499 | 26.346 |
| 500 | 2.714 | 15.69 | 17.61 | 22.66 | 54.54 | 2.772 | 26.595 |
| 600 | 2.713 | 15.75 | 17.66 | 22.69 | 54.67 | 3.318 | 27.054 |
| 700 | 2.713 | 15.79 | 17.68 | 22.72 | 54.76 | 3.865 | 27.483 |
| 800 | 2.712 | 15.81 | 17.70 | 22.73 | 54.81 | 4.413 | 27.897 |
| 900 | 2.712 | 15.82 | 17.71 | 22.74 | 54.85 | 4.961 | 28.301 |

Under 30 K the mesh is too coarse for the few modes that count. By 1000 K the strain from warming has passed 1.7% in the mean or 3% in one direction, and a theory of first order gives no value.

#### The quasi-harmonic approximation over volume

At each of these volumes the cell's shape and the atoms were relaxed in the static potential, and the phonons were calculated again. Energies are in meV per atom, the static one being measured from the static minimum.

| Change (%) | Volume (Å³/atom) | Static energy | Static pressure (GPa) | Lowest mode (THz) | Mean (THz) | Phonons' free energy at 0 K | 300 K | 600 K | 900 K | In the fit |
| --- | --- | --- | --- | --- | --- | --- | --- | --- | --- | --- |
| −3.5 | 16.140 | 8.50 | 4.858 | 0.15 | 3.420 | 21.22 | −55.46 | −220.22 | −425.17 | yes |
| −2.0 | 16.390 | 2.68 | 2.626 | 0.14 | 3.293 | 20.43 | −58.65 | −226.49 | −434.55 | yes |
| −1.0 | 16.558 | 0.65 | 1.266 | 0.14 | 3.211 | 19.92 | −60.80 | −230.71 | −440.85 | yes |
| 0.0 | 16.725 | 0.00 | 0.000 | 0.13 | 3.131 | 19.42 | −62.94 | −234.92 | −447.15 | yes |
| 1.0 | 16.892 | 0.62 | −1.177 | 0.13 | 3.053 | 18.94 | −65.10 | −239.17 | −453.50 | yes |
| 2.0 | 17.059 | 2.43 | −2.270 | 0.13 | 2.977 | 18.47 | −67.28 | −243.46 | −459.92 | yes |
| 3.5 | 17.310 | 7.17 | −3.759 | 0.13 | 2.867 | 17.78 | −70.56 | −249.92 | −469.58 | yes |
| 5.0 | 17.561 | 14.11 | −5.080 | 0.12 | 2.761 | 17.13 | −73.87 | −256.47 | −479.38 | yes |
| 7.0 | 17.896 | 26.34 | −6.587 | 0.12 | 2.630 | 16.31 | −78.28 | −265.17 | −492.41 | yes |
| 9.5 | 18.314 | 45.55 | −8.049 | 0.11 | 2.483 | 15.40 | −83.85 | −276.21 | −508.93 | yes |

The static energy is fitted by a third-order Birch–Murnaghan curve, which gives the calculated pressures within 0.09 GPa, and the phonons' free energy by a parabola, which misses it at 300 K by at most 0.021 meV per atom. Their sum F is least at the equilibrium volume. There B = V·∂²F/∂V², α = (∂s/∂V)/B with s the entropy, and Cp = Cv + T·V·B·α².

| T (K) | Volume (Å³/atom) | B (GPa) | α volume (10⁻⁶/K) | The same to first order | Cp (J/(K mol of atoms)) |
| --- | --- | --- | --- | --- | --- |
| 0 | 16.7880 | 120.5 | 0.0 | 0.0 | 0.000 |
| 50 | 16.8000 | 119.4 | 32.9 | 31.5 | 13.608 |
| 75 | 16.8163 | 118.3 | 42.9 | 40.9 | 18.153 |
| 100 | 16.8353 | 117.2 | 48.5 | 45.9 | 20.708 |
| 125 | 16.8565 | 115.9 | 52.0 | 48.7 | 22.234 |
| 150 | 16.8794 | 114.7 | 54.4 | 50.5 | 23.216 |
| 200 | 16.9267 | 112.2 | 57.7 | 52.3 | 24.397 |
| 250 | 16.9767 | 109.7 | 60.1 | 53.2 | 25.113 |
| 300 | 17.0288 | 107.1 | 62.3 | 53.8 | 25.635 |
| 350 | 17.0827 | 104.5 | 64.3 | 54.1 | 26.071 |
| 400 | 17.1386 | 101.8 | 66.3 | 54.3 | 26.469 |
| 450 | 17.1963 | 99.1 | 68.4 | 54.4 | 26.853 |
| 500 | 17.2561 | 96.4 | 70.6 | 54.5 | 27.238 |
| 600 | 17.3827 | 90.9 | 75.4 | 54.7 | 28.050 |
| 700 | 17.5186 | 85.2 | 80.9 | 54.8 | 28.960 |
| 800 | 17.6664 | 79.3 | 87.4 | 54.8 | 30.021 |
| 900 | 17.8284 | 73.2 | 95.2 | 54.8 | 31.296 |
| 1000 | 18.0073 | 66.8 | 104.9 | none | 32.874 |

#### Error bars

The first-order calculation was repeated with a supercell of 1080 atoms, a mesh of 6×4×4 and strains of ±1.0%. Its lowest mode is 0.21 THz. At 300 K the two runs give the following.

| Run | α along a (10⁻⁶/K) | along b | along c | α volume | γ = αBV/Cv | Static B (GPa) | Cp (J/(K mol of atoms)) | Entropy (J/(K mol of atoms)) |
| --- | --- | --- | --- | --- | --- | --- | --- | --- |
| Main | 15.37 | 17.36 | 22.46 | 53.76 | 2.72 | 122.11 | 25.41 | 45.84 |
| Repeated | 15.51 | 17.11 | 22.61 | 53.85 | 2.73 | 122.20 | 25.41 | 45.84 |

The fit over volume was repeated without an outer volume.

| Fit | B (GPa) | α volume (10⁻⁶/K) |
| --- | --- | --- |
| All volumes | 107.07 | 62.27 |
| Without the smallest | 107.51 | 62.04 |
| Without the largest | 107.21 | 62.21 |

The potential was tested against r²SCAN+rVV10 in a cell of 60 atoms of ordering F1-554, at rest and with every atom moved at random by about 0.06 Å along each axis, one way and then the opposite way. The part of the forces that changes sign is harmonic, and the part that keeps its sign is anharmonic.

| Part | DFT's rms force (eV/Å) | The potential's over DFT's, by least squares | Rms miss |
| --- | --- | --- | --- |
| Harmonic | 0.3346 | 0.99 | 6% |
| Anharmonic | 0.0783 | 0.97 | 6% |

Scaling each set of constants to match DFT gives a further row. The expansion goes as the cubic constants over the square of the harmonic ones, γ as their plain ratio, B as the harmonic ones, and the entropy as −1.5R times their logarithm.

| Value | Source | Arithmetic | Change |
| --- | --- | --- | --- |
| Volume expansion, first order (10⁻⁶/K) | supercell, mesh and strain | 53.85 − 53.76 | 0.09 |
| Volume expansion, first order (10⁻⁶/K) | the two theories | 62.27 − 53.76 | 8.51 |
| Volume expansion, first order (10⁻⁶/K) | the overall force ratio to DFT | 53.76 × (0.99²/0.97 − 1) | 0.56 |
| Volume expansion, quasi-harmonic over volume (10⁻⁶/K) | the two theories | 53.76 − 62.27 | −8.51 |
| Volume expansion, quasi-harmonic over volume (10⁻⁶/K) | the fit's range | 62.04 − 62.27 | −0.23 |
| Volume expansion, quasi-harmonic over volume (10⁻⁶/K) | the overall force ratio to DFT | 62.27 × (0.99²/0.97 − 1) | 0.65 |
| Grüneisen parameter, αBV/Cv | supercell, mesh and strain | 2.73 − 2.72 | 0.01 |
| Grüneisen parameter, αBV/Cv | the two theories | 8.51 × 0.0506, which is BV/Cv in 10⁶ K | 0.43 |
| Grüneisen parameter, αBV/Cv | the overall force ratio to DFT | 2.72 × (0.99/0.97 − 1) | 0.06 |
| Cp (J/(K mol of atoms)) | supercell, mesh and strain | 25.41 − 25.41 | 0.00 |
| Cp (J/(K mol of atoms)) | the expansion's bar | 2 × 8.53/53.76 × 1.10, which is Cp − Cv | 0.35 |
| Vibrational entropy (J/(K mol of atoms)) | supercell, mesh and strain | 45.84 − 45.84 | 0.00 |
| Vibrational entropy (J/(K mol of atoms)) | the overall force ratio to DFT | 1.5R × ln 0.99 | −0.13 |
| Static bulk modulus (GPa) | supercell, mesh and strain | 122.20 − 122.11 | 0.09 |
| Static bulk modulus (GPa) | the overall force ratio to DFT | 122.11 × (1/0.99 − 1) | 1.23 |
| Bulk modulus, quasi-harmonic over volume (GPa) | the fit's range | 107.51 − 107.07 | 0.44 |
| Bulk modulus, quasi-harmonic over volume (GPa) | the overall force ratio to DFT | 107.07 × (1/0.99 − 1) | 1.08 |

A value's bar is the root of the sum of the squares of its changes, and at least one in the last place that is printed.

### The polymorph's values

| At 300 K | Value | Error bar | The bar covers | Spread among orderings |
| --- | --- | --- | --- | --- |
| Volume expansion, first order (10⁻⁶/K) | 54.4 | ±7.7 | supercell, mesh and strain; the two theories; the overall force ratio to DFT | 0.3 |
| Volume expansion, quasi-harmonic over volume (10⁻⁶/K) | 62.2 | ±7.8 | the two theories; the fit's range; the overall force ratio to DFT | 0.0 |
| Grüneisen parameter, αBV/Cv | 2.74 | ±0.39 | supercell, mesh and strain; the two theories; the overall force ratio to DFT | 0.01 |
| Cp (J/(K mol of atoms)) | 25.42 | ±0.32 | supercell, mesh and strain; the expansion's bar | 0.00 |
| Vibrational entropy (J/(K mol of atoms)) | 45.79 | ±0.13 | supercell, mesh and strain; the overall force ratio to DFT | 0.02 |
| Static bulk modulus (GPa) | 121.6 | ±1.2 | supercell, mesh and strain; the overall force ratio to DFT | 0.2 |
| Bulk modulus, quasi-harmonic over volume (GPa) | 106.8 | ±1.3 | the fit's range; the overall force ratio to DFT | 0.1 |
| Cp (J/(g K)) | 0.164 | ±0.002 | supercell, mesh and strain; the expansion's bar | 0.000 |
| Debye temperature of the hot limit, from the mean square frequency (K) | 219 | not calculated | nothing | 1 |

The linear expansion of ordering F1-1 at 300 K, to first order and in 10⁻⁶/K, is:

| Run | Along a | Along b | Along c | Least principal value | Middle | Greatest |
| --- | --- | --- | --- | --- | --- | --- |
| Main | 15.3 | 17.1 | 23.2 | 7.1 | 17.6 | 29.8 |
| Repeated with other settings | 15.5 | 17.2 | 22.8 | 7.5 | 17.5 | 29.4 |

As a test, six supercells were drawn from the harmonic phonons' own distribution of displacements, with zero-point motion. This is the rms force that the harmonic constants miss in them, as a share of the whole, at the first of 100, 300 and 600 K where it passes 40%. The test's supercell is smaller than the phonons', and has harmonic constants of its own. A large share need not shift an element's mean frequency much.

| T (K) | All atoms of ordering F1-1 | Na | Zn | Ag | Au | Hg | Tl |
| --- | --- | --- | --- | --- | --- | --- | --- |
| 600 | 44% | 30% | 44% | 39% | 45% | 46% | 40% |

| T (K) | All atoms of ordering F1-554 | Na | Ag | Hg | Zn | Au | Tl |
| --- | --- | --- | --- | --- | --- | --- | --- |
| 600 | 45% | 32% | 38% | 51% | 44% | 46% | 43% |

Each error bar is the weighted mean of the orderings' own. No bar covers anharmonicity beyond the quasi-harmonic level or the functional's error. The test against DFT enters only as overall ratios of the forces in a fixed cell, and strains nothing, so the potential's error can be far over these bars, most of all in the bulk modulus. In ordering F1-1 44% of the rms force at 600 K isn't harmonic, so its values at that temperature and above are rough. In ordering F1-554 45% of the rms force at 600 K isn't harmonic, so its values at that temperature and above are rough. No separate long-range electric term is added to the phonons, so the splitting of longitudinal from transverse optical modes is missing at Γ and rough near it. Values above room temperature assume that the phase survives. The electrons' heat capacity is left out.

## Local structure and the atoms' vibrations of polymorph F1

The phonons here are calculated in the learned interatomic potential that was used for the structure search.

Total scattering and X-ray absorption fine structure see distances between atoms, blurred by vibration. Neighbours tend to move together, so the blur is less than their separate motions would give. For two atoms joined by the unit vector d, the mean square relative displacement is σ² = d·U₁·d + d·U₂·d − 2⟨(d·u₁)(d·u₂)⟩, where U is an atom's own mean square displacement and the last term is summed over all the phonons with their phases.

Polymorph F1 is an ensemble of orderings. This covers ordering F1-1 (P1, 60 atoms) and ordering F1-554 (P1, 60 atoms), which stand for 83% and 17% of its weight at 300 K, each for itself and for any uncalculated orderings that are assigned to it.

### Ordering F1-1

The phonons are the learned potential's, from a supercell of 2700 atoms and a mesh of 6×6×6 wave vectors. Distances are those of its static structure, with no thermal expansion.

#### Near contacts

Each row is a set of contacts that symmetry makes equal, in the first shell of its two elements. Two elements are listed if their shortest distance is within 1.25 times the larger of their nearest-neighbour distances. A shell ends at the widest gap in their distances that begins within 1.35 times the shortest. σ² is in Å². The last column is the share of the two atoms' separate motion at 300 K that their moving together removes.

| Pair | Length (Å) | In the primitive cell | σ² at 20 K | σ² at 100 K | σ² at 200 K | σ² at 300 K | σ² at 450 K | σ² at 600 K | Correlation |
| --- | --- | --- | --- | --- | --- | --- | --- | --- | --- |
| Na–Ag | 2.799 | 1 | 0.0043 | 0.0052 | 0.0078 | 0.0109 | 0.0157 | 0.0207 | 50% |
| Na–Au | 2.848 | 1 | 0.0040 | 0.0050 | 0.0077 | 0.0107 | 0.0156 | 0.0205 | 50% |
| Na–Au | 2.873 | 1 | 0.0041 | 0.0052 | 0.0080 | 0.0113 | 0.0164 | 0.0216 | 48% |
| Na–Au | 2.874 | 1 | 0.0040 | 0.0052 | 0.0081 | 0.0113 | 0.0164 | 0.0217 | 47% |
| Na–Au | 2.875 | 1 | 0.0041 | 0.0053 | 0.0081 | 0.0114 | 0.0166 | 0.0219 | 47% |
| Na–Au | 2.877 | 1 | 0.0041 | 0.0053 | 0.0082 | 0.0115 | 0.0167 | 0.0220 | 48% |
| Na–Au | 2.879 | 1 | 0.0041 | 0.0053 | 0.0081 | 0.0114 | 0.0166 | 0.0219 | 48% |
| Na–Au | 2.883 | 1 | 0.0041 | 0.0053 | 0.0082 | 0.0115 | 0.0168 | 0.0221 | 47% |
| Na–Au | 2.886 | 1 | 0.0041 | 0.0053 | 0.0082 | 0.0115 | 0.0168 | 0.0221 | 45% |
| Na–Au | 2.892 | 1 | 0.0041 | 0.0054 | 0.0084 | 0.0119 | 0.0173 | 0.0228 | 46% |
| Na–Au | 2.892 | 1 | 0.0040 | 0.0053 | 0.0082 | 0.0115 | 0.0168 | 0.0221 | 45% |
| Na–Au | 2.895 | 1 | 0.0042 | 0.0055 | 0.0085 | 0.0119 | 0.0174 | 0.0229 | 45% |
| Na–Au | 2.897 | 1 | 0.0041 | 0.0053 | 0.0083 | 0.0116 | 0.0169 | 0.0223 | 44% |
| Na–Au | 2.909 | 1 | 0.0042 | 0.0055 | 0.0086 | 0.0121 | 0.0176 | 0.0232 | 45% |
| Na–Au | 2.915 | 1 | 0.0042 | 0.0056 | 0.0088 | 0.0124 | 0.0181 | 0.0238 | 44% |
| Na–Au | 2.922 | 1 | 0.0043 | 0.0057 | 0.0090 | 0.0127 | 0.0186 | 0.0245 | 45% |
| Na–Au | 2.923 | 1 | 0.0042 | 0.0056 | 0.0087 | 0.0123 | 0.0179 | 0.0237 | 42% |
| Na–Au | 2.951 | 1 | 0.0041 | 0.0058 | 0.0092 | 0.0131 | 0.0191 | 0.0252 | 37% |
| Na–Au | 2.968 | 1 | 0.0043 | 0.0060 | 0.0095 | 0.0134 | 0.0196 | 0.0259 | 41% |
| Na–Au | 2.976 | 1 | 0.0042 | 0.0059 | 0.0094 | 0.0134 | 0.0195 | 0.0258 | 34% |
| Na–Au | 2.979 | 1 | 0.0043 | 0.0061 | 0.0098 | 0.0139 | 0.0203 | 0.0268 | 39% |
| Na–Au | 2.993 | 1 | 0.0044 | 0.0063 | 0.0102 | 0.0146 | 0.0214 | 0.0282 | 34% |
| Na–Au | 3.000 | 1 | 0.0044 | 0.0063 | 0.0101 | 0.0144 | 0.0211 | 0.0279 | 33% |
| Na–Au | 3.021 | 1 | 0.0045 | 0.0065 | 0.0106 | 0.0151 | 0.0222 | 0.0293 | 36% |
| Na–Au | 3.023 | 1 | 0.0045 | 0.0066 | 0.0107 | 0.0152 | 0.0223 | 0.0295 | 36% |
| Na–Au | 3.023 | 1 | 0.0045 | 0.0064 | 0.0103 | 0.0147 | 0.0216 | 0.0285 | 35% |
| Na–Au | 3.024 | 1 | 0.0045 | 0.0064 | 0.0102 | 0.0146 | 0.0214 | 0.0282 | 36% |
| Na–Au | 3.033 | 1 | 0.0045 | 0.0066 | 0.0107 | 0.0153 | 0.0224 | 0.0296 | 36% |
| Na–Au | 3.044 | 1 | 0.0045 | 0.0067 | 0.0110 | 0.0157 | 0.0230 | 0.0304 | 35% |
| Na–Au | 3.052 | 1 | 0.0046 | 0.0068 | 0.0111 | 0.0159 | 0.0233 | 0.0308 | 33% |
| Na–Au | 3.054 | 1 | 0.0045 | 0.0068 | 0.0111 | 0.0159 | 0.0233 | 0.0308 | 32% |
| Na–Au | 3.109 | 1 | 0.0048 | 0.0073 | 0.0120 | 0.0173 | 0.0254 | 0.0336 | 29% |
| Na–Au | 3.113 | 1 | 0.0047 | 0.0073 | 0.0121 | 0.0174 | 0.0255 | 0.0338 | 29% |
| Na–Au | 3.115 | 1 | 0.0048 | 0.0074 | 0.0122 | 0.0176 | 0.0258 | 0.0342 | 29% |
| Na–Au | 3.123 | 1 | 0.0048 | 0.0074 | 0.0123 | 0.0177 | 0.0260 | 0.0344 | 28% |
| Na–Au | 3.135 | 1 | 0.0048 | 0.0074 | 0.0123 | 0.0177 | 0.0261 | 0.0345 | 26% |
| Na–Au | 3.150 | 1 | 0.0048 | 0.0076 | 0.0126 | 0.0182 | 0.0267 | 0.0354 | 25% |
| Na–Hg | 2.856 | 1 | 0.0039 | 0.0048 | 0.0073 | 0.0101 | 0.0146 | 0.0193 | 56% |
| Na–Hg | 2.919 | 1 | 0.0040 | 0.0053 | 0.0082 | 0.0116 | 0.0169 | 0.0223 | 47% |
| Na–Hg | 2.923 | 1 | 0.0040 | 0.0053 | 0.0082 | 0.0116 | 0.0168 | 0.0222 | 46% |
| Na–Hg | 2.926 | 1 | 0.0040 | 0.0054 | 0.0083 | 0.0117 | 0.0170 | 0.0224 | 47% |
| Na–Hg | 2.927 | 1 | 0.0041 | 0.0054 | 0.0084 | 0.0118 | 0.0171 | 0.0226 | 46% |
| Na–Hg | 2.931 | 1 | 0.0040 | 0.0054 | 0.0083 | 0.0117 | 0.0171 | 0.0225 | 46% |
| Na–Hg | 2.936 | 1 | 0.0041 | 0.0054 | 0.0084 | 0.0119 | 0.0173 | 0.0228 | 46% |
| Na–Tl | 2.863 | 1 | 0.0037 | 0.0045 | 0.0067 | 0.0092 | 0.0133 | 0.0175 | 58% |
| Na–Tl | 2.864 | 1 | 0.0037 | 0.0045 | 0.0066 | 0.0092 | 0.0133 | 0.0175 | 58% |
| Na–Tl | 2.948 | 1 | 0.0038 | 0.0050 | 0.0076 | 0.0107 | 0.0155 | 0.0204 | 49% |
| Na–Tl | 2.951 | 1 | 0.0039 | 0.0050 | 0.0077 | 0.0107 | 0.0156 | 0.0205 | 49% |
| Zn–Zn | 2.906 | 1 | 0.0038 | 0.0060 | 0.0103 | 0.0150 | 0.0221 | 0.0293 | 28% |
| Zn–Zn | 2.909 | 1 | 0.0038 | 0.0060 | 0.0103 | 0.0150 | 0.0222 | 0.0294 | 28% |
| Zn–Zn | 2.915 | 1 | 0.0038 | 0.0060 | 0.0104 | 0.0150 | 0.0222 | 0.0295 | 28% |
| Zn–Zn | 2.918 | 1 | 0.0038 | 0.0060 | 0.0103 | 0.0150 | 0.0222 | 0.0294 | 28% |
| Zn–Zn | 2.922 | 1 | 0.0039 | 0.0061 | 0.0105 | 0.0153 | 0.0225 | 0.0299 | 27% |
| Zn–Zn | 2.923 | 1 | 0.0039 | 0.0062 | 0.0107 | 0.0155 | 0.0230 | 0.0305 | 27% |
| Zn–Zn | 2.926 | 1 | 0.0039 | 0.0061 | 0.0105 | 0.0153 | 0.0226 | 0.0300 | 26% |
| Zn–Zn | 2.932 | 1 | 0.0039 | 0.0062 | 0.0106 | 0.0155 | 0.0229 | 0.0303 | 26% |
| Zn–Zn | 2.936 | 1 | 0.0039 | 0.0063 | 0.0110 | 0.0160 | 0.0237 | 0.0314 | 25% |
| Zn–Zn | 2.940 | 1 | 0.0039 | 0.0062 | 0.0106 | 0.0155 | 0.0228 | 0.0303 | 26% |
| Zn–Zn | 2.946 | 1 | 0.0039 | 0.0063 | 0.0110 | 0.0160 | 0.0236 | 0.0314 | 24% |
| Zn–Zn | 2.949 | 1 | 0.0039 | 0.0062 | 0.0107 | 0.0155 | 0.0230 | 0.0305 | 25% |
| Zn–Zn | 3.262 | 1 | 0.0044 | 0.0079 | 0.0140 | 0.0206 | 0.0305 | 0.0405 | 12% |
| Zn–Zn | 3.274 | 1 | 0.0045 | 0.0079 | 0.0141 | 0.0207 | 0.0307 | 0.0407 | 11% |
| Zn–Zn | 3.296 | 1 | 0.0045 | 0.0081 | 0.0145 | 0.0213 | 0.0316 | 0.0419 | 10% |
| Zn–Zn | 3.324 | 1 | 0.0044 | 0.0076 | 0.0135 | 0.0198 | 0.0294 | 0.0390 | 13% |
| Zn–Zn | 3.334 | 1 | 0.0044 | 0.0077 | 0.0137 | 0.0200 | 0.0297 | 0.0395 | 13% |
| Zn–Zn | 3.340 | 1 | 0.0044 | 0.0077 | 0.0137 | 0.0201 | 0.0298 | 0.0395 | 13% |
| Zn–Au | 2.648 | 1 | 0.0023 | 0.0033 | 0.0056 | 0.0080 | 0.0118 | 0.0156 | 60% |
| Zn–Au | 2.658 | 1 | 0.0024 | 0.0035 | 0.0058 | 0.0084 | 0.0124 | 0.0164 | 57% |
| Zn–Au | 2.662 | 1 | 0.0024 | 0.0036 | 0.0060 | 0.0087 | 0.0128 | 0.0170 | 57% |
| Zn–Au | 2.664 | 1 | 0.0024 | 0.0035 | 0.0060 | 0.0086 | 0.0127 | 0.0168 | 57% |
| Zn–Au | 2.664 | 1 | 0.0025 | 0.0036 | 0.0061 | 0.0088 | 0.0130 | 0.0172 | 58% |
| Zn–Au | 2.667 | 1 | 0.0024 | 0.0036 | 0.0060 | 0.0087 | 0.0128 | 0.0170 | 56% |
| Zn–Au | 2.670 | 1 | 0.0024 | 0.0037 | 0.0062 | 0.0089 | 0.0132 | 0.0175 | 57% |
| Zn–Au | 2.670 | 1 | 0.0025 | 0.0036 | 0.0061 | 0.0088 | 0.0129 | 0.0171 | 57% |
| Zn–Au | 2.672 | 1 | 0.0025 | 0.0037 | 0.0063 | 0.0091 | 0.0134 | 0.0177 | 57% |
| Zn–Au | 2.673 | 1 | 0.0025 | 0.0037 | 0.0062 | 0.0090 | 0.0133 | 0.0176 | 56% |
| Zn–Au | 2.676 | 1 | 0.0025 | 0.0037 | 0.0064 | 0.0092 | 0.0136 | 0.0180 | 55% |
| Zn–Au | 2.676 | 1 | 0.0025 | 0.0037 | 0.0063 | 0.0092 | 0.0135 | 0.0179 | 55% |
| Zn–Au | 2.677 | 1 | 0.0025 | 0.0037 | 0.0063 | 0.0091 | 0.0135 | 0.0179 | 55% |
| Zn–Au | 2.677 | 1 | 0.0025 | 0.0036 | 0.0062 | 0.0089 | 0.0131 | 0.0174 | 54% |
| Zn–Au | 2.679 | 1 | 0.0025 | 0.0037 | 0.0063 | 0.0092 | 0.0135 | 0.0179 | 56% |
| Zn–Au | 2.682 | 1 | 0.0025 | 0.0037 | 0.0064 | 0.0092 | 0.0136 | 0.0180 | 55% |
| Zn–Au | 2.682 | 1 | 0.0025 | 0.0037 | 0.0063 | 0.0091 | 0.0134 | 0.0178 | 55% |
| Zn–Au | 2.683 | 1 | 0.0025 | 0.0037 | 0.0063 | 0.0092 | 0.0135 | 0.0180 | 54% |
| Zn–Au | 2.683 | 1 | 0.0025 | 0.0037 | 0.0063 | 0.0092 | 0.0135 | 0.0179 | 54% |
| Zn–Au | 2.684 | 1 | 0.0025 | 0.0038 | 0.0064 | 0.0093 | 0.0137 | 0.0181 | 54% |
| Zn–Au | 2.684 | 1 | 0.0025 | 0.0038 | 0.0064 | 0.0093 | 0.0137 | 0.0182 | 54% |
| Zn–Au | 2.688 | 1 | 0.0026 | 0.0038 | 0.0064 | 0.0093 | 0.0137 | 0.0182 | 55% |
| Zn–Au | 2.688 | 1 | 0.0025 | 0.0038 | 0.0065 | 0.0095 | 0.0140 | 0.0185 | 57% |
| Zn–Au | 2.689 | 1 | 0.0025 | 0.0038 | 0.0064 | 0.0093 | 0.0138 | 0.0183 | 54% |
| Zn–Au | 2.690 | 1 | 0.0026 | 0.0039 | 0.0066 | 0.0096 | 0.0142 | 0.0188 | 54% |
| Zn–Au | 2.690 | 1 | 0.0025 | 0.0039 | 0.0066 | 0.0095 | 0.0141 | 0.0187 | 53% |
| Zn–Au | 2.691 | 1 | 0.0026 | 0.0038 | 0.0066 | 0.0095 | 0.0140 | 0.0186 | 54% |
| Zn–Au | 2.692 | 1 | 0.0025 | 0.0039 | 0.0066 | 0.0096 | 0.0142 | 0.0188 | 53% |
| Zn–Au | 2.692 | 1 | 0.0026 | 0.0038 | 0.0066 | 0.0095 | 0.0140 | 0.0186 | 53% |
| Zn–Au | 2.693 | 1 | 0.0025 | 0.0039 | 0.0066 | 0.0095 | 0.0141 | 0.0187 | 53% |
| Zn–Au | 2.693 | 1 | 0.0026 | 0.0039 | 0.0067 | 0.0097 | 0.0144 | 0.0191 | 53% |
| Zn–Au | 2.693 | 1 | 0.0026 | 0.0039 | 0.0068 | 0.0098 | 0.0145 | 0.0192 | 55% |
| Zn–Au | 2.693 | 1 | 0.0026 | 0.0040 | 0.0068 | 0.0099 | 0.0146 | 0.0193 | 54% |
| Zn–Au | 2.694 | 1 | 0.0025 | 0.0039 | 0.0067 | 0.0097 | 0.0144 | 0.0190 | 54% |
| Zn–Au | 2.694 | 1 | 0.0025 | 0.0039 | 0.0067 | 0.0097 | 0.0143 | 0.0189 | 53% |
| Zn–Au | 2.694 | 1 | 0.0025 | 0.0038 | 0.0065 | 0.0094 | 0.0139 | 0.0184 | 54% |
| Zn–Au | 2.695 | 1 | 0.0026 | 0.0039 | 0.0067 | 0.0097 | 0.0143 | 0.0190 | 53% |
| Zn–Au | 2.695 | 1 | 0.0025 | 0.0039 | 0.0066 | 0.0096 | 0.0142 | 0.0188 | 51% |
| Zn–Au | 2.695 | 1 | 0.0026 | 0.0039 | 0.0066 | 0.0096 | 0.0142 | 0.0189 | 53% |
| Zn–Au | 2.696 | 1 | 0.0026 | 0.0039 | 0.0067 | 0.0097 | 0.0144 | 0.0190 | 54% |
| Zn–Au | 2.696 | 1 | 0.0026 | 0.0039 | 0.0067 | 0.0097 | 0.0143 | 0.0189 | 51% |
| Zn–Au | 2.696 | 1 | 0.0026 | 0.0039 | 0.0067 | 0.0097 | 0.0144 | 0.0191 | 55% |
| Zn–Au | 2.697 | 1 | 0.0026 | 0.0039 | 0.0066 | 0.0096 | 0.0142 | 0.0188 | 51% |
| Zn–Au | 2.698 | 1 | 0.0026 | 0.0039 | 0.0067 | 0.0097 | 0.0143 | 0.0190 | 51% |
| Zn–Au | 2.699 | 1 | 0.0026 | 0.0040 | 0.0068 | 0.0099 | 0.0146 | 0.0194 | 54% |
| Zn–Au | 2.699 | 1 | 0.0026 | 0.0040 | 0.0069 | 0.0100 | 0.0148 | 0.0196 | 55% |
| Zn–Au | 2.699 | 1 | 0.0026 | 0.0040 | 0.0069 | 0.0100 | 0.0148 | 0.0196 | 54% |
| Zn–Au | 2.700 | 1 | 0.0026 | 0.0040 | 0.0068 | 0.0098 | 0.0145 | 0.0193 | 54% |
| Zn–Au | 2.701 | 1 | 0.0026 | 0.0040 | 0.0069 | 0.0101 | 0.0149 | 0.0197 | 55% |
| Zn–Au | 2.702 | 1 | 0.0026 | 0.0039 | 0.0067 | 0.0098 | 0.0144 | 0.0191 | 51% |
| Zn–Au | 2.704 | 1 | 0.0026 | 0.0040 | 0.0069 | 0.0100 | 0.0148 | 0.0196 | 53% |
| Zn–Au | 2.705 | 1 | 0.0026 | 0.0040 | 0.0069 | 0.0100 | 0.0147 | 0.0195 | 50% |
| Zn–Au | 2.706 | 1 | 0.0026 | 0.0041 | 0.0070 | 0.0102 | 0.0151 | 0.0200 | 52% |
| Zn–Au | 2.706 | 1 | 0.0026 | 0.0040 | 0.0069 | 0.0101 | 0.0149 | 0.0198 | 53% |
| Zn–Au | 2.707 | 1 | 0.0026 | 0.0040 | 0.0069 | 0.0100 | 0.0148 | 0.0197 | 53% |
| Zn–Au | 2.707 | 1 | 0.0026 | 0.0041 | 0.0071 | 0.0103 | 0.0152 | 0.0201 | 52% |
| Zn–Au | 2.711 | 1 | 0.0026 | 0.0041 | 0.0071 | 0.0103 | 0.0152 | 0.0202 | 53% |
| Zn–Au | 2.711 | 1 | 0.0027 | 0.0041 | 0.0071 | 0.0103 | 0.0153 | 0.0202 | 52% |
| Zn–Au | 2.712 | 1 | 0.0027 | 0.0041 | 0.0071 | 0.0104 | 0.0153 | 0.0204 | 52% |
| Zn–Au | 2.713 | 1 | 0.0027 | 0.0042 | 0.0072 | 0.0105 | 0.0155 | 0.0205 | 50% |
| Zn–Au | 2.716 | 1 | 0.0027 | 0.0042 | 0.0073 | 0.0106 | 0.0157 | 0.0208 | 53% |
| Zn–Au | 2.716 | 1 | 0.0027 | 0.0041 | 0.0072 | 0.0104 | 0.0154 | 0.0204 | 52% |
| Zn–Au | 2.717 | 1 | 0.0026 | 0.0041 | 0.0072 | 0.0104 | 0.0154 | 0.0204 | 50% |
| Zn–Au | 2.718 | 1 | 0.0027 | 0.0042 | 0.0074 | 0.0107 | 0.0158 | 0.0210 | 51% |
| Zn–Au | 2.718 | 1 | 0.0027 | 0.0042 | 0.0073 | 0.0106 | 0.0157 | 0.0209 | 54% |
| Zn–Au | 2.719 | 1 | 0.0027 | 0.0042 | 0.0073 | 0.0106 | 0.0157 | 0.0208 | 51% |
| Zn–Au | 2.719 | 1 | 0.0027 | 0.0042 | 0.0073 | 0.0106 | 0.0156 | 0.0207 | 51% |
| Zn–Au | 2.721 | 1 | 0.0027 | 0.0042 | 0.0074 | 0.0107 | 0.0158 | 0.0210 | 53% |
| Zn–Au | 2.722 | 1 | 0.0027 | 0.0042 | 0.0072 | 0.0105 | 0.0155 | 0.0206 | 49% |
| Zn–Au | 2.723 | 1 | 0.0027 | 0.0043 | 0.0074 | 0.0108 | 0.0160 | 0.0212 | 50% |
| Zn–Au | 2.723 | 1 | 0.0027 | 0.0043 | 0.0075 | 0.0109 | 0.0161 | 0.0213 | 51% |
| Zn–Au | 2.726 | 1 | 0.0027 | 0.0043 | 0.0075 | 0.0109 | 0.0162 | 0.0215 | 51% |
| Zn–Au | 2.730 | 1 | 0.0027 | 0.0044 | 0.0077 | 0.0112 | 0.0166 | 0.0220 | 48% |
| Zn–Au | 2.735 | 1 | 0.0027 | 0.0043 | 0.0075 | 0.0109 | 0.0162 | 0.0214 | 46% |
| Zn–Au | 2.735 | 1 | 0.0027 | 0.0044 | 0.0077 | 0.0112 | 0.0166 | 0.0221 | 46% |
| Zn–Au | 2.735 | 1 | 0.0028 | 0.0045 | 0.0078 | 0.0113 | 0.0168 | 0.0223 | 47% |
| Zn–Au | 2.736 | 1 | 0.0028 | 0.0045 | 0.0079 | 0.0115 | 0.0171 | 0.0227 | 47% |
| Zn–Au | 2.738 | 1 | 0.0027 | 0.0045 | 0.0078 | 0.0113 | 0.0168 | 0.0223 | 48% |
| Zn–Au | 2.742 | 1 | 0.0028 | 0.0046 | 0.0080 | 0.0116 | 0.0172 | 0.0228 | 48% |
| Zn–Au | 2.744 | 1 | 0.0028 | 0.0045 | 0.0079 | 0.0116 | 0.0172 | 0.0228 | 48% |
| Zn–Au | 2.745 | 1 | 0.0028 | 0.0045 | 0.0078 | 0.0114 | 0.0168 | 0.0223 | 45% |
| Zn–Au | 2.746 | 1 | 0.0028 | 0.0045 | 0.0078 | 0.0114 | 0.0168 | 0.0223 | 47% |
| Zn–Au | 2.748 | 1 | 0.0028 | 0.0046 | 0.0081 | 0.0118 | 0.0174 | 0.0232 | 45% |
| Zn–Au | 2.748 | 1 | 0.0028 | 0.0047 | 0.0082 | 0.0120 | 0.0177 | 0.0236 | 46% |
| Zn–Au | 2.748 | 1 | 0.0028 | 0.0045 | 0.0080 | 0.0116 | 0.0172 | 0.0228 | 45% |
| Zn–Au | 2.749 | 1 | 0.0028 | 0.0046 | 0.0080 | 0.0116 | 0.0172 | 0.0228 | 45% |
| Zn–Au | 2.749 | 1 | 0.0028 | 0.0046 | 0.0080 | 0.0117 | 0.0174 | 0.0231 | 46% |
| Zn–Au | 2.749 | 1 | 0.0028 | 0.0046 | 0.0082 | 0.0119 | 0.0176 | 0.0234 | 45% |
| Zn–Au | 2.752 | 1 | 0.0029 | 0.0047 | 0.0082 | 0.0120 | 0.0178 | 0.0236 | 47% |
| Zn–Au | 2.755 | 1 | 0.0028 | 0.0047 | 0.0082 | 0.0119 | 0.0177 | 0.0235 | 45% |
| Zn–Au | 2.755 | 1 | 0.0029 | 0.0047 | 0.0082 | 0.0120 | 0.0177 | 0.0236 | 45% |
| Zn–Au | 2.758 | 1 | 0.0029 | 0.0048 | 0.0085 | 0.0124 | 0.0183 | 0.0243 | 46% |
| Zn–Au | 2.772 | 1 | 0.0029 | 0.0048 | 0.0085 | 0.0125 | 0.0185 | 0.0246 | 41% |
| Zn–Au | 2.784 | 1 | 0.0029 | 0.0050 | 0.0088 | 0.0128 | 0.0190 | 0.0253 | 40% |
| Zn–Au | 2.792 | 1 | 0.0030 | 0.0051 | 0.0090 | 0.0131 | 0.0195 | 0.0259 | 39% |
| Zn–Au | 2.794 | 1 | 0.0030 | 0.0051 | 0.0091 | 0.0133 | 0.0198 | 0.0262 | 38% |
| Zn–Au | 2.836 | 1 | 0.0031 | 0.0055 | 0.0098 | 0.0144 | 0.0213 | 0.0283 | 29% |
| Zn–Au | 2.853 | 1 | 0.0032 | 0.0059 | 0.0107 | 0.0156 | 0.0232 | 0.0309 | 27% |
| Zn–Au | 2.857 | 1 | 0.0032 | 0.0060 | 0.0108 | 0.0158 | 0.0235 | 0.0312 | 27% |
| Zn–Au | 2.862 | 1 | 0.0031 | 0.0057 | 0.0103 | 0.0151 | 0.0224 | 0.0298 | 25% |
| Zn–Au | 2.869 | 1 | 0.0033 | 0.0062 | 0.0112 | 0.0164 | 0.0244 | 0.0325 | 24% |
| Zn–Au | 2.869 | 1 | 0.0031 | 0.0057 | 0.0103 | 0.0152 | 0.0225 | 0.0299 | 24% |
| Zn–Au | 2.871 | 1 | 0.0032 | 0.0061 | 0.0110 | 0.0161 | 0.0239 | 0.0318 | 24% |
| Zn–Au | 2.881 | 1 | 0.0032 | 0.0061 | 0.0111 | 0.0163 | 0.0243 | 0.0322 | 24% |
| Zn–Au | 2.887 | 1 | 0.0032 | 0.0062 | 0.0112 | 0.0165 | 0.0245 | 0.0326 | 21% |
| Zn–Au | 2.890 | 1 | 0.0033 | 0.0062 | 0.0113 | 0.0167 | 0.0248 | 0.0330 | 23% |
| Zn–Au | 2.891 | 1 | 0.0032 | 0.0062 | 0.0112 | 0.0164 | 0.0244 | 0.0325 | 21% |
| Zn–Au | 2.906 | 1 | 0.0033 | 0.0065 | 0.0118 | 0.0174 | 0.0258 | 0.0343 | 20% |
| Ag–Ag | 2.880 | 1 | 0.0026 | 0.0042 | 0.0074 | 0.0108 | 0.0160 | 0.0212 | 46% |
| Ag–Ag | 2.886 | 1 | 0.0027 | 0.0043 | 0.0075 | 0.0110 | 0.0162 | 0.0216 | 45% |
| Ag–Au | 2.832 | 1 | 0.0021 | 0.0033 | 0.0058 | 0.0085 | 0.0125 | 0.0166 | 55% |
| Ag–Au | 2.832 | 1 | 0.0021 | 0.0034 | 0.0059 | 0.0087 | 0.0128 | 0.0170 | 56% |
| Ag–Au | 2.833 | 1 | 0.0021 | 0.0034 | 0.0059 | 0.0086 | 0.0128 | 0.0170 | 56% |
| Ag–Au | 2.835 | 1 | 0.0021 | 0.0034 | 0.0060 | 0.0088 | 0.0131 | 0.0174 | 57% |
| Ag–Au | 2.845 | 1 | 0.0022 | 0.0035 | 0.0062 | 0.0091 | 0.0135 | 0.0179 | 55% |
| Ag–Au | 2.846 | 1 | 0.0022 | 0.0036 | 0.0064 | 0.0093 | 0.0138 | 0.0183 | 56% |
| Ag–Au | 2.848 | 1 | 0.0022 | 0.0036 | 0.0064 | 0.0094 | 0.0140 | 0.0185 | 57% |
| Ag–Au | 2.851 | 1 | 0.0022 | 0.0035 | 0.0063 | 0.0092 | 0.0136 | 0.0181 | 54% |
| Ag–Au | 2.884 | 1 | 0.0023 | 0.0040 | 0.0071 | 0.0104 | 0.0154 | 0.0205 | 49% |
| Ag–Au | 2.892 | 1 | 0.0023 | 0.0041 | 0.0074 | 0.0109 | 0.0161 | 0.0214 | 48% |
| Ag–Au | 2.914 | 1 | 0.0025 | 0.0045 | 0.0081 | 0.0120 | 0.0178 | 0.0236 | 47% |
| Ag–Au | 2.917 | 1 | 0.0024 | 0.0044 | 0.0080 | 0.0118 | 0.0175 | 0.0233 | 45% |
| Ag–Au | 2.941 | 1 | 0.0025 | 0.0047 | 0.0086 | 0.0126 | 0.0188 | 0.0250 | 42% |
| Ag–Au | 2.948 | 1 | 0.0025 | 0.0048 | 0.0087 | 0.0129 | 0.0191 | 0.0255 | 41% |
| Ag–Au | 2.974 | 1 | 0.0026 | 0.0049 | 0.0089 | 0.0132 | 0.0196 | 0.0260 | 33% |
| Ag–Au | 2.974 | 1 | 0.0026 | 0.0051 | 0.0093 | 0.0137 | 0.0204 | 0.0272 | 34% |
| Ag–Au | 2.979 | 1 | 0.0026 | 0.0051 | 0.0094 | 0.0138 | 0.0205 | 0.0273 | 34% |
| Ag–Au | 2.990 | 1 | 0.0026 | 0.0053 | 0.0098 | 0.0145 | 0.0215 | 0.0286 | 32% |
| Ag–Au | 2.993 | 1 | 0.0026 | 0.0053 | 0.0098 | 0.0144 | 0.0214 | 0.0285 | 31% |
| Ag–Au | 3.020 | 1 | 0.0028 | 0.0058 | 0.0108 | 0.0160 | 0.0238 | 0.0316 | 30% |
| Ag–Au | 3.025 | 1 | 0.0029 | 0.0059 | 0.0109 | 0.0161 | 0.0240 | 0.0320 | 30% |
| Ag–Au | 3.029 | 1 | 0.0029 | 0.0061 | 0.0114 | 0.0169 | 0.0252 | 0.0335 | 31% |
| Ag–Au | 3.035 | 1 | 0.0029 | 0.0060 | 0.0112 | 0.0165 | 0.0246 | 0.0327 | 28% |
| Ag–Au | 3.045 | 1 | 0.0029 | 0.0062 | 0.0116 | 0.0172 | 0.0257 | 0.0342 | 24% |
| Ag–Au | 3.047 | 1 | 0.0029 | 0.0061 | 0.0113 | 0.0168 | 0.0250 | 0.0333 | 25% |
| Ag–Au | 3.104 | 1 | 0.0031 | 0.0069 | 0.0131 | 0.0193 | 0.0289 | 0.0384 | 20% |
| Ag–Au | 3.128 | 1 | 0.0031 | 0.0071 | 0.0134 | 0.0198 | 0.0296 | 0.0394 | 18% |
| Ag–Hg | 2.792 | 1 | 0.0020 | 0.0030 | 0.0051 | 0.0075 | 0.0111 | 0.0147 | 66% |
| Ag–Hg | 2.792 | 1 | 0.0020 | 0.0030 | 0.0051 | 0.0075 | 0.0110 | 0.0146 | 66% |
| Tl–Ag | 2.945 | 1 | 0.0023 | 0.0041 | 0.0074 | 0.0108 | 0.0161 | 0.0213 | 47% |
| Tl–Ag | 2.951 | 1 | 0.0023 | 0.0041 | 0.0075 | 0.0110 | 0.0163 | 0.0217 | 46% |
| Au–Au | 2.820 | 1 | 0.0016 | 0.0028 | 0.0050 | 0.0073 | 0.0108 | 0.0143 | 57% |
| Au–Au | 2.827 | 1 | 0.0017 | 0.0029 | 0.0051 | 0.0075 | 0.0112 | 0.0149 | 58% |
| Au–Au | 2.849 | 1 | 0.0017 | 0.0031 | 0.0055 | 0.0082 | 0.0121 | 0.0161 | 60% |
| Au–Au | 2.851 | 1 | 0.0017 | 0.0031 | 0.0056 | 0.0083 | 0.0123 | 0.0163 | 59% |
| Au–Au | 2.856 | 1 | 0.0018 | 0.0032 | 0.0059 | 0.0086 | 0.0129 | 0.0171 | 58% |
| Au–Au | 2.856 | 1 | 0.0018 | 0.0031 | 0.0057 | 0.0084 | 0.0124 | 0.0165 | 53% |
| Au–Au | 2.856 | 1 | 0.0018 | 0.0031 | 0.0057 | 0.0083 | 0.0124 | 0.0165 | 52% |
| Au–Au | 2.860 | 1 | 0.0018 | 0.0032 | 0.0059 | 0.0086 | 0.0129 | 0.0171 | 56% |
| Au–Au | 2.861 | 1 | 0.0018 | 0.0032 | 0.0059 | 0.0087 | 0.0129 | 0.0172 | 52% |
| Au–Au | 2.862 | 1 | 0.0018 | 0.0031 | 0.0057 | 0.0083 | 0.0124 | 0.0164 | 57% |
| Au–Au | 2.862 | 1 | 0.0018 | 0.0032 | 0.0058 | 0.0085 | 0.0127 | 0.0169 | 58% |
| Au–Au | 2.863 | 1 | 0.0018 | 0.0032 | 0.0058 | 0.0085 | 0.0127 | 0.0168 | 57% |
| Au–Au | 2.867 | 1 | 0.0018 | 0.0032 | 0.0059 | 0.0087 | 0.0129 | 0.0172 | 49% |
| Au–Au | 2.867 | 1 | 0.0018 | 0.0034 | 0.0061 | 0.0090 | 0.0134 | 0.0178 | 55% |
| Au–Au | 2.868 | 1 | 0.0018 | 0.0033 | 0.0060 | 0.0089 | 0.0132 | 0.0176 | 56% |
| Au–Au | 2.870 | 1 | 0.0018 | 0.0034 | 0.0061 | 0.0090 | 0.0135 | 0.0179 | 52% |
| Au–Au | 2.870 | 1 | 0.0018 | 0.0033 | 0.0061 | 0.0090 | 0.0134 | 0.0178 | 54% |
| Au–Au | 2.871 | 1 | 0.0018 | 0.0032 | 0.0058 | 0.0085 | 0.0127 | 0.0168 | 55% |
| Au–Au | 2.871 | 1 | 0.0018 | 0.0033 | 0.0061 | 0.0089 | 0.0133 | 0.0177 | 50% |
| Au–Au | 2.871 | 1 | 0.0018 | 0.0034 | 0.0063 | 0.0092 | 0.0137 | 0.0183 | 53% |
| Au–Au | 2.872 | 1 | 0.0019 | 0.0034 | 0.0062 | 0.0092 | 0.0137 | 0.0182 | 53% |
| Au–Au | 2.875 | 1 | 0.0018 | 0.0035 | 0.0063 | 0.0093 | 0.0139 | 0.0184 | 54% |
| Au–Au | 2.876 | 1 | 0.0018 | 0.0034 | 0.0062 | 0.0092 | 0.0137 | 0.0182 | 55% |
| Au–Au | 2.877 | 1 | 0.0018 | 0.0034 | 0.0062 | 0.0092 | 0.0137 | 0.0182 | 48% |
| Au–Au | 2.879 | 1 | 0.0019 | 0.0035 | 0.0064 | 0.0094 | 0.0139 | 0.0185 | 50% |
| Au–Au | 2.879 | 1 | 0.0019 | 0.0035 | 0.0064 | 0.0094 | 0.0139 | 0.0185 | 55% |
| Au–Au | 2.881 | 1 | 0.0019 | 0.0036 | 0.0067 | 0.0098 | 0.0146 | 0.0194 | 50% |
| Au–Au | 2.881 | 1 | 0.0019 | 0.0034 | 0.0063 | 0.0092 | 0.0137 | 0.0182 | 52% |
| Au–Au | 2.882 | 1 | 0.0019 | 0.0036 | 0.0067 | 0.0099 | 0.0147 | 0.0195 | 52% |
| Au–Au | 2.883 | 1 | 0.0018 | 0.0034 | 0.0061 | 0.0090 | 0.0134 | 0.0178 | 54% |
| Au–Au | 2.884 | 1 | 0.0019 | 0.0036 | 0.0066 | 0.0097 | 0.0144 | 0.0192 | 50% |
| Au–Au | 2.885 | 1 | 0.0019 | 0.0034 | 0.0063 | 0.0092 | 0.0138 | 0.0183 | 52% |
| Au–Au | 2.887 | 1 | 0.0020 | 0.0039 | 0.0071 | 0.0105 | 0.0157 | 0.0209 | 48% |
| Au–Au | 2.887 | 1 | 0.0019 | 0.0035 | 0.0064 | 0.0094 | 0.0139 | 0.0185 | 50% |
| Au–Au | 2.888 | 1 | 0.0019 | 0.0036 | 0.0066 | 0.0098 | 0.0146 | 0.0194 | 48% |
| Au–Au | 2.888 | 1 | 0.0018 | 0.0034 | 0.0063 | 0.0093 | 0.0138 | 0.0184 | 53% |
| Au–Au | 2.891 | 1 | 0.0018 | 0.0034 | 0.0062 | 0.0091 | 0.0136 | 0.0180 | 52% |
| Au–Au | 2.892 | 1 | 0.0019 | 0.0037 | 0.0068 | 0.0101 | 0.0150 | 0.0200 | 47% |
| Au–Au | 2.893 | 1 | 0.0019 | 0.0037 | 0.0069 | 0.0102 | 0.0151 | 0.0201 | 50% |
| Au–Au | 2.894 | 1 | 0.0019 | 0.0035 | 0.0064 | 0.0095 | 0.0141 | 0.0187 | 51% |
| Au–Au | 2.897 | 1 | 0.0020 | 0.0038 | 0.0071 | 0.0105 | 0.0156 | 0.0207 | 46% |
| Au–Au | 2.897 | 1 | 0.0019 | 0.0037 | 0.0067 | 0.0099 | 0.0148 | 0.0197 | 48% |
| Au–Au | 2.898 | 1 | 0.0020 | 0.0039 | 0.0073 | 0.0108 | 0.0160 | 0.0213 | 46% |
| Au–Au | 2.899 | 1 | 0.0019 | 0.0037 | 0.0069 | 0.0101 | 0.0151 | 0.0200 | 51% |
| Au–Au | 2.899 | 1 | 0.0020 | 0.0039 | 0.0072 | 0.0106 | 0.0158 | 0.0210 | 48% |
| Au–Au | 2.900 | 1 | 0.0020 | 0.0039 | 0.0073 | 0.0108 | 0.0161 | 0.0214 | 45% |
| Au–Au | 2.900 | 1 | 0.0020 | 0.0038 | 0.0071 | 0.0105 | 0.0156 | 0.0208 | 52% |
| Au–Au | 2.901 | 1 | 0.0020 | 0.0037 | 0.0069 | 0.0102 | 0.0151 | 0.0201 | 48% |
| Au–Au | 2.901 | 1 | 0.0020 | 0.0040 | 0.0074 | 0.0109 | 0.0162 | 0.0215 | 46% |
| Au–Au | 2.901 | 1 | 0.0020 | 0.0039 | 0.0072 | 0.0106 | 0.0157 | 0.0209 | 46% |
| Au–Au | 2.901 | 1 | 0.0020 | 0.0038 | 0.0070 | 0.0104 | 0.0155 | 0.0206 | 50% |
| Au–Au | 2.901 | 1 | 0.0020 | 0.0040 | 0.0074 | 0.0109 | 0.0162 | 0.0216 | 45% |
| Au–Au | 2.901 | 1 | 0.0019 | 0.0039 | 0.0071 | 0.0105 | 0.0157 | 0.0208 | 44% |
| Au–Au | 2.902 | 1 | 0.0020 | 0.0038 | 0.0071 | 0.0105 | 0.0156 | 0.0207 | 47% |
| Au–Au | 2.902 | 1 | 0.0020 | 0.0038 | 0.0071 | 0.0105 | 0.0156 | 0.0207 | 51% |
| Au–Au | 2.902 | 1 | 0.0020 | 0.0039 | 0.0073 | 0.0107 | 0.0160 | 0.0213 | 46% |
| Au–Au | 2.903 | 1 | 0.0020 | 0.0040 | 0.0074 | 0.0109 | 0.0162 | 0.0216 | 51% |
| Au–Au | 2.903 | 1 | 0.0019 | 0.0039 | 0.0071 | 0.0105 | 0.0157 | 0.0208 | 45% |
| Au–Au | 2.904 | 1 | 0.0019 | 0.0035 | 0.0064 | 0.0095 | 0.0141 | 0.0188 | 49% |
| Au–Au | 2.904 | 1 | 0.0020 | 0.0038 | 0.0070 | 0.0104 | 0.0155 | 0.0205 | 46% |
| Au–Au | 2.905 | 1 | 0.0020 | 0.0039 | 0.0072 | 0.0107 | 0.0159 | 0.0212 | 51% |
| Au–Au | 2.905 | 1 | 0.0020 | 0.0040 | 0.0075 | 0.0110 | 0.0164 | 0.0219 | 46% |
| Au–Au | 2.905 | 1 | 0.0019 | 0.0037 | 0.0069 | 0.0102 | 0.0151 | 0.0201 | 42% |
| Au–Au | 2.905 | 1 | 0.0020 | 0.0039 | 0.0073 | 0.0108 | 0.0160 | 0.0213 | 44% |
| Au–Au | 2.907 | 1 | 0.0020 | 0.0041 | 0.0075 | 0.0111 | 0.0165 | 0.0220 | 46% |
| Au–Au | 2.909 | 1 | 0.0020 | 0.0038 | 0.0070 | 0.0104 | 0.0154 | 0.0205 | 49% |
| Au–Au | 2.910 | 1 | 0.0020 | 0.0040 | 0.0074 | 0.0109 | 0.0162 | 0.0216 | 51% |
| Au–Au | 2.911 | 1 | 0.0021 | 0.0042 | 0.0078 | 0.0115 | 0.0171 | 0.0227 | 44% |
| Au–Au | 2.911 | 1 | 0.0021 | 0.0042 | 0.0077 | 0.0114 | 0.0170 | 0.0227 | 46% |
| Au–Au | 2.912 | 1 | 0.0020 | 0.0041 | 0.0077 | 0.0113 | 0.0169 | 0.0225 | 44% |
| Au–Au | 2.912 | 1 | 0.0020 | 0.0040 | 0.0074 | 0.0110 | 0.0163 | 0.0217 | 45% |
| Au–Au | 2.913 | 1 | 0.0020 | 0.0037 | 0.0069 | 0.0102 | 0.0151 | 0.0201 | 49% |
| Au–Au | 2.915 | 1 | 0.0021 | 0.0042 | 0.0078 | 0.0115 | 0.0171 | 0.0228 | 48% |
| Au–Au | 2.919 | 1 | 0.0020 | 0.0039 | 0.0072 | 0.0106 | 0.0158 | 0.0210 | 45% |
| Au–Au | 2.919 | 1 | 0.0020 | 0.0042 | 0.0077 | 0.0114 | 0.0170 | 0.0227 | 41% |
| Au–Au | 2.920 | 1 | 0.0020 | 0.0041 | 0.0075 | 0.0111 | 0.0166 | 0.0221 | 40% |
| Au–Au | 2.921 | 1 | 0.0020 | 0.0038 | 0.0070 | 0.0103 | 0.0154 | 0.0205 | 39% |
| Au–Au | 2.923 | 1 | 0.0020 | 0.0039 | 0.0073 | 0.0108 | 0.0161 | 0.0214 | 39% |
| Au–Au | 2.924 | 1 | 0.0021 | 0.0043 | 0.0081 | 0.0119 | 0.0178 | 0.0237 | 41% |
| Au–Au | 2.924 | 1 | 0.0021 | 0.0042 | 0.0078 | 0.0115 | 0.0171 | 0.0228 | 45% |
| Au–Au | 2.925 | 1 | 0.0021 | 0.0044 | 0.0082 | 0.0121 | 0.0180 | 0.0240 | 40% |
| Au–Au | 2.927 | 1 | 0.0020 | 0.0040 | 0.0075 | 0.0111 | 0.0165 | 0.0220 | 46% |
| Au–Au | 2.928 | 1 | 0.0021 | 0.0043 | 0.0080 | 0.0118 | 0.0176 | 0.0234 | 41% |
| Au–Au | 2.935 | 1 | 0.0020 | 0.0041 | 0.0076 | 0.0112 | 0.0167 | 0.0222 | 37% |
| Au–Au | 2.941 | 1 | 0.0020 | 0.0041 | 0.0077 | 0.0113 | 0.0169 | 0.0224 | 42% |
| Au–Au | 2.943 | 1 | 0.0020 | 0.0041 | 0.0076 | 0.0112 | 0.0167 | 0.0222 | 44% |
| Au–Au | 2.944 | 1 | 0.0021 | 0.0044 | 0.0082 | 0.0121 | 0.0181 | 0.0240 | 38% |
| Au–Au | 2.948 | 1 | 0.0022 | 0.0047 | 0.0087 | 0.0129 | 0.0193 | 0.0257 | 36% |
| Au–Au | 2.950 | 1 | 0.0022 | 0.0046 | 0.0086 | 0.0127 | 0.0190 | 0.0252 | 37% |
| Au–Au | 2.953 | 1 | 0.0021 | 0.0046 | 0.0086 | 0.0128 | 0.0191 | 0.0254 | 36% |
| Au–Au | 2.953 | 1 | 0.0022 | 0.0046 | 0.0085 | 0.0126 | 0.0188 | 0.0250 | 39% |
| Au–Au | 2.954 | 1 | 0.0021 | 0.0044 | 0.0081 | 0.0120 | 0.0179 | 0.0239 | 33% |
| Au–Au | 2.956 | 1 | 0.0022 | 0.0045 | 0.0084 | 0.0125 | 0.0186 | 0.0247 | 33% |
| Au–Au | 2.957 | 1 | 0.0022 | 0.0048 | 0.0090 | 0.0133 | 0.0198 | 0.0264 | 39% |
| Au–Au | 2.960 | 1 | 0.0022 | 0.0047 | 0.0087 | 0.0129 | 0.0192 | 0.0256 | 35% |
| Au–Au | 2.964 | 1 | 0.0023 | 0.0050 | 0.0093 | 0.0138 | 0.0206 | 0.0274 | 38% |
| Au–Au | 2.964 | 1 | 0.0022 | 0.0048 | 0.0090 | 0.0134 | 0.0200 | 0.0266 | 33% |
| Au–Au | 2.966 | 1 | 0.0022 | 0.0048 | 0.0091 | 0.0135 | 0.0201 | 0.0267 | 34% |
| Au–Au | 2.966 | 1 | 0.0022 | 0.0047 | 0.0088 | 0.0130 | 0.0194 | 0.0258 | 32% |
| Au–Au | 2.969 | 1 | 0.0021 | 0.0044 | 0.0081 | 0.0120 | 0.0179 | 0.0238 | 33% |
| Au–Au | 2.973 | 1 | 0.0022 | 0.0046 | 0.0086 | 0.0127 | 0.0189 | 0.0252 | 31% |
| Au–Au | 2.975 | 1 | 0.0024 | 0.0052 | 0.0099 | 0.0146 | 0.0218 | 0.0291 | 36% |
| Au–Au | 2.976 | 1 | 0.0022 | 0.0050 | 0.0093 | 0.0138 | 0.0207 | 0.0275 | 31% |
| Au–Au | 2.976 | 1 | 0.0023 | 0.0052 | 0.0098 | 0.0145 | 0.0216 | 0.0287 | 36% |
| Au–Au | 2.985 | 1 | 0.0023 | 0.0052 | 0.0098 | 0.0145 | 0.0216 | 0.0287 | 30% |
| Au–Au | 2.987 | 1 | 0.0023 | 0.0049 | 0.0093 | 0.0137 | 0.0205 | 0.0272 | 31% |
| Au–Au | 3.006 | 1 | 0.0024 | 0.0054 | 0.0102 | 0.0151 | 0.0225 | 0.0300 | 26% |
| Au–Au | 3.024 | 1 | 0.0024 | 0.0053 | 0.0100 | 0.0148 | 0.0221 | 0.0294 | 24% |
| Au–Au | 3.165 | 1 | 0.0031 | 0.0080 | 0.0154 | 0.0230 | 0.0344 | 0.0458 | 17% |
| Au–Au | 3.169 | 1 | 0.0031 | 0.0079 | 0.0153 | 0.0227 | 0.0340 | 0.0452 | 16% |
| Au–Au | 3.226 | 1 | 0.0031 | 0.0081 | 0.0157 | 0.0233 | 0.0349 | 0.0464 | 13% |
| Au–Au | 3.229 | 1 | 0.0032 | 0.0086 | 0.0165 | 0.0246 | 0.0368 | 0.0490 | 12% |
| Au–Au | 3.233 | 1 | 0.0031 | 0.0082 | 0.0158 | 0.0236 | 0.0353 | 0.0470 | 13% |
| Au–Au | 3.241 | 1 | 0.0031 | 0.0083 | 0.0159 | 0.0237 | 0.0354 | 0.0472 | 12% |
| Hg–Au | 2.878 | 1 | 0.0019 | 0.0035 | 0.0065 | 0.0095 | 0.0142 | 0.0189 | 54% |
| Hg–Au | 2.887 | 1 | 0.0019 | 0.0036 | 0.0066 | 0.0098 | 0.0146 | 0.0194 | 53% |
| Hg–Au | 2.893 | 1 | 0.0019 | 0.0037 | 0.0068 | 0.0100 | 0.0149 | 0.0198 | 51% |
| Hg–Au | 2.893 | 1 | 0.0019 | 0.0037 | 0.0068 | 0.0101 | 0.0150 | 0.0200 | 52% |
| Hg–Au | 2.893 | 1 | 0.0019 | 0.0037 | 0.0068 | 0.0100 | 0.0149 | 0.0198 | 54% |
| Hg–Au | 2.895 | 1 | 0.0019 | 0.0037 | 0.0069 | 0.0101 | 0.0151 | 0.0201 | 50% |
| Hg–Au | 2.904 | 1 | 0.0020 | 0.0038 | 0.0071 | 0.0105 | 0.0156 | 0.0208 | 53% |
| Hg–Au | 2.909 | 1 | 0.0020 | 0.0039 | 0.0072 | 0.0106 | 0.0158 | 0.0210 | 51% |
| Hg–Au | 2.917 | 1 | 0.0020 | 0.0040 | 0.0074 | 0.0110 | 0.0163 | 0.0217 | 49% |
| Hg–Au | 2.919 | 1 | 0.0020 | 0.0040 | 0.0074 | 0.0109 | 0.0163 | 0.0216 | 49% |
| Hg–Au | 2.919 | 1 | 0.0020 | 0.0040 | 0.0074 | 0.0109 | 0.0163 | 0.0217 | 48% |
| Hg–Au | 2.923 | 1 | 0.0020 | 0.0041 | 0.0076 | 0.0112 | 0.0167 | 0.0222 | 46% |
| Hg–Au | 2.981 | 1 | 0.0023 | 0.0049 | 0.0093 | 0.0138 | 0.0205 | 0.0273 | 37% |
| Hg–Au | 2.985 | 1 | 0.0023 | 0.0051 | 0.0096 | 0.0143 | 0.0213 | 0.0284 | 37% |
| Hg–Au | 2.987 | 1 | 0.0022 | 0.0049 | 0.0091 | 0.0135 | 0.0201 | 0.0268 | 39% |
| Hg–Au | 2.990 | 1 | 0.0022 | 0.0049 | 0.0092 | 0.0136 | 0.0204 | 0.0271 | 37% |
| Hg–Au | 3.000 | 1 | 0.0022 | 0.0047 | 0.0088 | 0.0131 | 0.0195 | 0.0260 | 36% |
| Hg–Au | 3.003 | 1 | 0.0023 | 0.0052 | 0.0098 | 0.0145 | 0.0216 | 0.0288 | 36% |
| Hg–Au | 3.004 | 1 | 0.0024 | 0.0052 | 0.0099 | 0.0147 | 0.0219 | 0.0291 | 37% |
| Hg–Au | 3.016 | 1 | 0.0025 | 0.0057 | 0.0107 | 0.0159 | 0.0237 | 0.0316 | 31% |
| Hg–Au | 3.022 | 1 | 0.0025 | 0.0057 | 0.0109 | 0.0161 | 0.0241 | 0.0321 | 30% |
| Hg–Au | 3.044 | 1 | 0.0025 | 0.0058 | 0.0110 | 0.0163 | 0.0244 | 0.0324 | 29% |
| Hg–Au | 3.054 | 1 | 0.0025 | 0.0059 | 0.0111 | 0.0165 | 0.0247 | 0.0328 | 27% |
| Hg–Au | 3.059 | 1 | 0.0025 | 0.0059 | 0.0112 | 0.0167 | 0.0249 | 0.0332 | 30% |
| Hg–Au | 3.081 | 1 | 0.0026 | 0.0062 | 0.0118 | 0.0175 | 0.0262 | 0.0348 | 26% |
| Hg–Au | 3.106 | 1 | 0.0028 | 0.0071 | 0.0136 | 0.0202 | 0.0303 | 0.0403 | 18% |
| Hg–Au | 3.125 | 1 | 0.0029 | 0.0073 | 0.0141 | 0.0209 | 0.0313 | 0.0417 | 17% |
| Tl–Au | 2.886 | 1 | 0.0018 | 0.0032 | 0.0059 | 0.0087 | 0.0130 | 0.0172 | 56% |
| Tl–Au | 2.896 | 1 | 0.0018 | 0.0034 | 0.0062 | 0.0091 | 0.0136 | 0.0181 | 56% |
| Tl–Au | 2.902 | 1 | 0.0018 | 0.0034 | 0.0062 | 0.0092 | 0.0136 | 0.0181 | 57% |
| Tl–Au | 2.910 | 1 | 0.0019 | 0.0035 | 0.0065 | 0.0096 | 0.0142 | 0.0189 | 57% |
| Tl–Au | 2.913 | 1 | 0.0019 | 0.0037 | 0.0067 | 0.0099 | 0.0148 | 0.0197 | 51% |
| Tl–Au | 2.926 | 1 | 0.0019 | 0.0038 | 0.0070 | 0.0103 | 0.0154 | 0.0205 | 52% |
| Tl–Au | 2.927 | 1 | 0.0019 | 0.0038 | 0.0070 | 0.0104 | 0.0155 | 0.0206 | 50% |
| Tl–Au | 2.940 | 1 | 0.0020 | 0.0040 | 0.0074 | 0.0109 | 0.0162 | 0.0216 | 51% |
| Tl–Au | 3.012 | 1 | 0.0022 | 0.0047 | 0.0089 | 0.0131 | 0.0196 | 0.0260 | 40% |
| Tl–Au | 3.018 | 1 | 0.0021 | 0.0045 | 0.0084 | 0.0124 | 0.0185 | 0.0247 | 38% |
| Tl–Au | 3.022 | 1 | 0.0021 | 0.0045 | 0.0084 | 0.0125 | 0.0186 | 0.0248 | 38% |
| Tl–Au | 3.026 | 1 | 0.0023 | 0.0051 | 0.0097 | 0.0144 | 0.0215 | 0.0286 | 35% |
| Tl–Au | 3.027 | 1 | 0.0023 | 0.0049 | 0.0093 | 0.0137 | 0.0205 | 0.0272 | 39% |
| Tl–Au | 3.038 | 1 | 0.0024 | 0.0053 | 0.0101 | 0.0149 | 0.0223 | 0.0297 | 33% |
| Tl–Au | 3.123 | 1 | 0.0026 | 0.0061 | 0.0116 | 0.0172 | 0.0257 | 0.0343 | 28% |
| Tl–Au | 3.130 | 1 | 0.0026 | 0.0064 | 0.0121 | 0.0180 | 0.0269 | 0.0358 | 24% |
| Tl–Au | 3.139 | 1 | 0.0026 | 0.0062 | 0.0118 | 0.0175 | 0.0262 | 0.0349 | 27% |
| Tl–Au | 3.148 | 1 | 0.0027 | 0.0067 | 0.0128 | 0.0191 | 0.0285 | 0.0379 | 21% |

Where a shell is narrow, a measurement sees its thermal σ² and the static variance of its lengths added together. By kind, and split at any gap of over 0.2 Å, these are:

| Pair | Contacts in the primitive cell | Mean length (Å) | Static variance (Å²) | Thermal σ² at 20 K (Å²) | At 300 K | Range of lengths (Å) | Range of σ² at 300 K |
| --- | --- | --- | --- | --- | --- | --- | --- |
| Na–Ag | 1 | 2.799 | 0.0000 | 0.0043 | 0.0109 | 2.799 to 2.799 | 0.0109 to 0.0109 |
| Na–Au | 36 | 2.976 | 0.0080 | 0.0043 | 0.0138 | 2.848 to 3.150 | 0.0107 to 0.0182 |
| Na–Hg | 7 | 2.917 | 0.0006 | 0.0040 | 0.0115 | 2.856 to 2.936 | 0.0101 to 0.0119 |
| Na–Tl | 4 | 2.907 | 0.0019 | 0.0038 | 0.0100 | 2.863 to 2.951 | 0.0092 to 0.0107 |
| Zn–Zn from 2.91 Å | 12 | 2.927 | 0.0002 | 0.0039 | 0.0154 | 2.906 to 2.949 | 0.0150 to 0.0160 |
| Zn–Zn from 3.26 Å | 6 | 3.305 | 0.0009 | 0.0044 | 0.0204 | 3.262 to 3.340 | 0.0198 to 0.0213 |
| Zn–Au | 108 | 2.727 | 0.0035 | 0.0027 | 0.0109 | 2.648 to 2.906 | 0.0080 to 0.0174 |
| Ag–Ag | 2 | 2.883 | 0.0000 | 0.0027 | 0.0109 | 2.880 to 2.886 | 0.0108 to 0.0110 |
| Ag–Au | 27 | 2.947 | 0.0078 | 0.0025 | 0.0130 | 2.832 to 3.128 | 0.0085 to 0.0198 |
| Ag–Hg | 2 | 2.792 | 0.0000 | 0.0020 | 0.0075 | 2.792 to 2.792 | 0.0075 to 0.0075 |
| Tl–Ag | 2 | 2.948 | 0.0000 | 0.0023 | 0.0109 | 2.945 to 2.951 | 0.0108 to 0.0110 |
| Au–Au | 114 | 2.924 | 0.0060 | 0.0020 | 0.0113 | 2.820 to 3.241 | 0.0073 to 0.0246 |
| Hg–Au | 27 | 2.974 | 0.0052 | 0.0022 | 0.0134 | 2.878 to 3.125 | 0.0095 to 0.0209 |
| Tl–Au | 18 | 2.999 | 0.0078 | 0.0022 | 0.0128 | 2.886 to 3.148 | 0.0087 to 0.0191 |

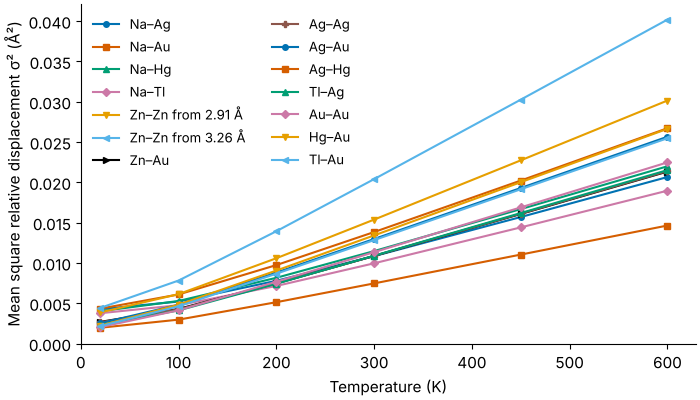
The mean σ² of each kind of near contact in ordering F1-1. A stiff bond has a small value that rises slowly.

#### Pair distribution

Every pair within 13.5 Å adds a Gaussian of variance σ² at its distance. With ρᵢⱼ(r) the pairs of two elements per Å and per atom, each counted from both of its atoms, ρ the atoms per Å³ and w an element's weight, G(r) = Σ wᵢ·wⱼ·ρᵢⱼ(r)/(⟨w⟩²·r) − 4πr·ρ. Here ρ = 1/16.703. For X-rays w is taken as the atomic number, and for neutrons it is the natural element's scattering length in pymatgen's table. At 300 K, in 1/Å²:

| r (Å) | X-rays | neutrons |
| --- | --- | --- |
| 1.20 | −0.90 | −0.90 |
| 1.30 | −0.98 | −0.98 |
| 1.40 | −1.05 | −1.05 |
| 1.50 | −1.13 | −1.13 |
| 1.60 | −1.20 | −1.20 |
| 1.70 | −1.28 | −1.28 |
| 1.80 | −1.35 | −1.35 |
| 1.90 | −1.43 | −1.43 |
| 2.00 | −1.50 | −1.50 |
| 2.10 | −1.58 | −1.58 |
| 2.20 | −1.66 | −1.66 |
| 2.30 | −1.73 | −1.73 |
| 2.40 | −1.77 | −1.76 |
| 2.50 | −1.48 | −1.32 |
| 2.60 | −0.08 | 0.63 |
| 2.70 | 2.54 | 3.56 |
| 2.80 | 6.71 | 6.78 |
| 2.90 | 9.33 | 8.52 |
| 3.00 | 5.90 | 5.42 |
| 3.10 | 1.31 | 1.26 |
| 3.20 | −1.01 | −0.97 |
| 3.30 | −1.93 | −1.90 |
| 3.40 | −2.33 | −2.31 |
| 3.50 | −2.47 | −2.47 |
| 3.60 | −2.39 | −2.41 |
| 3.70 | −2.16 | −2.17 |
| 3.80 | −1.90 | −1.85 |
| 3.90 | −1.39 | −1.33 |
| 4.00 | −0.41 | −0.49 |
| 4.10 | 0.28 | 0.05 |
| 4.20 | −0.18 | −0.44 |
| 4.30 | −1.24 | −1.44 |
| 4.40 | −1.83 | −2.02 |
| 4.50 | −1.90 | −2.12 |
| 4.60 | −1.73 | −1.83 |
| 4.70 | −1.00 | −0.74 |
| 4.80 | 0.83 | 1.52 |
| 4.90 | 3.77 | 4.51 |
| 5.00 | 6.04 | 6.26 |
| 5.10 | 5.35 | 5.05 |
| 5.20 | 2.51 | 2.01 |
| 5.30 | 0.02 | −0.51 |
| 5.40 | −1.31 | −1.74 |
| 5.50 | −1.94 | −2.02 |
| 5.60 | −1.82 | −1.49 |
| 5.70 | −0.78 | −0.33 |
| 5.80 | 0.24 | 0.47 |
| 5.90 | 0.17 | 0.11 |
| 6.00 | −0.66 | −0.81 |
| 6.10 | −1.37 | −1.41 |
| 6.20 | −1.69 | −1.59 |
| 6.30 | −1.23 | −1.09 |
| 6.40 | 0.39 | 0.46 |
| 6.50 | 1.97 | 1.89 |
| 6.60 | 1.54 | 1.41 |
| 6.70 | −0.59 | −0.63 |
| 6.80 | −2.31 | −2.27 |
| 6.90 | −2.60 | −2.56 |
| 7.00 | −2.05 | −2.02 |
| 7.10 | −1.43 | −1.42 |
| 7.20 | −0.83 | −0.83 |
| 7.30 | 0.03 | 0.07 |
| 7.40 | 1.09 | 1.27 |
| 7.50 | 2.40 | 2.79 |
| 7.60 | 4.31 | 4.73 |
| 7.70 | 5.62 | 5.71 |
| 7.80 | 4.19 | 3.90 |
| 7.90 | 0.55 | 0.21 |
| 8.00 | −2.41 | −2.61 |

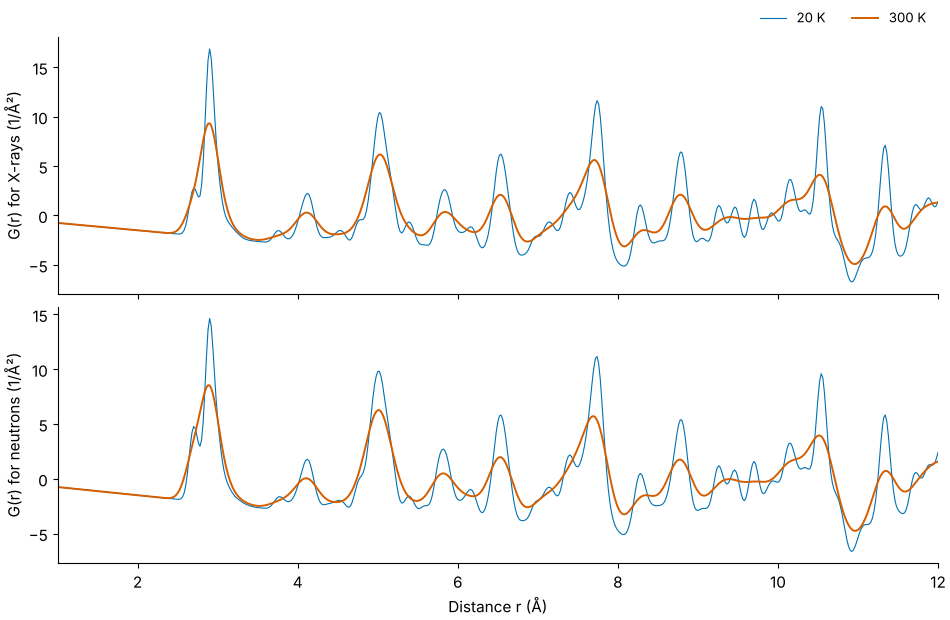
The reduced pair distribution function of ordering F1-1 at 20 and 300 K, weighted for X-rays and for neutrons. The peaks' widths come from harmonic vibration alone, with no instrument's blur.

#### Kinetic energies and isotopes

An atom's kinetic energy K is half of its share of every mode's energy, and its mean force constant is its mass times its mean square angular frequency. K exceeds the classical 3kT/2 by an amount that, when hot, goes as the force constant over the mass, so among one element's sites the stiffest draws the heavy isotopes most. Modes too soft to count elsewhere are given their classical energy here. For a nominal isotope one unit heavier than the element's mean mass m, whether or not it has one, ln β = (K/kT − 3/2)/(m + 1), to first order in the mass. For the first site below at 300 K that is (42.618/25.852 − 1.5)/(22.99 + 1) = 6.19×10⁻³. Between two phases at equilibrium the difference of their 1000 ln β is the vibrational part of the fractionation, per thousand. In the heaviest elements the nucleus's size matters more.

| Element | Atoms | Nearest neighbour (Å) | K at 20 K (meV) | K at 300 K | K at 600 K | Force constant (N/m) | 1000 ln β at 300 K | At 600 K |
| --- | --- | --- | --- | --- | --- | --- | --- | --- |
| Na | 1 | 2.856 | 21.078 | 42.618 | 79.506 | 71 | 6.19 | 1.57 |
| Na | 1 | 2.864 | 21.243 | 42.677 | 79.537 | 73 | 6.29 | 1.60 |
| Na | 1 | 2.799 | 21.140 | 42.634 | 79.514 | 72 | 6.22 | 1.58 |
| Na | 1 | 2.848 | 21.250 | 42.679 | 79.537 | 73 | 6.29 | 1.60 |
| Zn | 1 | 2.662 | 13.614 | 40.460 | 78.404 | 88 | 0.98 | 0.25 |
| Zn | 1 | 2.673 | 13.602 | 40.457 | 78.402 | 88 | 0.98 | 0.25 |
| Zn | 1 | 2.693 | 13.047 | 40.322 | 78.333 | 81 | 0.90 | 0.23 |
| Zn | 1 | 2.648 | 13.483 | 40.434 | 78.391 | 87 | 0.97 | 0.24 |
| Zn | 1 | 2.658 | 13.516 | 40.437 | 78.392 | 87 | 0.97 | 0.24 |
| Zn | 1 | 2.670 | 13.487 | 40.431 | 78.389 | 87 | 0.96 | 0.24 |
| Zn | 1 | 2.695 | 13.212 | 40.361 | 78.353 | 83 | 0.92 | 0.23 |
| Zn | 1 | 2.682 | 13.374 | 40.405 | 78.376 | 85 | 0.95 | 0.24 |
| Zn | 1 | 2.664 | 13.544 | 40.443 | 78.395 | 87 | 0.97 | 0.24 |
| Zn | 1 | 2.676 | 13.402 | 40.407 | 78.376 | 85 | 0.95 | 0.24 |
| Zn | 1 | 2.677 | 13.151 | 40.347 | 78.346 | 82 | 0.91 | 0.23 |
| Zn | 1 | 2.670 | 13.421 | 40.415 | 78.381 | 86 | 0.95 | 0.24 |
| Ag | 1 | 2.792 | 10.193 | 39.746 | 78.042 | 83 | 0.34 | 0.09 |
| Ag | 1 | 2.799 | 10.334 | 39.778 | 78.058 | 86 | 0.36 | 0.09 |
| Ag | 1 | 2.792 | 10.202 | 39.747 | 78.043 | 83 | 0.34 | 0.09 |
| Au | 1 | 2.667 | 8.072 | 39.413 | 77.875 | 100 | 0.12 | 0.03 |
| Au | 1 | 2.673 | 8.067 | 39.415 | 77.876 | 100 | 0.12 | 0.03 |
| Au | 1 | 2.648 | 8.191 | 39.438 | 77.888 | 104 | 0.13 | 0.03 |
| Au | 1 | 2.676 | 8.123 | 39.425 | 77.881 | 102 | 0.13 | 0.03 |
| Au | 1 | 2.699 | 7.133 | 39.273 | 77.805 | 78 | 0.10 | 0.02 |
| Au | 1 | 2.706 | 7.139 | 39.273 | 77.804 | 78 | 0.10 | 0.02 |
| Au | 1 | 2.683 | 7.717 | 39.355 | 77.846 | 91 | 0.11 | 0.03 |
| Au | 1 | 2.664 | 7.641 | 39.348 | 77.842 | 89 | 0.11 | 0.03 |
| Au | 1 | 2.699 | 7.108 | 39.271 | 77.803 | 77 | 0.10 | 0.02 |
| Au | 1 | 2.707 | 7.083 | 39.267 | 77.802 | 77 | 0.10 | 0.02 |
| Au | 1 | 2.690 | 7.767 | 39.361 | 77.849 | 92 | 0.11 | 0.03 |
| Au | 1 | 2.664 | 7.887 | 39.380 | 77.858 | 95 | 0.12 | 0.03 |
| Au | 1 | 2.658 | 8.241 | 39.439 | 77.888 | 104 | 0.13 | 0.03 |
| Au | 1 | 2.670 | 8.082 | 39.416 | 77.877 | 100 | 0.12 | 0.03 |
| Au | 1 | 2.684 | 8.152 | 39.430 | 77.884 | 102 | 0.13 | 0.03 |
| Au | 1 | 2.662 | 7.986 | 39.405 | 77.871 | 98 | 0.12 | 0.03 |
| Au | 1 | 2.688 | 7.296 | 39.301 | 77.819 | 82 | 0.10 | 0.03 |
| Au | 1 | 2.716 | 7.419 | 39.310 | 77.823 | 84 | 0.10 | 0.03 |
| Au | 1 | 2.670 | 7.754 | 39.363 | 77.849 | 92 | 0.11 | 0.03 |
| Au | 1 | 2.672 | 7.756 | 39.363 | 77.850 | 92 | 0.11 | 0.03 |
| Au | 1 | 2.726 | 7.319 | 39.299 | 77.818 | 82 | 0.10 | 0.03 |
| Au | 1 | 2.707 | 7.454 | 39.315 | 77.826 | 84 | 0.10 | 0.03 |
| Au | 1 | 2.690 | 7.832 | 39.373 | 77.855 | 93 | 0.12 | 0.03 |
| Au | 1 | 2.679 | 7.704 | 39.355 | 77.846 | 91 | 0.11 | 0.03 |
| Au | 1 | 2.677 | 8.522 | 39.487 | 77.912 | 111 | 0.14 | 0.03 |
| Au | 1 | 2.683 | 8.026 | 39.405 | 77.871 | 98 | 0.12 | 0.03 |
| Au | 1 | 2.692 | 8.141 | 39.425 | 77.881 | 102 | 0.13 | 0.03 |
| Au | 1 | 2.694 | 8.472 | 39.484 | 77.910 | 111 | 0.14 | 0.03 |
| Au | 1 | 2.717 | 7.418 | 39.313 | 77.824 | 84 | 0.10 | 0.03 |
| Au | 1 | 2.693 | 7.077 | 39.268 | 77.802 | 77 | 0.10 | 0.02 |
| Au | 1 | 2.684 | 7.930 | 39.389 | 77.863 | 96 | 0.12 | 0.03 |
| Au | 1 | 2.695 | 8.096 | 39.415 | 77.876 | 100 | 0.12 | 0.03 |
| Au | 1 | 2.696 | 7.131 | 39.274 | 77.805 | 78 | 0.10 | 0.02 |
| Au | 1 | 2.694 | 7.288 | 39.299 | 77.817 | 82 | 0.10 | 0.03 |
| Au | 1 | 2.692 | 7.841 | 39.374 | 77.855 | 94 | 0.12 | 0.03 |
| Au | 1 | 2.697 | 8.137 | 39.419 | 77.878 | 101 | 0.13 | 0.03 |
| Hg | 1 | 2.792 | 7.390 | 39.309 | 77.823 | 85 | 0.10 | 0.03 |
| Hg | 1 | 2.792 | 7.429 | 39.315 | 77.826 | 86 | 0.10 | 0.03 |
| Hg | 1 | 2.856 | 7.126 | 39.274 | 77.805 | 79 | 0.10 | 0.02 |
| Tl | 1 | 2.863 | 7.383 | 39.314 | 77.825 | 87 | 0.10 | 0.03 |
| Tl | 1 | 2.864 | 7.394 | 39.315 | 77.826 | 88 | 0.10 | 0.03 |

### Ordering F1-554

The phonons are the learned potential's, from a supercell of 2700 atoms and a mesh of 6×6×6 wave vectors. Distances are those of its static structure, with no thermal expansion.

#### Near contacts

Each row is a set of contacts that symmetry makes equal, in the first shell of its two elements. Two elements are listed if their shortest distance is within 1.25 times the larger of their nearest-neighbour distances. A shell ends at the widest gap in their distances that begins within 1.35 times the shortest. σ² is in Å². The last column is the share of the two atoms' separate motion at 300 K that their moving together removes.

| Pair | Length (Å) | In the primitive cell | σ² at 20 K | σ² at 100 K | σ² at 200 K | σ² at 300 K | σ² at 450 K | σ² at 600 K | Correlation |
| --- | --- | --- | --- | --- | --- | --- | --- | --- | --- |
| Na–Na | 2.760 | 1 | 0.0064 | 0.0074 | 0.0104 | 0.0143 | 0.0205 | 0.0269 | 44% |
| Na–Na | 2.768 | 1 | 0.0064 | 0.0074 | 0.0105 | 0.0144 | 0.0207 | 0.0271 | 44% |
| Na–Ag | 2.847 | 1 | 0.0043 | 0.0056 | 0.0085 | 0.0120 | 0.0174 | 0.0229 | 47% |
| Na–Ag | 2.876 | 1 | 0.0045 | 0.0058 | 0.0089 | 0.0125 | 0.0182 | 0.0240 | 44% |
| Na–Au | 2.849 | 1 | 0.0041 | 0.0051 | 0.0078 | 0.0109 | 0.0158 | 0.0208 | 50% |
| Na–Au | 2.858 | 1 | 0.0041 | 0.0051 | 0.0078 | 0.0110 | 0.0160 | 0.0210 | 49% |
| Na–Au | 2.871 | 1 | 0.0041 | 0.0053 | 0.0082 | 0.0115 | 0.0168 | 0.0221 | 47% |
| Na–Au | 2.873 | 1 | 0.0042 | 0.0054 | 0.0083 | 0.0117 | 0.0170 | 0.0224 | 49% |
| Na–Au | 2.875 | 1 | 0.0041 | 0.0053 | 0.0081 | 0.0114 | 0.0166 | 0.0219 | 48% |
| Na–Au | 2.882 | 1 | 0.0043 | 0.0054 | 0.0083 | 0.0117 | 0.0171 | 0.0225 | 48% |
| Na–Au | 2.888 | 1 | 0.0042 | 0.0054 | 0.0084 | 0.0118 | 0.0172 | 0.0227 | 45% |
| Na–Au | 2.899 | 1 | 0.0043 | 0.0057 | 0.0088 | 0.0125 | 0.0182 | 0.0240 | 46% |
| Na–Au | 2.902 | 1 | 0.0042 | 0.0056 | 0.0087 | 0.0122 | 0.0178 | 0.0235 | 46% |
| Na–Au | 2.907 | 1 | 0.0044 | 0.0057 | 0.0090 | 0.0127 | 0.0185 | 0.0244 | 46% |
| Na–Au | 2.915 | 1 | 0.0043 | 0.0056 | 0.0088 | 0.0125 | 0.0182 | 0.0240 | 43% |
| Na–Au | 2.918 | 1 | 0.0044 | 0.0058 | 0.0090 | 0.0128 | 0.0186 | 0.0246 | 44% |
| Na–Au | 2.932 | 1 | 0.0044 | 0.0058 | 0.0091 | 0.0129 | 0.0188 | 0.0249 | 41% |
| Na–Au | 2.935 | 1 | 0.0044 | 0.0059 | 0.0093 | 0.0131 | 0.0191 | 0.0253 | 42% |
| Na–Au | 2.937 | 1 | 0.0045 | 0.0060 | 0.0095 | 0.0135 | 0.0197 | 0.0261 | 44% |
| Na–Au | 2.940 | 1 | 0.0044 | 0.0059 | 0.0094 | 0.0133 | 0.0194 | 0.0256 | 41% |
| Na–Au | 2.992 | 1 | 0.0046 | 0.0063 | 0.0102 | 0.0145 | 0.0212 | 0.0280 | 35% |
| Na–Au | 2.994 | 1 | 0.0047 | 0.0064 | 0.0103 | 0.0146 | 0.0214 | 0.0283 | 35% |
| Na–Au | 2.999 | 1 | 0.0045 | 0.0063 | 0.0101 | 0.0144 | 0.0210 | 0.0278 | 38% |
| Na–Au | 3.003 | 1 | 0.0047 | 0.0066 | 0.0106 | 0.0151 | 0.0221 | 0.0292 | 34% |
| Na–Au | 3.005 | 1 | 0.0047 | 0.0066 | 0.0107 | 0.0153 | 0.0224 | 0.0297 | 34% |
| Na–Au | 3.010 | 1 | 0.0046 | 0.0065 | 0.0105 | 0.0149 | 0.0219 | 0.0289 | 38% |
| Na–Au | 3.020 | 1 | 0.0046 | 0.0065 | 0.0105 | 0.0150 | 0.0219 | 0.0290 | 37% |
| Na–Au | 3.027 | 1 | 0.0045 | 0.0065 | 0.0105 | 0.0149 | 0.0218 | 0.0289 | 33% |
| Na–Au | 3.032 | 1 | 0.0046 | 0.0066 | 0.0107 | 0.0153 | 0.0224 | 0.0296 | 35% |
| Na–Au | 3.060 | 1 | 0.0047 | 0.0068 | 0.0111 | 0.0158 | 0.0232 | 0.0307 | 32% |
| Na–Au | 3.064 | 1 | 0.0048 | 0.0069 | 0.0113 | 0.0162 | 0.0238 | 0.0315 | 32% |
| Na–Au | 3.066 | 1 | 0.0047 | 0.0069 | 0.0114 | 0.0163 | 0.0239 | 0.0316 | 30% |
| Na–Au | 3.076 | 1 | 0.0047 | 0.0069 | 0.0114 | 0.0163 | 0.0240 | 0.0317 | 31% |
| Na–Au | 3.098 | 1 | 0.0049 | 0.0074 | 0.0123 | 0.0176 | 0.0259 | 0.0343 | 30% |
| Na–Au | 3.102 | 1 | 0.0048 | 0.0072 | 0.0119 | 0.0171 | 0.0252 | 0.0333 | 27% |
| Na–Au | 3.125 | 1 | 0.0050 | 0.0076 | 0.0127 | 0.0183 | 0.0269 | 0.0356 | 27% |
| Na–Au | 3.128 | 1 | 0.0049 | 0.0075 | 0.0124 | 0.0179 | 0.0263 | 0.0348 | 26% |
| Na–Au | 3.165 | 1 | 0.0050 | 0.0076 | 0.0127 | 0.0183 | 0.0270 | 0.0357 | 25% |
| Na–Au | 3.173 | 1 | 0.0050 | 0.0079 | 0.0134 | 0.0193 | 0.0284 | 0.0376 | 22% |
| Na–Au | 3.200 | 1 | 0.0051 | 0.0080 | 0.0134 | 0.0194 | 0.0285 | 0.0378 | 21% |
| Na–Hg | 2.894 | 1 | 0.0039 | 0.0051 | 0.0079 | 0.0110 | 0.0160 | 0.0211 | 50% |
| Na–Hg | 2.935 | 1 | 0.0042 | 0.0056 | 0.0088 | 0.0124 | 0.0181 | 0.0239 | 49% |
| Na–Hg | 2.938 | 1 | 0.0041 | 0.0056 | 0.0088 | 0.0124 | 0.0181 | 0.0239 | 49% |
| Na–Tl | 2.967 | 1 | 0.0040 | 0.0053 | 0.0081 | 0.0114 | 0.0166 | 0.0219 | 51% |
| Na–Tl | 2.978 | 1 | 0.0040 | 0.0053 | 0.0081 | 0.0115 | 0.0167 | 0.0220 | 49% |
| Na–Tl | 2.978 | 1 | 0.0040 | 0.0053 | 0.0082 | 0.0116 | 0.0169 | 0.0222 | 49% |
| Zn–Zn | 2.887 | 1 | 0.0038 | 0.0059 | 0.0102 | 0.0148 | 0.0218 | 0.0289 | 30% |
| Zn–Zn | 2.890 | 1 | 0.0038 | 0.0059 | 0.0102 | 0.0147 | 0.0218 | 0.0289 | 30% |
| Zn–Zn | 2.894 | 1 | 0.0038 | 0.0059 | 0.0100 | 0.0146 | 0.0215 | 0.0285 | 30% |
| Zn–Zn | 2.913 | 1 | 0.0038 | 0.0060 | 0.0103 | 0.0150 | 0.0221 | 0.0293 | 29% |
| Zn–Zn | 2.921 | 1 | 0.0038 | 0.0060 | 0.0104 | 0.0151 | 0.0223 | 0.0296 | 28% |
| Zn–Zn | 2.933 | 1 | 0.0039 | 0.0061 | 0.0106 | 0.0153 | 0.0227 | 0.0301 | 27% |
| Zn–Zn | 2.937 | 1 | 0.0038 | 0.0061 | 0.0104 | 0.0152 | 0.0224 | 0.0297 | 27% |
| Zn–Zn | 2.952 | 1 | 0.0039 | 0.0062 | 0.0107 | 0.0156 | 0.0231 | 0.0306 | 26% |
| Zn–Zn | 2.962 | 1 | 0.0039 | 0.0063 | 0.0109 | 0.0158 | 0.0233 | 0.0310 | 25% |
| Zn–Zn | 2.964 | 1 | 0.0039 | 0.0063 | 0.0110 | 0.0160 | 0.0236 | 0.0313 | 25% |
| Zn–Zn | 2.964 | 1 | 0.0039 | 0.0062 | 0.0107 | 0.0155 | 0.0230 | 0.0305 | 26% |
| Zn–Zn | 2.966 | 1 | 0.0039 | 0.0063 | 0.0108 | 0.0158 | 0.0233 | 0.0309 | 26% |
| Zn–Zn | 3.277 | 1 | 0.0043 | 0.0076 | 0.0134 | 0.0197 | 0.0292 | 0.0387 | 12% |
| Zn–Zn | 3.316 | 1 | 0.0044 | 0.0076 | 0.0136 | 0.0198 | 0.0294 | 0.0391 | 11% |
| Zn–Zn | 3.338 | 1 | 0.0043 | 0.0075 | 0.0132 | 0.0194 | 0.0287 | 0.0381 | 12% |
| Zn–Zn | 3.345 | 1 | 0.0043 | 0.0073 | 0.0128 | 0.0187 | 0.0277 | 0.0368 | 14% |
| Zn–Zn | 3.354 | 1 | 0.0043 | 0.0073 | 0.0129 | 0.0189 | 0.0279 | 0.0371 | 13% |
| Zn–Zn | 3.369 | 1 | 0.0043 | 0.0074 | 0.0131 | 0.0191 | 0.0283 | 0.0376 | 13% |
| Zn–Au | 2.656 | 1 | 0.0024 | 0.0034 | 0.0057 | 0.0083 | 0.0122 | 0.0161 | 58% |
| Zn–Au | 2.656 | 1 | 0.0024 | 0.0034 | 0.0057 | 0.0082 | 0.0121 | 0.0161 | 58% |
| Zn–Au | 2.663 | 1 | 0.0024 | 0.0036 | 0.0060 | 0.0087 | 0.0128 | 0.0169 | 57% |
| Zn–Au | 2.664 | 1 | 0.0024 | 0.0036 | 0.0061 | 0.0088 | 0.0130 | 0.0173 | 58% |
| Zn–Au | 2.666 | 1 | 0.0024 | 0.0036 | 0.0062 | 0.0089 | 0.0131 | 0.0174 | 58% |
| Zn–Au | 2.668 | 1 | 0.0024 | 0.0036 | 0.0061 | 0.0088 | 0.0130 | 0.0173 | 57% |
| Zn–Au | 2.670 | 1 | 0.0024 | 0.0036 | 0.0060 | 0.0087 | 0.0128 | 0.0169 | 55% |
| Zn–Au | 2.670 | 1 | 0.0025 | 0.0037 | 0.0062 | 0.0090 | 0.0132 | 0.0175 | 57% |
| Zn–Au | 2.671 | 1 | 0.0024 | 0.0037 | 0.0062 | 0.0090 | 0.0132 | 0.0175 | 57% |
| Zn–Au | 2.672 | 1 | 0.0024 | 0.0036 | 0.0061 | 0.0088 | 0.0130 | 0.0172 | 56% |
| Zn–Au | 2.672 | 1 | 0.0025 | 0.0036 | 0.0061 | 0.0089 | 0.0131 | 0.0174 | 57% |
| Zn–Au | 2.674 | 1 | 0.0025 | 0.0037 | 0.0062 | 0.0090 | 0.0133 | 0.0176 | 58% |
| Zn–Au | 2.674 | 1 | 0.0024 | 0.0036 | 0.0061 | 0.0088 | 0.0130 | 0.0172 | 54% |
| Zn–Au | 2.677 | 1 | 0.0025 | 0.0036 | 0.0061 | 0.0089 | 0.0131 | 0.0173 | 54% |
| Zn–Au | 2.677 | 1 | 0.0025 | 0.0038 | 0.0064 | 0.0093 | 0.0137 | 0.0181 | 58% |
| Zn–Au | 2.678 | 1 | 0.0025 | 0.0036 | 0.0062 | 0.0089 | 0.0132 | 0.0175 | 54% |
| Zn–Au | 2.678 | 1 | 0.0025 | 0.0038 | 0.0064 | 0.0093 | 0.0137 | 0.0182 | 59% |
| Zn–Au | 2.679 | 1 | 0.0025 | 0.0038 | 0.0065 | 0.0094 | 0.0138 | 0.0183 | 56% |
| Zn–Au | 2.680 | 1 | 0.0025 | 0.0038 | 0.0065 | 0.0094 | 0.0139 | 0.0184 | 58% |
| Zn–Au | 2.681 | 1 | 0.0025 | 0.0038 | 0.0065 | 0.0095 | 0.0140 | 0.0185 | 59% |
| Zn–Au | 2.681 | 1 | 0.0025 | 0.0037 | 0.0062 | 0.0090 | 0.0133 | 0.0177 | 54% |
| Zn–Au | 2.682 | 1 | 0.0025 | 0.0038 | 0.0065 | 0.0095 | 0.0140 | 0.0185 | 55% |
| Zn–Au | 2.683 | 1 | 0.0025 | 0.0038 | 0.0065 | 0.0094 | 0.0138 | 0.0183 | 55% |
| Zn–Au | 2.683 | 1 | 0.0025 | 0.0038 | 0.0064 | 0.0093 | 0.0138 | 0.0183 | 54% |
| Zn–Au | 2.683 | 1 | 0.0025 | 0.0037 | 0.0064 | 0.0092 | 0.0136 | 0.0180 | 53% |
| Zn–Au | 2.684 | 1 | 0.0026 | 0.0038 | 0.0066 | 0.0095 | 0.0141 | 0.0186 | 56% |
| Zn–Au | 2.684 | 1 | 0.0025 | 0.0038 | 0.0064 | 0.0093 | 0.0137 | 0.0181 | 55% |
| Zn–Au | 2.684 | 1 | 0.0025 | 0.0038 | 0.0065 | 0.0093 | 0.0138 | 0.0183 | 54% |
| Zn–Au | 2.685 | 1 | 0.0026 | 0.0039 | 0.0067 | 0.0096 | 0.0142 | 0.0189 | 56% |
| Zn–Au | 2.685 | 1 | 0.0025 | 0.0038 | 0.0065 | 0.0095 | 0.0140 | 0.0185 | 54% |
| Zn–Au | 2.686 | 1 | 0.0025 | 0.0037 | 0.0064 | 0.0092 | 0.0136 | 0.0180 | 52% |
| Zn–Au | 2.686 | 1 | 0.0025 | 0.0039 | 0.0066 | 0.0096 | 0.0142 | 0.0188 | 56% |
| Zn–Au | 2.686 | 1 | 0.0025 | 0.0038 | 0.0065 | 0.0094 | 0.0139 | 0.0184 | 55% |
| Zn–Au | 2.686 | 1 | 0.0025 | 0.0038 | 0.0065 | 0.0095 | 0.0140 | 0.0185 | 53% |
| Zn–Au | 2.686 | 1 | 0.0025 | 0.0038 | 0.0064 | 0.0093 | 0.0137 | 0.0182 | 54% |
| Zn–Au | 2.687 | 1 | 0.0025 | 0.0037 | 0.0063 | 0.0092 | 0.0136 | 0.0180 | 54% |
| Zn–Au | 2.687 | 1 | 0.0025 | 0.0037 | 0.0063 | 0.0091 | 0.0134 | 0.0178 | 53% |
| Zn–Au | 2.688 | 1 | 0.0025 | 0.0038 | 0.0064 | 0.0093 | 0.0138 | 0.0183 | 53% |
| Zn–Au | 2.690 | 1 | 0.0025 | 0.0039 | 0.0066 | 0.0096 | 0.0142 | 0.0188 | 55% |
| Zn–Au | 2.690 | 1 | 0.0025 | 0.0038 | 0.0065 | 0.0093 | 0.0138 | 0.0183 | 54% |
| Zn–Au | 2.697 | 1 | 0.0026 | 0.0039 | 0.0066 | 0.0096 | 0.0142 | 0.0188 | 51% |
| Zn–Au | 2.699 | 1 | 0.0026 | 0.0040 | 0.0068 | 0.0099 | 0.0147 | 0.0194 | 52% |
| Zn–Au | 2.699 | 1 | 0.0026 | 0.0040 | 0.0068 | 0.0099 | 0.0146 | 0.0193 | 54% |
| Zn–Au | 2.700 | 1 | 0.0026 | 0.0040 | 0.0069 | 0.0100 | 0.0147 | 0.0195 | 52% |
| Zn–Au | 2.702 | 1 | 0.0026 | 0.0039 | 0.0067 | 0.0098 | 0.0144 | 0.0192 | 52% |
| Zn–Au | 2.702 | 1 | 0.0026 | 0.0040 | 0.0068 | 0.0099 | 0.0146 | 0.0193 | 52% |
| Zn–Au | 2.705 | 1 | 0.0026 | 0.0039 | 0.0067 | 0.0097 | 0.0144 | 0.0190 | 50% |
| Zn–Au | 2.706 | 1 | 0.0026 | 0.0040 | 0.0069 | 0.0100 | 0.0148 | 0.0196 | 50% |
| Zn–Au | 2.707 | 1 | 0.0026 | 0.0041 | 0.0071 | 0.0103 | 0.0152 | 0.0202 | 53% |
| Zn–Au | 2.708 | 1 | 0.0026 | 0.0040 | 0.0069 | 0.0100 | 0.0148 | 0.0196 | 50% |
| Zn–Au | 2.710 | 1 | 0.0026 | 0.0040 | 0.0069 | 0.0100 | 0.0148 | 0.0196 | 49% |
| Zn–Au | 2.711 | 1 | 0.0026 | 0.0040 | 0.0069 | 0.0100 | 0.0148 | 0.0196 | 50% |
| Zn–Au | 2.712 | 1 | 0.0026 | 0.0040 | 0.0069 | 0.0101 | 0.0149 | 0.0197 | 50% |
| Zn–Au | 2.712 | 1 | 0.0026 | 0.0041 | 0.0071 | 0.0103 | 0.0152 | 0.0202 | 51% |
| Zn–Au | 2.713 | 1 | 0.0026 | 0.0042 | 0.0072 | 0.0104 | 0.0154 | 0.0205 | 51% |
| Zn–Au | 2.713 | 1 | 0.0026 | 0.0040 | 0.0070 | 0.0101 | 0.0149 | 0.0198 | 50% |
| Zn–Au | 2.713 | 1 | 0.0026 | 0.0042 | 0.0072 | 0.0105 | 0.0155 | 0.0206 | 51% |
| Zn–Au | 2.714 | 1 | 0.0027 | 0.0042 | 0.0073 | 0.0107 | 0.0158 | 0.0210 | 52% |
| Zn–Au | 2.714 | 1 | 0.0026 | 0.0041 | 0.0071 | 0.0103 | 0.0152 | 0.0202 | 49% |
| Zn–Au | 2.716 | 1 | 0.0027 | 0.0043 | 0.0074 | 0.0108 | 0.0160 | 0.0212 | 51% |
| Zn–Au | 2.716 | 1 | 0.0026 | 0.0041 | 0.0072 | 0.0104 | 0.0154 | 0.0204 | 52% |
| Zn–Au | 2.717 | 1 | 0.0027 | 0.0041 | 0.0071 | 0.0103 | 0.0152 | 0.0202 | 51% |
| Zn–Au | 2.717 | 1 | 0.0027 | 0.0041 | 0.0071 | 0.0103 | 0.0151 | 0.0201 | 50% |
| Zn–Au | 2.718 | 1 | 0.0027 | 0.0042 | 0.0073 | 0.0106 | 0.0156 | 0.0207 | 49% |
| Zn–Au | 2.719 | 1 | 0.0026 | 0.0041 | 0.0071 | 0.0103 | 0.0152 | 0.0202 | 50% |
| Zn–Au | 2.719 | 1 | 0.0027 | 0.0042 | 0.0073 | 0.0106 | 0.0157 | 0.0208 | 49% |
| Zn–Au | 2.720 | 1 | 0.0027 | 0.0043 | 0.0074 | 0.0108 | 0.0160 | 0.0212 | 49% |
| Zn–Au | 2.721 | 1 | 0.0026 | 0.0042 | 0.0072 | 0.0105 | 0.0155 | 0.0205 | 50% |
| Zn–Au | 2.722 | 1 | 0.0027 | 0.0041 | 0.0071 | 0.0104 | 0.0154 | 0.0204 | 49% |
| Zn–Au | 2.724 | 1 | 0.0027 | 0.0043 | 0.0075 | 0.0109 | 0.0162 | 0.0214 | 52% |
| Zn–Au | 2.727 | 1 | 0.0027 | 0.0042 | 0.0073 | 0.0106 | 0.0156 | 0.0208 | 49% |
| Zn–Au | 2.727 | 1 | 0.0027 | 0.0044 | 0.0076 | 0.0111 | 0.0164 | 0.0218 | 49% |
| Zn–Au | 2.727 | 1 | 0.0027 | 0.0042 | 0.0073 | 0.0106 | 0.0156 | 0.0207 | 48% |
| Zn–Au | 2.730 | 1 | 0.0027 | 0.0043 | 0.0075 | 0.0110 | 0.0162 | 0.0216 | 48% |
| Zn–Au | 2.731 | 1 | 0.0027 | 0.0044 | 0.0077 | 0.0112 | 0.0165 | 0.0219 | 50% |
| Zn–Au | 2.732 | 1 | 0.0027 | 0.0044 | 0.0076 | 0.0110 | 0.0163 | 0.0217 | 50% |
| Zn–Au | 2.732 | 1 | 0.0027 | 0.0043 | 0.0074 | 0.0107 | 0.0159 | 0.0211 | 47% |
| Zn–Au | 2.733 | 1 | 0.0027 | 0.0043 | 0.0074 | 0.0108 | 0.0160 | 0.0212 | 47% |
| Zn–Au | 2.734 | 1 | 0.0027 | 0.0044 | 0.0077 | 0.0112 | 0.0166 | 0.0221 | 48% |
| Zn–Au | 2.738 | 1 | 0.0027 | 0.0044 | 0.0077 | 0.0112 | 0.0166 | 0.0221 | 46% |
| Zn–Au | 2.738 | 1 | 0.0027 | 0.0044 | 0.0077 | 0.0112 | 0.0165 | 0.0220 | 46% |
| Zn–Au | 2.740 | 1 | 0.0027 | 0.0044 | 0.0076 | 0.0111 | 0.0164 | 0.0218 | 46% |
| Zn–Au | 2.744 | 1 | 0.0028 | 0.0045 | 0.0078 | 0.0114 | 0.0169 | 0.0225 | 48% |
| Zn–Au | 2.748 | 1 | 0.0028 | 0.0046 | 0.0080 | 0.0117 | 0.0173 | 0.0229 | 45% |
| Zn–Au | 2.750 | 1 | 0.0028 | 0.0045 | 0.0079 | 0.0116 | 0.0171 | 0.0228 | 45% |
| Zn–Au | 2.751 | 1 | 0.0028 | 0.0047 | 0.0082 | 0.0120 | 0.0177 | 0.0235 | 45% |
| Zn–Au | 2.754 | 1 | 0.0028 | 0.0046 | 0.0081 | 0.0118 | 0.0175 | 0.0232 | 45% |
| Zn–Au | 2.754 | 1 | 0.0029 | 0.0048 | 0.0084 | 0.0122 | 0.0181 | 0.0241 | 44% |
| Zn–Au | 2.757 | 1 | 0.0029 | 0.0048 | 0.0084 | 0.0123 | 0.0183 | 0.0242 | 44% |
| Zn–Au | 2.758 | 1 | 0.0029 | 0.0047 | 0.0083 | 0.0121 | 0.0180 | 0.0239 | 45% |
| Zn–Au | 2.761 | 1 | 0.0029 | 0.0048 | 0.0084 | 0.0123 | 0.0182 | 0.0242 | 43% |
| Zn–Au | 2.762 | 1 | 0.0029 | 0.0048 | 0.0084 | 0.0122 | 0.0181 | 0.0241 | 44% |
| Zn–Au | 2.767 | 1 | 0.0029 | 0.0048 | 0.0085 | 0.0125 | 0.0185 | 0.0245 | 43% |
| Zn–Au | 2.775 | 1 | 0.0029 | 0.0049 | 0.0087 | 0.0126 | 0.0187 | 0.0249 | 40% |
| Zn–Au | 2.779 | 1 | 0.0029 | 0.0050 | 0.0088 | 0.0129 | 0.0192 | 0.0255 | 40% |
| Zn–Au | 2.798 | 1 | 0.0030 | 0.0053 | 0.0094 | 0.0137 | 0.0204 | 0.0270 | 37% |
| Zn–Au | 2.816 | 1 | 0.0030 | 0.0053 | 0.0095 | 0.0139 | 0.0206 | 0.0273 | 32% |
| Zn–Au | 2.820 | 1 | 0.0030 | 0.0053 | 0.0094 | 0.0138 | 0.0205 | 0.0272 | 31% |
| Zn–Au | 2.824 | 1 | 0.0030 | 0.0054 | 0.0097 | 0.0141 | 0.0210 | 0.0279 | 31% |
| Zn–Au | 2.827 | 1 | 0.0030 | 0.0053 | 0.0095 | 0.0140 | 0.0207 | 0.0275 | 29% |
| Zn–Au | 2.828 | 1 | 0.0030 | 0.0054 | 0.0096 | 0.0140 | 0.0208 | 0.0276 | 29% |
| Zn–Au | 2.829 | 1 | 0.0031 | 0.0055 | 0.0098 | 0.0144 | 0.0214 | 0.0284 | 30% |
| Zn–Au | 2.829 | 1 | 0.0030 | 0.0054 | 0.0096 | 0.0141 | 0.0209 | 0.0278 | 30% |
| Zn–Au | 2.832 | 1 | 0.0030 | 0.0054 | 0.0097 | 0.0142 | 0.0210 | 0.0279 | 29% |
| Zn–Au | 2.835 | 1 | 0.0031 | 0.0056 | 0.0101 | 0.0148 | 0.0220 | 0.0292 | 30% |
| Zn–Au | 2.843 | 1 | 0.0031 | 0.0055 | 0.0099 | 0.0145 | 0.0216 | 0.0287 | 28% |
| Zn–Au | 2.863 | 1 | 0.0031 | 0.0059 | 0.0106 | 0.0156 | 0.0231 | 0.0307 | 26% |
| Zn–Au | 2.867 | 1 | 0.0032 | 0.0059 | 0.0107 | 0.0158 | 0.0234 | 0.0311 | 25% |
| Ag–Ag | 2.897 | 1 | 0.0028 | 0.0045 | 0.0079 | 0.0116 | 0.0172 | 0.0228 | 45% |
| Ag–Au | 2.833 | 1 | 0.0021 | 0.0034 | 0.0060 | 0.0087 | 0.0129 | 0.0171 | 57% |
| Ag–Au | 2.837 | 1 | 0.0021 | 0.0035 | 0.0061 | 0.0089 | 0.0132 | 0.0176 | 56% |
| Ag–Au | 2.840 | 1 | 0.0022 | 0.0035 | 0.0062 | 0.0091 | 0.0135 | 0.0179 | 57% |
| Ag–Au | 2.845 | 1 | 0.0022 | 0.0036 | 0.0063 | 0.0093 | 0.0137 | 0.0183 | 57% |
| Ag–Au | 2.846 | 1 | 0.0022 | 0.0037 | 0.0065 | 0.0095 | 0.0141 | 0.0188 | 58% |
| Ag–Au | 2.849 | 1 | 0.0022 | 0.0038 | 0.0067 | 0.0098 | 0.0145 | 0.0193 | 55% |
| Ag–Au | 2.850 | 1 | 0.0022 | 0.0037 | 0.0065 | 0.0095 | 0.0142 | 0.0188 | 57% |
| Ag–Au | 2.858 | 1 | 0.0022 | 0.0038 | 0.0068 | 0.0099 | 0.0147 | 0.0195 | 53% |
| Ag–Au | 2.863 | 1 | 0.0022 | 0.0038 | 0.0067 | 0.0099 | 0.0146 | 0.0194 | 54% |
| Ag–Au | 2.873 | 1 | 0.0023 | 0.0039 | 0.0070 | 0.0102 | 0.0152 | 0.0202 | 51% |
| Ag–Au | 2.874 | 1 | 0.0023 | 0.0039 | 0.0070 | 0.0103 | 0.0152 | 0.0202 | 52% |
| Ag–Au | 2.876 | 1 | 0.0023 | 0.0039 | 0.0070 | 0.0103 | 0.0153 | 0.0203 | 50% |
| Ag–Au | 2.924 | 1 | 0.0024 | 0.0045 | 0.0082 | 0.0121 | 0.0180 | 0.0239 | 42% |
| Ag–Au | 2.936 | 1 | 0.0024 | 0.0047 | 0.0085 | 0.0125 | 0.0186 | 0.0248 | 40% |
| Ag–Au | 2.963 | 1 | 0.0025 | 0.0050 | 0.0091 | 0.0134 | 0.0199 | 0.0265 | 35% |
| Ag–Au | 2.975 | 1 | 0.0026 | 0.0052 | 0.0095 | 0.0140 | 0.0208 | 0.0277 | 37% |
| Ag–Au | 2.989 | 1 | 0.0027 | 0.0054 | 0.0100 | 0.0148 | 0.0221 | 0.0293 | 35% |
| Ag–Au | 3.014 | 1 | 0.0028 | 0.0058 | 0.0108 | 0.0159 | 0.0237 | 0.0315 | 30% |
| Ag–Au | 3.036 | 1 | 0.0029 | 0.0060 | 0.0113 | 0.0166 | 0.0248 | 0.0330 | 28% |
| Ag–Au | 3.037 | 1 | 0.0029 | 0.0060 | 0.0113 | 0.0167 | 0.0248 | 0.0330 | 26% |
| Ag–Au | 3.039 | 1 | 0.0029 | 0.0062 | 0.0115 | 0.0170 | 0.0254 | 0.0338 | 29% |
| Ag–Au | 3.057 | 1 | 0.0029 | 0.0062 | 0.0116 | 0.0172 | 0.0256 | 0.0341 | 26% |
| Ag–Au | 3.063 | 1 | 0.0030 | 0.0066 | 0.0124 | 0.0184 | 0.0275 | 0.0365 | 22% |
| Ag–Au | 3.094 | 1 | 0.0030 | 0.0067 | 0.0125 | 0.0186 | 0.0277 | 0.0368 | 20% |
| Ag–Au | 3.130 | 1 | 0.0032 | 0.0073 | 0.0138 | 0.0205 | 0.0306 | 0.0407 | 16% |
| Ag–Au | 3.133 | 1 | 0.0032 | 0.0073 | 0.0138 | 0.0204 | 0.0305 | 0.0406 | 16% |
| Ag–Au | 3.135 | 1 | 0.0033 | 0.0076 | 0.0143 | 0.0213 | 0.0317 | 0.0422 | 15% |
| Ag–Hg | 2.779 | 1 | 0.0019 | 0.0028 | 0.0049 | 0.0071 | 0.0105 | 0.0139 | 68% |
| Ag–Hg | 2.798 | 1 | 0.0020 | 0.0030 | 0.0053 | 0.0077 | 0.0114 | 0.0151 | 65% |
| Ag–Hg | 2.902 | 1 | 0.0023 | 0.0040 | 0.0072 | 0.0106 | 0.0157 | 0.0209 | 50% |
| Tl–Ag | 2.809 | 1 | 0.0020 | 0.0030 | 0.0051 | 0.0074 | 0.0110 | 0.0146 | 66% |
| Tl–Ag | 2.971 | 1 | 0.0024 | 0.0044 | 0.0080 | 0.0118 | 0.0175 | 0.0233 | 44% |
| Au–Au | 2.825 | 1 | 0.0017 | 0.0028 | 0.0050 | 0.0074 | 0.0110 | 0.0146 | 57% |
| Au–Au | 2.842 | 1 | 0.0017 | 0.0031 | 0.0055 | 0.0081 | 0.0121 | 0.0161 | 54% |
| Au–Au | 2.842 | 1 | 0.0017 | 0.0030 | 0.0053 | 0.0078 | 0.0116 | 0.0154 | 55% |
| Au–Au | 2.843 | 1 | 0.0017 | 0.0031 | 0.0055 | 0.0081 | 0.0121 | 0.0160 | 54% |
| Au–Au | 2.844 | 1 | 0.0017 | 0.0031 | 0.0055 | 0.0082 | 0.0121 | 0.0161 | 55% |
| Au–Au | 2.860 | 1 | 0.0018 | 0.0033 | 0.0061 | 0.0089 | 0.0133 | 0.0176 | 56% |
| Au–Au | 2.860 | 1 | 0.0018 | 0.0033 | 0.0060 | 0.0088 | 0.0131 | 0.0174 | 57% |
| Au–Au | 2.861 | 1 | 0.0018 | 0.0033 | 0.0060 | 0.0088 | 0.0131 | 0.0174 | 57% |
| Au–Au | 2.862 | 1 | 0.0018 | 0.0032 | 0.0059 | 0.0087 | 0.0129 | 0.0172 | 51% |
| Au–Au | 2.864 | 1 | 0.0018 | 0.0032 | 0.0059 | 0.0086 | 0.0128 | 0.0171 | 50% |
| Au–Au | 2.868 | 1 | 0.0018 | 0.0034 | 0.0061 | 0.0090 | 0.0134 | 0.0179 | 51% |
| Au–Au | 2.871 | 1 | 0.0018 | 0.0034 | 0.0062 | 0.0091 | 0.0135 | 0.0180 | 56% |
| Au–Au | 2.872 | 1 | 0.0018 | 0.0033 | 0.0060 | 0.0089 | 0.0132 | 0.0175 | 56% |
| Au–Au | 2.872 | 1 | 0.0019 | 0.0035 | 0.0064 | 0.0094 | 0.0140 | 0.0187 | 50% |
| Au–Au | 2.872 | 1 | 0.0018 | 0.0033 | 0.0060 | 0.0088 | 0.0131 | 0.0175 | 49% |
| Au–Au | 2.872 | 1 | 0.0018 | 0.0034 | 0.0062 | 0.0092 | 0.0137 | 0.0182 | 53% |
| Au–Au | 2.874 | 1 | 0.0019 | 0.0035 | 0.0064 | 0.0095 | 0.0141 | 0.0188 | 51% |
| Au–Au | 2.875 | 1 | 0.0019 | 0.0035 | 0.0064 | 0.0095 | 0.0141 | 0.0187 | 49% |
| Au–Au | 2.876 | 1 | 0.0018 | 0.0034 | 0.0062 | 0.0091 | 0.0135 | 0.0179 | 55% |
| Au–Au | 2.879 | 1 | 0.0019 | 0.0035 | 0.0064 | 0.0095 | 0.0141 | 0.0187 | 56% |
| Au–Au | 2.879 | 1 | 0.0018 | 0.0034 | 0.0062 | 0.0091 | 0.0135 | 0.0180 | 50% |
| Au–Au | 2.880 | 1 | 0.0018 | 0.0034 | 0.0062 | 0.0091 | 0.0135 | 0.0179 | 54% |
| Au–Au | 2.880 | 1 | 0.0019 | 0.0034 | 0.0063 | 0.0093 | 0.0138 | 0.0184 | 52% |
| Au–Au | 2.881 | 1 | 0.0018 | 0.0034 | 0.0062 | 0.0092 | 0.0137 | 0.0182 | 50% |
| Au–Au | 2.883 | 1 | 0.0019 | 0.0035 | 0.0063 | 0.0093 | 0.0139 | 0.0184 | 48% |
| Au–Au | 2.884 | 1 | 0.0019 | 0.0036 | 0.0067 | 0.0099 | 0.0147 | 0.0196 | 54% |
| Au–Au | 2.885 | 1 | 0.0018 | 0.0034 | 0.0062 | 0.0091 | 0.0135 | 0.0180 | 53% |
| Au–Au | 2.885 | 1 | 0.0019 | 0.0035 | 0.0064 | 0.0094 | 0.0140 | 0.0185 | 52% |
| Au–Au | 2.886 | 1 | 0.0019 | 0.0036 | 0.0065 | 0.0096 | 0.0143 | 0.0190 | 54% |
| Au–Au | 2.886 | 1 | 0.0019 | 0.0036 | 0.0065 | 0.0096 | 0.0143 | 0.0190 | 53% |
| Au–Au | 2.886 | 1 | 0.0019 | 0.0036 | 0.0065 | 0.0096 | 0.0143 | 0.0191 | 47% |
| Au–Au | 2.887 | 1 | 0.0019 | 0.0037 | 0.0069 | 0.0101 | 0.0151 | 0.0201 | 48% |
| Au–Au | 2.887 | 1 | 0.0019 | 0.0036 | 0.0067 | 0.0099 | 0.0147 | 0.0195 | 54% |
| Au–Au | 2.891 | 1 | 0.0020 | 0.0038 | 0.0071 | 0.0104 | 0.0155 | 0.0207 | 48% |
| Au–Au | 2.891 | 1 | 0.0019 | 0.0037 | 0.0068 | 0.0100 | 0.0149 | 0.0199 | 50% |
| Au–Au | 2.891 | 1 | 0.0019 | 0.0036 | 0.0067 | 0.0099 | 0.0147 | 0.0195 | 55% |
| Au–Au | 2.891 | 1 | 0.0020 | 0.0038 | 0.0070 | 0.0103 | 0.0154 | 0.0204 | 48% |
| Au–Au | 2.893 | 1 | 0.0020 | 0.0038 | 0.0071 | 0.0105 | 0.0156 | 0.0208 | 43% |
| Au–Au | 2.894 | 1 | 0.0019 | 0.0035 | 0.0065 | 0.0096 | 0.0142 | 0.0189 | 50% |
| Au–Au | 2.894 | 1 | 0.0019 | 0.0037 | 0.0069 | 0.0102 | 0.0152 | 0.0202 | 49% |
| Au–Au | 2.894 | 1 | 0.0019 | 0.0035 | 0.0064 | 0.0094 | 0.0140 | 0.0187 | 52% |
| Au–Au | 2.895 | 1 | 0.0019 | 0.0034 | 0.0063 | 0.0093 | 0.0138 | 0.0183 | 52% |
| Au–Au | 2.897 | 1 | 0.0019 | 0.0036 | 0.0065 | 0.0096 | 0.0143 | 0.0190 | 51% |
| Au–Au | 2.897 | 1 | 0.0019 | 0.0035 | 0.0065 | 0.0095 | 0.0142 | 0.0189 | 53% |
| Au–Au | 2.899 | 1 | 0.0020 | 0.0038 | 0.0070 | 0.0104 | 0.0155 | 0.0206 | 47% |
| Au–Au | 2.900 | 1 | 0.0019 | 0.0034 | 0.0063 | 0.0093 | 0.0138 | 0.0184 | 51% |
| Au–Au | 2.901 | 1 | 0.0020 | 0.0040 | 0.0074 | 0.0109 | 0.0163 | 0.0217 | 46% |
| Au–Au | 2.902 | 1 | 0.0019 | 0.0037 | 0.0069 | 0.0102 | 0.0151 | 0.0201 | 43% |
| Au–Au | 2.902 | 1 | 0.0020 | 0.0038 | 0.0071 | 0.0105 | 0.0156 | 0.0207 | 47% |
| Au–Au | 2.903 | 1 | 0.0020 | 0.0040 | 0.0075 | 0.0110 | 0.0164 | 0.0218 | 46% |
| Au–Au | 2.903 | 1 | 0.0020 | 0.0040 | 0.0074 | 0.0109 | 0.0162 | 0.0215 | 52% |
| Au–Au | 2.904 | 1 | 0.0019 | 0.0036 | 0.0067 | 0.0099 | 0.0147 | 0.0196 | 49% |
| Au–Au | 2.904 | 1 | 0.0020 | 0.0039 | 0.0071 | 0.0106 | 0.0157 | 0.0209 | 45% |
| Au–Au | 2.905 | 1 | 0.0020 | 0.0038 | 0.0070 | 0.0104 | 0.0154 | 0.0205 | 46% |
| Au–Au | 2.905 | 1 | 0.0020 | 0.0040 | 0.0074 | 0.0109 | 0.0163 | 0.0216 | 45% |
| Au–Au | 2.906 | 1 | 0.0019 | 0.0035 | 0.0065 | 0.0095 | 0.0142 | 0.0189 | 51% |
| Au–Au | 2.906 | 1 | 0.0020 | 0.0038 | 0.0071 | 0.0104 | 0.0156 | 0.0207 | 49% |
| Au–Au | 2.907 | 1 | 0.0020 | 0.0037 | 0.0069 | 0.0102 | 0.0151 | 0.0201 | 50% |
| Au–Au | 2.907 | 1 | 0.0020 | 0.0040 | 0.0074 | 0.0109 | 0.0162 | 0.0216 | 49% |
| Au–Au | 2.907 | 1 | 0.0020 | 0.0040 | 0.0074 | 0.0109 | 0.0162 | 0.0216 | 51% |
| Au–Au | 2.908 | 1 | 0.0020 | 0.0038 | 0.0071 | 0.0104 | 0.0155 | 0.0206 | 45% |
| Au–Au | 2.909 | 1 | 0.0020 | 0.0040 | 0.0075 | 0.0111 | 0.0165 | 0.0219 | 44% |
| Au–Au | 2.910 | 1 | 0.0020 | 0.0041 | 0.0076 | 0.0112 | 0.0166 | 0.0221 | 44% |
| Au–Au | 2.910 | 1 | 0.0021 | 0.0043 | 0.0079 | 0.0117 | 0.0175 | 0.0233 | 46% |
| Au–Au | 2.913 | 1 | 0.0020 | 0.0038 | 0.0069 | 0.0102 | 0.0152 | 0.0202 | 48% |
| Au–Au | 2.913 | 1 | 0.0020 | 0.0041 | 0.0076 | 0.0113 | 0.0168 | 0.0223 | 47% |
| Au–Au | 2.913 | 1 | 0.0021 | 0.0041 | 0.0076 | 0.0112 | 0.0167 | 0.0223 | 50% |
| Au–Au | 2.916 | 1 | 0.0021 | 0.0041 | 0.0076 | 0.0112 | 0.0167 | 0.0223 | 43% |
| Au–Au | 2.918 | 1 | 0.0020 | 0.0042 | 0.0077 | 0.0114 | 0.0170 | 0.0226 | 42% |
| Au–Au | 2.918 | 1 | 0.0020 | 0.0041 | 0.0077 | 0.0114 | 0.0170 | 0.0226 | 44% |
| Au–Au | 2.919 | 1 | 0.0020 | 0.0040 | 0.0074 | 0.0109 | 0.0162 | 0.0215 | 49% |
| Au–Au | 2.919 | 1 | 0.0021 | 0.0044 | 0.0082 | 0.0121 | 0.0181 | 0.0240 | 43% |
| Au–Au | 2.922 | 1 | 0.0020 | 0.0041 | 0.0076 | 0.0112 | 0.0166 | 0.0221 | 44% |
| Au–Au | 2.923 | 1 | 0.0020 | 0.0041 | 0.0076 | 0.0112 | 0.0167 | 0.0223 | 40% |
| Au–Au | 2.923 | 1 | 0.0020 | 0.0042 | 0.0078 | 0.0116 | 0.0172 | 0.0229 | 43% |
| Au–Au | 2.925 | 1 | 0.0021 | 0.0044 | 0.0082 | 0.0122 | 0.0182 | 0.0242 | 43% |
| Au–Au | 2.927 | 1 | 0.0020 | 0.0041 | 0.0075 | 0.0111 | 0.0166 | 0.0220 | 45% |
| Au–Au | 2.931 | 1 | 0.0021 | 0.0044 | 0.0082 | 0.0121 | 0.0180 | 0.0240 | 40% |
| Au–Au | 2.931 | 1 | 0.0021 | 0.0043 | 0.0080 | 0.0118 | 0.0176 | 0.0234 | 39% |
| Au–Au | 2.931 | 1 | 0.0021 | 0.0044 | 0.0082 | 0.0121 | 0.0180 | 0.0239 | 41% |
| Au–Au | 2.931 | 1 | 0.0021 | 0.0044 | 0.0081 | 0.0120 | 0.0179 | 0.0238 | 42% |
| Au–Au | 2.931 | 1 | 0.0021 | 0.0042 | 0.0079 | 0.0116 | 0.0174 | 0.0231 | 42% |
| Au–Au | 2.932 | 1 | 0.0020 | 0.0041 | 0.0076 | 0.0112 | 0.0167 | 0.0222 | 37% |
| Au–Au | 2.935 | 1 | 0.0020 | 0.0041 | 0.0076 | 0.0113 | 0.0168 | 0.0224 | 44% |
| Au–Au | 2.937 | 1 | 0.0021 | 0.0042 | 0.0079 | 0.0116 | 0.0173 | 0.0231 | 37% |
| Au–Au | 2.941 | 1 | 0.0021 | 0.0044 | 0.0081 | 0.0120 | 0.0179 | 0.0238 | 41% |
| Au–Au | 2.942 | 1 | 0.0021 | 0.0042 | 0.0078 | 0.0115 | 0.0172 | 0.0229 | 35% |
| Au–Au | 2.942 | 1 | 0.0021 | 0.0045 | 0.0084 | 0.0125 | 0.0186 | 0.0248 | 39% |
| Au–Au | 2.942 | 1 | 0.0022 | 0.0047 | 0.0088 | 0.0130 | 0.0193 | 0.0257 | 39% |
| Au–Au | 2.943 | 1 | 0.0021 | 0.0042 | 0.0078 | 0.0116 | 0.0172 | 0.0229 | 43% |
| Au–Au | 2.945 | 1 | 0.0021 | 0.0043 | 0.0080 | 0.0118 | 0.0175 | 0.0233 | 35% |
| Au–Au | 2.946 | 1 | 0.0021 | 0.0044 | 0.0082 | 0.0121 | 0.0180 | 0.0240 | 39% |
| Au–Au | 2.951 | 1 | 0.0021 | 0.0043 | 0.0081 | 0.0120 | 0.0179 | 0.0238 | 33% |
| Au–Au | 2.954 | 1 | 0.0022 | 0.0046 | 0.0087 | 0.0129 | 0.0192 | 0.0255 | 37% |
| Au–Au | 2.956 | 1 | 0.0023 | 0.0049 | 0.0091 | 0.0135 | 0.0202 | 0.0269 | 43% |
| Au–Au | 2.958 | 1 | 0.0022 | 0.0046 | 0.0086 | 0.0127 | 0.0189 | 0.0252 | 34% |
| Au–Au | 2.962 | 1 | 0.0022 | 0.0047 | 0.0089 | 0.0132 | 0.0196 | 0.0261 | 43% |
| Au–Au | 2.964 | 1 | 0.0021 | 0.0043 | 0.0080 | 0.0118 | 0.0176 | 0.0235 | 35% |
| Au–Au | 2.966 | 1 | 0.0022 | 0.0046 | 0.0086 | 0.0127 | 0.0190 | 0.0252 | 32% |
| Au–Au | 2.966 | 1 | 0.0022 | 0.0049 | 0.0092 | 0.0137 | 0.0204 | 0.0272 | 34% |
| Au–Au | 2.969 | 1 | 0.0024 | 0.0054 | 0.0102 | 0.0152 | 0.0226 | 0.0301 | 36% |
| Au–Au | 2.975 | 1 | 0.0021 | 0.0044 | 0.0082 | 0.0122 | 0.0181 | 0.0241 | 34% |
| Au–Au | 2.975 | 1 | 0.0023 | 0.0050 | 0.0094 | 0.0139 | 0.0208 | 0.0276 | 34% |
| Au–Au | 2.977 | 1 | 0.0023 | 0.0051 | 0.0095 | 0.0141 | 0.0211 | 0.0280 | 40% |
| Au–Au | 2.980 | 1 | 0.0025 | 0.0056 | 0.0106 | 0.0157 | 0.0234 | 0.0312 | 33% |
| Au–Au | 2.983 | 1 | 0.0023 | 0.0052 | 0.0098 | 0.0145 | 0.0217 | 0.0288 | 30% |
| Au–Au | 2.986 | 1 | 0.0023 | 0.0052 | 0.0097 | 0.0144 | 0.0215 | 0.0286 | 32% |
| Au–Au | 3.000 | 1 | 0.0024 | 0.0055 | 0.0103 | 0.0153 | 0.0229 | 0.0304 | 29% |
| Au–Au | 3.135 | 1 | 0.0030 | 0.0075 | 0.0144 | 0.0215 | 0.0321 | 0.0428 | 22% |
| Au–Au | 3.137 | 1 | 0.0028 | 0.0070 | 0.0133 | 0.0198 | 0.0296 | 0.0395 | 23% |
| Au–Au | 3.148 | 1 | 0.0028 | 0.0069 | 0.0132 | 0.0197 | 0.0294 | 0.0392 | 21% |
| Au–Au | 3.192 | 1 | 0.0031 | 0.0079 | 0.0153 | 0.0227 | 0.0340 | 0.0453 | 16% |
| Au–Au | 3.197 | 1 | 0.0031 | 0.0082 | 0.0157 | 0.0234 | 0.0350 | 0.0467 | 16% |
| Au–Au | 3.207 | 1 | 0.0031 | 0.0081 | 0.0156 | 0.0232 | 0.0347 | 0.0463 | 16% |
| Hg–Au | 2.853 | 1 | 0.0018 | 0.0034 | 0.0062 | 0.0091 | 0.0135 | 0.0180 | 61% |
| Hg–Au | 2.856 | 1 | 0.0018 | 0.0034 | 0.0063 | 0.0093 | 0.0138 | 0.0183 | 62% |
| Hg–Au | 2.875 | 1 | 0.0019 | 0.0037 | 0.0068 | 0.0101 | 0.0150 | 0.0199 | 59% |
| Hg–Au | 2.875 | 1 | 0.0018 | 0.0034 | 0.0063 | 0.0093 | 0.0138 | 0.0184 | 54% |
| Hg–Au | 2.879 | 1 | 0.0019 | 0.0035 | 0.0064 | 0.0094 | 0.0141 | 0.0187 | 52% |
| Hg–Au | 2.885 | 1 | 0.0020 | 0.0039 | 0.0071 | 0.0105 | 0.0157 | 0.0209 | 56% |
| Hg–Au | 2.895 | 1 | 0.0019 | 0.0037 | 0.0068 | 0.0100 | 0.0149 | 0.0199 | 53% |
| Hg–Au | 2.899 | 1 | 0.0020 | 0.0038 | 0.0070 | 0.0104 | 0.0155 | 0.0206 | 53% |
| Hg–Au | 2.902 | 1 | 0.0019 | 0.0038 | 0.0070 | 0.0103 | 0.0154 | 0.0205 | 52% |
| Hg–Au | 2.916 | 1 | 0.0020 | 0.0039 | 0.0072 | 0.0106 | 0.0157 | 0.0209 | 50% |
| Hg–Au | 2.924 | 1 | 0.0020 | 0.0040 | 0.0074 | 0.0109 | 0.0163 | 0.0216 | 49% |
| Hg–Au | 2.934 | 1 | 0.0020 | 0.0043 | 0.0080 | 0.0119 | 0.0177 | 0.0236 | 45% |
| Hg–Au | 2.950 | 1 | 0.0021 | 0.0044 | 0.0083 | 0.0122 | 0.0183 | 0.0243 | 43% |
| Hg–Au | 2.952 | 1 | 0.0021 | 0.0043 | 0.0081 | 0.0120 | 0.0178 | 0.0237 | 46% |
| Hg–Au | 2.976 | 1 | 0.0022 | 0.0048 | 0.0091 | 0.0134 | 0.0200 | 0.0266 | 39% |
| Hg–Au | 2.993 | 1 | 0.0023 | 0.0050 | 0.0093 | 0.0138 | 0.0207 | 0.0275 | 39% |
| Hg–Au | 2.997 | 1 | 0.0023 | 0.0050 | 0.0093 | 0.0138 | 0.0206 | 0.0274 | 37% |
| Hg–Au | 3.033 | 1 | 0.0024 | 0.0055 | 0.0104 | 0.0154 | 0.0230 | 0.0307 | 34% |
| Hg–Au | 3.037 | 1 | 0.0025 | 0.0057 | 0.0108 | 0.0161 | 0.0240 | 0.0320 | 31% |
| Hg–Au | 3.041 | 1 | 0.0023 | 0.0054 | 0.0102 | 0.0151 | 0.0225 | 0.0299 | 30% |
| Hg–Au | 3.051 | 1 | 0.0024 | 0.0056 | 0.0106 | 0.0157 | 0.0234 | 0.0311 | 29% |
| Hg–Au | 3.058 | 1 | 0.0026 | 0.0064 | 0.0122 | 0.0182 | 0.0272 | 0.0362 | 29% |
| Hg–Au | 3.074 | 1 | 0.0025 | 0.0059 | 0.0113 | 0.0167 | 0.0250 | 0.0332 | 29% |
| Hg–Au | 3.078 | 1 | 0.0025 | 0.0061 | 0.0116 | 0.0172 | 0.0257 | 0.0342 | 26% |
| Hg–Au | 3.100 | 1 | 0.0027 | 0.0069 | 0.0133 | 0.0197 | 0.0295 | 0.0393 | 20% |
| Hg–Au | 3.158 | 1 | 0.0030 | 0.0079 | 0.0152 | 0.0227 | 0.0339 | 0.0451 | 15% |
| Hg–Au | 3.282 | 1 | 0.0031 | 0.0087 | 0.0168 | 0.0250 | 0.0375 | 0.0499 | 8% |
| Tl–Au | 2.901 | 1 | 0.0019 | 0.0037 | 0.0068 | 0.0101 | 0.0150 | 0.0199 | 56% |
| Tl–Au | 2.911 | 1 | 0.0019 | 0.0036 | 0.0066 | 0.0098 | 0.0146 | 0.0194 | 53% |
| Tl–Au | 2.916 | 1 | 0.0020 | 0.0038 | 0.0071 | 0.0105 | 0.0156 | 0.0208 | 55% |
| Tl–Au | 2.920 | 1 | 0.0020 | 0.0040 | 0.0074 | 0.0110 | 0.0163 | 0.0217 | 54% |
| Tl–Au | 2.921 | 1 | 0.0019 | 0.0038 | 0.0070 | 0.0103 | 0.0154 | 0.0204 | 49% |
| Tl–Au | 2.927 | 1 | 0.0020 | 0.0039 | 0.0073 | 0.0108 | 0.0160 | 0.0213 | 53% |
| Tl–Au | 2.939 | 1 | 0.0020 | 0.0040 | 0.0074 | 0.0109 | 0.0163 | 0.0216 | 50% |
| Tl–Au | 2.940 | 1 | 0.0020 | 0.0039 | 0.0071 | 0.0105 | 0.0157 | 0.0209 | 51% |
| Tl–Au | 2.993 | 1 | 0.0022 | 0.0046 | 0.0087 | 0.0128 | 0.0192 | 0.0255 | 42% |
| Tl–Au | 3.007 | 1 | 0.0021 | 0.0047 | 0.0088 | 0.0131 | 0.0195 | 0.0260 | 39% |
| Tl–Au | 3.020 | 1 | 0.0022 | 0.0047 | 0.0088 | 0.0131 | 0.0195 | 0.0260 | 41% |
| Tl–Au | 3.061 | 1 | 0.0024 | 0.0057 | 0.0107 | 0.0159 | 0.0238 | 0.0316 | 38% |
| Tl–Au | 3.063 | 1 | 0.0023 | 0.0052 | 0.0098 | 0.0146 | 0.0217 | 0.0289 | 31% |
| Tl–Au | 3.069 | 1 | 0.0024 | 0.0057 | 0.0109 | 0.0161 | 0.0241 | 0.0321 | 33% |
| Tl–Au | 3.081 | 1 | 0.0024 | 0.0056 | 0.0107 | 0.0159 | 0.0237 | 0.0315 | 32% |
| Tl–Au | 3.102 | 1 | 0.0024 | 0.0055 | 0.0104 | 0.0155 | 0.0231 | 0.0307 | 34% |
| Tl–Au | 3.129 | 1 | 0.0026 | 0.0063 | 0.0120 | 0.0178 | 0.0266 | 0.0355 | 28% |
| Tl–Au | 3.227 | 1 | 0.0028 | 0.0073 | 0.0140 | 0.0208 | 0.0311 | 0.0414 | 20% |
| Hg–Hg | 3.005 | 1 | 0.0020 | 0.0041 | 0.0076 | 0.0112 | 0.0167 | 0.0222 | 47% |
| Tl–Hg | 2.881 | 1 | 0.0016 | 0.0027 | 0.0049 | 0.0072 | 0.0107 | 0.0142 | 70% |

Where a shell is narrow, a measurement sees its thermal σ² and the static variance of its lengths added together. By kind, and split at any gap of over 0.2 Å, these are:

| Pair | Contacts in the primitive cell | Mean length (Å) | Static variance (Å²) | Thermal σ² at 20 K (Å²) | At 300 K | Range of lengths (Å) | Range of σ² at 300 K |
| --- | --- | --- | --- | --- | --- | --- | --- |
| Na–Na | 2 | 2.764 | 0.0000 | 0.0064 | 0.0143 | 2.760 to 2.768 | 0.0143 to 0.0144 |
| Na–Ag | 2 | 2.861 | 0.0002 | 0.0044 | 0.0122 | 2.847 to 2.876 | 0.0120 to 0.0125 |
| Na–Au | 36 | 2.992 | 0.0096 | 0.0045 | 0.0145 | 2.849 to 3.200 | 0.0109 to 0.0194 |
| Na–Hg | 3 | 2.922 | 0.0004 | 0.0041 | 0.0120 | 2.894 to 2.938 | 0.0110 to 0.0124 |
| Na–Tl | 3 | 2.974 | 0.0000 | 0.0040 | 0.0115 | 2.967 to 2.978 | 0.0114 to 0.0116 |
| Zn–Zn from 2.89 Å | 12 | 2.932 | 0.0009 | 0.0039 | 0.0153 | 2.887 to 2.966 | 0.0146 to 0.0160 |
| Zn–Zn from 3.28 Å | 6 | 3.333 | 0.0009 | 0.0043 | 0.0193 | 3.277 to 3.369 | 0.0187 to 0.0198 |
| Zn–Au | 108 | 2.722 | 0.0025 | 0.0027 | 0.0106 | 2.656 to 2.867 | 0.0082 to 0.0158 |
| Ag–Ag | 1 | 2.897 | 0.0000 | 0.0028 | 0.0116 | 2.897 to 2.897 | 0.0116 to 0.0116 |
| Ag–Au | 27 | 2.954 | 0.0107 | 0.0026 | 0.0135 | 2.833 to 3.135 | 0.0087 to 0.0213 |
| Ag–Hg | 3 | 2.826 | 0.0029 | 0.0021 | 0.0085 | 2.779 to 2.902 | 0.0071 to 0.0106 |
| Tl–Ag | 2 | 2.890 | 0.0066 | 0.0022 | 0.0096 | 2.809 to 2.971 | 0.0074 to 0.0118 |
| Au–Au | 114 | 2.923 | 0.0046 | 0.0020 | 0.0113 | 2.825 to 3.207 | 0.0074 to 0.0234 |
| Hg–Au | 27 | 2.980 | 0.0104 | 0.0022 | 0.0137 | 2.853 to 3.282 | 0.0091 to 0.0250 |
| Tl–Au | 18 | 3.007 | 0.0082 | 0.0022 | 0.0133 | 2.901 to 3.227 | 0.0098 to 0.0208 |
| Hg–Hg | 1 | 3.005 | 0.0000 | 0.0020 | 0.0112 | 3.005 to 3.005 | 0.0112 to 0.0112 |
| Tl–Hg | 1 | 2.881 | 0.0000 | 0.0016 | 0.0072 | 2.881 to 2.881 | 0.0072 to 0.0072 |

#### Pair distribution

Every pair within 13.5 Å adds a Gaussian of variance σ² at its distance. With ρᵢⱼ(r) the pairs of two elements per Å and per atom, each counted from both of its atoms, ρ the atoms per Å³ and w an element's weight, G(r) = Σ wᵢ·wⱼ·ρᵢⱼ(r)/(⟨w⟩²·r) − 4πr·ρ. Here ρ = 1/16.725. For X-rays w is taken as the atomic number, and for neutrons it is the natural element's scattering length in pymatgen's table. At 300 K, in 1/Å²:

| r (Å) | X-rays | neutrons |
| --- | --- | --- |
| 1.20 | −0.90 | −0.90 |
| 1.30 | −0.98 | −0.98 |
| 1.40 | −1.05 | −1.05 |
| 1.50 | −1.13 | −1.13 |
| 1.60 | −1.20 | −1.20 |
| 1.70 | −1.28 | −1.28 |
| 1.80 | −1.35 | −1.35 |
| 1.90 | −1.43 | −1.43 |
| 2.00 | −1.50 | −1.50 |
| 2.10 | −1.58 | −1.58 |
| 2.20 | −1.65 | −1.65 |
| 2.30 | −1.73 | −1.73 |
| 2.40 | −1.77 | −1.76 |
| 2.50 | −1.47 | −1.30 |
| 2.60 | −0.03 | 0.69 |
| 2.70 | 2.62 | 3.66 |
| 2.80 | 6.74 | 6.80 |
| 2.90 | 9.28 | 8.39 |
| 3.00 | 5.87 | 5.32 |
| 3.10 | 1.36 | 1.32 |
| 3.20 | −0.91 | −0.85 |
| 3.30 | −1.87 | −1.81 |
| 3.40 | −2.32 | −2.26 |
| 3.50 | −2.50 | −2.48 |
| 3.60 | −2.47 | −2.47 |
| 3.70 | −2.22 | −2.22 |
| 3.80 | −1.85 | −1.80 |
| 3.90 | −1.25 | −1.20 |
| 4.00 | −0.34 | −0.41 |
| 4.10 | 0.24 | −0.02 |
| 4.20 | −0.28 | −0.57 |
| 4.30 | −1.30 | −1.50 |
| 4.40 | −1.87 | −2.03 |
| 4.50 | −1.98 | −2.13 |
| 4.60 | −1.84 | −1.86 |
| 4.70 | −1.02 | −0.71 |
| 4.80 | 1.01 | 1.64 |
| 4.90 | 3.90 | 4.53 |
| 5.00 | 5.84 | 6.03 |
| 5.10 | 5.07 | 4.81 |
| 5.20 | 2.48 | 2.02 |
| 5.30 | 0.14 | −0.38 |
| 5.40 | −1.22 | −1.63 |
| 5.50 | −1.86 | −1.92 |
| 5.60 | −1.72 | −1.40 |
| 5.70 | −0.80 | −0.39 |
| 5.80 | 0.02 | 0.23 |
| 5.90 | −0.13 | −0.18 |
| 6.00 | −0.84 | −0.98 |
| 6.10 | −1.30 | −1.33 |
| 6.20 | −1.33 | −1.22 |
| 6.30 | −0.75 | −0.64 |
| 6.40 | 0.62 | 0.59 |
| 6.50 | 1.78 | 1.62 |
| 6.60 | 1.27 | 1.16 |
| 6.70 | −0.61 | −0.59 |
| 6.80 | −2.20 | −2.13 |
| 6.90 | −2.54 | −2.49 |
| 7.00 | −2.00 | −1.99 |
| 7.10 | −1.41 | −1.40 |
| 7.20 | −0.97 | −0.92 |
| 7.30 | −0.21 | −0.10 |
| 7.40 | 1.04 | 1.22 |
| 7.50 | 2.53 | 2.83 |
| 7.60 | 4.27 | 4.55 |
| 7.70 | 5.38 | 5.38 |
| 7.80 | 4.08 | 3.82 |
| 7.90 | 0.72 | 0.44 |
| 8.00 | −2.19 | −2.35 |

#### Kinetic energies and isotopes

An atom's kinetic energy K is half of its share of every mode's energy, and its mean force constant is its mass times its mean square angular frequency. K exceeds the classical 3kT/2 by an amount that, when hot, goes as the force constant over the mass, so among one element's sites the stiffest draws the heavy isotopes most. Modes too soft to count elsewhere are given their classical energy here. For a nominal isotope one unit heavier than the element's mean mass m, whether or not it has one, ln β = (K/kT − 3/2)/(m + 1), to first order in the mass. For the first site below at 300 K that is (42.250/25.852 − 1.5)/(22.99 + 1) = 5.60×10⁻³. Between two phases at equilibrium the difference of their 1000 ln β is the vibrational part of the fractionation, per thousand. In the heaviest elements the nucleus's size matters more.

| Element | Atoms | Nearest neighbour (Å) | K at 20 K (meV) | K at 300 K | K at 600 K | Force constant (N/m) | 1000 ln β at 300 K | At 600 K |
| --- | --- | --- | --- | --- | --- | --- | --- | --- |
| Na | 1 | 2.760 | 19.973 | 42.250 | 79.317 | 65 | 5.60 | 1.42 |
| Na | 1 | 2.768 | 19.969 | 42.257 | 79.321 | 65 | 5.61 | 1.42 |
| Na | 1 | 2.768 | 19.858 | 42.217 | 79.300 | 64 | 5.55 | 1.41 |
| Na | 1 | 2.760 | 20.146 | 42.321 | 79.354 | 66 | 5.71 | 1.45 |
| Zn | 1 | 2.678 | 13.358 | 40.393 | 78.369 | 84 | 0.94 | 0.24 |
| Zn | 1 | 2.664 | 13.604 | 40.461 | 78.404 | 88 | 0.98 | 0.25 |
| Zn | 1 | 2.668 | 13.684 | 40.480 | 78.414 | 89 | 0.99 | 0.25 |
| Zn | 1 | 2.656 | 13.563 | 40.446 | 78.396 | 87 | 0.97 | 0.24 |
| Zn | 1 | 2.677 | 13.436 | 40.412 | 78.379 | 86 | 0.95 | 0.24 |
| Zn | 1 | 2.671 | 13.591 | 40.455 | 78.401 | 88 | 0.98 | 0.25 |
| Zn | 1 | 2.663 | 13.523 | 40.439 | 78.393 | 87 | 0.97 | 0.24 |
| Zn | 1 | 2.670 | 13.454 | 40.420 | 78.383 | 86 | 0.96 | 0.24 |
| Zn | 1 | 2.656 | 13.621 | 40.461 | 78.404 | 88 | 0.98 | 0.25 |
| Zn | 1 | 2.680 | 13.355 | 40.397 | 78.371 | 85 | 0.94 | 0.24 |
| Zn | 1 | 2.666 | 13.569 | 40.452 | 78.399 | 88 | 0.98 | 0.25 |
| Zn | 1 | 2.681 | 13.334 | 40.388 | 78.367 | 84 | 0.94 | 0.24 |
| Ag | 1 | 2.809 | 10.090 | 39.737 | 78.038 | 83 | 0.34 | 0.09 |
| Ag | 1 | 2.798 | 10.215 | 39.750 | 78.044 | 84 | 0.35 | 0.09 |
| Ag | 1 | 2.779 | 10.293 | 39.771 | 78.055 | 85 | 0.35 | 0.09 |
| Au | 1 | 2.668 | 8.141 | 39.424 | 77.880 | 101 | 0.13 | 0.03 |
| Au | 1 | 2.674 | 8.226 | 39.442 | 77.889 | 104 | 0.13 | 0.03 |
| Au | 1 | 2.656 | 8.375 | 39.462 | 77.900 | 107 | 0.13 | 0.03 |
| Au | 1 | 2.670 | 8.207 | 39.440 | 77.888 | 104 | 0.13 | 0.03 |
| Au | 1 | 2.678 | 7.154 | 39.279 | 77.808 | 79 | 0.10 | 0.02 |
| Au | 1 | 2.719 | 7.201 | 39.282 | 77.809 | 79 | 0.10 | 0.02 |
| Au | 1 | 2.686 | 7.975 | 39.398 | 77.868 | 97 | 0.12 | 0.03 |
| Au | 1 | 2.672 | 8.047 | 39.407 | 77.872 | 99 | 0.12 | 0.03 |
| Au | 1 | 2.681 | 7.210 | 39.290 | 77.813 | 80 | 0.10 | 0.03 |
| Au | 1 | 2.674 | 7.196 | 39.285 | 77.811 | 80 | 0.10 | 0.02 |
| Au | 1 | 2.683 | 7.956 | 39.394 | 77.865 | 97 | 0.12 | 0.03 |
| Au | 1 | 2.677 | 7.947 | 39.392 | 77.864 | 96 | 0.12 | 0.03 |
| Au | 1 | 2.663 | 7.988 | 39.401 | 77.869 | 98 | 0.12 | 0.03 |
| Au | 1 | 2.670 | 8.060 | 39.414 | 77.875 | 100 | 0.12 | 0.03 |
| Au | 1 | 2.683 | 8.117 | 39.420 | 77.878 | 101 | 0.13 | 0.03 |
| Au | 1 | 2.678 | 8.007 | 39.404 | 77.871 | 98 | 0.12 | 0.03 |
| Au | 1 | 2.686 | 7.345 | 39.306 | 77.821 | 83 | 0.10 | 0.03 |
| Au | 1 | 2.727 | 7.338 | 39.300 | 77.818 | 82 | 0.10 | 0.03 |
| Au | 1 | 2.681 | 7.769 | 39.359 | 77.848 | 91 | 0.11 | 0.03 |
| Au | 1 | 2.685 | 7.616 | 39.342 | 77.839 | 89 | 0.11 | 0.03 |
| Au | 1 | 2.716 | 7.321 | 39.300 | 77.818 | 82 | 0.10 | 0.03 |
| Au | 1 | 2.713 | 7.227 | 39.284 | 77.810 | 79 | 0.10 | 0.02 |
| Au | 1 | 2.683 | 7.640 | 39.346 | 77.841 | 89 | 0.11 | 0.03 |
| Au | 1 | 2.682 | 7.768 | 39.365 | 77.851 | 92 | 0.11 | 0.03 |
| Au | 1 | 2.656 | 8.484 | 39.483 | 77.910 | 111 | 0.14 | 0.03 |
| Au | 1 | 2.685 | 7.952 | 39.397 | 77.867 | 97 | 0.12 | 0.03 |
| Au | 1 | 2.664 | 7.948 | 39.393 | 77.865 | 97 | 0.12 | 0.03 |
| Au | 1 | 2.666 | 8.115 | 39.425 | 77.881 | 102 | 0.13 | 0.03 |
| Au | 1 | 2.751 | 7.282 | 39.290 | 77.813 | 80 | 0.10 | 0.03 |
| Au | 1 | 2.677 | 7.248 | 39.297 | 77.816 | 81 | 0.10 | 0.03 |
| Au | 1 | 2.679 | 7.783 | 39.366 | 77.851 | 92 | 0.11 | 0.03 |
| Au | 1 | 2.684 | 7.999 | 39.401 | 77.869 | 98 | 0.12 | 0.03 |
| Au | 1 | 2.722 | 7.378 | 39.305 | 77.820 | 83 | 0.10 | 0.03 |
| Au | 1 | 2.712 | 7.391 | 39.309 | 77.823 | 83 | 0.10 | 0.03 |
| Au | 1 | 2.672 | 7.857 | 39.378 | 77.857 | 94 | 0.12 | 0.03 |
| Au | 1 | 2.687 | 7.843 | 39.373 | 77.855 | 93 | 0.12 | 0.03 |
| Hg | 1 | 2.853 | 7.306 | 39.305 | 77.821 | 84 | 0.10 | 0.03 |
| Hg | 1 | 2.779 | 7.509 | 39.326 | 77.831 | 88 | 0.11 | 0.03 |
| Hg | 1 | 2.798 | 7.658 | 39.343 | 77.839 | 90 | 0.11 | 0.03 |
| Tl | 1 | 2.809 | 7.523 | 39.327 | 77.832 | 89 | 0.10 | 0.03 |
| Tl | 1 | 2.881 | 7.291 | 39.300 | 77.818 | 85 | 0.10 | 0.02 |

### Limits

As a test, six supercells were drawn from the harmonic phonons' own distribution of displacements, with zero-point motion. This is the rms force that the harmonic constants miss in them, as a share of the whole, at the first of 100, 300 and 600 K where it passes 40%. The test's supercell is smaller than the phonons', and has harmonic constants of its own. A large share need not shift an element's mean frequency much.

| T (K) | All atoms of ordering F1-1 | Na | Zn | Ag | Au | Hg | Tl |
| --- | --- | --- | --- | --- | --- | --- | --- |
| 600 | 44% | 30% | 44% | 39% | 45% | 46% | 40% |

| T (K) | All atoms of ordering F1-554 | Na | Ag | Hg | Zn | Au | Tl |
| --- | --- | --- | --- | --- | --- | --- | --- |
| 600 | 45% | 32% | 38% | 51% | 44% | 46% | 43% |

The motion is harmonic, so the peaks are symmetric. These values have no error bar of their own. In ordering F1-1 44% of the rms force at 600 K isn't harmonic, so its values at that temperature and above are rough. In ordering F1-554 45% of the rms force at 600 K isn't harmonic, so its values at that temperature and above are rough. No separate long-range electric term is added to the phonons, so the splitting of longitudinal from transverse optical modes is missing at Γ and rough near it. Neutrons are strongly absorbed by natural Hg, and that absorption is left out.
